# Simulated properties of Ce3Tl2Zn2O9, polymorph S1 (part 2 of 3)

The nominal charges in Ce3Tl2Zn2O9 are Ce +4, Tl +1, Zn +2 and O -2. A structure search gave the polymorphs and their orderings their names. Our DFT code, like VASP, is a plane-wave DFT code. These logs supplement a report on the compound, whose other calculations supply the inputs that aren't derived here.

S1, an ordered state, as relaxed in r²SCAN+rVV10 with no U, in fractional coordinates:
P1; a 7.734, b 7.794, c 16.420, α 83.1, β 80.8, γ 89.9
Ce 0.150 0.385 0.494
Ce 0.150 0.892 0.488
Ce 0.460 0.677 0.327
Ce 0.844 0.605 0.663
Ce 0.327 0.600 0.660
Ce 0.457 0.184 0.322
Ce 0.642 0.891 0.493
Ce 0.643 0.385 0.499
Ce 0.949 0.190 0.328
Ce 0.341 0.100 0.659
Ce 0.842 0.081 0.660
Ce 0.942 0.669 0.333
Tl 0.063 0.284 0.837
Tl 0.497 0.233 0.025
Tl 0.761 0.580 0.884
Tl 0.499 0.731 0.066
Tl 0.224 0.570 0.936
Tl 0.767 0.479 0.156
Tl 0.040 0.207 0.065
Tl 0.810 0.971 0.951
Zn 0.278 0.989 0.184
Zn 0.727 0.950 0.192
Zn 0.093 0.826 0.791
Zn 0.543 0.862 0.797
Zn 0.073 0.781 0.112
Zn 0.232 0.446 0.192
Zn 0.503 0.291 0.805
Zn 0.294 0.966 0.937
O 0.468 0.784 0.913
O 0.313 0.342 0.737
O 0.281 0.979 0.064
O 0.211 0.195 0.232
O 0.884 0.929 0.091
O 0.476 0.944 0.239
O 0.110 0.806 0.229
O 0.351 0.821 0.737
O 0.183 0.163 0.403
O 0.182 0.658 0.403
O 0.121 0.617 0.573
O 0.363 0.871 0.572
O 0.060 0.608 0.745
O 0.368 0.365 0.575
O 0.429 0.914 0.405
O 0.923 0.915 0.403
O 0.610 0.619 0.589
O 0.085 0.860 0.908
O 0.682 0.461 0.771
O 0.781 0.820 0.745
O 0.750 0.165 0.244
O 0.730 0.712 0.254
O 0.443 0.464 0.245
O 0.989 0.452 0.255
O 0.215 0.586 0.088
O 0.576 0.102 0.740
O 0.665 0.654 0.420
O 0.670 0.164 0.410
O 0.873 0.870 0.573
O 0.865 0.358 0.594
O 0.617 0.112 0.576
O 0.122 0.118 0.570
O 0.919 0.401 0.422
O 0.430 0.406 0.410
O 0.064 0.064 0.736
O 0.368 0.204 0.910
Ce has 7 or 8 O at 2.14–2.58 Å; Tl has 2 to 4 O at 2.31–2.79 Å (uncounted ones from 2.84); Zn has 4 O at 1.89–2.21 Å.
By those neighbours, the Ce polyhedra share corners and edges with one another and form sheets; the Tl polyhedra share corners and edges with one another and form isolated groups; the Zn polyhedra share corners and edges with one another and form sheets. All the bonds between cations and anions together form a three-dimensional network.

A calculation below may use another cell or other axes, or relax the structure again.

## The vibrations under pressure: polymorph S1 of Ce3Tl2Zn2O9

The modes are from r²SCAN+rVV10, in our DFT code.

Pressure shortens bonds and usually raises their frequencies, and a mode that falls instead may point to a coming distortion. The elastic constants and the atoms' shifts under strain, from strained cells, gave the cell and the atoms for a small pressure of each sign. Each of those cells then had its force constants calculated as the relaxed one had, by displacements of 0.015 Å in r²SCAN+rVV10, in our DFT code.

### The squeezed cell

Its vectors, as rows in Å, are:

```
 7.6862   0.0013  -0.0207
 0.0121   7.7789  -0.0056
 2.5643   1.9642  15.9314
```

It returned this stress in GPa, positive in tension:

```
-0.9842   0.0044  -0.0010
 0.0044  -0.9854  -0.0029
-0.0010  -0.0029  -0.9913
```

So its pressure is +0.9852 GPa from the relaxed cell's 0.0018, at a volume -1.20% from it. The largest force left on an atom is 16.8 meV/Å. Its displaced cells returned these forces in eV/Å, with the shifts in Å:

```
at rest
O1 -0.00031 0.00280 -0.00180
O2 0.00407 0.00101 -0.00148
O3 -0.00022 -0.00083 0.00283
O4 0.00072 -0.00006 -0.00004
O5 0.00177 -0.00005 0.00003
O6 -0.00084 0.00058 -0.00123
O7 0.01042 0.00420 -0.00152
O8 0.00350 0.00215 -0.00021
O9 0.00005 -0.00025 0.00188
O10 -0.00092 0.00099 0.00035
O11 -0.00203 0.00047 0.00168
O12 0.00004 -0.00059 0.00057
O13 -0.00432 -0.00131 -0.00486
O14 -0.00001 -0.00010 0.00182
O15 -0.00007 0.00015 0.00012
O16 0.00004 -0.00108 0.00059
O17 0.00190 -0.00032 -0.00018
O18 0.00246 -0.00277 0.00133
O19 -0.00646 -0.00016 -0.00320
O20 -0.00059 -0.00653 0.00115
O21 -0.00083 0.00056 -0.00013
O22 0.00161 -0.00055 0.00229
O23 0.00180 -0.00101 0.00087
O24 -0.00150 0.00146 0.00160
O25 0.00068 -0.00019 0.00222
O26 0.00190 0.00003 0.00316
O27 0.00131 0.00008 0.00084
O28 -0.00008 -0.00016 0.00248
O29 0.00072 0.00005 0.00388
O30 -0.00061 0.00062 0.00095
O31 0.00055 0.00000 0.00060
O32 -0.00051 -0.00006 -0.00100
O33 0.00021 0.00102 -0.00025
O34 -0.00002 0.00005 0.00056
O35 0.00281 0.00181 -0.00093
O36 0.00110 0.00082 -0.00301
Zn1 -0.01081 -0.00891 0.00918
Zn2 0.00090 0.00152 0.00173
Zn3 -0.01225 0.00298 0.00401
Zn4 -0.00144 -0.00269 0.00039
Zn5 0.00047 -0.00010 -0.00080
Zn6 -0.00006 0.00250 -0.00209
Zn7 0.00956 0.00874 -0.00645
Zn8 -0.00169 -0.00370 -0.00478
Ce1 -0.00044 -0.00093 -0.00148
Ce2 -0.00004 0.00094 -0.00130
Ce3 -0.00426 -0.00165 -0.00216
Ce4 -0.00351 -0.00954 0.00286
Ce5 0.00494 -0.00017 0.00617
Ce6 0.00072 0.00188 -0.00035
Ce7 0.00010 0.00027 -0.00244
Ce8 0.00042 -0.00031 -0.00259
Ce9 0.00009 -0.00380 -0.00218
Ce10 -0.00232 -0.00155 -0.00095
Ce11 0.00220 0.00619 -0.00337
Ce12 0.00230 0.00469 -0.00671
Tl1 -0.00344 -0.00264 -0.00316
Tl2 -0.00019 0.00017 0.00131
Tl3 0.00195 -0.00043 -0.00188
Tl4 -0.00410 -0.00232 0.00253
Tl5 0.00104 0.00659 -0.00033
Tl6 0.00161 -0.00271 0.00002
Tl7 -0.00071 0.00108 0.00439
Tl8 0.00067 0.00119 -0.00151

O1 moved by 0.01500 0.00000 -0.00004
O1 -0.08753 0.03164 0.02576
O2 0.00558 0.00147 -0.00297
O3 -0.00178 -0.00470 -0.00640
O4 0.00042 -0.00055 -0.00137
O5 0.00423 0.00092 0.00199
O6 -0.00102 0.00171 -0.00083
O7 0.01062 0.00460 -0.00270
O8 0.00591 0.00337 0.00709
O9 -0.00010 -0.00025 0.00155
O10 -0.00106 0.00101 0.00011
O11 -0.00144 0.00043 0.00131
O12 0.00005 -0.00049 0.00129
O13 -0.00125 -0.00092 -0.00530
O14 -0.00013 -0.00021 0.00181
O15 -0.00010 0.00017 0.00007
O16 0.00007 -0.00105 0.00017
O17 0.00109 -0.00027 -0.00062
O18 0.03037 -0.00384 0.00330
O19 -0.00793 -0.00083 -0.00395
O20 0.00738 -0.00742 -0.00771
O21 -0.00040 0.00051 -0.00064
O22 0.00211 -0.00072 0.00240
O23 0.00158 -0.00209 0.00156
O24 -0.00111 0.00142 0.00104
O25 -0.00239 -0.00094 -0.00125
O26 0.00060 0.00130 0.00176
O27 0.00141 0.00008 0.00061
O28 0.00005 -0.00016 0.00217
O29 0.00071 0.00017 0.00267
O30 -0.00055 0.00045 0.00038
O31 -0.00002 -0.00005 0.00029
O32 -0.00003 -0.00006 -0.00102
O33 0.00022 0.00099 -0.00065
O34 -0.00002 0.00003 0.00049
O35 0.00379 0.00229 0.00134
O36 0.00114 -0.00458 -0.00262
Zn1 -0.00979 -0.00961 0.01111
Zn2 0.00025 0.00095 0.00217
Zn3 -0.01573 0.00142 -0.00072
Zn4 0.00108 0.00408 -0.01937
Zn5 -0.00026 -0.00019 0.00112
Zn6 0.00089 0.00273 -0.00110
Zn7 0.01127 0.00931 -0.00915
Zn8 0.02936 -0.04217 -0.01103
Ce1 -0.00050 -0.00080 -0.00099
Ce2 -0.00049 0.00083 -0.00080
Ce3 -0.00428 -0.00180 -0.00268
Ce4 -0.00413 -0.00714 0.00570
Ce5 0.00469 -0.00257 0.00517
Ce6 0.00085 0.00203 0.00001
Ce7 0.00057 0.00021 -0.00190
Ce8 0.00051 -0.00026 -0.00201
Ce9 -0.00023 -0.00392 -0.00114
Ce10 -0.00122 0.00062 -0.00182
Ce11 0.00058 0.00340 -0.00164
Ce12 0.00192 0.00477 -0.00591
Tl1 -0.00435 -0.00418 -0.00546
Tl2 0.00270 0.00165 0.00295
Tl3 0.00366 -0.00148 0.00205
Tl4 0.00161 -0.00282 0.01140
Tl5 0.01803 0.01539 -0.00023
Tl6 0.00051 -0.00207 0.00002
Tl7 -0.00237 -0.00047 0.00476
Tl8 -0.00556 0.00875 -0.00160

O1 moved by -0.01500 0.00000 0.00004
O1 0.09063 -0.02801 -0.03100
O2 0.00261 0.00056 -0.00006
O3 0.00135 0.00301 0.01201
O4 0.00104 0.00043 0.00131
O5 -0.00070 -0.00109 -0.00188
O6 -0.00066 -0.00057 -0.00164
O7 0.01023 0.00381 -0.00035
O8 0.00128 0.00097 -0.00740
O9 0.00021 -0.00025 0.00220
O10 -0.00078 0.00098 0.00060
O11 -0.00262 0.00051 0.00205
O12 0.00003 -0.00068 -0.00015
O13 -0.00735 -0.00168 -0.00447
O14 0.00010 0.00001 0.00182
O15 -0.00005 0.00013 0.00018
O16 0.00001 -0.00111 0.00101
O17 0.00271 -0.00036 0.00026
O18 -0.02588 -0.00172 -0.00065
O19 -0.00503 0.00052 -0.00253
O20 -0.00863 -0.00563 0.01003
O21 -0.00125 0.00063 0.00040
O22 0.00109 -0.00036 0.00219
O23 0.00201 0.00009 0.00018
O24 -0.00190 0.00150 0.00216
O25 0.00371 0.00055 0.00568
O26 0.00316 -0.00131 0.00466
O27 0.00121 0.00008 0.00108
O28 -0.00022 -0.00017 0.00280
O29 0.00074 -0.00007 0.00509
O30 -0.00068 0.00078 0.00151
O31 0.00112 0.00004 0.00092
O32 -0.00099 -0.00005 -0.00098
O33 0.00019 0.00106 0.00015
O34 -0.00001 0.00007 0.00064
O35 0.00183 0.00128 -0.00326
O36 0.00106 0.00600 -0.00337
Zn1 -0.01185 -0.00820 0.00727
Zn2 0.00156 0.00210 0.00127
Zn3 -0.00881 0.00455 0.00876
Zn4 -0.00453 -0.00959 0.02055
Zn5 0.00118 -0.00002 -0.00272
Zn6 -0.00101 0.00226 -0.00310
Zn7 0.00787 0.00820 -0.00376
Zn8 -0.03473 0.03820 0.00225
Ce1 -0.00039 -0.00106 -0.00196
Ce2 0.00041 0.00105 -0.00180
Ce3 -0.00424 -0.00150 -0.00162
Ce4 -0.00289 -0.01198 0.00005
Ce5 0.00517 0.00215 0.00716
Ce6 0.00058 0.00173 -0.00070
Ce7 -0.00036 0.00032 -0.00300
Ce8 0.00032 -0.00037 -0.00318
Ce9 0.00043 -0.00368 -0.00323
Ce10 -0.00347 -0.00366 -0.00010
Ce11 0.00388 0.00900 -0.00513
Ce12 0.00269 0.00461 -0.00752
Tl1 -0.00258 -0.00106 -0.00076
Tl2 -0.00301 -0.00126 -0.00029
Tl3 0.00055 0.00035 -0.00571
Tl4 -0.00989 -0.00186 -0.00618
Tl5 -0.01695 -0.00320 -0.00022
Tl6 0.00271 -0.00337 0.00002
Tl7 0.00092 0.00267 0.00399
Tl8 0.00689 -0.00623 -0.00149

O1 moved by 0.00002 0.01500 -0.00001
O1 0.03171 -0.08894 0.01273
O2 0.00296 0.00191 -0.00153
O3 -0.00112 0.00348 0.01518
O4 0.00041 0.00068 0.00072
O5 0.00242 0.00092 0.00272
O6 -0.00046 -0.00022 -0.00151
O7 0.01015 0.00323 -0.00060
O8 0.00280 -0.00097 -0.00135
O9 0.00011 -0.00025 0.00198
O10 -0.00084 0.00097 0.00048
O11 -0.00224 0.00048 0.00218
O12 -0.00008 -0.00083 0.00046
O13 -0.00532 -0.00116 -0.00171
O14 -0.00011 0.00016 0.00180
O15 -0.00012 0.00016 0.00007
O16 0.00006 -0.00106 0.00068
O17 0.00223 -0.00042 0.00023
O18 -0.01016 -0.00987 -0.00125
O19 -0.00557 0.00166 -0.00020
O20 -0.00044 -0.00886 0.00142
O21 -0.00073 0.00074 -0.00027
O22 0.00128 -0.00070 0.00224
O23 0.00190 -0.00090 0.00086
O24 -0.00124 0.00145 0.00137
O25 -0.00092 -0.00096 -0.00081
O26 0.00352 0.00542 -0.00557
O27 0.00126 0.00006 0.00088
O28 -0.00013 -0.00015 0.00240
O29 0.00084 -0.00051 0.00401
O30 -0.00046 0.00139 0.00119
O31 0.00053 -0.00024 -0.00034
O32 -0.00050 -0.00013 -0.00091
O33 0.00025 0.00102 -0.00016
O34 -0.00006 0.00005 0.00058
O35 0.00259 0.00468 0.00211
O36 -0.00314 0.02246 -0.00313
Zn1 -0.01164 -0.00850 0.00692
Zn2 0.00130 0.00177 0.00164
Zn3 -0.01118 0.00503 0.00537
Zn4 0.00422 0.00591 -0.01838
Zn5 0.00110 0.00207 -0.00118
Zn6 0.00033 0.00189 -0.00135
Zn7 0.00812 0.00423 -0.00291
Zn8 -0.03394 0.03898 0.00221
Ce1 -0.00040 -0.00107 -0.00171
Ce2 0.00000 0.00107 -0.00151
Ce3 -0.00431 -0.00165 -0.00190
Ce4 -0.00387 -0.00852 0.00005
Ce5 0.00586 0.00025 0.00540
Ce6 0.00052 0.00196 -0.00050
Ce7 0.00008 0.00064 -0.00234
Ce8 0.00037 -0.00067 -0.00251
Ce9 0.00037 -0.00391 -0.00228
Ce10 0.00132 -0.00169 0.00036
Ce11 -0.00217 0.00655 -0.00194
Ce12 0.00254 0.00491 -0.00700
Tl1 -0.00074 -0.00571 -0.00647
Tl2 -0.00229 -0.00301 -0.00154
Tl3 -0.00016 0.00154 -0.00718
Tl4 -0.00599 0.00002 -0.00063
Tl5 0.01830 0.02411 0.00025
Tl6 0.00155 -0.00294 0.00049
Tl7 0.00038 -0.00338 0.00406
Tl8 -0.00099 0.00545 -0.00232

O1 moved by -0.00002 -0.01500 0.00001
O1 -0.02775 0.09260 -0.01790
O2 0.00518 0.00012 -0.00146
O3 0.00065 -0.00515 -0.00947
O4 0.00105 -0.00080 -0.00080
O5 0.00111 -0.00105 -0.00264
O6 -0.00122 0.00136 -0.00095
O7 0.01070 0.00517 -0.00244
O8 0.00432 0.00530 0.00109
O9 0.00000 -0.00025 0.00177
O10 -0.00099 0.00101 0.00023
O11 -0.00183 0.00046 0.00119
O12 0.00016 -0.00035 0.00068
O13 -0.00329 -0.00145 -0.00807
O14 0.00008 -0.00036 0.00184
O15 -0.00003 0.00014 0.00017
O16 0.00002 -0.00111 0.00050
O17 0.00158 -0.00021 -0.00059
O18 0.01525 0.00433 0.00390
O19 -0.00731 -0.00200 -0.00628
O20 -0.00088 -0.00419 0.00099
O21 -0.00092 0.00039 0.00002
O22 0.00193 -0.00039 0.00236
O23 0.00169 -0.00109 0.00087
O24 -0.00178 0.00147 0.00183
O25 0.00229 0.00058 0.00529
O26 0.00028 -0.00536 0.01186
O27 0.00136 0.00009 0.00080
O28 -0.00004 -0.00018 0.00256
O29 0.00061 0.00062 0.00376
O30 -0.00076 -0.00016 0.00070
O31 0.00057 0.00023 0.00155
O32 -0.00052 0.00002 -0.00109
O33 0.00016 0.00103 -0.00035
O34 0.00003 0.00005 0.00055
O35 0.00303 -0.00108 -0.00399
O36 0.00531 -0.02046 -0.00291
Zn1 -0.01000 -0.00932 0.01144
Zn2 0.00051 0.00127 0.00181
Zn3 -0.01335 0.00091 0.00266
Zn4 -0.00718 -0.01181 0.01955
Zn5 -0.00016 -0.00227 -0.00043
Zn6 -0.00046 0.00311 -0.00285
Zn7 0.01101 0.01324 -0.00995
Zn8 0.02686 -0.04349 -0.01082
Ce1 -0.00049 -0.00079 -0.00124
Ce2 -0.00007 0.00081 -0.00109
Ce3 -0.00420 -0.00165 -0.00240
Ce4 -0.00316 -0.01062 0.00570
Ce5 0.00401 -0.00065 0.00694
Ce6 0.00091 0.00180 -0.00019
Ce7 0.00013 -0.00010 -0.00255
Ce8 0.00046 0.00004 -0.00268
Ce9 -0.00018 -0.00369 -0.00209
Ce10 -0.00596 -0.00136 -0.00227
Ce11 0.00657 0.00587 -0.00483
Ce12 0.00207 0.00447 -0.00642
Tl1 -0.00615 0.00049 0.00023
Tl2 0.00192 0.00335 0.00415
Tl3 0.00418 -0.00253 0.00345
Tl4 -0.00226 -0.00468 0.00556
Tl5 -0.01716 -0.01172 -0.00075
Tl6 0.00167 -0.00250 -0.00045
Tl7 -0.00181 0.00557 0.00470
Tl8 0.00232 -0.00301 -0.00072

O1 moved by 0.00237 0.00181 0.01470
O1 0.01512 0.01019 -0.18087
O2 0.00551 0.00102 -0.00476
O3 -0.00255 0.00600 0.01017
O4 -0.00001 0.00047 0.00168
O5 0.00290 0.00189 -0.00117
O6 -0.00064 0.00392 0.00366
O7 0.00871 0.00346 0.00123
O8 0.02270 0.00532 0.02375
O9 -0.00032 -0.00046 0.00490
O10 -0.00111 0.00118 0.00339
O11 -0.00163 0.00090 0.00449
O12 0.00011 -0.00054 0.00521
O13 -0.00371 0.00133 -0.00756
O14 -0.00001 -0.00041 0.00434
O15 -0.00005 0.00011 0.00370
O16 0.00007 -0.00101 0.00356
O17 0.00160 0.00019 0.00279
O18 0.00559 -0.00562 -0.00409
O19 -0.00865 0.00127 -0.00527
O20 -0.01248 -0.00505 0.01425
O21 0.00012 -0.00010 0.00195
O22 0.00314 -0.00095 0.00533
O23 0.00181 -0.00417 0.00585
O24 -0.00101 0.00123 0.00476
O25 -0.00358 -0.00341 0.00064
O26 0.00037 -0.00612 0.01109
O27 0.00153 0.00030 0.00412
O28 0.00024 -0.00033 0.00568
O29 0.00069 0.00047 0.00757
O30 -0.00068 0.00005 0.00356
O31 0.00055 -0.00007 0.00441
O32 -0.00053 -0.00040 0.00184
O33 0.00017 0.00098 0.00270
O34 0.00003 0.00004 0.00395
O35 0.00334 -0.00077 -0.00310
O36 -0.00021 0.00171 -0.00822
Zn1 -0.00978 -0.01060 0.00637
Zn2 -0.00119 -0.00047 0.00062
Zn3 -0.01541 0.00317 0.00785
Zn4 -0.01999 -0.02525 0.10241
Zn5 0.00253 -0.00030 -0.00127
Zn6 0.00090 0.00398 -0.00362
Zn7 0.00814 0.01025 -0.00331
Zn8 -0.01043 0.00825 0.00492
Ce1 -0.00040 -0.00086 -0.00735
Ce2 -0.00015 0.00089 -0.00774
Ce3 -0.00384 -0.00179 -0.01116
Ce4 -0.00230 -0.01440 -0.00180
Ce5 0.00287 -0.00886 0.00082
Ce6 0.00038 0.00193 -0.00637
Ce7 0.00011 -0.00018 -0.00932
Ce8 0.00035 0.00001 -0.00877
Ce9 0.00010 -0.00293 -0.00726
Ce10 -0.00591 0.00553 -0.00736
Ce11 0.00662 0.01030 -0.01038
Ce12 0.00224 0.00462 -0.01257
Tl1 -0.00430 -0.00191 -0.00029
Tl2 -0.00020 -0.00128 0.00348
Tl3 0.00707 -0.00282 0.00230
Tl4 0.00248 -0.00127 0.02340
Tl5 0.00373 0.00821 0.00721
Tl6 -0.00071 -0.00076 -0.00270
Tl7 -0.00026 -0.00072 0.00464
Tl8 0.00032 0.00474 0.00177

O1 moved by -0.00237 -0.00181 -0.01470
O1 -0.01867 -0.00707 0.18620
O2 0.00263 0.00098 0.00185
O3 0.00205 -0.00755 -0.00452
O4 0.00144 -0.00059 -0.00178
O5 0.00064 -0.00194 0.00113
O6 -0.00103 -0.00269 -0.00606
O7 0.01211 0.00495 -0.00429
O8 -0.01601 -0.00102 -0.02454
O9 0.00042 -0.00004 -0.00113
O10 -0.00073 0.00081 -0.00266
O11 -0.00244 0.00004 -0.00110
O12 -0.00002 -0.00063 -0.00406
O13 -0.00496 -0.00395 -0.00208
O14 -0.00002 0.00021 -0.00068
O15 -0.00010 0.00019 -0.00343
O16 0.00001 -0.00115 -0.00236
O17 0.00222 -0.00083 -0.00313
O18 -0.00045 0.00008 0.00679
O19 -0.00425 -0.00161 -0.00108
O20 0.01137 -0.00798 -0.01202
O21 -0.00175 0.00122 -0.00222
O22 0.00012 -0.00015 -0.00071
O23 0.00178 0.00207 -0.00402
O24 -0.00200 0.00169 -0.00155
O25 0.00485 0.00298 0.00382
O26 0.00345 0.00617 -0.00479
O27 0.00110 -0.00014 -0.00242
O28 -0.00040 0.00000 -0.00070
O29 0.00075 -0.00037 0.00022
O30 -0.00054 0.00119 -0.00164
O31 0.00055 0.00007 -0.00318
O32 -0.00050 0.00029 -0.00382
O33 0.00024 0.00107 -0.00320
O34 -0.00006 0.00006 -0.00279
O35 0.00227 0.00442 0.00131
O36 0.00239 -0.00023 0.00217
Zn1 -0.01181 -0.00727 0.01202
Zn2 0.00293 0.00346 0.00286
Zn3 -0.00907 0.00278 0.00010
Zn4 0.01947 0.02269 -0.11167
Zn5 -0.00155 0.00007 -0.00029
Zn6 -0.00099 0.00106 -0.00056
Zn7 0.01099 0.00725 -0.00963
Zn8 0.00717 -0.01596 -0.01469
Ce1 -0.00048 -0.00100 0.00436
Ce2 0.00009 0.00100 0.00510
Ce3 -0.00467 -0.00152 0.00673
Ce4 -0.00471 -0.00469 0.00743
Ce5 0.00703 0.00855 0.01147
Ce6 0.00105 0.00183 0.00565
Ce7 0.00009 0.00071 0.00440
Ce8 0.00047 -0.00064 0.00354
Ce9 0.00008 -0.00467 0.00290
Ce10 0.00126 -0.00865 0.00538
Ce11 -0.00221 0.00208 0.00354
Ce12 0.00238 0.00475 -0.00086
Tl1 -0.00258 -0.00340 -0.00611
Tl2 -0.00015 0.00163 -0.00079
Tl3 -0.00322 0.00197 -0.00613
Tl4 -0.01022 -0.00349 -0.01653
Tl5 -0.00150 0.00504 -0.00781
Tl6 0.00384 -0.00460 0.00273
Tl7 -0.00116 0.00286 0.00417
Tl8 0.00107 -0.00234 -0.00477

O2 moved by 0.01500 0.00000 -0.00004
O1 0.00117 0.00169 -0.00043
O2 -0.13723 0.02366 -0.02722
O3 -0.00095 -0.00117 0.00424
O4 0.00029 -0.00005 -0.00105
O5 0.00149 -0.00023 -0.00049
O6 -0.00084 0.00054 -0.00160
O7 0.01044 0.00430 -0.00207
O8 0.00155 0.00243 -0.00002
O9 0.00008 -0.00035 0.00122
O10 -0.00090 0.00109 -0.00020
O11 -0.00260 -0.00039 0.00152
O12 -0.00020 -0.00065 0.00030
O13 0.00568 -0.01582 -0.00342
O14 -0.01035 -0.00039 0.00000
O15 -0.00019 0.00020 -0.00046
O16 0.00013 -0.00102 -0.00002
O17 0.00102 0.00099 -0.00197
O18 0.00101 -0.00177 0.00107
O19 0.01793 0.01190 -0.00177
O20 0.00393 -0.00769 0.00267
O21 -0.00061 0.00048 -0.00089
O22 0.00161 -0.00050 0.00172
O23 0.00179 -0.00095 0.00021
O24 -0.00145 0.00135 0.00103
O25 0.00163 -0.00019 0.00259
O26 0.02233 -0.02594 -0.00232
O27 0.00132 -0.00003 0.00013
O28 -0.00008 -0.00007 0.00173
O29 0.00118 0.00000 0.00318
O30 0.00066 0.00089 0.00026
O31 -0.00024 -0.00069 -0.00059
O32 -0.00049 0.00023 -0.00063
O33 0.00019 0.00097 -0.00091
O34 0.00004 0.00001 -0.00019
O35 0.01116 0.01486 0.00175
O36 -0.00045 -0.00349 0.01159
Zn1 -0.01058 -0.00912 0.00943
Zn2 0.00059 0.00152 0.00231
Zn3 -0.01053 0.00282 0.00489
Zn4 -0.00116 0.00073 -0.00235
Zn5 0.00072 -0.00005 -0.00040
Zn6 0.00007 0.00262 -0.00156
Zn7 0.06159 0.00543 0.02682
Zn8 -0.00041 -0.00135 -0.00559
Ce1 -0.00018 -0.00079 -0.00156
Ce2 -0.00004 0.00078 -0.00052
Ce3 -0.00435 -0.00160 -0.00092
Ce4 -0.01298 -0.01305 0.00638
Ce5 0.01934 -0.00485 0.00781
Ce6 0.00082 0.00187 0.00088
Ce7 0.00036 0.00016 -0.00093
Ce8 0.00018 -0.00007 0.00037
Ce9 0.00000 -0.00388 -0.00071
Ce10 0.01640 0.00179 0.00009
Ce11 -0.01005 0.00758 -0.00141
Ce12 0.00225 0.00473 -0.00549
Tl1 0.02266 0.00114 -0.02615
Tl2 -0.00180 0.00007 -0.00092
Tl3 -0.00164 -0.00158 -0.00601
Tl4 -0.00482 -0.00225 0.00237
Tl5 0.00158 0.00601 -0.00078
Tl6 0.00152 -0.00267 0.00051
Tl7 0.00010 0.00039 0.00496
Tl8 0.00042 -0.00052 -0.00039

O2 moved by -0.01500 0.00000 0.00004
O1 -0.00181 0.00391 -0.00318
O2 0.14195 -0.02008 0.01790
O3 0.00052 -0.00051 0.00141
O4 0.00117 -0.00007 0.00099
O5 0.00205 0.00012 0.00055
O6 -0.00084 0.00062 -0.00085
O7 0.01039 0.00409 -0.00094
O8 0.00544 0.00181 -0.00047
O9 0.00003 -0.00015 0.00254
O10 -0.00094 0.00090 0.00092
O11 -0.00137 0.00133 0.00187
O12 0.00029 -0.00056 0.00095
O13 -0.01433 0.01354 -0.00631
O14 0.01030 0.00023 0.00400
O15 0.00004 0.00010 0.00073
O16 -0.00005 -0.00114 0.00121
O17 0.00271 -0.00162 0.00162
O18 0.00396 -0.00380 0.00157
O19 -0.03053 -0.01206 -0.00459
O20 -0.00513 -0.00539 -0.00039
O21 -0.00104 0.00065 0.00066
O22 0.00160 -0.00060 0.00288
O23 0.00181 -0.00106 0.00156
O24 -0.00156 0.00158 0.00218
O25 -0.00030 -0.00019 0.00182
O26 -0.01830 0.02556 0.00862
O27 0.00130 0.00019 0.00157
O28 -0.00009 -0.00026 0.00325
O29 0.00027 0.00009 0.00456
O30 -0.00190 0.00035 0.00160
O31 0.00130 0.00068 0.00180
O32 -0.00049 -0.00034 -0.00137
O33 0.00022 0.00107 0.00041
O34 -0.00007 0.00009 0.00135
O35 -0.00558 -0.01155 -0.00362
O36 0.00262 0.00514 -0.01769
Zn1 -0.01106 -0.00870 0.00892
Zn2 0.00122 0.00151 0.00113
Zn3 -0.01403 0.00314 0.00314
Zn4 -0.00168 -0.00612 0.00315
Zn5 0.00023 -0.00014 -0.00121
Zn6 -0.00019 0.00239 -0.00264
Zn7 -0.03803 0.01125 -0.03591
Zn8 -0.00299 -0.00610 -0.00393
Ce1 -0.00075 -0.00108 -0.00139
Ce2 -0.00006 0.00112 -0.00210
Ce3 -0.00417 -0.00171 -0.00342
Ce4 0.00596 -0.00608 -0.00061
Ce5 -0.00949 0.00422 0.00483
Ce6 0.00060 0.00189 -0.00159
Ce7 -0.00012 0.00037 -0.00397
Ce8 0.00071 -0.00055 -0.00556
Ce9 0.00019 -0.00372 -0.00365
Ce10 -0.02110 -0.00483 -0.00189
Ce11 0.01448 0.00481 -0.00529
Ce12 0.00236 0.00464 -0.00793
Tl1 -0.03094 -0.00668 0.02157
Tl2 0.00145 0.00027 0.00358
Tl3 0.00557 0.00072 0.00228
Tl4 -0.00336 -0.00238 0.00269
Tl5 0.00051 0.00719 0.00013
Tl6 0.00169 -0.00276 -0.00047
Tl7 -0.00153 0.00177 0.00380
Tl8 0.00094 0.00294 -0.00267

O2 moved by 0.00002 0.01500 -0.00001
O1 0.00017 0.00369 -0.00192
O2 0.02620 -0.11977 0.02932
O3 -0.00017 -0.00024 0.00216
O4 0.00071 -0.00012 -0.00035
O5 0.00152 -0.00002 -0.00048
O6 -0.00085 0.00082 -0.00155
O7 0.01047 0.00447 -0.00184
O8 0.00444 0.03039 0.00352
O9 -0.00005 -0.00016 0.00229
O10 -0.00079 0.00085 -0.00083
O11 -0.01361 -0.00032 -0.00995
O12 0.00077 0.02257 -0.00095
O13 -0.02989 0.01325 0.00181
O14 0.00018 -0.02168 0.00450
O15 -0.00002 0.00024 -0.00031
O16 0.00000 -0.00079 0.00036
O17 0.01577 -0.00059 -0.01055
O18 0.00221 -0.00096 0.00114
O19 0.00137 -0.00053 0.00062
O20 -0.00239 0.00278 0.00156
O21 -0.00085 0.00052 -0.00032
O22 0.00165 -0.00056 0.00184
O23 0.00192 -0.00129 0.00069
O24 -0.00166 0.00122 0.00144
O25 0.00120 0.00013 0.00403
O26 -0.02356 0.01653 0.00283
O27 0.00117 -0.00010 -0.00036
O28 0.00004 -0.00013 0.00302
O29 0.00068 0.00617 0.00483
O30 -0.00054 -0.00680 0.00177
O31 -0.00593 0.00045 0.00923
O32 0.00444 -0.00002 0.00720
O33 0.00017 0.00068 -0.00037
O34 0.00001 -0.00005 0.00047
O35 0.02422 0.01686 -0.00330
O36 -0.00111 -0.00070 -0.01175
Zn1 -0.01084 -0.00908 0.00955
Zn2 0.00083 0.00137 0.00202
Zn3 -0.01117 -0.00718 0.00391
Zn4 -0.00307 -0.00858 0.00138
Zn5 0.00064 -0.00060 -0.00064
Zn6 -0.00011 0.00292 -0.00220
Zn7 0.00365 0.01751 -0.01014
Zn8 -0.00218 -0.00553 -0.00358
Ce1 -0.00055 0.00642 -0.00114
Ce2 0.00066 -0.00558 -0.00036
Ce3 -0.00439 -0.00159 -0.00126
Ce4 0.00132 -0.01117 0.00499
Ce5 0.00647 0.03601 -0.00991
Ce6 0.00071 0.00187 -0.00007
Ce7 -0.00064 -0.00657 -0.00168
Ce8 0.00033 0.00660 -0.00218
Ce9 0.00011 -0.00376 -0.00205
Ce10 -0.00017 0.00215 -0.00898
Ce11 0.00137 0.00404 -0.01247
Ce12 0.00235 0.00480 -0.00579
Tl1 -0.00349 0.00733 -0.00266
Tl2 0.00050 0.00064 0.00256
Tl3 0.00208 -0.00134 -0.00487
Tl4 -0.00431 -0.00257 0.00280
Tl5 0.00010 0.00609 -0.00147
Tl6 0.00168 -0.00260 0.00031
Tl7 -0.00073 0.00118 0.00492
Tl8 0.00100 0.00054 -0.00077

O2 moved by -0.00002 -0.01500 0.00001
O1 -0.00075 0.00190 -0.00160
O2 -0.01733 0.12066 -0.02812
O3 -0.00025 -0.00139 0.00342
O4 0.00073 0.00000 0.00020
O5 0.00202 -0.00008 0.00049
O6 -0.00083 0.00034 -0.00097
O7 0.01039 0.00395 -0.00129
O8 0.00259 -0.02599 -0.00376
O9 0.00016 -0.00033 0.00140
O10 -0.00105 0.00113 0.00147
O11 0.00932 0.00122 0.01319
O12 -0.00070 -0.02376 0.00189
O13 0.02069 -0.01580 -0.01131
O14 -0.00020 0.02154 -0.00065
O15 -0.00013 0.00007 0.00048
O16 0.00008 -0.00137 0.00076
O17 -0.01167 -0.00008 0.01009
O18 0.00270 -0.00457 0.00160
O19 -0.01454 -0.00003 -0.00680
O20 0.00116 -0.01589 0.00084
O21 -0.00080 0.00061 0.00001
O22 0.00157 -0.00054 0.00269
O23 0.00167 -0.00073 0.00099
O24 -0.00135 0.00171 0.00170
O25 0.00017 -0.00050 0.00037
O26 0.02774 -0.01634 0.00370
O27 0.00145 0.00024 0.00198
O28 -0.00021 -0.00018 0.00188
O29 0.00076 -0.00609 0.00296
O30 -0.00068 0.00806 0.00015
O31 0.00720 -0.00044 -0.00813
O32 -0.00560 -0.00006 -0.00930
O33 0.00024 0.00136 -0.00020
O34 -0.00004 0.00015 0.00061
O35 -0.01915 -0.01337 0.00156
O36 0.00327 0.00250 0.00544
Zn1 -0.01078 -0.00874 0.00887
Zn2 0.00095 0.00166 0.00149
Zn3 -0.01330 0.01314 0.00397
Zn4 0.00012 0.00321 -0.00074
Zn5 0.00030 0.00040 -0.00092
Zn6 0.00000 0.00208 -0.00194
Zn7 0.01567 -0.00003 -0.00278
Zn8 -0.00123 -0.00196 -0.00598
Ce1 -0.00035 -0.00828 -0.00173
Ce2 -0.00069 0.00746 -0.00210
Ce3 -0.00413 -0.00170 -0.00294
Ce4 -0.00826 -0.00779 0.00048
Ce5 0.00348 -0.03287 0.01942
Ce6 0.00072 0.00187 -0.00050
Ce7 0.00081 0.00711 -0.00306
Ce8 0.00050 -0.00722 -0.00293
Ce9 0.00008 -0.00386 -0.00218
Ce10 -0.00443 -0.00775 0.00555
Ce11 0.00311 0.00830 0.00564
Ce12 0.00225 0.00458 -0.00751
Tl1 -0.00367 -0.01271 -0.00354
Tl2 -0.00085 -0.00028 0.00014
Tl3 0.00181 0.00053 0.00104
Tl4 -0.00391 -0.00207 0.00227
Tl5 0.00199 0.00715 0.00079
Tl6 0.00154 -0.00282 -0.00020
Tl7 -0.00069 0.00096 0.00391
Tl8 0.00038 0.00179 -0.00223

O2 moved by 0.00237 0.00181 0.01470
O1 -0.00145 0.00269 -0.00469
O2 -0.03910 0.01863 -0.15357
O3 -0.00080 -0.00242 0.00668
O4 0.00091 0.00013 0.00344
O5 0.00201 -0.00046 0.00257
O6 -0.00068 0.00062 0.00166
O7 0.00956 0.00337 0.00266
O8 0.00190 0.00148 -0.00978
O9 0.00014 0.00029 0.00523
O10 -0.00072 0.00045 0.00354
O11 0.00420 -0.00168 0.00378
O12 0.00009 0.00014 0.00821
O13 0.00067 0.00010 -0.01589
O14 -0.00233 0.00125 0.05039
O15 -0.00011 0.00008 0.00303
O16 0.00009 -0.00107 0.00303
O17 -0.00642 -0.00163 0.00117
O18 0.00274 -0.00321 -0.00242
O19 0.00710 0.00810 -0.01355
O20 0.00035 -0.00454 -0.00301
O21 -0.00086 0.00076 0.00326
O22 0.00125 -0.00040 0.00554
O23 0.00207 -0.00093 0.00448
O24 -0.00142 0.00134 0.00486
O25 0.00001 -0.00033 0.00553
O26 0.00330 -0.00937 -0.00995
O27 0.00119 -0.00075 0.00415
O28 -0.00019 0.00051 0.00589
O29 0.00082 0.00046 0.00196
O30 -0.00027 0.00002 -0.00182
O31 -0.00531 0.00165 0.00244
O32 0.00433 0.00182 0.00088
O33 0.00019 0.00106 0.00289
O34 -0.00011 0.00000 0.00585
O35 0.01144 0.00384 -0.01052
O36 0.00582 -0.00664 0.02103
Zn1 -0.01113 -0.00888 0.00598
Zn2 0.00164 0.00153 -0.00106
Zn3 -0.01353 0.00265 0.00983
Zn4 0.00066 -0.00259 0.00571
Zn5 0.00075 -0.00006 -0.00313
Zn6 -0.00020 0.00303 -0.00510
Zn7 0.04532 0.00928 0.02485
Zn8 -0.00059 0.00063 -0.00533
Ce1 -0.00822 -0.00100 -0.01018
Ce2 -0.00226 0.00086 -0.00627
Ce3 -0.00358 -0.00115 -0.00886
Ce4 -0.00738 -0.01123 0.01675
Ce5 0.00403 -0.01493 0.03956
Ce6 0.00057 0.00126 -0.00710
Ce7 0.00225 -0.00004 -0.00734
Ce8 0.00886 -0.00019 -0.01090
Ce9 0.00024 -0.00334 -0.00856
Ce10 0.00023 0.00280 0.02423
Ce11 -0.00113 0.00501 0.00434
Ce12 0.00267 0.00479 -0.01319
Tl1 -0.01699 -0.00331 0.02100
Tl2 -0.00202 -0.00108 -0.00298
Tl3 0.00275 -0.00273 0.00083
Tl4 -0.00373 -0.00215 0.00169
Tl5 0.00023 0.00416 -0.00031
Tl6 0.00136 -0.00290 -0.00293
Tl7 -0.00047 0.00164 0.00236
Tl8 -0.00065 0.00265 -0.00271

O2 moved by -0.00237 -0.00181 -0.01470
O1 0.00084 0.00290 0.00106
O2 0.04467 -0.01541 0.15036
O3 0.00037 0.00075 -0.00101
O4 0.00054 -0.00025 -0.00352
O5 0.00153 0.00036 -0.00252
O6 -0.00100 0.00053 -0.00412
O7 0.01128 0.00503 -0.00570
O8 0.00511 0.00275 0.00944
O9 -0.00004 -0.00081 -0.00148
O10 -0.00112 0.00155 -0.00283
O11 -0.00824 0.00265 -0.00034
O12 -0.00001 -0.00140 -0.00705
O13 -0.00919 -0.00291 0.00616
O14 0.00242 -0.00143 -0.04828
O15 -0.00004 0.00022 -0.00277
O16 -0.00001 -0.00109 -0.00184
O17 0.01020 0.00101 -0.00145
O18 0.00219 -0.00234 0.00505
O19 -0.02015 -0.00851 0.00707
O20 -0.00153 -0.00853 0.00532
O21 -0.00079 0.00038 -0.00351
O22 0.00197 -0.00069 -0.00095
O23 0.00153 -0.00108 -0.00274
O24 -0.00160 0.00158 -0.00166
O25 0.00134 -0.00005 -0.00108
O26 0.00031 0.00969 0.01633
O27 0.00143 0.00093 -0.00246
O28 0.00002 -0.00086 -0.00093
O29 0.00063 -0.00037 0.00584
O30 -0.00095 0.00122 0.00378
O31 0.00645 -0.00168 -0.00123
O32 -0.00539 -0.00196 -0.00288
O33 0.00023 0.00098 -0.00340
O34 0.00008 0.00010 -0.00474
O35 -0.00576 -0.00011 0.00874
O36 -0.00346 0.00809 -0.02658
Zn1 -0.01050 -0.00894 0.01238
Zn2 0.00017 0.00151 0.00452
Zn3 -0.01095 0.00333 -0.00177
Zn4 -0.00357 -0.00282 -0.00489
Zn5 0.00020 -0.00014 0.00153
Zn6 0.00008 0.00198 0.00091
Zn7 -0.02293 0.00760 -0.03621
Zn8 -0.00279 -0.00803 -0.00420
Ce1 0.00743 -0.00089 0.00723
Ce2 0.00219 0.00105 0.00363
Ce3 -0.00493 -0.00217 0.00454
Ce4 0.00033 -0.00787 -0.01117
Ce5 0.00587 0.01593 -0.02767
Ce6 0.00086 0.00251 0.00642
Ce7 -0.00205 0.00060 0.00242
Ce8 -0.00814 -0.00046 0.00569
Ce9 -0.00005 -0.00425 0.00421
Ce10 -0.00481 -0.00745 -0.02689
Ce11 0.00558 0.00738 -0.01123
Ce12 0.00197 0.00457 -0.00021
Tl1 0.00910 -0.00217 -0.02651
Tl2 0.00165 0.00141 0.00561
Tl3 0.00117 0.00189 -0.00452
Tl4 -0.00447 -0.00248 0.00338
Tl5 0.00185 0.00903 -0.00032
Tl6 0.00185 -0.00253 0.00298
Tl7 -0.00095 0.00051 0.00643
Tl8 0.00199 -0.00025 -0.00032

O3 moved by 0.01500 0.00000 -0.00004
O1 -0.00188 0.00193 -0.00377
O2 0.00334 0.00105 -0.00198
O3 -0.05080 -0.00817 -0.00732
O4 -0.00083 -0.00059 -0.00056
O5 0.02496 -0.00351 -0.00153
O6 0.00466 -0.00047 0.00423
O7 0.00924 0.00702 -0.01225
O8 0.00299 0.00226 -0.00024
O9 -0.00018 -0.00027 0.00169
O10 -0.00161 0.00106 -0.00046
O11 -0.00197 0.00043 0.00119
O12 0.00003 -0.00052 0.00032
O13 -0.00352 -0.00112 -0.00523
O14 -0.00001 -0.00016 0.00151
O15 -0.00022 0.00000 0.00053
O16 0.00010 -0.00171 -0.00022
O17 0.00177 -0.00029 -0.00070
O18 0.00747 0.00101 0.00721
O19 -0.00708 -0.00073 -0.00491
O20 -0.00042 -0.00567 -0.00014
O21 0.00048 -0.00131 -0.00095
O22 0.00370 -0.00092 0.00033
O23 0.00267 -0.00176 0.00110
O24 0.00074 0.00271 0.00376
O25 -0.00734 0.00977 0.00232
O26 0.00193 -0.00007 0.00284
O27 0.00179 0.00006 0.00010
O28 0.00012 -0.00010 0.00228
O29 0.00075 0.00013 0.00333
O30 -0.00058 0.00049 0.00049
O31 0.00048 -0.00001 0.00030
O32 -0.00044 -0.00003 -0.00124
O33 0.00012 0.00141 -0.00071
O34 -0.00003 0.00024 0.00044
O35 0.00291 0.00167 -0.00037
O36 -0.00405 -0.00084 -0.00461
Zn1 -0.00930 -0.00457 0.02168
Zn2 -0.00277 0.00218 0.00701
Zn3 -0.01244 0.00237 0.00261
Zn4 -0.00105 -0.00327 0.00104
Zn5 0.00450 -0.00265 0.00260
Zn6 0.00166 0.00233 -0.00109
Zn7 0.00963 0.00893 -0.00584
Zn8 0.00187 -0.00253 -0.00573
Ce1 -0.00034 -0.00108 -0.00071
Ce2 0.00025 0.00111 -0.00052
Ce3 -0.00457 -0.00012 -0.00254
Ce4 -0.00401 -0.00964 0.00442
Ce5 0.00501 -0.00035 0.00669
Ce6 0.00064 0.00033 -0.00091
Ce7 -0.00014 0.00041 -0.00168
Ce8 0.00034 -0.00044 -0.00182
Ce9 0.00012 -0.00313 -0.00129
Ce10 -0.00201 -0.00140 -0.00061
Ce11 0.00173 0.00590 -0.00283
Ce12 0.00068 0.00238 -0.00274
Tl1 -0.00288 -0.00248 -0.00335
Tl2 0.00879 0.00739 -0.00025
Tl3 0.00254 -0.00023 0.00093
Tl4 0.00807 -0.01104 0.00007
Tl5 0.00306 0.00596 -0.00150
Tl6 -0.00062 -0.00298 -0.00205
Tl7 0.00609 0.00355 0.00584
Tl8 -0.00406 0.00020 -0.00415

O3 moved by -0.01500 0.00000 0.00004
O1 0.00121 0.00376 0.00023
O2 0.00482 0.00097 -0.00099
O3 0.05150 0.00698 0.01283
O4 0.00229 0.00037 0.00039
O5 -0.02199 0.00341 0.00170
O6 -0.00638 0.00163 -0.00667
O7 0.01178 0.00152 0.00906
O8 0.00401 0.00204 -0.00018
O9 0.00027 -0.00023 0.00204
O10 -0.00025 0.00093 0.00115
O11 -0.00210 0.00050 0.00216
O12 0.00005 -0.00065 0.00080
O13 -0.00511 -0.00150 -0.00451
O14 -0.00002 -0.00004 0.00212
O15 0.00007 0.00030 -0.00029
O16 -0.00002 -0.00047 0.00138
O17 0.00204 -0.00034 0.00033
O18 -0.00247 -0.00656 -0.00458
O19 -0.00585 0.00040 -0.00152
O20 -0.00078 -0.00739 0.00242
O21 -0.00212 0.00244 0.00073
O22 -0.00046 -0.00016 0.00431
O23 0.00089 -0.00026 0.00069
O24 -0.00373 0.00023 -0.00054
O25 0.00867 -0.01000 0.00213
O26 0.00186 0.00014 0.00349
O27 0.00085 0.00010 0.00158
O28 -0.00029 -0.00022 0.00268
O29 0.00069 -0.00003 0.00442
O30 -0.00064 0.00075 0.00140
O31 0.00062 0.00001 0.00090
O32 -0.00057 -0.00008 -0.00077
O33 0.00029 0.00064 0.00019
O34 0.00000 -0.00013 0.00069
O35 0.00271 0.00194 -0.00151
O36 0.00617 0.00230 -0.00126
Zn1 -0.01265 -0.01336 -0.00379
Zn2 0.00458 0.00086 -0.00362
Zn3 -0.01207 0.00359 0.00541
Zn4 -0.00182 -0.00210 -0.00028
Zn5 -0.00439 0.00154 -0.00382
Zn6 -0.00175 0.00269 -0.00311
Zn7 0.00952 0.00856 -0.00708
Zn8 -0.00517 -0.00485 -0.00361
Ce1 -0.00054 -0.00078 -0.00222
Ce2 -0.00031 0.00078 -0.00206
Ce3 -0.00392 -0.00320 -0.00177
Ce4 -0.00301 -0.00944 0.00134
Ce5 0.00487 0.00001 0.00568
Ce6 0.00083 0.00345 0.00024
Ce7 0.00035 0.00013 -0.00318
Ce8 0.00049 -0.00019 -0.00335
Ce9 0.00001 -0.00447 -0.00304
Ce10 -0.00264 -0.00170 -0.00127
Ce11 0.00267 0.00647 -0.00389
Ce12 0.00386 0.00695 -0.01061
Tl1 -0.00403 -0.00280 -0.00295
Tl2 -0.00868 -0.00647 0.00274
Tl3 0.00137 -0.00064 -0.00462
Tl4 -0.01567 0.00579 0.00502
Tl5 -0.00098 0.00719 0.00084
Tl6 0.00380 -0.00245 0.00197
Tl7 -0.00806 -0.00093 0.00295
Tl8 0.00542 0.00219 0.00115

O3 moved by 0.00002 0.01500 -0.00001
O1 -0.00415 0.00714 0.00518
O2 0.00374 0.00158 -0.00313
O3 -0.00776 -0.05990 -0.00870
O4 -0.00104 0.00674 0.00666
O5 0.01147 -0.00817 -0.00030
O6 -0.00055 -0.00066 -0.00041
O7 0.01238 0.00414 -0.01297
O8 0.00389 0.00221 0.00071
O9 0.00001 -0.00036 0.00240
O10 -0.00161 0.00107 -0.00050
O11 -0.00204 0.00046 0.00130
O12 0.00005 -0.00059 0.00039
O13 -0.00391 -0.00066 -0.00516
O14 0.00001 -0.00009 0.00139
O15 -0.00010 -0.00007 0.00012
O16 0.00008 -0.00189 -0.00002
O17 0.00189 -0.00029 -0.00052
O18 0.00783 -0.00100 0.00549
O19 -0.00599 0.00061 -0.00356
O20 -0.00126 -0.00613 0.00089
O21 -0.00146 0.00161 -0.00088
O22 0.00276 0.00166 0.00395
O23 0.00034 0.00081 -0.00007
O24 -0.00201 0.00351 -0.00049
O25 -0.00249 0.02059 0.00066
O26 0.00214 -0.00087 0.00244
O27 0.00176 -0.00002 0.00037
O28 0.00000 -0.00018 0.00240
O29 0.00074 0.00004 0.00352
O30 -0.00063 0.00062 0.00060
O31 0.00054 -0.00001 0.00027
O32 -0.00051 -0.00004 -0.00124
O33 0.00018 0.00160 -0.00091
O34 0.00003 0.00027 0.00035
O35 0.00301 0.00095 -0.00095
O36 0.00105 0.00162 -0.01345
Zn1 -0.00600 -0.00794 0.02396
Zn2 0.00040 0.00297 0.00328
Zn3 -0.01254 0.00273 0.00292
Zn4 -0.00072 -0.00177 -0.00176
Zn5 -0.00189 0.00363 0.00292
Zn6 0.00067 -0.00155 0.00269
Zn7 0.00888 0.00834 -0.00401
Zn8 -0.00028 0.00244 -0.00187
Ce1 -0.00026 -0.00129 -0.00082
Ce2 0.00013 0.00134 -0.00069
Ce3 -0.00346 -0.00124 -0.00148
Ce4 -0.00362 -0.00970 0.00361
Ce5 0.00480 -0.00115 0.00667
Ce6 -0.00102 0.00141 -0.00111
Ce7 -0.00004 0.00043 -0.00184
Ce8 0.00023 -0.00045 -0.00190
Ce9 0.00246 -0.00449 -0.00308
Ce10 -0.00226 -0.00076 -0.00036
Ce11 0.00199 0.00627 -0.00279
Ce12 -0.00040 0.00341 -0.00291
Tl1 -0.00361 -0.00273 -0.00268
Tl2 0.00711 0.01019 -0.00219
Tl3 0.00330 -0.00169 -0.00126
Tl4 -0.00444 0.00491 0.00448
Tl5 -0.00018 0.00218 -0.00334
Tl6 0.00139 -0.00451 0.00019
Tl7 -0.00844 0.00985 0.00108
Tl8 -0.00051 0.00299 -0.00352

O3 moved by -0.00002 -0.01500 0.00001
O1 0.00352 -0.00149 -0.00879
O2 0.00441 0.00044 0.00015
O3 0.00758 0.05897 0.01471
O4 0.00250 -0.00692 -0.00672
O5 -0.00775 0.00803 0.00038
O6 -0.00122 0.00181 -0.00215
O7 0.00857 0.00444 0.00982
O8 0.00312 0.00209 -0.00113
O9 0.00010 -0.00014 0.00134
O10 -0.00023 0.00092 0.00119
O11 -0.00203 0.00048 0.00205
O12 0.00003 -0.00058 0.00073
O13 -0.00471 -0.00196 -0.00458
O14 -0.00004 -0.00010 0.00223
O15 -0.00005 0.00037 0.00010
O16 0.00000 -0.00028 0.00118
O17 0.00192 -0.00034 0.00014
O18 -0.00283 -0.00451 -0.00281
O19 -0.00695 -0.00094 -0.00288
O20 0.00007 -0.00693 0.00138
O21 -0.00020 -0.00051 0.00067
O22 0.00046 -0.00273 0.00067
O23 0.00325 -0.00282 0.00184
O24 -0.00099 -0.00055 0.00373
O25 0.00384 -0.02147 0.00386
O26 0.00165 0.00092 0.00388
O27 0.00087 0.00018 0.00130
O28 -0.00017 -0.00014 0.00256
O29 0.00071 0.00006 0.00423
O30 -0.00059 0.00062 0.00129
O31 0.00056 0.00001 0.00092
O32 -0.00051 -0.00007 -0.00078
O33 0.00023 0.00045 0.00039
O34 -0.00006 -0.00016 0.00077
O35 0.00261 0.00265 -0.00093
O36 0.00112 -0.00014 0.00734
Zn1 -0.01575 -0.01026 -0.00597
Zn2 0.00143 0.00009 0.00018
Zn3 -0.01197 0.00322 0.00509
Zn4 -0.00215 -0.00361 0.00252
Zn5 0.00190 -0.00466 -0.00413
Zn6 -0.00079 0.00656 -0.00693
Zn7 0.01027 0.00914 -0.00890
Zn8 -0.00308 -0.00968 -0.00769
Ce1 -0.00062 -0.00057 -0.00211
Ce2 -0.00020 0.00055 -0.00188
Ce3 -0.00504 -0.00212 -0.00281
Ce4 -0.00341 -0.00938 0.00216
Ce5 0.00508 0.00081 0.00571
Ce6 0.00247 0.00240 0.00045
Ce7 0.00025 0.00011 -0.00302
Ce8 0.00060 -0.00018 -0.00326
Ce9 -0.00229 -0.00309 -0.00126
Ce10 -0.00238 -0.00234 -0.00151
Ce11 0.00241 0.00610 -0.00392
Ce12 0.00495 0.00592 -0.01044
Tl1 -0.00331 -0.00256 -0.00362
Tl2 -0.00676 -0.00901 0.00458
Tl3 0.00062 0.00082 -0.00242
Tl4 -0.00323 -0.01020 0.00057
Tl5 0.00228 0.01099 0.00273
Tl6 0.00180 -0.00094 -0.00028
Tl7 0.00637 -0.00704 0.00770
Tl8 0.00183 -0.00061 0.00048

O3 moved by 0.00237 0.00181 0.01470
O1 -0.00994 0.01517 0.00595
O2 0.00531 0.00047 0.00194
O3 -0.02016 -0.02124 -0.22052
O4 -0.00227 0.01277 0.01303
O5 0.00231 0.00048 -0.00607
O6 0.00948 -0.00058 0.01113
O7 -0.00476 -0.01358 0.02098
O8 0.00373 0.00267 0.00257
O9 0.00016 -0.00031 0.00509
O10 0.00002 0.00075 0.00349
O11 -0.00189 0.00052 0.00462
O12 0.00017 -0.00058 0.00341
O13 -0.00436 -0.00041 -0.00268
O14 -0.00007 -0.00023 0.00446
O15 -0.00011 0.00015 0.00341
O16 -0.00030 -0.00029 0.00376
O17 0.00197 -0.00035 0.00247
O18 0.01388 0.00367 0.01232
O19 -0.00855 -0.00154 0.00035
O20 -0.00135 -0.00659 0.00359
O21 -0.00046 0.00146 -0.00258
O22 0.00026 -0.00168 -0.00053
O23 0.00330 -0.00019 -0.00155
O24 -0.00297 0.00037 -0.00071
O25 0.00030 0.00104 -0.00390
O26 0.00102 0.00040 0.00633
O27 0.00076 -0.00005 0.00351
O28 -0.00009 -0.00008 0.00461
O29 0.00064 0.00013 0.00685
O30 -0.00056 0.00063 0.00349
O31 0.00049 0.00012 0.00329
O32 -0.00047 -0.00006 0.00179
O33 0.00011 0.00055 0.00252
O34 0.00005 0.00006 0.00257
O35 0.00320 0.00108 0.00168
O36 -0.00892 -0.02249 0.01609
Zn1 0.00927 0.01267 0.10626
Zn2 -0.00197 0.00156 0.00550
Zn3 -0.01239 0.00223 -0.00079
Zn4 -0.00028 -0.00202 -0.00405
Zn5 -0.00123 -0.00201 0.01193
Zn6 -0.00036 -0.00019 0.00207
Zn7 0.01144 0.00874 -0.01287
Zn8 0.00656 0.00544 0.02900
Ce1 -0.00085 -0.00088 -0.00688
Ce2 -0.00012 0.00085 -0.00732
Ce3 -0.00592 0.00347 -0.00577
Ce4 -0.00326 -0.00959 -0.00267
Ce5 0.00522 -0.00004 0.00096
Ce6 -0.00333 -0.00293 -0.00538
Ce7 0.00009 -0.00004 -0.00788
Ce8 0.00079 -0.00009 -0.00767
Ce9 0.00566 -0.00489 -0.00663
Ce10 -0.00244 -0.00153 -0.00665
Ce11 0.00256 0.00668 -0.00851
Ce12 0.00794 0.00909 -0.01470
Tl1 -0.00551 -0.00169 -0.00518
Tl2 0.00489 0.00403 0.00976
Tl3 0.00388 -0.00131 -0.00241
Tl4 -0.00027 -0.00466 0.00874
Tl5 0.00044 0.00361 0.00120
Tl6 0.00225 -0.00256 0.00340
Tl7 -0.00137 0.00199 0.00894
Tl8 -0.00154 0.00189 0.00092

O3 moved by -0.00237 -0.00181 -0.01470
O1 0.00949 -0.00980 -0.00971
O2 0.00282 0.00155 -0.00490
O3 0.01882 0.01885 0.22176
O4 0.00368 -0.01267 -0.01284
O5 0.00134 -0.00062 0.00611
O6 -0.01098 0.00173 -0.01330
O7 0.02535 0.02167 -0.02368
O8 0.00327 0.00163 -0.00298
O9 -0.00006 -0.00020 -0.00133
O10 -0.00186 0.00124 -0.00278
O11 -0.00218 0.00042 -0.00124
O12 -0.00008 -0.00060 -0.00228
O13 -0.00429 -0.00223 -0.00702
O14 0.00004 0.00004 -0.00082
O15 -0.00004 0.00015 -0.00315
O16 0.00037 -0.00187 -0.00257
O17 0.00184 -0.00029 -0.00283
O18 -0.00914 -0.00934 -0.00987
O19 -0.00434 0.00124 -0.00675
O20 0.00016 -0.00648 -0.00127
O21 -0.00119 -0.00031 0.00227
O22 0.00295 0.00057 0.00505
O23 0.00032 -0.00181 0.00324
O24 -0.00007 0.00255 0.00384
O25 0.00103 -0.00134 0.00832
O26 0.00278 -0.00034 0.00000
O27 0.00187 0.00020 -0.00182
O28 -0.00008 -0.00025 0.00035
O29 0.00081 -0.00003 0.00092
O30 -0.00066 0.00060 -0.00158
O31 0.00061 -0.00012 -0.00208
O32 -0.00054 -0.00006 -0.00379
O33 0.00031 0.00150 -0.00303
O34 -0.00008 0.00005 -0.00144
O35 0.00241 0.00254 -0.00353
O36 0.01127 0.02457 -0.02248
Zn1 -0.02929 -0.02862 -0.07770
Zn2 0.00373 0.00149 -0.00199
Zn3 -0.01213 0.00372 0.00882
Zn4 -0.00261 -0.00336 0.00483
Zn5 0.00226 0.00189 -0.01362
Zn6 0.00025 0.00516 -0.00621
Zn7 0.00769 0.00876 0.00000
Zn8 -0.01073 -0.01403 -0.04439
Ce1 -0.00003 -0.00099 0.00392
Ce2 0.00004 0.00104 0.00471
Ce3 -0.00261 -0.00674 0.00149
Ce4 -0.00377 -0.00950 0.00837
Ce5 0.00467 -0.00031 0.01137
Ce6 0.00474 0.00665 0.00470
Ce7 0.00012 0.00058 0.00299
Ce8 0.00004 -0.00054 0.00248
Ce9 -0.00543 -0.00273 0.00231
Ce10 -0.00220 -0.00157 0.00474
Ce11 0.00184 0.00571 0.00175
Ce12 -0.00329 0.00030 0.00133
Tl1 -0.00136 -0.00361 -0.00116
Tl2 -0.00540 -0.00386 -0.00710
Tl3 -0.00002 0.00046 -0.00138
Tl4 -0.00805 0.00016 -0.00367
Tl5 0.00164 0.00960 -0.00188
Tl6 0.00097 -0.00287 -0.00328
Tl7 0.00010 0.00006 -0.00013
Tl8 0.00291 0.00049 -0.00399

O4 moved by 0.01500 0.00000 -0.00004
O1 -0.00062 0.00248 -0.00244
O2 0.00363 0.00100 -0.00122
O3 -0.00180 -0.00258 0.00033
O4 -0.07902 0.04593 0.03801
O5 0.00266 0.00103 0.00003
O6 0.01930 -0.02116 0.00226
O7 0.00785 0.00766 -0.00052
O8 0.00342 0.00211 -0.00031
O9 -0.01615 0.00039 0.00430
O10 -0.00626 0.00110 0.00122
O11 -0.00216 0.00047 0.00179
O12 0.00009 -0.00052 0.00101
O13 -0.00432 -0.00156 -0.00479
O14 0.00011 -0.00018 0.00236
O15 -0.00003 -0.00246 0.00565
O16 -0.00026 0.00615 -0.00566
O17 0.00202 -0.00033 -0.00021
O18 0.00282 -0.00309 0.00106
O19 -0.00644 -0.00026 -0.00350
O20 -0.00055 -0.00645 0.00078
O21 0.02102 0.00188 0.00283
O22 0.01011 -0.00238 0.00254
O23 0.01480 0.02216 0.00531
O24 0.01015 -0.02906 -0.00145
O25 -0.00111 0.00039 0.00319
O26 0.00200 0.00006 0.00298
O27 0.00544 0.00006 0.00166
O28 0.01796 0.00012 0.00169
O29 0.00064 0.00001 0.00326
O30 -0.00070 0.00065 0.00042
O31 0.00055 0.00004 0.00040
O32 -0.00057 -0.00009 -0.00089
O33 -0.00013 -0.00475 -0.00710
O34 0.00003 0.00246 0.00630
O35 0.00267 0.00216 -0.00076
O36 -0.00070 0.00035 -0.00413
Zn1 -0.00445 -0.03033 -0.00374
Zn2 -0.00569 -0.00055 0.00298
Zn3 -0.01225 0.00300 0.00431
Zn4 -0.00149 -0.00271 0.00061
Zn5 0.00097 -0.00010 -0.00265
Zn6 0.00845 -0.00107 -0.00419
Zn7 0.00951 0.00868 -0.00600
Zn8 -0.00160 -0.00355 -0.00434
Ce1 0.00393 -0.00076 -0.00174
Ce2 0.00432 0.00067 -0.00134
Ce3 -0.00583 -0.00215 -0.01045
Ce4 -0.00358 -0.00948 0.00326
Ce5 0.00502 -0.00002 0.00591
Ce6 -0.00868 0.00206 -0.01821
Ce7 -0.00399 -0.00039 -0.00219
Ce8 -0.00399 0.00036 -0.00227
Ce9 0.01885 -0.00358 -0.00950
Ce10 -0.00225 -0.00167 -0.00110
Ce11 0.00212 0.00608 -0.00297
Ce12 -0.00026 0.01007 -0.00324
Tl1 -0.00282 -0.00287 -0.00310
Tl2 0.00156 0.00107 0.00300
Tl3 0.00193 -0.00018 -0.00150
Tl4 -0.00366 -0.00236 0.00350
Tl5 0.00133 0.00712 -0.00015
Tl6 -0.00426 -0.00106 -0.00076
Tl7 0.00042 -0.00053 0.00152
Tl8 0.00001 0.00054 -0.00200

O4 moved by -0.01500 0.00000 0.00004
O1 -0.00001 0.00313 -0.00112
O2 0.00450 0.00102 -0.00171
O3 0.00134 0.00099 0.00552
O4 0.08170 -0.04643 -0.04107
O5 0.00091 -0.00112 -0.00002
O6 -0.02102 0.02196 -0.00484
O7 0.01315 0.00092 -0.00269
O8 0.00358 0.00218 -0.00008
O9 0.01623 -0.00089 -0.00066
O10 0.00440 0.00089 -0.00054
O11 -0.00191 0.00046 0.00161
O12 -0.00002 -0.00065 0.00015
O13 -0.00433 -0.00106 -0.00489
O14 -0.00015 -0.00001 0.00131
O15 -0.00013 0.00266 -0.00536
O16 0.00035 -0.00848 0.00690
O17 0.00179 -0.00030 -0.00011
O18 0.00211 -0.00245 0.00162
O19 -0.00648 -0.00007 -0.00287
O20 -0.00064 -0.00663 0.00156
O21 -0.02285 -0.00079 -0.00320
O22 -0.00687 0.00127 0.00201
O23 -0.01139 -0.02390 -0.00372
O24 -0.01300 0.03247 0.00446
O25 0.00247 -0.00087 0.00128
O26 0.00179 0.00001 0.00337
O27 -0.00281 0.00010 0.00001
O28 -0.01812 -0.00044 0.00340
O29 0.00081 0.00009 0.00454
O30 -0.00052 0.00059 0.00151
O31 0.00055 -0.00004 0.00085
O32 -0.00045 -0.00003 -0.00109
O33 0.00055 0.00692 0.00664
O34 -0.00007 -0.00226 -0.00513
O35 0.00295 0.00146 -0.00107
O36 0.00290 0.00127 -0.00185
Zn1 -0.01766 0.01250 0.02231
Zn2 0.00748 0.00365 0.00053
Zn3 -0.01226 0.00295 0.00368
Zn4 -0.00140 -0.00266 0.00013
Zn5 -0.00008 -0.00011 0.00106
Zn6 -0.00857 0.00598 0.00035
Zn7 0.00963 0.00880 -0.00692
Zn8 -0.00179 -0.00387 -0.00527
Ce1 -0.00481 -0.00111 -0.00126
Ce2 -0.00440 0.00123 -0.00131
Ce3 -0.00266 -0.00113 0.00621
Ce4 -0.00344 -0.00960 0.00239
Ce5 0.00487 -0.00032 0.00637
Ce6 0.01133 0.00174 0.01822
Ce7 0.00421 0.00096 -0.00278
Ce8 0.00482 -0.00102 -0.00299
Ce9 -0.02037 -0.00406 0.00708
Ce10 -0.00238 -0.00144 -0.00086
Ce11 0.00227 0.00630 -0.00384
Ce12 0.00480 -0.00071 -0.00999
Tl1 -0.00406 -0.00243 -0.00325
Tl2 -0.00189 -0.00071 -0.00040
Tl3 0.00196 -0.00068 -0.00228
Tl4 -0.00448 -0.00229 0.00155
Tl5 0.00076 0.00606 -0.00054
Tl6 0.00746 -0.00440 0.00086
Tl7 -0.00194 0.00267 0.00725
Tl8 0.00134 0.00184 -0.00103

O4 moved by 0.00002 0.01500 -0.00001
O1 -0.00080 0.00354 -0.00127
O2 0.00408 0.00095 -0.00128
O3 -0.00065 0.00596 0.01498
O4 0.04509 -0.28645 -0.03591
O5 0.00221 -0.00025 0.00091
O6 -0.02833 0.01693 -0.00923
O7 0.02029 0.03075 -0.00857
O8 0.00355 0.00220 -0.00009
O9 -0.00004 -0.00712 0.00188
O10 -0.00126 0.00183 0.00041
O11 -0.00204 0.00053 0.00181
O12 0.00009 -0.00058 0.00059
O13 -0.00437 -0.00129 -0.00475
O14 -0.00015 -0.00009 0.00211
O15 -0.00049 0.00003 -0.00072
O16 0.00070 -0.00196 -0.00045
O17 0.00191 -0.00020 -0.00001
O18 0.00309 -0.00246 0.00170
O19 -0.00654 -0.00023 -0.00304
O20 -0.00065 -0.00654 0.00131
O21 -0.00057 -0.00248 -0.00149
O22 0.00108 0.00448 0.00107
O23 0.03035 0.02077 0.01285
O24 -0.03417 0.02880 0.01800
O25 0.00009 0.00850 -0.00038
O26 0.00185 0.00005 0.00334
O27 0.00143 0.00063 0.00115
O28 -0.00013 -0.00044 0.00295
O29 0.00069 0.00006 0.00388
O30 -0.00054 0.00063 0.00115
O31 0.00055 -0.00017 0.00075
O32 -0.00052 -0.00013 -0.00088
O33 -0.00002 0.00027 0.00017
O34 0.00014 -0.00035 0.00196
O35 0.00283 0.00175 -0.00087
O36 0.00094 0.00012 -0.00224
Zn1 -0.02983 0.09820 0.06122
Zn2 0.00399 0.00154 0.00105
Zn3 -0.01223 0.00296 0.00384
Zn4 -0.00139 -0.00265 0.00011
Zn5 -0.00094 -0.00482 -0.00420
Zn6 0.00280 0.07460 -0.04197
Zn7 0.00963 0.00881 -0.00674
Zn8 -0.00210 -0.00410 -0.00745
Ce1 -0.00024 -0.00077 -0.00250
Ce2 0.00015 0.00089 -0.00015
Ce3 -0.00424 -0.01613 -0.00281
Ce4 -0.00351 -0.00961 0.00259
Ce5 0.00498 -0.00021 0.00592
Ce6 0.00172 0.02067 0.00063
Ce7 0.00002 0.00023 -0.00234
Ce8 0.00023 -0.00009 -0.00350
Ce9 -0.00247 0.01286 -0.00060
Ce10 -0.00234 -0.00151 -0.00125
Ce11 0.00224 0.00629 -0.00361
Ce12 -0.00307 -0.00852 -0.00331
Tl1 -0.00361 -0.00256 -0.00328
Tl2 0.00114 0.00190 0.00077
Tl3 0.00201 -0.00043 -0.00198
Tl4 -0.00386 -0.00529 0.00284
Tl5 0.00102 0.00669 0.00106
Tl6 0.00190 -0.00245 0.00290
Tl7 -0.00215 0.00453 0.00284
Tl8 0.00049 0.00107 -0.00183

O4 moved by -0.00002 -0.01500 0.00001
O1 0.00019 0.00205 -0.00232
O2 0.00406 0.00107 -0.00167
O3 0.00026 -0.00771 -0.00941
O4 -0.04692 0.28812 0.04491
O5 0.00133 0.00017 -0.00088
O6 0.02703 -0.01592 0.00679
O7 0.00046 -0.02276 0.00551
O8 0.00345 0.00210 -0.00033
O9 0.00013 0.00660 0.00169
O10 -0.00059 0.00015 0.00033
O11 -0.00203 0.00041 0.00157
O12 0.00000 -0.00059 0.00055
O13 -0.00427 -0.00134 -0.00495
O14 0.00012 -0.00010 0.00154
O15 0.00034 0.00031 0.00097
O16 -0.00062 -0.00017 0.00165
O17 0.00190 -0.00044 -0.00034
O18 0.00183 -0.00309 0.00096
O19 -0.00638 -0.00009 -0.00335
O20 -0.00054 -0.00653 0.00100
O21 -0.00104 0.00362 0.00124
O22 0.00213 -0.00554 0.00348
O23 -0.02621 -0.02254 -0.01102
O24 0.03042 -0.02552 -0.01459
O25 0.00130 -0.00875 0.00488
O26 0.00194 0.00002 0.00299
O27 0.00120 -0.00048 0.00057
O28 -0.00001 0.00011 0.00193
O29 0.00076 0.00004 0.00389
O30 -0.00068 0.00061 0.00075
O31 0.00056 0.00017 0.00046
O32 -0.00050 0.00002 -0.00112
O33 0.00043 0.00172 -0.00067
O34 -0.00018 0.00041 -0.00082
O35 0.00278 0.00187 -0.00098
O36 0.00127 0.00152 -0.00376
Zn1 0.01082 -0.12548 -0.04828
Zn2 -0.00217 0.00147 0.00242
Zn3 -0.01227 0.00300 0.00417
Zn4 -0.00150 -0.00272 0.00065
Zn5 0.00187 0.00462 0.00261
Zn6 -0.00272 -0.06193 0.03425
Zn7 0.00951 0.00867 -0.00616
Zn8 -0.00128 -0.00333 -0.00210
Ce1 -0.00064 -0.00105 -0.00046
Ce2 -0.00023 0.00095 -0.00248
Ce3 -0.00424 0.01281 -0.00156
Ce4 -0.00351 -0.00947 0.00312
Ce5 0.00491 -0.00013 0.00640
Ce6 -0.00021 -0.01689 -0.00126
Ce7 0.00020 0.00028 -0.00256
Ce8 0.00059 -0.00052 -0.00171
Ce9 0.00286 -0.02048 -0.00403
Ce10 -0.00230 -0.00159 -0.00066
Ce11 0.00216 0.00609 -0.00314
Ce12 0.00764 0.01787 -0.01012
Tl1 -0.00327 -0.00273 -0.00305
Tl2 -0.00153 -0.00157 0.00185
Tl3 0.00188 -0.00042 -0.00178
Tl4 -0.00434 0.00065 0.00222
Tl5 0.00107 0.00650 -0.00171
Tl6 0.00131 -0.00295 -0.00282
Tl7 0.00073 -0.00239 0.00595
Tl8 0.00086 0.00130 -0.00120

O4 moved by 0.00237 0.00181 0.01470
O1 -0.00172 0.00359 0.00002
O2 0.00302 0.00074 0.00225
O3 -0.00095 0.00622 0.01603
O4 0.03181 -0.06600 -0.09781
O5 0.00366 0.00194 -0.00374
O6 -0.00716 -0.00039 -0.01303
O7 0.01390 0.01184 -0.01075
O8 0.00345 0.00212 0.00198
O9 0.00334 0.00074 0.03558
O10 -0.00121 0.00079 -0.00145
O11 -0.00183 0.00065 0.00464
O12 0.00057 -0.00076 0.00345
O13 -0.00453 -0.00181 -0.00171
O14 0.00044 -0.00009 0.00480
O15 0.00108 -0.00435 0.00111
O16 -0.00080 -0.00806 0.00304
O17 0.00193 -0.00036 0.00219
O18 0.00257 -0.00216 0.00338
O19 -0.00677 -0.00068 0.00016
O20 -0.00071 -0.00690 0.00391
O21 -0.00211 -0.00133 -0.00947
O22 0.00226 -0.00024 -0.00081
O23 0.00345 0.00727 -0.00797
O24 -0.00344 0.01173 -0.01051
O25 0.00184 -0.00568 0.00454
O26 0.00151 0.00035 0.00550
O27 0.00146 0.00007 -0.00019
O28 -0.00143 -0.00035 0.01026
O29 0.00028 -0.00003 0.00702
O30 -0.00080 0.00083 0.00367
O31 0.00048 0.00007 0.00334
O32 -0.00051 -0.00022 0.00344
O33 -0.00098 0.00573 0.00173
O34 0.00094 0.00435 0.00188
O35 0.00272 0.00274 0.00255
O36 0.00165 0.00043 0.00048
Zn1 -0.02001 0.04310 0.03909
Zn2 -0.00016 0.00315 0.00584
Zn3 -0.01228 0.00283 0.00159
Zn4 -0.00135 -0.00237 -0.00211
Zn5 -0.00178 -0.00162 0.00214
Zn6 -0.00057 -0.00323 0.01286
Zn7 0.01011 0.00876 -0.00903
Zn8 -0.00185 -0.00450 -0.00873
Ce1 -0.00091 -0.00656 -0.00832
Ce2 -0.00054 0.00696 -0.00853
Ce3 -0.00502 -0.00357 0.00368
Ce4 -0.00355 -0.00953 -0.00307
Ce5 0.00552 0.00041 0.00052
Ce6 -0.01143 0.00353 0.01184
Ce7 0.00034 0.00223 -0.00722
Ce8 0.00070 -0.00223 -0.00743
Ce9 -0.00260 -0.00541 0.02624
Ce10 -0.00218 -0.00192 -0.00687
Ce11 0.00228 0.00677 -0.00917
Ce12 0.00039 0.00244 0.00126
Tl1 -0.00219 -0.00299 -0.00559
Tl2 0.00032 0.00056 -0.00096
Tl3 0.00151 -0.00051 -0.00408
Tl4 -0.00093 -0.00372 0.00337
Tl5 0.00116 0.00695 -0.00168
Tl6 0.00134 -0.00277 0.00435
Tl7 -0.00423 -0.00033 0.00231
Tl8 0.00058 0.00086 -0.00178

O4 moved by -0.00237 -0.00181 -0.01470
O1 0.00112 0.00201 -0.00360
O2 0.00514 0.00129 -0.00523
O3 0.00051 -0.00800 -0.01050
O4 -0.03102 0.06830 0.09553
O5 -0.00012 -0.00210 0.00385
O6 0.00520 0.00170 0.01046
O7 0.00705 -0.00326 0.00768
O8 0.00355 0.00218 -0.00240
O9 -0.00319 -0.00124 -0.03083
O10 -0.00064 0.00119 0.00208
O11 -0.00224 0.00029 -0.00128
O12 -0.00048 -0.00042 -0.00233
O13 -0.00411 -0.00081 -0.00802
O14 -0.00046 -0.00010 -0.00117
O15 -0.00121 0.00460 -0.00088
O16 0.00086 0.00585 -0.00189
O17 0.00188 -0.00027 -0.00257
O18 0.00236 -0.00339 -0.00073
O19 -0.00614 0.00037 -0.00658
O20 -0.00048 -0.00617 -0.00161
O21 0.00048 0.00244 0.00916
O22 0.00095 -0.00084 0.00542
O23 -0.00010 -0.00942 0.00951
O24 0.00074 -0.00903 0.01345
O25 -0.00051 0.00532 -0.00011
O26 0.00229 -0.00029 0.00082
O27 0.00117 0.00008 0.00182
O28 0.00132 0.00002 -0.00528
O29 0.00115 0.00012 0.00074
O30 -0.00043 0.00041 -0.00179
O31 0.00062 -0.00008 -0.00216
O32 -0.00051 0.00010 -0.00543
O33 0.00137 -0.00367 -0.00229
O34 -0.00095 -0.00420 -0.00078
O35 0.00289 0.00086 -0.00443
O36 0.00056 0.00121 -0.00650
Zn1 -0.00072 -0.06346 -0.02066
Zn2 0.00202 -0.00009 -0.00244
Zn3 -0.01223 0.00313 0.00643
Zn4 -0.00154 -0.00301 0.00288
Zn5 0.00270 0.00143 -0.00383
Zn6 0.00054 0.00836 -0.01668
Zn7 0.00902 0.00872 -0.00385
Zn8 -0.00155 -0.00291 -0.00081
Ce1 0.00004 0.00462 0.00540
Ce2 0.00047 -0.00498 0.00596
Ce3 -0.00347 0.00025 -0.00785
Ce4 -0.00347 -0.00955 0.00881
Ce5 0.00436 -0.00076 0.01185
Ce6 0.01365 0.00032 -0.01180
Ce7 -0.00014 -0.00168 0.00239
Ce8 0.00011 0.00159 0.00230
Ce9 0.00172 -0.00220 -0.02982
Ce10 -0.00248 -0.00117 0.00499
Ce11 0.00214 0.00561 0.00245
Ce12 0.00419 0.00698 -0.01446
Tl1 -0.00471 -0.00229 -0.00072
Tl2 -0.00070 -0.00021 0.00361
Tl3 0.00239 -0.00034 0.00033
Tl4 -0.00727 -0.00091 0.00164
Tl5 0.00092 0.00622 0.00100
Tl6 0.00186 -0.00268 -0.00437
Tl7 0.00284 0.00254 0.00649
Tl8 0.00078 0.00153 -0.00126

O5 moved by 0.01500 0.00000 -0.00004
O1 0.00216 0.00345 -0.00112
O2 0.00380 0.00076 -0.00117
O3 0.02351 0.00881 -0.00165
O4 0.00159 0.00039 0.00170
O5 -0.17900 0.07444 0.03894
O6 0.00581 0.00062 -0.00757
O7 0.01753 0.00032 0.01619
O8 0.00387 0.00238 -0.00058
O9 0.00046 -0.00029 0.00201
O10 0.00032 0.00079 0.00159
O11 -0.00207 0.00051 0.00187
O12 0.00013 -0.00053 0.00055
O13 -0.00460 -0.00156 -0.00540
O14 0.00008 -0.00017 0.00193
O15 -0.00006 0.00022 -0.00080
O16 -0.00035 -0.00024 0.00136
O17 0.00196 -0.00029 -0.00012
O18 -0.00082 -0.00288 -0.00492
O19 -0.00630 -0.00026 -0.00334
O20 -0.00054 -0.00556 0.00227
O21 -0.00267 -0.00452 -0.00581
O22 -0.00025 0.00668 -0.00563
O23 0.00223 -0.00042 0.00193
O24 -0.00242 -0.00002 0.00238
O25 0.01053 0.00448 0.00489
O26 0.00252 -0.00008 0.00374
O27 0.00058 0.00000 0.00082
O28 -0.00038 -0.00013 0.00201
O29 0.00063 0.00014 0.00418
O30 -0.00066 0.00053 0.00115
O31 0.00059 -0.00002 0.00077
O32 -0.00054 -0.00010 -0.00078
O33 0.00003 0.00050 0.00032
O34 0.00017 -0.00007 0.00041
O35 0.00217 0.00170 -0.00102
O36 0.00238 0.00168 -0.00430
Zn1 -0.01609 -0.01138 0.00524
Zn2 0.04302 -0.01491 -0.04653
Zn3 -0.01122 0.00246 0.00488
Zn4 -0.00259 -0.00339 0.00008
Zn5 0.08508 -0.07559 0.00829
Zn6 -0.00124 0.00274 -0.00339
Zn7 0.00902 0.00924 -0.00613
Zn8 -0.00342 -0.00336 -0.00023
Ce1 -0.00071 -0.00055 -0.00200
Ce2 -0.00049 0.00057 -0.00180
Ce3 -0.00787 -0.00397 -0.00028
Ce4 -0.00322 -0.00993 0.00263
Ce5 0.00472 0.00002 0.00633
Ce6 -0.00156 0.00436 0.00094
Ce7 0.00051 0.00008 -0.00248
Ce8 0.00064 -0.00012 -0.00275
Ce9 0.00317 -0.00343 -0.00279
Ce10 -0.00258 -0.00166 -0.00109
Ce11 0.00252 0.00647 -0.00461
Ce12 0.00915 0.00723 -0.01184
Tl1 -0.00299 -0.00213 -0.00309
Tl2 -0.00346 -0.00229 0.00204
Tl3 0.00208 -0.00093 -0.00172
Tl4 -0.00917 0.00106 0.00226
Tl5 -0.00014 0.00582 0.00052
Tl6 0.00304 -0.00371 -0.00124
Tl7 0.00838 0.00799 0.00200
Tl8 0.01307 -0.00185 0.01000

O5 moved by -0.01500 0.00000 0.00004
O1 -0.00275 0.00216 -0.00249
O2 0.00435 0.00126 -0.00181
O3 -0.02342 -0.01033 0.00723
O4 -0.00016 -0.00049 -0.00179
O5 0.17686 -0.06994 -0.04276
O6 -0.00765 0.00054 0.00528
O7 0.00337 0.00805 -0.01909
O8 0.00314 0.00191 0.00017
O9 -0.00036 -0.00021 0.00173
O10 -0.00217 0.00120 -0.00089
O11 -0.00200 0.00043 0.00149
O12 -0.00005 -0.00065 0.00058
O13 -0.00404 -0.00106 -0.00432
O14 -0.00011 -0.00003 0.00170
O15 -0.00008 0.00008 0.00105
O16 0.00042 -0.00192 -0.00019
O17 0.00185 -0.00034 -0.00024
O18 0.00579 -0.00271 0.00758
O19 -0.00662 -0.00005 -0.00307
O20 -0.00065 -0.00751 0.00003
O21 0.00104 0.00552 0.00548
O22 0.00353 -0.00767 0.01011
O23 0.00137 -0.00160 -0.00017
O24 -0.00059 0.00294 0.00083
O25 -0.00935 -0.00486 -0.00032
O26 0.00128 0.00015 0.00258
O27 0.00205 0.00016 0.00086
O28 0.00022 -0.00019 0.00294
O29 0.00082 -0.00004 0.00358
O30 -0.00056 0.00071 0.00074
O31 0.00051 0.00001 0.00043
O32 -0.00048 -0.00001 -0.00123
O33 0.00038 0.00154 -0.00084
O34 -0.00020 0.00018 0.00072
O35 0.00345 0.00192 -0.00085
O36 -0.00020 -0.00005 -0.00174
Zn1 -0.00550 -0.00645 0.01310
Zn2 -0.04178 0.01869 0.05281
Zn3 -0.01330 0.00351 0.00314
Zn4 -0.00030 -0.00198 0.00068
Zn5 -0.07835 0.06954 -0.00860
Zn6 0.00114 0.00226 -0.00079
Zn7 0.01011 0.00824 -0.00676
Zn8 0.00002 -0.00404 -0.00930
Ce1 -0.00017 -0.00131 -0.00094
Ce2 0.00042 0.00131 -0.00080
Ce3 -0.00070 0.00069 -0.00403
Ce4 -0.00380 -0.00915 0.00310
Ce5 0.00516 -0.00037 0.00603
Ce6 0.00295 -0.00064 -0.00163
Ce7 -0.00030 0.00045 -0.00240
Ce8 0.00019 -0.00050 -0.00242
Ce9 -0.00293 -0.00417 -0.00154
Ce10 -0.00206 -0.00144 -0.00079
Ce11 0.00188 0.00590 -0.00212
Ce12 -0.00451 0.00214 -0.00152
Tl1 -0.00390 -0.00316 -0.00324
Tl2 0.00312 0.00264 0.00063
Tl3 0.00181 0.00007 -0.00202
Tl4 0.00100 -0.00572 0.00281
Tl5 0.00223 0.00738 -0.00117
Tl6 0.00016 -0.00173 0.00125
Tl7 -0.00972 -0.00544 0.00667
Tl8 -0.01178 0.00428 -0.01342

O5 moved by 0.00002 0.01500 -0.00001
O1 0.00073 0.00380 -0.00012
O2 0.00389 0.00104 -0.00188
O3 -0.00369 -0.00895 0.00496
O4 0.00181 -0.00028 0.00190
O5 0.07086 -0.10594 0.00293
O6 -0.00121 -0.00170 0.00015
O7 0.00512 0.00383 -0.01086
O8 0.00320 0.00236 -0.00052
O9 0.00010 -0.00022 0.00221
O10 -0.00137 0.00116 -0.00126
O11 -0.00204 0.00042 0.00102
O12 0.00002 -0.00062 0.00007
O13 -0.00439 -0.00121 -0.00537
O14 -0.00001 -0.00004 0.00129
O15 -0.00008 -0.00082 -0.00013
O16 0.00016 -0.00254 -0.00011
O17 0.00184 -0.00033 -0.00079
O18 0.00202 -0.00145 0.00663
O19 -0.00620 0.00013 -0.00383
O20 -0.00053 -0.00668 0.00050
O21 -0.00154 0.01072 0.00800
O22 0.00471 0.00385 -0.00683
O23 0.00213 0.00059 -0.00035
O24 -0.00147 0.00433 0.00148
O25 -0.00254 0.01004 0.00186
O26 0.00203 -0.00022 0.00240
O27 0.00155 -0.00004 -0.00093
O28 -0.00016 -0.00026 0.00328
O29 0.00074 0.00002 0.00328
O30 -0.00062 0.00063 0.00042
O31 0.00055 -0.00001 0.00015
O32 -0.00051 -0.00001 -0.00149
O33 0.00023 0.00204 -0.00080
O34 -0.00004 0.00098 0.00002
O35 0.00309 0.00118 -0.00135
O36 0.00259 -0.00018 -0.00473
Zn1 -0.00986 -0.00574 0.00841
Zn2 -0.01806 0.01118 0.02331
Zn3 -0.01247 0.00265 0.00368
Zn4 -0.00132 -0.00276 0.00126
Zn5 -0.04537 0.05594 -0.00855
Zn6 -0.00124 -0.00055 -0.00183
Zn7 0.00940 0.00861 -0.00558
Zn8 -0.00032 -0.00260 -0.00624
Ce1 -0.00040 -0.00150 -0.00035
Ce2 0.00007 0.00153 -0.00016
Ce3 -0.00600 -0.00119 0.00022
Ce4 -0.00358 -0.00948 0.00404
Ce5 0.00488 -0.00021 0.00735
Ce6 0.00247 0.00087 -0.00128
Ce7 0.00001 0.00109 -0.00141
Ce8 0.00038 -0.00106 -0.00154
Ce9 -0.00215 -0.00458 -0.00427
Ce10 -0.00227 -0.00154 0.00005
Ce11 0.00204 0.00603 -0.00227
Ce12 0.00231 0.00253 -0.00145
Tl1 -0.00346 -0.00257 -0.00152
Tl2 -0.00219 0.00156 0.00106
Tl3 0.00183 -0.00057 -0.00188
Tl4 -0.00566 -0.00043 0.00028
Tl5 0.00081 0.00227 -0.00346
Tl6 0.00335 -0.00831 0.00123
Tl7 0.01139 0.02873 0.00066
Tl8 -0.00552 0.00457 -0.01088

O5 moved by -0.00002 -0.01500 0.00001
O1 -0.00130 0.00184 -0.00346
O2 0.00424 0.00098 -0.00109
O3 0.00315 0.00720 0.00073
O4 -0.00036 0.00014 -0.00194
O5 -0.07286 0.10619 -0.00305
O6 -0.00047 0.00283 -0.00264
O7 0.01569 0.00463 0.00773
O8 0.00380 0.00195 0.00009
O9 0.00000 -0.00028 0.00155
O10 -0.00047 0.00083 0.00195
O11 -0.00203 0.00051 0.00233
O12 0.00006 -0.00055 0.00105
O13 -0.00426 -0.00141 -0.00435
O14 -0.00001 -0.00016 0.00234
O15 -0.00007 0.00111 0.00037
O16 -0.00008 0.00037 0.00128
O17 0.00197 -0.00031 0.00042
O18 0.00291 -0.00406 -0.00400
O19 -0.00671 -0.00045 -0.00259
O20 -0.00066 -0.00637 0.00182
O21 -0.00011 -0.00968 -0.00821
O22 -0.00151 -0.00478 0.01138
O23 0.00145 -0.00259 0.00212
O24 -0.00155 -0.00139 0.00175
O25 0.00410 -0.01047 0.00256
O26 0.00178 0.00027 0.00392
O27 0.00107 0.00019 0.00260
O28 -0.00001 -0.00006 0.00168
O29 0.00071 0.00008 0.00448
O30 -0.00061 0.00061 0.00147
O31 0.00055 0.00001 0.00105
O32 -0.00051 -0.00011 -0.00052
O33 0.00018 0.00001 0.00029
O34 0.00001 -0.00087 0.00111
O35 0.00252 0.00243 -0.00053
O36 -0.00036 0.00179 -0.00134
Zn1 -0.01175 -0.01205 0.00994
Zn2 0.02013 -0.00868 -0.02012
Zn3 -0.01202 0.00330 0.00434
Zn4 -0.00158 -0.00263 -0.00049
Zn5 0.05032 -0.05789 0.00779
Zn6 0.00111 0.00553 -0.00242
Zn7 0.00972 0.00888 -0.00730
Zn8 -0.00306 -0.00480 -0.00332
Ce1 -0.00048 -0.00037 -0.00259
Ce2 -0.00014 0.00036 -0.00243
Ce3 -0.00255 -0.00214 -0.00450
Ce4 -0.00344 -0.00960 0.00171
Ce5 0.00500 -0.00014 0.00502
Ce6 -0.00106 0.00291 0.00060
Ce7 0.00020 -0.00055 -0.00346
Ce8 0.00045 0.00043 -0.00363
Ce9 0.00237 -0.00300 -0.00008
Ce10 -0.00237 -0.00157 -0.00193
Ce11 0.00236 0.00634 -0.00447
Ce12 0.00232 0.00679 -0.01190
Tl1 -0.00341 -0.00271 -0.00478
Tl2 0.00177 -0.00116 0.00159
Tl3 0.00207 -0.00029 -0.00185
Tl4 -0.00255 -0.00420 0.00478
Tl5 0.00125 0.01084 0.00283
Tl6 -0.00011 0.00292 -0.00128
Tl7 -0.01166 -0.02457 0.00769
Tl8 0.00696 -0.00231 0.00798

O5 moved by 0.00237 0.00181 0.01470
O1 0.00208 0.00562 -0.00323
O2 0.00351 0.00051 0.00120
O3 0.00137 -0.00069 -0.00337
O4 0.00101 0.00086 -0.00345
O5 0.02528 0.00053 -0.16913
O6 0.00027 0.00157 -0.00070
O7 0.01996 0.00033 0.00970
O8 0.00316 0.00269 0.00213
O9 0.00018 -0.00020 0.00371
O10 -0.00042 0.00073 0.00382
O11 -0.00198 0.00057 0.00460
O12 -0.00001 -0.00049 0.00343
O13 -0.00464 -0.00087 -0.00275
O14 -0.00016 -0.00034 0.00455
O15 -0.00028 0.00073 0.00282
O16 0.00031 -0.00038 0.00385
O17 0.00205 -0.00033 0.00269
O18 -0.00109 -0.00020 0.00784
O19 -0.00671 -0.00072 -0.00067
O20 -0.00042 -0.00501 0.00538
O21 -0.00283 0.01645 0.01276
O22 -0.00397 -0.01744 0.02103
O23 0.00088 -0.00155 -0.00221
O24 -0.00051 0.00022 -0.00105
O25 0.00100 0.00381 -0.00239
O26 0.00290 -0.00003 0.00618
O27 0.00103 0.00036 0.00490
O28 -0.00034 -0.00034 0.00566
O29 0.00076 0.00029 0.00720
O30 -0.00046 0.00047 0.00365
O31 0.00057 0.00013 0.00367
O32 -0.00055 -0.00013 0.00191
O33 0.00052 0.00051 0.00249
O34 -0.00035 -0.00052 0.00289
O35 0.00201 0.00115 0.00255
O36 0.00192 -0.00017 -0.00457
Zn1 -0.01315 -0.01145 0.01364
Zn2 -0.05338 0.02070 0.08752
Zn3 -0.01169 0.00148 0.00015
Zn4 -0.00333 -0.00374 -0.00223
Zn5 0.01782 -0.01839 0.01443
Zn6 -0.00032 0.00261 0.00262
Zn7 0.00872 0.00962 -0.00793
Zn8 0.00016 -0.00232 -0.00306
Ce1 -0.00068 -0.00041 -0.00689
Ce2 -0.00011 0.00040 -0.00709
Ce3 0.00083 0.00034 -0.00726
Ce4 -0.00335 -0.01038 -0.00282
Ce5 0.00535 -0.00014 0.00106
Ce6 0.00565 0.00041 -0.00362
Ce7 0.00012 -0.00028 -0.00867
Ce8 0.00064 0.00009 -0.00849
Ce9 -0.00593 -0.00562 -0.00690
Ce10 -0.00205 -0.00142 -0.00640
Ce11 0.00218 0.00718 -0.01061
Ce12 0.00035 0.00806 -0.01571
Tl1 -0.00211 -0.00130 -0.00568
Tl2 -0.00148 0.00101 0.00430
Tl3 0.00195 -0.00173 -0.00329
Tl4 -0.00385 -0.00155 0.00509
Tl5 0.00098 0.00437 0.00014
Tl6 0.00250 -0.00226 0.00528
Tl7 -0.00479 -0.00269 0.00899
Tl8 0.01305 -0.00062 0.02643

O5 moved by -0.00237 -0.00181 -0.01470
O1 -0.00273 -0.00007 -0.00030
O2 0.00464 0.00152 -0.00417
O3 -0.00201 -0.00108 0.00910
O4 0.00045 -0.00098 0.00335
O5 -0.01530 -0.00200 0.16615
O6 -0.00176 -0.00040 -0.00182
O7 0.00102 0.00800 -0.01274
O8 0.00385 0.00160 -0.00255
O9 -0.00007 -0.00030 0.00003
O10 -0.00142 0.00126 -0.00313
O11 -0.00209 0.00037 -0.00124
O12 0.00009 -0.00068 -0.00231
O13 -0.00399 -0.00176 -0.00696
O14 0.00013 0.00015 -0.00092
O15 0.00013 -0.00043 -0.00259
O16 -0.00024 -0.00178 -0.00269
O17 0.00176 -0.00031 -0.00307
O18 0.00611 -0.00543 -0.00537
O19 -0.00621 0.00041 -0.00574
O20 -0.00078 -0.00809 -0.00311
O21 0.00109 -0.01514 -0.01297
O22 0.00707 0.01613 -0.01631
O23 0.00273 -0.00047 0.00392
O24 -0.00250 0.00271 0.00422
O25 0.00025 -0.00421 0.00676
O26 0.00088 0.00010 0.00011
O27 0.00159 -0.00020 -0.00324
O28 0.00017 0.00001 -0.00072
O29 0.00069 -0.00019 0.00055
O30 -0.00076 0.00077 -0.00177
O31 0.00053 -0.00013 -0.00248
O32 -0.00046 0.00001 -0.00393
O33 -0.00011 0.00154 -0.00301
O34 0.00032 0.00062 -0.00178
O35 0.00362 0.00248 -0.00445
O36 0.00026 0.00181 -0.00139
Zn1 -0.00850 -0.00636 0.00475
Zn2 0.05026 -0.01625 -0.07829
Zn3 -0.01282 0.00451 0.00790
Zn4 0.00048 -0.00160 0.00300
Zn5 -0.01711 0.01844 -0.01639
Zn6 0.00022 0.00239 -0.00676
Zn7 0.01043 0.00784 -0.00496
Zn8 -0.00357 -0.00510 -0.00656
Ce1 -0.00020 -0.00145 0.00397
Ce2 0.00003 0.00149 0.00452
Ce3 -0.00935 -0.00370 0.00298
Ce4 -0.00367 -0.00869 0.00857
Ce5 0.00454 -0.00020 0.01130
Ce6 -0.00423 0.00338 0.00299
Ce7 0.00009 0.00082 0.00382
Ce8 0.00019 -0.00072 0.00333
Ce9 0.00614 -0.00198 0.00258
Ce10 -0.00259 -0.00169 0.00454
Ce11 0.00222 0.00519 0.00394
Ce12 0.00431 0.00129 0.00237
Tl1 -0.00481 -0.00403 -0.00065
Tl2 0.00115 -0.00066 -0.00171
Tl3 0.00194 0.00089 -0.00048
Tl4 -0.00436 -0.00310 -0.00003
Tl5 0.00111 0.00885 -0.00083
Tl6 0.00071 -0.00317 -0.00519
Tl7 0.00330 0.00472 -0.00014
Tl8 -0.01281 0.00315 -0.03198

O6 moved by 0.01500 0.00000 -0.00004
O1 -0.00048 0.00318 -0.00161
O2 0.00407 0.00100 -0.00132
O3 0.00527 -0.00048 0.01230
O4 0.02076 -0.02755 -0.00616
O5 0.00855 -0.00041 0.00010
O6 -0.29183 0.03073 -0.03166
O7 0.03913 0.01930 -0.00782
O8 0.00351 0.00216 -0.00013
O9 -0.00010 -0.00105 0.00120
O10 -0.00182 0.00168 -0.00076
O11 -0.00201 0.00041 0.00168
O12 0.00004 -0.00060 0.00067
O13 -0.00433 -0.00131 -0.00474
O14 -0.00019 -0.00010 0.00195
O15 -0.00836 -0.00005 -0.00007
O16 0.00093 -0.00176 0.00074
O17 0.00191 -0.00023 -0.00003
O18 0.00287 -0.00248 0.00156
O19 -0.00654 -0.00025 -0.00311
O20 -0.00060 -0.00655 0.00123
O21 0.02571 0.03287 0.01207
O22 0.02529 -0.03341 0.01619
O23 -0.00051 -0.00077 -0.00024
O24 0.00395 0.00144 0.00020
O25 0.00009 0.00000 0.00327
O26 0.00186 0.00004 0.00327
O27 0.00084 -0.00018 0.00129
O28 -0.00074 0.00027 0.00379
O29 0.00072 0.00004 0.00399
O30 -0.00052 0.00063 0.00108
O31 0.00056 -0.00014 0.00082
O32 -0.00049 0.00001 -0.00096
O33 0.00069 0.00143 -0.00004
O34 -0.00030 0.00025 0.00084
O35 0.00283 0.00183 -0.00082
O36 0.00088 0.00003 -0.00246
Zn1 0.09139 -0.01974 0.06896
Zn2 0.08277 -0.00171 -0.05044
Zn3 -0.01225 0.00297 0.00387
Zn4 -0.00137 -0.00269 0.00026
Zn5 -0.00363 -0.00116 -0.00440
Zn6 0.00056 0.00578 -0.00269
Zn7 0.00962 0.00873 -0.00668
Zn8 -0.00166 -0.00416 -0.00694
Ce1 -0.00043 -0.00110 -0.00139
Ce2 -0.00018 0.00117 -0.00004
Ce3 0.01173 -0.00390 -0.00246
Ce4 -0.00355 -0.00955 0.00265
Ce5 0.00500 -0.00017 0.00597
Ce6 0.01851 0.00395 0.00095
Ce7 0.00029 0.00055 -0.00349
Ce8 0.00064 -0.00056 -0.00336
Ce9 -0.01507 -0.00444 -0.00317
Ce10 -0.00228 -0.00155 -0.00120
Ce11 0.00216 0.00622 -0.00359
Ce12 -0.01183 0.00062 -0.00304
Tl1 -0.00346 -0.00263 -0.00322
Tl2 0.00100 0.00149 0.00076
Tl3 0.00199 -0.00041 -0.00188
Tl4 -0.00171 -0.00378 0.00192
Tl5 0.00088 0.00639 -0.00052
Tl6 0.00195 -0.00286 0.00261
Tl7 -0.00366 0.00147 0.00434
Tl8 0.00105 0.00119 -0.00007

O6 moved by -0.01500 0.00000 0.00004
O1 -0.00012 0.00242 -0.00195
O2 0.00407 0.00102 -0.00163
O3 -0.00579 -0.00115 -0.00664
O4 -0.01951 0.02784 0.00604
O5 -0.00494 0.00035 0.00011
O6 0.29122 -0.03096 0.03983
O7 -0.01872 -0.01111 0.00473
O8 0.00349 0.00214 -0.00028
O9 0.00024 0.00055 0.00255
O10 0.00002 0.00031 0.00148
O11 -0.00206 0.00053 0.00170
O12 0.00004 -0.00057 0.00046
O13 -0.00432 -0.00131 -0.00496
O14 0.00016 -0.00009 0.00169
O15 0.00819 0.00035 0.00008
O16 -0.00086 -0.00041 0.00047
O17 0.00189 -0.00041 -0.00032
O18 0.00206 -0.00306 0.00110
O19 -0.00638 -0.00007 -0.00329
O20 -0.00059 -0.00652 0.00108
O21 -0.02702 -0.03111 -0.01227
O22 -0.02180 0.03164 -0.01149
O23 0.00411 -0.00125 0.00199
O24 -0.00694 0.00149 0.00295
O25 0.00128 -0.00037 0.00114
O26 0.00194 0.00002 0.00307
O27 0.00174 0.00034 0.00041
O28 0.00053 -0.00060 0.00118
O29 0.00073 0.00006 0.00379
O30 -0.00071 0.00061 0.00082
O31 0.00054 0.00014 0.00039
O32 -0.00053 -0.00013 -0.00103
O33 -0.00028 0.00062 -0.00044
O34 0.00027 -0.00014 0.00022
O35 0.00279 0.00179 -0.00104
O36 0.00133 0.00161 -0.00354
Zn1 -0.12186 0.00337 -0.05656
Zn2 -0.07307 0.00436 0.04946
Zn3 -0.01225 0.00299 0.00414
Zn4 -0.00151 -0.00269 0.00049
Zn5 0.00458 0.00094 0.00281
Zn6 -0.00071 -0.00076 -0.00148
Zn7 0.00951 0.00875 -0.00622
Zn8 -0.00174 -0.00324 -0.00262
Ce1 -0.00047 -0.00076 -0.00159
Ce2 0.00007 0.00071 -0.00260
Ce3 -0.02024 0.00074 -0.00207
Ce4 -0.00347 -0.00953 0.00305
Ce5 0.00489 -0.00018 0.00636
Ce6 -0.01708 -0.00027 -0.00168
Ce7 -0.00004 -0.00001 -0.00141
Ce8 0.00021 -0.00007 -0.00185
Ce9 0.01525 -0.00313 -0.00119
Ce10 -0.00236 -0.00155 -0.00071
Ce11 0.00224 0.00616 -0.00318
Ce12 0.01645 0.00871 -0.01038
Tl1 -0.00342 -0.00265 -0.00311
Tl2 -0.00137 -0.00116 0.00186
Tl3 0.00190 -0.00044 -0.00188
Tl4 -0.00651 -0.00084 0.00315
Tl5 0.00121 0.00679 -0.00014
Tl6 0.00129 -0.00257 -0.00253
Tl7 0.00223 0.00071 0.00444
Tl8 0.00030 0.00119 -0.00297

O6 moved by 0.00002 0.01500 -0.00001
O1 0.00084 0.00201 0.00151
O2 0.00403 0.00125 -0.00144
O3 -0.00122 -0.00207 0.00208
O4 -0.02094 0.01630 0.00024
O5 0.00178 -0.00231 0.00131
O6 0.02924 -0.08866 0.01300
O7 0.01943 0.00485 -0.00100
O8 0.00381 0.00207 0.00028
O9 -0.00555 -0.00030 0.00927
O10 0.00626 0.00077 -0.00697
O11 -0.00210 0.00046 0.00123
O12 0.00002 -0.00069 0.00087
O13 -0.00433 -0.00128 -0.00478
O14 -0.00002 -0.00006 0.00196
O15 0.00031 -0.01728 0.00147
O16 0.00011 -0.00724 0.00106
O17 0.00195 -0.00038 -0.00055
O18 0.00257 -0.00274 0.00129
O19 -0.00635 -0.00002 -0.00285
O20 -0.00072 -0.00667 0.00141
O21 0.02614 0.01286 0.00179
O22 -0.02859 0.01481 -0.00072
O23 0.00249 0.02065 0.00289
O24 -0.00359 0.01156 0.00171
O25 0.00146 0.00087 0.00166
O26 0.00190 -0.00010 0.00344
O27 -0.00412 -0.00020 -0.00663
O28 0.00464 -0.00019 0.01002
O29 0.00073 -0.00016 0.00416
O30 -0.00061 0.00084 0.00115
O31 0.00047 0.00001 0.00150
O32 -0.00044 -0.00003 -0.00014
O33 0.00024 0.00571 0.00029
O34 0.00017 0.02000 0.00066
O35 0.00281 0.00177 -0.00071
O36 -0.00006 -0.00003 -0.00422
Zn1 -0.02330 -0.00447 0.00025
Zn2 -0.00314 0.01069 0.00247
Zn3 -0.01229 0.00306 0.00394
Zn4 -0.00122 -0.00250 -0.00039
Zn5 0.00046 0.00003 -0.00330
Zn6 -0.00103 -0.00375 -0.00065
Zn7 0.00937 0.00859 -0.00617
Zn8 -0.00221 -0.00273 -0.00461
Ce1 -0.00071 -0.00595 -0.00184
Ce2 -0.00013 0.00623 -0.00176
Ce3 -0.00474 0.00976 -0.00232
Ce4 -0.00346 -0.00948 0.00267
Ce5 0.00493 -0.00029 0.00609
Ce6 0.00156 0.00757 -0.00937
Ce7 0.00015 0.00553 -0.00307
Ce8 0.00070 -0.00543 -0.00299
Ce9 -0.00113 -0.00657 -0.01005
Ce10 -0.00233 -0.00148 -0.00158
Ce11 0.00225 0.00631 -0.00406
Ce12 0.00730 0.00093 -0.00093
Tl1 -0.00327 -0.00283 -0.00323
Tl2 0.00069 0.00119 0.00262
Tl3 0.00207 -0.00067 -0.00221
Tl4 -0.00690 -0.00023 0.00088
Tl5 0.00061 0.00613 -0.00050
Tl6 0.00251 -0.00869 0.00009
Tl7 -0.00050 0.00147 0.00577
Tl8 0.00106 0.00132 -0.00193

O6 moved by -0.00002 -0.01500 0.00001
O1 -0.00146 0.00359 -0.00506
O2 0.00411 0.00077 -0.00148
O3 0.00088 0.00040 0.00378
O4 0.02212 -0.01654 -0.00051
O5 0.00166 0.00222 -0.00124
O6 -0.03166 0.09012 -0.01917
O7 0.00159 0.00378 -0.00224
O8 0.00319 0.00223 -0.00066
O9 0.00549 -0.00021 -0.00545
O10 -0.00830 0.00124 0.00775
O11 -0.00197 0.00049 0.00218
O12 0.00007 -0.00049 0.00029
O13 -0.00432 -0.00134 -0.00490
O14 -0.00001 -0.00013 0.00173
O15 -0.00045 0.01757 -0.00133
O16 -0.00004 0.00507 0.00009
O17 0.00186 -0.00025 0.00023
O18 0.00237 -0.00279 0.00140
O19 -0.00657 -0.00030 -0.00351
O20 -0.00047 -0.00640 0.00093
O21 -0.02751 -0.01199 -0.00229
O22 0.03235 -0.01576 0.00508
O23 0.00106 -0.02274 -0.00130
O24 0.00057 -0.00863 0.00144
O25 -0.00008 -0.00122 0.00274
O26 0.00190 0.00017 0.00292
O27 0.00689 0.00037 0.00837
O28 -0.00465 -0.00015 -0.00499
O29 0.00072 0.00025 0.00363
O30 -0.00062 0.00040 0.00078
O31 0.00063 -0.00002 -0.00026
O32 -0.00058 -0.00009 -0.00182
O33 0.00017 -0.00365 -0.00083
O34 -0.00019 -0.01989 0.00063
O35 0.00280 0.00185 -0.00112
O36 0.00227 0.00165 -0.00174
Zn1 0.00193 -0.01366 0.01855
Zn2 0.00490 -0.00759 0.00144
Zn3 -0.01221 0.00289 0.00404
Zn4 -0.00167 -0.00287 0.00112
Zn5 0.00047 -0.00029 0.00172
Zn6 0.00098 0.00876 -0.00347
Zn7 0.00976 0.00889 -0.00676
Zn8 -0.00118 -0.00469 -0.00501
Ce1 -0.00014 0.00409 -0.00120
Ce2 0.00007 -0.00435 -0.00090
Ce3 -0.00387 -0.01503 -0.00028
Ce4 -0.00356 -0.00960 0.00298
Ce5 0.00496 -0.00006 0.00618
Ce6 -0.00011 -0.00177 0.01007
Ce7 0.00005 -0.00500 -0.00186
Ce8 0.00009 0.00480 -0.00229
Ce9 0.00134 -0.00102 0.00587
Ce10 -0.00230 -0.00162 -0.00039
Ce11 0.00215 0.00608 -0.00275
Ce12 -0.00271 0.00838 -0.01227
Tl1 -0.00361 -0.00246 -0.00313
Tl2 -0.00105 -0.00082 -0.00003
Tl3 0.00182 -0.00019 -0.00157
Tl4 -0.00131 -0.00447 0.00418
Tl5 0.00147 0.00706 -0.00017
Tl6 0.00066 0.00327 0.00001
Tl7 -0.00094 0.00076 0.00300
Tl8 0.00028 0.00106 -0.00114

O6 moved by 0.00237 0.00181 0.01470
O1 0.00021 0.00249 0.00345
O2 0.00370 0.00076 0.00153
O3 0.00583 -0.00009 0.01536
O4 0.00482 -0.01043 -0.01231
O5 -0.00341 0.00097 0.00156
O6 -0.07643 0.00978 -0.12377
O7 0.02187 0.01107 -0.01168
O8 0.00388 0.00231 0.00239
O9 -0.00619 0.00097 0.00348
O10 -0.00722 0.00003 0.00150
O11 -0.00202 0.00004 0.00446
O12 -0.00001 -0.00065 0.00484
O13 -0.00469 -0.00136 -0.00213
O14 -0.00006 -0.00015 0.00424
O15 0.00014 0.00029 0.04041
O16 -0.00012 -0.00163 -0.00215
O17 0.00212 -0.00078 0.00240
O18 0.00305 -0.00190 0.00354
O19 -0.00665 -0.00043 0.00029
O20 -0.00081 -0.00687 0.00380
O21 0.00701 0.00106 -0.01119
O22 0.00917 -0.00060 -0.00938
O23 -0.00014 -0.00036 -0.00787
O24 -0.00110 0.00213 -0.00136
O25 0.00249 0.00119 -0.00027
O26 0.00164 0.00019 0.00551
O27 0.00561 -0.00149 0.00155
O28 0.00530 0.00114 0.00421
O29 0.00067 0.00007 0.00652
O30 -0.00057 0.00074 0.00286
O31 0.00063 0.00071 0.00324
O32 -0.00062 0.00051 0.00161
O33 0.00025 0.00147 -0.00187
O34 -0.00010 0.00090 0.00783
O35 0.00270 0.00211 0.00167
O36 0.00198 0.00048 0.00087
Zn1 0.04970 -0.01546 0.04970
Zn2 -0.00786 0.00196 0.02000
Zn3 -0.01229 0.00287 0.00161
Zn4 -0.00112 -0.00239 -0.00260
Zn5 -0.00065 -0.00277 0.00105
Zn6 0.00193 0.00251 0.00127
Zn7 0.00992 0.00879 -0.00900
Zn8 -0.00202 -0.00430 -0.00842
Ce1 0.00149 -0.00124 -0.00545
Ce2 0.00678 0.00110 -0.00795
Ce3 -0.00562 -0.00550 0.02256
Ce4 -0.00339 -0.00943 -0.00257
Ce5 0.00546 0.00052 0.00077
Ce6 0.00312 0.00328 0.02037
Ce7 -0.00644 0.00048 -0.00890
Ce8 -0.00145 -0.00070 -0.00655
Ce9 -0.00246 -0.00485 0.00580
Ce10 -0.00213 -0.00212 -0.00625
Ce11 0.00223 0.00660 -0.00820
Ce12 -0.00087 0.00313 0.00315
Tl1 -0.00325 -0.00281 -0.00540
Tl2 -0.00052 0.00088 -0.00112
Tl3 0.00174 -0.00097 -0.00442
Tl4 -0.00633 -0.00293 0.00140
Tl5 0.00055 0.00625 -0.00100
Tl6 0.00152 -0.00309 0.00404
Tl7 -0.00194 0.00421 0.00460
Tl8 0.00106 0.00141 -0.00364

O6 moved by -0.00237 -0.00181 -0.01470
O1 -0.00083 0.00311 -0.00707
O2 0.00444 0.00127 -0.00449
O3 -0.00640 -0.00161 -0.00991
O4 -0.00323 0.01007 0.01219
O5 0.00703 -0.00112 -0.00155
O6 0.07877 -0.00983 0.11986
O7 -0.00084 -0.00254 0.00864
O8 0.00312 0.00198 -0.00281
O9 0.00622 -0.00146 0.00028
O10 0.00535 0.00194 -0.00084
O11 -0.00205 0.00089 -0.00110
O12 0.00009 -0.00052 -0.00369
O13 -0.00395 -0.00127 -0.00759
O14 0.00003 -0.00004 -0.00061
O15 -0.00033 -0.00003 -0.03893
O16 0.00020 -0.00055 0.00325
O17 0.00170 0.00014 -0.00276
O18 0.00187 -0.00365 -0.00089
O19 -0.00626 0.00011 -0.00670
O20 -0.00038 -0.00620 -0.00150
O21 -0.00884 -0.00022 0.01070
O22 -0.00619 -0.00015 0.01375
O23 0.00371 -0.00159 0.00953
O24 -0.00190 0.00079 0.00456
O25 -0.00117 -0.00156 0.00474
O26 0.00216 -0.00013 0.00082
O27 -0.00298 0.00162 0.00008
O28 -0.00540 -0.00144 0.00075
O29 0.00078 0.00002 0.00124
O30 -0.00066 0.00049 -0.00098
O31 0.00048 -0.00070 -0.00204
O32 -0.00040 -0.00061 -0.00362
O33 0.00016 0.00059 0.00131
O34 0.00007 -0.00073 -0.00670
O35 0.00291 0.00151 -0.00353
O36 0.00021 0.00116 -0.00690
Zn1 -0.07536 -0.00152 -0.03209
Zn2 0.00985 0.00118 -0.01617
Zn3 -0.01222 0.00309 0.00641
Zn4 -0.00177 -0.00299 0.00338
Zn5 0.00159 0.00257 -0.00275
Zn6 -0.00200 0.00254 -0.00549
Zn7 0.00920 0.00869 -0.00389
Zn8 -0.00137 -0.00310 -0.00112
Ce1 -0.00235 -0.00064 0.00254
Ce2 -0.00675 0.00081 0.00537
Ce3 -0.00291 0.00119 -0.02635
Ce4 -0.00363 -0.00965 0.00829
Ce5 0.00443 -0.00086 0.01157
Ce6 -0.00166 0.00179 -0.02028
Ce7 0.00657 0.00008 0.00403
Ce8 0.00227 0.00005 0.00141
Ce9 0.00266 -0.00275 -0.00995
Ce10 -0.00251 -0.00099 0.00435
Ce11 0.00217 0.00577 0.00146
Ce12 0.00554 0.00620 -0.01634
Tl1 -0.00363 -0.00248 -0.00093
Tl2 0.00017 -0.00055 0.00376
Tl3 0.00216 0.00013 0.00067
Tl4 -0.00182 -0.00170 0.00370
Tl5 0.00155 0.00694 0.00033
Tl6 0.00166 -0.00234 -0.00404
Tl7 0.00053 -0.00206 0.00416
Tl8 0.00027 0.00096 0.00060

O7 moved by 0.01500 0.00000 -0.00004
O1 -0.00012 0.00253 -0.00353
O2 0.00410 0.00105 -0.00237
O3 -0.00155 0.00108 -0.01259
O4 -0.00194 0.00982 0.00264
O5 0.00883 -0.00531 0.00913
O6 0.02831 0.00960 0.00464
O7 -0.11221 -0.10668 0.06490
O8 0.00338 0.00216 -0.00091
O9 -0.00230 -0.00014 0.00334
O10 -0.00985 -0.00177 0.00562
O11 -0.00213 0.00048 0.00126
O12 0.00030 -0.00060 0.00008
O13 -0.00438 -0.00129 -0.00567
O14 0.00040 -0.00005 0.00127
O15 0.00064 -0.00073 0.00286
O16 -0.00149 -0.00934 -0.00552
O17 0.00196 -0.00036 -0.00137
O18 0.00187 -0.00297 0.00090
O19 -0.00627 -0.00003 -0.00429
O20 -0.00049 -0.00635 0.00048
O21 0.00437 0.00073 0.00038
O22 0.02807 0.00261 0.00265
O23 0.00706 -0.00335 0.00278
O24 -0.00523 0.01703 0.00670
O25 -0.00190 -0.00219 -0.00118
O26 0.00215 -0.00004 0.00255
O27 0.01000 -0.00041 -0.00281
O28 0.00222 -0.00013 0.00348
O29 0.00047 0.00005 0.00266
O30 -0.00088 0.00057 -0.00006
O31 0.00069 0.00003 -0.00015
O32 -0.00064 -0.00006 -0.00141
O33 -0.00075 0.00904 -0.00612
O34 0.00051 0.00080 0.00246
O35 0.00268 0.00164 -0.00159
O36 0.00132 0.00189 -0.00463
Zn1 0.02774 0.04148 -0.01371
Zn2 -0.00863 0.00592 0.00229
Zn3 -0.01211 0.00290 0.00459
Zn4 -0.00175 -0.00288 0.00123
Zn5 0.01618 0.00597 0.01854
Zn6 0.00326 0.00722 -0.00265
Zn7 0.00930 0.00883 -0.00556
Zn8 -0.00099 -0.00304 -0.00216
Ce1 0.00192 -0.00093 -0.00073
Ce2 0.00290 0.00117 -0.00115
Ce3 -0.02809 0.00444 -0.01468
Ce4 -0.00329 -0.00961 0.00469
Ce5 0.00460 -0.00022 0.00770
Ce6 -0.00211 -0.00251 -0.00762
Ce7 -0.00265 0.00201 -0.00029
Ce8 -0.00207 -0.00199 -0.00033
Ce9 0.00347 -0.00307 -0.00425
Ce10 -0.00247 -0.00154 0.00031
Ce11 0.00232 0.00610 -0.00191
Ce12 0.04233 0.02130 -0.05389
Tl1 -0.00336 -0.00243 -0.00258
Tl2 -0.00123 -0.00109 0.00245
Tl3 0.00195 -0.00031 -0.00121
Tl4 -0.00679 -0.00122 0.00534
Tl5 0.00137 0.00655 0.00030
Tl6 -0.00064 -0.00469 -0.00216
Tl7 0.00180 0.00145 0.00385
Tl8 -0.00007 0.00098 -0.00293

O7 moved by -0.01500 0.00000 0.00004
O1 -0.00051 0.00308 -0.00006
O2 0.00404 0.00097 -0.00058
O3 0.00102 -0.00277 0.01832
O4 0.00335 -0.01008 -0.00280
O5 -0.00529 0.00522 -0.00916
O6 -0.02961 -0.00816 -0.00707
O7 0.13172 0.11239 -0.06750
O8 0.00362 0.00214 0.00051
O9 0.00237 -0.00036 0.00039
O10 0.00800 0.00374 -0.00487
O11 -0.00193 0.00046 0.00213
O12 -0.00022 -0.00057 0.00106
O13 -0.00426 -0.00134 -0.00402
O14 -0.00043 -0.00014 0.00238
O15 -0.00079 0.00107 -0.00258
O16 0.00160 0.00723 0.00668
O17 0.00185 -0.00027 0.00103
O18 0.00307 -0.00258 0.00177
O19 -0.00665 -0.00029 -0.00210
O20 -0.00070 -0.00672 0.00184
O21 -0.00598 0.00043 -0.00065
O22 -0.02525 -0.00383 0.00197
O23 -0.00347 0.00121 -0.00108
O24 0.00235 -0.01408 -0.00358
O25 0.00315 0.00194 0.00567
O26 0.00165 0.00010 0.00379
O27 -0.00729 0.00056 0.00450
O28 -0.00236 -0.00020 0.00148
O29 0.00097 0.00005 0.00512
O30 -0.00035 0.00066 0.00197
O31 0.00041 -0.00003 0.00136
O32 -0.00038 -0.00005 -0.00058
O33 0.00115 -0.00703 0.00560
O34 -0.00055 -0.00074 -0.00129
O35 0.00294 0.00198 -0.00026
O36 0.00087 -0.00027 -0.00135
Zn1 -0.04798 -0.05591 0.03036
Zn2 0.01041 -0.00292 0.00124
Zn3 -0.01239 0.00306 0.00341
Zn4 -0.00114 -0.00249 -0.00047
Zn5 -0.01495 -0.00629 -0.02068
Zn6 -0.00331 -0.00219 -0.00149
Zn7 0.00983 0.00865 -0.00735
Zn8 -0.00240 -0.00438 -0.00744
Ce1 -0.00279 -0.00091 -0.00225
Ce2 -0.00296 0.00070 -0.00148
Ce3 0.01950 -0.00769 0.01016
Ce4 -0.00373 -0.00948 0.00100
Ce5 0.00529 -0.00012 0.00462
Ce6 0.00359 0.00625 0.00696
Ce7 0.00284 -0.00149 -0.00463
Ce8 0.00288 0.00137 -0.00489
Ce9 -0.00335 -0.00452 -0.00001
Ce10 -0.00216 -0.00157 -0.00223
Ce11 0.00208 0.00628 -0.00486
Ce12 -0.03796 -0.01264 0.04228
Tl1 -0.00352 -0.00285 -0.00375
Tl2 0.00088 0.00145 0.00016
Tl3 0.00194 -0.00054 -0.00255
Tl4 -0.00137 -0.00342 -0.00023
Tl5 0.00072 0.00663 -0.00098
Tl6 0.00381 -0.00072 0.00224
Tl7 -0.00324 0.00074 0.00492
Tl8 0.00141 0.00140 -0.00011

O7 moved by 0.00002 0.01500 -0.00001
O1 0.00009 0.00183 -0.00250
O2 0.00418 0.00127 -0.00237
O3 0.00248 -0.00104 -0.01561
O4 0.00417 0.02692 0.00384
O5 -0.00207 -0.00050 -0.00319
O6 0.01441 0.00108 0.00319
O7 -0.10127 -0.13582 0.06906
O8 0.00346 0.00196 -0.00060
O9 -0.00115 0.00047 0.00378
O10 -0.00741 -0.00138 -0.00495
O11 -0.00206 0.00022 0.00063
O12 -0.00002 -0.00066 0.00026
O13 -0.00411 -0.00126 -0.00539
O14 0.00006 0.00001 0.00110
O15 0.00002 -0.00133 0.00160
O16 -0.00245 -0.00717 0.00474
O17 0.00187 -0.00056 -0.00103
O18 0.00225 -0.00350 0.00043
O19 -0.00630 0.00004 -0.00410
O20 -0.00054 -0.00657 0.00043
O21 -0.00033 0.00488 0.00182
O22 0.01074 -0.00492 0.00676
O23 -0.00005 0.00447 0.00075
O24 0.00672 0.03068 -0.00079
O25 -0.00337 0.00713 0.01384
O26 0.00198 -0.00006 0.00252
O27 0.00788 -0.00068 -0.00374
O28 0.00108 0.00041 0.00353
O29 0.00078 0.00000 0.00356
O30 -0.00068 0.00069 -0.00001
O31 0.00058 0.00032 0.00013
O32 -0.00053 0.00023 -0.00142
O33 0.00004 0.00579 -0.00306
O34 -0.00001 0.00163 0.00110
O35 0.00281 0.00177 -0.00149
O36 0.00116 0.00216 -0.00496
Zn1 0.04052 0.05734 -0.02222
Zn2 0.00257 0.00318 0.00091
Zn3 -0.01236 0.00320 0.00462
Zn4 -0.00140 -0.00265 0.00107
Zn5 0.00690 0.00992 0.01143
Zn6 0.00391 -0.00964 -0.00280
Zn7 0.00942 0.00859 -0.00551
Zn8 -0.00110 -0.00261 -0.00162
Ce1 0.00101 -0.00298 0.00058
Ce2 0.00012 0.00313 -0.00154
Ce3 -0.00123 0.00428 -0.00361
Ce4 -0.00363 -0.00930 0.00437
Ce5 0.00490 -0.00022 0.00740
Ce6 -0.00272 -0.00340 -0.00640
Ce7 0.00012 0.00182 -0.00193
Ce8 -0.00104 -0.00185 -0.00057
Ce9 0.00538 -0.02159 -0.00907
Ce10 -0.00234 -0.00155 0.00018
Ce11 0.00216 0.00585 -0.00213
Ce12 0.01916 0.03279 -0.04279
Tl1 -0.00347 -0.00290 -0.00264
Tl2 -0.00140 -0.00177 0.00246
Tl3 0.00195 -0.00032 -0.00131
Tl4 -0.00372 0.00061 0.00174
Tl5 0.00091 0.00672 -0.00186
Tl6 -0.00050 -0.00385 -0.00237
Tl7 0.00071 -0.00252 0.00633
Tl8 0.00085 0.00134 -0.00052

O7 moved by -0.00002 -0.01500 0.00001
O1 -0.00070 0.00377 -0.00108
O2 0.00397 0.00075 -0.00058
O3 -0.00293 -0.00072 0.02126
O4 -0.00257 -0.02662 -0.00390
O5 0.00569 0.00030 0.00327
O6 -0.01612 0.00002 -0.00570
O7 0.11790 0.13998 -0.06991
O8 0.00354 0.00234 0.00019
O9 0.00129 -0.00097 0.00000
O10 0.00557 0.00340 0.00561
O11 -0.00201 0.00072 0.00275
O12 0.00010 -0.00052 0.00088
O13 -0.00453 -0.00136 -0.00431
O14 -0.00009 -0.00020 0.00254
O15 -0.00016 0.00161 -0.00136
O16 0.00250 0.00499 -0.00349
O17 0.00194 -0.00007 0.00067
O18 0.00268 -0.00204 0.00224
O19 -0.00662 -0.00036 -0.00229
O20 -0.00065 -0.00651 0.00188
O21 -0.00140 -0.00376 -0.00211
O22 -0.00746 0.00387 -0.00220
O23 0.00371 -0.00647 0.00100
O24 -0.01006 -0.02833 0.00415
O25 0.00471 -0.00751 -0.00959
O26 0.00181 0.00013 0.00382
O27 -0.00522 0.00082 0.00539
O28 -0.00127 -0.00074 0.00146
O29 0.00067 0.00010 0.00421
O30 -0.00054 0.00055 0.00191
O31 0.00052 -0.00032 0.00109
O32 -0.00049 -0.00034 -0.00058
O33 0.00036 -0.00365 0.00253
O34 -0.00002 -0.00151 0.00003
O35 0.00280 0.00184 -0.00037
O36 0.00104 -0.00053 -0.00103
Zn1 -0.05771 -0.07133 0.03775
Zn2 -0.00073 -0.00010 0.00258
Zn3 -0.01214 0.00276 0.00338
Zn4 -0.00149 -0.00272 -0.00030
Zn5 -0.00591 -0.00982 -0.01294
Zn6 -0.00404 0.01466 -0.00131
Zn7 0.00971 0.00889 -0.00740
Zn8 -0.00229 -0.00480 -0.00796
Ce1 -0.00189 0.00110 -0.00355
Ce2 -0.00020 -0.00122 -0.00108
Ce3 -0.00722 -0.00768 -0.00067
Ce4 -0.00339 -0.00978 0.00134
Ce5 0.00499 -0.00012 0.00493
Ce6 0.00413 0.00720 0.00571
Ce7 0.00011 -0.00126 -0.00297
Ce8 0.00188 0.00120 -0.00462
Ce9 -0.00514 0.01393 0.00457
Ce10 -0.00229 -0.00155 -0.00209
Ce11 0.00224 0.00653 -0.00463
Ce12 -0.01486 -0.02299 0.02997
Tl1 -0.00341 -0.00238 -0.00369
Tl2 0.00104 0.00212 0.00017
Tl3 0.00194 -0.00053 -0.00246
Tl4 -0.00447 -0.00527 0.00330
Tl5 0.00118 0.00646 0.00120
Tl6 0.00373 -0.00161 0.00246
Tl7 -0.00213 0.00469 0.00248
Tl8 0.00049 0.00103 -0.00252

O7 moved by 0.00237 0.00181 0.01470
O1 -0.00137 0.00355 0.00069
O2 0.00355 0.00078 0.00258
O3 -0.01037 -0.01157 0.02346
O4 0.00175 -0.00228 -0.00771
O5 0.01965 -0.01003 0.01057
O6 -0.00072 0.00263 -0.00906
O7 0.04467 0.03984 -0.17466
O8 0.00351 0.00219 0.00282
O9 0.00169 0.00046 0.00045
O10 0.01241 -0.00373 0.01771
O11 -0.00178 0.00059 0.00649
O12 0.00028 -0.00045 0.00390
O13 -0.00428 -0.00133 -0.00091
O14 0.00022 -0.00036 0.00503
O15 0.00083 0.00223 -0.00089
O16 -0.00353 0.01177 0.01234
O17 0.00196 -0.00045 0.00349
O18 0.00281 -0.00231 0.00460
O19 -0.00699 -0.00070 0.00126
O20 -0.00073 -0.00665 0.00474
O21 -0.00209 -0.00014 -0.00551
O22 -0.00791 0.00131 -0.01176
O23 0.00058 -0.00264 -0.00509
O24 0.00010 -0.00984 -0.01339
O25 -0.00931 0.02116 0.01759
O26 0.00156 0.00031 0.00607
O27 -0.00885 0.00063 0.00866
O28 -0.00176 0.00015 0.00131
O29 0.00056 0.00020 0.00831
O30 -0.00066 0.00064 0.00444
O31 0.00036 0.00030 0.00360
O32 -0.00032 -0.00012 0.00228
O33 0.00043 -0.00868 0.00666
O34 0.00045 -0.00216 -0.00036
O35 0.00276 0.00223 0.00286
O36 0.00064 -0.00126 0.00079
Zn1 -0.01859 -0.02108 0.01741
Zn2 -0.00399 0.00162 0.01063
Zn3 -0.01241 0.00279 0.00052
Zn4 -0.00134 -0.00239 -0.00288
Zn5 0.01780 0.00938 0.04299
Zn6 0.00023 -0.00363 0.00738
Zn7 0.01005 0.00866 -0.00950
Zn8 -0.00175 -0.00412 -0.01020
Ce1 -0.00310 0.00352 -0.00868
Ce2 -0.00387 -0.00381 -0.01065
Ce3 -0.01459 0.00171 0.00555
Ce4 -0.00338 -0.00957 -0.00495
Ce5 0.00543 0.00021 -0.00120
Ce6 0.00044 0.00126 0.00643
Ce7 0.00347 -0.00249 -0.00922
Ce8 0.00299 0.00227 -0.00870
Ce9 0.00157 -0.00787 0.00577
Ce10 -0.00198 -0.00171 -0.00736
Ce11 0.00207 0.00678 -0.01030
Ce12 -0.02276 -0.01358 0.06072
Tl1 -0.00292 -0.00319 -0.00636
Tl2 0.00182 0.00247 0.00082
Tl3 0.00169 -0.00084 -0.00477
Tl4 0.00199 -0.00294 0.00229
Tl5 0.00081 0.00632 -0.00454
Tl6 0.00182 -0.00293 0.00579
Tl7 -0.00149 0.00600 0.00461
Tl8 -0.00004 0.00098 -0.00496

O7 moved by -0.00237 -0.00181 -0.01470
O1 0.00076 0.00205 -0.00426
O2 0.00460 0.00124 -0.00552
O3 0.01014 0.01014 -0.01798
O4 -0.00031 0.00194 0.00756
O5 -0.01629 0.01000 -0.01065
O6 -0.00118 -0.00151 0.00650
O7 -0.01909 -0.02803 0.17651
O8 0.00349 0.00210 -0.00323
O9 -0.00158 -0.00096 0.00324
O10 -0.01401 0.00558 -0.01668
O11 -0.00229 0.00035 -0.00309
O12 -0.00019 -0.00072 -0.00277
O13 -0.00436 -0.00130 -0.00879
O14 -0.00025 0.00016 -0.00138
O15 -0.00097 -0.00191 0.00108
O16 0.00352 -0.01372 -0.01101
O17 0.00185 -0.00019 -0.00383
O18 0.00213 -0.00323 -0.00192
O19 -0.00592 0.00038 -0.00766
O20 -0.00046 -0.00643 -0.00243
O21 0.00043 0.00123 0.00523
O22 0.01111 -0.00233 0.01617
O23 0.00295 0.00063 0.00680
O24 -0.00299 0.01280 0.01638
O25 0.01075 -0.02183 -0.01336
O26 0.00224 -0.00025 0.00026
O27 0.01140 -0.00046 -0.00694
O28 0.00158 -0.00047 0.00361
O29 0.00088 -0.00010 -0.00053
O30 -0.00057 0.00060 -0.00252
O31 0.00075 -0.00030 -0.00240
O32 -0.00070 0.00000 -0.00428
O33 -0.00001 0.01065 -0.00713
O34 -0.00047 0.00224 0.00144
O35 0.00285 0.00138 -0.00471
O36 0.00156 0.00289 -0.00680
Zn1 -0.00322 0.00297 0.00139
Zn2 0.00578 0.00141 -0.00719
Zn3 -0.01210 0.00316 0.00749
Zn4 -0.00155 -0.00299 0.00364
Zn5 -0.01948 -0.01106 -0.05167
Zn6 -0.00034 0.00859 -0.01160
Zn7 0.00908 0.00882 -0.00340
Zn8 -0.00163 -0.00329 0.00063
Ce1 0.00220 -0.00532 0.00572
Ce2 0.00376 0.00564 0.00802
Ce3 0.00613 -0.00505 -0.00963
Ce4 -0.00364 -0.00952 0.01063
Ce5 0.00446 -0.00056 0.01351
Ce6 0.00102 0.00255 -0.00695
Ce7 -0.00321 0.00301 0.00433
Ce8 -0.00214 -0.00288 0.00351
Ce9 -0.00140 0.00029 -0.00989
Ce10 -0.00266 -0.00138 0.00544
Ce11 0.00233 0.00561 0.00354
Ce12 0.02537 0.02144 -0.07204
Tl1 -0.00396 -0.00210 0.00001
Tl2 -0.00219 -0.00213 0.00179
Tl3 0.00221 -0.00001 0.00100
Tl4 -0.01018 -0.00171 0.00275
Tl5 0.00128 0.00686 0.00387
Tl6 0.00140 -0.00249 -0.00574
Tl7 0.00006 -0.00383 0.00416
Tl8 0.00138 0.00139 0.00190

O8 moved by 0.01500 0.00000 -0.00004
O1 0.00205 0.00206 0.01763
O2 0.00212 0.00194 -0.00292
O3 -0.00072 -0.00045 0.00308
O4 0.00064 -0.00001 -0.00009
O5 0.00213 -0.00035 -0.00035
O6 -0.00083 0.00088 -0.00089
O7 0.01030 0.00416 -0.00150
O8 -0.18157 -0.03753 -0.04559
O9 0.00004 -0.00019 0.00214
O10 -0.00090 0.00092 0.00068
O11 -0.00177 0.00121 0.00257
O12 -0.00752 -0.00100 0.00554
O13 0.02114 0.02475 0.00023
O14 -0.00061 0.00057 0.00381
O15 -0.00019 0.00014 0.00055
O16 0.00011 -0.00107 0.00065
O17 0.00091 -0.00273 -0.00255
O18 0.00499 -0.00520 -0.00928
O19 -0.00162 -0.00084 -0.00385
O20 0.01865 -0.00606 -0.00163
O21 -0.00073 0.00044 -0.00008
O22 0.00176 -0.00054 0.00245
O23 0.00177 -0.00130 0.00120
O24 -0.00141 0.00145 0.00173
O25 0.00046 -0.00043 0.00175
O26 0.01480 0.02490 -0.00372
O27 0.00131 0.00020 0.00076
O28 -0.00007 -0.00025 0.00241
O29 0.00151 -0.00065 0.00318
O30 0.00039 0.00152 0.00087
O31 -0.00060 0.00080 -0.00096
O32 0.00014 -0.00034 -0.00032
O33 0.00052 0.00101 -0.00015
O34 -0.00025 0.00006 0.00079
O35 0.02262 -0.01934 0.00531
O36 -0.00017 0.00160 -0.00227
Zn1 -0.01068 -0.00909 0.00909
Zn2 0.00066 0.00135 0.00180
Zn3 0.01555 -0.00030 -0.01151
Zn4 0.06607 0.00690 0.03669
Zn5 0.00072 -0.00011 -0.00035
Zn6 0.00006 0.00261 -0.00203
Zn7 0.01207 0.00643 -0.00856
Zn8 0.00279 -0.00489 -0.00510
Ce1 -0.00065 -0.00114 -0.00255
Ce2 -0.00095 0.00111 -0.00261
Ce3 -0.00413 -0.00170 -0.00276
Ce4 -0.01638 -0.00519 0.00369
Ce5 0.02281 0.00794 0.01213
Ce6 0.00080 0.00192 -0.00066
Ce7 0.00103 0.00025 -0.00049
Ce8 0.00084 -0.00025 -0.00209
Ce9 -0.00002 -0.00377 -0.00232
Ce10 0.01763 -0.00413 0.00171
Ce11 -0.01283 0.00282 0.00053
Ce12 0.00216 0.00469 -0.00691
Tl1 -0.00219 -0.00219 -0.00049
Tl2 -0.00041 0.00007 0.00120
Tl3 -0.00177 0.00086 -0.00262
Tl4 -0.00447 -0.00209 0.00024
Tl5 0.00380 0.00723 -0.00043
Tl6 0.00138 -0.00256 -0.00017
Tl7 -0.00061 0.00118 0.00460
Tl8 -0.00261 0.00179 -0.00120

O8 moved by -0.01500 0.00000 0.00004
O1 -0.00265 0.00356 -0.02117
O2 0.00602 0.00010 -0.00009
O3 0.00029 -0.00122 0.00257
O4 0.00081 -0.00011 0.00001
O5 0.00141 0.00025 0.00041
O6 -0.00085 0.00027 -0.00157
O7 0.01054 0.00424 -0.00155
O8 0.18673 0.03929 0.03806
O9 0.00007 -0.00031 0.00161
O10 -0.00093 0.00106 0.00003
O11 -0.00223 -0.00028 0.00080
O12 0.00771 -0.00018 -0.00419
O13 -0.03013 -0.02802 -0.00998
O14 0.00056 -0.00077 -0.00008
O15 0.00003 0.00016 -0.00030
O16 -0.00003 -0.00109 0.00053
O17 0.00286 0.00206 0.00214
O18 -0.00008 -0.00031 0.01205
O19 -0.01129 0.00049 -0.00252
O20 -0.01950 -0.00696 0.00396
O21 -0.00092 0.00069 -0.00017
O22 0.00145 -0.00055 0.00214
O23 0.00182 -0.00072 0.00054
O24 -0.00160 0.00147 0.00147
O25 0.00089 0.00004 0.00266
O26 -0.01096 -0.02451 0.01003
O27 0.00132 -0.00004 0.00092
O28 -0.00010 -0.00007 0.00255
O29 -0.00004 0.00075 0.00455
O30 -0.00162 -0.00028 0.00099
O31 0.00165 -0.00079 0.00216
O32 -0.00111 0.00022 -0.00168
O33 -0.00010 0.00103 -0.00036
O34 0.00022 0.00004 0.00034
O35 -0.01721 0.02345 -0.00722
O36 0.00237 0.00003 -0.00375
Zn1 -0.01095 -0.00873 0.00928
Zn2 0.00114 0.00169 0.00166
Zn3 -0.04431 0.00664 0.02176
Zn4 -0.06308 -0.01049 -0.03171
Zn5 0.00022 -0.00009 -0.00125
Zn6 -0.00017 0.00239 -0.00216
Zn7 0.00709 0.01107 -0.00433
Zn8 -0.00619 -0.00249 -0.00442
Ce1 -0.00026 -0.00073 -0.00041
Ce2 0.00084 0.00078 0.00000
Ce3 -0.00438 -0.00161 -0.00156
Ce4 0.00934 -0.01387 0.00210
Ce5 -0.01269 -0.00809 0.00040
Ce6 0.00063 0.00183 -0.00003
Ce7 -0.00078 0.00028 -0.00436
Ce8 0.00001 -0.00037 -0.00309
Ce9 0.00021 -0.00383 -0.00204
Ce10 -0.02221 0.00095 -0.00353
Ce11 0.01726 0.00953 -0.00722
Ce12 0.00244 0.00468 -0.00651
Tl1 -0.00473 -0.00310 -0.00586
Tl2 0.00004 0.00027 0.00142
Tl3 0.00567 -0.00172 -0.00116
Tl4 -0.00373 -0.00254 0.00482
Tl5 -0.00172 0.00594 -0.00020
Tl6 0.00183 -0.00287 0.00022
Tl7 -0.00081 0.00098 0.00418
Tl8 0.00396 0.00058 -0.00183

O8 moved by 0.00002 0.01500 -0.00001
O1 0.00085 -0.00033 0.00144
O2 0.00433 0.02912 -0.00555
O3 -0.00010 -0.00078 0.00331
O4 0.00069 -0.00001 -0.00009
O5 0.00201 0.00015 0.00050
O6 -0.00083 0.00050 -0.00107
O7 0.01044 0.00401 -0.00148
O8 -0.03473 -0.11030 -0.02768
O9 0.00015 -0.00024 0.00123
O10 -0.00102 0.00099 0.00116
O11 0.00846 0.00072 0.01196
O12 -0.00079 -0.01888 0.00088
O13 0.02275 0.00667 -0.01010
O14 -0.00070 0.02270 0.00118
O15 -0.00009 0.00007 0.00021
O16 0.00004 -0.00133 0.00050
O17 -0.00963 0.00058 0.00966
O18 0.00035 -0.00406 0.00484
O19 -0.00792 0.00463 -0.00540
O20 -0.00087 -0.01494 0.00112
O21 -0.00080 0.00059 -0.00021
O22 0.00161 -0.00061 0.00249
O23 0.00167 -0.00083 0.00083
O24 -0.00140 0.00166 0.00151
O25 0.00010 -0.00080 0.00046
O26 0.02614 0.02223 0.00198
O27 0.00141 0.00014 0.00175
O28 -0.00019 -0.00009 0.00174
O29 0.00074 -0.00578 0.00288
O30 -0.00047 0.00741 -0.00023
O31 0.00618 -0.00019 -0.00792
O32 -0.00529 -0.00014 -0.00886
O33 0.00022 0.00132 -0.00035
O34 -0.00003 0.00013 0.00060
O35 -0.02033 0.01324 0.00085
O36 0.00068 0.00233 -0.00195
Zn1 -0.01074 -0.00887 0.00905
Zn2 0.00089 0.00155 0.00162
Zn3 -0.01113 0.01466 0.00443
Zn4 0.01496 0.00850 0.00967
Zn5 0.00029 0.00031 -0.00099
Zn6 0.00000 0.00219 -0.00185
Zn7 0.01126 0.00095 -0.00833
Zn8 -0.00212 -0.00414 -0.00697
Ce1 -0.00089 -0.00754 -0.00160
Ce2 -0.00055 0.00659 -0.00146
Ce3 -0.00421 -0.00160 -0.00262
Ce4 -0.00636 -0.00828 0.00103
Ce5 0.00435 0.02303 0.01623
Ce6 0.00073 0.00179 -0.00011
Ce7 0.00077 0.00680 -0.00260
Ce8 0.00097 -0.00666 -0.00251
Ce9 0.00007 -0.00392 -0.00178
Ce10 -0.00112 0.00269 0.00511
Ce11 0.00050 0.00985 0.00541
Ce12 0.00228 0.00466 -0.00709
Tl1 -0.00420 -0.00859 -0.00360
Tl2 -0.00037 -0.00009 0.00094
Tl3 0.00131 0.00101 -0.00024
Tl4 -0.00392 -0.00205 0.00205
Tl5 0.00165 0.00838 0.00192
Tl6 0.00153 -0.00270 0.00002
Tl7 -0.00065 0.00070 0.00427
Tl8 0.00112 0.00104 -0.00216

O8 moved by -0.00002 -0.01500 0.00001
O1 -0.00156 0.00593 -0.00544
O2 0.00376 -0.02724 0.00276
O3 -0.00033 -0.00090 0.00230
O4 0.00076 -0.00011 -0.00003
O5 0.00154 -0.00026 -0.00049
O6 -0.00085 0.00065 -0.00142
O7 0.01042 0.00440 -0.00162
O8 0.04268 0.11544 0.03100
O9 -0.00005 -0.00027 0.00248
O10 -0.00081 0.00100 -0.00049
O11 -0.01274 0.00024 -0.00870
O12 0.00095 0.01771 0.00047
O13 -0.03169 -0.00898 0.00068
O14 0.00068 -0.02289 0.00230
O15 -0.00006 0.00023 0.00001
O16 0.00004 -0.00083 0.00065
O17 0.01369 -0.00117 -0.01011
O18 0.00470 -0.00157 -0.00240
O19 -0.00498 -0.00494 -0.00092
O20 -0.00052 0.00186 0.00133
O21 -0.00085 0.00054 -0.00008
O22 0.00160 -0.00048 0.00206
O23 0.00191 -0.00118 0.00087
O24 -0.00161 0.00126 0.00166
O25 0.00126 0.00042 0.00393
O26 -0.02190 -0.02214 0.00449
O27 0.00122 0.00003 -0.00011
O28 0.00001 -0.00024 0.00318
O29 0.00071 0.00588 0.00492
O30 -0.00075 -0.00617 0.00216
O31 -0.00492 0.00016 0.00905
O32 0.00413 0.00000 0.00679
O33 0.00019 0.00073 -0.00020
O34 0.00000 -0.00003 0.00047
O35 0.02562 -0.00980 -0.00249
O36 0.00152 -0.00071 -0.00402
Zn1 -0.01089 -0.00895 0.00935
Zn2 0.00090 0.00149 0.00187
Zn3 -0.01380 -0.00873 0.00355
Zn4 -0.01735 -0.01398 -0.00869
Zn5 0.00066 -0.00051 -0.00057
Zn6 -0.00012 0.00280 -0.00230
Zn7 0.00782 0.01653 -0.00464
Zn8 -0.00126 -0.00316 -0.00253
Ce1 0.00005 0.00569 -0.00126
Ce2 0.00047 -0.00471 -0.00110
Ce3 -0.00432 -0.00171 -0.00162
Ce4 -0.00068 -0.01091 0.00450
Ce5 0.00505 -0.02638 -0.00628
Ce6 0.00070 0.00197 -0.00051
Ce7 -0.00055 -0.00627 -0.00224
Ce8 -0.00018 0.00604 -0.00259
Ce9 0.00012 -0.00368 -0.00251
Ce10 -0.00381 -0.00336 -0.00855
Ce11 0.00391 0.00266 -0.01230
Ce12 0.00232 0.00471 -0.00625
Tl1 -0.00262 0.00329 -0.00281
Tl2 0.00000 0.00042 0.00168
Tl3 0.00261 -0.00192 -0.00354
Tl4 -0.00427 -0.00259 0.00308
Tl5 0.00042 0.00471 -0.00250
Tl6 0.00169 -0.00273 0.00006
Tl7 -0.00078 0.00146 0.00452
Tl8 0.00020 0.00137 -0.00085

O8 moved by 0.00237 0.00181 0.01470
O1 0.00748 0.00108 0.02502
O2 0.00399 0.00805 -0.01223
O3 -0.00031 0.00015 0.00559
O4 0.00060 0.00007 0.00214
O5 0.00149 -0.00037 0.00246
O6 -0.00075 0.00108 0.00137
O7 0.00971 0.00378 0.00168
O8 -0.07309 -0.04607 -0.14069
O9 0.00011 -0.00093 0.00424
O10 -0.00080 0.00165 0.00297
O11 0.00517 0.00184 0.00499
O12 0.00456 -0.00493 0.03929
O13 0.00374 -0.00360 -0.01736
O14 -0.00056 0.00380 0.00850
O15 -0.00028 0.00010 0.00419
O16 0.00014 -0.00111 0.00285
O17 -0.00744 0.00154 0.00337
O18 -0.00567 0.00007 0.01119
O19 -0.00495 -0.00031 -0.00813
O20 0.00549 -0.00736 -0.00403
O21 -0.00069 0.00062 0.00222
O22 0.00151 -0.00065 0.00482
O23 0.00206 -0.00139 0.00374
O24 -0.00149 0.00132 0.00397
O25 0.00078 -0.00004 0.00574
O26 0.00861 0.01487 -0.00890
O27 0.00121 0.00078 0.00352
O28 -0.00019 -0.00069 0.00480
O29 0.00079 -0.00123 0.00088
O30 -0.00048 0.00202 -0.00131
O31 -0.00355 -0.00163 0.00001
O32 0.00289 -0.00134 -0.00178
O33 0.00021 0.00107 0.00152
O34 -0.00003 0.00007 0.00286
O35 0.00481 0.00433 -0.00951
O36 0.00137 0.00237 -0.00436
Zn1 -0.01086 -0.00923 0.00689
Zn2 0.00128 0.00115 -0.00049
Zn3 -0.00942 0.00611 0.01499
Zn4 0.04164 0.00283 0.02791
Zn5 0.00057 -0.00032 -0.00321
Zn6 -0.00002 0.00333 -0.00445
Zn7 0.01140 0.00672 -0.00400
Zn8 -0.00122 -0.00899 -0.00889
Ce1 -0.00252 -0.00230 -0.00505
Ce2 -0.00691 0.00222 -0.00731
Ce3 -0.00373 -0.00228 -0.00774
Ce4 -0.00488 -0.00824 0.01246
Ce5 0.00890 0.02218 0.04299
Ce6 0.00069 0.00240 -0.00530
Ce7 0.00673 0.00162 -0.00892
Ce8 0.00272 -0.00167 -0.00595
Ce9 0.00009 -0.00311 -0.00660
Ce10 0.00242 -0.00766 0.02718
Ce11 -0.00072 0.00571 0.00689
Ce12 0.00255 0.00448 -0.01164
Tl1 -0.00479 -0.00315 0.00097
Tl2 -0.00026 -0.00001 0.00060
Tl3 -0.00015 0.00196 0.00024
Tl4 -0.00521 -0.00194 -0.00191
Tl5 0.00256 0.01063 -0.00446
Tl6 0.00121 -0.00249 -0.00206
Tl7 -0.00044 0.00108 0.00363
Tl8 0.00198 0.00007 -0.00229

O8 moved by -0.00237 -0.00181 -0.01470
O1 -0.00789 0.00446 -0.02823
O2 0.00416 -0.00617 0.00939
O3 -0.00013 -0.00180 0.00006
O4 0.00085 -0.00019 -0.00223
O5 0.00204 0.00027 -0.00242
O6 -0.00093 0.00008 -0.00384
O7 0.01113 0.00462 -0.00472
O8 0.07700 0.05092 0.14119
O9 -0.00001 0.00044 -0.00049
O10 -0.00104 0.00032 -0.00227
O11 -0.00930 -0.00093 -0.00164
O12 -0.00458 0.00391 -0.03940
O13 -0.01223 0.00127 0.00781
O14 0.00054 -0.00408 -0.00485
O15 0.00014 0.00020 -0.00397
O16 -0.00007 -0.00105 -0.00167
O17 0.01137 -0.00219 -0.00375
O18 0.01046 -0.00558 -0.00844
O19 -0.00798 -0.00001 0.00171
O20 -0.00680 -0.00565 0.00643
O21 -0.00096 0.00051 -0.00248
O22 0.00171 -0.00045 -0.00023
O23 0.00153 -0.00063 -0.00200
O24 -0.00153 0.00160 -0.00077
O25 0.00057 -0.00034 -0.00130
O26 -0.00490 -0.01498 0.01517
O27 0.00142 -0.00064 -0.00183
O28 0.00002 0.00038 0.00017
O29 0.00065 0.00135 0.00696
O30 -0.00074 -0.00082 0.00325
O31 0.00466 0.00163 0.00126
O32 -0.00392 0.00124 -0.00016
O33 0.00020 0.00097 -0.00202
O34 0.00000 0.00003 -0.00172
O35 0.00101 -0.00098 0.00771
O36 0.00084 -0.00073 -0.00168
Zn1 -0.01076 -0.00859 0.01148
Zn2 0.00051 0.00189 0.00395
Zn3 -0.01542 -0.00019 -0.00696
Zn4 -0.04078 -0.00734 -0.02602
Zn5 0.00038 0.00012 0.00161
Zn6 -0.00009 0.00168 0.00026
Zn7 0.00767 0.01080 -0.00885
Zn8 -0.00217 0.00156 -0.00070
Ce1 0.00165 0.00047 0.00207
Ce2 0.00694 -0.00036 0.00471
Ce3 -0.00480 -0.00102 0.00343
Ce4 -0.00218 -0.01091 -0.00690
Ce5 0.00061 -0.02475 -0.03171
Ce6 0.00074 0.00135 0.00462
Ce7 -0.00662 -0.00111 0.00402
Ce8 -0.00190 0.00107 0.00073
Ce9 0.00011 -0.00449 0.00225
Ce10 -0.00719 0.00557 -0.02957
Ce11 0.00514 0.00671 -0.01384
Ce12 0.00208 0.00489 -0.00175
Tl1 -0.00206 -0.00212 -0.00727
Tl2 -0.00011 0.00034 0.00204
Tl3 0.00405 -0.00282 -0.00395
Tl4 -0.00300 -0.00269 0.00696
Tl5 -0.00046 0.00258 0.00376
Tl6 0.00200 -0.00293 0.00212
Tl7 -0.00097 0.00108 0.00517
Tl8 -0.00062 0.00231 -0.00072

O9 moved by 0.01500 0.00000 -0.00004
O1 -0.00046 0.00285 -0.00219
O2 0.00410 0.00090 -0.00141
O3 -0.00044 -0.00087 0.00296
O4 -0.01540 -0.00012 0.00589
O5 0.00218 0.00000 0.00006
O6 -0.00103 -0.00505 -0.00687
O7 0.00809 0.00299 0.00068
O8 0.00348 0.00225 -0.00018
O9 -0.14033 0.00038 0.00193
O10 -0.00759 0.00116 0.00140
O11 -0.00263 0.00056 0.00126
O12 -0.00066 -0.00099 0.00197
O13 -0.00452 -0.00131 -0.00496
O14 -0.00060 0.00017 0.00328
O15 0.01519 -0.02640 0.00575
O16 0.01379 0.02230 -0.00419
O17 0.00232 -0.00036 0.00000
O18 0.00245 -0.00280 0.00129
O19 -0.00638 -0.00014 -0.00343
O20 -0.00055 -0.00659 0.00095
O21 0.02606 0.00149 0.00435
O22 0.00797 -0.00109 0.00240
O23 -0.00086 0.00695 -0.00485
O24 -0.00320 -0.01011 0.00852
O25 -0.00015 -0.00022 0.00285
O26 0.00196 0.00003 0.00308
O27 0.00770 0.00004 0.00132
O28 0.02055 0.00061 0.00268
O29 0.00095 0.00038 0.00229
O30 -0.00056 0.00049 -0.00033
O31 0.00109 0.00011 0.00080
O32 -0.00934 -0.00034 -0.00246
O33 0.01591 -0.02165 -0.00817
O34 0.01597 0.02660 0.00707
O35 0.00271 0.00180 -0.00111
O36 0.00113 0.00082 -0.00304
Zn1 -0.00786 -0.00974 0.00962
Zn2 -0.00166 0.00096 0.00223
Zn3 -0.01220 0.00296 0.00407
Zn4 -0.00153 -0.00271 0.00052
Zn5 0.00023 0.00015 -0.00164
Zn6 0.00501 0.00334 -0.00270
Zn7 0.00951 0.00873 -0.00640
Zn8 -0.00166 -0.00374 -0.00480
Ce1 0.02730 0.00130 -0.00114
Ce2 0.02756 -0.00071 -0.00099
Ce3 -0.00572 -0.00280 0.00022
Ce4 -0.00356 -0.00954 0.00360
Ce5 0.00528 -0.00016 0.00579
Ce6 0.01622 0.00358 -0.00247
Ce7 -0.01141 0.00023 -0.00340
Ce8 -0.01203 -0.00034 -0.00299
Ce9 0.01270 0.00014 -0.00651
Ce10 -0.00184 -0.00151 -0.00195
Ce11 0.00200 0.00626 -0.00191
Ce12 0.00064 0.00770 -0.01029
Tl1 -0.00342 -0.00261 -0.00309
Tl2 -0.00009 0.00016 0.00139
Tl3 0.00197 -0.00038 -0.00177
Tl4 -0.00353 -0.00251 0.00315
Tl5 0.00108 0.00662 -0.00041
Tl6 -0.00159 -0.00219 -0.00030
Tl7 -0.00085 0.00094 0.00411
Tl8 0.00062 0.00119 -0.00143

O9 moved by -0.01500 0.00000 0.00004
O1 -0.00015 0.00274 -0.00145
O2 0.00405 0.00112 -0.00160
O3 0.00001 -0.00078 0.00267
O4 0.01695 -0.00001 -0.00582
O5 0.00137 -0.00010 -0.00004
O6 -0.00067 0.00603 0.00437
O7 0.01276 0.00542 -0.00371
O8 0.00351 0.00205 -0.00027
O9 0.14066 -0.00103 0.00534
O10 0.00574 0.00084 -0.00048
O11 -0.00145 0.00037 0.00195
O12 0.00057 -0.00016 -0.00087
O13 -0.00412 -0.00131 -0.00480
O14 0.00040 -0.00037 0.00033
O15 -0.01533 0.02612 -0.00529
O16 -0.01374 -0.02505 0.00558
O17 0.00148 -0.00027 -0.00031
O18 0.00248 -0.00275 0.00133
O19 -0.00653 -0.00017 -0.00303
O20 -0.00063 -0.00647 0.00131
O21 -0.02775 -0.00041 -0.00475
O22 -0.00475 0.00000 0.00220
O23 0.00440 -0.00876 0.00655
O24 0.00023 0.01333 -0.00542
O25 0.00150 -0.00015 0.00153
O26 0.00184 0.00003 0.00321
O27 -0.00508 0.00013 0.00042
O28 -0.02072 -0.00094 0.00253
O29 0.00064 -0.00026 0.00546
O30 -0.00056 0.00073 0.00221
O31 0.00001 -0.00012 0.00048
O32 0.00834 0.00024 -0.00003
O33 -0.01554 0.02425 0.00794
O34 -0.01596 -0.02592 -0.00570
O35 0.00290 0.00181 -0.00083
O36 0.00107 0.00082 -0.00302
Zn1 -0.01373 -0.00808 0.00876
Zn2 0.00344 0.00212 0.00127
Zn3 -0.01230 0.00299 0.00399
Zn4 -0.00136 -0.00267 0.00030
Zn5 0.00071 -0.00035 0.00005
Zn6 -0.00513 0.00168 -0.00145
Zn7 0.00961 0.00875 -0.00645
Zn8 -0.00173 -0.00366 -0.00472
Ce1 -0.02820 -0.00248 -0.00160
Ce2 -0.02766 0.00193 -0.00143
Ce3 -0.00271 -0.00053 -0.00470
Ce4 -0.00352 -0.00954 0.00219
Ce5 0.00465 -0.00019 0.00663
Ce6 -0.01218 0.00019 -0.00039
Ce7 0.01164 0.00035 -0.00173
Ce8 0.01289 -0.00033 -0.00243
Ce9 -0.01526 -0.00782 0.00029
Ce10 -0.00268 -0.00158 0.00015
Ce11 0.00228 0.00611 -0.00473
Ce12 0.00390 0.00161 -0.00324
Tl1 -0.00347 -0.00267 -0.00320
Tl2 -0.00027 0.00018 0.00127
Tl3 0.00193 -0.00046 -0.00195
Tl4 -0.00467 -0.00213 0.00194
Tl5 0.00101 0.00657 -0.00022
Tl6 0.00482 -0.00327 0.00041
Tl7 -0.00058 0.00121 0.00470
Tl8 0.00073 0.00119 -0.00157

O9 moved by 0.00002 0.01500 -0.00001
O1 -0.00031 0.00280 -0.00200
O2 0.00397 0.00109 -0.00089
O3 -0.00024 -0.00093 0.00281
O4 0.00135 -0.00691 0.00187
O5 0.00173 -0.00002 0.00009
O6 -0.00163 0.00059 0.00014
O7 0.01054 0.00492 -0.00092
O8 0.00356 0.00217 -0.00090
O9 0.00044 -0.11423 -0.00054
O10 -0.00107 0.01660 0.00102
O11 -0.00210 0.02010 0.00178
O12 -0.00652 -0.00096 -0.00634
O13 -0.00429 -0.00126 -0.00487
O14 0.00619 -0.00076 0.00810
O15 -0.02615 0.01614 0.00353
O16 0.02160 0.01057 0.00456
O17 0.00191 0.00322 -0.00015
O18 0.00248 -0.00280 0.00120
O19 -0.00641 0.00009 -0.00320
O20 -0.00065 -0.00646 0.00058
O21 -0.00118 0.00038 -0.00048
O22 0.00167 0.00007 0.00231
O23 0.00282 -0.00036 -0.00085
O24 -0.00279 0.00213 -0.00023
O25 0.00068 -0.00017 0.00202
O26 0.00193 -0.00014 0.00312
O27 0.00118 0.00680 0.00077
O28 -0.00076 -0.00561 0.00286
O29 0.00618 -0.00058 -0.00289
O30 -0.00345 -0.00001 0.00637
O31 0.00063 -0.00455 0.00064
O32 -0.00057 -0.01846 -0.00165
O33 -0.02353 0.01313 -0.00125
O34 0.02521 0.01589 -0.00212
O35 0.00278 0.00172 -0.00098
O36 0.00111 0.00079 -0.00301
Zn1 -0.01115 -0.00888 0.00758
Zn2 0.00127 0.00145 0.00150
Zn3 -0.01232 0.00299 0.00418
Zn4 -0.00141 -0.00260 0.00062
Zn5 0.00042 -0.00027 -0.00099
Zn6 0.00024 0.00286 -0.00016
Zn7 0.00949 0.00880 -0.00654
Zn8 -0.00166 -0.00367 -0.00471
Ce1 -0.00281 0.00838 -0.01160
Ce2 0.00128 0.01043 0.00961
Ce3 -0.00417 -0.01409 -0.00247
Ce4 -0.00346 -0.01370 0.00336
Ce5 0.00485 -0.00495 0.00646
Ce6 0.00119 0.02849 -0.00083
Ce7 0.00134 0.00106 0.00110
Ce8 0.00056 0.00036 -0.00721
Ce9 0.00059 0.02026 -0.00186
Ce10 -0.00229 0.00341 -0.00094
Ce11 0.00222 0.01076 -0.00271
Ce12 0.00265 -0.00688 -0.00665
Tl1 -0.00338 -0.00260 -0.00319
Tl2 -0.00019 0.00016 0.00130
Tl3 0.00195 -0.00049 -0.00180
Tl4 -0.00405 -0.00242 0.00261
Tl5 0.00104 0.00655 -0.00026
Tl6 0.00164 -0.00268 0.00035
Tl7 -0.00073 0.00115 0.00437
Tl8 0.00063 0.00121 -0.00150

O9 moved by -0.00002 -0.01500 0.00001
O1 -0.00031 0.00279 -0.00155
O2 0.00417 0.00092 -0.00202
O3 -0.00020 -0.00072 0.00289
O4 0.00011 0.00681 -0.00160
O5 0.00181 -0.00007 -0.00001
O6 -0.00004 0.00071 -0.00259
O7 0.01032 0.00349 -0.00216
O8 0.00344 0.00214 0.00052
O9 -0.00057 0.11400 0.00134
O10 -0.00075 -0.01463 -0.00049
O11 -0.00196 -0.01918 0.00173
O12 0.00678 -0.00019 0.00755
O13 -0.00436 -0.00137 -0.00480
O14 -0.00606 0.00054 -0.00441
O15 0.02661 -0.01591 -0.00346
O16 -0.02202 -0.01275 -0.00355
O17 0.00191 -0.00386 -0.00022
O18 0.00244 -0.00274 0.00148
O19 -0.00651 -0.00040 -0.00316
O20 -0.00054 -0.00660 0.00176
O21 -0.00044 0.00082 0.00039
O22 0.00154 -0.00116 0.00224
O23 0.00078 -0.00183 0.00260
O24 -0.00023 0.00059 0.00343
O25 0.00067 -0.00023 0.00245
O26 0.00186 0.00020 0.00323
O27 0.00143 -0.00665 0.00087
O28 0.00058 0.00529 0.00187
O29 -0.00489 0.00070 0.01074
O30 0.00214 0.00122 -0.00442
O31 0.00048 0.00455 0.00053
O32 -0.00043 0.01836 -0.00064
O33 0.02340 -0.01106 0.00061
O34 -0.02469 -0.01574 0.00309
O35 0.00282 0.00189 -0.00086
O36 0.00110 0.00084 -0.00296
Zn1 -0.01048 -0.00901 0.01074
Zn2 0.00054 0.00153 0.00194
Zn3 -0.01219 0.00296 0.00381
Zn4 -0.00147 -0.00278 0.00012
Zn5 0.00053 0.00008 -0.00062
Zn6 -0.00036 0.00222 -0.00406
Zn7 0.00964 0.00868 -0.00638
Zn8 -0.00173 -0.00375 -0.00486
Ce1 0.00187 -0.00838 0.01015
Ce2 -0.00145 -0.01062 -0.01066
Ce3 -0.00440 0.01082 -0.00163
Ce4 -0.00353 -0.00538 0.00226
Ce5 0.00501 0.00460 0.00579
Ce6 0.00073 -0.02475 0.00012
Ce7 -0.00113 -0.00062 -0.00583
Ce8 0.00027 -0.00089 0.00217
Ce9 -0.00077 -0.02778 -0.00241
Ce10 -0.00234 -0.00651 -0.00100
Ce11 0.00216 0.00161 -0.00407
Ce12 0.00202 0.01630 -0.00654
Tl1 -0.00350 -0.00269 -0.00318
Tl2 -0.00019 0.00017 0.00130
Tl3 0.00195 -0.00036 -0.00199
Tl4 -0.00414 -0.00222 0.00243
Tl5 0.00105 0.00663 -0.00043
Tl6 0.00157 -0.00272 -0.00032
Tl7 -0.00069 0.00101 0.00438
Tl8 0.00071 0.00117 -0.00156

O9 moved by 0.00237 0.00181 0.01470
O1 -0.00064 0.00292 0.00118
O2 0.00343 0.00145 0.00200
O3 -0.00041 -0.00034 0.00601
O4 0.00077 -0.00078 0.03339
O5 0.00197 0.00028 0.00183
O6 -0.00162 0.00693 -0.00111
O7 0.01151 0.00595 -0.00294
O8 0.00377 0.00155 0.00211
O9 -0.02351 -0.01531 -0.13137
O10 -0.00116 0.00209 -0.01063
O11 -0.00166 0.00366 0.00959
O12 0.00683 -0.00200 0.00131
O13 -0.00457 -0.00166 -0.00187
O14 0.00842 0.00104 0.00391
O15 0.00391 0.00179 -0.01466
O16 0.00090 0.00901 -0.01436
O17 0.00224 -0.00002 -0.00197
O18 0.00237 -0.00237 0.00356
O19 -0.00674 -0.00036 0.00020
O20 -0.00087 -0.00754 0.00401
O21 0.00320 0.00314 0.00801
O22 0.00217 -0.00029 0.00053
O23 0.00016 -0.00913 0.00073
O24 -0.00046 -0.00979 0.00336
O25 0.00047 -0.00131 0.00552
O26 0.00144 0.00030 0.00538
O27 0.00188 0.00108 -0.00246
O28 0.00278 -0.00031 -0.01067
O29 -0.00518 -0.00126 0.00432
O30 -0.00556 0.00206 0.00254
O31 0.00080 -0.00043 -0.00293
O32 -0.00218 -0.00322 0.04149
O33 -0.00863 -0.00169 -0.01579
O34 0.01059 0.00288 -0.01494
O35 0.00281 0.00234 0.00382
O36 0.00172 0.00079 0.00021
Zn1 -0.00996 -0.01407 0.00562
Zn2 0.00154 -0.00091 0.00034
Zn3 -0.01243 0.00329 0.00133
Zn4 -0.00132 -0.00232 -0.00226
Zn5 0.00034 0.00010 -0.00184
Zn6 0.00074 0.00806 -0.00533
Zn7 0.00985 0.00863 -0.00892
Zn8 -0.00186 -0.00401 -0.00691
Ce1 0.00131 -0.00855 0.02017
Ce2 0.00250 0.00974 0.02366
Ce3 -0.00617 -0.00225 0.00937
Ce4 -0.00133 -0.00981 -0.00185
Ce5 0.00320 -0.00029 0.00166
Ce6 0.00205 0.00510 0.03159
Ce7 -0.00208 -0.00119 0.00895
Ce8 -0.00157 0.00139 0.00654
Ce9 0.00507 0.00201 0.02827
Ce10 -0.00930 -0.00133 -0.00789
Ce11 0.00951 0.00774 -0.01001
Ce12 0.00314 0.00621 0.00384
Tl1 -0.00284 -0.00336 -0.00588
Tl2 -0.00043 0.00004 -0.00084
Tl3 0.00164 -0.00076 -0.00441
Tl4 -0.00386 -0.00231 0.00094
Tl5 0.00103 0.00672 -0.00210
Tl6 0.00075 -0.00127 -0.00195
Tl7 -0.00111 0.00093 0.00200
Tl8 0.00073 0.00108 -0.00337

O9 moved by -0.00237 -0.00181 -0.01470
O1 0.00003 0.00268 -0.00476
O2 0.00472 0.00059 -0.00496
O3 -0.00001 -0.00135 -0.00037
O4 0.00068 0.00068 -0.03448
O5 0.00157 -0.00040 -0.00175
O6 -0.00005 -0.00575 -0.00130
O7 0.00933 0.00245 -0.00007
O8 0.00323 0.00273 -0.00253
O9 0.02470 0.01407 0.13485
O10 -0.00066 -0.00004 0.01124
O11 -0.00241 -0.00262 -0.00622
O12 -0.00674 0.00080 -0.00024
O13 -0.00408 -0.00096 -0.00785
O14 -0.00836 -0.00122 -0.00027
O15 -0.00431 -0.00124 0.01486
O16 -0.00064 -0.01104 0.01563
O17 0.00157 -0.00061 0.00157
O18 0.00256 -0.00318 -0.00090
O19 -0.00617 0.00005 -0.00662
O20 -0.00032 -0.00555 -0.00170
O21 -0.00492 -0.00200 -0.00825
O22 0.00103 -0.00080 0.00408
O23 0.00345 0.00709 0.00106
O24 -0.00255 0.01278 -0.00017
O25 0.00088 0.00095 -0.00109
O26 0.00235 -0.00024 0.00095
O27 0.00073 -0.00091 0.00413
O28 -0.00303 -0.00003 0.01570
O29 0.00662 0.00134 0.00339
O30 0.00429 -0.00080 -0.00065
O31 0.00031 0.00041 0.00408
O32 0.00107 0.00295 -0.04223
O33 0.00919 0.00356 0.01518
O34 -0.01077 -0.00296 0.01589
O35 0.00280 0.00128 -0.00566
O36 0.00048 0.00085 -0.00622
Zn1 -0.01169 -0.00371 0.01272
Zn2 0.00028 0.00395 0.00309
Zn3 -0.01208 0.00268 0.00668
Zn4 -0.00157 -0.00305 0.00303
Zn5 0.00060 -0.00030 0.00022
Zn6 -0.00088 -0.00310 0.00110
Zn7 0.00928 0.00884 -0.00398
Zn8 -0.00153 -0.00340 -0.00264
Ce1 -0.00222 0.00816 -0.02195
Ce2 -0.00264 -0.00878 -0.02545
Ce3 -0.00234 -0.00109 -0.01379
Ce4 -0.00569 -0.00929 0.00759
Ce5 0.00668 -0.00009 0.01071
Ce6 0.00055 -0.00126 -0.03298
Ce7 0.00231 0.00175 -0.01369
Ce8 0.00238 -0.00205 -0.01157
Ce9 -0.00673 -0.00950 -0.03361
Ce10 0.00457 -0.00175 0.00599
Ce11 -0.00502 0.00467 0.00327
Ce12 0.00151 0.00310 -0.01733
Tl1 -0.00404 -0.00194 -0.00045
Tl2 0.00006 0.00030 0.00347
Tl3 0.00226 -0.00009 0.00066
Tl4 -0.00435 -0.00232 0.00410
Tl5 0.00106 0.00647 0.00144
Tl6 0.00248 -0.00416 0.00199
Tl7 -0.00029 0.00123 0.00679
Tl8 0.00062 0.00129 0.00034

O10 moved by 0.01500 0.00000 -0.00004
O1 -0.00045 0.00287 -0.00201
O2 0.00410 0.00115 -0.00134
O3 -0.00089 -0.00151 0.00394
O4 -0.00461 -0.00039 0.00058
O5 0.00301 -0.00050 0.00036
O6 -0.00178 0.00797 -0.00843
O7 0.00167 -0.00220 0.01405
O8 0.00351 0.00204 -0.00010
O9 -0.00662 -0.00040 0.00284
O10 -0.15107 0.00298 -0.00026
O11 -0.00983 0.00057 0.00032
O12 -0.00075 -0.00013 0.00206
O13 -0.00442 -0.00131 -0.00490
O14 -0.00080 -0.00049 0.00337
O15 0.01230 0.02442 0.00595
O16 0.01148 -0.02339 -0.00400
O17 0.00245 -0.00037 0.00009
O18 0.00251 -0.00279 0.00136
O19 -0.00642 -0.00019 -0.00328
O20 -0.00055 -0.00646 0.00100
O21 0.00459 0.00131 0.00058
O22 0.03511 -0.00049 0.00345
O23 -0.00089 -0.01264 -0.00739
O24 -0.00221 0.01432 0.00919
O25 -0.00048 0.00075 0.00316
O26 0.00212 0.00004 0.00316
O27 0.02174 -0.00077 0.00117
O28 0.00694 -0.00026 0.00292
O29 0.00097 -0.00045 0.00244
O30 -0.00050 0.00089 -0.00021
O31 0.00098 0.00004 0.00092
O32 -0.00114 -0.00006 -0.00137
O33 0.01329 0.02160 -0.00755
O34 0.01422 -0.02640 0.00769
O35 0.00254 0.00181 -0.00095
O36 0.00098 0.00064 -0.00303
Zn1 -0.00612 -0.00678 0.00911
Zn2 -0.00220 0.00149 0.00268
Zn3 -0.01221 0.00299 0.00400
Zn4 -0.00151 -0.00270 0.00042
Zn5 -0.00066 -0.00054 -0.00414
Zn6 0.00575 0.00190 -0.00230
Zn7 0.00952 0.00872 -0.00644
Zn8 -0.00169 -0.00371 -0.00502
Ce1 0.02758 -0.00371 -0.00107
Ce2 0.02730 0.00323 -0.00086
Ce3 0.01072 -0.00108 -0.00536
Ce4 -0.00378 -0.00957 0.00424
Ce5 0.00533 -0.00017 0.00490
Ce6 0.00073 0.00383 0.00179
Ce7 -0.01110 0.00030 -0.00360
Ce8 -0.01198 -0.00031 -0.00333
Ce9 -0.00089 -0.00641 -0.00543
Ce10 -0.00202 -0.00152 -0.00161
Ce11 0.00209 0.00618 -0.00273
Ce12 0.01975 0.00443 -0.01261
Tl1 -0.00341 -0.00265 -0.00316
Tl2 0.00014 0.00041 0.00152
Tl3 0.00197 -0.00039 -0.00181
Tl4 -0.00336 -0.00256 0.00315
Tl5 0.00105 0.00659 -0.00050
Tl6 -0.00181 -0.00251 -0.00023
Tl7 -0.00082 0.00125 0.00417
Tl8 0.00061 0.00117 -0.00155

O10 moved by -0.01500 0.00000 0.00004
O1 -0.00016 0.00272 -0.00163
O2 0.00405 0.00088 -0.00168
O3 0.00046 -0.00014 0.00166
O4 0.00605 0.00026 -0.00064
O5 0.00053 0.00040 -0.00035
O6 0.00010 -0.00663 0.00590
O7 0.01946 0.01071 -0.01726
O8 0.00348 0.00225 -0.00036
O9 0.00671 -0.00010 0.00111
O10 0.14937 -0.00079 0.00482
O11 0.00576 0.00036 0.00257
O12 0.00066 -0.00106 -0.00095
O13 -0.00421 -0.00132 -0.00488
O14 0.00059 0.00032 0.00025
O15 -0.01247 -0.02360 -0.00550
O16 -0.01138 0.02174 0.00537
O17 0.00135 -0.00026 -0.00039
O18 0.00242 -0.00276 0.00126
O19 -0.00648 -0.00012 -0.00318
O20 -0.00064 -0.00662 0.00126
O21 -0.00623 -0.00018 -0.00082
O22 -0.03191 -0.00058 0.00099
O23 0.00441 0.01038 0.00905
O24 -0.00075 -0.01167 -0.00610
O25 0.00184 -0.00113 0.00121
O26 0.00168 0.00002 0.00314
O27 -0.01912 0.00094 0.00075
O28 -0.00711 -0.00007 0.00209
O29 0.00062 0.00054 0.00530
O30 -0.00062 0.00037 0.00208
O31 0.00011 -0.00005 0.00033
O32 0.00012 -0.00004 -0.00079
O33 -0.01287 -0.02004 0.00729
O34 -0.01424 0.02593 -0.00632
O35 0.00308 0.00180 -0.00097
O36 0.00122 0.00100 -0.00304
Zn1 -0.01549 -0.01108 0.00928
Zn2 0.00398 0.00151 0.00082
Zn3 -0.01229 0.00298 0.00406
Zn4 -0.00138 -0.00268 0.00039
Zn5 0.00161 0.00034 0.00259
Zn6 -0.00587 0.00311 -0.00187
Zn7 0.00960 0.00876 -0.00641
Zn8 -0.00169 -0.00369 -0.00450
Ce1 -0.02850 0.00117 -0.00167
Ce2 -0.02738 -0.00066 -0.00156
Ce3 -0.01639 -0.00213 -0.00125
Ce4 -0.00335 -0.00951 0.00158
Ce5 0.00467 -0.00018 0.00756
Ce6 0.00079 -0.00006 -0.00265
Ce7 0.01133 0.00016 -0.00151
Ce8 0.01284 -0.00026 -0.00208
Ce9 0.00099 -0.00115 0.00093
Ce10 -0.00257 -0.00158 -0.00022
Ce11 0.00225 0.00618 -0.00394
Ce12 -0.01826 0.00487 -0.00252
Tl1 -0.00348 -0.00263 -0.00313
Tl2 -0.00051 -0.00007 0.00113
Tl3 0.00193 -0.00045 -0.00190
Tl4 -0.00485 -0.00208 0.00195
Tl5 0.00104 0.00659 -0.00012
Tl6 0.00502 -0.00290 0.00033
Tl7 -0.00060 0.00090 0.00463
Tl8 0.00074 0.00121 -0.00145

O10 moved by 0.00002 0.01500 -0.00001
O1 -0.00029 0.00278 -0.00158
O2 0.00417 0.00088 -0.00202
O3 -0.00016 -0.00076 0.00258
O4 0.00083 0.00078 -0.00038
O5 0.00157 0.00010 -0.00021
O6 -0.00016 0.00028 -0.00228
O7 0.00763 0.00174 -0.00541
O8 0.00343 0.00214 0.00050
O9 0.00021 0.01538 0.00092
O10 0.00064 -0.10630 0.00288
O11 -0.00211 -0.01505 0.00218
O12 0.00685 -0.00042 0.00742
O13 -0.00437 -0.00139 -0.00478
O14 -0.00619 0.00021 -0.00435
O15 0.02368 0.01464 -0.00368
O16 -0.01990 0.01020 -0.00379
O17 0.00188 -0.00378 -0.00027
O18 0.00243 -0.00275 0.00145
O19 -0.00651 -0.00040 -0.00315
O20 -0.00053 -0.00659 0.00173
O21 -0.00080 0.00121 -0.00014
O22 0.00189 -0.00066 0.00277
O23 -0.00007 -0.00040 0.00269
O24 0.00018 0.00251 0.00338
O25 0.00083 -0.00063 0.00244
O26 0.00187 0.00021 0.00320
O27 0.00212 -0.00573 0.00023
O28 0.00000 0.00593 0.00253
O29 -0.00485 0.00044 0.01062
O30 0.00218 0.00090 -0.00433
O31 0.00053 0.00443 0.00058
O32 -0.00024 0.02195 -0.00082
O33 0.02137 0.01225 0.00108
O34 -0.02344 0.01471 0.00332
O35 0.00281 0.00187 -0.00090
O36 0.00111 0.00087 -0.00297
Zn1 -0.01096 -0.00972 0.01052
Zn2 0.00063 0.00157 0.00184
Zn3 -0.01218 0.00294 0.00383
Zn4 -0.00148 -0.00278 0.00014
Zn5 0.00057 0.00024 0.00006
Zn6 -0.00025 0.00191 -0.00358
Zn7 0.00963 0.00869 -0.00637
Zn8 -0.00172 -0.00375 -0.00479
Ce1 0.00163 0.00266 0.01085
Ce2 -0.00132 0.00547 -0.01293
Ce3 -0.00382 0.02373 -0.00126
Ce4 -0.00348 -0.00550 0.00221
Ce5 0.00500 0.00451 0.00579
Ce6 0.00058 -0.01006 0.00030
Ce7 -0.00111 0.00050 -0.00565
Ce8 0.00029 -0.00018 0.00202
Ce9 -0.00027 -0.01543 -0.00163
Ce10 -0.00234 -0.00658 -0.00100
Ce11 0.00210 0.00157 -0.00396
Ce12 0.00324 0.02789 -0.00837
Tl1 -0.00348 -0.00268 -0.00317
Tl2 -0.00022 0.00012 0.00130
Tl3 0.00194 -0.00036 -0.00198
Tl4 -0.00418 -0.00218 0.00242
Tl5 0.00105 0.00664 -0.00043
Tl6 0.00160 -0.00266 -0.00042
Tl7 -0.00069 0.00085 0.00442
Tl8 0.00072 0.00117 -0.00151

O10 moved by -0.00002 -0.01500 0.00001
O1 -0.00032 0.00282 -0.00196
O2 0.00397 0.00116 -0.00089
O3 -0.00028 -0.00091 0.00312
O4 0.00063 -0.00089 0.00026
O5 0.00198 -0.00023 0.00032
O6 -0.00153 0.00072 -0.00015
O7 0.01320 0.00654 0.00258
O8 0.00357 0.00215 -0.00088
O9 -0.00008 -0.01585 0.00264
O10 -0.00273 0.10814 -0.00480
O11 -0.00196 0.01598 0.00094
O12 -0.00659 -0.00077 -0.00622
O13 -0.00428 -0.00124 -0.00491
O14 0.00632 -0.00038 0.00804
O15 -0.02325 -0.01425 0.00375
O16 0.01950 -0.01233 0.00479
O17 0.00193 0.00314 -0.00011
O18 0.00250 -0.00279 0.00123
O19 -0.00640 0.00009 -0.00321
O20 -0.00066 -0.00650 0.00061
O21 -0.00086 -0.00009 -0.00015
O22 0.00132 -0.00046 0.00199
O23 0.00368 -0.00141 -0.00090
O24 -0.00320 0.00061 -0.00016
O25 0.00051 0.00026 0.00204
O26 0.00192 -0.00014 0.00316
O27 0.00048 0.00588 0.00121
O28 -0.00018 -0.00625 0.00238
O29 0.00614 -0.00036 -0.00278
O30 -0.00350 0.00037 0.00628
O31 0.00057 -0.00443 0.00060
O32 -0.00078 -0.02205 -0.00105
O33 -0.02148 -0.01026 -0.00171
O34 0.02396 -0.01466 -0.00236
O35 0.00279 0.00174 -0.00091
O36 0.00110 0.00077 -0.00300
Zn1 -0.01066 -0.00804 0.00779
Zn2 0.00119 0.00151 0.00159
Zn3 -0.01233 0.00303 0.00415
Zn4 -0.00141 -0.00259 0.00060
Zn5 0.00037 -0.00045 -0.00175
Zn6 0.00012 0.00307 -0.00064
Zn7 0.00949 0.00879 -0.00655
Zn8 -0.00166 -0.00366 -0.00479
Ce1 -0.00256 -0.00625 -0.01237
Ce2 0.00117 -0.00168 0.01171
Ce3 -0.00435 -0.02704 -0.00306
Ce4 -0.00356 -0.01357 0.00346
Ce5 0.00491 -0.00485 0.00652
Ce6 0.00081 0.01379 -0.00075
Ce7 0.00132 0.00015 0.00092
Ce8 0.00055 -0.00055 -0.00707
Ce9 0.00050 0.00777 -0.00249
Ce10 -0.00233 0.00348 -0.00098
Ce11 0.00233 0.01081 -0.00286
Ce12 0.00121 -0.01858 -0.00496
Tl1 -0.00340 -0.00262 -0.00320
Tl2 -0.00016 0.00022 0.00131
Tl3 0.00195 -0.00049 -0.00181
Tl4 -0.00401 -0.00245 0.00261
Tl5 0.00103 0.00655 -0.00025
Tl6 0.00161 -0.00280 0.00044
Tl7 -0.00073 0.00132 0.00435
Tl8 0.00062 0.00120 -0.00156

O10 moved by 0.00237 0.00181 0.01470
O1 -0.00056 0.00293 0.00125
O2 0.00354 -0.00012 0.00189
O3 -0.00109 -0.00175 0.00634
O4 0.00076 0.00003 -0.00188
O5 0.00316 -0.00167 0.00352
O6 -0.00200 -0.00552 -0.00023
O7 0.01382 -0.00220 0.01728
O8 0.00382 0.00295 0.00236
O9 -0.00008 0.00237 -0.00931
O10 -0.02658 -0.00829 -0.11078
O11 -0.00231 -0.00069 0.04241
O12 0.00832 0.00096 0.00284
O13 -0.00465 -0.00121 -0.00032
O14 0.00682 -0.00157 0.00235
O15 0.00921 0.00139 -0.01472
O16 -0.00439 -0.00811 -0.01455
O17 0.00240 -0.00088 -0.00343
O18 0.00241 -0.00226 0.00354
O19 -0.00708 -0.00070 0.00079
O20 -0.00085 -0.00611 0.00404
O21 -0.00091 0.00003 -0.00170
O22 0.00494 -0.00170 0.01047
O23 -0.00077 0.00760 0.00376
O24 0.00061 0.01325 0.00471
O25 -0.00026 0.00071 0.00614
O26 0.00171 0.00031 0.00484
O27 0.00400 -0.00130 -0.01331
O28 0.00052 0.00031 -0.00088
O29 -0.00630 0.00139 0.00591
O30 -0.00475 -0.00058 0.00127
O31 0.00078 0.00061 -0.00165
O32 -0.00040 0.00178 0.00646
O33 -0.00301 0.00615 -0.01445
O34 0.00437 0.00184 -0.01426
O35 0.00264 0.00238 0.00182
O36 0.00160 0.00059 0.00012
Zn1 -0.00906 -0.00514 0.00578
Zn2 0.00106 0.00377 0.00005
Zn3 -0.01239 0.00244 0.00138
Zn4 -0.00137 -0.00254 -0.00223
Zn5 -0.00023 -0.00073 -0.00671
Zn6 0.00015 0.00009 -0.00539
Zn7 0.00985 0.00890 -0.00879
Zn8 -0.00186 -0.00394 -0.00697
Ce1 0.00184 0.00953 0.02183
Ce2 0.00211 -0.00779 0.01967
Ce3 -0.00982 0.00101 0.02630
Ce4 0.00352 -0.00939 -0.00472
Ce5 -0.00231 0.00073 -0.00204
Ce6 -0.00033 -0.00043 0.01112
Ce7 -0.00218 0.00260 0.00821
Ce8 -0.00150 -0.00243 0.00776
Ce9 0.00105 -0.00814 0.00821
Ce10 -0.00434 -0.00231 -0.00474
Ce11 0.00432 0.00589 -0.00723
Ce12 0.01509 0.00525 0.02139
Tl1 -0.00294 -0.00285 -0.00577
Tl2 -0.00029 0.00033 -0.00036
Tl3 0.00173 -0.00089 -0.00454
Tl4 -0.00369 -0.00220 0.00034
Tl5 0.00097 0.00660 -0.00232
Tl6 0.00113 -0.00401 -0.00242
Tl7 -0.00056 0.00172 0.00327
Tl8 0.00066 0.00109 -0.00363

O10 moved by -0.00237 -0.00181 -0.01470
O1 -0.00005 0.00266 -0.00483
O2 0.00460 0.00213 -0.00486
O3 0.00067 0.00010 -0.00069
O4 0.00070 -0.00014 0.00182
O5 0.00036 0.00158 -0.00347
O6 0.00032 0.00666 -0.00219
O7 0.00690 0.01076 -0.02069
O8 0.00318 0.00136 -0.00278
O9 0.00020 -0.00281 0.01297
O10 0.02593 0.00964 0.11045
O11 -0.00182 0.00156 -0.03789
O12 -0.00817 -0.00212 -0.00170
O13 -0.00399 -0.00141 -0.00937
O14 -0.00684 0.00136 0.00125
O15 -0.00949 -0.00126 0.01483
O16 0.00462 0.00581 0.01573
O17 0.00141 0.00023 0.00303
O18 0.00252 -0.00328 -0.00089
O19 -0.00584 0.00038 -0.00719
O20 -0.00034 -0.00695 -0.00173
O21 -0.00075 0.00110 0.00147
O22 -0.00183 0.00059 -0.00584
O23 0.00441 -0.00961 -0.00198
O24 -0.00366 -0.01043 -0.00154
O25 0.00162 -0.00110 -0.00171
O26 0.00209 -0.00025 0.00147
O27 -0.00146 0.00145 0.01507
O28 -0.00070 -0.00063 0.00584
O29 0.00769 -0.00128 0.00186
O30 0.00352 0.00180 0.00058
O31 0.00032 -0.00060 0.00282
O32 -0.00062 -0.00182 -0.00847
O33 0.00360 -0.00397 0.01396
O34 -0.00463 -0.00151 0.01534
O35 0.00298 0.00124 -0.00369
O36 0.00060 0.00105 -0.00612
Zn1 -0.01261 -0.01272 0.01258
Zn2 0.00076 -0.00074 0.00339
Zn3 -0.01212 0.00352 0.00663
Zn4 -0.00152 -0.00284 0.00300
Zn5 0.00118 0.00055 0.00515
Zn6 -0.00029 0.00494 0.00120
Zn7 0.00928 0.00858 -0.00411
Zn8 -0.00153 -0.00347 -0.00259
Ce1 -0.00274 -0.01227 -0.02402
Ce2 -0.00223 0.01103 -0.02127
Ce3 0.00233 -0.00428 -0.03117
Ce4 -0.01049 -0.00971 0.01044
Ce5 0.01209 -0.00106 0.01435
Ce6 0.00175 0.00417 -0.01189
Ce7 0.00239 -0.00208 -0.01296
Ce8 0.00233 0.00181 -0.01281
Ce9 -0.00084 0.00057 -0.01265
Ce10 -0.00031 -0.00081 0.00287
Ce11 0.00008 0.00646 0.00051
Ce12 -0.01220 0.00414 -0.03563
Tl1 -0.00394 -0.00243 -0.00055
Tl2 -0.00009 0.00001 0.00298
Tl3 0.00217 0.00004 0.00078
Tl4 -0.00452 -0.00244 0.00471
Tl5 0.00111 0.00658 0.00166
Tl6 0.00209 -0.00142 0.00247
Tl7 -0.00085 0.00043 0.00551
Tl8 0.00069 0.00128 0.00060

O11 moved by 0.01500 0.00000 -0.00004
O1 0.00028 0.00259 -0.00143
O2 0.00347 -0.01054 0.00639
O3 -0.00015 -0.00084 0.00298
O4 0.00060 -0.00006 0.00020
O5 0.00174 -0.00006 0.00010
O6 -0.00082 0.00051 -0.00120
O7 0.01032 0.00418 -0.00122
O8 0.00374 0.01283 0.00584
O9 -0.00054 -0.00031 0.00242
O10 -0.00871 0.00093 0.00148
O11 -0.13631 0.00162 -0.00519
O12 0.01355 0.02426 -0.00474
O13 -0.02501 -0.00112 -0.00501
O14 0.01395 -0.02382 -0.00233
O15 -0.00081 0.00044 -0.00101
O16 0.00061 -0.00155 0.00209
O17 0.02505 0.00044 -0.00203
O18 0.00199 -0.00280 0.00180
O19 0.00098 0.00561 -0.01526
O20 -0.00083 -0.01447 -0.00524
O21 -0.00058 0.00057 0.00005
O22 0.00175 -0.00055 0.00241
O23 0.00181 -0.00091 0.00093
O24 -0.00152 0.00138 0.00194
O25 0.00066 -0.00014 0.00256
O26 0.00756 0.00003 0.00266
O27 0.00240 0.00015 0.00039
O28 0.00039 -0.00020 0.00216
O29 0.01584 -0.02428 0.00695
O30 0.01291 0.02430 0.00020
O31 0.00669 -0.00030 0.00061
O32 -0.00582 0.00007 -0.00177
O33 0.00103 0.00203 0.00150
O34 -0.00077 -0.00030 -0.00063
O35 -0.00327 0.00138 -0.00141
O36 0.00182 0.00103 -0.00235
Zn1 -0.01079 -0.00891 0.00903
Zn2 0.00089 0.00151 0.00159
Zn3 -0.00867 0.00282 0.00322
Zn4 -0.00586 -0.00276 0.00001
Zn5 0.00049 -0.00014 -0.00098
Zn6 -0.00001 0.00256 -0.00230
Zn7 0.00577 0.00803 -0.00787
Zn8 -0.00174 -0.00378 -0.00514
Ce1 0.02437 -0.00380 -0.00190
Ce2 0.02593 0.00428 -0.00241
Ce3 -0.00391 -0.00174 -0.00100
Ce4 0.00867 -0.00936 0.01166
Ce5 0.04035 -0.00075 0.01564
Ce6 0.00101 0.00189 -0.00010
Ce7 -0.01184 -0.00017 -0.00142
Ce8 -0.01140 -0.00005 -0.00087
Ce9 -0.00011 -0.00377 -0.00315
Ce10 -0.00156 -0.00108 -0.00254
Ce11 0.00290 0.00700 0.00222
Ce12 0.00160 0.00473 -0.00914
Tl1 -0.00127 -0.00249 -0.00479
Tl2 -0.00032 0.00002 0.00119
Tl3 0.00295 -0.00025 -0.00021
Tl4 -0.00414 -0.00230 0.00246
Tl5 0.00099 0.00666 -0.00078
Tl6 0.00157 -0.00271 -0.00010
Tl7 -0.00071 0.00114 0.00427
Tl8 0.00085 0.00138 -0.00145

O11 moved by -0.01500 0.00000 0.00004
O1 -0.00090 0.00301 -0.00210
O2 0.00463 0.01232 -0.00929
O3 -0.00029 -0.00083 0.00272
O4 0.00085 -0.00005 -0.00024
O5 0.00181 -0.00006 0.00000
O6 -0.00086 0.00064 -0.00122
O7 0.01052 0.00422 -0.00176
O8 0.00326 -0.00832 -0.00621
O9 0.00064 -0.00018 0.00149
O10 0.00687 0.00106 -0.00033
O11 0.13155 -0.00087 0.00482
O12 -0.01349 -0.02495 0.00568
O13 0.01637 -0.00152 -0.00492
O14 -0.01397 0.02314 0.00580
O15 0.00054 -0.00016 0.00128
O16 -0.00042 -0.00062 -0.00089
O17 -0.02123 -0.00108 0.00147
O18 0.00293 -0.00274 0.00087
O19 -0.01396 -0.00601 0.00904
O20 -0.00035 0.00160 0.00762
O21 -0.00107 0.00056 -0.00027
O22 0.00146 -0.00054 0.00222
O23 0.00178 -0.00109 0.00086
O24 -0.00149 0.00155 0.00130
O25 0.00069 -0.00024 0.00192
O26 -0.00375 0.00004 0.00364
O27 0.00022 0.00000 0.00122
O28 -0.00056 -0.00012 0.00275
O29 -0.01443 0.02488 0.00063
O30 -0.01416 -0.02356 0.00160
O31 -0.00559 0.00029 0.00053
O32 0.00480 -0.00014 -0.00045
O33 -0.00046 0.00001 -0.00199
O34 0.00060 0.00042 0.00179
O35 0.00888 0.00225 -0.00049
O36 0.00038 0.00059 -0.00361
Zn1 -0.01084 -0.00891 0.00929
Zn2 0.00092 0.00153 0.00183
Zn3 -0.01581 0.00313 0.00478
Zn4 0.00297 -0.00263 0.00072
Zn5 0.00045 -0.00006 -0.00067
Zn6 -0.00011 0.00245 -0.00193
Zn7 0.01336 0.00948 -0.00506
Zn8 -0.00165 -0.00363 -0.00444
Ce1 -0.02527 0.00136 -0.00115
Ce2 -0.02602 -0.00179 -0.00034
Ce3 -0.00448 -0.00156 -0.00342
Ce4 -0.01768 -0.00972 -0.00438
Ce5 -0.02772 0.00046 -0.00094
Ce6 0.00047 0.00186 -0.00066
Ce7 0.01208 0.00066 -0.00326
Ce8 0.01223 -0.00052 -0.00410
Ce9 0.00025 -0.00383 -0.00128
Ce10 -0.00298 -0.00202 0.00084
Ce11 0.00138 0.00535 -0.00882
Ce12 0.00290 0.00465 -0.00436
Tl1 -0.00559 -0.00279 -0.00156
Tl2 -0.00006 0.00032 0.00141
Tl3 0.00092 -0.00062 -0.00360
Tl4 -0.00406 -0.00233 0.00257
Tl5 0.00110 0.00653 0.00009
Tl6 0.00164 -0.00271 0.00011
Tl7 -0.00070 0.00101 0.00449
Tl8 0.00049 0.00099 -0.00161

O11 moved by 0.00002 0.01500 -0.00001
O1 -0.00034 0.00280 -0.00138
O2 0.00321 0.00035 -0.00348
O3 -0.00025 -0.00084 0.00286
O4 0.00073 0.00000 0.00010
O5 0.00181 -0.00009 0.00011
O6 -0.00090 0.00055 -0.00167
O7 0.01044 0.00395 -0.00140
O8 0.00424 0.00229 0.00105
O9 0.00015 0.01938 0.00255
O10 -0.00082 -0.01451 0.00120
O11 -0.00107 -0.12707 -0.00410
O12 0.02683 0.01718 0.00363
O13 -0.00443 -0.00847 -0.00067
O14 -0.02585 0.01522 -0.00268
O15 0.00577 0.00011 -0.00665
O16 -0.00513 -0.00104 -0.00586
O17 0.00134 -0.00527 -0.00068
O18 0.00238 -0.00282 0.00143
O19 -0.00698 -0.00090 -0.00258
O20 -0.00114 -0.00625 0.00231
O21 -0.00083 0.00080 -0.00001
O22 0.00158 -0.00075 0.00242
O23 0.00195 -0.00104 0.00157
O24 -0.00162 0.00146 0.00234
O25 0.00065 -0.00025 0.00249
O26 0.00192 0.00067 0.00291
O27 0.00144 -0.00519 0.00064
O28 0.00002 0.00448 0.00237
O29 -0.02322 0.01698 0.00833
O30 0.02042 0.01563 -0.00620
O31 0.00045 0.00690 0.00090
O32 -0.00041 0.02099 -0.00227
O33 0.00897 0.00118 0.00708
O34 -0.00666 -0.00011 0.00806
O35 0.00263 0.00248 -0.00134
O36 0.00115 0.00090 -0.00318
Zn1 -0.01071 -0.00898 0.00916
Zn2 0.00083 0.00154 0.00178
Zn3 -0.01205 0.00245 0.00290
Zn4 -0.00150 -0.00310 -0.00003
Zn5 0.00048 -0.00004 -0.00088
Zn6 -0.00008 0.00246 -0.00235
Zn7 0.00981 0.00866 -0.00600
Zn8 -0.00170 -0.00383 -0.00486
Ce1 -0.00049 0.01111 -0.00525
Ce2 -0.00154 0.00502 0.00714
Ce3 -0.00400 0.00366 -0.00257
Ce4 -0.00147 0.01441 0.00161
Ce5 0.00331 0.02849 0.00610
Ce6 0.00086 -0.00332 -0.00069
Ce7 -0.00088 0.00048 0.00267
Ce8 0.00178 -0.00002 -0.00597
Ce9 -0.00002 -0.00890 -0.00275
Ce10 -0.00161 -0.01369 -0.00019
Ce11 0.00202 -0.00730 -0.00372
Ce12 0.00203 0.00981 -0.00743
Tl1 -0.00385 -0.00233 -0.00244
Tl2 -0.00016 0.00017 0.00130
Tl3 0.00207 -0.00027 -0.00210
Tl4 -0.00410 -0.00227 0.00240
Tl5 0.00104 0.00666 -0.00051
Tl6 0.00159 -0.00272 -0.00018
Tl7 -0.00070 0.00105 0.00435
Tl8 0.00069 0.00119 -0.00160

O11 moved by -0.00002 -0.01500 0.00001
O1 -0.00026 0.00279 -0.00226
O2 0.00495 0.00191 0.00046
O3 -0.00018 -0.00082 0.00275
O4 0.00072 -0.00012 -0.00024
O5 0.00173 0.00000 -0.00010
O6 -0.00078 0.00059 -0.00082
O7 0.01041 0.00444 -0.00169
O8 0.00275 0.00179 -0.00150
O9 -0.00004 -0.01990 0.00103
O10 -0.00102 0.01653 -0.00024
O11 -0.00315 0.12854 0.01051
O12 -0.02610 -0.01825 -0.00232
O13 -0.00419 0.00575 -0.00937
O14 0.02644 -0.01550 0.00651
O15 -0.00577 0.00017 0.00683
O16 0.00508 -0.00114 0.00698
O17 0.00244 0.00464 0.00059
O18 0.00255 -0.00274 0.00119
O19 -0.00587 0.00069 -0.00402
O20 -0.00004 -0.00701 -0.00004
O21 -0.00082 0.00034 -0.00029
O22 0.00164 -0.00035 0.00213
O23 0.00165 -0.00096 0.00013
O24 -0.00140 0.00148 0.00082
O25 0.00071 -0.00013 0.00189
O26 0.00185 -0.00062 0.00347
O27 0.00119 0.00536 0.00109
O28 -0.00019 -0.00481 0.00261
O29 0.02409 -0.01681 -0.00037
O30 -0.02209 -0.01441 0.00833
O31 0.00065 -0.00690 0.00035
O32 -0.00060 -0.02115 0.00048
O33 -0.00877 0.00090 -0.00767
O34 0.00679 0.00024 -0.00702
O35 0.00299 0.00111 -0.00047
O36 0.00104 0.00075 -0.00288
Zn1 -0.01091 -0.00884 0.00924
Zn2 0.00096 0.00150 0.00171
Zn3 -0.01245 0.00360 0.00515
Zn4 -0.00138 -0.00224 0.00083
Zn5 0.00047 -0.00015 -0.00069
Zn6 -0.00004 0.00253 -0.00179
Zn7 0.00931 0.00877 -0.00687
Zn8 -0.00168 -0.00358 -0.00466
Ce1 -0.00040 -0.01548 0.00044
Ce2 0.00142 -0.00110 -0.01126
Ce3 -0.00451 -0.00698 -0.00169
Ce4 -0.00605 -0.03347 0.00426
Ce5 0.00702 -0.02886 0.00632
Ce6 0.00053 0.00708 0.00011
Ce7 0.00108 0.00016 -0.00768
Ce8 -0.00097 -0.00073 0.00064
Ce9 0.00025 0.00129 -0.00148
Ce10 -0.00308 0.01060 -0.00197
Ce11 0.00244 0.01972 -0.00324
Ce12 0.00257 -0.00044 -0.00592
Tl1 -0.00305 -0.00300 -0.00385
Tl2 -0.00021 0.00016 0.00135
Tl3 0.00182 -0.00056 -0.00160
Tl4 -0.00410 -0.00236 0.00268
Tl5 0.00105 0.00653 -0.00012
Tl6 0.00163 -0.00271 0.00028
Tl7 -0.00072 0.00110 0.00445
Tl8 0.00066 0.00119 -0.00140

O11 moved by 0.00237 0.00181 0.01470
O1 -0.00057 0.00326 0.00110
O2 0.00372 -0.01230 0.00302
O3 -0.00068 -0.00120 0.00591
O4 0.00080 0.00007 0.00295
O5 0.00196 -0.00070 0.00301
O6 -0.00085 0.00011 0.00156
O7 0.00999 0.00314 0.00352
O8 0.00450 0.01403 0.00283
O9 -0.00035 0.00210 0.01001
O10 -0.00308 -0.00021 0.04028
O11 -0.02908 -0.02168 -0.13465
O12 -0.00005 0.00832 -0.01654
O13 -0.00963 0.00173 0.02877
O14 -0.00626 -0.00517 -0.01504
O15 -0.00631 -0.00138 0.00016
O16 0.00548 -0.00255 0.00119
O17 0.00748 -0.00116 -0.01585
O18 0.00249 -0.00162 0.00370
O19 -0.00785 -0.00346 0.00343
O20 -0.00133 0.00034 0.00174
O21 -0.00066 0.00058 0.00237
O22 0.00147 -0.00053 0.00520
O23 0.00181 -0.00012 0.00439
O24 -0.00127 0.00224 0.00486
O25 0.00020 -0.00013 0.00606
O26 0.00383 0.00040 0.00062
O27 0.00124 -0.00091 -0.00322
O28 -0.00013 0.00074 0.00005
O29 0.00456 0.00132 -0.01068
O30 0.00357 -0.00180 -0.01365
O31 0.00141 0.00053 -0.00304
O32 -0.00156 0.00406 -0.01404
O33 0.01008 0.00271 0.00245
O34 -0.00799 0.00160 0.00277
O35 0.00098 0.00293 -0.00371
O36 0.00205 0.00045 -0.00004
Zn1 -0.01086 -0.00872 0.00601
Zn2 0.00163 0.00154 -0.00090
Zn3 -0.01227 -0.00282 0.00117
Zn4 -0.00240 -0.00415 -0.00153
Zn5 0.00046 -0.00021 -0.00378
Zn6 -0.00019 0.00295 -0.00524
Zn7 0.00908 0.01086 -0.00820
Zn8 -0.00209 -0.00402 -0.00681
Ce1 0.00524 -0.00441 0.02535
Ce2 0.00584 0.01070 0.02366
Ce3 0.00467 -0.00112 -0.01000
Ce4 0.00209 -0.00585 0.02945
Ce5 0.01812 0.00432 0.04491
Ce6 0.00330 0.00100 -0.00478
Ce7 -0.00120 -0.00127 0.00961
Ce8 -0.00111 0.00140 0.00974
Ce9 -0.00250 -0.00425 -0.00685
Ce10 0.00020 -0.00252 0.01174
Ce11 -0.00065 0.00333 0.00761
Ce12 -0.00544 0.00500 -0.01506
Tl1 -0.00252 0.00000 -0.00617
Tl2 -0.00037 0.00019 -0.00057
Tl3 0.00265 -0.00144 -0.00512
Tl4 -0.00404 -0.00223 0.00047
Tl5 0.00075 0.00647 -0.00270
Tl6 0.00129 -0.00283 -0.00279
Tl7 -0.00049 0.00146 0.00280
Tl8 0.00086 0.00102 -0.00346

O11 moved by -0.00237 -0.00181 -0.01470
O1 -0.00004 0.00235 -0.00470
O2 0.00442 0.01418 -0.00594
O3 0.00025 -0.00046 -0.00025
O4 0.00065 -0.00018 -0.00302
O5 0.00158 0.00059 -0.00296
O6 -0.00083 0.00106 -0.00402
O7 0.01084 0.00527 -0.00657
O8 0.00251 -0.00963 -0.00323
O9 0.00045 -0.00268 -0.00623
O10 0.00134 0.00228 -0.04069
O11 0.02341 0.02331 0.13741
O12 -0.00011 -0.00971 0.01754
O13 0.00080 -0.00427 -0.03744
O14 0.00604 0.00518 0.01868
O15 0.00615 0.00170 0.00015
O16 -0.00539 0.00041 0.00005
O17 -0.00354 0.00054 0.01536
O18 0.00244 -0.00391 -0.00104
O19 -0.00501 0.00318 -0.00993
O20 0.00013 -0.01344 0.00049
O21 -0.00099 0.00055 -0.00261
O22 0.00175 -0.00056 -0.00061
O23 0.00179 -0.00191 -0.00265
O24 -0.00174 0.00067 -0.00166
O25 0.00115 -0.00025 -0.00163
O26 0.00001 -0.00034 0.00567
O27 0.00138 0.00108 0.00496
O28 -0.00004 -0.00108 0.00495
O29 -0.00286 -0.00149 0.01846
O30 -0.00460 0.00327 0.01557
O31 -0.00029 -0.00055 0.00425
O32 0.00052 -0.00427 0.01214
O33 -0.00975 -0.00070 -0.00297
O34 0.00801 -0.00152 -0.00163
O35 0.00460 0.00069 0.00181
O36 0.00016 0.00118 -0.00598
Zn1 -0.01076 -0.00911 0.01235
Zn2 0.00017 0.00149 0.00435
Zn3 -0.01223 0.00872 0.00686
Zn4 -0.00052 -0.00124 0.00231
Zn5 0.00049 0.00001 0.00217
Zn6 0.00007 0.00206 0.00105
Zn7 0.01002 0.00663 -0.00469
Zn8 -0.00130 -0.00339 -0.00274
Ce1 -0.00607 0.00090 -0.02941
Ce2 -0.00589 -0.00775 -0.02706
Ce3 -0.01327 -0.00221 0.00563
Ce4 -0.01006 -0.01324 -0.02281
Ce5 -0.00589 -0.00464 -0.03079
Ce6 -0.00188 0.00278 0.00406
Ce7 0.00140 0.00178 -0.01462
Ce8 0.00195 -0.00200 -0.01506
Ce9 0.00270 -0.00331 0.00246
Ce10 -0.00486 -0.00056 -0.01349
Ce11 0.00506 0.00904 -0.01422
Ce12 0.01016 0.00435 0.00165
Tl1 -0.00436 -0.00525 -0.00016
Tl2 -0.00001 0.00014 0.00320
Tl3 0.00128 0.00059 0.00137
Tl4 -0.00416 -0.00241 0.00459
Tl5 0.00133 0.00672 0.00204
Tl6 0.00192 -0.00259 0.00283
Tl7 -0.00093 0.00069 0.00598
Tl8 0.00049 0.00136 0.00044

O12 moved by 0.01500 0.00000 -0.00004
O1 -0.00031 0.00268 -0.00176
O2 0.00383 0.00178 -0.00158
O3 -0.00022 -0.00082 0.00292
O4 0.00078 -0.00002 0.00045
O5 0.00186 -0.00006 -0.00007
O6 -0.00084 0.00055 -0.00130
O7 0.01069 0.00414 -0.00135
O8 -0.00418 0.00128 0.00547
O9 -0.00053 -0.00680 0.00968
O10 -0.00160 0.00763 0.00801
O11 0.01149 0.02663 -0.00356
O12 -0.14249 0.00095 -0.00879
O13 -0.00402 -0.00096 -0.00647
O14 -0.00693 0.00052 0.00194
O15 -0.02113 -0.00004 -0.00180
O16 0.02192 -0.00105 0.00028
O17 0.01619 -0.02323 0.00778
O18 0.00219 -0.00269 0.00140
O19 -0.00601 -0.00008 -0.00273
O20 -0.00009 -0.00651 0.00118
O21 -0.00069 0.00041 -0.00066
O22 0.00168 -0.00041 0.00165
O23 0.00156 -0.00099 0.00090
O24 -0.00128 0.00146 0.00160
O25 0.00068 -0.00022 0.00227
O26 0.00206 0.00042 0.00455
O27 0.00106 -0.00917 -0.00729
O28 -0.00023 0.00693 -0.00554
O29 0.02189 0.00005 0.00384
O30 0.00521 0.00065 0.00066
O31 0.01663 0.02701 0.00611
O32 0.01547 -0.02969 -0.00482
O33 0.00590 0.00093 -0.00009
O34 -0.00520 -0.00003 0.00079
O35 0.00263 0.00105 -0.00256
O36 0.00094 0.00084 -0.00287
Zn1 -0.01072 -0.00898 0.00907
Zn2 0.00095 0.00152 0.00186
Zn3 -0.01142 0.00301 0.00520
Zn4 -0.00179 -0.00235 -0.00066
Zn5 0.00039 -0.00010 -0.00088
Zn6 -0.00008 0.00260 -0.00227
Zn7 0.00988 0.00850 -0.00678
Zn8 -0.00165 -0.00372 -0.00489
Ce1 0.00076 -0.00020 -0.00676
Ce2 0.02142 0.00276 -0.00193
Ce3 0.00171 -0.00137 -0.00177
Ce4 -0.01565 -0.01013 0.00323
Ce5 0.03126 -0.00045 0.00776
Ce6 0.00660 0.00160 -0.00012
Ce7 0.01644 0.00048 0.00210
Ce8 0.00125 -0.00140 0.00084
Ce9 -0.00587 -0.00381 -0.00205
Ce10 0.02515 -0.00333 -0.00247
Ce11 -0.01060 0.00660 -0.00297
Ce12 -0.00358 0.00473 -0.00634
Tl1 -0.00326 -0.00256 -0.00287
Tl2 -0.00019 0.00017 0.00127
Tl3 0.00173 -0.00044 -0.00197
Tl4 -0.00406 -0.00232 0.00251
Tl5 0.00107 0.00664 -0.00042
Tl6 0.00161 -0.00270 0.00013
Tl7 -0.00077 0.00105 0.00440
Tl8 0.00066 0.00115 -0.00146

O12 moved by -0.01500 0.00000 0.00004
O1 -0.00032 0.00292 -0.00190
O2 0.00432 0.00028 -0.00154
O3 -0.00021 -0.00084 0.00269
O4 0.00067 -0.00010 -0.00058
O5 0.00168 -0.00003 0.00008
O6 -0.00084 0.00060 -0.00119
O7 0.01016 0.00426 -0.00175
O8 0.01106 0.00300 -0.00630
O9 0.00066 0.00645 -0.00599
O10 -0.00022 -0.00579 -0.00736
O11 -0.01555 -0.02624 0.00715
O12 0.14271 -0.00222 0.01368
O13 -0.00445 -0.00166 -0.00328
O14 0.00689 -0.00073 0.00191
O15 0.02095 0.00034 0.00228
O16 -0.02182 -0.00110 0.00074
O17 -0.01238 0.02209 -0.00789
O18 0.00275 -0.00286 0.00122
O19 -0.00693 -0.00025 -0.00366
O20 -0.00110 -0.00655 0.00117
O21 -0.00097 0.00072 0.00036
O22 0.00153 -0.00069 0.00289
O23 0.00203 -0.00102 0.00081
O24 -0.00174 0.00146 0.00156
O25 0.00068 -0.00017 0.00211
O26 0.00159 -0.00038 0.00177
O27 0.00153 0.00911 0.00890
O28 0.00004 -0.00709 0.01042
O29 -0.02044 0.00007 0.00415
O30 -0.00643 0.00059 0.00130
O31 -0.01545 -0.02636 -0.00468
O32 -0.01652 0.03019 0.00301
O33 -0.00547 0.00112 -0.00039
O34 0.00516 0.00013 0.00038
O35 0.00317 0.00255 0.00068
O36 0.00124 0.00079 -0.00319
Zn1 -0.01091 -0.00884 0.00933
Zn2 0.00085 0.00152 0.00164
Zn3 -0.01316 0.00295 0.00288
Zn4 -0.00101 -0.00302 0.00148
Zn5 0.00056 -0.00010 -0.00069
Zn6 -0.00004 0.00240 -0.00188
Zn7 0.00928 0.00899 -0.00608
Zn8 -0.00173 -0.00368 -0.00462
Ce1 -0.00174 -0.00167 0.00365
Ce2 -0.02426 -0.00093 -0.00304
Ce3 -0.01022 -0.00194 -0.00249
Ce4 0.00857 -0.00894 0.00229
Ce5 -0.02148 -0.00058 0.00473
Ce6 -0.00516 0.00217 -0.00051
Ce7 -0.01354 0.00003 -0.00897
Ce8 -0.00031 0.00076 -0.00619
Ce9 0.00605 -0.00385 -0.00220
Ce10 -0.02974 0.00095 0.00074
Ce11 0.01498 0.00574 -0.00403
Ce12 0.00820 0.00469 -0.00696
Tl1 -0.00364 -0.00272 -0.00341
Tl2 -0.00018 0.00017 0.00138
Tl3 0.00216 -0.00041 -0.00177
Tl4 -0.00415 -0.00232 0.00258
Tl5 0.00102 0.00654 -0.00019
Tl6 0.00161 -0.00273 -0.00004
Tl7 -0.00065 0.00109 0.00440
Tl8 0.00069 0.00122 -0.00154

O12 moved by 0.00002 0.01500 -0.00001
O1 -0.00022 0.00256 -0.00173
O2 0.00401 0.02418 -0.00349
O3 -0.00015 -0.00084 0.00285
O4 0.00079 -0.00005 -0.00020
O5 0.00183 -0.00009 0.00014
O6 -0.00085 0.00048 -0.00126
O7 0.01040 0.00413 -0.00135
O8 0.00306 -0.01614 -0.00255
O9 -0.00036 -0.00071 0.00059
O10 -0.00045 0.00124 0.00185
O11 0.02230 0.01812 0.00467
O12 0.00155 -0.11669 0.00363
O13 0.00201 -0.00303 -0.01020
O14 -0.00047 0.01387 0.00084
O15 -0.00016 -0.00911 0.00039
O16 0.00022 -0.00170 0.00081
O17 -0.02200 0.01284 0.00055
O18 0.00246 -0.00317 0.00152
O19 -0.00574 0.00128 -0.00548
O20 -0.00008 -0.01157 0.00116
O21 -0.00094 0.00056 -0.00031
O22 0.00175 -0.00054 0.00243
O23 0.00180 -0.00091 0.00083
O24 -0.00150 0.00178 0.00156
O25 0.00070 -0.00017 0.00219
O26 0.00595 -0.00020 0.00734
O27 0.00052 0.00042 0.00250
O28 0.00030 -0.00034 0.00095
O29 0.00083 -0.00539 0.00340
O30 -0.00049 0.00757 0.00104
O31 0.02463 0.01339 -0.00282
O32 -0.02717 0.01808 -0.00528
O33 0.00021 0.00156 -0.00052
O34 -0.00004 0.00080 0.00026
O35 -0.00355 0.00103 0.00405
O36 0.00089 0.00107 -0.00277
Zn1 -0.01080 -0.00884 0.00920
Zn2 0.00092 0.00158 0.00172
Zn3 -0.01255 0.00676 0.00377
Zn4 -0.00101 -0.00071 -0.00020
Zn5 0.00043 -0.00009 -0.00084
Zn6 -0.00007 0.00243 -0.00207
Zn7 0.00975 0.00654 -0.00700
Zn8 -0.00162 -0.00366 -0.00491
Ce1 -0.00023 -0.01400 -0.00091
Ce2 -0.00088 0.02714 -0.00137
Ce3 -0.00431 -0.00177 -0.00382
Ce4 -0.00516 -0.00817 0.00732
Ce5 0.00231 0.00678 0.01602
Ce6 0.00078 0.00216 0.00112
Ce7 0.00019 0.02651 -0.00160
Ce8 0.00022 -0.01134 -0.00174
Ce9 0.00006 -0.00373 -0.00147
Ce10 -0.00152 0.00580 -0.00929
Ce11 0.00302 0.00845 -0.00583
Ce12 0.00230 0.00451 -0.00739
Tl1 -0.00370 -0.00472 -0.00341
Tl2 -0.00027 0.00014 0.00125
Tl3 0.00162 0.00002 -0.00114
Tl4 -0.00416 -0.00231 0.00248
Tl5 0.00114 0.00664 -0.00010
Tl6 0.00162 -0.00275 0.00007
Tl7 -0.00070 0.00109 0.00437
Tl8 0.00066 0.00131 -0.00173

O12 moved by -0.00002 -0.01500 0.00001
O1 -0.00040 0.00304 -0.00184
O2 0.00413 -0.02216 0.00064
O3 -0.00028 -0.00083 0.00284
O4 0.00066 -0.00007 0.00016
O5 0.00171 -0.00002 -0.00004
O6 -0.00082 0.00068 -0.00114
O7 0.01043 0.00427 -0.00165
O8 0.00391 0.02047 0.00187
O9 0.00048 0.00007 0.00319
O10 -0.00138 0.00088 -0.00112
O11 -0.02699 -0.01731 -0.00147
O12 -0.00126 0.11548 -0.00539
O13 -0.01082 0.00044 0.00056
O14 0.00044 -0.01403 0.00263
O15 -0.00002 0.00941 0.00029
O16 -0.00012 -0.00047 0.00053
O17 0.02636 -0.01353 -0.00102
O18 0.00247 -0.00237 0.00116
O19 -0.00716 -0.00159 -0.00091
O20 -0.00112 -0.00151 0.00113
O21 -0.00071 0.00057 0.00010
O22 0.00145 -0.00054 0.00219
O23 0.00179 -0.00111 0.00095
O24 -0.00151 0.00114 0.00167
O25 0.00064 -0.00021 0.00229
O26 -0.00200 0.00026 -0.00098
O27 0.00210 -0.00011 -0.00080
O28 -0.00048 -0.00011 0.00403
O29 0.00065 0.00548 0.00413
O30 -0.00074 -0.00633 0.00082
O31 -0.02297 -0.01337 0.00385
O32 0.02553 -0.01811 0.00311
O33 0.00020 0.00048 -0.00004
O34 0.00002 -0.00069 0.00080
O35 0.00897 0.00257 -0.00587
O36 0.00132 0.00057 -0.00319
Zn1 -0.01083 -0.00899 0.00913
Zn2 0.00089 0.00145 0.00170
Zn3 -0.01197 -0.00079 0.00423
Zn4 -0.00187 -0.00463 0.00095
Zn5 0.00051 -0.00011 -0.00080
Zn6 -0.00005 0.00258 -0.00215
Zn7 0.00936 0.01093 -0.00593
Zn8 -0.00177 -0.00374 -0.00467
Ce1 -0.00060 0.01215 -0.00184
Ce2 0.00037 -0.02524 -0.00122
Ce3 -0.00419 -0.00165 -0.00057
Ce4 -0.00184 -0.01099 -0.00149
Ce5 0.00762 -0.00896 -0.00221
Ce6 0.00066 0.00170 -0.00188
Ce7 0.00047 -0.02596 -0.00326
Ce8 0.00055 0.01070 -0.00323
Ce9 0.00012 -0.00381 -0.00294
Ce10 -0.00301 -0.00712 0.00891
Ce11 0.00137 0.00402 -0.00075
Ce12 0.00231 0.00481 -0.00609
Tl1 -0.00316 -0.00058 -0.00296
Tl2 -0.00011 0.00019 0.00135
Tl3 0.00228 -0.00088 -0.00264
Tl4 -0.00404 -0.00233 0.00255
Tl5 0.00095 0.00654 -0.00058
Tl6 0.00159 -0.00267 -0.00005
Tl7 -0.00071 0.00107 0.00439
Tl8 0.00069 0.00107 -0.00133

O12 moved by 0.00237 0.00181 0.01470
O1 0.00043 0.00264 0.00277
O2 0.00374 0.00260 0.00612
O3 -0.00043 -0.00099 0.00575
O4 0.00116 -0.00003 0.00283
O5 0.00178 -0.00054 0.00296
O6 -0.00073 0.00085 0.00296
O7 0.00998 0.00388 0.00198
O8 0.00719 -0.00005 0.03963
O9 0.00130 -0.00811 0.00433
O10 0.00050 0.00872 0.00294
O11 -0.00198 0.00977 -0.01531
O12 -0.03310 -0.01032 -0.14244
O13 -0.01185 -0.00290 -0.00369
O14 -0.00078 0.00249 -0.00951
O15 -0.00525 -0.00122 0.04133
O16 0.00449 -0.00135 0.00847
O17 0.00995 -0.00209 -0.01355
O18 0.00151 -0.00208 0.00444
O19 -0.00449 0.00066 -0.00395
O20 0.00015 -0.00732 -0.00086
O21 -0.00134 0.00045 0.00249
O22 0.00068 -0.00034 0.00502
O23 0.00199 -0.00097 0.00368
O24 -0.00140 0.00135 0.00379
O25 0.00040 -0.00012 0.00557
O26 0.00950 0.00117 0.00382
O27 -0.00039 0.00670 0.00067
O28 -0.00159 -0.00567 0.00189
O29 0.00416 -0.00131 -0.00944
O30 0.00050 0.00129 -0.00236
O31 0.01085 0.00153 -0.01479
O32 -0.00459 -0.00706 -0.01861
O33 0.00092 0.00096 -0.00298
O34 -0.00053 0.00018 -0.00324
O35 -0.00715 0.00323 0.00060
O36 0.00198 0.00096 0.00000
Zn1 -0.01138 -0.00897 0.00622
Zn2 0.00195 0.00133 -0.00105
Zn3 -0.00716 0.00295 0.00014
Zn4 -0.00697 -0.00364 -0.00369
Zn5 0.00053 -0.00022 -0.00328
Zn6 -0.00025 0.00320 -0.00470
Zn7 0.00842 0.00794 -0.00881
Zn8 -0.00192 -0.00445 -0.00731
Ce1 0.00163 -0.00186 0.00888
Ce2 0.00750 0.00568 0.03448
Ce3 -0.00232 -0.00957 -0.00925
Ce4 -0.00406 -0.01050 0.01262
Ce5 0.01297 0.01183 0.03081
Ce6 0.00174 0.00947 -0.00694
Ce7 0.00070 0.00458 0.03158
Ce8 -0.00137 -0.00175 0.01035
Ce9 -0.00081 -0.00053 -0.00599
Ce10 0.00299 -0.01313 0.02014
Ce11 0.00085 0.00795 0.00817
Ce12 0.00180 0.00189 -0.01078
Tl1 -0.00233 -0.00318 -0.00568
Tl2 -0.00051 0.00008 -0.00052
Tl3 0.00198 -0.00063 -0.00327
Tl4 -0.00432 -0.00223 0.00035
Tl5 0.00104 0.00707 -0.00272
Tl6 0.00139 -0.00273 -0.00244
Tl7 -0.00045 0.00144 0.00287
Tl8 0.00093 0.00111 -0.00346

O12 moved by -0.00237 -0.00181 -0.01470
O1 -0.00103 0.00295 -0.00633
O2 0.00442 -0.00044 -0.00910
O3 0.00000 -0.00067 -0.00010
O4 0.00027 -0.00009 -0.00292
O5 0.00176 0.00043 -0.00291
O6 -0.00095 0.00030 -0.00544
O7 0.01084 0.00451 -0.00501
O8 -0.00006 0.00417 -0.03881
O9 -0.00120 0.00769 -0.00060
O10 -0.00235 -0.00681 -0.00226
O11 -0.00187 -0.00867 0.01881
O12 0.03430 0.00855 0.14405
O13 0.00321 0.00026 -0.00607
O14 0.00077 -0.00260 0.01306
O15 0.00534 0.00159 -0.04236
O16 -0.00455 -0.00082 -0.00727
O17 -0.00639 0.00166 0.01307
O18 0.00341 -0.00346 -0.00177
O19 -0.00841 -0.00096 -0.00250
O20 -0.00132 -0.00577 0.00313
O21 -0.00029 0.00069 -0.00273
O22 0.00256 -0.00076 -0.00043
O23 0.00161 -0.00104 -0.00193
O24 -0.00162 0.00158 -0.00058
O25 0.00095 -0.00026 -0.00114
O26 -0.00564 -0.00110 0.00250
O27 0.00304 -0.00650 0.00110
O28 0.00144 0.00531 0.00316
O29 -0.00284 0.00139 0.01730
O30 -0.00174 -0.00004 0.00425
O31 -0.00990 -0.00174 0.01581
O32 0.00380 0.00674 0.01664
O33 -0.00053 0.00109 0.00250
O34 0.00052 -0.00008 0.00441
O35 0.01266 0.00038 -0.00245
O36 0.00022 0.00068 -0.00602
Zn1 -0.01024 -0.00885 0.01214
Zn2 -0.00015 0.00171 0.00450
Zn3 -0.01730 0.00302 0.00789
Zn4 0.00403 -0.00176 0.00446
Zn5 0.00042 0.00002 0.00168
Zn6 0.00014 0.00180 0.00051
Zn7 0.01070 0.00952 -0.00407
Zn8 -0.00147 -0.00297 -0.00225
Ce1 -0.00248 -0.00001 -0.01195
Ce2 -0.00994 -0.00374 -0.03863
Ce3 -0.00623 0.00634 0.00490
Ce4 -0.00294 -0.00857 -0.00679
Ce5 -0.00321 -0.01307 -0.01768
Ce6 -0.00035 -0.00580 0.00624
Ce7 0.00068 -0.00396 -0.03720
Ce8 0.00217 0.00111 -0.01563
Ce9 0.00103 -0.00708 0.00162
Ce10 -0.00764 0.01138 -0.02095
Ce11 0.00359 0.00440 -0.01478
Ce12 0.00286 0.00748 -0.00264
Tl1 -0.00456 -0.00211 -0.00065
Tl2 0.00014 0.00026 0.00314
Tl3 0.00192 -0.00021 -0.00047
Tl4 -0.00389 -0.00241 0.00470
Tl5 0.00104 0.00612 0.00205
Tl6 0.00182 -0.00269 0.00250
Tl7 -0.00096 0.00071 0.00592
Tl8 0.00042 0.00126 0.00043

O13 moved by 0.01500 0.00000 -0.00004
O1 0.00274 0.00176 -0.00149
O2 0.01408 -0.02452 0.00516
O3 0.00058 -0.00043 0.00259
O4 0.00073 -0.00011 -0.00028
O5 0.00149 -0.00011 -0.00028
O6 -0.00085 0.00057 -0.00163
O7 0.01037 0.00441 -0.00152
O8 0.02917 0.02962 0.00059
O9 -0.00015 -0.00022 0.00163
O10 -0.00103 0.00095 0.00001
O11 -0.02275 0.00041 -0.00036
O12 0.00023 0.00589 -0.00797
O13 -0.14178 -0.00470 -0.01207
O14 0.00034 -0.00683 -0.00557
O15 0.00004 0.00006 -0.00081
O16 0.00000 -0.00100 0.00111
O17 0.03247 -0.00026 -0.00018
O18 0.00118 -0.00139 0.00326
O19 0.01239 0.00761 -0.01646
O20 0.02089 -0.03638 -0.00275
O21 -0.00079 0.00061 -0.00033
O22 0.00175 -0.00061 0.00198
O23 0.00201 -0.00108 0.00058
O24 -0.00175 0.00142 0.00163
O25 0.00132 0.00063 0.00489
O26 0.01089 -0.00005 0.00377
O27 0.00141 0.00005 0.00069
O28 0.00013 -0.00013 0.00230
O29 0.00069 -0.00807 0.01276
O30 -0.00020 0.01247 0.00919
O31 0.00570 0.00007 0.00035
O32 -0.00546 0.00006 -0.00096
O33 0.00016 0.00093 0.00035
O34 0.00006 0.00015 -0.00026
O35 -0.00504 0.00223 -0.00106
O36 0.00153 0.00086 -0.00274
Zn1 -0.01087 -0.00895 0.00960
Zn2 0.00090 0.00153 0.00189
Zn3 -0.00139 0.01283 0.00724
Zn4 -0.01240 -0.00251 -0.00105
Zn5 0.00056 -0.00069 -0.00075
Zn6 -0.00016 0.00288 -0.00235
Zn7 0.00161 0.00548 -0.00857
Zn8 -0.00228 -0.00416 -0.00535
Ce1 0.00510 -0.00045 -0.00129
Ce2 0.00639 0.00047 -0.00064
Ce3 -0.00448 -0.00168 -0.00137
Ce4 0.02013 -0.00689 0.00842
Ce5 0.02696 0.00348 0.00706
Ce6 0.00070 0.00192 0.00043
Ce7 -0.00607 0.00041 -0.00212
Ce8 -0.00571 -0.00035 -0.00256
Ce9 0.00010 -0.00380 -0.00214
Ce10 -0.00126 -0.00418 0.00435
Ce11 0.00422 0.01078 -0.00580
Ce12 0.00241 0.00469 -0.00665
Tl1 0.00350 -0.00116 -0.00704
Tl2 -0.00073 -0.00007 0.00126
Tl3 0.00155 0.00245 0.00632
Tl4 -0.00490 -0.00249 0.00276
Tl5 0.00093 0.00553 -0.00168
Tl6 0.00183 -0.00273 0.00045
Tl7 -0.00076 0.00139 0.00461
Tl8 0.00161 0.00147 -0.00104

O13 moved by -0.01500 0.00000 0.00004
O1 -0.00336 0.00380 -0.00205
O2 -0.00597 0.02611 -0.00798
O3 -0.00102 -0.00123 0.00303
O4 0.00072 -0.00001 0.00016
O5 0.00205 0.00001 0.00030
O6 -0.00083 0.00059 -0.00086
O7 0.01048 0.00399 -0.00157
O8 -0.02208 -0.02479 -0.00083
O9 0.00025 -0.00028 0.00209
O10 -0.00081 0.00104 0.00066
O11 0.01865 0.00061 0.00379
O12 -0.00016 -0.00695 0.00904
O13 0.13404 0.00237 0.00636
O14 -0.00037 0.00652 0.00915
O15 -0.00020 0.00024 0.00101
O16 0.00008 -0.00116 0.00003
O17 -0.02866 -0.00035 -0.00026
O18 0.00370 -0.00423 -0.00072
O19 -0.02567 -0.00812 0.01039
O20 -0.02215 0.02391 0.00526
O21 -0.00086 0.00052 0.00004
O22 0.00147 -0.00048 0.00257
O23 0.00158 -0.00094 0.00113
O24 -0.00126 0.00150 0.00153
O25 0.00004 -0.00101 -0.00052
O26 -0.00709 0.00012 0.00259
O27 0.00122 0.00011 0.00095
O28 -0.00030 -0.00019 0.00262
O29 0.00077 0.00830 -0.00506
O30 -0.00102 -0.01144 -0.00737
O31 -0.00460 -0.00008 0.00085
O32 0.00444 -0.00019 -0.00103
O33 0.00026 0.00111 -0.00091
O34 -0.00010 -0.00005 0.00134
O35 0.01067 0.00125 -0.00065
O36 0.00060 0.00076 -0.00323
Zn1 -0.01076 -0.00888 0.00880
Zn2 0.00090 0.00151 0.00160
Zn3 -0.02322 -0.00651 0.00078
Zn4 0.00951 -0.00285 0.00175
Zn5 0.00038 0.00049 -0.00082
Zn6 0.00004 0.00211 -0.00180
Zn7 0.01756 0.01207 -0.00442
Zn8 -0.00105 -0.00324 -0.00419
Ce1 -0.00598 -0.00141 -0.00158
Ce2 -0.00647 0.00142 -0.00191
Ce3 -0.00405 -0.00163 -0.00286
Ce4 -0.02982 -0.01274 -0.00515
Ce5 -0.01466 -0.00420 0.00308
Ce6 0.00074 0.00184 -0.00104
Ce7 0.00628 0.00010 -0.00268
Ce8 0.00654 -0.00025 -0.00253
Ce9 0.00009 -0.00381 -0.00213
Ce10 -0.00326 0.00113 -0.00634
Ce11 0.00005 0.00168 -0.00107
Ce12 0.00219 0.00468 -0.00667
Tl1 -0.01029 -0.00437 0.00071
Tl2 0.00035 0.00041 0.00137
Tl3 0.00212 -0.00332 -0.01002
Tl4 -0.00330 -0.00214 0.00231
Tl5 0.00119 0.00766 0.00105
Tl6 0.00139 -0.00270 -0.00036
Tl7 -0.00066 0.00076 0.00420
Tl8 -0.00031 0.00091 -0.00196

O13 moved by 0.00002 0.01500 -0.00001
O1 0.00009 0.00292 0.00081
O2 -0.01038 0.01545 0.00060
O3 -0.00001 -0.00018 0.00365
O4 0.00048 -0.00003 -0.00050
O5 0.00152 0.00005 0.00051
O6 -0.00084 0.00061 -0.00128
O7 0.01045 0.00425 -0.00154
O8 0.03004 0.00993 -0.00792
O9 0.00005 -0.00019 0.00151
O10 -0.00092 0.00092 0.00047
O11 -0.00185 -0.00660 0.00565
O12 0.00039 -0.00233 -0.00090
O13 -0.00908 -0.12940 -0.04125
O14 -0.00063 0.00075 0.00238
O15 -0.00017 0.00017 -0.00021
O16 0.00012 -0.00106 0.00027
O17 0.00178 -0.00073 0.00095
O18 0.00478 0.00628 0.00863
O19 -0.00202 -0.00129 -0.00472
O20 -0.02573 0.00076 -0.00393
O21 -0.00071 0.00057 -0.00042
O22 0.00160 -0.00063 0.00217
O23 0.00181 -0.00104 0.00070
O24 -0.00151 0.00141 0.00141
O25 0.00113 -0.00025 0.00261
O26 0.00049 0.00566 0.00375
O27 0.00130 -0.00012 0.00071
O28 -0.00009 0.00001 0.00212
O29 -0.00001 -0.00269 0.00260
O30 0.00086 0.00272 0.00176
O31 0.00026 0.00058 -0.00066
O32 -0.00012 0.00045 -0.00254
O33 0.00019 0.00105 -0.00033
O34 0.00000 0.00007 0.00049
O35 0.00338 0.01246 -0.00056
O36 -0.00195 0.00142 -0.00418
Zn1 -0.01070 -0.00909 0.00917
Zn2 0.00084 0.00142 0.00175
Zn3 -0.00359 0.06691 0.03141
Zn4 -0.00170 -0.00503 -0.00519
Zn5 0.00041 -0.00002 -0.00121
Zn6 0.00001 0.00266 -0.00199
Zn7 0.01165 0.00703 -0.00578
Zn8 -0.00326 -0.00604 -0.00517
Ce1 -0.00045 -0.00226 -0.00234
Ce2 0.00006 0.00221 0.00031
Ce3 -0.00422 -0.00153 -0.00189
Ce4 -0.00427 0.00909 0.00675
Ce5 0.00699 0.02379 0.00865
Ce6 0.00077 0.00178 0.00012
Ce7 0.00008 0.00103 -0.00130
Ce8 0.00043 -0.00086 -0.00258
Ce9 0.00003 -0.00390 -0.00160
Ce10 -0.00342 -0.01343 0.00247
Ce11 0.00319 -0.00217 0.00304
Ce12 0.00225 0.00481 -0.00647
Tl1 -0.00136 -0.00520 -0.00404
Tl2 0.00006 0.00047 0.00204
Tl3 0.00236 0.00291 -0.00247
Tl4 -0.00457 -0.00224 0.00188
Tl5 0.00069 0.00868 -0.00162
Tl6 0.00156 -0.00261 0.00021
Tl7 -0.00060 0.00043 0.00491
Tl8 0.00210 -0.00070 -0.00184

O13 moved by -0.00002 -0.01500 0.00001
O1 -0.00070 0.00264 -0.00442
O2 0.01895 -0.01357 -0.00365
O3 -0.00041 -0.00149 0.00201
O4 0.00098 -0.00009 0.00044
O5 0.00202 -0.00016 -0.00045
O6 -0.00084 0.00055 -0.00117
O7 0.01040 0.00415 -0.00149
O8 -0.02275 -0.00571 0.00743
O9 0.00005 -0.00031 0.00225
O10 -0.00092 0.00107 0.00026
O11 -0.00221 0.00762 -0.00210
O12 -0.00031 0.00111 0.00204
O13 -0.00142 0.11987 0.02735
O14 0.00060 -0.00089 0.00126
O15 0.00002 0.00013 0.00047
O16 -0.00004 -0.00111 0.00092
O17 0.00203 0.00009 -0.00122
O18 0.00022 -0.01175 -0.00596
O19 -0.01087 0.00104 -0.00176
O20 0.02420 -0.01386 0.00616
O21 -0.00095 0.00056 0.00018
O22 0.00161 -0.00046 0.00243
O23 0.00178 -0.00098 0.00106
O24 -0.00150 0.00152 0.00180
O25 0.00020 -0.00014 0.00180
O26 0.00331 -0.00562 0.00258
O27 0.00132 0.00027 0.00100
O28 -0.00008 -0.00033 0.00285
O29 0.00146 0.00275 0.00515
O30 -0.00211 -0.00142 0.00011
O31 0.00085 -0.00058 0.00185
O32 -0.00090 -0.00057 0.00052
O33 0.00023 0.00100 -0.00017
O34 -0.00004 0.00003 0.00066
O35 0.00225 -0.00864 -0.00129
O36 0.00420 0.00024 -0.00184
Zn1 -0.01093 -0.00874 0.00918
Zn2 0.00096 0.00161 0.00170
Zn3 -0.01960 -0.05405 -0.01994
Zn4 -0.00118 -0.00034 0.00599
Zn5 0.00053 -0.00017 -0.00040
Zn6 -0.00013 0.00234 -0.00220
Zn7 0.00746 0.01043 -0.00710
Zn8 -0.00016 -0.00135 -0.00438
Ce1 -0.00043 0.00035 -0.00063
Ce2 -0.00013 -0.00029 -0.00294
Ce3 -0.00429 -0.00177 -0.00245
Ce4 -0.00260 -0.02817 -0.00066
Ce5 0.00283 -0.02417 0.00383
Ce6 0.00066 0.00197 -0.00084
Ce7 0.00013 -0.00048 -0.00361
Ce8 0.00041 0.00022 -0.00263
Ce9 0.00016 -0.00370 -0.00279
Ce10 -0.00126 0.01039 -0.00433
Ce11 0.00127 0.01458 -0.00974
Ce12 0.00235 0.00457 -0.00698
Tl1 -0.00562 -0.00040 -0.00206
Tl2 -0.00044 -0.00014 0.00058
Tl3 0.00152 -0.00373 -0.00123
Tl4 -0.00363 -0.00239 0.00318
Tl5 0.00139 0.00453 0.00098
Tl6 0.00166 -0.00282 -0.00017
Tl7 -0.00082 0.00172 0.00385
Tl8 -0.00072 0.00311 -0.00122

O13 moved by 0.00237 0.00181 0.01470
O1 -0.00021 0.00580 -0.00452
O2 0.00517 0.00531 -0.01225
O3 -0.00042 -0.00098 0.00516
O4 0.00076 0.00004 0.00300
O5 0.00117 -0.00055 0.00229
O6 -0.00072 0.00064 0.00141
O7 0.00962 0.00372 0.00262
O8 0.01556 0.00197 -0.01378
O9 -0.00005 -0.00027 0.00480
O10 -0.00094 0.00105 0.00482
O11 -0.00513 0.00385 0.03389
O12 -0.00144 -0.00507 0.00118
O13 -0.03533 -0.05137 -0.10924
O14 -0.00145 0.00448 0.00225
O15 -0.00052 -0.00004 0.00299
O16 0.00047 -0.00121 0.00361
O17 0.00641 -0.00060 0.00810
O18 0.00558 0.00339 0.00921
O19 -0.00189 0.00298 -0.02093
O20 -0.00603 -0.01345 -0.01495
O21 -0.00075 0.00067 0.00282
O22 0.00143 -0.00052 0.00519
O23 0.00215 -0.00093 0.00410
O24 -0.00166 0.00141 0.00473
O25 0.00053 0.00057 0.00820
O26 0.00306 0.00086 0.00098
O27 0.00134 0.00011 0.00379
O28 -0.00003 -0.00013 0.00500
O29 0.00214 -0.00763 0.00699
O30 0.00082 0.01060 0.00419
O31 0.00136 0.00013 -0.00069
O32 -0.00130 0.00029 -0.00291
O33 0.00085 0.00120 0.00301
O34 -0.00052 0.00021 0.00360
O35 0.00136 0.00263 -0.00773
O36 0.00418 0.00154 -0.00558
Zn1 -0.01105 -0.00893 0.00636
Zn2 0.00154 0.00144 -0.00088
Zn3 -0.00892 0.02844 0.02426
Zn4 -0.00339 -0.00335 0.00394
Zn5 0.00076 -0.00064 -0.00369
Zn6 -0.00025 0.00343 -0.00528
Zn7 0.00780 0.00724 -0.00207
Zn8 -0.00475 -0.00504 -0.00536
Ce1 0.00044 -0.00766 -0.00908
Ce2 0.00096 0.00675 -0.00867
Ce3 -0.00327 -0.00179 -0.00835
Ce4 0.00988 -0.00243 0.04618
Ce5 -0.00106 0.00590 0.04142
Ce6 0.00071 0.00186 -0.00598
Ce7 -0.00073 0.00231 -0.00715
Ce8 -0.00040 -0.00242 -0.00757
Ce9 0.00008 -0.00323 -0.00806
Ce10 -0.00320 -0.00458 0.00687
Ce11 0.00358 0.00388 0.00539
Ce12 0.00226 0.00459 -0.01329
Tl1 -0.00593 0.00206 0.00575
Tl2 0.00034 0.00056 0.00116
Tl3 0.00926 -0.00117 0.00170
Tl4 -0.00442 -0.00255 0.00139
Tl5 0.00025 0.00513 -0.00217
Tl6 0.00143 -0.00279 -0.00258
Tl7 -0.00054 0.00162 0.00312
Tl8 0.00318 0.00073 -0.00269

O13 moved by -0.00237 -0.00181 -0.01470
O1 -0.00043 -0.00015 0.00087
O2 0.00279 -0.00307 0.00926
O3 -0.00002 -0.00069 0.00049
O4 0.00069 -0.00016 -0.00308
O5 0.00236 0.00044 -0.00224
O6 -0.00095 0.00052 -0.00387
O7 0.01123 0.00469 -0.00566
O8 -0.00884 0.00213 0.01333
O9 0.00015 -0.00023 -0.00105
O10 -0.00090 0.00094 -0.00413
O11 0.00125 -0.00299 -0.03157
O12 0.00154 0.00387 0.00004
O13 0.02766 0.04715 0.10188
O14 0.00145 -0.00464 0.00146
O15 0.00038 0.00034 -0.00273
O16 -0.00041 -0.00095 -0.00242
O17 -0.00276 -0.00004 -0.00845
O18 -0.00060 -0.00885 -0.00641
O19 -0.01101 -0.00332 0.01461
O20 0.00515 0.00028 0.01735
O21 -0.00090 0.00046 -0.00306
O22 0.00179 -0.00057 -0.00060
O23 0.00144 -0.00109 -0.00235
O24 -0.00135 0.00151 -0.00153
O25 0.00082 -0.00094 -0.00371
O26 0.00070 -0.00085 0.00535
O27 0.00129 0.00005 -0.00209
O28 -0.00014 -0.00019 -0.00002
O29 -0.00071 0.00781 0.00076
O30 -0.00206 -0.00947 -0.00232
O31 -0.00028 -0.00014 0.00193
O32 0.00031 -0.00041 0.00096
O33 -0.00046 0.00084 -0.00352
O34 0.00051 -0.00011 -0.00246
O35 0.00433 0.00083 0.00590
O36 -0.00202 0.00009 -0.00049
Zn1 -0.01057 -0.00889 0.01199
Zn2 0.00025 0.00160 0.00433
Zn3 -0.01534 -0.02020 -0.01600
Zn4 0.00054 -0.00201 -0.00305
Zn5 0.00019 0.00043 0.00209
Zn6 0.00013 0.00158 0.00108
Zn7 0.01137 0.01025 -0.01075
Zn8 0.00136 -0.00238 -0.00416
Ce1 -0.00136 0.00590 0.00611
Ce2 -0.00106 -0.00494 0.00604
Ce3 -0.00524 -0.00152 0.00400
Ce4 -0.01929 -0.01691 -0.04186
Ce5 0.01209 -0.00638 -0.02985
Ce6 0.00072 0.00189 0.00527
Ce7 0.00097 -0.00178 0.00221
Ce8 0.00126 0.00179 0.00234
Ce9 0.00011 -0.00437 0.00369
Ce10 -0.00144 0.00152 -0.00894
Ce11 0.00081 0.00857 -0.01228
Ce12 0.00239 0.00477 -0.00013
Tl1 -0.00094 -0.00751 -0.01184
Tl2 -0.00070 -0.00020 0.00148
Tl3 -0.00535 0.00029 -0.00533
Tl4 -0.00378 -0.00209 0.00366
Tl5 0.00188 0.00802 0.00152
Tl6 0.00179 -0.00263 0.00262
Tl7 -0.00089 0.00054 0.00566
Tl8 -0.00182 0.00164 -0.00032

O14 moved by 0.01500 0.00000 -0.00004
O1 -0.00042 0.00270 -0.00179
O2 -0.00623 0.00120 -0.00269
O3 -0.00021 -0.00080 0.00274
O4 0.00085 -0.00019 0.00038
O5 0.00186 -0.00005 -0.00017
O6 -0.00101 0.00057 -0.00127
O7 0.01084 0.00428 -0.00140
O8 0.00289 0.00147 -0.00067
O9 -0.00042 0.00579 0.00972
O10 -0.00158 -0.00516 0.00816
O11 0.01191 -0.02538 -0.00346
O12 -0.00687 -0.00102 0.00108
O13 -0.00387 -0.00193 -0.00634
O14 -0.14933 0.00020 0.00713
O15 -0.00508 0.00023 0.00034
O16 0.00446 -0.00108 0.00076
O17 0.01377 0.02280 0.00778
O18 0.00245 -0.00280 0.00100
O19 -0.00639 -0.00025 -0.00246
O20 -0.00004 -0.00652 0.00122
O21 -0.00068 0.00057 -0.00095
O22 0.00164 -0.00062 0.00147
O23 0.00168 -0.00094 0.00064
O24 -0.00143 0.00149 0.00145
O25 0.00065 -0.00023 0.00208
O26 0.00166 -0.00045 0.00479
O27 0.00069 0.00944 -0.00779
O28 -0.00059 -0.00722 -0.00607
O29 0.00764 -0.00009 0.00365
O30 0.01600 0.00039 0.00260
O31 0.01297 -0.02628 0.00645
O32 0.01438 0.02744 -0.00521
O33 0.03034 0.00078 -0.00144
O34 -0.02127 0.00009 -0.00037
O35 0.00287 0.00256 -0.00258
O36 0.00090 0.00100 -0.00348
Zn1 -0.01071 -0.00896 0.00909
Zn2 0.00096 0.00155 0.00204
Zn3 -0.01207 0.00300 0.00446
Zn4 -0.00131 -0.00233 0.00014
Zn5 0.00038 -0.00010 -0.00079
Zn6 -0.00006 0.00257 -0.00207
Zn7 0.01052 0.00829 -0.00719
Zn8 -0.00160 -0.00374 -0.00471
Ce1 0.01905 -0.00216 -0.00515
Ce2 0.00095 0.00038 -0.00645
Ce3 0.00175 -0.00187 -0.00176
Ce4 -0.01592 -0.00967 0.00272
Ce5 0.03176 0.00294 0.00781
Ce6 0.00672 0.00209 -0.00010
Ce7 0.00130 0.00110 0.00041
Ce8 0.03011 -0.00030 -0.00378
Ce9 -0.00605 -0.00370 -0.00187
Ce10 0.02641 -0.00329 -0.00120
Ce11 -0.01019 0.00666 -0.00342
Ce12 -0.00378 0.00456 -0.00608
Tl1 -0.00332 -0.00246 -0.00245
Tl2 -0.00012 0.00018 0.00142
Tl3 0.00176 -0.00045 -0.00186
Tl4 -0.00400 -0.00232 0.00260
Tl5 0.00110 0.00661 -0.00022
Tl6 0.00161 -0.00271 0.00015
Tl7 -0.00081 0.00107 0.00447
Tl8 0.00058 0.00121 -0.00141

O14 moved by -0.01500 0.00000 0.00004
O1 -0.00019 0.00289 -0.00184
O2 0.01442 0.00081 -0.00086
O3 -0.00022 -0.00086 0.00287
O4 0.00060 0.00007 -0.00052
O5 0.00167 -0.00005 0.00018
O6 -0.00067 0.00058 -0.00122
O7 0.01002 0.00413 -0.00171
O8 0.00407 0.00283 0.00012
O9 0.00055 -0.00644 -0.00604
O10 -0.00023 0.00731 -0.00753
O11 -0.01600 0.02693 0.00704
O12 0.00695 -0.00014 0.00026
O13 -0.00460 -0.00070 -0.00341
O14 0.14890 -0.00032 0.00082
O15 0.00493 0.00008 -0.00006
O16 -0.00438 -0.00108 0.00044
O17 -0.00999 -0.02294 -0.00790
O18 0.00249 -0.00275 0.00163
O19 -0.00657 -0.00009 -0.00392
O20 -0.00115 -0.00654 0.00113
O21 -0.00098 0.00056 0.00064
O22 0.00156 -0.00048 0.00307
O23 0.00192 -0.00108 0.00107
O24 -0.00158 0.00143 0.00170
O25 0.00071 -0.00016 0.00229
O26 0.00198 0.00051 0.00154
O27 0.00189 -0.00905 0.00938
O28 0.00039 0.00671 0.01093
O29 -0.00619 0.00019 0.00417
O30 -0.01719 0.00083 -0.00049
O31 -0.01186 0.02566 -0.00502
O32 -0.01544 -0.02820 0.00340
O33 -0.02991 0.00126 0.00079
O34 0.02119 0.00002 0.00180
O35 0.00296 0.00106 0.00069
O36 0.00128 0.00065 -0.00260
Zn1 -0.01092 -0.00886 0.00931
Zn2 0.00083 0.00149 0.00145
Zn3 -0.01247 0.00296 0.00360
Zn4 -0.00153 -0.00306 0.00066
Zn5 0.00057 -0.00009 -0.00078
Zn6 -0.00006 0.00243 -0.00207
Zn7 0.00868 0.00919 -0.00565
Zn8 -0.00179 -0.00367 -0.00481
Ce1 -0.02276 0.00035 -0.00002
Ce2 -0.00112 0.00152 0.00372
Ce3 -0.01027 -0.00142 -0.00248
Ce4 0.00885 -0.00949 0.00278
Ce5 -0.02199 -0.00263 0.00462
Ce6 -0.00528 0.00165 -0.00052
Ce7 -0.00099 -0.00057 -0.00544
Ce8 -0.02600 -0.00028 -0.00377
Ce9 0.00623 -0.00387 -0.00236
Ce10 -0.03104 -0.00047 -0.00059
Ce11 0.01457 0.00578 -0.00358
Ce12 0.00839 0.00477 -0.00721
Tl1 -0.00363 -0.00283 -0.00381
Tl2 -0.00024 0.00016 0.00124
Tl3 0.00213 -0.00039 -0.00188
Tl4 -0.00420 -0.00231 0.00249
Tl5 0.00099 0.00658 -0.00041
Tl6 0.00161 -0.00271 -0.00005
Tl7 -0.00061 0.00108 0.00435
Tl8 0.00077 0.00116 -0.00160

O14 moved by 0.00002 0.01500 -0.00001
O1 -0.00041 0.00306 -0.00211
O2 0.00377 -0.02064 0.00239
O3 -0.00028 -0.00083 0.00272
O4 0.00064 -0.00006 0.00000
O5 0.00170 0.00000 -0.00020
O6 -0.00084 0.00062 -0.00127
O7 0.01046 0.00430 -0.00179
O8 0.00418 0.02494 0.00094
O9 0.00033 -0.00083 0.00309
O10 -0.00132 0.00121 -0.00109
O11 -0.02580 0.01586 -0.00181
O12 0.00065 0.01335 0.00126
O13 -0.01107 -0.00048 0.00080
O14 0.00012 -0.12063 0.00215
O15 -0.00002 0.00070 0.00042
O16 0.00002 -0.00065 0.00085
O17 0.02466 0.01392 -0.00084
O18 0.00248 -0.00238 0.00098
O19 -0.00734 -0.00155 -0.00106
O20 -0.00108 -0.00160 0.00128
O21 -0.00069 0.00058 -0.00007
O22 0.00150 -0.00050 0.00207
O23 0.00178 -0.00106 0.00075
O24 -0.00151 0.00118 0.00152
O25 0.00066 -0.00020 0.00212
O26 -0.00267 -0.00040 -0.00129
O27 0.00210 0.00051 -0.00085
O28 -0.00047 -0.00083 0.00391
O29 0.00054 0.00614 0.00401
O30 -0.00054 -0.00585 0.00180
O31 -0.02185 0.01335 0.00503
O32 0.02267 0.01414 0.00414
O33 0.00021 0.00060 -0.00053
O34 -0.00010 -0.00957 -0.00022
O35 0.01058 0.00204 -0.00641
O36 0.00132 0.00051 -0.00330
Zn1 -0.01082 -0.00896 0.00925
Zn2 0.00086 0.00147 0.00182
Zn3 -0.01214 -0.00090 0.00439
Zn4 -0.00161 -0.00458 0.00112
Zn5 0.00051 -0.00011 -0.00068
Zn6 -0.00004 0.00254 -0.00200
Zn7 0.00909 0.01108 -0.00577
Zn8 -0.00176 -0.00368 -0.00455
Ce1 0.00216 0.02603 -0.00069
Ce2 -0.00013 -0.01015 -0.00192
Ce3 -0.00416 -0.00188 -0.00039
Ce4 -0.00177 -0.01049 -0.00208
Ce5 0.00745 0.00793 -0.00311
Ce6 0.00064 0.00235 -0.00142
Ce7 0.00012 -0.01061 -0.00371
Ce8 -0.00135 0.02542 -0.00245
Ce9 0.00011 -0.00342 -0.00261
Ce10 -0.00302 0.01678 0.00184
Ce11 0.00157 0.00513 -0.00182
Ce12 0.00225 0.00472 -0.00596
Tl1 -0.00294 -0.00042 -0.00299
Tl2 -0.00010 0.00019 0.00142
Tl3 0.00231 -0.00090 -0.00255
Tl4 -0.00403 -0.00234 0.00266
Tl5 0.00093 0.00648 -0.00044
Tl6 0.00160 -0.00268 0.00007
Tl7 -0.00072 0.00106 0.00447
Tl8 0.00069 0.00107 -0.00122

O14 moved by -0.00002 -0.01500 0.00001
O1 -0.00020 0.00254 -0.00143
O2 0.00438 0.02259 -0.00569
O3 -0.00016 -0.00084 0.00298
O4 0.00081 -0.00006 -0.00004
O5 0.00184 -0.00012 0.00030
O6 -0.00083 0.00054 -0.00116
O7 0.01037 0.00409 -0.00121
O8 0.00285 -0.02065 -0.00125
O9 -0.00021 0.00046 0.00068
O10 -0.00050 0.00064 0.00181
O11 0.02114 -0.01485 0.00499
O12 -0.00058 -0.01455 -0.00033
O13 0.00224 -0.00215 -0.01043
O14 0.00002 0.12092 -0.00181
O15 -0.00013 -0.00040 -0.00024
O16 0.00005 -0.00150 0.00028
O17 -0.02028 -0.01447 0.00036
O18 0.00244 -0.00316 0.00171
O19 -0.00557 0.00123 -0.00534
O20 -0.00012 -0.01149 0.00102
O21 -0.00096 0.00056 -0.00014
O22 0.00170 -0.00059 0.00256
O23 0.00182 -0.00096 0.00106
O24 -0.00150 0.00174 0.00173
O25 0.00069 -0.00018 0.00236
O26 0.00663 0.00049 0.00765
O27 0.00052 -0.00053 0.00255
O28 0.00029 0.00065 0.00107
O29 0.00091 -0.00605 0.00370
O30 -0.00070 0.00710 -0.00012
O31 0.02355 -0.01343 -0.00403
O32 -0.02427 -0.01430 -0.00635
O33 0.00019 0.00145 0.00019
O34 0.00005 0.00965 0.00182
O35 -0.00519 0.00159 0.00461
O36 0.00089 0.00113 -0.00268
Zn1 -0.01082 -0.00887 0.00907
Zn2 0.00095 0.00156 0.00160
Zn3 -0.01235 0.00686 0.00357
Zn4 -0.00130 -0.00078 -0.00039
Zn5 0.00043 -0.00009 -0.00095
Zn6 -0.00009 0.00247 -0.00222
Zn7 0.01005 0.00637 -0.00714
Zn8 -0.00163 -0.00373 -0.00504
Ce1 -0.00344 -0.02784 -0.00222
Ce2 0.00010 0.01203 -0.00045
Ce3 -0.00435 -0.00130 -0.00401
Ce4 -0.00522 -0.00849 0.00791
Ce5 0.00247 -0.00638 0.01687
Ce6 0.00079 0.00129 0.00065
Ce7 0.00004 0.01115 -0.00093
Ce8 0.00255 -0.02604 -0.00265
Ce9 0.00009 -0.00422 -0.00181
Ce10 -0.00154 -0.02220 -0.00178
Ce11 0.00282 0.00715 -0.00476
Ce12 0.00236 0.00470 -0.00753
Tl1 -0.00396 -0.00489 -0.00337
Tl2 -0.00028 0.00015 0.00118
Tl3 0.00159 0.00005 -0.00124
Tl4 -0.00418 -0.00230 0.00237
Tl5 0.00116 0.00671 -0.00025
Tl6 0.00161 -0.00275 -0.00006
Tl7 -0.00069 0.00110 0.00430
Tl8 0.00066 0.00130 -0.00184

O14 moved by 0.00237 0.00181 0.01470
O1 -0.00033 0.00280 0.00067
O2 0.00050 0.00096 0.04896
O3 -0.00051 -0.00124 0.00554
O4 0.00125 0.00020 0.00290
O5 0.00190 -0.00056 0.00275
O6 -0.00073 0.00069 0.00115
O7 0.00996 0.00352 0.00185
O8 0.00542 0.00429 0.00630
O9 0.00144 0.00674 0.00435
O10 0.00045 -0.00600 0.00246
O11 -0.00660 -0.00640 -0.01520
O12 -0.00098 0.00016 -0.01048
O13 -0.01231 -0.00074 -0.00292
O14 -0.02018 -0.01314 -0.15956
O15 -0.00064 0.00018 -0.00325
O16 0.00056 -0.00090 -0.00150
O17 0.01345 0.00388 -0.01301
O18 0.00224 -0.00240 0.00298
O19 -0.00371 0.00125 -0.00408
O20 -0.00073 -0.00651 -0.00050
O21 -0.00137 0.00081 0.00261
O22 0.00054 -0.00064 0.00507
O23 0.00232 -0.00108 0.00550
O24 -0.00141 0.00128 0.00430
O25 0.00033 -0.00029 0.00558
O26 0.00872 -0.00077 0.00319
O27 0.00000 -0.00640 0.00063
O28 -0.00152 0.00528 0.00256
O29 0.00201 0.00062 0.00029
O30 0.00079 0.00066 -0.00962
O31 0.00451 0.00221 -0.01349
O32 0.00155 0.01160 -0.01671
O33 0.00517 0.00128 0.00779
O34 -0.00473 -0.00103 0.04398
O35 -0.00574 0.00145 -0.00050
O36 0.00235 0.00031 0.00151
Zn1 -0.01106 -0.00905 0.00651
Zn2 0.00157 0.00143 -0.00073
Zn3 -0.01094 0.00262 0.00219
Zn4 -0.00317 -0.00218 -0.00135
Zn5 0.00056 -0.00008 -0.00312
Zn6 -0.00059 0.00302 -0.00496
Zn7 0.00500 0.00931 -0.01054
Zn8 -0.00182 -0.00359 -0.00675
Ce1 0.01084 0.00074 0.03227
Ce2 0.00170 -0.00066 0.00807
Ce3 -0.00242 0.00593 -0.00893
Ce4 -0.00423 -0.00766 0.01139
Ce5 0.01162 -0.00706 0.02983
Ce6 0.00152 -0.00555 -0.00721
Ce7 -0.00100 -0.00047 0.00929
Ce8 -0.00645 0.00122 0.03184
Ce9 -0.00062 -0.00548 -0.00637
Ce10 0.00206 0.00366 0.02575
Ce11 0.00026 0.00403 0.00808
Ce12 0.00194 0.00689 -0.01094
Tl1 0.00120 -0.00217 -0.00773
Tl2 -0.00060 -0.00002 -0.00069
Tl3 0.00230 -0.00110 -0.00312
Tl4 -0.00413 -0.00215 0.00066
Tl5 0.00084 0.00633 -0.00220
Tl6 0.00156 -0.00278 -0.00264
Tl7 -0.00050 0.00142 0.00280
Tl8 0.00070 0.00140 -0.00339

O14 moved by -0.00237 -0.00181 -0.01470
O1 -0.00028 0.00280 -0.00428
O2 0.00749 0.00101 -0.05041
O3 0.00008 -0.00043 0.00011
O4 0.00019 -0.00032 -0.00298
O5 0.00164 0.00045 -0.00270
O6 -0.00094 0.00046 -0.00361
O7 0.01088 0.00487 -0.00488
O8 0.00159 0.00007 -0.00672
O9 -0.00136 -0.00730 -0.00062
O10 -0.00231 0.00805 -0.00177
O11 0.00275 0.00716 0.01861
O12 0.00108 -0.00130 0.01155
O13 0.00361 -0.00188 -0.00679
O14 0.02149 0.01234 0.16333
O15 0.00050 0.00012 0.00354
O16 -0.00049 -0.00126 0.00271
O17 -0.00976 -0.00466 0.01249
O18 0.00269 -0.00315 -0.00034
O19 -0.00920 -0.00156 -0.00237
O20 -0.00046 -0.00656 0.00277
O21 -0.00026 0.00033 -0.00285
O22 0.00270 -0.00046 -0.00047
O23 0.00127 -0.00094 -0.00377
O24 -0.00160 0.00164 -0.00109
O25 0.00102 -0.00009 -0.00115
O26 -0.00491 0.00083 0.00310
O27 0.00264 0.00651 0.00113
O28 0.00137 -0.00557 0.00248
O29 -0.00057 -0.00052 0.00748
O30 -0.00209 0.00057 0.01157
O31 -0.00361 -0.00198 0.01465
O32 -0.00239 -0.01160 0.01486
O33 -0.00493 0.00076 -0.00827
O34 0.00491 0.00119 -0.04420
O35 0.01135 0.00217 -0.00139
O36 -0.00014 0.00132 -0.00751
Zn1 -0.01057 -0.00877 0.01185
Zn2 0.00023 0.00161 0.00419
Zn3 -0.01357 0.00332 0.00584
Zn4 0.00028 -0.00321 0.00214
Zn5 0.00039 -0.00012 0.00152
Zn6 0.00048 0.00199 0.00077
Zn7 0.01408 0.00818 -0.00234
Zn8 -0.00157 -0.00381 -0.00279
Ce1 -0.01407 -0.00249 -0.03657
Ce2 -0.00174 0.00254 -0.01078
Ce3 -0.00613 -0.00931 0.00460
Ce4 -0.00275 -0.01143 -0.00556
Ce5 -0.00187 0.00817 -0.01652
Ce6 -0.00013 0.00939 0.00651
Ce7 0.00119 0.00098 -0.01427
Ce8 0.00854 -0.00177 -0.03766
Ce9 0.00084 -0.00213 0.00199
Ce10 -0.00677 -0.00790 -0.02689
Ce11 0.00417 0.00834 -0.01473
Ce12 0.00272 0.00247 -0.00249
Tl1 -0.00802 -0.00309 0.00140
Tl2 0.00023 0.00035 0.00332
Tl3 0.00161 0.00025 -0.00061
Tl4 -0.00407 -0.00249 0.00440
Tl5 0.00125 0.00686 0.00154
Tl6 0.00164 -0.00265 0.00270
Tl7 -0.00092 0.00073 0.00599
Tl8 0.00065 0.00097 0.00036

O15 moved by 0.01500 0.00000 -0.00004
O1 -0.00034 0.00275 -0.00174
O2 0.00396 0.00106 -0.00150
O3 -0.00036 -0.00085 0.00283
O4 0.00081 -0.00048 0.00117
O5 0.00178 -0.00006 -0.00017
O6 -0.00910 0.00097 0.00040
O7 0.01115 0.00429 -0.00074
O8 0.00339 0.00213 -0.00040
O9 0.01530 -0.02637 0.00681
O10 0.01146 0.02419 0.00495
O11 -0.00271 0.00617 -0.00524
O12 -0.02097 -0.00062 -0.00170
O13 -0.00420 -0.00141 -0.00531
O14 -0.00502 -0.00003 0.00203
O15 -0.12710 0.00113 -0.00317
O16 0.01796 -0.00115 0.00113
O17 0.00129 -0.00468 0.00640
O18 0.00244 -0.00278 0.00120
O19 -0.00620 -0.00009 -0.00300
O20 -0.00054 -0.00651 0.00111
O21 -0.00039 0.00111 -0.00174
O22 0.00192 -0.00154 0.00053
O23 0.00153 -0.00114 0.00069
O24 -0.00093 0.00150 0.00157
O25 0.00068 -0.00021 0.00232
O26 0.00192 -0.00008 0.00380
O27 0.01415 -0.02623 -0.00167
O28 0.01486 0.02597 -0.00147
O29 0.02236 0.00004 0.00301
O30 0.00290 0.00061 0.00109
O31 0.00000 0.00717 0.00793
O32 -0.00085 -0.00699 -0.00806
O33 0.00720 0.00088 -0.00047
O34 -0.00574 -0.00031 0.00074
O35 0.00285 0.00188 -0.00154
O36 0.00106 0.00083 -0.00297
Zn1 -0.01054 -0.00910 0.00772
Zn2 0.00143 0.00163 0.00360
Zn3 -0.01222 0.00296 0.00413
Zn4 -0.00140 -0.00255 0.00029
Zn5 0.00028 -0.00013 -0.00104
Zn6 -0.00012 0.00277 -0.00233
Zn7 0.00968 0.00866 -0.00659
Zn8 -0.00164 -0.00367 -0.00476
Ce1 0.00054 -0.00036 0.00167
Ce2 0.01414 0.00229 0.00728
Ce3 0.02171 -0.00147 -0.00200
Ce4 -0.00814 -0.00966 0.00304
Ce5 0.00987 -0.00059 0.00677
Ce6 0.02769 0.00246 -0.00069
Ce7 0.01678 -0.00182 -0.00785
Ce8 0.00136 -0.00002 -0.00698
Ce9 -0.01266 -0.00369 -0.00224
Ce10 0.00300 -0.00106 -0.00090
Ce11 -0.00307 0.00630 -0.00327
Ce12 -0.00994 0.00496 -0.00621
Tl1 -0.00339 -0.00260 -0.00306
Tl2 -0.00020 0.00015 0.00127
Tl3 0.00187 -0.00045 -0.00192
Tl4 -0.00403 -0.00229 0.00251
Tl5 0.00106 0.00658 -0.00035
Tl6 0.00168 -0.00268 0.00031
Tl7 -0.00085 0.00109 0.00440
Tl8 0.00065 0.00119 -0.00147

O15 moved by -0.01500 0.00000 0.00004
O1 -0.00028 0.00284 -0.00180
O2 0.00418 0.00096 -0.00143
O3 -0.00007 -0.00081 0.00287
O4 0.00074 0.00035 -0.00125
O5 0.00175 -0.00005 0.00026
O6 0.00745 0.00020 -0.00242
O7 0.00973 0.00412 -0.00233
O8 0.00361 0.00217 0.00001
O9 -0.01522 0.02645 -0.00326
O10 -0.01330 -0.02273 -0.00444
O11 -0.00133 -0.00539 0.00868
O12 0.02111 -0.00054 0.00255
O13 -0.00444 -0.00122 -0.00436
O14 0.00500 -0.00016 0.00158
O15 0.12712 -0.00096 -0.00006
O16 -0.01790 -0.00100 -0.00015
O17 0.00249 0.00393 -0.00669
O18 0.00248 -0.00276 0.00149
O19 -0.00672 -0.00023 -0.00335
O20 -0.00065 -0.00657 0.00125
O21 -0.00142 0.00001 0.00149
O22 0.00110 0.00044 0.00407
O23 0.00212 -0.00086 0.00120
O24 -0.00208 0.00142 0.00160
O25 0.00068 -0.00018 0.00213
O26 0.00186 0.00014 0.00256
O27 -0.01152 0.02581 0.00320
O28 -0.01502 -0.02574 0.00625
O29 -0.02093 0.00006 0.00490
O30 -0.00413 0.00064 0.00079
O31 0.00108 -0.00699 -0.00667
O32 -0.00015 0.00706 0.00613
O33 -0.00679 0.00116 -0.00009
O34 0.00572 0.00041 0.00017
O35 0.00277 0.00174 -0.00028
O36 0.00115 0.00080 -0.00300
Zn1 -0.01117 -0.00873 0.01060
Zn2 0.00045 0.00140 -0.00018
Zn3 -0.01229 0.00299 0.00386
Zn4 -0.00148 -0.00282 0.00044
Zn5 0.00068 -0.00007 -0.00058
Zn6 -0.00004 0.00225 -0.00188
Zn7 0.00945 0.00881 -0.00634
Zn8 -0.00174 -0.00374 -0.00481
Ce1 -0.00151 -0.00150 -0.00446
Ce2 -0.01664 -0.00044 -0.00805
Ce3 -0.03016 -0.00240 -0.00233
Ce4 0.00112 -0.00940 0.00258
Ce5 0.00001 0.00023 0.00552
Ce6 -0.02627 0.00192 -0.00009
Ce7 -0.01430 0.00231 0.00489
Ce8 -0.00044 -0.00060 0.00194
Ce9 0.01288 -0.00396 -0.00190
Ce10 -0.00764 -0.00203 -0.00105
Ce11 0.00746 0.00606 -0.00357
Ce12 0.01461 0.00446 -0.00697
Tl1 -0.00349 -0.00269 -0.00331
Tl2 -0.00018 0.00018 0.00132
Tl3 0.00202 -0.00041 -0.00188
Tl4 -0.00418 -0.00234 0.00251
Tl5 0.00103 0.00661 -0.00033
Tl6 0.00155 -0.00276 -0.00029
Tl7 -0.00056 0.00108 0.00437
Tl8 0.00070 0.00118 -0.00159

O15 moved by 0.00002 0.01500 -0.00001
O1 -0.00028 0.00281 -0.00186
O2 0.00413 0.00110 -0.00160
O3 -0.00036 -0.00105 0.00287
O4 -0.00191 -0.00021 -0.00419
O5 0.00184 -0.00101 0.00070
O6 -0.00105 -0.01682 0.00120
O7 0.00953 0.00274 0.00091
O8 0.00348 0.00207 -0.00028
O9 -0.02650 0.01581 0.00578
O10 0.02278 0.01540 -0.00381
O11 -0.00173 0.00052 0.00005
O12 -0.00017 -0.00984 0.00004
O13 -0.00440 -0.00129 -0.00506
O14 0.00005 0.00045 0.00181
O15 0.00073 -0.12785 -0.00050
O16 0.00010 -0.00759 0.00119
O17 0.00167 -0.00041 -0.00154
O18 0.00246 -0.00278 0.00133
O19 -0.00642 -0.00008 -0.00339
O20 -0.00060 -0.00675 0.00110
O21 0.00484 -0.00161 -0.00491
O22 -0.00799 -0.00243 0.00858
O23 0.00216 0.02381 0.00352
O24 -0.00183 0.00764 0.00171
O25 0.00058 0.00021 0.00228
O26 0.00181 0.00006 0.00327
O27 -0.02250 0.01678 -0.00579
O28 0.02609 0.01690 0.00754
O29 0.00081 -0.00049 0.00362
O30 -0.00063 0.00106 0.00098
O31 0.00098 -0.00036 0.00203
O32 -0.00096 -0.00034 0.00048
O33 0.00020 0.00701 0.00020
O34 0.00040 0.01708 0.00023
O35 0.00292 0.00176 -0.00086
O36 0.00111 0.00081 -0.00302
Zn1 -0.01102 -0.00661 0.00939
Zn2 0.00107 0.00595 0.00118
Zn3 -0.01225 0.00304 0.00403
Zn4 -0.00145 -0.00266 0.00043
Zn5 0.00061 -0.00026 -0.00185
Zn6 -0.00042 0.00058 -0.00177
Zn7 0.00954 0.00868 -0.00642
Zn8 -0.00167 -0.00371 -0.00478
Ce1 -0.00059 -0.01186 -0.00177
Ce2 -0.00059 0.02822 -0.00126
Ce3 -0.00041 0.00716 -0.00838
Ce4 -0.00350 -0.00945 0.00356
Ce5 0.00502 -0.00017 0.00763
Ce6 0.00169 0.01107 0.00398
Ce7 0.00107 0.02830 -0.00228
Ce8 0.00049 -0.01204 -0.00270
Ce9 -0.00073 -0.00559 0.00123
Ce10 -0.00231 -0.00135 -0.00205
Ce11 0.00222 0.00646 -0.00378
Ce12 0.00487 0.00281 -0.01066
Tl1 -0.00351 -0.00265 -0.00312
Tl2 -0.00019 0.00022 0.00143
Tl3 0.00197 -0.00042 -0.00182
Tl4 -0.00409 -0.00233 0.00233
Tl5 0.00104 0.00657 -0.00035
Tl6 0.00195 -0.00541 -0.00022
Tl7 -0.00073 0.00129 0.00505
Tl8 0.00064 0.00121 -0.00158

O15 moved by -0.00002 -0.01500 0.00001
O1 -0.00033 0.00279 -0.00178
O2 0.00402 0.00092 -0.00141
O3 -0.00006 -0.00061 0.00276
O4 0.00324 0.00007 0.00407
O5 0.00170 0.00091 -0.00069
O6 -0.00064 0.01801 -0.00343
O7 0.01132 0.00568 -0.00397
O8 0.00351 0.00223 -0.00020
O9 0.02597 -0.01624 -0.00184
O10 -0.02524 -0.01348 0.00472
O11 -0.00232 0.00056 0.00331
O12 0.00028 0.00867 0.00063
O13 -0.00423 -0.00133 -0.00469
O14 -0.00008 -0.00065 0.00190
O15 -0.00101 0.12842 0.00381
O16 -0.00003 0.00542 0.00021
O17 0.00212 -0.00010 0.00115
O18 0.00247 -0.00278 0.00129
O19 -0.00650 -0.00023 -0.00307
O20 -0.00059 -0.00632 0.00116
O21 -0.00633 0.00270 0.00462
O22 0.01147 0.00139 -0.00407
O23 0.00138 -0.02586 -0.00192
O24 -0.00118 -0.00472 0.00150
O25 0.00077 -0.00058 0.00210
O26 0.00198 0.00000 0.00301
O27 0.02573 -0.01670 0.00774
O28 -0.02564 -0.01714 -0.00235
O29 0.00063 0.00058 0.00397
O30 -0.00059 0.00016 0.00096
O31 0.00011 0.00019 -0.00085
O32 -0.00005 0.00006 -0.00250
O33 0.00021 -0.00496 -0.00065
O34 -0.00044 -0.01699 0.00112
O35 0.00270 0.00184 -0.00105
O36 0.00108 0.00083 -0.00304
Zn1 -0.01062 -0.01119 0.00899
Zn2 0.00074 -0.00293 0.00231
Zn3 -0.01226 0.00293 0.00402
Zn4 -0.00143 -0.00272 0.00039
Zn5 0.00033 0.00006 0.00028
Zn6 0.00034 0.00441 -0.00238
Zn7 0.00959 0.00880 -0.00644
Zn8 -0.00171 -0.00370 -0.00474
Ce1 -0.00025 0.01002 -0.00144
Ce2 -0.00004 -0.02633 -0.00127
Ce3 -0.00820 -0.01281 0.00233
Ce4 -0.00352 -0.00969 0.00224
Ce5 0.00486 -0.00030 0.00480
Ce6 -0.00025 -0.00512 -0.00642
Ce7 -0.00028 -0.02777 -0.00250
Ce8 0.00031 0.01144 -0.00272
Ce9 0.00091 -0.00192 -0.00574
Ce10 -0.00234 -0.00163 0.00024
Ce11 0.00219 0.00596 -0.00289
Ce12 -0.00030 0.00647 -0.00289
Tl1 -0.00338 -0.00263 -0.00317
Tl2 -0.00018 0.00012 0.00122
Tl3 0.00193 -0.00043 -0.00189
Tl4 -0.00411 -0.00231 0.00276
Tl5 0.00105 0.00662 -0.00028
Tl6 0.00124 -0.00001 0.00032
Tl7 -0.00070 0.00087 0.00376
Tl8 0.00071 0.00117 -0.00142

O15 moved by 0.00237 0.00181 0.01470
O1 -0.00035 0.00275 0.00179
O2 0.00349 0.00065 0.00155
O3 0.00015 -0.00085 0.00604
O4 0.00581 -0.00097 -0.00010
O5 0.00089 -0.00041 0.00296
O6 -0.00210 -0.00004 0.03818
O7 0.01308 0.00547 -0.00267
O8 0.00391 0.00223 0.00376
O9 0.00478 0.00080 -0.01291
O10 0.00958 0.00287 -0.01459
O11 -0.00324 -0.00523 0.00136
O12 -0.00531 -0.00166 0.04300
O13 -0.00521 -0.00165 -0.00191
O14 -0.00061 0.00030 -0.00164
O15 -0.02246 -0.01699 -0.14164
O16 0.00219 -0.00135 -0.01109
O17 0.00321 -0.00647 0.00215
O18 0.00234 -0.00225 0.00355
O19 -0.00650 -0.00048 0.00032
O20 -0.00070 -0.00692 0.00392
O21 -0.00824 -0.00108 -0.00099
O22 -0.00882 0.00041 0.00382
O23 0.00421 0.00192 0.00836
O24 -0.00135 0.00185 -0.00005
O25 0.00094 -0.00022 0.00436
O26 0.00217 0.00038 0.00563
O27 -0.00129 -0.00967 -0.01570
O28 0.00139 0.01053 -0.01382
O29 0.00458 0.00028 0.01214
O30 -0.00025 0.00109 -0.00091
O31 0.00171 0.00886 0.00335
O32 -0.00174 0.00648 -0.00115
O33 0.00160 0.00138 -0.00359
O34 -0.00067 0.00232 -0.01146
O35 0.00206 0.00246 0.00186
O36 0.00173 0.00084 0.00028
Zn1 -0.01647 -0.00836 0.00541
Zn2 0.00696 0.00192 -0.00124
Zn3 -0.01196 0.00284 0.00127
Zn4 -0.00167 -0.00244 -0.00261
Zn5 0.00083 -0.00042 -0.00205
Zn6 -0.00216 0.00312 -0.00358
Zn7 0.00991 0.00862 -0.00891
Zn8 -0.00184 -0.00403 -0.00690
Ce1 -0.00185 -0.00260 0.01063
Ce2 0.00417 0.00322 0.02946
Ce3 0.00290 -0.00548 0.02458
Ce4 -0.00416 -0.00725 -0.00193
Ce5 0.00680 0.00745 -0.00053
Ce6 0.00508 0.01029 0.02701
Ce7 0.00152 0.00199 0.02641
Ce8 0.00216 -0.00172 0.00685
Ce9 -0.00095 -0.00572 0.00863
Ce10 -0.00106 -0.00908 -0.00755
Ce11 0.00115 0.00423 -0.00760
Ce12 0.00254 0.00585 0.00368
Tl1 -0.00294 -0.00304 -0.00563
Tl2 -0.00064 0.00014 -0.00078
Tl3 0.00163 -0.00084 -0.00448
Tl4 -0.00476 -0.00247 0.00002
Tl5 0.00098 0.00669 -0.00197
Tl6 0.00268 -0.00324 -0.00178
Tl7 -0.00048 0.00169 0.00318
Tl8 0.00072 0.00113 -0.00363

O15 moved by -0.00237 -0.00181 -0.01470
O1 -0.00026 0.00285 -0.00537
O2 0.00466 0.00137 -0.00451
O3 -0.00059 -0.00081 -0.00039
O4 -0.00437 0.00086 0.00006
O5 0.00266 0.00031 -0.00290
O6 0.00048 0.00125 -0.04185
O7 0.00774 0.00291 -0.00033
O8 0.00309 0.00207 -0.00416
O9 -0.00442 -0.00156 0.01669
O10 -0.01128 -0.00069 0.01542
O11 -0.00085 0.00617 0.00194
O12 0.00515 0.00043 -0.04058
O13 -0.00345 -0.00097 -0.00780
O14 0.00058 -0.00049 0.00523
O15 0.02120 0.01807 0.14147
O16 -0.00202 -0.00080 0.01217
O17 0.00062 0.00577 -0.00250
O18 0.00258 -0.00330 -0.00090
O19 -0.00641 0.00017 -0.00674
O20 -0.00048 -0.00616 -0.00162
O21 0.00660 0.00223 0.00078
O22 0.01211 -0.00150 0.00076
O23 -0.00061 -0.00399 -0.00661
O24 -0.00166 0.00106 0.00327
O25 0.00040 -0.00017 0.00008
O26 0.00164 -0.00032 0.00069
O27 0.00373 0.00998 0.01728
O28 -0.00176 -0.01100 0.01863
O29 -0.00299 -0.00019 -0.00438
O30 -0.00096 0.00015 0.00278
O31 -0.00059 -0.00877 -0.00212
O32 0.00070 -0.00661 -0.00092
O33 -0.00117 0.00066 0.00306
O34 0.00062 -0.00228 0.01266
O35 0.00353 0.00115 -0.00373
O36 0.00047 0.00080 -0.00629
Zn1 -0.00510 -0.00948 0.01293
Zn2 -0.00521 0.00110 0.00466
Zn3 -0.01254 0.00312 0.00675
Zn4 -0.00122 -0.00294 0.00338
Zn5 0.00011 0.00023 0.00043
Zn6 0.00204 0.00190 -0.00063
Zn7 0.00921 0.00886 -0.00399
Zn8 -0.00154 -0.00338 -0.00265
Ce1 0.00099 0.00076 -0.01344
Ce2 -0.00528 -0.00136 -0.03123
Ce3 -0.01131 0.00057 -0.02989
Ce4 -0.00288 -0.01183 0.00767
Ce5 0.00312 -0.00772 0.01289
Ce6 -0.00359 -0.00544 -0.02844
Ce7 0.00064 -0.00148 -0.02985
Ce8 -0.00136 0.00108 -0.01189
Ce9 0.00111 -0.00189 -0.01306
Ce10 -0.00356 0.00591 0.00566
Ce11 0.00322 0.00814 0.00089
Ce12 0.00205 0.00354 -0.01716
Tl1 -0.00395 -0.00225 -0.00071
Tl2 0.00027 0.00019 0.00341
Tl3 0.00227 0.00000 0.00073
Tl4 -0.00344 -0.00216 0.00505
Tl5 0.00111 0.00650 0.00131
Tl6 0.00052 -0.00217 0.00183
Tl7 -0.00093 0.00046 0.00560
Tl8 0.00063 0.00124 0.00060

O16 moved by 0.01500 0.00000 -0.00004
O1 -0.00028 0.00282 -0.00176
O2 0.00416 0.00097 -0.00143
O3 -0.00016 -0.00080 0.00249
O4 0.00037 0.00060 -0.00090
O5 0.00139 0.00006 0.00037
O6 0.00006 0.00066 -0.00157
O7 0.00882 0.00171 -0.00451
O8 0.00357 0.00215 -0.00010
O9 0.01385 0.02179 -0.00229
O10 0.01053 -0.01895 -0.00370
O11 -0.00151 -0.00468 0.00780
O12 0.02192 -0.00045 0.00169
O13 -0.00436 -0.00123 -0.00440
O14 0.00441 -0.00012 0.00165
O15 0.01785 0.00019 -0.00068
O16 -0.10504 0.00054 0.00160
O17 0.00201 0.00328 -0.00578
O18 0.00247 -0.00276 0.00147
O19 -0.00670 -0.00023 -0.00326
O20 -0.00066 -0.00657 0.00135
O21 -0.00027 -0.00160 0.00171
O22 0.00269 0.00126 0.00398
O23 0.00245 -0.00098 0.00088
O24 -0.00172 0.00165 0.00207
O25 0.00080 -0.00038 0.00192
O26 0.00179 0.00014 0.00269
O27 0.01263 0.02104 0.00243
O28 0.01371 -0.02245 0.00514
O29 -0.01445 0.00003 0.00552
O30 -0.00374 0.00064 0.00075
O31 0.00059 -0.00595 -0.00564
O32 -0.00028 0.00629 0.00522
O33 -0.00533 0.00165 -0.00067
O34 0.00593 0.00012 0.00063
O35 0.00284 0.00175 -0.00033
O36 0.00117 0.00085 -0.00296
Zn1 -0.01156 -0.00923 0.01047
Zn2 0.00019 0.00135 0.00021
Zn3 -0.01234 0.00299 0.00387
Zn4 -0.00144 -0.00279 0.00041
Zn5 0.00097 -0.00009 -0.00004
Zn6 -0.00005 0.00233 -0.00199
Zn7 0.00948 0.00880 -0.00637
Zn8 -0.00174 -0.00373 -0.00474
Ce1 -0.00047 -0.00151 -0.00420
Ce2 0.00311 -0.00003 -0.01275
Ce3 -0.01635 -0.00192 -0.00160
Ce4 0.00046 -0.00918 0.00238
Ce5 0.00054 -0.00008 0.00572
Ce6 -0.01164 0.00188 0.00024
Ce7 0.00189 0.00183 0.00976
Ce8 0.00037 -0.00058 0.00173
Ce9 0.02466 -0.00309 -0.00148
Ce10 -0.00706 -0.00174 -0.00099
Ce11 0.00674 0.00581 -0.00379
Ce12 0.02600 0.00520 -0.00871
Tl1 -0.00349 -0.00269 -0.00331
Tl2 -0.00024 0.00013 0.00130
Tl3 0.00200 -0.00041 -0.00192
Tl4 -0.00434 -0.00231 0.00251
Tl5 0.00104 0.00661 -0.00030
Tl6 0.00160 -0.00268 -0.00043
Tl7 -0.00047 0.00105 0.00433
Tl8 0.00069 0.00118 -0.00165

O16 moved by -0.01500 0.00000 0.00004
O1 -0.00034 0.00278 -0.00179
O2 0.00398 0.00105 -0.00149
O3 -0.00029 -0.00087 0.00322
O4 0.00094 -0.00072 0.00088
O5 0.00216 -0.00018 -0.00027
O6 -0.00173 0.00051 -0.00095
O7 0.01189 0.00668 0.00164
O8 0.00343 0.00215 -0.00028
O9 -0.01369 -0.02176 0.00586
O10 -0.01234 0.02047 0.00424
O11 -0.00258 0.00548 -0.00437
O12 -0.02182 -0.00073 -0.00042
O13 -0.00429 -0.00140 -0.00527
O14 -0.00444 -0.00007 0.00197
O15 -0.01799 0.00012 0.00073
O16 0.10495 -0.00287 -0.00299
O17 0.00183 -0.00402 0.00547
O18 0.00246 -0.00278 0.00121
O19 -0.00621 -0.00009 -0.00311
O20 -0.00052 -0.00650 0.00098
O21 -0.00118 0.00274 -0.00190
O22 0.00073 -0.00235 0.00064
O23 0.00113 -0.00104 0.00083
O24 -0.00132 0.00127 0.00130
O25 0.00053 0.00001 0.00257
O26 0.00202 -0.00007 0.00367
O27 -0.01004 -0.02139 -0.00087
O28 -0.01391 0.02264 -0.00034
O29 0.01586 0.00008 0.00203
O30 0.00251 0.00060 0.00113
O31 0.00053 0.00610 0.00689
O32 -0.00076 -0.00624 -0.00716
O33 0.00573 0.00039 -0.00009
O34 -0.00596 -0.00003 0.00046
O35 0.00276 0.00187 -0.00149
O36 0.00104 0.00079 -0.00301
Zn1 -0.01002 -0.00858 0.00785
Zn2 0.00157 0.00167 0.00322
Zn3 -0.01216 0.00296 0.00412
Zn4 -0.00145 -0.00258 0.00032
Zn5 -0.00003 -0.00012 -0.00163
Zn6 -0.00002 0.00269 -0.00223
Zn7 0.00965 0.00867 -0.00655
Zn8 -0.00165 -0.00368 -0.00484
Ce1 -0.00030 -0.00035 0.00139
Ce2 -0.00135 0.00187 0.01150
Ce3 0.00778 -0.00134 -0.00249
Ce4 -0.00747 -0.00991 0.00328
Ce5 0.00936 -0.00024 0.00653
Ce6 0.01304 0.00185 -0.00071
Ce7 -0.00338 -0.00132 -0.01324
Ce8 0.00035 -0.00003 -0.00679
Ce9 -0.02446 -0.00420 -0.00289
Ce10 0.00242 -0.00139 -0.00100
Ce11 -0.00234 0.00659 -0.00300
Ce12 -0.02141 0.00396 -0.00466
Tl1 -0.00339 -0.00260 -0.00305
Tl2 -0.00014 0.00021 0.00130
Tl3 0.00189 -0.00044 -0.00187
Tl4 -0.00385 -0.00233 0.00252
Tl5 0.00104 0.00658 -0.00038
Tl6 0.00158 -0.00274 0.00045
Tl7 -0.00095 0.00111 0.00443
Tl8 0.00066 0.00119 -0.00141

O16 moved by 0.00002 0.01500 -0.00001
O1 -0.00027 0.00282 -0.00176
O2 0.00413 0.00130 -0.00154
O3 -0.00083 -0.00163 0.00380
O4 0.00811 -0.00098 -0.00826
O5 0.00260 -0.00150 0.00076
O6 -0.00152 -0.00558 -0.00089
O7 0.00226 -0.00175 0.01343
O8 0.00351 0.00190 -0.00023
O9 0.02402 0.01139 0.00697
O10 -0.02322 0.01227 -0.00440
O11 -0.00252 0.00058 0.00024
O12 0.00010 -0.00120 0.00028
O13 -0.00424 -0.00128 -0.00503
O14 -0.00001 0.00033 0.00198
O15 -0.00012 -0.00635 0.00077
O16 0.00168 -0.14973 0.00027
O17 0.00221 -0.00027 -0.00151
O18 0.00252 -0.00278 0.00137
O19 -0.00647 -0.00010 -0.00329
O20 -0.00059 -0.00669 0.00112
O21 -0.01279 -0.00206 -0.00936
O22 0.01405 -0.00146 0.00999
O23 0.00232 0.00467 0.00134
O24 -0.00142 0.03531 0.00266
O25 0.00023 0.00117 0.00280
O26 0.00199 0.00006 0.00331
O27 0.02230 0.01264 -0.00644
O28 -0.02547 0.01358 0.00929
O29 0.00072 -0.00712 0.00303
O30 -0.00063 0.00116 0.00107
O31 0.00010 -0.00058 0.00212
O32 -0.00002 -0.00051 0.00057
O33 -0.00035 0.01991 -0.00008
O34 -0.00009 0.00712 0.00091
O35 0.00271 0.00177 -0.00079
O36 0.00096 0.00063 -0.00304
Zn1 -0.00906 -0.00364 0.00884
Zn2 0.00068 0.00752 0.00162
Zn3 -0.01226 0.00305 0.00399
Zn4 -0.00144 -0.00265 0.00038
Zn5 -0.00037 -0.00076 -0.00429
Zn6 -0.00008 -0.00115 -0.00137
Zn7 0.00954 0.00867 -0.00644
Zn8 -0.00170 -0.00368 -0.00497
Ce1 -0.00043 -0.01157 -0.00207
Ce2 0.00146 0.02798 -0.00106
Ce3 -0.00635 -0.00246 -0.00567
Ce4 -0.00349 -0.00966 0.00430
Ce5 0.00491 -0.00022 0.00689
Ce6 0.00243 0.00186 0.00299
Ce7 -0.00174 0.02857 -0.00192
Ce8 0.00038 -0.01212 -0.00306
Ce9 0.00083 0.00985 -0.00123
Ce10 -0.00230 -0.00136 -0.00159
Ce11 0.00221 0.00642 -0.00475
Ce12 0.00348 0.02030 -0.01384
Tl1 -0.00350 -0.00268 -0.00315
Tl2 0.00005 0.00046 0.00159
Tl3 0.00197 -0.00042 -0.00183
Tl4 -0.00384 -0.00229 0.00223
Tl5 0.00101 0.00654 -0.00046
Tl6 0.00185 -0.00620 -0.00015
Tl7 -0.00081 0.00150 0.00525
Tl8 0.00063 0.00119 -0.00162

O16 moved by -0.00002 -0.01500 0.00001
O1 -0.00033 0.00277 -0.00188
O2 0.00402 0.00072 -0.00147
O3 0.00041 -0.00003 0.00180
O4 -0.00649 0.00084 0.00807
O5 0.00093 0.00141 -0.00075
O6 -0.00017 0.00672 -0.00153
O7 0.01874 0.01037 -0.01669
O8 0.00349 0.00240 -0.00023
O9 -0.02340 -0.01191 -0.00302
O10 0.02189 -0.01027 0.00531
O11 -0.00157 0.00049 0.00311
O12 -0.00002 0.00003 0.00068
O13 -0.00440 -0.00134 -0.00473
O14 -0.00003 -0.00052 0.00171
O15 -0.00003 0.00666 -0.00031
O16 -0.00144 0.14775 0.00450
O17 0.00161 -0.00025 0.00112
O18 0.00241 -0.00277 0.00125
O19 -0.00644 -0.00021 -0.00317
O20 -0.00059 -0.00637 0.00112
O21 0.01089 0.00310 0.00899
O22 -0.01110 0.00043 -0.00551
O23 0.00127 -0.00668 0.00041
O24 -0.00157 -0.03240 0.00039
O25 0.00113 -0.00155 0.00158
O26 0.00182 0.00000 0.00297
O27 -0.02017 -0.01247 0.00838
O28 0.02475 -0.01390 -0.00410
O29 0.00071 0.00722 0.00430
O30 -0.00059 0.00007 0.00088
O31 0.00101 0.00041 -0.00094
O32 -0.00101 0.00023 -0.00259
O33 0.00077 -0.01787 -0.00020
O34 0.00006 -0.00702 0.00027
O35 0.00290 0.00183 -0.00112
O36 0.00123 0.00101 -0.00303
Zn1 -0.01259 -0.01418 0.00954
Zn2 0.00112 -0.00448 0.00185
Zn3 -0.01224 0.00291 0.00406
Zn4 -0.00145 -0.00273 0.00044
Zn5 0.00132 0.00057 0.00274
Zn6 -0.00007 0.00613 -0.00278
Zn7 0.00958 0.00881 -0.00642
Zn8 -0.00168 -0.00373 -0.00455
Ce1 -0.00052 0.00972 -0.00111
Ce2 -0.00085 -0.02607 -0.00134
Ce3 -0.00213 -0.00094 0.00119
Ce4 -0.00353 -0.00952 0.00153
Ce5 0.00497 -0.00018 0.00553
Ce6 -0.00098 0.00198 -0.00383
Ce7 0.00126 -0.02807 -0.00274
Ce8 0.00051 0.01151 -0.00234
Ce9 -0.00054 -0.01465 -0.00510
Ce10 -0.00235 -0.00168 -0.00024
Ce11 0.00219 0.00606 -0.00189
Ce12 0.00103 -0.01401 -0.00124
Tl1 -0.00339 -0.00260 -0.00313
Tl2 -0.00042 -0.00012 0.00107
Tl3 0.00192 -0.00043 -0.00188
Tl4 -0.00437 -0.00235 0.00285
Tl5 0.00108 0.00664 -0.00017
Tl6 0.00139 0.00077 0.00024
Tl7 -0.00061 0.00065 0.00356
Tl8 0.00072 0.00119 -0.00137

O16 moved by 0.00237 0.00181 0.01470
O1 -0.00070 0.00290 0.00124
O2 0.00350 0.00085 0.00107
O3 -0.00105 -0.00151 0.00626
O4 -0.00460 -0.00108 0.00243
O5 0.00258 -0.00089 0.00340
O6 -0.00066 0.00033 -0.00401
O7 0.00329 0.00708 0.01187
O8 0.00358 0.00205 0.00206
O9 0.00017 0.00850 -0.01294
O10 -0.00654 -0.00489 -0.01475
O11 -0.00054 -0.00665 0.00358
O12 0.00334 -0.00049 0.00859
O13 -0.00377 -0.00161 -0.00184
O14 0.00084 0.00023 -0.00037
O15 0.00339 -0.00015 -0.01176
O16 -0.01474 -0.02049 -0.10005
O17 0.00066 -0.00483 0.00020
O18 0.00241 -0.00232 0.00353
O19 -0.00705 -0.00077 0.00077
O20 -0.00091 -0.00697 0.00545
O21 0.00795 -0.00255 0.00348
O22 0.01311 0.00188 0.00536
O23 0.00111 -0.00102 -0.00063
O24 -0.00232 0.00427 0.00944
O25 -0.00047 0.00073 0.00596
O26 0.00088 0.00041 0.00553
O27 0.00671 -0.00260 -0.01339
O28 0.00281 0.00317 -0.01188
O29 -0.00041 -0.00015 0.04214
O30 -0.00137 0.00123 -0.00210
O31 -0.00093 0.00631 0.00109
O32 0.00113 0.00835 0.00104
O33 -0.00111 0.00310 -0.01418
O34 0.00063 0.00054 -0.00272
O35 0.00359 0.00243 0.00211
O36 0.00151 0.00066 0.00011
Zn1 -0.00753 -0.00732 0.00586
Zn2 -0.00154 0.00135 -0.00157
Zn3 -0.01262 0.00289 0.00138
Zn4 -0.00095 -0.00244 -0.00244
Zn5 -0.00019 -0.00047 -0.00576
Zn6 0.00227 0.00260 -0.00398
Zn7 0.01012 0.00866 -0.00876
Zn8 -0.00181 -0.00399 -0.00696
Ce1 0.00176 -0.00265 0.00927
Ce2 -0.00948 0.00279 0.02023
Ce3 -0.00865 -0.00068 0.00844
Ce4 -0.00305 -0.00276 -0.00490
Ce5 0.00464 0.00258 0.00198
Ce6 -0.00243 0.00106 0.01062
Ce7 0.01100 0.00260 0.02188
Ce8 -0.00177 -0.00177 0.00795
Ce9 0.00410 -0.00853 0.02339
Ce10 -0.00269 -0.00428 -0.00475
Ce11 0.00266 -0.00094 -0.01121
Ce12 0.00438 0.01451 0.01870
Tl1 -0.00305 -0.00312 -0.00559
Tl2 -0.00027 0.00030 -0.00037
Tl3 0.00159 -0.00072 -0.00460
Tl4 -0.00366 -0.00238 0.00084
Tl5 0.00103 0.00671 -0.00219
Tl6 0.00002 -0.00271 -0.00246
Tl7 -0.00043 0.00166 0.00269
Tl8 0.00058 0.00108 -0.00368

O16 moved by -0.00237 -0.00181 -0.01470
O1 0.00009 0.00270 -0.00482
O2 0.00465 0.00118 -0.00404
O3 0.00063 -0.00015 -0.00060
O4 0.00602 0.00097 -0.00247
O5 0.00095 0.00079 -0.00334
O6 -0.00101 0.00084 0.00157
O7 0.01766 0.00122 -0.01508
O8 0.00342 0.00225 -0.00248
O9 -0.00023 -0.00912 0.01657
O10 0.00456 0.00702 0.01544
O11 -0.00352 0.00752 -0.00020
O12 -0.00316 -0.00068 -0.00747
O13 -0.00486 -0.00102 -0.00787
O14 -0.00085 -0.00042 0.00398
O15 -0.00344 0.00047 0.01191
O16 0.01400 0.01920 0.09978
O17 0.00313 0.00420 -0.00061
O18 0.00252 -0.00322 -0.00087
O19 -0.00587 0.00046 -0.00718
O20 -0.00028 -0.00610 -0.00312
O21 -0.00962 0.00376 -0.00372
O22 -0.00999 -0.00303 -0.00079
O23 0.00249 -0.00100 0.00240
O24 -0.00072 -0.00143 -0.00620
O25 0.00183 -0.00113 -0.00153
O26 0.00290 -0.00035 0.00080
O27 -0.00394 0.00295 0.01511
O28 -0.00276 -0.00372 0.01681
O29 0.00178 0.00020 -0.03330
O30 0.00013 0.00002 0.00396
O31 0.00202 -0.00632 0.00005
O32 -0.00212 -0.00839 -0.00304
O33 0.00151 -0.00111 0.01373
O34 -0.00064 -0.00045 0.00384
O35 0.00203 0.00118 -0.00397
O36 0.00069 0.00098 -0.00612
Zn1 -0.01412 -0.01054 0.01249
Zn2 0.00337 0.00167 0.00503
Zn3 -0.01190 0.00307 0.00663
Zn4 -0.00193 -0.00294 0.00321
Zn5 0.00114 0.00028 0.00418
Zn6 -0.00239 0.00243 -0.00023
Zn7 0.00901 0.00882 -0.00413
Zn8 -0.00157 -0.00342 -0.00259
Ce1 -0.00265 0.00079 -0.01208
Ce2 0.01080 -0.00093 -0.02171
Ce3 0.00016 -0.00262 -0.01287
Ce4 -0.00397 -0.01627 0.01060
Ce5 0.00522 -0.00293 0.01039
Ce6 0.00385 0.00269 -0.01139
Ce7 -0.01166 -0.00204 -0.02598
Ce8 0.00261 0.00114 -0.01300
Ce9 -0.00383 0.00181 -0.02820
Ce10 -0.00198 0.00118 0.00288
Ce11 0.00176 0.01323 0.00444
Ce12 0.00028 -0.00660 -0.03278
Tl1 -0.00383 -0.00217 -0.00075
Tl2 -0.00011 0.00004 0.00300
Tl3 0.00230 -0.00013 0.00083
Tl4 -0.00454 -0.00225 0.00422
Tl5 0.00105 0.00648 0.00153
Tl6 0.00319 -0.00271 0.00251
Tl7 -0.00099 0.00050 0.00609
Tl8 0.00077 0.00129 0.00064

O17 moved by 0.01500 0.00000 -0.00004
O1 -0.00112 0.00313 -0.00201
O2 0.00320 0.01460 -0.01147
O3 -0.00035 -0.00085 0.00293
O4 0.00084 -0.00005 -0.00002
O5 0.00183 -0.00012 0.00019
O6 -0.00083 0.00063 -0.00101
O7 0.01047 0.00416 -0.00146
O8 0.00255 -0.00943 -0.00818
O9 0.00048 -0.00025 0.00213
O10 -0.00037 0.00096 0.00075
O11 0.02110 -0.00012 0.00357
O12 0.01434 -0.02452 0.00949
O13 0.02624 -0.00148 -0.00501
O14 0.01190 0.02214 0.00890
O15 -0.00062 -0.00008 0.00158
O16 0.00008 -0.00079 -0.00071
O17 -0.14913 -0.00002 -0.00644
O18 0.00308 -0.00263 0.00075
O19 -0.01502 -0.00596 0.01236
O20 -0.00149 0.00404 0.00936
O21 -0.00103 0.00055 -0.00011
O22 0.00144 -0.00052 0.00242
O23 0.00181 -0.00105 0.00108
O24 -0.00143 0.00156 0.00153
O25 0.00067 -0.00025 0.00215
O26 -0.00490 0.00012 0.00328
O27 -0.00654 0.00036 0.00092
O28 -0.00073 -0.00029 0.00227
O29 0.01630 0.02415 -0.00349
O30 0.01109 -0.02459 -0.00329
O31 -0.00574 -0.00024 0.00082
O32 0.00608 -0.00003 -0.00153
O33 0.00044 0.00049 -0.00181
O34 -0.00061 0.00028 0.00188
O35 0.00957 0.00223 -0.00071
O36 0.00016 0.00042 -0.00356
Zn1 -0.01085 -0.00893 0.00908
Zn2 0.00097 0.00152 0.00166
Zn3 -0.01679 0.00291 0.00492
Zn4 0.00431 -0.00289 0.00076
Zn5 0.00045 -0.00006 -0.00084
Zn6 -0.00011 0.00250 -0.00212
Zn7 0.01495 0.01090 -0.00489
Zn8 -0.00162 -0.00359 -0.00448
Ce1 -0.01137 -0.00147 -0.00255
Ce2 -0.01275 0.00149 -0.00207
Ce3 -0.00393 -0.00168 -0.00343
Ce4 0.01501 -0.01218 -0.00056
Ce5 0.01769 -0.00057 0.00670
Ce6 0.00097 0.00192 -0.00099
Ce7 0.02767 -0.00069 -0.00248
Ce8 0.02742 0.00033 -0.00230
Ce9 0.00005 -0.00379 -0.00165
Ce10 -0.00201 -0.00166 0.00091
Ce11 0.00152 0.00504 -0.00796
Ce12 0.00224 0.00462 -0.00543
Tl1 -0.00613 -0.00270 -0.00118
Tl2 -0.00007 0.00037 0.00127
Tl3 0.00026 -0.00116 -0.00488
Tl4 -0.00403 -0.00234 0.00242
Tl5 0.00109 0.00643 0.00000
Tl6 0.00160 -0.00271 -0.00009
Tl7 -0.00068 0.00104 0.00440
Tl8 0.00042 0.00090 -0.00174

O17 moved by -0.01500 0.00000 0.00004
O1 0.00050 0.00248 -0.00153
O2 0.00496 -0.01288 0.00861
O3 -0.00008 -0.00082 0.00277
O4 0.00061 -0.00007 -0.00002
O5 0.00172 0.00001 -0.00009
O6 -0.00085 0.00053 -0.00141
O7 0.01036 0.00423 -0.00153
O8 0.00453 0.01395 0.00783
O9 -0.00037 -0.00025 0.00157
O10 -0.00147 0.00102 -0.00010
O11 -0.02521 0.00104 -0.00045
O12 -0.01424 0.02386 -0.00862
O13 -0.03488 -0.00112 -0.00453
O14 -0.01186 -0.02278 -0.00549
O15 0.00062 0.00036 -0.00130
O16 -0.00013 -0.00139 0.00192
O17 0.15319 -0.00081 0.00233
O18 0.00185 -0.00290 0.00193
O19 0.00187 0.00555 -0.01860
O20 0.00024 -0.01689 -0.00696
O21 -0.00062 0.00058 -0.00010
O22 0.00177 -0.00057 0.00224
O23 0.00179 -0.00096 0.00072
O24 -0.00158 0.00137 0.00172
O25 0.00067 -0.00013 0.00233
O26 0.00871 -0.00004 0.00300
O27 0.00918 -0.00018 0.00124
O28 0.00057 -0.00004 0.00286
O29 -0.01483 -0.02353 0.01100
O30 -0.01234 0.02531 0.00501
O31 0.00685 0.00022 0.00018
O32 -0.00710 -0.00008 -0.00052
O33 -0.00020 0.00157 0.00132
O34 0.00071 -0.00016 -0.00072
O35 -0.00396 0.00140 -0.00117
O36 0.00205 0.00120 -0.00240
Zn1 -0.01078 -0.00890 0.00924
Zn2 0.00084 0.00152 0.00175
Zn3 -0.00771 0.00301 0.00306
Zn4 -0.00720 -0.00250 0.00000
Zn5 0.00050 -0.00014 -0.00080
Zn6 -0.00001 0.00251 -0.00211
Zn7 0.00416 0.00662 -0.00802
Zn8 -0.00177 -0.00382 -0.00510
Ce1 0.01049 -0.00033 -0.00019
Ce2 0.01266 0.00035 -0.00032
Ce3 -0.00470 -0.00163 -0.00100
Ce4 -0.01899 -0.00690 0.00818
Ce5 -0.01096 0.00019 0.00782
Ce6 0.00041 0.00184 0.00023
Ce7 -0.02748 0.00200 -0.00273
Ce8 -0.02660 -0.00171 -0.00315
Ce9 0.00019 -0.00380 -0.00277
Ce10 -0.00272 -0.00144 -0.00260
Ce11 0.00297 0.00731 0.00136
Ce12 0.00249 0.00475 -0.00810
Tl1 -0.00072 -0.00257 -0.00519
Tl2 -0.00031 -0.00003 0.00132
Tl3 0.00363 0.00030 0.00107
Tl4 -0.00417 -0.00229 0.00261
Tl5 0.00100 0.00675 -0.00069
Tl6 0.00160 -0.00272 0.00010
Tl7 -0.00073 0.00112 0.00436
Tl8 0.00093 0.00147 -0.00132

O17 moved by 0.00002 0.01500 -0.00001
O1 -0.00025 0.00269 -0.00129
O2 0.00539 0.00088 -0.00304
O3 -0.00019 -0.00081 0.00277
O4 0.00071 0.00006 -0.00012
O5 0.00180 -0.00006 0.00000
O6 -0.00075 0.00051 -0.00172
O7 0.01037 0.00395 -0.00163
O8 0.00111 0.00292 0.00194
O9 0.00000 0.00329 0.00176
O10 -0.00097 -0.00246 0.00024
O11 -0.00123 -0.00447 0.00145
O12 -0.02286 0.01262 0.00075
O13 -0.00424 -0.00174 -0.00520
O14 0.02257 0.01404 0.00083
O15 -0.00446 -0.00001 -0.00543
O16 0.00374 -0.00111 -0.00463
O17 0.00214 -0.09457 0.00392
O18 0.00229 -0.00272 0.00173
O19 -0.00864 -0.00191 -0.00652
O20 0.00081 -0.00596 0.00307
O21 -0.00086 0.00064 -0.00014
O22 0.00159 -0.00062 0.00235
O23 0.00180 -0.00105 0.00134
O24 -0.00147 0.00147 0.00205
O25 0.00070 -0.00023 0.00228
O26 0.00198 0.00111 0.00292
O27 0.00135 -0.01552 0.00222
O28 0.00010 0.01605 0.00287
O29 0.02252 0.01330 0.00530
O30 -0.01935 0.01357 -0.00343
O31 0.00066 0.01646 0.00059
O32 -0.00028 0.00623 -0.00086
O33 -0.00562 0.00115 0.00542
O34 0.00401 -0.00006 0.00616
O35 0.00278 0.00271 -0.00111
O36 0.00112 0.00099 -0.00323
Zn1 -0.01074 -0.00896 0.00936
Zn2 0.00081 0.00155 0.00183
Zn3 -0.01177 0.00299 0.00347
Zn4 -0.00161 -0.00366 -0.00106
Zn5 0.00047 -0.00005 -0.00075
Zn6 -0.00009 0.00246 -0.00221
Zn7 0.00936 0.00789 -0.00512
Zn8 -0.00172 -0.00390 -0.00485
Ce1 -0.00188 -0.00087 -0.00482
Ce2 0.00060 0.00123 0.00311
Ce3 -0.00441 0.00243 -0.00221
Ce4 -0.00283 0.01287 0.00170
Ce5 0.00458 0.02398 0.00704
Ce6 0.00066 -0.00217 -0.00025
Ce7 0.00138 0.00145 0.01104
Ce8 0.00038 -0.00139 -0.01812
Ce9 0.00007 -0.00772 -0.00226
Ce10 -0.00235 -0.01342 -0.00023
Ce11 0.00154 -0.00619 -0.00380
Ce12 0.00249 0.00859 -0.00708
Tl1 -0.00378 -0.00274 -0.00286
Tl2 -0.00017 0.00017 0.00139
Tl3 0.00207 0.00021 -0.00179
Tl4 -0.00418 -0.00228 0.00247
Tl5 0.00108 0.00678 -0.00046
Tl6 0.00161 -0.00272 0.00005
Tl7 -0.00071 0.00101 0.00444
Tl8 0.00076 0.00119 -0.00158

O17 moved by -0.00002 -0.01500 0.00001
O1 -0.00035 0.00290 -0.00234
O2 0.00278 0.00134 0.00004
O3 -0.00024 -0.00086 0.00285
O4 0.00074 -0.00018 0.00000
O5 0.00174 -0.00004 0.00002
O6 -0.00093 0.00063 -0.00077
O7 0.01047 0.00444 -0.00144
O8 0.00588 0.00121 -0.00238
O9 0.00010 -0.00379 0.00200
O10 -0.00087 0.00446 0.00049
O11 -0.00282 0.00543 0.00218
O12 0.02243 -0.01375 0.00049
O13 -0.00441 -0.00092 -0.00470
O14 -0.02318 -0.01434 0.00292
O15 0.00419 0.00029 0.00562
O16 -0.00355 -0.00107 0.00576
O17 0.00177 0.09408 -0.00211
O18 0.00264 -0.00284 0.00090
O19 -0.00427 0.00168 -0.00009
O20 -0.00199 -0.00727 -0.00079
O21 -0.00079 0.00050 -0.00016
O22 0.00163 -0.00047 0.00222
O23 0.00179 -0.00095 0.00036
O24 -0.00155 0.00147 0.00111
O25 0.00065 -0.00015 0.00211
O26 0.00180 -0.00105 0.00347
O27 0.00128 0.01570 -0.00030
O28 -0.00028 -0.01639 0.00195
O29 -0.02060 -0.01315 0.00257
O30 0.01856 -0.01236 0.00549
O31 0.00043 -0.01647 0.00077
O32 -0.00074 -0.00635 -0.00111
O33 0.00620 0.00091 -0.00600
O34 -0.00417 0.00018 -0.00509
O35 0.00284 0.00088 -0.00072
O36 0.00108 0.00066 -0.00283
Zn1 -0.01088 -0.00886 0.00904
Zn2 0.00099 0.00149 0.00166
Zn3 -0.01274 0.00302 0.00457
Zn4 -0.00128 -0.00169 0.00185
Zn5 0.00047 -0.00015 -0.00082
Zn6 -0.00003 0.00254 -0.00195
Zn7 0.00975 0.00953 -0.00775
Zn8 -0.00166 -0.00351 -0.00467
Ce1 0.00102 -0.00109 0.00176
Ce2 -0.00067 0.00074 -0.00581
Ce3 -0.00413 -0.00575 -0.00204
Ce4 -0.00406 -0.03193 0.00399
Ce5 0.00507 -0.02438 0.00526
Ce6 0.00080 0.00594 -0.00034
Ce7 -0.00115 0.00049 -0.01705
Ce8 0.00046 -0.00070 0.01183
Ce9 0.00009 0.00011 -0.00199
Ce10 -0.00225 0.01035 -0.00190
Ce11 0.00283 0.01861 -0.00313
Ce12 0.00212 0.00077 -0.00626
Tl1 -0.00312 -0.00257 -0.00345
Tl2 -0.00020 0.00017 0.00126
Tl3 0.00184 -0.00103 -0.00191
Tl4 -0.00402 -0.00236 0.00261
Tl5 0.00101 0.00641 -0.00018
Tl6 0.00160 -0.00271 0.00004
Tl7 -0.00071 0.00114 0.00437
Tl8 0.00059 0.00119 -0.00144

O17 moved by 0.00237 0.00181 0.01470
O1 -0.00085 0.00324 0.00120
O2 0.00236 -0.00692 -0.00045
O3 -0.00073 -0.00115 0.00560
O4 0.00070 0.00012 0.00232
O5 0.00185 -0.00066 0.00299
O6 -0.00067 0.00021 0.00135
O7 0.00926 0.00333 0.00243
O8 0.00074 0.01009 0.00150
O9 0.00026 0.00020 0.00012
O10 -0.00061 0.00050 -0.00282
O11 0.00001 -0.00085 -0.01332
O12 0.00730 -0.00216 -0.01256
O13 0.00064 -0.00033 0.00318
O14 0.01231 0.00462 -0.01099
O15 0.00572 -0.00122 0.00116
O16 -0.00501 -0.00231 0.00123
O17 -0.02707 -0.00849 -0.10229
O18 0.00247 -0.00190 0.00291
O19 -0.00378 -0.00569 0.01454
O20 0.00072 0.00377 0.00492
O21 -0.00082 0.00056 0.00262
O22 0.00135 -0.00062 0.00691
O23 0.00207 -0.00039 0.00407
O24 -0.00148 0.00216 0.00456
O25 0.00026 -0.00021 0.00537
O26 0.00155 0.00018 -0.00020
O27 0.00106 0.00018 0.04032
O28 0.00008 0.00112 0.00995
O29 -0.00073 0.00572 -0.01147
O30 -0.00387 -0.00774 -0.01428
O31 -0.00006 0.00195 -0.01063
O32 0.00086 0.00039 -0.00448
O33 -0.00791 0.00232 0.00137
O34 0.00645 0.00141 0.00257
O35 0.00299 0.00312 -0.00291
O36 0.00137 0.00020 -0.00019
Zn1 -0.01102 -0.00883 0.00649
Zn2 0.00149 0.00175 -0.00101
Zn3 -0.01247 0.00067 0.00245
Zn4 -0.00067 -0.00529 -0.00237
Zn5 0.00058 -0.00013 -0.00330
Zn6 -0.00012 0.00293 -0.00467
Zn7 0.01198 0.01286 -0.00848
Zn8 -0.00183 -0.00393 -0.00662
Ce1 -0.00280 0.00117 0.00840
Ce2 -0.00251 -0.00080 0.00824
Ce3 -0.01093 -0.00152 -0.00981
Ce4 0.01156 -0.00942 0.03287
Ce5 -0.00421 0.00360 0.03649
Ce6 -0.00165 0.00148 -0.00475
Ce7 0.00312 0.01815 0.01515
Ce8 0.00366 -0.01736 0.01273
Ce9 0.00242 -0.00389 -0.00642
Ce10 -0.00349 -0.00338 0.01270
Ce11 0.00272 0.00280 0.00662
Ce12 0.00988 0.00461 -0.01446
Tl1 -0.00315 -0.00164 -0.00463
Tl2 -0.00035 0.00026 -0.00052
Tl3 0.00065 -0.00232 -0.00674
Tl4 -0.00407 -0.00223 0.00052
Tl5 0.00101 0.00656 -0.00225
Tl6 0.00129 -0.00297 -0.00273
Tl7 -0.00041 0.00138 0.00295
Tl8 0.00056 0.00082 -0.00341

O17 moved by -0.00237 -0.00181 -0.01470
O1 0.00024 0.00236 -0.00480
O2 0.00580 0.00903 -0.00259
O3 0.00030 -0.00051 0.00005
O4 0.00075 -0.00024 -0.00240
O5 0.00169 0.00055 -0.00294
O6 -0.00101 0.00096 -0.00381
O7 0.01158 0.00506 -0.00547
O8 0.00621 -0.00583 -0.00197
O9 -0.00016 -0.00071 0.00366
O10 -0.00123 0.00150 0.00358
O11 -0.00395 0.00179 0.01664
O12 -0.00701 0.00078 0.01382
O13 -0.00914 -0.00231 -0.01296
O14 -0.01226 -0.00466 0.01482
O15 -0.00588 0.00154 -0.00087
O16 0.00510 0.00016 -0.00001
O17 0.02966 0.00840 0.10299
O18 0.00247 -0.00365 -0.00027
O19 -0.00906 0.00526 -0.02066
O20 -0.00188 -0.01673 -0.00258
O21 -0.00083 0.00057 -0.00287
O22 0.00186 -0.00048 -0.00235
O23 0.00152 -0.00164 -0.00233
O24 -0.00153 0.00074 -0.00136
O25 0.00109 -0.00017 -0.00095
O26 0.00223 -0.00012 0.00650
O27 0.00161 0.00002 -0.03980
O28 -0.00025 -0.00151 -0.00500
O29 0.00198 -0.00578 0.01920
O30 0.00247 0.00911 0.01614
O31 0.00115 -0.00202 0.01193
O32 -0.00187 -0.00052 0.00248
O33 0.00840 -0.00028 -0.00190
O34 -0.00653 -0.00133 -0.00145
O35 0.00263 0.00049 0.00102
O36 0.00082 0.00144 -0.00584
Zn1 -0.01061 -0.00899 0.01187
Zn2 0.00031 0.00128 0.00448
Zn3 -0.01206 0.00530 0.00559
Zn4 -0.00219 -0.00011 0.00316
Zn5 0.00037 -0.00007 0.00170
Zn6 0.00001 0.00208 0.00049
Zn7 0.00719 0.00465 -0.00439
Zn8 -0.00156 -0.00348 -0.00292
Ce1 0.00190 -0.00302 -0.01147
Ce2 0.00241 0.00268 -0.01097
Ce3 0.00251 -0.00181 0.00551
Ce4 -0.01673 -0.00970 -0.02616
Ce5 0.01309 -0.00402 -0.02375
Ce6 0.00309 0.00231 0.00406
Ce7 -0.00290 -0.01685 -0.02083
Ce8 -0.00280 0.01569 -0.01891
Ce9 -0.00224 -0.00370 0.00207
Ce10 -0.00115 0.00030 -0.01454
Ce11 0.00166 0.00956 -0.01326
Ce12 -0.00534 0.00475 0.00110
Tl1 -0.00375 -0.00365 -0.00168
Tl2 -0.00002 0.00008 0.00316
Tl3 0.00323 0.00145 0.00296
Tl4 -0.00413 -0.00241 0.00455
Tl5 0.00108 0.00662 0.00159
Tl6 0.00192 -0.00245 0.00279
Tl7 -0.00101 0.00078 0.00585
Tl8 0.00079 0.00155 0.00037

O18 moved by 0.01500 0.00000 -0.00004
O1 0.02809 -0.01004 -0.00166
O2 0.00260 0.00077 -0.00094
O3 0.00476 0.00448 0.01310
O4 0.00107 0.00057 -0.00006
O5 -0.00150 -0.00054 -0.00308
O6 -0.00043 0.00068 -0.00070
O7 0.00982 0.00399 -0.00106
O8 0.00598 -0.00004 -0.00859
O9 0.00004 -0.00023 0.00178
O10 -0.00087 0.00096 0.00030
O11 -0.00250 0.00038 0.00180
O12 -0.00024 -0.00059 -0.00035
O13 -0.00555 0.00098 -0.00176
O14 -0.00004 -0.00008 0.00159
O15 -0.00010 0.00015 0.00001
O16 0.00004 -0.00103 0.00053
O17 0.00251 -0.00050 -0.00026
O18 -0.15481 -0.02454 -0.02248
O19 -0.00481 0.00112 -0.00052
O20 0.00245 -0.00658 0.00192
O21 -0.00091 0.00026 -0.00043
O22 0.00164 -0.00033 0.00183
O23 0.00185 -0.00111 0.00043
O24 -0.00167 0.00140 0.00151
O25 0.00329 -0.00058 0.00432
O26 0.00335 0.00058 0.00214
O27 0.00129 0.00004 0.00072
O28 -0.00007 -0.00013 0.00232
O29 0.00070 -0.00008 0.00420
O30 -0.00054 0.00082 0.00116
O31 0.00084 0.00007 0.00033
O32 -0.00080 0.00009 -0.00084
O33 0.00023 0.00099 -0.00030
O34 -0.00004 0.00006 0.00041
O35 0.00095 -0.00204 0.00318
O36 0.01448 0.00688 0.00095
Zn1 -0.01073 -0.00944 0.00735
Zn2 0.00020 0.00158 0.00291
Zn3 -0.00204 0.00861 0.01786
Zn4 -0.00595 -0.00397 0.00480
Zn5 0.00272 0.00047 -0.00214
Zn6 -0.00068 0.00286 -0.00190
Zn7 0.00738 0.00826 -0.00361
Zn8 0.06129 0.04006 0.00510
Ce1 -0.00033 -0.00093 -0.00143
Ce2 0.00031 0.00093 -0.00115
Ce3 -0.00438 -0.00131 -0.00192
Ce4 -0.00401 -0.00963 0.00119
Ce5 0.00692 0.00265 0.00727
Ce6 0.00068 0.00154 0.00002
Ce7 -0.00022 0.00033 -0.00208
Ce8 0.00029 -0.00037 -0.00241
Ce9 0.00020 -0.00379 -0.00198
Ce10 -0.00040 -0.00395 0.00073
Ce11 0.00070 0.00660 -0.00410
Ce12 0.00253 0.00480 -0.00661
Tl1 -0.00024 -0.00308 -0.00110
Tl2 -0.00765 0.00006 -0.00170
Tl3 -0.00030 0.00298 -0.00459
Tl4 -0.00855 -0.00208 0.00008
Tl5 0.00636 0.00561 -0.00168
Tl6 0.00203 -0.00289 0.00050
Tl7 0.00134 0.00146 0.00346
Tl8 0.04146 -0.02411 -0.01434

O18 moved by -0.01500 0.00000 0.00004
O1 -0.02816 0.01544 -0.00194
O2 0.00555 0.00126 -0.00206
O3 -0.00520 -0.00616 -0.00742
O4 0.00036 -0.00069 0.00001
O5 0.00510 0.00038 0.00313
O6 -0.00124 0.00048 -0.00174
O7 0.01102 0.00441 -0.00198
O8 0.00090 0.00435 0.00821
O9 0.00006 -0.00027 0.00199
O10 -0.00097 0.00103 0.00043
O11 -0.00156 0.00056 0.00158
O12 0.00033 -0.00058 0.00151
O13 -0.00304 -0.00355 -0.00787
O14 0.00000 -0.00012 0.00206
O15 -0.00006 0.00015 0.00026
O16 0.00004 -0.00114 0.00067
O17 0.00128 -0.00013 -0.00010
O18 0.15530 0.01333 0.02139
O19 -0.00812 -0.00145 -0.00599
O20 -0.00364 -0.00648 0.00034
O21 -0.00074 0.00087 0.00020
O22 0.00157 -0.00076 0.00277
O23 0.00174 -0.00090 0.00134
O24 -0.00134 0.00153 0.00170
O25 -0.00196 0.00021 0.00007
O26 0.00044 -0.00053 0.00418
O27 0.00134 0.00012 0.00098
O28 -0.00010 -0.00020 0.00266
O29 0.00075 0.00018 0.00358
O30 -0.00068 0.00040 0.00075
O31 0.00026 -0.00008 0.00089
O32 -0.00022 -0.00021 -0.00113
O33 0.00018 0.00106 -0.00019
O34 0.00001 0.00004 0.00074
O35 0.00475 0.00552 -0.00489
O36 -0.01229 -0.00527 -0.00695
Zn1 -0.01089 -0.00837 0.01100
Zn2 0.00160 0.00146 0.00053
Zn3 -0.02223 -0.00247 -0.00940
Zn4 0.00308 -0.00141 -0.00400
Zn5 -0.00176 -0.00066 0.00057
Zn6 0.00058 0.00213 -0.00231
Zn7 0.01178 0.00922 -0.00928
Zn8 -0.05835 -0.04311 -0.01272
Ce1 -0.00056 -0.00093 -0.00157
Ce2 -0.00039 0.00095 -0.00149
Ce3 -0.00413 -0.00199 -0.00244
Ce4 -0.00307 -0.00946 0.00454
Ce5 0.00300 -0.00305 0.00501
Ce6 0.00075 0.00222 -0.00075
Ce7 0.00043 0.00020 -0.00284
Ce8 0.00054 -0.00025 -0.00282
Ce9 -0.00001 -0.00381 -0.00241
Ce10 -0.00418 0.00088 -0.00269
Ce11 0.00362 0.00576 -0.00269
Ce12 0.00208 0.00457 -0.00684
Tl1 -0.00664 -0.00212 -0.00521
Tl2 0.00744 0.00025 0.00434
Tl3 0.00417 -0.00389 0.00096
Tl4 0.00039 -0.00253 0.00495
Tl5 -0.00416 0.00727 0.00113
Tl6 0.00117 -0.00254 -0.00047
Tl7 -0.00276 0.00073 0.00534
Tl8 -0.04310 0.02824 0.01240

O18 moved by 0.00002 0.01500 -0.00001
O1 -0.00141 -0.00424 -0.00365
O2 0.00509 0.00280 -0.00232
O3 0.00358 0.00092 0.00864
O4 0.00041 0.00026 0.00060
O5 0.00168 0.00123 0.00254
O6 -0.00055 0.00060 -0.00039
O7 0.01023 0.00347 -0.00093
O8 0.00104 0.00093 0.00324
O9 0.00003 -0.00028 0.00229
O10 -0.00094 0.00102 0.00087
O11 -0.00206 0.00043 0.00286
O12 0.00013 -0.00098 0.00130
O13 -0.00288 0.00771 0.00000
O14 -0.00004 0.00029 0.00216
O15 -0.00008 0.00015 0.00066
O16 0.00005 -0.00108 0.00105
O17 0.00204 -0.00025 0.00068
O18 -0.01766 -0.08030 -0.04446
O19 -0.00635 0.00168 -0.00035
O20 0.00023 -0.00763 0.00162
O21 -0.00064 0.00086 0.00022
O22 0.00161 -0.00092 0.00302
O23 0.00166 -0.00109 0.00119
O24 -0.00126 0.00148 0.00169
O25 -0.00092 -0.00267 -0.00155
O26 0.00172 -0.00030 0.00293
O27 0.00133 0.00011 0.00138
O28 -0.00006 -0.00018 0.00291
O29 0.00072 -0.00059 0.00440
O30 -0.00064 0.00146 0.00137
O31 0.00048 -0.00007 0.00070
O32 -0.00045 -0.00014 -0.00138
O33 0.00020 0.00103 0.00017
O34 -0.00001 0.00005 0.00102
O35 0.00124 0.00350 -0.00722
O36 0.00642 0.02049 -0.00329
Zn1 -0.01059 -0.00889 0.00748
Zn2 0.00106 0.00131 0.00084
Zn3 -0.00763 0.01261 0.02936
Zn4 -0.00091 -0.00142 0.00143
Zn5 0.00061 0.00222 -0.00144
Zn6 0.00033 0.00200 -0.00160
Zn7 0.00943 0.00650 -0.00513
Zn8 0.02947 0.01798 0.00479
Ce1 -0.00043 -0.00138 -0.00234
Ce2 -0.00008 0.00136 -0.00230
Ce3 -0.00408 -0.00144 -0.00324
Ce4 -0.00467 -0.00948 0.00037
Ce5 0.00628 -0.00174 0.00360
Ce6 0.00059 0.00169 -0.00133
Ce7 0.00013 0.00047 -0.00349
Ce8 0.00040 -0.00052 -0.00349
Ce9 0.00021 -0.00384 -0.00297
Ce10 -0.00384 -0.00019 -0.00028
Ce11 0.00387 0.00705 -0.00269
Ce12 0.00224 0.00483 -0.00768
Tl1 -0.00644 -0.00880 -0.00190
Tl2 0.00165 -0.00359 0.00077
Tl3 0.00262 0.00043 -0.00434
Tl4 -0.00240 -0.00037 0.00292
Tl5 -0.00663 0.02263 -0.00021
Tl6 0.00120 -0.00257 -0.00009
Tl7 -0.00062 -0.00312 0.00357
Tl8 -0.01565 0.01664 0.00542

O18 moved by -0.00002 -0.01500 0.00001
O1 0.00063 0.01000 0.00006
O2 0.00306 -0.00080 -0.00068
O3 -0.00403 -0.00260 -0.00299
O4 0.00105 -0.00038 -0.00068
O5 0.00184 -0.00136 -0.00249
O6 -0.00113 0.00056 -0.00207
O7 0.01061 0.00493 -0.00212
O8 0.00590 0.00342 -0.00357
O9 0.00008 -0.00022 0.00146
O10 -0.00090 0.00097 -0.00016
O11 -0.00200 0.00051 0.00050
O12 -0.00005 -0.00019 -0.00016
O13 -0.00574 -0.01032 -0.00980
O14 0.00001 -0.00049 0.00148
O15 -0.00007 0.00015 -0.00041
O16 0.00003 -0.00108 0.00014
O17 0.00176 -0.00038 -0.00105
O18 0.02080 0.07531 0.04615
O19 -0.00657 -0.00199 -0.00614
O20 -0.00140 -0.00542 0.00069
O21 -0.00101 0.00026 -0.00047
O22 0.00161 -0.00016 0.00157
O23 0.00193 -0.00093 0.00056
O24 -0.00175 0.00144 0.00151
O25 0.00224 0.00233 0.00598
O26 0.00208 0.00035 0.00338
O27 0.00129 0.00005 0.00031
O28 -0.00011 -0.00014 0.00205
O29 0.00073 0.00070 0.00336
O30 -0.00058 -0.00024 0.00052
O31 0.00062 0.00007 0.00051
O32 -0.00057 0.00003 -0.00060
O33 0.00022 0.00101 -0.00068
O34 -0.00002 0.00006 0.00011
O35 0.00439 -0.00005 0.00544
O36 -0.00415 -0.01887 -0.00277
Zn1 -0.01103 -0.00894 0.01088
Zn2 0.00073 0.00173 0.00262
Zn3 -0.01693 -0.00613 -0.02151
Zn4 -0.00195 -0.00395 -0.00066
Zn5 0.00034 -0.00242 -0.00012
Zn6 -0.00045 0.00301 -0.00259
Zn7 0.00970 0.01102 -0.00773
Zn8 -0.03096 -0.02535 -0.01377
Ce1 -0.00046 -0.00048 -0.00062
Ce2 0.00000 0.00052 -0.00031
Ce3 -0.00444 -0.00186 -0.00109
Ce4 -0.00236 -0.00963 0.00539
Ce5 0.00359 0.00134 0.00873
Ce6 0.00084 0.00207 0.00063
Ce7 0.00008 0.00006 -0.00140
Ce8 0.00043 -0.00010 -0.00170
Ce9 -0.00002 -0.00376 -0.00139
Ce10 -0.00075 -0.00287 -0.00166
Ce11 0.00048 0.00534 -0.00408
Ce12 0.00236 0.00454 -0.00574
Tl1 -0.00046 0.00354 -0.00436
Tl2 -0.00204 0.00399 0.00182
Tl3 0.00127 -0.00133 0.00066
Tl4 -0.00579 -0.00428 0.00214
Tl5 0.00955 -0.01073 -0.00020
Tl6 0.00201 -0.00287 0.00013
Tl7 -0.00079 0.00531 0.00518
Tl8 0.01632 -0.01421 -0.00818

O18 moved by 0.00237 0.00181 0.01470
O1 0.00588 -0.00256 -0.00743
O2 0.00370 0.00096 -0.00513
O3 0.00691 0.00434 0.01488
O4 0.00048 0.00044 0.00208
O5 -0.00496 0.00534 0.00690
O6 -0.00050 0.00054 0.00113
O7 0.00989 0.00320 0.00206
O8 -0.00675 0.00521 0.00986
O9 0.00003 -0.00039 0.00416
O10 -0.00086 0.00110 0.00260
O11 -0.00165 0.00057 0.00413
O12 0.00010 -0.00046 0.00357
O13 -0.00239 0.00724 0.00276
O14 -0.00032 -0.00040 0.00357
O15 -0.00021 0.00017 0.00241
O16 0.00017 -0.00101 0.00281
O17 0.00144 0.00007 0.00154
O18 -0.04600 -0.05854 -0.15644
O19 -0.00573 0.00098 -0.00626
O20 0.00362 -0.00566 0.00130
O21 -0.00071 0.00149 0.00236
O22 0.00117 -0.00126 0.00473
O23 0.00199 -0.00092 0.00268
O24 -0.00154 0.00123 0.00325
O25 0.00266 -0.00373 0.00201
O26 0.00188 -0.00138 0.00049
O27 0.00129 0.00019 0.00303
O28 -0.00009 -0.00025 0.00463
O29 0.00093 0.00053 0.00610
O30 -0.00018 -0.00007 0.00263
O31 0.00038 -0.00020 0.00247
O32 -0.00046 0.00003 0.00240
O33 0.00033 0.00099 0.00189
O34 -0.00012 0.00000 0.00267
O35 0.00754 -0.01470 0.01711
O36 0.00360 0.00265 -0.00658
Zn1 -0.01096 -0.00926 0.00523
Zn2 0.00219 0.00136 -0.00157
Zn3 0.00233 0.03147 0.09790
Zn4 0.00007 -0.00195 0.00645
Zn5 -0.00087 0.00189 -0.00951
Zn6 -0.00013 0.00280 -0.00415
Zn7 0.00905 0.00858 -0.00215
Zn8 0.02652 0.01960 0.00972
Ce1 -0.00055 -0.00060 -0.00596
Ce2 -0.00026 0.00063 -0.00617
Ce3 -0.00363 -0.00141 -0.00635
Ce4 -0.00744 -0.01191 0.00085
Ce5 0.00768 -0.00568 0.00171
Ce6 0.00084 0.00160 -0.00446
Ce7 0.00030 0.00008 -0.00694
Ce8 0.00054 -0.00018 -0.00653
Ce9 -0.00004 -0.00349 -0.00638
Ce10 0.00346 0.00288 -0.00631
Ce11 -0.00431 0.00744 -0.00754
Ce12 0.00253 0.00495 -0.01146
Tl1 -0.00319 -0.00002 0.00223
Tl2 -0.00083 -0.00185 0.00094
Tl3 0.00036 0.00002 0.00101
Tl4 -0.00568 -0.00099 0.00176
Tl5 0.00103 0.00861 0.00448
Tl6 0.00170 -0.00248 -0.00122
Tl7 -0.00018 -0.00302 0.00360
Tl8 -0.00194 0.00528 0.00854

O18 moved by -0.00237 -0.00181 -0.01470
O1 -0.00658 0.00823 0.00385
O2 0.00444 0.00106 0.00222
O3 -0.00719 -0.00590 -0.00910
O4 0.00098 -0.00056 -0.00217
O5 0.00833 -0.00529 -0.00663
O6 -0.00117 0.00061 -0.00360
O7 0.01096 0.00521 -0.00511
O8 0.01390 -0.00095 -0.01043
O9 0.00008 -0.00011 -0.00042
O10 -0.00098 0.00089 -0.00189
O11 -0.00242 0.00037 -0.00076
O12 -0.00002 -0.00072 -0.00245
O13 -0.00627 -0.00996 -0.01262
O14 0.00030 0.00021 0.00006
O15 0.00007 0.00013 -0.00217
O16 -0.00010 -0.00115 -0.00163
O17 0.00237 -0.00071 -0.00190
O18 0.05134 0.05532 0.17065
O19 -0.00720 -0.00131 -0.00008
O20 -0.00488 -0.00743 0.00097
O21 -0.00094 -0.00035 -0.00261
O22 0.00204 0.00016 -0.00015
O23 0.00161 -0.00109 -0.00095
O24 -0.00147 0.00169 -0.00006
O25 -0.00122 0.00324 0.00246
O26 0.00191 0.00146 0.00588
O27 0.00133 -0.00004 -0.00134
O28 -0.00008 -0.00007 0.00032
O29 0.00052 -0.00043 0.00165
O30 -0.00105 0.00132 -0.00073
O31 0.00072 0.00019 -0.00127
O32 -0.00056 -0.00014 -0.00441
O33 0.00009 0.00105 -0.00241
O34 0.00009 0.00010 -0.00154
O35 -0.00198 0.01858 -0.01926
O36 -0.00144 -0.00108 0.00055
Zn1 -0.01067 -0.00857 0.01313
Zn2 -0.00037 0.00168 0.00501
Zn3 -0.02836 -0.02869 -0.10038
Zn4 -0.00294 -0.00342 -0.00575
Zn5 0.00178 -0.00207 0.00773
Zn6 0.00001 0.00221 -0.00004
Zn7 0.01009 0.00890 -0.01081
Zn8 -0.02882 -0.02644 -0.01958
Ce1 -0.00033 -0.00126 0.00302
Ce2 0.00019 0.00125 0.00358
Ce3 -0.00488 -0.00189 0.00203
Ce4 0.00045 -0.00713 0.00485
Ce5 0.00220 0.00536 0.01061
Ce6 0.00060 0.00216 0.00379
Ce7 -0.00009 0.00046 0.00206
Ce8 0.00029 -0.00045 0.00135
Ce9 0.00022 -0.00412 0.00203
Ce10 -0.00811 -0.00600 0.00439
Ce11 0.00873 0.00492 0.00079
Ce12 0.00210 0.00442 -0.00195
Tl1 -0.00369 -0.00528 -0.00861
Tl2 0.00044 0.00218 0.00174
Tl3 0.00358 -0.00084 -0.00480
Tl4 -0.00256 -0.00365 0.00333
Tl5 0.00094 0.00473 -0.00515
Tl6 0.00152 -0.00294 0.00129
Tl7 -0.00125 0.00511 0.00519
Tl8 0.00349 -0.00307 -0.01173

O19 moved by 0.01500 0.00000 -0.00004
O1 -0.00177 0.00367 -0.00390
O2 0.02817 0.00883 0.00752
O3 -0.00083 -0.00035 0.00070
O4 0.00075 -0.00014 -0.00037
O5 0.00193 0.00020 -0.00030
O6 -0.00092 0.00069 -0.00144
O7 0.01061 0.00437 -0.00214
O8 0.00835 0.00071 0.00074
O9 0.00013 -0.00020 0.00155
O10 -0.00089 0.00093 -0.00029
O11 0.00545 -0.00010 -0.00091
O12 0.00051 0.00013 0.00240
O13 0.01491 0.00317 -0.00380
O14 0.00009 -0.00098 0.00471
O15 0.00018 0.00019 0.00002
O16 -0.00020 -0.00110 0.00001
O17 -0.00659 -0.00248 0.00409
O18 0.00411 -0.00268 0.00181
O19 -0.13848 -0.12344 0.05226
O20 -0.00492 0.00585 0.00478
O21 -0.00083 0.00046 -0.00039
O22 0.00162 -0.00049 0.00211
O23 0.00162 -0.00107 0.00071
O24 -0.00141 0.00146 0.00128
O25 0.00000 -0.00044 0.00090
O26 -0.00071 0.01225 0.00938
O27 0.00130 0.00009 0.00087
O28 -0.00015 -0.00017 0.00248
O29 0.00022 0.00749 -0.00132
O30 -0.00185 -0.00699 -0.00451
O31 -0.00139 0.00002 0.00234
O32 0.00139 -0.00004 0.00006
O33 -0.00005 0.00102 -0.00094
O34 0.00019 0.00002 0.00055
O35 0.00606 0.00308 -0.00083
O36 0.00838 0.00868 -0.00730
Zn1 -0.01072 -0.00891 0.00965
Zn2 0.00078 0.00144 0.00202
Zn3 -0.01467 0.00023 0.00320
Zn4 0.00159 -0.00004 0.00056
Zn5 0.00032 -0.00010 -0.00048
Zn6 -0.00001 0.00237 -0.00170
Zn7 0.06568 0.05978 -0.04283
Zn8 -0.00248 -0.00604 -0.00368
Ce1 -0.00277 0.00042 -0.00054
Ce2 -0.00206 -0.00030 -0.00006
Ce3 -0.00443 -0.00165 -0.00175
Ce4 0.03061 0.00336 -0.03295
Ce5 -0.01399 0.00803 -0.00662
Ce6 0.00063 0.00188 0.00005
Ce7 0.00192 0.00004 -0.00240
Ce8 0.00299 0.00005 -0.00296
Ce9 0.00017 -0.00382 -0.00150
Ce10 -0.00515 -0.00629 -0.00784
Ce11 0.00561 0.00779 -0.00607
Ce12 0.00238 0.00464 -0.00591
Tl1 -0.00938 -0.00147 -0.00136
Tl2 0.00132 0.00068 0.00415
Tl3 0.01842 0.01096 0.01841
Tl4 -0.00283 -0.00259 0.00321
Tl5 0.00023 0.00800 0.00139
Tl6 0.00142 -0.00258 0.00001
Tl7 -0.00114 0.00112 0.00474
Tl8 0.00060 0.00044 -0.00158

O19 moved by -0.01500 0.00000 0.00004
O1 0.00114 0.00195 0.00032
O2 -0.02034 -0.00702 -0.01057
O3 0.00040 -0.00131 0.00494
O4 0.00070 0.00002 0.00028
O5 0.00161 -0.00031 0.00034
O6 -0.00076 0.00047 -0.00103
O7 0.01023 0.00404 -0.00092
O8 -0.00134 0.00367 -0.00117
O9 -0.00003 -0.00030 0.00219
O10 -0.00095 0.00105 0.00099
O11 -0.00957 0.00104 0.00429
O12 -0.00042 -0.00129 -0.00129
O13 -0.02324 -0.00564 -0.00597
O14 -0.00011 0.00078 -0.00109
O15 -0.00033 0.00011 0.00022
O16 0.00028 -0.00106 0.00116
O17 0.01038 0.00185 -0.00447
O18 0.00080 -0.00288 0.00085
O19 0.12829 0.12703 -0.06000
O20 0.00360 -0.01897 -0.00241
O21 -0.00083 0.00067 0.00013
O22 0.00159 -0.00060 0.00246
O23 0.00197 -0.00094 0.00103
O24 -0.00160 0.00146 0.00191
O25 0.00135 0.00006 0.00353
O26 0.00456 -0.01207 -0.00298
O27 0.00132 0.00006 0.00081
O28 -0.00002 -0.00015 0.00247
O29 0.00125 -0.00737 0.00909
O30 0.00058 0.00818 0.00643
O31 0.00251 -0.00003 -0.00112
O32 -0.00242 -0.00008 -0.00206
O33 0.00047 0.00103 0.00043
O34 -0.00022 0.00009 0.00057
O35 -0.00048 0.00053 -0.00103
O36 -0.00614 -0.00712 0.00127
Zn1 -0.01091 -0.00891 0.00872
Zn2 0.00102 0.00160 0.00144
Zn3 -0.00980 0.00569 0.00478
Zn4 -0.00452 -0.00539 0.00021
Zn5 0.00062 -0.00010 -0.00111
Zn6 -0.00011 0.00263 -0.00248
Zn7 -0.04942 -0.04707 0.03207
Zn8 -0.00091 -0.00139 -0.00586
Ce1 0.00190 -0.00227 -0.00240
Ce2 0.00200 0.00218 -0.00253
Ce3 -0.00408 -0.00166 -0.00256
Ce4 -0.03746 -0.02184 0.03731
Ce5 0.02392 -0.00839 0.01911
Ce6 0.00079 0.00188 -0.00072
Ce7 -0.00173 0.00049 -0.00247
Ce8 -0.00217 -0.00067 -0.00222
Ce9 0.00002 -0.00378 -0.00284
Ce10 0.00044 0.00319 0.00592
Ce11 -0.00113 0.00457 -0.00076
Ce12 0.00223 0.00473 -0.00750
Tl1 0.00250 -0.00380 -0.00501
Tl2 -0.00169 -0.00035 -0.00151
Tl3 -0.01452 -0.01146 -0.02159
Tl4 -0.00537 -0.00205 0.00185
Tl5 0.00187 0.00518 -0.00208
Tl6 0.00180 -0.00285 0.00005
Tl7 -0.00028 0.00103 0.00405
Tl8 0.00076 0.00194 -0.00145

O19 moved by 0.00002 0.01500 -0.00001
O1 -0.00098 0.00463 -0.00042
O2 0.01613 0.00078 0.00514
O3 -0.00078 -0.00005 0.00139
O4 0.00063 -0.00013 -0.00055
O5 0.00166 0.00024 -0.00057
O6 -0.00093 0.00072 -0.00151
O7 0.01056 0.00440 -0.00213
O8 0.00282 0.00692 -0.00084
O9 0.00007 0.00000 0.00163
O10 -0.00095 0.00075 -0.00017
O11 0.00378 -0.00033 -0.00253
O12 0.00012 0.00084 0.00120
O13 0.00357 -0.00251 -0.00275
O14 -0.00009 -0.00148 0.00345
O15 0.00000 0.00023 -0.00024
O16 -0.00003 -0.00103 -0.00004
O17 -0.00388 -0.00213 -0.00459
O18 0.00375 -0.00095 0.00207
O19 -0.12957 -0.14768 0.04818
O20 0.00592 0.02169 -0.00206
O21 -0.00073 0.00033 -0.00036
O22 0.00167 -0.00040 0.00207
O23 0.00159 -0.00113 0.00078
O24 -0.00133 0.00140 0.00144
O25 0.00059 -0.00037 0.00177
O26 0.00706 0.02738 0.01424
O27 0.00133 -0.00020 0.00024
O28 -0.00009 0.00004 0.00242
O29 0.00065 0.00471 0.00166
O30 -0.00258 -0.00478 0.00514
O31 -0.00066 0.00053 0.00288
O32 0.00055 0.00047 -0.00014
O33 0.00019 0.00097 -0.00019
O34 0.00000 -0.00002 0.00059
O35 0.00446 0.00451 -0.00130
O36 0.00708 0.00703 -0.00737
Zn1 -0.01071 -0.00900 0.00963
Zn2 0.00072 0.00142 0.00216
Zn3 -0.01423 0.00120 0.00294
Zn4 0.00172 -0.01149 0.00024
Zn5 0.00041 -0.00031 -0.00057
Zn6 0.00002 0.00260 -0.00172
Zn7 0.06417 0.07118 -0.04807
Zn8 -0.00172 -0.00741 -0.00386
Ce1 -0.00045 0.00040 -0.00152
Ce2 -0.00120 -0.00034 0.00002
Ce3 -0.00426 -0.00160 -0.00162
Ce4 0.01221 0.01714 -0.02777
Ce5 0.00689 0.00639 0.00453
Ce6 0.00075 0.00185 0.00012
Ce7 0.00118 -0.00165 -0.00125
Ce8 0.00055 0.00166 -0.00327
Ce9 0.00003 -0.00396 -0.00161
Ce10 -0.00795 -0.00616 -0.00665
Ce11 0.00907 -0.00892 -0.00926
Ce12 0.00217 0.00482 -0.00596
Tl1 -0.00246 -0.00146 -0.00357
Tl2 0.00141 0.00096 0.00492
Tl3 0.01175 0.01476 0.01800
Tl4 -0.00346 -0.00267 0.00235
Tl5 0.00074 0.00751 -0.00069
Tl6 0.00145 -0.00262 -0.00004
Tl7 -0.00120 0.00112 0.00512
Tl8 0.00086 -0.00071 -0.00106

O19 moved by -0.00002 -0.01500 0.00001
O1 0.00037 0.00097 -0.00313
O2 -0.00794 0.00131 -0.00806
O3 0.00036 -0.00161 0.00425
O4 0.00082 0.00001 0.00047
O5 0.00188 -0.00034 0.00063
O6 -0.00075 0.00044 -0.00095
O7 0.01029 0.00400 -0.00092
O8 0.00414 -0.00266 0.00041
O9 0.00004 -0.00050 0.00211
O10 -0.00089 0.00124 0.00087
O11 -0.00785 0.00129 0.00594
O12 -0.00004 -0.00204 -0.00007
O13 -0.01223 -0.00017 -0.00697
O14 0.00006 0.00132 0.00020
O15 -0.00014 0.00007 0.00048
O16 0.00011 -0.00114 0.00121
O17 0.00768 0.00146 0.00430
O18 0.00117 -0.00461 0.00059
O19 0.12109 0.15115 -0.05683
O20 -0.00687 -0.03419 0.00420
O21 -0.00091 0.00080 0.00010
O22 0.00154 -0.00069 0.00252
O23 0.00200 -0.00089 0.00096
O24 -0.00168 0.00152 0.00175
O25 0.00076 -0.00001 0.00265
O26 -0.00347 -0.02770 -0.00803
O27 0.00130 0.00036 0.00145
O28 -0.00008 -0.00036 0.00253
O29 0.00081 -0.00471 0.00614
O30 0.00138 0.00605 -0.00333
O31 0.00174 -0.00054 -0.00171
O32 -0.00155 -0.00058 -0.00189
O33 0.00022 0.00107 -0.00033
O34 -0.00004 0.00013 0.00053
O35 0.00122 -0.00089 -0.00054
O36 -0.00493 -0.00536 0.00126
Zn1 -0.01092 -0.00882 0.00874
Zn2 0.00108 0.00162 0.00131
Zn3 -0.01029 0.00479 0.00505
Zn4 -0.00459 0.00609 0.00048
Zn5 0.00053 0.00012 -0.00103
Zn6 -0.00014 0.00240 -0.00246
Zn7 -0.05016 -0.05747 0.03775
Zn8 -0.00167 -0.00003 -0.00567
Ce1 -0.00045 -0.00229 -0.00142
Ce2 0.00113 0.00225 -0.00261
Ce3 -0.00426 -0.00170 -0.00269
Ce4 -0.01881 -0.03653 0.03275
Ce5 0.00292 -0.00665 0.00773
Ce6 0.00068 0.00191 -0.00080
Ce7 -0.00096 0.00222 -0.00362
Ce8 0.00029 -0.00232 -0.00191
Ce9 0.00016 -0.00364 -0.00273
Ce10 0.00332 0.00300 0.00473
Ce11 -0.00470 0.02136 0.00266
Ce12 0.00243 0.00455 -0.00744
Tl1 -0.00449 -0.00385 -0.00276
Tl2 -0.00177 -0.00061 -0.00227
Tl3 -0.00752 -0.01552 -0.02107
Tl4 -0.00474 -0.00197 0.00271
Tl5 0.00134 0.00568 0.00004
Tl6 0.00177 -0.00281 0.00010
Tl7 -0.00023 0.00104 0.00367
Tl8 0.00049 0.00310 -0.00198

O19 moved by 0.00237 0.00181 0.01470
O1 -0.00134 0.00615 -0.00433
O2 0.01081 0.00589 -0.01019
O3 -0.00203 -0.00098 0.00617
O4 0.00041 0.00007 0.00325
O5 0.00166 -0.00058 0.00254
O6 -0.00077 0.00094 0.00215
O7 0.00941 0.00337 0.00305
O8 0.00355 0.00027 -0.00468
O9 -0.00013 -0.00023 0.00524
O10 -0.00096 0.00099 0.00419
O11 -0.01199 0.00101 0.00927
O12 0.00058 -0.00254 0.00043
O13 -0.01357 -0.00223 -0.01985
O14 0.00070 0.00170 0.00127
O15 0.00016 0.00001 0.00359
O16 -0.00007 -0.00113 0.00442
O17 0.01498 -0.00398 0.01540
O18 0.00560 0.00033 -0.00239
O19 0.01026 0.01158 -0.10727
O20 -0.00001 -0.01523 -0.01565
O21 -0.00035 0.00024 0.00361
O22 0.00154 0.00000 0.00647
O23 0.00149 -0.00099 0.00497
O24 -0.00087 0.00133 0.00557
O25 -0.00022 -0.00086 0.00429
O26 0.00505 0.00234 -0.00297
O27 0.00142 0.00011 0.00569
O28 0.00008 -0.00014 0.00615
O29 0.00077 -0.01008 0.01116
O30 -0.00369 0.01396 0.01284
O31 0.00215 0.00045 0.00019
O32 -0.00223 0.00043 -0.00131
O33 0.00002 0.00114 0.00428
O34 0.00014 0.00016 0.00424
O35 0.00102 0.00016 -0.00685
O36 -0.00395 -0.00450 0.00188
Zn1 -0.01079 -0.00921 0.00560
Zn2 0.00146 0.00123 -0.00114
Zn3 -0.01190 0.00466 0.01238
Zn4 -0.00280 -0.00493 0.00887
Zn5 0.00046 -0.00007 -0.00371
Zn6 0.00006 0.00317 -0.00499
Zn7 0.00442 0.00234 0.00428
Zn8 -0.00212 -0.00238 -0.00530
Ce1 0.00261 -0.00327 -0.00885
Ce2 0.00214 0.00313 -0.00804
Ce3 -0.00359 -0.00184 -0.00989
Ce4 -0.01277 -0.01527 0.04657
Ce5 -0.00606 0.00124 0.01213
Ce6 0.00063 0.00189 -0.00739
Ce7 -0.00199 0.00413 -0.01029
Ce8 -0.00305 -0.00435 -0.01221
Ce9 0.00008 -0.00304 -0.00950
Ce10 -0.00401 -0.00206 0.00369
Ce11 0.00473 -0.00036 0.00325
Ce12 0.00260 0.00455 -0.01483
Tl1 -0.00496 -0.00300 0.00600
Tl2 0.00015 0.00101 -0.00088
Tl3 0.01677 0.01441 0.04021
Tl4 -0.00190 -0.00256 0.00074
Tl5 0.00004 0.00559 -0.00042
Tl6 0.00078 -0.00253 -0.00407
Tl7 -0.00035 0.00136 0.00269
Tl8 -0.00021 -0.00294 -0.00172

O19 moved by -0.00237 -0.00181 -0.01470
O1 0.00070 -0.00052 0.00070
O2 -0.00245 -0.00381 0.00734
O3 0.00160 -0.00067 -0.00054
O4 0.00103 -0.00019 -0.00333
O5 0.00189 0.00048 -0.00248
O6 -0.00091 0.00022 -0.00460
O7 0.01144 0.00504 -0.00610
O8 0.00351 0.00399 0.00427
O9 0.00023 -0.00027 -0.00148
O10 -0.00088 0.00100 -0.00347
O11 0.00800 -0.00008 -0.00591
O12 -0.00050 0.00137 0.00075
O13 0.00491 -0.00045 0.01025
O14 -0.00074 -0.00189 0.00243
O15 -0.00031 0.00029 -0.00333
O16 0.00015 -0.00103 -0.00324
O17 -0.01138 0.00346 -0.01598
O18 -0.00057 -0.00581 0.00502
O19 -0.02679 -0.01543 0.10087
O20 -0.00130 0.00201 0.01810
O21 -0.00130 0.00089 -0.00386
O22 0.00167 -0.00109 -0.00188
O23 0.00210 -0.00103 -0.00322
O24 -0.00214 0.00159 -0.00237
O25 0.00157 0.00048 0.00011
O26 -0.00120 -0.00203 0.00947
O27 0.00120 0.00004 -0.00401
O28 -0.00025 -0.00019 -0.00118
O29 0.00067 0.01025 -0.00341
O30 0.00257 -0.01292 -0.01107
O31 -0.00106 -0.00046 0.00107
O32 0.00122 -0.00055 -0.00065
O33 0.00039 0.00091 -0.00478
O34 -0.00017 -0.00006 -0.00310
O35 0.00460 0.00347 0.00496
O36 0.00617 0.00619 -0.00793
Zn1 -0.01084 -0.00862 0.01276
Zn2 0.00034 0.00181 0.00460
Zn3 -0.01263 0.00129 -0.00429
Zn4 -0.00010 -0.00041 -0.00802
Zn5 0.00048 -0.00013 0.00210
Zn6 -0.00018 0.00184 0.00081
Zn7 0.01503 0.01549 -0.01777
Zn8 -0.00129 -0.00507 -0.00423
Ce1 -0.00352 0.00142 0.00588
Ce2 -0.00222 -0.00125 0.00541
Ce3 -0.00491 -0.00147 0.00553
Ce4 0.00733 -0.00250 -0.04290
Ce5 0.01591 -0.00157 -0.00005
Ce6 0.00080 0.00186 0.00668
Ce7 0.00221 -0.00365 0.00538
Ce8 0.00392 0.00376 0.00702
Ce9 0.00011 -0.00455 0.00514
Ce10 -0.00069 -0.00108 -0.00573
Ce11 -0.00027 0.01273 -0.01022
Ce12 0.00203 0.00482 0.00141
Tl1 -0.00189 -0.00230 -0.01226
Tl2 -0.00049 -0.00066 0.00355
Tl3 -0.01140 -0.01348 -0.04117
Tl4 -0.00626 -0.00209 0.00431
Tl5 0.00201 0.00760 -0.00022
Tl6 0.00242 -0.00289 0.00410
Tl7 -0.00108 0.00079 0.00610
Tl8 0.00155 0.00520 -0.00130

O20 moved by 0.01500 0.00000 -0.00004
O1 0.00764 0.00302 -0.01526
O2 0.00863 -0.00078 -0.00101
O3 -0.00003 -0.00150 0.00211
O4 0.00077 -0.00011 -0.00016
O5 0.00182 0.00001 0.00018
O6 -0.00085 0.00045 -0.00144
O7 0.01052 0.00425 -0.00168
O8 0.02244 0.00197 0.00301
O9 0.00009 -0.00031 0.00158
O10 -0.00088 0.00105 0.00007
O11 -0.00229 -0.00009 0.00105
O12 0.00054 -0.00007 0.00115
O13 0.01735 -0.02670 -0.01097
O14 0.00054 -0.00058 0.00164
O15 -0.00003 0.00014 0.00000
O16 -0.00003 -0.00108 0.00027
O17 0.00105 0.00108 0.00110
O18 0.00555 -0.00195 0.00512
O19 -0.01067 0.00628 -0.00264
O20 -0.14573 0.03105 0.05702
O21 -0.00088 0.00064 -0.00028
O22 0.00155 -0.00055 0.00211
O23 0.00181 -0.00090 0.00066
O24 -0.00155 0.00148 0.00137
O25 0.00077 -0.00001 0.00197
O26 0.01199 -0.02896 0.01217
O27 0.00131 0.00001 0.00081
O28 -0.00008 -0.00012 0.00245
O29 -0.00571 0.00012 0.00152
O30 -0.00098 0.00033 -0.00002
O31 -0.00084 -0.00040 0.00182
O32 -0.00015 0.00033 -0.00180
O33 -0.00001 0.00102 -0.00046
O34 0.00015 0.00006 0.00036
O35 0.01990 0.02169 -0.00748
O36 0.00197 0.00010 -0.00381
Zn1 -0.01083 -0.00884 0.00938
Zn2 0.00097 0.00160 0.00178
Zn3 -0.02844 0.00363 0.00287
Zn4 0.07171 -0.00960 -0.03447
Zn5 0.00029 -0.00003 -0.00086
Zn6 -0.00004 0.00241 -0.00197
Zn7 0.00703 0.01105 -0.00415
Zn8 -0.00524 -0.00197 -0.00372
Ce1 -0.00040 -0.00094 -0.00056
Ce2 -0.00064 0.00096 -0.00004
Ce3 -0.00436 -0.00168 -0.00171
Ce4 0.01482 -0.01174 -0.00361
Ce5 -0.00486 -0.00484 0.00741
Ce6 0.00065 0.00191 -0.00002
Ce7 0.00073 0.00022 -0.00360
Ce8 0.00053 -0.00029 -0.00276
Ce9 0.00017 -0.00389 -0.00183
Ce10 -0.01522 0.00184 -0.00310
Ce11 0.02394 0.00589 -0.00682
Ce12 0.00238 0.00474 -0.00632
Tl1 -0.00412 -0.00307 -0.00613
Tl2 0.00021 0.00042 0.00179
Tl3 0.00649 -0.00129 -0.00056
Tl4 -0.00336 -0.00251 0.00461
Tl5 -0.00099 0.00558 -0.00026
Tl6 0.00166 -0.00275 0.00018
Tl7 -0.00083 0.00099 0.00434
Tl8 0.00213 0.00124 -0.00232

O20 moved by -0.01500 0.00000 0.00004
O1 -0.00835 0.00262 0.01176
O2 -0.00043 0.00279 -0.00192
O3 -0.00039 -0.00016 0.00356
O4 0.00068 0.00000 0.00008
O5 0.00171 -0.00012 -0.00013
O6 -0.00083 0.00070 -0.00102
O7 0.01032 0.00415 -0.00135
O8 -0.01575 0.00238 -0.00345
O9 0.00001 -0.00019 0.00217
O10 -0.00096 0.00094 0.00064
O11 -0.00184 0.00102 0.00232
O12 -0.00047 -0.00110 -0.00006
O13 -0.02568 0.02329 0.00111
O14 -0.00057 0.00039 0.00197
O15 -0.00013 0.00016 0.00025
O16 0.00011 -0.00108 0.00092
O17 0.00281 -0.00172 -0.00148
O18 -0.00055 -0.00357 -0.00237
O19 -0.00214 -0.00655 -0.00383
O20 0.15144 -0.04649 -0.05960
O21 -0.00077 0.00049 0.00003
O22 0.00167 -0.00054 0.00248
O23 0.00179 -0.00111 0.00109
O24 -0.00146 0.00145 0.00183
O25 0.00058 -0.00038 0.00247
O26 -0.00816 0.02938 -0.00591
O27 0.00132 0.00014 0.00087
O28 -0.00008 -0.00021 0.00251
O29 0.00707 -0.00001 0.00639
O30 -0.00024 0.00091 0.00199
O31 0.00200 0.00039 -0.00062
O32 -0.00092 -0.00045 -0.00021
O33 0.00042 0.00103 -0.00005
O34 -0.00018 0.00004 0.00077
O35 -0.01410 -0.01750 0.00548
O36 0.00026 0.00153 -0.00221
Zn1 -0.01080 -0.00898 0.00898
Zn2 0.00083 0.00143 0.00167
Zn3 0.00412 0.00237 0.00524
Zn4 -0.08181 0.00605 0.03958
Zn5 0.00066 -0.00017 -0.00076
Zn6 -0.00008 0.00260 -0.00222
Zn7 0.01206 0.00644 -0.00872
Zn8 0.00182 -0.00545 -0.00583
Ce1 -0.00046 -0.00093 -0.00239
Ce2 0.00061 0.00093 -0.00256
Ce3 -0.00416 -0.00163 -0.00260
Ce4 -0.02190 -0.00717 0.00962
Ce5 0.01470 0.00452 0.00502
Ce6 0.00078 0.00185 -0.00067
Ce7 -0.00056 0.00031 -0.00127
Ce8 0.00028 -0.00034 -0.00243
Ce9 0.00002 -0.00371 -0.00253
Ce10 0.01048 -0.00497 0.00126
Ce11 -0.01948 0.00642 0.00020
Ce12 0.00223 0.00464 -0.00709
Tl1 -0.00276 -0.00222 -0.00023
Tl2 -0.00059 -0.00009 0.00084
Tl3 -0.00259 0.00045 -0.00320
Tl4 -0.00485 -0.00212 0.00044
Tl5 0.00306 0.00762 -0.00040
Tl6 0.00156 -0.00268 -0.00013
Tl7 -0.00059 0.00117 0.00444
Tl8 -0.00075 0.00112 -0.00071

O20 moved by 0.00002 0.01500 -0.00001
O1 -0.00111 0.00047 -0.00002
O2 0.00290 0.01035 -0.00039
O3 0.00065 -0.00044 0.00256
O4 0.00081 -0.00006 -0.00045
O5 0.00275 -0.00021 0.00144
O6 -0.00086 0.00044 -0.00157
O7 0.01062 0.00418 -0.00168
O8 0.00409 -0.00625 -0.00004
O9 -0.00001 -0.00018 0.00084
O10 -0.00084 0.00095 0.00075
O11 -0.00997 0.00087 0.00992
O12 0.00006 -0.00562 0.00041
O13 -0.03423 0.00609 -0.00780
O14 -0.00001 0.00485 0.00124
O15 -0.00005 -0.00006 -0.00026
O16 0.00000 -0.00124 0.00016
O17 0.01229 0.00034 0.00848
O18 0.00242 -0.00388 0.00236
O19 0.00570 0.02747 -0.01720
O20 0.03750 -0.14737 -0.01280
O21 -0.00095 0.00074 -0.00056
O22 0.00157 -0.00077 0.00211
O23 0.00187 -0.00089 0.00044
O24 -0.00162 0.00165 0.00119
O25 0.00059 -0.00016 0.00184
O26 -0.02873 0.03048 0.00420
O27 0.00122 0.00008 0.00139
O28 -0.00001 -0.00005 0.00142
O29 0.00119 -0.01957 0.00228
O30 -0.00053 0.03079 0.00076
O31 -0.00624 0.00006 -0.00737
O32 0.00602 0.00044 -0.00906
O33 0.00017 0.00118 -0.00057
O34 0.00001 0.00029 0.00020
O35 0.02836 0.01153 0.00144
O36 0.00091 0.00227 -0.00212
Zn1 -0.01089 -0.00887 0.00964
Zn2 0.00113 0.00151 0.00163
Zn3 -0.01487 0.01304 0.00337
Zn4 -0.01770 0.00753 0.00967
Zn5 0.00004 0.00004 -0.00059
Zn6 -0.00011 0.00239 -0.00187
Zn7 0.00628 -0.00205 -0.00944
Zn8 -0.00159 -0.00395 -0.00542
Ce1 -0.00030 -0.00736 -0.00088
Ce2 -0.00041 0.00649 -0.00053
Ce3 -0.00434 -0.00161 -0.00184
Ce4 -0.00244 0.01896 0.00804
Ce5 0.00772 -0.00060 0.00366
Ce6 0.00073 0.00184 0.00070
Ce7 0.00049 0.00660 -0.00186
Ce8 0.00029 -0.00646 -0.00204
Ce9 0.00009 -0.00404 -0.00117
Ce10 -0.00102 -0.00070 0.00486
Ce11 0.00084 0.02399 0.00106
Ce12 0.00236 0.00476 -0.00643
Tl1 -0.00324 -0.00822 -0.00500
Tl2 -0.00062 -0.00043 0.00104
Tl3 0.00337 0.00272 0.00547
Tl4 -0.00440 -0.00216 0.00247
Tl5 0.00141 0.00746 0.00023
Tl6 0.00178 -0.00268 0.00058
Tl7 -0.00085 0.00076 0.00453
Tl8 -0.00028 0.00240 -0.00336

O20 moved by -0.00002 -0.01500 0.00001
O1 0.00063 0.00513 -0.00382
O2 0.00519 -0.00832 -0.00254
O3 -0.00107 -0.00123 0.00305
O4 0.00064 -0.00006 0.00033
O5 0.00078 0.00011 -0.00143
O6 -0.00082 0.00071 -0.00092
O7 0.01024 0.00424 -0.00141
O8 0.00312 0.01055 -0.00023
O9 0.00011 -0.00032 0.00288
O10 -0.00100 0.00104 -0.00008
O11 0.00605 0.00007 -0.00661
O12 0.00002 0.00443 0.00075
O13 0.02601 -0.00854 -0.00168
O14 -0.00002 -0.00504 0.00241
O15 -0.00010 0.00037 0.00048
O16 0.00008 -0.00092 0.00100
O17 -0.00866 -0.00096 -0.00890
O18 0.00250 -0.00168 0.00025
O19 -0.01902 -0.02838 0.01123
O20 -0.03940 0.13567 0.01874
O21 -0.00071 0.00038 0.00027
O22 0.00165 -0.00032 0.00245
O23 0.00172 -0.00112 0.00127
O24 -0.00140 0.00127 0.00198
O25 0.00077 -0.00021 0.00256
O26 0.03189 -0.03034 0.00232
O27 0.00140 0.00008 0.00026
O28 -0.00015 -0.00027 0.00351
O29 0.00020 0.01963 0.00551
O30 -0.00070 -0.02952 0.00107
O31 0.00722 -0.00007 0.00852
O32 -0.00691 -0.00056 0.00699
O33 0.00024 0.00087 0.00002
O34 -0.00004 -0.00019 0.00089
O35 -0.02237 -0.00799 -0.00310
O36 0.00127 -0.00066 -0.00386
Zn1 -0.01074 -0.00896 0.00876
Zn2 0.00066 0.00152 0.00185
Zn3 -0.00926 -0.00707 0.00462
Zn4 0.01445 -0.01309 -0.00881
Zn5 0.00090 -0.00024 -0.00098
Zn6 -0.00001 0.00261 -0.00229
Zn7 0.01291 0.01956 -0.00353
Zn8 -0.00182 -0.00339 -0.00411
Ce1 -0.00060 0.00550 -0.00200
Ce2 0.00034 -0.00460 -0.00202
Ce3 -0.00418 -0.00169 -0.00241
Ce4 -0.00429 -0.04066 -0.00484
Ce5 0.00219 0.00015 0.00853
Ce6 0.00070 0.00192 -0.00133
Ce7 -0.00026 -0.00606 -0.00298
Ce8 0.00057 0.00583 -0.00307
Ce9 0.00010 -0.00356 -0.00312
Ce10 -0.00362 -0.00229 -0.00688
Ce11 0.00389 -0.00949 -0.00977
Ce12 0.00224 0.00461 -0.00692
Tl1 -0.00364 0.00292 -0.00137
Tl2 0.00023 0.00077 0.00157
Tl3 0.00055 -0.00390 -0.00895
Tl4 -0.00379 -0.00248 0.00264
Tl5 0.00065 0.00568 -0.00087
Tl6 0.00144 -0.00275 -0.00050
Tl7 -0.00057 0.00140 0.00426
Tl8 0.00164 -0.00001 0.00038

O20 moved by 0.00237 0.00181 0.01470
O1 -0.00782 0.00277 0.01081
O2 0.00615 0.00221 -0.00576
O3 -0.00134 -0.00114 0.00535
O4 0.00037 0.00009 0.00270
O5 0.00302 -0.00072 0.00439
O6 -0.00076 0.00078 0.00132
O7 0.00980 0.00349 0.00223
O8 0.00392 0.00101 -0.00442
O9 -0.00012 -0.00082 0.00467
O10 -0.00102 0.00154 0.00320
O11 -0.00929 0.00158 0.00409
O12 0.00012 -0.00110 -0.00132
O13 -0.00861 -0.00919 -0.02108
O14 0.00011 0.00055 0.00009
O15 -0.00012 0.00010 0.00285
O16 0.00021 -0.00110 0.00474
O17 0.01098 0.00185 0.00330
O18 0.00375 -0.00231 0.00204
O19 -0.00218 0.00120 -0.02191
O20 0.03743 -0.03263 -0.08500
O21 -0.00045 0.00062 0.00275
O22 0.00155 -0.00054 0.00528
O23 0.00177 -0.00101 0.00380
O24 -0.00129 0.00134 0.00437
O25 -0.00010 -0.00083 0.00398
O26 0.00395 0.00561 -0.01117
O27 0.00147 0.00065 0.00389
O28 0.00008 -0.00060 0.00531
O29 -0.00399 -0.00221 0.03409
O30 -0.00009 0.00371 0.00818
O31 0.00562 -0.00188 0.00139
O32 -0.00543 -0.00126 -0.00028
O33 0.00016 0.00106 0.00248
O34 0.00004 0.00006 0.00284
O35 0.00285 0.00791 -0.01432
O36 0.00194 0.00204 -0.00538
Zn1 -0.01088 -0.00898 0.00635
Zn2 0.00164 0.00124 -0.00099
Zn3 -0.02615 0.00556 0.00997
Zn4 -0.01939 -0.00150 0.01456
Zn5 0.00020 0.00036 -0.00314
Zn6 0.00006 0.00292 -0.00444
Zn7 0.00837 0.00756 -0.00391
Zn8 -0.00092 -0.00658 -0.00486
Ce1 0.00153 -0.00150 -0.00589
Ce2 0.00606 0.00152 -0.00798
Ce3 -0.00372 -0.00191 -0.00773
Ce4 -0.00292 0.00292 0.04428
Ce5 0.00240 -0.00127 0.01487
Ce6 0.00065 0.00202 -0.00568
Ce7 -0.00589 0.00107 -0.01023
Ce8 -0.00169 -0.00108 -0.00700
Ce9 0.00009 -0.00280 -0.00789
Ce10 -0.00405 -0.00023 0.00705
Ce11 0.00406 0.00318 0.02867
Ce12 0.00251 0.00421 -0.01283
Tl1 -0.00469 -0.00323 0.00043
Tl2 0.00128 0.00112 0.00218
Tl3 0.00204 0.00676 -0.00027
Tl4 -0.00420 -0.00211 -0.00049
Tl5 0.00205 0.00858 -0.00036
Tl6 0.00104 -0.00273 -0.00259
Tl7 -0.00074 0.00070 0.00350
Tl8 -0.00137 0.00147 -0.00497

O20 moved by -0.00237 -0.00181 -0.01470
O1 0.00718 0.00280 -0.01440
O2 0.00202 -0.00020 0.00275
O3 0.00089 -0.00055 0.00031
O4 0.00108 -0.00021 -0.00277
O5 0.00055 0.00060 -0.00429
O6 -0.00091 0.00038 -0.00376
O7 0.01104 0.00490 -0.00526
O8 0.00329 0.00332 0.00411
O9 0.00022 0.00033 -0.00090
O10 -0.00082 0.00043 -0.00248
O11 0.00530 -0.00066 -0.00071
O12 -0.00004 -0.00006 0.00253
O13 -0.00019 0.00681 0.01140
O14 -0.00014 -0.00076 0.00359
O15 -0.00002 0.00021 -0.00259
O16 -0.00014 -0.00106 -0.00357
O17 -0.00728 -0.00251 -0.00367
O18 0.00125 -0.00321 0.00064
O19 -0.01079 -0.00140 0.01548
O20 -0.03881 0.02061 0.08993
O21 -0.00119 0.00051 -0.00299
O22 0.00166 -0.00055 -0.00068
O23 0.00182 -0.00100 -0.00204
O24 -0.00172 0.00158 -0.00116
O25 0.00144 0.00044 0.00044
O26 0.00007 -0.00594 0.01752
O27 0.00115 -0.00050 -0.00219
O28 -0.00025 0.00028 -0.00033
O29 0.00561 0.00245 -0.02728
O30 -0.00114 -0.00261 -0.00628
O31 -0.00451 0.00190 -0.00012
O32 0.00439 0.00116 -0.00165
O33 0.00025 0.00099 -0.00296
O34 -0.00008 0.00004 -0.00169
O35 0.00258 -0.00450 0.01241
O36 0.00026 -0.00042 -0.00070
Zn1 -0.01075 -0.00884 0.01199
Zn2 0.00017 0.00179 0.00443
Zn3 0.00173 0.00040 -0.00176
Zn4 0.01583 -0.00373 -0.01397
Zn5 0.00074 -0.00054 0.00152
Zn6 -0.00017 0.00209 0.00024
Zn7 0.01074 0.00997 -0.00887
Zn8 -0.00250 -0.00083 -0.00464
Ce1 -0.00241 -0.00034 0.00288
Ce2 -0.00623 0.00034 0.00535
Ce3 -0.00479 -0.00139 0.00338
Ce4 -0.00378 -0.02406 -0.03977
Ce5 0.00750 0.00086 -0.00270
Ce6 0.00078 0.00174 0.00496
Ce7 0.00618 -0.00056 0.00533
Ce8 0.00252 0.00049 0.00176
Ce9 0.00010 -0.00481 0.00351
Ce10 -0.00063 -0.00282 -0.00913
Ce11 0.00060 0.01028 -0.03619
Ce12 0.00212 0.00516 -0.00059
Tl1 -0.00222 -0.00204 -0.00667
Tl2 -0.00161 -0.00075 0.00047
Tl3 0.00188 -0.00767 -0.00323
Tl4 -0.00399 -0.00253 0.00556
Tl5 0.00003 0.00460 -0.00027
Tl6 0.00216 -0.00269 0.00263
Tl7 -0.00068 0.00144 0.00529
Tl8 0.00269 0.00093 0.00187

O21 moved by 0.01500 0.00000 -0.00004
O1 0.00012 0.00289 -0.00091
O2 0.00428 0.00098 -0.00154
O3 0.00108 -0.00147 0.00305
O4 0.02271 0.00014 -0.00498
O5 -0.00012 -0.00073 -0.00149
O6 0.02550 0.02709 -0.00076
O7 0.01559 0.00474 -0.00374
O8 0.00359 0.00217 -0.00008
O9 0.02692 -0.00067 0.00179
O10 0.00448 0.00102 -0.00060
O11 -0.00179 0.00046 0.00184
O12 0.00018 -0.00070 0.00004
O13 -0.00429 -0.00119 -0.00478
O14 0.00014 0.00004 0.00123
O15 0.00043 0.00566 -0.00818
O16 0.00050 -0.01299 0.01096
O17 0.00170 -0.00035 -0.00012
O18 0.00238 -0.00259 0.00145
O19 -0.00646 -0.00007 -0.00271
O20 -0.00065 -0.00666 0.00157
O21 -0.10052 -0.04189 -0.03459
O22 -0.00626 -0.00037 0.00139
O23 0.00816 -0.01198 0.00466
O24 0.00500 0.02577 -0.00410
O25 0.00153 0.00039 0.00123
O26 0.00172 0.00001 0.00335
O27 -0.00340 -0.00008 0.00011
O28 -0.02223 -0.00166 -0.00027
O29 0.00069 0.00013 0.00496
O30 -0.00068 0.00057 0.00171
O31 0.00049 0.00006 0.00064
O32 -0.00043 -0.00005 -0.00068
O33 -0.00031 0.01020 0.00948
O34 -0.00012 -0.00524 -0.00713
O35 0.00299 0.00169 -0.00085
O36 0.00221 0.00120 -0.00227
Zn1 -0.01908 -0.00610 0.00772
Zn2 0.01033 0.00731 0.00746
Zn3 -0.01228 0.00297 0.00382
Zn4 -0.00136 -0.00262 0.00010
Zn5 0.00092 0.00045 0.00056
Zn6 -0.00777 0.00040 -0.00055
Zn7 0.00962 0.00874 -0.00674
Zn8 -0.00189 -0.00372 -0.00473
Ce1 -0.00656 -0.00172 -0.00195
Ce2 -0.00657 0.00173 -0.00183
Ce3 -0.00168 -0.00452 0.00417
Ce4 -0.00340 -0.00950 0.00209
Ce5 0.00482 -0.00023 0.00626
Ce6 -0.00413 0.00541 0.01707
Ce7 0.00652 0.00054 -0.00272
Ce8 0.00614 -0.00046 -0.00260
Ce9 0.03511 -0.00423 0.01303
Ce10 -0.00246 -0.00152 -0.00095
Ce11 0.00235 0.00623 -0.00409
Ce12 0.00487 0.00112 -0.00816
Tl1 -0.00368 -0.00251 -0.00325
Tl2 -0.00140 -0.00055 0.00035
Tl3 0.00192 -0.00063 -0.00230
Tl4 -0.00533 -0.00222 0.00130
Tl5 0.00091 0.00629 -0.00056
Tl6 0.00938 -0.00006 0.00058
Tl7 -0.00149 0.00157 0.00777
Tl8 0.00111 0.00136 -0.00150

O21 moved by -0.01500 0.00000 0.00004
O1 -0.00074 0.00270 -0.00264
O2 0.00385 0.00103 -0.00138
O3 -0.00152 -0.00022 0.00256
O4 -0.02111 -0.00026 0.00472
O5 0.00357 0.00074 0.00181
O6 -0.02717 -0.02648 -0.00191
O7 0.00525 0.00369 0.00059
O8 0.00341 0.00213 -0.00030
O9 -0.02686 0.00016 0.00211
O10 -0.00633 0.00097 0.00129
O11 -0.00228 0.00048 0.00158
O12 -0.00009 -0.00047 0.00114
O13 -0.00435 -0.00144 -0.00489
O14 -0.00016 -0.00023 0.00246
O15 -0.00056 -0.00552 0.00850
O16 -0.00047 0.01063 -0.00971
O17 0.00211 -0.00029 -0.00020
O18 0.00254 -0.00296 0.00124
O19 -0.00646 -0.00025 -0.00363
O20 -0.00054 -0.00642 0.00078
O21 0.09790 0.04193 0.03078
O22 0.00954 -0.00055 0.00299
O23 -0.00461 0.01026 -0.00303
O24 -0.00803 -0.02247 0.00715
O25 -0.00020 -0.00073 0.00315
O26 0.00207 0.00006 0.00301
O27 0.00603 0.00023 0.00155
O28 0.02211 0.00122 0.00505
O29 0.00075 -0.00003 0.00286
O30 -0.00055 0.00067 0.00023
O31 0.00061 -0.00006 0.00059
O32 -0.00059 -0.00007 -0.00126
O33 0.00070 -0.00799 -0.00989
O34 0.00012 0.00551 0.00836
O35 0.00262 0.00193 -0.00097
O36 -0.00002 0.00043 -0.00372
Zn1 -0.00255 -0.01165 0.01073
Zn2 -0.00857 -0.00454 -0.00409
Zn3 -0.01222 0.00299 0.00415
Zn4 -0.00153 -0.00275 0.00063
Zn5 0.00014 -0.00066 -0.00210
Zn6 0.00768 0.00455 -0.00353
Zn7 0.00951 0.00874 -0.00618
Zn8 -0.00149 -0.00369 -0.00484
Ce1 0.00568 -0.00018 -0.00111
Ce2 0.00650 0.00019 -0.00087
Ce3 -0.00700 0.00111 -0.00835
Ce4 -0.00361 -0.00958 0.00354
Ce5 0.00507 -0.00011 0.00600
Ce6 0.00369 -0.00123 -0.01671
Ce7 -0.00631 -0.00001 -0.00221
Ce8 -0.00532 -0.00015 -0.00266
Ce9 -0.03205 -0.00281 -0.01468
Ce10 -0.00219 -0.00159 -0.00103
Ce11 0.00205 0.00615 -0.00274
Ce12 -0.00011 0.00817 -0.00510
Tl1 -0.00320 -0.00279 -0.00311
Tl2 0.00103 0.00089 0.00227
Tl3 0.00197 -0.00023 -0.00149
Tl4 -0.00291 -0.00244 0.00377
Tl5 0.00118 0.00690 -0.00010
Tl6 -0.00627 -0.00513 -0.00049
Tl7 0.00018 0.00061 0.00098
Tl8 0.00022 0.00101 -0.00161

O21 moved by 0.00002 0.01500 -0.00001
O1 -0.00037 0.00298 -0.00248
O2 0.00399 0.00097 -0.00128
O3 -0.00210 0.00025 0.00390
O4 0.00206 -0.00312 -0.00178
O5 -0.00321 0.01014 0.01562
O6 0.03097 0.01298 -0.00721
O7 0.01059 0.00852 -0.00278
O8 0.00338 0.00218 -0.00015
O9 0.00103 -0.00046 0.00431
O10 -0.00017 0.00164 -0.00038
O11 -0.00203 0.00070 0.00167
O12 -0.00011 -0.00060 0.00047
O13 -0.00428 -0.00131 -0.00477
O14 -0.00001 -0.00009 0.00206
O15 0.00047 -0.00197 -0.00140
O16 -0.00213 -0.00364 -0.00194
O17 0.00189 -0.00025 -0.00019
O18 0.00216 -0.00247 0.00227
O19 -0.00657 -0.00040 -0.00350
O20 -0.00052 -0.00635 0.00117
O21 -0.04220 -0.12039 -0.04367
O22 0.00287 0.01381 0.00153
O23 -0.00150 0.00499 0.00177
O24 0.00970 0.01448 0.00378
O25 0.00133 0.00000 0.00102
O26 0.00193 0.00005 0.00338
O27 0.00068 0.00062 -0.00037
O28 -0.00101 -0.00809 0.00807
O29 0.00084 0.00005 0.00373
O30 -0.00060 0.00063 0.00118
O31 0.00054 -0.00015 0.00106
O32 -0.00049 -0.00032 -0.00083
O33 0.00074 0.00163 0.00047
O34 -0.00056 0.00156 0.00102
O35 0.00279 0.00175 -0.00071
O36 0.00130 0.00086 -0.00273
Zn1 -0.01371 -0.00676 0.00634
Zn2 -0.00174 0.05279 0.02285
Zn3 -0.01227 0.00284 0.00367
Zn4 -0.00151 -0.00289 0.00039
Zn5 0.00264 -0.00424 -0.00055
Zn6 -0.00121 0.00335 -0.00007
Zn7 0.00962 0.00890 -0.00667
Zn8 -0.00119 -0.00389 -0.00476
Ce1 -0.00069 -0.00144 -0.00220
Ce2 0.00005 0.00173 -0.00076
Ce3 -0.00714 -0.01181 0.00341
Ce4 -0.00363 -0.00970 0.00287
Ce5 0.00500 -0.00023 0.00604
Ce6 0.00207 0.02059 0.00230
Ce7 0.00002 0.00168 -0.00085
Ce8 0.00068 -0.00156 -0.00388
Ce9 0.00596 0.01533 0.00484
Ce10 -0.00222 -0.00149 -0.00128
Ce11 0.00211 0.00631 -0.00374
Ce12 0.00586 -0.00599 -0.00406
Tl1 -0.00341 -0.00249 -0.00332
Tl2 -0.00018 0.00032 0.00128
Tl3 0.00199 -0.00026 -0.00155
Tl4 -0.00391 -0.00288 0.00242
Tl5 0.00103 0.00657 0.00014
Tl6 0.00409 -0.00207 -0.00382
Tl7 0.00101 0.00507 0.00261
Tl8 -0.00068 0.00116 -0.00392

O21 moved by -0.00002 -0.01500 0.00001
O1 -0.00025 0.00262 -0.00111
O2 0.00415 0.00105 -0.00169
O3 0.00164 -0.00188 0.00175
O4 -0.00066 0.00299 0.00173
O5 0.00674 -0.01029 -0.01567
O6 -0.03303 -0.01184 0.00480
O7 0.01028 -0.00012 -0.00028
O8 0.00362 0.00212 -0.00028
O9 -0.00097 -0.00002 -0.00066
O10 -0.00167 0.00034 0.00112
O11 -0.00204 0.00024 0.00169
O12 0.00019 -0.00058 0.00066
O13 -0.00436 -0.00132 -0.00495
O14 -0.00002 -0.00011 0.00157
O15 -0.00062 0.00231 0.00165
O16 0.00222 0.00154 0.00314
O17 0.00192 -0.00039 -0.00017
O18 0.00277 -0.00307 0.00037
O19 -0.00635 0.00008 -0.00293
O20 -0.00067 -0.00671 0.00113
O21 0.04211 0.12771 0.04782
O22 0.00027 -0.01515 0.00306
O23 0.00496 -0.00698 -0.00001
O24 -0.01239 -0.01141 -0.00049
O25 0.00004 -0.00040 0.00340
O26 0.00186 0.00001 0.00294
O27 0.00194 -0.00046 0.00209
O28 0.00089 0.00765 -0.00332
O29 0.00060 0.00005 0.00404
O30 -0.00062 0.00061 0.00071
O31 0.00056 0.00015 0.00012
O32 -0.00052 0.00021 -0.00119
O33 -0.00032 0.00034 -0.00100
O34 0.00052 -0.00150 0.00012
O35 0.00283 0.00187 -0.00117
O36 0.00091 0.00078 -0.00328
Zn1 -0.00795 -0.01110 0.01201
Zn2 0.00248 -0.05608 -0.02291
Zn3 -0.01223 0.00312 0.00435
Zn4 -0.00138 -0.00249 0.00039
Zn5 -0.00173 0.00401 -0.00104
Zn6 0.00109 0.00171 -0.00410
Zn7 0.00951 0.00858 -0.00622
Zn8 -0.00220 -0.00353 -0.00478
Ce1 -0.00018 -0.00040 -0.00073
Ce2 -0.00013 0.00013 -0.00184
Ce3 -0.00135 0.00845 -0.00779
Ce4 -0.00340 -0.00938 0.00287
Ce5 0.00488 -0.00011 0.00632
Ce6 -0.00067 -0.01675 -0.00303
Ce7 0.00019 -0.00119 -0.00403
Ce8 0.00014 0.00097 -0.00130
Ce9 -0.00590 -0.02306 -0.00942
Ce10 -0.00242 -0.00161 -0.00060
Ce11 0.00229 0.00606 -0.00298
Ce12 -0.00126 0.01536 -0.00945
Tl1 -0.00347 -0.00279 -0.00300
Tl2 -0.00019 0.00001 0.00134
Tl3 0.00191 -0.00058 -0.00218
Tl4 -0.00426 -0.00177 0.00266
Tl5 0.00106 0.00663 -0.00079
Tl6 -0.00092 -0.00281 0.00355
Tl7 -0.00241 -0.00291 0.00614
Tl8 0.00203 0.00121 0.00090

O21 moved by 0.00237 0.00181 0.01470
O1 -0.00074 0.00269 0.00046
O2 0.00334 0.00084 0.00206
O3 -0.00105 -0.00158 0.00082
O4 0.00733 -0.00176 -0.01070
O5 -0.00457 0.00897 0.01441
O6 0.01921 0.00837 -0.01492
O7 0.01176 0.00675 -0.00772
O8 0.00355 0.00209 0.00217
O9 0.00898 -0.00077 0.00961
O10 0.00072 0.00108 -0.00160
O11 -0.00183 0.00063 0.00415
O12 -0.00045 -0.00081 0.00318
O13 -0.00448 -0.00159 -0.00183
O14 -0.00077 -0.00003 0.00460
O15 -0.00151 -0.00389 -0.00147
O16 0.00164 -0.01232 0.00637
O17 0.00187 -0.00030 0.00257
O18 0.00211 -0.00237 0.00395
O19 -0.00672 -0.00039 0.00064
O20 -0.00074 -0.00694 0.00416
O21 -0.05485 -0.06514 -0.12428
O22 0.00055 0.00158 -0.00655
O23 0.00345 0.00181 -0.00376
O24 0.00076 0.01631 -0.00960
O25 -0.00031 0.00149 -0.00056
O26 0.00157 0.00037 0.00583
O27 -0.00020 0.00021 -0.00179
O28 -0.00988 0.00417 0.04138
O29 0.00119 -0.00003 0.00725
O30 -0.00010 0.00083 0.00394
O31 0.00050 -0.00009 0.00505
O32 -0.00047 -0.00017 0.00175
O33 0.00151 0.00888 0.00458
O34 -0.00129 0.00384 -0.00035
O35 0.00283 0.00226 0.00212
O36 0.00148 0.00121 0.00042
Zn1 -0.01348 -0.00619 0.01186
Zn2 -0.00008 0.02387 0.02129
Zn3 -0.01234 0.00286 0.00140
Zn4 -0.00144 -0.00238 -0.00228
Zn5 0.00614 -0.00150 0.00317
Zn6 -0.00178 0.00040 0.00330
Zn7 0.00998 0.00878 -0.00906
Zn8 -0.00149 -0.00412 -0.00583
Ce1 -0.00251 -0.00323 -0.00610
Ce2 -0.00233 0.00328 -0.00574
Ce3 -0.00576 -0.00628 0.00853
Ce4 -0.00361 -0.00955 -0.00328
Ce5 0.00567 0.00021 0.00067
Ce6 0.00117 0.00752 0.02767
Ce7 0.00247 0.00683 -0.00971
Ce8 0.00250 -0.00672 -0.00958
Ce9 0.02836 -0.00026 0.04343
Ce10 -0.00154 -0.00176 -0.00674
Ce11 0.00165 0.00687 -0.00938
Ce12 0.00455 0.00066 0.00194
Tl1 -0.00297 -0.00306 -0.00585
Tl2 -0.00107 -0.00056 0.00031
Tl3 0.00149 -0.00089 -0.00454
Tl4 -0.00570 -0.00316 0.00231
Tl5 0.00142 0.00716 -0.00079
Tl6 0.00205 0.00128 0.01094
Tl7 0.00484 0.00271 0.00156
Tl8 -0.00051 0.00112 -0.00583

O21 moved by -0.00237 -0.00181 -0.01470
O1 0.00014 0.00290 -0.00402
O2 0.00480 0.00118 -0.00502
O3 0.00065 -0.00012 0.00487
O4 -0.00577 0.00162 0.01051
O5 0.00821 -0.00920 -0.01441
O6 -0.02060 -0.00702 0.01257
O7 0.00912 0.00168 0.00465
O8 0.00345 0.00221 -0.00258
O9 -0.00870 0.00027 -0.00587
O10 -0.00253 0.00091 0.00227
O11 -0.00224 0.00031 -0.00079
O12 0.00052 -0.00037 -0.00206
O13 -0.00416 -0.00104 -0.00788
O14 0.00073 -0.00016 -0.00097
O15 0.00137 0.00421 0.00163
O16 -0.00155 0.01002 -0.00513
O17 0.00194 -0.00033 -0.00293
O18 0.00281 -0.00317 -0.00130
O19 -0.00619 0.00008 -0.00704
O20 -0.00045 -0.00614 -0.00185
O21 0.05129 0.06774 0.12153
O22 0.00263 -0.00249 0.01104
O23 0.00021 -0.00390 0.00553
O24 -0.00386 -0.01331 0.01263
O25 0.00167 -0.00186 0.00501
O26 0.00223 -0.00031 0.00050
O27 0.00279 -0.00004 0.00341
O28 0.00942 -0.00440 -0.03530
O29 0.00027 0.00013 0.00052
O30 -0.00111 0.00040 -0.00204
O31 0.00061 0.00008 -0.00383
O32 -0.00055 0.00005 -0.00376
O33 -0.00107 -0.00677 -0.00505
O34 0.00124 -0.00376 0.00140
O35 0.00279 0.00135 -0.00398
O36 0.00072 0.00041 -0.00646
Zn1 -0.00822 -0.01159 0.00646
Zn2 0.00149 -0.02338 -0.01837
Zn3 -0.01217 0.00310 0.00661
Zn4 -0.00145 -0.00300 0.00304
Zn5 -0.00519 0.00129 -0.00480
Zn6 0.00163 0.00458 -0.00751
Zn7 0.00914 0.00869 -0.00383
Zn8 -0.00190 -0.00327 -0.00373
Ce1 0.00159 0.00137 0.00318
Ce2 0.00221 -0.00139 0.00317
Ce3 -0.00280 0.00290 -0.01269
Ce4 -0.00341 -0.00953 0.00899
Ce5 0.00422 -0.00056 0.01167
Ce6 -0.00070 -0.00355 -0.02778
Ce7 -0.00222 -0.00621 0.00484
Ce8 -0.00164 0.00602 0.00440
Ce9 -0.02516 -0.00683 -0.04604
Ce10 -0.00309 -0.00133 0.00484
Ce11 0.00274 0.00551 0.00263
Ce12 0.00013 0.00868 -0.01521
Tl1 -0.00391 -0.00223 -0.00047
Tl2 0.00070 0.00092 0.00231
Tl3 0.00241 0.00004 0.00078
Tl4 -0.00251 -0.00149 0.00272
Tl5 0.00066 0.00601 0.00011
Tl6 0.00116 -0.00653 -0.01107
Tl7 -0.00630 -0.00053 0.00724
Tl8 0.00186 0.00126 0.00278

O22 moved by 0.01500 0.00000 -0.00004
O1 0.00021 0.00247 -0.00029
O2 0.00408 0.00105 -0.00184
O3 0.00185 0.00034 0.00095
O4 0.00921 -0.00060 -0.00069
O5 -0.00019 0.00303 -0.00558
O6 0.02276 -0.02965 0.00647
O7 0.03731 0.01337 -0.01679
O8 0.00365 0.00215 -0.00032
O9 0.00640 -0.00020 0.00142
O10 0.03255 0.00123 -0.00157
O11 -0.00189 0.00044 0.00154
O12 0.00012 -0.00044 -0.00041
O13 -0.00418 -0.00132 -0.00505
O14 0.00004 -0.00020 0.00074
O15 0.00033 -0.00951 -0.00938
O16 0.00102 0.01158 0.01069
O17 0.00174 -0.00034 -0.00041
O18 0.00249 -0.00277 0.00089
O19 -0.00644 -0.00009 -0.00326
O20 -0.00066 -0.00658 0.00113
O21 -0.00873 0.00180 -0.00015
O22 -0.15599 0.02650 -0.01010
O23 0.01320 0.02048 0.00902
O24 0.00906 -0.02798 -0.00383
O25 0.00328 -0.00159 0.00030
O26 0.00172 -0.00004 0.00304
O27 -0.02145 0.00052 -0.00116
O28 -0.00628 0.00005 0.00232
O29 0.00075 -0.00002 0.00465
O30 -0.00061 0.00069 0.00152
O31 0.00027 0.00001 0.00041
O32 -0.00019 -0.00002 -0.00118
O33 0.00026 -0.00870 0.00973
O34 0.00018 0.00947 -0.00941
O35 0.00302 0.00180 -0.00117
O36 0.00121 0.00102 -0.00333
Zn1 -0.02071 -0.01315 0.00855
Zn2 0.01120 -0.00664 0.00660
Zn3 -0.01231 0.00302 0.00429
Zn4 -0.00124 -0.00259 0.00028
Zn5 -0.00110 0.00082 0.00797
Zn6 -0.00976 0.00376 -0.00182
Zn7 0.00958 0.00874 -0.00622
Zn8 -0.00199 -0.00348 -0.00421
Ce1 -0.00806 -0.00073 -0.00109
Ce2 -0.00756 0.00069 -0.00115
Ce3 0.02930 -0.00050 -0.00610
Ce4 -0.00349 -0.00952 0.00278
Ce5 0.00478 -0.00023 0.00682
Ce6 0.00347 0.00125 0.00415
Ce7 0.00753 0.00013 -0.00243
Ce8 0.00778 -0.00033 -0.00213
Ce9 0.00057 0.00088 -0.00534
Ce10 -0.00238 -0.00154 -0.00021
Ce11 0.00224 0.00615 -0.00352
Ce12 0.03896 0.00568 0.01173
Tl1 -0.00350 -0.00265 -0.00292
Tl2 -0.00072 -0.00011 0.00104
Tl3 0.00197 -0.00052 -0.00183
Tl4 -0.00623 -0.00154 0.00106
Tl5 0.00084 0.00646 0.00014
Tl6 0.01055 -0.00336 0.00022
Tl7 -0.00109 0.00012 0.00507
Tl8 0.00134 0.00131 -0.00063

O22 moved by -0.01500 0.00000 0.00004
O1 -0.00082 0.00312 -0.00327
O2 0.00406 0.00097 -0.00107
O3 -0.00232 -0.00195 0.00462
O4 -0.00777 0.00047 0.00055
O5 0.00359 -0.00323 0.00596
O6 -0.02431 0.03134 -0.00921
O7 -0.01593 -0.00470 0.01333
O8 0.00335 0.00215 -0.00006
O9 -0.00631 -0.00031 0.00231
O10 -0.03445 0.00076 0.00240
O11 -0.00217 0.00050 0.00189
O12 -0.00003 -0.00074 0.00158
O13 -0.00447 -0.00131 -0.00462
O14 -0.00005 0.00000 0.00295
O15 -0.00046 0.01000 0.00971
O16 -0.00098 -0.01354 -0.00945
O17 0.00207 -0.00030 0.00008
O18 0.00242 -0.00276 0.00180
O19 -0.00648 -0.00023 -0.00308
O20 -0.00053 -0.00650 0.00122
O21 0.00706 -0.00083 -0.00030
O22 0.15927 -0.02665 0.00961
O23 -0.00971 -0.02294 -0.00748
O24 -0.01207 0.03042 0.00686
O25 -0.00194 0.00121 0.00407
O26 0.00208 0.00011 0.00332
O27 0.02411 -0.00027 0.00270
O28 0.00613 -0.00038 0.00261
O29 0.00069 0.00012 0.00317
O30 -0.00062 0.00055 0.00042
O31 0.00083 -0.00001 0.00083
O32 -0.00083 -0.00010 -0.00077
O33 0.00013 0.01058 -0.01017
O34 -0.00019 -0.00956 0.01065
O35 0.00259 0.00183 -0.00065
O36 0.00099 0.00062 -0.00263
Zn1 -0.00095 -0.00474 0.00991
Zn2 -0.00942 0.00989 -0.00324
Zn3 -0.01219 0.00293 0.00368
Zn4 -0.00165 -0.00278 0.00045
Zn5 0.00219 -0.00105 -0.00947
Zn6 0.00969 0.00125 -0.00227
Zn7 0.00955 0.00874 -0.00671
Zn8 -0.00139 -0.00394 -0.00536
Ce1 0.00718 -0.00110 -0.00199
Ce2 0.00749 0.00116 -0.00155
Ce3 -0.04148 -0.00318 0.00444
Ce4 -0.00352 -0.00956 0.00284
Ce5 0.00511 -0.00011 0.00543
Ce6 -0.00218 0.00261 -0.00471
Ce7 -0.00733 0.00040 -0.00250
Ce8 -0.00696 -0.00031 -0.00313
Ce9 -0.00022 -0.00843 0.00114
Ce10 -0.00226 -0.00156 -0.00177
Ce11 0.00216 0.00623 -0.00331
Ce12 -0.03118 0.00341 -0.02211
Tl1 -0.00338 -0.00264 -0.00345
Tl2 0.00034 0.00044 0.00157
Tl3 0.00192 -0.00034 -0.00197
Tl4 -0.00204 -0.00310 0.00400
Tl5 0.00125 0.00673 -0.00081
Tl6 -0.00733 -0.00241 -0.00026
Tl7 -0.00027 0.00205 0.00373
Tl8 -0.00002 0.00106 -0.00247

O22 moved by 0.00002 0.01500 -0.00001
O1 -0.00048 0.00265 -0.00215
O2 0.00412 0.00100 -0.00135
O3 -0.00059 0.00134 0.00148
O4 -0.00108 0.00494 -0.00006
O5 0.00890 0.00424 -0.01884
O6 -0.03358 0.01591 0.00192
O7 0.01365 -0.00023 0.00039
O8 0.00351 0.00208 -0.00031
O9 -0.00048 0.00037 0.00216
O10 -0.00083 0.00089 -0.00088
O11 -0.00204 0.00027 0.00171
O12 0.00018 -0.00059 0.00075
O13 -0.00438 -0.00140 -0.00481
O14 -0.00008 -0.00005 0.00172
O15 -0.00106 -0.00181 0.00148
O16 0.00186 -0.00204 0.00295
O17 0.00193 -0.00039 -0.00026
O18 0.00268 -0.00316 0.00061
O19 -0.00640 -0.00002 -0.00269
O20 -0.00059 -0.00676 0.00118
O21 -0.00078 0.01517 0.00015
O22 0.02857 -0.12042 0.04729
O23 0.01161 0.00648 0.00050
O24 -0.01473 0.01276 -0.00011
O25 0.00027 -0.00088 0.00335
O26 0.00181 0.00014 0.00318
O27 0.00130 -0.00882 -0.00153
O28 0.00038 0.00057 0.00326
O29 0.00061 0.00002 0.00416
O30 -0.00058 0.00070 0.00092
O31 0.00053 0.00007 0.00070
O32 -0.00049 0.00019 -0.00093
O33 -0.00032 0.00074 -0.00049
O34 0.00094 0.00105 -0.00041
O35 0.00284 0.00193 -0.00097
O36 0.00129 0.00107 -0.00203
Zn1 -0.00742 -0.01009 0.01228
Zn2 0.00343 0.05677 -0.02300
Zn3 -0.01221 0.00310 0.00421
Zn4 -0.00142 -0.00259 0.00054
Zn5 -0.00263 0.00259 0.00005
Zn6 -0.00020 0.00167 -0.00498
Zn7 0.00962 0.00865 -0.00667
Zn8 -0.00196 -0.00415 -0.00476
Ce1 -0.00059 -0.00118 -0.00096
Ce2 -0.00033 0.00136 -0.00199
Ce3 -0.00297 0.01837 -0.00449
Ce4 -0.00337 -0.00935 0.00262
Ce5 0.00490 0.00000 0.00613
Ce6 0.00294 -0.00931 -0.00414
Ce7 0.00028 0.00101 -0.00448
Ce8 0.00062 -0.00097 -0.00134
Ce9 -0.00412 -0.01272 -0.00271
Ce10 -0.00233 -0.00172 -0.00102
Ce11 0.00222 0.00610 -0.00338
Ce12 -0.00091 0.02252 -0.01385
Tl1 -0.00358 -0.00273 -0.00324
Tl2 -0.00009 -0.00034 0.00124
Tl3 0.00182 -0.00039 -0.00223
Tl4 -0.00411 -0.00117 0.00229
Tl5 0.00123 0.00693 -0.00059
Tl6 0.00260 0.00206 0.00569
Tl7 -0.00164 -0.00378 0.00566
Tl8 0.00186 0.00142 0.00108

O22 moved by -0.00002 -0.01500 0.00001
O1 -0.00012 0.00295 -0.00143
O2 0.00402 0.00102 -0.00163
O3 0.00017 -0.00305 0.00420
O4 0.00254 -0.00509 -0.00003
O5 -0.00535 -0.00436 0.01881
O6 0.03141 -0.01467 -0.00434
O7 0.00711 0.00855 -0.00336
O8 0.00349 0.00222 -0.00012
O9 0.00059 -0.00087 0.00161
O10 -0.00101 0.00109 0.00146
O11 -0.00203 0.00066 0.00164
O12 -0.00010 -0.00059 0.00037
O13 -0.00425 -0.00122 -0.00491
O14 0.00006 -0.00014 0.00190
O15 0.00091 0.00205 -0.00123
O16 -0.00177 -0.00018 -0.00174
O17 0.00188 -0.00024 -0.00012
O18 0.00225 -0.00239 0.00204
O19 -0.00651 -0.00030 -0.00374
O20 -0.00059 -0.00630 0.00111
O21 -0.00093 -0.01380 -0.00042
O22 -0.02440 0.11442 -0.03747
O23 -0.00826 -0.00849 0.00126
O24 0.01210 -0.00993 0.00337
O25 0.00109 0.00051 0.00108
O26 0.00199 -0.00008 0.00314
O27 0.00132 0.00905 0.00296
O28 -0.00055 -0.00089 0.00174
O29 0.00084 0.00007 0.00360
O30 -0.00065 0.00054 0.00096
O31 0.00057 -0.00007 0.00050
O32 -0.00053 -0.00030 -0.00108
O33 0.00074 0.00137 -0.00002
O34 -0.00098 -0.00088 0.00154
O35 0.00277 0.00169 -0.00091
O36 0.00091 0.00056 -0.00401
Zn1 -0.01423 -0.00770 0.00604
Zn2 -0.00211 -0.04843 0.02287
Zn3 -0.01229 0.00286 0.00382
Zn4 -0.00147 -0.00279 0.00024
Zn5 0.00361 -0.00279 -0.00171
Zn6 0.00008 0.00334 0.00081
Zn7 0.00951 0.00883 -0.00621
Zn8 -0.00143 -0.00324 -0.00478
Ce1 -0.00029 -0.00071 -0.00197
Ce2 0.00025 0.00055 -0.00060
Ce3 -0.00524 -0.02173 -0.00013
Ce4 -0.00365 -0.00973 0.00314
Ce5 0.00498 -0.00035 0.00624
Ce6 -0.00146 0.01312 0.00339
Ce7 -0.00006 -0.00042 -0.00041
Ce8 0.00021 0.00028 -0.00383
Ce9 0.00426 0.00513 -0.00173
Ce10 -0.00231 -0.00139 -0.00085
Ce11 0.00217 0.00627 -0.00334
Ce12 0.00523 -0.01309 0.00001
Tl1 -0.00330 -0.00256 -0.00307
Tl2 -0.00027 0.00069 0.00140
Tl3 0.00208 -0.00046 -0.00151
Tl4 -0.00411 -0.00347 0.00276
Tl5 0.00086 0.00625 -0.00006
Tl6 0.00064 -0.00821 -0.00624
Tl7 0.00019 0.00600 0.00312
Tl8 -0.00051 0.00096 -0.00412

O22 moved by 0.00237 0.00181 0.01470
O1 -0.00014 0.00268 0.00139
O2 0.00352 0.00061 0.00186
O3 -0.00188 0.00121 -0.00028
O4 0.00212 -0.00072 -0.00315
O5 -0.00529 -0.00784 0.01778
O6 0.01265 -0.00537 -0.01295
O7 0.01530 0.00950 -0.01828
O8 0.00369 0.00235 0.00223
O9 0.00109 -0.00014 0.00002
O10 0.00569 0.00141 0.00779
O11 -0.00191 0.00059 0.00452
O12 -0.00054 -0.00044 0.00323
O13 -0.00459 -0.00145 -0.00193
O14 -0.00081 -0.00035 0.00456
O15 -0.00187 0.00457 -0.00021
O16 0.00207 0.00843 0.00435
O17 0.00199 -0.00026 0.00439
O18 0.00204 -0.00211 0.00359
O19 -0.00661 -0.00034 0.00107
O20 -0.00078 -0.00673 0.00417
O21 -0.00289 0.00166 -0.00867
O22 -0.03098 0.03100 -0.13234
O23 0.00668 -0.00222 -0.00719
O24 -0.00293 -0.00772 -0.00979
O25 0.00142 0.00005 -0.00065
O26 0.00163 0.00031 0.00561
O27 -0.00409 -0.00330 0.04100
O28 -0.00106 -0.00024 -0.00012
O29 0.00124 0.00023 0.00710
O30 -0.00010 0.00057 0.00381
O31 0.00043 0.00008 0.00317
O32 -0.00044 -0.00014 0.00114
O33 0.00165 -0.00639 0.00308
O34 -0.00140 -0.00424 0.00026
O35 0.00274 0.00227 0.00190
O36 0.00161 0.00104 0.00046
Zn1 -0.01275 -0.01015 0.01270
Zn2 -0.00130 -0.01318 0.01486
Zn3 -0.01228 0.00279 0.00153
Zn4 -0.00143 -0.00240 -0.00242
Zn5 0.00682 -0.00107 0.00221
Zn6 -0.00115 0.00254 0.00158
Zn7 0.00982 0.00881 -0.00897
Zn8 -0.00168 -0.00399 -0.00582
Ce1 -0.00189 0.00111 -0.00574
Ce2 -0.00139 -0.00117 -0.00553
Ce3 -0.02153 -0.00061 0.03569
Ce4 -0.00382 -0.00958 -0.00370
Ce5 0.00599 0.00013 0.00029
Ce6 0.00051 0.00334 0.00926
Ce7 0.00160 -0.00730 -0.01003
Ce8 0.00204 0.00679 -0.00950
Ce9 0.00192 -0.00330 0.00602
Ce10 -0.00192 -0.00167 -0.00611
Ce11 0.00201 0.00677 -0.00880
Ce12 0.03300 0.00402 0.04588
Tl1 -0.00294 -0.00282 -0.00580
Tl2 -0.00064 -0.00011 0.00031
Tl3 0.00155 -0.00096 -0.00475
Tl4 -0.00725 -0.00140 0.00219
Tl5 0.00124 0.00694 -0.00102
Tl6 0.00481 -0.00408 0.01236
Tl7 0.00170 0.00116 0.00540
Tl8 -0.00027 0.00091 -0.00496

O22 moved by -0.00237 -0.00181 -0.01470
O1 -0.00048 0.00293 -0.00501
O2 0.00463 0.00142 -0.00483
O3 0.00147 -0.00290 0.00598
O4 -0.00062 0.00060 0.00308
O5 0.00890 0.00793 -0.01787
O6 -0.01398 0.00629 0.01060
O7 0.00553 -0.00105 0.01514
O8 0.00331 0.00195 -0.00265
O9 -0.00096 -0.00036 0.00369
O10 -0.00734 0.00059 -0.00712
O11 -0.00216 0.00035 -0.00117
O12 0.00060 -0.00073 -0.00212
O13 -0.00406 -0.00117 -0.00779
O14 0.00076 0.00015 -0.00093
O15 0.00171 -0.00430 0.00037
O16 -0.00196 -0.01050 -0.00314
O17 0.00183 -0.00037 -0.00473
O18 0.00289 -0.00344 -0.00094
O19 -0.00630 0.00003 -0.00749
O20 -0.00041 -0.00634 -0.00188
O21 0.00119 -0.00074 0.00839
O22 0.03240 -0.03190 0.13486
O23 -0.00299 0.00031 0.00902
O24 -0.00024 0.01068 0.01289
O25 -0.00009 -0.00044 0.00512
O26 0.00217 -0.00025 0.00072
O27 0.00650 0.00332 -0.03804
O28 0.00086 -0.00008 0.00502
O29 0.00022 -0.00014 0.00066
O30 -0.00112 0.00067 -0.00192
O31 0.00067 -0.00009 -0.00198
O32 -0.00058 0.00002 -0.00316
O33 -0.00122 0.00838 -0.00358
O34 0.00136 0.00439 0.00077
O35 0.00286 0.00134 -0.00377
O36 0.00060 0.00060 -0.00649
Zn1 -0.00895 -0.00768 0.00559
Zn2 0.00306 0.01730 -0.01163
Zn3 -0.01223 0.00317 0.00649
Zn4 -0.00146 -0.00298 0.00321
Zn5 -0.00588 0.00086 -0.00383
Zn6 0.00100 0.00247 -0.00584
Zn7 0.00931 0.00867 -0.00391
Zn8 -0.00171 -0.00342 -0.00373
Ce1 0.00099 -0.00298 0.00285
Ce2 0.00128 0.00306 0.00299
Ce3 0.01182 -0.00291 -0.03961
Ce4 -0.00321 -0.00951 0.00942
Ce5 0.00391 -0.00049 0.01207
Ce6 0.00090 0.00047 -0.00980
Ce7 -0.00135 0.00774 0.00518
Ce8 -0.00119 -0.00732 0.00435
Ce9 -0.00169 -0.00434 -0.01023
Ce10 -0.00272 -0.00142 0.00423
Ce11 0.00239 0.00561 0.00208
Ce12 -0.02561 0.00496 -0.05781
Tl1 -0.00395 -0.00247 -0.00053
Tl2 0.00026 0.00046 0.00231
Tl3 0.00234 0.00011 0.00100
Tl4 -0.00095 -0.00325 0.00282
Tl5 0.00085 0.00624 0.00035
Tl6 -0.00155 -0.00194 -0.01289
Tl7 -0.00314 0.00105 0.00337
Tl8 0.00161 0.00147 0.00191

O23 moved by 0.01500 0.00000 -0.00004
O1 -0.00052 0.00291 -0.00176
O2 0.00406 0.00114 -0.00124
O3 0.00070 -0.00230 0.00439
O4 0.01377 0.02800 -0.00378
O5 0.00219 0.00029 -0.00103
O6 -0.00316 0.00129 -0.00286
O7 0.01567 0.00234 -0.00334
O8 0.00348 0.00203 0.00007
O9 -0.00254 0.00078 0.00050
O10 -0.00353 -0.00088 -0.00163
O11 -0.00202 0.00062 0.00166
O12 -0.00019 -0.00058 0.00079
O13 -0.00411 -0.00130 -0.00455
O14 -0.00013 -0.00012 0.00236
O15 -0.00036 0.00052 0.00251
O16 0.00070 -0.00056 -0.00027
O17 0.00191 -0.00031 0.00009
O18 0.00252 -0.00291 0.00152
O19 -0.00663 -0.00036 -0.00348
O20 -0.00059 -0.00646 0.00110
O21 0.00557 -0.00274 0.00092
O22 0.01310 0.00952 0.00422
O23 -0.11738 -0.03178 -0.04390
O24 0.01338 0.00235 0.00059
O25 0.01020 -0.00439 0.01535
O26 0.00187 -0.00001 0.00323
O27 0.00213 0.00070 0.00149
O28 0.00162 -0.00086 0.00311
O29 0.00092 0.00005 0.00388
O30 -0.00057 0.00061 0.00099
O31 0.00056 0.00001 0.00087
O32 -0.00051 -0.00024 -0.00101
O33 0.00066 0.00057 -0.00160
O34 -0.00827 -0.00039 0.00707
O35 0.00280 0.00183 -0.00069
O36 0.00149 0.00091 -0.00327
Zn1 -0.00749 -0.01151 0.00656
Zn2 0.00156 0.00053 0.00363
Zn3 -0.01240 0.00305 0.00378
Zn4 -0.00130 -0.00265 0.00026
Zn5 -0.00326 0.00139 -0.00119
Zn6 0.05200 -0.00065 0.02129
Zn7 0.00972 0.00865 -0.00656
Zn8 -0.00169 -0.00333 -0.00485
Ce1 0.00106 -0.00100 0.00000
Ce2 0.00080 0.00098 -0.00088
Ce3 0.01435 0.00234 0.00220
Ce4 -0.00376 -0.00959 0.00276
Ce5 0.00511 -0.00028 0.00560
Ce6 0.01866 0.00225 0.00196
Ce7 -0.00043 0.00016 -0.00316
Ce8 -0.00097 -0.00020 -0.00396
Ce9 -0.01015 -0.00672 0.00371
Ce10 -0.00219 -0.00142 -0.00134
Ce11 0.00204 0.00621 -0.00357
Ce12 -0.00817 0.00791 -0.00289
Tl1 -0.00348 -0.00293 -0.00328
Tl2 -0.00023 0.00011 0.00107
Tl3 0.00210 -0.00024 -0.00163
Tl4 -0.00071 -0.00085 0.00123
Tl5 0.00073 0.00611 -0.00215
Tl6 0.00078 -0.00153 -0.00302
Tl7 -0.00240 0.00185 0.00305
Tl8 0.00097 0.00117 -0.00092

O23 moved by -0.01500 0.00000 0.00004
O1 -0.00008 0.00269 -0.00180
O2 0.00408 0.00088 -0.00174
O3 -0.00109 0.00061 0.00127
O4 -0.01237 -0.02846 0.00371
O5 0.00133 -0.00039 0.00107
O6 0.00147 -0.00014 0.00044
O7 0.00516 0.00611 0.00028
O8 0.00353 0.00227 -0.00049
O9 0.00269 -0.00128 0.00326
O10 0.00174 0.00287 0.00236
O11 -0.00204 0.00032 0.00170
O12 0.00028 -0.00059 0.00034
O13 -0.00453 -0.00133 -0.00517
O14 0.00011 -0.00007 0.00126
O15 0.00022 -0.00025 -0.00236
O16 -0.00062 -0.00160 0.00148
O17 0.00189 -0.00032 -0.00045
O18 0.00241 -0.00263 0.00113
O19 -0.00628 0.00004 -0.00294
O20 -0.00060 -0.00661 0.00120
O21 -0.00719 0.00374 -0.00116
O22 -0.00978 -0.01033 0.00043
O23 0.12735 0.03095 0.05023
O24 -0.01665 0.00051 0.00261
O25 -0.00889 0.00398 -0.01101
O26 0.00192 0.00007 0.00309
O27 0.00043 -0.00053 0.00019
O28 -0.00184 0.00053 0.00185
O29 0.00053 0.00005 0.00388
O30 -0.00065 0.00062 0.00090
O31 0.00054 -0.00001 0.00033
O32 -0.00051 0.00012 -0.00100
O33 -0.00025 0.00147 0.00113
O34 0.00810 0.00051 -0.00618
O35 0.00281 0.00178 -0.00118
O36 0.00072 0.00072 -0.00275
Zn1 -0.01417 -0.00634 0.01180
Zn2 0.00030 0.00250 -0.00015
Zn3 -0.01210 0.00291 0.00424
Zn4 -0.00158 -0.00273 0.00051
Zn5 0.00417 -0.00162 -0.00040
Zn6 -0.05853 0.00486 -0.02922
Zn7 0.00941 0.00883 -0.00633
Zn8 -0.00171 -0.00407 -0.00470
Ce1 -0.00198 -0.00086 -0.00296
Ce2 -0.00089 0.00091 -0.00172
Ce3 -0.02291 -0.00575 -0.00674
Ce4 -0.00326 -0.00949 0.00298
Ce5 0.00477 -0.00007 0.00676
Ce6 -0.01717 0.00151 -0.00272
Ce7 0.00066 0.00038 -0.00172
Ce8 0.00184 -0.00043 -0.00122
Ce9 0.01029 -0.00084 -0.00814
Ce10 -0.00245 -0.00168 -0.00054
Ce11 0.00236 0.00617 -0.00316
Ce12 0.01277 0.00142 -0.01064
Tl1 -0.00341 -0.00236 -0.00303
Tl2 -0.00016 0.00023 0.00155
Tl3 0.00180 -0.00061 -0.00212
Tl4 -0.00752 -0.00379 0.00381
Tl5 0.00135 0.00707 0.00151
Tl6 0.00291 -0.00393 0.00281
Tl7 0.00095 0.00035 0.00574
Tl8 0.00039 0.00120 -0.00210

O23 moved by 0.00002 0.01500 -0.00001
O1 -0.00141 0.00289 -0.00480
O2 0.00412 0.00073 -0.00136
O3 -0.00097 0.00097 0.00353
O4 0.02359 0.02164 0.00201
O5 0.00238 0.00152 -0.00085
O6 -0.00061 0.02229 -0.00339
O7 0.00814 0.00967 -0.00356
O8 0.00321 0.00232 -0.00055
O9 0.00778 0.00048 -0.00770
O10 -0.01252 0.00149 0.01096
O11 -0.00194 0.00043 0.00261
O12 0.00005 -0.00049 0.00062
O13 -0.00439 -0.00134 -0.00473
O14 0.00006 -0.00015 0.00176
O15 -0.00023 0.02498 0.00018
O16 0.00007 0.00459 -0.00014
O17 0.00186 -0.00037 0.00049
O18 0.00236 -0.00286 0.00145
O19 -0.00652 -0.00028 -0.00313
O20 -0.00049 -0.00642 0.00114
O21 -0.01180 0.00655 0.00379
O22 0.02351 0.00692 -0.00347
O23 -0.03035 -0.09511 -0.02058
O24 -0.00174 -0.00684 0.00079
O25 0.00015 -0.00156 0.00072
O26 0.00190 0.00016 0.00304
O27 0.01013 -0.00029 0.01044
O28 -0.00680 -0.00037 -0.00637
O29 0.00071 0.00033 0.00387
O30 -0.00065 0.00035 0.00087
O31 0.00067 0.00013 -0.00023
O32 -0.00062 -0.00001 -0.00184
O33 0.00005 -0.00380 -0.00097
O34 -0.00080 -0.02193 -0.00091
O35 0.00276 0.00192 -0.00097
O36 0.00192 0.00127 -0.00186
Zn1 -0.00915 -0.01680 0.00781
Zn2 0.00026 -0.00636 0.00261
Zn3 -0.01218 0.00287 0.00394
Zn4 -0.00167 -0.00291 0.00090
Zn5 0.00090 0.00028 0.00101
Zn6 0.00501 0.01282 0.00351
Zn7 0.00971 0.00886 -0.00681
Zn8 -0.00123 -0.00454 -0.00492
Ce1 -0.00017 0.00581 -0.00148
Ce2 0.00049 -0.00598 -0.00132
Ce3 -0.00645 0.02328 0.00399
Ce4 -0.00347 -0.00955 0.00250
Ce5 0.00494 0.00004 0.00581
Ce6 0.00278 0.00260 0.01351
Ce7 -0.00044 -0.00619 -0.00246
Ce8 0.00017 0.00552 -0.00223
Ce9 -0.00206 -0.00078 0.00379
Ce10 -0.00228 -0.00171 -0.00062
Ce11 0.00213 0.00605 -0.00297
Ce12 -0.00037 0.00792 -0.00900
Tl1 -0.00342 -0.00244 -0.00326
Tl2 -0.00108 -0.00065 0.00015
Tl3 0.00178 -0.00028 -0.00188
Tl4 -0.00157 -0.00216 0.00490
Tl5 0.00151 0.00711 -0.00031
Tl6 0.00311 0.00577 0.00046
Tl7 -0.00091 0.00025 0.00289
Tl8 0.00012 0.00143 -0.00133

O23 moved by -0.00002 -0.01500 0.00001
O1 0.00079 0.00270 0.00125
O2 0.00401 0.00129 -0.00155
O3 0.00053 -0.00266 0.00208
O4 -0.02251 -0.02168 -0.00229
O5 0.00120 -0.00165 0.00083
O6 -0.00107 -0.02110 0.00076
O7 0.01271 -0.00127 0.00040
O8 0.00379 0.00198 0.00017
O9 -0.00788 -0.00096 0.01155
O10 0.01045 0.00045 -0.01016
O11 -0.00213 0.00050 0.00081
O12 0.00003 -0.00069 0.00058
O13 -0.00425 -0.00128 -0.00493
O14 -0.00008 -0.00005 0.00191
O15 0.00007 -0.02469 0.00023
O16 0.00001 -0.00676 0.00129
O17 0.00195 -0.00028 -0.00080
O18 0.00257 -0.00269 0.00123
O19 -0.00640 -0.00004 -0.00321
O20 -0.00070 -0.00665 0.00122
O21 0.01041 -0.00544 -0.00415
O22 -0.01989 -0.00801 0.00790
O23 0.03274 0.09260 0.01889
O24 -0.00109 0.00980 0.00220
O25 0.00130 0.00108 0.00396
O26 0.00189 -0.00010 0.00332
O27 -0.00732 0.00042 -0.00864
O28 0.00683 0.00008 0.01145
O29 0.00074 -0.00023 0.00395
O30 -0.00058 0.00089 0.00107
O31 0.00043 -0.00011 0.00148
O32 -0.00040 -0.00010 -0.00011
O33 0.00036 0.00585 0.00044
O34 0.00065 0.02205 0.00185
O35 0.00285 0.00171 -0.00085
O36 0.00027 0.00037 -0.00412
Zn1 -0.01240 -0.00104 0.01064
Zn2 0.00148 0.00941 0.00096
Zn3 -0.01233 0.00309 0.00403
Zn4 -0.00122 -0.00246 -0.00017
Zn5 0.00004 -0.00037 -0.00254
Zn6 -0.00534 -0.00785 -0.00772
Zn7 0.00943 0.00861 -0.00612
Zn8 -0.00215 -0.00286 -0.00465
Ce1 -0.00072 -0.00767 -0.00153
Ce2 -0.00051 0.00786 -0.00139
Ce3 -0.00160 -0.02384 -0.00610
Ce4 -0.00355 -0.00953 0.00312
Ce5 0.00496 -0.00037 0.00643
Ce6 -0.00091 -0.00105 -0.01289
Ce7 0.00060 0.00673 -0.00255
Ce8 0.00068 -0.00616 -0.00303
Ce9 0.00215 -0.00699 -0.00798
Ce10 -0.00236 -0.00140 -0.00137
Ce11 0.00226 0.00633 -0.00386
Ce12 0.00489 0.00160 -0.00426
Tl1 -0.00346 -0.00286 -0.00311
Tl2 0.00071 0.00098 0.00247
Tl3 0.00211 -0.00058 -0.00191
Tl4 -0.00663 -0.00239 0.00011
Tl5 0.00058 0.00607 -0.00042
Tl6 0.00038 -0.01126 -0.00038
Tl7 -0.00052 0.00185 0.00593
Tl8 0.00124 0.00094 -0.00171

O23 moved by 0.00237 0.00181 0.01470
O1 0.00021 0.00282 0.00266
O2 0.00342 0.00085 0.00230
O3 0.00001 -0.00177 0.00087
O4 0.01003 0.01878 -0.01121
O5 0.00294 -0.00102 -0.00331
O6 -0.00230 0.00541 -0.01056
O7 0.01287 0.00444 -0.00829
O8 0.00379 0.00213 0.00261
O9 -0.00499 -0.00168 0.00140
O10 -0.01082 0.00254 0.00528
O11 -0.00198 0.00120 0.00522
O12 0.00006 -0.00064 0.00341
O13 -0.00456 -0.00148 -0.00150
O14 -0.00022 -0.00025 0.00659
O15 -0.00037 0.00595 0.00769
O16 0.00017 0.00015 -0.00123
O17 0.00208 0.00017 0.00305
O18 0.00203 -0.00249 0.00322
O19 -0.00664 -0.00029 0.00090
O20 -0.00078 -0.00692 0.00415
O21 0.00257 0.00167 -0.00484
O22 0.01412 0.00148 -0.00751
O23 -0.06667 -0.03724 -0.12460
O24 0.00133 0.00037 -0.00676
O25 0.00773 -0.00624 0.01536
O26 0.00166 0.00024 0.00560
O27 0.00829 0.00151 0.00476
O28 0.00413 -0.00151 0.00231
O29 0.00070 0.00009 0.00641
O30 -0.00047 0.00066 0.00375
O31 0.00063 -0.00063 0.00339
O32 -0.00065 -0.00083 0.00181
O33 0.00041 -0.00013 -0.00284
O34 0.00454 -0.00649 0.04292
O35 0.00266 0.00232 0.00219
O36 0.00182 0.00104 -0.00022
Zn1 -0.00761 -0.01135 0.01203
Zn2 -0.00125 0.00036 0.00714
Zn3 -0.01239 0.00294 0.00142
Zn4 -0.00122 -0.00213 -0.00262
Zn5 -0.00059 0.00447 0.00301
Zn6 0.02628 0.00176 0.01984
Zn7 0.00995 0.00858 -0.00894
Zn8 -0.00204 -0.00336 -0.00579
Ce1 0.00620 0.00080 -0.00917
Ce2 0.00220 -0.00073 -0.00587
Ce3 -0.00133 0.01848 0.03326
Ce4 -0.00345 -0.00973 -0.00359
Ce5 0.00558 -0.00039 -0.00041
Ce6 0.00670 -0.00135 0.02753
Ce7 -0.00212 -0.00119 -0.00716
Ce8 -0.00615 0.00107 -0.00979
Ce9 -0.00454 -0.00518 0.00865
Ce10 -0.00197 -0.00109 -0.00698
Ce11 0.00206 0.00701 -0.00884
Ce12 -0.00192 0.00687 0.00219
Tl1 -0.00288 -0.00333 -0.00585
Tl2 -0.00152 -0.00061 0.00016
Tl3 0.00158 -0.00108 -0.00469
Tl4 -0.00464 0.00039 -0.00007
Tl5 0.00082 0.00606 -0.00382
Tl6 0.00605 -0.00200 0.01029
Tl7 -0.00116 -0.00070 0.00511
Tl8 0.00165 0.00130 -0.00206

O23 moved by -0.00237 -0.00181 -0.01470
O1 -0.00084 0.00277 -0.00627
O2 0.00472 0.00117 -0.00526
O3 -0.00048 0.00012 0.00482
O4 -0.00846 -0.01872 0.01124
O5 0.00062 0.00093 0.00339
O6 0.00061 -0.00416 0.00801
O7 0.00801 0.00397 0.00523
O8 0.00321 0.00216 -0.00303
O9 0.00511 0.00118 0.00228
O10 0.00888 -0.00054 -0.00454
O11 -0.00209 -0.00025 -0.00185
O12 0.00002 -0.00054 -0.00229
O13 -0.00409 -0.00114 -0.00821
O14 0.00019 0.00006 -0.00293
O15 0.00022 -0.00552 -0.00746
O16 -0.00009 -0.00229 0.00237
O17 0.00173 -0.00079 -0.00341
O18 0.00291 -0.00306 -0.00057
O19 -0.00627 -0.00003 -0.00730
O20 -0.00040 -0.00615 -0.00184
O21 -0.00428 -0.00047 0.00460
O22 -0.01086 -0.00266 0.01198
O23 0.07235 0.03406 0.12439
O24 -0.00418 0.00252 0.00986
O25 -0.00649 0.00595 -0.01104
O26 0.00214 -0.00018 0.00073
O27 -0.00563 -0.00132 -0.00305
O28 -0.00432 0.00117 0.00258
O29 0.00075 0.00000 0.00135
O30 -0.00075 0.00057 -0.00185
O31 0.00048 0.00060 -0.00219
O32 -0.00037 0.00070 -0.00382
O33 0.00001 0.00215 0.00227
O34 -0.00447 0.00639 -0.04057
O35 0.00295 0.00129 -0.00405
O36 0.00036 0.00059 -0.00580
Zn1 -0.01397 -0.00653 0.00629
Zn2 0.00302 0.00265 -0.00371
Zn3 -0.01212 0.00302 0.00659
Zn4 -0.00167 -0.00325 0.00339
Zn5 0.00153 -0.00467 -0.00465
Zn6 -0.02934 0.00290 -0.02471
Zn7 0.00918 0.00890 -0.00395
Zn8 -0.00134 -0.00405 -0.00377
Ce1 -0.00700 -0.00263 0.00624
Ce2 -0.00227 0.00258 0.00330
Ce3 -0.00683 -0.01938 -0.03635
Ce4 -0.00358 -0.00936 0.00930
Ce5 0.00431 0.00003 0.01275
Ce6 -0.00508 0.00401 -0.02768
Ce7 0.00233 0.00170 0.00231
Ce8 0.00690 -0.00167 0.00462
Ce9 0.00468 -0.00247 -0.01283
Ce10 -0.00267 -0.00200 0.00508
Ce11 0.00234 0.00537 0.00210
Ce12 0.00652 0.00253 -0.01546
Tl1 -0.00400 -0.00196 -0.00049
Tl2 0.00118 0.00095 0.00246
Tl3 0.00231 0.00023 0.00093
Tl4 -0.00353 -0.00502 0.00514
Tl5 0.00126 0.00714 0.00315
Tl6 -0.00268 -0.00342 -0.01042
Tl7 -0.00027 0.00284 0.00365
Tl8 -0.00033 0.00107 -0.00098

O24 moved by 0.01500 0.00000 -0.00004
O1 0.00009 0.00307 -0.00141
O2 0.00413 0.00086 -0.00140
O3 0.00199 -0.00134 0.00107
O4 0.01231 -0.03264 -0.00001
O5 0.00086 -0.00001 0.00119
O6 0.00459 -0.00150 -0.00143
O7 0.00655 0.01258 -0.00029
O8 0.00360 0.00225 -0.00023
O9 -0.00171 -0.00152 0.00337
O10 -0.00169 0.00269 0.00245
O11 -0.00205 0.00036 0.00193
O12 0.00027 -0.00058 0.00063
O13 -0.00457 -0.00131 -0.00499
O14 0.00006 -0.00010 0.00189
O15 0.00050 -0.00017 0.00024
O16 -0.00017 -0.00101 -0.00028
O17 0.00198 -0.00028 -0.00019
O18 0.00230 -0.00253 0.00128
O19 -0.00636 0.00001 -0.00262
O20 -0.00064 -0.00664 0.00138
O21 0.00572 0.01147 -0.00014
O22 0.01215 -0.01378 0.00093
O23 0.01695 -0.00138 0.00132
O24 -0.11932 0.02319 0.04525
O25 0.00404 0.00649 -0.01443
O26 0.00191 0.00010 0.00327
O27 0.00096 -0.00056 0.00059
O28 0.00064 0.00086 0.00157
O29 0.00053 0.00004 0.00396
O30 -0.00067 0.00064 0.00090
O31 0.00060 -0.00006 0.00051
O32 -0.00052 0.00008 -0.00083
O33 -0.00860 0.00110 -0.00225
O34 0.00074 0.00036 0.00114
O35 0.00280 0.00170 -0.00108
O36 0.00175 0.00096 -0.00196
Zn1 -0.01354 -0.00581 0.01280
Zn2 -0.00009 0.00136 -0.00106
Zn3 -0.01213 0.00291 0.00404
Zn4 -0.00154 -0.00266 0.00032
Zn5 0.00305 -0.00291 0.00081
Zn6 0.05414 0.00378 -0.02821
Zn7 0.00947 0.00881 -0.00667
Zn8 -0.00196 -0.00411 -0.00469
Ce1 0.00009 -0.00079 -0.00359
Ce2 0.00026 0.00075 -0.00198
Ce3 -0.01310 -0.00567 -0.00232
Ce4 -0.00323 -0.00947 0.00258
Ce5 0.00483 -0.00012 0.00624
Ce6 -0.00912 0.00457 -0.00325
Ce7 -0.00004 0.00013 -0.00197
Ce8 -0.00013 -0.00014 -0.00125
Ce9 0.02013 -0.00221 -0.00523
Ce10 -0.00247 -0.00160 -0.00102
Ce11 0.00239 0.00620 -0.00344
Ce12 0.02077 0.00174 -0.01435
Tl1 -0.00360 -0.00239 -0.00318
Tl2 -0.00086 0.00024 0.00135
Tl3 0.00189 -0.00056 -0.00247
Tl4 -0.00844 -0.00393 0.00240
Tl5 0.00142 0.00705 0.00184
Tl6 0.00846 -0.00067 0.00817
Tl7 0.00086 0.00107 0.00470
Tl8 0.00085 0.00115 -0.00186

O24 moved by -0.01500 0.00000 0.00004
O1 -0.00070 0.00253 -0.00220
O2 0.00401 0.00116 -0.00158
O3 -0.00246 -0.00032 0.00461
O4 -0.01086 0.03207 -0.00005
O5 0.00269 -0.00009 -0.00114
O6 -0.00630 0.00267 -0.00103
O7 0.01415 -0.00423 -0.00267
O8 0.00340 0.00205 -0.00020
O9 0.00175 0.00102 0.00038
O10 -0.00020 -0.00069 -0.00172
O11 -0.00202 0.00058 0.00143
O12 -0.00019 -0.00059 0.00050
O13 -0.00407 -0.00131 -0.00474
O14 -0.00009 -0.00009 0.00174
O15 -0.00065 0.00048 0.00002
O16 0.00024 -0.00115 0.00135
O17 0.00183 -0.00036 -0.00019
O18 0.00263 -0.00302 0.00137
O19 -0.00656 -0.00033 -0.00382
O20 -0.00055 -0.00642 0.00091
O21 -0.00734 -0.01060 -0.00010
O22 -0.00900 0.01306 0.00371
O23 -0.01309 -0.00069 0.00041
O24 0.11179 -0.01938 -0.03651
O25 -0.00271 -0.00686 0.01877
O26 0.00189 -0.00004 0.00304
O27 0.00173 0.00073 0.00110
O28 -0.00075 -0.00120 0.00340
O29 0.00092 0.00006 0.00378
O30 -0.00055 0.00059 0.00097
O31 0.00050 0.00006 0.00068
O32 -0.00050 -0.00020 -0.00118
O33 0.00907 0.00094 0.00148
O34 -0.00077 -0.00026 0.00002
O35 0.00282 0.00191 -0.00080
O36 0.00044 0.00067 -0.00408
Zn1 -0.00806 -0.01203 0.00552
Zn2 0.00190 0.00167 0.00454
Zn3 -0.01237 0.00305 0.00399
Zn4 -0.00135 -0.00272 0.00046
Zn5 -0.00211 0.00274 -0.00247
Zn6 -0.04917 0.00077 0.02035
Zn7 0.00966 0.00868 -0.00621
Zn8 -0.00142 -0.00329 -0.00485
Ce1 -0.00092 -0.00107 0.00064
Ce2 -0.00030 0.00113 -0.00060
Ce3 0.00461 0.00230 -0.00208
Ce4 -0.00379 -0.00961 0.00318
Ce5 0.00505 -0.00023 0.00614
Ce6 0.01060 -0.00075 0.00251
Ce7 0.00022 0.00041 -0.00288
Ce8 0.00090 -0.00050 -0.00392
Ce9 -0.01997 -0.00505 0.00055
Ce10 -0.00216 -0.00150 -0.00085
Ce11 0.00201 0.00617 -0.00327
Ce12 -0.01610 0.00729 0.00050
Tl1 -0.00328 -0.00290 -0.00313
Tl2 0.00050 0.00011 0.00129
Tl3 0.00201 -0.00029 -0.00126
Tl4 0.00030 -0.00073 0.00267
Tl5 0.00066 0.00614 -0.00250
Tl6 -0.00602 -0.00475 -0.00882
Tl7 -0.00229 0.00108 0.00407
Tl8 0.00049 0.00122 -0.00116

O24 moved by 0.00002 0.01500 -0.00001
O1 -0.00034 0.00278 -0.00200
O2 0.00396 0.00076 -0.00153
O3 0.00105 0.00118 0.00122
O4 -0.02969 0.02712 0.01197
O5 0.00029 0.00280 -0.00138
O6 -0.00086 0.01066 -0.00180
O7 0.02615 0.03398 -0.01943
O8 0.00349 0.00235 -0.00036
O9 -0.01160 0.00054 -0.00780
O10 0.01219 0.00192 0.01026
O11 -0.00212 0.00045 0.00253
O12 0.00004 -0.00027 0.00043
O13 -0.00436 -0.00137 -0.00487
O14 0.00001 -0.00037 0.00168
O15 -0.00003 0.00633 -0.00025
O16 0.00022 0.03275 -0.00066
O17 0.00200 -0.00032 0.00055
O18 0.00239 -0.00275 0.00111
O19 -0.00646 -0.00022 -0.00330
O20 -0.00059 -0.00635 0.00102
O21 0.02309 0.01342 0.00940
O22 -0.02783 0.01083 -0.00387
O23 0.00265 -0.00933 0.00057
O24 0.01993 -0.17476 -0.01005
O25 0.00288 -0.00259 -0.00169
O26 0.00192 0.00004 0.00291
O27 -0.00917 0.00036 0.01095
O28 0.01022 0.00027 -0.00769
O29 0.00074 0.00024 0.00379
O30 -0.00064 0.00040 0.00079
O31 0.00041 0.00008 -0.00047
O32 -0.00034 -0.00003 -0.00205
O33 0.00042 -0.02055 -0.00173
O34 0.00013 -0.00632 0.00042
O35 0.00278 0.00190 -0.00117
O36 0.00121 0.00110 -0.00306
Zn1 -0.01458 -0.02073 0.00930
Zn2 0.00138 -0.00889 0.00160
Zn3 -0.01222 0.00289 0.00421
Zn4 -0.00146 -0.00275 0.00056
Zn5 0.00215 -0.00149 0.00836
Zn6 -0.00790 0.01289 0.00258
Zn7 0.00958 0.00885 -0.00634
Zn8 -0.00170 -0.00385 -0.00439
Ce1 -0.00056 0.00661 -0.00142
Ce2 -0.00030 -0.00672 -0.00110
Ce3 -0.00031 -0.00071 -0.00483
Ce4 -0.00352 -0.00957 0.00270
Ce5 0.00492 -0.00012 0.00591
Ce6 -0.00061 0.00421 0.00299
Ce7 0.00030 -0.00772 -0.00217
Ce8 0.00043 0.00719 -0.00214
Ce9 0.00124 0.03517 -0.01094
Ce10 -0.00232 -0.00158 -0.00028
Ce11 0.00218 0.00604 -0.00278
Ce12 0.00336 0.04568 0.01305
Tl1 -0.00329 -0.00254 -0.00299
Tl2 -0.00044 -0.00028 0.00081
Tl3 0.00191 -0.00040 -0.00177
Tl4 -0.00489 -0.00274 0.00320
Tl5 0.00116 0.00680 0.00043
Tl6 0.00129 0.00614 0.00028
Tl7 -0.00058 -0.00045 0.00204
Tl8 0.00070 0.00112 -0.00123

O24 moved by -0.00002 -0.01500 0.00001
O1 -0.00027 0.00281 -0.00154
O2 0.00418 0.00125 -0.00138
O3 -0.00143 -0.00288 0.00435
O4 0.03174 -0.02719 -0.01241
O5 0.00326 -0.00292 0.00137
O6 -0.00082 -0.00953 -0.00070
O7 -0.00484 -0.02499 0.01590
O8 0.00351 0.00195 -0.00002
O9 0.01191 -0.00102 0.01163
O10 -0.01384 0.00003 -0.00949
O11 -0.00195 0.00048 0.00089
O12 0.00004 -0.00091 0.00075
O13 -0.00428 -0.00126 -0.00479
O14 -0.00004 0.00018 0.00199
O15 -0.00012 -0.00603 0.00048
O16 -0.00014 -0.03495 0.00194
O17 0.00181 -0.00033 -0.00086
O18 0.00253 -0.00279 0.00157
O19 -0.00646 -0.00010 -0.00304
O20 -0.00061 -0.00673 0.00133
O21 -0.02523 -0.01244 -0.00988
O22 0.03057 -0.01189 0.00829
O23 0.00076 0.00731 0.00099
O24 -0.02221 0.17770 0.00801
O25 -0.00161 0.00207 0.00642
O26 0.00187 0.00003 0.00345
O27 0.01163 -0.00022 -0.00918
O28 -0.01058 -0.00057 0.01276
O29 0.00071 -0.00014 0.00404
O30 -0.00059 0.00084 0.00114
O31 0.00069 -0.00007 0.00173
O32 -0.00068 -0.00008 0.00009
O33 0.00008 0.02262 0.00110
O34 -0.00016 0.00643 0.00069
O35 0.00284 0.00172 -0.00065
O36 0.00101 0.00055 -0.00290
Zn1 -0.00708 0.00286 0.00917
Zn2 0.00041 0.01197 0.00195
Zn3 -0.01228 0.00307 0.00376
Zn4 -0.00142 -0.00262 0.00017
Zn5 -0.00122 0.00143 -0.00988
Zn6 0.00799 -0.00788 -0.00687
Zn7 0.00956 0.00862 -0.00659
Zn8 -0.00169 -0.00355 -0.00517
Ce1 -0.00032 -0.00848 -0.00157
Ce2 0.00020 0.00861 -0.00160
Ce3 -0.00817 -0.00242 0.00065
Ce4 -0.00350 -0.00950 0.00292
Ce5 0.00497 -0.00022 0.00634
Ce6 0.00214 -0.00061 -0.00355
Ce7 -0.00006 0.00825 -0.00283
Ce8 0.00039 -0.00782 -0.00311
Ce9 -0.00143 -0.04659 0.00953
Ce10 -0.00231 -0.00153 -0.00170
Ce11 0.00222 0.00634 -0.00405
Ce12 0.00095 -0.03293 -0.02328
Tl1 -0.00359 -0.00276 -0.00337
Tl2 0.00005 0.00060 0.00179
Tl3 0.00198 -0.00046 -0.00203
Tl4 -0.00329 -0.00186 0.00184
Tl5 0.00092 0.00638 -0.00115
Tl6 0.00157 -0.01154 -0.00034
Tl7 -0.00084 0.00253 0.00676
Tl8 0.00066 0.00125 -0.00181

O24 moved by 0.00237 0.00181 0.01470
O1 -0.00078 0.00262 0.00150
O2 0.00351 0.00084 0.00188
O3 0.00237 -0.00272 0.00003
O4 -0.00419 0.01426 -0.01196
O5 0.00220 0.00016 -0.00267
O6 -0.00135 0.00163 -0.00408
O7 0.01672 0.00660 -0.01889
O8 0.00365 0.00212 0.00212
O9 0.00518 -0.00217 0.00179
O10 0.00807 0.00312 0.00359
O11 -0.00173 0.00120 0.00493
O12 0.00010 -0.00060 0.00274
O13 -0.00431 -0.00151 -0.00174
O14 -0.00012 -0.00023 0.00454
O15 0.00000 0.00096 -0.00159
O16 0.00043 0.00421 0.00791
O17 0.00184 0.00015 0.00282
O18 0.00234 -0.00264 0.00295
O19 -0.00674 -0.00029 0.00091
O20 -0.00082 -0.00692 0.00401
O21 -0.00238 0.00600 -0.00940
O22 -0.00550 -0.00306 -0.00897
O23 0.00316 -0.00278 -0.00716
O24 0.02275 -0.02622 -0.13229
O25 -0.00531 -0.00691 0.01878
O26 0.00147 0.00029 0.00549
O27 -0.00612 0.00156 0.00380
O28 -0.00489 -0.00155 0.00231
O29 0.00071 0.00006 0.00666
O30 -0.00040 0.00067 0.00529
O31 0.00033 -0.00063 0.00322
O32 -0.00029 -0.00084 0.00169
O33 -0.00304 -0.00302 0.04027
O34 -0.00018 -0.00072 -0.00197
O35 0.00289 0.00239 0.00204
O36 0.00202 0.00124 0.00032
Zn1 -0.01164 -0.01089 0.01244
Zn2 0.00059 0.00074 0.00492
Zn3 -0.01240 0.00300 0.00169
Zn4 -0.00130 -0.00222 -0.00229
Zn5 -0.00021 0.00556 0.00203
Zn6 -0.01448 0.00094 0.01092
Zn7 0.00998 0.00860 -0.00889
Zn8 -0.00207 -0.00363 -0.00600
Ce1 -0.00817 0.00029 -0.00921
Ce2 -0.00206 -0.00016 -0.00546
Ce3 -0.00462 -0.00022 0.00644
Ce4 -0.00346 -0.01003 -0.00363
Ce5 0.00546 0.00002 0.00044
Ce6 0.00160 0.00165 0.00950
Ce7 0.00203 -0.00099 -0.00664
Ce8 0.00800 0.00092 -0.00970
Ce9 0.00135 -0.02475 0.03819
Ce10 -0.00200 -0.00156 -0.00610
Ce11 0.00206 0.00735 -0.00902
Ce12 0.00103 0.03712 0.04543
Tl1 -0.00302 -0.00327 -0.00569
Tl2 -0.00080 -0.00035 -0.00008
Tl3 0.00162 -0.00085 -0.00481
Tl4 -0.00401 -0.00141 0.00201
Tl5 0.00083 0.00643 -0.00350
Tl6 0.00296 0.00150 0.01451
Tl7 -0.00026 -0.00211 0.00403
Tl8 0.00145 0.00117 -0.00238

O24 moved by -0.00237 -0.00181 -0.01470
O1 0.00018 0.00298 -0.00510
O2 0.00464 0.00119 -0.00485
O3 -0.00284 0.00108 0.00568
O4 0.00545 -0.01405 0.01205
O5 0.00133 -0.00028 0.00277
O6 -0.00034 -0.00042 0.00162
O7 0.00417 0.00170 0.01580
O8 0.00335 0.00218 -0.00254
O9 -0.00511 0.00165 0.00189
O10 -0.00984 -0.00110 -0.00287
O11 -0.00234 -0.00025 -0.00157
O12 -0.00002 -0.00057 -0.00163
O13 -0.00433 -0.00112 -0.00798
O14 0.00009 0.00004 -0.00091
O15 -0.00015 -0.00064 0.00181
O16 -0.00035 -0.00623 -0.00676
O17 0.00197 -0.00078 -0.00319
O18 0.00259 -0.00290 -0.00030
O19 -0.00617 -0.00003 -0.00733
O20 -0.00037 -0.00615 -0.00172
O21 0.00082 -0.00478 0.00925
O22 0.00877 0.00183 0.01351
O23 0.00022 0.00073 0.00889
O24 -0.02529 0.02770 0.13362
O25 0.00683 0.00659 -0.01451
O26 0.00232 -0.00023 0.00083
O27 0.00870 -0.00138 -0.00211
O28 0.00477 0.00122 0.00257
O29 0.00074 0.00004 0.00109
O30 -0.00082 0.00057 -0.00337
O31 0.00077 0.00061 -0.00203
O32 -0.00073 0.00071 -0.00370
O33 0.00331 0.00491 -0.03950
O34 0.00015 0.00080 0.00304
O35 0.00273 0.00123 -0.00392
O36 0.00018 0.00039 -0.00635
Zn1 -0.00997 -0.00701 0.00584
Zn2 0.00121 0.00227 -0.00153
Zn3 -0.01211 0.00296 0.00633
Zn4 -0.00159 -0.00315 0.00306
Zn5 0.00115 -0.00578 -0.00366
Zn6 0.01536 0.00402 -0.01530
Zn7 0.00914 0.00888 -0.00400
Zn8 -0.00131 -0.00378 -0.00355
Ce1 0.00720 -0.00212 0.00629
Ce2 0.00200 0.00202 0.00292
Ce3 -0.00392 -0.00307 -0.01067
Ce4 -0.00356 -0.00907 0.00936
Ce5 0.00442 -0.00038 0.01192
Ce6 -0.00015 0.00209 -0.01006
Ce7 -0.00183 0.00150 0.00181
Ce8 -0.00708 -0.00152 0.00455
Ce9 -0.00136 0.01582 -0.04215
Ce10 -0.00264 -0.00153 0.00422
Ce11 0.00234 0.00504 0.00229
Ce12 0.00322 -0.02513 -0.05762
Tl1 -0.00386 -0.00201 -0.00063
Tl2 0.00044 0.00069 0.00270
Tl3 0.00228 0.00000 0.00107
Tl4 -0.00414 -0.00324 0.00304
Tl5 0.00126 0.00676 0.00283
Tl6 -0.00053 -0.00691 -0.01521
Tl7 -0.00117 0.00429 0.00472
Tl8 -0.00011 0.00121 -0.00066

O25 moved by 0.01500 0.00000 -0.00004
O1 -0.00337 0.00120 -0.00541
O2 0.00504 0.00152 -0.00240
O3 -0.00826 -0.00405 0.00417
O4 -0.00108 -0.00063 0.00149
O5 0.01169 -0.00328 -0.00076
O6 -0.00145 0.00135 0.00066
O7 0.00791 0.00009 -0.01096
O8 0.00329 0.00157 0.00000
O9 -0.00078 -0.00024 0.00179
O10 -0.00209 0.00115 -0.00045
O11 -0.00205 0.00044 0.00119
O12 0.00004 -0.00056 0.00027
O13 -0.00368 -0.00084 -0.00518
O14 -0.00004 -0.00011 0.00146
O15 -0.00007 0.00006 0.00040
O16 0.00017 -0.00154 -0.00057
O17 0.00190 -0.00029 -0.00062
O18 0.00511 -0.00437 0.00306
O19 -0.00713 -0.00024 -0.00401
O20 -0.00050 -0.00662 0.00035
O21 0.00005 0.00121 -0.00133
O22 0.00424 -0.00097 0.00272
O23 0.01129 -0.00158 0.00665
O24 0.00197 0.00370 -0.00550
O25 -0.09033 0.05475 -0.00014
O26 0.00173 0.00012 0.00273
O27 0.00213 0.00008 0.00037
O28 0.00067 -0.00017 0.00214
O29 0.00073 0.00004 0.00334
O30 -0.00062 0.00061 0.00047
O31 0.00054 -0.00003 0.00020
O32 -0.00050 -0.00004 -0.00138
O33 0.00012 0.00130 -0.00169
O34 -0.00014 0.00012 0.00118
O35 0.00296 0.00157 -0.00112
O36 0.00045 0.00231 -0.00272
Zn1 -0.00806 -0.00788 0.00822
Zn2 -0.00205 -0.00009 0.00132
Zn3 -0.01280 0.00322 0.00401
Zn4 -0.00100 -0.00243 0.00137
Zn5 0.04681 -0.04037 -0.00832
Zn6 0.00830 -0.01348 0.01817
Zn7 0.01004 0.00832 -0.00671
Zn8 -0.00038 -0.00383 -0.00553
Ce1 0.00020 -0.00112 -0.00062
Ce2 0.00038 0.00114 -0.00038
Ce3 -0.00413 -0.00323 -0.00371
Ce4 -0.00360 -0.00946 0.00387
Ce5 0.00477 -0.00055 0.00635
Ce6 -0.00022 0.00318 -0.00126
Ce7 -0.00028 0.00034 -0.00159
Ce8 -0.00018 -0.00037 -0.00175
Ce9 0.00076 -0.00564 -0.00047
Ce10 -0.00231 -0.00123 -0.00026
Ce11 0.00211 0.00602 -0.00231
Ce12 -0.00021 0.00518 -0.00219
Tl1 -0.00456 -0.00279 -0.00313
Tl2 0.00237 0.00034 0.00230
Tl3 0.00217 -0.00007 -0.00070
Tl4 0.02700 0.01035 0.00033
Tl5 0.00369 0.00699 -0.00180
Tl6 -0.00383 -0.00001 0.00091
Tl7 0.00037 -0.00146 0.00485
Tl8 -0.00528 0.00144 -0.00130

O25 moved by -0.01500 0.00000 0.00004
O1 0.00273 0.00439 0.00180
O2 0.00312 0.00051 -0.00059
O3 0.00774 0.00224 0.00153
O4 0.00250 0.00055 -0.00162
O5 -0.00818 0.00339 0.00082
O6 -0.00026 -0.00019 -0.00309
O7 0.01299 0.00824 0.00776
O8 0.00371 0.00272 -0.00041
O9 0.00087 -0.00026 0.00195
O10 0.00024 0.00083 0.00115
O11 -0.00202 0.00050 0.00217
O12 0.00004 -0.00062 0.00086
O13 -0.00494 -0.00177 -0.00453
O14 0.00001 -0.00008 0.00217
O15 -0.00008 0.00025 -0.00015
O16 -0.00009 -0.00063 0.00173
O17 0.00191 -0.00034 0.00025
O18 -0.00014 -0.00123 -0.00044
O19 -0.00579 -0.00008 -0.00241
O20 -0.00068 -0.00645 0.00194
O21 -0.00168 -0.00008 0.00111
O22 -0.00099 -0.00013 0.00191
O23 -0.00776 -0.00042 -0.00486
O24 -0.00483 -0.00079 0.00862
O25 0.09104 -0.05975 0.00432
O26 0.00207 -0.00006 0.00358
O27 0.00050 0.00008 0.00130
O28 -0.00083 -0.00015 0.00282
O29 0.00072 0.00006 0.00441
O30 -0.00060 0.00063 0.00142
O31 0.00056 0.00003 0.00100
O32 -0.00052 -0.00007 -0.00063
O33 0.00028 0.00075 0.00116
O34 0.00011 -0.00001 -0.00005
O35 0.00266 0.00205 -0.00075
O36 0.00174 -0.00068 -0.00331
Zn1 -0.01353 -0.00992 0.01012
Zn2 0.00382 0.00311 0.00206
Zn3 -0.01172 0.00276 0.00401
Zn4 -0.00188 -0.00294 -0.00059
Zn5 -0.04691 0.04337 0.00750
Zn6 -0.00890 0.01865 -0.02256
Zn7 0.00909 0.00915 -0.00618
Zn8 -0.00300 -0.00356 -0.00403
Ce1 -0.00107 -0.00074 -0.00231
Ce2 -0.00044 0.00075 -0.00220
Ce3 -0.00437 -0.00006 -0.00061
Ce4 -0.00343 -0.00962 0.00188
Ce5 0.00511 0.00020 0.00600
Ce6 0.00168 0.00056 0.00057
Ce7 0.00048 0.00020 -0.00328
Ce8 0.00100 -0.00026 -0.00342
Ce9 -0.00061 -0.00200 -0.00385
Ce10 -0.00232 -0.00186 -0.00161
Ce11 0.00228 0.00636 -0.00440
Ce12 0.00475 0.00420 -0.01115
Tl1 -0.00234 -0.00251 -0.00318
Tl2 -0.00269 0.00000 0.00034
Tl3 0.00173 -0.00078 -0.00302
Tl4 -0.03304 -0.01378 0.00441
Tl5 -0.00162 0.00627 0.00128
Tl6 0.00707 -0.00537 -0.00097
Tl7 -0.00181 0.00359 0.00393
Tl8 0.00653 0.00093 -0.00165

O25 moved by 0.00002 0.01500 -0.00001
O1 -0.00104 0.00202 -0.00485
O2 0.00407 0.00133 -0.00167
O3 0.00973 0.02040 -0.00015
O4 0.00132 0.00849 -0.00675
O5 0.00646 0.01010 0.00219
O6 -0.00065 0.00161 0.00001
O7 0.00841 0.01155 0.01990
O8 0.00327 0.00153 0.00006
O9 0.00001 -0.00022 0.00073
O10 0.00002 0.00054 0.00117
O11 -0.00198 0.00041 0.00174
O12 0.00002 -0.00056 0.00063
O13 -0.00349 -0.00137 -0.00421
O14 -0.00005 -0.00011 0.00172
O15 -0.00009 0.00054 0.00005
O16 -0.00015 0.00028 0.00140
O17 0.00185 -0.00036 -0.00019
O18 0.00206 -0.00527 -0.00188
O19 -0.00671 -0.00034 -0.00383
O20 -0.00041 -0.00651 0.00046
O21 -0.00026 0.00077 0.00148
O22 0.00021 -0.00124 0.00286
O23 -0.00245 -0.00231 -0.00453
O24 0.00521 -0.00086 -0.00614
O25 0.06013 -0.16496 0.02719
O26 0.00187 0.00006 0.00279
O27 0.00075 -0.00008 0.00129
O28 -0.00014 0.00003 0.00210
O29 0.00077 0.00004 0.00386
O30 -0.00058 0.00064 0.00083
O31 0.00048 0.00006 0.00052
O32 -0.00044 0.00001 -0.00113
O33 0.00010 0.00015 -0.00052
O34 0.00002 -0.00029 -0.00014
O35 0.00274 0.00245 -0.00078
O36 0.00205 0.00114 -0.00407
Zn1 -0.01294 -0.01437 0.00559
Zn2 0.00118 0.00050 0.00028
Zn3 -0.01289 0.00378 0.00423
Zn4 -0.00111 -0.00253 0.00120
Zn5 -0.06943 0.08707 0.01035
Zn6 -0.01432 0.03344 -0.04126
Zn7 0.00968 0.00843 -0.00610
Zn8 -0.00138 -0.00460 -0.00088
Ce1 -0.00057 -0.00039 -0.00115
Ce2 -0.00037 0.00036 -0.00147
Ce3 -0.00434 0.00131 -0.00210
Ce4 -0.00396 -0.00938 0.00311
Ce5 0.00513 -0.00032 0.00558
Ce6 0.00314 -0.00041 0.00121
Ce7 0.00043 -0.00003 -0.00256
Ce8 0.00057 -0.00005 -0.00233
Ce9 -0.00293 -0.00676 0.00056
Ce10 -0.00213 -0.00141 -0.00083
Ce11 0.00192 0.00594 -0.00313
Ce12 0.00606 0.01079 -0.01163
Tl1 -0.00307 -0.00324 -0.00344
Tl2 -0.00291 -0.00338 0.00046
Tl3 0.00191 0.00019 -0.00095
Tl4 0.00608 0.00794 -0.00007
Tl5 0.00215 0.01433 0.00712
Tl6 0.00047 -0.00125 -0.00163
Tl7 0.00071 -0.00599 0.00704
Tl8 -0.00011 0.00044 0.00068

O25 moved by -0.00002 -0.01500 0.00001
O1 0.00046 0.00356 0.00125
O2 0.00407 0.00070 -0.00130
O3 -0.01000 -0.02162 0.00577
O4 0.00011 -0.00876 0.00680
O5 -0.00292 -0.01039 -0.00196
O6 -0.00102 -0.00048 -0.00248
O7 0.01243 -0.00310 -0.02276
O8 0.00373 0.00275 -0.00047
O9 0.00009 -0.00027 0.00303
O10 -0.00186 0.00144 -0.00047
O11 -0.00208 0.00053 0.00162
O12 0.00007 -0.00061 0.00050
O13 -0.00513 -0.00126 -0.00549
O14 0.00002 -0.00008 0.00191
O15 -0.00006 -0.00025 0.00019
O16 0.00023 -0.00244 -0.00022
O17 0.00196 -0.00028 -0.00017
O18 0.00286 -0.00026 0.00448
O19 -0.00621 0.00003 -0.00259
O20 -0.00078 -0.00656 0.00183
O21 -0.00139 0.00037 -0.00172
O22 0.00300 0.00015 0.00174
O23 0.00594 0.00033 0.00623
O24 -0.00813 0.00383 0.00924
O25 -0.05441 0.15775 -0.02676
O26 0.00193 0.00000 0.00352
O27 0.00187 0.00023 0.00039
O28 -0.00003 -0.00036 0.00286
O29 0.00068 0.00006 0.00390
O30 -0.00065 0.00060 0.00106
O31 0.00062 -0.00007 0.00069
O32 -0.00058 -0.00012 -0.00087
O33 0.00031 0.00190 0.00001
O34 -0.00005 0.00040 0.00126
O35 0.00287 0.00118 -0.00108
O36 0.00013 0.00053 -0.00199
Zn1 -0.00870 -0.00341 0.01274
Zn2 0.00062 0.00256 0.00317
Zn3 -0.01162 0.00219 0.00380
Zn4 -0.00177 -0.00284 -0.00042
Zn5 0.06485 -0.08093 -0.01029
Zn6 0.01479 -0.02858 0.03918
Zn7 0.00945 0.00904 -0.00678
Zn8 -0.00203 -0.00280 -0.00864
Ce1 -0.00031 -0.00147 -0.00180
Ce2 0.00029 0.00153 -0.00114
Ce3 -0.00417 -0.00458 -0.00220
Ce4 -0.00307 -0.00970 0.00262
Ce5 0.00476 -0.00002 0.00675
Ce6 -0.00173 0.00413 -0.00190
Ce7 -0.00022 0.00057 -0.00233
Ce8 0.00026 -0.00058 -0.00286
Ce9 0.00315 -0.00089 -0.00492
Ce10 -0.00250 -0.00169 -0.00106
Ce11 0.00248 0.00643 -0.00361
Ce12 -0.00145 -0.00139 -0.00173
Tl1 -0.00382 -0.00208 -0.00288
Tl2 0.00253 0.00379 0.00223
Tl3 0.00199 -0.00104 -0.00277
Tl4 -0.01385 -0.01248 0.00502
Tl5 -0.00003 -0.00104 -0.00773
Tl6 0.00273 -0.00419 0.00165
Tl7 -0.00211 0.00824 0.00167
Tl8 0.00148 0.00193 -0.00372

O25 moved by 0.00237 0.00181 0.01470
O1 -0.00426 -0.00051 -0.00343
O2 0.00460 0.00290 0.00137
O3 -0.00026 -0.00046 -0.00322
O4 0.00147 -0.00162 0.00186
O5 0.00644 0.00026 -0.00482
O6 0.00013 0.00029 -0.00341
O7 0.00641 0.01605 0.01421
O8 0.00301 0.00031 0.00363
O9 0.00057 -0.00046 0.00494
O10 -0.00002 0.00116 0.00406
O11 -0.00171 0.00075 0.00536
O12 0.00012 -0.00062 0.00386
O13 -0.00149 -0.00086 0.00062
O14 -0.00011 -0.00021 0.00513
O15 0.00002 0.00027 0.00226
O16 -0.00027 -0.00038 0.00422
O17 0.00182 -0.00023 0.00291
O18 0.00489 -0.00699 0.00112
O19 -0.00786 -0.00062 -0.00105
O20 -0.00080 -0.00689 0.00280
O21 -0.00157 -0.00047 -0.00264
O22 0.00000 0.00042 -0.00032
O23 0.01584 -0.00290 0.01249
O24 -0.01648 -0.00244 0.01937
O25 -0.00999 0.01847 -0.16500
O26 0.00134 -0.00003 0.00491
O27 0.00066 0.00042 0.00390
O28 -0.00052 -0.00048 0.00505
O29 0.00074 -0.00001 0.00705
O30 -0.00048 0.00081 0.00395
O31 0.00032 -0.00002 0.00354
O32 -0.00032 -0.00032 0.00221
O33 0.00050 0.00060 0.00418
O34 -0.00021 -0.00018 0.00402
O35 0.00300 0.00289 0.00316
O36 -0.00071 0.00326 -0.00546
Zn1 -0.01322 -0.01095 0.01391
Zn2 0.00065 0.00144 0.00555
Zn3 -0.01415 0.00501 0.00127
Zn4 -0.00021 -0.00160 -0.00197
Zn5 -0.01601 0.01742 0.01501
Zn6 0.01972 -0.04382 0.08144
Zn7 0.01086 0.00700 -0.00794
Zn8 -0.00090 -0.00137 -0.00281
Ce1 -0.00104 -0.00080 -0.00829
Ce2 -0.00058 0.00082 -0.00777
Ce3 -0.00622 -0.00663 -0.00656
Ce4 -0.00475 -0.00950 -0.00321
Ce5 0.00597 -0.00060 -0.00276
Ce6 -0.00095 0.00665 -0.00436
Ce7 0.00053 0.00000 -0.00842
Ce8 0.00095 -0.00014 -0.00900
Ce9 0.00258 0.00150 -0.00807
Ce10 -0.00166 -0.00104 -0.00680
Ce11 0.00146 0.00659 -0.00872
Ce12 0.00721 0.00243 -0.01709
Tl1 -0.00448 -0.00678 -0.00683
Tl2 0.00013 0.00025 0.00383
Tl3 0.00223 -0.00003 -0.00199
Tl4 -0.00074 -0.00290 0.00927
Tl5 0.00618 0.01504 0.02695
Tl6 0.00277 -0.00223 0.00466
Tl7 -0.00005 0.00053 0.00734
Tl8 -0.00101 0.00162 0.00057

O25 moved by -0.00237 -0.00181 -0.01470
O1 0.00368 0.00615 -0.00020
O2 0.00352 -0.00093 -0.00435
O3 -0.00027 -0.00140 0.00894
O4 0.00001 0.00164 -0.00197
O5 -0.00291 -0.00046 0.00482
O6 -0.00181 0.00086 0.00091
O7 0.01434 -0.00744 -0.01720
O8 0.00400 0.00404 -0.00410
O9 -0.00047 -0.00004 -0.00121
O10 -0.00182 0.00082 -0.00337
O11 -0.00237 0.00018 -0.00202
O12 -0.00004 -0.00055 -0.00275
O13 -0.00722 -0.00178 -0.01040
O14 0.00009 0.00002 -0.00152
O15 -0.00017 0.00003 -0.00204
O16 0.00035 -0.00178 -0.00306
O17 0.00199 -0.00040 -0.00329
O18 0.00000 0.00150 0.00155
O19 -0.00503 0.00030 -0.00535
O20 -0.00039 -0.00617 -0.00049
O21 -0.00009 0.00161 0.00234
O22 0.00322 -0.00151 0.00486
O23 -0.01206 0.00080 -0.01066
O24 0.01329 0.00529 -0.01605
O25 0.01011 -0.01341 0.16525
O26 0.00247 0.00010 0.00141
O27 0.00196 -0.00027 -0.00224
O28 0.00035 0.00015 -0.00011
O29 0.00071 0.00011 0.00069
O30 -0.00075 0.00042 -0.00207
O31 0.00078 0.00002 -0.00235
O32 -0.00070 0.00020 -0.00423
O33 -0.00009 0.00144 -0.00472
O34 0.00018 0.00029 -0.00291
O35 0.00261 0.00073 -0.00503
O36 0.00292 -0.00166 -0.00049
Zn1 -0.00840 -0.00688 0.00450
Zn2 0.00114 0.00161 -0.00204
Zn3 -0.01031 0.00089 0.00677
Zn4 -0.00270 -0.00379 0.00275
Zn5 0.01719 -0.01787 -0.01693
Zn6 -0.01826 0.04412 -0.07905
Zn7 0.00824 0.01052 -0.00495
Zn8 -0.00249 -0.00607 -0.00681
Ce1 0.00016 -0.00106 0.00538
Ce2 0.00051 0.00107 0.00522
Ce3 -0.00230 0.00332 0.00230
Ce4 -0.00225 -0.00959 0.00896
Ce5 0.00391 0.00027 0.01521
Ce6 0.00241 -0.00289 0.00374
Ce7 -0.00032 0.00053 0.00358
Ce8 -0.00013 -0.00048 0.00385
Ce9 -0.00242 -0.00911 0.00379
Ce10 -0.00298 -0.00208 0.00493
Ce11 0.00293 0.00579 0.00200
Ce12 -0.00260 0.00696 0.00378
Tl1 -0.00232 0.00160 0.00055
Tl2 -0.00048 0.00010 -0.00124
Tl3 0.00165 -0.00083 -0.00179
Tl4 -0.00758 -0.00182 -0.00423
Tl5 -0.00443 -0.00230 -0.03004
Tl6 0.00043 -0.00320 -0.00456
Tl7 -0.00137 0.00162 0.00145
Tl8 0.00238 0.00075 -0.00368

O26 moved by 0.01500 0.00000 -0.00004
O1 -0.00157 0.00452 -0.00346
O2 0.02438 -0.02442 0.00004
O3 -0.00018 -0.00058 0.00186
O4 0.00083 -0.00011 -0.00047
O5 0.00239 0.00008 0.00091
O6 -0.00088 0.00057 -0.00151
O7 0.01068 0.00429 -0.00195
O8 0.01651 0.02603 0.00179
O9 0.00011 -0.00022 0.00137
O10 -0.00070 0.00097 0.00010
O11 0.00362 0.00050 0.00275
O12 0.00030 0.00332 0.00773
O13 0.00465 -0.00272 -0.00490
O14 -0.00015 -0.00466 0.00934
O15 -0.00004 0.00007 0.00037
O16 -0.00008 -0.00100 -0.00046
O17 -0.00489 -0.00022 0.00059
O18 0.00393 -0.00296 0.00113
O19 -0.00922 0.00493 -0.00014
O20 0.00931 -0.03702 0.00546
O21 -0.00100 0.00060 -0.00047
O22 0.00143 -0.00064 0.00204
O23 0.00177 -0.00100 0.00061
O24 -0.00149 0.00149 0.00114
O25 0.00051 -0.00022 0.00165
O26 -0.10888 0.03944 0.04147
O27 0.00107 0.00008 0.00064
O28 -0.00016 -0.00015 0.00216
O29 0.00038 -0.01034 -0.00648
O30 -0.00051 0.01301 -0.00831
O31 -0.01967 0.00107 0.00159
O32 0.02038 0.00096 -0.00254
O33 0.00013 0.00095 -0.00140
O34 0.00001 0.00014 0.00087
O35 0.03148 0.00208 0.00149
O36 0.00210 -0.00201 -0.01174
Zn1 -0.01089 -0.00893 0.00961
Zn2 0.00109 0.00145 0.00181
Zn3 -0.01958 0.00405 0.00434
Zn4 0.00901 -0.00272 -0.00126
Zn5 0.00017 -0.00003 -0.00049
Zn6 -0.00011 0.00245 -0.00180
Zn7 0.01980 -0.00714 -0.01738
Zn8 -0.00252 -0.00509 -0.00272
Ce1 -0.00609 -0.00186 -0.00071
Ce2 -0.00604 0.00171 -0.00038
Ce3 -0.00426 -0.00164 -0.00183
Ce4 -0.00633 -0.00618 0.00505
Ce5 0.00308 0.00126 -0.00329
Ce6 0.00072 0.00189 0.00013
Ce7 0.00572 0.00053 -0.00191
Ce8 0.00682 -0.00081 -0.00189
Ce9 0.00013 -0.00390 -0.00116
Ce10 -0.00263 -0.00200 -0.01008
Ce11 0.03214 0.00503 -0.01631
Ce12 0.00234 0.00471 -0.00573
Tl1 -0.00907 -0.00405 -0.00113
Tl2 0.00108 0.00054 0.00273
Tl3 0.00138 0.00011 -0.00493
Tl4 -0.00377 -0.00242 0.00293
Tl5 0.00096 0.00682 0.00053
Tl6 0.00166 -0.00266 0.00033
Tl7 -0.00107 0.00085 0.00484
Tl8 -0.00023 0.00133 -0.00252

O26 moved by -0.01500 0.00000 0.00004
O1 0.00099 0.00123 -0.00029
O2 -0.01628 0.02693 -0.00286
O3 -0.00024 -0.00107 0.00374
O4 0.00062 -0.00002 0.00036
O5 0.00115 -0.00018 -0.00090
O6 -0.00080 0.00058 -0.00098
O7 0.01018 0.00412 -0.00114
O8 -0.00929 -0.02198 -0.00200
O9 -0.00001 -0.00028 0.00233
O10 -0.00114 0.00102 0.00057
O11 -0.00770 0.00044 0.00066
O12 -0.00020 -0.00462 -0.00666
O13 -0.01333 0.00012 -0.00477
O14 0.00014 0.00461 -0.00576
O15 -0.00010 0.00024 -0.00016
O16 0.00015 -0.00116 0.00160
O17 0.00872 -0.00042 -0.00090
O18 0.00101 -0.00259 0.00157
O19 -0.00394 -0.00556 -0.00610
O20 -0.01081 0.02362 -0.00282
O21 -0.00065 0.00053 0.00018
O22 0.00179 -0.00045 0.00251
O23 0.00182 -0.00101 0.00110
O24 -0.00152 0.00144 0.00203
O25 0.00085 -0.00016 0.00275
O26 0.11171 -0.03882 -0.03128
O27 0.00155 0.00008 0.00102
O28 -0.00001 -0.00017 0.00277
O29 0.00105 0.01024 0.01417
O30 -0.00075 -0.01150 0.01014
O31 0.02079 -0.00104 -0.00021
O32 -0.02141 -0.00107 0.00037
O33 0.00027 0.00110 0.00085
O34 -0.00003 -0.00003 0.00022
O35 -0.02580 0.00151 -0.00320
O36 0.00027 0.00360 0.00552
Zn1 -0.01074 -0.00889 0.00879
Zn2 0.00070 0.00159 0.00168
Zn3 -0.00492 0.00198 0.00361
Zn4 -0.01184 -0.00284 0.00178
Zn5 0.00078 -0.00017 -0.00109
Zn6 -0.00001 0.00255 -0.00236
Zn7 -0.00048 0.02506 0.00457
Zn8 -0.00094 -0.00235 -0.00678
Ce1 0.00521 -0.00005 -0.00215
Ce2 0.00597 0.00022 -0.00214
Ce3 -0.00427 -0.00166 -0.00241
Ce4 -0.00059 -0.01290 0.00039
Ce5 0.00678 -0.00163 0.01551
Ce6 0.00071 0.00187 -0.00075
Ce7 -0.00551 0.00001 -0.00293
Ce8 -0.00598 0.00017 -0.00327
Ce9 0.00007 -0.00371 -0.00312
Ce10 -0.00416 -0.00131 0.00678
Ce11 -0.02484 0.00698 0.00707
Ce12 0.00227 0.00466 -0.00762
Tl1 0.00218 -0.00130 -0.00530
Tl2 -0.00143 -0.00019 -0.00004
Tl3 0.00257 -0.00095 0.00119
Tl4 -0.00443 -0.00222 0.00218
Tl5 0.00109 0.00637 -0.00117
Tl6 0.00155 -0.00276 -0.00025
Tl7 -0.00036 0.00130 0.00397
Tl8 0.00162 0.00104 -0.00050

O26 moved by 0.00002 0.01500 -0.00001
O1 0.00098 0.00814 -0.00896
O2 -0.02186 0.01749 -0.00907
O3 -0.00032 -0.00173 0.00331
O4 0.00075 -0.00004 0.00028
O5 0.00165 -0.00030 0.00000
O6 -0.00083 0.00045 -0.00106
O7 0.01036 0.00411 -0.00122
O8 0.02800 0.02419 0.00830
O9 0.00005 -0.00042 0.00217
O10 -0.00091 0.00117 0.00061
O11 -0.00203 0.00112 0.00197
O12 0.00044 -0.00080 0.00170
O13 -0.00439 0.00431 -0.00465
O14 -0.00050 -0.00057 0.00115
O15 -0.00018 0.00018 0.00049
O16 0.00014 -0.00105 0.00095
O17 0.00197 0.00077 -0.00019
O18 0.00302 -0.00310 -0.00016
O19 0.00575 0.02756 -0.00625
O20 -0.02942 0.02367 0.00800
O21 -0.00085 0.00058 0.00022
O22 0.00153 -0.00043 0.00257
O23 0.00176 -0.00088 0.00107
O24 -0.00143 0.00146 0.00185
O25 0.00076 -0.00016 0.00213
O26 0.04210 -0.22860 -0.03017
O27 0.00129 0.00015 0.00106
O28 -0.00009 -0.00024 0.00293
O29 -0.00009 -0.00007 0.00443
O30 0.00116 -0.00031 -0.00072
O31 0.00078 -0.00812 0.00408
O32 -0.00105 -0.00048 0.00056
O33 0.00011 0.00102 -0.00017
O34 0.00007 0.00004 0.00069
O35 0.00245 -0.00023 -0.00130
O36 -0.00439 0.00205 0.00852
Zn1 -0.01085 -0.00884 0.00886
Zn2 0.00100 0.00165 0.00154
Zn3 -0.01319 0.00360 0.00667
Zn4 0.00482 0.05645 -0.03840
Zn5 0.00046 0.00004 -0.00089
Zn6 -0.00008 0.00242 -0.00223
Zn7 -0.00474 0.07637 0.04270
Zn8 -0.00236 -0.00003 -0.00414
Ce1 -0.00066 -0.00075 -0.00137
Ce2 -0.00010 0.00095 -0.00234
Ce3 -0.00417 -0.00171 -0.00256
Ce4 -0.00839 -0.02250 0.00520
Ce5 0.00526 -0.01525 0.00602
Ce6 0.00071 0.00193 -0.00092
Ce7 0.00015 -0.00019 -0.00392
Ce8 0.00067 0.00016 -0.00099
Ce9 0.00011 -0.00367 -0.00277
Ce10 0.00012 0.01698 0.00138
Ce11 -0.00483 0.02155 0.00188
Ce12 0.00229 0.00459 -0.00720
Tl1 -0.00143 -0.00245 -0.00425
Tl2 -0.00140 -0.00004 -0.00075
Tl3 0.00145 -0.00417 -0.00286
Tl4 -0.00372 -0.00227 0.00380
Tl5 0.00021 0.00434 0.00000
Tl6 0.00163 -0.00283 -0.00027
Tl7 -0.00043 0.00127 0.00387
Tl8 0.00073 0.00156 -0.00115

O26 moved by -0.00002 -0.01500 0.00001
O1 -0.00159 -0.00264 0.00534
O2 0.02961 -0.01537 0.00611
O3 -0.00011 0.00006 0.00232
O4 0.00070 -0.00007 -0.00036
O5 0.00188 0.00019 0.00004
O6 -0.00085 0.00071 -0.00141
O7 0.01049 0.00430 -0.00183
O8 -0.02150 -0.02020 -0.00877
O9 0.00005 -0.00008 0.00158
O10 -0.00093 0.00082 0.00009
O11 -0.00204 -0.00018 0.00136
O12 -0.00036 -0.00033 -0.00057
O13 -0.00425 -0.00696 -0.00503
O14 0.00047 0.00034 0.00249
O15 0.00004 0.00012 -0.00025
O16 -0.00007 -0.00111 0.00022
O17 0.00183 -0.00139 -0.00021
O18 0.00192 -0.00244 0.00283
O19 -0.01854 -0.02748 -0.00004
O20 0.02888 -0.03716 -0.00571
O21 -0.00080 0.00055 -0.00048
O22 0.00168 -0.00066 0.00201
O23 0.00183 -0.00114 0.00067
O24 -0.00158 0.00146 0.00135
O25 0.00059 -0.00022 0.00230
O26 -0.03572 0.22937 0.02737
O27 0.00133 0.00001 0.00062
O28 -0.00008 -0.00009 0.00203
O29 0.00155 0.00024 0.00333
O30 -0.00236 0.00151 0.00257
O31 0.00033 0.00820 -0.00264
O32 0.00003 0.00035 -0.00247
O33 0.00030 0.00102 -0.00035
O34 -0.00010 0.00006 0.00043
O35 0.00315 0.00385 -0.00059
O36 0.00660 -0.00039 -0.01459
Zn1 -0.01078 -0.00899 0.00951
Zn2 0.00079 0.00139 0.00192
Zn3 -0.01132 0.00232 0.00132
Zn4 -0.00823 -0.06791 0.04327
Zn5 0.00048 -0.00024 -0.00071
Zn6 -0.00004 0.00259 -0.00195
Zn7 0.02207 -0.05363 -0.05105
Zn8 -0.00105 -0.00740 -0.00539
Ce1 -0.00023 -0.00109 -0.00156
Ce2 0.00003 0.00091 -0.00026
Ce3 -0.00435 -0.00159 -0.00175
Ce4 0.00139 0.00341 0.00054
Ce5 0.00462 0.01493 0.00635
Ce6 0.00072 0.00183 0.00024
Ce7 0.00005 0.00067 -0.00096
Ce8 0.00017 -0.00074 -0.00415
Ce9 0.00008 -0.00392 -0.00158
Ce10 -0.00470 -0.02002 -0.00324
Ce11 0.00898 -0.00893 -0.00843
Ce12 0.00231 0.00478 -0.00620
Tl1 -0.00548 -0.00281 -0.00208
Tl2 0.00104 0.00039 0.00340
Tl3 0.00246 0.00331 -0.00091
Tl4 -0.00448 -0.00237 0.00126
Tl5 0.00188 0.00884 -0.00065
Tl6 0.00159 -0.00259 0.00032
Tl7 -0.00099 0.00089 0.00492
Tl8 0.00063 0.00081 -0.00188

O26 moved by 0.00237 0.00181 0.01470
O1 -0.00175 -0.00487 0.00635
O2 -0.00110 -0.00151 -0.01435
O3 -0.00053 -0.00161 0.00603
O4 0.00056 0.00011 0.00228
O5 0.00244 -0.00081 0.00321
O6 -0.00074 0.00082 0.00104
O7 0.00985 0.00356 0.00153
O8 0.00187 0.00745 -0.00960
O9 0.00000 -0.00031 0.00407
O10 -0.00087 0.00103 0.00203
O11 -0.00161 0.00028 -0.00049
O12 0.00148 0.00405 0.00178
O13 -0.00234 -0.00027 -0.00720
O14 0.00149 -0.00522 0.00326
O15 0.00052 0.00027 0.00256
O16 -0.00044 -0.00090 0.00289
O17 0.00096 -0.00044 -0.00335
O18 0.00176 -0.00307 -0.00141
O19 0.00058 0.01484 -0.01168
O20 0.00612 -0.00658 -0.01321
O21 -0.00068 0.00080 0.00248
O22 0.00144 -0.00053 0.00475
O23 0.00186 -0.00112 0.00330
O24 -0.00138 0.00120 0.00390
O25 0.00025 -0.00055 0.00397
O26 0.02532 -0.05101 -0.13558
O27 0.00134 0.00020 0.00299
O28 -0.00004 -0.00043 0.00658
O29 -0.00063 0.00535 0.00444
O30 -0.00229 -0.00734 0.00214
O31 0.00111 0.00399 0.04064
O32 0.00064 -0.00028 0.00611
O33 -0.00038 0.00086 0.00211
O34 0.00043 -0.00012 0.00296
O35 0.00387 0.00115 -0.01062
O36 -0.00881 0.00659 0.01585
Zn1 -0.01089 -0.00904 0.00677
Zn2 0.00153 0.00134 -0.00060
Zn3 -0.01248 0.00161 0.00784
Zn4 -0.00163 -0.01210 0.01882
Zn5 0.00034 0.00030 -0.00256
Zn6 -0.00006 0.00288 -0.00408
Zn7 0.00430 0.04869 0.02893
Zn8 0.00188 -0.00061 -0.00796
Ce1 -0.00072 0.00143 -0.00497
Ce2 -0.00038 -0.00115 -0.00479
Ce3 -0.00388 -0.00168 -0.00671
Ce4 -0.00633 -0.00997 0.01609
Ce5 0.00448 -0.00153 0.01314
Ce6 0.00020 0.00184 -0.00529
Ce7 0.00010 -0.00682 -0.00850
Ce8 0.00058 0.00664 -0.00889
Ce9 0.00058 -0.00326 -0.00710
Ce10 -0.00003 0.00222 0.02400
Ce11 -0.01222 0.00807 0.03136
Ce12 0.00262 0.00470 -0.01136
Tl1 -0.00316 -0.00184 0.00104
Tl2 -0.00234 -0.00074 -0.00284
Tl3 -0.00021 -0.00082 -0.00160
Tl4 -0.00448 -0.00200 0.00012
Tl5 0.00247 0.00628 -0.00087
Tl6 0.00130 -0.00270 -0.00207
Tl7 -0.00003 0.00104 0.00302
Tl8 -0.00170 0.00176 -0.00262

O26 moved by -0.00237 -0.00181 -0.01470
O1 0.00112 0.01038 -0.00986
O2 0.00951 0.00344 0.01148
O3 0.00011 -0.00006 -0.00039
O4 0.00089 -0.00023 -0.00237
O5 0.00112 0.00070 -0.00314
O6 -0.00094 0.00034 -0.00351
O7 0.01099 0.00483 -0.00458
O8 0.00537 -0.00301 0.00935
O9 0.00010 -0.00018 -0.00032
O10 -0.00097 0.00096 -0.00132
O11 -0.00244 0.00066 0.00392
O12 -0.00142 -0.00529 -0.00064
O13 -0.00631 -0.00233 -0.00253
O14 -0.00154 0.00511 0.00037
O15 -0.00069 0.00003 -0.00232
O16 0.00053 -0.00127 -0.00171
O17 0.00284 -0.00019 0.00308
O18 0.00318 -0.00249 0.00404
O19 -0.01359 -0.01527 0.00521
O20 -0.00765 -0.00617 0.01560
O21 -0.00097 0.00034 -0.00273
O22 0.00178 -0.00057 -0.00017
O23 0.00173 -0.00089 -0.00156
O24 -0.00164 0.00172 -0.00071
O25 0.00110 0.00017 0.00045
O26 -0.01990 0.04874 0.14289
O27 0.00129 -0.00004 -0.00131
O28 -0.00013 0.00011 -0.00165
O29 0.00211 -0.00525 0.00338
O30 0.00108 0.00861 -0.00020
O31 0.00003 -0.00409 -0.04080
O32 -0.00175 0.00017 -0.00812
O33 0.00081 0.00119 -0.00262
O34 -0.00048 0.00023 -0.00184
O35 0.00168 0.00246 0.00886
O36 0.01083 -0.00485 -0.02166
Zn1 -0.01074 -0.00879 0.01160
Zn2 0.00028 0.00169 0.00405
Zn3 -0.01202 0.00438 0.00021
Zn4 -0.00136 0.00604 -0.01813
Zn5 0.00060 -0.00049 0.00096
Zn6 -0.00006 0.00213 -0.00010
Zn7 0.01383 -0.02810 -0.04064
Zn8 -0.00524 -0.00679 -0.00159
Ce1 -0.00014 -0.00331 0.00199
Ce2 0.00033 0.00305 0.00216
Ce3 -0.00463 -0.00163 0.00240
Ce4 -0.00069 -0.00918 -0.01055
Ce5 0.00540 0.00119 -0.00097
Ce6 0.00124 0.00192 0.00462
Ce7 0.00010 0.00747 0.00363
Ce8 0.00023 -0.00737 0.00370
Ce9 -0.00041 -0.00434 0.00277
Ce10 -0.00607 -0.00549 -0.02676
Ce11 0.01783 0.00416 -0.03856
Ce12 0.00201 0.00467 -0.00204
Tl1 -0.00376 -0.00347 -0.00733
Tl2 0.00197 0.00107 0.00547
Tl3 0.00413 -0.00003 -0.00208
Tl4 -0.00372 -0.00263 0.00495
Tl5 -0.00038 0.00691 0.00022
Tl6 0.00191 -0.00273 0.00213
Tl7 -0.00139 0.00111 0.00576
Tl8 0.00302 0.00063 -0.00042

O27 moved by 0.01500 0.00000 -0.00004
O1 -0.00020 0.00275 -0.00162
O2 0.00409 0.00088 -0.00163
O3 0.00026 -0.00038 0.00210
O4 0.00484 0.00005 -0.00057
O5 0.00103 0.00020 -0.00020
O6 -0.00126 -0.00483 0.00387
O7 0.01909 0.01079 -0.01417
O8 0.00349 0.00224 -0.00036
O9 0.00644 -0.00038 0.00149
O10 0.01950 0.00179 -0.00011
O11 -0.00094 0.00059 0.00147
O12 -0.00010 -0.00139 -0.00106
O13 -0.00422 -0.00132 -0.00487
O14 -0.00051 0.00070 0.00046
O15 0.01276 -0.02371 -0.00142
O16 0.01138 0.02041 0.00168
O17 -0.00596 -0.00028 0.00047
O18 0.00244 -0.00276 0.00129
O19 -0.00647 -0.00014 -0.00313
O20 -0.00060 -0.00663 0.00130
O21 -0.00554 -0.00006 -0.00080
O22 -0.02119 -0.00052 0.00060
O23 0.00266 0.00760 0.00672
O24 -0.00192 -0.00909 -0.00466
O25 0.00149 -0.00076 0.00146
O26 0.00166 0.00001 0.00320
O27 -0.12328 -0.00036 0.00562
O28 -0.00560 -0.00027 0.00182
O29 0.00094 0.00082 0.00533
O30 -0.00047 0.00025 0.00219
O31 0.00005 -0.00024 0.00090
O32 0.00001 -0.00018 -0.00119
O33 0.01381 -0.02057 0.00414
O34 0.01514 0.02638 -0.00140
O35 0.00310 0.00180 -0.00096
O36 0.00117 0.00093 -0.00301
Zn1 -0.01402 -0.00980 0.00900
Zn2 0.00323 0.00150 0.00114
Zn3 -0.01230 0.00298 0.00404
Zn4 -0.00137 -0.00267 0.00036
Zn5 0.00117 0.00009 0.00113
Zn6 -0.00437 0.00279 -0.00184
Zn7 0.00960 0.00874 -0.00645
Zn8 -0.00169 -0.00369 -0.00462
Ce1 -0.01294 -0.00118 -0.00115
Ce2 -0.01140 0.00106 -0.00048
Ce3 0.01798 -0.00324 -0.00244
Ce4 -0.00388 -0.00958 0.00104
Ce5 0.00485 -0.00023 0.00812
Ce6 0.00183 0.00086 -0.00323
Ce7 0.02497 0.00031 -0.00168
Ce8 0.02597 0.00068 -0.00300
Ce9 0.00102 -0.00170 0.00120
Ce10 -0.00211 -0.00149 -0.00028
Ce11 0.00216 0.00624 -0.00403
Ce12 0.02556 0.00340 -0.00316
Tl1 -0.00347 -0.00264 -0.00315
Tl2 -0.00039 0.00003 0.00118
Tl3 0.00193 -0.00045 -0.00191
Tl4 -0.00460 -0.00217 0.00206
Tl5 0.00103 0.00658 -0.00018
Tl6 0.00412 -0.00289 0.00029
Tl7 -0.00067 0.00104 0.00458
Tl8 0.00072 0.00120 -0.00148

O27 moved by -0.01500 0.00000 0.00004
O1 -0.00041 0.00285 -0.00202
O2 0.00406 0.00115 -0.00139
O3 -0.00069 -0.00127 0.00350
O4 -0.00340 -0.00017 0.00049
O5 0.00250 -0.00029 0.00022
O6 -0.00039 0.00614 -0.00638
O7 0.00184 -0.00229 0.01093
O8 0.00351 0.00205 -0.00010
O9 -0.00633 -0.00012 0.00231
O10 -0.02135 0.00021 0.00102
O11 -0.00312 0.00035 0.00198
O12 0.00033 0.00021 0.00217
O13 -0.00441 -0.00130 -0.00488
O14 0.00065 -0.00088 0.00316
O15 -0.01292 0.02452 0.00180
O16 -0.01128 -0.02208 -0.00038
O17 0.00976 -0.00037 -0.00126
O18 0.00249 -0.00280 0.00134
O19 -0.00645 -0.00017 -0.00334
O20 -0.00059 -0.00644 0.00096
O21 0.00389 0.00118 0.00057
O22 0.02437 -0.00058 0.00429
O23 0.00094 -0.00981 -0.00504
O24 -0.00111 0.01177 0.00778
O25 -0.00013 0.00037 0.00292
O26 0.00214 0.00005 0.00309
O27 0.12566 0.00074 -0.00033
O28 0.00543 -0.00006 0.00336
O29 0.00038 -0.00073 0.00243
O30 -0.00086 0.00100 -0.00032
O31 0.00105 0.00024 0.00014
O32 -0.00102 0.00006 -0.00076
O33 -0.01336 0.02211 -0.00447
O34 -0.01519 -0.02682 0.00266
O35 0.00252 0.00181 -0.00094
O36 0.00103 0.00071 -0.00305
Zn1 -0.00761 -0.00805 0.00942
Zn2 -0.00146 0.00154 0.00233
Zn3 -0.01221 0.00298 0.00401
Zn4 -0.00152 -0.00271 0.00045
Zn5 -0.00022 -0.00029 -0.00267
Zn6 0.00425 0.00223 -0.00230
Zn7 0.00952 0.00874 -0.00641
Zn8 -0.00169 -0.00371 -0.00490
Ce1 0.01202 -0.00062 -0.00202
Ce2 0.01131 0.00075 -0.00234
Ce3 -0.02864 -0.00003 -0.00378
Ce4 -0.00304 -0.00950 0.00477
Ce5 0.00492 -0.00011 0.00430
Ce6 -0.00050 0.00290 0.00238
Ce7 -0.02475 0.00067 -0.00323
Ce8 -0.02511 -0.00176 -0.00217
Ce9 -0.00073 -0.00586 -0.00569
Ce10 -0.00258 -0.00162 -0.00156
Ce11 0.00229 0.00612 -0.00266
Ce12 -0.01871 0.00595 -0.01194
Tl1 -0.00342 -0.00265 -0.00314
Tl2 0.00002 0.00030 0.00147
Tl3 0.00197 -0.00040 -0.00180
Tl4 -0.00361 -0.00247 0.00303
Tl5 0.00106 0.00661 -0.00045
Tl6 -0.00090 -0.00254 -0.00021
Tl7 -0.00075 0.00111 0.00423
Tl8 0.00063 0.00117 -0.00152

O27 moved by 0.00002 0.01500 -0.00001
O1 -0.00031 0.00278 -0.00154
O2 0.00396 0.00085 -0.00228
O3 -0.00024 -0.00093 0.00274
O4 0.00072 0.00050 -0.00013
O5 0.00169 -0.00018 0.00037
O6 -0.00110 0.00020 -0.00272
O7 0.00991 0.00341 -0.00072
O8 0.00362 0.00219 0.00051
O9 0.00002 0.00648 0.00204
O10 -0.00174 -0.00482 -0.00032
O11 -0.00196 -0.00481 0.00129
O12 -0.00919 -0.00032 0.00878
O13 -0.00435 -0.00151 -0.00478
O14 0.00910 0.00042 -0.00628
O15 -0.02642 0.01693 -0.00790
O16 0.02150 0.01149 -0.00731
O17 0.00216 -0.01595 0.00162
O18 0.00243 -0.00274 0.00146
O19 -0.00644 -0.00044 -0.00311
O20 -0.00066 -0.00655 0.00177
O21 -0.00099 0.00109 -0.00006
O22 0.00196 -0.00950 0.00015
O23 0.00242 -0.00124 0.00229
O24 -0.00215 0.00185 0.00317
O25 0.00068 -0.00034 0.00261
O26 0.00189 0.00010 0.00330
O27 0.00072 -0.14518 0.00203
O28 0.00001 0.01966 0.00138
O29 0.00840 0.00070 0.01205
O30 -0.00559 0.00103 -0.00630
O31 0.00067 0.02663 0.00220
O32 -0.00043 0.00580 -0.00130
O33 -0.02359 0.01425 0.00416
O34 0.02781 0.01949 0.00661
O35 0.00283 0.00206 -0.00092
O36 0.00109 0.00086 -0.00308
Zn1 -0.01056 -0.00902 0.00947
Zn2 0.00047 0.00176 0.00243
Zn3 -0.01218 0.00293 0.00375
Zn4 -0.00147 -0.00281 0.00015
Zn5 0.00051 0.00004 -0.00079
Zn6 -0.00010 0.00229 -0.00263
Zn7 0.00969 0.00867 -0.00636
Zn8 -0.00170 -0.00374 -0.00481
Ce1 -0.00065 -0.00099 0.00393
Ce2 0.00150 0.00105 -0.00442
Ce3 -0.00516 0.02796 -0.00223
Ce4 -0.00393 -0.00426 0.00217
Ce5 0.00539 0.00598 0.00576
Ce6 0.00101 -0.01108 -0.00019
Ce7 0.00160 0.01693 -0.00381
Ce8 -0.00315 0.01247 0.00062
Ce9 0.00020 -0.01592 -0.00211
Ce10 -0.00200 -0.00799 -0.00088
Ce11 0.00198 0.00012 -0.00402
Ce12 0.00345 0.03021 -0.00823
Tl1 -0.00352 -0.00268 -0.00305
Tl2 -0.00019 0.00016 0.00132
Tl3 0.00194 -0.00036 -0.00197
Tl4 -0.00407 -0.00221 0.00242
Tl5 0.00105 0.00663 -0.00045
Tl6 0.00151 -0.00252 -0.00059
Tl7 -0.00070 0.00107 0.00437
Tl8 0.00067 0.00116 -0.00160

O27 moved by -0.00002 -0.01500 0.00001
O1 -0.00030 0.00281 -0.00200
O2 0.00418 0.00119 -0.00063
O3 -0.00020 -0.00074 0.00297
O4 0.00075 -0.00061 0.00001
O5 0.00185 0.00005 -0.00025
O6 -0.00057 0.00078 0.00029
O7 0.01083 0.00487 -0.00212
O8 0.00338 0.00209 -0.00088
O9 0.00009 -0.00698 0.00165
O10 -0.00008 0.00679 0.00076
O11 -0.00211 0.00574 0.00204
O12 0.00905 -0.00089 -0.00756
O13 -0.00430 -0.00112 -0.00489
O14 -0.00935 -0.00059 0.00999
O15 0.02563 -0.01655 0.00788
O16 -0.02091 -0.01362 0.00824
O17 0.00163 0.01527 -0.00224
O18 0.00250 -0.00280 0.00122
O19 -0.00647 0.00013 -0.00325
O20 -0.00053 -0.00655 0.00058
O21 -0.00067 0.00002 -0.00024
O22 0.00124 0.00837 0.00489
O23 0.00119 -0.00055 -0.00050
O24 -0.00087 0.00131 0.00006
O25 0.00067 -0.00003 0.00187
O26 0.00190 -0.00003 0.00308
O27 0.00214 0.14511 -0.00397
O28 -0.00020 -0.01996 0.00335
O29 -0.00677 -0.00063 -0.00420
O30 0.00449 0.00025 0.00827
O31 0.00043 -0.02661 -0.00084
O32 -0.00059 -0.00591 -0.00073
O33 0.02460 -0.01224 -0.00488
O34 -0.02848 -0.01947 -0.00571
O35 0.00278 0.00156 -0.00090
O36 0.00112 0.00078 -0.00288
Zn1 -0.01107 -0.00876 0.00885
Zn2 0.00134 0.00137 0.00097
Zn3 -0.01233 0.00303 0.00423
Zn4 -0.00142 -0.00256 0.00057
Zn5 0.00044 -0.00024 -0.00088
Zn6 -0.00003 0.00269 -0.00159
Zn7 0.00944 0.00880 -0.00657
Zn8 -0.00169 -0.00367 -0.00477
Ce1 -0.00024 -0.00100 -0.00672
Ce2 -0.00157 0.00097 0.00199
Ce3 -0.00401 -0.03129 -0.00229
Ce4 -0.00307 -0.01481 0.00349
Ce5 0.00448 -0.00632 0.00655
Ce6 0.00047 0.01482 -0.00025
Ce7 -0.00127 -0.01339 0.00097
Ce8 0.00413 -0.01579 -0.00375
Ce9 -0.00006 0.00825 -0.00198
Ce10 -0.00260 0.00489 -0.00112
Ce11 0.00238 0.01226 -0.00283
Ce12 0.00171 -0.02090 -0.00527
Tl1 -0.00335 -0.00262 -0.00332
Tl2 -0.00019 0.00018 0.00127
Tl3 0.00195 -0.00050 -0.00183
Tl4 -0.00413 -0.00242 0.00260
Tl5 0.00104 0.00656 -0.00024
Tl6 0.00170 -0.00297 0.00059
Tl7 -0.00071 0.00110 0.00440
Tl8 0.00067 0.00121 -0.00147

O27 moved by 0.00237 0.00181 0.01470
O1 -0.00051 0.00283 0.00156
O2 0.00337 -0.00019 0.00195
O3 -0.00086 -0.00123 0.00554
O4 0.00217 0.00030 -0.00128
O5 0.00164 -0.00175 0.00430
O6 -0.00051 -0.00763 0.00095
O7 0.00812 0.00066 0.00556
O8 0.00344 0.00309 0.00243
O9 0.00148 0.00050 -0.00152
O10 0.00230 -0.00008 -0.01389
O11 -0.00227 -0.00038 -0.00242
O12 -0.00905 0.00096 0.00216
O13 -0.00443 -0.00148 -0.00187
O14 -0.00739 -0.00157 0.00191
O15 -0.00353 -0.00836 -0.01632
O16 0.00589 -0.00359 -0.01382
O17 0.00062 -0.00095 0.04068
O18 0.00234 -0.00224 0.00348
O19 -0.00642 -0.00079 0.00175
O20 -0.00062 -0.00598 0.00423
O21 -0.00229 -0.00067 -0.00254
O22 -0.00359 -0.00372 0.04117
O23 0.00264 0.00961 0.00460
O24 -0.00189 0.00974 0.00262
O25 0.00035 0.00015 0.00524
O26 0.00169 0.00025 0.00533
O27 -0.01534 -0.01513 -0.14376
O28 -0.00151 0.00327 -0.01019
O29 0.00843 0.00183 0.00621
O30 0.00379 -0.00096 0.00154
O31 0.00022 0.00276 0.00842
O32 -0.00057 0.00086 -0.00378
O33 0.00468 0.00286 -0.01404
O34 0.00442 0.01283 -0.01525
O35 0.00273 0.00239 0.00133
O36 0.00158 0.00067 0.00036
Zn1 -0.01134 -0.00715 0.00694
Zn2 0.00133 0.00710 -0.00209
Zn3 -0.01224 0.00267 0.00152
Zn4 -0.00133 -0.00256 -0.00261
Zn5 0.00100 -0.00040 -0.00403
Zn6 -0.00100 0.00150 -0.00409
Zn7 0.01009 0.00903 -0.00911
Zn8 -0.00180 -0.00394 -0.00685
Ce1 -0.00188 -0.00280 0.01090
Ce2 -0.00100 0.00285 0.01116
Ce3 -0.00552 -0.00032 0.02637
Ce4 -0.01127 -0.00928 -0.00528
Ce5 0.01389 0.00093 -0.00101
Ce6 0.00343 -0.00027 0.00923
Ce7 0.00630 0.00676 0.02855
Ce8 0.00635 -0.00227 0.02935
Ce9 -0.00206 -0.00735 0.00821
Ce10 0.00053 -0.00235 -0.00453
Ce11 -0.00047 0.00581 -0.00724
Ce12 0.00886 0.00611 0.01875
Tl1 -0.00285 -0.00291 -0.00571
Tl2 -0.00046 0.00019 -0.00047
Tl3 0.00148 -0.00101 -0.00482
Tl4 -0.00444 -0.00208 0.00021
Tl5 0.00103 0.00666 -0.00216
Tl6 0.00205 -0.00626 -0.00343
Tl7 -0.00031 0.00153 0.00340
Tl8 0.00057 0.00107 -0.00376

O27 moved by -0.00237 -0.00181 -0.01470
O1 -0.00010 0.00277 -0.00516
O2 0.00478 0.00219 -0.00493
O3 0.00043 -0.00044 0.00012
O4 -0.00075 -0.00042 0.00123
O5 0.00191 0.00166 -0.00428
O6 -0.00117 0.00888 -0.00344
O7 0.01264 0.00769 -0.00851
O8 0.00356 0.00122 -0.00285
O9 -0.00139 -0.00099 0.00528
O10 -0.00427 0.00206 0.01474
O11 -0.00179 0.00130 0.00574
O12 0.00909 -0.00212 -0.00103
O13 -0.00421 -0.00115 -0.00785
O14 0.00739 0.00137 0.00168
O15 0.00357 0.00848 0.01667
O16 -0.00597 0.00123 0.01496
O17 0.00313 0.00027 -0.03992
O18 0.00259 -0.00331 -0.00083
O19 -0.00649 0.00046 -0.00815
O20 -0.00056 -0.00707 -0.00193
O21 0.00066 0.00181 0.00233
O22 0.00707 0.00277 -0.03786
O23 0.00094 -0.01175 -0.00290
O24 -0.00111 -0.00678 0.00064
O25 0.00099 -0.00053 -0.00080
O26 0.00212 -0.00019 0.00098
O27 0.01902 0.01445 0.14612
O28 0.00136 -0.00353 0.01508
O29 -0.00695 -0.00171 0.00155
O30 -0.00503 0.00218 0.00030
O31 0.00088 -0.00269 -0.00725
O32 -0.00045 -0.00096 0.00175
O33 -0.00448 -0.00061 0.01351
O34 -0.00426 -0.01256 0.01659
O35 0.00288 0.00122 -0.00321
O36 0.00062 0.00097 -0.00638
Zn1 -0.01027 -0.01069 0.01142
Zn2 0.00047 -0.00414 0.00556
Zn3 -0.01227 0.00328 0.00651
Zn4 -0.00156 -0.00282 0.00339
Zn5 -0.00007 0.00021 0.00242
Zn6 0.00092 0.00352 -0.00010
Zn7 0.00904 0.00846 -0.00378
Zn8 -0.00158 -0.00347 -0.00270
Ce1 0.00104 0.00096 -0.01375
Ce2 0.00094 -0.00098 -0.01365
Ce3 -0.00488 -0.00296 -0.03238
Ce4 0.00417 -0.00978 0.01101
Ce5 -0.00393 -0.00125 0.01338
Ce6 -0.00199 0.00404 -0.01007
Ce7 -0.00615 -0.00435 -0.03246
Ce8 -0.00561 0.00042 -0.03386
Ce9 0.00223 -0.00025 -0.01267
Ce10 -0.00517 -0.00077 0.00267
Ce11 0.00487 0.00654 0.00054
Ce12 -0.00336 0.00328 -0.03296
Tl1 -0.00403 -0.00237 -0.00062
Tl2 0.00008 0.00015 0.00310
Tl3 0.00241 0.00016 0.00107
Tl4 -0.00376 -0.00256 0.00485
Tl5 0.00106 0.00653 0.00150
Tl6 0.00114 0.00089 0.00349
Tl7 -0.00111 0.00063 0.00538
Tl8 0.00078 0.00130 0.00073

O28 moved by 0.01500 0.00000 -0.00004
O1 -0.00017 0.00275 -0.00152
O2 0.00408 0.00113 -0.00164
O3 -0.00001 -0.00074 0.00275
O4 0.01877 -0.00015 -0.00443
O5 0.00147 -0.00012 -0.00020
O6 -0.00146 0.00513 0.00373
O7 0.01270 0.00537 -0.00374
O8 0.00352 0.00205 -0.00033
O9 0.02068 -0.00095 0.00174
O10 0.00611 0.00107 -0.00013
O11 -0.00155 0.00057 0.00158
O12 0.00000 -0.00019 -0.00102
O13 -0.00410 -0.00131 -0.00486
O14 -0.00040 -0.00049 0.00045
O15 0.01486 0.02570 -0.00372
O16 0.01387 -0.02651 0.00444
O17 0.00126 -0.00013 -0.00003
O18 0.00248 -0.00275 0.00130
O19 -0.00652 -0.00016 -0.00306
O20 -0.00059 -0.00646 0.00128
O21 -0.02307 -0.00036 -0.00629
O22 -0.00460 -0.00007 0.00227
O23 0.00354 -0.00771 0.00573
O24 -0.00083 0.01201 -0.00476
O25 0.00143 -0.00024 0.00162
O26 0.00183 0.00002 0.00318
O27 -0.00420 0.00019 0.00040
O28 -0.13172 0.00220 0.00862
O29 0.00077 -0.00027 0.00541
O30 -0.00056 0.00077 0.00223
O31 -0.00852 -0.00001 0.00134
O32 0.00033 -0.00018 -0.00110
O33 0.01836 0.02617 0.00642
O34 0.01837 -0.02940 -0.00373
O35 0.00291 0.00182 -0.00093
O36 0.00105 0.00081 -0.00305
Zn1 -0.01326 -0.00862 0.00883
Zn2 0.00340 0.00253 0.00140
Zn3 -0.01230 0.00298 0.00403
Zn4 -0.00136 -0.00267 0.00034
Zn5 0.00063 -0.00031 0.00001
Zn6 -0.00449 0.00207 -0.00156
Zn7 0.00962 0.00875 -0.00643
Zn8 -0.00172 -0.00366 -0.00473
Ce1 -0.01379 -0.00087 -0.00128
Ce2 -0.01204 0.00104 -0.00086
Ce3 -0.00161 -0.00050 -0.00527
Ce4 -0.00357 -0.00959 0.00222
Ce5 0.00498 -0.00025 0.00678
Ce6 0.01189 0.00178 -0.00375
Ce7 0.02673 0.00046 -0.00229
Ce8 0.02689 -0.00165 -0.00346
Ce9 0.01693 -0.00811 0.00185
Ce10 -0.00212 -0.00155 0.00041
Ce11 0.00217 0.00618 -0.00485
Ce12 0.00403 0.00212 -0.00303
Tl1 -0.00346 -0.00265 -0.00315
Tl2 -0.00024 0.00019 0.00130
Tl3 0.00193 -0.00046 -0.00191
Tl4 -0.00457 -0.00216 0.00205
Tl5 0.00101 0.00656 -0.00022
Tl6 0.00435 -0.00340 0.00047
Tl7 -0.00077 0.00116 0.00466
Tl8 0.00072 0.00118 -0.00150

O28 moved by -0.01500 0.00000 0.00004
O1 -0.00044 0.00284 -0.00212
O2 0.00407 0.00089 -0.00138
O3 -0.00042 -0.00092 0.00286
O4 -0.01729 0.00003 0.00420
O5 0.00206 0.00002 0.00023
O6 -0.00021 -0.00413 -0.00624
O7 0.00814 0.00304 0.00069
O8 0.00349 0.00225 -0.00012
O9 -0.02059 0.00045 0.00221
O10 -0.00794 0.00091 0.00089
O11 -0.00251 0.00037 0.00184
O12 0.00023 -0.00097 0.00213
O13 -0.00454 -0.00131 -0.00489
O14 0.00054 0.00028 0.00316
O15 -0.01503 -0.02595 0.00415
O16 -0.01375 0.02377 -0.00308
O17 0.00255 -0.00051 -0.00048
O18 0.00245 -0.00280 0.00133
O19 -0.00640 -0.00015 -0.00340
O20 -0.00059 -0.00660 0.00098
O21 0.02128 0.00151 0.00623
O22 0.00782 -0.00102 0.00233
O23 0.00005 0.00587 -0.00401
O24 -0.00219 -0.00884 0.00788
O25 -0.00007 -0.00013 0.00276
O26 0.00197 0.00003 0.00308
O27 0.00683 -0.00004 0.00151
O28 0.13121 -0.00277 -0.00033
O29 0.00055 0.00039 0.00234
O30 -0.00077 0.00045 -0.00036
O31 0.00960 0.00003 -0.00061
O32 -0.00134 0.00007 -0.00083
O33 -0.01788 -0.02353 -0.00669
O34 -0.01844 0.03012 0.00505
O35 0.00271 0.00180 -0.00098
O36 0.00114 0.00082 -0.00301
Zn1 -0.00835 -0.00917 0.00958
Zn2 -0.00164 0.00052 0.00207
Zn3 -0.01220 0.00298 0.00402
Zn4 -0.00153 -0.00271 0.00048
Zn5 0.00032 0.00011 -0.00159
Zn6 0.00437 0.00290 -0.00258
Zn7 0.00951 0.00873 -0.00642
Zn8 -0.00166 -0.00374 -0.00480
Ce1 0.01288 -0.00102 -0.00189
Ce2 0.01195 0.00089 -0.00198
Ce3 -0.00701 -0.00279 0.00079
Ce4 -0.00340 -0.00948 0.00357
Ce5 0.00485 -0.00010 0.00563
Ce6 -0.01257 0.00194 0.00115
Ce7 -0.02652 -0.00056 -0.00247
Ce8 -0.02603 0.00165 -0.00154
Ce9 -0.01429 0.00045 -0.00802
Ce10 -0.00265 -0.00156 -0.00222
Ce11 0.00235 0.00617 -0.00182
Ce12 0.00071 0.00721 -0.01053
Tl1 -0.00343 -0.00263 -0.00314
Tl2 -0.00013 0.00015 0.00135
Tl3 0.00197 -0.00039 -0.00181
Tl4 -0.00364 -0.00248 0.00303
Tl5 0.00108 0.00662 -0.00041
Tl6 -0.00113 -0.00203 -0.00039
Tl7 -0.00064 0.00099 0.00415
Tl8 0.00062 0.00120 -0.00150

O28 moved by 0.00002 0.01500 -0.00001
O1 -0.00030 0.00281 -0.00195
O2 0.00417 0.00103 -0.00078
O3 -0.00015 -0.00085 0.00292
O4 0.00101 -0.00033 -0.00018
O5 0.00179 -0.00015 -0.00012
O6 -0.00039 0.00063 0.00003
O7 0.01047 0.00478 -0.00130
O8 0.00341 0.00223 -0.00073
O9 0.00087 -0.00570 0.00217
O10 -0.00100 0.00708 0.00007
O11 -0.00208 0.00512 0.00203
O12 0.00695 -0.00071 -0.00612
O13 -0.00429 -0.00114 -0.00483
O14 -0.00704 -0.00083 0.00858
O15 0.02551 0.01713 0.00475
O16 -0.02221 0.01264 0.00594
O17 0.00178 0.01589 -0.00075
O18 0.00250 -0.00279 0.00124
O19 -0.00647 0.00004 -0.00317
O20 -0.00055 -0.00642 0.00070
O21 -0.00228 -0.00724 0.00559
O22 0.00181 0.00019 0.00207
O23 0.00111 -0.00132 -0.00034
O24 -0.00048 0.00180 -0.00003
O25 0.00066 0.00000 0.00189
O26 0.00191 -0.00004 0.00291
O27 0.00119 0.01987 0.00180
O28 0.00230 -0.12334 -0.00728
O29 -0.00507 -0.00042 -0.00281
O30 0.00324 -0.00019 0.00709
O31 0.00033 -0.01842 -0.00267
O32 -0.00061 -0.00541 -0.00060
O33 0.02707 0.01533 -0.00161
O34 -0.02969 0.02002 -0.00222
O35 0.00278 0.00162 -0.00093
O36 0.00111 0.00077 -0.00295
Zn1 -0.01109 -0.00870 0.00896
Zn2 0.00133 0.00111 0.00082
Zn3 -0.01232 0.00300 0.00419
Zn4 -0.00143 -0.00265 0.00055
Zn5 0.00047 -0.00021 -0.00087
Zn6 -0.00011 0.00272 -0.00154
Zn7 0.00946 0.00884 -0.00653
Zn8 -0.00170 -0.00367 -0.00476
Ce1 -0.00066 0.00007 -0.00698
Ce2 -0.00118 0.00173 0.00237
Ce3 -0.00442 -0.01445 -0.00183
Ce4 -0.00338 -0.01393 0.00312
Ce5 0.00475 -0.00522 0.00624
Ce6 0.00034 0.02937 -0.00130
Ce7 -0.00110 0.00677 0.00696
Ce8 0.00371 0.01155 -0.00882
Ce9 -0.00057 0.02153 -0.00120
Ce10 -0.00308 0.00366 -0.00087
Ce11 0.00290 0.01106 -0.00270
Ce12 0.00187 -0.00729 -0.00637
Tl1 -0.00337 -0.00261 -0.00329
Tl2 -0.00019 0.00019 0.00130
Tl3 0.00195 -0.00050 -0.00185
Tl4 -0.00414 -0.00242 0.00259
Tl5 0.00104 0.00656 -0.00025
Tl6 0.00159 -0.00240 0.00092
Tl7 -0.00064 0.00112 0.00432
Tl8 0.00067 0.00120 -0.00150

O28 moved by -0.00002 -0.01500 0.00001
O1 -0.00031 0.00278 -0.00160
O2 0.00397 0.00098 -0.00213
O3 -0.00028 -0.00081 0.00276
O4 0.00040 0.00022 0.00025
O5 0.00174 0.00005 0.00022
O6 -0.00126 0.00067 -0.00248
O7 0.01039 0.00363 -0.00177
O8 0.00359 0.00208 0.00035
O9 -0.00075 0.00521 0.00134
O10 -0.00083 -0.00510 0.00058
O11 -0.00200 -0.00418 0.00131
O12 -0.00704 -0.00044 0.00731
O13 -0.00435 -0.00149 -0.00484
O14 0.00684 0.00062 -0.00490
O15 -0.02628 -0.01691 -0.00471
O16 0.02282 -0.01483 -0.00498
O17 0.00203 -0.01654 0.00055
O18 0.00243 -0.00275 0.00144
O19 -0.00644 -0.00036 -0.00318
O20 -0.00064 -0.00664 0.00164
O21 0.00063 0.00849 -0.00547
O22 0.00140 -0.00127 0.00247
O23 0.00250 -0.00087 0.00210
O24 -0.00254 0.00092 0.00325
O25 0.00069 -0.00039 0.00258
O26 0.00189 0.00011 0.00344
O27 0.00142 -0.01975 -0.00030
O28 -0.00225 0.12301 0.00929
O29 0.00667 0.00055 0.01064
O30 -0.00436 0.00140 -0.00514
O31 0.00076 0.01848 0.00361
O32 -0.00041 0.00530 -0.00144
O33 -0.02606 -0.01325 0.00096
O34 0.02903 -0.01983 0.00318
O35 0.00282 0.00199 -0.00090
O36 0.00110 0.00087 -0.00302
Zn1 -0.01055 -0.00917 0.00936
Zn2 0.00048 0.00183 0.00260
Zn3 -0.01219 0.00296 0.00380
Zn4 -0.00146 -0.00273 0.00019
Zn5 0.00048 0.00002 -0.00074
Zn6 -0.00001 0.00232 -0.00268
Zn7 0.00967 0.00864 -0.00640
Zn8 -0.00169 -0.00375 -0.00482
Ce1 -0.00024 -0.00183 0.00418
Ce2 0.00111 0.00005 -0.00481
Ce3 -0.00406 0.01117 -0.00225
Ce4 -0.00368 -0.00515 0.00249
Ce5 0.00518 0.00487 0.00601
Ce6 0.00045 -0.02562 0.00050
Ce7 0.00139 -0.00837 -0.01024
Ce8 -0.00280 -0.01017 0.00532
Ce9 0.00127 -0.02900 -0.00315
Ce10 -0.00158 -0.00675 -0.00107
Ce11 0.00151 0.00132 -0.00409
Ce12 0.00270 0.01670 -0.00680
Tl1 -0.00351 -0.00268 -0.00308
Tl2 -0.00019 0.00015 0.00130
Tl3 0.00195 -0.00035 -0.00194
Tl4 -0.00407 -0.00221 0.00245
Tl5 0.00105 0.00662 -0.00044
Tl6 0.00161 -0.00298 -0.00090
Tl7 -0.00077 0.00105 0.00443
Tl8 0.00067 0.00117 -0.00157

O28 moved by 0.00237 0.00181 0.01470
O1 -0.00058 0.00272 0.00148
O2 0.00335 0.00161 0.00204
O3 -0.00037 -0.00090 0.00501
O4 0.00271 0.00040 0.00711
O5 0.00128 0.00070 0.00314
O6 0.00039 0.00863 0.00032
O7 0.01175 0.00545 -0.00324
O8 0.00343 0.00143 0.00212
O9 0.00337 -0.00055 -0.01131
O10 0.00057 0.00182 -0.00319
O11 -0.00226 0.00093 -0.00070
O12 -0.00695 -0.00205 0.00028
O13 -0.00443 -0.00165 -0.00228
O14 -0.00931 0.00117 0.00363
O15 0.00168 0.01119 -0.01606
O16 0.00202 0.00330 -0.01375
O17 0.00152 0.00218 0.00725
O18 0.00231 -0.00235 0.00344
O19 -0.00645 -0.00018 0.00049
O20 -0.00061 -0.00754 0.00407
O21 -0.00684 0.00502 0.03705
O22 0.00052 0.00035 -0.00036
O23 0.00261 -0.01079 0.00232
O24 -0.00217 -0.00689 0.00169
O25 0.00046 -0.00055 0.00477
O26 0.00160 0.00047 0.00726
O27 -0.00035 0.00157 -0.01157
O28 -0.01607 -0.02317 -0.13341
O29 0.00672 -0.00143 0.00429
O30 0.00487 0.00207 0.00332
O31 -0.00094 -0.00422 0.04446
O32 -0.00053 -0.00054 -0.00489
O33 0.01316 0.00516 -0.01518
O34 -0.00349 -0.00629 -0.01801
O35 0.00277 0.00229 0.00188
O36 0.00154 0.00089 0.00046
Zn1 -0.01200 -0.01080 0.00700
Zn2 0.00100 -0.00441 -0.00139
Zn3 -0.01228 0.00302 0.00155
Zn4 -0.00128 -0.00192 -0.00270
Zn5 0.00111 0.00003 -0.00152
Zn6 -0.00058 0.00429 -0.00437
Zn7 0.01006 0.00832 -0.00925
Zn8 -0.00176 -0.00394 -0.00676
Ce1 -0.00232 0.00084 0.00886
Ce2 -0.00138 -0.00065 0.01146
Ce3 -0.00217 -0.00229 0.00845
Ce4 -0.00594 -0.01000 -0.00186
Ce5 0.00821 -0.00055 0.00224
Ce6 -0.00501 0.00633 0.02814
Ce7 0.00609 0.00977 0.02437
Ce8 0.00739 -0.00657 0.02233
Ce9 0.00596 0.00309 0.02970
Ce10 0.00613 -0.00122 -0.00805
Ce11 -0.00571 0.00791 -0.01030
Ce12 0.00037 0.00514 0.00502
Tl1 -0.00278 -0.00316 -0.00578
Tl2 -0.00062 -0.00002 -0.00067
Tl3 0.00150 -0.00084 -0.00459
Tl4 -0.00444 -0.00224 0.00070
Tl5 0.00109 0.00675 -0.00196
Tl6 0.00135 0.00058 -0.00280
Tl7 0.00020 0.00126 0.00205
Tl8 0.00058 0.00110 -0.00371

O28 moved by -0.00237 -0.00181 -0.01470
O1 -0.00003 0.00288 -0.00507
O2 0.00480 0.00044 -0.00500
O3 -0.00007 -0.00077 0.00066
O4 -0.00141 -0.00052 -0.00716
O5 0.00226 -0.00082 -0.00309
O6 -0.00207 -0.00754 -0.00279
O7 0.00906 0.00292 0.00026
O8 0.00357 0.00285 -0.00254
O9 -0.00340 0.00003 0.01517
O10 -0.00242 0.00018 0.00390
O11 -0.00182 0.00002 0.00403
O12 0.00704 0.00086 0.00078
O13 -0.00421 -0.00098 -0.00744
O14 0.00918 -0.00135 0.00002
O15 -0.00163 -0.01074 0.01647
O16 -0.00218 -0.00520 0.01492
O17 0.00229 -0.00271 -0.00761
O18 0.00261 -0.00320 -0.00079
O19 -0.00646 -0.00013 -0.00691
O20 -0.00058 -0.00554 -0.00177
O21 0.00551 -0.00402 -0.03845
O22 0.00272 -0.00146 0.00498
O23 0.00098 0.00888 -0.00060
O24 -0.00085 0.00977 0.00157
O25 0.00088 0.00016 -0.00033
O26 0.00220 -0.00040 -0.00091
O27 0.00299 -0.00130 0.01315
O28 0.01677 0.02228 0.13843
O29 -0.00529 0.00151 0.00340
O30 -0.00605 -0.00081 -0.00142
O31 0.00197 0.00401 -0.04198
O32 -0.00048 0.00041 0.00284
O33 -0.01287 -0.00328 0.01445
O34 0.00370 0.00614 0.01915
O35 0.00283 0.00132 -0.00374
O36 0.00066 0.00075 -0.00647
Zn1 -0.00961 -0.00702 0.01135
Zn2 0.00081 0.00749 0.00483
Zn3 -0.01222 0.00294 0.00647
Zn4 -0.00161 -0.00346 0.00347
Zn5 -0.00017 -0.00023 -0.00011
Zn6 0.00049 0.00072 0.00017
Zn7 0.00907 0.00915 -0.00364
Zn8 -0.00163 -0.00347 -0.00279
Ce1 0.00148 -0.00273 -0.01166
Ce2 0.00133 0.00256 -0.01391
Ce3 -0.00632 -0.00105 -0.01290
Ce4 -0.00109 -0.00910 0.00760
Ce5 0.00169 0.00017 0.01014
Ce6 0.00455 -0.00248 -0.03031
Ce7 -0.00596 -0.01022 -0.02839
Ce8 -0.00660 0.00753 -0.02624
Ce9 -0.00472 -0.01055 -0.03480
Ce10 -0.01068 -0.00185 0.00616
Ce11 0.01003 0.00450 0.00357
Ce12 0.00424 0.00419 -0.01849
Tl1 -0.00410 -0.00213 -0.00056
Tl2 0.00025 0.00036 0.00329
Tl3 0.00239 -0.00001 0.00083
Tl4 -0.00375 -0.00239 0.00436
Tl5 0.00100 0.00643 0.00129
Tl6 0.00184 -0.00604 0.00285
Tl7 -0.00163 0.00090 0.00675
Tl8 0.00076 0.00128 0.00067

O29 moved by 0.01500 0.00000 -0.00004
O1 -0.00031 0.00291 -0.00187
O2 0.00454 0.00096 -0.00142
O3 -0.00018 -0.00082 0.00270
O4 0.00063 -0.00010 -0.00050
O5 0.00167 -0.00003 0.00005
O6 -0.00085 0.00058 -0.00132
O7 0.01017 0.00426 -0.00169
O8 0.00428 0.00217 -0.00023
O9 0.00018 0.00537 -0.00488
O10 -0.00077 -0.00459 -0.00617
O11 0.01312 -0.02347 0.00609
O12 0.02121 -0.00053 0.00086
O13 -0.00448 -0.00205 -0.00333
O14 0.00690 -0.00029 0.00208
O15 0.02157 0.00021 0.00039
O16 -0.01511 -0.00105 0.00191
O17 0.01745 0.02097 -0.00657
O18 0.00243 -0.00278 0.00152
O19 -0.00690 -0.00020 -0.00318
O20 -0.00696 -0.00602 -0.00302
O21 -0.00085 0.00068 0.00030
O22 0.00165 -0.00066 0.00279
O23 0.00199 -0.00102 0.00078
O24 -0.00170 0.00148 0.00159
O25 0.00068 -0.00014 0.00219
O26 0.00169 -0.00079 0.00190
O27 0.00162 0.00755 0.00767
O28 0.00006 -0.00593 0.00927
O29 -0.12784 0.00088 0.01143
O30 -0.00500 0.00029 0.00090
O31 0.01694 -0.02548 -0.00385
O32 0.01502 0.02639 0.00210
O33 -0.00489 0.00112 -0.00036
O34 0.00445 0.00012 0.00045
O35 0.00280 0.00289 0.00078
O36 0.00129 0.00080 -0.00323
Zn1 -0.01087 -0.00884 0.00932
Zn2 0.00081 0.00152 0.00165
Zn3 -0.01230 0.00291 0.00313
Zn4 -0.00181 -0.00301 0.00164
Zn5 0.00054 -0.00011 -0.00073
Zn6 -0.00002 0.00242 -0.00192
Zn7 0.00917 0.00891 -0.00606
Zn8 -0.00178 -0.00376 -0.00471
Ce1 -0.00037 -0.00163 0.00327
Ce2 0.01061 0.00018 0.00133
Ce3 -0.00936 -0.00162 -0.00223
Ce4 0.02039 -0.01095 0.00261
Ce5 -0.00778 0.00047 0.00523
Ce6 -0.00437 0.00188 -0.00029
Ce7 0.00537 -0.00009 -0.01015
Ce8 0.00035 0.00061 -0.00622
Ce9 0.00508 -0.00368 -0.00233
Ce10 -0.01451 -0.00170 -0.00088
Ce11 0.03018 0.00770 -0.00319
Ce12 0.00724 0.00448 -0.00712
Tl1 -0.00362 -0.00276 -0.00348
Tl2 -0.00020 0.00015 0.00137
Tl3 0.00218 -0.00053 -0.00154
Tl4 -0.00416 -0.00232 0.00257
Tl5 0.00101 0.00658 -0.00031
Tl6 0.00161 -0.00272 -0.00001
Tl7 -0.00066 0.00110 0.00440
Tl8 0.00079 0.00120 -0.00148

O29 moved by -0.01500 0.00000 0.00004
O1 -0.00028 0.00268 -0.00177
O2 0.00362 0.00104 -0.00149
O3 -0.00024 -0.00084 0.00291
O4 0.00081 -0.00002 0.00037
O5 0.00186 -0.00007 -0.00004
O6 -0.00083 0.00057 -0.00119
O7 0.01066 0.00414 -0.00140
O8 0.00273 0.00215 -0.00013
O9 -0.00010 -0.00573 0.00857
O10 -0.00109 0.00644 0.00682
O11 -0.01715 0.02389 -0.00253
O12 -0.02112 -0.00064 0.00048
O13 -0.00435 -0.00058 -0.00642
O14 -0.00693 0.00009 0.00161
O15 -0.02173 0.00010 -0.00030
O16 0.01521 -0.00111 -0.00052
O17 -0.01368 -0.02209 0.00643
O18 0.00249 -0.00277 0.00111
O19 -0.00590 -0.00006 -0.00341
O20 0.00583 -0.00703 0.00501
O21 -0.00079 0.00045 -0.00060
O22 0.00158 -0.00043 0.00175
O23 0.00160 -0.00099 0.00091
O24 -0.00132 0.00145 0.00158
O25 0.00067 -0.00024 0.00220
O26 0.00232 0.00085 0.00439
O27 0.00104 -0.00759 -0.00605
O28 -0.00020 0.00576 -0.00438
O29 0.12938 -0.00092 -0.00051
O30 0.00379 0.00091 0.00127
O31 -0.01592 0.02611 0.00526
O32 -0.01599 -0.02591 -0.00393
O33 0.00531 0.00093 -0.00012
O34 -0.00449 -0.00001 0.00071
O35 0.00258 0.00071 -0.00269
O36 0.00091 0.00084 -0.00283
Zn1 -0.01075 -0.00898 0.00908
Zn2 0.00098 0.00152 0.00184
Zn3 -0.01215 0.00305 0.00492
Zn4 -0.00116 -0.00237 -0.00083
Zn5 0.00041 -0.00009 -0.00084
Zn6 -0.00009 0.00258 -0.00223
Zn7 0.00991 0.00857 -0.00681
Zn8 -0.00161 -0.00365 -0.00480
Ce1 -0.00041 -0.00023 -0.00636
Ce2 -0.00848 0.00166 -0.00578
Ce3 0.00083 -0.00165 -0.00198
Ce4 -0.02747 -0.00858 0.00323
Ce5 0.01771 -0.00078 0.00689
Ce6 0.00580 0.00184 -0.00030
Ce7 -0.00741 0.00063 0.00362
Ce8 0.00037 -0.00124 0.00088
Ce9 -0.00490 -0.00393 -0.00197
Ce10 0.00989 -0.00144 -0.00128
Ce11 -0.02580 0.00511 -0.00353
Ce12 -0.00263 0.00488 -0.00623
Tl1 -0.00325 -0.00252 -0.00283
Tl2 -0.00018 0.00018 0.00129
Tl3 0.00174 -0.00032 -0.00214
Tl4 -0.00404 -0.00232 0.00252
Tl5 0.00108 0.00661 -0.00033
Tl6 0.00160 -0.00271 0.00010
Tl7 -0.00076 0.00105 0.00441
Tl8 0.00057 0.00118 -0.00152

O29 moved by 0.00002 0.01500 -0.00001
O1 -0.00018 0.00224 -0.00130
O2 0.00402 0.00715 -0.00182
O3 -0.00013 -0.00084 0.00292
O4 0.00068 -0.00005 -0.00009
O5 0.00186 -0.00009 0.00028
O6 -0.00085 0.00038 -0.00116
O7 0.01041 0.00414 -0.00133
O8 0.00281 -0.00369 -0.00071
O9 0.00036 -0.00094 0.00058
O10 -0.00142 0.00145 0.00175
O11 -0.02632 0.01733 0.00491
O12 0.00005 -0.00602 -0.00025
O13 -0.01243 -0.00400 -0.01104
O14 -0.00014 0.00600 0.00164
O15 -0.00006 -0.00039 0.00051
O16 0.00000 -0.00825 0.00147
O17 0.02552 0.01290 0.00016
O18 0.00234 -0.00342 0.00193
O19 0.00089 0.00451 -0.01526
O20 -0.00053 -0.02614 0.00105
O21 -0.00074 0.00056 -0.00020
O22 0.00154 -0.00057 0.00252
O23 0.00180 -0.00073 0.00090
O24 -0.00152 0.00165 0.00160
O25 0.00066 -0.00020 0.00218
O26 -0.00847 -0.00011 0.01027
O27 0.00209 0.00082 0.00246
O28 -0.00041 -0.00072 0.00112
O29 0.00136 -0.14173 -0.00167
O30 -0.00029 0.02499 -0.00103
O31 -0.02406 0.01333 -0.00348
O32 0.02450 0.01582 -0.00678
O33 0.00021 0.00209 -0.00076
O34 0.00001 0.00056 0.00016
O35 0.01419 0.00032 0.00575
O36 0.00112 0.00160 -0.00240
Zn1 -0.01082 -0.00884 0.00912
Zn2 0.00094 0.00159 0.00162
Zn3 -0.01231 0.00778 0.00334
Zn4 -0.00126 0.00028 -0.00082
Zn5 0.00043 -0.00006 -0.00091
Zn6 -0.00007 0.00245 -0.00213
Zn7 0.00900 0.00446 -0.00777
Zn8 -0.00160 -0.00372 -0.00516
Ce1 -0.00086 -0.01388 -0.00034
Ce2 0.00279 0.02631 -0.00188
Ce3 -0.00425 -0.00183 -0.00287
Ce4 -0.00667 0.00952 0.00797
Ce5 0.00651 -0.00021 0.01161
Ce6 0.00071 0.00217 0.00018
Ce7 -0.00240 0.02529 -0.00274
Ce8 0.00079 -0.01141 -0.00114
Ce9 0.00007 -0.00362 -0.00071
Ce10 -0.00288 -0.00153 -0.00282
Ce11 0.00389 0.04199 0.00793
Ce12 0.00234 0.00394 -0.00878
Tl1 -0.00363 -0.00569 -0.00400
Tl2 -0.00031 0.00008 0.00124
Tl3 0.00218 0.00080 -0.00049
Tl4 -0.00419 -0.00228 0.00241
Tl5 0.00118 0.00683 -0.00012
Tl6 0.00161 -0.00276 0.00002
Tl7 -0.00070 0.00108 0.00432
Tl8 0.00067 0.00140 -0.00189

O29 moved by -0.00002 -0.01500 0.00001
O1 -0.00043 0.00337 -0.00226
O2 0.00411 -0.00511 -0.00117
O3 -0.00030 -0.00083 0.00278
O4 0.00076 -0.00007 0.00005
O5 0.00168 -0.00002 -0.00018
O6 -0.00083 0.00079 -0.00126
O7 0.01041 0.00425 -0.00165
O8 0.00420 0.00797 0.00026
O9 -0.00027 0.00031 0.00320
O10 -0.00044 0.00067 -0.00102
O11 0.02278 -0.01646 -0.00173
O12 0.00001 0.00485 0.00115
O13 0.00399 0.00143 0.00140
O14 0.00012 -0.00619 0.00194
O15 -0.00011 0.00069 -0.00010
O16 0.00010 0.00609 0.00011
O17 -0.02222 -0.01355 -0.00065
O18 0.00259 -0.00212 0.00075
O19 -0.01392 -0.00488 0.00904
O20 -0.00066 0.01307 0.00105
O21 -0.00090 0.00057 0.00000
O22 0.00168 -0.00052 0.00211
O23 0.00180 -0.00128 0.00088
O24 -0.00149 0.00127 0.00163
O25 0.00068 -0.00018 0.00230
O26 0.01206 0.00016 -0.00389
O27 0.00054 -0.00052 -0.00076
O28 0.00026 0.00027 0.00387
O29 -0.00006 0.14125 0.00555
O30 -0.00095 -0.02372 0.00273
O31 0.02467 -0.01333 0.00450
O32 -0.02500 -0.01589 0.00458
O33 0.00020 -0.00004 0.00018
O34 -0.00003 -0.00046 0.00091
O35 -0.00835 0.00327 -0.00756
O36 0.00108 0.00003 -0.00356
Zn1 -0.01081 -0.00898 0.00919
Zn2 0.00087 0.00145 0.00179
Zn3 -0.01221 -0.00183 0.00466
Zn4 -0.00162 -0.00562 0.00157
Zn5 0.00052 -0.00014 -0.00074
Zn6 -0.00005 0.00257 -0.00209
Zn7 0.01017 0.01301 -0.00515
Zn8 -0.00179 -0.00369 -0.00442
Ce1 -0.00006 0.01203 -0.00239
Ce2 -0.00225 -0.02441 -0.00084
Ce3 -0.00426 -0.00153 -0.00151
Ce4 -0.00037 -0.03081 -0.00051
Ce5 0.00336 -0.00023 0.00089
Ce6 0.00072 0.00164 -0.00093
Ce7 0.00203 -0.02478 -0.00225
Ce8 0.00009 0.01079 -0.00383
Ce9 0.00011 -0.00386 -0.00373
Ce10 -0.00177 -0.00147 0.00111
Ce11 0.00054 -0.02679 -0.01228
Ce12 0.00226 0.00532 -0.00470
Tl1 -0.00327 0.00039 -0.00238
Tl2 -0.00007 0.00026 0.00135
Tl3 0.00170 -0.00168 -0.00332
Tl4 -0.00402 -0.00235 0.00262
Tl5 0.00091 0.00635 -0.00056
Tl6 0.00159 -0.00266 0.00000
Tl7 -0.00071 0.00108 0.00444
Tl8 0.00068 0.00097 -0.00117

O29 moved by 0.00237 0.00181 0.01470
O1 -0.00147 0.00287 0.00211
O2 0.00346 0.00268 -0.00349
O3 -0.00072 -0.00117 0.00592
O4 0.00009 -0.00006 0.00312
O5 0.00207 -0.00064 0.00341
O6 -0.00073 0.00082 0.00136
O7 0.00919 0.00388 0.00313
O8 0.00285 0.00042 -0.00310
O9 -0.00143 -0.00614 0.00223
O10 -0.00234 0.00675 0.00097
O11 0.00032 0.00316 -0.01283
O12 0.00314 -0.00161 -0.01274
O13 0.00342 -0.00304 -0.00353
O14 0.00079 0.00077 -0.00173
O15 0.00238 -0.00007 0.00866
O16 -0.00051 -0.00251 0.03786
O17 0.00021 0.00611 -0.01549
O18 0.00276 -0.00234 0.00354
O19 -0.01070 -0.00177 0.00368
O20 -0.00397 -0.01046 0.03225
O21 0.00021 0.00043 0.00315
O22 0.00233 -0.00030 0.00547
O23 0.00183 -0.00101 0.00340
O24 -0.00144 0.00137 0.00438
O25 0.00016 -0.00020 0.00547
O26 -0.00954 0.00044 0.00592
O27 0.00286 0.00928 0.00323
O28 0.00139 -0.00770 0.00440
O29 -0.01349 -0.02115 -0.13027
O30 -0.00172 0.00571 -0.01486
O31 -0.00356 -0.00764 -0.01683
O32 0.00763 0.00022 -0.01781
O33 -0.00075 0.00105 -0.00431
O34 0.00092 0.00013 -0.00207
O35 0.01530 0.00325 0.00243
O36 0.00131 0.00089 -0.00009
Zn1 -0.01075 -0.00886 0.00604
Zn2 0.00140 0.00127 -0.00124
Zn3 -0.01630 0.00360 0.00122
Zn4 0.00390 -0.00274 -0.00294
Zn5 0.00042 -0.00012 -0.00364
Zn6 0.00008 0.00313 -0.00476
Zn7 0.01197 0.00824 -0.00814
Zn8 -0.00175 -0.00411 -0.00680
Ce1 -0.00196 -0.00242 0.01031
Ce2 0.00816 0.00541 0.02620
Ce3 -0.00465 -0.00458 -0.00675
Ce4 0.00024 -0.00897 0.03195
Ce5 0.00134 -0.00185 0.01733
Ce6 -0.00016 0.00462 -0.00474
Ce7 -0.00621 0.00443 0.02196
Ce8 0.00223 -0.00158 0.00935
Ce9 0.00075 0.00472 -0.00958
Ce10 -0.00477 0.00022 0.01192
Ce11 0.00629 0.01948 0.03726
Ce12 0.00297 -0.00331 -0.01473
Tl1 -0.00430 -0.00379 -0.00497
Tl2 -0.00030 0.00031 -0.00047
Tl3 0.00109 0.00037 -0.00605
Tl4 -0.00411 -0.00223 0.00032
Tl5 0.00113 0.00682 -0.00191
Tl6 0.00115 -0.00271 -0.00271
Tl7 -0.00043 0.00138 0.00276
Tl8 0.00043 0.00099 -0.00407

O29 moved by -0.00237 -0.00181 -0.01470
O1 0.00085 0.00272 -0.00568
O2 0.00469 -0.00062 0.00048
O3 0.00029 -0.00049 -0.00026
O4 0.00136 -0.00005 -0.00320
O5 0.00147 0.00053 -0.00336
O6 -0.00094 0.00034 -0.00381
O7 0.01165 0.00450 -0.00617
O8 0.00413 0.00384 0.00265
O9 0.00155 0.00563 0.00158
O10 0.00053 -0.00475 -0.00020
O11 -0.00463 -0.00196 0.01620
O12 -0.00316 0.00041 0.01397
O13 -0.01206 0.00037 -0.00624
O14 -0.00083 -0.00095 0.00537
O15 -0.00264 0.00037 -0.00839
O16 0.00066 0.00041 -0.03774
O17 0.00382 -0.00655 0.01518
O18 0.00217 -0.00321 -0.00089
O19 -0.00216 0.00149 -0.01018
O20 0.00264 -0.00275 -0.02902
O21 -0.00187 0.00070 -0.00340
O22 0.00087 -0.00080 -0.00088
O23 0.00176 -0.00100 -0.00165
O24 -0.00157 0.00156 -0.00118
O25 0.00119 -0.00019 -0.00105
O26 0.01327 -0.00038 0.00042
O27 -0.00027 -0.00920 -0.00156
O28 -0.00158 0.00744 0.00055
O29 0.01588 0.02004 0.13750
O30 0.00051 -0.00436 0.01663
O31 0.00490 0.00743 0.01804
O32 -0.00885 -0.00057 0.01571
O33 0.00119 0.00099 0.00385
O34 -0.00097 -0.00003 0.00323
O35 -0.00959 0.00039 -0.00428
O36 0.00089 0.00075 -0.00593
Zn1 -0.01088 -0.00896 0.01232
Zn2 0.00041 0.00177 0.00469
Zn3 -0.00825 0.00239 0.00681
Zn4 -0.00672 -0.00265 0.00373
Zn5 0.00052 -0.00007 0.00204
Zn6 -0.00020 0.00188 0.00057
Zn7 0.00716 0.00922 -0.00474
Zn8 -0.00163 -0.00330 -0.00274
Ce1 0.00106 0.00055 -0.01338
Ce2 -0.00724 -0.00346 -0.02959
Ce3 -0.00383 0.00128 0.00240
Ce4 -0.00736 -0.01120 -0.02525
Ce5 0.00856 0.00152 -0.00485
Ce6 0.00162 -0.00086 0.00403
Ce7 0.00480 -0.00384 -0.02800
Ce8 -0.00138 0.00096 -0.01466
Ce9 -0.00058 -0.01241 0.00524
Ce10 0.00012 -0.00333 -0.01367
Ce11 -0.00191 -0.00492 -0.04238
Ce12 0.00165 0.01276 0.00134
Tl1 -0.00259 -0.00151 -0.00135
Tl2 -0.00007 0.00004 0.00311
Tl3 0.00280 -0.00118 0.00228
Tl4 -0.00409 -0.00240 0.00474
Tl5 0.00095 0.00637 0.00125
Tl6 0.00207 -0.00272 0.00276
Tl7 -0.00098 0.00078 0.00603
Tl8 0.00091 0.00138 0.00103

O30 moved by 0.01500 0.00000 -0.00004
O1 -0.00023 0.00294 -0.00192
O2 0.00536 0.00107 -0.00132
O3 -0.00018 -0.00085 0.00285
O4 0.00064 0.00001 -0.00025
O5 0.00172 -0.00005 0.00016
O6 -0.00075 0.00058 -0.00122
O7 0.01016 0.00414 -0.00155
O8 0.00451 0.00230 -0.00023
O9 0.00003 -0.00311 -0.00282
O10 -0.00087 0.00389 -0.00425
O11 0.01153 0.02196 0.00113
O12 0.00587 -0.00047 0.00079
O13 -0.00400 0.00018 -0.00365
O14 0.01656 -0.00006 0.00071
O15 0.00344 0.00013 -0.00006
O16 -0.00308 -0.00109 0.00035
O17 0.01361 -0.01907 -0.00286
O18 0.00253 -0.00281 0.00175
O19 -0.00761 -0.00215 -0.00606
O20 -0.00095 -0.00644 0.00163
O21 -0.00089 0.00058 0.00037
O22 0.00161 -0.00051 0.00279
O23 0.00183 -0.00104 0.00099
O24 -0.00157 0.00144 0.00180
O25 0.00067 -0.00016 0.00232
O26 0.00212 0.00179 0.00119
O27 0.00153 -0.00487 0.00590
O28 0.00004 0.00357 0.00753
O29 -0.00367 0.00041 0.00358
O30 -0.08722 0.00158 0.00462
O31 0.01278 0.02092 0.00010
O32 0.01332 -0.02344 -0.00303
O33 -0.01452 0.00111 0.00133
O34 0.01520 0.00011 0.00120
O35 0.00344 -0.00034 0.00057
O36 0.00144 0.00079 -0.00305
Zn1 -0.01088 -0.00887 0.00922
Zn2 0.00087 0.00150 0.00153
Zn3 -0.01258 0.00311 0.00343
Zn4 -0.00144 -0.00336 0.00059
Zn5 0.00052 -0.00010 -0.00084
Zn6 -0.00004 0.00246 -0.00213
Zn7 0.00841 0.00881 -0.00505
Zn8 -0.00186 -0.00374 -0.00479
Ce1 -0.00353 -0.00072 0.01536
Ce2 0.00002 0.00144 0.00343
Ce3 -0.00779 -0.00154 -0.00235
Ce4 0.01851 -0.01012 0.00219
Ce5 -0.00735 -0.00065 0.00594
Ce6 -0.00289 0.00172 -0.00049
Ce7 0.00002 -0.00051 -0.00559
Ce8 -0.00256 -0.00001 -0.01835
Ce9 0.00360 -0.00412 -0.00252
Ce10 -0.01433 -0.00173 -0.00044
Ce11 0.02639 0.00742 -0.00304
Ce12 0.00578 0.00505 -0.00726
Tl1 -0.00399 -0.00282 -0.00460
Tl2 -0.00020 0.00016 0.00129
Tl3 0.00243 -0.00024 -0.00160
Tl4 -0.00416 -0.00231 0.00251
Tl5 0.00097 0.00661 -0.00040
Tl6 0.00159 -0.00271 -0.00006
Tl7 -0.00067 0.00110 0.00432
Tl8 0.00081 0.00125 -0.00165

O30 moved by -0.01500 0.00000 0.00004
O1 -0.00037 0.00265 -0.00170
O2 0.00280 0.00093 -0.00159
O3 -0.00024 -0.00081 0.00277
O4 0.00081 -0.00013 0.00013
O5 0.00182 -0.00005 -0.00014
O6 -0.00093 0.00057 -0.00127
O7 0.01069 0.00427 -0.00153
O8 0.00249 0.00202 -0.00015
O9 0.00006 0.00252 0.00654
O10 -0.00098 -0.00181 0.00492
O11 -0.01555 -0.02055 0.00231
O12 -0.00578 -0.00070 0.00039
O13 -0.00479 -0.00279 -0.00609
O14 -0.01662 -0.00015 0.00307
O15 -0.00359 0.00018 0.00032
O16 0.00316 -0.00107 0.00086
O17 -0.00982 0.01885 0.00263
O18 0.00239 -0.00274 0.00089
O19 -0.00520 0.00183 -0.00049
O20 -0.00021 -0.00663 0.00051
O21 -0.00075 0.00055 -0.00066
O22 0.00161 -0.00058 0.00177
O23 0.00175 -0.00097 0.00071
O24 -0.00145 0.00149 0.00138
O25 0.00068 -0.00022 0.00207
O26 0.00184 -0.00174 0.00511
O27 0.00111 0.00516 -0.00427
O28 -0.00019 -0.00400 -0.00262
O29 0.00512 -0.00028 0.00444
O30 0.08619 -0.00028 -0.00078
O31 -0.01174 -0.02142 0.00120
O32 -0.01429 0.02281 0.00110
O33 0.01498 0.00095 -0.00163
O34 -0.01524 -0.00001 -0.00020
O35 0.00200 0.00394 -0.00247
O36 0.00076 0.00084 -0.00300
Zn1 -0.01075 -0.00895 0.00917
Zn2 0.00092 0.00154 0.00195
Zn3 -0.01189 0.00285 0.00460
Zn4 -0.00149 -0.00202 0.00021
Zn5 0.00042 -0.00010 -0.00074
Zn6 -0.00008 0.00254 -0.00203
Zn7 0.01067 0.00866 -0.00783
Zn8 -0.00153 -0.00366 -0.00474
Ce1 0.00379 -0.00107 -0.01920
Ce2 0.00000 0.00044 -0.00613
Ce3 -0.00073 -0.00180 -0.00189
Ce4 -0.02555 -0.00884 0.00351
Ce5 0.01726 0.00025 0.00622
Ce6 0.00433 0.00207 -0.00011
Ce7 0.00009 0.00105 0.00060
Ce8 0.00212 -0.00058 0.01217
Ce9 -0.00342 -0.00349 -0.00179
Ce10 0.00969 -0.00130 -0.00167
Ce11 -0.02202 0.00479 -0.00378
Ce12 -0.00118 0.00433 -0.00612
Tl1 -0.00288 -0.00245 -0.00170
Tl2 -0.00017 0.00018 0.00135
Tl3 0.00148 -0.00060 -0.00209
Tl4 -0.00404 -0.00232 0.00257
Tl5 0.00112 0.00657 -0.00025
Tl6 0.00163 -0.00271 0.00013
Tl7 -0.00075 0.00106 0.00448
Tl8 0.00054 0.00113 -0.00135

O30 moved by 0.00002 0.01500 -0.00001
O1 -0.00048 0.00358 -0.00243
O2 0.00433 -0.00641 -0.00124
O3 -0.00035 -0.00083 0.00288
O4 0.00075 -0.00005 0.00018
O5 0.00168 -0.00005 -0.00009
O6 -0.00083 0.00080 -0.00112
O7 0.01037 0.00426 -0.00148
O8 0.00441 0.00893 0.00025
O9 -0.00007 -0.00081 0.00343
O10 -0.00067 0.00120 -0.00093
O11 0.02213 0.01547 -0.00672
O12 0.00008 0.00637 0.00036
O13 0.00778 0.00074 0.00325
O14 -0.00020 -0.00656 0.00261
O15 -0.00008 0.00060 0.00052
O16 0.00005 -0.00054 0.00111
O17 -0.02331 0.01265 -0.00646
O18 0.00267 -0.00192 0.00050
O19 -0.01407 -0.00566 0.01248
O20 -0.00091 0.02362 0.00079
O21 -0.00087 0.00058 0.00012
O22 0.00168 -0.00046 0.00224
O23 0.00179 -0.00128 0.00098
O24 -0.00148 0.00124 0.00171
O25 0.00066 -0.00017 0.00244
O26 0.01400 -0.00087 -0.00679
O27 0.00094 0.00039 -0.00072
O28 0.00009 -0.00089 0.00404
O29 0.00041 0.02438 0.00594
O30 0.00014 -0.15454 -0.00154
O31 0.02381 0.01227 0.00969
O32 -0.02531 0.01366 0.00992
O33 0.00038 -0.00596 -0.00068
O34 -0.00008 -0.00065 0.00038
O35 -0.01166 0.00242 -0.00975
O36 0.00107 -0.00029 -0.00363
Zn1 -0.01082 -0.00898 0.00907
Zn2 0.00090 0.00143 0.00168
Zn3 -0.01230 -0.00324 0.00494
Zn4 -0.00152 -0.00653 0.00191
Zn5 0.00052 -0.00015 -0.00083
Zn6 -0.00005 0.00261 -0.00219
Zn7 0.01122 0.01492 -0.00477
Zn8 -0.00183 -0.00363 -0.00435
Ce1 -0.00234 0.02701 -0.00124
Ce2 0.00052 -0.01126 -0.00241
Ce3 -0.00424 -0.00174 -0.00172
Ce4 -0.00237 0.00217 -0.00336
Ce5 0.00296 0.00001 0.00128
Ce6 0.00075 0.00216 -0.00119
Ce7 -0.00048 -0.01149 -0.00375
Ce8 0.00219 0.02745 -0.00199
Ce9 0.00009 -0.00330 -0.00346
Ce10 -0.00161 -0.00032 0.00055
Ce11 0.00121 0.02096 -0.00465
Ce12 0.00224 0.00451 -0.00556
Tl1 -0.00341 0.00126 -0.00213
Tl2 -0.00006 0.00028 0.00127
Tl3 0.00126 -0.00240 -0.00430
Tl4 -0.00396 -0.00237 0.00259
Tl5 0.00085 0.00622 -0.00066
Tl6 0.00158 -0.00266 -0.00012
Tl7 -0.00070 0.00110 0.00440
Tl8 0.00062 0.00089 -0.00120

O30 moved by -0.00002 -0.01500 0.00001
O1 -0.00014 0.00202 -0.00112
O2 0.00379 0.00845 -0.00177
O3 -0.00009 -0.00084 0.00281
O4 0.00069 -0.00007 -0.00022
O5 0.00186 -0.00007 0.00019
O6 -0.00085 0.00036 -0.00131
O7 0.01046 0.00412 -0.00150
O8 0.00260 -0.00465 -0.00069
O9 0.00016 0.00043 0.00034
O10 -0.00118 0.00066 0.00166
O11 -0.02572 -0.01456 0.00983
O12 0.00000 -0.00754 0.00072
O13 -0.01617 -0.00338 -0.01286
O14 0.00019 0.00638 0.00083
O15 -0.00007 -0.00030 -0.00033
O16 0.00002 -0.00162 0.00001
O17 0.02659 -0.01330 0.00588
O18 0.00226 -0.00362 0.00219
O19 0.00102 0.00514 -0.01869
O20 -0.00031 -0.03669 0.00170
O21 -0.00077 0.00056 -0.00033
O22 0.00154 -0.00063 0.00239
O23 0.00180 -0.00074 0.00082
O24 -0.00153 0.00168 0.00156
O25 0.00068 -0.00022 0.00204
O26 -0.01046 0.00100 0.01321
O27 0.00170 -0.00039 0.00243
O28 -0.00024 0.00070 0.00095
O29 0.00104 -0.02433 0.00156
O30 -0.00149 0.15641 -0.00005
O31 -0.02320 -0.01223 -0.00876
O32 0.02479 -0.01371 -0.01221
O33 0.00004 0.00801 0.00061
O34 0.00005 0.00075 0.00091
O35 0.01756 0.00125 0.00798
O36 0.00113 0.00192 -0.00233
Zn1 -0.01080 -0.00884 0.00925
Zn2 0.00091 0.00160 0.00173
Zn3 -0.01223 0.00920 0.00304
Zn4 -0.00133 0.00118 -0.00118
Zn5 0.00042 -0.00004 -0.00082
Zn6 -0.00006 0.00240 -0.00204
Zn7 0.00795 0.00255 -0.00812
Zn8 -0.00156 -0.00379 -0.00523
Ce1 0.00228 -0.02884 -0.00209
Ce2 -0.00064 0.01315 0.00003
Ce3 -0.00427 -0.00152 -0.00267
Ce4 -0.00465 -0.01821 0.01081
Ce5 0.00692 -0.00023 0.01122
Ce6 0.00068 0.00155 0.00043
Ce7 0.00075 0.01203 -0.00089
Ce8 -0.00218 -0.02806 -0.00352
Ce9 0.00010 -0.00441 -0.00100
Ce10 -0.00302 -0.00290 -0.00223
Ce11 0.00321 -0.01220 0.00019
Ce12 0.00237 0.00498 -0.00795
Tl1 -0.00348 -0.00657 -0.00421
Tl2 -0.00032 0.00006 0.00133
Tl3 0.00262 0.00154 0.00048
Tl4 -0.00424 -0.00227 0.00244
Tl5 0.00124 0.00697 -0.00002
Tl6 0.00162 -0.00277 0.00014
Tl7 -0.00071 0.00106 0.00437
Tl8 0.00073 0.00148 -0.00186

O30 moved by 0.00237 0.00181 0.01470
O1 -0.00086 0.00317 0.00076
O2 0.00365 0.00091 -0.00423
O3 -0.00066 -0.00117 0.00548
O4 0.00019 0.00016 0.00274
O5 0.00196 -0.00056 0.00277
O6 -0.00069 0.00079 0.00066
O7 0.00938 0.00326 0.00224
O8 0.00371 0.00182 -0.00229
O9 -0.00120 0.00451 0.00249
O10 -0.00199 -0.00371 0.00066
O11 0.00218 -0.00159 -0.01303
O12 0.00063 0.00038 -0.00269
O13 0.00534 -0.00001 -0.00183
O14 0.00401 0.00006 -0.00915
O15 0.00061 0.00021 -0.00171
O16 -0.00064 -0.00092 -0.00237
O17 -0.00329 -0.00619 -0.01535
O18 0.00271 -0.00225 0.00288
O19 -0.01295 0.00309 0.01063
O20 -0.00165 -0.00297 0.00855
O21 -0.00011 0.00080 0.00282
O22 0.00215 -0.00055 0.00514
O23 0.00186 -0.00114 0.00371
O24 -0.00154 0.00126 0.00598
O25 0.00022 -0.00029 0.00535
O26 -0.00560 -0.00140 0.00444
O27 0.00253 -0.00776 0.00275
O28 0.00122 0.00629 0.00489
O29 -0.00022 0.00125 -0.01142
O30 -0.01139 -0.01921 -0.08438
O31 0.00428 0.01261 -0.01214
O32 -0.00188 0.00694 -0.01424
O33 -0.00155 0.00063 0.03485
O34 0.00248 0.00002 0.00833
O35 0.01106 0.00034 0.00066
O36 0.00131 0.00045 -0.00023
Zn1 -0.01081 -0.00902 0.00665
Zn2 0.00136 0.00134 -0.00062
Zn3 -0.01422 0.00243 0.00238
Zn4 0.00075 -0.00242 -0.00131
Zn5 0.00049 -0.00004 -0.00317
Zn6 0.00024 0.00300 -0.00482
Zn7 0.01366 0.01047 -0.00856
Zn8 -0.00181 -0.00377 -0.00653
Ce1 0.02049 0.00164 0.01372
Ce2 -0.00228 -0.00065 0.00775
Ce3 -0.00457 0.00063 -0.00639
Ce4 -0.00045 0.00106 0.03042
Ce5 0.00134 0.00105 0.01647
Ce6 -0.00011 -0.00043 -0.00468
Ce7 0.00228 -0.00129 0.00659
Ce8 -0.02025 0.00264 0.00935
Ce9 0.00069 -0.00992 -0.00945
Ce10 -0.00447 -0.00303 0.01260
Ce11 0.00645 -0.00359 0.02726
Ce12 0.00295 0.01143 -0.01409
Tl1 -0.00516 -0.00289 -0.00592
Tl2 -0.00038 0.00025 -0.00049
Tl3 0.00042 -0.00187 -0.00642
Tl4 -0.00406 -0.00222 0.00067
Tl5 0.00107 0.00651 -0.00186
Tl6 0.00105 -0.00269 -0.00258
Tl7 -0.00043 0.00132 0.00291
Tl8 0.00058 0.00095 -0.00349

O30 moved by -0.00237 -0.00181 -0.01470
O1 0.00025 0.00244 -0.00436
O2 0.00450 0.00110 0.00125
O3 0.00023 -0.00049 0.00016
O4 0.00127 -0.00027 -0.00283
O5 0.00158 0.00046 -0.00272
O6 -0.00099 0.00037 -0.00312
O7 0.01146 0.00515 -0.00529
O8 0.00330 0.00249 0.00186
O9 0.00132 -0.00503 0.00131
O10 0.00017 0.00572 0.00009
O11 -0.00642 0.00234 0.01640
O12 -0.00057 -0.00155 0.00383
O13 -0.01392 -0.00257 -0.00787
O14 -0.00414 -0.00026 0.01291
O15 -0.00078 0.00009 0.00199
O16 0.00073 -0.00124 0.00360
O17 0.00725 0.00540 0.01504
O18 0.00222 -0.00329 -0.00024
O19 -0.00008 -0.00332 -0.01687
O20 0.00048 -0.01000 -0.00632
O21 -0.00155 0.00033 -0.00309
O22 0.00105 -0.00054 -0.00056
O23 0.00174 -0.00087 -0.00197
O24 -0.00147 0.00166 -0.00282
O25 0.00114 -0.00009 -0.00093
O26 0.00946 0.00147 0.00183
O27 0.00008 0.00802 -0.00108
O28 -0.00141 -0.00670 0.00006
O29 0.00169 -0.00106 0.01915
O30 0.01092 0.01966 0.08763
O31 -0.00306 -0.01257 0.01355
O32 0.00065 -0.00685 0.01238
O33 0.00206 0.00145 -0.03641
O34 -0.00260 0.00007 -0.00723
O35 -0.00551 0.00323 -0.00258
O36 0.00089 0.00118 -0.00580
Zn1 -0.01082 -0.00880 0.01172
Zn2 0.00044 0.00170 0.00408
Zn3 -0.01029 0.00351 0.00566
Zn4 -0.00365 -0.00299 0.00211
Zn5 0.00046 -0.00016 0.00157
Zn6 -0.00036 0.00200 0.00064
Zn7 0.00549 0.00705 -0.00431
Zn8 -0.00158 -0.00363 -0.00300
Ce1 -0.02083 -0.00345 -0.01745
Ce2 0.00220 0.00252 -0.01050
Ce3 -0.00392 -0.00396 0.00207
Ce4 -0.00662 -0.01871 -0.02397
Ce5 0.00853 -0.00144 -0.00405
Ce6 0.00156 0.00421 0.00399
Ce7 -0.00206 0.00181 -0.01161
Ce8 0.02011 -0.00322 -0.01561
Ce9 -0.00052 0.00242 0.00514
Ce10 -0.00017 -0.00005 -0.01446
Ce11 -0.00209 0.01506 -0.03367
Ce12 0.00167 -0.00217 0.00073
Tl1 -0.00175 -0.00238 -0.00042
Tl2 0.00001 0.00009 0.00313
Tl3 0.00346 0.00101 0.00265
Tl4 -0.00415 -0.00242 0.00439
Tl5 0.00101 0.00668 0.00121
Tl6 0.00216 -0.00273 0.00265
Tl7 -0.00098 0.00084 0.00588
Tl8 0.00078 0.00141 0.00047

O31 moved by 0.01500 0.00000 -0.00004
O1 -0.00088 0.00278 -0.00169
O2 0.00330 -0.00548 -0.00652
O3 -0.00029 -0.00084 0.00279
O4 0.00072 -0.00006 -0.00010
O5 0.00181 -0.00006 0.00005
O6 -0.00083 0.00050 -0.00113
O7 0.01055 0.00422 -0.00172
O8 0.00238 0.00763 -0.00488
O9 0.00060 -0.00018 0.00200
O10 -0.00048 0.00098 0.00050
O11 0.00410 0.00036 0.00156
O12 0.01604 0.02290 0.00557
O13 0.00082 -0.00162 -0.00481
O14 0.01239 -0.02254 0.00670
O15 -0.00055 0.00059 0.00134
O16 0.00001 -0.00153 -0.00085
O17 -0.00439 -0.00018 0.00012
O18 0.00275 -0.00284 0.00112
O19 -0.00840 -0.00136 -0.00110
O20 -0.00202 -0.01333 0.00741
O21 -0.00089 0.00056 -0.00015
O22 0.00133 -0.00057 0.00224
O23 0.00181 -0.00088 0.00095
O24 -0.00146 0.00132 0.00139
O25 0.00066 -0.00026 0.00200
O26 -0.01836 0.00028 0.00670
O27 0.00082 0.00021 0.00063
O28 -0.00914 -0.00038 0.00260
O29 0.01720 -0.02465 -0.00013
O30 0.01167 0.02438 -0.00020
O31 -0.12632 0.00073 -0.00366
O32 0.01509 0.00073 -0.00082
O33 0.00048 0.00189 -0.00208
O34 -0.00046 -0.00033 0.00188
O35 0.02996 0.00248 -0.00039
O36 0.00064 0.00101 -0.00321
Zn1 -0.01084 -0.00893 0.00921
Zn2 0.00093 0.00152 0.00177
Zn3 -0.01526 0.00318 0.00433
Zn4 0.00245 -0.00218 0.00027
Zn5 0.00046 -0.00005 -0.00073
Zn6 -0.00010 0.00248 -0.00202
Zn7 0.01196 0.00823 -0.00578
Zn8 -0.00159 -0.00367 -0.00465
Ce1 -0.01131 -0.00108 -0.00235
Ce2 -0.01228 0.00101 -0.00151
Ce3 -0.00395 -0.00164 -0.00256
Ce4 -0.00436 -0.00835 -0.00179
Ce5 0.00364 -0.00003 0.00791
Ce6 0.00091 0.00184 -0.00145
Ce7 0.02673 0.00173 -0.00179
Ce8 0.02718 -0.00083 -0.00261
Ce9 0.00005 -0.00368 -0.00035
Ce10 0.01241 -0.00102 0.00329
Ce11 0.01504 0.00942 -0.00870
Ce12 0.00234 0.00463 -0.00592
Tl1 -0.00493 -0.00297 -0.00222
Tl2 -0.00011 0.00026 0.00140
Tl3 0.00149 0.00005 -0.00311
Tl4 -0.00408 -0.00232 0.00248
Tl5 0.00115 0.00665 -0.00001
Tl6 0.00163 -0.00271 0.00005
Tl7 -0.00070 0.00102 0.00444
Tl8 0.00051 0.00107 -0.00163

O31 moved by -0.01500 0.00000 0.00004
O1 0.00026 0.00282 -0.00186
O2 0.00485 0.00770 0.00361
O3 -0.00015 -0.00082 0.00290
O4 0.00072 -0.00005 0.00006
O5 0.00173 -0.00006 0.00004
O6 -0.00085 0.00067 -0.00129
O7 0.01028 0.00417 -0.00127
O8 0.00465 -0.00351 0.00450
O9 -0.00049 -0.00032 0.00168
O10 -0.00135 0.00101 0.00015
O11 -0.00817 0.00058 0.00175
O12 -0.01603 -0.02468 -0.00465
O13 -0.00947 -0.00102 -0.00490
O14 -0.01243 0.02291 -0.00327
O15 0.00056 -0.00027 -0.00106
O16 -0.00007 -0.00061 0.00206
O17 0.00820 -0.00044 -0.00069
O18 0.00217 -0.00270 0.00157
O19 -0.00451 0.00103 -0.00530
O20 0.00079 0.00007 -0.00502
O21 -0.00076 0.00058 -0.00004
O22 0.00188 -0.00053 0.00239
O23 0.00179 -0.00114 0.00084
O24 -0.00156 0.00159 0.00185
O25 0.00068 -0.00012 0.00247
O26 0.02208 -0.00023 -0.00064
O27 0.00182 -0.00003 0.00122
O28 0.00898 0.00001 0.00284
O29 -0.01566 0.02411 0.00768
O30 -0.01285 -0.02256 0.00196
O31 0.12758 -0.00054 0.00142
O32 -0.01611 -0.00084 -0.00140
O33 -0.00023 0.00016 0.00157
O34 0.00057 0.00041 -0.00075
O35 -0.02436 0.00113 -0.00134
O36 0.00158 0.00063 -0.00277
Zn1 -0.01079 -0.00890 0.00912
Zn2 0.00088 0.00151 0.00165
Zn3 -0.00925 0.00280 0.00364
Zn4 -0.00533 -0.00322 0.00047
Zn5 0.00048 -0.00015 -0.00091
Zn6 -0.00002 0.00253 -0.00221
Zn7 0.00714 0.00925 -0.00714
Zn8 -0.00180 -0.00375 -0.00493
Ce1 0.01043 -0.00085 -0.00034
Ce2 0.01218 0.00092 -0.00084
Ce3 -0.00462 -0.00168 -0.00181
Ce4 -0.00257 -0.01071 0.00760
Ce5 0.00617 -0.00033 0.00459
Ce6 0.00040 0.00193 0.00068
Ce7 -0.02652 -0.00169 -0.00313
Ce8 -0.02637 0.00068 -0.00255
Ce9 0.00026 -0.00390 -0.00408
Ce10 -0.01937 -0.00203 -0.00324
Ce11 -0.00841 0.00300 0.00359
Ce12 0.00232 0.00474 -0.00755
Tl1 -0.00193 -0.00234 -0.00417
Tl2 -0.00027 0.00008 0.00120
Tl3 0.00240 -0.00089 -0.00068
Tl4 -0.00412 -0.00232 0.00255
Tl5 0.00094 0.00654 -0.00068
Tl6 0.00158 -0.00271 -0.00004
Tl7 -0.00071 0.00114 0.00433
Tl8 0.00084 0.00130 -0.00143

O31 moved by 0.00002 0.01500 -0.00001
O1 -0.00035 0.00257 -0.00187
O2 0.00341 0.00135 0.00026
O3 -0.00022 -0.00084 0.00293
O4 0.00076 -0.00023 0.00003
O5 0.00175 -0.00006 0.00014
O6 -0.00098 0.00060 -0.00052
O7 0.01045 0.00452 -0.00129
O8 0.00429 0.00207 -0.00198
O9 0.00017 -0.00481 0.00201
O10 -0.00087 0.00543 0.00042
O11 -0.00232 0.00737 0.00146
O12 0.02644 0.01278 -0.00359
O13 -0.00424 -0.00072 -0.00478
O14 -0.02629 0.01333 0.00660
O15 0.00693 -0.00012 0.00797
O16 -0.00588 -0.00155 0.00802
O17 0.00166 0.01616 -0.00003
O18 0.00254 -0.00284 0.00111
O19 -0.00645 0.00036 -0.00279
O20 -0.00100 -0.00639 -0.00072
O21 -0.00077 0.00042 -0.00022
O22 0.00162 -0.00048 0.00234
O23 0.00181 -0.00089 0.00020
O24 -0.00157 0.00153 0.00094
O25 0.00065 -0.00013 0.00216
O26 0.00294 -0.00817 0.00788
O27 0.00106 0.02671 0.00030
O28 -0.00011 -0.01863 0.00067
O29 -0.02477 0.01337 -0.00119
O30 0.02084 0.01286 0.00902
O31 0.00104 -0.13805 -0.00663
O32 -0.00131 -0.00698 -0.00084
O33 0.00909 0.00074 -0.00836
O34 -0.00623 -0.00002 -0.00735
O35 0.00192 0.00144 -0.00082
O36 0.00114 0.00078 -0.00285
Zn1 -0.01091 -0.00882 0.00893
Zn2 0.00104 0.00152 0.00157
Zn3 -0.01248 0.00310 0.00440
Zn4 -0.00131 -0.00159 0.00196
Zn5 0.00046 -0.00017 -0.00090
Zn6 -0.00003 0.00257 -0.00193
Zn7 0.00932 0.00868 -0.00751
Zn8 -0.00160 -0.00361 -0.00481
Ce1 0.00110 -0.00035 0.00170
Ce2 -0.00079 0.00184 -0.00580
Ce3 -0.00427 -0.00766 -0.00223
Ce4 -0.00306 -0.02135 0.00358
Ce5 0.00497 -0.01189 0.00646
Ce6 0.00092 0.00752 -0.00039
Ce7 -0.00226 0.01908 -0.00546
Ce8 0.00092 0.01646 0.00353
Ce9 -0.00009 0.00174 -0.00184
Ce10 -0.00083 0.02645 -0.00260
Ce11 0.00244 0.03346 -0.00182
Ce12 0.00233 -0.00102 -0.00639
Tl1 -0.00314 -0.00260 -0.00356
Tl2 -0.00021 0.00015 0.00124
Tl3 0.00189 -0.00067 -0.00178
Tl4 -0.00407 -0.00235 0.00253
Tl5 0.00105 0.00651 -0.00026
Tl6 0.00161 -0.00274 0.00002
Tl7 -0.00071 0.00115 0.00436
Tl8 0.00059 0.00123 -0.00152

O31 moved by -0.00002 -0.01500 0.00001
O1 -0.00026 0.00304 -0.00178
O2 0.00476 0.00049 -0.00323
O3 -0.00020 -0.00082 0.00268
O4 0.00069 0.00011 -0.00015
O5 0.00178 -0.00004 -0.00013
O6 -0.00070 0.00057 -0.00199
O7 0.01040 0.00389 -0.00181
O8 0.00272 0.00240 0.00156
O9 -0.00007 0.00430 0.00177
O10 -0.00097 -0.00344 0.00030
O11 -0.00175 -0.00643 0.00197
O12 -0.02694 -0.01398 0.00491
O13 -0.00440 -0.00188 -0.00490
O14 0.02559 -0.01347 -0.00274
O15 -0.00726 0.00045 -0.00780
O16 0.00611 -0.00058 -0.00691
O17 0.00214 -0.01678 -0.00011
O18 0.00239 -0.00270 0.00151
O19 -0.00649 -0.00071 -0.00358
O20 -0.00019 -0.00650 0.00300
O21 -0.00088 0.00071 -0.00006
O22 0.00160 -0.00062 0.00219
O23 0.00179 -0.00113 0.00149
O24 -0.00145 0.00138 0.00221
O25 0.00071 -0.00026 0.00222
O26 0.00087 0.00814 -0.00199
O27 0.00155 -0.02652 0.00124
O28 -0.00004 0.01827 0.00457
O29 0.02679 -0.01329 0.00916
O30 -0.02157 -0.01164 -0.00686
O31 0.00016 0.13809 0.01156
O32 0.00029 0.00685 -0.00093
O33 -0.00844 0.00127 0.00775
O34 0.00602 0.00009 0.00839
O35 0.00369 0.00219 -0.00121
O36 0.00107 0.00084 -0.00323
Zn1 -0.01072 -0.00901 0.00947
Zn2 0.00074 0.00151 0.00193
Zn3 -0.01202 0.00282 0.00365
Zn4 -0.00158 -0.00387 -0.00113
Zn5 0.00049 -0.00003 -0.00066
Zn6 -0.00009 0.00244 -0.00222
Zn7 0.00979 0.00889 -0.00533
Zn8 -0.00178 -0.00380 -0.00470
Ce1 -0.00197 -0.00140 -0.00480
Ce2 0.00072 -0.00007 0.00306
Ce3 -0.00422 0.00435 -0.00198
Ce4 -0.00400 0.00222 0.00193
Ce5 0.00496 0.01152 0.00564
Ce6 0.00049 -0.00376 -0.00023
Ce7 0.00248 -0.02123 -0.00159
Ce8 -0.00008 -0.01439 -0.01052
Ce9 0.00030 -0.00934 -0.00245
Ce10 -0.00444 -0.02945 0.00075
Ce11 0.00256 -0.02118 -0.00489
Ce12 0.00224 0.01039 -0.00690
Tl1 -0.00376 -0.00266 -0.00273
Tl2 -0.00016 0.00019 0.00142
Tl3 0.00201 -0.00019 -0.00195
Tl4 -0.00413 -0.00228 0.00256
Tl5 0.00104 0.00667 -0.00037
Tl6 0.00161 -0.00268 0.00007
Tl7 -0.00071 0.00100 0.00445
Tl8 0.00076 0.00114 -0.00148

O31 moved by 0.00237 0.00181 0.01470
O1 -0.00070 0.00184 0.00218
O2 0.00269 0.00853 -0.00112
O3 -0.00051 -0.00115 0.00560
O4 0.00052 0.00006 0.00272
O5 0.00195 -0.00050 0.00315
O6 -0.00064 0.00142 0.00136
O7 0.00972 0.00377 0.00165
O8 0.00188 -0.00531 -0.00053
O9 0.00030 -0.00073 -0.00160
O10 -0.00056 0.00151 -0.00188
O11 -0.00107 0.00155 -0.00204
O12 0.01110 0.00158 -0.01481
O13 -0.00374 -0.00253 -0.00597
O14 0.00451 0.00226 -0.01235
O15 0.00782 0.00158 0.00267
O16 -0.00679 0.00029 0.00258
O17 0.00116 0.00155 -0.01140
O18 0.00225 -0.00270 0.00317
O19 -0.00506 0.00197 -0.00383
O20 0.00034 -0.01541 0.00344
O21 -0.00079 0.00101 0.00422
O22 0.00136 -0.00044 0.00489
O23 0.00207 -0.00180 0.00366
O24 -0.00158 0.00038 0.00426
O25 0.00029 -0.00027 0.00519
O26 -0.00021 0.00246 0.04519
O27 0.00159 0.00474 0.00834
O28 -0.00042 -0.00537 0.04503
O29 -0.00441 -0.00601 -0.01359
O30 0.00324 0.01480 -0.01223
O31 -0.02278 -0.02516 -0.15201
O32 0.00144 -0.00045 -0.01274
O33 -0.00651 -0.00027 -0.00061
O34 0.00551 -0.00144 0.00044
O35 0.00653 0.00170 0.00689
O36 0.00076 0.00157 0.00138
Zn1 -0.01111 -0.00907 0.00654
Zn2 0.00152 0.00088 -0.00098
Zn3 -0.01257 0.00494 0.00210
Zn4 -0.00039 0.00298 -0.00378
Zn5 0.00053 -0.00004 -0.00305
Zn6 -0.00009 0.00309 -0.00460
Zn7 0.01135 0.00323 -0.01037
Zn8 -0.00135 -0.00373 -0.00718
Ce1 -0.00204 -0.00259 0.01065
Ce2 -0.00271 0.00260 0.00878
Ce3 -0.00599 -0.00264 -0.00616
Ce4 -0.00252 -0.00931 0.01137
Ce5 0.00332 -0.00137 0.01787
Ce6 -0.00704 0.00283 -0.00734
Ce7 0.00232 0.00674 0.02819
Ce8 0.00293 -0.00079 0.02763
Ce9 0.00780 -0.00192 -0.00883
Ce10 0.00375 0.00150 0.02778
Ce11 0.00039 0.01326 0.02536
Ce12 0.00475 0.00407 -0.01067
Tl1 -0.00295 -0.00419 -0.00512
Tl2 -0.00065 0.00003 -0.00072
Tl3 0.00133 -0.00016 -0.00388
Tl4 -0.00428 -0.00218 0.00044
Tl5 0.00125 0.00679 -0.00185
Tl6 0.00127 -0.00247 -0.00256
Tl7 -0.00034 0.00133 0.00281
Tl8 0.00034 0.00127 -0.00371

O31 moved by -0.00237 -0.00181 -0.01470
O1 0.00009 0.00374 -0.00576
O2 0.00545 -0.00652 -0.00189
O3 0.00008 -0.00051 0.00005
O4 0.00093 -0.00018 -0.00281
O5 0.00159 0.00039 -0.00309
O6 -0.00104 -0.00028 -0.00383
O7 0.01112 0.00462 -0.00469
O8 0.00510 0.00961 0.00009
O9 -0.00020 0.00024 0.00540
O10 -0.00128 0.00047 0.00261
O11 -0.00299 -0.00062 0.00542
O12 -0.01089 -0.00258 0.01610
O13 -0.00489 -0.00010 -0.00377
O14 -0.00430 -0.00266 0.01599
O15 -0.00804 -0.00130 -0.00244
O16 0.00693 -0.00246 -0.00142
O17 0.00264 -0.00226 0.01111
O18 0.00268 -0.00285 -0.00052
O19 -0.00784 -0.00227 -0.00261
O20 -0.00152 0.00226 -0.00112
O21 -0.00085 0.00012 -0.00449
O22 0.00185 -0.00065 -0.00030
O23 0.00152 -0.00019 -0.00191
O24 -0.00143 0.00256 -0.00105
O25 0.00106 -0.00011 -0.00077
O26 0.00392 -0.00230 -0.03751
O27 0.00103 -0.00472 -0.00663
O28 0.00029 0.00525 -0.04135
O29 0.00567 0.00628 0.02135
O30 -0.00460 -0.01362 0.01394
O31 0.02291 0.02605 0.15309
O32 -0.00238 0.00036 0.01067
O33 0.00689 0.00232 0.00016
O34 -0.00551 0.00156 0.00076
O35 -0.00080 0.00193 -0.00875
O36 0.00142 0.00008 -0.00738
Zn1 -0.01051 -0.00876 0.01182
Zn2 0.00028 0.00216 0.00444
Zn3 -0.01195 0.00102 0.00593
Zn4 -0.00247 -0.00829 0.00457
Zn5 0.00041 -0.00016 0.00145
Zn6 -0.00003 0.00192 0.00041
Zn7 0.00781 0.01418 -0.00251
Zn8 -0.00203 -0.00367 -0.00237
Ce1 0.00112 0.00071 -0.01370
Ce2 0.00263 -0.00070 -0.01150
Ce3 -0.00253 -0.00063 0.00182
Ce4 -0.00452 -0.00973 -0.00556
Ce5 0.00657 0.00105 -0.00544
Ce6 0.00856 0.00091 0.00665
Ce7 -0.00203 -0.00827 -0.03429
Ce8 -0.00203 0.00131 -0.03348
Ce9 -0.00769 -0.00572 0.00448
Ce10 -0.00943 -0.00463 -0.02895
Ce11 0.00576 -0.00103 -0.03094
Ce12 -0.00013 0.00532 -0.00276
Tl1 -0.00394 -0.00110 -0.00119
Tl2 0.00027 0.00031 0.00335
Tl3 0.00257 -0.00068 0.00013
Tl4 -0.00392 -0.00246 0.00462
Tl5 0.00084 0.00640 0.00120
Tl6 0.00195 -0.00296 0.00261
Tl7 -0.00108 0.00082 0.00598
Tl8 0.00100 0.00110 0.00068

O32 moved by 0.01500 0.00000 -0.00004
O1 0.00018 0.00281 -0.00187
O2 0.00407 0.00610 0.00287
O3 -0.00015 -0.00083 0.00286
O4 0.00066 -0.00007 -0.00002
O5 0.00174 -0.00005 0.00000
O6 -0.00082 0.00065 -0.00134
O7 0.01029 0.00417 -0.00128
O8 0.00413 -0.00262 0.00376
O9 -0.00879 -0.00031 0.00175
O10 -0.00155 0.00127 0.00058
O11 -0.00735 0.00057 0.00139
O12 0.01605 -0.02724 -0.00307
O13 -0.00928 -0.00092 -0.00493
O14 0.01492 0.02363 -0.00150
O15 -0.00048 -0.00030 -0.00100
O16 0.00033 -0.00059 0.00215
O17 0.00850 -0.00009 0.00011
O18 0.00217 -0.00271 0.00141
O19 -0.00455 0.00089 -0.00539
O20 -0.00023 -0.00014 -0.00468
O21 -0.00075 0.00058 -0.00009
O22 0.00192 -0.00053 0.00232
O23 0.00180 -0.00112 0.00076
O24 -0.00151 0.00163 0.00181
O25 0.00069 -0.00012 0.00241
O26 0.02278 -0.00054 0.00113
O27 0.00183 0.00016 0.00067
O28 0.00075 -0.00026 0.00231
O29 0.01619 0.02450 0.00670
O30 0.01317 -0.02419 0.00052
O31 0.01615 -0.00083 0.00008
O32 -0.11473 0.00186 0.00299
O33 0.00047 -0.00011 0.00158
O34 -0.00018 0.00055 -0.00088
O35 -0.01873 0.00163 -0.00186
O36 0.00144 0.00067 -0.00276
Zn1 -0.01077 -0.00888 0.00915
Zn2 0.00087 0.00152 0.00170
Zn3 -0.00956 0.00282 0.00365
Zn4 -0.00481 -0.00291 0.00052
Zn5 0.00048 -0.00015 -0.00087
Zn6 -0.00001 0.00252 -0.00216
Zn7 0.00750 0.00889 -0.00699
Zn8 -0.00174 -0.00371 -0.00489
Ce1 0.02522 -0.00108 -0.00074
Ce2 0.02628 -0.00024 -0.00195
Ce3 -0.00417 -0.00175 -0.00163
Ce4 -0.00212 -0.01039 0.00742
Ce5 0.00721 -0.00040 0.00387
Ce6 0.00083 0.00202 0.00105
Ce7 -0.01205 0.00038 -0.00216
Ce8 -0.01169 -0.00022 -0.00168
Ce9 -0.00002 -0.00388 -0.00423
Ce10 0.00723 -0.00135 -0.00902
Ce11 0.00966 0.00331 0.00552
Ce12 0.00217 0.00466 -0.00752
Tl1 -0.00210 -0.00230 -0.00391
Tl2 -0.00027 0.00008 0.00122
Tl3 0.00234 -0.00084 -0.00071
Tl4 -0.00412 -0.00232 0.00257
Tl5 0.00096 0.00654 -0.00058
Tl6 0.00158 -0.00271 0.00001
Tl7 -0.00071 0.00113 0.00435
Tl8 0.00078 0.00130 -0.00140

O32 moved by -0.01500 0.00000 0.00004
O1 -0.00079 0.00279 -0.00167
O2 0.00405 -0.00391 -0.00580
O3 -0.00028 -0.00084 0.00283
O4 0.00079 -0.00005 -0.00001
O5 0.00180 -0.00006 0.00010
O6 -0.00086 0.00052 -0.00108
O7 0.01055 0.00422 -0.00171
O8 0.00286 0.00676 -0.00415
O9 0.00888 -0.00019 0.00244
O10 -0.00030 0.00071 0.00027
O11 0.00327 0.00034 0.00175
O12 -0.01595 0.02549 0.00404
O13 0.00063 -0.00172 -0.00479
O14 -0.01490 -0.02323 0.00497
O15 0.00019 0.00062 0.00127
O16 -0.00013 -0.00157 -0.00096
O17 -0.00469 -0.00054 -0.00052
O18 0.00275 -0.00283 0.00126
O19 -0.00835 -0.00120 -0.00100
O20 -0.00096 -0.01310 0.00706
O21 -0.00090 0.00055 -0.00013
O22 0.00129 -0.00056 0.00230
O23 0.00179 -0.00090 0.00103
O24 -0.00150 0.00129 0.00142
O25 0.00066 -0.00026 0.00206
O26 -0.01900 0.00062 0.00531
O27 0.00079 -0.00001 0.00097
O28 -0.00092 -0.00005 0.00258
O29 -0.01481 -0.02499 0.00089
O30 -0.01445 0.02602 0.00128
O31 -0.01505 0.00082 0.00094
O32 0.11371 -0.00179 -0.00798
O33 0.00011 0.00216 -0.00208
O34 0.00001 -0.00046 0.00203
O35 0.02435 0.00199 -0.00028
O36 0.00077 0.00097 -0.00320
Zn1 -0.01086 -0.00895 0.00917
Zn2 0.00095 0.00151 0.00172
Zn3 -0.01493 0.00314 0.00434
Zn4 0.00193 -0.00245 0.00019
Zn5 0.00047 -0.00005 -0.00076
Zn6 -0.00011 0.00250 -0.00207
Zn7 0.01163 0.00857 -0.00595
Zn8 -0.00164 -0.00371 -0.00469
Ce1 -0.02605 -0.00037 -0.00217
Ce2 -0.02637 0.00166 -0.00067
Ce3 -0.00429 -0.00155 -0.00274
Ce4 -0.00499 -0.00867 -0.00160
Ce5 0.00278 0.00003 0.00863
Ce6 0.00072 0.00174 -0.00181
Ce7 0.01229 0.00022 -0.00250
Ce8 0.01251 -0.00047 -0.00327
Ce9 0.00010 -0.00372 -0.00018
Ce10 -0.00999 -0.00173 0.00868
Ce11 -0.00708 0.00912 -0.01076
Ce12 0.00239 0.00471 -0.00593
Tl1 -0.00476 -0.00299 -0.00246
Tl2 -0.00011 0.00025 0.00138
Tl3 0.00154 -0.00001 -0.00309
Tl4 -0.00409 -0.00231 0.00246
Tl5 0.00113 0.00665 -0.00010
Tl6 0.00163 -0.00272 0.00001
Tl7 -0.00070 0.00102 0.00442
Tl8 0.00056 0.00107 -0.00166

O32 moved by 0.00002 0.01500 -0.00001
O1 -0.00031 0.00272 -0.00216
O2 0.00436 0.00095 0.00040
O3 -0.00019 -0.00081 0.00280
O4 0.00069 -0.00013 -0.00021
O5 0.00172 0.00000 -0.00007
O6 -0.00077 0.00061 -0.00070
O7 0.01042 0.00448 -0.00165
O8 0.00321 0.00216 -0.00147
O9 -0.00025 -0.01867 0.00114
O10 -0.00093 0.02300 -0.00061
O11 -0.00192 0.02157 0.00344
O12 -0.02954 0.01747 -0.00378
O13 -0.00420 -0.00079 -0.00456
O14 0.02817 0.01414 0.00755
O15 -0.00699 -0.00002 0.00792
O16 0.00625 -0.00144 0.00814
O17 0.00194 0.00597 -0.00046
O18 0.00261 -0.00286 0.00137
O19 -0.00644 0.00036 -0.00276
O20 -0.00020 -0.00593 -0.00024
O21 -0.00082 0.00030 -0.00023
O22 0.00165 -0.00030 0.00215
O23 0.00161 -0.00097 0.00008
O24 -0.00137 0.00148 0.00076
O25 0.00069 -0.00013 0.00191
O26 0.00296 -0.00041 0.00274
O27 0.00120 0.00594 0.00108
O28 -0.00021 -0.00552 0.00270
O29 0.02657 0.01588 -0.00174
O30 -0.02393 0.01429 0.01016
O31 0.00136 -0.00692 0.00103
O32 0.00110 -0.14523 0.00524
O33 -0.01038 0.00086 -0.00886
O34 0.00797 0.00003 -0.00818
O35 0.00210 -0.00718 -0.00366
O36 0.00109 0.00072 -0.00292
Zn1 -0.01093 -0.00884 0.00918
Zn2 0.00099 0.00148 0.00165
Zn3 -0.01237 0.00284 0.00504
Zn4 -0.00153 -0.00241 0.00082
Zn5 0.00047 -0.00016 -0.00074
Zn6 -0.00003 0.00254 -0.00180
Zn7 0.00934 0.00903 -0.00681
Zn8 -0.00172 -0.00359 -0.00466
Ce1 -0.00055 0.02216 -0.00237
Ce2 0.00281 0.01225 -0.00761
Ce3 -0.00451 -0.00795 -0.00167
Ce4 -0.00328 -0.02204 0.00302
Ce5 0.00413 -0.01240 0.00604
Ce6 0.00053 0.00787 0.00005
Ce7 0.00104 0.00092 -0.00788
Ce8 -0.00116 0.00040 0.00063
Ce9 0.00035 0.00222 -0.00148
Ce10 -0.00136 0.02696 -0.00227
Ce11 -0.00112 0.03337 -0.00105
Ce12 0.00248 -0.00133 -0.00597
Tl1 -0.00296 -0.00211 -0.00363
Tl2 -0.00019 0.00015 0.00134
Tl3 0.00190 -0.00065 -0.00183
Tl4 -0.00408 -0.00237 0.00268
Tl5 0.00098 0.00655 -0.00022
Tl6 0.00163 -0.00271 0.00026
Tl7 -0.00071 0.00110 0.00447
Tl8 0.00067 0.00117 -0.00140

O32 moved by -0.00002 -0.01500 0.00001
O1 -0.00030 0.00288 -0.00147
O2 0.00378 0.00090 -0.00337
O3 -0.00024 -0.00085 0.00282
O4 0.00075 0.00001 0.00010
O5 0.00181 -0.00010 0.00007
O6 -0.00091 0.00055 -0.00180
O7 0.01043 0.00392 -0.00145
O8 0.00378 0.00231 0.00105
O9 0.00035 0.01815 0.00286
O10 -0.00090 -0.02100 0.00115
O11 -0.00213 -0.02058 0.00015
O12 0.03031 -0.01872 0.00511
O13 -0.00444 -0.00181 -0.00511
O14 -0.02755 -0.01429 -0.00368
O15 0.00701 0.00035 -0.00774
O16 -0.00632 -0.00069 -0.00702
O17 0.00187 -0.00661 0.00016
O18 0.00231 -0.00268 0.00123
O19 -0.00649 -0.00069 -0.00363
O20 -0.00097 -0.00696 0.00250
O21 -0.00083 0.00084 -0.00006
O22 0.00156 -0.00079 0.00239
O23 0.00198 -0.00106 0.00161
O24 -0.00164 0.00143 0.00240
O25 0.00067 -0.00026 0.00247
O26 0.00087 0.00043 0.00344
O27 0.00143 -0.00578 0.00064
O28 0.00004 0.00519 0.00230
O29 -0.02574 -0.01583 0.00974
O30 0.02223 -0.01308 -0.00799
O31 -0.00026 0.00691 0.00039
O32 -0.00226 0.14462 -0.00359
O33 0.01055 0.00114 0.00827
O34 -0.00782 0.00004 0.00922
O35 0.00349 0.01083 0.00132
O36 0.00111 0.00091 -0.00314
Zn1 -0.01070 -0.00899 0.00922
Zn2 0.00080 0.00155 0.00184
Zn3 -0.01213 0.00303 0.00304
Zn4 -0.00136 -0.00299 0.00001
Zn5 0.00048 -0.00003 -0.00082
Zn6 -0.00009 0.00246 -0.00235
Zn7 0.00979 0.00849 -0.00604
Zn8 -0.00166 -0.00381 -0.00485
Ce1 -0.00032 -0.02097 -0.00281
Ce2 -0.00297 -0.01293 0.00305
Ce3 -0.00406 0.00464 -0.00253
Ce4 -0.00371 0.00292 0.00250
Ce5 0.00571 0.01203 0.00607
Ce6 0.00092 -0.00410 -0.00068
Ce7 -0.00083 -0.00050 0.00285
Ce8 0.00197 -0.00092 -0.00597
Ce9 -0.00017 -0.00981 -0.00281
Ce10 -0.00255 -0.02997 0.00055
Ce11 0.00481 -0.02113 -0.00553
Ce12 0.00218 0.01070 -0.00733
Tl1 -0.00392 -0.00311 -0.00264
Tl2 -0.00018 0.00018 0.00132
Tl3 0.00200 -0.00020 -0.00191
Tl4 -0.00412 -0.00227 0.00241
Tl5 0.00110 0.00663 -0.00042
Tl6 0.00159 -0.00272 -0.00016
Tl7 -0.00070 0.00106 0.00434
Tl8 0.00067 0.00120 -0.00159

O32 moved by 0.00237 0.00181 0.01470
O1 -0.00024 0.00288 0.00096
O2 0.00447 0.00994 0.00026
O3 -0.00042 -0.00105 0.00568
O4 0.00082 0.00005 0.00434
O5 0.00199 -0.00052 0.00295
O6 -0.00079 0.00141 0.00132
O7 0.01000 0.00382 0.00190
O8 0.00424 -0.00631 0.00029
O9 -0.00240 -0.00288 0.04322
O10 -0.00129 0.00376 0.00778
O11 -0.00355 0.00163 -0.01093
O12 -0.00505 -0.00655 -0.01705
O13 -0.00507 -0.00269 -0.00661
O14 0.00134 0.01039 -0.01385
O15 -0.00790 0.00152 0.00171
O16 0.00688 0.00048 0.00263
O17 0.00245 0.00060 -0.00359
O18 0.00259 -0.00316 0.00479
O19 -0.00511 0.00093 -0.00412
O20 -0.00126 -0.01332 0.00182
O21 -0.00052 0.00071 0.00256
O22 0.00147 -0.00044 0.00446
O23 0.00178 -0.00185 0.00368
O24 -0.00131 0.00045 0.00433
O25 0.00032 -0.00029 0.00551
O26 0.00398 0.00139 0.00995
O27 0.00116 0.00051 -0.00184
O28 -0.00011 -0.00041 -0.00139
O29 0.00932 0.00038 -0.01285
O30 -0.00319 0.00904 -0.01240
O31 0.00341 -0.00093 -0.01124
O32 -0.01374 -0.01266 -0.14105
O33 0.00773 -0.00090 0.00025
O34 -0.00610 -0.00147 0.00049
O35 -0.00016 -0.00022 0.04125
O36 0.00185 0.00104 -0.00003
Zn1 -0.01097 -0.00935 0.00626
Zn2 0.00168 0.00118 -0.00074
Zn3 -0.01289 0.00855 0.00054
Zn4 -0.00164 -0.00134 -0.00206
Zn5 0.00041 -0.00009 -0.00325
Zn6 -0.00014 0.00343 -0.00498
Zn7 0.00903 0.00705 -0.00872
Zn8 -0.00215 -0.00407 -0.00698
Ce1 0.00509 -0.00368 0.03234
Ce2 0.00605 0.00285 0.02886
Ce3 -0.00116 -0.00232 -0.00592
Ce4 -0.00550 -0.00996 0.01205
Ce5 0.00746 -0.00171 0.01719
Ce6 0.00861 0.00255 -0.00711
Ce7 -0.00065 0.00228 0.00856
Ce8 -0.00137 -0.00190 0.01071
Ce9 -0.00772 -0.00215 -0.00951
Ce10 -0.01240 0.00009 0.02138
Ce11 0.01430 0.01140 0.02255
Ce12 -0.00002 0.00436 -0.01072
Tl1 -0.00353 -0.00675 -0.00692
Tl2 -0.00047 0.00013 -0.00050
Tl3 0.00190 -0.00037 -0.00321
Tl4 -0.00418 -0.00220 0.00058
Tl5 0.00100 0.00680 -0.00188
Tl6 0.00130 -0.00262 -0.00243
Tl7 -0.00055 0.00139 0.00270
Tl8 0.00098 0.00128 -0.00390

O32 moved by -0.00237 -0.00181 -0.01470
O1 -0.00036 0.00272 -0.00456
O2 0.00368 -0.00782 -0.00321
O3 -0.00001 -0.00061 -0.00003
O4 0.00063 -0.00017 -0.00443
O5 0.00155 0.00041 -0.00289
O6 -0.00089 -0.00027 -0.00378
O7 0.01083 0.00458 -0.00494
O8 0.00276 0.01052 -0.00070
O9 0.00261 0.00252 -0.04069
O10 -0.00056 -0.00188 -0.00705
O11 -0.00054 -0.00079 0.01437
O12 0.00491 0.00562 0.01815
O13 -0.00359 0.00006 -0.00314
O14 -0.00156 -0.01070 0.01731
O15 0.00781 -0.00123 -0.00147
O16 -0.00685 -0.00266 -0.00145
O17 0.00137 -0.00124 0.00322
O18 0.00234 -0.00240 -0.00211
O19 -0.00779 -0.00124 -0.00233
O20 0.00007 0.00025 0.00044
O21 -0.00113 0.00042 -0.00280
O22 0.00175 -0.00065 0.00014
O23 0.00181 -0.00014 -0.00193
O24 -0.00170 0.00249 -0.00112
O25 0.00103 -0.00009 -0.00107
O26 -0.00005 -0.00132 -0.00362
O27 0.00146 -0.00037 0.00355
O28 -0.00006 0.00010 0.00639
O29 -0.00770 -0.00008 0.02071
O30 0.00217 -0.00803 0.01417
O31 -0.00222 0.00093 0.01233
O32 0.01185 0.01334 0.13896
O33 -0.00728 0.00297 -0.00069
O34 0.00604 0.00159 0.00071
O35 0.00559 0.00372 -0.04182
O36 0.00036 0.00060 -0.00599
Zn1 -0.01065 -0.00847 0.01210
Zn2 0.00012 0.00185 0.00420
Zn3 -0.01161 -0.00253 0.00748
Zn4 -0.00127 -0.00403 0.00284
Zn5 0.00054 -0.00010 0.00165
Zn6 0.00003 0.00157 0.00079
Zn7 0.01007 0.01042 -0.00417
Zn8 -0.00124 -0.00334 -0.00257
Ce1 -0.00587 0.00308 -0.03598
Ce2 -0.00609 -0.00287 -0.03268
Ce3 -0.00736 -0.00096 0.00155
Ce4 -0.00153 -0.00910 -0.00620
Ce5 0.00241 0.00137 -0.00470
Ce6 -0.00727 0.00118 0.00640
Ce7 0.00084 -0.00172 -0.01356
Ce8 0.00220 0.00125 -0.01599
Ce9 0.00799 -0.00548 0.00514
Ce10 0.00927 -0.00324 -0.02201
Ce11 -0.01075 0.00085 -0.02850
Ce12 0.00466 0.00503 -0.00273
Tl1 -0.00336 0.00141 0.00059
Tl2 0.00010 0.00021 0.00313
Tl3 0.00200 -0.00048 -0.00052
Tl4 -0.00402 -0.00243 0.00447
Tl5 0.00109 0.00638 0.00123
Tl6 0.00191 -0.00280 0.00248
Tl7 -0.00087 0.00077 0.00608
Tl8 0.00038 0.00110 0.00086

O33 moved by 0.01500 0.00000 -0.00004
O1 -0.00029 0.00284 -0.00182
O2 0.00405 0.00097 -0.00147
O3 -0.00030 -0.00086 0.00276
O4 0.00031 -0.00028 -0.00114
O5 0.00160 -0.00003 0.00038
O6 -0.00035 0.00061 -0.00129
O7 0.00941 0.00401 -0.00105
O8 0.00381 0.00216 -0.00024
O9 0.01579 -0.02402 -0.00695
O10 0.01216 0.02264 -0.00785
O11 -0.00129 0.00943 0.01063
O12 0.00573 -0.00059 0.00038
O13 -0.00438 -0.00134 -0.00416
O14 0.03013 -0.00014 0.00218
O15 0.00692 0.00014 0.00039
O16 -0.00550 -0.00162 0.00011
O17 0.00223 -0.00618 -0.00779
O18 0.00249 -0.00278 0.00146
O19 -0.00671 -0.00018 -0.00334
O20 -0.00081 -0.00657 0.00116
O21 -0.00124 0.00110 0.00123
O22 0.00177 -0.00108 0.00382
O23 0.00224 -0.00116 0.00100
O24 -0.01036 0.00164 -0.00012
O25 0.00059 -0.00030 0.00256
O26 0.00184 -0.00006 0.00259
O27 0.01489 -0.02375 0.00623
O28 0.01801 0.02609 0.00949
O29 -0.00438 0.00006 0.00370
O30 -0.01537 0.00081 0.00124
O31 0.00091 0.00868 -0.00734
O32 -0.00033 -0.01062 0.00796
O33 -0.15423 0.00066 0.00147
O34 0.02215 0.00008 -0.00034
O35 0.00284 0.00193 -0.00005
O36 0.00116 0.00082 -0.00307
Zn1 -0.01100 -0.00877 0.00943
Zn2 0.00069 0.00148 0.00120
Zn3 -0.01236 0.00300 0.00379
Zn4 -0.00144 -0.00280 0.00056
Zn5 0.00061 -0.00004 -0.00072
Zn6 0.00018 0.00215 -0.00148
Zn7 0.00946 0.00882 -0.00635
Zn8 -0.00173 -0.00373 -0.00477
Ce1 0.01910 0.00031 -0.00013
Ce2 -0.00023 0.00174 -0.00368
Ce3 -0.01683 -0.00152 -0.00213
Ce4 0.00230 -0.00953 0.00252
Ce5 -0.00157 -0.00012 0.00554
Ce6 -0.01258 0.00206 -0.00044
Ce7 -0.00021 0.00037 0.00230
Ce8 0.01584 -0.00267 -0.00343
Ce9 0.02878 -0.00431 -0.00256
Ce10 -0.00887 -0.00152 -0.00103
Ce11 0.00869 0.00616 -0.00369
Ce12 0.02859 0.00502 -0.00819
Tl1 -0.00354 -0.00270 -0.00326
Tl2 -0.00018 0.00016 0.00134
Tl3 0.00204 -0.00041 -0.00185
Tl4 -0.00410 -0.00228 0.00251
Tl5 0.00102 0.00658 -0.00039
Tl6 0.00177 -0.00280 -0.00055
Tl7 -0.00057 0.00113 0.00435
Tl8 0.00067 0.00119 -0.00163

O33 moved by -0.01500 0.00000 0.00004
O1 -0.00032 0.00276 -0.00172
O2 0.00408 0.00104 -0.00143
O3 -0.00014 -0.00082 0.00295
O4 0.00097 0.00017 0.00111
O5 0.00195 -0.00008 -0.00028
O6 -0.00132 0.00055 -0.00122
O7 0.01128 0.00432 -0.00180
O8 0.00319 0.00214 -0.00014
O9 -0.01566 0.02296 0.01042
O10 -0.01399 -0.02015 0.00831
O11 -0.00281 -0.00828 -0.00716
O12 -0.00564 -0.00059 0.00072
O13 -0.00428 -0.00129 -0.00550
O14 -0.03013 -0.00006 0.00161
O15 -0.00707 0.00017 -0.00020
O16 0.00556 -0.00053 0.00080
O17 0.00162 0.00568 0.00750
O18 0.00244 -0.00276 0.00123
O19 -0.00619 -0.00014 -0.00302
O20 -0.00038 -0.00651 0.00118
O21 -0.00018 0.00004 -0.00142
O22 0.00168 -0.00002 0.00080
O23 0.00133 -0.00086 0.00069
O24 0.00731 0.00127 0.00379
O25 0.00074 -0.00009 0.00194
O26 0.00197 0.00013 0.00377
O27 -0.01229 0.02449 -0.00477
O28 -0.01823 -0.02701 -0.00478
O29 0.00582 0.00003 0.00402
O30 0.01413 0.00042 0.00043
O31 0.00023 -0.00888 0.00860
O32 -0.00073 0.01025 -0.00987
O33 0.15444 0.00151 -0.00598
O34 -0.02216 0.00001 0.00122
O35 0.00276 0.00169 -0.00176
O36 0.00105 0.00082 -0.00289
Zn1 -0.01058 -0.00905 0.00889
Zn2 0.00109 0.00154 0.00223
Zn3 -0.01214 0.00296 0.00419
Zn4 -0.00145 -0.00257 0.00017
Zn5 0.00033 -0.00015 -0.00095
Zn6 -0.00020 0.00286 -0.00277
Zn7 0.00966 0.00865 -0.00659
Zn8 -0.00166 -0.00369 -0.00481
Ce1 -0.01675 -0.00205 -0.00064
Ce2 0.00029 0.00014 0.00126
Ce3 0.00824 -0.00185 -0.00194
Ce4 -0.00931 -0.00953 0.00314
Ce5 0.01145 -0.00027 0.00669
Ce6 0.01399 0.00176 0.00000
Ce7 0.00030 0.00016 -0.00702
Ce8 -0.01802 0.00216 0.00058
Ce9 -0.02862 -0.00393 -0.00202
Ce10 0.00423 -0.00154 -0.00097
Ce11 -0.00428 0.00621 -0.00309
Ce12 -0.02397 0.00491 -0.00537
Tl1 -0.00333 -0.00259 -0.00311
Tl2 -0.00020 0.00017 0.00126
Tl3 0.00185 -0.00044 -0.00194
Tl4 -0.00409 -0.00235 0.00252
Tl5 0.00106 0.00660 -0.00030
Tl6 0.00137 -0.00262 0.00055
Tl7 -0.00085 0.00103 0.00440
Tl8 0.00068 0.00118 -0.00143

O33 moved by 0.00002 0.01500 -0.00001
O1 -0.00034 0.00280 -0.00186
O2 0.00403 0.00067 -0.00142
O3 0.00017 -0.00026 0.00219
O4 -0.00502 -0.00076 0.00573
O5 0.00125 0.00096 -0.00056
O6 -0.00044 0.00525 -0.00141
O7 0.01850 0.00893 -0.01335
O8 0.00349 0.00244 -0.00020
O9 -0.02262 0.01183 0.00144
O10 0.02017 0.01227 0.00083
O11 -0.00102 0.00055 0.00325
O12 -0.00005 -0.00005 0.00048
O13 -0.00441 -0.00128 -0.00468
O14 -0.00020 -0.00052 0.00208
O15 -0.00020 0.00614 -0.00020
O16 0.00066 0.01781 0.00042
O17 0.00137 -0.00026 0.00119
O18 0.00243 -0.00277 0.00128
O19 -0.00646 -0.00021 -0.00311
O20 -0.00060 -0.00638 0.00115
O21 0.00818 0.00120 0.00627
O22 -0.00817 -0.00086 -0.00369
O23 0.00135 -0.00583 0.00039
O24 -0.00145 -0.02014 0.00033
O25 0.00096 -0.00107 0.00183
O26 0.00183 0.00003 0.00298
O27 -0.02025 0.01334 0.00451
O28 0.02452 0.01412 0.00111
O29 0.00081 0.00112 0.00380
O30 -0.00057 -0.00637 0.00117
O31 0.00142 -0.00018 -0.00084
O32 -0.00165 -0.00013 -0.00277
O33 -0.00033 -0.11900 0.00306
O34 -0.00011 -0.00538 0.00012
O35 0.00289 0.00187 -0.00111
O36 0.00119 0.00093 -0.00300
Zn1 -0.01158 -0.01251 0.00920
Zn2 0.00099 -0.00272 0.00187
Zn3 -0.01224 0.00289 0.00404
Zn4 -0.00145 -0.00274 0.00042
Zn5 0.00097 0.00034 0.00137
Zn6 -0.00010 0.00515 -0.00253
Zn7 0.00957 0.00882 -0.00645
Zn8 -0.00168 -0.00372 -0.00465
Ce1 -0.00019 0.02301 -0.00090
Ce2 0.00004 -0.00985 -0.00083
Ce3 -0.00276 -0.00063 0.00145
Ce4 -0.00349 -0.00989 0.00082
Ce5 0.00495 -0.00011 0.00543
Ce6 -0.00007 0.00282 -0.00400
Ce7 -0.00004 -0.01181 -0.00244
Ce8 0.00101 0.02431 -0.00278
Ce9 -0.00145 0.01910 -0.00356
Ce10 -0.00224 -0.00135 -0.00026
Ce11 0.00208 0.00587 -0.00118
Ce12 -0.00007 0.02934 -0.00353
Tl1 -0.00340 -0.00260 -0.00316
Tl2 -0.00033 -0.00002 0.00113
Tl3 0.00193 -0.00043 -0.00190
Tl4 -0.00423 -0.00235 0.00277
Tl5 0.00107 0.00663 -0.00024
Tl6 0.00143 -0.00027 0.00019
Tl7 -0.00067 0.00081 0.00376
Tl8 0.00070 0.00118 -0.00142

O33 moved by -0.00002 -0.01500 0.00001
O1 -0.00027 0.00280 -0.00177
O2 0.00413 0.00135 -0.00160
O3 -0.00059 -0.00140 0.00342
O4 0.00661 0.00067 -0.00590
O5 0.00229 -0.00106 0.00057
O6 -0.00125 -0.00410 -0.00103
O7 0.00249 -0.00047 0.01012
O8 0.00351 0.00185 -0.00024
O9 0.02323 -0.01236 0.00241
O10 -0.02152 -0.01025 -0.00002
O11 -0.00305 0.00025 0.00011
O12 0.00013 -0.00112 0.00071
O13 -0.00423 -0.00134 -0.00507
O14 0.00018 0.00033 0.00138
O15 0.00006 -0.00583 0.00050
O16 -0.00057 -0.01997 0.00095
O17 0.00244 -0.00048 -0.00157
O18 0.00250 -0.00279 0.00134
O19 -0.00645 -0.00011 -0.00335
O20 -0.00059 -0.00669 0.00112
O21 -0.01003 -0.00007 -0.00660
O22 0.01115 -0.00025 0.00820
O23 0.00225 0.00382 0.00137
O24 -0.00158 0.02304 0.00318
O25 0.00040 0.00067 0.00257
O26 0.00198 0.00003 0.00331
O27 0.02237 -0.01314 -0.00266
O28 -0.02521 -0.01447 0.00397
O29 0.00064 -0.00101 0.00403
O30 -0.00068 0.00760 0.00036
O31 -0.00031 0.00033 0.00203
O32 0.00063 0.00017 0.00075
O33 0.00096 0.12085 -0.00007
O34 0.00008 0.00547 0.00124
O35 0.00271 0.00175 -0.00080
O36 0.00101 0.00071 -0.00306
Zn1 -0.01008 -0.00531 0.00921
Zn2 0.00082 0.00576 0.00163
Zn3 -0.01226 0.00307 0.00401
Zn4 -0.00144 -0.00264 0.00039
Zn5 -0.00002 -0.00052 -0.00292
Zn6 -0.00002 -0.00017 -0.00164
Zn7 0.00955 0.00866 -0.00641
Zn8 -0.00170 -0.00368 -0.00487
Ce1 -0.00035 -0.02484 -0.00214
Ce2 -0.00018 0.01174 -0.00198
Ce3 -0.00572 -0.00257 -0.00591
Ce4 -0.00353 -0.00909 0.00497
Ce5 0.00493 -0.00018 0.00698
Ce6 0.00150 0.00083 0.00317
Ce7 0.00031 0.01232 -0.00266
Ce8 -0.00053 -0.02491 -0.00246
Ce9 0.00167 -0.02874 -0.00251
Ce10 -0.00240 -0.00181 -0.00158
Ce11 0.00232 0.00639 -0.00549
Ce12 0.00465 -0.01783 -0.01148
Tl1 -0.00350 -0.00269 -0.00313
Tl2 -0.00004 0.00035 0.00152
Tl3 0.00197 -0.00041 -0.00182
Tl4 -0.00398 -0.00228 0.00231
Tl5 0.00102 0.00656 -0.00040
Tl6 0.00178 -0.00516 -0.00011
Tl7 -0.00076 0.00133 0.00505
Tl8 0.00065 0.00120 -0.00158

O33 moved by 0.00237 0.00181 0.01470
O1 -0.00069 0.00290 0.00119
O2 0.00342 0.00089 0.00177
O3 -0.00062 -0.00140 0.00567
O4 -0.00672 0.00025 0.00351
O5 0.00226 -0.00046 0.00274
O6 -0.00053 0.00169 -0.00293
O7 0.00550 0.00200 0.00531
O8 0.00366 0.00211 0.00154
O9 -0.00826 -0.00331 -0.01361
O10 -0.00375 0.00702 -0.01409
O11 -0.00007 0.00914 0.00483
O12 0.00108 -0.00076 -0.00222
O13 -0.00371 -0.00139 -0.00155
O14 0.00370 -0.00050 0.01013
O15 0.00082 0.00128 -0.00322
O16 -0.00109 0.00112 -0.01335
O17 0.00035 0.00435 -0.00006
O18 0.00241 -0.00235 0.00345
O19 -0.00716 -0.00009 0.00142
O20 -0.00082 -0.00680 0.00394
O21 0.00964 0.00143 0.00404
O22 0.01022 -0.00090 0.00363
O23 0.00047 -0.00230 -0.00140
O24 -0.00454 -0.00237 0.04083
O25 -0.00068 -0.00056 0.00691
O26 0.00077 0.00010 0.00558
O27 0.00516 0.00218 -0.01284
O28 0.01223 0.00455 -0.01215
O29 -0.00021 -0.00028 -0.00018
O30 -0.00142 -0.00083 0.03702
O31 -0.00108 -0.00652 0.00002
O32 0.00119 -0.01016 0.00141
O33 -0.02152 -0.01171 -0.14420
O34 0.00419 -0.00082 -0.01273
O35 0.00368 0.00222 0.00236
O36 0.00164 0.00070 0.00035
Zn1 -0.00912 -0.00937 0.00701
Zn2 -0.00004 0.00053 -0.00012
Zn3 -0.01255 0.00293 0.00154
Zn4 -0.00115 -0.00222 -0.00225
Zn5 0.00014 0.00042 -0.00388
Zn6 0.00554 0.00300 -0.00609
Zn7 0.01024 0.00881 -0.00911
Zn8 -0.00184 -0.00391 -0.00689
Ce1 0.01268 0.00346 0.03204
Ce2 0.00169 0.00015 0.01138
Ce3 -0.00810 -0.00424 0.00788
Ce4 -0.00270 -0.01708 -0.00491
Ce5 0.00413 -0.00235 0.00186
Ce6 -0.00190 0.00488 0.00837
Ce7 -0.00156 -0.00072 0.01025
Ce8 -0.00595 0.00359 0.03233
Ce9 0.00230 -0.00656 0.02293
Ce10 -0.00318 0.00087 -0.00471
Ce11 0.00313 0.01520 -0.01024
Ce12 0.00556 0.01167 0.01670
Tl1 -0.00305 -0.00313 -0.00589
Tl2 -0.00041 0.00015 -0.00055
Tl3 0.00152 -0.00098 -0.00475
Tl4 -0.00380 -0.00224 0.00091
Tl5 0.00102 0.00663 -0.00233
Tl6 -0.00226 -0.00198 -0.00356
Tl7 -0.00045 0.00108 0.00254
Tl8 0.00068 0.00110 -0.00355

O33 moved by -0.00237 -0.00181 -0.01470
O1 0.00008 0.00270 -0.00478
O2 0.00473 0.00114 -0.00475
O3 0.00018 -0.00026 -0.00001
O4 0.00825 -0.00036 -0.00362
O5 0.00128 0.00035 -0.00268
O6 -0.00115 -0.00055 0.00051
O7 0.01530 0.00636 -0.00828
O8 0.00334 0.00218 -0.00197
O9 0.00819 0.00299 0.01745
O10 0.00172 -0.00518 0.01477
O11 -0.00398 -0.00815 -0.00144
O12 -0.00098 -0.00041 0.00333
O13 -0.00492 -0.00123 -0.00816
O14 -0.00360 0.00031 -0.00654
O15 -0.00095 -0.00099 0.00346
O16 0.00115 -0.00338 0.01466
O17 0.00344 -0.00501 -0.00037
O18 0.00252 -0.00319 -0.00080
O19 -0.00576 -0.00022 -0.00782
O20 -0.00037 -0.00627 -0.00164
O21 -0.01140 -0.00031 -0.00434
O22 -0.00699 -0.00018 0.00101
O23 0.00313 0.00030 0.00318
O24 0.00167 0.00550 -0.03891
O25 0.00205 0.00019 -0.00251
O26 0.00301 -0.00005 0.00074
O27 -0.00233 -0.00224 0.01457
O28 -0.01225 -0.00471 0.01733
O29 0.00164 0.00038 0.00790
O30 0.00012 0.00202 -0.03415
O31 0.00217 0.00656 0.00112
O32 -0.00220 0.00997 -0.00340
O33 0.02075 0.01456 0.14434
O34 -0.00413 0.00094 0.01378
O35 0.00195 0.00140 -0.00422
O36 0.00056 0.00094 -0.00637
Zn1 -0.01251 -0.00843 0.01135
Zn2 0.00185 0.00254 0.00357
Zn3 -0.01196 0.00303 0.00649
Zn4 -0.00173 -0.00316 0.00303
Zn5 0.00080 -0.00063 0.00227
Zn6 -0.00572 0.00201 0.00191
Zn7 0.00889 0.00867 -0.00377
Zn8 -0.00154 -0.00350 -0.00265
Ce1 -0.01141 -0.00533 -0.03394
Ce2 -0.00178 0.00176 -0.01387
Ce3 -0.00041 0.00091 -0.01234
Ce4 -0.00430 -0.00207 0.01064
Ce5 0.00572 0.00200 0.01052
Ce6 0.00334 -0.00111 -0.00919
Ce7 0.00179 0.00128 -0.01504
Ce8 0.00554 -0.00429 -0.03689
Ce9 -0.00208 -0.00270 -0.02875
Ce10 -0.00149 -0.00397 0.00286
Ce11 0.00130 -0.00274 0.00352
Ce12 -0.00090 -0.00142 -0.03095
Tl1 -0.00384 -0.00216 -0.00043
Tl2 0.00004 0.00019 0.00318
Tl3 0.00238 0.00013 0.00099
Tl4 -0.00440 -0.00240 0.00415
Tl5 0.00107 0.00656 0.00168
Tl6 0.00553 -0.00347 0.00362
Tl7 -0.00097 0.00109 0.00625
Tl8 0.00067 0.00127 0.00052

O34 moved by 0.01500 0.00000 -0.00004
O1 -0.00031 0.00276 -0.00173
O2 0.00412 0.00104 -0.00158
O3 -0.00023 -0.00079 0.00290
O4 0.00082 0.00011 0.00090
O5 0.00195 -0.00008 -0.00033
O6 -0.00112 0.00076 -0.00124
O7 0.01096 0.00421 -0.00115
O8 0.00326 0.00214 -0.00018
O9 0.01600 0.02440 0.00707
O10 0.01330 -0.02245 0.00551
O11 -0.00272 -0.00619 -0.00550
O12 -0.00513 -0.00061 0.00086
O13 -0.00424 -0.00129 -0.00538
O14 -0.02123 -0.00015 0.00008
O15 -0.00580 0.00058 0.00026
O16 0.00598 -0.00116 0.00027
O17 0.00125 0.00382 0.00606
O18 0.00244 -0.00277 0.00123
O19 -0.00626 -0.00014 -0.00307
O20 -0.00043 -0.00651 0.00120
O21 -0.00099 0.00003 -0.00133
O22 0.00172 0.00041 0.00074
O23 -0.00632 -0.00171 0.00696
O24 -0.00075 0.00160 0.00127
O25 0.00056 -0.00016 0.00205
O26 0.00191 0.00011 0.00362
O27 0.01649 0.02849 -0.00066
O28 0.01834 -0.02985 -0.00057
O29 0.00519 0.00006 0.00412
O30 0.01460 0.00053 0.00116
O31 0.00004 -0.00618 0.00707
O32 -0.00061 0.00776 -0.00812
O33 0.02235 0.00089 0.00038
O34 -0.12718 0.00217 -0.00957
O35 0.00283 0.00170 -0.00159
O36 0.00103 0.00081 -0.00296
Zn1 -0.01059 -0.00906 0.00900
Zn2 0.00115 0.00146 0.00229
Zn3 -0.01217 0.00296 0.00416
Zn4 -0.00143 -0.00260 0.00023
Zn5 0.00035 -0.00010 -0.00088
Zn6 -0.00042 0.00284 -0.00289
Zn7 0.00966 0.00868 -0.00653
Zn8 -0.00166 -0.00368 -0.00478
Ce1 0.01016 -0.00220 0.00611
Ce2 0.00090 0.00047 0.00184
Ce3 0.02204 -0.00242 -0.00171
Ce4 -0.00816 -0.00951 0.00301
Ce5 0.01001 0.00004 0.00675
Ce6 0.02751 0.00155 -0.00089
Ce7 0.00139 -0.00023 -0.00768
Ce8 0.01538 0.00185 -0.00701
Ce9 -0.01275 -0.00376 -0.00177
Ce10 0.00278 -0.00180 -0.00082
Ce11 -0.00293 0.00613 -0.00321
Ce12 -0.01005 0.00421 -0.00620
Tl1 -0.00339 -0.00260 -0.00310
Tl2 -0.00019 0.00016 0.00129
Tl3 0.00186 -0.00044 -0.00192
Tl4 -0.00411 -0.00228 0.00249
Tl5 0.00106 0.00660 -0.00031
Tl6 0.00201 -0.00271 0.00089
Tl7 -0.00082 0.00101 0.00445
Tl8 0.00068 0.00118 -0.00143

O34 moved by -0.01500 0.00000 0.00004
O1 -0.00030 0.00284 -0.00181
O2 0.00401 0.00098 -0.00135
O3 -0.00020 -0.00088 0.00278
O4 0.00074 -0.00021 -0.00098
O5 0.00158 -0.00003 0.00042
O6 -0.00055 0.00039 -0.00108
O7 0.00992 0.00421 -0.00192
O8 0.00374 0.00216 -0.00021
O9 -0.01593 -0.02547 -0.00353
O10 -0.01515 0.02500 -0.00502
O11 -0.00132 0.00730 0.00895
O12 0.00522 -0.00057 0.00024
O13 -0.00440 -0.00133 -0.00428
O14 0.02123 -0.00006 0.00330
O15 0.00566 -0.00028 -0.00022
O16 -0.00591 -0.00100 0.00085
O17 0.00254 -0.00434 -0.00638
O18 0.00248 -0.00277 0.00145
O19 -0.00666 -0.00018 -0.00328
O20 -0.00076 -0.00656 0.00115
O21 -0.00080 0.00111 0.00108
O22 0.00130 -0.00151 0.00387
O23 0.01004 -0.00030 -0.00481
O24 -0.00225 0.00131 0.00188
O25 0.00081 -0.00024 0.00243
O26 0.00187 -0.00005 0.00274
O27 -0.01384 -0.02773 0.00220
O28 -0.01847 0.02891 0.00535
O29 -0.00375 0.00003 0.00362
O30 -0.01584 0.00070 0.00090
O31 0.00104 0.00602 -0.00583
O32 -0.00039 -0.00807 0.00619
O33 -0.02197 0.00114 -0.00109
O34 0.12719 -0.00194 0.00752
O35 0.00279 0.00192 -0.00022
O36 0.00118 0.00083 -0.00301
Zn1 -0.01107 -0.00878 0.00933
Zn2 0.00068 0.00157 0.00113
Zn3 -0.01234 0.00299 0.00382
Zn4 -0.00145 -0.00277 0.00051
Zn5 0.00061 -0.00010 -0.00074
Zn6 0.00020 0.00217 -0.00133
Zn7 0.00947 0.00880 -0.00640
Zn8 -0.00173 -0.00373 -0.00479
Ce1 -0.01327 0.00040 -0.00733
Ce2 -0.00106 0.00142 -0.00428
Ce3 -0.03045 -0.00029 -0.00266
Ce4 0.00114 -0.00962 0.00261
Ce5 -0.00014 -0.00038 0.00554
Ce6 -0.02609 0.00152 0.00006
Ce7 -0.00109 0.00075 0.00295
Ce8 -0.01241 -0.00242 0.00365
Ce9 0.01296 -0.00379 -0.00237
Ce10 -0.00743 -0.00130 -0.00112
Ce11 0.00735 0.00630 -0.00362
Ce12 0.01472 0.00509 -0.00698
Tl1 -0.00349 -0.00269 -0.00326
Tl2 -0.00020 0.00017 0.00130
Tl3 0.00203 -0.00041 -0.00188
Tl4 -0.00410 -0.00235 0.00253
Tl5 0.00103 0.00659 -0.00037
Tl6 0.00125 -0.00272 -0.00087
Tl7 -0.00059 0.00115 0.00432
Tl8 0.00067 0.00119 -0.00163

O34 moved by 0.00002 0.01500 -0.00001
O1 -0.00033 0.00280 -0.00183
O2 0.00404 0.00091 -0.00156
O3 -0.00003 -0.00062 0.00276
O4 0.00304 -0.00044 0.00396
O5 0.00165 0.00088 -0.00068
O6 -0.00065 0.02053 -0.00296
O7 0.01118 0.00576 -0.00408
O8 0.00351 0.00223 -0.00021
O9 0.02602 0.01553 -0.00121
O10 -0.02737 0.01572 0.00457
O11 -0.00238 0.00021 0.00333
O12 -0.00005 0.00016 0.00066
O13 -0.00422 -0.00129 -0.00474
O14 0.00000 -0.00970 0.00159
O15 -0.00045 0.01719 0.00053
O16 0.00012 0.00599 0.00024
O17 0.00212 -0.00049 0.00120
O18 0.00247 -0.00278 0.00126
O19 -0.00649 -0.00023 -0.00310
O20 -0.00059 -0.00629 0.00112
O21 -0.00610 0.00211 0.00441
O22 0.01124 0.00040 -0.00380
O23 0.00134 -0.02304 -0.00282
O24 -0.00119 -0.00491 0.00157
O25 0.00074 -0.00053 0.00199
O26 0.00198 0.00002 0.00296
O27 0.02827 0.01961 0.00724
O28 -0.02949 0.01972 -0.00143
O29 0.00080 0.00056 0.00392
O30 -0.00053 -0.00008 0.00092
O31 0.00017 0.00002 -0.00086
O32 0.00000 0.00004 -0.00267
O33 0.00027 -0.00440 -0.00036
O34 0.00176 -0.12738 0.00659
O35 0.00269 0.00186 -0.00112
O36 0.00106 0.00082 -0.00310
Zn1 -0.01075 -0.01112 0.00910
Zn2 0.00077 -0.00269 0.00228
Zn3 -0.01225 0.00292 0.00406
Zn4 -0.00144 -0.00274 0.00043
Zn5 0.00035 0.00002 0.00030
Zn6 0.00062 0.00453 -0.00233
Zn7 0.00959 0.00881 -0.00639
Zn8 -0.00171 -0.00369 -0.00472
Ce1 -0.00093 0.02608 -0.00142
Ce2 0.00014 -0.01082 -0.00135
Ce3 -0.00899 0.01285 0.00237
Ce4 -0.00354 -0.00954 0.00223
Ce5 0.00485 0.00015 0.00480
Ce6 0.00104 0.00755 -0.00845
Ce7 0.00000 -0.01308 -0.00272
Ce8 0.00030 0.02608 -0.00286
Ce9 0.00111 -0.00089 -0.00621
Ce10 -0.00225 -0.00152 0.00048
Ce11 0.00213 0.00610 -0.00269
Ce12 -0.00003 0.00709 -0.00283
Tl1 -0.00341 -0.00262 -0.00312
Tl2 -0.00016 0.00013 0.00127
Tl3 0.00193 -0.00043 -0.00186
Tl4 -0.00412 -0.00243 0.00281
Tl5 0.00105 0.00662 -0.00023
Tl6 0.00117 -0.00019 0.00037
Tl7 -0.00069 0.00087 0.00382
Tl8 0.00070 0.00117 -0.00140

O34 moved by -0.00002 -0.01500 0.00001
O1 -0.00028 0.00280 -0.00181
O2 0.00411 0.00111 -0.00148
O3 -0.00040 -0.00105 0.00286
O4 -0.00170 0.00032 -0.00409
O5 0.00190 -0.00098 0.00068
O6 -0.00103 -0.01935 0.00036
O7 0.00966 0.00263 0.00103
O8 0.00349 0.00207 -0.00023
O9 -0.02652 -0.01610 0.00514
O10 0.02491 -0.01366 -0.00368
O11 -0.00167 0.00059 0.00002
O12 0.00013 -0.00133 0.00055
O13 -0.00442 -0.00133 -0.00502
O14 -0.00001 0.00952 0.00158
O15 0.00030 -0.01688 -0.00009
O16 -0.00004 -0.00815 0.00099
O17 0.00167 -0.00026 -0.00158
O18 0.00246 -0.00277 0.00137
O19 -0.00642 -0.00008 -0.00335
O20 -0.00060 -0.00678 0.00116
O21 0.00460 -0.00098 -0.00469
O22 -0.00778 -0.00150 0.00831
O23 0.00229 0.02094 0.00479
O24 -0.00182 0.00784 0.00165
O25 0.00061 0.00015 0.00241
O26 0.00181 0.00004 0.00334
O27 -0.02501 -0.01934 -0.00533
O28 0.03000 -0.02013 0.00657
O29 0.00065 -0.00045 0.00390
O30 -0.00071 0.00132 0.00083
O31 0.00092 0.00013 0.00205
O32 -0.00101 0.00001 0.00065
O33 0.00013 0.00645 0.00009
O34 -0.00203 0.12709 -0.00241
O35 0.00293 0.00175 -0.00079
O36 0.00113 0.00081 -0.00296
Zn1 -0.01085 -0.00669 0.00931
Zn2 0.00100 0.00572 0.00123
Zn3 -0.01225 0.00304 0.00399
Zn4 -0.00145 -0.00264 0.00038
Zn5 0.00059 -0.00021 -0.00188
Zn6 -0.00074 0.00045 -0.00184
Zn7 0.00954 0.00867 -0.00646
Zn8 -0.00168 -0.00371 -0.00480
Ce1 -0.00053 -0.02793 -0.00145
Ce2 -0.00016 0.01270 -0.00148
Ce3 0.00040 -0.01384 -0.00850
Ce4 -0.00348 -0.00949 0.00356
Ce5 0.00502 -0.00039 0.00763
Ce6 0.00033 -0.00572 0.00607
Ce7 0.00017 0.01359 -0.00239
Ce8 0.00114 -0.02670 -0.00217
Ce9 -0.00091 -0.00682 0.00171
Ce10 -0.00239 -0.00171 -0.00229
Ce11 0.00227 0.00621 -0.00399
Ce12 0.00461 0.00239 -0.01073
Tl1 -0.00349 -0.00266 -0.00317
Tl2 -0.00021 0.00021 0.00138
Tl3 0.00196 -0.00042 -0.00186
Tl4 -0.00408 -0.00221 0.00227
Tl5 0.00104 0.00657 -0.00040
Tl6 0.00204 -0.00523 -0.00029
Tl7 -0.00073 0.00127 0.00499
Tl8 0.00065 0.00121 -0.00160

O34 moved by 0.00237 0.00181 0.01470
O1 -0.00037 0.00281 0.00159
O2 0.00334 0.00094 0.00393
O3 -0.00031 -0.00100 0.00489
O4 0.00660 0.00127 0.00086
O5 0.00164 -0.00048 0.00232
O6 -0.00054 0.00298 0.00577
O7 0.01242 0.00491 -0.00300
O8 0.00369 0.00222 0.00204
O9 0.01203 0.00310 -0.01369
O10 0.00512 0.00167 -0.01455
O11 -0.00338 0.00677 0.00219
O12 -0.00061 -0.00077 -0.00323
O13 -0.00508 -0.00139 -0.00176
O14 -0.00442 -0.00227 0.04664
O15 -0.00078 0.00179 -0.01181
O16 0.00106 0.00007 -0.00283
O17 0.00311 0.00586 0.00210
O18 0.00231 -0.00233 0.00338
O19 -0.00643 -0.00013 0.00050
O20 -0.00076 -0.00684 0.00349
O21 -0.00904 0.00111 0.00052
O22 -0.00705 -0.00122 0.00278
O23 0.00698 -0.00500 0.04158
O24 -0.00081 0.00058 -0.00101
O25 0.00127 -0.00090 0.00561
O26 0.00224 0.00017 0.00555
O27 0.00479 0.01282 -0.01507
O28 -0.00525 -0.00492 -0.01604
O29 0.00131 -0.00026 0.00132
O30 0.00256 0.00026 0.00868
O31 0.00173 -0.00874 0.00204
O32 -0.00190 -0.00732 -0.00120
O33 0.00298 -0.00020 -0.01330
O34 -0.02897 -0.01040 -0.13841
O35 0.00195 0.00218 0.00202
O36 0.00172 0.00076 0.00038
Zn1 -0.01252 -0.00974 0.00706
Zn2 0.00255 0.00128 -0.00042
Zn3 -0.01229 0.00291 0.00158
Zn4 -0.00140 -0.00218 -0.00235
Zn5 0.00082 0.00029 -0.00170
Zn6 -0.00617 0.00237 -0.00535
Zn7 0.00961 0.00873 -0.00924
Zn8 -0.00186 -0.00382 -0.00668
Ce1 0.00711 0.00311 0.02770
Ce2 -0.00161 -0.00003 0.01169
Ce3 0.00353 0.00697 0.02750
Ce4 -0.00396 -0.01213 -0.00185
Ce5 0.00661 -0.00741 -0.00085
Ce6 0.00615 -0.00937 0.02428
Ce7 0.00223 -0.00124 0.00793
Ce8 -0.00308 0.00445 0.02571
Ce9 -0.00091 -0.00154 0.00790
Ce10 -0.00130 0.00656 -0.00815
Ce11 0.00148 0.00968 -0.00707
Ce12 0.00209 0.00280 0.00476
Tl1 -0.00258 -0.00305 -0.00602
Tl2 -0.00069 -0.00003 -0.00064
Tl3 0.00161 -0.00099 -0.00452
Tl4 -0.00462 -0.00166 -0.00017
Tl5 0.00098 0.00657 -0.00216
Tl6 0.00475 -0.00285 -0.00281
Tl7 -0.00043 0.00117 0.00309
Tl8 0.00079 0.00115 -0.00345

O34 moved by -0.00237 -0.00181 -0.01470
O1 -0.00024 0.00279 -0.00518
O2 0.00481 0.00109 -0.00687
O3 -0.00012 -0.00066 0.00078
O4 -0.00519 -0.00139 -0.00093
O5 0.00190 0.00037 -0.00224
O6 -0.00114 -0.00194 -0.00823
O7 0.00840 0.00347 0.00002
O8 0.00331 0.00208 -0.00246
O9 -0.01179 -0.00342 0.01762
O10 -0.00670 0.00007 0.01529
O11 -0.00071 -0.00585 0.00110
O12 0.00067 -0.00041 0.00431
O13 -0.00358 -0.00124 -0.00796
O14 0.00416 0.00199 -0.04163
O15 0.00062 -0.00157 0.01214
O16 -0.00098 -0.00224 0.00401
O17 0.00071 -0.00643 -0.00245
O18 0.00262 -0.00322 -0.00073
O19 -0.00648 -0.00018 -0.00691
O20 -0.00042 -0.00623 -0.00119
O21 0.00747 0.00001 -0.00078
O22 0.01025 0.00012 0.00185
O23 -0.00354 0.00321 -0.04109
O24 -0.00221 0.00235 0.00424
O25 0.00007 0.00053 -0.00118
O26 0.00157 -0.00011 0.00078
O27 -0.00235 -0.01280 0.01655
O28 0.00484 0.00484 0.02098
O29 0.00015 0.00035 0.00641
O30 -0.00368 0.00098 -0.00678
O31 -0.00061 0.00863 -0.00082
O32 0.00086 0.00723 -0.00088
O33 -0.00242 0.00226 0.01266
O34 0.02815 0.01104 0.13924
O35 0.00364 0.00143 -0.00388
O36 0.00049 0.00088 -0.00639
Zn1 -0.00910 -0.00807 0.01128
Zn2 -0.00075 0.00178 0.00387
Zn3 -0.01221 0.00305 0.00643
Zn4 -0.00149 -0.00319 0.00312
Zn5 0.00012 -0.00050 0.00007
Zn6 0.00611 0.00265 0.00115
Zn7 0.00951 0.00875 -0.00366
Zn8 -0.00153 -0.00359 -0.00287
Ce1 -0.00898 -0.00503 -0.02979
Ce2 0.00155 0.00195 -0.01416
Ce3 -0.01190 -0.00920 -0.03266
Ce4 -0.00309 -0.00697 0.00760
Ce5 0.00332 0.00697 0.01320
Ce6 -0.00467 0.01155 -0.02624
Ce7 -0.00204 0.00181 -0.01266
Ce8 0.00572 -0.00510 -0.02944
Ce9 0.00108 -0.00603 -0.01234
Ce10 -0.00331 -0.00955 0.00625
Ce11 0.00289 0.00272 0.00036
Ce12 0.00251 0.00654 -0.01824
Tl1 -0.00430 -0.00224 -0.00032
Tl2 0.00032 0.00037 0.00326
Tl3 0.00228 0.00014 0.00077
Tl4 -0.00358 -0.00299 0.00524
Tl5 0.00111 0.00662 0.00150
Tl6 -0.00158 -0.00259 0.00285
Tl7 -0.00099 0.00099 0.00569
Tl8 0.00056 0.00122 0.00041

O35 moved by 0.01500 0.00000 -0.00004
O1 0.00064 0.00254 -0.00134
O2 0.01242 0.02289 0.00337
O3 -0.00013 -0.00064 0.00316
O4 0.00058 -0.00004 -0.00015
O5 0.00114 0.00023 -0.00076
O6 -0.00082 0.00058 -0.00137
O7 0.01030 0.00421 -0.00159
O8 0.02339 -0.02106 0.00149
O9 -0.00004 -0.00027 0.00186
O10 -0.00119 0.00100 0.00020
O11 -0.00811 0.00030 0.00085
O12 -0.00027 -0.00694 -0.00876
O13 -0.01216 -0.00067 -0.00507
O14 -0.00010 0.00789 -0.00792
O15 -0.00004 0.00026 -0.00068
O16 0.00008 -0.00117 0.00136
O17 0.00866 -0.00035 -0.00106
O18 0.00052 -0.00428 0.00646
O19 -0.00320 0.00145 -0.00568
O20 0.01641 0.01858 -0.00440
O21 -0.00064 0.00054 -0.00017
O22 0.00182 -0.00051 0.00216
O23 0.00179 -0.00105 0.00069
O24 -0.00151 0.00143 0.00165
O25 0.00083 -0.00026 0.00235
O26 0.03046 -0.00036 -0.00017
O27 0.00160 0.00010 0.00068
O28 0.00001 -0.00018 0.00240
O29 0.00088 0.01122 0.01511
O30 0.00015 -0.01383 0.01103
O31 0.02772 -0.00094 -0.00002
O32 -0.02204 -0.00074 -0.00039
O33 0.00025 0.00111 0.00057
O34 0.00000 -0.00007 -0.00033
O35 -0.12113 0.00009 -0.01228
O36 0.00085 0.00119 -0.00231
Zn1 -0.01073 -0.00894 0.00918
Zn2 0.00071 0.00155 0.00191
Zn3 -0.00049 -0.00679 0.00720
Zn4 -0.01196 -0.00389 -0.00003
Zn5 0.00060 -0.00019 -0.00104
Zn6 0.00004 0.00258 -0.00202
Zn7 0.00398 0.00984 -0.00832
Zn8 -0.00294 -0.00397 -0.00641
Ce1 0.00636 -0.00030 -0.00163
Ce2 0.00713 0.00056 -0.00124
Ce3 -0.00436 -0.00167 -0.00161
Ce4 -0.00148 -0.01375 0.00213
Ce5 0.00854 0.00122 0.01395
Ce6 0.00074 0.00190 0.00010
Ce7 -0.00686 0.00001 -0.00237
Ce8 -0.00705 -0.00001 -0.00243
Ce9 0.00004 -0.00378 -0.00238
Ce10 0.01630 -0.00485 -0.00308
Ce11 0.02435 0.00550 0.00427
Ce12 0.00224 0.00468 -0.00693
Tl1 0.00403 -0.00355 -0.00710
Tl2 -0.00033 -0.00006 0.00112
Tl3 0.00282 -0.00154 0.00036
Tl4 -0.00420 -0.00226 0.00246
Tl5 0.00041 0.00704 -0.00166
Tl6 0.00160 -0.00271 0.00007
Tl7 -0.00069 0.00100 0.00450
Tl8 0.00214 0.00022 0.00009

O35 moved by -0.01500 0.00000 0.00004
O1 -0.00130 0.00300 -0.00218
O2 -0.00433 -0.02046 -0.00620
O3 -0.00032 -0.00103 0.00245
O4 0.00086 -0.00008 0.00001
O5 0.00241 -0.00033 0.00077
O6 -0.00086 0.00057 -0.00113
O7 0.01056 0.00420 -0.00152
O8 -0.01642 0.02494 -0.00172
O9 0.00015 -0.00023 0.00185
O10 -0.00065 0.00098 0.00047
O11 0.00405 0.00064 0.00254
O12 0.00031 0.00561 0.00982
O13 0.00355 -0.00182 -0.00447
O14 0.00003 -0.00789 0.01145
O15 -0.00012 0.00004 0.00088
O16 0.00001 -0.00099 -0.00023
O17 -0.00487 -0.00028 0.00073
O18 0.00431 -0.00118 -0.00414
O19 -0.00972 -0.00177 -0.00061
O20 -0.01758 -0.03210 0.00697
O21 -0.00101 0.00058 -0.00013
O22 0.00139 -0.00058 0.00238
O23 0.00180 -0.00097 0.00100
O24 -0.00149 0.00149 0.00150
O25 0.00052 -0.00013 0.00200
O26 -0.02679 0.00043 0.00666
O27 0.00102 0.00006 0.00095
O28 -0.00018 -0.00014 0.00250
O29 0.00060 -0.01132 -0.00745
O30 -0.00135 0.01536 -0.00925
O31 -0.02661 0.00092 0.00106
O32 0.02103 0.00057 -0.00139
O33 0.00018 0.00093 -0.00114
O34 -0.00004 0.00017 0.00140
O35 0.12711 0.00342 0.01472
O36 0.00130 0.00045 -0.00364
Zn1 -0.01090 -0.00889 0.00922
Zn2 0.00108 0.00148 0.00159
Zn3 -0.02408 0.01241 0.00091
Zn4 0.00907 -0.00142 0.00068
Zn5 0.00035 0.00000 -0.00050
Zn6 -0.00015 0.00242 -0.00212
Zn7 0.01516 0.00758 -0.00469
Zn8 -0.00036 -0.00339 -0.00314
Ce1 -0.00724 -0.00154 -0.00124
Ce2 -0.00721 0.00131 -0.00130
Ce3 -0.00416 -0.00163 -0.00261
Ce4 -0.00567 -0.00538 0.00341
Ce5 0.00150 -0.00161 -0.00175
Ce6 0.00070 0.00185 -0.00069
Ce7 0.00708 0.00057 -0.00240
Ce8 0.00789 -0.00066 -0.00262
Ce9 0.00014 -0.00383 -0.00187
Ce10 -0.01781 0.00194 -0.00098
Ce11 -0.02316 0.00712 -0.01344
Ce12 0.00236 0.00470 -0.00637
Tl1 -0.01076 -0.00141 0.00083
Tl2 -0.00005 0.00039 0.00152
Tl3 0.00100 0.00070 -0.00420
Tl4 -0.00400 -0.00238 0.00262
Tl5 0.00171 0.00613 0.00100
Tl6 0.00162 -0.00272 0.00002
Tl7 -0.00073 0.00114 0.00433
Tl8 -0.00087 0.00215 -0.00307

O35 moved by 0.00002 0.01500 -0.00001
O1 0.00019 0.00569 -0.00488
O2 0.01748 0.01624 -0.00346
O3 -0.00035 -0.00169 0.00221
O4 0.00108 -0.00012 0.00088
O5 0.00166 -0.00068 -0.00056
O6 -0.00082 0.00054 -0.00092
O7 0.01025 0.00417 -0.00105
O8 -0.01771 0.01367 0.00451
O9 0.00005 -0.00033 0.00244
O10 -0.00091 0.00106 0.00092
O11 -0.00248 0.00116 0.00280
O12 -0.00070 -0.00134 0.00222
O13 -0.00384 0.00915 -0.00529
O14 0.00074 0.00011 0.00130
O15 0.00000 0.00011 0.00079
O16 -0.00002 -0.00111 0.00125
O17 0.00233 0.00060 0.00097
O18 -0.00134 -0.00100 -0.01522
O19 -0.00518 0.00254 -0.00544
O20 0.01890 0.00325 0.00310
O21 -0.00094 0.00050 0.00037
O22 0.00159 -0.00043 0.00276
O23 0.00182 -0.00090 0.00139
O24 -0.00161 0.00155 0.00220
O25 0.00044 0.00044 0.00328
O26 0.00223 -0.00202 0.00267
O27 0.00130 0.00033 0.00141
O28 -0.00007 -0.00035 0.00300
O29 0.00182 -0.00137 0.00536
O30 -0.00277 0.00116 -0.00026
O31 0.00126 -0.00037 0.00047
O32 -0.00072 -0.00908 -0.00174
O33 0.00033 0.00108 0.00014
O34 -0.00012 0.00011 0.00096
O35 0.00020 -0.11799 0.02893
O36 0.00329 -0.00010 -0.00257
Zn1 -0.01099 -0.00870 0.00890
Zn2 0.00099 0.00159 0.00154
Zn3 -0.01916 0.05804 -0.01615
Zn4 -0.00114 0.00065 0.00581
Zn5 0.00076 -0.00033 -0.00035
Zn6 -0.00028 0.00237 -0.00265
Zn7 0.00703 0.00950 -0.00670
Zn8 0.00098 -0.00196 -0.00397
Ce1 -0.00044 -0.00137 -0.00099
Ce2 -0.00010 0.00135 -0.00402
Ce3 -0.00415 -0.00181 -0.00314
Ce4 -0.00484 -0.01868 -0.00135
Ce5 0.00596 -0.01390 0.00394
Ce6 0.00058 0.00198 -0.00137
Ce7 0.00011 0.00071 -0.00417
Ce8 0.00047 -0.00054 -0.00306
Ce9 0.00024 -0.00360 -0.00337
Ce10 -0.00070 0.01797 -0.00429
Ce11 0.00078 0.02203 -0.00695
Ce12 0.00233 0.00450 -0.00773
Tl1 -0.00623 0.00468 0.00739
Tl2 -0.00063 0.00030 0.00080
Tl3 0.00294 -0.00273 0.00100
Tl4 -0.00401 -0.00243 0.00250
Tl5 0.00261 0.00291 0.00115
Tl6 0.00164 -0.00284 -0.00039
Tl7 -0.00067 0.00249 0.00320
Tl8 -0.00139 0.00338 -0.00046

O35 moved by -0.00002 -0.01500 0.00001
O1 -0.00080 -0.00006 0.00127
O2 -0.00894 -0.01402 0.00044
O3 -0.00007 0.00001 0.00344
O4 0.00037 0.00000 -0.00093
O5 0.00187 0.00057 0.00061
O6 -0.00086 0.00062 -0.00153
O7 0.01059 0.00423 -0.00197
O8 0.02500 -0.00938 -0.00496
O9 0.00006 -0.00017 0.00134
O10 -0.00093 0.00093 -0.00020
O11 -0.00159 -0.00022 0.00054
O12 0.00079 0.00022 -0.00108
O13 -0.00479 -0.01195 -0.00438
O14 -0.00077 -0.00037 0.00236
O15 -0.00015 0.00019 -0.00052
O16 0.00010 -0.00105 -0.00005
O17 0.00148 -0.00123 -0.00135
O18 0.00632 -0.00454 0.01796
O19 -0.00773 -0.00285 -0.00098
O20 -0.02036 -0.01630 -0.00085
O21 -0.00071 0.00062 -0.00060
O22 0.00162 -0.00066 0.00184
O23 0.00177 -0.00111 0.00038
O24 -0.00140 0.00137 0.00101
O25 0.00091 -0.00083 0.00116
O26 0.00157 0.00206 0.00359
O27 0.00132 -0.00017 0.00028
O28 -0.00009 0.00002 0.00198
O29 -0.00037 0.00154 0.00240
O30 0.00151 0.00002 0.00211
O31 -0.00017 0.00038 0.00086
O32 -0.00029 0.00893 0.00005
O33 0.00009 0.00096 -0.00064
O34 0.00009 0.00000 0.00019
O35 0.00363 0.12703 -0.03591
O36 -0.00106 0.00172 -0.00346
Zn1 -0.01064 -0.00912 0.00945
Zn2 0.00081 0.00145 0.00190
Zn3 -0.00420 -0.05814 0.02767
Zn4 -0.00174 -0.00606 -0.00501
Zn5 0.00019 0.00014 -0.00127
Zn6 0.00016 0.00263 -0.00155
Zn7 0.01209 0.00802 -0.00619
Zn8 -0.00435 -0.00544 -0.00556
Ce1 -0.00046 -0.00043 -0.00199
Ce2 0.00003 0.00048 0.00139
Ce3 -0.00436 -0.00149 -0.00121
Ce4 -0.00213 -0.00044 0.00716
Ce5 0.00389 0.01350 0.00848
Ce6 0.00085 0.00178 0.00064
Ce7 0.00009 -0.00021 -0.00075
Ce8 0.00038 -0.00006 -0.00215
Ce9 -0.00006 -0.00400 -0.00102
Ce10 -0.00405 -0.02107 0.00257
Ce11 0.00388 -0.00962 0.00054
Ce12 0.00228 0.00488 -0.00572
Tl1 -0.00067 -0.00924 -0.01301
Tl2 0.00026 0.00004 0.00183
Tl3 0.00098 0.00186 -0.00474
Tl4 -0.00419 -0.00220 0.00255
Tl5 -0.00053 0.01023 -0.00181
Tl6 0.00157 -0.00259 0.00043
Tl7 -0.00075 -0.00032 0.00555
Tl8 0.00273 -0.00099 -0.00255

O35 moved by 0.00237 0.00181 0.01470
O1 0.00215 0.00611 -0.00506
O2 0.00954 0.00381 -0.01078
O3 0.00035 -0.00092 0.00532
O4 0.00091 -0.00001 0.00352
O5 0.00158 -0.00048 0.00341
O6 -0.00072 0.00078 0.00135
O7 0.00973 0.00365 0.00249
O8 0.01005 0.00162 -0.00918
O9 -0.00009 -0.00031 0.00670
O10 -0.00094 0.00101 0.00316
O11 -0.00348 0.00010 -0.00092
O12 -0.00167 0.00320 0.00052
O13 -0.00568 0.00048 -0.01178
O14 -0.00152 -0.00424 0.00164
O15 -0.00066 0.00026 0.00297
O16 0.00061 -0.00093 0.00373
O17 0.00322 -0.00040 -0.00214
O18 0.00574 -0.00910 0.01857
O19 -0.00571 0.00004 -0.00976
O20 -0.00183 0.00090 -0.01207
O21 -0.00074 0.00078 0.00295
O22 0.00139 -0.00056 0.00522
O23 0.00205 -0.00105 0.00399
O24 -0.00165 0.00121 0.00472
O25 0.00050 0.00002 0.00647
O26 0.00865 -0.00064 -0.00744
O27 0.00135 0.00011 0.00317
O28 -0.00004 -0.00020 0.00535
O29 0.00257 0.00813 0.00810
O30 0.00074 -0.01025 0.00484
O31 0.00534 0.00000 0.00823
O32 -0.00451 -0.00360 0.04029
O33 0.00106 0.00089 0.00310
O34 -0.00068 -0.00012 0.00355
O35 -0.02985 0.01828 -0.12852
O36 0.00408 0.00072 -0.00500
Zn1 -0.01117 -0.00888 0.00638
Zn2 0.00179 0.00133 -0.00112
Zn3 -0.00979 -0.01250 0.01878
Zn4 -0.00339 -0.00500 0.00601
Zn5 0.00029 -0.00025 -0.00406
Zn6 -0.00032 0.00300 -0.00525
Zn7 0.00703 0.01074 -0.00182
Zn8 -0.00568 -0.00548 -0.00637
Ce1 0.00100 0.00670 -0.00901
Ce2 0.00155 -0.00573 -0.00888
Ce3 -0.00350 -0.00176 -0.00781
Ce4 -0.00284 -0.00984 0.01253
Ce5 0.00470 -0.00083 0.01556
Ce6 0.00104 0.00187 -0.00648
Ce7 -0.00127 -0.00202 -0.00700
Ce8 -0.00096 0.00198 -0.00717
Ce9 -0.00023 -0.00311 -0.00869
Ce10 -0.01342 -0.00078 0.03218
Ce11 0.02329 0.00350 0.03282
Ce12 0.00246 0.00467 -0.01286
Tl1 -0.00766 -0.00157 0.01243
Tl2 -0.00015 0.00045 0.00037
Tl3 0.00484 -0.00130 0.00293
Tl4 -0.00438 -0.00228 0.00102
Tl5 0.00038 0.00722 -0.00017
Tl6 0.00145 -0.00274 -0.00247
Tl7 -0.00064 0.00194 0.00202
Tl8 0.00388 0.00145 -0.00451

O35 moved by -0.00237 -0.00181 -0.01470
O1 -0.00277 -0.00049 0.00142
O2 -0.00151 -0.00190 0.00771
O3 -0.00078 -0.00075 0.00033
O4 0.00055 -0.00011 -0.00360
O5 0.00196 0.00037 -0.00334
O6 -0.00096 0.00038 -0.00381
O7 0.01111 0.00475 -0.00554
O8 -0.00330 0.00285 0.00877
O9 0.00019 -0.00019 -0.00297
O10 -0.00089 0.00098 -0.00244
O11 -0.00055 0.00084 0.00435
O12 0.00178 -0.00436 0.00069
O13 -0.00289 -0.00296 0.00208
O14 0.00151 0.00402 0.00208
O15 0.00053 0.00004 -0.00271
O16 -0.00054 -0.00123 -0.00254
O17 0.00055 -0.00023 0.00182
O18 -0.00076 0.00336 -0.01571
O19 -0.00722 -0.00036 0.00333
O20 0.00084 -0.01389 0.01447
O21 -0.00091 0.00035 -0.00320
O22 0.00183 -0.00054 -0.00063
O23 0.00154 -0.00096 -0.00225
O24 -0.00137 0.00171 -0.00152
O25 0.00085 -0.00041 -0.00205
O26 -0.00498 0.00070 0.01387
O27 0.00127 0.00005 -0.00147
O28 -0.00013 -0.00013 -0.00037
O29 -0.00115 -0.00810 -0.00036
O30 -0.00197 0.01159 -0.00296
O31 -0.00436 0.00000 -0.00699
O32 0.00365 0.00361 -0.04357
O33 -0.00067 0.00116 -0.00361
O34 0.00067 0.00022 -0.00242
O35 0.03687 -0.01496 0.12843
O36 -0.00190 0.00092 -0.00104
Zn1 -0.01046 -0.00895 0.01199
Zn2 0.00001 0.00170 0.00457
Zn3 -0.01468 0.01760 -0.01072
Zn4 0.00053 -0.00033 -0.00516
Zn5 0.00065 0.00006 0.00245
Zn6 0.00020 0.00200 0.00107
Zn7 0.01212 0.00671 -0.01103
Zn8 0.00228 -0.00192 -0.00317
Ce1 -0.00192 -0.00866 0.00604
Ce2 -0.00165 0.00771 0.00628
Ce3 -0.00501 -0.00155 0.00347
Ce4 -0.00424 -0.00931 -0.00693
Ce5 0.00520 0.00044 -0.00339
Ce6 0.00038 0.00188 0.00579
Ce7 0.00151 0.00256 0.00207
Ce8 0.00182 -0.00261 0.00194
Ce9 0.00043 -0.00449 0.00434
Ce10 0.00997 -0.00219 -0.03452
Ce11 -0.02135 0.00901 -0.04070
Ce12 0.00218 0.00469 -0.00054
Tl1 0.00084 -0.00297 -0.01803
Tl2 -0.00022 -0.00011 0.00226
Tl3 -0.00092 0.00042 -0.00664
Tl4 -0.00383 -0.00236 0.00404
Tl5 0.00170 0.00593 -0.00047
Tl6 0.00176 -0.00268 0.00253
Tl7 -0.00079 0.00022 0.00675
Tl8 -0.00255 0.00092 0.00149

O36 moved by 0.01500 0.00000 -0.00004
O1 -0.00034 -0.00132 -0.00258
O2 0.00260 -0.00116 0.00375
O3 -0.00532 -0.00082 -0.00680
O4 -0.00108 -0.00023 0.00083
O5 0.00307 0.00142 0.00050
O6 -0.00106 -0.00059 -0.00016
O7 0.01066 0.00428 -0.00206
O8 0.00224 0.00173 0.00033
O9 0.00008 -0.00025 0.00250
O10 -0.00104 0.00100 0.00087
O11 -0.00131 0.00052 0.00251
O12 -0.00011 -0.00080 0.00151
O13 -0.00383 -0.00435 -0.00139
O14 -0.00020 0.00012 0.00309
O15 -0.00012 0.00017 0.00076
O16 0.00011 -0.00122 0.00100
O17 0.00096 -0.00030 0.00024
O18 0.01585 0.00243 0.00109
O19 0.00079 0.00591 -0.01032
O20 0.00026 -0.00671 0.00190
O21 0.00028 0.00076 0.00006
O22 0.00172 -0.00036 0.00276
O23 0.00218 -0.00018 0.00145
O24 -0.00086 0.00156 0.00241
O25 0.00001 0.00078 0.00034
O26 0.00277 -0.00548 -0.00634
O27 0.00138 0.00006 0.00132
O28 -0.00013 -0.00016 0.00293
O29 0.00091 0.00007 0.00405
O30 -0.00027 0.00058 0.00110
O31 0.00008 0.00004 0.00034
O32 -0.00017 -0.00007 -0.00030
O33 0.00026 0.00112 0.00026
O34 -0.00009 0.00002 0.00120
O35 0.00261 0.00397 0.00187
O36 -0.07358 -0.05683 0.03979
Zn1 -0.00951 -0.00718 0.00970
Zn2 -0.00019 0.00230 0.00157
Zn3 -0.01268 0.00262 0.00253
Zn4 -0.00041 -0.00056 -0.00015
Zn5 0.00017 -0.00036 0.00000
Zn6 0.00118 0.00157 -0.00215
Zn7 0.04305 0.02587 -0.05314
Zn8 0.00671 0.02592 -0.00718
Ce1 -0.00079 -0.00101 -0.00275
Ce2 -0.00024 0.00100 -0.00252
Ce3 -0.00421 -0.00144 -0.00318
Ce4 -0.00692 -0.01045 0.00267
Ce5 0.00657 0.00087 0.00355
Ce6 0.00055 0.00172 -0.00254
Ce7 0.00030 0.00042 -0.00332
Ce8 0.00080 -0.00048 -0.00346
Ce9 0.00032 -0.00369 -0.00294
Ce10 0.00145 -0.00232 -0.00316
Ce11 -0.00264 0.00617 -0.00396
Ce12 0.00200 0.00431 -0.00742
Tl1 -0.00204 -0.00061 -0.00848
Tl2 0.02403 0.00959 0.02788
Tl3 -0.00118 -0.00022 -0.00290
Tl4 -0.00341 -0.00325 0.00332
Tl5 0.00277 0.00551 0.00037
Tl6 0.00094 -0.00334 -0.00085
Tl7 -0.00265 -0.00015 0.00714
Tl8 -0.00327 0.00154 0.00060

O36 moved by -0.01500 0.00000 0.00004
O1 -0.00041 0.00713 -0.00099
O2 0.00572 0.00317 -0.00661
O3 0.00494 -0.00081 0.01226
O4 0.00252 0.00010 -0.00089
O5 0.00048 -0.00154 -0.00042
O6 -0.00062 0.00173 -0.00230
O7 0.01020 0.00414 -0.00101
O8 0.00478 0.00257 -0.00073
O9 0.00002 -0.00025 0.00126
O10 -0.00080 0.00098 -0.00016
O11 -0.00275 0.00041 0.00086
O12 0.00019 -0.00038 -0.00037
O13 -0.00478 0.00179 -0.00834
O14 0.00017 -0.00031 0.00056
O15 -0.00003 0.00013 -0.00051
O16 -0.00003 -0.00095 0.00018
O17 0.00284 -0.00034 -0.00060
O18 -0.01089 -0.00810 0.00153
O19 -0.01372 -0.00609 0.00385
O20 -0.00146 -0.00635 0.00041
O21 -0.00194 0.00037 -0.00029
O22 0.00150 -0.00074 0.00183
O23 0.00141 -0.00182 0.00031
O24 -0.00216 0.00137 0.00078
O25 0.00131 -0.00114 0.00406
O26 0.00094 0.00559 0.01274
O27 0.00124 0.00009 0.00037
O28 -0.00004 -0.00016 0.00204
O29 0.00053 0.00003 0.00371
O30 -0.00096 0.00064 0.00079
O31 0.00102 -0.00004 0.00089
O32 -0.00085 -0.00005 -0.00170
O33 0.00015 0.00093 -0.00077
O34 0.00006 0.00009 -0.00007
O35 0.00305 -0.00039 -0.00376
O36 0.07507 0.05738 -0.04518
Zn1 -0.01210 -0.01062 0.00869
Zn2 0.00199 0.00074 0.00188
Zn3 -0.01183 0.00334 0.00546
Zn4 -0.00245 -0.00484 0.00089
Zn5 0.00075 0.00014 -0.00159
Zn6 -0.00129 0.00342 -0.00204
Zn7 -0.02411 -0.00783 0.03825
Zn8 -0.00953 -0.03354 -0.00225
Ce1 -0.00010 -0.00085 -0.00021
Ce2 0.00016 0.00088 -0.00008
Ce3 -0.00431 -0.00187 -0.00115
Ce4 -0.00010 -0.00866 0.00310
Ce5 0.00330 -0.00117 0.00877
Ce6 0.00088 0.00203 0.00183
Ce7 -0.00009 0.00011 -0.00157
Ce8 0.00003 -0.00015 -0.00173
Ce9 -0.00013 -0.00391 -0.00143
Ce10 -0.00614 -0.00082 0.00123
Ce11 0.00711 0.00622 -0.00278
Ce12 0.00260 0.00506 -0.00600
Tl1 -0.00530 -0.00469 0.00208
Tl2 -0.02379 -0.00881 -0.02383
Tl3 0.00514 -0.00069 -0.00086
Tl4 -0.00476 -0.00141 0.00176
Tl5 -0.00066 0.00774 -0.00100
Tl6 0.00227 -0.00210 0.00090
Tl7 0.00121 0.00232 0.00165
Tl8 0.00460 0.00083 -0.00365

O36 moved by 0.00002 0.01500 -0.00001
O1 -0.00552 0.02407 -0.00258
O2 -0.00024 -0.00063 -0.00806
O3 -0.00186 0.00005 -0.02093
O4 0.00026 -0.00076 -0.00028
O5 0.00264 -0.00104 -0.00100
O6 -0.00163 -0.00026 -0.00134
O7 0.01149 0.00554 -0.00397
O8 0.00429 0.00366 0.00104
O9 0.00005 -0.00027 0.00185
O10 -0.00110 0.00104 0.00014
O11 -0.00181 0.00054 0.00126
O12 0.00006 -0.00034 0.00067
O13 -0.00427 -0.00074 -0.00420
O14 0.00016 -0.00041 0.00132
O15 -0.00006 0.00014 0.00014
O16 0.00007 -0.00127 0.00044
O17 0.00150 -0.00015 -0.00077
O18 0.00848 0.01692 -0.00015
O19 0.00149 0.00606 -0.01073
O20 -0.00131 -0.00507 0.00234
O21 -0.00044 0.00061 0.00022
O22 0.00181 -0.00029 0.00244
O23 0.00189 -0.00056 0.00103
O24 -0.00137 0.00174 0.00197
O25 0.00219 0.00010 0.00447
O26 -0.00089 0.00131 0.00930
O27 0.00142 0.00012 0.00067
O28 -0.00009 -0.00021 0.00255
O29 0.00070 0.00084 0.00386
O30 -0.00064 -0.00049 0.00071
O31 0.00074 -0.00003 0.00134
O32 -0.00065 -0.00015 -0.00075
O33 0.00021 0.00114 -0.00039
O34 -0.00002 0.00006 0.00051
O35 0.00318 0.00090 -0.00099
O36 -0.05410 -0.16797 0.06206
Zn1 -0.00945 -0.00730 0.01235
Zn2 0.00040 0.00235 0.00160
Zn3 -0.01262 0.00146 0.00240
Zn4 0.00012 -0.00505 -0.00391
Zn5 -0.00134 -0.00218 -0.00014
Zn6 0.00024 0.00235 -0.00223
Zn7 0.02885 0.02479 -0.03909
Zn8 0.02791 0.10028 -0.01651
Ce1 -0.00036 -0.00075 -0.00120
Ce2 -0.00002 0.00079 -0.00116
Ce3 -0.00416 -0.00178 -0.00193
Ce4 -0.00525 -0.01190 0.00510
Ce5 0.00521 -0.00282 0.00688
Ce6 0.00097 0.00198 -0.00085
Ce7 0.00008 -0.00008 -0.00242
Ce8 0.00032 0.00005 -0.00237
Ce9 -0.00019 -0.00372 -0.00217
Ce10 -0.00392 0.00042 -0.00288
Ce11 0.00402 0.00654 -0.00479
Ce12 0.00169 0.00409 -0.00593
Tl1 -0.00462 0.00124 -0.00386
Tl2 0.01270 0.00732 0.01426
Tl3 0.00284 -0.00318 -0.00400
Tl4 -0.00237 -0.00407 0.00531
Tl5 -0.00567 0.00195 -0.00041
Tl6 0.00157 -0.00327 -0.00027
Tl7 -0.00309 0.00418 0.00535
Tl8 -0.00041 0.00219 -0.00127

O36 moved by -0.00002 -0.01500 0.00001
O1 0.00507 -0.01885 -0.00099
O2 0.00845 0.00257 0.00519
O3 0.00142 -0.00170 0.02683
O4 0.00119 0.00064 0.00019
O5 0.00090 0.00093 0.00106
O6 -0.00004 0.00142 -0.00111
O7 0.00935 0.00286 0.00095
O8 0.00271 0.00063 -0.00149
O9 0.00005 -0.00022 0.00190
O10 -0.00074 0.00094 0.00057
O11 -0.00225 0.00039 0.00210
O12 0.00002 -0.00084 0.00046
O13 -0.00437 -0.00192 -0.00553
O14 -0.00019 0.00022 0.00233
O15 -0.00009 0.00016 0.00011
O16 0.00001 -0.00089 0.00074
O17 0.00229 -0.00048 0.00041
O18 -0.00368 -0.02244 0.00284
O19 -0.01430 -0.00633 0.00427
O20 0.00012 -0.00799 -0.00005
O21 -0.00121 0.00052 -0.00047
O22 0.00140 -0.00081 0.00213
O23 0.00170 -0.00147 0.00072
O24 -0.00165 0.00118 0.00122
O25 -0.00081 -0.00051 0.00000
O26 0.00467 -0.00111 -0.00291
O27 0.00121 0.00004 0.00102
O28 -0.00008 -0.00011 0.00241
O29 0.00074 -0.00073 0.00391
O30 -0.00059 0.00172 0.00118
O31 0.00036 0.00003 -0.00013
O32 -0.00036 0.00004 -0.00126
O33 0.00021 0.00091 -0.00012
O34 -0.00001 0.00005 0.00062
O35 0.00243 0.00272 -0.00091
O36 0.06008 0.18145 -0.07103
Zn1 -0.01217 -0.01053 0.00601
Zn2 0.00140 0.00068 0.00185
Zn3 -0.01187 0.00448 0.00565
Zn4 -0.00303 -0.00033 0.00473
Zn5 0.00229 0.00198 -0.00147
Zn6 -0.00036 0.00267 -0.00196
Zn7 -0.00979 -0.00812 0.02598
Zn8 -0.03504 -0.11830 0.00973
Ce1 -0.00053 -0.00111 -0.00175
Ce2 -0.00005 0.00110 -0.00144
Ce3 -0.00436 -0.00152 -0.00239
Ce4 -0.00177 -0.00718 0.00064
Ce5 0.00467 0.00254 0.00545
Ce6 0.00046 0.00177 0.00017
Ce7 0.00013 0.00061 -0.00246
Ce8 0.00051 -0.00067 -0.00282
Ce9 0.00038 -0.00388 -0.00218
Ce10 -0.00075 -0.00357 0.00098
Ce11 0.00042 0.00583 -0.00196
Ce12 0.00293 0.00529 -0.00749
Tl1 -0.00234 -0.00653 -0.00247
Tl2 -0.01305 -0.00717 -0.01169
Tl3 0.00104 0.00235 0.00029
Tl4 -0.00584 -0.00056 -0.00027
Tl5 0.00769 0.01126 -0.00025
Tl6 0.00164 -0.00216 0.00033
Tl7 0.00165 -0.00204 0.00344
Tl8 0.00177 0.00019 -0.00177

O36 moved by 0.00237 0.00181 0.01470
O1 -0.00064 0.00471 -0.00726
O2 0.01765 -0.00786 0.02085
O3 -0.00286 -0.01109 0.01936
O4 -0.00072 0.00058 0.00365
O5 0.00082 -0.00161 -0.00123
O6 -0.00043 -0.00093 0.00288
O7 0.00899 0.00245 0.00239
O8 0.00412 0.00327 -0.00154
O9 0.00006 -0.00028 0.00519
O10 -0.00095 0.00102 0.00353
O11 -0.00128 0.00034 0.00466
O12 0.00018 -0.00039 0.00369
O13 -0.00402 -0.00288 -0.00665
O14 -0.00044 -0.00040 0.00658
O15 -0.00006 0.00017 0.00351
O16 0.00009 -0.00113 0.00375
O17 0.00116 -0.00049 0.00276
O18 0.00925 0.00020 -0.00304
O19 -0.00862 -0.00278 0.00091
O20 -0.00134 -0.00555 -0.00090
O21 0.00012 0.00087 0.00325
O22 0.00131 0.00049 0.00581
O23 0.00161 0.00029 0.00368
O24 -0.00033 0.00143 0.00496
O25 0.00103 -0.00103 -0.00024
O26 -0.00664 0.01062 0.02105
O27 0.00136 -0.00001 0.00428
O28 -0.00010 -0.00013 0.00603
O29 0.00057 0.00072 0.00680
O30 -0.00058 -0.00014 0.00382
O31 0.00030 0.00019 0.00505
O32 -0.00025 0.00004 0.00208
O33 0.00013 0.00108 0.00319
O34 0.00001 -0.00002 0.00406
O35 0.00345 0.00248 -0.00261
O36 0.02015 0.03354 -0.19699
Zn1 -0.00974 -0.00814 0.00434
Zn2 0.00021 0.00297 -0.00023
Zn3 -0.01267 0.00240 0.00716
Zn4 -0.00054 -0.00720 0.00312
Zn5 0.00151 0.00204 -0.00149
Zn6 0.00074 0.00133 -0.00320
Zn7 -0.04010 -0.02171 0.07500
Zn8 -0.00731 -0.01467 0.00728
Ce1 -0.00108 -0.00088 -0.00822
Ce2 -0.00009 0.00088 -0.00764
Ce3 -0.00352 -0.00104 -0.00835
Ce4 -0.00230 -0.00781 -0.00111
Ce5 0.00403 0.00679 0.00045
Ce6 0.00066 0.00120 -0.00803
Ce7 0.00006 -0.00031 -0.00910
Ce8 0.00111 0.00017 -0.00967
Ce9 0.00024 -0.00323 -0.00872
Ce10 -0.00637 -0.00696 -0.00989
Ce11 0.00753 0.00421 -0.00932
Ce12 0.00230 0.00443 -0.01328
Tl1 -0.01043 0.00079 -0.00068
Tl2 0.03511 0.01162 0.05188
Tl3 0.00284 0.00188 0.00342
Tl4 -0.00484 -0.00146 0.00449
Tl5 -0.00045 0.00667 0.00115
Tl6 0.00081 -0.00373 -0.00344
Tl7 -0.00014 0.00075 0.00493
Tl8 -0.00061 0.00130 0.00190

O36 moved by -0.00237 -0.00181 -0.01470
O1 -0.00007 0.00108 0.00366
O2 -0.00965 0.01008 -0.02425
O3 0.00232 0.00905 -0.01347
O4 0.00217 -0.00069 -0.00372
O5 0.00272 0.00148 0.00124
O6 -0.00125 0.00206 -0.00532
O7 0.01185 0.00595 -0.00543
O8 0.00288 0.00102 0.00115
O9 0.00005 -0.00022 -0.00143
O10 -0.00089 0.00097 -0.00281
O11 -0.00281 0.00060 -0.00127
O12 -0.00010 -0.00079 -0.00255
O13 -0.00465 0.00024 -0.00302
O14 0.00042 0.00020 -0.00293
O15 -0.00009 0.00013 -0.00325
O16 -0.00001 -0.00104 -0.00256
O17 0.00267 -0.00015 -0.00310
O18 -0.00415 -0.00568 0.00571
O19 -0.00444 0.00228 -0.00726
O20 0.00014 -0.00755 0.00322
O21 -0.00176 0.00026 -0.00347
O22 0.00190 -0.00157 -0.00120
O23 0.00197 -0.00229 -0.00193
O24 -0.00267 0.00149 -0.00174
O25 0.00031 0.00063 0.00461
O26 0.01057 -0.01064 -0.01486
O27 0.00126 0.00017 -0.00258
O28 -0.00006 -0.00019 -0.00106
O29 0.00088 -0.00063 0.00099
O30 -0.00065 0.00140 -0.00190
O31 0.00080 -0.00019 -0.00383
O32 -0.00077 -0.00015 -0.00407
O33 0.00028 0.00097 -0.00369
O34 -0.00004 0.00012 -0.00291
O35 0.00214 0.00115 0.00078
O36 -0.02486 -0.03633 0.19393
Zn1 -0.01187 -0.00968 0.01401
Zn2 0.00158 0.00009 0.00368
Zn3 -0.01184 0.00357 0.00080
Zn4 -0.00235 0.00183 -0.00241
Zn5 -0.00056 -0.00221 -0.00009
Zn6 -0.00085 0.00366 -0.00098
Zn7 0.06341 0.04203 -0.09375
Zn8 0.00413 0.00809 -0.01693
Ce1 0.00020 -0.00098 0.00524
Ce2 0.00002 0.00100 0.00501
Ce3 -0.00499 -0.00227 0.00400
Ce4 -0.00470 -0.01124 0.00673
Ce5 0.00586 -0.00715 0.01184
Ce6 0.00078 0.00255 0.00730
Ce7 0.00015 0.00085 0.00418
Ce8 -0.00028 -0.00080 0.00446
Ce9 -0.00006 -0.00437 0.00434
Ce10 0.00171 0.00386 0.00799
Ce11 -0.00311 0.00816 0.00253
Ce12 0.00233 0.00493 -0.00015
Tl1 0.00353 -0.00612 -0.00573
Tl2 -0.03268 -0.01032 -0.04587
Tl3 0.00109 -0.00273 -0.00714
Tl4 -0.00335 -0.00319 0.00062
Tl5 0.00255 0.00651 -0.00179
Tl6 0.00238 -0.00174 0.00345
Tl7 -0.00136 0.00143 0.00392
Tl8 0.00193 0.00109 -0.00489

Zn1 moved by 0.01500 0.00000 -0.00004
O1 0.00072 0.00198 -0.00082
O2 0.00431 0.00098 -0.00183
O3 0.00163 0.00413 0.02175
O4 0.00761 -0.02082 -0.00872
O5 -0.00353 0.00089 -0.00160
O6 0.11003 -0.01286 0.04970
O7 0.04770 0.05181 -0.02080
O8 0.00364 0.00223 -0.00029
O9 0.00298 -0.00058 0.00234
O10 0.00377 0.00083 0.00145
O11 -0.00201 0.00057 0.00163
O12 0.00014 -0.00057 -0.00002
O13 -0.00438 -0.00120 -0.00510
O14 0.00009 -0.00010 0.00156
O15 0.00023 -0.00006 -0.00570
O16 -0.00073 0.00069 0.00387
O17 0.00187 -0.00025 -0.00038
O18 0.00254 -0.00255 0.00114
O19 -0.00637 -0.00005 -0.00319
O20 -0.00061 -0.00661 0.00111
O21 -0.00910 -0.00232 -0.00117
O22 -0.00828 0.00287 0.00149
O23 0.00516 0.00062 0.00337
O24 -0.00426 -0.00229 0.00164
O25 0.00340 -0.00230 -0.00044
O26 0.00182 -0.00001 0.00311
O27 -0.00190 0.00034 0.00079
O28 -0.00254 -0.00043 0.00169
O29 0.00067 0.00004 0.00397
O30 -0.00068 0.00061 0.00097
O31 0.00052 -0.00010 0.00032
O32 -0.00047 -0.00017 -0.00115
O33 0.00000 0.00027 0.00161
O34 0.00022 0.00010 -0.00122
O35 0.00289 0.00164 -0.00128
O36 0.00240 0.00218 -0.00228
Zn1 -0.20439 -0.03781 -0.04492
Zn2 0.01955 0.00007 -0.00130
Zn3 -0.01225 0.00299 0.00414
Zn4 -0.00131 -0.00274 0.00040
Zn5 0.01266 0.01647 0.01501
Zn6 -0.00267 0.00161 -0.00145
Zn7 0.00958 0.00884 -0.00657
Zn8 -0.00118 -0.00389 -0.00352
Ce1 -0.00153 -0.00064 -0.00163
Ce2 -0.00276 0.00067 -0.00107
Ce3 -0.00431 -0.01941 0.00976
Ce4 -0.00338 -0.00953 0.00303
Ce5 0.00479 -0.00038 0.00666
Ce6 0.00023 0.02218 0.01414
Ce7 0.00262 0.00006 -0.00155
Ce8 0.00147 -0.00008 -0.00225
Ce9 0.00811 -0.00801 -0.00997
Ce10 -0.00249 -0.00137 -0.00050
Ce11 0.00237 0.00618 -0.00312
Ce12 0.01546 0.01333 -0.02262
Tl1 -0.00383 -0.00245 -0.00298
Tl2 -0.00185 0.00107 -0.00350
Tl3 0.00189 -0.00059 -0.00203
Tl4 -0.00668 -0.00632 -0.00238
Tl5 0.00079 0.00640 0.00031
Tl6 0.00336 -0.00263 -0.00007
Tl7 0.00489 -0.00495 0.01140
Tl8 0.00143 0.00151 -0.00092

Zn1 moved by -0.01500 0.00000 0.00004
O1 -0.00133 0.00361 -0.00277
O2 0.00383 0.00104 -0.00113
O3 -0.00176 -0.00555 -0.01530
O4 -0.00563 0.02003 0.00817
O5 0.00705 -0.00101 0.00170
O6 -0.10314 0.01263 -0.04664
O7 -0.02803 -0.04640 0.01926
O8 0.00336 0.00207 -0.00013
O9 -0.00288 0.00009 0.00142
O10 -0.00560 0.00115 -0.00073
O11 -0.00206 0.00037 0.00174
O12 -0.00006 -0.00060 0.00116
O13 -0.00426 -0.00143 -0.00461
O14 -0.00012 -0.00010 0.00208
O15 -0.00039 0.00036 0.00593
O16 0.00080 -0.00285 -0.00269
O17 0.00194 -0.00039 0.00003
O18 0.00237 -0.00300 0.00151
O19 -0.00655 -0.00027 -0.00321
O20 -0.00058 -0.00646 0.00120
O21 0.00743 0.00341 0.00085
O22 0.01149 -0.00395 0.00304
O23 -0.00156 -0.00263 -0.00163
O24 0.00123 0.00521 0.00155
O25 -0.00206 0.00193 0.00487
O26 0.00197 0.00007 0.00322
O27 0.00452 -0.00018 0.00090
O28 0.00237 0.00010 0.00327
O29 0.00078 0.00005 0.00380
O30 -0.00055 0.00063 0.00093
O31 0.00058 0.00010 0.00089
O32 -0.00055 0.00006 -0.00085
O33 0.00041 0.00177 -0.00211
O34 -0.00025 0.00000 0.00234
O35 0.00273 0.00198 -0.00059
O36 -0.00019 -0.00052 -0.00373
Zn1 0.17450 0.02497 0.05596
Zn2 -0.01753 0.00293 0.00483
Zn3 -0.01225 0.00296 0.00388
Zn4 -0.00158 -0.00263 0.00037
Zn5 -0.01174 -0.01696 -0.01683
Zn6 0.00254 0.00336 -0.00273
Zn7 0.00955 0.00864 -0.00633
Zn8 -0.00222 -0.00352 -0.00600
Ce1 0.00065 -0.00122 -0.00134
Ce2 0.00268 0.00121 -0.00154
Ce3 -0.00420 0.01606 -0.01400
Ce4 -0.00364 -0.00955 0.00269
Ce5 0.00510 0.00004 0.00568
Ce6 0.00118 -0.01831 -0.01467
Ce7 -0.00241 0.00048 -0.00334
Ce8 -0.00064 -0.00054 -0.00295
Ce9 -0.00785 0.00046 0.00568
Ce10 -0.00215 -0.00173 -0.00140
Ce11 0.00203 0.00620 -0.00363
Ce12 -0.01084 -0.00398 0.00924
Tl1 -0.00305 -0.00284 -0.00335
Tl2 0.00143 -0.00075 0.00612
Tl3 0.00200 -0.00026 -0.00172
Tl4 -0.00159 0.00169 0.00743
Tl5 0.00129 0.00678 -0.00097
Tl6 -0.00014 -0.00279 0.00012
Tl7 -0.00632 0.00722 -0.00272
Tl8 -0.00008 0.00086 -0.00213

Zn1 moved by 0.00002 0.01500 -0.00001
O1 -0.00101 0.00321 -0.00342
O2 0.00386 0.00084 -0.00139
O3 0.00435 0.00052 0.02327
O4 -0.02185 0.11636 0.04654
O5 -0.00070 0.00310 -0.00257
O6 -0.01274 0.00535 -0.00731
O7 0.05701 0.06671 -0.02823
O8 0.00332 0.00219 -0.00051
O9 -0.00079 -0.00019 -0.00329
O10 0.00125 0.00015 0.00398
O11 -0.00204 0.00040 0.00190
O12 -0.00003 -0.00051 0.00051
O13 -0.00436 -0.00149 -0.00485
O14 -0.00006 -0.00014 0.00169
O15 -0.00026 0.00244 0.00045
O16 -0.00028 0.00420 0.00165
O17 0.00189 -0.00037 -0.00008
O18 0.00192 -0.00275 0.00106
O19 -0.00646 -0.00025 -0.00348
O20 -0.00053 -0.00649 0.00107
O21 0.00195 0.00274 0.00191
O22 -0.00262 -0.00174 0.00185
O23 -0.00080 -0.00889 -0.00023
O24 0.00159 -0.01034 0.00056
O25 0.00169 -0.00568 0.00067
O26 0.00188 0.00011 0.00303
O27 0.00043 -0.00005 0.00281
O28 0.00018 0.00007 0.00048
O29 0.00079 0.00012 0.00392
O30 -0.00057 0.00055 0.00084
O31 0.00053 0.00009 0.00044
O32 -0.00048 0.00002 -0.00146
O33 0.00035 -0.00258 -0.00031
O34 -0.00015 -0.00216 0.00000
O35 0.00278 0.00202 -0.00092
O36 0.00283 0.00244 -0.00269
Zn1 -0.03872 -0.23194 -0.03388
Zn2 0.00057 -0.00141 0.00169
Zn3 -0.01220 0.00290 0.00413
Zn4 -0.00159 -0.00275 0.00079
Zn5 0.01855 0.01217 0.01645
Zn6 -0.00108 0.02095 -0.00435
Zn7 0.00970 0.00889 -0.00656
Zn8 -0.00141 -0.00379 -0.00348
Ce1 -0.00059 0.00155 -0.00095
Ce2 -0.00032 -0.00176 -0.00132
Ce3 -0.01059 0.00504 -0.00961
Ce4 -0.00358 -0.00954 0.00293
Ce5 0.00497 0.00001 0.00620
Ce6 0.01761 0.00266 0.01311
Ce7 0.00039 -0.00092 -0.00264
Ce8 0.00060 0.00082 -0.00237
Ce9 -0.01704 -0.00200 0.01188
Ce10 -0.00214 -0.00171 -0.00078
Ce11 0.00202 0.00609 -0.00319
Ce12 0.01486 0.01692 -0.02404
Tl1 -0.00322 -0.00250 -0.00315
Tl2 0.00085 -0.00006 -0.00511
Tl3 0.00177 -0.00025 -0.00168
Tl4 -0.00957 0.00362 0.01000
Tl5 0.00139 0.00713 0.00049
Tl6 0.00158 -0.00077 -0.00053
Tl7 -0.00623 -0.00037 -0.00151
Tl8 0.00066 0.00109 -0.00041

Zn1 moved by -0.00002 -0.01500 0.00001
O1 0.00041 0.00238 -0.00016
O2 0.00428 0.00118 -0.00156
O3 -0.00454 -0.00181 -0.01701
O4 0.02083 -0.10731 -0.04155
O5 0.00426 -0.00322 0.00262
O6 0.01011 -0.00384 0.00421
O7 -0.04039 -0.06196 0.02793
O8 0.00368 0.00211 0.00010
O9 0.00089 -0.00032 0.00702
O10 -0.00308 0.00183 -0.00327
O11 -0.00203 0.00053 0.00148
O12 0.00011 -0.00066 0.00063
O13 -0.00428 -0.00114 -0.00486
O14 0.00003 -0.00005 0.00195
O15 0.00011 -0.00214 -0.00018
O16 0.00036 -0.00635 -0.00046
O17 0.00192 -0.00027 -0.00027
O18 0.00299 -0.00280 0.00159
O19 -0.00646 -0.00007 -0.00292
O20 -0.00066 -0.00658 0.00124
O21 -0.00358 -0.00159 -0.00217
O22 0.00583 0.00063 0.00272
O23 0.00436 0.00686 0.00191
O24 -0.00461 0.01327 0.00261
O25 -0.00035 0.00530 0.00382
O26 0.00192 -0.00005 0.00330
O27 0.00218 0.00020 -0.00112
O28 -0.00035 -0.00039 0.00447
O29 0.00065 -0.00002 0.00385
O30 -0.00065 0.00069 0.00106
O31 0.00057 -0.00009 0.00077
O32 -0.00054 -0.00013 -0.00054
O33 0.00006 0.00462 -0.00020
O34 0.00012 0.00227 0.00112
O35 0.00284 0.00160 -0.00095
O36 -0.00062 -0.00079 -0.00332
Zn1 0.02472 0.20788 0.04452
Zn2 0.00118 0.00445 0.00178
Zn3 -0.01230 0.00305 0.00388
Zn4 -0.00130 -0.00262 -0.00003
Zn5 -0.01793 -0.01243 -0.01830
Zn6 0.00092 -0.01577 0.00024
Zn7 0.00943 0.00859 -0.00633
Zn8 -0.00197 -0.00361 -0.00604
Ce1 -0.00029 -0.00341 -0.00201
Ce2 0.00025 0.00364 -0.00130
Ce3 0.00216 -0.00828 0.00534
Ce4 -0.00345 -0.00954 0.00279
Ce5 0.00492 -0.00035 0.00613
Ce6 -0.01606 0.00104 -0.01365
Ce7 -0.00018 0.00146 -0.00226
Ce8 0.00023 -0.00145 -0.00283
Ce9 0.01718 -0.00557 -0.01616
Ce10 -0.00250 -0.00140 -0.00113
Ce11 0.00238 0.00628 -0.00356
Ce12 -0.01026 -0.00756 0.01066
Tl1 -0.00366 -0.00279 -0.00318
Tl2 -0.00124 0.00035 0.00769
Tl3 0.00212 -0.00060 -0.00208
Tl4 0.00148 -0.00830 -0.00507
Tl5 0.00070 0.00605 -0.00117
Tl6 0.00164 -0.00465 0.00058
Tl7 0.00481 0.00244 0.01028
Tl8 0.00070 0.00128 -0.00262

Zn1 moved by 0.00237 0.00181 0.01470
O1 0.00165 0.00049 -0.00470
O2 0.00432 0.00131 -0.00480
O3 0.01261 0.01394 0.09128
O4 -0.01390 0.06483 0.02917
O5 -0.00317 -0.00026 0.00460
O6 0.07790 -0.01031 0.03807
O7 0.00093 -0.00935 0.00676
O8 0.00340 0.00202 -0.00252
O9 0.00083 -0.00186 -0.00211
O10 -0.00001 0.00221 -0.00258
O11 -0.00217 0.00044 -0.00145
O12 -0.00009 -0.00054 -0.00248
O13 -0.00395 -0.00132 -0.00777
O14 -0.00012 -0.00002 -0.00090
O15 -0.00149 0.00059 -0.00432
O16 0.00116 -0.00051 -0.00224
O17 0.00181 -0.00016 -0.00290
O18 0.00060 -0.00441 -0.00220
O19 -0.00600 0.00028 -0.00694
O20 -0.00040 -0.00612 -0.00176
O21 -0.00327 -0.00239 0.00322
O22 -0.00112 0.00291 0.00538
O23 -0.00054 -0.00308 0.00458
O24 0.00200 -0.00050 0.00418
O25 0.00030 -0.00466 0.00689
O26 0.00228 -0.00028 0.00070
O27 0.00049 0.00041 -0.00117
O28 -0.00081 -0.00037 0.00003
O29 0.00083 0.00002 0.00075
O30 -0.00060 0.00051 -0.00159
O31 0.00058 -0.00027 -0.00207
O32 -0.00052 -0.00009 -0.00400
O33 0.00045 0.00046 -0.00218
O34 -0.00016 -0.00032 -0.00185
O35 0.00279 0.00154 -0.00375
O36 0.00200 0.00434 -0.00816
Zn1 -0.09538 -0.07894 -0.18845
Zn2 0.00880 0.00078 -0.00538
Zn3 -0.01230 0.00315 0.00686
Zn4 -0.00164 -0.00305 0.00323
Zn5 0.01904 0.01914 -0.00589
Zn6 -0.00007 0.00888 -0.00849
Zn7 0.00905 0.00872 -0.00333
Zn8 -0.00093 -0.00166 0.00679
Ce1 -0.00035 -0.00056 0.00410
Ce2 -0.00054 0.00057 0.00648
Ce3 0.00247 -0.01440 0.00561
Ce4 -0.00366 -0.00956 0.00884
Ce5 0.00445 -0.00063 0.01166
Ce6 0.01479 0.01910 0.01478
Ce7 0.00067 0.00032 0.00331
Ce8 0.00041 -0.00024 0.00234
Ce9 -0.00964 0.00230 0.00442
Ce10 -0.00248 -0.00127 0.00446
Ce11 0.00213 0.00565 0.00193
Ce12 -0.00234 0.00035 -0.00197
Tl1 -0.00353 -0.00258 -0.00077
Tl2 -0.00889 -0.01057 0.00716
Tl3 0.00213 -0.00007 0.00083
Tl4 -0.01413 0.00982 0.00277
Tl5 0.00131 0.00699 0.00005
Tl6 0.00099 -0.00266 -0.00631
Tl7 0.01066 -0.01004 0.00512
Tl8 0.00042 0.00105 -0.00125

Zn1 moved by -0.00237 -0.00181 -0.01470
O1 -0.00225 0.00510 0.00110
O2 0.00382 0.00071 0.00184
O3 -0.01449 -0.01737 -0.09576
O4 0.01460 -0.06304 -0.02944
O5 0.00677 0.00015 -0.00457
O6 -0.07604 0.01070 -0.03995
O7 0.02032 0.01828 -0.01035
O8 0.00360 0.00228 0.00210
O9 -0.00072 0.00133 0.00585
O10 -0.00182 -0.00021 0.00330
O11 -0.00190 0.00050 0.00482
O12 0.00017 -0.00063 0.00361
O13 -0.00469 -0.00130 -0.00194
O14 0.00008 -0.00017 0.00455
O15 0.00131 -0.00029 0.00456
O16 -0.00107 -0.00165 0.00343
O17 0.00200 -0.00047 0.00254
O18 0.00431 -0.00115 0.00484
O19 -0.00691 -0.00059 0.00053
O20 -0.00079 -0.00696 0.00407
O21 0.00161 0.00353 -0.00351
O22 0.00433 -0.00401 -0.00083
O23 0.00415 0.00107 -0.00286
O24 -0.00503 0.00342 -0.00101
O25 0.00103 0.00433 -0.00247
O26 0.00151 0.00035 0.00563
O27 0.00213 -0.00025 0.00287
O28 0.00064 0.00005 0.00494
O29 0.00062 0.00008 0.00702
O30 -0.00062 0.00072 0.00349
O31 0.00052 0.00026 0.00328
O32 -0.00050 -0.00003 0.00199
O33 -0.00003 0.00158 0.00167
O34 0.00013 0.00042 0.00298
O35 0.00282 0.00208 0.00189
O36 0.00021 -0.00268 0.00213
Zn1 0.07182 0.06102 0.21717
Zn2 -0.00700 0.00226 0.00887
Zn3 -0.01221 0.00281 0.00116
Zn4 -0.00125 -0.00233 -0.00246
Zn5 -0.01835 -0.01962 0.00440
Zn6 -0.00004 -0.00388 0.00433
Zn7 0.01008 0.00876 -0.00956
Zn8 -0.00247 -0.00575 -0.01629
Ce1 -0.00053 -0.00130 -0.00705
Ce2 0.00046 0.00130 -0.00906
Ce3 -0.01092 0.01102 -0.00995
Ce4 -0.00336 -0.00953 -0.00313
Ce5 0.00543 0.00028 0.00068
Ce6 -0.01313 -0.01509 -0.01532
Ce7 -0.00045 0.00022 -0.00819
Ce8 0.00041 -0.00039 -0.00754
Ce9 0.00980 -0.00987 -0.00879
Ce10 -0.00216 -0.00183 -0.00636
Ce11 0.00227 0.00674 -0.00868
Ce12 0.00699 0.00903 -0.01147
Tl1 -0.00335 -0.00270 -0.00556
Tl2 0.00867 0.01110 -0.00465
Tl3 0.00176 -0.00078 -0.00459
Tl4 0.00609 -0.01465 0.00227
Tl5 0.00078 0.00620 -0.00073
Tl6 0.00222 -0.00277 0.00640
Tl7 -0.01226 0.01238 0.00364
Tl8 0.00094 0.00131 -0.00180

Zn2 moved by 0.01500 0.00000 -0.00004
O1 -0.00097 0.00319 -0.00383
O2 0.00376 0.00095 -0.00066
O3 -0.00391 -0.00135 0.00059
O4 -0.00586 0.00302 -0.00051
O5 0.04433 -0.01963 -0.05872
O6 0.07321 -0.00344 -0.02047
O7 0.00087 0.00592 -0.00526
O8 0.00326 0.00215 0.00023
O9 -0.00250 0.00012 0.00289
O10 -0.00402 0.00072 0.00104
O11 -0.00204 0.00040 0.00245
O12 0.00009 -0.00057 0.00164
O13 -0.00432 -0.00137 -0.00418
O14 0.00005 -0.00014 0.00251
O15 0.00043 0.00032 0.00623
O16 -0.00065 -0.00131 -0.00178
O17 0.00197 -0.00041 0.00044
O18 0.00177 -0.00260 0.00273
O19 -0.00658 -0.00034 -0.00258
O20 -0.00052 -0.00630 0.00187
O21 0.00857 -0.00190 -0.00228
O22 0.01187 0.00252 -0.00206
O23 0.00240 -0.00162 -0.00136
O24 -0.00248 0.00196 0.00137
O25 -0.00227 0.00010 0.00239
O26 0.00209 0.00014 0.00376
O27 0.00366 -0.00036 0.00099
O28 0.00244 0.00026 0.00214
O29 0.00064 0.00009 0.00441
O30 -0.00063 0.00061 0.00143
O31 0.00057 0.00015 0.00123
O32 -0.00055 0.00003 -0.00020
O33 0.00001 0.00111 -0.00119
O34 0.00022 -0.00007 0.00223
O35 0.00263 0.00190 0.00000
O36 0.00001 0.00031 -0.00346
Zn1 0.00765 -0.00921 0.01433
Zn2 -0.15463 0.01918 0.10567
Zn3 -0.01220 0.00276 0.00317
Zn4 -0.00185 -0.00287 0.00011
Zn5 0.01351 -0.00771 -0.00633
Zn6 0.00151 0.00140 -0.00110
Zn7 0.00944 0.00883 -0.00674
Zn8 -0.00088 -0.00360 -0.00478
Ce1 0.00027 -0.00102 -0.00275
Ce2 0.00236 0.00098 -0.00343
Ce3 -0.00675 0.02034 -0.01620
Ce4 -0.00351 -0.00963 0.00159
Ce5 0.00509 0.00008 0.00475
Ce6 -0.00258 -0.01916 -0.01269
Ce7 -0.00227 0.00012 -0.00388
Ce8 -0.00030 -0.00023 -0.00337
Ce9 0.00799 0.00072 0.00577
Ce10 -0.00222 -0.00175 -0.00233
Ce11 0.00213 0.00633 -0.00484
Ce12 0.00534 -0.00126 0.00396
Tl1 -0.00296 -0.00262 -0.00400
Tl2 0.00115 0.00047 0.00338
Tl3 0.00185 -0.00048 -0.00211
Tl4 -0.00094 -0.00042 0.00654
Tl5 0.00161 0.00693 -0.00045
Tl6 -0.00014 -0.00253 -0.00045
Tl7 0.00599 0.00893 -0.00163
Tl8 -0.00217 0.00092 -0.00624

Zn2 moved by -0.01500 0.00000 0.00004
O1 0.00036 0.00241 0.00026
O2 0.00438 0.00107 -0.00229
O3 0.00348 -0.00032 0.00512
O4 0.00732 -0.00316 0.00037
O5 -0.04043 0.01890 0.05628
O6 -0.08279 0.00489 0.02187
O7 0.01993 0.00259 0.00211
O8 0.00374 0.00215 -0.00064
O9 0.00259 -0.00062 0.00087
O10 0.00216 0.00127 -0.00034
O11 -0.00202 0.00054 0.00092
O12 -0.00001 -0.00060 -0.00050
O13 -0.00432 -0.00125 -0.00553
O14 -0.00008 -0.00005 0.00114
O15 -0.00057 -0.00002 -0.00600
O16 0.00074 -0.00087 0.00294
O17 0.00184 -0.00023 -0.00079
O18 0.00317 -0.00294 -0.00008
O19 -0.00634 0.00002 -0.00382
O20 -0.00067 -0.00677 0.00044
O21 -0.01029 0.00250 0.00191
O22 -0.00870 -0.00314 0.00648
O23 0.00116 -0.00039 0.00308
O24 -0.00050 0.00099 0.00182
O25 0.00360 -0.00047 0.00205
O26 0.00171 -0.00007 0.00257
O27 -0.00103 0.00052 0.00073
O28 -0.00260 -0.00059 0.00285
O29 0.00081 0.00001 0.00336
O30 -0.00059 0.00062 0.00047
O31 0.00053 -0.00015 -0.00001
O32 -0.00047 -0.00015 -0.00180
O33 0.00041 0.00094 0.00068
O34 -0.00025 0.00017 -0.00110
O35 0.00299 0.00172 -0.00186
O36 0.00219 0.00131 -0.00255
Zn1 -0.02947 -0.00855 0.00406
Zn2 0.16417 -0.01571 -0.10327
Zn3 -0.01231 0.00320 0.00484
Zn4 -0.00104 -0.00251 0.00065
Zn5 -0.01244 0.00734 0.00455
Zn6 -0.00163 0.00360 -0.00307
Zn7 0.00969 0.00865 -0.00616
Zn8 -0.00251 -0.00381 -0.00479
Ce1 -0.00115 -0.00085 -0.00022
Ce2 -0.00243 0.00091 0.00082
Ce3 -0.00162 -0.02375 0.01190
Ce4 -0.00352 -0.00945 0.00412
Ce5 0.00480 -0.00042 0.00759
Ce6 0.00407 0.02298 0.01206
Ce7 0.00248 0.00041 -0.00103
Ce8 0.00112 -0.00040 -0.00184
Ce9 -0.00787 -0.00826 -0.01008
Ce10 -0.00242 -0.00136 0.00043
Ce11 0.00226 0.00605 -0.00191
Ce12 -0.00088 0.01050 -0.01722
Tl1 -0.00393 -0.00267 -0.00233
Tl2 -0.00151 -0.00012 -0.00076
Tl3 0.00204 -0.00038 -0.00164
Tl4 -0.00723 -0.00425 -0.00153
Tl5 0.00048 0.00625 -0.00021
Tl6 0.00334 -0.00288 0.00053
Tl7 -0.00740 -0.00669 0.01034
Tl8 0.00353 0.00146 0.00321

Zn2 moved by 0.00002 0.01500 -0.00001
O1 -0.00089 0.00304 -0.00373
O2 0.00407 0.00086 -0.00144
O3 0.00044 0.00061 0.00256
O4 -0.00140 0.00001 0.00194
O5 -0.01510 0.01015 0.02038
O6 -0.00347 0.00966 -0.00161
O7 0.01481 0.00581 -0.00234
O8 0.00333 0.00218 -0.00056
O9 -0.00055 -0.00028 -0.00050
O10 -0.00094 0.00102 0.00266
O11 -0.00204 0.00049 0.00171
O12 0.00004 -0.00052 0.00038
O13 -0.00431 -0.00141 -0.00492
O14 0.00002 -0.00014 0.00173
O15 0.00005 0.00459 0.00001
O16 -0.00013 0.00492 -0.00029
O17 0.00190 -0.00029 0.00007
O18 0.00253 -0.00299 0.00118
O19 -0.00654 -0.00026 -0.00346
O20 -0.00051 -0.00654 0.00087
O21 0.00570 0.05806 0.01796
O22 -0.00644 0.04946 -0.01671
O23 0.00081 -0.00889 0.00080
O24 -0.00166 -0.00896 0.00212
O25 -0.00092 -0.00122 0.00250
O26 0.00183 0.00016 0.00298
O27 0.00132 0.00028 0.00655
O28 0.00092 -0.00054 -0.00371
O29 0.00072 0.00012 0.00363
O30 -0.00063 0.00053 0.00078
O31 0.00055 0.00000 -0.00004
O32 -0.00051 -0.00009 -0.00133
O33 0.00017 -0.00322 -0.00076
O34 -0.00007 -0.00416 0.00085
O35 0.00284 0.00188 -0.00113
O36 0.00189 0.00166 -0.00175
Zn1 -0.01218 -0.01185 0.00906
Zn2 0.01713 -0.15318 -0.01926
Zn3 -0.01226 0.00299 0.00418
Zn4 -0.00149 -0.00280 0.00095
Zn5 -0.00643 0.00212 0.00469
Zn6 0.00034 0.00440 -0.00288
Zn7 0.00978 0.00886 -0.00673
Zn8 -0.00153 -0.00452 -0.00446
Ce1 -0.00020 0.00046 -0.00130
Ce2 0.00023 -0.00049 -0.00093
Ce3 0.01721 0.00235 -0.01955
Ce4 -0.00362 -0.00954 0.00311
Ce5 0.00503 -0.00004 0.00630
Ce6 -0.01813 0.00865 0.01394
Ce7 -0.00014 -0.00340 -0.00188
Ce8 0.00018 0.00306 -0.00235
Ce9 0.02062 0.00415 0.01357
Ce10 -0.00240 -0.00165 -0.00055
Ce11 0.00226 0.00609 -0.00284
Ce12 -0.01568 0.00997 -0.02040
Tl1 -0.00365 -0.00261 -0.00309
Tl2 -0.00149 -0.00105 -0.00023
Tl3 0.00185 -0.00021 -0.00164
Tl4 0.00052 -0.00179 0.00546
Tl5 0.00131 0.00708 0.00014
Tl6 0.00007 0.01519 0.00034
Tl7 0.00404 0.00108 -0.00115
Tl8 0.00092 0.00078 0.00021

Zn2 moved by -0.00002 -0.01500 0.00001
O1 0.00028 0.00255 0.00016
O2 0.00407 0.00115 -0.00151
O3 -0.00086 -0.00226 0.00306
O4 0.00281 -0.00008 -0.00203
O5 0.01818 -0.00970 -0.01991
O6 0.00227 -0.00861 -0.00103
O7 0.00600 0.00254 -0.00070
O8 0.00367 0.00212 0.00015
O9 0.00063 -0.00021 0.00425
O10 -0.00092 0.00096 -0.00194
O11 -0.00203 0.00044 0.00166
O12 0.00004 -0.00065 0.00077
O13 -0.00433 -0.00122 -0.00478
O14 -0.00004 -0.00005 0.00191
O15 -0.00018 -0.00429 0.00028
O16 0.00020 -0.00708 0.00147
O17 0.00191 -0.00035 -0.00042
O18 0.00241 -0.00257 0.00147
O19 -0.00637 -0.00006 -0.00293
O20 -0.00068 -0.00653 0.00144
O21 -0.00629 -0.05077 -0.01497
O22 0.01021 -0.05577 0.02479
O23 0.00278 0.00687 0.00089
O24 -0.00135 0.01189 0.00106
O25 0.00228 0.00084 0.00192
O26 0.00196 -0.00010 0.00335
O27 0.00132 -0.00011 -0.00487
O28 -0.00106 0.00020 0.00866
O29 0.00072 -0.00002 0.00415
O30 -0.00059 0.00070 0.00112
O31 0.00055 0.00000 0.00125
O32 -0.00051 -0.00002 -0.00066
O33 0.00024 0.00526 0.00024
O34 0.00004 0.00426 0.00030
O35 0.00278 0.00174 -0.00073
O36 0.00032 -0.00001 -0.00424
Zn1 -0.00938 -0.00600 0.00935
Zn2 -0.01703 0.15487 0.01547
Zn3 -0.01224 0.00297 0.00384
Zn4 -0.00140 -0.00257 -0.00019
Zn5 0.00743 -0.00226 -0.00633
Zn6 -0.00045 0.00060 -0.00130
Zn7 0.00935 0.00862 -0.00617
Zn8 -0.00186 -0.00289 -0.00509
Ce1 -0.00067 -0.00232 -0.00167
Ce2 -0.00028 0.00238 -0.00169
Ce3 -0.02582 -0.00555 0.01527
Ce4 -0.00340 -0.00954 0.00260
Ce5 0.00486 -0.00030 0.00603
Ce6 0.01943 -0.00497 -0.01456
Ce7 0.00033 0.00393 -0.00302
Ce8 0.00064 -0.00369 -0.00284
Ce9 -0.02031 -0.01171 -0.01783
Ce10 -0.00224 -0.00146 -0.00136
Ce11 0.00214 0.00628 -0.00391
Ce12 0.02041 -0.00060 0.00707
Tl1 -0.00323 -0.00268 -0.00324
Tl2 0.00111 0.00136 0.00285
Tl3 0.00205 -0.00064 -0.00212
Tl4 -0.00877 -0.00283 -0.00043
Tl5 0.00078 0.00612 -0.00079
Tl6 0.00316 -0.02069 -0.00027
Tl7 -0.00543 0.00099 0.00992
Tl8 0.00045 0.00160 -0.00319

Zn2 moved by 0.00237 0.00181 0.01470
O1 -0.00004 0.00281 -0.00352
O2 0.00459 0.00124 -0.00426
O3 0.00450 0.00077 0.00516
O4 0.00064 -0.00023 0.00415
O5 -0.03983 0.01888 0.07866
O6 -0.03762 0.00159 0.02092
O7 0.01001 0.00383 0.00672
O8 0.00350 0.00203 -0.00240
O9 0.00005 -0.00041 0.00033
O10 -0.00050 0.00107 -0.00108
O11 -0.00217 0.00049 -0.00080
O12 0.00015 -0.00057 -0.00208
O13 -0.00419 -0.00131 -0.00738
O14 0.00028 0.00000 -0.00060
O15 0.00187 0.00016 -0.00212
O16 -0.00158 -0.00051 -0.00293
O17 0.00187 -0.00025 -0.00280
O18 0.00352 -0.00365 -0.00185
O19 -0.00621 0.00021 -0.00610
O20 -0.00053 -0.00661 -0.00147
O21 0.00720 0.03013 0.01778
O22 0.00708 -0.01644 0.01424
O23 0.00364 -0.00125 0.00554
O24 -0.00442 0.00011 0.00531
O25 -0.00032 -0.00168 0.00630
O26 0.00198 -0.00013 0.00092
O27 0.00109 0.00075 -0.00227
O28 0.00010 -0.00102 -0.00127
O29 0.00061 -0.00002 0.00100
O30 -0.00083 0.00058 -0.00131
O31 0.00060 -0.00016 -0.00208
O32 -0.00053 -0.00015 -0.00337
O33 -0.00034 0.00064 -0.00223
O34 0.00058 0.00004 -0.00144
O35 0.00293 0.00165 -0.00366
O36 0.00087 0.00071 -0.00484
Zn1 -0.01108 -0.00936 0.00335
Zn2 0.07733 -0.03165 -0.15798
Zn3 -0.01223 0.00334 0.00667
Zn4 -0.00130 -0.00273 0.00280
Zn5 -0.01183 0.00617 -0.00840
Zn6 -0.00027 0.00355 -0.00781
Zn7 0.00940 0.00858 -0.00444
Zn8 -0.00252 -0.00400 -0.00399
Ce1 -0.00033 -0.00083 0.00271
Ce2 0.00016 0.00088 0.00346
Ce3 -0.01860 -0.00864 0.00559
Ce4 -0.00342 -0.00945 0.00800
Ce5 0.00437 -0.00043 0.01106
Ce6 -0.01372 0.00902 0.00686
Ce7 -0.00008 0.00029 0.00470
Ce8 0.00025 -0.00022 0.00270
Ce9 0.01416 0.00279 0.00591
Ce10 -0.00268 -0.00143 0.00382
Ce11 0.00238 0.00570 0.00167
Ce12 0.01465 -0.00026 -0.00133
Tl1 -0.00397 -0.00261 -0.00080
Tl2 0.00056 -0.00020 0.00189
Tl3 0.00222 0.00001 0.00010
Tl4 0.00081 -0.00020 0.00269
Tl5 0.00074 0.00665 0.00016
Tl6 0.00094 0.00033 -0.00966
Tl7 -0.00725 -0.01003 0.00591
Tl8 0.00281 0.00152 0.00930

Zn2 moved by -0.00237 -0.00181 -0.01470
O1 -0.00057 0.00279 -0.00005
O2 0.00355 0.00078 0.00130
O3 -0.00493 -0.00244 0.00049
O4 0.00081 0.00013 -0.00424
O5 0.04786 -0.02035 -0.08430
O6 0.03621 -0.00051 -0.02413
O7 0.01087 0.00454 -0.00979
O8 0.00350 0.00227 0.00198
O9 0.00006 -0.00009 0.00343
O10 -0.00133 0.00092 0.00180
O11 -0.00190 0.00044 0.00418
O12 -0.00007 -0.00061 0.00321
O13 -0.00445 -0.00132 -0.00233
O14 -0.00031 -0.00019 0.00424
O15 -0.00201 0.00015 0.00235
O16 0.00165 -0.00166 0.00413
O17 0.00194 -0.00039 0.00245
O18 0.00140 -0.00191 0.00448
O19 -0.00671 -0.00053 -0.00030
O20 -0.00066 -0.00646 0.00378
O21 -0.00861 -0.02711 -0.01785
O22 -0.00390 0.01484 -0.00988
O23 -0.00005 -0.00076 -0.00380
O24 0.00141 0.00281 -0.00213
O25 0.00170 0.00131 -0.00188
O26 0.00182 0.00019 0.00540
O27 0.00153 -0.00058 0.00396
O28 -0.00027 0.00067 0.00623
O29 0.00084 0.00012 0.00677
O30 -0.00039 0.00066 0.00321
O31 0.00050 0.00015 0.00329
O32 -0.00049 0.00003 0.00137
O33 0.00075 0.00141 0.00174
O34 -0.00061 0.00006 0.00258
O35 0.00269 0.00197 0.00180
O36 0.00133 0.00092 -0.00117
Zn1 -0.01055 -0.00846 0.01504
Zn2 -0.08049 0.03473 0.16806
Zn3 -0.01227 0.00262 0.00134
Zn4 -0.00159 -0.00265 -0.00203
Zn5 0.01279 -0.00634 0.00683
Zn6 0.00015 0.00145 0.00364
Zn7 0.00973 0.00890 -0.00845
Zn8 -0.00088 -0.00340 -0.00556
Ce1 -0.00055 -0.00103 -0.00568
Ce2 -0.00024 0.00100 -0.00607
Ce3 0.01001 0.00524 -0.00993
Ce4 -0.00360 -0.00963 -0.00228
Ce5 0.00552 0.00009 0.00128
Ce6 0.01504 -0.00516 -0.00754
Ce7 0.00029 0.00025 -0.00957
Ce8 0.00058 -0.00041 -0.00790
Ce9 -0.01392 -0.01034 -0.01027
Ce10 -0.00196 -0.00167 -0.00572
Ce11 0.00201 0.00667 -0.00841
Ce12 -0.00999 0.00961 -0.01211
Tl1 -0.00291 -0.00268 -0.00552
Tl2 -0.00094 0.00054 0.00073
Tl3 0.00168 -0.00087 -0.00386
Tl4 -0.00910 -0.00448 0.00236
Tl5 0.00134 0.00654 -0.00082
Tl6 0.00228 -0.00575 0.00973
Tl7 0.00588 0.01223 0.00289
Tl8 -0.00140 0.00085 -0.01246

Zn3 moved by 0.01500 0.00000 -0.00004
O1 -0.00376 0.00389 -0.00468
O2 0.00585 0.00208 -0.00323
O3 -0.00039 -0.00111 0.00278
O4 0.00073 -0.00004 -0.00006
O5 0.00280 -0.00028 0.00047
O6 -0.00084 0.00054 -0.00125
O7 0.01056 0.00409 -0.00167
O8 0.03551 0.00323 -0.00318
O9 0.00010 -0.00032 0.00171
O10 -0.00088 0.00107 0.00021
O11 0.00155 0.00067 0.00107
O12 0.00092 -0.00088 0.00566
O13 0.00667 0.00658 -0.00444
O14 0.00020 0.00002 0.00312
O15 -0.00003 0.00015 0.00042
O16 -0.00005 -0.00109 0.00025
O17 -0.00264 0.00019 0.00030
O18 0.01236 0.00170 0.01423
O19 -0.00889 -0.00210 -0.00223
O20 -0.01692 -0.00928 -0.01001
O21 -0.00085 0.00055 -0.00019
O22 0.00155 -0.00051 0.00229
O23 0.00165 -0.00093 0.00076
O24 -0.00138 0.00149 0.00143
O25 0.00013 -0.00082 0.00044
O26 -0.00541 -0.00094 0.00423
O27 0.00127 0.00016 0.00087
O28 -0.00013 -0.00023 0.00248
O29 0.00063 0.00000 -0.00017
O30 -0.00097 0.00058 -0.00099
O31 -0.00244 -0.00023 0.00081
O32 0.00216 -0.00019 -0.00207
O33 0.00009 0.00103 -0.00053
O34 0.00007 0.00005 0.00052
O35 0.01467 -0.00569 0.00054
O36 0.00069 0.00045 -0.00333
Zn1 -0.01081 -0.00886 0.00912
Zn2 0.00096 0.00151 0.00173
Zn3 -0.08060 0.00014 0.00738
Zn4 0.01852 -0.00124 0.00151
Zn5 0.00037 0.00034 -0.00043
Zn6 -0.00001 0.00222 -0.00176
Zn7 0.01108 0.00952 -0.00681
Zn8 0.00060 -0.00047 0.00164
Ce1 -0.00132 -0.00104 -0.00081
Ce2 -0.00277 0.00105 -0.00096
Ce3 -0.00428 -0.00172 -0.00209
Ce4 0.00190 0.00380 0.01602
Ce5 -0.00187 -0.02346 -0.00818
Ce6 0.00066 0.00194 -0.00031
Ce7 0.00270 0.00033 -0.00292
Ce8 0.00139 -0.00040 -0.00245
Ce9 0.00015 -0.00386 -0.00195
Ce10 -0.00542 0.01957 -0.01465
Ce11 0.00903 -0.00711 0.00991
Ce12 0.00233 0.00472 -0.00646
Tl1 -0.00570 -0.00313 -0.00447
Tl2 0.00035 0.00052 0.00199
Tl3 0.00776 0.00554 -0.00866
Tl4 -0.00340 -0.00232 0.00318
Tl5 0.00271 0.00138 0.00731
Tl6 0.00152 -0.00272 -0.00002
Tl7 -0.00086 0.00080 0.00438
Tl8 0.00049 -0.00081 -0.00772

Zn3 moved by -0.01500 0.00000 0.00004
O1 0.00315 0.00172 0.00097
O2 0.00236 -0.00005 0.00026
O3 -0.00003 -0.00055 0.00289
O4 0.00072 -0.00008 -0.00001
O5 0.00072 0.00018 -0.00042
O6 -0.00084 0.00062 -0.00121
O7 0.01029 0.00431 -0.00137
O8 -0.02443 0.00069 0.00077
O9 0.00001 -0.00018 0.00204
O10 -0.00096 0.00092 0.00050
O11 -0.00562 0.00028 0.00228
O12 -0.00083 -0.00030 -0.00450
O13 -0.01515 -0.00924 -0.00542
O14 -0.00021 -0.00020 0.00052
O15 -0.00011 0.00015 -0.00017
O16 0.00013 -0.00107 0.00094
O17 0.00647 -0.00081 -0.00064
O18 -0.00783 -0.00745 -0.01211
O19 -0.00403 0.00183 -0.00419
O20 0.01569 -0.00371 0.01253
O21 -0.00080 0.00059 -0.00005
O22 0.00167 -0.00058 0.00230
O23 0.00194 -0.00108 0.00099
O24 -0.00163 0.00143 0.00177
O25 0.00122 0.00044 0.00400
O26 0.00924 0.00092 0.00213
O27 0.00136 0.00000 0.00083
O28 -0.00004 -0.00010 0.00249
O29 0.00080 0.00010 0.00799
O30 -0.00027 0.00066 0.00289
O31 0.00357 0.00022 0.00041
O32 -0.00320 0.00007 0.00004
O33 0.00032 0.00102 0.00002
O34 -0.00010 0.00005 0.00061
O35 -0.00891 0.00913 -0.00240
O36 0.00154 0.00118 -0.00269
Zn1 -0.01082 -0.00896 0.00924
Zn2 0.00084 0.00153 0.00172
Zn3 0.05216 0.00658 0.00321
Zn4 -0.02134 -0.00407 -0.00066
Zn5 0.00057 -0.00053 -0.00120
Zn6 -0.00011 0.00278 -0.00244
Zn7 0.00802 0.00797 -0.00606
Zn8 -0.00406 -0.00689 -0.01114
Ce1 0.00045 -0.00082 -0.00213
Ce2 0.00272 0.00083 -0.00164
Ce3 -0.00424 -0.00159 -0.00224
Ce4 -0.00872 -0.02318 -0.01043
Ce5 0.01148 0.02295 0.02052
Ce6 0.00076 0.00182 -0.00039
Ce7 -0.00250 0.00020 -0.00200
Ce8 -0.00056 -0.00023 -0.00274
Ce9 0.00004 -0.00373 -0.00242
Ce10 0.00056 -0.02250 0.01269
Ce11 -0.00446 0.01980 -0.01684
Ce12 0.00228 0.00465 -0.00697
Tl1 -0.00120 -0.00219 -0.00191
Tl2 -0.00072 -0.00018 0.00063
Tl3 -0.00388 -0.00654 0.00507
Tl4 -0.00481 -0.00231 0.00190
Tl5 -0.00070 0.01180 -0.00794
Tl6 0.00170 -0.00271 0.00007
Tl7 -0.00056 0.00136 0.00440
Tl8 0.00098 0.00318 0.00472

Zn3 moved by 0.00002 0.01500 -0.00001
O1 -0.00186 0.00485 -0.00159
O2 0.00393 -0.00915 -0.00053
O3 -0.00083 -0.00108 0.00220
O4 0.00075 -0.00008 -0.00020
O5 0.00124 -0.00038 -0.00139
O6 -0.00085 0.00066 -0.00135
O7 0.01034 0.00442 -0.00173
O8 -0.00004 0.01388 0.00215
O9 0.00004 -0.00023 0.00218
O10 -0.00091 0.00095 -0.00019
O11 -0.00220 -0.00011 -0.00410
O12 0.00007 0.00318 0.00006
O13 0.00471 0.05574 0.00938
O14 0.00001 -0.00397 0.00194
O15 -0.00009 0.00021 -0.00002
O16 0.00005 -0.00101 0.00048
O17 0.00184 -0.00034 -0.00253
O18 0.00808 0.00626 0.02969
O19 -0.00917 -0.00195 -0.00082
O20 -0.00003 0.00351 0.00238
O21 -0.00083 0.00043 -0.00024
O22 0.00165 -0.00043 0.00208
O23 0.00186 -0.00111 0.00083
O24 -0.00158 0.00137 0.00164
O25 0.00090 0.00060 0.00416
O26 0.00292 0.00068 0.00151
O27 0.00131 0.00003 0.00054
O28 -0.00008 -0.00014 0.00252
O29 0.00066 0.00485 0.00391
O30 -0.00049 -0.00559 0.00113
O31 0.00074 0.00014 0.00255
O32 -0.00065 -0.00015 0.00469
O33 0.00023 0.00093 -0.00030
O34 -0.00003 -0.00001 0.00051
O35 -0.00748 0.06283 -0.02370
O36 0.00073 -0.00069 -0.00337
Zn1 -0.01080 -0.00899 0.00937
Zn2 0.00068 0.00153 0.00213
Zn3 -0.01417 -0.17031 -0.01957
Zn4 -0.00135 -0.00451 -0.00005
Zn5 0.00098 -0.00059 0.00000
Zn6 -0.00013 0.00283 -0.00215
Zn7 0.01025 0.01110 -0.00677
Zn8 0.00281 -0.00248 -0.00058
Ce1 -0.00042 0.00270 -0.00143
Ce2 0.00012 -0.00234 -0.00092
Ce3 -0.00438 -0.00166 -0.00183
Ce4 0.01650 -0.00747 0.01623
Ce5 -0.01629 0.00800 0.02522
Ce6 0.00080 0.00190 -0.00025
Ce7 -0.00003 -0.00106 -0.00209
Ce8 0.00038 0.00102 -0.00242
Ce9 0.00001 -0.00375 -0.00210
Ce10 0.01984 0.00342 -0.01887
Ce11 -0.01787 0.00586 -0.01745
Ce12 0.00238 0.00467 -0.00636
Tl1 -0.00260 0.01546 -0.00147
Tl2 -0.00016 0.00054 0.00166
Tl3 0.00853 0.00029 -0.00786
Tl4 -0.00429 -0.00265 0.00262
Tl5 -0.00269 0.00628 -0.00854
Tl6 0.00164 -0.00273 0.00003
Tl7 -0.00066 0.00163 0.00473
Tl8 -0.00396 0.00232 0.00431

Zn3 moved by -0.00002 -0.01500 0.00001
O1 0.00127 0.00072 -0.00196
O2 0.00423 0.01117 -0.00238
O3 0.00039 -0.00059 0.00345
O4 0.00070 -0.00004 0.00010
O5 0.00229 0.00028 0.00144
O6 -0.00083 0.00049 -0.00112
O7 0.01050 0.00398 -0.00132
O8 0.00677 -0.00953 -0.00248
O9 0.00007 -0.00027 0.00156
O10 -0.00093 0.00104 0.00089
O11 -0.00187 0.00106 0.00748
O12 0.00000 -0.00436 0.00105
O13 -0.01477 -0.06520 -0.02228
O14 -0.00004 0.00378 0.00169
O15 -0.00006 0.00010 0.00026
O16 0.00002 -0.00115 0.00069
O17 0.00198 -0.00030 0.00216
O18 -0.00317 -0.01248 -0.02738
O19 -0.00372 0.00164 -0.00557
O20 -0.00124 -0.01659 -0.00016
O21 -0.00082 0.00070 -0.00002
O22 0.00156 -0.00066 0.00251
O23 0.00173 -0.00090 0.00090
O24 -0.00143 0.00156 0.00155
O25 0.00044 -0.00099 0.00023
O26 0.00088 -0.00058 0.00483
O27 0.00131 0.00013 0.00114
O28 -0.00009 -0.00018 0.00243
O29 0.00080 -0.00476 0.00384
O30 -0.00074 0.00684 0.00075
O31 0.00036 -0.00014 -0.00135
O32 -0.00037 0.00002 -0.00669
O33 0.00018 0.00111 -0.00022
O34 0.00000 0.00011 0.00061
O35 0.01186 -0.05335 0.01833
O36 0.00146 0.00233 -0.00265
Zn1 -0.01083 -0.00884 0.00900
Zn2 0.00112 0.00151 0.00133
Zn3 -0.00742 0.17780 0.03490
Zn4 -0.00157 -0.00089 0.00076
Zn5 -0.00004 0.00039 -0.00161
Zn6 0.00002 0.00217 -0.00202
Zn7 0.00889 0.00637 -0.00614
Zn8 -0.00618 -0.00496 -0.00896
Ce1 -0.00046 -0.00456 -0.00150
Ce2 -0.00019 0.00423 -0.00166
Ce3 -0.00414 -0.00164 -0.00246
Ce4 -0.02366 -0.01161 -0.01057
Ce5 0.02638 -0.00833 -0.01306
Ce6 0.00063 0.00186 -0.00042
Ce7 0.00024 0.00159 -0.00276
Ce8 0.00045 -0.00165 -0.00274
Ce9 0.00018 -0.00386 -0.00222
Ce10 -0.02431 -0.00657 0.01680
Ce11 0.02218 0.00648 0.01067
Ce12 0.00223 0.00470 -0.00703
Tl1 -0.00429 -0.02062 -0.00486
Tl2 -0.00021 -0.00020 0.00097
Tl3 -0.00472 -0.00110 0.00416
Tl4 -0.00391 -0.00199 0.00244
Tl5 0.00482 0.00698 0.00794
Tl6 0.00157 -0.00270 0.00003
Tl7 -0.00076 0.00052 0.00407
Tl8 0.00529 0.00001 -0.00732

Zn3 moved by 0.00237 0.00181 0.01470
O1 -0.00570 0.00457 0.00224
O2 0.00520 -0.00007 0.00403
O3 -0.00170 -0.00197 -0.00171
O4 0.00103 -0.00023 -0.00252
O5 0.00270 -0.00045 -0.00404
O6 -0.00098 0.00053 -0.00362
O7 0.01101 0.00482 -0.00523
O8 -0.00837 0.00422 0.01334
O9 0.00009 -0.00008 -0.00082
O10 -0.00095 0.00084 -0.00234
O11 -0.00227 -0.00066 -0.00169
O12 0.00130 -0.00041 -0.00272
O13 0.00169 0.03162 0.01368
O14 0.00044 -0.00015 0.00009
O15 0.00005 0.00016 -0.00261
O16 -0.00010 -0.00111 -0.00208
O17 0.00209 -0.00079 -0.00204
O18 0.01911 0.02560 0.10600
O19 -0.00792 -0.00171 0.00584
O20 -0.00434 -0.00639 0.00562
O21 -0.00100 0.00021 -0.00269
O22 0.00189 -0.00034 -0.00029
O23 0.00155 -0.00105 -0.00169
O24 -0.00148 0.00167 -0.00078
O25 0.00062 0.00001 -0.00061
O26 0.00124 0.00259 0.00657
O27 0.00131 -0.00015 -0.00166
O28 -0.00009 0.00002 -0.00001
O29 -0.00017 -0.00003 0.00067
O30 -0.00123 0.00080 -0.00101
O31 0.00044 0.00034 -0.00115
O32 -0.00045 0.00088 -0.00403
O33 -0.00001 0.00102 -0.00275
O34 0.00015 0.00008 -0.00191
O35 0.00664 -0.01363 0.01378
O36 -0.00045 -0.00102 0.00050
Zn1 -0.01068 -0.00879 0.01201
Zn2 0.00007 0.00169 0.00456
Zn3 -0.02233 -0.04623 -0.18659
Zn4 0.00094 -0.00419 -0.00902
Zn5 0.00100 -0.00044 0.00387
Zn6 -0.00008 0.00192 0.00054
Zn7 0.01030 0.00877 -0.01223
Zn8 0.01304 0.00303 0.00165
Ce1 -0.00044 -0.00087 0.00375
Ce2 0.00009 0.00090 0.00547
Ce3 -0.00484 -0.00157 0.00283
Ce4 0.00923 -0.00002 0.00969
Ce5 -0.00790 0.01348 0.01725
Ce6 0.00070 0.00187 0.00458
Ce7 0.00003 0.00037 0.00271
Ce8 0.00038 -0.00037 0.00169
Ce9 0.00012 -0.00434 0.00275
Ce10 -0.01386 -0.01254 0.00666
Ce11 0.01301 -0.00178 0.00466
Ce12 0.00207 0.00467 -0.00133
Tl1 -0.00416 0.00007 -0.01264
Tl2 -0.00081 0.00038 0.00190
Tl3 -0.00069 -0.00305 -0.01054
Tl4 -0.00353 -0.00280 0.00389
Tl5 0.01003 -0.00756 0.00687
Tl6 0.00177 -0.00277 0.00206
Tl7 -0.00104 0.00235 0.00539
Tl8 -0.01375 0.00815 0.00520

Zn3 moved by -0.00237 -0.00181 -0.01470
O1 0.00504 0.00105 -0.00582
O2 0.00294 0.00212 -0.00698
O3 0.00128 0.00031 0.00736
O4 0.00042 0.00011 0.00243
O5 0.00082 0.00036 0.00411
O6 -0.00070 0.00063 0.00115
O7 0.00984 0.00358 0.00218
O8 0.01550 0.00003 -0.01368
O9 0.00001 -0.00042 0.00456
O10 -0.00089 0.00115 0.00304
O11 -0.00179 0.00162 0.00508
O12 -0.00124 -0.00078 0.00385
O13 -0.01050 -0.03574 -0.02336
O14 -0.00047 -0.00003 0.00354
O15 -0.00020 0.00014 0.00285
O16 0.00018 -0.00105 0.00326
O17 0.00171 0.00015 0.00168
O18 -0.01270 -0.02817 -0.09289
O19 -0.00499 0.00140 -0.01222
O20 0.00296 -0.00672 -0.00338
O21 -0.00065 0.00092 0.00244
O22 0.00132 -0.00076 0.00487
O23 0.00205 -0.00096 0.00343
O24 -0.00154 0.00125 0.00397
O25 0.00075 -0.00040 0.00503
O26 0.00257 -0.00251 -0.00022
O27 0.00131 0.00031 0.00334
O28 -0.00008 -0.00035 0.00496
O29 0.00164 0.00012 0.00709
O30 0.00000 0.00045 0.00289
O31 0.00067 -0.00035 0.00234
O32 -0.00057 -0.00101 0.00200
O33 0.00042 0.00102 0.00223
O34 -0.00018 0.00002 0.00303
O35 -0.00101 0.01753 -0.01540
O36 0.00262 0.00263 -0.00652
Zn1 -0.01095 -0.00904 0.00636
Zn2 0.00173 0.00135 -0.00110
Zn3 -0.00362 0.05061 0.18359
Zn4 -0.00386 -0.00119 0.00973
Zn5 -0.00006 0.00024 -0.00549
Zn6 -0.00004 0.00309 -0.00472
Zn7 0.00883 0.00870 -0.00069
Zn8 -0.01629 -0.01034 -0.01103
Ce1 -0.00044 -0.00100 -0.00668
Ce2 -0.00016 0.00100 -0.00807
Ce3 -0.00367 -0.00174 -0.00714
Ce4 -0.01641 -0.01917 -0.00402
Ce5 0.01798 -0.01394 -0.00496
Ce6 0.00073 0.00188 -0.00525
Ce7 0.00018 0.00017 -0.00758
Ce8 0.00045 -0.00026 -0.00686
Ce9 0.00007 -0.00326 -0.00709
Ce10 0.00931 0.00948 -0.00851
Ce11 -0.00868 0.01424 -0.01139
Ce12 0.00256 0.00469 -0.01206
Tl1 -0.00272 -0.00537 0.00626
Tl2 0.00043 -0.00004 0.00074
Tl3 0.00460 0.00221 0.00672
Tl4 -0.00467 -0.00184 0.00118
Tl5 -0.00779 0.02048 -0.00741
Tl6 0.00145 -0.00265 -0.00201
Tl7 -0.00038 -0.00019 0.00340
Tl8 0.01494 -0.00567 -0.00810

Zn4 moved by 0.01500 0.00000 -0.00004
O1 0.00280 0.00870 -0.02382
O2 0.00433 -0.00058 0.00082
O3 0.00016 -0.00011 0.00387
O4 0.00068 -0.00001 0.00006
O5 0.00062 0.00008 -0.00175
O6 -0.00077 0.00081 -0.00093
O7 0.01012 0.00425 -0.00137
O8 0.06521 0.01736 0.02742
O9 -0.00003 -0.00022 0.00202
O10 -0.00099 0.00096 0.00045
O11 -0.00645 0.00041 0.00145
O12 -0.00036 -0.00017 -0.00502
O13 -0.01526 -0.00154 -0.00506
O14 0.00009 -0.00025 0.00007
O15 -0.00003 0.00014 -0.00011
O16 0.00005 -0.00107 0.00109
O17 0.00765 -0.00049 -0.00030
O18 -0.00205 -0.00225 0.00348
O19 -0.00338 0.00299 -0.00548
O20 0.07972 -0.02374 -0.02931
O21 -0.00074 0.00050 -0.00012
O22 0.00181 -0.00052 0.00228
O23 0.00194 -0.00124 0.00111
O24 -0.00160 0.00144 0.00177
O25 0.00112 0.00014 0.00337
O26 0.01226 0.00641 0.00060
O27 0.00139 0.00005 0.00095
O28 0.00000 -0.00015 0.00263
O29 0.00040 0.00023 0.00934
O30 -0.00057 0.00053 0.00320
O31 0.00444 0.00012 0.00102
O32 -0.00388 -0.00014 -0.00064
O33 0.00021 0.00102 0.00004
O34 0.00000 0.00006 0.00061
O35 -0.00770 0.00210 -0.00125
O36 0.00211 0.00242 -0.00243
Zn1 -0.01068 -0.00906 0.00898
Zn2 0.00049 0.00147 0.00194
Zn3 0.00758 0.00304 0.00323
Zn4 -0.19079 -0.00607 0.03284
Zn5 0.00101 -0.00044 -0.00112
Zn6 -0.00002 0.00275 -0.00233
Zn7 0.00620 0.00776 -0.00555
Zn8 0.00203 -0.00955 -0.01494
Ce1 0.00067 -0.00077 -0.00180
Ce2 0.00319 0.00081 -0.00152
Ce3 -0.00433 -0.00156 -0.00247
Ce4 0.00085 -0.02684 -0.00961
Ce5 0.01066 0.01861 0.01858
Ce6 0.00065 0.00178 -0.00049
Ce7 -0.00314 0.00011 -0.00262
Ce8 -0.00081 -0.00017 -0.00298
Ce9 0.00015 -0.00370 -0.00248
Ce10 0.00254 -0.02084 0.01432
Ce11 0.00957 0.02576 -0.02284
Ce12 0.00233 0.00464 -0.00702
Tl1 -0.00183 -0.00255 -0.00336
Tl2 -0.00116 -0.00036 0.00062
Tl3 0.00707 -0.01112 0.00805
Tl4 -0.00484 -0.00216 0.00120
Tl5 0.00319 0.01006 -0.00513
Tl6 0.00156 -0.00260 -0.00002
Tl7 -0.00035 0.00134 0.00423
Tl8 0.00498 0.00151 0.00231

Zn4 moved by -0.01500 0.00000 0.00004
O1 -0.00281 -0.00277 0.01927
O2 0.00378 0.00263 -0.00377
O3 -0.00060 -0.00155 0.00177
O4 0.00077 -0.00011 -0.00015
O5 0.00292 -0.00018 0.00178
O6 -0.00091 0.00035 -0.00154
O7 0.01072 0.00416 -0.00168
O8 -0.06390 -0.01480 -0.03186
O9 0.00013 -0.00028 0.00172
O10 -0.00085 0.00103 0.00025
O11 0.00239 0.00052 0.00193
O12 0.00045 -0.00102 0.00616
O13 0.00664 -0.00109 -0.00461
O14 -0.00012 0.00008 0.00357
O15 -0.00012 0.00016 0.00034
O16 0.00003 -0.00109 0.00008
O17 -0.00385 -0.00014 -0.00005
O18 0.00700 -0.00331 -0.00088
O19 -0.00948 -0.00330 -0.00093
O20 -0.07385 0.00880 0.02751
O21 -0.00091 0.00063 -0.00014
O22 0.00140 -0.00057 0.00230
O23 0.00166 -0.00078 0.00063
O24 -0.00141 0.00148 0.00142
O25 0.00023 -0.00052 0.00104
O26 -0.00858 -0.00683 0.00597
O27 0.00123 0.00010 0.00072
O28 -0.00017 -0.00018 0.00232
O29 0.00103 -0.00014 -0.00157
O30 -0.00064 0.00073 -0.00132
O31 -0.00334 -0.00013 0.00015
O32 0.00286 0.00002 -0.00138
O33 0.00021 0.00103 -0.00056
O34 -0.00003 0.00004 0.00051
O35 0.01332 0.00150 -0.00053
O36 0.00006 -0.00075 -0.00354
Zn1 -0.01094 -0.00877 0.00939
Zn2 0.00130 0.00156 0.00153
Zn3 -0.03227 0.00288 0.00472
Zn4 0.18614 0.00446 -0.02307
Zn5 -0.00006 0.00024 -0.00047
Zn6 -0.00010 0.00226 -0.00185
Zn7 0.01296 0.00966 -0.00738
Zn8 -0.00534 0.00222 0.00548
Ce1 -0.00156 -0.00110 -0.00113
Ce2 -0.00326 0.00108 -0.00106
Ce3 -0.00419 -0.00175 -0.00183
Ce4 -0.00786 0.00769 0.01528
Ce5 -0.00080 -0.01903 -0.00630
Ce6 0.00078 0.00197 -0.00017
Ce7 0.00335 0.00043 -0.00225
Ce8 0.00164 -0.00047 -0.00218
Ce9 0.00004 -0.00390 -0.00185
Ce10 -0.00710 0.01786 -0.01635
Ce11 -0.00524 -0.01324 0.01595
Ce12 0.00227 0.00474 -0.00637
Tl1 -0.00505 -0.00273 -0.00297
Tl2 0.00078 0.00069 0.00199
Tl3 -0.00322 0.01014 -0.01169
Tl4 -0.00337 -0.00248 0.00385
Tl5 -0.00108 0.00309 0.00452
Tl6 0.00165 -0.00283 0.00008
Tl7 -0.00107 0.00081 0.00456
Tl8 -0.00363 0.00089 -0.00529

Zn4 moved by 0.00002 0.01500 -0.00001
O1 0.00656 0.01187 -0.02889
O2 0.00752 -0.00490 -0.00116
O3 -0.00080 0.00010 0.00349
O4 0.00070 -0.00002 0.00029
O5 0.00106 -0.00012 -0.00094
O6 -0.00084 0.00077 -0.00095
O7 0.01023 0.00424 -0.00119
O8 0.01237 0.01349 0.00228
O9 0.00003 -0.00016 0.00224
O10 -0.00093 0.00090 0.00052
O11 -0.00211 0.00003 0.00026
O12 0.00037 0.00137 -0.00070
O13 -0.00418 -0.00368 -0.00528
O14 0.00035 -0.00199 0.00252
O15 0.00006 0.00018 0.00035
O16 -0.00007 -0.00104 0.00086
O17 0.00172 -0.00131 -0.00266
O18 0.00116 -0.00151 0.00214
O19 -0.00386 -0.00893 -0.00482
O20 -0.00842 0.00388 0.00227
O21 -0.00076 0.00037 0.00020
O22 0.00170 -0.00045 0.00257
O23 0.00184 -0.00123 0.00147
O24 -0.00147 0.00139 0.00208
O25 0.00093 -0.00004 0.00327
O26 0.00215 0.06517 -0.01560
O27 0.00133 -0.00005 0.00099
O28 -0.00006 -0.00012 0.00326
O29 0.00040 0.00300 0.00353
O30 -0.00128 -0.00322 0.00183
O31 0.00109 0.00114 0.00614
O32 -0.00074 0.00024 0.00037
O33 0.00009 0.00098 0.00025
O34 0.00007 0.00001 0.00107
O35 0.00155 0.00518 -0.00353
O36 0.00325 -0.00154 -0.00770
Zn1 -0.01087 -0.00898 0.00883
Zn2 0.00072 0.00140 0.00173
Zn3 -0.01080 0.00117 0.00247
Zn4 -0.00714 -0.11165 0.05944
Zn5 0.00086 -0.00044 -0.00113
Zn6 -0.00003 0.00276 -0.00248
Zn7 0.00757 0.02776 -0.00228
Zn8 -0.00468 -0.00736 0.00060
Ce1 -0.00040 -0.00009 -0.00226
Ce2 0.00017 0.00019 -0.00134
Ce3 -0.00423 -0.00169 -0.00293
Ce4 -0.00850 -0.00301 0.01354
Ce5 0.00917 0.00960 0.01354
Ce6 0.00056 0.00191 -0.00110
Ce7 -0.00017 -0.00210 -0.00296
Ce8 0.00032 0.00201 -0.00440
Ce9 0.00023 -0.00370 -0.00296
Ce10 -0.02314 -0.00706 -0.01220
Ce11 0.02715 -0.00246 -0.01813
Ce12 0.00233 0.00470 -0.00734
Tl1 -0.00459 -0.00127 -0.00237
Tl2 0.00067 0.00087 0.00282
Tl3 -0.00877 0.00729 -0.00983
Tl4 -0.00466 -0.00207 0.00071
Tl5 0.00408 0.00929 -0.00434
Tl6 0.00147 -0.00264 -0.00041
Tl7 -0.00073 0.00141 0.00445
Tl8 0.00245 0.00027 -0.00042

Zn4 moved by -0.00002 -0.01500 0.00001
O1 -0.00701 -0.00584 0.02452
O2 0.00067 0.00692 -0.00175
O3 0.00037 -0.00176 0.00215
O4 0.00075 -0.00009 -0.00037
O5 0.00248 0.00002 0.00100
O6 -0.00084 0.00039 -0.00152
O7 0.01062 0.00417 -0.00186
O8 -0.00513 -0.00901 -0.00258
O9 0.00007 -0.00034 0.00150
O10 -0.00091 0.00109 0.00019
O11 -0.00196 0.00090 0.00311
O12 -0.00029 -0.00255 0.00181
O13 -0.00448 0.00099 -0.00443
O14 -0.00038 0.00181 0.00112
O15 -0.00021 0.00012 -0.00011
O16 0.00014 -0.00112 0.00032
O17 0.00209 0.00067 0.00232
O18 0.00374 -0.00404 0.00054
O19 -0.00921 0.00865 -0.00150
O20 0.00688 -0.01671 0.00015
O21 -0.00089 0.00076 -0.00046
O22 0.00151 -0.00064 0.00202
O23 0.00175 -0.00079 0.00028
O24 -0.00154 0.00153 0.00112
O25 0.00041 -0.00035 0.00115
O26 0.00210 -0.05925 0.01836
O27 0.00129 0.00021 0.00069
O28 -0.00011 -0.00020 0.00170
O29 0.00105 -0.00291 0.00422
O30 0.00005 0.00448 0.00007
O31 0.00001 -0.00114 -0.00491
O32 -0.00028 -0.00035 -0.00238
O33 0.00032 0.00107 -0.00076
O34 -0.00010 0.00010 0.00005
O35 0.00406 -0.00153 0.00167
O36 -0.00101 0.00319 0.00162
Zn1 -0.01076 -0.00885 0.00954
Zn2 0.00108 0.00163 0.00173
Zn3 -0.01368 0.00480 0.00552
Zn4 0.00370 0.09941 -0.05443
Zn5 0.00008 0.00024 -0.00047
Zn6 -0.00009 0.00225 -0.00170
Zn7 0.01147 -0.01001 -0.01060
Zn8 0.00131 -0.00016 -0.01020
Ce1 -0.00048 -0.00177 -0.00069
Ce2 -0.00024 0.00169 -0.00124
Ce3 -0.00429 -0.00162 -0.00138
Ce4 0.00161 -0.01595 -0.00798
Ce5 0.00067 -0.00986 -0.00125
Ce6 0.00087 0.00185 0.00042
Ce7 0.00038 0.00263 -0.00190
Ce8 0.00050 -0.00264 -0.00079
Ce9 -0.00004 -0.00390 -0.00139
Ce10 0.01840 0.00385 0.01023
Ce11 -0.02263 0.01470 0.01132
Ce12 0.00228 0.00468 -0.00606
Tl1 -0.00230 -0.00402 -0.00396
Tl2 -0.00103 -0.00053 -0.00017
Tl3 0.01285 -0.00815 0.00624
Tl4 -0.00355 -0.00257 0.00433
Tl5 -0.00201 0.00392 0.00371
Tl6 0.00174 -0.00278 0.00047
Tl7 -0.00069 0.00074 0.00434
Tl8 -0.00111 0.00209 -0.00263

Zn4 moved by 0.00237 0.00181 0.01470
O1 -0.01944 -0.01503 0.10892
O2 0.00184 0.00109 0.00453
O3 0.00041 -0.00271 -0.00123
O4 0.00094 -0.00031 -0.00249
O5 0.00120 0.00082 -0.00305
O6 -0.00095 -0.00010 -0.00403
O7 0.01117 0.00488 -0.00494
O8 0.04666 0.01463 0.02480
O9 0.00014 0.00001 -0.00075
O10 -0.00092 0.00075 -0.00220
O11 -0.00309 -0.00001 -0.00034
O12 -0.00103 -0.00085 -0.00430
O13 -0.00738 -0.00710 -0.00053
O14 -0.00022 0.00039 -0.00017
O15 -0.00014 0.00017 -0.00287
O16 0.00007 -0.00111 -0.00213
O17 0.00315 -0.00190 -0.00315
O18 0.00593 -0.00151 0.00705
O19 -0.00544 -0.00086 0.00467
O20 -0.02567 0.00137 0.01611
O21 -0.00107 0.00053 -0.00271
O22 0.00156 -0.00039 -0.00050
O23 0.00169 -0.00055 -0.00206
O24 -0.00159 0.00164 -0.00100
O25 0.00173 0.00067 -0.00008
O26 0.00221 -0.03119 0.02449
O27 0.00127 -0.00015 -0.00208
O28 -0.00015 0.00002 -0.00050
O29 0.00183 -0.00074 0.00132
O30 -0.00051 0.00165 -0.00052
O31 0.00111 0.00165 -0.00300
O32 -0.00091 0.00036 -0.00331
O33 0.00038 0.00103 -0.00282
O34 -0.00015 0.00007 -0.00208
O35 0.00067 0.00757 0.00370
O36 0.00102 -0.00347 -0.00010
Zn1 -0.01078 -0.00854 0.01190
Zn2 0.00055 0.00205 0.00415
Zn3 -0.00791 0.00237 -0.00579
Zn4 -0.00221 0.04063 -0.21175
Zn5 0.00021 -0.00019 0.00126
Zn6 -0.00008 0.00182 0.00025
Zn7 0.01100 0.00844 -0.01422
Zn8 -0.01776 0.00790 0.00431
Ce1 -0.00021 -0.00106 0.00314
Ce2 0.00062 0.00103 0.00428
Ce3 -0.00473 -0.00152 0.00361
Ce4 -0.00776 -0.00125 0.00533
Ce5 0.01146 0.01590 0.01397
Ce6 0.00088 0.00185 0.00488
Ce7 -0.00044 0.00074 0.00510
Ce8 0.00021 -0.00069 0.00265
Ce9 -0.00002 -0.00444 0.00292
Ce10 0.01028 -0.01978 0.01201
Ce11 -0.01037 -0.00321 0.00637
Ce12 0.00205 0.00475 -0.00124
Tl1 -0.00239 -0.00392 -0.00980
Tl2 -0.00003 0.00090 0.00214
Tl3 0.01166 -0.01096 -0.00832
Tl4 -0.00197 -0.00314 0.01155
Tl5 -0.00680 -0.00052 0.00063
Tl6 0.00213 -0.00303 0.00233
Tl7 -0.00102 0.00116 0.00517
Tl8 0.00714 0.00146 0.00057

Zn4 moved by -0.00237 -0.00181 -0.01470
O1 0.01665 0.01809 -0.10279
O2 0.00629 0.00095 -0.00748
O3 -0.00084 0.00104 0.00685
O4 0.00051 0.00019 0.00240
O5 0.00234 -0.00092 0.00308
O6 -0.00073 0.00126 0.00157
O7 0.00967 0.00352 0.00189
O8 -0.04290 -0.01111 -0.02606
O9 -0.00003 -0.00051 0.00450
O10 -0.00091 0.00124 0.00290
O11 -0.00096 0.00095 0.00372
O12 0.00114 -0.00034 0.00544
O13 -0.00124 0.00449 -0.00915
O14 0.00019 -0.00057 0.00381
O15 -0.00001 0.00013 0.00312
O16 0.00001 -0.00106 0.00331
O17 0.00064 0.00126 0.00279
O18 -0.00098 -0.00402 -0.00438
O19 -0.00744 0.00050 -0.01107
O20 0.02440 -0.01427 -0.01315
O21 -0.00057 0.00060 0.00245
O22 0.00166 -0.00071 0.00508
O23 0.00191 -0.00147 0.00381
O24 -0.00142 0.00128 0.00420
O25 -0.00038 -0.00106 0.00452
O26 0.00176 0.03164 -0.01786
O27 0.00135 0.00031 0.00377
O28 -0.00002 -0.00035 0.00546
O29 -0.00040 0.00084 0.00645
O30 -0.00072 -0.00041 0.00241
O31 -0.00001 -0.00168 0.00421
O32 -0.00010 -0.00048 0.00129
O33 0.00003 0.00102 0.00231
O34 0.00012 0.00003 0.00321
O35 0.00495 -0.00395 -0.00554
O36 0.00118 0.00507 -0.00588
Zn1 -0.01085 -0.00929 0.00647
Zn2 0.00124 0.00098 -0.00069
Zn3 -0.01661 0.00359 0.01380
Zn4 0.00481 -0.04346 0.20253
Zn5 0.00074 -0.00001 -0.00286
Zn6 -0.00004 0.00318 -0.00444
Zn7 0.00815 0.00901 0.00130
Zn8 0.01410 -0.01516 -0.01368
Ce1 -0.00067 -0.00080 -0.00608
Ce2 -0.00069 0.00086 -0.00688
Ce3 -0.00379 -0.00179 -0.00793
Ce4 0.00071 -0.01787 0.00044
Ce5 -0.00162 -0.01628 -0.00165
Ce6 0.00055 0.00191 -0.00556
Ce7 0.00065 -0.00021 -0.01000
Ce8 0.00062 0.00006 -0.00783
Ce9 0.00021 -0.00316 -0.00727
Ce10 -0.01507 0.01686 -0.01398
Ce11 0.01489 0.01573 -0.01312
Ce12 0.00258 0.00461 -0.01216
Tl1 -0.00450 -0.00136 0.00345
Tl2 -0.00034 -0.00055 0.00050
Tl3 -0.00770 0.01000 0.00447
Tl4 -0.00625 -0.00152 -0.00649
Tl5 0.00884 0.01364 -0.00126
Tl6 0.00108 -0.00239 -0.00228
Tl7 -0.00040 0.00101 0.00362
Tl8 -0.00570 0.00095 -0.00356

Zn5 moved by 0.01500 0.00000 -0.00004
O1 -0.00102 0.00344 0.00035
O2 0.00431 0.00118 -0.00125
O3 0.00457 -0.00223 0.00029
O4 0.00125 -0.00146 -0.00225
O5 0.08050 -0.04524 0.00983
O6 -0.00494 0.00058 -0.00173
O7 0.02584 0.01061 0.01429
O8 0.00375 0.00196 -0.00012
O9 -0.00018 -0.00031 0.00179
O10 -0.00203 0.00109 -0.00017
O11 -0.00202 0.00047 0.00167
O12 -0.00004 -0.00063 0.00065
O13 -0.00423 -0.00137 -0.00456
O14 -0.00011 -0.00006 0.00192
O15 -0.00027 0.00029 0.00050
O16 0.00053 -0.00191 -0.00004
O17 0.00188 -0.00031 -0.00006
O18 0.00471 -0.00264 -0.00040
O19 -0.00661 -0.00022 -0.00317
O20 -0.00078 -0.00697 0.00097
O21 -0.00044 0.00276 0.00529
O22 -0.00005 -0.00365 0.00937
O23 -0.00191 -0.00057 0.00032
O24 0.00106 0.00309 0.00028
O25 0.04788 -0.06912 -0.01445
O26 0.00159 0.00002 0.00308
O27 0.00200 0.00011 0.00128
O28 0.00007 -0.00017 0.00311
O29 0.00079 0.00001 0.00383
O30 -0.00057 0.00067 0.00096
O31 0.00054 -0.00001 0.00067
O32 -0.00051 -0.00006 -0.00106
O33 0.00035 0.00151 -0.00066
O34 -0.00015 -0.00007 0.00095
O35 0.00294 0.00210 -0.00117
O36 0.00081 -0.00100 -0.00167
Zn1 0.00141 0.00941 0.02420
Zn2 0.01376 -0.00535 -0.01199
Zn3 -0.01235 0.00349 0.00449
Zn4 -0.00091 -0.00229 -0.00003
Zn5 -0.18829 0.11409 -0.01737
Zn6 0.00226 -0.00563 0.00429
Zn7 0.00993 0.00845 -0.00687
Zn8 -0.00322 -0.00301 -0.01350
Ce1 -0.00018 -0.00112 -0.00141
Ce2 0.00030 0.00116 -0.00103
Ce3 0.00027 -0.00158 -0.00317
Ce4 -0.00365 -0.00943 0.00276
Ce5 0.00503 -0.00012 0.00587
Ce6 0.00357 0.00188 -0.00086
Ce7 -0.00019 0.00033 -0.00276
Ce8 0.00018 -0.00038 -0.00290
Ce9 -0.00373 -0.00416 -0.00284
Ce10 -0.00234 -0.00159 -0.00101
Ce11 0.00221 0.00614 -0.00304
Ce12 -0.00643 0.00228 -0.00509
Tl1 -0.00383 -0.00325 -0.00290
Tl2 0.00313 0.00399 0.00019
Tl3 0.00222 -0.00020 -0.00204
Tl4 0.02070 -0.00590 -0.00109
Tl5 -0.00077 0.00479 -0.00509
Tl6 0.00493 0.00289 -0.00213
Tl7 -0.01036 -0.00658 0.00762
Tl8 0.00686 -0.00009 0.00913

Zn5 moved by -0.01500 0.00000 0.00004
O1 0.00042 0.00216 -0.00389
O2 0.00383 0.00084 -0.00171
O3 -0.00428 0.00159 0.00487
O4 0.00021 0.00133 0.00218
O5 -0.08295 0.05071 -0.01129
O6 0.00325 0.00057 -0.00075
O7 -0.00527 -0.00212 -0.01683
O8 0.00325 0.00234 -0.00030
O9 0.00030 -0.00019 0.00196
O10 0.00022 0.00089 0.00089
O11 -0.00205 0.00046 0.00170
O12 0.00012 -0.00055 0.00048
O13 -0.00441 -0.00126 -0.00515
O14 0.00008 -0.00014 0.00171
O15 0.00013 0.00001 -0.00027
O16 -0.00046 -0.00024 0.00123
O17 0.00193 -0.00032 -0.00030
O18 0.00023 -0.00291 0.00302
O19 -0.00631 -0.00010 -0.00323
O20 -0.00042 -0.00611 0.00134
O21 -0.00123 -0.00161 -0.00558
O22 0.00324 0.00258 -0.00487
O23 0.00552 -0.00143 0.00141
O24 -0.00409 -0.00021 0.00292
O25 -0.04580 0.06526 0.01804
O26 0.00220 0.00004 0.00324
O27 0.00061 0.00004 0.00040
O28 -0.00024 -0.00016 0.00185
O29 0.00066 0.00009 0.00393
O30 -0.00066 0.00057 0.00094
O31 0.00056 0.00001 0.00053
O32 -0.00051 -0.00005 -0.00095
O33 0.00006 0.00053 0.00016
O34 0.00012 0.00017 0.00017
O35 0.00268 0.00152 -0.00071
O36 0.00139 0.00262 -0.00434
Zn1 -0.02299 -0.02695 -0.00559
Zn2 -0.01214 0.00860 0.01553
Zn3 -0.01215 0.00247 0.00354
Zn4 -0.00197 -0.00308 0.00079
Zn5 0.19382 -0.11786 0.01811
Zn6 -0.00243 0.01058 -0.00850
Zn7 0.00920 0.00903 -0.00603
Zn8 -0.00022 -0.00439 0.00390
Ce1 -0.00071 -0.00073 -0.00154
Ce2 -0.00038 0.00072 -0.00158
Ce3 -0.00884 -0.00172 -0.00111
Ce4 -0.00337 -0.00965 0.00297
Ce5 0.00485 -0.00022 0.00648
Ce6 -0.00217 0.00187 0.00020
Ce7 0.00041 0.00021 -0.00212
Ce8 0.00065 -0.00025 -0.00229
Ce9 0.00396 -0.00344 -0.00151
Ce10 -0.00231 -0.00151 -0.00088
Ce11 0.00219 0.00623 -0.00370
Ce12 0.01119 0.00715 -0.00845
Tl1 -0.00306 -0.00204 -0.00342
Tl2 -0.00349 -0.00364 0.00244
Tl3 0.00168 -0.00066 -0.00172
Tl4 -0.02849 0.00118 0.00603
Tl5 0.00283 0.00840 0.00447
Tl6 -0.00171 -0.00842 0.00223
Tl7 0.00897 0.00870 0.00119
Tl8 -0.00556 0.00253 -0.01224

Zn5 moved by 0.00002 0.01500 -0.00001
O1 -0.00040 0.00496 -0.00223
O2 0.00411 0.00051 -0.00139
O3 -0.00182 0.00365 0.00041
O4 0.00073 -0.00479 -0.00103
O5 -0.07283 0.05765 -0.01456
O6 -0.00191 0.00075 -0.00380
O7 0.01656 0.01392 0.00661
O8 0.00349 0.00256 -0.00048
O9 0.00030 -0.00043 0.00206
O10 -0.00135 0.00134 -0.00026
O11 -0.00207 0.00052 0.00157
O12 0.00004 -0.00058 0.00044
O13 -0.00491 -0.00124 -0.00531
O14 -0.00002 -0.00011 0.00184
O15 -0.00011 0.00000 -0.00018
O16 0.00005 -0.00173 0.00029
O17 0.00194 -0.00027 -0.00022
O18 0.00305 -0.00045 0.00295
O19 -0.00646 -0.00037 -0.00314
O20 -0.00052 -0.00640 0.00158
O21 -0.00026 -0.00355 -0.00114
O22 0.00250 0.00213 0.00084
O23 0.00332 -0.00069 0.00523
O24 -0.00430 -0.00001 0.00797
O25 -0.03852 0.08052 0.01563
O26 0.00197 0.00017 0.00354
O27 0.00150 0.00022 0.00049
O28 -0.00029 -0.00028 0.00265
O29 0.00071 0.00008 0.00385
O30 -0.00061 0.00056 0.00101
O31 0.00060 -0.00007 0.00066
O32 -0.00056 -0.00012 -0.00098
O33 0.00026 0.00145 0.00022
O34 -0.00001 0.00017 0.00095
O35 0.00272 0.00158 -0.00105
O36 0.00085 -0.00126 -0.00054
Zn1 0.00608 0.00341 0.02490
Zn2 -0.00661 0.00369 0.00902
Zn3 -0.01182 0.00249 0.00365
Zn4 -0.00179 -0.00302 0.00039
Zn5 0.11507 -0.19619 -0.01440
Zn6 -0.00784 0.01598 -0.01636
Zn7 0.00947 0.00928 -0.00717
Zn8 -0.00028 -0.00610 -0.01309
Ce1 -0.00046 -0.00114 -0.00164
Ce2 0.00004 0.00118 -0.00100
Ce3 -0.00419 -0.00499 -0.00224
Ce4 -0.00330 -0.00972 0.00285
Ce5 0.00488 -0.00008 0.00675
Ce6 0.00069 0.00480 -0.00026
Ce7 0.00005 0.00042 -0.00229
Ce8 0.00044 -0.00045 -0.00277
Ce9 0.00023 0.00014 -0.00255
Ce10 -0.00242 -0.00163 -0.00105
Ce11 0.00239 0.00633 -0.00364
Ce12 0.00021 -0.00193 -0.00633
Tl1 -0.00336 -0.00144 -0.00308
Tl2 0.00295 0.00513 0.00071
Tl3 0.00187 -0.00044 -0.00210
Tl4 -0.01247 -0.01203 0.00492
Tl5 0.00038 0.00907 0.01152
Tl6 0.00782 0.00047 -0.00228
Tl7 -0.00283 0.02568 -0.00021
Tl8 -0.00286 0.00083 -0.00667

Zn5 moved by -0.00002 -0.01500 0.00001
O1 -0.00022 0.00063 -0.00135
O2 0.00403 0.00151 -0.00158
O3 0.00238 -0.00462 0.00476
O4 0.00071 0.00466 0.00093
O5 0.07209 -0.05624 0.01373
O6 0.00022 0.00043 0.00135
O7 0.00423 -0.00581 -0.00976
O8 0.00351 0.00174 0.00006
O9 -0.00020 -0.00007 0.00168
O10 -0.00047 0.00064 0.00099
O11 -0.00199 0.00041 0.00180
O12 0.00004 -0.00059 0.00069
O13 -0.00373 -0.00139 -0.00440
O14 -0.00001 -0.00008 0.00179
O15 -0.00004 0.00031 0.00043
O16 0.00002 -0.00040 0.00090
O17 0.00187 -0.00037 -0.00014
O18 0.00190 -0.00509 -0.00034
O19 -0.00645 0.00006 -0.00326
O20 -0.00067 -0.00667 0.00072
O21 -0.00137 0.00470 0.00086
O22 0.00066 -0.00323 0.00375
O23 0.00029 -0.00135 -0.00352
O24 0.00131 0.00290 -0.00485
O25 0.04511 -0.08742 -0.01311
O26 0.00183 -0.00010 0.00279
O27 0.00112 -0.00006 0.00120
O28 0.00013 -0.00005 0.00229
O29 0.00074 0.00001 0.00391
O30 -0.00061 0.00067 0.00088
O31 0.00050 0.00007 0.00054
O32 -0.00046 0.00001 -0.00103
O33 0.00015 0.00059 -0.00073
O34 -0.00002 -0.00007 0.00017
O35 0.00290 0.00205 -0.00082
O36 0.00134 0.00290 -0.00547
Zn1 -0.02744 -0.02119 -0.00629
Zn2 0.00835 -0.00069 -0.00558
Zn3 -0.01268 0.00347 0.00438
Zn4 -0.00110 -0.00235 0.00038
Zn5 -0.11632 0.20033 0.01622
Zn6 0.00795 -0.01116 0.01228
Zn7 0.00966 0.00820 -0.00572
Zn8 -0.00312 -0.00135 0.00350
Ce1 -0.00042 -0.00071 -0.00131
Ce2 -0.00011 0.00069 -0.00160
Ce3 -0.00434 0.00172 -0.00208
Ce4 -0.00372 -0.00936 0.00288
Ce5 0.00501 -0.00026 0.00560
Ce6 0.00074 -0.00106 -0.00040
Ce7 0.00017 0.00011 -0.00259
Ce8 0.00039 -0.00017 -0.00241
Ce9 -0.00004 -0.00778 -0.00174
Ce10 -0.00222 -0.00148 -0.00084
Ce11 0.00201 0.00604 -0.00309
Ce12 0.00447 0.01143 -0.00722
Tl1 -0.00353 -0.00385 -0.00325
Tl2 -0.00330 -0.00477 0.00193
Tl3 0.00203 -0.00041 -0.00164
Tl4 0.00424 0.00742 0.00015
Tl5 0.00174 0.00410 -0.01227
Tl6 -0.00472 -0.00589 0.00237
Tl7 0.00136 -0.02313 0.00890
Tl8 0.00420 0.00154 0.00365

Zn5 moved by 0.00237 0.00181 0.01470
O1 0.00144 0.00279 -0.00227
O2 0.00451 0.00111 -0.00385
O3 0.00345 0.00287 0.01404
O4 -0.00101 -0.00421 0.00319
O5 0.01439 -0.00886 0.01508
O6 -0.00517 -0.00186 0.00115
O7 0.03422 0.01907 0.04812
O8 0.00396 0.00196 -0.00268
O9 -0.00079 -0.00046 0.00101
O10 -0.00447 0.00194 -0.00531
O11 -0.00220 0.00038 -0.00127
O12 -0.00007 -0.00062 -0.00190
O13 -0.00435 -0.00170 -0.00771
O14 -0.00004 0.00004 -0.00050
O15 -0.00034 -0.00089 -0.00093
O16 0.00089 -0.00474 -0.00422
O17 0.00188 -0.00028 -0.00267
O18 0.00156 -0.00311 -0.00700
O19 -0.00618 0.00003 -0.00617
O20 -0.00066 -0.00639 -0.00117
O21 0.00063 0.00064 0.00436
O22 0.01003 0.00014 0.00478
O23 0.00100 0.00085 0.00500
O24 0.00019 0.01051 0.00365
O25 -0.00479 0.00966 0.01738
O26 0.00215 -0.00005 0.00139
O27 0.00330 0.00013 -0.00266
O28 0.00070 -0.00025 0.00178
O29 0.00078 -0.00004 0.00103
O30 -0.00066 0.00061 -0.00140
O31 0.00064 -0.00013 -0.00163
O32 -0.00058 -0.00003 -0.00345
O33 0.00034 0.00326 -0.00362
O34 -0.00011 0.00111 -0.00033
O35 0.00255 0.00226 -0.00424
O36 0.00179 0.00093 -0.00342
Zn1 0.00884 0.01258 0.00358
Zn2 -0.00331 0.00608 -0.00703
Zn3 -0.01183 0.00378 0.00853
Zn4 -0.00171 -0.00299 0.00247
Zn5 -0.03477 -0.02166 -0.11119
Zn6 0.00484 -0.00459 -0.01106
Zn7 0.00932 0.00884 -0.00473
Zn8 -0.00790 -0.00809 0.00104
Ce1 0.00050 -0.00228 0.00352
Ce2 0.00114 0.00238 0.00451
Ce3 -0.00083 -0.00414 0.00016
Ce4 -0.00340 -0.00944 0.00806
Ce5 0.00442 -0.00011 0.01122
Ce6 0.00182 0.00310 -0.00082
Ce7 -0.00092 0.00128 0.00244
Ce8 -0.00046 -0.00119 0.00192
Ce9 -0.00202 -0.00273 -0.00075
Ce10 -0.00287 -0.00171 0.00374
Ce11 0.00264 0.00570 0.00134
Ce12 -0.01476 -0.00885 0.02605
Tl1 -0.00376 -0.00262 -0.00115
Tl2 -0.00061 -0.00014 0.00091
Tl3 0.00236 0.00004 0.00012
Tl4 -0.00834 -0.00311 -0.00144
Tl5 -0.00189 0.01305 0.00709
Tl6 -0.00060 -0.00451 -0.00661
Tl7 -0.00153 -0.00336 0.00182
Tl8 0.00671 -0.00188 0.00277

Zn5 moved by -0.00237 -0.00181 -0.01470
O1 -0.00207 0.00280 -0.00134
O2 0.00364 0.00091 0.00087
O3 -0.00381 -0.00446 -0.00840
O4 0.00244 0.00404 -0.00326
O5 -0.01046 0.00849 -0.01497
O6 0.00344 0.00300 -0.00361
O7 -0.01094 -0.00927 -0.04430
O8 0.00302 0.00234 0.00227
O9 0.00089 -0.00004 0.00274
O10 0.00263 0.00004 0.00602
O11 -0.00187 0.00056 0.00464
O12 0.00016 -0.00056 0.00303
O13 -0.00429 -0.00090 -0.00200
O14 0.00001 -0.00023 0.00414
O15 0.00019 0.00119 0.00118
O16 -0.00081 0.00258 0.00539
O17 0.00193 -0.00036 0.00231
O18 0.00341 -0.00242 0.00980
O19 -0.00674 -0.00034 -0.00024
O20 -0.00052 -0.00668 0.00347
O21 -0.00227 0.00046 -0.00460
O22 -0.00678 -0.00122 -0.00019
O23 0.00256 -0.00285 -0.00324
O24 -0.00317 -0.00755 -0.00045
O25 0.00596 -0.00970 -0.01291
O26 0.00165 0.00011 0.00492
O27 -0.00067 0.00002 0.00435
O28 -0.00086 -0.00008 0.00318
O29 0.00067 0.00013 0.00673
O30 -0.00056 0.00062 0.00330
O31 0.00046 0.00013 0.00283
O32 -0.00044 -0.00009 0.00145
O33 0.00008 -0.00120 0.00310
O34 0.00008 -0.00101 0.00146
O35 0.00308 0.00133 0.00239
O36 0.00039 0.00070 -0.00263
Zn1 -0.03022 -0.03014 0.01463
Zn2 0.00513 -0.00306 0.01038
Zn3 -0.01268 0.00216 -0.00058
Zn4 -0.00117 -0.00238 -0.00169
Zn5 0.03289 0.01986 0.10258
Zn6 -0.00497 0.00958 0.00676
Zn7 0.00981 0.00864 -0.00816
Zn8 0.00465 0.00078 -0.01062
Ce1 -0.00138 0.00042 -0.00647
Ce2 -0.00121 -0.00049 -0.00711
Ce3 -0.00768 0.00082 -0.00446
Ce4 -0.00363 -0.00964 -0.00233
Ce5 0.00546 -0.00025 0.00113
Ce6 -0.00038 0.00066 0.00013
Ce7 0.00113 -0.00075 -0.00733
Ce8 0.00129 0.00056 -0.00710
Ce9 0.00220 -0.00486 -0.00358
Ce10 -0.00176 -0.00138 -0.00563
Ce11 0.00175 0.00667 -0.00807
Ce12 0.01931 0.01817 -0.03912
Tl1 -0.00313 -0.00265 -0.00516
Tl2 0.00021 0.00046 0.00174
Tl3 0.00154 -0.00089 -0.00387
Tl4 0.00000 -0.00152 0.00654
Tl5 0.00406 -0.00004 -0.00782
Tl6 0.00384 -0.00089 0.00660
Tl7 0.00011 0.00542 0.00700
Tl8 -0.00552 0.00434 -0.00579

Zn6 moved by 0.01500 0.00000 -0.00004
O1 0.00065 0.00320 -0.00102
O2 0.00420 0.00095 -0.00163
O3 0.00150 -0.00012 0.00213
O4 0.00923 0.00303 -0.00245
O5 0.00058 -0.00123 0.00008
O6 -0.00018 -0.00044 0.00078
O7 0.01367 0.00817 -0.00226
O8 0.00362 0.00221 -0.00019
O9 0.00513 0.00004 0.00188
O10 0.00489 0.00080 -0.00032
O11 -0.00199 0.00045 0.00156
O12 0.00002 -0.00060 0.00038
O13 -0.00442 -0.00124 -0.00503
O14 -0.00002 -0.00007 0.00128
O15 -0.00011 -0.00024 -0.00196
O16 0.00003 -0.00109 0.00298
O17 0.00185 -0.00034 -0.00023
O18 0.00183 -0.00238 0.00131
O19 -0.00641 -0.00008 -0.00309
O20 -0.00058 -0.00659 0.00129
O21 -0.00856 -0.00058 -0.00052
O22 -0.00811 -0.00066 0.00275
O23 0.06017 0.00451 0.02143
O24 0.04766 -0.00633 -0.01921
O25 0.00953 -0.01484 0.02196
O26 0.00184 0.00002 0.00318
O27 -0.00300 0.00005 0.00056
O28 -0.00451 -0.00021 0.00266
O29 0.00075 0.00004 0.00403
O30 -0.00059 0.00062 0.00126
O31 0.00051 0.00003 0.00059
O32 -0.00046 -0.00003 -0.00109
O33 0.00042 0.00100 0.00547
O34 -0.00035 0.00073 -0.00574
O35 0.00290 0.00159 -0.00118
O36 0.00235 0.00112 -0.00241
Zn1 -0.01344 -0.00987 0.00974
Zn2 0.00247 0.00191 0.00123
Zn3 -0.01220 0.00290 0.00398
Zn4 -0.00140 -0.00266 0.00034
Zn5 0.00285 -0.00792 0.00481
Zn6 -0.15687 0.01237 -0.02097
Zn7 0.00959 0.00882 -0.00660
Zn8 -0.00190 -0.00388 -0.00425
Ce1 -0.00403 -0.00114 -0.00109
Ce2 -0.00140 0.00115 -0.00125
Ce3 0.00270 0.01842 0.01204
Ce4 -0.00344 -0.00962 0.00280
Ce5 0.00487 -0.00014 0.00652
Ce6 0.00693 -0.01843 0.01424
Ce7 0.00142 0.00041 -0.00250
Ce8 0.00383 -0.00046 -0.00259
Ce9 0.00459 0.01738 -0.01958
Ce10 -0.00241 -0.00161 -0.00070
Ce11 0.00230 0.00629 -0.00343
Ce12 0.00708 -0.01324 -0.02069
Tl1 -0.00374 -0.00245 -0.00306
Tl2 -0.00187 -0.00134 -0.00048
Tl3 0.00191 -0.00060 -0.00204
Tl4 -0.00505 0.00286 -0.00413
Tl5 0.00100 0.00638 0.00147
Tl6 0.02058 -0.00417 0.00093
Tl7 0.00036 0.00577 0.00693
Tl8 0.00129 0.00147 -0.00086

Zn6 moved by -0.01500 0.00000 0.00004
O1 -0.00125 0.00241 -0.00255
O2 0.00394 0.00106 -0.00133
O3 -0.00190 -0.00155 0.00349
O4 -0.00778 -0.00268 0.00221
O5 0.00295 0.00112 -0.00002
O6 -0.00146 0.00157 -0.00325
O7 0.00710 0.00023 -0.00076
O8 0.00339 0.00209 -0.00022
O9 -0.00501 -0.00053 0.00190
O10 -0.00673 0.00118 0.00103
O11 -0.00208 0.00049 0.00181
O12 0.00006 -0.00058 0.00076
O13 -0.00422 -0.00138 -0.00468
O14 -0.00001 -0.00012 0.00236
O15 -0.00003 0.00053 0.00221
O16 0.00005 -0.00108 -0.00179
O17 0.00196 -0.00029 -0.00013
O18 0.00309 -0.00316 0.00134
O19 -0.00651 -0.00024 -0.00331
O20 -0.00061 -0.00648 0.00103
O21 0.00690 0.00172 0.00022
O22 0.01134 -0.00043 0.00181
O23 -0.05032 -0.00570 -0.01625
O24 -0.05567 0.00979 0.02603
O25 -0.00766 0.01403 -0.01708
O26 0.00195 0.00005 0.00315
O27 0.00562 0.00011 0.00112
O28 0.00434 -0.00012 0.00231
O29 0.00069 0.00006 0.00374
O30 -0.00064 0.00061 0.00064
O31 0.00060 -0.00003 0.00062
O32 -0.00056 -0.00008 -0.00091
O33 0.00000 0.00106 -0.00598
O34 0.00030 -0.00062 0.00684
O35 0.00272 0.00203 -0.00069
O36 -0.00013 0.00052 -0.00357
Zn1 -0.00823 -0.00790 0.00866
Zn2 -0.00067 0.00113 0.00223
Zn3 -0.01230 0.00305 0.00403
Zn4 -0.00149 -0.00272 0.00042
Zn5 -0.00184 0.00778 -0.00643
Zn6 0.15499 -0.00886 0.00918
Zn7 0.00954 0.00867 -0.00630
Zn8 -0.00149 -0.00354 -0.00530
Ce1 0.00314 -0.00073 -0.00187
Ce2 0.00132 0.00075 -0.00137
Ce3 -0.01117 -0.02161 -0.01629
Ce4 -0.00358 -0.00946 0.00292
Ce5 0.00501 -0.00020 0.00582
Ce6 -0.00552 0.02204 -0.01482
Ce7 -0.00121 0.00013 -0.00240
Ce8 -0.00300 -0.00017 -0.00261
Ce9 -0.00429 -0.02509 0.01528
Ce10 -0.00223 -0.00150 -0.00120
Ce11 0.00210 0.00609 -0.00332
Ce12 -0.00246 0.02271 0.00732
Tl1 -0.00315 -0.00284 -0.00327
Tl2 0.00146 0.00168 0.00311
Tl3 0.00198 -0.00025 -0.00172
Tl4 -0.00324 -0.00747 0.00915
Tl5 0.00109 0.00681 -0.00209
Tl6 -0.01747 -0.00124 -0.00087
Tl7 -0.00175 -0.00366 0.00184
Tl8 0.00007 0.00091 -0.00216

Zn6 moved by 0.00002 0.01500 -0.00001
O1 -0.00006 0.00219 -0.00027
O2 0.00418 0.00142 -0.00101
O3 -0.00040 -0.00489 0.00065
O4 -0.00294 0.06444 -0.01234
O5 0.00202 -0.00310 0.00048
O6 0.00242 -0.00568 -0.00103
O7 0.01522 -0.00801 -0.00710
O8 0.00361 0.00185 0.00066
O9 0.00091 0.00007 0.00739
O10 -0.00153 0.00042 -0.00196
O11 -0.00198 0.00044 0.00213
O12 0.00014 -0.00066 0.00128
O13 -0.00394 -0.00115 -0.00399
O14 0.00006 -0.00006 0.00233
O15 0.00019 -0.00177 0.00094
O16 -0.00014 -0.00473 0.00115
O17 0.00190 -0.00036 0.00027
O18 0.00283 -0.00328 0.00163
O19 -0.00658 -0.00006 -0.00251
O20 -0.00069 -0.00664 0.00161
O21 -0.00292 0.00137 -0.00204
O22 0.00287 -0.00136 0.00223
O23 -0.00118 0.00933 -0.00059
O24 0.00030 0.01180 -0.00160
O25 -0.01574 0.03086 -0.04474
O26 0.00185 -0.00005 0.00356
O27 0.00159 -0.00012 -0.00021
O28 -0.00050 0.00003 0.00434
O29 0.00064 -0.00001 0.00454
O30 -0.00065 0.00072 0.00146
O31 0.00052 0.00006 0.00120
O32 -0.00050 -0.00002 -0.00005
O33 -0.00014 0.00369 0.00001
O34 0.00031 0.00209 0.00013
O35 0.00289 0.00168 -0.00041
O36 0.00017 0.00066 -0.00402
Zn1 -0.01165 0.00938 0.01358
Zn2 -0.00020 0.00342 0.00275
Zn3 -0.01254 0.00331 0.00341
Zn4 -0.00120 -0.00243 -0.00038
Zn5 -0.00776 0.01354 -0.00850
Zn6 0.01099 -0.13047 0.08236
Zn7 0.00960 0.00840 -0.00649
Zn8 -0.00184 -0.00252 -0.00464
Ce1 -0.00064 -0.00314 -0.00266
Ce2 -0.00004 0.00324 -0.00311
Ce3 0.00089 0.00520 0.00475
Ce4 -0.00362 -0.00949 0.00173
Ce5 0.00508 -0.00027 0.00474
Ce6 -0.01650 -0.00122 -0.01095
Ce7 0.00004 0.00111 -0.00358
Ce8 0.00057 -0.00112 -0.00331
Ce9 0.02204 -0.00663 -0.01933
Ce10 -0.00243 -0.00146 -0.00203
Ce11 0.00230 0.00629 -0.00446
Ce12 -0.00584 0.00626 0.00620
Tl1 -0.00391 -0.00347 -0.00383
Tl2 -0.00013 0.00115 0.00394
Tl3 0.00206 -0.00064 -0.00230
Tl4 0.00355 0.00441 -0.00437
Tl5 0.00064 0.00582 -0.00486
Tl6 0.00177 -0.00481 -0.00007
Tl7 0.00288 0.00382 0.00937
Tl8 0.00121 0.00124 -0.00205

Zn6 moved by -0.00002 -0.01500 0.00001
O1 -0.00054 0.00341 -0.00333
O2 0.00396 0.00059 -0.00195
O3 -0.00004 0.00323 0.00507
O4 0.00416 -0.07215 0.01527
O5 0.00154 0.00298 -0.00041
O6 -0.00413 0.00684 -0.00149
O7 0.00582 0.01629 0.00391
O8 0.00339 0.00245 -0.00107
O9 -0.00081 -0.00057 -0.00366
O10 -0.00033 0.00158 0.00265
O11 -0.00209 0.00050 0.00124
O12 -0.00006 -0.00051 -0.00014
O13 -0.00471 -0.00147 -0.00572
O14 -0.00009 -0.00013 0.00131
O15 -0.00034 0.00207 -0.00069
O16 0.00022 0.00254 0.00002
O17 0.00191 -0.00027 -0.00062
O18 0.00210 -0.00227 0.00102
O19 -0.00633 -0.00026 -0.00389
O20 -0.00050 -0.00642 0.00070
O21 0.00127 -0.00027 0.00176
O22 0.00039 0.00031 0.00236
O23 0.00423 -0.01135 0.00220
O24 -0.00291 -0.00893 0.00468
O25 0.01665 -0.03116 0.04738
O26 0.00195 0.00012 0.00276
O27 0.00104 0.00028 0.00189
O28 0.00033 -0.00037 0.00062
O29 0.00080 0.00011 0.00322
O30 -0.00058 0.00051 0.00045
O31 0.00058 -0.00007 0.00001
O32 -0.00052 -0.00010 -0.00195
O33 0.00056 -0.00163 -0.00049
O34 -0.00035 -0.00199 0.00103
O35 0.00272 0.00194 -0.00145
O36 0.00203 0.00097 -0.00199
Zn1 -0.00991 -0.02734 0.00479
Zn2 0.00199 -0.00039 0.00072
Zn3 -0.01197 0.00265 0.00460
Zn4 -0.00169 -0.00295 0.00115
Zn5 0.00850 -0.01360 0.00665
Zn6 -0.01029 0.14313 -0.08742
Zn7 0.00953 0.00908 -0.00641
Zn8 -0.00155 -0.00490 -0.00493
Ce1 -0.00024 0.00128 -0.00031
Ce2 -0.00003 -0.00135 0.00051
Ce3 -0.00932 -0.00860 -0.00903
Ce4 -0.00341 -0.00959 0.00398
Ce5 0.00481 -0.00007 0.00760
Ce6 0.01802 0.00507 0.01033
Ce7 0.00017 -0.00057 -0.00131
Ce8 0.00026 0.00049 -0.00190
Ce9 -0.02198 -0.00082 0.01504
Ce10 -0.00220 -0.00164 0.00013
Ce11 0.00209 0.00608 -0.00229
Ce12 0.01025 0.00292 -0.01940
Tl1 -0.00297 -0.00181 -0.00249
Tl2 -0.00023 -0.00079 -0.00132
Tl3 0.00183 -0.00022 -0.00145
Tl4 -0.01166 -0.00904 0.00934
Tl5 0.00145 0.00737 0.00422
Tl6 0.00147 -0.00063 0.00015
Tl7 -0.00435 -0.00162 -0.00065
Tl8 0.00014 0.00114 -0.00098

Zn6 moved by 0.00237 0.00181 0.01470
O1 0.00084 0.00352 -0.00327
O2 0.00463 0.00092 -0.00452
O3 0.00103 0.00350 0.00585
O4 -0.00056 -0.02842 0.01735
O5 0.00036 -0.00030 0.00494
O6 -0.00092 0.00105 0.00242
O7 0.01095 0.00266 0.00735
O8 0.00359 0.00234 -0.00249
O9 0.00033 0.00175 -0.00082
O10 -0.00030 -0.00055 -0.00311
O11 -0.00221 0.00018 -0.00136
O12 -0.00015 -0.00056 -0.00196
O13 -0.00457 -0.00118 -0.00793
O14 -0.00001 0.00002 -0.00108
O15 -0.00028 0.00016 -0.00158
O16 0.00013 -0.00083 -0.00094
O17 0.00188 -0.00046 -0.00270
O18 0.00260 -0.00229 -0.00079
O19 -0.00609 0.00023 -0.00611
O20 -0.00049 -0.00635 -0.00116
O21 -0.00082 0.00246 0.00451
O22 0.00045 -0.00350 0.00637
O23 0.03612 0.00665 0.02147
O24 -0.01712 0.00611 0.01389
O25 0.01953 -0.03600 0.07842
O26 0.00215 -0.00012 0.00120
O27 0.00088 -0.00047 -0.00129
O28 -0.00034 0.00041 0.00031
O29 0.00087 0.00002 0.00130
O30 -0.00067 0.00056 -0.00165
O31 0.00063 0.00015 -0.00186
O32 -0.00055 0.00021 -0.00381
O33 0.00082 0.00090 -0.00337
O34 -0.00081 0.00016 -0.00358
O35 0.00287 0.00122 -0.00401
O36 0.00113 0.00071 -0.00412
Zn1 -0.01072 -0.00910 0.00357
Zn2 0.00196 0.00103 -0.00400
Zn3 -0.01194 0.00294 0.00651
Zn4 -0.00163 -0.00303 0.00272
Zn5 0.00611 -0.01372 -0.00899
Zn6 -0.03879 0.06826 -0.15917
Zn7 0.00914 0.00903 -0.00456
Zn8 -0.00218 -0.00477 -0.00393
Ce1 -0.00046 -0.00107 0.00590
Ce2 -0.00012 0.00103 0.00373
Ce3 0.00265 0.01239 0.00592
Ce4 -0.00335 -0.00944 0.00822
Ce5 0.00441 -0.00032 0.01179
Ce6 0.00820 -0.01380 0.00791
Ce7 0.00028 0.00035 0.00201
Ce8 0.00049 -0.00037 0.00301
Ce9 -0.00695 -0.01778 0.00564
Ce10 -0.00271 -0.00158 0.00405
Ce11 0.00247 0.00563 0.00156
Ce12 -0.00274 0.01637 -0.00037
Tl1 -0.00413 -0.00172 -0.00080
Tl2 -0.00088 0.00204 0.00265
Tl3 0.00212 -0.00023 -0.00001
Tl4 -0.01627 -0.00981 0.00346
Tl5 0.00156 0.00736 0.00879
Tl6 0.00505 -0.00265 -0.00993
Tl7 0.00243 0.00732 0.00382
Tl8 0.00018 0.00088 -0.00128

Zn6 moved by -0.00237 -0.00181 -0.01470
O1 -0.00146 0.00208 -0.00033
O2 0.00351 0.00110 0.00156
O3 -0.00147 -0.00517 -0.00020
O4 0.00195 0.02880 -0.01805
O5 0.00319 0.00021 -0.00490
O6 -0.00074 0.00011 -0.00489
O7 0.00986 0.00580 -0.01042
O8 0.00341 0.00196 0.00208
O9 -0.00022 -0.00224 0.00456
O10 -0.00154 0.00253 0.00383
O11 -0.00186 0.00075 0.00473
O12 0.00023 -0.00061 0.00309
O13 -0.00408 -0.00144 -0.00178
O14 -0.00002 -0.00021 0.00472
O15 0.00012 0.00015 0.00183
O16 -0.00005 -0.00133 0.00213
O17 0.00193 -0.00018 0.00234
O18 0.00232 -0.00326 0.00344
O19 -0.00682 -0.00054 -0.00030
O20 -0.00070 -0.00672 0.00347
O21 -0.00083 -0.00133 -0.00477
O22 0.00276 0.00241 -0.00181
O23 -0.03016 -0.00841 -0.01937
O24 0.01365 -0.00322 -0.01095
O25 -0.01971 0.03997 -0.08040
O26 0.00165 0.00019 0.00513
O27 0.00174 0.00062 0.00299
O28 0.00017 -0.00074 0.00466
O29 0.00058 0.00008 0.00647
O30 -0.00055 0.00068 0.00355
O31 0.00047 -0.00016 0.00307
O32 -0.00047 -0.00033 0.00181
O33 -0.00040 0.00115 0.00287
O34 0.00075 -0.00006 0.00471
O35 0.00274 0.00240 0.00214
O36 0.00108 0.00092 -0.00188
Zn1 -0.01092 -0.00872 0.01481
Zn2 -0.00017 0.00201 0.00748
Zn3 -0.01257 0.00301 0.00150
Zn4 -0.00125 -0.00234 -0.00195
Zn5 -0.00516 0.01359 0.00744
Zn6 0.03830 -0.06834 0.16188
Zn7 0.00999 0.00845 -0.00834
Zn8 -0.00120 -0.00264 -0.00562
Ce1 -0.00043 -0.00079 -0.00883
Ce2 0.00005 0.00085 -0.00633
Ce3 -0.01110 -0.01564 -0.01023
Ce4 -0.00368 -0.00964 -0.00250
Ce5 0.00547 -0.00002 0.00056
Ce6 -0.00663 0.01743 -0.00857
Ce7 -0.00007 0.00018 -0.00691
Ce8 0.00034 -0.00026 -0.00820
Ce9 0.00703 0.01010 -0.00999
Ce10 -0.00193 -0.00152 -0.00594
Ce11 0.00192 0.00675 -0.00831
Ce12 0.00734 -0.00697 -0.01307
Tl1 -0.00276 -0.00356 -0.00553
Tl2 0.00053 -0.00173 -0.00003
Tl3 0.00178 -0.00062 -0.00375
Tl4 0.00816 0.00524 0.00161
Tl5 0.00052 0.00588 -0.00949
Tl6 -0.00183 -0.00278 0.01001
Tl7 -0.00390 -0.00525 0.00496
Tl8 0.00117 0.00150 -0.00175

Zn7 moved by 0.01500 0.00000 -0.00004
O1 0.00140 0.00132 -0.00334
O2 0.05174 -0.00463 0.02415
O3 -0.00016 -0.00154 0.00485
O4 0.00066 0.00000 0.00052
O5 0.00122 -0.00022 -0.00074
O6 -0.00078 0.00038 -0.00084
O7 0.01016 0.00405 -0.00096
O8 0.00599 0.00387 0.00108
O9 0.00000 -0.00032 0.00219
O10 -0.00096 0.00106 0.00065
O11 -0.00583 0.00072 0.00178
O12 0.00033 -0.00039 -0.00067
O13 -0.01229 0.00078 -0.00565
O14 0.00090 -0.00059 -0.00288
O15 0.00004 0.00013 0.00047
O16 -0.00004 -0.00110 0.00118
O17 0.00730 -0.00052 0.00142
O18 0.00025 -0.00291 0.00116
O19 0.05253 0.05930 -0.02587
O20 -0.00311 -0.00984 0.00076
O21 -0.00076 0.00062 0.00029
O22 0.00163 -0.00048 0.00255
O23 0.00195 -0.00087 0.00123
O24 -0.00159 0.00147 0.00205
O25 0.00116 -0.00008 0.00345
O26 0.01184 -0.01335 -0.00160
O27 0.00136 0.00021 0.00136
O28 -0.00003 -0.00027 0.00300
O29 0.00036 -0.00053 0.00647
O30 -0.00173 0.00225 0.00511
O31 0.00296 -0.00024 0.00206
O32 -0.00257 -0.00028 -0.00116
O33 0.00011 0.00103 0.00045
O34 0.00008 0.00008 0.00060
O35 -0.00277 -0.00070 -0.00231
O36 0.03488 0.01983 -0.06280
Zn1 -0.01080 -0.00877 0.00863
Zn2 0.00077 0.00174 0.00155
Zn3 -0.01072 0.00365 0.00444
Zn4 -0.00483 -0.00461 0.00263
Zn5 0.00085 -0.00019 -0.00110
Zn6 -0.00003 0.00253 -0.00254
Zn7 -0.17449 -0.05750 0.05562
Zn8 -0.00057 0.00101 -0.00782
Ce1 0.00199 -0.00097 -0.00158
Ce2 0.00110 0.00103 -0.00197
Ce3 -0.00432 -0.00173 -0.00277
Ce4 0.00985 0.00054 -0.01461
Ce5 0.00417 -0.01838 0.01819
Ce6 0.00061 0.00194 -0.00114
Ce7 -0.00103 0.00034 -0.00379
Ce8 -0.00229 -0.00038 -0.00372
Ce9 0.00021 -0.00374 -0.00311
Ce10 -0.00684 0.01530 0.01075
Ce11 0.01231 0.00099 -0.01134
Ce12 0.00243 0.00467 -0.00759
Tl1 0.02049 -0.00260 -0.00976
Tl2 -0.00317 -0.00092 0.00013
Tl3 0.00850 0.00728 0.00728
Tl4 -0.00477 -0.00218 0.00267
Tl5 0.00082 0.00302 -0.00189
Tl6 0.00162 -0.00293 -0.00027
Tl7 -0.00026 0.00126 0.00393
Tl8 0.00219 0.00140 -0.00080

Zn7 moved by -0.01500 0.00000 0.00004
O1 -0.00201 0.00424 -0.00023
O2 -0.04785 0.00751 -0.03083
O3 -0.00028 -0.00014 0.00084
O4 0.00078 -0.00012 -0.00061
O5 0.00231 0.00011 0.00077
O6 -0.00090 0.00077 -0.00162
O7 0.01069 0.00435 -0.00210
O8 0.00099 0.00042 -0.00149
O9 0.00010 -0.00018 0.00156
O10 -0.00088 0.00092 0.00006
O11 0.00176 0.00022 0.00158
O12 -0.00025 -0.00078 0.00180
O13 0.00366 -0.00342 -0.00402
O14 -0.00092 0.00039 0.00654
O15 -0.00019 0.00017 -0.00023
O16 0.00012 -0.00106 0.00000
O17 -0.00349 -0.00011 -0.00179
O18 0.00467 -0.00263 0.00150
O19 -0.06264 -0.05505 0.01769
O20 0.00194 -0.00323 0.00157
O21 -0.00088 0.00051 -0.00055
O22 0.00159 -0.00060 0.00203
O23 0.00164 -0.00115 0.00051
O24 -0.00141 0.00145 0.00115
O25 0.00020 -0.00031 0.00096
O26 -0.00847 0.01367 0.00822
O27 0.00127 -0.00005 0.00032
O28 -0.00014 -0.00006 0.00196
O29 0.00109 0.00063 0.00129
O30 0.00051 -0.00102 -0.00321
O31 -0.00187 0.00023 -0.00086
O32 0.00155 0.00016 -0.00084
O33 0.00031 0.00101 -0.00096
O34 -0.00011 0.00002 0.00053
O35 0.00841 0.00434 0.00049
O36 -0.03219 -0.01881 0.05876
Zn1 -0.01082 -0.00905 0.00974
Zn2 0.00102 0.00130 0.00191
Zn3 -0.01379 0.00230 0.00357
Zn4 0.00193 -0.00071 -0.00188
Zn5 0.00010 0.00000 -0.00050
Zn6 -0.00009 0.00247 -0.00164
Zn7 0.19538 0.06978 -0.06528
Zn8 -0.00278 -0.00839 -0.00172
Ce1 -0.00287 -0.00089 -0.00137
Ce2 -0.00117 0.00085 -0.00063
Ce3 -0.00420 -0.00157 -0.00155
Ce4 -0.01689 -0.01961 0.02029
Ce5 0.00573 0.01807 -0.00592
Ce6 0.00082 0.00182 0.00046
Ce7 0.00123 0.00019 -0.00108
Ce8 0.00312 -0.00025 -0.00146
Ce9 -0.00002 -0.00386 -0.00124
Ce10 0.00227 -0.01847 -0.01276
Ce11 -0.00799 0.01134 0.00455
Ce12 0.00217 0.00471 -0.00582
Tl1 -0.02782 -0.00268 0.00350
Tl2 0.00277 0.00125 0.00245
Tl3 -0.00459 -0.00801 -0.01098
Tl4 -0.00344 -0.00245 0.00238
Tl5 0.00128 0.01019 0.00125
Tl6 0.00159 -0.00250 0.00033
Tl7 -0.00114 0.00088 0.00485
Tl8 -0.00084 0.00096 -0.00221

Zn7 moved by 0.00002 0.01500 -0.00001
O1 0.00026 -0.00167 0.00016
O2 0.00145 0.00973 -0.00102
O3 -0.00003 -0.00124 0.00284
O4 0.00066 0.00001 -0.00002
O5 0.00228 -0.00019 0.00086
O6 -0.00084 0.00042 -0.00116
O7 0.01052 0.00405 -0.00161
O8 0.00121 -0.00564 -0.00094
O9 0.00004 -0.00019 0.00176
O10 -0.00094 0.00094 0.00053
O11 -0.00274 0.00042 0.00398
O12 -0.00020 -0.00279 0.00008
O13 -0.00761 -0.00299 -0.00566
O14 -0.00046 0.00227 0.00217
O15 -0.00015 0.00009 0.00002
O16 0.00010 -0.00115 0.00051
O17 0.00404 -0.00113 0.00379
O18 0.00199 -0.00503 0.00152
O19 0.04945 0.06607 -0.02758
O20 0.00169 -0.01734 0.00092
O21 -0.00082 0.00073 -0.00010
O22 0.00160 -0.00063 0.00237
O23 0.00171 -0.00088 0.00071
O24 -0.00144 0.00158 0.00143
O25 0.00025 -0.00049 0.00052
O26 -0.01322 0.06252 0.03473
O27 0.00132 0.00002 0.00114
O28 -0.00007 -0.00006 0.00204
O29 0.00090 -0.00423 0.00389
O30 -0.00054 0.00681 0.00192
O31 0.00003 -0.00011 -0.00488
O32 -0.00036 0.00021 -0.00278
O33 0.00029 0.00110 -0.00021
O34 -0.00008 0.00012 0.00056
O35 0.00395 0.00253 0.00085
O36 0.01794 0.01783 -0.04041
Zn1 -0.01072 -0.00876 0.00913
Zn2 0.00098 0.00164 0.00154
Zn3 -0.01149 0.00534 0.00363
Zn4 -0.00238 0.01605 -0.00210
Zn5 0.00018 0.00045 -0.00072
Zn6 0.00002 0.00216 -0.00177
Zn7 -0.05793 -0.17453 0.02249
Zn8 0.00230 0.00135 -0.01083
Ce1 -0.00026 -0.00224 -0.00180
Ce2 0.00014 0.00212 -0.00123
Ce3 -0.00425 -0.00152 -0.00219
Ce4 0.00795 0.00217 -0.01533
Ce5 -0.00144 0.00754 -0.00263
Ce6 0.00084 0.00175 -0.00025
Ce7 0.00002 0.00303 -0.00192
Ce8 0.00023 -0.00313 -0.00254
Ce9 -0.00003 -0.00395 -0.00204
Ce10 0.01588 -0.00152 0.01290
Ce11 -0.01568 0.00900 0.00927
Ce12 0.00227 0.00474 -0.00672
Tl1 -0.00279 -0.00705 -0.00174
Tl2 -0.00182 -0.00170 -0.00128
Tl3 0.00903 0.00758 0.00683
Tl4 -0.00431 -0.00196 0.00223
Tl5 0.00063 0.00965 0.00196
Tl6 0.00156 -0.00281 0.00012
Tl7 -0.00045 0.00076 0.00417
Tl8 -0.00061 0.00225 -0.00205

Zn7 moved by -0.00002 -0.01500 0.00001
O1 -0.00087 0.00734 -0.00382
O2 0.00714 -0.00783 -0.00157
O3 -0.00040 -0.00044 0.00280
O4 0.00079 -0.00013 -0.00007
O5 0.00127 0.00008 -0.00082
O6 -0.00083 0.00073 -0.00130
O7 0.01033 0.00435 -0.00145
O8 0.00584 0.00995 0.00057
O9 0.00006 -0.00031 0.00198
O10 -0.00090 0.00104 0.00018
O11 -0.00131 0.00052 -0.00060
O12 0.00028 0.00160 0.00107
O13 -0.00100 0.00040 -0.00405
O14 0.00043 -0.00245 0.00146
O15 0.00000 0.00021 0.00022
O16 -0.00003 -0.00101 0.00067
O17 -0.00026 0.00050 -0.00413
O18 0.00296 -0.00051 0.00114
O19 -0.05749 -0.06262 0.01898
O20 -0.00292 0.00429 0.00145
O21 -0.00083 0.00040 -0.00016
O22 0.00161 -0.00046 0.00221
O23 0.00188 -0.00113 0.00103
O24 -0.00157 0.00135 0.00176
O25 0.00109 0.00011 0.00389
O26 0.01882 -0.06746 -0.03275
O27 0.00131 0.00014 0.00054
O28 -0.00010 -0.00027 0.00292
O29 0.00055 0.00433 0.00387
O30 -0.00069 -0.00557 -0.00004
O31 0.00107 0.00011 0.00609
O32 -0.00066 -0.00033 0.00078
O33 0.00012 0.00094 -0.00030
O34 0.00005 -0.00002 0.00057
O35 0.00168 0.00106 -0.00270
O36 -0.01571 -0.01508 0.03430
Zn1 -0.01091 -0.00906 0.00924
Zn2 0.00081 0.00140 0.00193
Zn3 -0.01304 0.00061 0.00438
Zn4 -0.00045 -0.02171 0.00282
Zn5 0.00076 -0.00064 -0.00087
Zn6 -0.00014 0.00284 -0.00241
Zn7 0.06980 0.19243 -0.02896
Zn8 -0.00576 -0.00879 0.00139
Ce1 -0.00063 0.00038 -0.00114
Ce2 -0.00022 -0.00024 -0.00137
Ce3 -0.00426 -0.00178 -0.00212
Ce4 -0.01495 -0.02129 0.02102
Ce5 0.01122 -0.00797 0.01488
Ce6 0.00059 0.00200 -0.00043
Ce7 0.00020 -0.00250 -0.00296
Ce8 0.00061 0.00251 -0.00264
Ce9 0.00022 -0.00365 -0.00231
Ce10 -0.02062 -0.00153 -0.01494
Ce11 0.02010 0.00339 -0.01607
Ce12 0.00233 0.00463 -0.00669
Tl1 -0.00399 0.00176 -0.00461
Tl2 0.00144 0.00203 0.00387
Tl3 -0.00500 -0.00837 -0.01051
Tl4 -0.00388 -0.00267 0.00285
Tl5 0.00143 0.00354 -0.00260
Tl6 0.00165 -0.00262 -0.00007
Tl7 -0.00096 0.00140 0.00461
Tl8 0.00196 0.00013 -0.00098

Zn7 moved by 0.00237 0.00181 0.01470
O1 -0.00261 0.00549 0.00136
O2 0.04083 -0.00224 0.02827
O3 0.00041 0.00139 -0.00367
O4 0.00115 -0.00033 -0.00258
O5 0.00205 0.00075 -0.00163
O6 -0.00106 0.00081 -0.00372
O7 0.01126 0.00509 -0.00475
O8 0.00154 -0.00032 0.00289
O9 0.00006 -0.00033 -0.00056
O10 -0.00095 0.00109 -0.00193
O11 -0.00411 0.00092 0.00039
O12 -0.00029 -0.00135 -0.00194
O13 -0.00800 -0.00053 -0.00049
O14 -0.00067 0.00078 -0.00294
O15 -0.00019 0.00015 -0.00228
O16 0.00012 -0.00110 -0.00166
O17 0.00455 0.00083 -0.00190
O18 0.00486 -0.00179 0.00505
O19 -0.02808 -0.02596 0.01320
O20 0.00153 -0.01127 0.00354
O21 -0.00110 0.00037 -0.00260
O22 0.00184 -0.00078 -0.00020
O23 0.00169 -0.00131 -0.00153
O24 -0.00174 0.00160 -0.00078
O25 0.00044 0.00012 0.00071
O26 -0.00862 0.05020 0.03681
O27 0.00129 0.00020 -0.00171
O28 -0.00008 -0.00023 -0.00029
O29 0.00105 -0.00185 0.00269
O30 0.00057 0.00327 -0.00083
O31 0.00153 -0.00111 -0.00375
O32 -0.00133 -0.00044 -0.00339
O33 0.00031 0.00101 -0.00283
O34 -0.00008 0.00010 -0.00222
O35 0.00031 0.00125 0.00400
O36 -0.03800 -0.02715 0.08113
Zn1 -0.01091 -0.00899 0.01224
Zn2 0.00061 0.00130 0.00376
Zn3 -0.01230 0.00306 -0.00165
Zn4 -0.00122 0.00336 -0.00797
Zn5 0.00009 -0.00075 0.00103
Zn6 -0.00019 0.00243 -0.00021
Zn7 0.03495 0.00469 -0.19697
Zn8 -0.00473 -0.01641 -0.00153
Ce1 0.00059 -0.00126 0.00372
Ce2 0.00038 0.00128 0.00294
Ce3 -0.00471 -0.00186 0.00259
Ce4 -0.00427 -0.01022 -0.00052
Ce5 0.01089 -0.01557 0.01492
Ce6 0.00088 0.00216 0.00475
Ce7 -0.00016 0.00120 0.00254
Ce8 -0.00074 -0.00123 0.00435
Ce9 -0.00009 -0.00421 0.00264
Ce10 0.01291 0.01591 0.01514
Ce11 -0.01031 0.01170 0.00384
Ce12 0.00207 0.00465 -0.00174
Tl1 -0.00239 -0.00203 -0.01643
Tl2 0.00576 0.00212 0.01750
Tl3 0.00499 0.00298 -0.00524
Tl4 -0.00339 -0.00304 0.00324
Tl5 0.00010 0.01150 0.00029
Tl6 0.00191 -0.00247 0.00216
Tl7 -0.00262 0.00147 0.00672
Tl8 0.00149 0.00097 -0.00197

Zn7 moved by -0.00237 -0.00181 -0.01470
O1 0.00199 0.00012 -0.00494
O2 -0.03577 0.00486 -0.03253
O3 -0.00083 -0.00308 0.00934
O4 0.00030 0.00021 0.00249
O5 0.00149 -0.00086 0.00168
O6 -0.00062 0.00034 0.00125
O7 0.00958 0.00331 0.00171
O8 0.00545 0.00461 -0.00330
O9 0.00004 -0.00017 0.00430
O10 -0.00089 0.00090 0.00263
O11 0.00005 0.00001 0.00299
O12 0.00037 0.00016 0.00307
O13 -0.00064 -0.00209 -0.00922
O14 0.00068 -0.00096 0.00658
O15 0.00005 0.00016 0.00252
O16 -0.00004 -0.00106 0.00283
O17 -0.00074 -0.00147 0.00155
O18 0.00009 -0.00374 -0.00239
O19 0.01414 0.02444 -0.01855
O20 -0.00272 -0.00182 -0.00122
O21 -0.00055 0.00076 0.00235
O22 0.00137 -0.00032 0.00478
O23 0.00190 -0.00070 0.00327
O24 -0.00127 0.00132 0.00397
O25 0.00092 -0.00050 0.00372
O26 0.01344 -0.05317 -0.03150
O27 0.00133 -0.00004 0.00340
O28 -0.00008 -0.00009 0.00525
O29 0.00040 0.00193 0.00507
O30 -0.00181 -0.00201 0.00272
O31 -0.00043 0.00113 0.00493
O32 0.00032 0.00032 0.00138
O33 0.00010 0.00103 0.00232
O34 0.00005 0.00001 0.00334
O35 0.00532 0.00235 -0.00584
O36 0.03653 0.02638 -0.08171
Zn1 -0.01072 -0.00884 0.00613
Zn2 0.00119 0.00174 -0.00030
Zn3 -0.01221 0.00290 0.00965
Zn4 -0.00167 -0.00872 0.00873
Zn5 0.00086 0.00056 -0.00263
Zn6 0.00007 0.00257 -0.00398
Zn7 -0.00894 0.01897 0.17964
Zn8 0.00131 0.00895 -0.00799
Ce1 -0.00147 -0.00061 -0.00666
Ce2 -0.00045 0.00061 -0.00553
Ce3 -0.00380 -0.00145 -0.00690
Ce4 -0.00276 -0.00887 0.00624
Ce5 -0.00108 0.01528 -0.00259
Ce6 0.00055 0.00160 -0.00542
Ce7 0.00037 -0.00066 -0.00741
Ce8 0.00157 0.00060 -0.00955
Ce9 0.00028 -0.00340 -0.00699
Ce10 -0.01772 -0.01922 -0.01717
Ce11 0.01470 0.00066 -0.01054
Ce12 0.00256 0.00471 -0.01166
Tl1 -0.00445 -0.00327 0.01008
Tl2 -0.00607 -0.00179 -0.01456
Tl3 -0.00107 -0.00379 0.00149
Tl4 -0.00481 -0.00159 0.00183
Tl5 0.00196 0.00173 -0.00094
Tl6 0.00130 -0.00296 -0.00211
Tl7 0.00121 0.00069 0.00206
Tl8 -0.00013 0.00140 -0.00106

Zn8 moved by 0.01500 0.00000 -0.00004
O1 0.03257 -0.02912 -0.01256
O2 0.00536 0.00053 -0.00050
O3 0.00325 0.00056 0.01062
O4 0.00081 -0.00045 -0.00014
O5 0.00004 0.00132 0.00201
O6 -0.00078 0.00006 -0.00148
O7 0.01111 0.00478 -0.00174
O8 0.00799 0.00172 -0.00037
O9 0.00009 -0.00022 0.00170
O10 -0.00092 0.00096 0.00019
O11 -0.00208 0.00046 0.00130
O12 0.00008 -0.00051 0.00033
O13 -0.00494 -0.00287 -0.00768
O14 0.00008 -0.00016 0.00169
O15 -0.00003 0.00017 -0.00003
O16 -0.00001 -0.00109 0.00048
O17 0.00197 -0.00035 -0.00032
O18 0.05926 0.02548 0.01528
O19 -0.00725 -0.00019 -0.00351
O20 -0.00412 -0.00641 0.00251
O21 -0.00103 0.00107 0.00005
O22 0.00131 -0.00080 0.00239
O23 0.00180 -0.00054 0.00046
O24 -0.00178 0.00146 0.00126
O25 0.00199 0.00012 0.00277
O26 0.00112 -0.00062 0.00702
O27 0.00131 0.00007 0.00074
O28 -0.00011 -0.00017 0.00242
O29 0.00064 0.00015 0.00383
O30 -0.00078 0.00048 0.00088
O31 0.00066 0.00009 0.00093
O32 -0.00056 -0.00009 -0.00144
O33 0.00017 0.00103 -0.00039
O34 0.00002 0.00004 0.00040
O35 0.00152 0.00446 -0.00509
O36 0.00881 0.03204 -0.01393
Zn1 -0.01029 -0.00863 0.00979
Zn2 0.00170 0.00168 0.00075
Zn3 -0.00994 0.00743 0.01798
Zn4 0.00222 -0.00576 -0.01619
Zn5 -0.00098 0.00134 -0.00715
Zn6 -0.00027 0.00235 -0.00254
Zn7 0.01066 0.01279 -0.01023
Zn8 -0.13811 -0.03511 -0.01061
Ce1 -0.00043 -0.00094 -0.00108
Ce2 0.00000 0.00095 -0.00089
Ce3 -0.00419 -0.00155 -0.00153
Ce4 -0.00204 -0.00969 0.00309
Ce5 0.00360 0.00029 0.00710
Ce6 0.00079 0.00179 -0.00008
Ce7 0.00006 0.00014 -0.00226
Ce8 0.00039 -0.00019 -0.00246
Ce9 0.00004 -0.00395 -0.00210
Ce10 -0.00538 -0.00203 -0.00016
Ce11 0.00574 0.00626 -0.00362
Ce12 0.00228 0.00477 -0.00656
Tl1 -0.00318 -0.00832 -0.00075
Tl2 0.00670 0.01027 0.00882
Tl3 0.00738 -0.00277 -0.00203
Tl4 0.00204 -0.00910 0.01533
Tl5 -0.00876 0.01413 -0.00018
Tl6 0.00198 -0.00277 0.00045
Tl7 -0.00008 -0.00367 0.00093
Tl8 0.02055 -0.00307 -0.00386

Zn8 moved by -0.01500 0.00000 0.00004
O1 -0.03150 0.03179 0.00828
O2 0.00277 0.00149 -0.00246
O3 -0.00383 -0.00222 -0.00532
O4 0.00062 0.00035 0.00008
O5 0.00349 -0.00144 -0.00200
O6 -0.00088 0.00109 -0.00096
O7 0.00972 0.00361 -0.00128
O8 -0.00099 0.00258 -0.00002
O9 0.00002 -0.00028 0.00205
O10 -0.00092 0.00102 0.00052
O11 -0.00199 0.00048 0.00207
O12 0.00000 -0.00066 0.00080
O13 -0.00369 0.00024 -0.00203
O14 -0.00011 -0.00003 0.00195
O15 -0.00012 0.00013 0.00028
O16 0.00009 -0.00107 0.00070
O17 0.00183 -0.00029 -0.00004
O18 -0.06043 -0.03483 -0.01450
O19 -0.00567 -0.00013 -0.00293
O20 0.00293 -0.00665 -0.00021
O21 -0.00062 0.00006 -0.00031
O22 0.00191 -0.00028 0.00219
O23 0.00179 -0.00146 0.00129
O24 -0.00124 0.00147 0.00194
O25 -0.00063 -0.00051 0.00166
O26 0.00269 0.00068 -0.00067
O27 0.00131 0.00008 0.00095
O28 -0.00005 -0.00016 0.00254
O29 0.00081 -0.00005 0.00394
O30 -0.00045 0.00075 0.00102
O31 0.00044 -0.00009 0.00028
O32 -0.00046 -0.00002 -0.00056
O33 0.00024 0.00101 -0.00011
O34 -0.00005 0.00007 0.00073
O35 0.00410 -0.00087 0.00326
O36 -0.00739 -0.03085 0.00818
Zn1 -0.01133 -0.00919 0.00851
Zn2 0.00008 0.00136 0.00273
Zn3 -0.01464 -0.00155 -0.01006
Zn4 -0.00512 0.00031 0.01680
Zn5 0.00200 -0.00153 0.00556
Zn6 0.00015 0.00264 -0.00164
Zn7 0.00845 0.00471 -0.00269
Zn8 0.14023 0.03499 0.00374
Ce1 -0.00045 -0.00092 -0.00188
Ce2 -0.00007 0.00093 -0.00172
Ce3 -0.00433 -0.00175 -0.00279
Ce4 -0.00499 -0.00940 0.00264
Ce5 0.00629 -0.00064 0.00524
Ce6 0.00064 0.00196 -0.00062
Ce7 0.00015 0.00039 -0.00263
Ce8 0.00044 -0.00044 -0.00273
Ce9 0.00016 -0.00365 -0.00227
Ce10 0.00075 -0.00107 -0.00174
Ce11 -0.00134 0.00612 -0.00314
Ce12 0.00233 0.00461 -0.00687
Tl1 -0.00370 0.00308 -0.00560
Tl2 -0.00711 -0.00984 -0.00611
Tl3 -0.00349 0.00191 -0.00168
Tl4 -0.01026 0.00439 -0.01013
Tl5 0.01091 -0.00094 -0.00047
Tl6 0.00124 -0.00266 -0.00041
Tl7 -0.00130 0.00586 0.00786
Tl8 -0.01939 0.00541 0.00083

Zn8 moved by 0.00002 0.01500 -0.00001
O1 -0.03854 0.04269 0.01143
O2 0.00646 -0.00079 0.00279
O3 0.00096 0.00513 0.01180
O4 0.00088 -0.00044 -0.00082
O5 0.00210 0.00106 0.00126
O6 -0.00129 0.00156 -0.00188
O7 0.01108 0.00528 -0.00217
O8 0.00230 0.00165 -0.00532
O9 0.00001 -0.00021 0.00157
O10 -0.00093 0.00095 0.00012
O11 -0.00211 0.00035 0.00139
O12 0.00002 -0.00055 -0.00018
O13 -0.00478 -0.00366 -0.00586
O14 -0.00005 -0.00007 0.00194
O15 -0.00004 0.00015 -0.00021
O16 0.00001 -0.00105 0.00031
O17 0.00201 -0.00051 -0.00040
O18 0.04326 0.01898 0.01531
O19 -0.00877 -0.00384 -0.00102
O20 0.00112 -0.00682 -0.00202
O21 -0.00084 0.00039 -0.00054
O22 0.00183 -0.00100 0.00202
O23 0.00216 -0.00185 0.00126
O24 -0.00191 0.00131 0.00176
O25 0.00055 -0.00111 0.00474
O26 0.00053 0.00373 0.00610
O27 0.00132 0.00005 0.00061
O28 -0.00004 -0.00012 0.00223
O29 0.00067 0.00004 0.00348
O30 -0.00065 0.00070 0.00087
O31 0.00059 0.00010 0.00056
O32 -0.00051 0.00005 -0.00139
O33 0.00019 0.00100 -0.00046
O34 0.00001 0.00006 0.00044
O35 0.00251 0.00356 -0.00292
O36 0.03258 0.11539 -0.03444
Zn1 -0.01100 -0.00901 0.01127
Zn2 0.00101 0.00070 0.00150
Zn3 -0.00904 0.00423 0.01017
Zn4 -0.00726 -0.00625 0.01348
Zn5 0.00117 -0.00243 -0.00517
Zn6 -0.00023 0.00369 -0.00329
Zn7 0.01424 0.01386 -0.02080
Zn8 -0.03975 -0.24364 -0.01666
Ce1 -0.00046 -0.00096 -0.00108
Ce2 0.00006 0.00096 -0.00064
Ce3 -0.00438 -0.00201 -0.00217
Ce4 -0.00272 -0.00757 0.00305
Ce5 0.00492 0.00376 0.00709
Ce6 0.00073 0.00223 0.00052
Ce7 0.00002 0.00024 -0.00181
Ce8 0.00044 -0.00028 -0.00232
Ce9 0.00001 -0.00367 -0.00148
Ce10 -0.00336 -0.00489 -0.00114
Ce11 0.00353 0.00454 -0.00281
Ce12 0.00233 0.00463 -0.00630
Tl1 -0.01181 0.00252 -0.00802
Tl2 0.01588 0.01205 0.01692
Tl3 -0.00105 0.00380 0.00021
Tl4 -0.01072 -0.00098 -0.00891
Tl5 0.00767 0.03982 -0.00175
Tl6 0.00165 -0.00206 0.00032
Tl7 -0.00715 0.00597 0.01060
Tl8 0.00264 -0.00128 -0.00314

Zn8 moved by -0.00002 -0.01500 0.00001
O1 0.04167 -0.03981 -0.01598
O2 0.00169 0.00279 -0.00573
O3 -0.00142 -0.00701 -0.00612
O4 0.00056 0.00033 0.00075
O5 0.00142 -0.00114 -0.00120
O6 -0.00037 -0.00040 -0.00056
O7 0.00974 0.00309 -0.00084
O8 0.00471 0.00264 0.00493
O9 0.00009 -0.00029 0.00219
O10 -0.00091 0.00104 0.00059
O11 -0.00195 0.00059 0.00198
O12 0.00006 -0.00063 0.00132
O13 -0.00385 0.00103 -0.00386
O14 0.00002 -0.00012 0.00171
O15 -0.00011 0.00016 0.00046
O16 0.00007 -0.00111 0.00088
O17 0.00179 -0.00012 0.00004
O18 -0.04006 -0.02433 -0.01297
O19 -0.00413 0.00353 -0.00542
O20 -0.00232 -0.00625 0.00433
O21 -0.00081 0.00074 0.00028
O22 0.00138 -0.00009 0.00256
O23 0.00143 -0.00017 0.00048
O24 -0.00110 0.00161 0.00143
O25 0.00079 0.00070 -0.00032
O26 0.00326 -0.00365 0.00025
O27 0.00130 0.00011 0.00108
O28 -0.00012 -0.00020 0.00273
O29 0.00078 0.00007 0.00428
O30 -0.00057 0.00054 0.00102
O31 0.00051 -0.00010 0.00065
O32 -0.00051 -0.00017 -0.00061
O33 0.00023 0.00104 -0.00005
O34 -0.00004 0.00004 0.00069
O35 0.00310 0.00007 0.00106
O36 -0.02682 -0.10317 0.02537
Zn1 -0.01064 -0.00883 0.00703
Zn2 0.00079 0.00233 0.00195
Zn3 -0.01549 0.00175 -0.00216
Zn4 0.00441 0.00093 -0.01275
Zn5 -0.00019 0.00231 0.00354
Zn6 0.00012 0.00131 -0.00088
Zn7 0.00492 0.00374 0.00783
Zn8 0.03077 0.22867 0.01118
Ce1 -0.00043 -0.00090 -0.00188
Ce2 -0.00014 0.00092 -0.00197
Ce3 -0.00414 -0.00129 -0.00216
Ce4 -0.00431 -0.01151 0.00268
Ce5 0.00496 -0.00411 0.00524
Ce6 0.00070 0.00152 -0.00121
Ce7 0.00020 0.00030 -0.00308
Ce8 0.00039 -0.00035 -0.00287
Ce9 0.00019 -0.00393 -0.00287
Ce10 -0.00128 0.00179 -0.00075
Ce11 0.00087 0.00784 -0.00394
Ce12 0.00229 0.00475 -0.00713
Tl1 0.00480 -0.00780 0.00160
Tl2 -0.01598 -0.01155 -0.01408
Tl3 0.00493 -0.00465 -0.00393
Tl4 0.00256 -0.00358 0.01403
Tl5 -0.00572 -0.02736 0.00111
Tl6 0.00156 -0.00337 -0.00027
Tl7 0.00566 -0.00384 -0.00172
Tl8 -0.00126 0.00365 0.00012

Zn8 moved by 0.00237 0.00181 0.01470
O1 -0.00666 0.00951 0.00835
O2 0.00375 0.00189 -0.00142
O3 -0.00015 0.00360 0.04459
O4 0.00120 -0.00279 -0.00386
O5 0.00602 -0.00115 0.00172
O6 -0.00301 0.00081 -0.00468
O7 0.01318 0.00753 -0.00787
O8 0.00372 -0.00014 -0.00462
O9 0.00001 -0.00017 -0.00033
O10 -0.00118 0.00098 -0.00185
O11 -0.00239 0.00035 -0.00038
O12 -0.00009 -0.00069 -0.00205
O13 -0.00503 -0.00223 -0.00590
O14 0.00004 0.00013 -0.00021
O15 -0.00005 0.00013 -0.00207
O16 0.00007 -0.00129 -0.00163
O17 0.00222 -0.00044 -0.00212
O18 0.02520 0.01345 0.01756
O19 -0.00578 0.00029 -0.00383
O20 0.00009 -0.00719 0.00077
O21 -0.00081 0.00063 -0.00121
O22 0.00215 -0.00064 0.00113
O23 0.00177 -0.00116 -0.00013
O24 -0.00153 0.00183 0.00027
O25 0.00013 0.00358 0.00427
O26 0.00359 0.00098 0.00052
O27 0.00144 0.00005 -0.00130
O28 -0.00005 -0.00013 0.00045
O29 0.00074 -0.00030 0.00183
O30 -0.00068 0.00103 -0.00089
O31 0.00070 -0.00004 -0.00177
O32 -0.00062 0.00004 -0.00332
O33 0.00021 0.00113 -0.00244
O34 -0.00001 0.00009 -0.00139
O35 0.00097 0.00322 -0.00328
O36 0.00346 0.00564 0.00572
Zn1 -0.00950 -0.00761 0.02074
Zn2 0.00104 0.00176 0.00230
Zn3 -0.00529 0.00789 0.01177
Zn4 -0.01147 0.00170 0.00931
Zn5 -0.00825 -0.00834 0.00593
Zn6 0.00041 0.00276 -0.00156
Zn7 0.00733 0.00403 -0.00427
Zn8 -0.03486 -0.05152 -0.10396
Ce1 -0.00022 -0.00107 0.00272
Ce2 0.00019 0.00108 0.00311
Ce3 -0.00434 -0.00256 0.00155
Ce4 -0.00332 -0.00913 0.00578
Ce5 0.00520 0.00211 0.01042
Ce6 0.00151 0.00277 0.00344
Ce7 -0.00005 0.00055 0.00192
Ce8 0.00021 -0.00054 0.00154
Ce9 -0.00099 -0.00404 0.00188
Ce10 -0.00185 -0.00367 0.00625
Ce11 0.00179 0.00616 0.00084
Ce12 0.00099 0.00385 -0.00156
Tl1 -0.00010 -0.00748 -0.00227
Tl2 0.01055 0.01460 -0.00135
Tl3 0.00099 0.00006 -0.00250
Tl4 0.00824 -0.01412 0.00636
Tl5 0.00059 0.01491 -0.00749
Tl6 0.00143 -0.00275 0.00093
Tl7 -0.00893 0.01134 0.00634
Tl8 0.00615 -0.00118 -0.00677

Zn8 moved by -0.00237 -0.00181 -0.01470
O1 0.00589 -0.00365 -0.01181
O2 0.00439 0.00012 -0.00160
O3 0.00031 -0.00412 -0.03310
O4 0.00025 0.00268 0.00379
O5 -0.00242 0.00102 -0.00164
O6 0.00134 0.00035 0.00223
O7 0.00765 0.00087 0.00480
O8 0.00328 0.00447 0.00422
O9 0.00010 -0.00033 0.00408
O10 -0.00066 0.00100 0.00255
O11 -0.00167 0.00059 0.00374
O12 0.00017 -0.00048 0.00319
O13 -0.00359 -0.00039 -0.00385
O14 -0.00007 -0.00033 0.00384
O15 -0.00010 0.00017 0.00231
O16 0.00001 -0.00087 0.00280
O17 0.00158 -0.00020 0.00175
O18 -0.02119 -0.01946 -0.01481
O19 -0.00711 -0.00058 -0.00263
O20 -0.00129 -0.00587 0.00151
O21 -0.00084 0.00050 0.00095
O22 0.00107 -0.00046 0.00345
O23 0.00183 -0.00085 0.00186
O24 -0.00149 0.00110 0.00291
O25 0.00121 -0.00391 0.00018
O26 0.00020 -0.00093 0.00577
O27 0.00118 0.00011 0.00298
O28 -0.00011 -0.00019 0.00451
O29 0.00070 0.00040 0.00593
O30 -0.00055 0.00020 0.00278
O31 0.00040 0.00003 0.00297
O32 -0.00040 -0.00015 0.00131
O33 0.00020 0.00092 0.00192
O34 -0.00002 0.00002 0.00251
O35 0.00467 0.00039 0.00140
O36 -0.00150 -0.00502 -0.01173
Zn1 -0.01211 -0.01020 -0.00236
Zn2 0.00075 0.00128 0.00117
Zn3 -0.01937 -0.00203 -0.00380
Zn4 0.00876 -0.00712 -0.00856
Zn5 0.00906 0.00801 -0.00742
Zn6 -0.00052 0.00224 -0.00262
Zn7 0.01181 0.01350 -0.00852
Zn8 0.03204 0.04407 0.08830
Ce1 -0.00066 -0.00079 -0.00566
Ce2 -0.00026 0.00080 -0.00571
Ce3 -0.00418 -0.00074 -0.00586
Ce4 -0.00371 -0.00996 -0.00001
Ce5 0.00467 -0.00251 0.00192
Ce6 -0.00008 0.00098 -0.00413
Ce7 0.00026 -0.00002 -0.00679
Ce8 0.00062 -0.00009 -0.00671
Ce9 0.00118 -0.00356 -0.00622
Ce10 -0.00280 0.00061 -0.00820
Ce11 0.00261 0.00621 -0.00757
Ce12 0.00364 0.00551 -0.01183
Tl1 -0.00679 0.00221 -0.00399
Tl2 -0.01079 -0.01410 0.00390
Tl3 0.00287 -0.00090 -0.00122
Tl4 -0.01628 0.00932 -0.00130
Tl5 0.00154 -0.00160 0.00685
Tl6 0.00178 -0.00268 -0.00086
Tl7 0.00742 -0.00906 0.00244
Tl8 -0.00478 0.00355 0.00372

Ce1 moved by 0.01500 0.00000 -0.00004
O1 -0.00036 0.00284 -0.00173
O2 0.00434 0.00090 -0.00952
O3 -0.00012 -0.00065 0.00239
O4 0.00508 0.00015 -0.00125
O5 0.00150 -0.00002 -0.00016
O6 -0.00081 0.00029 0.00077
O7 0.01274 0.00563 -0.00475
O8 0.00330 0.00168 -0.00223
O9 0.02779 -0.00262 -0.00069
O10 0.02712 0.00305 -0.00227
O11 0.02282 0.00045 0.00351
O12 0.00142 -0.00041 0.00241
O13 0.00121 -0.00133 -0.00479
O14 0.02251 0.00270 0.01165
O15 0.00102 -0.00002 -0.00152
O16 -0.00011 -0.00103 0.00279
O17 -0.00903 -0.00182 -0.00073
O18 0.00258 -0.00276 0.00121
O19 -0.00879 -0.00016 0.00031
O20 -0.00057 -0.00639 0.00315
O21 -0.00694 0.00032 -0.00117
O22 -0.00601 -0.00069 0.00210
O23 0.00334 -0.00073 0.00739
O24 -0.00102 0.00134 -0.00622
O25 0.00130 -0.00033 0.00154
O26 -0.00375 -0.00017 0.00380
O27 -0.01116 -0.00024 0.00140
O28 -0.01341 -0.00023 0.00274
O29 0.00064 -0.00036 0.00237
O30 -0.00490 -0.00165 0.02303
O31 -0.01033 0.00164 0.00046
O32 0.02513 -0.00026 0.00047
O33 0.01641 0.00107 0.00810
O34 0.01300 -0.00016 0.00616
O35 0.00960 0.00181 -0.00049
O36 0.00076 0.00090 -0.00360
Zn1 -0.01190 -0.00906 0.00946
Zn2 0.00161 0.00175 0.00168
Zn3 -0.01314 0.00300 0.00413
Zn4 -0.00033 -0.00265 0.00042
Zn5 0.00074 -0.00012 0.00010
Zn6 -0.00364 0.00231 -0.00153
Zn7 0.01200 0.00892 -0.00582
Zn8 -0.00168 -0.00372 -0.00456
Ce1 -0.24110 -0.00122 -0.04560
Ce2 -0.01038 0.00148 -0.00184
Ce3 -0.00058 0.02399 -0.02081
Ce4 -0.00219 -0.03027 -0.01253
Ce5 0.00313 0.02509 0.02481
Ce6 0.00144 -0.02273 -0.01794
Ce7 0.00770 0.00004 -0.00341
Ce8 0.11801 -0.00030 -0.01602
Ce9 0.00486 0.02268 0.02180
Ce10 -0.00136 -0.02923 0.02144
Ce11 0.00489 0.02983 -0.02040
Ce12 0.00903 -0.02283 0.01793
Tl1 -0.00511 -0.00287 -0.00236
Tl2 -0.00021 0.00019 0.00142
Tl3 0.00144 -0.00058 -0.00265
Tl4 -0.00438 -0.00217 0.00228
Tl5 0.00110 0.00664 -0.00009
Tl6 0.00374 -0.00297 0.00036
Tl7 -0.00066 0.00106 0.00466
Tl8 0.00068 0.00107 -0.00146

Ce1 moved by -0.01500 0.00000 0.00004
O1 -0.00025 0.00276 -0.00185
O2 0.00381 0.00111 0.00646
O3 -0.00031 -0.00101 0.00327
O4 -0.00365 -0.00025 0.00114
O5 0.00204 -0.00009 0.00022
O6 -0.00086 0.00086 -0.00323
O7 0.00805 0.00275 0.00172
O8 0.00370 0.00262 0.00182
O9 -0.02771 0.00207 0.00416
O10 -0.02895 -0.00098 0.00269
O11 -0.02683 0.00061 0.00010
O12 -0.00112 -0.00077 -0.00127
O13 -0.00986 -0.00130 -0.00489
O14 -0.01937 -0.00286 -0.00617
O15 -0.00100 0.00032 0.00173
O16 0.00003 -0.00113 -0.00167
O17 0.01282 0.00103 0.00024
O18 0.00235 -0.00279 0.00145
O19 -0.00413 -0.00017 -0.00673
O20 -0.00063 -0.00669 -0.00084
O21 0.00531 0.00082 0.00095
O22 0.00924 -0.00041 0.00253
O23 0.00027 -0.00128 -0.00555
O24 -0.00200 0.00159 0.00955
O25 0.00004 -0.00006 0.00291
O26 0.00754 0.00024 0.00251
O27 0.01380 0.00016 0.00038
O28 0.01326 0.00011 0.00234
O29 0.00063 0.00046 0.00542
O30 0.00234 0.00291 -0.02075
O31 0.01141 -0.00145 0.00063
O32 -0.02614 0.00004 -0.00230
O33 -0.01955 0.00092 -0.01056
O34 -0.01044 0.00024 -0.00637
O35 -0.00400 0.00181 -0.00132
O36 0.00144 0.00074 -0.00242
Zn1 -0.00972 -0.00876 0.00891
Zn2 0.00018 0.00129 0.00176
Zn3 -0.01137 0.00296 0.00387
Zn4 -0.00256 -0.00273 0.00035
Zn5 0.00021 -0.00007 -0.00171
Zn6 0.00353 0.00270 -0.00267
Zn7 0.00713 0.00855 -0.00706
Zn8 -0.00171 -0.00369 -0.00499
Ce1 0.23907 -0.00070 0.04387
Ce2 0.01029 0.00044 -0.00062
Ce3 -0.00820 -0.02687 0.01626
Ce4 -0.00455 0.01147 0.01836
Ce5 0.00640 -0.02502 -0.01228
Ce6 -0.00028 0.02609 0.01702
Ce7 -0.00751 0.00049 -0.00140
Ce8 -0.11689 -0.00032 0.01101
Ce9 -0.00442 -0.03076 -0.02648
Ce10 -0.00359 0.02567 -0.02306
Ce11 -0.00018 -0.01778 0.01380
Ce12 -0.00416 0.03269 -0.03167
Tl1 -0.00179 -0.00242 -0.00397
Tl2 -0.00016 0.00015 0.00120
Tl3 0.00246 -0.00026 -0.00112
Tl4 -0.00383 -0.00246 0.00277
Tl5 0.00098 0.00655 -0.00058
Tl6 -0.00054 -0.00246 -0.00031
Tl7 -0.00075 0.00109 0.00413
Tl8 0.00067 0.00130 -0.00158

Ce1 moved by 0.00002 0.01500 -0.00001
O1 -0.00017 0.00266 -0.00173
O2 0.00420 0.00839 -0.00246
O3 -0.00037 -0.00119 0.00296
O4 0.00090 0.00008 -0.00576
O5 0.00215 -0.00062 0.00057
O6 -0.00101 -0.00444 -0.00088
O7 0.01044 0.00217 0.00324
O8 0.00329 -0.00450 -0.00080
O9 0.00196 0.00708 -0.00848
O10 -0.00328 0.00646 0.01083
O11 -0.00459 0.01519 -0.00152
O12 0.00068 -0.01367 0.00107
O13 -0.00384 -0.00263 -0.01173
O14 -0.00126 0.02686 0.00041
O15 0.00041 -0.01079 -0.00029
O16 -0.00046 -0.01173 0.00029
O17 0.00131 -0.00013 0.00207
O18 0.00246 -0.00322 0.00171
O19 -0.00512 0.00120 -0.00597
O20 -0.00059 -0.01296 0.00134
O21 -0.00161 0.00004 -0.00229
O22 0.00179 -0.00077 0.00438
O23 0.00172 0.00574 0.00180
O24 -0.00136 0.00901 0.00185
O25 0.00048 0.00035 0.00231
O26 0.00100 0.00020 0.00570
O27 0.00100 0.00018 -0.00105
O28 -0.00003 0.00070 0.00415
O29 0.00012 -0.01291 0.00401
O30 -0.00047 0.02853 0.00025
O31 0.00042 0.00043 -0.00112
O32 -0.00086 0.01981 -0.00613
O33 0.00136 0.02495 0.00101
O34 -0.00124 0.02708 0.00145
O35 0.00345 0.00135 0.00680
O36 0.00102 0.00100 -0.00296
Zn1 -0.01052 -0.00644 0.00920
Zn2 0.00082 0.00291 0.00167
Zn3 -0.01236 0.00661 0.00365
Zn4 -0.00128 -0.00184 0.00013
Zn5 0.00027 -0.00032 -0.00213
Zn6 -0.00027 0.00030 -0.00193
Zn7 0.00953 0.00743 -0.00662
Zn8 -0.00170 -0.00373 -0.00492
Ce1 -0.00097 -0.22822 0.00380
Ce2 -0.00023 0.10593 0.00125
Ce3 0.02111 0.00002 -0.02246
Ce4 -0.02791 -0.00513 0.02323
Ce5 0.03373 0.00343 0.03164
Ce6 -0.02266 0.00227 0.01799
Ce7 0.00023 0.00890 -0.00211
Ce8 0.00111 -0.01183 -0.00232
Ce9 0.02433 -0.00490 0.01603
Ce10 -0.02940 -0.00046 -0.02291
Ce11 0.02817 0.01112 -0.02384
Ce12 -0.02247 0.00524 -0.02624
Tl1 -0.00382 -0.00481 -0.00341
Tl2 -0.00018 0.00023 0.00144
Tl3 0.00175 0.00000 -0.00123
Tl4 -0.00407 -0.00228 0.00233
Tl5 0.00112 0.00669 -0.00016
Tl6 0.00176 -0.00353 -0.00002
Tl7 -0.00060 0.00130 0.00471
Tl8 0.00069 0.00128 -0.00178

Ce1 moved by -0.00002 -0.01500 0.00001
O1 -0.00044 0.00293 -0.00187
O2 0.00393 -0.00632 -0.00047
O3 -0.00006 -0.00047 0.00270
O4 0.00056 -0.00019 0.00573
O5 0.00139 0.00051 -0.00052
O6 -0.00068 0.00560 -0.00157
O7 0.01043 0.00624 -0.00627
O8 0.00370 0.00876 0.00034
O9 -0.00185 -0.00970 0.01124
O10 0.00145 -0.00245 -0.01104
O11 0.00049 -0.01140 0.00636
O12 -0.00081 0.01249 -0.00002
O13 -0.00479 -0.00001 0.00193
O14 0.00122 -0.02706 0.00340
O15 -0.00073 0.01109 0.00065
O16 0.00070 0.00956 0.00100
O17 0.00249 -0.00036 -0.00235
O18 0.00246 -0.00233 0.00092
O19 -0.00779 -0.00148 -0.00045
O20 -0.00059 -0.00011 0.00093
O21 -0.00004 0.00108 0.00203
O22 0.00143 -0.00031 0.00020
O23 0.00185 -0.00775 -0.00009
O24 -0.00164 -0.00608 0.00130
O25 0.00087 -0.00073 0.00210
O26 0.00281 -0.00015 0.00062
O27 0.00161 0.00018 0.00271
O28 -0.00015 -0.00122 0.00078
O29 0.00153 0.01300 0.00365
O30 -0.00081 -0.02732 0.00197
O31 0.00069 -0.00062 0.00236
O32 -0.00019 -0.02333 0.00604
O33 -0.00107 -0.02291 -0.00167
O34 0.00135 -0.02695 -0.00060
O35 0.00215 0.00228 -0.00878
O36 0.00118 0.00064 -0.00305
Zn1 -0.01110 -0.01139 0.00916
Zn2 0.00099 0.00013 0.00179
Zn3 -0.01214 -0.00065 0.00439
Zn4 -0.00161 -0.00352 0.00066
Zn5 0.00067 0.00011 0.00052
Zn6 0.00015 0.00472 -0.00225
Zn7 0.00960 0.01005 -0.00628
Zn8 -0.00168 -0.00367 -0.00463
Ce1 0.00012 0.22715 -0.00830
Ce2 0.00015 -0.10424 -0.00405
Ce3 -0.02922 -0.00361 0.01788
Ce4 0.02046 -0.01417 -0.01721
Ce5 -0.02337 -0.00404 -0.01897
Ce6 0.02447 0.00176 -0.01888
Ce7 0.00000 -0.00835 -0.00284
Ce8 -0.00029 0.01120 -0.00298
Ce9 -0.02453 -0.00238 -0.02054
Ce10 0.02525 -0.00232 0.02129
Ce11 -0.02424 0.00146 0.01742
Ce12 0.02672 0.00380 0.01267
Tl1 -0.00306 -0.00047 -0.00290
Tl2 -0.00019 0.00011 0.00119
Tl3 0.00214 -0.00086 -0.00251
Tl4 -0.00413 -0.00236 0.00273
Tl5 0.00097 0.00649 -0.00049
Tl6 0.00145 -0.00189 0.00009
Tl7 -0.00082 0.00086 0.00408
Tl8 0.00066 0.00109 -0.00124

Ce1 moved by 0.00237 0.00181 0.01470
O1 0.00016 0.00255 -0.00767
O2 0.00400 0.00219 -0.01165
O3 0.00050 -0.00022 -0.00283
O4 0.00117 -0.00101 -0.00761
O5 0.00124 0.00098 -0.00542
O6 -0.00077 -0.00038 -0.00485
O7 0.01152 0.00619 -0.00903
O8 0.00238 0.00107 -0.00397
O9 0.00491 -0.01090 0.02205
O10 0.00354 0.01360 0.02242
O11 0.00132 0.00010 0.02988
O12 -0.00472 -0.00170 0.01215
O13 -0.00325 -0.00234 -0.01321
O14 0.00175 0.00440 0.03850
O15 0.00320 -0.00133 0.01136
O16 -0.00276 -0.00279 0.01203
O17 -0.00107 -0.00375 0.01057
O18 0.00254 -0.00368 -0.00304
O19 -0.00578 -0.00005 -0.01048
O20 0.00030 -0.00676 -0.00309
O21 -0.00229 -0.00026 -0.00504
O22 0.00088 -0.00011 -0.00193
O23 0.00343 -0.00015 -0.00593
O24 -0.00347 0.00241 -0.00700
O25 0.00156 0.00016 -0.00488
O26 0.00158 0.00012 -0.00002
O27 -0.00021 0.00530 0.01228
O28 -0.00182 -0.00555 0.01357
O29 0.00537 -0.00060 0.01465
O30 0.01560 0.00406 0.01745
O31 -0.00217 0.00349 0.01234
O32 0.00428 0.00229 0.03282
O33 0.00252 0.00452 0.03368
O34 0.00873 0.00328 0.02903
O35 0.00376 0.00226 -0.00748
O36 -0.00023 0.00112 -0.00966
Zn1 -0.01107 -0.00812 0.01477
Zn2 -0.00023 0.00191 0.00609
Zn3 -0.01174 0.00347 0.00909
Zn4 -0.00156 -0.00334 0.00511
Zn5 0.00056 -0.00028 0.00419
Zn6 -0.00024 0.00106 0.00544
Zn7 0.00987 0.00828 -0.00111
Zn8 -0.00129 -0.00332 -0.00068
Ce1 -0.08309 -0.02273 -0.24804
Ce2 -0.00118 0.01126 -0.06779
Ce3 -0.02197 -0.01705 0.01051
Ce4 -0.02317 0.00611 0.02019
Ce5 0.02818 0.02566 0.03265
Ce6 -0.02108 0.01702 0.01706
Ce7 0.00099 -0.00002 -0.03219
Ce8 0.03192 -0.00063 -0.07452
Ce9 0.02526 0.01824 0.02201
Ce10 0.01546 -0.02776 0.01935
Ce11 -0.01200 -0.01089 0.00717
Ce12 0.02193 -0.01930 0.01329
Tl1 -0.00507 -0.00197 0.00357
Tl2 0.00038 0.00026 0.00509
Tl3 0.00233 0.00067 0.00331
Tl4 -0.00414 -0.00264 0.00648
Tl5 0.00119 0.00658 0.00337
Tl6 0.00259 -0.00283 0.00547
Tl7 -0.00107 0.00062 0.00758
Tl8 0.00056 0.00130 0.00252

Ce1 moved by -0.00237 -0.00181 -0.01470
O1 -0.00077 0.00304 0.00410
O2 0.00410 -0.00014 0.00858
O3 -0.00093 -0.00145 0.00848
O4 0.00026 0.00091 0.00755
O5 0.00230 -0.00109 0.00547
O6 -0.00091 0.00155 0.00236
O7 0.00933 0.00220 0.00597
O8 0.00461 0.00318 0.00356
O9 -0.00487 0.00911 -0.01949
O10 -0.00542 -0.01091 -0.02238
O11 -0.00533 0.00246 -0.02529
O12 0.00484 0.00047 -0.01093
O13 -0.00536 -0.00033 0.00345
O14 0.00031 -0.00455 -0.03343
O15 -0.00332 0.00168 -0.01116
O16 0.00282 0.00068 -0.01093
O17 0.00479 0.00311 -0.01086
O18 0.00239 -0.00187 0.00570
O19 -0.00715 -0.00027 0.00409
O20 -0.00148 -0.00634 0.00543
O21 0.00067 0.00140 0.00477
O22 0.00238 -0.00100 0.00648
O23 0.00011 -0.00190 0.00768
O24 0.00052 0.00049 0.01027
O25 -0.00021 -0.00055 0.00932
O26 0.00218 -0.00004 0.00638
O27 0.00288 -0.00511 -0.01065
O28 0.00171 0.00520 -0.00867
O29 -0.00397 0.00065 -0.00684
O30 -0.01726 -0.00276 -0.01486
O31 0.00321 -0.00350 -0.01109
O32 -0.00529 -0.00337 -0.03421
O33 -0.00412 -0.00253 -0.03534
O34 -0.00796 -0.00322 -0.02858
O35 0.00188 0.00140 0.00562
O36 0.00243 0.00052 0.00364
Zn1 -0.01054 -0.00972 0.00360
Zn2 0.00202 0.00112 -0.00262
Zn3 -0.01276 0.00250 -0.00108
Zn4 -0.00132 -0.00203 -0.00435
Zn5 0.00038 0.00009 -0.00579
Zn6 0.00014 0.00395 -0.00967
Zn7 0.00929 0.00918 -0.01178
Zn8 -0.00210 -0.00409 -0.00887
Ce1 0.08171 0.02074 0.24477
Ce2 0.00110 -0.00932 0.06525
Ce3 0.01361 0.01391 -0.01480
Ce4 0.01582 -0.02500 -0.01436
Ce5 -0.01783 -0.02537 -0.01989
Ce6 0.02290 -0.01348 -0.01790
Ce7 -0.00079 0.00055 0.02731
Ce8 -0.03104 0.00002 0.06924
Ce9 -0.02562 -0.02635 -0.02675
Ce10 -0.01982 0.02414 -0.02105
Ce11 0.01628 0.02312 -0.01399
Ce12 -0.01759 0.02912 -0.02685
Tl1 -0.00183 -0.00332 -0.00986
Tl2 -0.00075 0.00008 -0.00246
Tl3 0.00156 -0.00152 -0.00707
Tl4 -0.00406 -0.00200 -0.00142
Tl5 0.00089 0.00660 -0.00403
Tl6 0.00061 -0.00259 -0.00542
Tl7 -0.00035 0.00153 0.00120
Tl8 0.00079 0.00107 -0.00555

Ce2 moved by 0.01500 0.00000 -0.00004
O1 -0.00076 0.00284 -0.00184
O2 0.00407 0.00168 -0.00382
O3 0.00006 -0.00067 0.00270
O4 0.00507 0.00012 -0.00127
O5 0.00132 0.00005 0.00004
O6 -0.00095 0.00048 0.00576
O7 0.01332 0.00437 -0.00587
O8 0.00258 0.00164 -0.00708
O9 0.02766 0.00111 -0.00033
O10 0.02642 -0.00035 -0.00189
O11 0.02396 -0.00111 0.00376
O12 0.02444 -0.00122 0.00672
O13 0.00210 -0.00122 -0.00484
O14 0.00114 -0.00021 0.00341
O15 0.01670 -0.00011 0.00167
O16 0.00121 0.00008 -0.01080
O17 -0.01080 0.00041 -0.00081
O18 0.00281 -0.00281 0.00106
O19 -0.00849 -0.00132 -0.00050
O20 -0.00120 -0.00691 0.00756
O21 -0.00735 0.00066 -0.00138
O22 -0.00591 -0.00082 0.00220
O23 0.00265 -0.00051 0.00296
O24 -0.00123 0.00120 -0.00047
O25 0.00108 -0.00052 0.00165
O26 -0.00410 -0.00002 0.00377
O27 -0.01006 0.00175 0.00152
O28 -0.01208 -0.00140 0.00319
O29 0.00905 0.00255 0.01047
O30 -0.00069 0.00120 -0.00141
O31 -0.01168 -0.00083 -0.00014
O32 0.02582 0.00285 0.00063
O33 -0.00014 0.00113 0.00149
O34 0.00104 0.00020 -0.00127
O35 0.00997 0.00173 -0.00041
O36 0.00091 0.00083 -0.00301
Zn1 -0.01354 -0.00919 0.00912
Zn2 0.00331 0.00177 0.00150
Zn3 -0.01500 0.00313 0.00455
Zn4 0.00179 -0.00249 0.00050
Zn5 0.00082 -0.00003 0.00031
Zn6 -0.00142 0.00251 -0.00196
Zn7 0.01069 0.00892 -0.00624
Zn8 -0.00166 -0.00360 -0.00458
Ce1 -0.01078 -0.00111 -0.00076
Ce2 -0.24049 0.00258 -0.00187
Ce3 0.00020 -0.02803 -0.02191
Ce4 -0.00219 0.01299 -0.01688
Ce5 0.00252 -0.02529 0.02525
Ce6 0.00229 0.02686 -0.01935
Ce7 0.11463 0.00052 -0.00277
Ce8 0.00843 -0.00046 -0.00237
Ce9 0.00427 -0.02980 0.01862
Ce10 -0.00211 0.02300 0.01751
Ce11 0.00517 -0.01978 -0.02614
Ce12 0.00885 0.03009 0.01347
Tl1 -0.00401 -0.00277 -0.00295
Tl2 -0.00024 0.00019 0.00123
Tl3 0.00160 -0.00020 -0.00278
Tl4 -0.00442 -0.00232 0.00226
Tl5 0.00105 0.00651 -0.00001
Tl6 0.00243 -0.00292 0.00009
Tl7 -0.00068 0.00105 0.00453
Tl8 0.00056 0.00115 -0.00168

Ce2 moved by -0.01500 0.00000 0.00004
O1 0.00015 0.00276 -0.00177
O2 0.00407 0.00034 0.00086
O3 -0.00049 -0.00099 0.00296
O4 -0.00364 -0.00025 0.00116
O5 0.00222 -0.00016 0.00003
O6 -0.00074 0.00067 -0.00814
O7 0.00749 0.00406 0.00284
O8 0.00440 0.00266 0.00659
O9 -0.02753 -0.00148 0.00379
O10 -0.02824 0.00216 0.00229
O11 -0.02801 0.00197 -0.00011
O12 -0.02126 0.00008 -0.00369
O13 -0.01076 -0.00139 -0.00485
O14 -0.00097 0.00002 0.00026
O15 -0.01406 0.00046 -0.00290
O16 -0.00327 -0.00223 0.01100
O17 0.01461 -0.00088 0.00034
O18 0.00212 -0.00274 0.00160
O19 -0.00443 0.00101 -0.00592
O20 0.00002 -0.00617 -0.00531
O21 0.00571 0.00046 0.00114
O22 0.00914 -0.00027 0.00241
O23 0.00096 -0.00151 -0.00123
O24 -0.00179 0.00172 0.00367
O25 0.00027 0.00014 0.00277
O26 0.00791 0.00008 0.00253
O27 0.01267 -0.00136 0.00028
O28 0.01191 0.00088 0.00188
O29 -0.01006 -0.00249 -0.00138
O30 -0.00068 0.00004 0.00336
O31 0.01279 0.00062 0.00124
O32 -0.02684 -0.00290 -0.00242
O33 0.00036 0.00092 -0.00204
O34 -0.00090 -0.00009 0.00237
O35 -0.00437 0.00187 -0.00141
O36 0.00130 0.00081 -0.00300
Zn1 -0.00810 -0.00862 0.00924
Zn2 -0.00150 0.00127 0.00195
Zn3 -0.00951 0.00283 0.00348
Zn4 -0.00467 -0.00288 0.00029
Zn5 0.00013 -0.00018 -0.00192
Zn6 0.00131 0.00250 -0.00220
Zn7 0.00842 0.00856 -0.00665
Zn8 -0.00173 -0.00380 -0.00497
Ce1 0.00989 -0.00079 -0.00217
Ce2 0.23885 -0.00070 -0.00138
Ce3 -0.00899 0.02428 0.01733
Ce4 -0.00462 -0.03246 0.02283
Ce5 0.00708 0.02454 -0.01270
Ce6 -0.00115 -0.02269 0.01842
Ce7 -0.11407 0.00005 -0.00208
Ce8 -0.00763 -0.00017 -0.00281
Ce9 -0.00380 0.02260 -0.02323
Ce10 -0.00279 -0.02570 -0.01918
Ce11 -0.00050 0.03259 0.01966
Ce12 -0.00396 -0.02114 -0.02712
Tl1 -0.00287 -0.00252 -0.00338
Tl2 -0.00014 0.00014 0.00140
Tl3 0.00229 -0.00066 -0.00097
Tl4 -0.00378 -0.00232 0.00280
Tl5 0.00103 0.00667 -0.00065
Tl6 0.00078 -0.00250 -0.00004
Tl7 -0.00073 0.00111 0.00425
Tl8 0.00079 0.00122 -0.00135

Ce2 moved by 0.00002 0.01500 -0.00001
O1 -0.00042 0.00293 -0.00184
O2 0.00391 -0.00551 -0.00076
O3 -0.00005 -0.00044 0.00266
O4 0.00047 -0.00009 0.00613
O5 0.00140 0.00053 -0.00054
O6 -0.00062 0.00586 -0.00178
O7 0.01066 0.00636 -0.00663
O8 0.00365 0.00779 0.00040
O9 -0.00119 0.01148 0.00965
O10 0.00104 0.00349 -0.01048
O11 0.00105 0.00242 0.01071
O12 0.00192 0.02561 0.00191
O13 -0.00477 -0.00006 0.00100
O14 -0.00068 -0.01118 0.00159
O15 0.00134 0.02743 -0.00125
O16 -0.00097 0.02596 -0.00086
O17 0.00245 -0.00016 -0.00206
O18 0.00245 -0.00235 0.00096
O19 -0.00769 -0.00145 -0.00061
O20 -0.00058 -0.00100 0.00110
O21 -0.00006 0.00137 0.00203
O22 0.00136 -0.00015 0.00013
O23 0.00183 -0.00793 0.00005
O24 -0.00169 -0.00620 0.00148
O25 0.00087 -0.00078 0.00214
O26 0.00263 0.00005 0.00090
O27 0.00145 0.00002 0.00274
O28 -0.00003 0.00076 0.00070
O29 -0.00001 0.02544 0.00550
O30 -0.00004 -0.01159 0.00069
O31 0.00058 0.00106 0.00217
O32 -0.00140 0.01393 0.00126
O33 0.00112 -0.00978 0.00018
O34 -0.00059 -0.01171 0.00112
O35 0.00243 0.00224 -0.00783
O36 0.00116 0.00066 -0.00306
Zn1 -0.01108 -0.01161 0.00918
Zn2 0.00094 0.00008 0.00184
Zn3 -0.01214 -0.00031 0.00434
Zn4 -0.00157 -0.00344 0.00058
Zn5 0.00070 0.00015 0.00059
Zn6 0.00014 0.00480 -0.00233
Zn7 0.00966 0.00991 -0.00626
Zn8 -0.00168 -0.00369 -0.00464
Ce1 0.00005 0.10425 -0.00396
Ce2 0.00130 -0.21104 -0.00669
Ce3 -0.03101 0.00246 0.01936
Ce4 0.01808 -0.00941 -0.01535
Ce5 -0.01963 0.00239 -0.01580
Ce6 0.02630 0.00352 -0.02027
Ce7 -0.00001 -0.01122 -0.00262
Ce8 0.00024 0.00791 -0.00280
Ce9 -0.02593 0.00193 -0.02209
Ce10 0.02108 -0.00024 0.01734
Ce11 -0.02257 0.00403 0.01552
Ce12 0.02736 0.01178 0.01362
Tl1 -0.00314 -0.00075 -0.00291
Tl2 -0.00020 0.00010 0.00118
Tl3 0.00210 -0.00080 -0.00244
Tl4 -0.00414 -0.00234 0.00272
Tl5 0.00099 0.00651 -0.00046
Tl6 0.00146 -0.00185 0.00006
Tl7 -0.00083 0.00084 0.00405
Tl8 0.00066 0.00109 -0.00127

Ce2 moved by -0.00002 -0.01500 0.00001
O1 -0.00019 0.00267 -0.00174
O2 0.00424 0.00755 -0.00224
O3 -0.00038 -0.00122 0.00300
O4 0.00098 -0.00003 -0.00615
O5 0.00215 -0.00064 0.00059
O6 -0.00107 -0.00472 -0.00073
O7 0.01021 0.00201 0.00362
O8 0.00333 -0.00353 -0.00078
O9 0.00134 -0.00957 -0.00705
O10 -0.00288 -0.00369 0.01021
O11 -0.00514 -0.00370 -0.00629
O12 -0.00183 -0.02679 -0.00061
O13 -0.00386 -0.00257 -0.01079
O14 0.00046 0.01101 0.00195
O15 -0.00141 -0.02713 0.00126
O16 0.00089 -0.02812 0.00175
O17 0.00134 -0.00064 0.00176
O18 0.00247 -0.00319 0.00169
O19 -0.00522 0.00113 -0.00581
O20 -0.00060 -0.01208 0.00124
O21 -0.00159 -0.00023 -0.00229
O22 0.00186 -0.00096 0.00446
O23 0.00176 0.00592 0.00171
O24 -0.00131 0.00913 0.00175
O25 0.00048 0.00039 0.00230
O26 0.00117 0.00002 0.00542
O27 0.00117 -0.00007 -0.00110
O28 -0.00013 -0.00090 0.00422
O29 0.00142 -0.02532 0.00251
O30 -0.00104 0.01284 0.00109
O31 0.00052 -0.00086 -0.00093
O32 0.00042 -0.01126 -0.00174
O33 -0.00048 0.01182 -0.00059
O34 0.00036 0.01182 0.00011
O35 0.00319 0.00138 0.00586
O36 0.00104 0.00097 -0.00296
Zn1 -0.01053 -0.00622 0.00918
Zn2 0.00085 0.00296 0.00163
Zn3 -0.01236 0.00627 0.00367
Zn4 -0.00132 -0.00194 0.00018
Zn5 0.00025 -0.00034 -0.00220
Zn6 -0.00026 0.00021 -0.00187
Zn7 0.00948 0.00756 -0.00663
Zn8 -0.00171 -0.00372 -0.00491
Ce1 -0.00090 -0.10589 0.00102
Ce2 -0.00128 0.21204 0.00383
Ce3 0.02295 -0.00549 -0.02399
Ce4 -0.02549 -0.00941 0.02127
Ce5 0.02993 -0.00245 0.02838
Ce6 -0.02444 -0.00006 0.01934
Ce7 0.00016 0.01175 -0.00225
Ce8 0.00059 -0.00856 -0.00237
Ce9 0.02567 -0.00979 0.01751
Ce10 -0.02530 -0.00314 -0.01901
Ce11 0.02655 0.00802 -0.02205
Ce12 -0.02317 -0.00217 -0.02728
Tl1 -0.00375 -0.00453 -0.00340
Tl2 -0.00017 0.00024 0.00144
Tl3 0.00179 -0.00005 -0.00132
Tl4 -0.00406 -0.00229 0.00233
Tl5 0.00110 0.00668 -0.00020
Tl6 0.00176 -0.00358 -0.00001
Tl7 -0.00059 0.00131 0.00474
Tl8 0.00069 0.00128 -0.00176

Ce2 moved by 0.00237 0.00181 0.01470
O1 0.00008 0.00261 -0.00828
O2 0.00481 0.00119 -0.00694
O3 0.00058 -0.00018 -0.00342
O4 0.00134 0.00109 -0.00687
O5 0.00115 0.00114 -0.00590
O6 0.00039 0.00076 -0.00700
O7 0.01105 0.00427 -0.01212
O8 0.00207 0.00256 -0.00704
O9 0.00451 0.01154 0.02553
O10 0.00400 -0.01143 0.02016
O11 0.00155 0.00925 0.02780
O12 0.00564 0.00246 0.03887
O13 -0.00274 0.00045 -0.01180
O14 -0.00487 -0.00218 0.01241
O15 0.01048 0.00341 0.02919
O16 -0.01221 0.00252 0.02100
O17 -0.00092 0.00418 0.00873
O18 0.00267 -0.00371 -0.00355
O19 -0.00574 0.00079 -0.00953
O20 0.00053 -0.00520 -0.00478
O21 -0.00223 0.00120 -0.00452
O22 0.00060 -0.00122 -0.00220
O23 0.00232 -0.00172 -0.00357
O24 -0.00217 0.00075 -0.00287
O25 0.00164 -0.00048 -0.00450
O26 0.00188 -0.00100 -0.00050
O27 0.00051 -0.00282 0.01379
O28 -0.00136 0.00330 0.01452
O29 0.00530 0.00305 0.03274
O30 0.00415 -0.00199 0.00907
O31 -0.00171 -0.00432 0.01144
O32 0.00304 -0.00246 0.03159
O33 -0.00214 0.00033 0.01298
O34 0.00312 -0.00126 0.01277
O35 0.00392 -0.00083 -0.00898
O36 -0.00014 0.00093 -0.00916
Zn1 -0.01101 -0.00928 0.01689
Zn2 -0.00078 0.00177 0.00677
Zn3 -0.01233 0.00297 0.01082
Zn4 -0.00114 -0.00279 0.00605
Zn5 0.00083 0.00024 0.00526
Zn6 -0.00017 0.00101 0.00314
Zn7 0.00911 0.00898 -0.00206
Zn8 -0.00127 -0.00303 -0.00046
Ce1 -0.00280 0.01432 -0.06843
Ce2 -0.03894 -0.02990 -0.24442
Ce3 -0.02916 0.01655 0.01480
Ce4 -0.01783 -0.02349 0.01775
Ce5 0.01906 -0.02478 0.02711
Ce6 -0.01630 -0.01421 0.01206
Ce7 0.01849 -0.00233 -0.07337
Ce8 0.00270 0.00153 -0.03169
Ce9 0.01863 -0.02972 0.01546
Ce10 0.01771 0.02187 0.02049
Ce11 -0.01975 0.02077 0.01570
Ce12 0.02671 0.03080 0.01391
Tl1 -0.00415 -0.00140 0.00205
Tl2 0.00026 0.00013 0.00500
Tl3 0.00231 0.00018 0.00320
Tl4 -0.00419 -0.00242 0.00655
Tl5 0.00114 0.00633 0.00340
Tl6 0.00234 -0.00263 0.00475
Tl7 -0.00105 0.00028 0.00756
Tl8 0.00056 0.00135 0.00269

Ce2 moved by -0.00237 -0.00181 -0.01470
O1 -0.00069 0.00299 0.00469
O2 0.00332 0.00083 0.00399
O3 -0.00102 -0.00149 0.00908
O4 0.00009 -0.00124 0.00679
O5 0.00240 -0.00126 0.00595
O6 -0.00211 0.00037 0.00454
O7 0.00982 0.00417 0.00916
O8 0.00491 0.00173 0.00656
O9 -0.00444 -0.01135 -0.02245
O10 -0.00591 0.01222 -0.02049
O11 -0.00551 -0.00907 -0.02371
O12 -0.00332 -0.00357 -0.03604
O13 -0.00586 -0.00304 0.00208
O14 0.00487 0.00194 -0.00869
O15 -0.00990 -0.00313 -0.02952
O16 0.01096 -0.00474 -0.02098
O17 0.00463 -0.00483 -0.00904
O18 0.00226 -0.00184 0.00619
O19 -0.00719 -0.00111 0.00316
O20 -0.00171 -0.00786 0.00712
O21 0.00061 -0.00008 0.00424
O22 0.00266 0.00014 0.00677
O23 0.00125 -0.00027 0.00528
O24 -0.00083 0.00220 0.00604
O25 -0.00029 0.00010 0.00893
O26 0.00189 0.00106 0.00684
O27 0.00216 0.00294 -0.01219
O28 0.00125 -0.00360 -0.00959
O29 -0.00469 -0.00289 -0.02427
O30 -0.00539 0.00318 -0.00715
O31 0.00274 0.00435 -0.01017
O32 -0.00395 0.00401 -0.03228
O33 0.00252 0.00175 -0.01358
O34 -0.00313 0.00141 -0.01167
O35 0.00173 0.00440 0.00706
O36 0.00233 0.00070 0.00315
Zn1 -0.01059 -0.00853 0.00143
Zn2 0.00258 0.00128 -0.00330
Zn3 -0.01219 0.00298 -0.00277
Zn4 -0.00172 -0.00258 -0.00528
Zn5 0.00010 -0.00044 -0.00689
Zn6 0.00006 0.00400 -0.00731
Zn7 0.01002 0.00850 -0.01084
Zn8 -0.00212 -0.00438 -0.00909
Ce1 0.00192 -0.01609 0.06544
Ce2 0.03808 0.03136 0.24082
Ce3 0.02105 -0.02009 -0.01926
Ce4 0.01062 0.00426 -0.01208
Ce5 -0.00897 0.02393 -0.01457
Ce6 0.01790 0.01813 -0.01271
Ce7 -0.01821 0.00286 0.06844
Ce8 -0.00187 -0.00216 0.02650
Ce9 -0.01870 0.02256 -0.01996
Ce10 -0.02190 -0.02446 -0.02204
Ce11 0.02372 -0.00821 -0.02230
Ce12 -0.02261 -0.02199 -0.02758
Tl1 -0.00273 -0.00388 -0.00839
Tl2 -0.00063 0.00021 -0.00237
Tl3 0.00158 -0.00103 -0.00697
Tl4 -0.00400 -0.00222 -0.00149
Tl5 0.00095 0.00685 -0.00406
Tl6 0.00087 -0.00280 -0.00468
Tl7 -0.00037 0.00187 0.00123
Tl8 0.00079 0.00102 -0.00572

Ce3 moved by 0.01500 0.00000 -0.00004
O1 -0.00033 0.00275 -0.00135
O2 0.00398 0.00088 -0.00074
O3 -0.00057 -0.00006 0.00111
O4 -0.00093 -0.00008 -0.00060
O5 -0.00180 -0.00179 0.00609
O6 0.01522 0.00014 -0.00525
O7 -0.01335 0.00716 -0.00847
O8 0.00363 0.00220 0.00033
O9 -0.00156 -0.00014 0.00014
O10 0.01115 0.00124 -0.00720
O11 -0.00173 0.00073 0.01072
O12 0.00600 -0.00066 0.00164
O13 -0.00454 -0.00128 -0.00381
O14 0.00599 -0.00001 0.00277
O15 0.02584 0.00397 0.00274
O16 -0.01203 -0.00329 -0.00180
O17 0.00227 -0.00046 -0.00708
O18 0.00234 -0.00259 0.00197
O19 -0.00663 -0.00015 -0.00249
O20 -0.00069 -0.00662 0.00173
O21 0.00191 -0.00237 -0.00175
O22 0.03897 0.00067 -0.02194
O23 0.02044 -0.00358 0.00084
O24 -0.01039 0.00554 0.00220
O25 0.00077 -0.00025 0.00022
O26 0.00191 0.00012 0.00354
O27 0.02586 -0.00052 -0.00245
O28 0.00271 -0.00035 0.00417
O29 -0.00437 0.00006 0.00428
O30 -0.00413 0.00064 0.00119
O31 0.00089 -0.00003 -0.00120
O32 -0.00045 -0.00029 0.00219
O33 -0.01233 0.00262 -0.00244
O34 0.02619 -0.00466 0.00482
O35 0.00270 0.00191 -0.00014
O36 0.00115 0.00091 -0.00226
Zn1 -0.01076 -0.01521 0.01678
Zn2 -0.00182 0.02327 -0.01524
Zn3 -0.01227 0.00286 0.00342
Zn4 -0.00152 -0.00266 -0.00010
Zn5 0.00505 -0.00005 0.00187
Zn6 0.00698 0.00755 0.00316
Zn7 0.00950 0.00874 -0.00691
Zn8 -0.00163 -0.00383 -0.00486
Ce1 0.00350 0.02404 -0.02324
Ce2 0.00469 -0.02585 -0.02419
Ce3 -0.23942 -0.01178 0.03752
Ce4 0.00072 -0.00951 0.00160
Ce5 0.00050 -0.00010 0.00453
Ce6 -0.01079 0.00604 -0.00075
Ce7 -0.00161 0.02752 0.01637
Ce8 -0.00175 -0.02470 0.01422
Ce9 0.00862 -0.00495 0.00014
Ce10 -0.00379 -0.00163 -0.00225
Ce11 0.00372 0.00628 -0.00440
Ce12 0.12310 0.00507 0.01085
Tl1 -0.00334 -0.00261 -0.00378
Tl2 -0.00025 0.00008 0.00123
Tl3 0.00191 -0.00051 -0.00247
Tl4 -0.00631 -0.00250 0.00365
Tl5 0.00118 0.00680 -0.00017
Tl6 0.00092 -0.01681 -0.01033
Tl7 0.00069 0.00111 0.00452
Tl8 0.00014 0.00111 -0.00284

Ce3 moved by -0.01500 0.00000 0.00004
O1 -0.00029 0.00285 -0.00227
O2 0.00417 0.00115 -0.00223
O3 0.00009 -0.00163 0.00455
O4 0.00217 -0.00009 0.00053
O5 0.00535 0.00165 -0.00592
O6 -0.01674 0.00103 0.00269
O7 0.03421 0.00110 0.00582
O8 0.00337 0.00209 -0.00075
O9 0.00147 -0.00037 0.00367
O10 -0.01592 0.00077 0.00981
O11 -0.00235 0.00021 -0.00747
O12 -0.00593 -0.00053 -0.00048
O13 -0.00411 -0.00135 -0.00592
O14 -0.00604 -0.00017 0.00091
O15 -0.02605 -0.00379 -0.00230
O16 0.01211 0.00087 0.00286
O17 0.00153 -0.00017 0.00666
O18 0.00259 -0.00296 0.00068
O19 -0.00628 -0.00015 -0.00394
O20 -0.00049 -0.00646 0.00056
O21 -0.00337 0.00347 0.00148
O22 -0.03173 -0.00147 0.02399
O23 -0.01680 0.00135 0.00081
O24 0.00732 -0.00236 0.00110
O25 0.00053 -0.00009 0.00421
O26 0.00190 -0.00006 0.00278
O27 -0.02073 0.00070 0.00570
O28 -0.00271 0.00002 0.00084
O29 0.00583 0.00003 0.00345
O30 0.00291 0.00061 0.00069
O31 0.00022 0.00002 0.00241
O32 -0.00059 0.00017 -0.00420
O33 0.01275 -0.00036 0.00181
O34 -0.02632 0.00482 -0.00347
O35 0.00290 0.00170 -0.00173
O36 0.00105 0.00072 -0.00376
Zn1 -0.01062 -0.00251 0.00158
Zn2 0.00333 -0.01985 0.01848
Zn3 -0.01223 0.00311 0.00460
Zn4 -0.00137 -0.00272 0.00088
Zn5 -0.00409 -0.00019 -0.00363
Zn6 -0.00684 -0.00261 -0.00735
Zn7 0.00962 0.00873 -0.00597
Zn8 -0.00176 -0.00358 -0.00469
Ce1 -0.00409 -0.02635 0.02059
Ce2 -0.00450 0.02826 0.02192
Ce3 0.22655 0.00828 -0.04392
Ce4 -0.00775 -0.00958 0.00415
Ce5 0.00941 -0.00027 0.00784
Ce6 0.01215 -0.00215 -0.00005
Ce7 0.00156 -0.02658 -0.02101
Ce8 0.00231 0.02371 -0.01920
Ce9 -0.00840 -0.00271 -0.00451
Ce10 -0.00085 -0.00145 0.00033
Ce11 0.00068 0.00611 -0.00232
Ce12 -0.11765 0.00412 -0.02412
Tl1 -0.00355 -0.00268 -0.00255
Tl2 -0.00011 0.00027 0.00142
Tl3 0.00199 -0.00034 -0.00127
Tl4 -0.00187 -0.00214 0.00149
Tl5 0.00091 0.00639 -0.00050
Tl6 0.00213 0.01118 0.01025
Tl7 -0.00210 0.00107 0.00427
Tl8 0.00120 0.00126 -0.00022

Ce3 moved by 0.00002 0.01500 -0.00001
O1 -0.00045 0.00280 -0.00189
O2 0.00413 0.00106 -0.00097
O3 0.00135 -0.00039 0.00775
O4 0.00027 -0.01454 -0.00012
O5 -0.00057 0.00046 0.00237
O6 -0.00321 0.01411 -0.00653
O7 0.01654 0.01026 0.00009
O8 0.00345 0.00221 -0.00085
O9 -0.00099 -0.01270 0.00294
O10 -0.00043 0.02639 -0.00009
O11 -0.00212 0.00579 0.00165
O12 0.00032 -0.00066 -0.00763
O13 -0.00434 -0.00120 -0.00500
O14 -0.00021 -0.00038 0.00963
O15 0.00041 0.01146 -0.00366
O16 -0.00027 -0.00174 0.00173
O17 0.00187 0.00377 -0.00051
O18 0.00280 -0.00256 0.00149
O19 -0.00645 -0.00011 -0.00340
O20 -0.00062 -0.00649 0.00089
O21 -0.00373 -0.00958 -0.00310
O22 0.00308 0.01956 0.00063
O23 0.00566 0.02097 0.01553
O24 -0.00544 0.00221 0.00354
O25 -0.00090 0.00274 -0.00295
O26 0.00191 -0.00003 0.00315
O27 -0.00019 0.02972 -0.00104
O28 0.00098 -0.01297 0.00318
O29 0.00073 -0.00009 0.00092
O30 -0.00048 0.00050 0.00329
O31 0.00057 -0.00600 0.00030
O32 -0.00060 -0.00636 -0.00091
O33 0.00034 0.00190 -0.00302
O34 -0.00106 0.01212 0.00794
O35 0.00279 0.00165 -0.00101
O36 0.00132 0.00068 -0.00239
Zn1 -0.02874 -0.00225 -0.00182
Zn2 0.02311 0.00533 -0.00943
Zn3 -0.01232 0.00296 0.00410
Zn4 -0.00135 -0.00273 0.00050
Zn5 0.00053 -0.00345 -0.00288
Zn6 0.01983 0.00937 0.00805
Zn7 0.00948 0.00887 -0.00666
Zn8 -0.00160 -0.00407 -0.00568
Ce1 0.02475 0.00103 -0.02151
Ce2 -0.02635 0.00477 0.02118
Ce3 -0.01432 -0.22607 -0.01278
Ce4 -0.00341 -0.01103 0.00326
Ce5 0.00481 -0.00467 0.00657
Ce6 -0.00149 0.11524 -0.00325
Ce7 0.02567 0.00415 0.02075
Ce8 -0.02353 0.00074 -0.02199
Ce9 0.00142 0.00491 -0.00205
Ce10 -0.00245 0.00312 -0.00103
Ce11 0.00237 0.00785 -0.00307
Ce12 0.00355 -0.00972 -0.00374
Tl1 -0.00349 -0.00242 -0.00316
Tl2 0.00003 0.00097 0.00045
Tl3 0.00200 -0.00039 -0.00180
Tl4 -0.00466 -0.00631 0.00354
Tl5 0.00094 0.00664 0.00070
Tl6 -0.01053 -0.00196 0.00833
Tl7 -0.00086 0.00344 0.00388
Tl8 0.00030 0.00118 -0.00236

Ce3 moved by -0.00002 -0.01500 0.00001
O1 -0.00015 0.00280 -0.00167
O2 0.00402 0.00095 -0.00199
O3 -0.00175 -0.00127 -0.00206
O4 0.00129 0.01441 0.00006
O5 0.00409 -0.00050 -0.00240
O6 0.00142 -0.01068 0.00268
O7 0.00444 -0.00169 -0.00335
O8 0.00355 0.00209 0.00043
O9 0.00128 0.01220 0.00070
O10 -0.00153 -0.02438 0.00102
O11 -0.00194 -0.00485 0.00178
O12 -0.00023 -0.00052 0.00867
O13 -0.00430 -0.00143 -0.00471
O14 0.00019 0.00019 -0.00607
O15 -0.00057 -0.00853 0.00512
O16 0.00034 -0.00022 -0.00052
O17 0.00193 -0.00440 0.00021
O18 0.00213 -0.00299 0.00116
O19 -0.00646 -0.00021 -0.00300
O20 -0.00057 -0.00657 0.00142
O21 0.00191 0.01069 0.00288
O22 0.00029 -0.02055 0.00379
O23 -0.00258 -0.02616 -0.01594
O24 0.00254 0.00048 -0.00042
O25 0.00229 -0.00315 0.00742
O26 0.00189 0.00009 0.00318
O27 0.00296 -0.02952 0.00311
O28 -0.00133 0.01266 0.00167
O29 0.00072 0.00020 0.00686
O30 -0.00074 0.00072 -0.00138
O31 0.00052 0.00599 0.00088
O32 -0.00041 0.00624 -0.00111
O33 0.00006 -0.00003 0.00254
O34 0.00096 -0.01458 -0.00554
O35 0.00283 0.00196 -0.00085
O36 0.00089 0.00095 -0.00362
Zn1 0.00681 -0.01560 0.02004
Zn2 -0.02093 -0.00258 0.01284
Zn3 -0.01219 0.00299 0.00391
Zn4 -0.00153 -0.00265 0.00026
Zn5 0.00038 0.00327 0.00136
Zn6 -0.02026 -0.00438 -0.01241
Zn7 0.00965 0.00861 -0.00623
Zn8 -0.00179 -0.00334 -0.00388
Ce1 -0.02604 -0.00258 0.01878
Ce2 0.02580 -0.00318 -0.02351
Ce3 0.00653 0.22362 0.00888
Ce4 -0.00361 -0.00806 0.00241
Ce5 0.00507 0.00431 0.00574
Ce6 0.00294 -0.11169 0.00249
Ce7 -0.02499 -0.00389 -0.02532
Ce8 0.02477 -0.00110 0.01707
Ce9 -0.00120 -0.01249 -0.00223
Ce10 -0.00219 -0.00621 -0.00085
Ce11 0.00204 0.00453 -0.00368
Ce12 0.00085 0.01920 -0.00961
Tl1 -0.00340 -0.00286 -0.00318
Tl2 -0.00040 -0.00063 0.00217
Tl3 0.00189 -0.00046 -0.00196
Tl4 -0.00355 0.00168 0.00153
Tl5 0.00114 0.00654 -0.00137
Tl6 0.01388 -0.00329 -0.00830
Tl7 -0.00057 -0.00128 0.00490
Tl8 0.00106 0.00119 -0.00068

Ce3 moved by 0.00237 0.00181 0.01470
O1 -0.00086 0.00303 -0.01058
O2 0.00527 0.00184 -0.00831
O3 -0.00045 -0.00002 -0.00053
O4 -0.00776 -0.00239 0.00700
O5 0.00274 0.00204 -0.00449
O6 0.00126 0.00152 0.02194
O7 -0.00468 0.00398 0.00719
O8 0.00291 0.00165 -0.00564
O9 0.00210 -0.00216 0.01302
O10 -0.00106 0.00502 0.02817
O11 -0.00079 0.00072 -0.00482
O12 0.00137 -0.00224 -0.00722
O13 -0.00364 -0.00103 -0.01104
O14 0.00126 0.00168 -0.00412
O15 0.00434 -0.00259 0.02836
O16 -0.00146 -0.00484 0.01141
O17 0.00072 0.00007 -0.00880
O18 0.00273 -0.00377 -0.00265
O19 -0.00611 0.00037 -0.01096
O20 -0.00019 -0.00628 -0.00444
O21 0.00543 0.00437 0.00819
O22 0.00271 -0.00002 0.03716
O23 0.00953 0.00524 0.03558
O24 -0.00345 -0.00052 0.01079
O25 -0.00101 0.00019 -0.00292
O26 0.00217 -0.00036 -0.00133
O27 0.00654 0.00365 0.03012
O28 -0.00244 -0.00155 0.01402
O29 -0.00023 -0.00065 -0.00087
O30 -0.00140 0.00108 -0.00297
O31 0.00022 -0.00087 -0.00362
O32 0.00002 -0.00045 -0.00434
O33 -0.00186 0.00498 0.00879
O34 0.00455 0.00592 0.03168
O35 0.00327 0.00086 -0.00642
O36 0.00012 0.00104 -0.00887
Zn1 -0.00132 -0.01640 0.01589
Zn2 -0.01056 -0.01165 0.00987
Zn3 -0.01218 0.00328 0.00887
Zn4 -0.00173 -0.00344 0.00623
Zn5 0.00018 -0.00056 0.00188
Zn6 0.01725 0.01080 0.00496
Zn7 0.00896 0.00873 -0.00169
Zn8 -0.00105 -0.00376 -0.00128
Ce1 -0.01499 -0.01653 0.01062
Ce2 -0.02187 0.01855 0.01529
Ce3 -0.00386 -0.04093 -0.22196
Ce4 -0.00303 -0.00949 0.01529
Ce5 0.00288 -0.00127 0.02028
Ce6 -0.00407 0.02017 -0.06496
Ce7 0.02099 0.02856 0.02198
Ce8 0.01377 -0.02482 0.01631
Ce9 0.00118 -0.00087 -0.02816
Ce10 -0.00311 -0.00086 0.00978
Ce11 0.00263 0.00530 0.00588
Ce12 0.00145 0.00571 -0.06787
Tl1 -0.00452 -0.00184 0.00178
Tl2 0.00083 0.00026 0.00472
Tl3 0.00250 0.00069 0.00346
Tl4 -0.00127 -0.00400 0.01365
Tl5 0.00144 0.00686 0.00310
Tl6 -0.01108 0.00636 0.01013
Tl7 -0.00117 0.00051 0.00540
Tl8 0.00004 0.00128 0.00219

Ce3 moved by -0.00237 -0.00181 -0.01470
O1 0.00027 0.00256 0.00709
O2 0.00288 0.00021 0.00536
O3 0.00005 -0.00167 0.00614
O4 0.00918 0.00232 -0.00715
O5 0.00079 -0.00215 0.00447
O6 -0.00294 0.00063 -0.02496
O7 0.02564 0.00443 -0.01043
O8 0.00410 0.00262 0.00523
O9 -0.00204 0.00162 -0.00922
O10 -0.00164 -0.00301 -0.02691
O11 -0.00322 0.00024 0.00824
O12 -0.00125 0.00101 0.00830
O13 -0.00499 -0.00160 0.00133
O14 -0.00125 -0.00182 0.00777
O15 -0.00441 0.00428 -0.02709
O16 0.00147 0.00271 -0.01015
O17 0.00304 -0.00069 0.00838
O18 0.00220 -0.00177 0.00531
O19 -0.00681 -0.00068 0.00456
O20 -0.00100 -0.00680 0.00676
O21 -0.00703 -0.00323 -0.00850
O22 0.00132 -0.00101 -0.03272
O23 -0.00627 -0.00961 -0.03525
O24 0.00049 0.00338 -0.00770
O25 0.00240 -0.00059 0.00735
O26 0.00162 0.00042 0.00767
O27 -0.00189 -0.00342 -0.02662
O28 0.00231 0.00117 -0.00897
O29 0.00165 0.00074 0.00866
O30 0.00016 0.00017 0.00490
O31 0.00087 0.00085 0.00484
O32 -0.00103 0.00031 0.00238
O33 0.00220 -0.00296 -0.00926
O34 -0.00456 -0.00655 -0.02995
O35 0.00234 0.00275 0.00457
O36 0.00207 0.00059 0.00284
Zn1 -0.02034 -0.00135 0.00253
Zn2 0.01239 0.01471 -0.00628
Zn3 -0.01233 0.00268 -0.00085
Zn4 -0.00114 -0.00193 -0.00548
Zn5 0.00074 0.00038 -0.00343
Zn6 -0.01760 -0.00594 -0.00919
Zn7 0.01017 0.00875 -0.01120
Zn8 -0.00235 -0.00363 -0.00826
Ce1 0.01392 0.01457 -0.01367
Ce2 0.02139 -0.01649 -0.01785
Ce3 -0.00653 0.03823 0.21532
Ce4 -0.00399 -0.00962 -0.00960
Ce5 0.00697 0.00090 -0.00792
Ce6 0.00552 -0.01647 0.06430
Ce7 -0.02028 -0.02740 -0.02642
Ce8 -0.01267 0.02372 -0.02129
Ce9 -0.00099 -0.00675 0.02383
Ce10 -0.00154 -0.00221 -0.01171
Ce11 0.00179 0.00709 -0.01266
Ce12 0.00323 0.00369 0.05442
Tl1 -0.00237 -0.00345 -0.00812
Tl2 -0.00121 0.00009 -0.00207
Tl3 0.00140 -0.00154 -0.00723
Tl4 -0.00701 -0.00059 -0.00867
Tl5 0.00063 0.00632 -0.00376
Tl6 0.01447 -0.01186 -0.01008
Tl7 -0.00026 0.00164 0.00341
Tl8 0.00134 0.00109 -0.00521

Ce4 moved by 0.01500 0.00000 -0.00004
O1 -0.00095 0.00246 -0.00039
O2 -0.00545 0.00593 -0.00461
O3 -0.00072 -0.00094 0.00320
O4 0.00066 -0.00006 -0.00005
O5 0.00207 -0.00013 0.00018
O6 -0.00088 0.00063 -0.00108
O7 0.01063 0.00407 -0.00137
O8 -0.00939 -0.00079 0.00075
O9 0.00004 -0.00022 0.00411
O10 -0.00112 0.00104 0.00760
O11 0.01216 0.00275 0.00479
O12 -0.01208 -0.00234 0.00217
O13 0.02208 -0.00209 0.00699
O14 -0.01240 0.00177 0.00287
O15 -0.00470 0.00016 0.00024
O16 0.00400 -0.00108 0.00044
O17 0.01728 0.00025 0.01035
O18 0.00200 -0.00393 -0.00250
O19 0.02736 0.01503 -0.02008
O20 0.01786 -0.00562 -0.00151
O21 -0.00072 0.00045 -0.00021
O22 0.00162 -0.00041 0.00200
O23 0.00155 -0.00096 0.00100
O24 -0.00123 0.00146 0.00163
O25 0.00058 -0.00064 0.00102
O26 -0.00109 -0.00484 0.00131
O27 0.00088 -0.00035 -0.00684
O28 -0.00018 -0.00002 0.00002
O29 0.02469 -0.00319 0.00410
O30 0.02142 0.00173 0.00028
O31 -0.00041 0.00045 0.00166
O32 0.00098 0.00015 -0.00334
O33 0.00601 0.00104 -0.00037
O34 -0.00467 0.00003 0.00089
O35 0.00502 0.00044 -0.00041
O36 -0.00232 -0.00092 -0.00101
Zn1 -0.01069 -0.00898 0.00899
Zn2 0.00091 0.00140 0.00181
Zn3 -0.00702 0.02321 0.01385
Zn4 0.00306 -0.00777 -0.00400
Zn5 0.00033 0.00012 -0.00071
Zn6 0.00001 0.00240 -0.00194
Zn7 0.02303 0.02019 -0.01074
Zn8 -0.00021 -0.00291 -0.00491
Ce1 0.00064 -0.02537 -0.01873
Ce2 0.00107 0.02296 -0.01887
Ce3 -0.00003 -0.00157 -0.00242
Ce4 -0.24573 -0.02539 0.01112
Ce5 0.12573 -0.00309 -0.01162
Ce6 0.00214 0.00179 -0.00049
Ce7 0.00434 -0.02151 0.01709
Ce8 0.00482 0.02223 0.01613
Ce9 -0.00131 -0.00383 -0.00211
Ce10 0.00615 -0.00115 -0.00126
Ce11 -0.01156 0.00590 0.00053
Ce12 -0.00185 0.00472 -0.00656
Tl1 -0.00154 -0.01206 0.00436
Tl2 -0.00028 0.00034 0.00039
Tl3 -0.01106 -0.00579 -0.00959
Tl4 -0.00358 -0.00228 0.00213
Tl5 0.00216 0.00656 0.00090
Tl6 0.00146 -0.00261 -0.00021
Tl7 -0.00066 0.00093 0.00446
Tl8 -0.00090 0.00030 -0.00137

Ce4 moved by -0.01500 0.00000 0.00004
O1 0.00029 0.00315 -0.00316
O2 0.01353 -0.00365 0.00148
O3 0.00028 -0.00073 0.00247
O4 0.00080 -0.00006 -0.00003
O5 0.00148 0.00001 -0.00010
O6 -0.00080 0.00052 -0.00136
O7 0.01021 0.00432 -0.00164
O8 0.01633 0.00481 -0.00127
O9 0.00007 -0.00028 -0.00035
O10 -0.00072 0.00095 -0.00681
O11 -0.01413 -0.00181 -0.00261
O12 0.01214 0.00095 -0.00091
O13 -0.02786 -0.00034 -0.01471
O14 0.01237 -0.00174 0.00087
O15 0.00455 0.00013 0.00004
O16 -0.00393 -0.00110 0.00072
O17 -0.01683 -0.00098 -0.01277
O18 0.00296 -0.00162 0.00510
O19 -0.04081 -0.01607 0.01546
O20 -0.01888 -0.00738 0.00398
O21 -0.00093 0.00068 -0.00003
O22 0.00159 -0.00069 0.00262
O23 0.00204 -0.00105 0.00077
O24 -0.00178 0.00147 0.00158
O25 0.00076 0.00025 0.00341
O26 0.00467 0.00495 0.00501
O27 0.00175 0.00051 0.00863
O28 0.00000 -0.00031 0.00495
O29 -0.02319 0.00320 0.00343
O30 -0.02265 -0.00049 0.00149
O31 0.00135 -0.00048 -0.00050
O32 -0.00184 -0.00027 0.00128
O33 -0.00560 0.00101 -0.00017
O34 0.00463 0.00008 0.00026
O35 0.00083 0.00315 -0.00143
O36 0.00448 0.00256 -0.00501
Zn1 -0.01094 -0.00884 0.00935
Zn2 0.00089 0.00163 0.00163
Zn3 -0.01762 -0.01688 -0.00564
Zn4 -0.00568 0.00242 0.00478
Zn5 0.00061 -0.00031 -0.00090
Zn6 -0.00013 0.00260 -0.00225
Zn7 -0.00380 -0.00277 -0.00208
Zn8 -0.00316 -0.00450 -0.00463
Ce1 -0.00173 0.02312 0.01556
Ce2 -0.00138 -0.02070 0.01602
Ce3 -0.00849 -0.00174 -0.00194
Ce4 0.23655 0.00695 -0.00517
Ce5 -0.11494 0.00262 0.02404
Ce6 -0.00071 0.00197 -0.00022
Ce7 -0.00391 0.02245 -0.02227
Ce8 -0.00376 -0.02327 -0.02156
Ce9 0.00151 -0.00377 -0.00224
Ce10 -0.01077 -0.00191 -0.00063
Ce11 0.01591 0.00637 -0.00725
Ce12 0.00648 0.00464 -0.00686
Tl1 -0.00540 0.00665 -0.01056
Tl2 -0.00008 0.00001 0.00223
Tl3 0.01486 0.00496 0.00565
Tl4 -0.00461 -0.00236 0.00291
Tl5 -0.00006 0.00663 -0.00154
Tl6 0.00175 -0.00282 0.00025
Tl7 -0.00076 0.00122 0.00432
Tl8 0.00222 0.00206 -0.00169

Ce4 moved by 0.00002 0.01500 -0.00001
O1 0.00210 0.00386 -0.00729
O2 0.00056 -0.00078 -0.00245
O3 -0.00032 -0.00100 0.00283
O4 0.00078 -0.00013 -0.00002
O5 0.00137 0.00001 -0.00077
O6 -0.00085 0.00064 -0.00111
O7 0.01035 0.00443 -0.00154
O8 0.00789 0.00357 0.00030
O9 0.00004 -0.00441 0.00215
O10 -0.00095 0.00503 0.00004
O11 -0.00188 0.02439 0.00234
O12 -0.00059 0.00089 -0.00053
O13 -0.00128 0.01737 -0.00019
O14 -0.00012 -0.00116 0.00385
O15 -0.00021 0.00028 0.00247
O16 0.00043 -0.00115 0.00748
O17 -0.00067 0.02207 -0.00242
O18 0.00239 -0.00268 -0.00111
O19 0.00591 0.02673 -0.01454
O20 -0.00299 0.02466 0.01260
O21 -0.00078 0.00041 -0.00011
O22 0.00163 -0.00035 0.00225
O23 0.00175 -0.00102 0.00070
O24 -0.00143 0.00142 0.00113
O25 0.00076 -0.00003 0.00225
O26 0.00536 -0.01299 0.00373
O27 0.00127 0.00534 0.00043
O28 -0.00013 -0.00455 0.00259
O29 -0.00045 0.02141 0.00192
O30 -0.00119 0.00920 0.00896
O31 0.00185 -0.01179 0.00213
O32 -0.00147 -0.01253 0.00027
O33 0.00019 0.00062 -0.00779
O34 0.00003 0.00002 -0.00206
O35 -0.00149 -0.00732 0.00052
O36 0.00020 -0.00156 -0.00082
Zn1 -0.01080 -0.00892 0.00914
Zn2 0.00081 0.00152 0.00182
Zn3 0.00133 0.00492 0.01141
Zn4 -0.01883 0.00380 0.01095
Zn5 0.00059 -0.00028 -0.00071
Zn6 -0.00013 0.00256 -0.00200
Zn7 0.01966 0.02056 -0.01017
Zn8 -0.00185 -0.00173 -0.00457
Ce1 -0.02104 0.00369 0.01698
Ce2 0.02285 0.00087 -0.01927
Ce3 -0.00422 -0.00314 -0.00193
Ce4 -0.01954 -0.24559 0.00497
Ce5 0.00809 -0.01440 0.00367
Ce6 0.00077 0.00334 -0.00040
Ce7 -0.02288 0.00028 -0.01977
Ce8 0.02346 0.00443 0.01707
Ce9 0.00005 0.00024 -0.00218
Ce10 -0.00199 0.00722 -0.00313
Ce11 0.00373 0.12441 -0.02247
Ce12 0.00223 0.00065 -0.00629
Tl1 -0.00628 -0.00070 -0.00599
Tl2 -0.00076 0.00002 0.00000
Tl3 -0.00248 -0.01465 -0.00257
Tl4 -0.00359 -0.00246 0.00330
Tl5 0.00072 0.00504 -0.00028
Tl6 0.00166 -0.00268 -0.00005
Tl7 -0.00058 0.00138 0.00418
Tl8 0.00095 0.00085 0.00022

Ce4 moved by -0.00002 -0.01500 0.00001
O1 -0.00270 0.00178 0.00365
O2 0.00759 0.00259 -0.00052
O3 -0.00012 -0.00067 0.00284
O4 0.00066 0.00001 -0.00004
O5 0.00216 -0.00012 0.00083
O6 -0.00083 0.00052 -0.00134
O7 0.01048 0.00396 -0.00147
O8 -0.00074 0.00094 -0.00070
O9 0.00005 0.00391 0.00164
O10 -0.00089 -0.00304 0.00065
O11 -0.00228 -0.02350 0.00080
O12 0.00065 -0.00193 0.00162
O13 -0.00721 -0.01985 -0.00943
O14 0.00009 0.00083 -0.00026
O15 0.00005 0.00003 -0.00221
O16 -0.00035 -0.00102 -0.00622
O17 0.00457 -0.02275 0.00198
O18 0.00257 -0.00282 0.00376
O19 -0.01939 -0.02700 0.00925
O20 0.00146 -0.03498 -0.00826
O21 -0.00086 0.00073 -0.00012
O22 0.00159 -0.00074 0.00236
O23 0.00185 -0.00100 0.00106
O24 -0.00158 0.00149 0.00211
O25 0.00059 -0.00035 0.00222
O26 -0.00135 0.01295 0.00246
O27 0.00136 -0.00520 0.00123
O28 -0.00003 0.00423 0.00241
O29 0.00185 -0.01892 0.00430
O30 -0.00004 -0.01117 -0.00890
O31 -0.00053 0.01179 -0.00083
O32 0.00024 0.01243 -0.00217
O33 0.00022 0.00143 0.00740
O34 -0.00006 0.00007 0.00321
O35 0.00686 0.01090 -0.00251
O36 0.00199 0.00317 -0.00520
Zn1 -0.01082 -0.00891 0.00919
Zn2 0.00099 0.00151 0.00162
Zn3 -0.02569 0.00076 -0.00331
Zn4 0.01562 -0.00918 -0.00995
Zn5 0.00036 0.00008 -0.00092
Zn6 0.00002 0.00246 -0.00221
Zn7 -0.00054 -0.00294 -0.00265
Zn8 -0.00155 -0.00567 -0.00497
Ce1 0.02057 -0.00533 -0.02024
Ce2 -0.02255 0.00084 0.01643
Ce3 -0.00430 -0.00017 -0.00239
Ce4 0.01346 0.22373 0.00191
Ce5 0.00164 0.01408 0.00874
Ce6 0.00065 0.00042 -0.00033
Ce7 0.02274 0.00000 0.01469
Ce8 -0.02309 -0.00483 -0.02256
Ce9 0.00014 -0.00784 -0.00223
Ce10 -0.00265 -0.01029 0.00127
Ce11 0.00070 -0.11114 0.01585
Ce12 0.00237 0.00874 -0.00716
Tl1 -0.00060 -0.00443 -0.00034
Tl2 0.00039 0.00033 0.00262
Tl3 0.00637 0.01364 -0.00134
Tl4 -0.00461 -0.00217 0.00176
Tl5 0.00135 0.00812 -0.00041
Tl6 0.00155 -0.00275 0.00008
Tl7 -0.00084 0.00078 0.00460
Tl8 0.00041 0.00151 -0.00325

Ce4 moved by 0.00237 0.00181 0.01470
O1 0.00265 0.00007 -0.00696
O2 0.00560 0.00375 0.01111
O3 0.00119 -0.00017 -0.00297
O4 0.00113 -0.00033 -0.00603
O5 0.00152 0.00108 -0.00585
O6 -0.00106 0.00044 -0.00658
O7 0.01223 0.00568 -0.00977
O8 0.00280 0.00019 0.00982
O9 0.00072 -0.00021 -0.00267
O10 0.00031 0.00087 -0.00627
O11 0.00836 0.00241 0.02703
O12 -0.00143 0.00365 0.00976
O13 0.00808 0.00456 0.04071
O14 -0.00195 -0.00483 0.01129
O15 -0.00060 0.00081 -0.00451
O16 0.00024 0.00025 -0.00645
O17 -0.00086 0.00136 0.03116
O18 0.00072 -0.00541 -0.00101
O19 -0.03496 -0.02490 0.04780
O20 -0.00451 0.00466 0.04496
O21 -0.00152 0.00053 -0.00618
O22 0.00157 -0.00076 -0.00429
O23 0.00163 -0.00131 -0.00553
O24 -0.00177 0.00135 -0.00490
O25 0.00163 -0.00001 -0.00425
O26 0.00414 -0.00002 0.01565
O27 -0.00058 0.00000 -0.00817
O28 -0.00077 -0.00036 -0.00257
O29 0.00409 0.00663 0.03150
O30 0.00218 -0.00565 0.02964
O31 -0.00403 -0.00052 0.01002
O32 0.00407 -0.00127 0.00715
O33 0.00078 -0.00103 -0.00865
O34 -0.00055 -0.00061 -0.00440
O35 0.00205 -0.00370 0.00975
O36 0.00021 0.00243 -0.00657
Zn1 -0.01061 -0.00885 0.01510
Zn2 -0.00033 0.00176 0.00707
Zn3 0.00328 0.01962 0.00961
Zn4 -0.01511 0.00792 0.00407
Zn5 0.00037 -0.00010 0.00445
Zn6 -0.00010 0.00139 0.00346
Zn7 -0.00425 -0.00586 -0.00602
Zn8 -0.00125 -0.00315 -0.00194
Ce1 -0.01772 0.01556 0.01532
Ce2 -0.01642 -0.01344 0.01405
Ce3 -0.00481 -0.00140 0.01042
Ce4 -0.03560 -0.03922 -0.27025
Ce5 0.03841 -0.00276 -0.06250
Ce6 0.00111 0.00196 0.01029
Ce7 0.01787 -0.02042 0.01722
Ce8 0.02101 0.02224 0.01897
Ce9 -0.00013 -0.00471 0.01014
Ce10 -0.00205 -0.00086 -0.02823
Ce11 0.00458 0.03684 -0.06758
Ce12 0.00138 0.00481 0.00914
Tl1 0.00291 -0.01133 -0.00160
Tl2 -0.00035 -0.00043 0.00476
Tl3 0.00549 0.00600 0.03546
Tl4 -0.00456 -0.00240 0.00666
Tl5 0.00147 0.00690 0.00340
Tl6 0.00248 -0.00262 0.00574
Tl7 -0.00124 0.00049 0.00752
Tl8 0.00091 0.00246 0.00258

Ce4 moved by -0.00237 -0.00181 -0.01470
O1 -0.00324 0.00549 0.00337
O2 0.00251 -0.00177 -0.01399
O3 -0.00162 -0.00150 0.00861
O4 0.00032 0.00021 0.00593
O5 0.00202 -0.00119 0.00589
O6 -0.00062 0.00072 0.00411
O7 0.00861 0.00271 0.00671
O8 0.00420 0.00414 -0.01016
O9 -0.00062 -0.00029 0.00638
O10 -0.00219 0.00111 0.00697
O11 -0.01167 -0.00152 -0.02437
O12 0.00156 -0.00482 -0.00866
O13 -0.01402 -0.00698 -0.04880
O14 0.00198 0.00464 -0.00768
O15 0.00047 -0.00052 0.00472
O16 -0.00017 -0.00244 0.00763
O17 0.00281 -0.00205 -0.03264
O18 0.00419 -0.00016 0.00365
O19 0.01986 0.02289 -0.05158
O20 0.00299 -0.01552 -0.04126
O21 -0.00012 0.00060 0.00590
O22 0.00165 -0.00033 0.00887
O23 0.00196 -0.00070 0.00726
O24 -0.00125 0.00158 0.00809
O25 -0.00028 -0.00037 0.00866
O26 -0.00040 0.00008 -0.00927
O27 0.00326 0.00016 0.00991
O28 0.00062 0.00004 0.00750
O29 -0.00271 -0.00561 -0.02460
O30 -0.00349 0.00542 -0.02864
O31 0.00511 0.00053 -0.00888
O32 -0.00506 0.00118 -0.00919
O33 -0.00039 0.00314 0.00818
O34 0.00054 0.00072 0.00550
O35 0.00361 0.00726 -0.01148
O36 0.00194 -0.00082 0.00058
Zn1 -0.01102 -0.00897 0.00327
Zn2 0.00213 0.00128 -0.00360
Zn3 -0.02758 -0.01343 -0.00155
Zn4 0.01207 -0.01317 -0.00328
Zn5 0.00057 -0.00010 -0.00604
Zn6 -0.00002 0.00361 -0.00763
Zn7 0.02330 0.02328 -0.00688
Zn8 -0.00214 -0.00424 -0.00761
Ce1 0.01713 -0.01762 -0.01832
Ce2 0.01652 0.01550 -0.01665
Ce3 -0.00372 -0.00191 -0.01473
Ce4 0.02981 0.01992 0.27379
Ce5 -0.02861 0.00240 0.07468
Ce6 0.00032 0.00180 -0.01093
Ce7 -0.01791 0.02135 -0.02226
Ce8 -0.02056 -0.02332 -0.02441
Ce9 0.00033 -0.00291 -0.01445
Ce10 -0.00259 -0.00222 0.02628
Ce11 -0.00019 -0.02449 0.06070
Ce12 0.00327 0.00456 -0.02257
Tl1 -0.00973 0.00594 -0.00477
Tl2 -0.00002 0.00077 -0.00214
Tl3 -0.00165 -0.00682 -0.03854
Tl4 -0.00364 -0.00224 -0.00159
Tl5 0.00063 0.00628 -0.00405
Tl6 0.00073 -0.00281 -0.00567
Tl7 -0.00018 0.00167 0.00128
Tl8 0.00043 -0.00009 -0.00560

Ce5 moved by 0.01500 0.00000 -0.00004
O1 -0.00054 0.00371 -0.00396
O2 0.01842 0.00249 -0.00502
O3 -0.00014 -0.00097 0.00313
O4 0.00080 -0.00002 0.00056
O5 0.00155 -0.00011 0.00051
O6 -0.00078 0.00056 -0.00069
O7 0.01007 0.00415 -0.00093
O8 0.02112 0.00180 0.00113
O9 0.00036 -0.00033 0.00008
O10 -0.00060 0.00103 -0.00699
O11 0.03046 -0.00141 0.00749
O12 0.02645 -0.00337 0.00472
O13 0.01509 0.00083 -0.01429
O14 0.02690 0.00245 0.00390
O15 0.00486 0.00021 0.00121
O16 -0.00437 -0.00112 0.00104
O17 0.01783 -0.00060 -0.01238
O18 0.00440 -0.00143 0.00366
O19 -0.02542 0.00192 -0.01182
O20 -0.01033 -0.00386 -0.00029
O21 -0.00095 0.00063 0.00065
O22 0.00145 -0.00058 0.00341
O23 0.00197 -0.00101 0.00152
O24 -0.00162 0.00144 0.00218
O25 0.00051 -0.00001 0.00331
O26 0.00020 0.00035 0.00292
O27 0.00130 0.00054 0.00997
O28 -0.00001 -0.00037 0.00584
O29 -0.01202 0.00150 0.00208
O30 -0.01291 -0.00118 -0.00048
O31 -0.00064 -0.00001 -0.00092
O32 0.00165 -0.00084 0.00126
O33 -0.00630 0.00106 0.00001
O34 0.00506 -0.00003 0.00145
O35 0.00618 0.00281 -0.00191
O36 0.00275 0.00109 -0.00419
Zn1 -0.01097 -0.00888 0.00868
Zn2 0.00105 0.00160 0.00109
Zn3 -0.01875 -0.01823 -0.00547
Zn4 0.00415 0.00156 0.00558
Zn5 0.00056 -0.00016 -0.00136
Zn6 -0.00013 0.00264 -0.00266
Zn7 0.00863 0.00241 0.00049
Zn8 -0.00304 -0.00372 -0.00431
Ce1 -0.00195 0.02736 0.01854
Ce2 -0.00218 -0.02358 0.01623
Ce3 -0.00872 -0.00178 -0.00357
Ce4 0.11649 -0.00647 0.01759
Ce5 -0.22143 -0.00335 0.02579
Ce6 -0.00080 0.00197 -0.00172
Ce7 0.00355 0.02457 -0.02457
Ce8 0.00543 -0.02630 -0.02577
Ce9 0.00164 -0.00360 -0.00333
Ce10 -0.01326 0.00193 -0.00209
Ce11 0.00999 0.00472 -0.00273
Ce12 0.00691 0.00457 -0.00800
Tl1 -0.00603 0.00711 -0.00878
Tl2 0.00006 0.00027 0.00152
Tl3 0.00794 0.00057 -0.00215
Tl4 -0.00416 -0.00238 0.00261
Tl5 -0.00029 0.00607 -0.00109
Tl6 0.00163 -0.00282 -0.00050
Tl7 -0.00069 0.00121 0.00401
Tl8 0.00171 0.00142 -0.00207

Ce5 moved by -0.01500 0.00000 0.00004
O1 -0.00004 0.00186 0.00041
O2 -0.01035 -0.00054 0.00205
O3 -0.00029 -0.00070 0.00254
O4 0.00064 -0.00010 -0.00063
O5 0.00199 0.00001 -0.00044
O6 -0.00090 0.00059 -0.00176
O7 0.01076 0.00424 -0.00207
O8 -0.01435 0.00262 -0.00152
O9 -0.00026 -0.00017 0.00368
O10 -0.00123 0.00095 0.00778
O11 -0.03762 0.00238 -0.00634
O12 -0.02630 0.00205 -0.00382
O13 -0.02649 -0.00323 0.00654
O14 -0.02685 -0.00249 -0.00046
O15 -0.00500 0.00007 -0.00099
O16 0.00444 -0.00106 0.00018
O17 -0.01079 -0.00004 0.01001
O18 0.00048 -0.00413 -0.00100
O19 0.01245 -0.00209 0.00500
O20 0.00923 -0.00943 0.00248
O21 -0.00069 0.00051 -0.00089
O22 0.00177 -0.00051 0.00120
O23 0.00162 -0.00100 0.00024
O24 -0.00140 0.00149 0.00104
O25 0.00084 -0.00038 0.00114
O26 0.00385 -0.00028 0.00338
O27 0.00133 -0.00038 -0.00814
O28 -0.00015 0.00005 -0.00086
O29 0.01347 -0.00166 0.00580
O30 0.01171 0.00272 0.00246
O31 0.00191 -0.00001 0.00205
O32 -0.00281 0.00074 -0.00331
O33 0.00671 0.00100 -0.00047
O34 -0.00509 0.00015 -0.00033
O35 -0.00081 0.00074 0.00005
O36 -0.00053 0.00055 -0.00175
Zn1 -0.01065 -0.00894 0.00966
Zn2 0.00075 0.00143 0.00235
Zn3 -0.00545 0.02454 0.01360
Zn4 -0.00726 -0.00691 -0.00483
Zn5 0.00038 -0.00003 -0.00026
Zn6 0.00002 0.00237 -0.00154
Zn7 0.01022 0.01499 -0.01345
Zn8 -0.00034 -0.00369 -0.00526
Ce1 0.00132 -0.02964 -0.02178
Ce2 0.00239 0.02584 -0.01907
Ce3 0.00018 -0.00153 -0.00078
Ce4 -0.12434 -0.01255 -0.01167
Ce5 0.23475 0.00244 -0.01001
Ce6 0.00223 0.00179 0.00104
Ce7 -0.00358 -0.02354 0.01937
Ce8 -0.00483 0.02516 0.02025
Ce9 -0.00145 -0.00400 -0.00104
Ce10 0.00863 -0.00500 0.00044
Ce11 -0.00561 0.00770 -0.00389
Ce12 -0.00229 0.00480 -0.00547
Tl1 -0.00063 -0.01250 0.00240
Tl2 -0.00044 0.00006 0.00109
Tl3 -0.00403 -0.00139 -0.00147
Tl4 -0.00404 -0.00225 0.00244
Tl5 0.00238 0.00712 0.00039
Tl6 0.00158 -0.00261 0.00054
Tl7 -0.00073 0.00094 0.00476
Tl8 -0.00036 0.00097 -0.00097

Ce5 moved by 0.00002 0.01500 -0.00001
O1 -0.00270 0.00326 -0.01039
O2 -0.00046 0.03348 -0.01955
O3 -0.00040 -0.00181 0.00311
O4 0.00088 -0.00009 0.00053
O5 0.00196 -0.00009 0.00003
O6 -0.00083 0.00047 -0.00051
O7 0.01037 0.00415 -0.00111
O8 0.01193 0.02856 0.02048
O9 0.00007 -0.00503 0.00236
O10 -0.00091 0.00567 0.00065
O11 -0.00267 0.02912 0.00265
O12 0.00023 0.00831 0.01179
O13 -0.00047 0.02271 -0.00206
O14 0.00281 0.00599 -0.00770
O15 -0.00045 0.00022 0.00795
O16 0.00012 -0.00109 0.00338
O17 0.00164 0.02386 0.00068
O18 0.00531 -0.00431 -0.00458
O19 0.00164 0.00626 -0.00381
O20 -0.00535 -0.00679 0.00089
O21 -0.00089 0.00051 0.00028
O22 0.00155 -0.00037 0.00260
O23 0.00169 -0.00081 0.00065
O24 -0.00145 0.00151 0.00178
O25 0.00030 -0.00034 0.00185
O26 0.00328 -0.01503 0.00339
O27 0.00124 0.00622 0.00119
O28 -0.00016 -0.00521 0.00276
O29 0.00134 0.00016 0.00204
O30 -0.00107 0.00063 0.00227
O31 0.00064 -0.01170 0.00082
O32 -0.00064 -0.01228 -0.00099
O33 0.00026 0.00105 -0.00250
O34 0.00019 0.00032 -0.00679
O35 0.00432 -0.01189 -0.00013
O36 0.00215 -0.00185 0.00422
Zn1 -0.01103 -0.00873 0.00873
Zn2 0.00115 0.00164 0.00141
Zn3 -0.03563 0.01105 0.02080
Zn4 0.01756 0.00706 0.01267
Zn5 0.00052 -0.00001 -0.00075
Zn6 -0.00003 0.00240 -0.00224
Zn7 -0.00853 0.01650 -0.02008
Zn8 -0.00123 0.00023 -0.00296
Ce1 0.02444 0.00296 0.01994
Ce2 -0.02523 0.00322 -0.02253
Ce3 -0.00418 -0.00614 -0.00272
Ce4 -0.00608 -0.02379 0.00240
Ce5 0.00134 -0.24842 0.00143
Ce6 0.00078 0.00617 -0.00113
Ce7 0.02425 0.00282 -0.02192
Ce8 -0.02577 0.00231 0.01762
Ce9 0.00005 -0.00213 -0.00294
Ce10 -0.00536 0.11221 -0.00141
Ce11 0.00204 0.01470 -0.00409
Ce12 0.00232 0.00305 -0.00730
Tl1 0.01434 0.00073 -0.01997
Tl2 -0.00076 -0.00021 -0.00006
Tl3 0.00256 -0.00291 -0.00099
Tl4 -0.00343 -0.00240 0.00371
Tl5 0.00028 0.00306 0.00228
Tl6 0.00161 -0.00287 -0.00033
Tl7 -0.00081 0.00141 0.00378
Tl8 -0.00052 0.00245 -0.00158

Ce5 moved by -0.00002 -0.01500 0.00001
O1 0.00206 0.00236 0.00671
O2 0.00869 -0.03544 0.01906
O3 -0.00004 0.00015 0.00252
O4 0.00057 -0.00002 -0.00062
O5 0.00158 -0.00001 0.00001
O6 -0.00085 0.00069 -0.00195
O7 0.01047 0.00425 -0.00194
O8 -0.00427 -0.02083 -0.01869
O9 0.00004 0.00453 0.00140
O10 -0.00092 -0.00369 0.00000
O11 -0.00158 -0.02822 0.00039
O12 -0.00004 -0.00740 -0.01160
O13 -0.00824 -0.02524 -0.00736
O14 -0.00279 -0.00834 0.01051
O15 0.00030 0.00008 -0.00765
O16 -0.00004 -0.00106 -0.00222
O17 0.00237 -0.02449 -0.00119
O18 -0.00035 -0.00123 0.00719
O19 -0.01473 -0.00676 -0.00239
O20 0.00403 -0.00607 0.00148
O21 -0.00076 0.00062 -0.00054
O22 0.00166 -0.00072 0.00197
O23 0.00190 -0.00121 0.00109
O24 -0.00156 0.00140 0.00141
O25 0.00105 -0.00005 0.00257
O26 0.00037 0.01515 0.00293
O27 0.00137 -0.00608 0.00043
O28 -0.00002 0.00489 0.00221
O29 0.00013 0.00013 0.00571
O30 -0.00014 0.00040 -0.00037
O31 0.00033 0.01170 0.00048
O32 -0.00024 0.01216 -0.00091
O33 0.00015 0.00098 0.00197
O34 -0.00022 -0.00021 0.00800
O35 0.00147 0.01550 -0.00175
O36 0.00006 0.00351 -0.01033
Zn1 -0.01060 -0.00910 0.00964
Zn2 0.00065 0.00139 0.00206
Zn3 0.01070 -0.00527 -0.01256
Zn4 -0.02014 -0.01236 -0.01171
Zn5 0.00043 -0.00019 -0.00085
Zn6 -0.00009 0.00260 -0.00194
Zn7 0.02802 0.00097 0.00744
Zn8 -0.00216 -0.00764 -0.00655
Ce1 -0.02575 -0.00452 -0.02315
Ce2 0.02476 -0.00161 0.01971
Ce3 -0.00434 0.00284 -0.00156
Ce4 -0.00079 0.00467 0.00309
Ce5 0.00780 0.24879 0.00830
Ce6 0.00065 -0.00241 0.00045
Ce7 -0.02367 -0.00257 0.01688
Ce8 0.02705 -0.00266 -0.02307
Ce9 0.00014 -0.00547 -0.00139
Ce10 0.00078 -0.11540 -0.00058
Ce11 0.00233 -0.00235 -0.00277
Ce12 0.00229 0.00633 -0.00604
Tl1 -0.02152 -0.00595 0.01391
Tl2 0.00040 0.00055 0.00271
Tl3 0.00138 0.00203 -0.00283
Tl4 -0.00476 -0.00224 0.00137
Tl5 0.00180 0.01010 -0.00294
Tl6 0.00161 -0.00256 0.00039
Tl7 -0.00061 0.00075 0.00501
Tl8 0.00186 -0.00007 -0.00144

Ce5 moved by 0.00237 0.00181 0.01470
O1 -0.00163 0.00223 -0.00825
O2 0.00729 -0.00960 0.03102
O3 0.00026 -0.00051 -0.00243
O4 0.00051 -0.00029 -0.00548
O5 0.00190 0.00108 -0.00518
O6 -0.00103 0.00052 -0.00643
O7 0.01185 0.00539 -0.00913
O8 0.01330 0.01729 0.03806
O9 -0.00032 -0.00051 -0.00285
O10 -0.00218 0.00120 -0.00866
O11 0.01025 0.00353 0.03853
O12 0.00572 0.00919 0.02526
O13 0.00104 0.00435 0.02910
O14 0.00616 -0.00920 0.02472
O15 0.00123 0.00153 -0.00575
O16 -0.00104 -0.00043 -0.00324
O17 0.00404 0.00346 0.02805
O18 0.00422 -0.00528 -0.00333
O19 -0.02111 -0.00061 0.00379
O20 -0.00154 -0.00850 0.00984
O21 -0.00074 0.00042 -0.00546
O22 0.00224 -0.00059 -0.00349
O23 0.00122 -0.00129 -0.00551
O24 -0.00148 0.00125 -0.00402
O25 0.00073 -0.00077 -0.00664
O26 -0.00738 -0.00190 0.01175
O27 0.00313 0.00049 -0.00514
O28 0.00047 -0.00069 -0.00103
O29 -0.00195 0.00557 0.01392
O30 -0.00268 -0.00455 0.01172
O31 0.00204 -0.00099 0.01171
O32 -0.00250 -0.00164 0.01064
O33 -0.00137 0.00028 -0.00464
O34 0.00136 -0.00131 -0.00711
O35 0.01122 -0.00195 0.00757
O36 -0.00109 0.00124 -0.00767
Zn1 -0.01037 -0.00885 0.01446
Zn2 -0.00042 0.00169 0.00669
Zn3 -0.03026 0.01947 0.01557
Zn4 0.01403 0.00646 0.00764
Zn5 0.00020 0.00048 0.00415
Zn6 0.00029 0.00111 0.00354
Zn7 0.01909 0.00006 0.00087
Zn8 -0.00093 -0.00231 -0.00049
Ce1 0.02032 0.02848 0.02434
Ce2 0.01512 -0.02408 0.01932
Ce3 -0.00650 -0.00179 0.01182
Ce4 -0.00262 -0.01331 -0.06036
Ce5 -0.01305 -0.03451 -0.22223
Ce6 0.00057 0.00233 0.01054
Ce7 -0.01534 -0.01399 0.00843
Ce8 -0.02159 0.01537 0.01250
Ce9 0.00023 -0.00466 0.00743
Ce10 -0.00539 0.01181 -0.06514
Ce11 0.00357 0.00958 -0.03057
Ce12 0.00252 0.00488 0.00533
Tl1 -0.01219 -0.01157 0.00753
Tl2 0.00034 0.00026 0.00458
Tl3 0.00113 0.00117 0.00150
Tl4 -0.00353 -0.00239 0.00635
Tl5 0.00198 0.00720 0.00819
Tl6 0.00203 -0.00258 0.00495
Tl7 -0.00113 0.00014 0.00729
Tl8 -0.00018 0.00122 0.00156

Ce5 moved by -0.00237 -0.00181 -0.01470
O1 0.00099 0.00335 0.00465
O2 0.00076 0.01027 -0.03349
O3 -0.00069 -0.00116 0.00809
O4 0.00094 0.00018 0.00539
O5 0.00165 -0.00118 0.00523
O6 -0.00065 0.00064 0.00396
O7 0.00900 0.00301 0.00607
O8 -0.00595 -0.01063 -0.03721
O9 0.00043 0.00002 0.00659
O10 0.00038 0.00077 0.00947
O11 -0.01682 -0.00262 -0.03706
O12 -0.00571 -0.00977 -0.02471
O13 -0.01057 -0.00685 -0.03834
O14 -0.00625 0.00787 -0.02203
O15 -0.00142 -0.00127 0.00598
O16 0.00114 -0.00175 0.00439
O17 0.00054 -0.00408 -0.02886
O18 0.00073 -0.00029 0.00600
O19 0.00804 0.00029 -0.01003
O20 0.00029 -0.00453 -0.00745
O21 -0.00091 0.00071 0.00520
O22 0.00097 -0.00050 0.00807
O23 0.00237 -0.00072 0.00725
O24 -0.00152 0.00168 0.00720
O25 0.00059 0.00037 0.01098
O26 0.01123 0.00193 -0.00536
O27 -0.00056 -0.00036 0.00682
O28 -0.00065 0.00038 0.00595
O29 0.00349 -0.00546 -0.00620
O30 0.00153 0.00577 -0.00990
O31 -0.00090 0.00102 -0.01055
O32 0.00146 0.00158 -0.01271
O33 0.00182 0.00178 0.00411
O34 -0.00143 0.00145 0.00829
O35 -0.00566 0.00550 -0.00935
O36 0.00329 0.00040 0.00170
Zn1 -0.01126 -0.00897 0.00391
Zn2 0.00222 0.00135 -0.00323
Zn3 0.00550 -0.01335 -0.00754
Zn4 -0.01673 -0.01169 -0.00684
Zn5 0.00074 -0.00066 -0.00574
Zn6 -0.00040 0.00388 -0.00771
Zn7 0.00008 0.01734 -0.01381
Zn8 -0.00246 -0.00507 -0.00906
Ce1 -0.02169 -0.03100 -0.02781
Ce2 -0.01545 0.02649 -0.02219
Ce3 -0.00196 -0.00150 -0.01622
Ce4 -0.00457 -0.00580 0.06607
Ce5 0.02585 0.03361 0.23679
Ce6 0.00087 0.00141 -0.01121
Ce7 0.01573 0.01463 -0.01322
Ce8 0.02280 -0.01617 -0.01773
Ce9 -0.00005 -0.00295 -0.01175
Ce10 0.00076 -0.01483 0.06328
Ce11 0.00082 0.00280 0.02383
Ce12 0.00209 0.00449 -0.01872
Tl1 0.00530 0.00620 -0.01390
Tl2 -0.00071 0.00008 -0.00196
Tl3 0.00278 -0.00203 -0.00529
Tl4 -0.00465 -0.00224 -0.00129
Tl5 0.00014 0.00601 -0.00880
Tl6 0.00118 -0.00284 -0.00489
Tl7 -0.00029 0.00201 0.00149
Tl8 0.00153 0.00116 -0.00459

Ce6 moved by 0.01500 0.00000 -0.00004
O1 -0.00018 0.00261 -0.00213
O2 0.00418 0.00100 -0.00163
O3 -0.00033 -0.00257 -0.00102
O4 -0.00995 0.00089 -0.01154
O5 -0.00047 0.00173 0.00525
O6 0.01699 0.00134 -0.00191
O7 0.00757 0.00082 -0.00095
O8 0.00359 0.00216 -0.00023
O9 0.01282 -0.00005 0.00108
O10 -0.00106 0.00088 -0.00070
O11 -0.00176 0.00064 0.00428
O12 0.00591 -0.00053 0.00072
O13 -0.00435 -0.00126 -0.00485
O14 0.00598 -0.00019 0.00175
O15 0.02690 0.00108 0.00014
O16 -0.01231 0.00076 -0.00093
O17 0.00219 -0.00040 -0.00262
O18 0.00243 -0.00289 0.00148
O19 -0.00654 -0.00012 -0.00326
O20 -0.00066 -0.00652 0.00111
O21 -0.00369 0.00182 0.00077
O22 0.00454 0.00167 0.00133
O23 0.01964 0.00093 0.00361
O24 -0.01136 -0.00002 0.00425
O25 -0.00029 0.00224 0.00037
O26 0.00191 0.00002 0.00264
O27 0.00258 0.00035 0.00338
O28 0.01333 -0.00026 -0.00375
O29 -0.00436 0.00005 0.00379
O30 -0.00422 0.00066 0.00068
O31 0.00078 0.00021 -0.00744
O32 -0.00043 -0.00025 0.00708
O33 -0.01308 0.00017 -0.00079
O34 0.02678 0.00041 0.00181
O35 0.00282 0.00167 -0.00057
O36 0.00095 0.00107 -0.00305
Zn1 -0.01116 0.00776 0.02135
Zn2 -0.00256 -0.01746 -0.01016
Zn3 -0.01230 0.00307 0.00397
Zn4 -0.00151 -0.00284 0.00057
Zn5 0.00335 -0.00013 -0.00014
Zn6 0.00626 -0.01458 0.00653
Zn7 0.00946 0.00886 -0.00629
Zn8 -0.00162 -0.00369 -0.00400
Ce1 0.00055 -0.02435 -0.02107
Ce2 0.00182 0.02612 -0.02205
Ce3 -0.01579 -0.00388 -0.00481
Ce4 -0.00208 -0.00948 0.00300
Ce5 0.00343 -0.00010 0.00621
Ce6 -0.19320 0.00160 0.00899
Ce7 -0.00036 -0.02499 0.01703
Ce8 -0.00026 0.02250 0.01478
Ce9 0.12014 -0.00026 0.00523
Ce10 -0.00688 -0.00160 -0.00065
Ce11 0.00668 0.00611 -0.00321
Ce12 0.01063 0.00425 -0.00753
Tl1 -0.00372 -0.00271 -0.00320
Tl2 -0.00069 -0.00005 0.00245
Tl3 0.00199 -0.00050 -0.00188
Tl4 -0.00551 -0.00243 0.00277
Tl5 0.00120 0.00678 0.00020
Tl6 0.00136 0.00871 -0.00778
Tl7 0.00382 0.00199 0.00433
Tl8 0.00024 0.00124 -0.00274

Ce6 moved by -0.01500 0.00000 0.00004
O1 -0.00045 0.00300 -0.00149
O2 0.00397 0.00101 -0.00133
O3 -0.00012 0.00092 0.00672
O4 0.01002 -0.00107 0.01112
O5 0.00401 -0.00181 -0.00514
O6 -0.01859 -0.00031 -0.00074
O7 0.01322 0.00763 -0.00207
O8 0.00341 0.00214 -0.00018
O9 -0.01559 -0.00047 0.00439
O10 -0.00098 0.00111 0.00145
O11 -0.00232 0.00030 -0.00091
O12 -0.00584 -0.00063 0.00045
O13 -0.00430 -0.00137 -0.00486
O14 -0.00602 -0.00002 0.00194
O15 -0.02707 -0.00075 0.00036
O16 0.01238 -0.00267 0.00197
O17 0.00163 -0.00024 0.00226
O18 0.00250 -0.00265 0.00117
O19 -0.00637 -0.00019 -0.00315
O20 -0.00052 -0.00655 0.00119
O21 0.00418 -0.00092 -0.00190
O22 -0.00107 -0.00274 0.00322
O23 -0.01619 -0.00264 -0.00205
O24 0.00833 0.00272 -0.00099
O25 0.00161 -0.00263 0.00407
O26 0.00190 0.00004 0.00368
O27 0.00022 -0.00019 -0.00165
O28 -0.01113 -0.00011 0.01007
O29 0.00581 0.00005 0.00394
O30 0.00300 0.00057 0.00120
O31 0.00031 -0.00022 0.00856
O32 -0.00058 0.00013 -0.00918
O33 0.01348 0.00168 0.00014
O34 -0.02683 -0.00026 -0.00037
O35 0.00278 0.00194 -0.00131
O36 0.00126 0.00056 -0.00296
Zn1 -0.01020 -0.02584 -0.00307
Zn2 0.00409 0.02018 0.01351
Zn3 -0.01220 0.00289 0.00404
Zn4 -0.00138 -0.00254 0.00021
Zn5 -0.00240 -0.00007 -0.00147
Zn6 -0.00615 0.01989 -0.01080
Zn7 0.00966 0.00862 -0.00660
Zn8 -0.00177 -0.00372 -0.00557
Ce1 -0.00115 0.02291 0.01837
Ce2 -0.00160 -0.02467 0.01975
Ce3 0.00715 0.00046 0.00040
Ce4 -0.00494 -0.00960 0.00272
Ce5 0.00646 -0.00025 0.00611
Ce6 0.19423 0.00240 -0.01211
Ce7 0.00028 0.02511 -0.02169
Ce8 0.00081 -0.02275 -0.01976
Ce9 -0.11961 -0.00720 -0.00948
Ce10 0.00224 -0.00150 -0.00124
Ce11 -0.00229 0.00626 -0.00350
Ce12 -0.00606 0.00517 -0.00584
Tl1 -0.00316 -0.00257 -0.00313
Tl2 0.00033 0.00039 0.00018
Tl3 0.00191 -0.00035 -0.00188
Tl4 -0.00265 -0.00223 0.00234
Tl5 0.00089 0.00641 -0.00087
Tl6 0.00168 -0.01397 0.00777
Tl7 -0.00524 0.00018 0.00443
Tl8 0.00110 0.00114 -0.00030

Ce6 moved by 0.00002 0.01500 -0.00001
O1 -0.00015 0.00288 -0.00176
O2 0.00407 0.00101 -0.00211
O3 -0.00178 -0.00134 -0.00172
O4 0.00082 0.01873 -0.00093
O5 0.00425 -0.00110 -0.00175
O6 0.00126 0.00411 -0.00192
O7 0.00610 -0.00109 -0.00083
O8 0.00355 0.00206 0.00034
O9 0.00173 0.02636 0.00167
O10 0.00113 -0.01094 -0.00091
O11 -0.00201 -0.00473 0.00141
O12 -0.00021 -0.00035 0.00833
O13 -0.00428 -0.00141 -0.00486
O14 0.00019 0.00042 -0.00593
O15 0.00025 0.00703 0.00768
O16 0.00003 -0.00124 -0.00023
O17 0.00195 -0.00437 -0.00012
O18 0.00213 -0.00296 0.00113
O19 -0.00645 -0.00018 -0.00318
O20 -0.00057 -0.00658 0.00130
O21 0.00262 0.01914 0.00253
O22 0.00084 -0.01175 0.00525
O23 0.00202 0.00208 -0.00275
O24 0.00116 0.00398 0.00062
O25 0.00201 -0.00246 0.00718
O26 0.00190 0.00008 0.00312
O27 0.00021 -0.01287 0.00034
O28 -0.00007 0.02733 0.00375
O29 0.00075 0.00031 0.00665
O30 -0.00080 0.00093 -0.00142
O31 0.00050 0.00563 0.00092
O32 -0.00037 0.00592 -0.00101
O33 0.00035 0.00211 0.00266
O34 -0.00001 0.00775 -0.01043
O35 0.00283 0.00190 -0.00094
O36 0.00095 0.00093 -0.00367
Zn1 0.00929 -0.00801 0.02321
Zn2 -0.01995 0.00842 0.01142
Zn3 -0.01219 0.00300 0.00399
Zn4 -0.00154 -0.00266 0.00036
Zn5 0.00048 0.00284 0.00007
Zn6 -0.02050 -0.00074 -0.01444
Zn7 0.00962 0.00861 -0.00616
Zn8 -0.00178 -0.00335 -0.00390
Ce1 -0.02496 -0.00080 0.01802
Ce2 0.02448 0.00289 -0.02191
Ce3 -0.00014 0.11196 0.00198
Ce4 -0.00360 -0.00808 0.00275
Ce5 0.00503 0.00411 0.00610
Ce6 0.00028 -0.19329 0.00220
Ce7 -0.02353 0.00170 -0.02280
Ce8 0.02306 -0.00058 0.01461
Ce9 -0.00204 -0.01667 -0.00569
Ce10 -0.00223 -0.00606 -0.00074
Ce11 0.00207 0.00460 -0.00354
Ce12 0.00196 0.01345 -0.00808
Tl1 -0.00346 -0.00283 -0.00309
Tl2 -0.00034 -0.00052 0.00236
Tl3 0.00193 -0.00044 -0.00186
Tl4 -0.00364 0.00088 0.00170
Tl5 0.00113 0.00648 -0.00128
Tl6 0.01352 -0.00248 -0.00814
Tl7 -0.00071 -0.00083 0.00523
Tl8 0.00104 0.00117 -0.00069

Ce6 moved by -0.00002 -0.01500 0.00001
O1 -0.00046 0.00272 -0.00181
O2 0.00409 0.00102 -0.00085
O3 0.00137 -0.00034 0.00743
O4 0.00053 -0.01883 0.00054
O5 -0.00073 0.00095 0.00181
O6 -0.00301 -0.00525 -0.00160
O7 0.01485 0.00949 -0.00221
O8 0.00345 0.00223 -0.00075
O9 -0.00170 -0.02687 0.00232
O10 -0.00276 0.01292 0.00148
O11 -0.00205 0.00567 0.00194
O12 0.00030 -0.00082 -0.00729
O13 -0.00436 -0.00122 -0.00485
O14 -0.00022 -0.00062 0.00949
O15 -0.00041 -0.00917 -0.00623
O16 0.00004 -0.00112 0.00144
O17 0.00186 0.00374 -0.00025
O18 0.00281 -0.00258 0.00154
O19 -0.00646 -0.00013 -0.00323
O20 -0.00062 -0.00650 0.00101
O21 -0.00401 -0.01820 -0.00305
O22 0.00218 0.01066 -0.00063
O23 0.00127 -0.00157 0.00333
O24 -0.00413 -0.00081 0.00252
O25 -0.00063 0.00208 -0.00270
O26 0.00189 -0.00002 0.00322
O27 0.00224 0.01302 0.00122
O28 0.00004 -0.02766 0.00155
O29 0.00070 -0.00022 0.00113
O30 -0.00043 0.00032 0.00333
O31 0.00059 -0.00565 0.00034
O32 -0.00064 -0.00604 -0.00093
O33 0.00006 0.00011 -0.00314
O34 -0.00005 -0.00552 0.01257
O35 0.00278 0.00170 -0.00091
O36 0.00126 0.00071 -0.00233
Zn1 -0.03126 -0.00961 -0.00499
Zn2 0.02213 -0.00519 -0.00807
Zn3 -0.01232 0.00296 0.00403
Zn4 -0.00135 -0.00272 0.00041
Zn5 0.00045 -0.00303 -0.00170
Zn6 0.02004 0.00553 0.01012
Zn7 0.00950 0.00886 -0.00674
Zn8 -0.00161 -0.00406 -0.00567
Ce1 0.02370 -0.00133 -0.02076
Ce2 -0.02499 -0.00070 0.01957
Ce3 -0.00830 -0.11497 -0.00619
Ce4 -0.00342 -0.01100 0.00295
Ce5 0.00486 -0.00447 0.00626
Ce6 0.00161 0.19693 -0.00332
Ce7 0.02416 -0.00087 0.01817
Ce8 -0.02186 -0.00034 -0.01960
Ce9 0.00212 0.00892 0.00138
Ce10 -0.00242 0.00297 -0.00118
Ce11 0.00234 0.00779 -0.00324
Ce12 0.00271 -0.00413 -0.00523
Tl1 -0.00343 -0.00246 -0.00325
Tl2 -0.00003 0.00086 0.00026
Tl3 0.00197 -0.00041 -0.00191
Tl4 -0.00455 -0.00550 0.00333
Tl5 0.00096 0.00670 0.00060
Tl6 -0.01014 -0.00310 0.00815
Tl7 -0.00072 0.00301 0.00361
Tl8 0.00031 0.00120 -0.00235

Ce6 moved by 0.00237 0.00181 0.01470
O1 0.00006 0.00263 -0.00789
O2 0.00528 0.00122 -0.00856
O3 -0.00099 -0.00192 -0.00317
O4 -0.01900 0.00325 0.01230
O5 0.00296 -0.00083 -0.00278
O6 0.00350 -0.00887 0.01951
O7 0.00237 -0.00285 0.00718
O8 0.00319 0.00233 -0.00509
O9 0.00109 0.00257 0.03443
O10 0.00149 0.00003 0.01115
O11 -0.00171 -0.00054 -0.00232
O12 0.00113 0.00093 -0.00526
O13 -0.00362 -0.00085 -0.01065
O14 0.00116 -0.00108 -0.00591
O15 0.00403 0.00598 0.02846
O16 -0.00144 0.00251 0.01079
O17 0.00133 -0.00078 -0.00486
O18 0.00279 -0.00378 -0.00274
O19 -0.00611 0.00029 -0.01035
O20 -0.00030 -0.00555 -0.00432
O21 0.01588 0.00557 0.02498
O22 0.00636 -0.00521 0.01175
O23 0.00696 0.01285 0.02636
O24 -0.00550 0.00477 0.01169
O25 -0.00022 0.00144 -0.00159
O26 0.00232 -0.00053 -0.00188
O27 -0.00134 -0.00142 0.01130
O28 0.00046 0.00231 0.03209
O29 -0.00009 0.00062 -0.00022
O30 -0.00141 -0.00014 -0.00358
O31 -0.00050 0.00064 -0.00747
O32 0.00092 0.00100 -0.00675
O33 -0.00210 -0.00248 0.00929
O34 0.00385 -0.00549 0.02623
O35 0.00319 0.00081 -0.00695
O36 -0.00109 0.00037 -0.01033
Zn1 0.00558 0.00680 0.02391
Zn2 -0.01418 0.01335 0.00849
Zn3 -0.01220 0.00308 0.00890
Zn4 -0.00161 -0.00345 0.00575
Zn5 0.00040 0.00031 -0.00099
Zn6 0.01271 -0.01094 0.00504
Zn7 0.00879 0.00884 -0.00119
Zn8 -0.00142 -0.00282 -0.00091
Ce1 -0.02054 0.01358 0.01584
Ce2 -0.01532 -0.01426 0.01063
Ce3 -0.00611 0.00883 -0.06632
Ce4 -0.00340 -0.00939 0.01348
Ce5 0.00338 -0.00040 0.01734
Ce6 -0.02044 -0.01912 -0.19597
Ce7 0.01464 -0.02262 0.01636
Ce8 0.01825 0.01978 0.01953
Ce9 0.01195 -0.00513 -0.06784
Ce10 -0.00367 -0.00168 0.01230
Ce11 0.00304 0.00460 0.00747
Ce12 0.00382 0.00519 -0.03387
Tl1 -0.00447 -0.00189 0.00187
Tl2 0.00178 0.00119 0.00716
Tl3 0.00266 0.00037 0.00324
Tl4 -0.00354 -0.00208 0.00692
Tl5 0.00111 0.00637 0.00264
Tl6 -0.00611 -0.01002 0.00530
Tl7 -0.00030 0.00060 0.00827
Tl8 0.00039 0.00124 0.00190

Ce6 moved by -0.00237 -0.00181 -0.01470
O1 -0.00068 0.00298 0.00429
O2 0.00286 0.00080 0.00560
O3 0.00058 0.00028 0.00887
O4 0.01980 -0.00352 -0.01313
O5 0.00057 0.00072 0.00280
O6 -0.00531 0.00882 -0.02288
O7 0.01856 0.01135 -0.01031
O8 0.00381 0.00197 0.00467
O9 -0.00196 -0.00304 -0.02999
O10 -0.00338 0.00191 -0.01040
O11 -0.00234 0.00145 0.00574
O12 -0.00101 -0.00207 0.00641
O13 -0.00502 -0.00177 0.00095
O14 -0.00116 0.00086 0.00951
O15 -0.00410 -0.00651 -0.02750
O16 0.00146 -0.00471 -0.00957
O17 0.00246 0.00013 0.00451
O18 0.00214 -0.00177 0.00540
O19 -0.00681 -0.00061 0.00396
O20 -0.00089 -0.00752 0.00664
O21 -0.01699 -0.00460 -0.02560
O22 -0.00309 0.00418 -0.00724
O23 -0.00352 -0.01411 -0.02510
O24 0.00255 -0.00180 -0.00858
O25 0.00158 -0.00183 0.00600
O26 0.00148 0.00060 0.00821
O27 0.00399 0.00153 -0.00957
O28 0.00124 -0.00259 -0.02546
O29 0.00151 -0.00051 0.00803
O30 0.00017 0.00137 0.00549
O31 0.00157 -0.00062 0.00860
O32 -0.00190 -0.00109 0.00476
O33 0.00244 0.00455 -0.00976
O34 -0.00380 0.00700 -0.02376
O35 0.00243 0.00281 0.00509
O36 0.00333 0.00128 0.00436
Zn1 -0.02747 -0.02490 -0.00569
Zn2 0.01617 -0.01035 -0.00498
Zn3 -0.01230 0.00287 -0.00089
Zn4 -0.00128 -0.00192 -0.00498
Zn5 0.00053 -0.00053 -0.00060
Zn6 -0.01288 0.01614 -0.00919
Zn7 0.01034 0.00864 -0.01172
Zn8 -0.00197 -0.00461 -0.00865
Ce1 0.01926 -0.01526 -0.01866
Ce2 0.01510 0.01604 -0.01330
Ce3 -0.00244 -0.01218 0.06193
Ce4 -0.00363 -0.00970 -0.00780
Ce5 0.00649 0.00008 -0.00503
Ce6 0.02115 0.02309 0.19281
Ce7 -0.01422 0.02270 -0.02104
Ce8 -0.01702 -0.01996 -0.02434
Ce9 -0.01171 -0.00251 0.06346
Ce10 -0.00099 -0.00144 -0.01417
Ce11 0.00138 0.00777 -0.01423
Ce12 0.00080 0.00417 0.02052
Tl1 -0.00242 -0.00339 -0.00819
Tl2 -0.00218 -0.00087 -0.00456
Tl3 0.00123 -0.00122 -0.00700
Tl4 -0.00464 -0.00258 -0.00185
Tl5 0.00098 0.00682 -0.00330
Tl6 0.00935 0.00461 -0.00518
Tl7 -0.00115 0.00157 0.00053
Tl8 0.00097 0.00114 -0.00492

Ce7 moved by 0.01500 0.00000 -0.00004
O1 0.00016 0.00277 -0.00184
O2 0.00432 0.00029 0.00078
O3 -0.00046 -0.00098 0.00289
O4 -0.00338 -0.00015 0.00089
O5 0.00217 -0.00015 0.00000
O6 -0.00068 0.00063 -0.00784
O7 0.00768 0.00421 0.00235
O8 0.00441 0.00281 0.00634
O9 -0.01147 0.00090 0.00137
O10 -0.01213 -0.00010 0.00000
O11 -0.01401 -0.00040 0.00231
O12 0.01350 -0.00074 -0.00109
O13 -0.01050 -0.00133 -0.00473
O14 0.00102 -0.00006 0.00050
O15 0.01419 0.00082 -0.00279
O16 0.00366 -0.00256 0.01137
O17 0.02947 0.00081 -0.00159
O18 0.00214 -0.00275 0.00158
O19 -0.00462 0.00091 -0.00575
O20 0.00004 -0.00617 -0.00517
O21 0.00561 0.00046 0.00125
O22 0.00905 -0.00037 0.00258
O23 0.00125 -0.00153 -0.00123
O24 -0.00164 0.00164 0.00358
O25 0.00030 0.00013 0.00269
O26 0.00752 0.00007 0.00230
O27 0.02617 0.00144 0.00285
O28 0.02654 -0.00140 0.00429
O29 0.00838 -0.00220 -0.00194
O30 -0.00056 0.00001 0.00324
O31 0.02717 -0.00239 -0.00116
O32 -0.01268 0.00079 0.00000
O33 0.00004 0.00084 -0.00195
O34 0.00115 -0.00004 0.00251
O35 -0.00418 0.00183 -0.00123
O36 0.00129 0.00080 -0.00306
Zn1 -0.00831 -0.00863 0.00929
Zn2 -0.00146 0.00128 0.00193
Zn3 -0.00965 0.00284 0.00353
Zn4 -0.00469 -0.00295 0.00037
Zn5 0.00017 -0.00016 -0.00181
Zn6 0.00126 0.00245 -0.00213
Zn7 0.00844 0.00864 -0.00654
Zn8 -0.00174 -0.00379 -0.00492
Ce1 0.00718 -0.00082 -0.00174
Ce2 0.11412 0.00068 -0.00082
Ce3 -0.00567 0.02341 0.01587
Ce4 0.00049 -0.03250 0.02332
Ce5 0.00864 0.02360 -0.01310
Ce6 0.00053 -0.02170 0.01721
Ce7 -0.22865 0.00038 -0.00576
Ce8 -0.00987 0.00037 -0.00318
Ce9 0.00228 0.02058 -0.02156
Ce10 -0.00167 -0.02632 -0.02053
Ce11 0.00653 0.03291 0.02026
Ce12 0.00382 -0.02013 -0.02613
Tl1 -0.00289 -0.00252 -0.00338
Tl2 -0.00014 0.00015 0.00143
Tl3 0.00230 -0.00066 -0.00094
Tl4 -0.00381 -0.00232 0.00282
Tl5 0.00103 0.00667 -0.00061
Tl6 0.00083 -0.00251 -0.00002
Tl7 -0.00072 0.00111 0.00428
Tl8 0.00079 0.00122 -0.00132

Ce7 moved by -0.01500 0.00000 0.00004
O1 -0.00077 0.00282 -0.00176
O2 0.00383 0.00174 -0.00373
O3 0.00003 -0.00068 0.00278
O4 0.00482 0.00002 -0.00096
O5 0.00137 0.00004 0.00005
O6 -0.00098 0.00053 0.00545
O7 0.01316 0.00419 -0.00537
O8 0.00258 0.00148 -0.00685
O9 0.01158 -0.00159 0.00250
O10 0.01030 0.00227 0.00082
O11 0.00992 0.00155 0.00094
O12 -0.01643 -0.00042 0.00389
O13 0.00185 -0.00129 -0.00502
O14 -0.00125 -0.00013 0.00317
O15 -0.01691 -0.00049 0.00161
O16 -0.00163 0.00042 -0.01112
O17 -0.02567 -0.00155 0.00154
O18 0.00279 -0.00280 0.00106
O19 -0.00826 -0.00121 -0.00066
O20 -0.00122 -0.00691 0.00739
O21 -0.00723 0.00065 -0.00154
O22 -0.00582 -0.00071 0.00197
O23 0.00234 -0.00048 0.00297
O24 -0.00138 0.00128 -0.00038
O25 0.00105 -0.00051 0.00174
O26 -0.00370 -0.00002 0.00408
O27 -0.02356 -0.00138 -0.00135
O28 -0.02671 0.00119 0.00039
O29 -0.00443 0.00226 0.01091
O30 -0.00052 0.00123 -0.00129
O31 -0.02606 0.00241 0.00254
O32 0.01166 -0.00114 -0.00210
O33 0.00058 0.00119 0.00140
O34 -0.00137 0.00013 -0.00141
O35 0.00976 0.00178 -0.00065
O36 0.00091 0.00084 -0.00295
Zn1 -0.01332 -0.00919 0.00905
Zn2 0.00328 0.00175 0.00153
Zn3 -0.01486 0.00312 0.00451
Zn4 0.00180 -0.00241 0.00041
Zn5 0.00077 -0.00004 0.00020
Zn6 -0.00137 0.00257 -0.00205
Zn7 0.01069 0.00883 -0.00636
Zn8 -0.00165 -0.00361 -0.00462
Ce1 -0.00804 -0.00103 -0.00124
Ce2 -0.11458 0.00121 -0.00191
Ce3 -0.00252 -0.02715 -0.02037
Ce4 -0.00778 0.01299 -0.01734
Ce5 0.00149 -0.02438 0.02573
Ce6 0.00118 0.02585 -0.01808
Ce7 0.23021 0.00026 0.00039
Ce8 0.01070 -0.00101 -0.00206
Ce9 -0.00236 -0.02781 0.01702
Ce10 -0.00266 0.02366 0.01885
Ce11 -0.00241 -0.02005 -0.02669
Ce12 0.00051 0.02912 0.01259
Tl1 -0.00399 -0.00276 -0.00296
Tl2 -0.00024 0.00019 0.00120
Tl3 0.00160 -0.00019 -0.00281
Tl4 -0.00439 -0.00231 0.00224
Tl5 0.00106 0.00651 -0.00005
Tl6 0.00238 -0.00292 0.00010
Tl7 -0.00070 0.00105 0.00451
Tl8 0.00056 0.00115 -0.00171

Ce7 moved by 0.00002 0.01500 -0.00001
O1 -0.00036 0.00317 -0.00228
O2 0.00397 -0.00583 -0.00096
O3 -0.00008 -0.00067 0.00247
O4 0.00005 -0.00008 0.00207
O5 0.00159 0.00076 -0.00059
O6 -0.00055 0.00583 -0.00175
O7 0.01215 0.00572 -0.00479
O8 0.00350 0.00868 0.00041
O9 -0.00003 0.00068 0.00025
O10 -0.00086 0.00109 0.00267
O11 -0.00247 0.00053 0.00019
O12 0.00023 0.02565 0.00173
O13 -0.00417 -0.00056 -0.00288
O14 0.00092 -0.01098 0.00223
O15 -0.00213 0.02817 -0.00137
O16 0.00165 0.02724 -0.00093
O17 0.00065 -0.00064 0.01812
O18 0.00253 -0.00257 0.00110
O19 -0.00668 -0.00209 0.00103
O20 -0.00064 -0.00021 0.00122
O21 -0.00052 0.00201 0.00635
O22 0.00147 0.00017 -0.00538
O23 0.00169 -0.00746 0.00022
O24 -0.00165 -0.00652 0.00136
O25 0.00074 -0.00049 0.00198
O26 0.00214 -0.00041 -0.00415
O27 0.00115 0.01360 0.00381
O28 0.00049 0.00862 0.01107
O29 0.00043 0.02511 0.00517
O30 -0.00146 -0.01114 0.00088
O31 0.00234 0.02165 0.00633
O32 -0.00045 0.00077 0.00094
O33 0.00020 -0.01104 0.00023
O34 -0.00040 -0.01327 0.00078
O35 0.00251 0.00227 -0.00328
O36 0.00126 0.00047 -0.00358
Zn1 -0.01102 -0.01010 0.00942
Zn2 0.00075 -0.00214 0.00222
Zn3 -0.01218 0.00165 0.00425
Zn4 -0.00161 -0.00506 0.00119
Zn5 0.00054 0.00006 0.00020
Zn6 0.00008 0.00334 -0.00214
Zn7 0.00964 0.01150 -0.00584
Zn8 -0.00182 -0.00374 -0.00446
Ce1 -0.00067 0.00769 -0.00275
Ce2 0.00040 -0.01055 -0.00248
Ce3 0.02260 0.00250 0.02135
Ce4 -0.02539 -0.00926 -0.01483
Ce5 0.02879 0.00267 -0.01257
Ce6 -0.02461 0.00302 -0.01970
Ce7 -0.00033 -0.22791 -0.03766
Ce8 0.00054 0.10583 -0.01186
Ce9 0.02548 0.00125 -0.02167
Ce10 -0.02975 0.00155 0.02122
Ce11 0.02829 0.00478 0.01618
Ce12 -0.02569 0.01190 0.01768
Tl1 -0.00339 -0.00184 -0.00299
Tl2 -0.00015 0.00015 0.00139
Tl3 0.00182 -0.00102 -0.00247
Tl4 -0.00404 -0.00238 0.00282
Tl5 0.00098 0.00654 -0.00030
Tl6 0.00140 -0.00057 0.00026
Tl7 -0.00060 0.00096 0.00408
Tl8 0.00075 0.00106 -0.00127

Ce7 moved by -0.00002 -0.01500 0.00001
O1 -0.00025 0.00243 -0.00131
O2 0.00418 0.00787 -0.00204
O3 -0.00035 -0.00100 0.00318
O4 0.00140 -0.00003 -0.00216
O5 0.00195 -0.00087 0.00066
O6 -0.00111 -0.00469 -0.00076
O7 0.00867 0.00264 0.00176
O8 0.00352 -0.00441 -0.00080
O9 0.00013 -0.00100 0.00345
O10 -0.00098 0.00073 -0.00202
O11 -0.00158 0.00022 0.00323
O12 -0.00028 -0.02682 -0.00037
O13 -0.00446 -0.00208 -0.00683
O14 -0.00075 0.01079 0.00132
O15 0.00192 -0.02790 0.00138
O16 -0.00145 -0.02939 0.00181
O17 0.00315 -0.00164 -0.01784
O18 0.00240 -0.00298 0.00156
O19 -0.00625 0.00177 -0.00745
O20 -0.00056 -0.01286 0.00111
O21 -0.00113 -0.00087 -0.00652
O22 0.00176 -0.00127 0.01008
O23 0.00191 0.00546 0.00155
O24 -0.00137 0.00945 0.00187
O25 0.00061 0.00010 0.00246
O26 0.00165 0.00045 0.01040
O27 0.00142 -0.01675 -0.00383
O28 -0.00067 -0.00650 -0.00726
O29 0.00113 -0.02496 0.00286
O30 0.00009 0.01237 0.00090
O31 -0.00119 -0.01865 -0.00340
O32 -0.00057 -0.00067 -0.00292
O33 -0.00001 0.01309 -0.00065
O34 0.00056 0.01339 0.00046
O35 0.00310 0.00135 0.00141
O36 0.00094 0.00117 -0.00244
Zn1 -0.01061 -0.00772 0.00896
Zn2 0.00104 0.00519 0.00124
Zn3 -0.01232 0.00430 0.00375
Zn4 -0.00128 -0.00033 -0.00041
Zn5 0.00041 -0.00025 -0.00181
Zn6 -0.00020 0.00166 -0.00206
Zn7 0.00948 0.00598 -0.00703
Zn8 -0.00157 -0.00368 -0.00509
Ce1 -0.00023 -0.00957 -0.00016
Ce2 -0.00041 0.01243 -0.00005
Ce3 -0.03160 -0.00554 -0.02603
Ce4 0.01869 -0.00955 0.02070
Ce5 -0.01927 -0.00274 0.02508
Ce6 0.02562 0.00046 0.01877
Ce7 0.00040 0.22791 0.03327
Ce8 0.00031 -0.10631 0.00681
Ce9 -0.02485 -0.00909 0.01707
Ce10 0.02464 -0.00492 -0.02285
Ce11 -0.02345 0.00728 -0.02272
Ce12 0.03082 -0.00230 -0.03143
Tl1 -0.00350 -0.00345 -0.00334
Tl2 -0.00023 0.00019 0.00123
Tl3 0.00208 0.00018 -0.00128
Tl4 -0.00416 -0.00225 0.00223
Tl5 0.00110 0.00665 -0.00037
Tl6 0.00181 -0.00486 -0.00022
Tl7 -0.00081 0.00119 0.00470
Tl8 0.00060 0.00131 -0.00177

Ce7 moved by 0.00237 0.00181 0.01470
O1 0.00028 0.00294 -0.00882
O2 0.00558 0.00073 -0.00624
O3 0.00048 -0.00026 -0.00284
O4 0.00028 0.00003 -0.00452
O5 0.00175 0.00103 -0.00641
O6 -0.00181 0.00061 -0.00854
O7 0.01230 0.00489 -0.00849
O8 0.00555 0.00287 -0.00586
O9 -0.00252 0.00346 0.01261
O10 -0.00364 -0.00239 0.01169
O11 -0.00307 0.00540 0.01298
O12 0.00756 0.00341 0.03400
O13 -0.00504 -0.00008 -0.00944
O14 0.00315 -0.00279 0.01318
O15 -0.00494 0.00376 0.02799
O16 0.01233 0.00249 0.02393
O17 0.00630 0.01341 0.01841
O18 0.00279 -0.00377 -0.00310
O19 -0.00618 0.00094 -0.01107
O20 -0.00168 -0.00516 -0.00753
O21 -0.00007 0.00225 -0.00655
O22 0.00276 -0.00241 -0.00593
O23 0.00098 -0.00182 -0.00416
O24 -0.00112 0.00086 -0.00247
O25 0.00144 -0.00029 -0.00387
O26 0.00331 -0.00148 -0.00385
O27 0.00601 -0.00104 0.03178
O28 0.00430 0.00939 0.02888
O29 -0.00424 0.00253 0.02970
O30 -0.00371 -0.00231 0.01109
O31 0.00573 0.00110 0.03293
O32 -0.00226 -0.00505 0.01112
O33 0.00481 -0.00033 0.01141
O34 -0.00508 -0.00170 0.01202
O35 0.00166 0.00018 -0.00558
O36 0.00027 0.00079 -0.00959
Zn1 -0.00956 -0.00919 0.01486
Zn2 -0.00086 0.00161 0.00909
Zn3 -0.01228 0.00313 0.00914
Zn4 -0.00214 -0.00353 0.00815
Zn5 0.00014 0.00006 0.00408
Zn6 0.00013 0.00148 0.00251
Zn7 0.00807 0.00958 -0.00127
Zn8 -0.00152 -0.00310 -0.00051
Ce1 -0.00033 0.00047 -0.03130
Ce2 0.01750 -0.00070 -0.07213
Ce3 0.01690 0.02508 0.02182
Ce4 0.01395 -0.03022 0.02271
Ce5 -0.01316 -0.01511 0.01743
Ce6 0.01655 -0.02158 0.01814
Ce7 -0.03959 -0.06236 -0.24701
Ce8 -0.00035 0.02205 -0.07030
Ce9 -0.01551 -0.02070 0.00949
Ce10 -0.02793 0.01606 0.01674
Ce11 0.02889 0.02930 0.02230
Ce12 -0.02083 0.02386 0.01147
Tl1 -0.00434 -0.00174 0.00141
Tl2 0.00039 0.00020 0.00505
Tl3 0.00290 0.00009 0.00386
Tl4 -0.00378 -0.00247 0.00668
Tl5 0.00100 0.00627 0.00326
Tl6 0.00213 -0.00238 0.00539
Tl7 -0.00143 0.00038 0.00746
Tl8 0.00080 0.00140 0.00281

Ce7 moved by -0.00237 -0.00181 -0.01470
O1 -0.00089 0.00266 0.00522
O2 0.00257 0.00127 0.00332
O3 -0.00091 -0.00140 0.00849
O4 0.00118 -0.00015 0.00440
O5 0.00178 -0.00113 0.00647
O6 0.00015 0.00052 0.00613
O7 0.00854 0.00351 0.00543
O8 0.00151 0.00145 0.00543
O9 0.00270 -0.00394 -0.00890
O10 0.00187 0.00436 -0.01105
O11 -0.00106 -0.00449 -0.00956
O12 -0.00830 -0.00455 -0.03231
O13 -0.00364 -0.00252 -0.00024
O14 -0.00321 0.00255 -0.00949
O15 0.00300 -0.00350 -0.02924
O16 -0.01156 -0.00468 -0.02343
O17 -0.00241 -0.01467 -0.01801
O18 0.00215 -0.00177 0.00575
O19 -0.00674 -0.00125 0.00468
O20 0.00045 -0.00789 0.00977
O21 -0.00162 -0.00117 0.00630
O22 0.00043 0.00137 0.01058
O23 0.00262 -0.00017 0.00589
O24 -0.00191 0.00209 0.00563
O25 -0.00009 -0.00009 0.00828
O26 0.00051 0.00152 0.01013
O27 -0.00348 -0.00051 -0.03114
O28 -0.00454 -0.00895 -0.02461
O29 0.00721 -0.00238 -0.02072
O30 0.00250 0.00349 -0.00913
O31 -0.00456 0.00076 -0.03041
O32 0.00118 0.00497 -0.01304
O33 -0.00435 0.00241 -0.01197
O34 0.00502 0.00185 -0.01096
O35 0.00392 0.00342 0.00374
O36 0.00193 0.00085 0.00357
Zn1 -0.01209 -0.00862 0.00350
Zn2 0.00267 0.00144 -0.00567
Zn3 -0.01223 0.00282 -0.00113
Zn4 -0.00076 -0.00185 -0.00733
Zn5 0.00081 -0.00026 -0.00568
Zn6 -0.00025 0.00352 -0.00668
Zn7 0.01104 0.00791 -0.01163
Zn8 -0.00187 -0.00431 -0.00904
Ce1 -0.00055 -0.00233 0.02835
Ce2 -0.01758 0.00260 0.06962
Ce3 -0.02589 -0.02899 -0.02657
Ce4 -0.02073 0.01072 -0.01683
Ce5 0.02289 0.01463 -0.00516
Ce6 -0.01536 0.02581 -0.01902
Ce7 0.04011 0.06253 0.24233
Ce8 0.00120 -0.02264 0.06505
Ce9 0.01587 0.01322 -0.01375
Ce10 0.02286 -0.01891 -0.01850
Ce11 -0.02391 -0.01640 -0.02861
Ce12 0.02583 -0.01473 -0.02496
Tl1 -0.00253 -0.00355 -0.00775
Tl2 -0.00076 0.00014 -0.00242
Tl3 0.00100 -0.00095 -0.00761
Tl4 -0.00442 -0.00216 -0.00162
Tl5 0.00109 0.00692 -0.00391
Tl6 0.00108 -0.00306 -0.00533
Tl7 0.00001 0.00178 0.00132
Tl8 0.00054 0.00098 -0.00584

Ce8 moved by 0.01500 0.00000 -0.00004
O1 -0.00021 0.00275 -0.00184
O2 0.00383 0.00093 0.00720
O3 -0.00029 -0.00102 0.00326
O4 -0.00368 -0.00023 0.00101
O5 0.00200 -0.00009 0.00024
O6 -0.00063 0.00089 -0.00319
O7 0.00795 0.00274 0.00170
O8 0.00391 0.00272 0.00202
O9 -0.01242 0.00001 0.00187
O10 -0.01334 0.00078 0.00044
O11 -0.01385 0.00176 0.00175
O12 0.00071 -0.00076 -0.00136
O13 -0.01044 -0.00130 -0.00472
O14 0.02614 -0.00208 -0.00913
O15 0.00075 0.00024 0.00172
O16 0.00011 -0.00115 -0.00169
O17 0.02889 -0.00027 -0.00109
O18 0.00234 -0.00279 0.00148
O19 -0.00388 -0.00005 -0.00716
O20 -0.00047 -0.00668 -0.00098
O21 0.00492 0.00084 0.00103
O22 0.00899 -0.00036 0.00273
O23 0.00038 -0.00127 -0.00548
O24 -0.00201 0.00149 0.00944
O25 0.00008 -0.00004 0.00287
O26 0.00830 0.00027 0.00232
O27 0.02687 -0.00357 0.00308
O28 0.02640 0.00304 0.00475
O29 0.00082 0.00040 0.00566
O30 -0.00219 0.00280 -0.01927
O31 0.02731 0.00037 -0.00121
O32 -0.01260 -0.00149 -0.00077
O33 0.01876 0.00173 -0.01001
O34 0.01267 -0.00041 -0.00679
O35 -0.00466 0.00187 -0.00115
O36 0.00149 0.00072 -0.00233
Zn1 -0.00976 -0.00874 0.00897
Zn2 0.00019 0.00129 0.00170
Zn3 -0.01128 0.00294 0.00381
Zn4 -0.00267 -0.00277 0.00036
Zn5 0.00024 -0.00008 -0.00167
Zn6 0.00336 0.00266 -0.00261
Zn7 0.00687 0.00855 -0.00718
Zn8 -0.00172 -0.00368 -0.00500
Ce1 0.11694 -0.00041 0.01184
Ce2 0.00801 0.00075 -0.00017
Ce3 -0.00614 -0.02554 0.01447
Ce4 0.00065 0.01386 0.02056
Ce5 0.01020 -0.02643 -0.01393
Ce6 0.00031 0.02413 0.01482
Ce7 -0.01017 0.00045 -0.00140
Ce8 -0.24682 -0.00189 0.04430
Ce9 0.00139 -0.02919 -0.02488
Ce10 0.00085 0.02871 -0.02592
Ce11 0.00569 -0.02097 0.01615
Ce12 0.00364 0.03218 -0.03113
Tl1 -0.00163 -0.00242 -0.00399
Tl2 -0.00018 0.00014 0.00119
Tl3 0.00251 -0.00025 -0.00106
Tl4 -0.00386 -0.00247 0.00276
Tl5 0.00098 0.00655 -0.00059
Tl6 -0.00051 -0.00245 -0.00029
Tl7 -0.00074 0.00109 0.00411
Tl8 0.00069 0.00131 -0.00159

Ce8 moved by -0.01500 0.00000 0.00004
O1 -0.00040 0.00284 -0.00174
O2 0.00434 0.00110 -0.01030
O3 -0.00014 -0.00065 0.00239
O4 0.00512 0.00012 -0.00108
O5 0.00154 -0.00002 -0.00019
O6 -0.00106 0.00027 0.00073
O7 0.01289 0.00565 -0.00472
O8 0.00307 0.00156 -0.00244
O9 0.01250 -0.00034 0.00199
O10 0.01148 0.00103 0.00038
O11 0.00979 -0.00104 0.00149
O12 -0.00082 -0.00042 0.00252
O13 0.00181 -0.00134 -0.00502
O14 -0.02990 0.00191 0.01493
O15 -0.00108 0.00007 -0.00151
O16 0.00012 -0.00101 0.00282
O17 -0.02513 -0.00020 0.00107
O18 0.00259 -0.00276 0.00117
O19 -0.00901 -0.00029 0.00075
O20 -0.00071 -0.00640 0.00329
O21 -0.00654 0.00030 -0.00132
O22 -0.00575 -0.00074 0.00182
O23 0.00323 -0.00075 0.00728
O24 -0.00101 0.00144 -0.00614
O25 0.00127 -0.00035 0.00158
O26 -0.00449 -0.00020 0.00405
O27 -0.02422 0.00379 -0.00161
O28 -0.02654 -0.00341 -0.00007
O29 0.00080 -0.00030 0.00214
O30 0.00253 -0.00155 0.02176
O31 -0.02624 -0.00049 0.00261
O32 0.01160 0.00161 -0.00134
O33 -0.01509 0.00025 0.00757
O34 -0.01513 0.00048 0.00668
O35 0.01027 0.00175 -0.00074
O36 0.00071 0.00092 -0.00369
Zn1 -0.01186 -0.00909 0.00939
Zn2 0.00161 0.00175 0.00177
Zn3 -0.01322 0.00302 0.00421
Zn4 -0.00022 -0.00261 0.00040
Zn5 0.00070 -0.00012 0.00006
Zn6 -0.00347 0.00235 -0.00160
Zn7 0.01228 0.00892 -0.00571
Zn8 -0.00167 -0.00373 -0.00455
Ce1 -0.11809 -0.00144 -0.01485
Ce2 -0.00806 0.00112 -0.00245
Ce3 -0.00208 0.02262 -0.01896
Ce4 -0.00793 -0.03260 -0.01466
Ce5 -0.00005 0.02655 0.02655
Ce6 0.00139 -0.02073 -0.01569
Ce7 0.01040 0.00009 -0.00348
Ce8 0.24904 0.00135 -0.04908
Ce9 -0.00148 0.02115 0.02025
Ce10 -0.00519 -0.03232 0.02433
Ce11 -0.00157 0.03296 -0.02268
Ce12 0.00068 -0.02236 0.01747
Tl1 -0.00527 -0.00287 -0.00233
Tl2 -0.00019 0.00020 0.00144
Tl3 0.00138 -0.00059 -0.00270
Tl4 -0.00434 -0.00216 0.00229
Tl5 0.00111 0.00664 -0.00007
Tl6 0.00372 -0.00297 0.00034
Tl7 -0.00068 0.00107 0.00468
Tl8 0.00065 0.00106 -0.00144

Ce8 moved by 0.00002 0.01500 -0.00001
O1 -0.00025 0.00245 -0.00143
O2 0.00431 0.00794 -0.00219
O3 -0.00034 -0.00097 0.00310
O4 0.00140 0.00015 -0.00212
O5 0.00196 -0.00080 0.00052
O6 -0.00108 -0.00454 -0.00094
O7 0.00873 0.00267 0.00158
O8 0.00356 -0.00422 -0.00084
O9 0.00004 0.00029 0.00352
O10 -0.00097 0.00126 -0.00186
O11 -0.00180 0.00093 0.00336
O12 -0.00094 -0.01161 0.00059
O13 -0.00438 -0.00185 -0.00693
O14 -0.00002 0.02562 0.00020
O15 0.00031 -0.01160 0.00014
O16 -0.00032 -0.01291 0.00065
O17 0.00290 0.00023 -0.01683
O18 0.00241 -0.00298 0.00150
O19 -0.00611 0.00184 -0.00766
O20 -0.00057 -0.01268 0.00109
O21 -0.00099 -0.00069 -0.00641
O22 0.00163 -0.00117 0.00962
O23 0.00192 0.00484 0.00150
O24 -0.00133 0.00897 0.00189
O25 0.00062 0.00008 0.00237
O26 0.00144 0.00048 0.01028
O27 0.00252 0.01567 -0.00330
O28 -0.00174 0.00958 -0.00633
O29 0.00155 -0.01105 0.00374
O30 -0.00025 0.02835 0.00060
O31 -0.00017 0.01389 -0.00152
O32 -0.00041 0.00049 -0.00270
O33 -0.00217 0.02564 0.00101
O34 0.00215 0.02646 0.00169
O35 0.00312 0.00156 0.00139
O36 0.00094 0.00118 -0.00252
Zn1 -0.01059 -0.00778 0.00907
Zn2 0.00099 0.00490 0.00138
Zn3 -0.01234 0.00431 0.00380
Zn4 -0.00129 -0.00036 -0.00030
Zn5 0.00040 -0.00024 -0.00168
Zn6 -0.00020 0.00170 -0.00203
Zn7 0.00949 0.00593 -0.00703
Zn8 -0.00157 -0.00367 -0.00503
Ce1 -0.00022 -0.01244 -0.00032
Ce2 -0.00018 0.00919 -0.00039
Ce3 -0.02876 -0.00088 -0.02326
Ce4 0.01947 -0.00503 0.02200
Ce5 -0.02091 0.00215 0.02613
Ce6 0.02319 0.00189 0.01622
Ce7 0.00077 0.10629 0.00719
Ce8 -0.00151 -0.22025 0.02859
Ce9 -0.02366 -0.00540 0.01558
Ce10 0.02587 0.00063 -0.02453
Ce11 -0.02288 0.01170 -0.02366
Ce12 0.02942 0.00494 -0.03018
Tl1 -0.00354 -0.00344 -0.00327
Tl2 -0.00022 0.00018 0.00128
Tl3 0.00210 0.00019 -0.00120
Tl4 -0.00417 -0.00226 0.00229
Tl5 0.00110 0.00664 -0.00031
Tl6 0.00183 -0.00477 -0.00013
Tl7 -0.00083 0.00117 0.00473
Tl8 0.00061 0.00131 -0.00170

Ce8 moved by -0.00002 -0.01500 0.00001
O1 -0.00036 0.00316 -0.00217
O2 0.00384 -0.00589 -0.00072
O3 -0.00009 -0.00070 0.00255
O4 0.00005 -0.00028 0.00203
O5 0.00157 0.00069 -0.00045
O6 -0.00060 0.00569 -0.00151
O7 0.01210 0.00573 -0.00461
O8 0.00344 0.00850 0.00040
O9 0.00008 -0.00096 0.00018
O10 -0.00087 0.00090 0.00251
O11 -0.00226 0.00021 0.00007
O12 0.00123 0.01044 0.00046
O13 -0.00426 -0.00077 -0.00279
O14 -0.00005 -0.02584 0.00357
O15 -0.00028 0.01188 0.00021
O16 0.00023 0.01073 0.00064
O17 0.00088 0.00092 0.01714
O18 0.00252 -0.00256 0.00115
O19 -0.00682 -0.00213 0.00122
O20 -0.00062 -0.00039 0.00119
O21 -0.00066 0.00184 0.00621
O22 0.00159 0.00007 -0.00494
O23 0.00169 -0.00684 0.00019
O24 -0.00169 -0.00604 0.00127
O25 0.00073 -0.00046 0.00206
O26 0.00236 -0.00043 -0.00406
O27 0.00002 -0.01258 0.00337
O28 0.00152 -0.01218 0.01019
O29 -0.00030 0.01116 0.00391
O30 -0.00081 -0.02716 0.00164
O31 0.00128 -0.01694 0.00427
O32 -0.00062 -0.00082 0.00074
O33 0.00261 -0.02358 -0.00168
O34 -0.00219 -0.02632 -0.00082
O35 0.00249 0.00205 -0.00325
O36 0.00127 0.00045 -0.00349
Zn1 -0.01105 -0.01004 0.00928
Zn2 0.00081 -0.00186 0.00206
Zn3 -0.01217 0.00165 0.00422
Zn4 -0.00160 -0.00502 0.00109
Zn5 0.00055 0.00004 0.00007
Zn6 0.00008 0.00331 -0.00215
Zn7 0.00963 0.01157 -0.00587
Zn8 -0.00182 -0.00374 -0.00452
Ce1 -0.00064 0.01058 -0.00265
Ce2 0.00009 -0.00728 -0.00223
Ce3 0.01982 -0.00272 0.01865
Ce4 -0.02612 -0.01429 -0.01605
Ce5 0.03039 -0.00280 -0.01359
Ce6 -0.02213 0.00213 -0.01710
Ce7 -0.00058 -0.10588 -0.01213
Ce8 0.00233 0.22036 -0.03335
Ce9 0.02425 -0.00189 -0.02010
Ce10 -0.03102 -0.00338 0.02290
Ce11 0.02776 0.00093 0.01721
Ce12 -0.02434 0.00411 0.01652
Tl1 -0.00334 -0.00185 -0.00307
Tl2 -0.00015 0.00015 0.00134
Tl3 0.00180 -0.00104 -0.00255
Tl4 -0.00404 -0.00238 0.00277
Tl5 0.00099 0.00654 -0.00035
Tl6 0.00138 -0.00066 0.00018
Tl7 -0.00059 0.00099 0.00406
Tl8 0.00074 0.00106 -0.00133

Ce8 moved by 0.00237 0.00181 0.01470
O1 0.00028 0.00283 -0.00801
O2 0.00697 0.00222 -0.00901
O3 0.00050 -0.00021 -0.00236
O4 0.00046 -0.00094 -0.00494
O5 0.00165 0.00087 -0.00589
O6 -0.00158 -0.00033 -0.00532
O7 0.01205 0.00576 -0.00737
O8 0.00406 0.00148 -0.00334
O9 -0.00212 -0.00475 0.01170
O10 -0.00343 0.00548 0.00990
O11 -0.00227 -0.00248 0.01450
O12 0.00349 -0.00124 0.01265
O13 -0.00534 -0.00136 -0.01004
O14 0.00409 0.00284 0.03465
O15 -0.00426 -0.00120 0.01040
O16 0.00422 -0.00284 0.01006
O17 0.00679 -0.01455 0.01569
O18 0.00263 -0.00369 -0.00249
O19 -0.00640 -0.00058 -0.01388
O20 -0.00075 -0.00681 -0.00360
O21 0.00006 -0.00080 -0.00752
O22 0.00322 0.00061 -0.00392
O23 0.00024 0.00003 -0.00706
O24 -0.00029 0.00283 -0.00453
O25 0.00138 0.00012 -0.00425
O26 0.00353 0.00170 -0.00272
O27 0.00512 0.00385 0.03189
O28 0.00295 -0.00600 0.02646
O29 -0.00259 0.00007 0.01660
O30 -0.01538 0.00515 0.01299
O31 0.00476 0.00849 0.02990
O32 -0.00162 0.00300 0.01169
O33 0.00119 0.00395 0.03320
O34 -0.00358 0.00281 0.02732
O35 0.00173 0.00134 -0.00518
O36 0.00028 0.00106 -0.00980
Zn1 -0.01026 -0.00852 0.01400
Zn2 0.00006 0.00213 0.00707
Zn3 -0.01196 0.00330 0.00818
Zn4 -0.00200 -0.00419 0.00581
Zn5 0.00014 -0.00028 0.00354
Zn6 0.00048 0.00174 0.00352
Zn7 0.00803 0.00842 0.00051
Zn8 -0.00154 -0.00342 -0.00077
Ce1 0.00461 -0.00194 -0.06900
Ce2 0.00136 0.00169 -0.03009
Ce3 0.00884 -0.02426 0.01637
Ce4 0.01865 0.01433 0.02440
Ce5 -0.02007 0.01605 0.02169
Ce6 0.02014 0.02193 0.02104
Ce7 -0.00215 0.00388 -0.06755
Ce8 0.00651 0.00310 -0.23375
Ce9 -0.02215 0.00901 0.01592
Ce10 -0.02228 -0.02068 0.01220
Ce11 0.01979 -0.02131 0.01240
Ce12 -0.01550 -0.01181 0.00901
Tl1 -0.00488 -0.00202 0.00216
Tl2 0.00046 0.00029 0.00507
Tl3 0.00312 0.00100 0.00392
Tl4 -0.00390 -0.00266 0.00651
Tl5 0.00105 0.00654 0.00317
Tl6 0.00204 -0.00284 0.00634
Tl7 -0.00141 0.00058 0.00746
Tl8 0.00080 0.00138 0.00252

Ce8 moved by -0.00237 -0.00181 -0.01470
O1 -0.00088 0.00277 0.00442
O2 0.00122 -0.00015 0.00604
O3 -0.00092 -0.00145 0.00800
O4 0.00100 0.00083 0.00484
O5 0.00189 -0.00098 0.00595
O6 -0.00009 0.00150 0.00285
O7 0.00881 0.00264 0.00428
O8 0.00296 0.00278 0.00295
O9 0.00230 0.00423 -0.00802
O10 0.00167 -0.00346 -0.00924
O11 -0.00184 0.00345 -0.01103
O12 -0.00344 0.00002 -0.01146
O13 -0.00333 -0.00127 0.00033
O14 -0.00493 -0.00301 -0.03063
O15 0.00408 0.00156 -0.01023
O16 -0.00412 0.00074 -0.00892
O17 -0.00290 0.01487 -0.01503
O18 0.00230 -0.00186 0.00515
O19 -0.00652 0.00024 0.00740
O20 -0.00045 -0.00628 0.00592
O21 -0.00174 0.00196 0.00730
O22 -0.00005 -0.00173 0.00849
O23 0.00339 -0.00207 0.00886
O24 -0.00276 0.00006 0.00771
O25 -0.00003 -0.00050 0.00868
O26 0.00030 -0.00157 0.00902
O27 -0.00259 -0.00278 -0.03083
O28 -0.00326 0.00422 -0.02287
O29 0.00406 -0.00001 -0.00875
O30 0.01513 -0.00381 -0.01000
O31 -0.00360 -0.00923 -0.02823
O32 0.00054 -0.00316 -0.01364
O33 0.00014 -0.00197 -0.03423
O34 0.00185 -0.00280 -0.02777
O35 0.00385 0.00228 0.00335
O36 0.00193 0.00057 0.00378
Zn1 -0.01137 -0.00931 0.00438
Zn2 0.00173 0.00090 -0.00361
Zn3 -0.01255 0.00266 -0.00018
Zn4 -0.00090 -0.00120 -0.00505
Zn5 0.00081 0.00009 -0.00513
Zn6 -0.00061 0.00326 -0.00771
Zn7 0.01108 0.00905 -0.01336
Zn8 -0.00185 -0.00399 -0.00878
Ce1 -0.00557 0.00011 0.06610
Ce2 -0.00142 0.00021 0.02751
Ce3 -0.01755 0.02144 -0.02090
Ce4 -0.02523 -0.03292 -0.01837
Ce5 0.02956 -0.01620 -0.00928
Ce6 -0.01913 -0.01864 -0.02209
Ce7 0.00237 -0.00339 0.06272
Ce8 -0.00508 -0.00332 0.22963
Ce9 0.02278 -0.01678 -0.02039
Ce10 0.01744 0.01741 -0.01420
Ce11 -0.01515 0.03322 -0.01902
Ce12 0.02032 0.02133 -0.02232
Tl1 -0.00201 -0.00327 -0.00849
Tl2 -0.00083 0.00006 -0.00244
Tl3 0.00078 -0.00184 -0.00766
Tl4 -0.00430 -0.00197 -0.00146
Tl5 0.00103 0.00664 -0.00382
Tl6 0.00118 -0.00258 -0.00631
Tl7 -0.00001 0.00158 0.00132
Tl8 0.00055 0.00100 -0.00555

Ce9 moved by 0.01500 0.00000 -0.00004
O1 -0.00064 0.00308 -0.00175
O2 0.00397 0.00102 -0.00130
O3 -0.00015 0.00156 0.00820
O4 0.02139 -0.00286 -0.00598
O5 0.00479 -0.00230 -0.00630
O6 -0.01600 -0.00054 -0.00126
O7 0.01393 0.00956 -0.00132
O8 0.00338 0.00212 -0.00019
O9 0.01557 0.00038 0.00627
O10 -0.00176 0.00060 0.00150
O11 -0.00221 0.00033 -0.00091
O12 -0.00592 -0.00060 0.00059
O13 -0.00431 -0.00138 -0.00484
O14 -0.00616 -0.00008 0.00206
O15 -0.01284 -0.00057 0.00114
O16 0.02461 -0.00048 0.00063
O17 0.00183 -0.00033 0.00222
O18 0.00257 -0.00266 0.00118
O19 -0.00639 -0.00023 -0.00320
O20 -0.00052 -0.00654 0.00116
O21 0.03113 0.00613 0.01964
O22 0.00191 -0.00468 0.00452
O23 -0.00845 -0.00320 -0.00193
O24 0.01858 0.00285 -0.00060
O25 0.00138 -0.00324 0.00502
O26 0.00193 0.00005 0.00367
O27 0.00209 0.00020 -0.00151
O28 0.01416 -0.00117 0.00616
O29 0.00572 0.00002 0.00381
O30 0.00290 0.00061 0.00104
O31 0.00046 -0.00019 0.00852
O32 -0.00059 0.00020 -0.00906
O33 0.02892 -0.00050 -0.00231
O34 -0.01286 0.00099 0.00141
O35 0.00276 0.00196 -0.00127
O36 0.00133 0.00053 -0.00284
Zn1 -0.00284 -0.02621 0.00002
Zn2 0.00882 0.02179 0.01215
Zn3 -0.01219 0.00289 0.00402
Zn4 -0.00139 -0.00255 0.00023
Zn5 -0.00336 0.00002 -0.00232
Zn6 0.00426 0.02471 -0.01270
Zn7 0.00968 0.00862 -0.00665
Zn8 -0.00175 -0.00380 -0.00588
Ce1 0.00406 0.02368 0.02082
Ce2 0.00387 -0.02501 0.02036
Ce3 0.00425 -0.00034 -0.00249
Ce4 -0.00492 -0.00958 0.00281
Ce5 0.00649 -0.00022 0.00604
Ce6 0.12044 -0.00038 -0.00720
Ce7 0.00255 0.02526 -0.02186
Ce8 0.00199 -0.02413 -0.02271
Ce9 -0.25037 -0.01375 -0.01757
Ce10 0.00223 -0.00151 -0.00134
Ce11 -0.00230 0.00621 -0.00342
Ce12 -0.01172 0.00647 -0.00409
Tl1 -0.00315 -0.00257 -0.00313
Tl2 0.00056 0.00049 0.00002
Tl3 0.00193 -0.00030 -0.00183
Tl4 -0.00179 -0.00239 0.00257
Tl5 0.00088 0.00641 -0.00102
Tl6 0.00297 -0.01547 0.00879
Tl7 -0.00680 -0.00002 0.00421
Tl8 0.00113 0.00115 0.00003

Ce9 moved by -0.01500 0.00000 0.00004
O1 0.00003 0.00252 -0.00184
O2 0.00417 0.00100 -0.00166
O3 -0.00028 -0.00320 -0.00253
O4 -0.01786 0.00255 0.00426
O5 -0.00128 0.00223 0.00640
O6 0.01432 0.00184 -0.00116
O7 0.00710 -0.00098 -0.00190
O8 0.00362 0.00218 -0.00024
O9 -0.01245 -0.00095 -0.00096
O10 0.00011 0.00137 -0.00076
O11 -0.00184 0.00061 0.00428
O12 0.00600 -0.00056 0.00052
O13 -0.00432 -0.00125 -0.00486
O14 0.00612 -0.00012 0.00155
O15 0.01269 0.00106 -0.00100
O16 -0.02451 -0.00177 0.00076
O17 0.00196 -0.00031 -0.00258
O18 0.00236 -0.00289 0.00148
O19 -0.00653 -0.00009 -0.00320
O20 -0.00067 -0.00652 0.00115
O21 -0.03609 -0.00566 -0.02246
O22 0.00109 0.00369 -0.00001
O23 0.01203 0.00100 0.00372
O24 -0.02152 0.00018 0.00364
O25 0.00002 0.00285 -0.00065
O26 0.00186 0.00001 0.00265
O27 0.00037 -0.00006 0.00323
O28 -0.01705 0.00071 0.00026
O29 -0.00426 0.00009 0.00401
O30 -0.00412 0.00061 0.00090
O31 0.00064 0.00019 -0.00740
O32 -0.00043 -0.00031 0.00696
O33 -0.02847 0.00268 0.00219
O34 0.01285 -0.00109 -0.00039
O35 0.00286 0.00166 -0.00060
O36 0.00087 0.00111 -0.00318
Zn1 -0.01879 0.00813 0.01822
Zn2 -0.00705 -0.01906 -0.00887
Zn3 -0.01231 0.00306 0.00400
Zn4 -0.00149 -0.00283 0.00054
Zn5 0.00433 -0.00026 0.00078
Zn6 -0.00466 -0.01937 0.00848
Zn7 0.00945 0.00887 -0.00624
Zn8 -0.00163 -0.00361 -0.00368
Ce1 -0.00520 -0.02509 -0.02347
Ce2 -0.00421 0.02645 -0.02268
Ce3 -0.01275 -0.00293 -0.00179
Ce4 -0.00210 -0.00950 0.00288
Ce5 0.00340 -0.00012 0.00630
Ce6 -0.11924 0.00414 0.00631
Ce7 -0.00208 -0.02514 0.01719
Ce8 -0.00089 0.02391 0.01778
Ce9 0.25150 0.00717 0.01381
Ce10 -0.00686 -0.00159 -0.00053
Ce11 0.00669 0.00615 -0.00334
Ce12 0.01644 0.00265 -0.00933
Tl1 -0.00373 -0.00271 -0.00319
Tl2 -0.00093 -0.00014 0.00261
Tl3 0.00196 -0.00055 -0.00192
Tl4 -0.00642 -0.00226 0.00248
Tl5 0.00121 0.00677 0.00037
Tl6 0.00042 0.01018 -0.00876
Tl7 0.00539 0.00219 0.00457
Tl8 0.00021 0.00123 -0.00307

Ce9 moved by 0.00002 0.01500 -0.00001
O1 -0.00042 0.00269 -0.00087
O2 0.00400 0.00107 -0.00101
O3 0.00044 -0.00155 0.00172
O4 0.00099 0.01670 -0.00387
O5 0.00216 -0.00088 -0.00180
O6 -0.00154 -0.00232 -0.00185
O7 0.01106 -0.01354 -0.00346
O8 0.00354 0.00203 0.00051
O9 0.00399 0.02373 0.00420
O10 -0.00368 -0.01061 -0.00230
O11 -0.00201 -0.00462 0.00181
O12 0.00006 -0.00055 0.00389
O13 -0.00431 -0.00141 -0.00427
O14 0.00006 0.00031 0.00005
O15 0.00004 -0.00178 -0.00160
O16 0.00061 0.00972 -0.00542
O17 0.00192 -0.00423 0.00020
O18 0.00248 -0.00281 0.00165
O19 -0.00647 -0.00031 -0.00242
O20 -0.00068 -0.00678 0.00222
O21 -0.00160 0.01982 0.00094
O22 0.00640 -0.00952 0.00323
O23 -0.00119 0.00220 -0.00044
O24 0.00001 0.04443 -0.02575
O25 -0.00114 -0.00311 0.00834
O26 0.00181 0.00015 0.00372
O27 0.00349 -0.01201 -0.00169
O28 -0.00428 0.02506 0.00709
O29 0.00088 0.00017 0.01253
O30 -0.00094 0.00117 -0.00538
O31 0.00067 0.00553 0.00187
O32 -0.00059 0.00595 -0.00003
O33 0.00007 0.02614 -0.00443
O34 -0.00001 0.00311 0.00250
O35 0.00282 0.00201 -0.00026
O36 0.00121 0.00090 -0.00246
Zn1 -0.01497 -0.00702 0.01582
Zn2 0.00539 0.00959 0.00674
Zn3 -0.01232 0.00303 0.00346
Zn4 -0.00134 -0.00259 -0.00029
Zn5 0.00008 0.00387 -0.00022
Zn6 0.02134 -0.00056 -0.01952
Zn7 0.00962 0.00859 -0.00685
Zn8 -0.00184 -0.00357 -0.00501
Ce1 0.02652 -0.00232 0.01726
Ce2 -0.02606 0.00692 -0.02429
Ce3 -0.00539 0.00707 -0.00005
Ce4 -0.00354 -0.00551 0.00146
Ce5 0.00514 0.00149 0.00507
Ce6 0.00443 -0.01095 -0.00066
Ce7 0.02403 0.00556 -0.02415
Ce8 -0.02488 -0.00220 0.01490
Ce9 -0.01076 -0.24285 0.03329
Ce10 -0.00215 -0.00321 -0.00231
Ce11 0.00207 0.00183 -0.00507
Ce12 0.00243 0.11803 0.01432
Tl1 -0.00337 -0.00287 -0.00366
Tl2 -0.00025 0.00007 0.00120
Tl3 0.00190 -0.00046 -0.00255
Tl4 -0.00386 -0.00141 0.00216
Tl5 0.00096 0.00645 -0.00161
Tl6 -0.01294 -0.00365 -0.01122
Tl7 -0.00111 -0.00130 0.00604
Tl8 0.00104 0.00119 -0.00133

Ce9 moved by -0.00002 -0.01500 0.00001
O1 -0.00018 0.00291 -0.00272
O2 0.00416 0.00096 -0.00197
O3 -0.00089 -0.00016 0.00394
O4 0.00046 -0.01661 0.00368
O5 0.00142 0.00071 0.00185
O6 -0.00019 0.00323 -0.00059
O7 0.00960 0.02196 0.00074
O8 0.00346 0.00227 -0.00093
O9 -0.00404 -0.02430 -0.00032
O10 0.00159 0.01260 0.00289
O11 -0.00208 0.00557 0.00152
O12 0.00002 -0.00064 -0.00278
O13 -0.00433 -0.00121 -0.00547
O14 -0.00009 -0.00049 0.00359
O15 -0.00019 0.00190 0.00191
O16 -0.00055 -0.01478 0.00839
O17 0.00191 0.00360 -0.00059
O18 0.00245 -0.00274 0.00099
O19 -0.00644 0.00000 -0.00402
O20 -0.00050 -0.00630 0.00007
O21 -0.00024 -0.01858 -0.00127
O22 -0.00293 0.00836 0.00147
O23 0.00474 -0.00400 0.00217
O24 -0.00275 -0.03733 0.02628
O25 0.00246 0.00275 -0.00380
O26 0.00200 -0.00009 0.00260
O27 -0.00065 0.01217 0.00326
O28 0.00423 -0.02548 -0.00195
O29 0.00057 -0.00008 -0.00488
O30 -0.00029 0.00007 0.00722
O31 0.00044 -0.00555 -0.00064
O32 -0.00044 -0.00608 -0.00195
O33 0.00039 -0.02171 0.00536
O34 -0.00001 -0.00283 -0.00133
O35 0.00278 0.00160 -0.00162
O36 0.00099 0.00074 -0.00357
Zn1 -0.00658 -0.01054 0.00252
Zn2 -0.00363 -0.00629 -0.00328
Zn3 -0.01219 0.00293 0.00457
Zn4 -0.00155 -0.00279 0.00108
Zn5 0.00082 -0.00404 -0.00153
Zn6 -0.02107 0.00525 0.01507
Zn7 0.00950 0.00889 -0.00603
Zn8 -0.00154 -0.00383 -0.00453
Ce1 -0.02700 0.00021 -0.01997
Ce2 0.02649 -0.00480 0.02202
Ce3 -0.00318 -0.01034 -0.00430
Ce4 -0.00348 -0.01359 0.00431
Ce5 0.00475 -0.00185 0.00730
Ce6 -0.00288 0.01465 -0.00010
Ce7 -0.02429 -0.00478 0.01958
Ce8 0.02533 0.00131 -0.01984
Ce9 0.01064 0.23066 -0.03918
Ce10 -0.00250 0.00013 0.00040
Ce11 0.00233 0.01056 -0.00164
Ce12 0.00205 -0.10770 -0.02759
Tl1 -0.00352 -0.00242 -0.00267
Tl2 -0.00011 0.00027 0.00145
Tl3 0.00200 -0.00039 -0.00120
Tl4 -0.00432 -0.00321 0.00289
Tl5 0.00112 0.00673 0.00093
Tl6 0.01594 -0.00195 0.01111
Tl7 -0.00032 0.00346 0.00283
Tl8 0.00031 0.00118 -0.00169

Ce9 moved by 0.00237 0.00181 0.01470
O1 0.00064 0.00273 -0.00691
O2 0.00547 0.00108 -0.00801
O3 0.00071 -0.00143 -0.00099
O4 -0.00358 0.00322 0.02742
O5 0.00166 -0.00254 -0.00557
O6 -0.00422 -0.00776 0.00765
O7 0.00901 -0.00373 0.00718
O8 0.00333 0.00248 -0.00457
O9 0.00032 0.00306 0.03468
O10 -0.00446 -0.00007 0.01114
O11 -0.00298 -0.00081 -0.00312
O12 -0.00084 0.00014 -0.00290
O13 -0.00434 -0.00076 -0.01072
O14 -0.00076 -0.00044 -0.00251
O15 -0.00224 0.00321 0.01056
O16 0.00476 0.00203 0.02547
O17 0.00243 -0.00094 -0.00405
O18 0.00268 -0.00354 -0.00280
O19 -0.00581 0.00036 -0.01060
O20 -0.00027 -0.00561 -0.00459
O21 0.01651 0.01057 0.04404
O22 -0.00094 -0.00272 0.01139
O23 0.00566 0.00484 0.00934
O24 -0.00085 -0.00287 0.03989
O25 0.00220 0.00166 -0.00316
O26 0.00284 -0.00054 -0.00171
O27 0.00509 -0.00145 0.01010
O28 0.00645 0.00370 0.03509
O29 0.00135 0.00155 -0.00263
O30 -0.00047 -0.00054 -0.00693
O31 0.00238 0.00094 -0.00497
O32 -0.00257 0.00138 -0.00927
O33 0.00456 0.00404 0.02553
O34 -0.00175 -0.00329 0.01154
O35 0.00254 0.00070 -0.00724
O36 0.00039 0.00078 -0.00932
Zn1 -0.01770 0.00234 0.01472
Zn2 0.01039 0.02093 0.00890
Zn3 -0.01201 0.00304 0.00882
Zn4 -0.00172 -0.00342 0.00552
Zn5 -0.00081 -0.00001 0.00063
Zn6 -0.01382 -0.01116 0.00683
Zn7 0.00869 0.00884 -0.00158
Zn8 -0.00163 -0.00302 -0.00102
Ce1 0.02754 0.02094 0.02286
Ce2 0.01810 -0.02204 0.01615
Ce3 -0.00085 -0.00034 -0.02832
Ce4 -0.00365 -0.00902 0.01494
Ce5 0.00411 -0.00072 0.01585
Ce6 0.02706 -0.00352 -0.06777
Ce7 -0.01553 -0.01417 0.00878
Ce8 -0.02468 0.01335 0.01596
Ce9 -0.05643 0.00045 -0.24250
Ce10 -0.00228 -0.00124 0.00984
Ce11 0.00178 0.00410 0.01022
Ce12 0.00328 -0.00325 -0.06428
Tl1 -0.00461 -0.00167 0.00186
Tl2 0.00019 0.00054 0.00506
Tl3 0.00272 0.00029 0.00317
Tl4 -0.00443 -0.00209 0.00461
Tl5 0.00083 0.00606 0.00272
Tl6 0.01209 -0.01758 0.01216
Tl7 -0.00252 0.00157 0.01488
Tl8 0.00106 0.00150 0.00264

Ce9 moved by -0.00237 -0.00181 -0.01470
O1 -0.00125 0.00286 0.00331
O2 0.00267 0.00094 0.00507
O3 -0.00116 -0.00022 0.00659
O4 0.00630 -0.00339 -0.02834
O5 0.00187 0.00248 0.00566
O6 0.00261 0.00888 -0.01018
O7 0.01187 0.01225 -0.01039
O8 0.00366 0.00182 0.00416
O9 0.00143 -0.00355 -0.02989
O10 0.00264 0.00200 -0.01035
O11 -0.00109 0.00172 0.00652
O12 0.00090 -0.00130 0.00408
O13 -0.00430 -0.00187 0.00102
O14 0.00071 0.00024 0.00618
O15 0.00204 -0.00294 -0.01026
O16 -0.00465 -0.00499 -0.02374
O17 0.00138 0.00028 0.00373
O18 0.00225 -0.00201 0.00546
O19 -0.00710 -0.00068 0.00420
O20 -0.00092 -0.00745 0.00690
O21 -0.02134 -0.00994 -0.04626
O22 0.00411 0.00169 -0.00692
O23 -0.00207 -0.00679 -0.00767
O24 -0.00206 0.00682 -0.03690
O25 -0.00085 -0.00204 0.00754
O26 0.00096 0.00060 0.00804
O27 -0.00249 0.00155 -0.00838
O28 -0.00729 -0.00404 -0.02965
O29 0.00012 -0.00141 0.01043
O30 -0.00074 0.00174 0.00876
O31 -0.00123 -0.00091 0.00618
O32 0.00150 -0.00146 0.00719
O33 -0.00406 -0.00025 -0.02447
O34 0.00165 0.00342 -0.01032
O35 0.00307 0.00292 0.00538
O36 0.00180 0.00085 0.00331
Zn1 -0.00388 -0.02020 0.00369
Zn2 -0.00876 -0.01819 -0.00552
Zn3 -0.01249 0.00292 -0.00081
Zn4 -0.00117 -0.00196 -0.00476
Zn5 0.00179 -0.00022 -0.00218
Zn6 0.01375 0.01621 -0.01092
Zn7 0.01044 0.00864 -0.01132
Zn8 -0.00176 -0.00439 -0.00852
Ce1 -0.02783 -0.02226 -0.02537
Ce2 -0.01797 0.02350 -0.01866
Ce3 -0.00767 -0.00298 0.02399
Ce4 -0.00340 -0.01006 -0.00925
Ce5 0.00578 0.00039 -0.00355
Ce6 -0.02566 0.00733 0.06718
Ce7 0.01564 0.01453 -0.01377
Ce8 0.02506 -0.01372 -0.02096
Ce9 0.05731 -0.00973 0.23709
Ce10 -0.00233 -0.00187 -0.01175
Ce11 0.00259 0.00825 -0.01692
Ce12 0.00135 0.01267 0.05085
Tl1 -0.00226 -0.00362 -0.00819
Tl2 -0.00055 -0.00020 -0.00242
Tl3 0.00117 -0.00114 -0.00692
Tl4 -0.00377 -0.00255 0.00045
Tl5 0.00126 0.00714 -0.00336
Tl6 -0.00898 0.01237 -0.01217
Tl7 0.00116 0.00057 -0.00622
Tl8 0.00027 0.00087 -0.00569

Ce10 moved by 0.01500 0.00000 -0.00004
O1 0.00082 0.00645 -0.00607
O2 0.02281 0.00320 -0.00218
O3 0.00010 -0.00077 0.00266
O4 0.00079 -0.00008 0.00012
O5 0.00152 0.00000 0.00034
O6 -0.00079 0.00057 -0.00104
O7 0.01026 0.00418 -0.00113
O8 0.02341 0.00342 0.00134
O9 0.00045 -0.00023 -0.00522
O10 -0.00065 0.00099 -0.00174
O11 -0.00141 0.00119 0.00401
O12 0.02748 0.00008 0.00125
O13 -0.00345 -0.00238 -0.00578
O14 0.02872 -0.00085 0.00158
O15 0.00525 0.00017 0.00053
O16 -0.00471 -0.00104 0.00101
O17 0.00235 -0.00037 -0.00147
O18 0.00435 -0.00430 0.00710
O19 -0.00922 -0.00581 -0.00378
O20 -0.01343 -0.00514 0.00128
O21 -0.00095 0.00067 0.00069
O22 0.00155 -0.00056 0.00272
O23 0.00193 -0.00097 0.00121
O24 -0.00166 0.00145 0.00196
O25 0.00068 0.00000 0.00289
O26 0.00389 0.00254 0.00628
O27 0.00156 0.00038 0.00368
O28 0.00020 -0.00091 0.01116
O29 -0.01148 -0.00038 0.00345
O30 -0.01262 0.00121 0.00063
O31 0.01780 0.00177 0.00373
O32 0.00702 0.00047 -0.01406
O33 -0.00634 0.00111 -0.00005
O34 0.00509 0.00010 0.00076
O35 0.01811 0.00338 -0.01497
O36 0.00491 -0.00079 -0.00754
Zn1 -0.01098 -0.00874 0.00901
Zn2 0.00100 0.00143 0.00135
Zn3 -0.01511 0.02490 -0.01000
Zn4 0.00326 -0.02361 0.01513
Zn5 0.00046 -0.00020 -0.00136
Zn6 -0.00015 0.00239 -0.00248
Zn7 0.00488 0.02712 0.00767
Zn8 -0.00476 -0.00474 -0.00369
Ce1 0.00084 -0.02794 0.01951
Ce2 0.00045 0.02391 0.01585
Ce3 -0.00572 -0.00178 -0.00272
Ce4 0.00496 -0.00924 0.00180
Ce5 -0.00594 -0.00321 0.00539
Ce6 -0.00385 0.00198 -0.00102
Ce7 0.00045 -0.02723 -0.02525
Ce8 0.00327 0.02841 -0.02703
Ce9 0.00464 -0.00363 -0.00294
Ce10 -0.23016 -0.00375 0.02336
Ce11 0.12570 0.00363 -0.00066
Ce12 0.00388 0.00456 -0.00741
Tl1 -0.00581 -0.01710 -0.01547
Tl2 0.00037 0.00051 0.00220
Tl3 0.00426 -0.00054 -0.00023
Tl4 -0.00404 -0.00239 0.00296
Tl5 0.00005 0.00662 -0.00006
Tl6 0.00166 -0.00271 -0.00023
Tl7 -0.00084 0.00141 0.00386
Tl8 0.00299 0.00128 -0.00285

Ce10 moved by -0.01500 0.00000 0.00004
O1 -0.00140 -0.00082 0.00247
O2 -0.01468 -0.00104 -0.00062
O3 -0.00053 -0.00089 0.00298
O4 0.00065 -0.00004 -0.00020
O5 0.00202 -0.00010 -0.00030
O6 -0.00088 0.00059 -0.00143
O7 0.01057 0.00422 -0.00191
O8 -0.01643 0.00080 -0.00157
O9 -0.00035 -0.00026 0.00904
O10 -0.00120 0.00100 0.00244
O11 -0.00285 -0.00027 -0.00067
O12 -0.02743 -0.00136 -0.00045
O13 -0.00542 -0.00019 -0.00388
O14 -0.02873 0.00073 0.00177
O15 -0.00539 0.00015 -0.00033
O16 0.00478 -0.00111 0.00019
O17 0.00166 -0.00025 0.00108
O18 0.00055 -0.00122 -0.00451
O19 -0.00366 0.00543 -0.00265
O20 0.01225 -0.00774 0.00100
O21 -0.00069 0.00047 -0.00094
O22 0.00168 -0.00054 0.00186
O23 0.00166 -0.00105 0.00053
O24 -0.00135 0.00147 0.00124
O25 0.00067 -0.00037 0.00155
O26 0.00228 -0.00228 0.00110
O27 0.00108 -0.00022 -0.00200
O28 -0.00037 0.00058 -0.00611
O29 0.01293 0.00068 0.00445
O30 0.01141 -0.00022 0.00140
O31 -0.01403 -0.00182 -0.00398
O32 -0.01019 -0.00069 0.01107
O33 0.00676 0.00093 -0.00043
O34 -0.00512 -0.00001 0.00032
O35 -0.01594 0.00007 0.01500
O36 -0.00266 0.00239 0.00149
Zn1 -0.01064 -0.00909 0.00936
Zn2 0.00080 0.00160 0.00212
Zn3 -0.00913 -0.01933 0.01818
Zn4 -0.00637 0.01787 -0.01421
Zn5 0.00049 0.00000 -0.00024
Zn6 0.00003 0.00262 -0.00171
Zn7 0.01397 -0.00934 -0.02047
Zn8 0.00137 -0.00267 -0.00585
Ce1 -0.00139 0.02654 -0.02271
Ce2 -0.00022 -0.02237 -0.01862
Ce3 -0.00280 -0.00153 -0.00155
Ce4 -0.01196 -0.00988 0.00389
Ce5 0.01595 0.00283 0.00704
Ce6 0.00528 0.00178 0.00035
Ce7 -0.00052 0.02732 0.02010
Ce8 -0.00278 -0.02857 0.02159
Ce9 -0.00445 -0.00397 -0.00142
Ce10 0.22620 0.00089 -0.02519
Ce11 -0.12141 0.00862 -0.00616
Ce12 0.00072 0.00481 -0.00599
Tl1 -0.00088 0.01204 0.00919
Tl2 -0.00074 -0.00017 0.00044
Tl3 -0.00034 -0.00033 -0.00350
Tl4 -0.00416 -0.00225 0.00211
Tl5 0.00203 0.00655 -0.00063
Tl6 0.00156 -0.00272 0.00029
Tl7 -0.00058 0.00075 0.00493
Tl8 -0.00165 0.00110 -0.00017

Ce10 moved by 0.00002 0.01500 -0.00001
O1 0.00185 0.00264 0.00507
O2 0.00743 0.00734 0.00318
O3 -0.00006 -0.00005 0.00272
O4 0.00061 -0.00002 -0.00041
O5 0.00166 -0.00004 0.00019
O6 -0.00084 0.00065 -0.00181
O7 0.01043 0.00419 -0.00168
O8 0.00109 0.00388 -0.00635
O9 0.00010 0.00471 0.00144
O10 -0.00088 -0.00403 0.00022
O11 -0.00146 -0.01168 0.00216
O12 -0.00209 0.00486 -0.01286
O13 -0.00689 -0.01322 -0.00610
O14 -0.00141 0.02076 0.00480
O15 0.00039 0.00029 -0.00758
O16 -0.00015 -0.00093 -0.00219
O17 0.00168 -0.01220 -0.00052
O18 0.00008 -0.00145 0.00609
O19 -0.01123 -0.00473 -0.00239
O20 0.00276 -0.00587 0.00184
O21 -0.00079 0.00063 -0.00036
O22 0.00161 -0.00071 0.00219
O23 0.00193 -0.00116 0.00134
O24 -0.00156 0.00144 0.00160
O25 0.00099 -0.00005 0.00268
O26 0.00159 0.01853 0.00494
O27 0.00137 -0.00636 0.00084
O28 -0.00009 0.00505 0.00214
O29 0.00059 -0.00008 0.00569
O30 -0.00085 0.00202 -0.00073
O31 0.00108 0.02792 0.00005
O32 -0.00036 0.02840 -0.00304
O33 0.00022 0.00126 0.00218
O34 -0.00024 0.00015 0.00885
O35 -0.00061 0.02131 -0.00208
O36 0.00033 0.00283 -0.00868
Zn1 -0.01063 -0.00906 0.00946
Zn2 0.00071 0.00142 0.00189
Zn3 0.00855 0.00811 -0.01118
Zn4 -0.02068 -0.00800 -0.01445
Zn5 0.00043 -0.00017 -0.00096
Zn6 -0.00012 0.00260 -0.00213
Zn7 0.02664 0.00862 0.00884
Zn8 -0.00218 -0.00704 -0.00647
Ce1 -0.02818 -0.00016 -0.02375
Ce2 0.02415 0.00253 0.01814
Ce3 -0.00436 0.00301 -0.00204
Ce4 -0.00314 -0.00076 0.00240
Ce5 0.00833 0.11365 0.00518
Ce6 0.00066 -0.00264 0.00010
Ce7 -0.02460 0.00366 0.01886
Ce8 0.03114 0.00153 -0.02736
Ce9 0.00014 -0.00547 -0.00164
Ce10 -0.00496 -0.21287 0.01691
Ce11 0.00525 -0.00525 -0.00282
Ce12 0.00237 0.00639 -0.00647
Tl1 -0.01885 -0.00380 0.01125
Tl2 0.00029 0.00047 0.00240
Tl3 0.00124 0.00158 -0.00225
Tl4 -0.00467 -0.00225 0.00148
Tl5 0.00168 0.00932 -0.00216
Tl6 0.00160 -0.00260 0.00021
Tl7 -0.00063 0.00083 0.00476
Tl8 0.00162 0.00015 -0.00158

Ce10 moved by -0.00002 -0.01500 0.00001
O1 -0.00247 0.00295 -0.00874
O2 0.00072 -0.00257 -0.00495
O3 -0.00036 -0.00162 0.00292
O4 0.00084 -0.00010 0.00031
O5 0.00188 -0.00007 -0.00013
O6 -0.00084 0.00050 -0.00065
O7 0.01041 0.00420 -0.00135
O8 0.00617 -0.00219 0.00713
O9 0.00002 -0.00521 0.00226
O10 -0.00095 0.00602 0.00051
O11 -0.00240 0.01261 0.00134
O12 0.00217 -0.00812 0.01305
O13 -0.00156 0.01060 -0.00366
O14 0.00131 -0.01821 -0.00259
O15 -0.00055 0.00002 0.00789
O16 0.00023 -0.00125 0.00336
O17 0.00189 0.01157 0.00029
O18 0.00488 -0.00414 -0.00344
O19 -0.00176 0.00443 -0.00404
O20 -0.00401 -0.00745 0.00050
O21 -0.00086 0.00051 0.00009
O22 0.00159 -0.00038 0.00240
O23 0.00167 -0.00084 0.00041
O24 -0.00146 0.00149 0.00159
O25 0.00036 -0.00033 0.00174
O26 0.00229 -0.01847 0.00158
O27 0.00124 0.00651 0.00087
O28 -0.00009 -0.00537 0.00276
O29 0.00087 -0.00002 0.00203
O30 -0.00037 -0.00056 0.00259
O31 0.00007 -0.02797 0.00087
O32 -0.00076 -0.02853 0.00070
O33 0.00020 0.00080 -0.00271
O34 0.00021 -0.00005 -0.00764
O35 0.00612 -0.01774 0.00032
O36 0.00184 -0.00115 0.00261
Zn1 -0.01100 -0.00876 0.00891
Zn2 0.00109 0.00162 0.00157
Zn3 -0.03345 -0.00189 0.01934
Zn4 0.01810 0.00292 0.01533
Zn5 0.00051 -0.00002 -0.00064
Zn6 0.00000 0.00241 -0.00206
Zn7 -0.00718 0.00861 -0.02158
Zn8 -0.00121 -0.00036 -0.00308
Ce1 0.02685 -0.00202 0.02054
Ce2 -0.02463 -0.00038 -0.02095
Ce3 -0.00417 -0.00632 -0.00228
Ce4 -0.00391 -0.01827 0.00328
Ce5 0.00145 -0.11392 0.00705
Ce6 0.00077 0.00639 -0.00076
Ce7 0.02524 -0.00280 -0.02394
Ce8 -0.02979 -0.00245 0.02186
Ce9 0.00005 -0.00213 -0.00265
Ce10 0.00022 0.20892 -0.01817
Ce11 -0.00077 0.01773 -0.00381
Ce12 0.00224 0.00298 -0.00692
Tl1 0.01171 -0.00170 -0.01742
Tl2 -0.00066 -0.00013 0.00024
Tl3 0.00266 -0.00241 -0.00150
Tl4 -0.00353 -0.00239 0.00359
Tl5 0.00041 0.00385 0.00152
Tl6 0.00161 -0.00283 -0.00015
Tl7 -0.00078 0.00133 0.00403
Tl8 -0.00028 0.00223 -0.00147

Ce10 moved by 0.00237 0.00181 0.01470
O1 -0.00073 0.00465 -0.00802
O2 0.00851 -0.00448 0.02562
O3 0.00016 -0.00017 -0.00303
O4 0.00059 -0.00035 -0.00593
O5 0.00156 0.00092 -0.00546
O6 -0.00108 0.00000 -0.00646
O7 0.01162 0.00529 -0.00821
O8 0.00903 0.00907 0.02657
O9 -0.00091 0.00037 -0.00604
O10 -0.00156 0.00039 -0.00370
O11 -0.00350 0.00002 0.01485
O12 0.00254 -0.00921 0.02047
O13 0.00074 0.00039 0.00152
O14 0.00409 0.00437 0.02806
O15 0.00086 -0.00094 -0.00720
O16 -0.00073 -0.00172 -0.00342
O17 0.00372 -0.00092 0.01279
O18 0.00415 -0.00218 -0.00287
O19 -0.01423 -0.00720 0.00332
O20 -0.00438 -0.00049 0.00902
O21 -0.00082 0.00026 -0.00578
O22 0.00234 -0.00066 -0.00293
O23 0.00143 -0.00066 -0.00503
O24 -0.00163 0.00215 -0.00358
O25 0.00136 -0.00004 -0.00360
O26 -0.00552 0.00505 0.03074
O27 0.00197 -0.00052 -0.00244
O28 0.00121 0.00043 -0.00352
O29 -0.00095 -0.00197 0.01700
O30 -0.00187 0.00228 0.01392
O31 0.00680 0.00198 0.02892
O32 -0.00846 0.00206 0.01940
O33 -0.00085 0.00170 -0.00381
O34 0.00087 0.00141 -0.00580
O35 0.00370 0.00105 0.03068
O36 -0.00057 -0.00111 -0.01281
Zn1 -0.01036 -0.00873 0.01450
Zn2 -0.00044 0.00189 0.00663
Zn3 -0.02359 -0.01041 0.01178
Zn4 0.01211 -0.01776 0.01284
Zn5 0.00041 -0.00022 0.00380
Zn6 0.00018 0.00144 0.00292
Zn7 0.02257 0.02541 0.01031
Zn8 -0.00144 -0.00448 0.00234
Ce1 0.01814 -0.02654 0.01841
Ce2 0.02077 0.02234 0.01977
Ce3 -0.00572 -0.00120 0.00871
Ce4 -0.00252 -0.01062 -0.02432
Ce5 0.00224 0.01269 -0.05805
Ce6 0.00032 0.00158 0.01274
Ce7 -0.02188 0.01790 0.01457
Ce8 -0.01991 -0.01869 0.01066
Ce9 0.00044 -0.00529 0.00880
Ce10 -0.01541 -0.01051 -0.22322
Ce11 0.01658 0.00536 -0.07069
Ce12 0.00200 0.00482 0.00276
Tl1 -0.01574 0.00699 0.01227
Tl2 0.00111 0.00069 0.00579
Tl3 0.00229 0.00000 -0.00091
Tl4 -0.00376 -0.00270 0.00642
Tl5 0.00104 0.00628 0.00327
Tl6 0.00211 -0.00271 0.00481
Tl7 -0.00130 0.00053 0.00752
Tl8 0.00035 0.00082 0.00244

Ce10 moved by -0.00237 -0.00181 -0.01470
O1 0.00012 0.00098 0.00444
O2 -0.00030 0.00789 -0.02769
O3 -0.00059 -0.00150 0.00866
O4 0.00086 0.00023 0.00585
O5 0.00199 -0.00103 0.00552
O6 -0.00060 0.00116 0.00400
O7 0.00922 0.00311 0.00516
O8 -0.00191 -0.00556 -0.02654
O9 0.00105 -0.00089 0.00986
O10 -0.00027 0.00162 0.00439
O11 -0.00057 0.00095 -0.01152
O12 -0.00258 0.00680 -0.02047
O13 -0.00944 -0.00304 -0.01119
O14 -0.00417 -0.00367 -0.02509
O15 -0.00104 0.00128 0.00750
O16 0.00082 -0.00043 0.00459
O17 0.00011 0.00032 -0.01318
O18 0.00080 -0.00335 0.00556
O19 0.00124 0.00680 -0.00966
O20 0.00309 -0.01262 -0.00663
O21 -0.00083 0.00087 0.00553
O22 0.00087 -0.00044 0.00751
O23 0.00217 -0.00136 0.00677
O24 -0.00138 0.00077 0.00677
O25 -0.00001 -0.00034 0.00804
O26 0.01070 -0.00478 -0.02334
O27 0.00064 0.00070 0.00409
O28 -0.00142 -0.00077 0.00848
O29 0.00246 0.00203 -0.00929
O30 0.00069 -0.00099 -0.01208
O31 -0.00492 -0.00207 -0.02831
O32 0.00602 -0.00230 -0.02270
O33 0.00129 0.00033 0.00326
O34 -0.00093 -0.00134 0.00693
O35 0.00102 0.00249 -0.03220
O36 0.00276 0.00270 0.00670
Zn1 -0.01127 -0.00909 0.00386
Zn2 0.00225 0.00114 -0.00317
Zn3 -0.00098 0.01632 -0.00389
Zn4 -0.01486 0.01213 -0.01205
Zn5 0.00053 0.00002 -0.00540
Zn6 -0.00030 0.00357 -0.00712
Zn7 -0.00320 -0.00761 -0.02304
Zn8 -0.00195 -0.00297 -0.01184
Ce1 -0.01930 0.02520 -0.02162
Ce2 -0.02128 -0.02091 -0.02274
Ce3 -0.00278 -0.00213 -0.01304
Ce4 -0.00450 -0.00847 0.03000
Ce5 0.00767 -0.01295 0.07037
Ce6 0.00113 0.00220 -0.01347
Ce7 0.02252 -0.01758 -0.01960
Ce8 0.02094 0.01824 -0.01579
Ce9 -0.00027 -0.00230 -0.01314
Ce10 0.01082 0.00716 0.22298
Ce11 -0.01207 0.00702 0.06397
Ce12 0.00262 0.00454 -0.01612
Tl1 0.00866 -0.01222 -0.01851
Tl2 -0.00146 -0.00034 -0.00313
Tl3 0.00162 -0.00085 -0.00286
Tl4 -0.00443 -0.00194 -0.00135
Tl5 0.00104 0.00691 -0.00394
Tl6 0.00110 -0.00271 -0.00476
Tl7 -0.00013 0.00163 0.00127
Tl8 0.00100 0.00156 -0.00548

Ce11 moved by 0.01500 0.00000 -0.00004
O1 -0.00197 -0.00156 0.00353
O2 -0.00820 0.00011 -0.00287
O3 -0.00069 -0.00105 0.00330
O4 0.00065 -0.00002 0.00005
O5 0.00209 -0.00022 -0.00001
O6 -0.00088 0.00063 -0.00119
O7 0.01054 0.00415 -0.00166
O8 -0.01156 0.00054 -0.00060
O9 -0.00007 -0.00021 0.00935
O10 -0.00099 0.00088 0.00255
O11 -0.00120 0.00026 -0.00136
O12 -0.01276 0.00034 0.00115
O13 -0.00212 -0.00036 -0.00389
O14 -0.01240 -0.00078 0.00192
O15 -0.00534 0.00018 -0.00007
O16 0.00458 -0.00107 0.00031
O17 0.00108 -0.00095 0.00052
O18 0.00099 -0.00107 -0.00532
O19 -0.00318 0.00665 -0.00197
O20 0.02109 -0.00813 -0.00028
O21 -0.00067 0.00048 -0.00068
O22 0.00164 -0.00052 0.00210
O23 0.00164 -0.00107 0.00078
O24 -0.00132 0.00144 0.00143
O25 0.00059 -0.00048 0.00151
O26 0.02867 -0.00667 -0.01485
O27 0.00124 -0.00012 -0.00184
O28 -0.00019 0.00052 -0.00556
O29 0.02872 0.00156 0.00309
O30 0.02359 -0.00028 0.00135
O31 0.01101 -0.00002 -0.00470
O32 0.00891 -0.00300 0.01026
O33 0.00669 0.00088 -0.00036
O34 -0.00516 -0.00002 0.00069
O35 0.02840 0.00025 0.01924
O36 -0.00376 0.00263 0.00297
Zn1 -0.01064 -0.00910 0.00910
Zn2 0.00084 0.00157 0.00191
Zn3 -0.00554 -0.01719 0.01653
Zn4 0.00606 0.02200 -0.01669
Zn5 0.00048 0.00010 -0.00038
Zn6 0.00004 0.00261 -0.00185
Zn7 0.01968 -0.00906 -0.01856
Zn8 0.00185 -0.00238 -0.00592
Ce1 0.00196 0.02551 -0.01966
Ce2 0.00266 -0.02386 -0.02103
Ce3 -0.00273 -0.00149 -0.00200
Ce4 -0.01728 -0.00789 0.00736
Ce5 0.01273 -0.00035 0.00634
Ce6 0.00520 0.00174 -0.00023
Ce7 0.00471 0.02588 0.02039
Ce8 0.00420 -0.02537 0.01763
Ce9 -0.00440 -0.00392 -0.00186
Ce10 0.12130 0.00132 -0.00641
Ce11 -0.24934 0.00627 -0.00611
Ce12 0.00078 0.00482 -0.00636
Tl1 0.00242 0.01164 0.00765
Tl2 -0.00081 -0.00016 0.00018
Tl3 -0.00071 0.00010 -0.00471
Tl4 -0.00413 -0.00220 0.00183
Tl5 0.00222 0.00643 -0.00055
Tl6 0.00151 -0.00271 0.00005
Tl7 -0.00052 0.00073 0.00481
Tl8 -0.00214 0.00117 -0.00026

Ce11 moved by -0.01500 0.00000 0.00004
O1 0.00131 0.00718 -0.00713
O2 0.01635 0.00176 -0.00012
O3 0.00025 -0.00062 0.00233
O4 0.00080 -0.00010 -0.00014
O5 0.00145 0.00011 0.00005
O6 -0.00080 0.00053 -0.00128
O7 0.01031 0.00424 -0.00140
O8 0.01855 0.00396 0.00018
O9 0.00017 -0.00028 -0.00555
O10 -0.00084 0.00111 -0.00186
O11 -0.00267 0.00069 0.00471
O12 0.01283 -0.00136 0.00010
O13 -0.00630 -0.00224 -0.00576
O14 0.01236 0.00044 0.00183
O15 0.00519 0.00013 0.00033
O16 -0.00451 -0.00108 0.00081
O17 0.00251 0.00033 -0.00089
O18 0.00395 -0.00446 0.00790
O19 -0.00993 -0.00714 -0.00425
O20 -0.02234 -0.00500 0.00297
O21 -0.00098 0.00066 0.00042
O22 0.00156 -0.00057 0.00248
O23 0.00196 -0.00094 0.00096
O24 -0.00169 0.00148 0.00175
O25 0.00076 0.00009 0.00289
O26 -0.02827 0.00730 0.02349
O27 0.00137 0.00028 0.00351
O28 0.00003 -0.00085 0.01059
O29 -0.02725 -0.00165 0.00434
O30 -0.02482 0.00177 0.00036
O31 -0.01243 0.00015 0.00466
O32 -0.00785 0.00294 -0.01318
O33 -0.00628 0.00116 -0.00022
O34 0.00513 0.00011 0.00043
O35 -0.01915 0.00336 -0.01885
O36 0.00595 -0.00100 -0.00904
Zn1 -0.01098 -0.00873 0.00927
Zn2 0.00096 0.00146 0.00156
Zn3 -0.01903 0.02278 -0.00832
Zn4 -0.00876 -0.02781 0.01767
Zn5 0.00047 -0.00029 -0.00121
Zn6 -0.00016 0.00239 -0.00232
Zn7 -0.00059 0.02684 0.00583
Zn8 -0.00523 -0.00503 -0.00360
Ce1 -0.00309 -0.02695 0.01654
Ce2 -0.00303 0.02538 0.01825
Ce3 -0.00579 -0.00182 -0.00227
Ce4 0.01018 -0.01113 -0.00189
Ce5 -0.00287 -0.00005 0.00587
Ce6 -0.00377 0.00202 -0.00045
Ce7 -0.00422 -0.02578 -0.02553
Ce8 -0.00307 0.02515 -0.02299
Ce9 0.00459 -0.00368 -0.00243
Ce10 -0.12576 -0.00430 0.00445
Ce11 0.25390 0.00553 -0.00266
Ce12 0.00383 0.00455 -0.00697
Tl1 -0.00931 -0.01675 -0.01384
Tl2 0.00045 0.00051 0.00248
Tl3 0.00459 -0.00089 0.00085
Tl4 -0.00406 -0.00243 0.00324
Tl5 -0.00013 0.00674 -0.00010
Tl6 0.00171 -0.00271 0.00002
Tl7 -0.00090 0.00142 0.00399
Tl8 0.00346 0.00119 -0.00277

Ce11 moved by 0.00002 0.01500 -0.00001
O1 -0.00308 0.00312 0.00280
O2 0.00542 -0.00099 -0.00267
O3 -0.00050 -0.00075 0.00337
O4 0.00061 0.00004 0.00057
O5 0.00206 -0.00021 0.00103
O6 -0.00080 0.00069 -0.00082
O7 0.01032 0.00385 -0.00085
O8 0.00015 0.00561 -0.00063
O9 0.00012 0.00433 0.00286
O10 -0.00093 -0.00363 0.00066
O11 -0.00134 -0.01305 0.00035
O12 0.00045 0.00156 0.00200
O13 0.00011 -0.00968 -0.00701
O14 0.00040 -0.00103 -0.00037
O15 0.00003 0.00039 -0.00192
O16 -0.00036 -0.00090 -0.00655
O17 0.00092 -0.01272 -0.00188
O18 0.00288 -0.00193 0.00246
O19 -0.00476 -0.01531 -0.00845
O20 -0.00097 0.00899 -0.00367
O21 -0.00077 0.00070 0.00055
O22 0.00157 -0.00063 0.00291
O23 0.00182 -0.00114 0.00173
O24 -0.00149 0.00131 0.00281
O25 0.00051 -0.00043 0.00269
O26 0.00096 0.01514 0.00339
O27 0.00138 -0.00599 0.00123
O28 -0.00007 0.00472 0.00359
O29 0.00206 0.03290 0.01075
O30 0.00073 0.01903 -0.01191
O31 0.00389 0.02734 0.00389
O32 -0.00352 0.02725 0.00138
O33 0.00022 0.00077 0.00900
O34 -0.00010 0.00001 0.00414
O35 0.00207 0.01757 -0.00558
O36 0.00106 0.00120 -0.00502
Zn1 -0.01083 -0.00901 0.00863
Zn2 0.00105 0.00142 0.00121
Zn3 -0.02564 0.00281 -0.00195
Zn4 0.01790 -0.01107 -0.01134
Zn5 0.00043 0.00005 -0.00132
Zn6 0.00004 0.00261 -0.00270
Zn7 0.00439 0.01138 -0.00038
Zn8 -0.00162 -0.00535 -0.00463
Ce1 0.02356 0.00378 -0.02344
Ce2 -0.02594 -0.00093 0.01775
Ce3 -0.00418 0.00000 -0.00330
Ce4 -0.00371 0.10780 0.01982
Ce5 0.00349 0.00834 0.00890
Ce6 0.00065 0.00028 -0.00175
Ce7 0.02642 -0.00085 0.01666
Ce8 -0.02690 0.00496 -0.02689
Ce9 0.00012 -0.00817 -0.00377
Ce10 -0.00465 -0.01305 0.00020
Ce11 0.00233 -0.22308 0.01078
Ce12 0.00240 0.00925 -0.00806
Tl1 -0.00100 -0.00036 0.00115
Tl2 0.00049 0.00057 0.00205
Tl3 0.00234 0.00629 -0.00588
Tl4 -0.00423 -0.00224 0.00153
Tl5 0.00125 0.00762 -0.00073
Tl6 0.00142 -0.00269 -0.00059
Tl7 -0.00078 0.00088 0.00432
Tl8 0.00018 0.00065 -0.00297

Ce11 moved by -0.00002 -0.01500 0.00001
O1 0.00250 0.00244 -0.00642
O2 0.00270 0.00327 -0.00031
O3 0.00007 -0.00093 0.00230
O4 0.00083 -0.00016 -0.00064
O5 0.00148 0.00010 -0.00096
O6 -0.00087 0.00046 -0.00164
O7 0.01051 0.00454 -0.00217
O8 0.00692 -0.00156 0.00021
O9 -0.00003 -0.00482 0.00085
O10 -0.00093 0.00562 0.00008
O11 -0.00299 0.01398 0.00313
O12 -0.00039 -0.00288 -0.00092
O13 -0.00898 0.00709 -0.00281
O14 -0.00042 0.00100 0.00393
O15 -0.00018 -0.00010 0.00217
O16 0.00044 -0.00126 0.00781
O17 0.00319 0.01208 0.00162
O18 0.00205 -0.00365 0.00025
O19 -0.00797 0.01495 0.00169
O20 -0.00047 -0.02449 0.00771
O21 -0.00087 0.00043 -0.00080
O22 0.00165 -0.00046 0.00169
O23 0.00178 -0.00087 0.00002
O24 -0.00152 0.00162 0.00041
O25 0.00084 0.00005 0.00175
O26 0.00275 -0.01531 0.00298
O27 0.00125 0.00614 0.00050
O28 -0.00009 -0.00503 0.00133
O29 -0.00065 -0.03593 -0.00523
O30 -0.00191 -0.01407 0.01166
O31 -0.00261 -0.02728 -0.00288
O32 0.00234 -0.02724 -0.00361
O33 0.00019 0.00128 -0.00938
O34 0.00007 0.00011 -0.00300
O35 0.00370 -0.01406 0.00369
O36 0.00112 0.00048 -0.00093
Zn1 -0.01080 -0.00881 0.00972
Zn2 0.00076 0.00162 0.00223
Zn3 0.00129 0.00344 0.00996
Zn4 -0.02109 0.00606 0.01221
Zn5 0.00052 -0.00025 -0.00030
Zn6 -0.00016 0.00240 -0.00150
Zn7 0.01468 0.00582 -0.01257
Zn8 -0.00177 -0.00205 -0.00495
Ce1 -0.02396 -0.00589 0.02016
Ce2 0.02629 0.00307 -0.02062
Ce3 -0.00434 -0.00331 -0.00103
Ce4 -0.00323 -0.12779 -0.01389
Ce5 0.00643 -0.00871 0.00357
Ce6 0.00078 0.00347 0.00108
Ce7 -0.02663 0.00166 -0.02179
Ce8 0.02718 -0.00582 0.02133
Ce9 0.00007 0.00056 -0.00060
Ce10 -0.00006 0.00991 -0.00183
Ce11 0.00226 0.23803 -0.01367
Ce12 0.00223 0.00012 -0.00540
Tl1 -0.00588 -0.00511 -0.00756
Tl2 -0.00087 -0.00023 0.00057
Tl3 0.00160 -0.00713 0.00227
Tl4 -0.00398 -0.00239 0.00352
Tl5 0.00083 0.00556 0.00007
Tl6 0.00179 -0.00274 0.00064
Tl7 -0.00063 0.00128 0.00446
Tl8 0.00118 0.00174 -0.00010

Ce11 moved by 0.00237 0.00181 0.01470
O1 0.00078 0.00355 -0.00779
O2 0.00420 -0.00823 0.00677
O3 0.00018 -0.00031 -0.00231
O4 0.00110 -0.00027 -0.00581
O5 0.00060 0.00098 -0.00709
O6 -0.00105 -0.00004 -0.00590
O7 0.01185 0.00537 -0.00877
O8 0.00453 0.01098 0.00840
O9 0.00139 0.00095 -0.00379
O10 -0.00035 -0.00011 -0.00318
O11 0.00364 -0.00139 0.01109
O12 -0.00134 -0.00267 0.01249
O13 -0.00571 0.00411 0.00352
O14 -0.00178 0.00114 0.01277
O15 -0.00075 -0.00025 -0.00438
O16 0.00029 -0.00245 -0.00786
O17 -0.00290 -0.00219 0.01040
O18 0.00157 -0.00171 -0.00372
O19 -0.00833 -0.00678 0.00431
O20 -0.00060 0.00019 0.03278
O21 -0.00147 0.00019 -0.00599
O22 0.00149 -0.00057 -0.00309
O23 0.00155 -0.00061 -0.00454
O24 -0.00158 0.00205 -0.00401
O25 0.00165 -0.00004 -0.00340
O26 -0.00570 0.00591 0.03663
O27 0.00063 -0.00125 -0.00325
O28 -0.00158 0.00119 -0.00541
O29 0.00556 0.01323 0.04244
O30 0.00379 0.00053 0.03008
O31 -0.00394 0.00480 0.02863
O32 0.00883 0.00494 0.02483
O33 0.00090 0.00305 -0.00626
O34 -0.00064 0.00066 -0.00283
O35 0.01642 -0.00027 0.03796
O36 -0.00028 -0.00024 -0.00795
Zn1 -0.01052 -0.00877 0.01435
Zn2 -0.00052 0.00204 0.00691
Zn3 0.00037 -0.01411 0.01288
Zn4 -0.01696 -0.01420 0.01080
Zn5 0.00081 -0.00032 0.00389
Zn6 -0.00007 0.00148 0.00295
Zn7 0.00276 0.01869 -0.00075
Zn8 -0.00135 -0.00313 -0.00077
Ce1 -0.01384 -0.01633 0.00887
Ce2 -0.02492 0.01517 0.01816
Ce3 -0.00500 -0.00114 0.00712
Ce4 -0.00207 -0.01399 -0.05682
Ce5 0.00649 0.00015 -0.02068
Ce6 0.00158 0.00153 0.01036
Ce7 0.02678 0.02296 0.02268
Ce8 0.01671 -0.02348 0.01279
Ce9 -0.00060 -0.00600 0.01145
Ce10 0.01943 -0.00206 -0.06950
Ce11 -0.03978 -0.00837 -0.23276
Ce12 0.00183 0.00540 0.00478
Tl1 0.00357 0.01065 0.00501
Tl2 0.00015 0.00025 0.00460
Tl3 0.00283 -0.00240 0.00222
Tl4 -0.00401 -0.00257 0.00627
Tl5 0.00070 0.00585 0.00167
Tl6 0.00228 -0.00280 0.00477
Tl7 -0.00109 0.00074 0.00738
Tl8 0.00150 0.00039 0.00562

Ce11 moved by -0.00237 -0.00181 -0.01470
O1 -0.00141 0.00203 0.00424
O2 0.00388 0.01031 -0.00966
O3 -0.00062 -0.00136 0.00796
O4 0.00034 0.00015 0.00572
O5 0.00292 -0.00109 0.00710
O6 -0.00062 0.00121 0.00342
O7 0.00899 0.00303 0.00571
O8 0.00245 -0.00674 -0.00876
O9 -0.00132 -0.00148 0.00751
O10 -0.00150 0.00213 0.00385
O11 -0.00765 0.00241 -0.00775
O12 0.00148 0.00147 -0.01142
O13 -0.00286 -0.00671 -0.01314
O14 0.00181 -0.00130 -0.00916
O15 0.00062 0.00056 0.00461
O16 -0.00023 0.00032 0.00913
O17 0.00666 0.00164 -0.01083
O18 0.00335 -0.00382 0.00637
O19 -0.00463 0.00637 -0.01058
O20 -0.00067 -0.01406 -0.02998
O21 -0.00017 0.00094 0.00573
O22 0.00173 -0.00052 0.00766
O23 0.00204 -0.00141 0.00627
O24 -0.00144 0.00086 0.00719
O25 -0.00030 -0.00035 0.00782
O26 0.00825 -0.00578 -0.02973
O27 0.00200 0.00144 0.00491
O28 0.00145 -0.00155 0.01043
O29 -0.00413 -0.01545 -0.03642
O30 -0.00505 0.00154 -0.02863
O31 0.00349 -0.00484 -0.02860
O32 -0.00924 -0.00510 -0.02740
O33 -0.00052 -0.00107 0.00573
O34 0.00063 -0.00057 0.00391
O35 -0.00841 0.00373 -0.03857
O36 0.00244 0.00188 0.00198
Zn1 -0.01110 -0.00905 0.00402
Zn2 0.00230 0.00100 -0.00344
Zn3 -0.02477 0.01986 -0.00484
Zn4 0.01395 0.00882 -0.01010
Zn5 0.00014 0.00012 -0.00549
Zn6 -0.00004 0.00353 -0.00713
Zn7 0.01636 -0.00120 -0.01221
Zn8 -0.00203 -0.00427 -0.00879
Ce1 0.01305 0.01461 -0.01169
Ce2 0.02532 -0.01350 -0.02095
Ce3 -0.00352 -0.00219 -0.01142
Ce4 -0.00497 -0.00528 0.06254
Ce5 0.00337 -0.00052 0.03301
Ce6 -0.00017 0.00224 -0.01103
Ce7 -0.02719 -0.02298 -0.02803
Ce8 -0.01606 0.02329 -0.01802
Ce9 0.00081 -0.00157 -0.01584
Ce10 -0.02397 -0.00103 0.06759
Ce11 0.04414 0.02362 0.22821
Ce12 0.00280 0.00394 -0.01816
Tl1 -0.01035 -0.01578 -0.01134
Tl2 -0.00053 0.00009 -0.00197
Tl3 0.00104 0.00155 -0.00603
Tl4 -0.00420 -0.00206 -0.00122
Tl5 0.00139 0.00733 -0.00235
Tl6 0.00093 -0.00262 -0.00471
Tl7 -0.00033 0.00142 0.00140
Tl8 -0.00014 0.00196 -0.00862

Ce12 moved by 0.01500 0.00000 -0.00004
O1 -0.00069 0.00303 -0.00183
O2 0.00401 0.00106 -0.00113
O3 -0.00179 -0.00350 0.00913
O4 -0.00172 -0.00545 -0.00093
O5 0.00857 -0.00008 -0.00306
O6 -0.01495 0.00553 -0.00281
O7 0.05093 0.02173 -0.03591
O8 0.00336 0.00213 0.00005
O9 -0.00149 0.00008 0.00294
O10 0.01983 0.00205 0.01201
O11 -0.00270 0.00020 -0.00618
O12 -0.00586 -0.00059 0.00096
O13 -0.00421 -0.00136 -0.00494
O14 -0.00610 -0.00014 0.00239
O15 -0.01236 0.00266 0.00197
O16 0.02375 0.00009 -0.00128
O17 0.00180 -0.00013 0.00754
O18 0.00269 -0.00283 0.00152
O19 -0.00638 -0.00029 -0.00291
O20 -0.00052 -0.00648 0.00133
O21 0.00158 0.00407 0.00124
O22 0.03495 -0.00348 0.02555
O23 -0.00868 -0.00351 -0.00137
O24 0.01688 0.00254 -0.00276
O25 -0.00178 0.00357 0.00711
O26 0.00193 0.00002 0.00346
O27 0.02221 0.00097 0.00397
O28 0.00149 -0.00057 0.00030
O29 0.00567 0.00008 0.00378
O30 0.00286 0.00055 0.00106
O31 0.00056 0.00005 0.00309
O32 -0.00062 0.00010 -0.00339
O33 0.02649 -0.00140 -0.00082
O34 -0.01240 -0.00214 0.00257
O35 0.00276 0.00184 -0.00079
O36 0.00080 0.00020 -0.00290
Zn1 0.00231 0.00368 0.00071
Zn2 0.00403 -0.01633 0.01587
Zn3 -0.01223 0.00305 0.00375
Zn4 -0.00141 -0.00266 0.00011
Zn5 -0.00837 -0.00223 -0.01654
Zn6 0.00460 -0.00561 -0.00701
Zn7 0.00969 0.00871 -0.00671
Zn8 -0.00172 -0.00368 -0.00612
Ce1 0.00606 -0.02568 0.02076
Ce2 0.00627 0.02641 0.01982
Ce3 0.11557 -0.00049 -0.02252
Ce4 -0.00768 -0.00960 0.00256
Ce5 0.00954 -0.00017 0.00566
Ce6 0.00905 0.00146 -0.00005
Ce7 0.00187 -0.02783 -0.02294
Ce8 0.00201 0.02637 -0.02431
Ce9 -0.01394 -0.00351 0.00114
Ce10 -0.00074 -0.00149 -0.00152
Ce11 0.00067 0.00627 -0.00366
Ce12 -0.27528 -0.01243 0.01205
Tl1 -0.00335 -0.00281 -0.00333
Tl2 0.00063 0.00094 0.00119
Tl3 0.00193 -0.00042 -0.00195
Tl4 -0.00017 -0.00290 0.00224
Tl5 0.00090 0.00641 -0.00140
Tl6 0.00045 0.01042 0.01077
Tl7 -0.00240 0.00244 0.00366
Tl8 0.00090 0.00120 -0.00114

Ce12 moved by -0.01500 0.00000 0.00004
O1 0.00009 0.00256 -0.00176
O2 0.00413 0.00097 -0.00186
O3 0.00138 0.00186 -0.00351
O4 0.00337 0.00527 0.00081
O5 -0.00511 -0.00004 0.00316
O6 0.01338 -0.00453 0.00044
O7 -0.02942 -0.01234 0.03068
O8 0.00364 0.00216 -0.00049
O9 0.00178 -0.00057 0.00086
O10 -0.01826 0.00006 -0.00934
O11 -0.00137 0.00074 0.00944
O12 0.00594 -0.00060 0.00014
O13 -0.00443 -0.00126 -0.00479
O14 0.00608 -0.00004 0.00121
O15 0.01221 -0.00257 -0.00181
O16 -0.02368 -0.00230 0.00260
O17 0.00201 -0.00051 -0.00799
O18 0.00224 -0.00272 0.00113
O19 -0.00653 -0.00003 -0.00351
O20 -0.00067 -0.00660 0.00097
O21 -0.00344 -0.00306 -0.00157
O22 -0.03522 0.00271 -0.02349
O23 0.01229 0.00171 0.00324
O24 -0.02001 0.00027 0.00593
O25 0.00318 -0.00396 -0.00279
O26 0.00186 0.00004 0.00285
O27 -0.02205 -0.00070 -0.00096
O28 -0.00183 0.00026 0.00471
O29 -0.00421 0.00001 0.00402
O30 -0.00409 0.00070 0.00085
O31 0.00053 -0.00005 -0.00189
O32 -0.00039 -0.00021 0.00138
O33 -0.02610 0.00343 0.00061
O34 0.01239 0.00248 -0.00154
O35 0.00287 0.00178 -0.00109
O36 0.00140 0.00144 -0.00313
Zn1 -0.02403 -0.02144 0.01761
Zn2 -0.00222 0.01971 -0.01265
Zn3 -0.01227 0.00291 0.00428
Zn4 -0.00147 -0.00272 0.00067
Zn5 0.00934 0.00202 0.01503
Zn6 -0.00498 0.01057 0.00287
Zn7 0.00943 0.00877 -0.00617
Zn8 -0.00167 -0.00372 -0.00342
Ce1 -0.00716 0.02339 -0.02339
Ce2 -0.00657 -0.02404 -0.02211
Ce3 -0.12497 -0.00280 0.01798
Ce4 0.00066 -0.00948 0.00319
Ce5 0.00034 -0.00018 0.00674
Ce6 -0.00764 0.00225 -0.00066
Ce7 -0.00140 0.02882 0.01830
Ce8 -0.00093 -0.02745 0.01941
Ce9 0.01419 -0.00385 -0.00559
Ce10 -0.00390 -0.00161 -0.00035
Ce11 0.00372 0.00610 -0.00310
Ce12 0.28273 0.02012 -0.02478
Tl1 -0.00353 -0.00247 -0.00298
Tl2 -0.00101 -0.00060 0.00144
Tl3 0.00197 -0.00043 -0.00179
Tl4 -0.00806 -0.00173 0.00281
Tl5 0.00119 0.00677 0.00077
Tl6 0.00296 -0.01605 -0.01080
Tl7 0.00099 -0.00027 0.00515
Tl8 0.00044 0.00117 -0.00190

Ce12 moved by 0.00002 0.01500 -0.00001
O1 -0.00023 0.00302 -0.00191
O2 0.00412 0.00112 -0.00139
O3 -0.00247 -0.00207 0.00783
O4 0.00603 -0.01320 -0.00155
O5 0.00432 -0.00216 0.00330
O6 -0.00491 -0.00303 -0.00171
O7 0.02778 0.03200 -0.02622
O8 0.00350 0.00212 -0.00041
O9 0.00299 -0.01185 0.00435
O10 -0.00117 0.02424 -0.00187
O11 -0.00200 0.00560 0.00139
O12 0.00004 -0.00073 -0.00227
O13 -0.00432 -0.00119 -0.00496
O14 -0.00012 -0.00009 0.00409
O15 0.00017 -0.00158 0.00151
O16 0.00075 0.01776 0.01007
O17 0.00184 0.00360 -0.00069
O18 0.00258 -0.00263 0.00156
O19 -0.00650 -0.00002 -0.00335
O20 -0.00055 -0.00646 0.00065
O21 -0.00424 -0.01010 -0.00227
O22 0.00271 0.01718 -0.00055
O23 0.00498 0.00204 0.00213
O24 -0.00405 0.03894 0.02759
O25 0.00115 0.00585 -0.00090
O26 0.00193 -0.00006 0.00318
O27 0.00011 0.02564 -0.00054
O28 -0.00251 -0.01215 0.00479
O29 0.00051 -0.00064 -0.00424
O30 -0.00023 0.00039 0.00782
O31 0.00050 -0.00570 0.00067
O32 -0.00054 -0.00607 -0.00061
O33 0.00035 0.02342 0.00412
O34 -0.00047 0.00231 -0.00155
O35 0.00279 0.00162 -0.00092
O36 0.00073 0.00022 -0.00313
Zn1 -0.00216 0.00326 0.00184
Zn2 -0.00501 0.00666 -0.00298
Zn3 -0.01222 0.00296 0.00399
Zn4 -0.00149 -0.00268 0.00046
Zn5 -0.00200 -0.00677 -0.01332
Zn6 -0.01780 0.00423 0.01235
Zn7 0.00954 0.00880 -0.00648
Zn8 -0.00162 -0.00377 -0.00563
Ce1 -0.02805 -0.00007 -0.02164
Ce2 0.02586 0.00781 0.02082
Ce3 -0.00351 -0.01609 0.00054
Ce4 -0.00347 -0.01359 0.00348
Ce5 0.00484 -0.00182 0.00658
Ce6 0.00024 0.01066 -0.00084
Ce7 -0.02467 0.00724 0.02045
Ce8 0.02742 0.00023 -0.02383
Ce9 0.00193 0.10851 -0.02449
Ce10 -0.00245 0.00016 -0.00099
Ce11 0.00233 0.01076 -0.00319
Ce12 -0.01493 -0.25603 -0.00349
Tl1 -0.00348 -0.00255 -0.00318
Tl2 0.00044 0.00101 0.00153
Tl3 0.00200 -0.00048 -0.00166
Tl4 -0.00298 -0.00338 0.00205
Tl5 0.00100 0.00654 0.00010
Tl6 0.01542 -0.00438 0.01134
Tl7 -0.00094 0.00437 0.00455
Tl8 0.00028 0.00115 -0.00224

Ce12 moved by -0.00002 -0.01500 0.00001
O1 -0.00038 0.00258 -0.00170
O2 0.00403 0.00090 -0.00159
O3 0.00208 0.00044 -0.00222
O4 -0.00474 0.01323 0.00159
O5 -0.00081 0.00212 -0.00333
O6 0.00321 0.00441 -0.00076
O7 -0.00624 -0.02380 0.02206
O8 0.00350 0.00218 -0.00001
O9 -0.00313 0.01135 -0.00068
O10 -0.00079 -0.02224 0.00268
O11 -0.00208 -0.00465 0.00201
O12 0.00004 -0.00043 0.00338
O13 -0.00433 -0.00143 -0.00477
O14 0.00009 -0.00011 -0.00046
O15 -0.00031 0.00207 -0.00120
O16 -0.00059 -0.01659 -0.00703
O17 0.00198 -0.00423 0.00035
O18 0.00235 -0.00292 0.00108
O19 -0.00641 -0.00029 -0.00309
O20 -0.00064 -0.00661 0.00163
O21 0.00282 0.01125 0.00216
O22 0.00037 -0.01842 0.00515
O23 -0.00148 -0.00427 -0.00044
O24 0.00131 -0.03971 -0.02705
O25 0.00020 -0.00634 0.00534
O26 0.00188 0.00012 0.00312
O27 0.00260 -0.02548 0.00248
O28 0.00257 0.01185 0.00007
O29 0.00094 0.00074 0.01189
O30 -0.00100 0.00085 -0.00601
O31 0.00061 0.00570 0.00049
O32 -0.00050 0.00596 -0.00143
O33 0.00016 -0.02376 -0.00335
O34 0.00046 -0.00238 0.00273
O35 0.00281 0.00199 -0.00097
O36 0.00147 0.00142 -0.00291
Zn1 -0.01949 -0.02124 0.01653
Zn2 0.00678 -0.00390 0.00646
Zn3 -0.01228 0.00300 0.00404
Zn4 -0.00140 -0.00270 0.00033
Zn5 0.00295 0.00661 0.01190
Zn6 0.01804 0.00085 -0.01680
Zn7 0.00958 0.00868 -0.00639
Zn8 -0.00177 -0.00364 -0.00390
Ce1 0.02762 -0.00154 0.01895
Ce2 -0.02545 -0.00613 -0.02308
Ce3 -0.00482 0.01284 -0.00496
Ce4 -0.00355 -0.00550 0.00227
Ce5 0.00505 0.00146 0.00577
Ce6 0.00113 -0.00693 0.00009
Ce7 0.02443 -0.00694 -0.02498
Ce8 -0.02705 -0.00061 0.01895
Ce9 -0.00169 -0.11713 0.02005
Ce10 -0.00220 -0.00324 -0.00087
Ce11 0.00207 0.00162 -0.00349
Ce12 0.01841 0.26924 -0.01008
Tl1 -0.00341 -0.00273 -0.00314
Tl2 -0.00082 -0.00068 0.00110
Tl3 0.00190 -0.00036 -0.00208
Tl4 -0.00521 -0.00125 0.00304
Tl5 0.00109 0.00664 -0.00076
Tl6 -0.01244 -0.00084 -0.01140
Tl7 -0.00048 -0.00223 0.00422
Tl8 0.00107 0.00123 -0.00077

Ce12 moved by 0.00237 0.00181 0.01470
O1 0.00041 0.00257 -0.00776
O2 0.00524 0.00189 -0.00821
O3 0.00307 0.00225 -0.00468
O4 0.00431 0.00085 0.00652
O5 -0.00192 0.00479 -0.00891
O6 0.00008 0.00651 0.00692
O7 -0.02678 -0.02432 0.06729
O8 0.00327 0.00171 -0.00507
O9 -0.00325 -0.00165 0.01353
O10 -0.00200 0.00236 0.03171
O11 -0.00451 0.00031 -0.00750
O12 -0.00061 -0.00126 -0.00373
O13 -0.00432 -0.00106 -0.01150
O14 -0.00046 0.00068 -0.00221
O15 -0.00161 -0.00345 0.01145
O16 0.00199 -0.00428 0.02852
O17 0.00318 -0.00022 -0.00695
O18 0.00262 -0.00372 -0.00326
O19 -0.00569 0.00056 -0.01151
O20 -0.00022 -0.00628 -0.00509
O21 -0.00236 0.00248 0.00827
O22 0.02244 -0.00547 0.05503
O23 0.00435 -0.00339 0.00913
O24 -0.00588 0.02280 0.05402
O25 0.00469 -0.00372 -0.00793
O26 0.00282 -0.00047 -0.00154
O27 0.00866 0.00191 0.02670
O28 0.00357 -0.00147 0.01358
O29 0.00104 -0.00207 -0.00485
O30 -0.00059 0.00177 -0.00568
O31 0.00133 -0.00045 -0.00308
O32 -0.00134 -0.00010 -0.00527
O33 0.00310 0.00702 0.02402
O34 -0.00165 0.00384 0.01163
O35 0.00251 0.00080 -0.00690
O36 0.00030 0.00140 -0.00955
Zn1 -0.02324 -0.02239 0.01633
Zn2 0.01101 -0.01405 0.00877
Zn3 -0.01199 0.00333 0.00925
Zn4 -0.00174 -0.00330 0.00594
Zn5 0.00055 -0.00075 0.02728
Zn6 -0.01509 0.01395 0.00588
Zn7 0.00873 0.00873 -0.00138
Zn8 -0.00152 -0.00330 -0.00003
Ce1 0.02177 -0.02403 0.01815
Ce2 0.02424 0.02605 0.01987
Ce3 0.03176 -0.00041 -0.06921
Ce4 -0.00399 -0.00962 0.01868
Ce5 0.00445 -0.00098 0.01842
Ce6 0.00108 0.00146 -0.02724
Ce7 -0.02172 0.02091 0.01539
Ce8 -0.01992 -0.01896 0.01367
Ce9 0.00052 0.03032 -0.06478
Ce10 -0.00274 -0.00110 0.00845
Ce11 0.00231 0.00547 0.00818
Ce12 -0.02694 -0.02674 -0.31488
Tl1 -0.00444 -0.00184 0.00208
Tl2 -0.00028 -0.00041 0.00446
Tl3 0.00264 0.00047 0.00364
Tl4 -0.00567 -0.00264 0.00641
Tl5 0.00115 0.00658 0.00410
Tl6 0.01379 0.00949 0.01550
Tl7 -0.00138 -0.00068 0.00677
Tl8 0.00100 0.00139 0.00322

Ce12 moved by -0.00237 -0.00181 -0.01470
O1 -0.00103 0.00303 0.00417
O2 0.00290 0.00015 0.00526
O3 -0.00355 -0.00396 0.01032
O4 -0.00283 -0.00094 -0.00668
O5 0.00547 -0.00494 0.00900
O6 -0.00170 -0.00531 -0.00943
O7 0.05038 0.03471 -0.07312
O8 0.00373 0.00257 0.00466
O9 0.00337 0.00112 -0.00972
O10 0.00180 -0.00028 -0.03010
O11 0.00039 0.00064 0.01081
O12 0.00067 0.00006 0.00489
O13 -0.00433 -0.00157 0.00179
O14 0.00041 -0.00085 0.00588
O15 0.00141 0.00377 -0.01115
O16 -0.00183 0.00355 -0.02653
O17 0.00066 -0.00041 0.00660
O18 0.00232 -0.00183 0.00593
O19 -0.00722 -0.00087 0.00511
O20 -0.00097 -0.00680 0.00740
O21 0.00066 -0.00137 -0.00863
O22 -0.02236 0.00477 -0.05210
O23 -0.00077 0.00133 -0.00748
O24 0.00324 -0.02276 -0.05223
O25 -0.00337 0.00336 0.01236
O26 0.00098 0.00054 0.00788
O27 -0.00680 -0.00165 -0.02440
O28 -0.00376 0.00111 -0.00858
O29 0.00043 0.00211 0.01257
O30 -0.00062 -0.00050 0.00757
O31 -0.00021 0.00043 0.00432
O32 0.00030 -0.00003 0.00329
O33 -0.00259 -0.00581 -0.02380
O34 0.00156 -0.00376 -0.01045
O35 0.00309 0.00281 0.00506
O36 0.00190 0.00023 0.00354
Zn1 0.00170 0.00466 0.00206
Zn2 -0.00935 0.01731 -0.00534
Zn3 -0.01252 0.00263 -0.00124
Zn4 -0.00115 -0.00207 -0.00518
Zn5 0.00047 0.00062 -0.02922
Zn6 0.01517 -0.00906 -0.01008
Zn7 0.01039 0.00875 -0.01151
Zn8 -0.00186 -0.00411 -0.00953
Ce1 -0.02234 0.02173 -0.02093
Ce2 -0.02387 -0.02365 -0.02218
Ce3 -0.04025 -0.00291 0.06503
Ce4 -0.00307 -0.00950 -0.01292
Ce5 0.00545 0.00062 -0.00611
Ce6 0.00035 0.00230 0.02658
Ce7 0.02158 -0.02013 -0.02018
Ce8 0.02053 0.01814 -0.01887
Ce9 -0.00030 -0.03795 0.06059
Ce10 -0.00189 -0.00199 -0.01039
Ce11 0.00209 0.00694 -0.01494
Ce12 0.03051 0.03578 0.30418
Tl1 -0.00244 -0.00346 -0.00843
Tl2 -0.00009 0.00075 -0.00183
Tl3 0.00125 -0.00132 -0.00741
Tl4 -0.00252 -0.00199 -0.00135
Tl5 0.00094 0.00661 -0.00478
Tl6 -0.01078 -0.01513 -0.01563
Tl7 -0.00002 0.00285 0.00202
Tl8 0.00034 0.00098 -0.00628

Tl1 moved by 0.01500 0.00000 -0.00004
O1 -0.00118 0.00554 -0.00288
O2 0.03170 0.00118 -0.02014
O3 0.00036 -0.00099 0.00062
O4 0.00135 -0.00023 0.00118
O5 0.00222 -0.00009 0.00133
O6 -0.00086 0.00075 -0.00105
O7 0.01050 0.00417 -0.00099
O8 0.00478 0.00135 -0.00171
O9 0.00008 -0.00019 0.00248
O10 -0.00088 0.00095 0.00087
O11 0.00013 0.00006 0.00233
O12 0.00024 -0.00086 0.00170
O13 0.00256 0.00083 -0.00882
O14 0.00015 0.00042 0.00645
O15 -0.00002 0.00009 0.00064
O16 -0.00001 -0.00113 0.00101
O17 -0.00080 -0.00064 0.00062
O18 0.00567 -0.00581 0.00144
O19 -0.01242 0.00082 -0.00393
O20 -0.00129 -0.00634 -0.00002
O21 -0.00106 0.00060 0.00040
O22 0.00154 -0.00069 0.00284
O23 0.00177 -0.00099 0.00145
O24 -0.00167 0.00161 0.00204
O25 -0.00044 0.00019 0.00126
O26 -0.00374 0.00210 0.00415
O27 0.00129 -0.00001 0.00147
O28 -0.00010 -0.00009 0.00315
O29 0.00054 -0.00013 0.00307
O30 -0.00118 0.00066 -0.00069
O31 -0.00095 0.00031 0.00131
O32 0.00082 0.00043 -0.00137
O33 0.00010 0.00107 0.00016
O34 0.00004 0.00009 0.00143
O35 0.01018 -0.00099 -0.00615
O36 0.00304 -0.00038 -0.01020
Zn1 -0.01121 -0.00869 0.00912
Zn2 0.00139 0.00131 0.00113
Zn3 -0.01451 0.00385 0.00354
Zn4 0.00017 -0.00385 0.00135
Zn5 0.00008 -0.00001 -0.00108
Zn6 -0.00036 0.00203 -0.00270
Zn7 0.03397 0.00928 -0.00939
Zn8 -0.00145 -0.01206 -0.00035
Ce1 -0.00210 -0.00131 -0.00282
Ce2 -0.00061 0.00125 -0.00197
Ce3 -0.00416 -0.00171 -0.00327
Ce4 -0.00151 -0.01234 0.00929
Ce5 0.00218 0.01783 -0.00460
Ce6 0.00043 0.00186 -0.00135
Ce7 0.00065 0.00032 -0.00347
Ce8 0.00223 -0.00042 -0.00435
Ce9 0.00038 -0.00372 -0.00344
Ce10 -0.00485 -0.01691 -0.01119
Ce11 0.00813 0.00860 0.00245
Ce12 0.00239 0.00465 -0.00773
Tl1 -0.08150 -0.01032 0.04074
Tl2 0.00282 0.00163 0.00542
Tl3 0.00942 -0.01079 -0.00550
Tl4 -0.00347 -0.00243 0.00275
Tl5 0.00505 0.01807 0.00717
Tl6 0.00162 -0.00269 -0.00028
Tl7 -0.00238 0.00191 0.00411
Tl8 0.00479 0.01108 -0.00895

Tl1 moved by -0.01500 0.00000 0.00004
O1 0.00059 0.00010 -0.00073
O2 -0.02194 0.00111 0.01526
O3 -0.00078 -0.00067 0.00499
O4 0.00011 0.00011 -0.00125
O5 0.00130 -0.00003 -0.00130
O6 -0.00082 0.00041 -0.00142
O7 0.01034 0.00424 -0.00206
O8 0.00226 0.00294 0.00131
O9 0.00003 -0.00031 0.00127
O10 -0.00096 0.00104 -0.00017
O11 -0.00420 0.00087 0.00103
O12 -0.00015 -0.00032 -0.00058
O13 -0.01123 -0.00342 -0.00093
O14 -0.00018 -0.00061 -0.00280
O15 -0.00012 0.00021 -0.00040
O16 0.00008 -0.00103 0.00017
O17 0.00462 0.00001 -0.00096
O18 -0.00073 0.00019 0.00125
O19 -0.00053 -0.00123 -0.00240
O20 0.00006 -0.00675 0.00235
O21 -0.00059 0.00053 -0.00065
O22 0.00167 -0.00041 0.00174
O23 0.00183 -0.00102 0.00029
O24 -0.00135 0.00131 0.00115
O25 0.00179 -0.00056 0.00317
O26 0.00752 -0.00198 0.00226
O27 0.00133 0.00017 0.00022
O28 -0.00007 -0.00024 0.00181
O29 0.00090 0.00022 0.00470
O30 -0.00006 0.00060 0.00260
O31 0.00205 -0.00032 -0.00010
O32 -0.00184 -0.00054 -0.00066
O33 0.00031 0.00097 -0.00068
O34 -0.00007 0.00001 -0.00031
O35 -0.00461 0.00466 0.00429
O36 -0.00021 0.00192 0.00429
Zn1 -0.01043 -0.00913 0.00926
Zn2 0.00042 0.00173 0.00233
Zn3 -0.01001 0.00215 0.00445
Zn4 -0.00306 -0.00154 -0.00059
Zn5 0.00086 -0.00019 -0.00052
Zn6 0.00023 0.00297 -0.00149
Zn7 -0.01436 0.00817 -0.00365
Zn8 -0.00198 0.00452 -0.00913
Ce1 0.00123 -0.00056 -0.00012
Ce2 0.00054 0.00064 -0.00061
Ce3 -0.00436 -0.00160 -0.00103
Ce4 -0.00538 -0.00667 -0.00367
Ce5 0.00762 -0.01810 0.01688
Ce6 0.00100 0.00190 0.00067
Ce7 -0.00044 0.00022 -0.00141
Ce8 -0.00140 -0.00021 -0.00084
Ce9 -0.00019 -0.00388 -0.00091
Ce10 0.00008 0.01373 0.00922
Ce11 -0.00359 0.00374 -0.00923
Ce12 0.00222 0.00472 -0.00567
Tl1 0.07205 0.00460 -0.04534
Tl2 -0.00317 -0.00127 -0.00272
Tl3 -0.00560 0.01023 0.00186
Tl4 -0.00473 -0.00221 0.00232
Tl5 -0.00300 -0.00471 -0.00773
Tl6 0.00159 -0.00274 0.00034
Tl7 0.00094 0.00026 0.00462
Tl8 -0.00337 -0.00884 0.00603

Tl1 moved by 0.00002 0.01500 -0.00001
O1 -0.00190 -0.00030 -0.00042
O2 0.00796 0.01101 -0.00396
O3 -0.00006 -0.00093 0.00378
O4 0.00051 0.00002 -0.00036
O5 0.00229 0.00002 0.00132
O6 -0.00083 0.00040 -0.00137
O7 0.01063 0.00394 -0.00208
O8 0.00393 -0.00379 -0.00006
O9 0.00008 -0.00021 0.00115
O10 -0.00093 0.00096 0.00016
O11 -0.00188 0.00081 0.00431
O12 0.00012 -0.00266 0.00027
O13 -0.00269 -0.00348 -0.00004
O14 0.00017 0.00214 0.00198
O15 -0.00003 0.00014 -0.00028
O16 0.00000 -0.00112 0.00013
O17 0.00184 -0.00040 0.00087
O18 0.00202 -0.00898 0.00479
O19 -0.00529 0.00106 -0.00392
O20 -0.00099 -0.01210 0.00129
O21 -0.00069 0.00072 -0.00058
O22 0.00160 -0.00063 0.00213
O23 0.00150 -0.00080 0.00021
O24 -0.00125 0.00157 0.00091
O25 0.00050 -0.00077 -0.00199
O26 0.00054 0.00020 0.00418
O27 0.00132 0.00005 0.00058
O28 -0.00010 -0.00013 0.00196
O29 0.00061 -0.00299 0.00313
O30 -0.00080 0.00453 0.00024
O31 0.00024 0.00003 -0.00092
O32 -0.00018 0.00044 -0.00526
O33 0.00015 0.00107 -0.00074
O34 0.00003 0.00007 0.00015
O35 0.00172 0.00831 -0.00130
O36 0.00325 0.00469 -0.00027
Zn1 -0.01062 -0.00877 0.00919
Zn2 0.00092 0.00155 0.00175
Zn3 -0.01272 0.02096 0.00462
Zn4 -0.00135 -0.00131 -0.00108
Zn5 -0.00014 0.00111 -0.00083
Zn6 0.00014 0.00167 -0.00109
Zn7 0.00957 0.00434 -0.00525
Zn8 -0.00734 0.00148 -0.00939
Ce1 -0.00066 -0.00310 -0.00051
Ce2 -0.00016 0.00283 -0.00027
Ce3 -0.00422 -0.00143 -0.00139
Ce4 -0.01297 -0.00769 -0.00471
Ce5 0.01480 0.00309 -0.00494
Ce6 0.00064 0.00169 0.00043
Ce7 0.00022 0.00107 -0.00166
Ce8 0.00064 -0.00111 -0.00191
Ce9 0.00017 -0.00402 -0.00119
Ce10 -0.01678 -0.00252 0.01125
Ce11 0.01635 0.00857 0.00748
Ce12 0.00213 0.00478 -0.00589
Tl1 -0.01098 -0.05718 -0.01205
Tl2 -0.00073 -0.00009 -0.00007
Tl3 -0.00723 0.00743 0.00262
Tl4 -0.00395 -0.00189 0.00244
Tl5 0.01033 0.02187 0.00918
Tl6 0.00145 -0.00268 0.00036
Tl7 -0.00069 -0.00111 0.00371
Tl8 0.00982 0.00767 -0.01076

Tl1 moved by -0.00002 -0.01500 0.00001
O1 0.00121 0.00588 -0.00319
O2 0.00005 -0.00901 0.00101
O3 -0.00038 -0.00076 0.00186
O4 0.00095 -0.00014 0.00030
O5 0.00126 -0.00013 -0.00128
O6 -0.00085 0.00076 -0.00108
O7 0.01021 0.00446 -0.00096
O8 0.00302 0.00809 -0.00032
O9 0.00003 -0.00029 0.00262
O10 -0.00091 0.00103 0.00057
O11 -0.00220 0.00014 -0.00091
O12 -0.00004 0.00148 0.00087
O13 -0.00595 0.00131 -0.00986
O14 -0.00020 -0.00233 0.00163
O15 -0.00012 0.00016 0.00054
O16 0.00008 -0.00105 0.00107
O17 0.00199 -0.00023 -0.00123
O18 0.00295 0.00336 -0.00224
O19 -0.00759 -0.00133 -0.00253
O20 -0.00015 -0.00096 0.00100
O21 -0.00096 0.00041 0.00034
O22 0.00162 -0.00045 0.00247
O23 0.00208 -0.00121 0.00155
O24 -0.00176 0.00136 0.00230
O25 0.00081 0.00038 0.00636
O26 0.00330 -0.00018 0.00212
O27 0.00131 0.00011 0.00112
O28 -0.00007 -0.00020 0.00301
O29 0.00085 0.00309 0.00467
O30 -0.00043 -0.00330 0.00167
O31 0.00088 -0.00003 0.00213
O32 -0.00085 -0.00056 0.00330
O33 0.00027 0.00098 0.00024
O34 -0.00006 0.00003 0.00099
O35 0.00383 -0.00558 -0.00132
O36 -0.00085 -0.00308 -0.00567
Zn1 -0.01101 -0.00905 0.00917
Zn2 0.00088 0.00149 0.00170
Zn3 -0.01177 -0.01512 0.00335
Zn4 -0.00153 -0.00406 0.00189
Zn5 0.00108 -0.00130 -0.00076
Zn6 -0.00026 0.00332 -0.00310
Zn7 0.00940 0.01314 -0.00760
Zn8 0.00409 -0.00883 -0.00009
Ce1 -0.00021 0.00124 -0.00247
Ce2 0.00009 -0.00095 -0.00237
Ce3 -0.00429 -0.00187 -0.00295
Ce4 0.00579 -0.01143 0.01033
Ce5 -0.00475 -0.00362 0.01720
Ce6 0.00078 0.00207 -0.00115
Ce7 -0.00002 -0.00054 -0.00326
Ce8 0.00018 0.00048 -0.00329
Ce9 0.00002 -0.00357 -0.00319
Ce10 0.01229 -0.00042 -0.01323
Ce11 -0.01210 0.00384 -0.01433
Ce12 0.00247 0.00460 -0.00756
Tl1 0.00428 0.05225 0.00644
Tl2 0.00033 0.00041 0.00265
Tl3 0.01087 -0.00813 -0.00622
Tl4 -0.00423 -0.00274 0.00262
Tl5 -0.00792 -0.00844 -0.00952
Tl6 0.00176 -0.00275 -0.00032
Tl7 -0.00073 0.00329 0.00500
Tl8 -0.00875 -0.00539 0.00797

Tl1 moved by 0.00237 0.00181 0.01470
O1 -0.00297 -0.00045 0.00190
O2 -0.01392 0.00280 0.02249
O3 -0.00032 -0.00041 0.00055
O4 0.00087 -0.00019 -0.00233
O5 0.00199 0.00156 -0.00233
O6 -0.00090 0.00053 -0.00345
O7 0.01103 0.00468 -0.00486
O8 0.00640 0.00093 0.00334
O9 0.00010 -0.00024 -0.00085
O10 -0.00094 0.00100 -0.00221
O11 -0.00327 0.00113 -0.00075
O12 0.00033 -0.00110 -0.00183
O13 -0.00681 -0.00207 0.00452
O14 0.00068 0.00043 -0.00214
O15 0.00005 0.00016 -0.00233
O16 -0.00011 -0.00110 -0.00181
O17 0.00344 -0.00009 -0.00177
O18 0.00496 -0.00280 0.00674
O19 -0.00550 -0.00021 0.00549
O20 -0.00363 -0.00893 0.00524
O21 -0.00093 0.00043 -0.00277
O22 0.00185 -0.00066 -0.00032
O23 0.00163 -0.00105 -0.00178
O24 -0.00153 0.00168 -0.00098
O25 0.00049 -0.00048 -0.00213
O26 0.00289 -0.00069 0.00744
O27 0.00130 0.00019 -0.00166
O28 -0.00010 -0.00025 -0.00008
O29 0.00036 -0.00113 0.00199
O30 -0.00214 0.00211 -0.00204
O31 0.00123 -0.00035 -0.00155
O32 -0.00098 -0.00040 -0.00516
O33 0.00010 0.00102 -0.00297
O34 0.00007 0.00008 -0.00223
O35 0.00000 0.01165 0.01243
O36 -0.00354 0.00043 -0.00034
Zn1 -0.01067 -0.00884 0.01154
Zn2 0.00016 0.00157 0.00413
Zn3 -0.01394 0.00692 -0.00545
Zn4 -0.00138 -0.00193 -0.00636
Zn5 0.00059 0.00014 0.00112
Zn6 0.00003 0.00167 0.00037
Zn7 0.00683 0.00971 -0.01917
Zn8 0.00004 -0.00914 -0.00360
Ce1 0.00008 -0.00149 0.00506
Ce2 0.00009 0.00146 0.00389
Ce3 -0.00483 -0.00162 0.00281
Ce4 0.00296 -0.01256 0.00376
Ce5 0.00027 -0.01349 0.01679
Ce6 0.00063 0.00193 0.00464
Ce7 0.00001 0.00055 0.00210
Ce8 -0.00008 -0.00052 0.00270
Ce9 0.00019 -0.00430 0.00284
Ce10 -0.01643 0.00994 0.01446
Ce11 0.01534 0.01109 0.00481
Ce12 0.00214 0.00468 -0.00146
Tl1 0.02475 -0.01929 -0.08446
Tl2 0.00112 0.00060 0.00431
Tl3 -0.00272 0.00304 -0.00924
Tl4 -0.00355 -0.00238 0.00353
Tl5 0.00815 0.02203 0.00342
Tl6 0.00170 -0.00264 0.00226
Tl7 -0.00067 -0.00062 0.01346
Tl8 -0.00300 -0.00462 0.00033

Tl1 moved by -0.00237 -0.00181 -0.01470
O1 0.00228 0.00600 -0.00546
O2 0.02330 -0.00058 -0.02627
O3 -0.00013 -0.00125 0.00508
O4 0.00058 0.00008 0.00224
O5 0.00158 -0.00163 0.00239
O6 -0.00078 0.00062 0.00097
O7 0.00981 0.00372 0.00179
O8 0.00061 0.00338 -0.00372
O9 0.00001 -0.00026 0.00458
O10 -0.00090 0.00099 0.00290
O11 -0.00079 -0.00021 0.00410
O12 -0.00025 -0.00008 0.00295
O13 -0.00181 -0.00025 -0.01448
O14 -0.00073 -0.00062 0.00576
O15 -0.00020 0.00014 0.00256
O16 0.00019 -0.00106 0.00297
O17 0.00037 -0.00054 0.00139
O18 0.00001 -0.00279 -0.00405
O19 -0.00752 -0.00003 -0.01189
O20 0.00244 -0.00411 -0.00290
O21 -0.00072 0.00071 0.00250
O22 0.00137 -0.00043 0.00489
O23 0.00197 -0.00096 0.00351
O24 -0.00148 0.00124 0.00416
O25 0.00085 0.00010 0.00651
O26 0.00089 0.00075 -0.00109
O27 0.00133 -0.00003 0.00333
O28 -0.00007 -0.00007 0.00503
O29 0.00109 0.00124 0.00576
O30 0.00094 -0.00089 0.00394
O31 -0.00012 0.00035 0.00274
O32 -0.00005 0.00030 0.00315
O33 0.00031 0.00103 0.00245
O34 -0.00010 0.00002 0.00334
O35 0.00562 -0.00918 -0.01518
O36 0.00579 0.00120 -0.00559
Zn1 -0.01096 -0.00898 0.00684
Zn2 0.00163 0.00147 -0.00065
Zn3 -0.01057 -0.00101 0.01344
Zn4 -0.00150 -0.00344 0.00708
Zn5 0.00035 -0.00034 -0.00271
Zn6 -0.00015 0.00333 -0.00454
Zn7 0.01226 0.00778 0.00622
Zn8 -0.00342 0.00167 -0.00597
Ce1 -0.00096 -0.00036 -0.00799
Ce2 -0.00015 0.00043 -0.00645
Ce3 -0.00369 -0.00169 -0.00710
Ce4 -0.01000 -0.00653 0.00203
Ce5 0.00965 0.01322 -0.00446
Ce6 0.00079 0.00182 -0.00528
Ce7 0.00020 -0.00001 -0.00695
Ce8 0.00090 -0.00011 -0.00785
Ce9 0.00000 -0.00331 -0.00716
Ce10 0.01197 -0.01316 -0.01650
Ce11 -0.01104 0.00124 -0.01159
Ce12 0.00250 0.00468 -0.01190
Tl1 -0.03313 0.01467 0.08002
Tl2 -0.00147 -0.00026 -0.00166
Tl3 0.00668 -0.00400 0.00535
Tl4 -0.00463 -0.00226 0.00154
Tl5 -0.00591 -0.00853 -0.00406
Tl6 0.00151 -0.00279 -0.00219
Tl7 -0.00073 0.00271 -0.00434
Tl8 0.00430 0.00696 -0.00345

Tl2 moved by 0.01500 0.00000 -0.00004
O1 0.00255 0.00069 -0.00203
O2 0.00244 0.00169 -0.00317
O3 0.00826 0.00570 0.00585
O4 0.00240 0.00127 0.00010
O5 -0.00153 -0.00200 -0.00055
O6 0.00036 0.00144 -0.00186
O7 0.00936 0.00298 0.00085
O8 0.00328 0.00197 -0.00022
O9 0.00014 -0.00025 0.00162
O10 -0.00060 0.00096 0.00021
O11 -0.00216 0.00049 0.00152
O12 0.00003 -0.00067 0.00025
O13 -0.00486 -0.00107 -0.00427
O14 0.00004 -0.00001 0.00138
O15 -0.00008 0.00015 -0.00033
O16 -0.00002 -0.00085 0.00050
O17 0.00203 -0.00030 -0.00036
O18 -0.00509 -0.00091 0.00167
O19 -0.00495 0.00143 -0.00330
O20 -0.00019 -0.00696 0.00262
O21 -0.00204 0.00057 -0.00085
O22 0.00108 -0.00047 0.00189
O23 0.00178 -0.00189 -0.00038
O24 -0.00221 0.00122 0.00110
O25 0.00316 -0.00287 0.00245
O26 0.00315 -0.00119 0.00092
O27 0.00111 0.00008 0.00060
O28 -0.00014 -0.00017 0.00205
O29 0.00071 -0.00007 0.00379
O30 -0.00062 0.00075 0.00074
O31 0.00063 -0.00003 0.00013
O32 -0.00059 -0.00006 -0.00127
O33 0.00021 0.00088 -0.00046
O34 -0.00001 0.00007 0.00006
O35 0.00266 0.00137 -0.00082
O36 0.02468 0.01339 0.02520
Zn1 -0.01244 -0.00783 0.00034
Zn2 0.00221 0.00020 0.00246
Zn3 -0.01172 0.00300 0.00328
Zn4 -0.00242 -0.00184 0.00059
Zn5 0.00381 0.00301 -0.00214
Zn6 -0.00169 0.00253 -0.00258
Zn7 0.00661 0.00712 0.00025
Zn8 0.00521 0.01211 0.00300
Ce1 -0.00046 -0.00092 -0.00091
Ce2 -0.00008 0.00093 -0.00085
Ce3 -0.00433 -0.00144 -0.00114
Ce4 -0.00361 -0.01012 0.00276
Ce5 0.00519 -0.00075 0.00673
Ce6 0.00018 0.00172 0.00175
Ce7 0.00015 0.00031 -0.00188
Ce8 0.00042 -0.00035 -0.00195
Ce9 0.00087 -0.00388 -0.00193
Ce10 -0.00176 -0.00108 0.00021
Ce11 0.00157 0.00687 -0.00302
Ce12 0.00314 0.00532 -0.00703
Tl1 -0.00044 -0.00318 -0.00227
Tl2 -0.06174 -0.02585 -0.02579
Tl3 0.00159 0.00108 -0.00625
Tl4 -0.00916 0.00152 0.00166
Tl5 0.00296 0.00029 0.00117
Tl6 0.00448 -0.00041 0.00251
Tl7 0.01657 0.00012 -0.00018
Tl8 0.00995 -0.00574 -0.00440

Tl2 moved by -0.01500 0.00000 0.00004
O1 -0.00315 0.00490 -0.00156
O2 0.00568 0.00034 0.00019
O3 -0.00922 -0.00816 -0.00007
O4 -0.00104 -0.00140 -0.00007
O5 0.00505 0.00195 0.00061
O6 -0.00201 -0.00029 -0.00058
O7 0.01147 0.00542 -0.00388
O8 0.00372 0.00233 -0.00019
O9 -0.00004 -0.00025 0.00214
O10 -0.00125 0.00103 0.00050
O11 -0.00191 0.00044 0.00185
O12 0.00005 -0.00051 0.00088
O13 -0.00379 -0.00156 -0.00544
O14 -0.00007 -0.00019 0.00226
O15 -0.00006 0.00015 0.00058
O16 0.00009 -0.00132 0.00069
O17 0.00178 -0.00033 0.00001
O18 0.00998 -0.00462 0.00100
O19 -0.00795 -0.00173 -0.00309
O20 -0.00099 -0.00611 -0.00030
O21 0.00039 0.00056 0.00056
O22 0.00214 -0.00064 0.00265
O23 0.00185 -0.00010 0.00214
O24 -0.00084 0.00170 0.00208
O25 -0.00190 0.00258 0.00199
O26 0.00066 0.00125 0.00540
O27 0.00152 0.00008 0.00108
O28 -0.00002 -0.00016 0.00291
O29 0.00073 0.00017 0.00398
O30 -0.00060 0.00049 0.00116
O31 0.00047 0.00002 0.00107
O32 -0.00043 -0.00005 -0.00073
O33 0.00020 0.00117 -0.00005
O34 -0.00002 0.00003 0.00108
O35 0.00295 0.00225 -0.00105
O36 -0.02316 -0.01226 -0.03279
Zn1 -0.00913 -0.00995 0.01803
Zn2 -0.00044 0.00281 0.00104
Zn3 -0.01278 0.00295 0.00473
Zn4 -0.00048 -0.00353 0.00018
Zn5 -0.00281 -0.00323 0.00053
Zn6 0.00163 0.00244 -0.00166
Zn7 0.01251 0.01035 -0.01308
Zn8 -0.00860 -0.01965 -0.01266
Ce1 -0.00042 -0.00094 -0.00204
Ce2 0.00001 0.00096 -0.00176
Ce3 -0.00421 -0.00187 -0.00318
Ce4 -0.00342 -0.00897 0.00295
Ce5 0.00470 0.00040 0.00561
Ce6 0.00120 0.00203 -0.00246
Ce7 0.00005 0.00023 -0.00301
Ce8 0.00041 -0.00028 -0.00324
Ce9 -0.00063 -0.00373 -0.00243
Ce10 -0.00287 -0.00202 -0.00210
Ce11 0.00282 0.00551 -0.00373
Ce12 0.00150 0.00406 -0.00639
Tl1 -0.00641 -0.00212 -0.00406
Tl2 0.06287 0.02771 0.02987
Tl3 0.00225 -0.00193 0.00247
Tl4 0.00091 -0.00617 0.00340
Tl5 -0.00087 0.01293 -0.00184
Tl6 -0.00126 -0.00498 -0.00238
Tl7 -0.01832 0.00203 0.00907
Tl8 -0.00845 0.00789 0.00123

Tl2 moved by 0.00002 0.01500 -0.00001
O1 0.00115 -0.00039 -0.00311
O2 0.00396 0.00148 -0.00281
O3 0.00628 0.00829 0.00469
O4 0.00162 0.00168 -0.00001
O5 -0.00068 0.00129 0.00112
O6 0.00048 0.00157 -0.00081
O7 0.00916 0.00226 0.00127
O8 0.00340 0.00189 -0.00034
O9 0.00004 -0.00025 0.00174
O10 -0.00068 0.00094 0.00048
O11 -0.00218 0.00047 0.00173
O12 0.00004 -0.00061 0.00047
O13 -0.00456 -0.00100 -0.00446
O14 0.00000 -0.00007 0.00162
O15 -0.00009 0.00020 0.00009
O16 0.00000 -0.00080 0.00069
O17 0.00210 -0.00032 -0.00013
O18 0.00242 -0.00660 -0.00025
O19 -0.00593 0.00064 -0.00254
O20 -0.00033 -0.00714 0.00215
O21 -0.00155 0.00073 -0.00078
O22 0.00133 -0.00107 0.00210
O23 0.00173 -0.00183 0.00017
O24 -0.00145 0.00103 0.00109
O25 0.00086 -0.00380 0.00271
O26 0.00227 -0.00020 0.00219
O27 0.00118 0.00007 0.00089
O28 -0.00006 -0.00014 0.00228
O29 0.00071 -0.00004 0.00403
O30 -0.00062 0.00073 0.00101
O31 0.00064 -0.00002 0.00044
O32 -0.00060 -0.00007 -0.00103
O33 0.00020 0.00084 -0.00026
O34 -0.00002 0.00001 0.00036
O35 0.00259 0.00194 -0.00063
O36 0.01030 0.00815 0.00582
Zn1 -0.00993 -0.00910 -0.00196
Zn2 0.00119 0.00033 0.00144
Zn3 -0.01190 0.00336 0.00413
Zn4 -0.00196 -0.00198 0.00112
Zn5 0.00427 0.00487 -0.00234
Zn6 -0.00158 0.00347 -0.00002
Zn7 0.00848 0.00687 -0.00399
Zn8 0.00830 0.00808 0.00670
Ce1 -0.00042 -0.00087 -0.00139
Ce2 -0.00001 0.00087 -0.00133
Ce3 -0.00436 -0.00084 -0.00215
Ce4 -0.00335 -0.00970 0.00225
Ce5 0.00505 -0.00056 0.00630
Ce6 0.00050 0.00117 0.00084
Ce7 0.00008 0.00025 -0.00239
Ce8 0.00039 -0.00030 -0.00246
Ce9 0.00041 -0.00391 -0.00184
Ce10 -0.00198 -0.00124 -0.00050
Ce11 0.00186 0.00659 -0.00327
Ce12 0.00308 0.00554 -0.00752
Tl1 -0.00198 -0.00291 -0.00292
Tl2 -0.02664 -0.04319 -0.01082
Tl3 0.00282 0.00150 -0.00602
Tl4 -0.00635 0.00836 0.00094
Tl5 -0.00146 0.01149 -0.00262
Tl6 0.00382 -0.00061 0.00187
Tl7 0.00424 -0.00532 0.00366
Tl8 -0.00620 0.00802 0.00236

Tl2 moved by -0.00002 -0.01500 0.00001
O1 -0.00176 0.00598 -0.00044
O2 0.00417 0.00056 -0.00019
O3 -0.00763 -0.01091 0.00125
O4 -0.00017 -0.00178 -0.00008
O5 0.00425 -0.00144 -0.00104
O6 -0.00218 -0.00044 -0.00160
O7 0.01169 0.00614 -0.00432
O8 0.00361 0.00240 -0.00008
O9 0.00006 -0.00025 0.00200
O10 -0.00116 0.00104 0.00022
O11 -0.00189 0.00047 0.00163
O12 0.00004 -0.00056 0.00065
O13 -0.00408 -0.00162 -0.00525
O14 -0.00002 -0.00012 0.00200
O15 -0.00006 0.00010 0.00015
O16 0.00008 -0.00137 0.00048
O17 0.00171 -0.00031 -0.00024
O18 0.00264 0.00098 0.00289
O19 -0.00696 -0.00093 -0.00389
O20 -0.00086 -0.00594 0.00016
O21 -0.00010 0.00042 0.00053
O22 0.00188 -0.00005 0.00247
O23 0.00186 -0.00019 0.00154
O24 -0.00158 0.00190 0.00207
O25 0.00052 0.00338 0.00174
O26 0.00154 0.00024 0.00411
O27 0.00145 0.00009 0.00079
O28 -0.00010 -0.00018 0.00267
O29 0.00074 0.00014 0.00372
O30 -0.00060 0.00051 0.00088
O31 0.00047 0.00001 0.00075
O32 -0.00042 -0.00005 -0.00098
O33 0.00021 0.00121 -0.00027
O34 -0.00001 0.00009 0.00075
O35 0.00302 0.00167 -0.00124
O36 -0.00817 -0.00634 -0.01182
Zn1 -0.01170 -0.00869 0.02042
Zn2 0.00060 0.00274 0.00199
Zn3 -0.01261 0.00262 0.00391
Zn4 -0.00092 -0.00338 -0.00036
Zn5 -0.00336 -0.00503 0.00072
Zn6 0.00143 0.00152 -0.00411
Zn7 0.01064 0.01059 -0.00878
Zn8 -0.01188 -0.01553 -0.01646
Ce1 -0.00046 -0.00100 -0.00153
Ce2 -0.00006 0.00101 -0.00124
Ce3 -0.00417 -0.00244 -0.00214
Ce4 -0.00368 -0.00939 0.00349
Ce5 0.00485 0.00019 0.00606
Ce6 0.00093 0.00256 -0.00150
Ce7 0.00013 0.00029 -0.00246
Ce8 0.00044 -0.00033 -0.00269
Ce9 -0.00022 -0.00371 -0.00249
Ce10 -0.00266 -0.00184 -0.00136
Ce11 0.00253 0.00579 -0.00344
Ce12 0.00153 0.00385 -0.00586
Tl1 -0.00488 -0.00241 -0.00339
Tl2 0.02713 0.04465 0.01334
Tl3 0.00111 -0.00236 0.00218
Tl4 -0.00183 -0.01305 0.00416
Tl5 0.00347 0.00174 0.00189
Tl6 -0.00056 -0.00482 -0.00175
Tl7 -0.00561 0.00748 0.00510
Tl8 0.00767 -0.00579 -0.00556

Tl2 moved by 0.00237 0.00181 0.01470
O1 0.00190 -0.00068 0.00023
O2 0.00161 0.00236 -0.00599
O3 0.00055 -0.00189 0.01255
O4 0.00279 -0.00017 -0.00252
O5 0.00164 -0.00045 0.00301
O6 -0.00104 0.00215 -0.00380
O7 0.01123 0.00490 -0.00160
O8 0.00335 0.00173 -0.00089
O9 0.00012 -0.00025 -0.00036
O10 -0.00065 0.00097 -0.00136
O11 -0.00219 0.00045 -0.00021
O12 -0.00002 -0.00065 -0.00132
O13 -0.00449 -0.00052 -0.00498
O14 0.00008 0.00004 -0.00031
O15 -0.00011 0.00026 -0.00207
O16 0.00003 -0.00075 -0.00113
O17 0.00192 -0.00025 -0.00205
O18 -0.00163 -0.00345 0.00132
O19 -0.00342 0.00367 -0.00624
O20 -0.00004 -0.00693 0.00228
O21 -0.00206 0.00055 -0.00116
O22 0.00123 -0.00067 0.00127
O23 0.00154 -0.00240 -0.00038
O24 -0.00157 0.00088 0.00013
O25 0.00206 -0.00193 0.00481
O26 0.00348 -0.00221 -0.00140
O27 0.00112 0.00010 -0.00096
O28 -0.00012 -0.00017 0.00040
O29 0.00075 -0.00004 0.00209
O30 -0.00065 0.00062 -0.00089
O31 0.00066 -0.00010 -0.00154
O32 -0.00062 -0.00005 -0.00286
O33 0.00024 0.00078 -0.00214
O34 -0.00003 -0.00001 -0.00149
O35 0.00256 0.00125 -0.00175
O36 0.03000 0.01588 0.04408
Zn1 -0.01571 -0.01510 0.01386
Zn2 0.00319 -0.00037 0.00223
Zn3 -0.01146 0.00337 0.00436
Zn4 -0.00232 -0.00101 0.00126
Zn5 0.00036 0.00041 -0.00138
Zn6 -0.00229 0.00524 -0.00062
Zn7 0.00787 0.00577 0.01122
Zn8 0.00783 0.01527 -0.00778
Ce1 -0.00032 -0.00079 0.00238
Ce2 -0.00012 0.00080 0.00249
Ce3 -0.00436 -0.00236 0.00153
Ce4 -0.00439 -0.01092 0.00654
Ce5 0.00521 -0.00166 0.00969
Ce6 0.00175 0.00281 0.00573
Ce7 0.00024 0.00035 0.00137
Ce8 0.00031 -0.00034 0.00131
Ce9 -0.00102 -0.00394 0.00188
Ce10 -0.00133 -0.00039 0.00348
Ce11 0.00095 0.00706 0.00009
Ce12 0.00241 0.00511 -0.00372
Tl1 0.00117 -0.00410 -0.00048
Tl2 -0.03917 -0.02058 -0.06963
Tl3 -0.00104 -0.00405 -0.00415
Tl4 -0.00475 -0.00074 -0.00045
Tl5 0.00272 0.00118 -0.00276
Tl6 0.00436 -0.00001 0.00220
Tl7 0.00189 0.00075 -0.00034
Tl8 -0.00214 0.00529 -0.00307

Tl2 moved by -0.00237 -0.00181 -0.01470
O1 -0.00254 0.00634 -0.00383
O2 0.00658 -0.00034 0.00303
O3 -0.00101 0.00023 -0.00694
O4 -0.00130 0.00006 0.00242
O5 0.00188 0.00035 -0.00292
O6 -0.00064 -0.00096 0.00133
O7 0.00963 0.00351 -0.00142
O8 0.00366 0.00257 0.00046
O9 -0.00001 -0.00025 0.00409
O10 -0.00118 0.00101 0.00206
O11 -0.00189 0.00049 0.00356
O12 0.00010 -0.00052 0.00243
O13 -0.00414 -0.00211 -0.00478
O14 -0.00011 -0.00023 0.00394
O15 -0.00004 0.00005 0.00229
O16 0.00005 -0.00140 0.00230
O17 0.00189 -0.00038 0.00168
O18 0.00669 -0.00210 0.00132
O19 -0.00955 -0.00405 -0.00017
O20 -0.00116 -0.00613 -0.00004
O21 0.00039 0.00057 0.00091
O22 0.00198 -0.00042 0.00333
O23 0.00204 0.00035 0.00212
O24 -0.00143 0.00202 0.00307
O25 -0.00072 0.00152 -0.00035
O26 0.00030 0.00231 0.00777
O27 0.00150 0.00006 0.00263
O28 -0.00005 -0.00016 0.00454
O29 0.00069 0.00013 0.00566
O30 -0.00058 0.00062 0.00277
O31 0.00044 0.00010 0.00273
O32 -0.00040 -0.00006 0.00084
O33 0.00017 0.00126 0.00162
O34 0.00000 0.00011 0.00260
O35 0.00306 0.00237 -0.00015
O36 -0.03075 -0.01538 -0.05366
Zn1 -0.00601 -0.00285 0.00447
Zn2 -0.00135 0.00336 0.00120
Zn3 -0.01305 0.00259 0.00370
Zn4 -0.00055 -0.00439 -0.00048
Zn5 0.00061 -0.00057 -0.00026
Zn6 0.00211 -0.00017 -0.00358
Zn7 0.01124 0.01175 -0.02450
Zn8 -0.01140 -0.02296 -0.00170
Ce1 -0.00056 -0.00106 -0.00531
Ce2 0.00004 0.00108 -0.00506
Ce3 -0.00415 -0.00095 -0.00582
Ce4 -0.00261 -0.00814 -0.00079
Ce5 0.00466 0.00133 0.00268
Ce6 -0.00030 0.00096 -0.00633
Ce7 -0.00003 0.00018 -0.00623
Ce8 0.00053 -0.00028 -0.00648
Ce9 0.00119 -0.00365 -0.00620
Ce10 -0.00334 -0.00273 -0.00536
Ce11 0.00347 0.00529 -0.00680
Ce12 0.00221 0.00427 -0.00970
Tl1 -0.00811 -0.00119 -0.00583
Tl2 0.04195 0.02221 0.07608
Tl3 0.00498 0.00323 0.00052
Tl4 -0.00346 -0.00385 0.00547
Tl5 -0.00065 0.01205 0.00212
Tl6 -0.00109 -0.00536 -0.00216
Tl7 -0.00326 0.00139 0.00909
Tl8 0.00343 -0.00296 0.00006

Tl3 moved by 0.01500 0.00000 -0.00004
O1 0.00099 0.00085 0.00347
O2 0.00046 0.00116 -0.00012
O3 0.00033 0.00049 0.00454
O4 0.00070 0.00001 -0.00049
O5 0.00191 -0.00017 0.00002
O6 -0.00079 0.00071 -0.00145
O7 0.01043 0.00421 -0.00179
O8 -0.00023 0.00149 -0.00166
O9 0.00007 -0.00025 0.00156
O10 -0.00090 0.00099 0.00014
O11 -0.00101 0.00059 0.00222
O12 -0.00018 -0.00092 0.00069
O13 -0.00455 -0.00088 0.00260
O14 -0.00020 0.00027 0.00217
O15 -0.00015 0.00017 -0.00018
O16 0.00009 -0.00106 0.00022
O17 0.00021 -0.00019 -0.00124
O18 0.00024 -0.00209 -0.00005
O19 0.00994 0.00927 0.00683
O20 0.00394 -0.00511 0.00029
O21 -0.00085 0.00060 -0.00059
O22 0.00163 -0.00067 0.00191
O23 0.00194 -0.00117 0.00051
O24 -0.00156 0.00143 0.00128
O25 0.00088 -0.00024 0.00245
O26 0.00128 -0.00049 0.00111
O27 0.00129 0.00008 0.00038
O28 -0.00010 -0.00016 0.00204
O29 0.00094 0.00029 0.00295
O30 -0.00014 -0.00006 -0.00060
O31 0.00009 -0.00006 0.00006
O32 -0.00010 -0.00011 -0.00110
O33 0.00030 0.00100 -0.00070
O34 -0.00010 0.00004 0.00025
O35 0.00373 0.00279 0.00175
O36 -0.00208 0.00173 -0.00174
Zn1 -0.01086 -0.00909 0.00939
Zn2 0.00080 0.00142 0.00203
Zn3 -0.00640 0.00968 -0.00049
Zn4 0.00373 -0.01339 0.01069
Zn5 0.00075 -0.00017 -0.00041
Zn6 -0.00009 0.00261 -0.00192
Zn7 0.01611 0.01571 -0.00528
Zn8 0.00374 -0.00668 -0.00621
Ce1 -0.00095 -0.00113 -0.00099
Ce2 -0.00038 0.00110 -0.00091
Ce3 -0.00429 -0.00159 -0.00161
Ce4 -0.01653 -0.01396 0.00914
Ce5 0.01096 0.00039 0.00426
Ce6 0.00075 0.00186 0.00036
Ce7 0.00046 0.00014 -0.00153
Ce8 0.00099 -0.00016 -0.00152
Ce9 0.00008 -0.00385 -0.00139
Ce10 -0.00001 -0.00226 -0.00091
Ce11 -0.00046 0.00656 -0.00209
Ce12 0.00229 0.00474 -0.00601
Tl1 0.00411 -0.01184 -0.00808
Tl2 -0.00048 0.00104 -0.00177
Tl3 -0.03873 -0.00284 -0.02136
Tl4 -0.00526 -0.00362 -0.00489
Tl5 0.01258 0.00891 -0.00078
Tl6 0.00175 -0.00259 0.00094
Tl7 -0.00030 0.00054 0.00466
Tl8 -0.00279 0.00406 -0.00097

Tl3 moved by -0.01500 0.00000 0.00004
O1 -0.00212 0.00516 -0.00704
O2 0.00764 0.00086 -0.00283
O3 -0.00084 -0.00219 0.00108
O4 0.00074 -0.00013 0.00040
O5 0.00164 0.00007 0.00003
O6 -0.00088 0.00045 -0.00100
O7 0.01042 0.00419 -0.00126
O8 0.00722 0.00280 0.00129
O9 0.00003 -0.00025 0.00219
O10 -0.00094 0.00100 0.00057
O11 -0.00304 0.00035 0.00116
O12 0.00026 -0.00026 0.00046
O13 -0.00397 -0.00173 -0.01227
O14 0.00017 -0.00046 0.00148
O15 0.00000 0.00013 0.00043
O16 -0.00001 -0.00111 0.00096
O17 0.00356 -0.00043 0.00085
O18 0.00471 -0.00347 0.00270
O19 -0.02295 -0.00986 -0.01401
O20 -0.00512 -0.00788 0.00193
O21 -0.00079 0.00053 0.00033
O22 0.00158 -0.00042 0.00268
O23 0.00165 -0.00084 0.00124
O24 -0.00144 0.00149 0.00191
O25 0.00045 -0.00016 0.00191
O26 0.00247 0.00052 0.00523
O27 0.00134 0.00008 0.00130
O28 -0.00006 -0.00016 0.00292
O29 0.00051 -0.00018 0.00479
O30 -0.00108 0.00128 0.00247
O31 0.00099 0.00006 0.00115
O32 -0.00090 -0.00001 -0.00090
O33 0.00011 0.00104 0.00019
O34 0.00007 0.00007 0.00088
O35 0.00192 0.00084 -0.00356
O36 0.00424 -0.00010 -0.00429
Zn1 -0.01076 -0.00874 0.00896
Zn2 0.00099 0.00162 0.00143
Zn3 -0.01806 -0.00358 0.00837
Zn4 -0.00657 0.00817 -0.01011
Zn5 0.00021 -0.00001 -0.00117
Zn6 -0.00002 0.00238 -0.00225
Zn7 0.00306 0.00174 -0.00767
Zn8 -0.00712 -0.00067 -0.00329
Ce1 0.00006 -0.00073 -0.00196
Ce2 0.00030 0.00079 -0.00170
Ce3 -0.00422 -0.00171 -0.00271
Ce4 0.00930 -0.00518 -0.00319
Ce5 -0.00100 -0.00077 0.00802
Ce6 0.00067 0.00189 -0.00105
Ce7 -0.00024 0.00039 -0.00335
Ce8 -0.00015 -0.00046 -0.00365
Ce9 0.00011 -0.00376 -0.00296
Ce10 -0.00460 -0.00083 -0.00102
Ce11 0.00482 0.00578 -0.00464
Ce12 0.00232 0.00464 -0.00740
Tl1 -0.01090 0.00630 0.00165
Tl2 0.00017 -0.00069 0.00446
Tl3 0.04301 0.00186 0.01848
Tl4 -0.00287 -0.00100 0.01003
Tl5 -0.01041 0.00427 0.00022
Tl6 0.00145 -0.00284 -0.00089
Tl7 -0.00111 0.00159 0.00413
Tl8 0.00406 -0.00170 -0.00206

Tl3 moved by 0.00002 0.01500 -0.00001
O1 -0.00136 0.00493 -0.00433
O2 0.00291 0.00006 -0.00352
O3 -0.00003 -0.00211 0.00205
O4 0.00097 -0.00007 -0.00016
O5 0.00126 -0.00020 -0.00123
O6 -0.00082 0.00033 -0.00176
O7 0.01053 0.00431 -0.00198
O8 0.00480 0.00362 0.00185
O9 0.00009 -0.00031 0.00153
O10 -0.00089 0.00106 -0.00013
O11 -0.00185 0.00062 0.00060
O12 0.00002 -0.00013 0.00031
O13 -0.00142 0.00200 -0.00650
O14 -0.00005 -0.00057 0.00119
O15 -0.00009 0.00016 -0.00030
O16 0.00005 -0.00108 0.00029
O17 0.00116 0.00030 -0.00206
O18 0.00592 -0.00187 0.00111
O19 0.00464 0.01491 0.00695
O20 -0.00146 -0.00312 0.00815
O21 -0.00102 0.00072 -0.00059
O22 0.00152 -0.00051 0.00176
O23 0.00197 -0.00086 0.00016
O24 -0.00164 0.00149 0.00119
O25 0.00103 0.00043 0.00249
O26 0.00243 -0.00372 0.00314
O27 0.00128 0.00015 0.00024
O28 -0.00012 -0.00024 0.00207
O29 0.00062 0.00129 0.00454
O30 -0.00044 -0.00136 -0.00031
O31 0.00102 -0.00025 0.00082
O32 -0.00093 -0.00028 -0.00085
O33 0.00022 0.00101 -0.00082
O34 -0.00003 0.00005 -0.00001
O35 0.00168 -0.00048 -0.00134
O36 0.00134 -0.00194 -0.00037
Zn1 -0.01097 -0.00873 0.00954
Zn2 0.00085 0.00173 0.00216
Zn3 -0.00617 0.00365 0.00024
Zn4 -0.01221 0.00506 -0.00961
Zn5 0.00071 -0.00012 -0.00036
Zn6 -0.00023 0.00229 -0.00184
Zn7 0.01717 0.01670 -0.00523
Zn8 -0.00403 0.00053 -0.00442
Ce1 -0.00060 -0.00049 -0.00039
Ce2 0.00020 0.00056 -0.00068
Ce3 -0.00434 -0.00162 -0.00102
Ce4 -0.00888 -0.02370 0.01206
Ce5 0.00593 -0.00264 0.00795
Ce6 0.00064 0.00186 0.00047
Ce7 -0.00013 -0.00033 -0.00181
Ce8 0.00059 0.00030 -0.00126
Ce9 0.00022 -0.00383 -0.00147
Ce10 -0.00242 0.00044 -0.00076
Ce11 0.00268 0.01291 -0.00632
Ce12 0.00231 0.00463 -0.00580
Tl1 -0.01379 0.00508 0.00109
Tl2 0.00130 0.00210 -0.00283
Tl3 -0.00026 -0.04692 -0.02012
Tl4 -0.00593 -0.00132 0.00913
Tl5 -0.00079 0.00225 -0.00042
Tl6 0.00204 -0.00285 0.00046
Tl7 -0.00063 0.00172 0.00402
Tl8 0.00346 0.01249 0.00307

Tl3 moved by -0.00002 -0.01500 0.00001
O1 0.00048 0.00087 0.00076
O2 0.00523 0.00193 0.00059
O3 -0.00044 0.00040 0.00360
O4 0.00047 -0.00005 0.00008
O5 0.00226 0.00008 0.00124
O6 -0.00085 0.00082 -0.00070
O7 0.01031 0.00410 -0.00107
O8 0.00222 0.00070 -0.00224
O9 0.00001 -0.00019 0.00222
O10 -0.00095 0.00093 0.00083
O11 -0.00222 0.00032 0.00276
O12 0.00006 -0.00103 0.00083
O13 -0.00717 -0.00463 -0.00329
O14 0.00002 0.00037 0.00245
O15 -0.00005 0.00014 0.00055
O16 0.00003 -0.00109 0.00089
O17 0.00264 -0.00093 0.00169
O18 -0.00093 -0.00362 0.00156
O19 -0.01787 -0.01536 -0.01409
O20 0.00024 -0.00976 -0.00603
O21 -0.00063 0.00040 0.00034
O22 0.00170 -0.00057 0.00283
O23 0.00161 -0.00115 0.00159
O24 -0.00137 0.00143 0.00201
O25 0.00033 -0.00080 0.00194
O26 0.00137 0.00376 0.00321
O27 0.00134 0.00001 0.00144
O28 -0.00005 -0.00009 0.00289
O29 0.00082 -0.00118 0.00323
O30 -0.00079 0.00258 0.00220
O31 0.00008 0.00024 0.00039
O32 -0.00009 0.00016 -0.00115
O33 0.00019 0.00104 0.00031
O34 0.00000 0.00006 0.00114
O35 0.00392 0.00410 -0.00051
O36 0.00086 0.00358 -0.00568
Zn1 -0.01065 -0.00909 0.00881
Zn2 0.00094 0.00131 0.00130
Zn3 -0.01826 0.00225 0.00772
Zn4 0.00910 -0.01037 0.01021
Zn5 0.00025 -0.00008 -0.00124
Zn6 0.00012 0.00271 -0.00234
Zn7 0.00187 0.00076 -0.00772
Zn8 0.00064 -0.00792 -0.00511
Ce1 -0.00029 -0.00136 -0.00256
Ce2 -0.00027 0.00131 -0.00192
Ce3 -0.00418 -0.00169 -0.00330
Ce4 0.00184 0.00457 -0.00619
Ce5 0.00393 0.00230 0.00441
Ce6 0.00079 0.00189 -0.00117
Ce7 0.00034 0.00086 -0.00308
Ce8 0.00024 -0.00092 -0.00393
Ce9 -0.00003 -0.00377 -0.00289
Ce10 -0.00222 -0.00355 -0.00116
Ce11 0.00172 -0.00051 -0.00047
Ce12 0.00229 0.00475 -0.00762
Tl1 0.00718 -0.01049 -0.00755
Tl2 -0.00169 -0.00176 0.00557
Tl3 0.00464 0.04558 0.01728
Tl4 -0.00231 -0.00333 -0.00401
Tl5 0.00287 0.01091 -0.00025
Tl6 0.00117 -0.00259 -0.00042
Tl7 -0.00078 0.00044 0.00477
Tl8 -0.00200 -0.00971 -0.00590

Tl3 moved by 0.00237 0.00181 0.01470
O1 0.00360 -0.00247 0.00300
O2 -0.00067 -0.00196 0.00217
O3 0.00263 -0.00022 0.00200
O4 0.00113 -0.00015 -0.00237
O5 0.00187 -0.00012 -0.00154
O6 -0.00083 0.00025 -0.00384
O7 0.01109 0.00478 -0.00467
O8 0.00236 0.00384 0.00181
O9 0.00014 -0.00016 -0.00078
O10 -0.00087 0.00091 -0.00240
O11 -0.00021 0.00025 -0.00184
O12 -0.00010 0.00015 -0.00093
O13 0.00401 -0.00148 -0.00168
O14 -0.00004 -0.00074 0.00061
O15 -0.00011 0.00019 -0.00258
O16 0.00001 -0.00105 -0.00222
O17 -0.00137 -0.00016 -0.00495
O18 -0.00017 -0.00498 0.00474
O19 0.01635 0.02140 0.03338
O20 0.00128 0.00122 0.00207
O21 -0.00126 0.00090 -0.00290
O22 0.00166 -0.00092 -0.00068
O23 0.00208 -0.00100 -0.00212
O24 -0.00214 0.00158 -0.00137
O25 0.00189 0.00078 0.00191
O26 -0.00112 -0.00144 0.00368
O27 0.00124 0.00001 -0.00223
O28 -0.00015 -0.00013 -0.00035
O29 0.00103 0.00161 -0.00056
O30 -0.00029 -0.00206 -0.00372
O31 -0.00066 0.00005 -0.00128
O32 0.00066 -0.00006 -0.00254
O33 0.00026 0.00098 -0.00326
O34 -0.00006 0.00005 -0.00220
O35 0.00505 0.00449 0.00349
O36 -0.00034 -0.00146 0.00321
Zn1 -0.01099 -0.00872 0.01196
Zn2 0.00066 0.00176 0.00381
Zn3 -0.01736 -0.00179 -0.00390
Zn4 0.00771 -0.01132 -0.00607
Zn5 0.00039 -0.00033 0.00136
Zn6 -0.00024 0.00208 -0.00009
Zn7 0.02039 0.01922 -0.01194
Zn8 -0.00129 -0.00166 -0.00584
Ce1 -0.00127 -0.00028 0.00396
Ce2 -0.00094 0.00038 0.00413
Ce3 -0.00485 -0.00156 0.00348
Ce4 -0.01349 -0.01250 0.04280
Ce5 0.00567 0.00052 0.00942
Ce6 0.00072 0.00190 0.00498
Ce7 0.00106 -0.00041 0.00343
Ce8 0.00134 0.00044 0.00331
Ce9 0.00017 -0.00447 0.00315
Ce10 -0.00037 -0.00179 -0.00015
Ce11 -0.00086 0.00308 0.00153
Ce12 0.00224 0.00490 -0.00098
Tl1 -0.00717 0.00122 -0.01060
Tl2 -0.00433 -0.00347 -0.00086
Tl3 -0.02358 -0.02395 -0.07995
Tl4 -0.00933 0.00056 0.00882
Tl5 0.00326 0.00582 -0.00219
Tl6 0.00254 -0.00288 0.00436
Tl7 -0.00045 0.00099 0.00497
Tl8 0.00247 0.00947 -0.00197

Tl3 moved by -0.00237 -0.00181 -0.01470
O1 -0.00430 0.00815 -0.00653
O2 0.00886 0.00400 -0.00515
O3 -0.00304 -0.00146 0.00369
O4 0.00032 0.00003 0.00230
O5 0.00167 -0.00001 0.00162
O6 -0.00084 0.00090 0.00138
O7 0.00975 0.00362 0.00165
O8 0.00465 0.00044 -0.00225
O9 -0.00003 -0.00034 0.00453
O10 -0.00097 0.00107 0.00310
O11 -0.00388 0.00069 0.00522
O12 0.00018 -0.00133 0.00205
O13 -0.01264 -0.00118 -0.00824
O14 0.00001 0.00055 0.00302
O15 -0.00003 0.00012 0.00283
O16 0.00006 -0.00111 0.00340
O17 0.00521 -0.00047 0.00461
O18 0.00512 -0.00052 -0.00206
O19 -0.03099 -0.02361 -0.04281
O20 -0.00253 -0.01416 -0.00020
O21 -0.00039 0.00024 0.00264
O22 0.00155 -0.00018 0.00526
O23 0.00153 -0.00101 0.00386
O24 -0.00089 0.00134 0.00456
O25 -0.00053 -0.00114 0.00254
O26 0.00494 0.00152 0.00265
O27 0.00138 0.00015 0.00392
O28 -0.00002 -0.00020 0.00531
O29 0.00042 -0.00153 0.00834
O30 -0.00094 0.00333 0.00563
O31 0.00176 -0.00005 0.00248
O32 -0.00169 -0.00006 0.00053
O33 0.00016 0.00107 0.00275
O34 0.00003 0.00005 0.00332
O35 0.00054 -0.00089 -0.00540
O36 0.00257 0.00312 -0.00923
Zn1 -0.01064 -0.00910 0.00639
Zn2 0.00115 0.00127 -0.00037
Zn3 -0.00717 0.00774 0.01205
Zn4 -0.01066 0.00601 0.00701
Zn5 0.00056 0.00014 -0.00297
Zn6 0.00012 0.00292 -0.00411
Zn7 -0.00139 -0.00187 -0.00091
Zn8 -0.00208 -0.00580 -0.00374
Ce1 0.00040 -0.00159 -0.00690
Ce2 0.00087 0.00151 -0.00673
Ce3 -0.00368 -0.00175 -0.00780
Ce4 0.00661 -0.00656 -0.03792
Ce5 0.00420 -0.00087 0.00291
Ce6 0.00070 0.00186 -0.00567
Ce7 -0.00085 0.00095 -0.00831
Ce8 -0.00052 -0.00108 -0.00850
Ce9 0.00003 -0.00314 -0.00749
Ce10 -0.00429 -0.00131 -0.00174
Ce11 0.00528 0.00931 -0.00829
Ce12 0.00240 0.00447 -0.01242
Tl1 0.00025 -0.00647 0.00439
Tl2 0.00396 0.00381 0.00344
Tl3 0.02939 0.02473 0.08031
Tl4 0.00098 -0.00513 -0.00374
Tl5 -0.00115 0.00739 0.00148
Tl6 0.00069 -0.00255 -0.00425
Tl7 -0.00096 0.00116 0.00381
Tl8 -0.00111 -0.00710 -0.00118

Tl4 moved by 0.01500 0.00000 -0.00004
O1 0.00544 0.00094 0.00379
O2 0.00334 0.00081 -0.00096
O3 0.01125 -0.00107 0.00492
O4 0.00113 0.00019 0.00309
O5 -0.00331 -0.00163 0.00130
O6 0.00157 -0.00220 -0.00354
O7 0.00771 0.00458 0.00504
O8 0.00312 0.00232 -0.00130
O9 0.00061 -0.00021 0.00203
O10 -0.00018 0.00091 0.00066
O11 -0.00208 0.00047 0.00175
O12 0.00008 -0.00065 0.00035
O13 -0.00512 -0.00178 -0.00499
O14 0.00009 -0.00002 0.00177
O15 0.00000 0.00016 -0.00055
O16 -0.00021 -0.00082 0.00104
O17 0.00198 -0.00039 -0.00015
O18 -0.00200 -0.00108 0.00026
O19 -0.00518 0.00048 -0.00124
O20 0.00015 -0.00685 0.00096
O21 -0.00203 0.00075 -0.00160
O22 -0.00047 -0.00054 -0.00060
O23 0.00521 0.00149 -0.00053
O24 -0.00588 0.00067 0.00243
O25 0.02939 0.00908 -0.00020
O26 0.00223 0.00041 0.00268
O27 0.00083 0.00011 0.00057
O28 -0.00054 -0.00020 0.00221
O29 0.00067 -0.00004 0.00390
O30 -0.00067 0.00076 0.00099
O31 0.00057 0.00002 0.00042
O32 -0.00053 -0.00004 -0.00108
O33 0.00020 0.00090 0.00006
O34 -0.00002 0.00003 0.00005
O35 0.00271 0.00190 -0.00121
O36 0.00176 0.00255 -0.00409
Zn1 -0.01332 -0.01444 -0.00003
Zn2 0.00401 0.00619 0.00575
Zn3 -0.01155 0.00279 0.00449
Zn4 -0.00218 -0.00324 0.00277
Zn5 0.02483 -0.00845 -0.00787
Zn6 -0.00095 0.01007 -0.01529
Zn7 0.00890 0.00852 -0.00559
Zn8 0.00448 -0.01029 0.00748
Ce1 -0.00071 -0.00090 -0.00148
Ce2 -0.00035 0.00090 -0.00135
Ce3 -0.00650 -0.00220 0.00115
Ce4 -0.00299 -0.00903 0.00224
Ce5 0.00488 0.00049 0.00668
Ce6 -0.00072 0.00234 0.00037
Ce7 0.00040 0.00033 -0.00217
Ce8 0.00065 -0.00038 -0.00242
Ce9 0.00242 -0.00359 -0.00290
Ce10 -0.00226 -0.00212 -0.00055
Ce11 0.00217 0.00607 -0.00325
Ce12 0.00625 0.00580 -0.00906
Tl1 -0.00281 -0.00250 -0.00273
Tl2 -0.00519 -0.00209 0.00177
Tl3 0.00072 -0.00225 -0.00674
Tl4 -0.10103 -0.00023 -0.00456
Tl5 0.00847 0.01317 0.01291
Tl6 0.01603 -0.01554 0.01069
Tl7 0.00333 0.00119 0.00387
Tl8 0.01127 0.00746 -0.01235

Tl4 moved by -0.01500 0.00000 0.00004
O1 -0.00604 0.00466 -0.00766
O2 0.00480 0.00121 -0.00200
O3 -0.01251 0.00018 0.00069
O4 0.00030 -0.00029 -0.00317
O5 0.00685 0.00144 -0.00121
O6 -0.00322 0.00339 0.00113
O7 0.01310 0.00381 -0.00815
O8 0.00385 0.00197 0.00085
O9 -0.00052 -0.00029 0.00171
O10 -0.00167 0.00108 0.00003
O11 -0.00199 0.00047 0.00161
O12 0.00000 -0.00053 0.00077
O13 -0.00352 -0.00084 -0.00472
O14 -0.00011 -0.00017 0.00186
O15 -0.00015 0.00014 0.00080
O16 0.00028 -0.00135 0.00012
O17 0.00183 -0.00024 -0.00022
O18 0.00693 -0.00448 0.00242
O19 -0.00773 -0.00079 -0.00514
O20 -0.00132 -0.00623 0.00133
O21 0.00039 0.00040 0.00130
O22 0.00372 -0.00055 0.00515
O23 -0.00160 -0.00354 0.00230
O24 0.00285 0.00226 0.00070
O25 -0.03064 -0.01081 0.00498
O26 0.00157 -0.00034 0.00363
O27 0.00181 0.00005 0.00110
O28 0.00039 -0.00013 0.00274
O29 0.00078 0.00013 0.00386
O30 -0.00055 0.00048 0.00090
O31 0.00053 -0.00003 0.00078
O32 -0.00050 -0.00007 -0.00093
O33 0.00021 0.00115 -0.00059
O34 -0.00001 0.00008 0.00108
O35 0.00291 0.00172 -0.00066
O36 0.00043 -0.00090 -0.00192
Zn1 -0.00821 -0.00336 0.01841
Zn2 -0.00228 -0.00308 -0.00221
Zn3 -0.01295 0.00317 0.00352
Zn4 -0.00073 -0.00215 -0.00192
Zn5 -0.02434 0.00837 0.00645
Zn6 0.00090 -0.00515 0.01122
Zn7 0.01023 0.00895 -0.00730
Zn8 -0.00781 0.00293 -0.01717
Ce1 -0.00017 -0.00096 -0.00145
Ce2 0.00029 0.00098 -0.00124
Ce3 -0.00207 -0.00109 -0.00550
Ce4 -0.00402 -0.01004 0.00349
Ce5 0.00500 -0.00082 0.00569
Ce6 0.00213 0.00141 -0.00106
Ce7 -0.00019 0.00021 -0.00270
Ce8 0.00017 -0.00025 -0.00275
Ce9 -0.00221 -0.00404 -0.00141
Ce10 -0.00238 -0.00100 -0.00133
Ce11 0.00222 0.00630 -0.00347
Ce12 -0.00164 0.00358 -0.00429
Tl1 -0.00408 -0.00279 -0.00359
Tl2 0.00486 0.00240 0.00088
Tl3 0.00310 0.00141 0.00299
Tl4 0.09642 -0.00375 0.00950
Tl5 -0.00642 -0.00008 -0.01378
Tl6 -0.01263 0.00977 -0.01038
Tl7 -0.00472 0.00100 0.00490
Tl8 -0.00989 -0.00489 0.00906

Tl4 moved by 0.00002 0.01500 -0.00001
O1 -0.00077 0.00517 -0.00087
O2 0.00414 0.00076 -0.00129
O3 -0.00903 0.00711 0.00076
O4 0.00070 -0.00304 -0.00111
O5 0.00518 0.00182 0.00004
O6 -0.00231 0.00272 -0.00186
O7 0.01152 0.00716 -0.00269
O8 0.00371 0.00242 0.00009
O9 -0.00013 -0.00035 0.00192
O10 -0.00115 0.00113 0.00050
O11 -0.00202 0.00051 0.00176
O12 0.00004 -0.00058 0.00065
O13 -0.00450 -0.00123 -0.00507
O14 -0.00002 -0.00012 0.00199
O15 -0.00005 0.00014 -0.00004
O16 0.00005 -0.00105 0.00052
O17 0.00188 -0.00028 -0.00009
O18 0.00267 -0.00081 0.00241
O19 -0.00673 -0.00052 -0.00336
O20 -0.00078 -0.00637 0.00137
O21 -0.00072 -0.00001 -0.00092
O22 0.00237 0.00061 0.00296
O23 0.00327 -0.00090 0.00339
O24 -0.00310 0.00102 0.00286
O25 0.01246 0.00996 -0.00147
O26 0.00180 0.00009 0.00349
O27 0.00146 0.00018 0.00105
O28 0.00008 -0.00027 0.00254
O29 0.00072 0.00009 0.00396
O30 -0.00061 0.00057 0.00105
O31 0.00055 -0.00004 0.00075
O32 -0.00051 -0.00011 -0.00088
O33 0.00024 0.00099 -0.00018
O34 0.00002 -0.00006 0.00125
O35 0.00286 0.00169 -0.00088
O36 0.00020 -0.00094 -0.00173
Zn1 -0.01485 -0.00290 0.02167
Zn2 0.00284 0.00204 0.00356
Zn3 -0.01225 0.00265 0.00355
Zn4 -0.00129 -0.00244 -0.00047
Zn5 -0.00300 -0.00987 0.00015
Zn6 0.00502 0.00922 -0.01141
Zn7 0.00970 0.00910 -0.00726
Zn8 -0.00849 -0.00245 -0.01586
Ce1 -0.00030 -0.00089 -0.00183
Ce2 -0.00004 0.00091 -0.00139
Ce3 -0.00444 -0.00565 -0.00336
Ce4 -0.00347 -0.00968 0.00280
Ce5 0.00488 -0.00024 0.00612
Ce6 0.00062 0.00507 -0.00045
Ce7 0.00010 0.00020 -0.00259
Ce8 0.00026 -0.00025 -0.00292
Ce9 0.00003 -0.00289 -0.00204
Ce10 -0.00238 -0.00149 -0.00133
Ce11 0.00231 0.00626 -0.00365
Ce12 0.00172 0.00362 -0.00682
Tl1 -0.00356 -0.00221 -0.00325
Tl2 0.00365 0.01093 0.00092
Tl3 0.00065 0.00059 0.00110
Tl4 -0.00182 -0.05801 0.01285
Tl5 0.00558 0.00786 0.00773
Tl6 -0.00958 0.00400 -0.00529
Tl7 -0.00338 0.00517 0.00471
Tl8 0.00806 0.00400 -0.00808

Tl4 moved by -0.00002 -0.01500 0.00001
O1 0.00017 0.00047 -0.00271
O2 0.00401 0.00125 -0.00167
O3 0.00778 -0.00801 0.00484
O4 0.00077 0.00291 0.00100
O5 -0.00159 -0.00194 0.00001
O6 0.00061 -0.00152 -0.00055
O7 0.00934 0.00128 -0.00038
O8 0.00326 0.00187 -0.00054
O9 0.00024 -0.00015 0.00182
O10 -0.00068 0.00086 0.00020
O11 -0.00205 0.00042 0.00159
O12 0.00004 -0.00060 0.00047
O13 -0.00414 -0.00139 -0.00465
O14 -0.00001 -0.00008 0.00164
O15 -0.00010 0.00016 0.00028
O16 0.00003 -0.00111 0.00066
O17 0.00193 -0.00036 -0.00028
O18 0.00222 -0.00473 0.00026
O19 -0.00619 0.00019 -0.00306
O20 -0.00039 -0.00670 0.00092
O21 -0.00094 0.00110 0.00069
O22 0.00082 -0.00170 0.00162
O23 0.00031 -0.00112 -0.00163
O24 0.00012 0.00190 0.00037
O25 -0.01172 -0.01045 0.00603
O26 0.00200 -0.00002 0.00283
O27 0.00116 -0.00003 0.00063
O28 -0.00025 -0.00005 0.00241
O29 0.00073 0.00001 0.00380
O30 -0.00062 0.00067 0.00084
O31 0.00055 0.00003 0.00045
O32 -0.00051 -0.00001 -0.00113
O33 0.00017 0.00106 -0.00033
O34 -0.00005 0.00016 -0.00013
O35 0.00275 0.00193 -0.00098
O36 0.00204 0.00257 -0.00422
Zn1 -0.00690 -0.01483 -0.00307
Zn2 -0.00100 0.00100 -0.00007
Zn3 -0.01225 0.00331 0.00445
Zn4 -0.00161 -0.00295 0.00130
Zn5 0.00399 0.00958 -0.00176
Zn6 -0.00526 -0.00423 0.00730
Zn7 0.00944 0.00839 -0.00565
Zn8 0.00507 -0.00505 0.00617
Ce1 -0.00059 -0.00097 -0.00111
Ce2 -0.00004 0.00097 -0.00119
Ce3 -0.00407 0.00235 -0.00092
Ce4 -0.00355 -0.00940 0.00294
Ce5 0.00501 -0.00009 0.00624
Ce6 0.00083 -0.00131 -0.00020
Ce7 0.00011 0.00033 -0.00228
Ce8 0.00057 -0.00038 -0.00225
Ce9 0.00014 -0.00470 -0.00231
Ce10 -0.00225 -0.00163 -0.00055
Ce11 0.00208 0.00611 -0.00307
Ce12 0.00288 0.00574 -0.00659
Tl1 -0.00334 -0.00307 -0.00307
Tl2 -0.00403 -0.01047 0.00162
Tl3 0.00324 -0.00141 -0.00485
Tl4 -0.00515 0.05257 -0.00812
Tl5 -0.00348 0.00540 -0.00841
Tl6 0.01305 -0.00950 0.00543
Tl7 0.00193 -0.00296 0.00406
Tl8 -0.00659 -0.00163 0.00493

Tl4 moved by 0.00237 0.00181 0.01470
O1 0.00889 -0.00014 0.01709
O2 0.00381 0.00121 -0.00224
O3 -0.00179 0.00194 0.00924
O4 0.00175 -0.00008 0.00101
O5 0.00109 -0.00227 0.00310
O6 -0.00125 -0.00121 -0.00249
O7 0.01286 0.00385 -0.00117
O8 0.00122 0.00171 -0.00435
O9 0.00071 -0.00017 0.00022
O10 -0.00024 0.00090 -0.00185
O11 -0.00210 0.00033 -0.00034
O12 0.00001 -0.00063 -0.00162
O13 -0.00425 -0.00201 -0.00601
O14 0.00005 0.00006 -0.00007
O15 -0.00007 -0.00007 -0.00249
O16 -0.00001 -0.00135 -0.00100
O17 0.00181 -0.00039 -0.00216
O18 -0.00057 -0.00189 0.00083
O19 -0.00564 -0.00028 -0.00480
O20 0.00152 -0.00665 -0.00218
O21 -0.00222 0.00040 -0.00044
O22 -0.00008 -0.00063 0.00189
O23 0.00124 0.00175 -0.00170
O24 -0.00253 0.00195 0.00133
O25 0.00489 0.00014 0.00872
O26 0.00230 0.00133 0.00051
O27 0.00077 0.00001 -0.00141
O28 -0.00063 -0.00011 0.00069
O29 0.00073 -0.00007 0.00170
O30 -0.00066 0.00071 -0.00090
O31 0.00052 -0.00002 -0.00149
O32 -0.00047 0.00007 -0.00297
O33 0.00020 0.00123 -0.00184
O34 -0.00004 0.00030 -0.00217
O35 0.00272 0.00178 -0.00247
O36 0.00186 0.00359 -0.00157
Zn1 -0.01655 -0.00164 0.00929
Zn2 0.00563 0.00523 0.00174
Zn3 -0.01152 0.00300 0.00528
Zn4 -0.00281 -0.00449 0.01002
Zn5 0.00050 -0.00029 -0.00558
Zn6 -0.00611 -0.00218 -0.00259
Zn7 0.00962 0.00845 -0.00569
Zn8 0.01083 -0.01573 -0.00094
Ce1 -0.00070 -0.00111 0.00250
Ce2 -0.00034 0.00113 0.00272
Ce3 -0.00353 -0.00123 0.00918
Ce4 -0.00380 -0.00873 0.00685
Ce5 0.00502 0.00106 0.00991
Ce6 0.00070 0.00155 0.00421
Ce7 0.00045 0.00056 0.00165
Ce8 0.00068 -0.00055 0.00137
Ce9 0.00051 -0.00401 -0.00017
Ce10 -0.00189 -0.00266 0.00301
Ce11 0.00153 0.00521 0.00058
Ce12 0.00260 0.00425 -0.00312
Tl1 -0.00315 -0.00265 -0.00213
Tl2 -0.00137 -0.00048 -0.00126
Tl3 -0.00559 0.00579 0.00432
Tl4 -0.02621 0.00144 -0.05336
Tl5 0.01275 0.01607 0.00318
Tl6 0.01230 -0.01136 0.00204
Tl7 0.00052 0.00156 0.00314
Tl8 -0.00641 -0.00337 -0.00273

Tl4 moved by -0.00237 -0.00181 -0.01470
O1 -0.01015 0.00595 -0.02285
O2 0.00434 0.00081 -0.00075
O3 0.00132 -0.00354 -0.00365
O4 -0.00029 -0.00004 -0.00107
O5 0.00240 0.00216 -0.00305
O6 -0.00043 0.00239 0.00011
O7 0.00799 0.00456 -0.00182
O8 0.00580 0.00260 0.00395
O9 -0.00060 -0.00033 0.00353
O10 -0.00158 0.00109 0.00255
O11 -0.00197 0.00060 0.00369
O12 0.00007 -0.00055 0.00275
O13 -0.00439 -0.00060 -0.00373
O14 -0.00008 -0.00025 0.00370
O15 -0.00008 0.00036 0.00273
O16 0.00009 -0.00082 0.00218
O17 0.00200 -0.00024 0.00179
O18 0.00556 -0.00368 0.00181
O19 -0.00730 -0.00004 -0.00164
O20 -0.00274 -0.00641 0.00451
O21 0.00056 0.00072 0.00020
O22 0.00328 -0.00046 0.00274
O23 0.00236 -0.00376 0.00351
O24 -0.00050 0.00097 0.00190
O25 -0.00353 -0.00049 -0.00431
O26 0.00150 -0.00129 0.00583
O27 0.00184 0.00015 0.00309
O28 0.00045 -0.00021 0.00428
O29 0.00072 0.00017 0.00607
O30 -0.00057 0.00052 0.00279
O31 0.00059 0.00001 0.00270
O32 -0.00055 -0.00018 0.00096
O33 0.00021 0.00082 0.00133
O34 0.00001 -0.00019 0.00328
O35 0.00290 0.00184 0.00060
O36 0.00034 -0.00200 -0.00448
Zn1 -0.00516 -0.01613 0.00897
Zn2 -0.00373 -0.00212 0.00171
Zn3 -0.01300 0.00296 0.00274
Zn4 -0.00007 -0.00086 -0.00940
Zn5 0.00061 0.00002 0.00389
Zn6 0.00594 0.00721 -0.00175
Zn7 0.00951 0.00904 -0.00720
Zn8 -0.01446 0.00857 -0.00859
Ce1 -0.00019 -0.00075 -0.00544
Ce2 0.00026 0.00076 -0.00532
Ce3 -0.00497 -0.00208 -0.01332
Ce4 -0.00322 -0.01037 -0.00111
Ce5 0.00486 -0.00142 0.00244
Ce6 0.00072 0.00221 -0.00488
Ce7 -0.00023 -0.00003 -0.00653
Ce8 0.00016 -0.00008 -0.00655
Ce9 -0.00030 -0.00359 -0.00420
Ce10 -0.00276 -0.00043 -0.00491
Ce11 0.00288 0.00717 -0.00733
Ce12 0.00204 0.00511 -0.01030
Tl1 -0.00375 -0.00263 -0.00419
Tl2 0.00101 0.00079 0.00394
Tl3 0.00970 -0.00680 -0.00819
Tl4 0.01862 -0.00627 0.06084
Tl5 -0.01090 -0.00307 -0.00382
Tl6 -0.00898 0.00583 -0.00209
Tl7 -0.00190 0.00058 0.00563
Tl8 0.00785 0.00581 -0.00024

Tl5 moved by 0.01500 0.00000 -0.00004
O1 0.01772 0.02116 -0.00428
O2 0.00460 0.00007 -0.00228
O3 0.00182 -0.00206 0.00203
O4 0.00101 -0.00009 0.00005
O5 0.00057 -0.00028 0.00017
O6 -0.00100 0.00015 -0.00166
O7 0.01074 0.00407 -0.00177
O8 0.00626 0.00275 0.00084
O9 0.00009 -0.00025 0.00187
O10 -0.00092 0.00100 0.00029
O11 -0.00209 0.00047 0.00141
O12 0.00007 -0.00049 0.00056
O13 -0.00445 -0.00166 -0.00560
O14 0.00003 -0.00021 0.00163
O15 -0.00006 0.00015 0.00006
O16 0.00004 -0.00111 0.00060
O17 0.00195 -0.00028 -0.00022
O18 0.00772 -0.01070 0.00147
O19 -0.00727 -0.00045 -0.00403
O20 -0.00262 -0.00616 0.00248
O21 -0.00096 0.00055 0.00029
O22 0.00140 -0.00036 0.00251
O23 0.00150 -0.00055 0.00066
O24 -0.00114 0.00158 0.00133
O25 0.00333 0.00088 0.00697
O26 0.00184 -0.00081 0.00472
O27 0.00130 0.00009 0.00084
O28 -0.00012 -0.00017 0.00254
O29 0.00069 0.00018 0.00397
O30 -0.00069 0.00043 0.00103
O31 0.00066 0.00000 0.00080
O32 -0.00059 -0.00012 -0.00102
O33 0.00019 0.00105 -0.00026
O34 0.00000 0.00005 0.00051
O35 0.00216 0.00336 -0.00170
O36 0.00281 -0.00594 -0.00402
Zn1 -0.01107 -0.00857 0.00945
Zn2 0.00147 0.00178 0.00129
Zn3 -0.01053 -0.00071 0.01321
Zn4 0.00070 0.00040 -0.00835
Zn5 -0.00130 -0.00084 -0.00350
Zn6 -0.00012 0.00213 -0.00157
Zn7 0.00933 0.00832 -0.00730
Zn8 -0.01155 0.00301 -0.00448
Ce1 -0.00038 -0.00086 -0.00137
Ce2 -0.00003 0.00089 -0.00122
Ce3 -0.00412 -0.00176 -0.00178
Ce4 -0.00241 -0.00986 0.00312
Ce5 0.00362 -0.00094 0.00738
Ce6 0.00087 0.00197 -0.00033
Ce7 0.00009 0.00021 -0.00250
Ce8 0.00035 -0.00026 -0.00260
Ce9 -0.00007 -0.00387 -0.00238
Ce10 -0.00331 -0.00091 -0.00088
Ce11 0.00337 0.00641 -0.00395
Ce12 0.00217 0.00464 -0.00661
Tl1 0.00059 0.00637 0.00219
Tl2 0.00173 -0.00231 0.00304
Tl3 0.01341 -0.00229 -0.00128
Tl4 0.00334 0.00222 0.01292
Tl5 -0.05089 -0.01234 -0.01557
Tl6 0.00231 -0.00303 -0.00034
Tl7 -0.00080 0.00515 0.00219
Tl8 0.00670 -0.00114 -0.00155

Tl5 moved by -0.01500 0.00000 0.00004
O1 -0.01725 -0.01425 0.00041
O2 0.00354 0.00196 -0.00068
O3 -0.00223 0.00040 0.00361
O4 0.00044 -0.00004 -0.00012
O5 0.00295 0.00014 -0.00012
O6 -0.00067 0.00100 -0.00080
O7 0.01010 0.00434 -0.00124
O8 0.00074 0.00154 -0.00123
O9 0.00002 -0.00025 0.00189
O10 -0.00092 0.00098 0.00043
O11 -0.00198 0.00047 0.00197
O12 0.00001 -0.00068 0.00058
O13 -0.00419 -0.00096 -0.00408
O14 -0.00006 0.00002 0.00202
O15 -0.00009 0.00016 0.00019
O16 0.00004 -0.00105 0.00060
O17 0.00186 -0.00035 -0.00013
O18 -0.00281 0.00548 0.00110
O19 -0.00561 0.00015 -0.00236
O20 0.00143 -0.00693 -0.00015
O21 -0.00069 0.00058 -0.00054
O22 0.00181 -0.00073 0.00209
O23 0.00211 -0.00147 0.00110
O24 -0.00189 0.00134 0.00190
O25 -0.00201 -0.00126 -0.00257
O26 0.00196 0.00086 0.00160
O27 0.00132 0.00007 0.00086
O28 -0.00005 -0.00015 0.00243
O29 0.00076 -0.00009 0.00381
O30 -0.00054 0.00082 0.00088
O31 0.00045 -0.00001 0.00041
O32 -0.00043 0.00000 -0.00097
O33 0.00023 0.00100 -0.00023
O34 -0.00003 0.00005 0.00063
O35 0.00346 0.00023 -0.00017
O36 -0.00062 0.00743 -0.00204
Zn1 -0.01057 -0.00925 0.00892
Zn2 0.00034 0.00126 0.00215
Zn3 -0.01395 0.00675 -0.00529
Zn4 -0.00356 -0.00570 0.00905
Zn5 0.00229 0.00057 0.00186
Zn6 -0.00002 0.00291 -0.00269
Zn7 0.00978 0.00914 -0.00556
Zn8 0.00812 -0.01043 -0.00506
Ce1 -0.00050 -0.00101 -0.00161
Ce2 -0.00004 0.00100 -0.00141
Ce3 -0.00439 -0.00155 -0.00256
Ce4 -0.00463 -0.00923 0.00256
Ce5 0.00628 0.00059 0.00494
Ce6 0.00056 0.00179 -0.00038
Ce7 0.00012 0.00033 -0.00241
Ce8 0.00048 -0.00037 -0.00261
Ce9 0.00026 -0.00372 -0.00201
Ce10 -0.00133 -0.00219 -0.00103
Ce11 0.00102 0.00598 -0.00280
Ce12 0.00245 0.00473 -0.00685
Tl1 -0.00745 -0.01183 -0.00860
Tl2 -0.00210 0.00262 -0.00040
Tl3 -0.00958 0.00141 -0.00254
Tl4 -0.01153 -0.00679 -0.00769
Tl5 0.05193 0.02409 0.01544
Tl6 0.00091 -0.00240 0.00040
Tl7 -0.00058 -0.00296 0.00659
Tl8 -0.00538 0.00355 -0.00146

Tl5 moved by 0.00002 0.01500 -0.00001
O1 0.00960 0.02125 -0.00402
O2 0.00347 0.00046 -0.00378
O3 -0.00085 -0.00522 0.00036
O4 0.00125 0.00002 0.00023
O5 0.00100 -0.00431 -0.00161
O6 -0.00104 0.00012 -0.00150
O7 0.01038 0.00435 -0.00179
O8 0.00416 0.00402 0.00355
O9 0.00008 -0.00029 0.00201
O10 -0.00092 0.00104 0.00037
O11 -0.00197 0.00053 0.00154
O12 0.00010 -0.00054 0.00104
O13 -0.00539 0.00076 -0.00643
O14 0.00000 -0.00021 0.00157
O15 -0.00009 0.00013 0.00023
O16 0.00006 -0.00113 0.00072
O17 0.00174 -0.00013 -0.00020
O18 0.00118 0.01480 0.00124
O19 -0.00506 0.00073 -0.00458
O20 -0.00161 -0.00563 0.00324
O21 -0.00112 0.00053 0.00051
O22 0.00147 -0.00021 0.00263
O23 0.00133 -0.00049 0.00035
O24 -0.00107 0.00166 0.00136
O25 0.00110 0.00747 0.01016
O26 0.00212 -0.00221 0.00310
O27 0.00130 0.00011 0.00092
O28 -0.00011 -0.00019 0.00266
O29 0.00071 0.00029 0.00409
O30 -0.00059 0.00024 0.00091
O31 0.00060 -0.00008 0.00081
O32 -0.00057 -0.00010 -0.00076
O33 0.00020 0.00106 -0.00021
O34 -0.00001 0.00008 0.00054
O35 0.00327 -0.00184 0.00013
O36 -0.00001 -0.00389 -0.00220
Zn1 -0.01101 -0.00838 0.00956
Zn2 0.00124 0.00199 0.00168
Zn3 -0.01753 0.00259 -0.00947
Zn4 0.00204 -0.00001 -0.00775
Zn5 -0.00130 0.00232 0.00588
Zn6 -0.00028 0.00177 -0.00126
Zn7 0.00604 0.01180 -0.00134
Zn8 0.00593 0.03021 -0.00165
Ce1 -0.00040 -0.00083 -0.00152
Ce2 -0.00012 0.00085 -0.00155
Ce3 -0.00406 -0.00161 -0.00194
Ce4 -0.00354 -0.01108 0.00337
Ce5 0.00442 -0.00368 0.00729
Ce6 0.00090 0.00177 -0.00060
Ce7 0.00018 0.00021 -0.00279
Ce8 0.00037 -0.00026 -0.00266
Ce9 -0.00009 -0.00393 -0.00269
Ce10 -0.00228 0.00117 -0.00164
Ce11 0.00203 0.00722 -0.00425
Ce12 0.00213 0.00463 -0.00671
Tl1 0.00781 0.01238 0.00856
Tl2 -0.00643 0.00505 -0.00374
Tl3 0.00428 -0.00476 -0.00248
Tl4 0.00253 -0.00114 0.01111
Tl5 -0.01735 -0.09357 -0.00918
Tl6 0.00209 -0.00344 -0.00048
Tl7 0.00293 0.01171 -0.00167
Tl8 -0.00518 0.00389 0.00078

Tl5 moved by -0.00002 -0.01500 0.00001
O1 -0.00903 -0.01460 0.00017
O2 0.00467 0.00153 0.00087
O3 0.00038 0.00359 0.00520
O4 0.00019 -0.00016 -0.00033
O5 0.00257 0.00426 0.00165
O6 -0.00064 0.00105 -0.00097
O7 0.01046 0.00409 -0.00123
O8 0.00284 0.00034 -0.00400
O9 0.00003 -0.00021 0.00175
O10 -0.00092 0.00095 0.00035
O11 -0.00210 0.00040 0.00183
O12 -0.00001 -0.00064 0.00010
O13 -0.00325 -0.00340 -0.00331
O14 -0.00003 0.00002 0.00208
O15 -0.00006 0.00018 0.00002
O16 0.00002 -0.00103 0.00047
O17 0.00206 -0.00050 -0.00015
O18 0.00285 -0.01854 0.00114
O19 -0.00786 -0.00110 -0.00185
O20 0.00043 -0.00742 -0.00094
O21 -0.00052 0.00059 -0.00077
O22 0.00174 -0.00088 0.00195
O23 0.00230 -0.00154 0.00143
O24 -0.00197 0.00125 0.00188
O25 0.00033 -0.00790 -0.00547
O26 0.00167 0.00230 0.00325
O27 0.00132 0.00004 0.00078
O28 -0.00006 -0.00013 0.00231
O29 0.00074 -0.00019 0.00369
O30 -0.00063 0.00099 0.00099
O31 0.00050 0.00008 0.00040
O32 -0.00045 -0.00002 -0.00122
O33 0.00022 0.00099 -0.00028
O34 -0.00002 0.00003 0.00060
O35 0.00235 0.00549 -0.00193
O36 0.00221 0.00543 -0.00387
Zn1 -0.01062 -0.00946 0.00883
Zn2 0.00055 0.00104 0.00179
Zn3 -0.00703 0.00329 0.01734
Zn4 -0.00489 -0.00538 0.00850
Zn5 0.00227 -0.00265 -0.00742
Zn6 0.00015 0.00331 -0.00302
Zn7 0.01318 0.00568 -0.01169
Zn8 -0.00912 -0.03698 -0.00780
Ce1 -0.00049 -0.00103 -0.00145
Ce2 0.00005 0.00103 -0.00107
Ce3 -0.00446 -0.00171 -0.00240
Ce4 -0.00348 -0.00800 0.00235
Ce5 0.00546 0.00337 0.00505
Ce6 0.00053 0.00200 -0.00010
Ce7 0.00003 0.00032 -0.00211
Ce8 0.00046 -0.00036 -0.00255
Ce9 0.00028 -0.00366 -0.00168
Ce10 -0.00234 -0.00430 -0.00031
Ce11 0.00235 0.00516 -0.00253
Ce12 0.00249 0.00474 -0.00674
Tl1 -0.01504 -0.01793 -0.01523
Tl2 0.00624 -0.00470 0.00651
Tl3 -0.00040 0.00392 -0.00121
Tl4 -0.01076 -0.00360 -0.00601
Tl5 0.01922 0.10383 0.00902
Tl6 0.00113 -0.00198 0.00052
Tl7 -0.00446 -0.00967 0.01062
Tl8 0.00645 -0.00147 -0.00380

Tl5 moved by 0.00237 0.00181 0.01470
O1 0.00359 0.00824 0.00504
O2 0.00363 -0.00031 -0.00169
O3 -0.00113 -0.00455 0.00453
O4 0.00102 0.00132 -0.00154
O5 0.00232 -0.00372 0.00060
O6 -0.00108 0.00029 -0.00194
O7 0.01108 0.00268 -0.00573
O8 0.00389 0.00461 -0.00396
O9 -0.00004 -0.00017 0.00012
O10 -0.00111 0.00091 -0.00161
O11 -0.00247 0.00029 -0.00065
O12 -0.00007 -0.00033 -0.00177
O13 -0.00581 -0.00239 -0.00666
O14 0.00008 -0.00022 -0.00012
O15 -0.00008 0.00011 -0.00151
O16 0.00007 -0.00124 -0.00125
O17 0.00222 -0.00043 -0.00215
O18 0.00180 -0.00203 0.00643
O19 -0.00471 -0.00046 -0.00385
O20 -0.00096 -0.00583 0.00147
O21 -0.00111 0.00102 -0.00045
O22 0.00202 -0.00074 0.00164
O23 -0.00012 -0.00082 -0.00244
O24 0.00074 0.00228 -0.00210
O25 -0.00017 0.00851 0.03319
O26 0.00274 -0.00005 0.00267
O27 0.00143 -0.00002 -0.00099
O28 -0.00001 -0.00007 0.00086
O29 0.00072 0.00031 0.00231
O30 -0.00070 0.00023 -0.00053
O31 0.00090 0.00004 -0.00093
O32 -0.00077 0.00003 -0.00251
O33 0.00015 0.00111 -0.00227
O34 0.00001 0.00014 -0.00130
O35 0.00147 0.00306 -0.00076
O36 0.00190 -0.00086 -0.00168
Zn1 -0.01024 -0.00798 0.00945
Zn2 0.00091 0.00208 0.00210
Zn3 -0.00517 -0.00564 0.01078
Zn4 -0.00540 -0.00582 0.00028
Zn5 -0.00475 0.01189 0.00642
Zn6 0.00170 -0.00212 0.00759
Zn7 0.00756 0.01128 -0.00535
Zn8 -0.00222 -0.00009 -0.01143
Ce1 -0.00018 -0.00075 0.00218
Ce2 0.00028 0.00080 0.00238
Ce3 -0.00404 -0.00064 0.00121
Ce4 -0.00215 -0.00971 0.00650
Ce5 0.00398 0.00184 0.01474
Ce6 0.00130 0.00095 0.00264
Ce7 -0.00016 0.00029 0.00114
Ce8 0.00015 -0.00028 0.00094
Ce9 -0.00063 -0.00507 0.00104
Ce10 -0.00218 -0.00291 0.00277
Ce11 0.00215 0.00596 -0.00145
Ce12 0.00120 0.00510 -0.00212
Tl1 0.00580 0.00963 0.00057
Tl2 0.00083 -0.00185 -0.00147
Tl3 0.00351 -0.00131 -0.00357
Tl4 0.01111 0.00652 0.00561
Tl5 -0.02467 -0.01740 -0.06468
Tl6 0.00073 -0.00345 0.00077
Tl7 -0.00311 -0.00288 0.00627
Tl8 0.00228 0.00075 -0.00374

Tl5 moved by -0.00237 -0.00181 -0.01470
O1 -0.00419 -0.00265 -0.00862
O2 0.00450 0.00233 -0.00131
O3 0.00067 0.00284 0.00117
O4 0.00043 -0.00141 0.00144
O5 0.00123 0.00355 -0.00052
O6 -0.00060 0.00086 -0.00051
O7 0.00976 0.00570 0.00265
O8 0.00310 -0.00035 0.00352
O9 0.00014 -0.00032 0.00362
O10 -0.00073 0.00108 0.00231
O11 -0.00160 0.00065 0.00402
O12 0.00015 -0.00085 0.00291
O13 -0.00283 -0.00023 -0.00309
O14 -0.00011 0.00003 0.00376
O15 -0.00007 0.00019 0.00176
O16 0.00001 -0.00092 0.00242
O17 0.00158 -0.00021 0.00179
O18 0.00308 -0.00351 -0.00371
O19 -0.00819 0.00015 -0.00260
O20 -0.00021 -0.00724 0.00079
O21 -0.00054 0.00012 0.00021
O22 0.00119 -0.00036 0.00295
O23 0.00370 -0.00120 0.00417
O24 -0.00372 0.00065 0.00527
O25 0.00176 -0.00831 -0.02590
O26 0.00105 0.00012 0.00362
O27 0.00119 0.00018 0.00267
O28 -0.00016 -0.00025 0.00410
O29 0.00073 -0.00022 0.00545
O30 -0.00052 0.00101 0.00242
O31 0.00020 -0.00005 0.00213
O32 -0.00025 -0.00014 0.00050
O33 0.00026 0.00094 0.00175
O34 -0.00004 -0.00003 0.00243
O35 0.00417 0.00055 -0.00114
O36 0.00028 0.00253 -0.00431
Zn1 -0.01138 -0.00984 0.00891
Zn2 0.00089 0.00097 0.00135
Zn3 -0.01944 0.01179 -0.00276
Zn4 0.00254 0.00045 0.00061
Zn5 0.00558 -0.01184 -0.00787
Zn6 -0.00178 0.00708 -0.01161
Zn7 0.01158 0.00619 -0.00750
Zn8 -0.00118 -0.00750 0.00177
Ce1 -0.00070 -0.00112 -0.00513
Ce2 -0.00035 0.00109 -0.00498
Ce3 -0.00447 -0.00265 -0.00553
Ce4 -0.00491 -0.00937 -0.00076
Ce5 0.00594 -0.00221 -0.00250
Ce6 0.00014 0.00279 -0.00332
Ce7 0.00037 0.00025 -0.00602
Ce8 0.00068 -0.00035 -0.00612
Ce9 0.00081 -0.00254 -0.00538
Ce10 -0.00245 -0.00018 -0.00467
Ce11 0.00224 0.00641 -0.00526
Ce12 0.00342 0.00427 -0.01127
Tl1 -0.01285 -0.01521 -0.00688
Tl2 -0.00119 0.00218 0.00405
Tl3 0.00031 0.00049 -0.00012
Tl4 -0.01902 -0.01098 -0.00055
Tl5 0.02668 0.03010 0.06100
Tl6 0.00247 -0.00198 -0.00071
Tl7 0.00164 0.00496 0.00251
Tl8 -0.00090 0.00162 0.00067

Tl6 moved by 0.01500 0.00000 -0.00004
O1 -0.00141 0.00273 -0.00392
O2 0.00399 0.00108 -0.00172
O3 -0.00242 -0.00105 0.00387
O4 -0.00513 0.00027 0.00058
O5 0.00321 0.00170 0.00047
O6 -0.00054 0.00151 -0.00147
O7 0.00821 0.00208 -0.00071
O8 0.00328 0.00207 -0.00056
O9 -0.00315 -0.00021 0.00150
O10 -0.00433 0.00099 0.00041
O11 -0.00207 0.00045 0.00137
O12 0.00004 -0.00057 0.00035
O13 -0.00410 -0.00136 -0.00507
O14 -0.00002 -0.00010 0.00178
O15 -0.00001 0.00051 0.00117
O16 0.00005 -0.00085 -0.00105
O17 0.00190 -0.00031 -0.00050
O18 0.00289 -0.00318 0.00140
O19 -0.00665 -0.00032 -0.00399
O20 -0.00054 -0.00637 0.00055
O21 0.00703 0.00307 -0.00123
O22 0.01054 0.00038 0.00397
O23 0.00043 0.00036 0.00545
O24 0.00617 0.00131 0.00259
O25 -0.00474 -0.00134 0.00446
O26 0.00195 0.00005 0.00284
O27 0.00382 -0.00002 0.00093
O28 0.00265 -0.00018 0.00180
O29 0.00073 0.00006 0.00341
O30 -0.00063 0.00059 0.00039
O31 0.00057 0.00000 0.00025
O32 -0.00053 -0.00004 -0.00131
O33 0.00040 0.00084 -0.00425
O34 0.00036 -0.00039 0.00377
O35 0.00280 0.00184 -0.00109
O36 0.00044 0.00078 -0.00370
Zn1 -0.00906 -0.00895 0.00827
Zn2 -0.00083 -0.00003 0.00154
Zn3 -0.01234 0.00301 0.00418
Zn4 -0.00149 -0.00282 0.00094
Zn5 0.00378 0.00625 -0.00439
Zn6 0.01901 0.00260 -0.00163
Zn7 0.00958 0.00869 -0.00613
Zn8 -0.00133 -0.00365 -0.00501
Ce1 0.00170 -0.00078 -0.00083
Ce2 0.00079 0.00079 -0.00067
Ce3 -0.00480 -0.01379 -0.01357
Ce4 -0.00366 -0.00949 0.00377
Ce5 0.00497 -0.00017 0.00660
Ce6 0.00060 0.01363 -0.00964
Ce7 -0.00067 0.00006 -0.00177
Ce8 -0.00170 -0.00008 -0.00185
Ce9 0.00131 -0.01830 0.01016
Ce10 -0.00227 -0.00155 -0.00044
Ce11 0.00210 0.00600 -0.00264
Ce12 0.00101 0.01867 0.00431
Tl1 -0.00342 -0.00281 -0.00305
Tl2 0.00267 0.00232 0.00334
Tl3 0.00210 0.00001 -0.00101
Tl4 0.01013 -0.01345 0.01233
Tl5 0.00174 0.00707 -0.00141
Tl6 -0.04974 0.00896 -0.00999
Tl7 0.00479 -0.00933 -0.00217
Tl8 -0.00006 0.00082 -0.00196

Tl6 moved by -0.01500 0.00000 0.00004
O1 0.00080 0.00286 0.00034
O2 0.00416 0.00094 -0.00126
O3 0.00199 -0.00065 0.00182
O4 0.00658 -0.00032 -0.00068
O5 0.00033 -0.00175 -0.00043
O6 -0.00118 -0.00034 -0.00097
O7 0.01265 0.00629 -0.00233
O8 0.00372 0.00223 0.00014
O9 0.00326 -0.00029 0.00223
O10 0.00249 0.00099 0.00028
O11 -0.00200 0.00049 0.00199
O12 0.00004 -0.00060 0.00078
O13 -0.00454 -0.00126 -0.00466
O14 -0.00002 -0.00009 0.00184
O15 -0.00014 -0.00020 -0.00093
O16 0.00004 -0.00131 0.00223
O17 0.00190 -0.00032 0.00013
O18 0.00204 -0.00237 0.00125
O19 -0.00627 0.00000 -0.00244
O20 -0.00064 -0.00670 0.00174
O21 -0.00861 -0.00194 0.00105
O22 -0.00735 -0.00153 0.00067
O23 0.00252 -0.00237 -0.00339
O24 -0.00826 0.00162 0.00138
O25 0.00615 0.00089 0.00006
O26 0.00185 0.00001 0.00347
O27 -0.00120 0.00017 0.00076
O28 -0.00282 -0.00014 0.00316
O29 0.00072 0.00004 0.00434
O30 -0.00059 0.00064 0.00149
O31 0.00053 0.00000 0.00094
O32 -0.00049 -0.00008 -0.00070
O33 0.00002 0.00120 0.00370
O34 -0.00040 0.00049 -0.00268
O35 0.00282 0.00177 -0.00079
O36 0.00176 0.00085 -0.00235
Zn1 -0.01256 -0.00889 0.01005
Zn2 0.00266 0.00305 0.00192
Zn3 -0.01216 0.00295 0.00384
Zn4 -0.00140 -0.00255 -0.00017
Zn5 -0.00286 -0.00629 0.00273
Zn6 -0.01904 0.00236 -0.00255
Zn7 0.00955 0.00878 -0.00675
Zn8 -0.00206 -0.00374 -0.00453
Ce1 -0.00258 -0.00108 -0.00209
Ce2 -0.00086 0.00109 -0.00191
Ce3 -0.00358 0.01068 0.00935
Ce4 -0.00337 -0.00959 0.00199
Ce5 0.00492 -0.00017 0.00577
Ce6 0.00093 -0.01005 0.00904
Ce7 0.00088 0.00047 -0.00311
Ce8 0.00253 -0.00054 -0.00332
Ce9 -0.00125 0.01051 -0.01442
Ce10 -0.00237 -0.00155 -0.00143
Ce11 0.00230 0.00637 -0.00408
Ce12 0.00350 -0.00914 -0.01765
Tl1 -0.00346 -0.00249 -0.00327
Tl2 -0.00308 -0.00203 -0.00075
Tl3 0.00180 -0.00086 -0.00272
Tl4 -0.01852 0.00918 -0.00755
Tl5 0.00034 0.00611 0.00072
Tl6 0.05273 -0.01455 0.00896
Tl7 -0.00621 0.01130 0.01082
Tl8 0.00142 0.00155 -0.00104

Tl6 moved by 0.00002 0.01500 -0.00001
O1 0.00035 0.00258 0.00008
O2 0.00412 0.00112 -0.00169
O3 -0.00050 -0.00262 0.00326
O4 0.00238 0.00017 -0.00038
O5 0.00075 -0.00564 0.00138
O6 -0.00095 -0.00540 -0.00087
O7 0.00842 0.00309 -0.00128
O8 0.00365 0.00216 -0.00001
O9 0.00059 -0.00024 0.00326
O10 -0.00073 0.00107 -0.00101
O11 -0.00204 0.00047 0.00155
O12 0.00006 -0.00063 0.00054
O13 -0.00433 -0.00121 -0.00495
O14 -0.00001 -0.00006 0.00174
O15 -0.00003 -0.00254 -0.00011
O16 0.00007 -0.00456 0.00101
O17 0.00191 -0.00032 -0.00045
O18 0.00229 -0.00262 0.00157
O19 -0.00632 -0.00007 -0.00306
O20 -0.00063 -0.00649 0.00113
O21 0.00173 0.00060 0.00356
O22 0.00113 0.00502 0.00097
O23 0.00301 0.00753 0.00037
O24 0.00052 0.01028 0.00449
O25 0.00339 0.00127 0.00208
O26 0.00195 -0.00009 0.00318
O27 0.00113 0.00030 -0.00282
O28 -0.00075 0.00012 0.00591
O29 0.00071 0.00000 0.00389
O30 -0.00061 0.00067 0.00096
O31 0.00055 -0.00003 0.00085
O32 -0.00051 -0.00005 -0.00091
O33 0.00011 0.00347 0.00022
O34 -0.00001 0.00257 0.00013
O35 0.00281 0.00168 -0.00095
O36 0.00048 0.00026 -0.00386
Zn1 -0.01074 -0.00697 0.00897
Zn2 0.00105 0.01949 0.00260
Zn3 -0.01225 0.00296 0.00395
Zn4 -0.00133 -0.00262 0.00004
Zn5 0.00619 0.00306 -0.00398
Zn6 -0.00151 0.00043 -0.00153
Zn7 0.00935 0.00864 -0.00614
Zn8 -0.00175 -0.00304 -0.00488
Ce1 -0.00070 -0.00175 -0.00145
Ce2 -0.00025 0.00181 -0.00127
Ce3 -0.01829 -0.00104 0.00930
Ce4 -0.00341 -0.00951 0.00295
Ce5 0.00484 -0.00033 0.00635
Ce6 0.01195 0.00223 -0.00963
Ce7 0.00031 0.00241 -0.00238
Ce8 0.00068 -0.00237 -0.00251
Ce9 -0.01266 -0.00457 -0.01522
Ce10 -0.00231 -0.00144 -0.00095
Ce11 0.00220 0.00621 -0.00346
Ce12 0.01564 0.00285 0.00398
Tl1 -0.00342 -0.00261 -0.00309
Tl2 0.00209 0.00227 0.00340
Tl3 0.00207 -0.00055 -0.00203
Tl4 -0.01689 0.00446 -0.00509
Tl5 0.00072 0.00586 -0.00093
Tl6 0.01328 -0.05115 -0.00666
Tl7 -0.01016 0.01168 0.01231
Tl8 0.00069 0.00182 -0.00241

Tl6 moved by -0.00002 -0.01500 0.00001
O1 -0.00096 0.00302 -0.00368
O2 0.00402 0.00090 -0.00129
O3 0.00004 0.00095 0.00243
O4 -0.00094 -0.00033 0.00031
O5 0.00272 0.00557 -0.00124
O6 -0.00066 0.00656 -0.00161
O7 0.01239 0.00533 -0.00175
O8 0.00335 0.00214 -0.00041
O9 -0.00048 -0.00027 0.00049
O10 -0.00110 0.00093 0.00171
O11 -0.00203 0.00047 0.00180
O12 0.00003 -0.00055 0.00058
O13 -0.00430 -0.00142 -0.00477
O14 -0.00002 -0.00013 0.00188
O15 -0.00011 0.00285 0.00033
O16 0.00000 0.00241 0.00015
O17 0.00190 -0.00031 0.00008
O18 0.00264 -0.00292 0.00108
O19 -0.00659 -0.00026 -0.00337
O20 -0.00055 -0.00657 0.00116
O21 -0.00339 -0.00015 -0.00347
O22 0.00207 -0.00525 0.00427
O23 0.00061 -0.00951 0.00141
O24 -0.00359 -0.00740 -0.00123
O25 -0.00195 -0.00166 0.00232
O26 0.00185 0.00015 0.00313
O27 0.00149 -0.00014 0.00447
O28 0.00059 -0.00046 -0.00099
O29 0.00073 0.00010 0.00386
O30 -0.00061 0.00056 0.00093
O31 0.00055 0.00002 0.00034
O32 -0.00051 -0.00007 -0.00110
O33 0.00029 -0.00143 -0.00072
O34 -0.00001 -0.00247 0.00100
O35 0.00280 0.00193 -0.00093
O36 0.00173 0.00137 -0.00218
Zn1 -0.01090 -0.01085 0.00935
Zn2 0.00071 -0.01639 0.00086
Zn3 -0.01225 0.00300 0.00407
Zn4 -0.00156 -0.00276 0.00074
Zn5 -0.00511 -0.00330 0.00232
Zn6 0.00136 0.00461 -0.00266
Zn7 0.00978 0.00884 -0.00674
Zn8 -0.00163 -0.00436 -0.00466
Ce1 -0.00019 -0.00011 -0.00149
Ce2 0.00017 0.00008 -0.00130
Ce3 0.00961 -0.00237 -0.01353
Ce4 -0.00362 -0.00957 0.00281
Ce5 0.00505 -0.00002 0.00602
Ce6 -0.01069 0.00162 0.00905
Ce7 -0.00010 -0.00188 -0.00247
Ce8 0.00016 0.00174 -0.00266
Ce9 0.01306 -0.00287 0.01098
Ce10 -0.00233 -0.00167 -0.00092
Ce11 0.00220 0.00616 -0.00326
Ce12 -0.01084 0.00638 -0.01731
Tl1 -0.00347 -0.00268 -0.00322
Tl2 -0.00250 -0.00194 -0.00080
Tl3 0.00183 -0.00029 -0.00169
Tl4 0.00844 -0.00905 0.01001
Tl5 0.00136 0.00732 0.00029
Tl6 -0.01007 0.04553 0.00569
Tl7 0.00903 -0.00963 -0.00377
Tl8 0.00064 0.00055 -0.00065

Tl6 moved by 0.00237 0.00181 0.01470
O1 -0.00040 0.00321 -0.00467
O2 0.00454 0.00128 -0.00460
O3 -0.00253 -0.00084 0.00665
O4 -0.00079 0.00283 0.00414
O5 0.00067 0.00079 0.00552
O6 0.00172 0.00003 0.00239
O7 0.00769 0.00137 0.00502
O8 0.00329 0.00212 -0.00230
O9 -0.00074 0.00008 0.00004
O10 -0.00173 0.00058 -0.00214
O11 -0.00215 0.00024 -0.00113
O12 0.00012 -0.00053 -0.00195
O13 -0.00391 -0.00112 -0.00757
O14 0.00007 -0.00003 -0.00088
O15 0.00023 -0.00038 -0.00155
O16 -0.00039 -0.00167 -0.00200
O17 0.00181 -0.00031 -0.00300
O18 0.00298 -0.00293 0.00006
O19 -0.00650 -0.00024 -0.00735
O20 -0.00045 -0.00598 -0.00163
O21 0.00131 -0.00277 0.01161
O22 0.00323 0.00650 0.01455
O23 -0.00122 0.00069 0.01239
O24 0.00878 0.00281 0.01594
O25 0.00109 -0.00179 0.00719
O26 0.00219 -0.00027 0.00101
O27 0.00193 -0.00050 -0.00301
O28 0.00069 0.00077 -0.00021
O29 0.00066 0.00005 0.00110
O30 -0.00072 0.00050 -0.00171
O31 0.00059 -0.00003 -0.00200
O32 -0.00052 0.00015 -0.00351
O33 -0.00033 0.00144 -0.00435
O34 0.00091 0.00060 -0.00198
O35 0.00282 0.00140 -0.00341
O36 0.00006 0.00045 -0.00647
Zn1 -0.01064 -0.00923 0.00277
Zn2 0.00014 0.00376 -0.00784
Zn3 -0.01230 0.00299 0.00606
Zn4 -0.00148 -0.00312 0.00279
Zn5 -0.00051 -0.00104 -0.00769
Zn6 0.00365 0.00215 -0.01204
Zn7 0.00925 0.00881 -0.00420
Zn8 -0.00122 -0.00333 -0.00404
Ce1 0.00021 -0.00105 0.00401
Ce2 0.00014 0.00106 0.00348
Ce3 -0.01619 0.00469 0.00817
Ce4 -0.00373 -0.00959 0.00873
Ce5 0.00444 -0.00054 0.01128
Ce6 -0.00555 -0.00418 0.00448
Ce7 -0.00004 0.00074 0.00299
Ce8 -0.00018 -0.00067 0.00391
Ce9 0.00741 -0.01723 0.01037
Ce10 -0.00255 -0.00136 0.00391
Ce11 0.00221 0.00556 0.00152
Ce12 0.01444 0.01791 0.00894
Tl1 -0.00374 -0.00233 -0.00091
Tl2 0.00292 0.00253 0.00345
Tl3 0.00289 0.00006 0.00231
Tl4 0.00691 -0.00853 0.00427
Tl5 0.00076 0.00609 0.00029
Tl6 -0.01498 -0.01310 -0.07989
Tl7 -0.00703 0.00978 0.00351
Tl8 -0.00018 0.00078 -0.00077

Tl6 moved by -0.00237 -0.00181 -0.01470
O1 -0.00020 0.00237 0.00108
O2 0.00360 0.00074 0.00166
O3 0.00215 -0.00082 -0.00102
O4 0.00222 -0.00295 -0.00426
O5 0.00288 -0.00088 -0.00550
O6 -0.00340 0.00110 -0.00489
O7 0.01315 0.00703 -0.00810
O8 0.00371 0.00218 0.00189
O9 0.00083 -0.00059 0.00373
O10 -0.00013 0.00141 0.00287
O11 -0.00192 0.00070 0.00452
O12 -0.00003 -0.00064 0.00310
O13 -0.00474 -0.00150 -0.00212
O14 -0.00011 -0.00016 0.00454
O15 -0.00038 0.00069 0.00182
O16 0.00047 -0.00051 0.00320
O17 0.00201 -0.00032 0.00266
O18 0.00194 -0.00262 0.00260
O19 -0.00641 -0.00007 0.00100
O20 -0.00074 -0.00710 0.00396
O21 -0.00289 0.00356 -0.01162
O22 -0.00001 -0.00675 -0.00931
O23 0.00448 -0.00265 -0.01042
O24 -0.01072 0.00012 -0.01192
O25 0.00029 0.00142 -0.00280
O26 0.00160 0.00034 0.00533
O27 0.00071 0.00064 0.00470
O28 -0.00085 -0.00108 0.00519
O29 0.00079 0.00005 0.00669
O30 -0.00051 0.00074 0.00363
O31 0.00051 0.00003 0.00323
O32 -0.00050 -0.00027 0.00153
O33 0.00072 0.00061 0.00384
O34 -0.00092 -0.00050 0.00313
O35 0.00279 0.00222 0.00156
O36 0.00215 0.00119 0.00049
Zn1 -0.01099 -0.00859 0.01564
Zn2 0.00166 -0.00067 0.01132
Zn3 -0.01220 0.00297 0.00194
Zn4 -0.00141 -0.00225 -0.00203
Zn5 0.00139 0.00078 0.00615
Zn6 -0.00371 0.00285 0.00787
Zn7 0.00987 0.00866 -0.00872
Zn8 -0.00217 -0.00408 -0.00551
Ce1 -0.00109 -0.00081 -0.00700
Ce2 -0.00021 0.00082 -0.00612
Ce3 0.00751 -0.00796 -0.01243
Ce4 -0.00328 -0.00949 -0.00306
Ce5 0.00545 0.00020 0.00102
Ce6 0.00697 0.00794 -0.00522
Ce7 0.00024 -0.00020 -0.00792
Ce8 0.00100 0.00004 -0.00912
Ce9 -0.00716 0.00942 -0.01461
Ce10 -0.00209 -0.00174 -0.00585
Ce11 0.00219 0.00682 -0.00830
Ce12 -0.00962 -0.00833 -0.02209
Tl1 -0.00315 -0.00296 -0.00543
Tl2 -0.00334 -0.00222 -0.00084
Tl3 0.00099 -0.00091 -0.00614
Tl4 -0.01520 0.00394 0.00086
Tl5 0.00134 0.00710 -0.00095
Tl6 0.01735 0.00708 0.07751
Tl7 0.00564 -0.00767 0.00535
Tl8 0.00154 0.00160 -0.00226

Tl7 moved by 0.01500 0.00000 -0.00004
O1 -0.00195 0.00392 -0.00121
O2 0.00490 0.00099 -0.00137
O3 0.00719 -0.00863 0.00183
O4 0.00195 -0.00151 -0.00363
O5 0.01075 0.01118 -0.00691
O6 -0.00379 0.00080 -0.00205
O7 0.01295 0.00562 -0.00290
O8 0.00360 0.00222 0.00004
O9 -0.00008 -0.00027 0.00149
O10 -0.00103 0.00101 0.00052
O11 -0.00204 0.00047 0.00191
O12 -0.00001 -0.00058 0.00084
O13 -0.00437 -0.00119 -0.00468
O14 -0.00011 -0.00011 0.00205
O15 -0.00022 0.00013 0.00038
O16 0.00028 -0.00118 0.00085
O17 0.00193 -0.00031 0.00012
O18 0.00451 -0.00269 0.00153
O19 -0.00689 -0.00064 -0.00269
O20 -0.00071 -0.00668 0.00117
O21 -0.00167 0.00228 0.00548
O22 0.00120 -0.00145 0.00494
O23 0.00011 -0.00120 0.00071
O24 0.00007 0.00160 0.00180
O25 0.00178 0.00124 0.00253
O26 0.00154 0.00032 0.00389
O27 0.00135 0.00009 0.00125
O28 -0.00015 -0.00010 0.00342
O29 0.00077 0.00005 0.00416
O30 -0.00057 0.00062 0.00122
O31 0.00056 -0.00001 0.00098
O32 -0.00052 -0.00006 -0.00083
O33 0.00035 0.00107 -0.00001
O34 -0.00013 0.00007 0.00087
O35 0.00283 0.00184 -0.00087
O36 -0.00081 -0.00157 -0.00178
Zn1 -0.00517 -0.01448 0.02074
Zn2 0.00758 0.00621 -0.00660
Zn3 -0.01240 0.00303 0.00368
Zn4 -0.00108 -0.00271 0.00001
Zn5 -0.00923 -0.00214 0.00018
Zn6 0.00099 0.00612 0.00054
Zn7 0.01000 0.00900 -0.00853
Zn8 -0.00111 -0.01018 -0.01246
Ce1 -0.00040 -0.00082 -0.00187
Ce2 -0.00001 0.00082 -0.00164
Ce3 -0.00286 -0.00180 -0.00283
Ce4 -0.00346 -0.00941 0.00229
Ce5 0.00496 -0.00027 0.00575
Ce6 0.00524 0.00188 -0.00064
Ce7 0.00009 0.00037 -0.00320
Ce8 0.00039 -0.00043 -0.00329
Ce9 -0.00600 -0.00418 -0.00306
Ce10 -0.00245 -0.00148 -0.00154
Ce11 0.00239 0.00611 -0.00379
Ce12 0.00061 0.00445 -0.00711
Tl1 -0.00512 -0.00261 -0.00287
Tl2 0.01748 0.00509 0.00049
Tl3 0.00236 -0.00035 -0.00170
Tl4 -0.00006 -0.00498 0.00345
Tl5 0.00091 0.01029 -0.00320
Tl6 0.00709 -0.01225 -0.00608
Tl7 -0.05064 0.00005 0.00925
Tl8 0.00638 0.00743 0.00903

Tl7 moved by -0.01500 0.00000 0.00004
O1 0.00134 0.00172 -0.00238
O2 0.00327 0.00103 -0.00161
O3 -0.00696 0.00618 0.00380
O4 -0.00041 0.00137 0.00360
O5 -0.00732 -0.01183 0.00712
O6 0.00210 0.00036 -0.00043
O7 0.00792 0.00280 -0.00016
O8 0.00340 0.00208 -0.00046
O9 0.00018 -0.00023 0.00226
O10 -0.00082 0.00097 0.00019
O11 -0.00203 0.00046 0.00145
O12 0.00010 -0.00059 0.00029
O13 -0.00427 -0.00142 -0.00504
O14 0.00008 -0.00008 0.00158
O15 0.00007 0.00017 -0.00014
O16 -0.00020 -0.00098 0.00033
O17 0.00188 -0.00032 -0.00048
O18 0.00040 -0.00286 0.00113
O19 -0.00604 0.00033 -0.00370
O20 -0.00048 -0.00639 0.00114
O21 -0.00001 -0.00117 -0.00574
O22 0.00201 0.00038 -0.00034
O23 0.00345 -0.00082 0.00105
O24 -0.00308 0.00133 0.00141
O25 -0.00040 -0.00156 0.00190
O26 0.00225 -0.00025 0.00245
O27 0.00127 0.00007 0.00044
O28 -0.00002 -0.00023 0.00154
O29 0.00068 0.00004 0.00361
O30 -0.00066 0.00062 0.00067
O31 0.00054 0.00000 0.00022
O32 -0.00050 -0.00005 -0.00117
O33 0.00007 0.00098 -0.00050
O34 0.00010 0.00003 0.00026
O35 0.00279 0.00175 -0.00101
O36 0.00306 0.00317 -0.00423
Zn1 -0.01641 -0.00346 -0.00219
Zn2 -0.00579 -0.00326 0.01013
Zn3 -0.01210 0.00293 0.00432
Zn4 -0.00180 -0.00267 0.00076
Zn5 0.01012 0.00199 -0.00179
Zn6 -0.00113 -0.00108 -0.00469
Zn7 0.00913 0.00849 -0.00440
Zn8 -0.00230 0.00268 0.00284
Ce1 -0.00048 -0.00104 -0.00108
Ce2 -0.00006 0.00106 -0.00095
Ce3 -0.00565 -0.00152 -0.00148
Ce4 -0.00355 -0.00967 0.00344
Ce5 0.00492 -0.00008 0.00661
Ce6 -0.00382 0.00189 -0.00004
Ce7 0.00012 0.00016 -0.00168
Ce8 0.00044 -0.00019 -0.00189
Ce9 0.00620 -0.00341 -0.00131
Ce10 -0.00220 -0.00162 -0.00035
Ce11 0.00202 0.00626 -0.00295
Ce12 0.00399 0.00492 -0.00631
Tl1 -0.00180 -0.00266 -0.00342
Tl2 -0.01743 -0.00470 0.00204
Tl3 0.00154 -0.00051 -0.00207
Tl4 -0.00812 0.00033 0.00161
Tl5 0.00113 0.00288 0.00254
Tl6 -0.00391 0.00700 0.00623
Tl7 0.04824 0.00344 -0.00075
Tl8 -0.00502 -0.00515 -0.01216

Tl7 moved by 0.00002 0.01500 -0.00001
O1 -0.00190 -0.00170 -0.00281
O2 0.00340 0.00113 -0.00083
O3 0.00238 0.00719 0.00242
O4 -0.00084 0.00341 -0.00163
O5 0.00790 0.02542 -0.00784
O6 -0.00046 0.00092 0.00185
O7 0.01079 0.00060 0.00383
O8 0.00360 0.00177 -0.00017
O9 -0.00009 -0.00018 0.00174
O10 -0.00074 0.00076 0.00100
O11 -0.00197 0.00045 0.00207
O12 0.00002 -0.00058 0.00094
O13 -0.00400 -0.00194 -0.00428
O14 -0.00002 -0.00011 0.00217
O15 -0.00007 0.00035 0.00072
O16 0.00001 -0.00066 0.00113
O17 0.00186 -0.00038 0.00014
O18 0.00285 -0.00700 -0.00233
O19 -0.00641 -0.00011 -0.00292
O20 -0.00069 -0.00686 0.00083
O21 -0.00037 0.00456 0.00099
O22 0.00065 -0.00544 0.00309
O23 0.00255 -0.00180 -0.00097
O24 -0.00151 -0.00001 -0.00150
O25 -0.00188 -0.00732 0.00295
O26 0.00167 0.00022 0.00313
O27 0.00128 0.00007 0.00130
O28 0.00000 -0.00013 0.00265
O29 0.00076 0.00005 0.00418
O30 -0.00059 0.00064 0.00118
O31 0.00049 0.00007 0.00086
O32 -0.00045 -0.00004 -0.00070
O33 0.00025 0.00077 -0.00024
O34 -0.00008 -0.00014 0.00069
O35 0.00275 0.00320 -0.00023
O36 -0.00009 0.00391 -0.00359
Zn1 -0.01690 -0.01026 -0.00106
Zn2 0.00865 0.00158 -0.01084
Zn3 -0.01253 0.00354 0.00526
Zn4 -0.00118 -0.00235 0.00037
Zn5 -0.00717 0.02411 -0.00696
Zn6 0.00471 0.00518 0.00329
Zn7 0.00975 0.00841 -0.00602
Zn8 -0.00639 0.00123 0.00571
Ce1 -0.00045 -0.00072 -0.00196
Ce2 -0.00007 0.00071 -0.00207
Ce3 -0.00424 0.00071 -0.00301
Ce4 -0.00366 -0.00925 0.00225
Ce5 0.00507 0.00015 0.00517
Ce6 0.00162 -0.00006 -0.00075
Ce7 0.00013 0.00016 -0.00314
Ce8 0.00042 -0.00023 -0.00311
Ce9 -0.00101 -0.00620 -0.00123
Ce10 -0.00199 -0.00179 -0.00152
Ce11 0.00186 0.00599 -0.00363
Ce12 0.00366 0.00798 -0.00909
Tl1 -0.00264 -0.00485 -0.00469
Tl2 -0.00118 -0.00622 0.00193
Tl3 0.00143 0.00020 -0.00197
Tl4 -0.00397 0.00176 0.00251
Tl5 0.00512 0.01733 -0.00640
Tl6 -0.00879 0.00800 0.00936
Tl7 -0.00213 -0.07053 0.00895
Tl8 0.01091 0.00443 0.01286

Tl7 moved by -0.00002 -0.01500 0.00001
O1 0.00125 0.00725 -0.00076
O2 0.00477 0.00091 -0.00218
O3 -0.00213 -0.00967 0.00327
O4 0.00236 -0.00351 0.00164
O5 -0.00555 -0.02790 0.00849
O6 -0.00122 0.00021 -0.00433
O7 0.01004 0.00780 -0.00696
O8 0.00340 0.00252 -0.00023
O9 0.00019 -0.00032 0.00202
O10 -0.00110 0.00123 -0.00032
O11 -0.00210 0.00049 0.00129
O12 0.00006 -0.00060 0.00018
O13 -0.00464 -0.00065 -0.00544
O14 -0.00001 -0.00008 0.00145
O15 -0.00008 -0.00006 -0.00049
O16 0.00007 -0.00152 0.00004
O17 0.00195 -0.00026 -0.00051
O18 0.00212 0.00144 0.00503
O19 -0.00650 -0.00019 -0.00348
O20 -0.00051 -0.00621 0.00148
O21 -0.00133 -0.00343 -0.00120
O22 0.00258 0.00434 0.00146
O23 0.00106 -0.00019 0.00268
O24 -0.00150 0.00297 0.00466
O25 0.00316 0.00691 0.00151
O26 0.00213 -0.00017 0.00317
O27 0.00135 0.00009 0.00037
O28 -0.00017 -0.00020 0.00231
O29 0.00069 0.00005 0.00357
O30 -0.00063 0.00060 0.00070
O31 0.00061 -0.00007 0.00033
O32 -0.00057 -0.00008 -0.00131
O33 0.00016 0.00129 -0.00029
O34 0.00005 0.00025 0.00043
O35 0.00288 0.00039 -0.00166
O36 0.00240 -0.00229 -0.00253
Zn1 -0.00469 -0.00745 0.01947
Zn2 -0.00693 0.00152 0.01441
Zn3 -0.01198 0.00242 0.00272
Zn4 -0.00171 -0.00301 0.00038
Zn5 0.00819 -0.02471 0.00554
Zn6 -0.00475 -0.00025 -0.00736
Zn7 0.00937 0.00905 -0.00683
Zn8 0.00308 -0.00858 -0.01538
Ce1 -0.00043 -0.00115 -0.00098
Ce2 -0.00001 0.00118 -0.00051
Ce3 -0.00428 -0.00401 -0.00127
Ce4 -0.00336 -0.00984 0.00349
Ce5 0.00481 -0.00051 0.00720
Ce6 -0.00020 0.00379 0.00006
Ce7 0.00008 0.00039 -0.00172
Ce8 0.00040 -0.00041 -0.00206
Ce9 0.00122 -0.00144 -0.00317
Ce10 -0.00265 -0.00129 -0.00035
Ce11 0.00254 0.00639 -0.00309
Ce12 0.00095 0.00139 -0.00425
Tl1 -0.00428 -0.00045 -0.00156
Tl2 0.00066 0.00657 0.00069
Tl3 0.00247 -0.00107 -0.00180
Tl4 -0.00417 -0.00637 0.00253
Tl5 -0.00295 -0.00405 0.00555
Tl6 0.01176 -0.01331 -0.00911
Tl7 0.00140 0.07602 -0.00091
Tl8 -0.00972 -0.00203 -0.01607

Tl7 moved by 0.00237 0.00181 0.01470
O1 -0.00038 0.00210 -0.00162
O2 0.00468 0.00151 -0.00357
O3 0.00264 -0.00423 0.00730
O4 -0.00206 -0.00140 -0.00218
O5 0.00174 0.00156 0.00328
O6 -0.00131 0.00202 -0.00092
O7 0.01034 0.00588 -0.00098
O8 0.00373 0.00199 -0.00096
O9 -0.00029 -0.00025 -0.00055
O10 -0.00115 0.00100 -0.00062
O11 -0.00214 0.00041 0.00020
O12 0.00003 -0.00059 -0.00087
O13 -0.00410 -0.00085 -0.00613
O14 0.00002 -0.00002 0.00028
O15 -0.00009 0.00081 -0.00105
O16 0.00002 -0.00021 -0.00110
O17 0.00192 -0.00029 -0.00155
O18 0.00192 -0.00406 0.00035
O19 -0.00619 0.00048 -0.00494
O20 -0.00068 -0.00646 0.00021
O21 0.00243 -0.00041 -0.00223
O22 0.00209 -0.00006 0.00358
O23 0.00030 -0.00263 0.00175
O24 -0.00095 -0.00103 0.00116
O25 0.00100 0.00178 0.00488
O26 0.00224 -0.00041 0.00190
O27 0.00148 0.00006 -0.00005
O28 0.00016 -0.00020 0.00027
O29 0.00073 -0.00001 0.00234
O30 -0.00069 0.00063 -0.00046
O31 0.00059 -0.00004 -0.00089
O32 -0.00054 0.00001 -0.00263
O33 0.00020 0.00036 -0.00199
O34 0.00002 -0.00054 -0.00061
O35 0.00289 0.00083 -0.00308
O36 0.00334 0.00175 -0.00295
Zn1 -0.00370 -0.01580 0.01005
Zn2 -0.00296 -0.00317 0.00194
Zn3 -0.01231 0.00338 0.00506
Zn4 -0.00151 -0.00259 0.00112
Zn5 0.00113 -0.00187 -0.00399
Zn6 0.00320 0.00836 -0.00262
Zn7 0.00922 0.00853 -0.00430
Zn8 -0.00554 0.00189 -0.00293
Ce1 -0.00017 -0.00058 0.00151
Ce2 0.00011 0.00056 0.00174
Ce3 -0.00391 -0.00188 -0.00134
Ce4 -0.00344 -0.00969 0.00583
Ce5 0.00460 -0.00075 0.00902
Ce6 0.00151 0.00244 0.00335
Ce7 0.00000 -0.00003 0.00048
Ce8 0.00015 0.00001 0.00031
Ce9 -0.00116 -0.00256 0.00827
Ce10 -0.00282 -0.00120 0.00205
Ce11 0.00259 0.00608 -0.00053
Ce12 0.00147 0.00522 -0.00460
Tl1 -0.00385 -0.00351 0.00554
Tl2 -0.00212 -0.00055 -0.00260
Tl3 0.00221 -0.00070 -0.00127
Tl4 -0.00397 -0.00191 0.00147
Tl5 -0.00061 0.00250 0.00148
Tl6 -0.00518 0.00499 -0.00074
Tl7 -0.00391 -0.00327 -0.02096
Tl8 0.00707 0.00672 0.00113

Tl7 moved by -0.00237 -0.00181 -0.01470
O1 -0.00024 0.00347 -0.00199
O2 0.00347 0.00050 0.00060
O3 -0.00299 0.00255 -0.00171
O4 0.00358 0.00127 0.00225
O5 0.00181 -0.00163 -0.00326
O6 -0.00038 -0.00085 -0.00152
O7 0.01051 0.00253 -0.00202
O8 0.00327 0.00231 0.00054
O9 0.00038 -0.00025 0.00429
O10 -0.00069 0.00098 0.00133
O11 -0.00193 0.00052 0.00316
O12 0.00005 -0.00058 0.00200
O13 -0.00454 -0.00177 -0.00359
O14 -0.00005 -0.00017 0.00335
O15 -0.00006 -0.00050 0.00130
O16 0.00006 -0.00194 0.00228
O17 0.00189 -0.00034 0.00119
O18 0.00303 -0.00149 0.00228
O19 -0.00673 -0.00080 -0.00147
O20 -0.00051 -0.00661 0.00209
O21 -0.00407 0.00155 0.00205
O22 0.00112 -0.00107 0.00104
O23 0.00328 0.00059 -0.00001
O24 -0.00206 0.00392 0.00206
O25 0.00034 -0.00220 -0.00048
O26 0.00156 0.00048 0.00443
O27 0.00114 0.00009 0.00174
O28 -0.00033 -0.00012 0.00469
O29 0.00072 0.00011 0.00543
O30 -0.00054 0.00060 0.00235
O31 0.00051 0.00003 0.00209
O32 -0.00048 -0.00012 0.00063
O33 0.00021 0.00168 0.00147
O34 -0.00005 0.00064 0.00174
O35 0.00273 0.00278 0.00121
O36 -0.00113 -0.00012 -0.00312
Zn1 -0.01785 -0.00214 0.00824
Zn2 0.00478 0.00616 0.00138
Zn3 -0.01219 0.00258 0.00295
Zn4 -0.00137 -0.00278 -0.00035
Zn5 -0.00026 0.00183 0.00230
Zn6 -0.00325 -0.00324 -0.00157
Zn7 0.00992 0.00895 -0.00861
Zn8 0.00220 -0.00936 -0.00656
Ce1 -0.00071 -0.00128 -0.00446
Ce2 -0.00018 0.00132 -0.00434
Ce3 -0.00460 -0.00141 -0.00299
Ce4 -0.00358 -0.00939 -0.00010
Ce5 0.00528 0.00040 0.00333
Ce6 -0.00006 0.00131 -0.00402
Ce7 0.00020 0.00056 -0.00536
Ce8 0.00068 -0.00064 -0.00549
Ce9 0.00132 -0.00502 -0.01246
Ce10 -0.00182 -0.00190 -0.00394
Ce11 0.00180 0.00629 -0.00621
Ce12 0.00313 0.00417 -0.00883
Tl1 -0.00307 -0.00174 -0.01222
Tl2 0.00169 0.00085 0.00529
Tl3 0.00168 -0.00014 -0.00248
Tl4 -0.00425 -0.00269 0.00359
Tl5 0.00274 0.01079 -0.00212
Tl6 0.00832 -0.01033 0.00071
Tl7 0.00245 0.00537 0.03002
Tl8 -0.00582 -0.00448 -0.00410

Tl8 moved by 0.01500 0.00000 -0.00004
O1 -0.00650 0.00121 -0.00100
O2 0.00384 0.00132 -0.00286
O3 -0.00494 -0.00202 0.00142
O4 0.00006 -0.00024 -0.00001
O5 0.01429 -0.00633 0.01218
O6 -0.00047 0.00097 -0.00094
O7 0.00970 0.00437 -0.00213
O8 0.00023 0.00263 0.00161
O9 0.00000 -0.00029 0.00196
O10 -0.00099 0.00104 0.00036
O11 -0.00186 0.00048 0.00185
O12 0.00003 -0.00060 0.00084
O13 -0.00336 0.00013 -0.00264
O14 -0.00011 -0.00009 0.00186
O15 -0.00010 0.00012 0.00019
O16 0.00005 -0.00113 0.00050
O17 0.00166 -0.00023 -0.00026
O18 0.04644 -0.01981 -0.00686
O19 -0.00655 0.00002 -0.00411
O20 0.00083 -0.00749 -0.00101
O21 -0.00038 -0.00077 -0.00122
O22 0.00228 0.00062 0.00110
O23 0.00208 -0.00156 0.00190
O24 -0.00132 0.00148 0.00236
O25 -0.00521 -0.00096 0.00152
O26 0.00098 0.00007 0.00092
O27 0.00136 0.00008 0.00074
O28 -0.00003 -0.00016 0.00239
O29 0.00083 0.00005 0.00363
O30 -0.00047 0.00056 0.00084
O31 0.00039 -0.00008 0.00031
O32 -0.00040 -0.00006 -0.00070
O33 0.00020 0.00105 -0.00025
O34 -0.00001 0.00008 0.00069
O35 0.00433 -0.00027 0.00238
O36 -0.00284 -0.00032 -0.00355
Zn1 -0.01007 -0.00893 0.00881
Zn2 -0.00191 0.00175 0.00423
Zn3 -0.01253 -0.00170 -0.01011
Zn4 0.00285 -0.00093 0.00594
Zn5 0.00664 -0.00361 0.00491
Zn6 0.00055 0.00303 -0.00276
Zn7 0.01107 0.00747 -0.00573
Zn8 0.01835 -0.00177 -0.00263
Ce1 -0.00044 -0.00091 -0.00161
Ce2 -0.00015 0.00093 -0.00141
Ce3 -0.00478 -0.00203 -0.00270
Ce4 -0.00507 -0.00928 0.00331
Ce5 0.00597 -0.00139 0.00527
Ce6 0.00029 0.00224 -0.00062
Ce7 0.00022 0.00034 -0.00235
Ce8 0.00043 -0.00038 -0.00247
Ce9 0.00055 -0.00344 -0.00191
Ce10 -0.00001 -0.00058 -0.00179
Ce11 -0.00059 0.00570 -0.00205
Ce12 0.00253 0.00430 -0.00638
Tl1 0.00062 0.00675 -0.00874
Tl2 0.00899 -0.00667 -0.00207
Tl3 -0.00143 0.00229 0.00018
Tl4 0.00643 0.00490 -0.00721
Tl5 0.00709 0.00070 0.00105
Tl6 0.00086 -0.00269 -0.00074
Tl7 0.00495 0.01139 0.00883
Tl8 -0.09541 0.01874 0.00679

Tl8 moved by -0.01500 0.00000 0.00004
O1 0.00595 0.00450 -0.00263
O2 0.00438 0.00070 -0.00019
O3 0.00453 0.00030 0.00416
O4 0.00140 0.00012 -0.00006
O5 -0.01056 0.00612 -0.01155
O6 -0.00122 0.00018 -0.00153
O7 0.01118 0.00402 -0.00090
O8 0.00679 0.00169 -0.00198
O9 0.00010 -0.00021 0.00180
O10 -0.00085 0.00094 0.00036
O11 -0.00222 0.00045 0.00152
O12 0.00005 -0.00057 0.00030
O13 -0.00528 -0.00269 -0.00708
O14 0.00008 -0.00011 0.00177
O15 -0.00005 0.00019 0.00006
O16 0.00003 -0.00104 0.00068
O17 0.00216 -0.00040 -0.00010
O18 -0.03816 0.01237 0.00841
O19 -0.00638 -0.00034 -0.00230
O20 -0.00204 -0.00558 0.00334
O21 -0.00127 0.00192 0.00099
O22 0.00093 -0.00173 0.00350
O23 0.00150 -0.00045 -0.00017
O24 -0.00169 0.00144 0.00082
O25 0.00660 0.00062 0.00290
O26 0.00283 -0.00003 0.00545
O27 0.00126 0.00008 0.00095
O28 -0.00013 -0.00016 0.00258
O29 0.00062 0.00005 0.00414
O30 -0.00075 0.00067 0.00106
O31 0.00071 0.00008 0.00091
O32 -0.00062 -0.00006 -0.00129
O33 0.00021 0.00099 -0.00026
O34 -0.00002 0.00002 0.00044
O35 0.00131 0.00385 -0.00423
O36 0.00504 0.00186 -0.00248
Zn1 -0.01158 -0.00888 0.00958
Zn2 0.00376 0.00128 -0.00085
Zn3 -0.01200 0.00760 0.01796
Zn4 -0.00576 -0.00447 -0.00533
Zn5 -0.00575 0.00342 -0.00641
Zn6 -0.00067 0.00196 -0.00142
Zn7 0.00804 0.01004 -0.00722
Zn8 -0.02161 -0.00561 -0.00691
Ce1 -0.00044 -0.00095 -0.00135
Ce2 0.00008 0.00095 -0.00119
Ce3 -0.00373 -0.00127 -0.00162
Ce4 -0.00195 -0.00982 0.00241
Ce5 0.00391 0.00100 0.00708
Ce6 0.00115 0.00151 -0.00007
Ce7 -0.00001 0.00019 -0.00254
Ce8 0.00039 -0.00025 -0.00272
Ce9 -0.00037 -0.00417 -0.00246
Ce10 -0.00465 -0.00248 -0.00012
Ce11 0.00501 0.00668 -0.00471
Ce12 0.00208 0.00508 -0.00705
Tl1 -0.00756 -0.01185 0.00233
Tl2 -0.00941 0.00726 0.00485
Tl3 0.00540 -0.00316 -0.00391
Tl4 -0.01473 -0.00974 0.01255
Tl5 -0.00500 0.01237 -0.00169
Tl6 0.00235 -0.00274 0.00079
Tl7 -0.00642 -0.00915 0.00006
Tl8 0.09312 -0.01453 -0.00939

Tl8 moved by 0.00002 0.01500 -0.00001
O1 0.00709 0.00695 0.00005
O2 0.00233 0.00039 0.00038
O3 -0.00120 0.00099 0.00347
O4 0.00007 -0.00017 -0.00027
O5 -0.00133 0.00345 -0.00189
O6 -0.00085 0.00071 -0.00101
O7 0.01021 0.00436 -0.00170
O8 0.00410 0.00198 -0.00144
O9 0.00005 -0.00023 0.00177
O10 -0.00094 0.00098 0.00027
O11 -0.00184 0.00047 0.00149
O12 0.00001 -0.00047 0.00049
O13 -0.00404 -0.00323 -0.00511
O14 0.00001 -0.00021 0.00206
O15 -0.00007 0.00017 0.00007
O16 0.00004 -0.00108 0.00049
O17 0.00162 -0.00032 -0.00050
O18 -0.02315 0.01264 0.00771
O19 -0.00721 -0.00206 -0.00698
O20 -0.00054 -0.00534 0.00125
O21 -0.00065 0.00054 -0.00021
O22 0.00173 -0.00032 0.00198
O23 0.00179 -0.00077 0.00097
O24 -0.00154 0.00140 0.00160
O25 0.00088 -0.00095 0.00269
O26 0.00205 0.00041 0.00368
O27 0.00133 0.00006 0.00074
O28 -0.00009 -0.00015 0.00240
O29 0.00073 0.00026 0.00367
O30 -0.00055 0.00032 0.00075
O31 0.00044 0.00004 0.00071
O32 -0.00039 -0.00007 -0.00091
O33 0.00021 0.00102 -0.00033
O34 -0.00002 0.00003 0.00055
O35 0.00184 0.00400 -0.00077
O36 0.00147 0.00182 -0.00309
Zn1 -0.01049 -0.00901 0.00901
Zn2 0.00065 0.00110 0.00213
Zn3 -0.01420 0.00415 0.01123
Zn4 -0.00114 -0.00360 0.00073
Zn5 -0.00086 -0.00044 -0.00372
Zn6 0.00022 0.00256 -0.00247
Zn7 0.00978 0.00980 -0.00684
Zn8 -0.00594 -0.00619 -0.00619
Ce1 -0.00055 -0.00084 -0.00137
Ce2 -0.00007 0.00085 -0.00113
Ce3 -0.00433 -0.00166 -0.00207
Ce4 -0.00438 -0.00986 0.00432
Ce5 0.00518 0.00110 0.00599
Ce6 0.00077 0.00187 -0.00032
Ce7 0.00014 0.00015 -0.00223
Ce8 0.00054 -0.00019 -0.00245
Ce9 0.00005 -0.00380 -0.00186
Ce10 -0.00223 -0.00260 -0.00122
Ce11 0.00218 0.00564 -0.00412
Ce12 0.00232 0.00465 -0.00651
Tl1 0.00664 0.00395 -0.01161
Tl2 -0.00710 0.00715 0.00585
Tl3 0.00478 0.01050 0.00468
Tl4 0.00207 0.00050 -0.00344
Tl5 -0.00128 0.00930 -0.00072
Tl6 0.00124 -0.00207 -0.00041
Tl7 0.00564 0.00428 0.00875
Tl8 0.01688 -0.05478 -0.00896

Tl8 moved by -0.00002 -0.01500 0.00001
O1 -0.00788 -0.00148 -0.00372
O2 0.00578 0.00163 -0.00329
O3 0.00080 -0.00261 0.00217
O4 0.00137 0.00006 0.00018
O5 0.00479 -0.00344 0.00182
O6 -0.00084 0.00045 -0.00144
O7 0.01064 0.00404 -0.00132
O8 0.00291 0.00231 0.00099
O9 0.00005 -0.00027 0.00199
O10 -0.00090 0.00101 0.00045
O11 -0.00223 0.00047 0.00189
O12 0.00007 -0.00071 0.00066
O13 -0.00461 0.00058 -0.00458
O14 -0.00004 0.00002 0.00160
O15 -0.00008 0.00013 0.00019
O16 0.00004 -0.00108 0.00070
O17 0.00219 -0.00032 0.00016
O18 0.02898 -0.01824 -0.00537
O19 -0.00569 0.00175 0.00062
O20 -0.00066 -0.00775 0.00103
O21 -0.00100 0.00060 -0.00002
O22 0.00148 -0.00079 0.00264
O23 0.00181 -0.00126 0.00079
O24 -0.00147 0.00152 0.00161
O25 0.00039 0.00054 0.00171
O26 0.00175 -0.00033 0.00267
O27 0.00130 0.00010 0.00097
O28 -0.00008 -0.00017 0.00258
O29 0.00072 -0.00017 0.00411
O30 -0.00068 0.00092 0.00116
O31 0.00066 -0.00004 0.00051
O32 -0.00063 -0.00004 -0.00108
O33 0.00020 0.00103 -0.00016
O34 -0.00001 0.00007 0.00060
O35 0.00377 -0.00036 -0.00110
O36 0.00077 -0.00017 -0.00294
Zn1 -0.01114 -0.00883 0.00936
Zn2 0.00118 0.00192 0.00126
Zn3 -0.01026 0.00185 -0.00318
Zn4 -0.00177 -0.00178 0.00007
Zn5 0.00177 0.00027 0.00210
Zn6 -0.00033 0.00246 -0.00173
Zn7 0.00933 0.00768 -0.00607
Zn8 0.00248 -0.00128 -0.00335
Ce1 -0.00033 -0.00103 -0.00161
Ce2 0.00000 0.00103 -0.00150
Ce3 -0.00418 -0.00165 -0.00228
Ce4 -0.00263 -0.00920 0.00135
Ce5 0.00472 -0.00141 0.00632
Ce6 0.00067 0.00189 -0.00039
Ce7 0.00007 0.00039 -0.00268
Ce8 0.00029 -0.00044 -0.00276
Ce9 0.00013 -0.00380 -0.00252
Ce10 -0.00241 -0.00053 -0.00070
Ce11 0.00222 0.00672 -0.00265
Ce12 0.00229 0.00473 -0.00694
Tl1 -0.01326 -0.00911 0.00504
Tl2 0.00647 -0.00667 -0.00305
Tl3 -0.00100 -0.01171 -0.00857
Tl4 -0.01031 -0.00514 0.00863
Tl5 0.00339 0.00396 0.00007
Tl6 0.00197 -0.00335 0.00047
Tl7 -0.00697 -0.00218 0.00013
Tl8 -0.01602 0.05730 0.00644

Tl8 moved by 0.00237 0.00181 0.01470
O1 -0.00046 0.00222 0.00195
O2 0.00495 0.00169 -0.00297
O3 -0.00371 -0.00277 0.00584
O4 0.00007 -0.00041 -0.00021
O5 0.01557 -0.01003 0.03154
O6 0.00065 0.00026 -0.00348
O7 0.00888 0.00523 -0.00498
O8 0.00337 0.00156 -0.00084
O9 0.00011 -0.00023 0.00000
O10 -0.00099 0.00102 -0.00177
O11 -0.00191 0.00037 -0.00028
O12 0.00007 -0.00077 -0.00134
O13 -0.00369 -0.00161 -0.00578
O14 0.00006 0.00019 -0.00009
O15 -0.00002 0.00007 -0.00200
O16 -0.00009 -0.00121 -0.00157
O17 0.00162 -0.00037 -0.00209
O18 -0.00705 0.00325 0.01244
O19 -0.00663 0.00009 -0.00409
O20 -0.00115 -0.00836 -0.00224
O21 -0.00069 -0.00203 -0.00436
O22 0.00263 0.00223 -0.00186
O23 0.00242 -0.00088 0.00039
O24 -0.00183 0.00174 0.00088
O25 -0.00006 0.00177 0.00402
O26 0.00079 0.00044 0.00186
O27 0.00134 0.00001 -0.00144
O28 -0.00009 -0.00013 0.00025
O29 0.00075 -0.00027 0.00130
O30 -0.00074 0.00089 -0.00110
O31 0.00042 -0.00003 -0.00162
O32 -0.00035 0.00003 -0.00337
O33 0.00010 0.00111 -0.00231
O34 0.00008 0.00015 -0.00139
O35 0.00445 0.00276 -0.00378
O36 0.00262 0.00101 -0.00006
Zn1 -0.01006 -0.00784 0.00914
Zn2 -0.00421 0.00320 0.01373
Zn3 -0.01855 0.00807 0.00961
Zn4 0.00295 -0.00145 0.00265
Zn5 0.01188 -0.00582 0.00299
Zn6 0.00071 0.00206 -0.00205
Zn7 0.01052 0.00814 -0.00686
Zn8 -0.00140 -0.00531 -0.00933
Ce1 -0.00038 -0.00117 0.00259
Ce2 -0.00021 0.00117 0.00292
Ce3 -0.00563 -0.00254 0.00178
Ce4 -0.00369 -0.00785 0.00699
Ce5 0.00460 -0.00029 0.00921
Ce6 -0.00054 0.00276 0.00313
Ce7 0.00033 0.00051 0.00188
Ce8 0.00037 -0.00049 0.00154
Ce9 0.00171 -0.00356 0.00182
Ce10 -0.00324 -0.00156 0.00309
Ce11 0.00300 0.00466 0.00383
Ce12 0.00273 0.00390 -0.00183
Tl1 -0.00892 -0.00953 -0.00079
Tl2 -0.00234 0.00381 -0.00033
Tl3 0.00230 0.00571 -0.00173
Tl4 -0.01223 -0.00722 0.00143
Tl5 0.00165 0.00827 -0.00265
Tl6 0.00099 -0.00350 0.00078
Tl7 0.01147 0.01742 0.00479
Tl8 -0.00521 -0.01045 -0.06375

Tl8 moved by -0.00237 -0.00181 -0.01470
O1 -0.00020 0.00329 -0.00551
O2 0.00323 0.00032 -0.00006
O3 0.00321 0.00107 -0.00013
O4 0.00138 0.00029 0.00014
O5 -0.01076 0.00959 -0.02875
O6 -0.00230 0.00089 0.00099
O7 0.01195 0.00318 0.00191
O8 0.00364 0.00274 0.00039
O9 0.00000 -0.00027 0.00374
O10 -0.00085 0.00097 0.00246
O11 -0.00216 0.00057 0.00362
O12 0.00001 -0.00040 0.00245
O13 -0.00496 -0.00099 -0.00398
O14 -0.00009 -0.00039 0.00370
O15 -0.00012 0.00023 0.00223
O16 0.00016 -0.00095 0.00273
O17 0.00219 -0.00026 0.00171
O18 0.01206 -0.00881 -0.00958
O19 -0.00629 -0.00040 -0.00238
O20 -0.00003 -0.00468 0.00455
O21 -0.00096 0.00312 0.00406
O22 0.00060 -0.00328 0.00639
O23 0.00118 -0.00114 0.00136
O24 -0.00119 0.00118 0.00232
O25 0.00139 -0.00212 0.00045
O26 0.00303 -0.00039 0.00443
O27 0.00129 0.00015 0.00310
O28 -0.00008 -0.00019 0.00469
O29 0.00070 0.00038 0.00646
O30 -0.00049 0.00034 0.00298
O31 0.00069 0.00003 0.00281
O32 -0.00067 -0.00015 0.00135
O33 0.00031 0.00094 0.00178
O34 -0.00011 -0.00005 0.00250
O35 0.00113 0.00084 0.00189
O36 -0.00040 0.00063 -0.00593
Zn1 -0.01156 -0.00997 0.00921
Zn2 0.00595 -0.00014 -0.01001
Zn3 -0.00583 -0.00218 -0.00156
Zn4 -0.00593 -0.00394 -0.00186
Zn5 -0.01072 0.00552 -0.00453
Zn6 -0.00082 0.00294 -0.00215
Zn7 0.00860 0.00934 -0.00600
Zn8 -0.00206 -0.00213 -0.00030
Ce1 -0.00050 -0.00068 -0.00551
Ce2 0.00014 0.00071 -0.00549
Ce3 -0.00290 -0.00078 -0.00607
Ce4 -0.00332 -0.01127 -0.00122
Ce5 0.00528 -0.00008 0.00319
Ce6 0.00195 0.00101 -0.00379
Ce7 -0.00012 0.00002 -0.00674
Ce8 0.00046 -0.00014 -0.00669
Ce9 -0.00149 -0.00403 -0.00615
Ce10 -0.00138 -0.00152 -0.00495
Ce11 0.00138 0.00775 -0.01061
Ce12 0.00191 0.00546 -0.01154
Tl1 0.00204 0.00430 -0.00544
Tl2 0.00193 -0.00343 0.00289
Tl3 0.00161 -0.00662 -0.00193
Tl4 0.00392 0.00251 0.00354
Tl5 0.00041 0.00498 0.00196
Tl6 0.00221 -0.00194 -0.00072
Tl7 -0.01262 -0.01494 0.00398
Tl8 0.00505 0.01306 0.05763
```

### The stretched cell

Its vectors, as rows in Å, are:

```
 7.7541  -0.0014   0.0199
 0.0094   7.7950  -0.0003
 2.6710   1.9784  16.1570
```

It returned this stress in GPa, positive in tension:

```
 0.9594   0.0040   0.0002
 0.0040   0.9560  -0.0025
 0.0002  -0.0025   0.9525
```

So its pressure is -0.9577 GPa from the relaxed cell's 0.0018, at a volume +1.20% from it. The largest force left on an atom is 15.7 meV/Å. Its displaced cells returned these forces in eV/Å, with the shifts in Å:

```
at rest
O1 -0.00031 0.00288 -0.00136
O2 0.00333 0.00100 -0.00133
O3 -0.00029 -0.00081 0.00251
O4 0.00062 0.00000 -0.00020
O5 0.00197 0.00014 0.00009
O6 -0.00064 0.00058 -0.00115
O7 0.01088 0.00181 -0.00189
O8 0.00343 0.00170 -0.00010
O9 0.00017 -0.00028 0.00188
O10 -0.00077 0.00096 0.00049
O11 -0.00192 0.00046 0.00173
O12 0.00006 -0.00075 0.00071
O13 -0.00326 -0.00173 -0.00419
O14 0.00006 0.00005 0.00184
O15 -0.00017 0.00012 0.00003
O16 0.00000 -0.00111 0.00040
O17 0.00178 -0.00028 -0.00046
O18 0.00176 -0.00296 0.00112
O19 -0.00792 0.00241 -0.00346
O20 0.00259 -0.00571 0.00287
O21 -0.00098 0.00063 -0.00026
O22 0.00125 -0.00057 0.00200
O23 0.00173 -0.00082 0.00081
O24 -0.00144 0.00134 0.00151
O25 0.00088 -0.00018 0.00185
O26 0.00215 0.00021 0.00342
O27 0.00123 0.00010 0.00081
O28 -0.00004 -0.00011 0.00248
O29 0.00074 -0.00012 0.00392
O30 -0.00054 0.00071 0.00109
O31 0.00044 -0.00002 0.00053
O32 -0.00059 -0.00004 -0.00108
O33 0.00010 0.00103 -0.00026
O34 -0.00005 0.00010 0.00043
O35 0.00339 0.00152 -0.00048
O36 0.00062 0.00044 -0.00277
Zn1 -0.01082 -0.00702 0.00901
Zn2 0.00081 0.00142 0.00155
Zn3 -0.01533 0.00279 0.00222
Zn4 -0.00058 -0.00214 -0.00038
Zn5 0.00037 0.00001 -0.00002
Zn6 -0.00022 0.00236 -0.00200
Zn7 0.01043 0.00722 -0.00589
Zn8 -0.00169 -0.00365 -0.00500
Ce1 -0.00040 -0.00099 -0.00135
Ce2 -0.00001 0.00104 -0.00127
Ce3 -0.00434 -0.00149 -0.00229
Ce4 -0.00334 -0.00934 0.00317
Ce5 0.00488 -0.00021 0.00615
Ce6 0.00087 0.00157 -0.00055
Ce7 0.00008 0.00033 -0.00234
Ce8 0.00036 -0.00027 -0.00253
Ce9 0.00000 -0.00383 -0.00214
Ce10 -0.00238 -0.00151 -0.00094
Ce11 0.00218 0.00586 -0.00301
Ce12 0.00191 0.00478 -0.00637
Tl1 -0.00313 -0.00229 -0.00263
Tl2 0.00002 0.00027 0.00136
Tl3 0.00186 -0.00144 -0.00151
Tl4 -0.00400 -0.00215 0.00286
Tl5 0.00103 0.00613 -0.00073
Tl6 0.00156 -0.00274 -0.00035
Tl7 -0.00094 0.00116 0.00356
Tl8 0.00052 0.00135 -0.00197

O1 moved by 0.01500 0.00000 0.00004
O1 -0.08563 0.03365 0.02401
O2 0.00429 0.00131 -0.00234
O3 -0.00211 -0.00387 -0.00574
O4 0.00031 -0.00043 -0.00156
O5 0.00455 0.00146 0.00212
O6 -0.00082 0.00159 -0.00083
O7 0.01122 0.00217 -0.00306
O8 0.00588 0.00280 0.00664
O9 0.00005 -0.00028 0.00150
O10 -0.00090 0.00097 0.00020
O11 -0.00131 0.00039 0.00128
O12 0.00008 -0.00065 0.00135
O13 -0.00012 -0.00128 -0.00517
O14 -0.00003 -0.00007 0.00185
O15 -0.00019 0.00015 -0.00009
O16 0.00003 -0.00108 -0.00007
O17 0.00094 -0.00025 -0.00094
O18 0.03102 -0.00444 0.00302
O19 -0.00967 0.00171 -0.00417
O20 0.00981 -0.00695 -0.00619
O21 -0.00054 0.00057 -0.00080
O22 0.00170 -0.00079 0.00198
O23 0.00154 -0.00177 0.00133
O24 -0.00103 0.00131 0.00101
O25 -0.00250 -0.00117 -0.00148
O26 0.00072 0.00149 0.00180
O27 0.00132 0.00009 0.00053
O28 0.00007 -0.00011 0.00211
O29 0.00079 0.00003 0.00264
O30 -0.00048 0.00051 0.00047
O31 -0.00014 -0.00006 0.00018
O32 -0.00011 -0.00003 -0.00111
O33 0.00011 0.00099 -0.00070
O34 -0.00005 0.00007 0.00029
O35 0.00445 0.00181 0.00189
O36 0.00020 -0.00441 -0.00223
Zn1 -0.00983 -0.00774 0.01085
Zn2 0.00016 0.00085 0.00193
Zn3 -0.01854 0.00107 -0.00254
Zn4 0.00235 0.00417 -0.01576
Zn5 -0.00028 -0.00006 0.00168
Zn6 0.00063 0.00261 -0.00108
Zn7 0.01203 0.00764 -0.00845
Zn8 0.02840 -0.04249 -0.01280
Ce1 -0.00049 -0.00083 -0.00078
Ce2 -0.00048 0.00090 -0.00067
Ce3 -0.00438 -0.00160 -0.00261
Ce4 -0.00387 -0.00681 0.00599
Ce5 0.00451 -0.00223 0.00521
Ce6 0.00100 0.00169 -0.00009
Ce7 0.00054 0.00028 -0.00169
Ce8 0.00049 -0.00022 -0.00186
Ce9 -0.00033 -0.00392 -0.00102
Ce10 -0.00116 0.00044 -0.00181
Ce11 0.00035 0.00301 -0.00126
Ce12 0.00157 0.00480 -0.00548
Tl1 -0.00382 -0.00314 -0.00448
Tl2 0.00255 0.00143 0.00267
Tl3 0.00356 -0.00119 0.00322
Tl4 0.00220 -0.00244 0.01001
Tl5 0.01707 0.01351 -0.00064
Tl6 0.00053 -0.00211 -0.00033
Tl7 -0.00246 -0.00056 0.00382
Tl8 -0.00578 0.00738 -0.00161

O1 moved by -0.01500 0.00000 -0.00004
O1 0.08837 -0.02976 -0.02856
O2 0.00242 0.00069 -0.00038
O3 0.00154 0.00222 0.01070
O4 0.00094 0.00042 0.00117
O5 -0.00062 -0.00124 -0.00188
O6 -0.00047 -0.00044 -0.00149
O7 0.01056 0.00146 -0.00071
O8 0.00115 0.00063 -0.00672
O9 0.00030 -0.00029 0.00227
O10 -0.00064 0.00096 0.00078
O11 -0.00252 0.00053 0.00218
O12 0.00005 -0.00086 0.00008
O13 -0.00635 -0.00215 -0.00327
O14 0.00016 0.00017 0.00182
O15 -0.00015 0.00009 0.00014
O16 -0.00002 -0.00113 0.00087
O17 0.00261 -0.00030 0.00002
O18 -0.02798 -0.00146 -0.00078
O19 -0.00623 0.00311 -0.00283
O20 -0.00470 -0.00445 0.01197
O21 -0.00142 0.00071 0.00028
O22 0.00081 -0.00036 0.00202
O23 0.00192 0.00015 0.00029
O24 -0.00187 0.00137 0.00200
O25 0.00423 0.00081 0.00518
O26 0.00355 -0.00113 0.00513
O27 0.00114 0.00010 0.00110
O28 -0.00015 -0.00012 0.00285
O29 0.00070 -0.00025 0.00520
O30 -0.00061 0.00090 0.00170
O31 0.00102 0.00002 0.00091
O32 -0.00107 -0.00006 -0.00104
O33 0.00009 0.00106 0.00017
O34 -0.00005 0.00013 0.00056
O35 0.00234 0.00120 -0.00290
O36 0.00102 0.00507 -0.00328
Zn1 -0.01182 -0.00630 0.00719
Zn2 0.00147 0.00200 0.00117
Zn3 -0.01215 0.00451 0.00702
Zn4 -0.00400 -0.00861 0.01546
Zn5 0.00099 0.00007 -0.00173
Zn6 -0.00108 0.00210 -0.00294
Zn7 0.00884 0.00684 -0.00336
Zn8 -0.03343 0.03841 0.00360
Ce1 -0.00031 -0.00114 -0.00192
Ce2 0.00046 0.00117 -0.00187
Ce3 -0.00429 -0.00139 -0.00198
Ce4 -0.00281 -0.01191 0.00038
Ce5 0.00523 0.00174 0.00708
Ce6 0.00074 0.00145 -0.00102
Ce7 -0.00039 0.00037 -0.00301
Ce8 0.00024 -0.00032 -0.00320
Ce9 0.00033 -0.00374 -0.00326
Ce10 -0.00365 -0.00341 -0.00010
Ce11 0.00407 0.00873 -0.00480
Ce12 0.00226 0.00476 -0.00727
Tl1 -0.00249 -0.00141 -0.00069
Tl2 -0.00245 -0.00084 0.00009
Tl3 0.00044 -0.00191 -0.00614
Tl4 -0.01025 -0.00191 -0.00410
Tl5 -0.01597 -0.00216 -0.00058
Tl6 0.00259 -0.00338 -0.00038
Tl7 0.00056 0.00292 0.00329
Tl8 0.00679 -0.00455 -0.00240

O1 moved by 0.00002 0.01500 0.00000
O1 0.03355 -0.09089 0.01140
O2 0.00202 0.00185 -0.00142
O3 -0.00103 0.00316 0.01463
O4 0.00028 0.00072 0.00052
O5 0.00274 0.00116 0.00267
O6 -0.00029 -0.00008 -0.00128
O7 0.01054 0.00089 -0.00094
O8 0.00298 -0.00129 -0.00097
O9 0.00022 -0.00028 0.00195
O10 -0.00069 0.00094 0.00059
O11 -0.00208 0.00049 0.00222
O12 -0.00006 -0.00103 0.00063
O13 -0.00458 -0.00170 -0.00088
O14 -0.00003 0.00035 0.00179
O15 -0.00021 0.00013 -0.00003
O16 0.00003 -0.00107 0.00046
O17 0.00205 -0.00033 -0.00008
O18 -0.01191 -0.00991 -0.00187
O19 -0.00677 0.00418 -0.00094
O20 0.00251 -0.00808 0.00344
O21 -0.00086 0.00085 -0.00049
O22 0.00098 -0.00070 0.00198
O23 0.00176 -0.00065 0.00064
O24 -0.00120 0.00132 0.00115
O25 -0.00091 -0.00090 -0.00119
O26 0.00362 0.00548 -0.00536
O27 0.00118 0.00008 0.00084
O28 -0.00008 -0.00010 0.00236
O29 0.00086 -0.00065 0.00401
O30 -0.00039 0.00144 0.00128
O31 0.00043 -0.00028 -0.00043
O32 -0.00059 -0.00011 -0.00105
O33 0.00014 0.00101 -0.00021
O34 -0.00009 0.00009 0.00040
O35 0.00329 0.00395 0.00203
O36 -0.00302 0.02203 -0.00305
Zn1 -0.01154 -0.00663 0.00671
Zn2 0.00113 0.00161 0.00147
Zn3 -0.01425 0.00489 0.00369
Zn4 0.00505 0.00755 -0.01855
Zn5 0.00096 0.00219 -0.00032
Zn6 0.00013 0.00165 -0.00123
Zn7 0.00903 0.00284 -0.00217
Zn8 -0.03375 0.04340 0.00439
Ce1 -0.00036 -0.00114 -0.00151
Ce2 0.00002 0.00117 -0.00144
Ce3 -0.00435 -0.00140 -0.00202
Ce4 -0.00388 -0.00859 0.00051
Ce5 0.00587 -0.00006 0.00529
Ce6 0.00067 0.00155 -0.00063
Ce7 0.00006 0.00069 -0.00221
Ce8 0.00032 -0.00062 -0.00237
Ce9 0.00029 -0.00397 -0.00213
Ce10 0.00111 -0.00152 0.00036
Ce11 -0.00197 0.00644 -0.00162
Ce12 0.00211 0.00506 -0.00661
Tl1 -0.00050 -0.00490 -0.00521
Tl2 -0.00211 -0.00304 -0.00159
Tl3 0.00065 -0.00045 -0.00734
Tl4 -0.00560 0.00068 -0.00002
Tl5 0.01576 0.02151 -0.00035
Tl6 0.00146 -0.00291 0.00017
Tl7 0.00013 -0.00316 0.00289
Tl8 -0.00084 0.00492 -0.00281

O1 moved by -0.00002 -0.01500 0.00000
O1 -0.02958 0.09422 -0.01592
O2 0.00464 0.00015 -0.00127
O3 0.00043 -0.00479 -0.00956
O4 0.00097 -0.00073 -0.00091
O5 0.00119 -0.00090 -0.00246
O6 -0.00100 0.00123 -0.00103
O7 0.01123 0.00273 -0.00283
O8 0.00399 0.00471 0.00092
O9 0.00012 -0.00029 0.00181
O10 -0.00084 0.00099 0.00039
O11 -0.00176 0.00043 0.00124
O12 0.00019 -0.00048 0.00080
O13 -0.00191 -0.00174 -0.00755
O14 0.00016 -0.00026 0.00189
O15 -0.00012 0.00010 0.00008
O16 -0.00002 -0.00115 0.00034
O17 0.00151 -0.00022 -0.00084
O18 0.01558 0.00398 0.00410
O19 -0.00904 0.00063 -0.00604
O20 0.00254 -0.00331 0.00242
O21 -0.00110 0.00042 -0.00003
O22 0.00152 -0.00044 0.00202
O23 0.00169 -0.00096 0.00097
O24 -0.00170 0.00136 0.00186
O25 0.00270 0.00054 0.00493
O26 0.00068 -0.00506 0.01216
O27 0.00128 0.00012 0.00079
O28 0.00000 -0.00013 0.00260
O29 0.00063 0.00042 0.00382
O30 -0.00069 -0.00004 0.00089
O31 0.00045 0.00024 0.00151
O32 -0.00059 0.00002 -0.00110
O33 0.00006 0.00104 -0.00032
O34 -0.00001 0.00011 0.00046
O35 0.00350 -0.00093 -0.00300
O36 0.00422 -0.02079 -0.00252
Zn1 -0.01012 -0.00740 0.01132
Zn2 0.00050 0.00124 0.00163
Zn3 -0.01644 0.00066 0.00077
Zn4 -0.00626 -0.01234 0.01812
Zn5 -0.00023 -0.00218 0.00027
Zn6 -0.00058 0.00306 -0.00278
Zn7 0.01183 0.01162 -0.00957
Zn8 0.02659 -0.04744 -0.01324
Ce1 -0.00044 -0.00084 -0.00119
Ce2 -0.00004 0.00090 -0.00110
Ce3 -0.00432 -0.00158 -0.00256
Ce4 -0.00280 -0.01016 0.00585
Ce5 0.00387 -0.00043 0.00701
Ce6 0.00107 0.00158 -0.00048
Ce7 0.00009 -0.00003 -0.00249
Ce8 0.00041 0.00007 -0.00268
Ce9 -0.00029 -0.00369 -0.00215
Ce10 -0.00587 -0.00145 -0.00226
Ce11 0.00635 0.00533 -0.00443
Ce12 0.00172 0.00450 -0.00614
Tl1 -0.00577 0.00037 0.00002
Tl2 0.00214 0.00357 0.00429
Tl3 0.00314 -0.00254 0.00434
Tl4 -0.00245 -0.00500 0.00564
Tl5 -0.01454 -0.00994 -0.00092
Tl6 0.00166 -0.00258 -0.00088
Tl7 -0.00201 0.00551 0.00422
Tl8 0.00185 -0.00218 -0.00113

O1 moved by 0.00243 0.00180 0.01469
O1 0.01430 0.00903 -0.17203
O2 0.00473 0.00115 -0.00457
O3 -0.00234 0.00595 0.01025
O4 -0.00001 0.00051 0.00178
O5 0.00322 0.00193 -0.00044
O6 -0.00038 0.00322 0.00338
O7 0.00941 0.00097 0.00105
O8 0.02131 0.00433 0.02303
O9 -0.00015 -0.00051 0.00489
O10 -0.00094 0.00116 0.00346
O11 -0.00156 0.00090 0.00451
O12 0.00018 -0.00073 0.00523
O13 -0.00257 0.00036 -0.00667
O14 0.00005 -0.00033 0.00432
O15 -0.00016 0.00005 0.00349
O16 0.00003 -0.00108 0.00338
O17 0.00150 0.00021 0.00241
O18 0.00509 -0.00602 -0.00518
O19 -0.00964 0.00330 -0.00611
O20 -0.00889 -0.00382 0.01659
O21 -0.00014 -0.00012 0.00206
O22 0.00220 -0.00085 0.00475
O23 0.00171 -0.00319 0.00537
O24 -0.00082 0.00118 0.00487
O25 -0.00326 -0.00310 0.00015
O26 0.00077 -0.00565 0.01155
O27 0.00138 0.00031 0.00399
O28 0.00018 -0.00027 0.00565
O29 0.00063 0.00030 0.00760
O30 -0.00060 0.00011 0.00363
O31 0.00039 -0.00005 0.00430
O32 -0.00060 -0.00040 0.00168
O33 0.00007 0.00101 0.00270
O34 -0.00003 0.00007 0.00369
O35 0.00389 -0.00074 -0.00288
O36 -0.00077 0.00155 -0.00825
Zn1 -0.00999 -0.00853 0.00582
Zn2 -0.00090 -0.00022 0.00017
Zn3 -0.01926 0.00313 0.00613
Zn4 -0.01625 -0.02437 0.09763
Zn5 0.00226 -0.00009 -0.00085
Zn6 0.00055 0.00375 -0.00372
Zn7 0.00912 0.00883 -0.00257
Zn8 -0.01083 0.01041 0.00588
Ce1 -0.00037 -0.00093 -0.00712
Ce2 -0.00009 0.00100 -0.00759
Ce3 -0.00389 -0.00159 -0.01047
Ce4 -0.00218 -0.01463 -0.00119
Ce5 0.00282 -0.00845 0.00090
Ce6 0.00066 0.00163 -0.00653
Ce7 0.00013 -0.00012 -0.00909
Ce8 0.00037 0.00006 -0.00858
Ce9 0.00003 -0.00290 -0.00741
Ce10 -0.00608 0.00535 -0.00724
Ce11 0.00678 0.01003 -0.00980
Ce12 0.00190 0.00464 -0.01226
Tl1 -0.00403 -0.00152 0.00045
Tl2 0.00001 -0.00128 0.00352
Tl3 0.00705 -0.00379 0.00247
Tl4 0.00252 -0.00091 0.01907
Tl5 0.00287 0.00696 0.00691
Tl6 -0.00043 -0.00123 -0.00322
Tl7 -0.00043 -0.00045 0.00356
Tl8 -0.00051 0.00435 0.00158

O1 moved by -0.00243 -0.00180 -0.01469
O1 -0.01756 -0.00583 0.17833
O2 0.00193 0.00083 0.00197
O3 0.00171 -0.00747 -0.00522
O4 0.00124 -0.00052 -0.00219
O5 0.00073 -0.00160 0.00055
O6 -0.00090 -0.00200 -0.00564
O7 0.01234 0.00266 -0.00484
O8 -0.01473 -0.00093 -0.02357
O9 0.00049 -0.00006 -0.00110
O10 -0.00061 0.00077 -0.00246
O11 -0.00229 0.00002 -0.00102
O12 -0.00005 -0.00077 -0.00380
O13 -0.00398 -0.00381 -0.00163
O14 0.00008 0.00042 -0.00063
O15 -0.00018 0.00018 -0.00342
O16 -0.00002 -0.00114 -0.00257
O17 0.00208 -0.00076 -0.00331
O18 -0.00134 0.00010 0.00746
O19 -0.00620 0.00151 -0.00074
O20 0.01415 -0.00757 -0.01093
O21 -0.00180 0.00138 -0.00260
O22 0.00035 -0.00031 -0.00074
O23 0.00175 0.00150 -0.00368
O24 -0.00207 0.00151 -0.00183
O25 0.00495 0.00270 0.00357
O26 0.00354 0.00605 -0.00475
O27 0.00108 -0.00011 -0.00235
O28 -0.00025 0.00004 -0.00067
O29 0.00086 -0.00053 0.00026
O30 -0.00048 0.00130 -0.00144
O31 0.00050 0.00000 -0.00321
O32 -0.00059 0.00031 -0.00381
O33 0.00013 0.00105 -0.00322
O34 -0.00006 0.00013 -0.00281
O35 0.00288 0.00381 0.00199
O36 0.00197 -0.00083 0.00267
Zn1 -0.01162 -0.00555 0.01222
Zn2 0.00246 0.00303 0.00296
Zn3 -0.01136 0.00244 -0.00176
Zn4 0.01723 0.02293 -0.10829
Zn5 -0.00149 0.00007 0.00083
Zn6 -0.00097 0.00099 -0.00029
Zn7 0.01175 0.00564 -0.00927
Zn8 0.00749 -0.01793 -0.01612
Ce1 -0.00042 -0.00105 0.00438
Ce2 0.00008 0.00107 0.00502
Ce3 -0.00479 -0.00139 0.00579
Ce4 -0.00449 -0.00406 0.00744
Ce5 0.00696 0.00806 0.01136
Ce6 0.00107 0.00152 0.00539
Ce7 0.00001 0.00077 0.00437
Ce8 0.00035 -0.00060 0.00348
Ce9 -0.00003 -0.00476 0.00313
Ce10 0.00132 -0.00839 0.00527
Ce11 -0.00240 0.00171 0.00368
Ce12 0.00192 0.00492 -0.00051
Tl1 -0.00223 -0.00307 -0.00576
Tl2 0.00005 0.00182 -0.00073
Tl3 -0.00338 0.00089 -0.00558
Tl4 -0.01009 -0.00351 -0.01180
Tl5 -0.00067 0.00537 -0.00833
Tl6 0.00347 -0.00419 0.00248
Tl7 -0.00146 0.00275 0.00358
Tl8 0.00157 -0.00162 -0.00547

O2 moved by 0.01500 0.00000 0.00004
O1 0.00061 0.00157 0.00005
O2 -0.13143 0.02593 -0.02692
O3 -0.00085 -0.00120 0.00388
O4 0.00028 0.00003 -0.00102
O5 0.00156 -0.00013 -0.00067
O6 -0.00063 0.00053 -0.00150
O7 0.01088 0.00190 -0.00247
O8 0.00136 0.00186 -0.00022
O9 0.00020 -0.00037 0.00130
O10 -0.00075 0.00105 -0.00001
O11 -0.00227 -0.00042 0.00167
O12 -0.00018 -0.00099 0.00078
O13 0.00577 -0.01412 -0.00266
O14 -0.00991 -0.00013 0.00106
O15 -0.00029 0.00016 -0.00051
O16 0.00011 -0.00106 -0.00019
O17 0.00071 0.00121 -0.00241
O18 0.00022 -0.00185 0.00090
O19 0.01523 0.01251 -0.00228
O20 0.00633 -0.00716 0.00442
O21 -0.00081 0.00056 -0.00098
O22 0.00129 -0.00053 0.00145
O23 0.00171 -0.00076 0.00018
O24 -0.00139 0.00127 0.00094
O25 0.00198 -0.00012 0.00191
O26 0.02201 -0.02599 -0.00220
O27 0.00124 -0.00002 0.00012
O28 -0.00003 -0.00001 0.00177
O29 0.00123 -0.00020 0.00316
O30 0.00069 0.00103 0.00027
O31 -0.00048 -0.00065 -0.00066
O32 -0.00045 0.00023 -0.00070
O33 0.00010 0.00099 -0.00090
O34 -0.00001 0.00008 -0.00021
O35 0.01080 0.01256 0.00231
O36 -0.00049 -0.00395 0.01193
Zn1 -0.01063 -0.00716 0.00922
Zn2 0.00050 0.00145 0.00215
Zn3 -0.01324 0.00259 0.00293
Zn4 -0.00016 0.00130 -0.00314
Zn5 0.00061 0.00014 0.00040
Zn6 -0.00010 0.00235 -0.00143
Zn7 0.05763 0.00493 0.02378
Zn8 -0.00019 -0.00123 -0.00580
Ce1 -0.00034 -0.00092 -0.00150
Ce2 -0.00011 0.00092 -0.00060
Ce3 -0.00442 -0.00143 -0.00116
Ce4 -0.01225 -0.01316 0.00686
Ce5 0.02026 -0.00569 0.00937
Ce6 0.00094 0.00154 0.00056
Ce7 0.00039 0.00019 -0.00087
Ce8 0.00039 -0.00002 0.00039
Ce9 -0.00007 -0.00393 -0.00082
Ce10 0.01658 0.00176 0.00066
Ce11 -0.00989 0.00735 -0.00089
Ce12 0.00185 0.00481 -0.00521
Tl1 0.02266 0.00154 -0.02523
Tl2 -0.00175 0.00007 -0.00087
Tl3 -0.00162 -0.00257 -0.00549
Tl4 -0.00480 -0.00196 0.00259
Tl5 0.00158 0.00565 -0.00117
Tl6 0.00151 -0.00274 0.00011
Tl7 -0.00020 0.00063 0.00414
Tl8 0.00051 -0.00038 -0.00046

O2 moved by -0.01500 0.00000 -0.00004
O1 -0.00124 0.00419 -0.00280
O2 0.13471 -0.02229 0.01829
O3 0.00028 -0.00043 0.00113
O4 0.00097 -0.00003 0.00065
O5 0.00238 0.00041 0.00087
O6 -0.00066 0.00063 -0.00079
O7 0.01089 0.00171 -0.00129
O8 0.00550 0.00150 -0.00003
O9 0.00014 -0.00020 0.00248
O10 -0.00079 0.00088 0.00100
O11 -0.00150 0.00134 0.00181
O12 0.00031 -0.00054 0.00075
O13 -0.01229 0.01097 -0.00572
O14 0.01004 0.00025 0.00294
O15 -0.00005 0.00007 0.00058
O16 -0.00010 -0.00115 0.00100
O17 0.00279 -0.00176 0.00148
O18 0.00333 -0.00409 0.00132
O19 -0.03079 -0.00759 -0.00460
O20 -0.00118 -0.00427 0.00132
O21 -0.00115 0.00071 0.00047
O22 0.00122 -0.00062 0.00256
O23 0.00174 -0.00087 0.00146
O24 -0.00149 0.00142 0.00210
O25 -0.00024 -0.00024 0.00177
O26 -0.01751 0.02597 0.00900
O27 0.00122 0.00021 0.00151
O28 -0.00004 -0.00021 0.00320
O29 0.00026 -0.00003 0.00465
O30 -0.00178 0.00039 0.00187
O31 0.00131 0.00061 0.00174
O32 -0.00070 -0.00031 -0.00145
O33 0.00010 0.00107 0.00038
O34 -0.00009 0.00012 0.00110
O35 -0.00404 -0.00975 -0.00327
O36 0.00171 0.00484 -0.01755
Zn1 -0.01102 -0.00689 0.00879
Zn2 0.00112 0.00139 0.00095
Zn3 -0.01746 0.00298 0.00151
Zn4 -0.00096 -0.00560 0.00240
Zn5 0.00012 -0.00012 -0.00045
Zn6 -0.00035 0.00236 -0.00259
Zn7 -0.03252 0.00867 -0.03195
Zn8 -0.00321 -0.00611 -0.00418
Ce1 -0.00051 -0.00107 -0.00122
Ce2 0.00006 0.00115 -0.00196
Ce3 -0.00425 -0.00155 -0.00346
Ce4 0.00559 -0.00554 -0.00047
Ce5 -0.01046 0.00503 0.00324
Ce6 0.00080 0.00160 -0.00169
Ce7 -0.00021 0.00046 -0.00384
Ce8 0.00040 -0.00053 -0.00545
Ce9 0.00007 -0.00374 -0.00348
Ce10 -0.02135 -0.00478 -0.00250
Ce11 0.01428 0.00438 -0.00511
Ce12 0.00198 0.00475 -0.00756
Tl1 -0.03026 -0.00638 0.02164
Tl2 0.00181 0.00047 0.00362
Tl3 0.00536 -0.00033 0.00249
Tl4 -0.00317 -0.00235 0.00313
Tl5 0.00048 0.00663 -0.00028
Tl6 0.00161 -0.00275 -0.00083
Tl7 -0.00170 0.00170 0.00295
Tl8 0.00053 0.00313 -0.00350

O2 moved by 0.00002 0.01500 0.00000
O1 0.00001 0.00373 -0.00132
O2 0.02753 -0.10860 0.03151
O3 -0.00021 -0.00029 0.00184
O4 0.00062 -0.00005 -0.00057
O5 0.00172 0.00016 -0.00047
O6 -0.00066 0.00078 -0.00154
O7 0.01096 0.00206 -0.00235
O8 0.00444 0.02882 0.00343
O9 0.00007 -0.00015 0.00215
O10 -0.00064 0.00080 -0.00074
O11 -0.01357 -0.00063 -0.00970
O12 0.00091 0.02168 -0.00139
O13 -0.02709 0.01168 0.00260
O14 0.00043 -0.02078 0.00512
O15 -0.00011 0.00021 -0.00054
O16 -0.00004 -0.00083 0.00008
O17 0.01574 -0.00052 -0.01025
O18 0.00162 -0.00143 0.00115
O19 -0.00176 0.00114 -0.00001
O20 0.00074 0.00317 0.00359
O21 -0.00099 0.00060 -0.00054
O22 0.00131 -0.00060 0.00147
O23 0.00182 -0.00107 0.00053
O24 -0.00157 0.00113 0.00125
O25 0.00144 0.00005 0.00304
O26 -0.02331 0.01755 0.00359
O27 0.00111 -0.00011 -0.00044
O28 0.00007 -0.00005 0.00289
O29 0.00064 0.00558 0.00496
O30 -0.00048 -0.00621 0.00195
O31 -0.00552 0.00057 0.00856
O32 0.00377 0.00002 0.00652
O33 0.00006 0.00070 -0.00044
O34 -0.00002 0.00001 0.00030
O35 0.02189 0.01492 -0.00271
O36 -0.00143 -0.00089 -0.01063
Zn1 -0.01085 -0.00716 0.00945
Zn2 0.00072 0.00131 0.00191
Zn3 -0.01426 -0.00702 0.00170
Zn4 -0.00237 -0.00803 0.00044
Zn5 0.00049 -0.00039 0.00021
Zn6 -0.00026 0.00267 -0.00195
Zn7 0.00425 0.01651 -0.00966
Zn8 -0.00212 -0.00531 -0.00390
Ce1 -0.00060 0.00603 -0.00092
Ce2 0.00086 -0.00517 -0.00008
Ce3 -0.00450 -0.00138 -0.00124
Ce4 0.00129 -0.01064 0.00430
Ce5 0.00570 0.03324 -0.00809
Ce6 0.00086 0.00152 -0.00010
Ce7 -0.00084 -0.00620 -0.00140
Ce8 0.00034 0.00632 -0.00206
Ce9 0.00001 -0.00383 -0.00182
Ce10 0.00010 -0.00275 -0.01211
Ce11 0.00212 0.00366 -0.01182
Ce12 0.00194 0.00488 -0.00528
Tl1 -0.00292 0.00749 -0.00240
Tl2 0.00061 0.00068 0.00253
Tl3 0.00225 -0.00233 -0.00449
Tl4 -0.00421 -0.00234 0.00311
Tl5 0.00029 0.00571 -0.00194
Tl6 0.00163 -0.00264 -0.00001
Tl7 -0.00093 0.00121 0.00411
Tl8 0.00085 0.00067 -0.00127

O2 moved by -0.00002 -0.01500 0.00000
O1 -0.00061 0.00203 -0.00134
O2 -0.02016 0.10939 -0.03031
O3 -0.00035 -0.00131 0.00311
O4 0.00062 0.00004 0.00011
O5 0.00220 0.00012 0.00060
O6 -0.00063 0.00038 -0.00082
O7 0.01082 0.00158 -0.00150
O8 0.00245 -0.02530 -0.00344
O9 0.00027 -0.00040 0.00155
O10 -0.00090 0.00112 0.00166
O11 0.00949 0.00151 0.01303
O12 -0.00079 -0.02318 0.00262
O13 0.02006 -0.01506 -0.01075
O14 -0.00028 0.02092 -0.00125
O15 -0.00023 0.00003 0.00051
O16 0.00004 -0.00138 0.00065
O17 -0.01188 -0.00007 0.00924
O18 0.00188 -0.00446 0.00118
O19 -0.01436 0.00346 -0.00669
O20 0.00440 -0.01463 0.00226
O21 -0.00096 0.00066 -0.00005
O22 0.00120 -0.00055 0.00246
O23 0.00163 -0.00056 0.00104
O24 -0.00132 0.00156 0.00171
O25 0.00036 -0.00040 0.00062
O26 0.02799 -0.01702 0.00343
O27 0.00134 0.00029 0.00200
O28 -0.00015 -0.00017 0.00201
O29 0.00085 -0.00583 0.00289
O30 -0.00060 0.00765 0.00024
O31 0.00656 -0.00060 -0.00759
O32 -0.00508 -0.00008 -0.00877
O33 0.00014 0.00135 -0.00014
O34 -0.00007 0.00019 0.00051
O35 -0.01559 -0.01199 0.00187
O36 0.00262 0.00192 0.00481
Zn1 -0.01079 -0.00689 0.00864
Zn2 0.00088 0.00154 0.00125
Zn3 -0.01635 0.01260 0.00260
Zn4 0.00114 0.00375 -0.00134
Zn5 0.00024 0.00040 -0.00021
Zn6 -0.00018 0.00203 -0.00201
Zn7 0.01684 -0.00208 -0.00214
Zn8 -0.00128 -0.00206 -0.00611
Ce1 -0.00021 -0.00800 -0.00170
Ce2 -0.00084 0.00724 -0.00232
Ce3 -0.00419 -0.00159 -0.00323
Ce4 -0.00789 -0.00791 0.00178
Ce5 0.00405 -0.03043 0.01774
Ce6 0.00088 0.00161 -0.00089
Ce7 0.00095 0.00686 -0.00315
Ce8 0.00039 -0.00686 -0.00293
Ce9 -0.00002 -0.00385 -0.00233
Ce10 -0.00487 -0.00250 0.00889
Ce11 0.00233 0.00803 0.00571
Ce12 0.00188 0.00468 -0.00734
Tl1 -0.00357 -0.01217 -0.00277
Tl2 -0.00056 -0.00012 0.00027
Tl3 0.00146 -0.00051 0.00140
Tl4 -0.00380 -0.00197 0.00262
Tl5 0.00177 0.00661 0.00046
Tl6 0.00149 -0.00284 -0.00064
Tl7 -0.00094 0.00110 0.00305
Tl8 0.00022 0.00199 -0.00263

O2 moved by 0.00243 0.00180 0.01469
O1 -0.00107 0.00269 -0.00425
O2 -0.03825 0.02261 -0.14519
O3 -0.00092 -0.00223 0.00640
O4 0.00076 0.00017 0.00317
O5 0.00231 -0.00019 0.00290
O6 -0.00047 0.00060 0.00167
O7 0.01004 0.00095 0.00229
O8 0.00172 0.00072 -0.00956
O9 0.00023 0.00023 0.00510
O10 -0.00058 0.00047 0.00358
O11 0.00449 -0.00158 0.00412
O12 0.00004 -0.00078 0.00825
O13 0.00248 -0.00088 -0.01521
O14 -0.00162 0.00225 0.04791
O15 -0.00022 0.00003 0.00285
O16 0.00003 -0.00110 0.00277
O17 -0.00697 -0.00158 0.00111
O18 0.00216 -0.00385 -0.00269
O19 0.00471 0.00969 -0.01394
O20 0.00333 -0.00388 -0.00122
O21 -0.00106 0.00082 0.00300
O22 0.00080 -0.00040 0.00518
O23 0.00198 -0.00071 0.00430
O24 -0.00140 0.00121 0.00465
O25 -0.00002 -0.00043 0.00505
O26 0.00367 -0.00932 -0.00975
O27 0.00108 -0.00068 0.00401
O28 -0.00017 0.00053 0.00574
O29 0.00089 0.00013 0.00199
O30 -0.00022 0.00030 -0.00167
O31 -0.00512 0.00159 0.00211
O32 0.00393 0.00175 0.00057
O33 0.00010 0.00107 0.00274
O34 -0.00020 0.00002 0.00551
O35 0.01144 0.00311 -0.00967
O36 0.00521 -0.00695 0.01983
Zn1 -0.01111 -0.00706 0.00577
Zn2 0.00156 0.00140 -0.00126
Zn3 -0.01637 0.00278 0.00821
Zn4 0.00143 -0.00196 0.00487
Zn5 0.00066 0.00000 -0.00240
Zn6 -0.00037 0.00295 -0.00504
Zn7 0.04246 0.00911 0.02327
Zn8 -0.00065 0.00076 -0.00576
Ce1 -0.00784 -0.00126 -0.00973
Ce2 -0.00223 0.00112 -0.00612
Ce3 -0.00357 -0.00098 -0.00875
Ce4 -0.00704 -0.01158 0.01701
Ce5 0.00493 -0.01309 0.03941
Ce6 0.00081 0.00101 -0.00705
Ce7 0.00224 0.00018 -0.00708
Ce8 0.00853 -0.00034 -0.01045
Ce9 0.00018 -0.00339 -0.00829
Ce10 0.00086 -0.00163 0.02180
Ce11 -0.00115 0.00482 0.00457
Ce12 0.00221 0.00500 -0.01272
Tl1 -0.01605 -0.00268 0.02152
Tl2 -0.00172 -0.00092 -0.00276
Tl3 0.00250 -0.00381 0.00150
Tl4 -0.00343 -0.00208 0.00222
Tl5 0.00032 0.00368 -0.00101
Tl6 0.00136 -0.00294 -0.00320
Tl7 -0.00069 0.00162 0.00161
Tl8 -0.00095 0.00280 -0.00362

O2 moved by -0.00243 -0.00180 -0.01469
O1 0.00046 0.00306 0.00150
O2 0.04256 -0.01960 0.14241
O3 0.00034 0.00059 -0.00137
O4 0.00049 -0.00017 -0.00356
O5 0.00163 0.00047 -0.00272
O6 -0.00082 0.00056 -0.00398
O7 0.01173 0.00267 -0.00607
O8 0.00515 0.00262 0.00945
O9 0.00011 -0.00081 -0.00134
O10 -0.00096 0.00147 -0.00260
O11 -0.00831 0.00253 -0.00059
O12 0.00008 -0.00081 -0.00681
O13 -0.00889 -0.00274 0.00684
O14 0.00184 -0.00217 -0.04566
O15 -0.00012 0.00021 -0.00278
O16 -0.00002 -0.00112 -0.00196
O17 0.01052 0.00104 -0.00196
O18 0.00136 -0.00207 0.00490
O19 -0.02068 -0.00495 0.00697
O20 0.00184 -0.00753 0.00698
O21 -0.00089 0.00045 -0.00353
O22 0.00171 -0.00075 -0.00118
O23 0.00147 -0.00092 -0.00268
O24 -0.00148 0.00148 -0.00163
O25 0.00179 0.00008 -0.00134
O26 0.00043 0.01000 0.01663
O27 0.00138 0.00090 -0.00238
O28 0.00010 -0.00077 -0.00078
O29 0.00059 -0.00036 0.00588
O30 -0.00087 0.00111 0.00391
O31 0.00604 -0.00165 -0.00103
O32 -0.00514 -0.00187 -0.00271
O33 0.00009 0.00098 -0.00327
O34 0.00011 0.00019 -0.00468
O35 -0.00460 0.00003 0.00878
O36 -0.00384 0.00767 -0.02498
Zn1 -0.01054 -0.00699 0.01226
Zn2 0.00005 0.00144 0.00437
Zn3 -0.01425 0.00281 -0.00373
Zn4 -0.00261 -0.00236 -0.00560
Zn5 0.00008 0.00001 0.00236
Zn6 -0.00007 0.00176 0.00103
Zn7 -0.01848 0.00473 -0.03359
Zn8 -0.00273 -0.00805 -0.00422
Ce1 0.00712 -0.00074 0.00701
Ce2 0.00222 0.00097 0.00355
Ce3 -0.00510 -0.00201 0.00417
Ce4 0.00035 -0.00709 -0.01081
Ce5 0.00484 0.01404 -0.02755
Ce6 0.00093 0.00215 0.00595
Ce7 -0.00210 0.00049 0.00235
Ce8 -0.00789 -0.00022 0.00537
Ce9 -0.00019 -0.00427 0.00401
Ce10 -0.00558 -0.00282 -0.02447
Ce11 0.00557 0.00692 -0.01074
Ce12 0.00162 0.00455 -0.00002
Tl1 0.00886 -0.00208 -0.02601
Tl2 0.00175 0.00144 0.00550
Tl3 0.00123 0.00093 -0.00446
Tl4 -0.00456 -0.00223 0.00351
Tl5 0.00173 0.00859 -0.00043
Tl6 0.00175 -0.00255 0.00250
Tl7 -0.00119 0.00070 0.00552
Tl8 0.00198 -0.00008 -0.00032

O3 moved by 0.01500 0.00000 0.00004
O1 -0.00218 0.00222 -0.00300
O2 0.00278 0.00106 -0.00188
O3 -0.05008 -0.00623 -0.00704
O4 -0.00116 -0.00013 -0.00033
O5 0.02341 -0.00287 -0.00124
O6 0.00500 -0.00043 0.00488
O7 0.00988 0.00409 -0.01215
O8 0.00298 0.00179 -0.00015
O9 -0.00008 -0.00029 0.00163
O10 -0.00149 0.00100 -0.00034
O11 -0.00185 0.00041 0.00116
O12 0.00006 -0.00068 0.00040
O13 -0.00235 -0.00150 -0.00473
O14 0.00008 0.00000 0.00145
O15 -0.00028 0.00000 0.00041
O16 0.00006 -0.00172 -0.00053
O17 0.00164 -0.00026 -0.00104
O18 0.00648 0.00017 0.00648
O19 -0.00849 0.00177 -0.00518
O20 0.00260 -0.00487 0.00140
O21 0.00042 -0.00094 -0.00145
O22 0.00326 -0.00107 -0.00024
O23 0.00265 -0.00142 0.00066
O24 0.00034 0.00258 0.00305
O25 -0.00745 0.00954 0.00193
O26 0.00213 0.00009 0.00304
O27 0.00174 0.00007 -0.00001
O28 0.00019 -0.00006 0.00215
O29 0.00078 -0.00003 0.00327
O30 -0.00052 0.00057 0.00053
O31 0.00037 -0.00003 0.00014
O32 -0.00053 -0.00001 -0.00139
O33 0.00001 0.00141 -0.00086
O34 -0.00005 0.00026 0.00022
O35 0.00352 0.00130 0.00001
O36 -0.00456 -0.00187 -0.00381
Zn1 -0.00716 -0.00310 0.01898
Zn2 -0.00297 0.00207 0.00665
Zn3 -0.01548 0.00223 0.00083
Zn4 -0.00015 -0.00265 0.00014
Zn5 0.00359 -0.00367 0.00424
Zn6 0.00151 0.00219 -0.00097
Zn7 0.01056 0.00742 -0.00528
Zn8 0.00293 -0.00259 -0.00716
Ce1 -0.00029 -0.00112 -0.00043
Ce2 0.00028 0.00118 -0.00034
Ce3 -0.00494 0.00029 -0.00256
Ce4 -0.00376 -0.00943 0.00489
Ce5 0.00485 -0.00039 0.00679
Ce6 0.00062 -0.00017 -0.00103
Ce7 -0.00020 0.00046 -0.00142
Ce8 0.00027 -0.00039 -0.00158
Ce9 0.00023 -0.00327 -0.00100
Ce10 -0.00208 -0.00137 -0.00047
Ce11 0.00171 0.00553 -0.00229
Ce12 0.00057 0.00254 -0.00233
Tl1 -0.00278 -0.00214 -0.00285
Tl2 0.00911 0.00664 0.00082
Tl3 0.00245 -0.00122 0.00107
Tl4 0.00791 -0.00911 0.00068
Tl5 0.00297 0.00560 -0.00177
Tl6 -0.00058 -0.00301 -0.00172
Tl7 0.00589 0.00313 0.00530
Tl8 -0.00439 0.00030 -0.00451

O3 moved by -0.01500 0.00000 -0.00004
O1 0.00150 0.00362 0.00032
O2 0.00391 0.00093 -0.00078
O3 0.05055 0.00498 0.01188
O4 0.00242 0.00003 -0.00014
O5 -0.01998 0.00316 0.00154
O6 -0.00633 0.00159 -0.00717
O7 0.01205 -0.00036 0.00825
O8 0.00388 0.00161 -0.00004
O9 0.00042 -0.00027 0.00212
O10 -0.00006 0.00092 0.00130
O11 -0.00199 0.00051 0.00230
O12 0.00006 -0.00082 0.00101
O13 -0.00416 -0.00196 -0.00367
O14 0.00005 0.00010 0.00221
O15 -0.00006 0.00024 -0.00037
O16 -0.00005 -0.00050 0.00131
O17 0.00192 -0.00029 0.00011
O18 -0.00291 -0.00610 -0.00428
O19 -0.00738 0.00304 -0.00177
O20 0.00256 -0.00654 0.00433
O21 -0.00236 0.00221 0.00096
O22 -0.00072 -0.00007 0.00427
O23 0.00078 -0.00022 0.00099
O24 -0.00321 0.00013 -0.00001
O25 0.00921 -0.00974 0.00178
O26 0.00216 0.00033 0.00380
O27 0.00072 0.00013 0.00163
O28 -0.00026 -0.00017 0.00280
O29 0.00070 -0.00020 0.00455
O30 -0.00056 0.00084 0.00163
O31 0.00051 -0.00002 0.00092
O32 -0.00066 -0.00008 -0.00077
O33 0.00018 0.00065 0.00032
O34 -0.00004 -0.00006 0.00064
O35 0.00326 0.00173 -0.00099
O36 0.00573 0.00260 -0.00161
Zn1 -0.01479 -0.01101 -0.00126
Zn2 0.00459 0.00077 -0.00361
Zn3 -0.01518 0.00334 0.00362
Zn4 -0.00099 -0.00162 -0.00092
Zn5 -0.00363 0.00288 -0.00392
Zn6 -0.00193 0.00253 -0.00304
Zn7 0.01032 0.00704 -0.00654
Zn8 -0.00624 -0.00470 -0.00273
Ce1 -0.00051 -0.00086 -0.00225
Ce2 -0.00030 0.00089 -0.00217
Ce3 -0.00372 -0.00328 -0.00203
Ce4 -0.00292 -0.00925 0.00148
Ce5 0.00490 -0.00003 0.00553
Ce6 0.00115 0.00333 -0.00006
Ce7 0.00034 0.00019 -0.00325
Ce8 0.00045 -0.00015 -0.00346
Ce9 -0.00029 -0.00439 -0.00324
Ce10 -0.00267 -0.00166 -0.00140
Ce11 0.00266 0.00620 -0.00372
Ce12 0.00320 0.00698 -0.01035
Tl1 -0.00351 -0.00243 -0.00238
Tl2 -0.00862 -0.00559 0.00178
Tl3 0.00128 -0.00169 -0.00403
Tl4 -0.01534 0.00425 0.00506
Tl5 -0.00093 0.00663 0.00030
Tl6 0.00366 -0.00249 0.00090
Tl7 -0.00832 -0.00035 0.00184
Tl8 0.00542 0.00241 0.00060

O3 moved by 0.00002 0.01500 0.00000
O1 -0.00338 0.00688 0.00550
O2 0.00296 0.00151 -0.00277
O3 -0.00584 -0.05738 -0.00634
O4 -0.00109 0.00628 0.00621
O5 0.01127 -0.00787 -0.00025
O6 -0.00063 -0.00070 -0.00058
O7 0.01293 0.00123 -0.01236
O8 0.00381 0.00173 0.00082
O9 0.00012 -0.00039 0.00244
O10 -0.00144 0.00104 -0.00025
O11 -0.00192 0.00045 0.00142
O12 0.00008 -0.00075 0.00059
O13 -0.00289 -0.00122 -0.00443
O14 0.00008 0.00005 0.00150
O15 -0.00019 -0.00009 0.00005
O16 0.00006 -0.00189 -0.00017
O17 0.00176 -0.00025 -0.00073
O18 0.00630 -0.00149 0.00451
O19 -0.00738 0.00321 -0.00379
O20 0.00186 -0.00531 0.00268
O21 -0.00167 0.00147 -0.00063
O22 0.00245 0.00153 0.00378
O23 0.00027 0.00076 -0.00005
O24 -0.00183 0.00341 -0.00052
O25 -0.00217 0.02068 -0.00017
O26 0.00236 -0.00062 0.00275
O27 0.00165 0.00001 0.00044
O28 0.00006 -0.00013 0.00248
O29 0.00076 -0.00012 0.00362
O30 -0.00056 0.00070 0.00081
O31 0.00043 -0.00004 0.00027
O32 -0.00058 -0.00004 -0.00124
O33 0.00008 0.00157 -0.00085
O34 0.00000 0.00030 0.00029
O35 0.00357 0.00086 -0.00037
O36 0.00014 0.00042 -0.01168
Zn1 -0.00620 -0.00436 0.02061
Zn2 0.00041 0.00278 0.00300
Zn3 -0.01559 0.00257 0.00125
Zn4 0.00008 -0.00116 -0.00255
Zn5 -0.00361 0.00261 0.00478
Zn6 0.00054 -0.00171 0.00297
Zn7 0.00979 0.00687 -0.00335
Zn8 -0.00062 0.00293 -0.00479
Ce1 -0.00023 -0.00131 -0.00084
Ce2 0.00015 0.00139 -0.00078
Ce3 -0.00360 -0.00116 -0.00179
Ce4 -0.00344 -0.00952 0.00380
Ce5 0.00477 -0.00111 0.00655
Ce6 -0.00067 0.00121 -0.00132
Ce7 -0.00007 0.00048 -0.00187
Ce8 0.00019 -0.00040 -0.00198
Ce9 0.00212 -0.00444 -0.00311
Ce10 -0.00226 -0.00080 -0.00049
Ce11 0.00193 0.00593 -0.00256
Ce12 -0.00061 0.00344 -0.00270
Tl1 -0.00310 -0.00233 -0.00212
Tl2 0.00672 0.01003 -0.00138
Tl3 0.00296 -0.00262 -0.00090
Tl4 -0.00354 0.00411 0.00423
Tl5 -0.00028 0.00184 -0.00345
Tl6 0.00135 -0.00452 -0.00040
Tl7 -0.00817 0.01018 0.00022
Tl8 -0.00046 0.00313 -0.00389

O3 moved by -0.00002 -0.01500 0.00000
O1 0.00275 -0.00107 -0.00823
O2 0.00372 0.00049 0.00010
O3 0.00548 0.05643 0.01164
O4 0.00235 -0.00634 -0.00659
O5 -0.00717 0.00811 0.00046
O6 -0.00074 0.00186 -0.00183
O7 0.00895 0.00254 0.00845
O8 0.00304 0.00166 -0.00101
O9 0.00022 -0.00018 0.00131
O10 -0.00011 0.00089 0.00120
O11 -0.00192 0.00047 0.00203
O12 0.00005 -0.00076 0.00081
O13 -0.00361 -0.00223 -0.00397
O14 0.00004 0.00005 0.00216
O15 -0.00015 0.00032 -0.00002
O16 -0.00005 -0.00034 0.00095
O17 0.00180 -0.00030 -0.00020
O18 -0.00271 -0.00440 -0.00224
O19 -0.00849 0.00160 -0.00316
O20 0.00331 -0.00610 0.00304
O21 -0.00030 -0.00022 0.00014
O22 0.00007 -0.00266 0.00024
O23 0.00318 -0.00239 0.00170
O24 -0.00105 -0.00069 0.00358
O25 0.00392 -0.02153 0.00396
O26 0.00194 0.00103 0.00407
O27 0.00081 0.00019 0.00117
O28 -0.00014 -0.00010 0.00248
O29 0.00072 -0.00012 0.00420
O30 -0.00053 0.00071 0.00135
O31 0.00045 -0.00001 0.00079
O32 -0.00060 -0.00006 -0.00093
O33 0.00012 0.00050 0.00030
O34 -0.00009 -0.00009 0.00056
O35 0.00322 0.00217 -0.00061
O36 0.00105 0.00032 0.00606
Zn1 -0.01556 -0.00997 -0.00286
Zn2 0.00123 0.00008 0.00011
Zn3 -0.01507 0.00299 0.00318
Zn4 -0.00122 -0.00312 0.00178
Zn5 0.00352 -0.00334 -0.00446
Zn6 -0.00099 0.00642 -0.00703
Zn7 0.01109 0.00758 -0.00846
Zn8 -0.00275 -0.01011 -0.00524
Ce1 -0.00057 -0.00067 -0.00184
Ce2 -0.00017 0.00068 -0.00173
Ce3 -0.00506 -0.00187 -0.00277
Ce4 -0.00324 -0.00917 0.00258
Ce5 0.00499 0.00068 0.00579
Ce6 0.00243 0.00198 0.00023
Ce7 0.00023 0.00018 -0.00280
Ce8 0.00054 -0.00015 -0.00305
Ce9 -0.00215 -0.00321 -0.00115
Ce10 -0.00249 -0.00222 -0.00137
Ce11 0.00244 0.00579 -0.00344
Ce12 0.00438 0.00607 -0.00998
Tl1 -0.00320 -0.00225 -0.00312
Tl2 -0.00602 -0.00869 0.00386
Tl3 0.00078 -0.00029 -0.00206
Tl4 -0.00396 -0.00906 0.00148
Tl5 0.00235 0.01041 0.00204
Tl6 0.00175 -0.00100 -0.00043
Tl7 0.00567 -0.00723 0.00690
Tl8 0.00145 -0.00043 -0.00005

O3 moved by 0.00243 0.00180 0.01469
O1 -0.00897 0.01498 0.00672
O2 0.00453 0.00045 0.00215
O3 -0.01837 -0.01774 -0.18893
O4 -0.00255 0.01202 0.01238
O5 0.00229 0.00075 -0.00600
O6 0.00922 -0.00043 0.01156
O7 -0.00485 -0.01407 0.02003
O8 0.00366 0.00209 0.00271
O9 0.00023 -0.00033 0.00510
O10 0.00014 0.00069 0.00362
O11 -0.00178 0.00053 0.00470
O12 0.00018 -0.00078 0.00358
O13 -0.00336 -0.00088 -0.00187
O14 -0.00001 -0.00012 0.00450
O15 -0.00020 0.00012 0.00334
O16 -0.00030 -0.00031 0.00359
O17 0.00184 -0.00032 0.00221
O18 0.01200 0.00289 0.01169
O19 -0.00995 0.00104 0.00021
O20 0.00159 -0.00580 0.00540
O21 -0.00051 0.00168 -0.00264
O22 -0.00002 -0.00187 -0.00067
O23 0.00312 -0.00009 -0.00148
O24 -0.00281 0.00024 -0.00081
O25 0.00070 0.00040 -0.00433
O26 0.00133 0.00057 0.00661
O27 0.00066 -0.00002 0.00350
O28 -0.00005 -0.00002 0.00461
O29 0.00063 -0.00003 0.00692
O30 -0.00049 0.00072 0.00366
O31 0.00034 0.00012 0.00324
O32 -0.00055 -0.00005 0.00171
O33 0.00000 0.00055 0.00253
O34 -0.00001 0.00008 0.00247
O35 0.00378 0.00086 0.00225
O36 -0.00898 -0.02091 0.01464
Zn1 0.00903 0.01052 0.08814
Zn2 -0.00215 0.00143 0.00533
Zn3 -0.01535 0.00203 -0.00258
Zn4 0.00051 -0.00137 -0.00511
Zn5 -0.00063 -0.00109 0.01272
Zn6 -0.00048 -0.00051 0.00201
Zn7 0.01219 0.00715 -0.01244
Zn8 0.00591 0.00323 0.01678
Ce1 -0.00076 -0.00094 -0.00678
Ce2 -0.00006 0.00095 -0.00731
Ce3 -0.00577 0.00363 -0.00611
Ce4 -0.00312 -0.00927 -0.00243
Ce5 0.00522 -0.00002 0.00087
Ce6 -0.00293 -0.00314 -0.00562
Ce7 0.00009 -0.00001 -0.00783
Ce8 0.00075 -0.00003 -0.00765
Ce9 0.00542 -0.00499 -0.00653
Ce10 -0.00245 -0.00146 -0.00662
Ce11 0.00257 0.00633 -0.00815
Ce12 0.00711 0.00954 -0.01447
Tl1 -0.00487 -0.00143 -0.00449
Tl2 0.00515 0.00397 0.00995
Tl3 0.00371 -0.00226 -0.00241
Tl4 -0.00077 -0.00404 0.00935
Tl5 0.00031 0.00313 0.00093
Tl6 0.00212 -0.00247 0.00303
Tl7 -0.00149 0.00190 0.00798
Tl8 -0.00179 0.00207 0.00066

O3 moved by -0.00243 -0.00180 -0.01469
O1 0.00850 -0.00945 -0.00961
O2 0.00212 0.00155 -0.00480
O3 0.01691 0.01541 0.18980
O4 0.00376 -0.01183 -0.01252
O5 0.00175 -0.00052 0.00617
O6 -0.01035 0.00159 -0.01360
O7 0.02635 0.01742 -0.02350
O8 0.00320 0.00130 -0.00289
O9 0.00011 -0.00024 -0.00133
O10 -0.00168 0.00123 -0.00264
O11 -0.00206 0.00039 -0.00122
O12 -0.00005 -0.00073 -0.00215
O13 -0.00316 -0.00259 -0.00649
O14 0.00014 0.00022 -0.00082
O15 -0.00014 0.00011 -0.00328
O16 0.00031 -0.00190 -0.00279
O17 0.00172 -0.00023 -0.00312
O18 -0.00866 -0.00893 -0.00965
O19 -0.00587 0.00380 -0.00713
O20 0.00358 -0.00562 0.00036
O21 -0.00144 -0.00039 0.00206
O22 0.00253 0.00070 0.00460
O23 0.00035 -0.00154 0.00305
O24 -0.00009 0.00245 0.00377
O25 0.00104 -0.00066 0.00801
O26 0.00296 -0.00015 0.00022
O27 0.00180 0.00021 -0.00188
O28 -0.00003 -0.00020 0.00035
O29 0.00086 -0.00021 0.00092
O30 -0.00060 0.00069 -0.00148
O31 0.00054 -0.00017 -0.00216
O32 -0.00063 -0.00003 -0.00386
O33 0.00019 0.00151 -0.00305
O34 -0.00009 0.00013 -0.00161
O35 0.00300 0.00220 -0.00320
O36 0.01035 0.02221 -0.02053
Zn1 -0.02908 -0.02295 -0.06109
Zn2 0.00372 0.00142 -0.00216
Zn3 -0.01531 0.00355 0.00703
Zn4 -0.00167 -0.00291 0.00435
Zn5 0.00141 0.00115 -0.01283
Zn6 0.00004 0.00518 -0.00596
Zn7 0.00868 0.00731 0.00067
Zn8 -0.01003 -0.01146 -0.03169
Ce1 -0.00004 -0.00104 0.00406
Ce2 0.00004 0.00112 0.00476
Ce3 -0.00291 -0.00657 0.00154
Ce4 -0.00356 -0.00942 0.00876
Ce5 0.00454 -0.00040 0.01142
Ce6 0.00465 0.00624 0.00452
Ce7 0.00006 0.00067 0.00313
Ce8 -0.00002 -0.00052 0.00258
Ce9 -0.00538 -0.00268 0.00228
Ce10 -0.00230 -0.00157 0.00472
Ce11 0.00179 0.00540 0.00210
Ce12 -0.00326 0.00005 0.00175
Tl1 -0.00138 -0.00316 -0.00077
Tl2 -0.00525 -0.00359 -0.00719
Tl3 -0.00003 -0.00063 -0.00064
Tl4 -0.00733 -0.00014 -0.00362
Tl5 0.00175 0.00917 -0.00242
Tl6 0.00099 -0.00302 -0.00367
Tl7 -0.00025 0.00032 -0.00085
Tl8 0.00286 0.00063 -0.00464

O4 moved by 0.01500 0.00000 0.00004
O1 -0.00063 0.00254 -0.00188
O2 0.00298 0.00099 -0.00111
O3 -0.00208 -0.00248 -0.00009
O4 -0.07329 0.04204 0.03574
O5 0.00293 0.00126 -0.00003
O6 0.01879 -0.02058 0.00285
O7 0.00856 0.00620 -0.00076
O8 0.00338 0.00167 -0.00014
O9 -0.01548 0.00036 0.00440
O10 -0.00622 0.00107 0.00128
O11 -0.00206 0.00046 0.00184
O12 0.00012 -0.00070 0.00119
O13 -0.00325 -0.00189 -0.00415
O14 0.00019 -0.00004 0.00238
O15 -0.00008 -0.00253 0.00551
O16 -0.00028 0.00590 -0.00574
O17 0.00190 -0.00030 -0.00048
O18 0.00206 -0.00331 0.00089
O19 -0.00790 0.00233 -0.00371
O20 0.00261 -0.00562 0.00258
O21 0.02030 0.00204 0.00257
O22 0.00985 -0.00234 0.00218
O23 0.01460 0.02207 0.00566
O24 0.00985 -0.02843 -0.00200
O25 -0.00097 0.00040 0.00291
O26 0.00226 0.00022 0.00327
O27 0.00534 0.00009 0.00163
O28 0.01700 0.00016 0.00162
O29 0.00064 -0.00016 0.00331
O30 -0.00063 0.00075 0.00056
O31 0.00046 0.00002 0.00034
O32 -0.00067 -0.00007 -0.00094
O33 -0.00024 -0.00445 -0.00700
O34 0.00002 0.00236 0.00601
O35 0.00326 0.00177 -0.00035
O36 -0.00109 -0.00003 -0.00387
Zn1 -0.00301 -0.02577 -0.00371
Zn2 -0.00582 -0.00056 0.00276
Zn3 -0.01532 0.00281 0.00241
Zn4 -0.00063 -0.00216 -0.00025
Zn5 0.00092 -0.00003 -0.00201
Zn6 0.00895 -0.00152 -0.00408
Zn7 0.01038 0.00717 -0.00549
Zn8 -0.00158 -0.00346 -0.00454
Ce1 0.00391 -0.00090 -0.00163
Ce2 0.00429 0.00084 -0.00137
Ce3 -0.00621 -0.00196 -0.01061
Ce4 -0.00337 -0.00931 0.00353
Ce5 0.00493 -0.00009 0.00587
Ce6 -0.01082 0.00175 -0.02034
Ce7 -0.00401 -0.00033 -0.00211
Ce8 -0.00396 0.00039 -0.00223
Ce9 0.01585 -0.00381 -0.00604
Ce10 -0.00235 -0.00159 -0.00111
Ce11 0.00214 0.00578 -0.00265
Ce12 -0.00082 0.01011 -0.00256
Tl1 -0.00268 -0.00249 -0.00269
Tl2 0.00166 0.00108 0.00297
Tl3 0.00185 -0.00127 -0.00121
Tl4 -0.00361 -0.00215 0.00381
Tl5 0.00129 0.00665 -0.00056
Tl6 -0.00418 -0.00123 -0.00087
Tl7 0.00002 -0.00062 0.00074
Tl8 -0.00008 0.00076 -0.00240

O4 moved by -0.01500 0.00000 -0.00004
O1 0.00000 0.00323 -0.00081
O2 0.00368 0.00100 -0.00151
O3 0.00149 0.00092 0.00529
O4 0.07575 -0.04230 -0.03883
O5 0.00104 -0.00097 0.00017
O6 -0.02012 0.02141 -0.00526
O7 0.01338 -0.00241 -0.00319
O8 0.00348 0.00172 -0.00002
O9 0.01580 -0.00093 -0.00075
O10 0.00467 0.00085 -0.00033
O11 -0.00178 0.00046 0.00165
O12 0.00000 -0.00081 0.00026
O13 -0.00327 -0.00157 -0.00419
O14 -0.00006 0.00014 0.00132
O15 -0.00027 0.00266 -0.00542
O16 0.00030 -0.00829 0.00659
O17 0.00165 -0.00026 -0.00040
O18 0.00147 -0.00260 0.00137
O19 -0.00795 0.00248 -0.00318
O20 0.00256 -0.00580 0.00320
O21 -0.02243 -0.00081 -0.00320
O22 -0.00732 0.00118 0.00178
O23 -0.01133 -0.02344 -0.00419
O24 -0.01258 0.03159 0.00484
O25 0.00274 -0.00086 0.00083
O26 0.00203 0.00020 0.00359
O27 -0.00287 0.00011 -0.00002
O28 -0.01707 -0.00038 0.00347
O29 0.00085 -0.00007 0.00456
O30 -0.00045 0.00067 0.00164
O31 0.00043 -0.00006 0.00077
O32 -0.00052 -0.00002 -0.00119
O33 0.00044 0.00663 0.00652
O34 -0.00012 -0.00206 -0.00511
O35 0.00352 0.00127 -0.00058
O36 0.00233 0.00090 -0.00164
Zn1 -0.01908 0.01165 0.02192
Zn2 0.00743 0.00347 0.00041
Zn3 -0.01534 0.00276 0.00200
Zn4 -0.00053 -0.00211 -0.00055
Zn5 -0.00024 0.00003 0.00198
Zn6 -0.00939 0.00611 0.00043
Zn7 0.01049 0.00728 -0.00633
Zn8 -0.00181 -0.00384 -0.00552
Ce1 -0.00472 -0.00108 -0.00112
Ce2 -0.00432 0.00124 -0.00121
Ce3 -0.00245 -0.00099 0.00612
Ce4 -0.00331 -0.00938 0.00274
Ce5 0.00484 -0.00033 0.00637
Ce6 0.01366 0.00140 0.01983
Ce7 0.00417 0.00101 -0.00265
Ce8 0.00469 -0.00097 -0.00290
Ce9 -0.01751 -0.00386 0.00355
Ce10 -0.00239 -0.00144 -0.00083
Ce11 0.00222 0.00595 -0.00344
Ce12 0.00457 -0.00057 -0.01000
Tl1 -0.00357 -0.00210 -0.00259
Tl2 -0.00160 -0.00053 -0.00027
Tl3 0.00186 -0.00163 -0.00183
Tl4 -0.00432 -0.00217 0.00190
Tl5 0.00076 0.00562 -0.00093
Tl6 0.00729 -0.00430 0.00021
Tl7 -0.00200 0.00292 0.00638
Tl8 0.00112 0.00194 -0.00154

O4 moved by 0.00002 0.01500 0.00000
O1 -0.00073 0.00360 -0.00085
O2 0.00336 0.00095 -0.00115
O3 -0.00038 0.00546 0.01390
O4 0.04123 -0.27805 -0.03158
O5 0.00227 -0.00007 0.00104
O6 -0.02718 0.01686 -0.00935
O7 0.02260 0.02968 -0.00924
O8 0.00347 0.00173 0.00003
O9 0.00014 -0.00702 0.00187
O10 -0.00119 0.00188 0.00055
O11 -0.00193 0.00052 0.00186
O12 0.00011 -0.00075 0.00074
O13 -0.00332 -0.00170 -0.00407
O14 -0.00006 0.00005 0.00211
O15 -0.00059 0.00002 -0.00081
O16 0.00069 -0.00210 -0.00063
O17 0.00179 -0.00016 -0.00029
O18 0.00232 -0.00268 0.00149
O19 -0.00800 0.00236 -0.00327
O20 0.00253 -0.00572 0.00304
O21 -0.00087 -0.00233 -0.00161
O22 0.00093 0.00434 0.00075
O23 0.03010 0.02064 0.01319
O24 -0.03327 0.02803 0.01783
O25 0.00026 0.00854 -0.00061
O26 0.00211 0.00022 0.00359
O27 0.00141 0.00065 0.00106
O28 -0.00014 -0.00042 0.00291
O29 0.00070 -0.00011 0.00392
O30 -0.00047 0.00072 0.00129
O31 0.00044 -0.00019 0.00068
O32 -0.00060 -0.00011 -0.00097
O33 -0.00013 0.00040 0.00021
O34 0.00011 -0.00033 0.00181
O35 0.00341 0.00146 -0.00042
O36 0.00048 -0.00019 -0.00205
Zn1 -0.02957 0.08979 0.05830
Zn2 0.00392 0.00152 0.00090
Zn3 -0.01530 0.00276 0.00205
Zn4 -0.00054 -0.00209 -0.00066
Zn5 -0.00093 -0.00469 -0.00366
Zn6 0.00219 0.07673 -0.04215
Zn7 0.01048 0.00727 -0.00619
Zn8 -0.00208 -0.00398 -0.00759
Ce1 -0.00021 -0.00084 -0.00237
Ce2 0.00018 0.00099 -0.00013
Ce3 -0.00461 -0.01563 -0.00296
Ce4 -0.00334 -0.00940 0.00289
Ce5 0.00492 -0.00025 0.00591
Ce6 0.00188 0.02009 0.00043
Ce7 -0.00002 0.00031 -0.00224
Ce8 0.00020 -0.00007 -0.00341
Ce9 -0.00219 0.01321 -0.00103
Ce10 -0.00239 -0.00146 -0.00123
Ce11 0.00222 0.00596 -0.00325
Ce12 -0.00300 -0.00909 -0.00275
Tl1 -0.00328 -0.00221 -0.00274
Tl2 0.00120 0.00186 0.00080
Tl3 0.00193 -0.00146 -0.00163
Tl4 -0.00394 -0.00498 0.00319
Tl5 0.00101 0.00619 0.00059
Tl6 0.00167 -0.00257 0.00226
Tl7 -0.00236 0.00453 0.00206
Tl8 0.00034 0.00124 -0.00224

O4 moved by -0.00002 -0.01500 0.00000
O1 0.00012 0.00215 -0.00187
O2 0.00330 0.00105 -0.00150
O3 -0.00015 -0.00716 -0.00894
O4 -0.04308 0.27888 0.03992
O5 0.00166 0.00037 -0.00088
O6 0.02626 -0.01584 0.00706
O7 -0.00097 -0.02649 0.00544
O8 0.00338 0.00166 -0.00021
O9 0.00018 0.00643 0.00171
O10 -0.00035 0.00004 0.00046
O11 -0.00192 0.00040 0.00162
O12 0.00001 -0.00076 0.00070
O13 -0.00320 -0.00176 -0.00429
O14 0.00019 0.00005 0.00157
O15 0.00025 0.00026 0.00087
O16 -0.00067 -0.00007 0.00144
O17 0.00177 -0.00039 -0.00061
O18 0.00120 -0.00324 0.00075
O19 -0.00785 0.00246 -0.00364
O20 0.00265 -0.00570 0.00272
O21 -0.00105 0.00361 0.00109
O22 0.00158 -0.00547 0.00320
O23 -0.02611 -0.02203 -0.01147
O24 0.02969 -0.02500 -0.01461
O25 0.00154 -0.00878 0.00438
O26 0.00218 0.00020 0.00325
O27 0.00104 -0.00045 0.00060
O28 0.00009 0.00019 0.00197
O29 0.00079 -0.00012 0.00393
O30 -0.00061 0.00070 0.00089
O31 0.00045 0.00015 0.00040
O32 -0.00058 0.00002 -0.00119
O33 0.00033 0.00161 -0.00073
O34 -0.00021 0.00049 -0.00094
O35 0.00338 0.00158 -0.00053
O36 0.00076 0.00107 -0.00348
Zn1 0.01041 -0.11250 -0.04541
Zn2 -0.00229 0.00129 0.00222
Zn3 -0.01535 0.00282 0.00239
Zn4 -0.00062 -0.00218 -0.00012
Zn5 0.00165 0.00469 0.00362
Zn6 -0.00245 -0.06418 0.03458
Zn7 0.01038 0.00718 -0.00561
Zn8 -0.00130 -0.00333 -0.00242
Ce1 -0.00059 -0.00110 -0.00034
Ce2 -0.00020 0.00104 -0.00244
Ce3 -0.00404 0.01263 -0.00164
Ce4 -0.00335 -0.00928 0.00343
Ce5 0.00485 -0.00017 0.00638
Ce6 -0.00004 -0.01692 -0.00145
Ce7 0.00017 0.00032 -0.00247
Ce8 0.00053 -0.00045 -0.00166
Ce9 0.00234 -0.02090 -0.00346
Ce10 -0.00235 -0.00156 -0.00067
Ce11 0.00214 0.00577 -0.00279
Ce12 0.00680 0.01863 -0.01001
Tl1 -0.00298 -0.00237 -0.00253
Tl2 -0.00117 -0.00134 0.00193
Tl3 0.00179 -0.00143 -0.00140
Tl4 -0.00405 0.00067 0.00253
Tl5 0.00104 0.00608 -0.00205
Tl6 0.00143 -0.00289 -0.00294
Tl7 0.00047 -0.00222 0.00507
Tl8 0.00070 0.00145 -0.00169

O4 moved by 0.00243 0.00180 0.01469
O1 -0.00175 0.00361 0.00073
O2 0.00246 0.00066 0.00226
O3 -0.00071 0.00588 0.01508
O4 0.03001 -0.06042 -0.09277
O5 0.00390 0.00223 -0.00376
O6 -0.00659 -0.00010 -0.01292
O7 0.01512 0.01012 -0.01194
O8 0.00342 0.00167 0.00210
O9 0.00309 0.00050 0.03492
O10 -0.00111 0.00077 -0.00134
O11 -0.00174 0.00064 0.00456
O12 0.00060 -0.00096 0.00347
O13 -0.00355 -0.00195 -0.00118
O14 0.00050 0.00003 0.00466
O15 0.00098 -0.00437 0.00102
O16 -0.00085 -0.00794 0.00267
O17 0.00181 -0.00032 0.00178
O18 0.00190 -0.00242 0.00326
O19 -0.00820 0.00194 0.00002
O20 0.00234 -0.00614 0.00561
O21 -0.00208 -0.00125 -0.00933
O22 0.00209 -0.00028 -0.00109
O23 0.00383 0.00763 -0.00785
O24 -0.00344 0.01151 -0.01007
O25 0.00222 -0.00579 0.00411
O26 0.00176 0.00052 0.00574
O27 0.00143 0.00009 -0.00025
O28 -0.00125 -0.00026 0.00975
O29 0.00025 -0.00017 0.00693
O30 -0.00075 0.00090 0.00369
O31 0.00035 0.00006 0.00313
O32 -0.00061 -0.00019 0.00316
O33 -0.00111 0.00555 0.00156
O34 0.00091 0.00431 0.00167
O35 0.00338 0.00222 0.00280
O36 0.00127 0.00011 0.00089
Zn1 -0.02033 0.03970 0.03973
Zn2 -0.00027 0.00304 0.00566
Zn3 -0.01533 0.00263 -0.00034
Zn4 -0.00045 -0.00179 -0.00304
Zn5 -0.00194 -0.00143 0.00294
Zn6 -0.00066 -0.00343 0.01378
Zn7 0.01095 0.00723 -0.00863
Zn8 -0.00191 -0.00444 -0.00898
Ce1 -0.00075 -0.00649 -0.00795
Ce2 -0.00038 0.00696 -0.00827
Ce3 -0.00528 -0.00349 0.00344
Ce4 -0.00330 -0.00923 -0.00255
Ce5 0.00544 0.00034 0.00075
Ce6 -0.01338 0.00317 0.00957
Ce7 0.00029 0.00220 -0.00686
Ce8 0.00062 -0.00210 -0.00709
Ce9 -0.00003 -0.00530 0.02379
Ce10 -0.00232 -0.00177 -0.00661
Ce11 0.00242 0.00645 -0.00851
Ce12 0.00013 0.00215 0.00172
Tl1 -0.00223 -0.00261 -0.00516
Tl2 0.00042 0.00065 -0.00104
Tl3 0.00155 -0.00165 -0.00387
Tl4 -0.00102 -0.00350 0.00337
Tl5 0.00106 0.00654 -0.00200
Tl6 0.00122 -0.00276 0.00382
Tl7 -0.00492 -0.00058 0.00173
Tl8 0.00052 0.00102 -0.00238

O4 moved by -0.00243 -0.00180 -0.01469
O1 0.00114 0.00214 -0.00345
O2 0.00421 0.00134 -0.00493
O3 0.00013 -0.00762 -0.01019
O4 -0.02946 0.06278 0.09039
O5 0.00003 -0.00201 0.00401
O6 0.00502 0.00141 0.01049
O7 0.00676 -0.00631 0.00813
O8 0.00344 0.00172 -0.00229
O9 -0.00272 -0.00108 -0.03020
O10 -0.00044 0.00115 0.00224
O11 -0.00210 0.00027 -0.00110
O12 -0.00046 -0.00055 -0.00206
O13 -0.00296 -0.00151 -0.00720
O14 -0.00036 0.00007 -0.00100
O15 -0.00130 0.00455 -0.00099
O16 0.00084 0.00568 -0.00190
O17 0.00175 -0.00023 -0.00271
O18 0.00162 -0.00350 -0.00103
O19 -0.00765 0.00289 -0.00695
O20 0.00283 -0.00528 0.00013
O21 0.00015 0.00250 0.00875
O22 0.00042 -0.00086 0.00510
O23 -0.00062 -0.00939 0.00926
O24 0.00085 -0.00905 0.01283
O25 -0.00048 0.00546 -0.00042
O26 0.00253 -0.00011 0.00108
O27 0.00104 0.00011 0.00182
O28 0.00123 0.00004 -0.00477
O29 0.00123 -0.00006 0.00089
O30 -0.00034 0.00051 -0.00153
O31 0.00054 -0.00011 -0.00208
O32 -0.00058 0.00010 -0.00531
O33 0.00128 -0.00348 -0.00214
O34 -0.00099 -0.00405 -0.00083
O35 0.00341 0.00082 -0.00377
O36 -0.00003 0.00078 -0.00645
Zn1 -0.00042 -0.05621 -0.02173
Zn2 0.00194 -0.00017 -0.00261
Zn3 -0.01532 0.00295 0.00479
Zn4 -0.00071 -0.00248 0.00228
Zn5 0.00265 0.00145 -0.00308
Zn6 0.00031 0.00824 -0.01742
Zn7 0.00991 0.00722 -0.00316
Zn8 -0.00148 -0.00286 -0.00102
Ce1 -0.00004 0.00443 0.00527
Ce2 0.00036 -0.00480 0.00575
Ce3 -0.00338 0.00051 -0.00786
Ce4 -0.00338 -0.00945 0.00892
Ce5 0.00432 -0.00077 0.01157
Ce6 0.01583 0.00002 -0.00999
Ce7 -0.00015 -0.00153 0.00222
Ce8 0.00009 0.00154 0.00208
Ce9 -0.00097 -0.00235 -0.02736
Ce10 -0.00244 -0.00125 0.00474
Ce11 0.00196 0.00528 0.00250
Ce12 0.00365 0.00746 -0.01427
Tl1 -0.00404 -0.00197 -0.00008
Tl2 -0.00039 -0.00011 0.00378
Tl3 0.00217 -0.00124 0.00085
Tl4 -0.00697 -0.00080 0.00231
Tl5 0.00099 0.00572 0.00053
Tl6 0.00189 -0.00275 -0.00459
Tl7 0.00307 0.00295 0.00541
Tl8 0.00052 0.00169 -0.00156

O5 moved by 0.01500 0.00000 0.00004
O1 0.00228 0.00366 -0.00063
O2 0.00292 0.00076 -0.00088
O3 0.02166 0.00846 -0.00198
O4 0.00156 0.00031 0.00157
O5 -0.17321 0.06921 0.03038
O6 0.00659 0.00055 -0.00792
O7 0.01821 -0.00188 0.01746
O8 0.00371 0.00190 -0.00040
O9 0.00062 -0.00032 0.00203
O10 0.00061 0.00075 0.00169
O11 -0.00194 0.00050 0.00195
O12 0.00015 -0.00070 0.00071
O13 -0.00349 -0.00199 -0.00462
O14 0.00016 -0.00001 0.00197
O15 -0.00016 0.00016 -0.00096
O16 -0.00040 -0.00020 0.00128
O17 0.00182 -0.00026 -0.00038
O18 -0.00195 -0.00257 -0.00407
O19 -0.00771 0.00233 -0.00331
O20 0.00269 -0.00501 0.00359
O21 -0.00296 -0.00420 -0.00583
O22 -0.00081 0.00645 -0.00584
O23 0.00219 -0.00035 0.00213
O24 -0.00233 -0.00022 0.00230
O25 0.01064 0.00356 0.00442
O26 0.00260 0.00014 0.00378
O27 0.00040 0.00001 0.00078
O28 -0.00036 -0.00009 0.00200
O29 0.00065 -0.00005 0.00420
O30 -0.00059 0.00064 0.00130
O31 0.00046 -0.00004 0.00068
O32 -0.00060 -0.00009 -0.00085
O33 -0.00007 0.00048 0.00037
O34 0.00014 0.00001 0.00026
O35 0.00282 0.00149 -0.00045
O36 0.00184 0.00117 -0.00398
Zn1 -0.01633 -0.00934 0.00525
Zn2 0.03968 -0.01342 -0.04000
Zn3 -0.01446 0.00228 0.00296
Zn4 -0.00149 -0.00266 -0.00062
Zn5 0.08360 -0.07133 0.00935
Zn6 -0.00138 0.00267 -0.00361
Zn7 0.00996 0.00759 -0.00552
Zn8 -0.00319 -0.00328 -0.00059
Ce1 -0.00070 -0.00063 -0.00190
Ce2 -0.00052 0.00068 -0.00179
Ce3 -0.00775 -0.00405 -0.00028
Ce4 -0.00305 -0.00957 0.00286
Ce5 0.00468 0.00001 0.00622
Ce6 -0.00137 0.00424 0.00078
Ce7 0.00055 0.00016 -0.00239
Ce8 0.00063 -0.00009 -0.00270
Ce9 0.00311 -0.00351 -0.00275
Ce10 -0.00251 -0.00164 -0.00113
Ce11 0.00237 0.00606 -0.00409
Ce12 0.00866 0.00783 -0.01182
Tl1 -0.00254 -0.00184 -0.00258
Tl2 -0.00321 -0.00182 0.00221
Tl3 0.00184 -0.00183 -0.00161
Tl4 -0.00934 0.00058 0.00329
Tl5 0.00000 0.00525 0.00022
Tl6 0.00298 -0.00392 -0.00153
Tl7 0.00844 0.00841 0.00093
Tl8 0.01321 -0.00150 0.00822

O5 moved by -0.01500 0.00000 -0.00004
O1 -0.00288 0.00211 -0.00212
O2 0.00375 0.00124 -0.00179
O3 -0.02176 -0.00993 0.00693
O4 -0.00033 -0.00030 -0.00197
O5 0.17130 -0.06449 -0.03396
O6 -0.00804 0.00062 0.00577
O7 0.00362 0.00546 -0.02107
O8 0.00315 0.00149 0.00021
O9 -0.00028 -0.00025 0.00173
O10 -0.00216 0.00117 -0.00071
O11 -0.00190 0.00042 0.00152
O12 -0.00002 -0.00080 0.00071
O13 -0.00302 -0.00146 -0.00376
O14 -0.00003 0.00011 0.00169
O15 -0.00017 0.00008 0.00101
O16 0.00041 -0.00202 -0.00049
O17 0.00174 -0.00030 -0.00054
O18 0.00552 -0.00339 0.00631
O19 -0.00814 0.00249 -0.00362
O20 0.00248 -0.00640 0.00215
O21 0.00103 0.00535 0.00523
O22 0.00338 -0.00750 0.00972
O23 0.00127 -0.00129 -0.00049
O24 -0.00056 0.00291 0.00072
O25 -0.00902 -0.00391 -0.00058
O26 0.00170 0.00028 0.00305
O27 0.00206 0.00018 0.00084
O28 0.00029 -0.00014 0.00295
O29 0.00083 -0.00018 0.00363
O30 -0.00050 0.00077 0.00087
O31 0.00042 -0.00001 0.00039
O32 -0.00059 0.00000 -0.00131
O33 0.00026 0.00157 -0.00091
O34 -0.00023 0.00019 0.00059
O35 0.00397 0.00155 -0.00053
O36 -0.00062 -0.00029 -0.00158
Zn1 -0.00528 -0.00472 0.01274
Zn2 -0.03855 0.01694 0.04566
Zn3 -0.01620 0.00330 0.00148
Zn4 0.00034 -0.00161 -0.00015
Zn5 -0.07697 0.06570 -0.00797
Zn6 0.00095 0.00204 -0.00039
Zn7 0.01091 0.00686 -0.00627
Zn8 -0.00020 -0.00402 -0.00939
Ce1 -0.00010 -0.00134 -0.00080
Ce2 0.00051 0.00139 -0.00074
Ce3 -0.00098 0.00109 -0.00429
Ce4 -0.00363 -0.00911 0.00350
Ce5 0.00508 -0.00044 0.00610
Ce6 0.00306 -0.00113 -0.00188
Ce7 -0.00040 0.00049 -0.00229
Ce8 0.00010 -0.00045 -0.00234
Ce9 -0.00307 -0.00416 -0.00148
Ce10 -0.00224 -0.00138 -0.00075
Ce11 0.00200 0.00567 -0.00192
Ce12 -0.00480 0.00172 -0.00086
Tl1 -0.00373 -0.00274 -0.00267
Tl2 0.00327 0.00236 0.00056
Tl3 0.00188 -0.00107 -0.00139
Tl4 0.00139 -0.00491 0.00244
Tl5 0.00206 0.00703 -0.00168
Tl6 0.00012 -0.00158 0.00079
Tl7 -0.01024 -0.00569 0.00608
Tl8 -0.01223 0.00426 -0.01252

O5 moved by 0.00002 0.01500 0.00000
O1 0.00107 0.00393 0.00009
O2 0.00306 0.00102 -0.00162
O3 -0.00333 -0.00883 0.00465
O4 0.00174 -0.00023 0.00184
O5 0.06597 -0.09977 0.00398
O6 -0.00105 -0.00160 0.00026
O7 0.00584 0.00080 -0.01137
O8 0.00320 0.00186 -0.00039
O9 0.00019 -0.00026 0.00223
O10 -0.00123 0.00111 -0.00098
O11 -0.00191 0.00042 0.00113
O12 0.00005 -0.00078 0.00027
O13 -0.00326 -0.00170 -0.00468
O14 0.00007 0.00011 0.00137
O15 -0.00017 -0.00082 -0.00017
O16 0.00014 -0.00253 -0.00031
O17 0.00171 -0.00028 -0.00103
O18 0.00147 -0.00144 0.00521
O19 -0.00776 0.00264 -0.00428
O20 0.00265 -0.00577 0.00235
O21 -0.00164 0.01042 0.00753
O22 0.00415 0.00356 -0.00653
O23 0.00215 0.00055 -0.00042
O24 -0.00147 0.00416 0.00134
O25 -0.00328 0.00991 0.00124
O26 0.00226 0.00000 0.00271
O27 0.00148 -0.00001 -0.00086
O28 -0.00008 -0.00021 0.00330
O29 0.00076 -0.00014 0.00336
O30 -0.00054 0.00070 0.00060
O31 0.00044 -0.00004 0.00013
O32 -0.00059 0.00000 -0.00151
O33 0.00012 0.00199 -0.00078
O34 -0.00006 0.00100 -0.00006
O35 0.00361 0.00108 -0.00085
O36 0.00195 -0.00031 -0.00435
Zn1 -0.00988 -0.00401 0.00815
Zn2 -0.01682 0.01175 0.02166
Zn3 -0.01548 0.00247 0.00213
Zn4 -0.00048 -0.00221 0.00046
Zn5 -0.04125 0.05076 -0.00723
Zn6 -0.00142 -0.00064 -0.00164
Zn7 0.01032 0.00714 -0.00500
Zn8 -0.00062 -0.00258 -0.00632
Ce1 -0.00036 -0.00151 -0.00032
Ce2 0.00011 0.00158 -0.00022
Ce3 -0.00620 -0.00097 -0.00011
Ce4 -0.00342 -0.00937 0.00432
Ce5 0.00481 -0.00022 0.00720
Ce6 0.00257 0.00054 -0.00152
Ce7 -0.00005 0.00111 -0.00140
Ce8 0.00032 -0.00098 -0.00157
Ce9 -0.00216 -0.00454 -0.00414
Ce10 -0.00232 -0.00153 -0.00005
Ce11 0.00202 0.00574 -0.00204
Ce12 0.00200 0.00252 -0.00131
Tl1 -0.00303 -0.00227 -0.00124
Tl2 -0.00199 0.00148 0.00119
Tl3 0.00181 -0.00160 -0.00122
Tl4 -0.00537 -0.00030 0.00101
Tl5 0.00075 0.00191 -0.00370
Tl6 0.00303 -0.00828 0.00106
Tl7 0.01095 0.02853 -0.00021
Tl8 -0.00560 0.00481 -0.01119

O5 moved by -0.00002 -0.01500 0.00000
O1 -0.00164 0.00187 -0.00282
O2 0.00360 0.00098 -0.00104
O3 0.00266 0.00712 0.00041
O4 -0.00048 0.00021 -0.00218
O5 -0.06713 0.10004 -0.00399
O6 -0.00023 0.00273 -0.00260
O7 0.01589 0.00288 0.00749
O8 0.00366 0.00154 0.00018
O9 0.00016 -0.00031 0.00154
O10 -0.00031 0.00081 0.00194
O11 -0.00193 0.00050 0.00233
O12 0.00008 -0.00073 0.00115
O13 -0.00326 -0.00176 -0.00370
O14 0.00006 -0.00001 0.00230
O15 -0.00017 0.00105 0.00021
O16 -0.00013 0.00030 0.00110
O17 0.00185 -0.00027 0.00010
O18 0.00205 -0.00444 -0.00300
O19 -0.00809 0.00218 -0.00266
O20 0.00252 -0.00564 0.00340
O21 -0.00031 -0.00923 -0.00802
O22 -0.00166 -0.00455 0.01048
O23 0.00129 -0.00216 0.00207
O24 -0.00142 -0.00144 0.00172
O25 0.00523 -0.01032 0.00245
O26 0.00205 0.00041 0.00412
O27 0.00098 0.00021 0.00247
O28 0.00001 -0.00002 0.00166
O29 0.00072 -0.00009 0.00446
O30 -0.00054 0.00071 0.00157
O31 0.00044 -0.00001 0.00094
O32 -0.00060 -0.00009 -0.00065
O33 0.00008 0.00007 0.00025
O34 -0.00003 -0.00079 0.00092
O35 0.00317 0.00195 -0.00012
O36 -0.00069 0.00117 -0.00125
Zn1 -0.01175 -0.00999 0.00986
Zn2 0.01865 -0.00939 -0.01875
Zn3 -0.01517 0.00310 0.00232
Zn4 -0.00069 -0.00207 -0.00123
Zn5 0.04560 -0.05217 0.00802
Zn6 0.00095 0.00533 -0.00243
Zn7 0.01053 0.00732 -0.00677
Zn8 -0.00276 -0.00471 -0.00370
Ce1 -0.00044 -0.00047 -0.00237
Ce2 -0.00013 0.00049 -0.00230
Ce3 -0.00250 -0.00204 -0.00445
Ce4 -0.00326 -0.00932 0.00204
Ce5 0.00495 -0.00021 0.00512
Ce6 -0.00085 0.00263 0.00041
Ce7 0.00020 -0.00045 -0.00327
Ce8 0.00040 0.00044 -0.00347
Ce9 0.00218 -0.00311 -0.00013
Ce10 -0.00243 -0.00149 -0.00182
Ce11 0.00234 0.00599 -0.00399
Ce12 0.00182 0.00699 -0.01136
Tl1 -0.00323 -0.00230 -0.00400
Tl2 0.00197 -0.00089 0.00156
Tl3 0.00191 -0.00130 -0.00179
Tl4 -0.00263 -0.00401 0.00472
Tl5 0.00127 0.01028 0.00227
Tl6 0.00011 0.00283 -0.00187
Tl7 -0.01168 -0.02422 0.00693
Tl8 0.00672 -0.00223 0.00737

O5 moved by 0.00243 0.00180 0.01469
O1 0.00221 0.00561 -0.00217
O2 0.00248 0.00044 0.00170
O3 0.00142 -0.00068 -0.00373
O4 0.00083 0.00096 -0.00366
O5 0.01699 0.00220 -0.16150
O6 0.00002 0.00168 -0.00037
O7 0.02136 -0.00234 0.01115
O8 0.00304 0.00218 0.00228
O9 0.00026 -0.00022 0.00367
O10 -0.00020 0.00066 0.00391
O11 -0.00184 0.00058 0.00466
O12 0.00000 -0.00072 0.00356
O13 -0.00362 -0.00138 -0.00188
O14 -0.00010 -0.00020 0.00458
O15 -0.00038 0.00067 0.00269
O16 0.00023 -0.00034 0.00367
O17 0.00189 -0.00031 0.00240
O18 -0.00181 -0.00065 0.00653
O19 -0.00800 0.00188 -0.00034
O20 0.00269 -0.00469 0.00648
O21 -0.00275 0.01586 0.01216
O22 -0.00399 -0.01663 0.02000
O23 0.00080 -0.00140 -0.00220
O24 -0.00041 -0.00002 -0.00119
O25 0.00176 0.00399 -0.00283
O26 0.00283 0.00022 0.00604
O27 0.00089 0.00036 0.00484
O28 -0.00030 -0.00027 0.00562
O29 0.00075 0.00009 0.00716
O30 -0.00039 0.00060 0.00378
O31 0.00038 0.00013 0.00351
O32 -0.00061 -0.00012 0.00178
O33 0.00042 0.00048 0.00246
O34 -0.00041 -0.00047 0.00271
O35 0.00271 0.00104 0.00313
O36 0.00138 -0.00051 -0.00399
Zn1 -0.01312 -0.00954 0.01390
Zn2 -0.04797 0.01916 0.08099
Zn3 -0.01479 0.00130 -0.00167
Zn4 -0.00206 -0.00284 -0.00305
Zn5 0.01922 -0.01910 0.01616
Zn6 -0.00043 0.00227 0.00277
Zn7 0.00974 0.00784 -0.00742
Zn8 0.00008 -0.00228 -0.00333
Ce1 -0.00063 -0.00048 -0.00672
Ce2 -0.00008 0.00051 -0.00702
Ce3 0.00082 0.00064 -0.00740
Ce4 -0.00316 -0.00982 -0.00261
Ce5 0.00537 -0.00004 0.00097
Ce6 0.00574 0.00001 -0.00378
Ce7 0.00016 -0.00021 -0.00849
Ce8 0.00062 0.00012 -0.00836
Ce9 -0.00585 -0.00574 -0.00655
Ce10 -0.00191 -0.00140 -0.00642
Ce11 0.00200 0.00669 -0.00987
Ce12 0.00026 0.00871 -0.01558
Tl1 -0.00162 -0.00106 -0.00512
Tl2 -0.00158 0.00110 0.00402
Tl3 0.00171 -0.00271 -0.00359
Tl4 -0.00436 -0.00144 0.00550
Tl5 0.00106 0.00388 -0.00038
Tl6 0.00243 -0.00211 0.00480
Tl7 -0.00484 -0.00222 0.00787
Tl8 0.01263 -0.00006 0.02385

O5 moved by -0.00243 -0.00180 -0.01469
O1 -0.00287 0.00010 -0.00050
O2 0.00420 0.00156 -0.00437
O3 -0.00219 -0.00104 0.00884
O4 0.00043 -0.00097 0.00325
O5 -0.00720 -0.00310 0.15871
O6 -0.00113 -0.00050 -0.00201
O7 0.00056 0.00588 -0.01490
O8 0.00382 0.00120 -0.00248
O9 0.00009 -0.00035 0.00008
O10 -0.00134 0.00127 -0.00296
O11 -0.00200 0.00034 -0.00121
O12 0.00013 -0.00079 -0.00215
O13 -0.00289 -0.00208 -0.00649
O14 0.00022 0.00031 -0.00093
O15 0.00004 -0.00043 -0.00266
O16 -0.00022 -0.00187 -0.00290
O17 0.00167 -0.00025 -0.00333
O18 0.00541 -0.00534 -0.00445
O19 -0.00785 0.00295 -0.00659
O20 0.00248 -0.00676 -0.00076
O21 0.00072 -0.01442 -0.01265
O22 0.00640 0.01529 -0.01588
O23 0.00266 -0.00024 0.00379
O24 -0.00247 0.00271 0.00418
O25 -0.00012 -0.00435 0.00647
O26 0.00145 0.00020 0.00077
O27 0.00157 -0.00016 -0.00324
O28 0.00022 0.00004 -0.00069
O29 0.00074 -0.00033 0.00065
O30 -0.00069 0.00081 -0.00163
O31 0.00050 -0.00017 -0.00246
O32 -0.00058 0.00003 -0.00396
O33 -0.00022 0.00157 -0.00301
O34 0.00031 0.00067 -0.00187
O35 0.00410 0.00201 -0.00413
O36 -0.00017 0.00140 -0.00151
Zn1 -0.00854 -0.00449 0.00415
Zn2 0.04500 -0.01496 -0.07236
Zn3 -0.01588 0.00430 0.00614
Zn4 0.00094 -0.00141 0.00228
Zn5 -0.01857 0.01921 -0.01656
Zn6 0.00000 0.00243 -0.00673
Zn7 0.01114 0.00659 -0.00437
Zn8 -0.00349 -0.00503 -0.00673
Ce1 -0.00017 -0.00149 0.00405
Ce2 0.00006 0.00156 0.00452
Ce3 -0.00951 -0.00367 0.00288
Ce4 -0.00352 -0.00886 0.00898
Ce5 0.00440 -0.00039 0.01136
Ce6 -0.00401 0.00317 0.00274
Ce7 -0.00001 0.00086 0.00384
Ce8 0.00010 -0.00066 0.00333
Ce9 0.00586 -0.00192 0.00232
Ce10 -0.00284 -0.00162 0.00457
Ce11 0.00236 0.00503 0.00391
Ce12 0.00359 0.00084 0.00291
Tl1 -0.00468 -0.00355 -0.00013
Tl2 0.00165 -0.00056 -0.00134
Tl3 0.00201 -0.00017 0.00056
Tl4 -0.00363 -0.00288 0.00022
Tl5 0.00099 0.00843 -0.00111
Tl6 0.00068 -0.00338 -0.00547
Tl7 0.00288 0.00442 -0.00069
Tl8 -0.01262 0.00288 -0.03019

O6 moved by 0.01500 0.00000 0.00004
O1 -0.00048 0.00323 -0.00109
O2 0.00334 0.00098 -0.00114
O3 0.00534 -0.00074 0.01160
O4 0.02001 -0.02658 -0.00611
O5 0.00930 -0.00026 -0.00040
O6 -0.27885 0.03236 -0.03596
O7 0.03851 0.01476 -0.00817
O8 0.00344 0.00170 0.00001
O9 -0.00003 -0.00107 0.00117
O10 -0.00170 0.00171 -0.00062
O11 -0.00191 0.00041 0.00175
O12 0.00005 -0.00077 0.00087
O13 -0.00328 -0.00172 -0.00404
O14 -0.00012 0.00004 0.00200
O15 -0.00813 -0.00002 0.00027
O16 0.00090 -0.00176 0.00049
O17 0.00179 -0.00019 -0.00026
O18 0.00216 -0.00268 0.00136
O19 -0.00800 0.00233 -0.00328
O20 0.00256 -0.00575 0.00300
O21 0.02458 0.03130 0.01202
O22 0.02461 -0.03228 0.01609
O23 -0.00069 -0.00057 -0.00043
O24 0.00368 0.00116 0.00013
O25 0.00057 0.00003 0.00282
O26 0.00211 0.00023 0.00356
O27 0.00081 -0.00014 0.00130
O28 -0.00063 0.00027 0.00381
O29 0.00075 -0.00013 0.00405
O30 -0.00044 0.00072 0.00125
O31 0.00045 -0.00015 0.00079
O32 -0.00058 0.00003 -0.00103
O33 0.00060 0.00140 -0.00005
O34 -0.00035 0.00020 0.00084
O35 0.00341 0.00154 -0.00034
O36 0.00045 -0.00027 -0.00214
Zn1 0.08519 -0.01754 0.06791
Zn2 0.07699 -0.00110 -0.04604
Zn3 -0.01532 0.00278 0.00206
Zn4 -0.00051 -0.00213 -0.00056
Zn5 -0.00387 -0.00104 -0.00361
Zn6 0.00037 0.00566 -0.00245
Zn7 0.01049 0.00721 -0.00618
Zn8 -0.00168 -0.00410 -0.00718
Ce1 -0.00037 -0.00116 -0.00129
Ce2 -0.00004 0.00126 0.00000
Ce3 0.01225 -0.00377 -0.00216
Ce4 -0.00338 -0.00934 0.00288
Ce5 0.00496 -0.00020 0.00589
Ce6 0.01892 0.00343 0.00075
Ce7 0.00019 0.00059 -0.00343
Ce8 0.00056 -0.00050 -0.00337
Ce9 -0.01489 -0.00440 -0.00303
Ce10 -0.00233 -0.00151 -0.00125
Ce11 0.00215 0.00590 -0.00328
Ce12 -0.01163 0.00029 -0.00267
Tl1 -0.00316 -0.00229 -0.00271
Tl2 0.00102 0.00145 0.00077
Tl3 0.00190 -0.00145 -0.00158
Tl4 -0.00180 -0.00346 0.00214
Tl5 0.00083 0.00594 -0.00092
Tl6 0.00195 -0.00273 0.00217
Tl7 -0.00399 0.00141 0.00361
Tl8 0.00091 0.00135 -0.00049

O6 moved by -0.01500 0.00000 -0.00004
O1 -0.00013 0.00252 -0.00161
O2 0.00332 0.00101 -0.00151
O3 -0.00598 -0.00084 -0.00656
O4 -0.01895 0.02696 0.00569
O5 -0.00529 0.00057 0.00073
O6 0.27831 -0.03275 0.04380
O7 -0.01715 -0.01132 0.00435
O8 0.00342 0.00169 -0.00020
O9 0.00041 0.00050 0.00260
O10 0.00020 0.00022 0.00161
O11 -0.00193 0.00051 0.00173
O12 0.00008 -0.00074 0.00055
O13 -0.00324 -0.00173 -0.00432
O14 0.00025 0.00005 0.00168
O15 0.00776 0.00025 -0.00045
O16 -0.00090 -0.00046 0.00033
O17 0.00176 -0.00036 -0.00065
O18 0.00136 -0.00324 0.00088
O19 -0.00785 0.00248 -0.00363
O20 0.00261 -0.00568 0.00276
O21 -0.02621 -0.02944 -0.01249
O22 -0.02184 0.03048 -0.01197
O23 0.00415 -0.00105 0.00206
O24 -0.00654 0.00153 0.00285
O25 0.00122 -0.00037 0.00085
O26 0.00219 0.00019 0.00328
O27 0.00161 0.00034 0.00034
O28 0.00051 -0.00050 0.00116
O29 0.00073 -0.00011 0.00379
O30 -0.00065 0.00070 0.00093
O31 0.00043 0.00011 0.00029
O32 -0.00060 -0.00012 -0.00112
O33 -0.00040 0.00066 -0.00045
O34 0.00025 0.00002 -0.00006
O35 0.00338 0.00151 -0.00061
O36 0.00080 0.00115 -0.00339
Zn1 -0.11519 0.00502 -0.05578
Zn2 -0.06771 0.00361 0.04505
Zn3 -0.01534 0.00279 0.00238
Zn4 -0.00064 -0.00215 -0.00023
Zn5 0.00460 0.00103 0.00358
Zn6 -0.00085 -0.00094 -0.00154
Zn7 0.01037 0.00724 -0.00562
Zn8 -0.00171 -0.00320 -0.00284
Ce1 -0.00045 -0.00082 -0.00144
Ce2 -0.00002 0.00081 -0.00257
Ce3 -0.02094 0.00091 -0.00258
Ce4 -0.00330 -0.00934 0.00344
Ce5 0.00481 -0.00023 0.00640
Ce6 -0.01719 -0.00032 -0.00186
Ce7 0.00000 0.00007 -0.00128
Ce8 0.00019 -0.00005 -0.00171
Ce9 0.01487 -0.00324 -0.00124
Ce10 -0.00243 -0.00151 -0.00065
Ce11 0.00222 0.00582 -0.00277
Ce12 0.01545 0.00924 -0.01007
Tl1 -0.00310 -0.00229 -0.00254
Tl2 -0.00099 -0.00091 0.00195
Tl3 0.00182 -0.00144 -0.00145
Tl4 -0.00621 -0.00084 0.00359
Tl5 0.00122 0.00633 -0.00054
Tl6 0.00120 -0.00276 -0.00284
Tl7 0.00210 0.00093 0.00350
Tl8 0.00012 0.00135 -0.00345

O6 moved by 0.00002 0.01500 0.00000
O1 0.00070 0.00222 0.00124
O2 0.00328 0.00120 -0.00131
O3 -0.00124 -0.00209 0.00191
O4 -0.02048 0.01629 0.00040
O5 0.00188 -0.00202 0.00149
O6 0.03114 -0.08168 0.01575
O7 0.01833 0.00152 -0.00151
O8 0.00367 0.00161 0.00030
O9 -0.00502 -0.00031 0.00883
O10 0.00642 0.00070 -0.00633
O11 -0.00198 0.00044 0.00127
O12 0.00004 -0.00084 0.00100
O13 -0.00328 -0.00171 -0.00412
O14 0.00006 0.00008 0.00191
O15 0.00030 -0.01687 0.00165
O16 0.00007 -0.00703 0.00090
O17 0.00183 -0.00034 -0.00085
O18 0.00181 -0.00292 0.00108
O19 -0.00782 0.00255 -0.00318
O20 0.00249 -0.00585 0.00310
O21 0.02455 0.01208 0.00227
O22 -0.02821 0.01397 -0.00132
O23 0.00254 0.02038 0.00282
O24 -0.00342 0.01102 0.00182
O25 0.00148 0.00080 0.00137
O26 0.00215 0.00010 0.00364
O27 -0.00415 -0.00025 -0.00643
O28 0.00407 -0.00010 0.00949
O29 0.00074 -0.00031 0.00417
O30 -0.00054 0.00091 0.00126
O31 0.00035 0.00001 0.00134
O32 -0.00053 0.00000 -0.00030
O33 0.00012 0.00547 0.00034
O34 0.00022 0.01934 0.00030
O35 0.00340 0.00149 -0.00028
O36 -0.00034 -0.00029 -0.00382
Zn1 -0.02399 -0.00095 -0.00096
Zn2 -0.00270 0.01152 0.00194
Zn3 -0.01536 0.00286 0.00216
Zn4 -0.00040 -0.00197 -0.00103
Zn5 0.00037 0.00001 -0.00237
Zn6 -0.00143 -0.00380 -0.00071
Zn7 0.01027 0.00709 -0.00563
Zn8 -0.00210 -0.00279 -0.00483
Ce1 -0.00075 -0.00571 -0.00161
Ce2 -0.00009 0.00608 -0.00168
Ce3 -0.00491 0.00795 -0.00030
Ce4 -0.00331 -0.00928 0.00305
Ce5 0.00488 -0.00028 0.00614
Ce6 0.00166 0.00348 -0.01244
Ce7 0.00009 0.00533 -0.00290
Ce8 0.00074 -0.00516 -0.00278
Ce9 -0.00107 -0.00634 -0.00989
Ce10 -0.00238 -0.00147 -0.00149
Ce11 0.00223 0.00597 -0.00361
Ce12 0.00695 0.00119 -0.00113
Tl1 -0.00297 -0.00242 -0.00265
Tl2 0.00074 0.00111 0.00249
Tl3 0.00193 -0.00167 -0.00177
Tl4 -0.00641 -0.00063 0.00097
Tl5 0.00067 0.00574 -0.00087
Tl6 0.00255 -0.00866 -0.00070
Tl7 -0.00076 0.00166 0.00482
Tl8 0.00087 0.00145 -0.00233

O6 moved by -0.00002 -0.01500 0.00000
O1 -0.00132 0.00354 -0.00393
O2 0.00338 0.00079 -0.00131
O3 0.00076 0.00046 0.00331
O4 0.02146 -0.01640 -0.00097
O5 0.00194 0.00231 -0.00128
O6 -0.03312 0.08319 -0.02145
O7 0.00364 0.00230 -0.00246
O8 0.00319 0.00178 -0.00046
O9 0.00520 -0.00027 -0.00500
O10 -0.00815 0.00124 0.00737
O11 -0.00186 0.00049 0.00224
O12 0.00009 -0.00066 0.00045
O13 -0.00324 -0.00174 -0.00422
O14 0.00006 0.00001 0.00181
O15 -0.00064 0.01709 -0.00170
O16 -0.00007 0.00480 -0.00014
O17 0.00173 -0.00021 -0.00003
O18 0.00172 -0.00299 0.00120
O19 -0.00803 0.00226 -0.00369
O20 0.00268 -0.00558 0.00268
O21 -0.02624 -0.01105 -0.00302
O22 0.03124 -0.01497 0.00510
O23 0.00087 -0.02210 -0.00133
O24 0.00052 -0.00832 0.00115
O25 0.00030 -0.00112 0.00229
O26 0.00214 0.00032 0.00322
O27 0.00675 0.00045 0.00811
O28 -0.00401 -0.00014 -0.00447
O29 0.00074 0.00007 0.00369
O30 -0.00054 0.00050 0.00095
O31 0.00053 -0.00006 -0.00024
O32 -0.00065 -0.00010 -0.00182
O33 0.00008 -0.00341 -0.00090
O34 -0.00031 -0.01913 0.00072
O35 0.00339 0.00155 -0.00064
O36 0.00158 0.00116 -0.00167
Zn1 0.00252 -0.01340 0.01940
Zn2 0.00430 -0.00862 0.00159
Zn3 -0.01529 0.00271 0.00225
Zn4 -0.00076 -0.00230 0.00022
Zn5 0.00036 -0.00006 0.00234
Zn6 0.00105 0.00852 -0.00324
Zn7 0.01059 0.00736 -0.00620
Zn8 -0.00128 -0.00452 -0.00524
Ce1 -0.00002 0.00373 -0.00118
Ce2 0.00009 -0.00402 -0.00090
Ce3 -0.00386 -0.01270 -0.00268
Ce4 -0.00337 -0.00940 0.00322
Ce5 0.00489 -0.00015 0.00609
Ce6 0.00008 0.00148 0.01248
Ce7 0.00005 -0.00468 -0.00183
Ce8 -0.00005 0.00462 -0.00235
Ce9 0.00109 -0.00132 0.00577
Ce10 -0.00237 -0.00155 -0.00047
Ce11 0.00214 0.00577 -0.00248
Ce12 -0.00316 0.00831 -0.01141
Tl1 -0.00329 -0.00216 -0.00264
Tl2 -0.00070 -0.00055 0.00021
Tl3 0.00178 -0.00123 -0.00128
Tl4 -0.00159 -0.00373 0.00476
Tl5 0.00139 0.00653 -0.00060
Tl6 0.00052 0.00317 0.00005
Tl7 -0.00114 0.00074 0.00230
Tl8 0.00016 0.00124 -0.00165

O6 moved by 0.00243 0.00180 0.01469
O1 0.00009 0.00274 0.00345
O2 0.00297 0.00067 0.00163
O3 0.00631 -0.00037 0.01532
O4 0.00532 -0.01053 -0.01246
O5 -0.00353 0.00120 0.00190
O6 -0.07849 0.01363 -0.12083
O7 0.02234 0.00787 -0.01194
O8 0.00375 0.00185 0.00239
O9 -0.00579 0.00089 0.00330
O10 -0.00718 0.00006 0.00169
O11 -0.00192 0.00008 0.00439
O12 -0.00001 -0.00087 0.00481
O13 -0.00372 -0.00167 -0.00152
O14 0.00000 -0.00003 0.00416
O15 0.00033 0.00072 0.03805
O16 -0.00014 -0.00159 -0.00223
O17 0.00198 -0.00070 0.00199
O18 0.00226 -0.00206 0.00341
O19 -0.00812 0.00216 0.00000
O20 0.00231 -0.00608 0.00545
O21 0.00708 0.00155 -0.01044
O22 0.00951 -0.00137 -0.00943
O23 -0.00026 -0.00033 -0.00761
O24 -0.00080 0.00187 -0.00120
O25 0.00229 0.00120 -0.00064
O26 0.00190 0.00038 0.00569
O27 0.00546 -0.00138 0.00158
O28 0.00496 0.00112 0.00401
O29 0.00065 -0.00008 0.00641
O30 -0.00050 0.00082 0.00293
O31 0.00048 0.00067 0.00305
O32 -0.00070 0.00047 0.00139
O33 0.00014 0.00140 -0.00182
O34 -0.00018 0.00050 0.00747
O35 0.00332 0.00176 0.00205
O36 0.00144 0.00001 0.00110
Zn1 0.04656 -0.01317 0.05147
Zn2 -0.00422 0.00188 0.01906
Zn3 -0.01533 0.00264 -0.00024
Zn4 -0.00026 -0.00183 -0.00337
Zn5 -0.00083 -0.00278 0.00189
Zn6 0.00169 0.00252 0.00128
Zn7 0.01076 0.00726 -0.00849
Zn8 -0.00196 -0.00425 -0.00885
Ce1 0.00151 -0.00122 -0.00515
Ce2 0.00652 0.00110 -0.00760
Ce3 -0.00543 -0.00375 0.02205
Ce4 -0.00323 -0.00914 -0.00205
Ce5 0.00544 0.00049 0.00098
Ce6 0.00336 -0.00047 0.01805
Ce7 -0.00615 0.00043 -0.00851
Ce8 -0.00144 -0.00057 -0.00635
Ce9 -0.00280 -0.00480 0.00552
Ce10 -0.00219 -0.00199 -0.00603
Ce11 0.00227 0.00627 -0.00759
Ce12 -0.00111 0.00283 0.00335
Tl1 -0.00292 -0.00242 -0.00476
Tl2 -0.00027 0.00115 -0.00106
Tl3 0.00171 -0.00202 -0.00400
Tl4 -0.00601 -0.00342 0.00121
Tl5 0.00054 0.00581 -0.00131
Tl6 0.00148 -0.00313 0.00336
Tl7 -0.00227 0.00441 0.00380
Tl8 0.00096 0.00149 -0.00410

O6 moved by -0.00243 -0.00180 -0.01469
O1 -0.00072 0.00303 -0.00620
O2 0.00369 0.00133 -0.00429
O3 -0.00702 -0.00129 -0.01050
O4 -0.00394 0.01029 0.01203
O5 0.00752 -0.00096 -0.00175
O6 0.08139 -0.01364 0.11737
O7 -0.00041 -0.00413 0.00815
O8 0.00311 0.00154 -0.00258
O9 0.00606 -0.00145 0.00046
O10 0.00560 0.00185 -0.00076
O11 -0.00192 0.00082 -0.00093
O12 0.00014 -0.00064 -0.00336
O13 -0.00279 -0.00179 -0.00685
O14 0.00013 0.00013 -0.00050
O15 -0.00070 -0.00051 -0.03686
O16 0.00014 -0.00064 0.00295
O17 0.00158 0.00014 -0.00291
O18 0.00125 -0.00386 -0.00117
O19 -0.00774 0.00266 -0.00692
O20 0.00286 -0.00534 0.00030
O21 -0.00920 -0.00056 0.00968
O22 -0.00722 0.00054 0.01320
O23 0.00369 -0.00125 0.00915
O24 -0.00208 0.00081 0.00422
O25 -0.00055 -0.00155 0.00437
O26 0.00239 0.00004 0.00114
O27 -0.00300 0.00155 -0.00001
O28 -0.00498 -0.00133 0.00094
O29 0.00084 -0.00016 0.00142
O30 -0.00059 0.00059 -0.00077
O31 0.00041 -0.00069 -0.00198
O32 -0.00049 -0.00055 -0.00355
O33 0.00005 0.00066 0.00124
O34 0.00009 -0.00023 -0.00660
O35 0.00347 0.00128 -0.00301
O36 -0.00021 0.00087 -0.00666
Zn1 -0.07236 0.00005 -0.03439
Zn2 0.00593 0.00105 -0.01560
Zn3 -0.01532 0.00294 0.00468
Zn4 -0.00090 -0.00244 0.00260
Zn5 0.00157 0.00278 -0.00202
Zn6 -0.00210 0.00224 -0.00532
Zn7 0.01010 0.00719 -0.00330
Zn8 -0.00142 -0.00305 -0.00114
Ce1 -0.00230 -0.00077 0.00248
Ce2 -0.00645 0.00099 0.00507
Ce3 -0.00326 -0.00020 -0.02604
Ce4 -0.00345 -0.00954 0.00839
Ce5 0.00432 -0.00090 0.01132
Ce6 -0.00159 0.00478 -0.01843
Ce7 0.00622 0.00024 0.00383
Ce8 0.00216 0.00001 0.00133
Ce9 0.00280 -0.00286 -0.00961
Ce10 -0.00256 -0.00104 0.00414
Ce11 0.00209 0.00546 0.00156
Ce12 0.00498 0.00670 -0.01590
Tl1 -0.00334 -0.00216 -0.00050
Tl2 0.00032 -0.00063 0.00380
Tl3 0.00200 -0.00086 0.00099
Tl4 -0.00194 -0.00087 0.00456
Tl5 0.00153 0.00646 -0.00016
Tl6 0.00160 -0.00236 -0.00412
Tl7 0.00040 -0.00210 0.00329
Tl8 0.00007 0.00120 0.00016

O7 moved by 0.01500 0.00000 0.00004
O1 0.00002 0.00254 -0.00286
O2 0.00333 0.00107 -0.00218
O3 -0.00140 0.00114 -0.01339
O4 -0.00181 0.01171 0.00296
O5 0.00928 -0.00491 0.01010
O6 0.02735 0.00801 0.00497
O7 -0.11268 -0.10287 0.05827
O8 0.00334 0.00170 -0.00074
O9 -0.00189 -0.00016 0.00340
O10 -0.00862 -0.00174 0.00548
O11 -0.00201 0.00047 0.00135
O12 0.00032 -0.00076 0.00026
O13 -0.00326 -0.00175 -0.00497
O14 0.00046 0.00010 0.00131
O15 0.00054 -0.00095 0.00245
O16 -0.00169 -0.00877 -0.00546
O17 0.00184 -0.00032 -0.00159
O18 0.00114 -0.00314 0.00059
O19 -0.00774 0.00254 -0.00450
O20 0.00271 -0.00554 0.00218
O21 0.00419 0.00028 0.00004
O22 0.02749 0.00374 0.00158
O23 0.00639 -0.00207 0.00273
O24 -0.00571 0.01457 0.00644
O25 -0.00102 -0.00273 -0.00132
O26 0.00237 0.00013 0.00280
O27 0.00834 -0.00026 -0.00260
O28 0.00197 -0.00009 0.00337
O29 0.00050 -0.00012 0.00274
O30 -0.00081 0.00067 0.00014
O31 0.00058 0.00000 -0.00019
O32 -0.00071 -0.00006 -0.00144
O33 -0.00080 0.00841 -0.00555
O34 0.00050 0.00104 0.00191
O35 0.00326 0.00138 -0.00112
O36 0.00080 0.00152 -0.00451
Zn1 0.03364 0.03789 -0.01530
Zn2 -0.00940 0.00578 0.00178
Zn3 -0.01522 0.00272 0.00284
Zn4 -0.00084 -0.00231 0.00045
Zn5 0.01456 0.00729 0.01934
Zn6 0.00236 0.00587 -0.00271
Zn7 0.01017 0.00730 -0.00495
Zn8 -0.00100 -0.00294 -0.00214
Ce1 0.00163 -0.00100 -0.00068
Ce2 0.00265 0.00125 -0.00126
Ce3 -0.02542 0.00428 -0.01242
Ce4 -0.00313 -0.00942 0.00490
Ce5 0.00452 -0.00027 0.00757
Ce6 -0.00236 -0.00285 -0.00745
Ce7 -0.00244 0.00201 -0.00024
Ce8 -0.00176 -0.00190 -0.00038
Ce9 0.00402 -0.00233 -0.00398
Ce10 -0.00253 -0.00151 0.00026
Ce11 0.00227 0.00577 -0.00164
Ce12 0.03779 0.02089 -0.04810
Tl1 -0.00304 -0.00212 -0.00207
Tl2 -0.00103 -0.00104 0.00254
Tl3 0.00184 -0.00133 -0.00087
Tl4 -0.00658 -0.00098 0.00518
Tl5 0.00135 0.00605 -0.00013
Tl6 -0.00031 -0.00476 -0.00248
Tl7 0.00179 0.00161 0.00292
Tl8 -0.00013 0.00113 -0.00349

O7 moved by -0.01500 0.00000 -0.00004
O1 -0.00065 0.00323 0.00014
O2 0.00333 0.00093 -0.00046
O3 0.00074 -0.00279 0.01846
O4 0.00301 -0.01182 -0.00343
O5 -0.00536 0.00520 -0.01003
O6 -0.02825 -0.00661 -0.00722
O7 0.13211 0.10344 -0.06102
O8 0.00352 0.00169 0.00056
O9 0.00221 -0.00041 0.00035
O10 0.00707 0.00365 -0.00444
O11 -0.00183 0.00045 0.00213
O12 -0.00019 -0.00075 0.00118
O13 -0.00325 -0.00171 -0.00339
O14 -0.00033 0.00000 0.00238
O15 -0.00088 0.00122 -0.00237
O16 0.00173 0.00659 0.00623
O17 0.00172 -0.00024 0.00068
O18 0.00239 -0.00278 0.00166
O19 -0.00811 0.00228 -0.00241
O20 0.00246 -0.00589 0.00358
O21 -0.00611 0.00102 -0.00058
O22 -0.02540 -0.00506 0.00249
O23 -0.00294 0.00034 -0.00115
O24 0.00292 -0.01183 -0.00349
O25 0.00268 0.00248 0.00506
O26 0.00192 0.00029 0.00405
O27 -0.00580 0.00044 0.00422
O28 -0.00202 -0.00013 0.00158
O29 0.00099 -0.00011 0.00510
O30 -0.00028 0.00074 0.00205
O31 0.00031 -0.00004 0.00127
O32 -0.00048 -0.00003 -0.00070
O33 0.00098 -0.00637 0.00500
O34 -0.00060 -0.00088 -0.00103
O35 0.00352 0.00166 0.00017
O36 0.00043 -0.00065 -0.00101
Zn1 -0.05317 -0.04836 0.03128
Zn2 0.01101 -0.00297 0.00140
Zn3 -0.01544 0.00286 0.00159
Zn4 -0.00031 -0.00196 -0.00123
Zn5 -0.01348 -0.00736 -0.01970
Zn6 -0.00274 -0.00112 -0.00125
Zn7 0.01069 0.00715 -0.00685
Zn8 -0.00239 -0.00436 -0.00791
Ce1 -0.00241 -0.00097 -0.00204
Ce2 -0.00265 0.00081 -0.00130
Ce3 0.01666 -0.00720 0.00767
Ce4 -0.00356 -0.00927 0.00142
Ce5 0.00524 -0.00015 0.00470
Ce6 0.00415 0.00596 0.00635
Ce7 0.00258 -0.00137 -0.00447
Ce8 0.00247 0.00136 -0.00470
Ce9 -0.00410 -0.00531 -0.00019
Ce10 -0.00222 -0.00151 -0.00217
Ce11 0.00209 0.00595 -0.00441
Ce12 -0.03395 -0.01191 0.03671
Tl1 -0.00322 -0.00246 -0.00319
Tl2 0.00108 0.00159 0.00018
Tl3 0.00187 -0.00156 -0.00216
Tl4 -0.00138 -0.00333 0.00058
Tl5 0.00071 0.00622 -0.00136
Tl6 0.00339 -0.00071 0.00181
Tl7 -0.00369 0.00073 0.00420
Tl8 0.00116 0.00157 -0.00044

O7 moved by 0.00002 0.01500 0.00000
O1 0.00005 0.00196 -0.00217
O2 0.00343 0.00124 -0.00225
O3 0.00197 -0.00151 -0.01386
O4 0.00501 0.02831 0.00406
O5 -0.00164 -0.00096 -0.00334
O6 0.01238 0.00016 0.00284
O7 -0.09429 -0.12484 0.06015
O8 0.00339 0.00155 -0.00055
O9 -0.00095 0.00043 0.00405
O10 -0.00791 -0.00106 -0.00506
O11 -0.00195 0.00020 0.00062
O12 0.00001 -0.00083 0.00038
O13 -0.00308 -0.00172 -0.00480
O14 0.00014 0.00017 0.00112
O15 -0.00007 -0.00156 0.00149
O16 -0.00262 -0.00801 0.00499
O17 0.00174 -0.00052 -0.00135
O18 0.00159 -0.00364 0.00023
O19 -0.00776 0.00259 -0.00443
O20 0.00267 -0.00572 0.00215
O21 -0.00137 0.00519 0.00174
O22 0.01185 -0.00477 0.00655
O23 0.00090 0.00439 0.00105
O24 0.00439 0.02942 0.00030
O25 -0.00352 0.00699 0.01214
O26 0.00224 0.00011 0.00277
O27 0.00831 -0.00077 -0.00405
O28 0.00099 0.00044 0.00379
O29 0.00081 -0.00017 0.00359
O30 -0.00061 0.00077 0.00008
O31 0.00049 0.00030 0.00007
O32 -0.00062 0.00026 -0.00149
O33 -0.00015 0.00677 -0.00337
O34 -0.00003 0.00183 0.00109
O35 0.00339 0.00150 -0.00105
O36 0.00063 0.00159 -0.00463
Zn1 0.03540 0.04242 -0.01692
Zn2 0.00330 0.00355 0.00073
Zn3 -0.01542 0.00299 0.00287
Zn4 -0.00056 -0.00214 0.00035
Zn5 0.00770 0.01199 0.01661
Zn6 0.00387 -0.00887 -0.00242
Zn7 0.01028 0.00712 -0.00493
Zn8 -0.00108 -0.00269 -0.00201
Ce1 0.00113 -0.00322 0.00068
Ce2 0.00017 0.00341 -0.00142
Ce3 -0.00200 0.00316 -0.00398
Ce4 -0.00344 -0.00913 0.00475
Ce5 0.00482 -0.00026 0.00748
Ce6 -0.00245 -0.00288 -0.00680
Ce7 0.00009 0.00212 -0.00178
Ce8 -0.00120 -0.00206 -0.00049
Ce9 0.00555 -0.02324 -0.01078
Ce10 -0.00239 -0.00154 0.00019
Ce11 0.00212 0.00551 -0.00177
Ce12 0.01850 0.03702 -0.04502
Tl1 -0.00314 -0.00246 -0.00208
Tl2 -0.00099 -0.00144 0.00245
Tl3 0.00185 -0.00131 -0.00089
Tl4 -0.00346 0.00051 0.00218
Tl5 0.00090 0.00624 -0.00211
Tl6 -0.00049 -0.00412 -0.00251
Tl7 0.00044 -0.00243 0.00583
Tl8 0.00066 0.00150 -0.00094

O7 moved by -0.00002 -0.01500 0.00000
O1 -0.00067 0.00380 -0.00055
O2 0.00324 0.00076 -0.00040
O3 -0.00256 -0.00020 0.01891
O4 -0.00358 -0.02789 -0.00443
O5 0.00567 0.00113 0.00356
O6 -0.01374 0.00095 -0.00522
O7 0.11268 0.12554 -0.06257
O8 0.00347 0.00185 0.00037
O9 0.00132 -0.00100 -0.00026
O10 0.00639 0.00302 0.00600
O11 -0.00189 0.00071 0.00286
O12 0.00012 -0.00068 0.00105
O13 -0.00344 -0.00173 -0.00356
O14 -0.00002 -0.00007 0.00256
O15 -0.00027 0.00177 -0.00145
O16 0.00261 0.00578 -0.00413
O17 0.00181 -0.00004 0.00044
O18 0.00194 -0.00228 0.00202
O19 -0.00809 0.00223 -0.00248
O20 0.00251 -0.00571 0.00361
O21 -0.00068 -0.00393 -0.00231
O22 -0.00928 0.00369 -0.00260
O23 0.00260 -0.00599 0.00057
O24 -0.00751 -0.02723 0.00285
O25 0.00529 -0.00736 -0.00859
O26 0.00205 0.00031 0.00407
O27 -0.00585 0.00095 0.00565
O28 -0.00109 -0.00067 0.00120
O29 0.00068 -0.00006 0.00426
O30 -0.00047 0.00064 0.00210
O31 0.00040 -0.00034 0.00101
O32 -0.00056 -0.00034 -0.00066
O33 0.00033 -0.00463 0.00282
O34 -0.00006 -0.00161 -0.00024
O35 0.00340 0.00154 0.00010
O36 0.00060 -0.00072 -0.00089
Zn1 -0.05326 -0.05391 0.03270
Zn2 -0.00165 -0.00065 0.00242
Zn3 -0.01523 0.00259 0.00156
Zn4 -0.00059 -0.00214 -0.00113
Zn5 -0.00698 -0.01162 -0.01673
Zn6 -0.00434 0.01359 -0.00151
Zn7 0.01058 0.00733 -0.00687
Zn8 -0.00230 -0.00461 -0.00803
Ce1 -0.00194 0.00122 -0.00341
Ce2 -0.00020 -0.00132 -0.00114
Ce3 -0.00664 -0.00621 -0.00053
Ce4 -0.00324 -0.00955 0.00156
Ce5 0.00495 -0.00017 0.00480
Ce6 0.00417 0.00608 0.00571
Ce7 0.00008 -0.00145 -0.00293
Ce8 0.00193 0.00150 -0.00459
Ce9 -0.00550 0.01549 0.00636
Ce10 -0.00236 -0.00148 -0.00210
Ce11 0.00224 0.00621 -0.00428
Ce12 -0.01517 -0.02724 0.03326
Tl1 -0.00312 -0.00212 -0.00318
Tl2 0.00104 0.00200 0.00027
Tl3 0.00186 -0.00158 -0.00214
Tl4 -0.00451 -0.00484 0.00353
Tl5 0.00116 0.00602 0.00064
Tl6 0.00362 -0.00139 0.00184
Tl7 -0.00232 0.00477 0.00133
Tl8 0.00037 0.00120 -0.00301

O7 moved by 0.00243 0.00180 0.01469
O1 -0.00137 0.00363 0.00132
O2 0.00275 0.00062 0.00276
O3 -0.01014 -0.01065 0.02254
O4 0.00196 -0.00203 -0.00855
O5 0.02144 -0.01002 0.01227
O6 -0.00079 0.00217 -0.00883
O7 0.03975 0.03204 -0.17825
O8 0.00343 0.00179 0.00287
O9 0.00195 0.00051 0.00051
O10 0.01256 -0.00349 0.01579
O11 -0.00166 0.00057 0.00635
O12 0.00027 -0.00067 0.00394
O13 -0.00341 -0.00161 -0.00033
O14 0.00025 -0.00024 0.00493
O15 0.00063 0.00206 -0.00111
O16 -0.00404 0.01191 0.01350
O17 0.00181 -0.00044 0.00312
O18 0.00190 -0.00250 0.00437
O19 -0.00837 0.00189 0.00118
O20 0.00231 -0.00592 0.00644
O21 -0.00225 -0.00034 -0.00584
O22 -0.00819 0.00119 -0.01202
O23 0.00083 -0.00242 -0.00481
O24 0.00024 -0.01004 -0.01294
O25 -0.00871 0.01971 0.01503
O26 0.00178 0.00050 0.00630
O27 -0.00885 0.00054 0.00817
O28 -0.00181 0.00026 0.00131
O29 0.00058 0.00004 0.00837
O30 -0.00058 0.00073 0.00451
O31 0.00020 0.00034 0.00350
O32 -0.00039 -0.00008 0.00212
O33 0.00039 -0.00862 0.00672
O34 0.00034 -0.00193 -0.00053
O35 0.00342 0.00191 0.00332
O36 0.00026 -0.00151 0.00116
Zn1 -0.01921 -0.01593 0.01832
Zn2 -0.00462 0.00162 0.01078
Zn3 -0.01540 0.00253 -0.00141
Zn4 -0.00044 -0.00180 -0.00384
Zn5 0.01705 0.01374 0.05022
Zn6 -0.00005 -0.00296 0.00733
Zn7 0.01091 0.00714 -0.00909
Zn8 -0.00183 -0.00406 -0.01043
Ce1 -0.00302 0.00309 -0.00826
Ce2 -0.00402 -0.00337 -0.01046
Ce3 -0.01274 0.00134 0.00516
Ce4 -0.00320 -0.00919 -0.00453
Ce5 0.00544 0.00023 -0.00098
Ce6 0.00044 0.00103 0.00618
Ce7 0.00378 -0.00239 -0.00907
Ce8 0.00298 0.00226 -0.00846
Ce9 0.00191 -0.00913 0.00579
Ce10 -0.00200 -0.00163 -0.00726
Ce11 0.00212 0.00640 -0.00980
Ce12 -0.01964 -0.01472 0.05924
Tl1 -0.00255 -0.00271 -0.00579
Tl2 0.00181 0.00255 0.00064
Tl3 0.00164 -0.00195 -0.00461
Tl4 0.00146 -0.00283 0.00247
Tl5 0.00075 0.00592 -0.00447
Tl6 0.00164 -0.00289 0.00527
Tl7 -0.00165 0.00660 0.00365
Tl8 0.00000 0.00108 -0.00570

O7 moved by -0.00243 -0.00180 -0.01469
O1 0.00075 0.00212 -0.00403
O2 0.00390 0.00137 -0.00540
O3 0.00977 0.00922 -0.01770
O4 -0.00072 0.00180 0.00809
O5 -0.01771 0.01037 -0.01224
O6 -0.00071 -0.00104 0.00642
O7 -0.01355 -0.02446 0.17995
O8 0.00343 0.00160 -0.00305
O9 -0.00159 -0.00108 0.00320
O10 -0.01386 0.00529 -0.01455
O11 -0.00218 0.00035 -0.00286
O12 -0.00014 -0.00084 -0.00251
O13 -0.00310 -0.00185 -0.00803
O14 -0.00011 0.00033 -0.00125
O15 -0.00096 -0.00181 0.00111
O16 0.00395 -0.01391 -0.01252
O17 0.00175 -0.00012 -0.00402
O18 0.00163 -0.00342 -0.00212
O19 -0.00748 0.00292 -0.00809
O20 0.00286 -0.00550 -0.00067
O21 0.00030 0.00156 0.00529
O22 0.01070 -0.00225 0.01583
O23 0.00256 0.00079 0.00640
O24 -0.00301 0.01274 0.01575
O25 0.01055 -0.02029 -0.01149
O26 0.00251 -0.00008 0.00054
O27 0.01123 -0.00034 -0.00651
O28 0.00172 -0.00048 0.00361
O29 0.00091 -0.00027 -0.00052
O30 -0.00051 0.00069 -0.00233
O31 0.00069 -0.00038 -0.00242
O32 -0.00079 -0.00001 -0.00427
O33 -0.00019 0.01059 -0.00721
O34 -0.00043 0.00211 0.00135
O35 0.00337 0.00114 -0.00427
O36 0.00097 0.00239 -0.00670
Zn1 -0.00259 0.00169 0.00010
Zn2 0.00621 0.00122 -0.00768
Zn3 -0.01526 0.00304 0.00584
Zn4 -0.00071 -0.00248 0.00305
Zn5 -0.01874 -0.01577 -0.05791
Zn6 -0.00039 0.00763 -0.01135
Zn7 0.00996 0.00731 -0.00271
Zn8 -0.00155 -0.00324 0.00040
Ce1 0.00221 -0.00502 0.00554
Ce2 0.00395 0.00539 0.00788
Ce3 0.00409 -0.00434 -0.00951
Ce4 -0.00348 -0.00949 0.01084
Ce5 0.00433 -0.00065 0.01326
Ce6 0.00133 0.00215 -0.00714
Ce7 -0.00358 0.00302 0.00437
Ce8 -0.00223 -0.00278 0.00340
Ce9 -0.00194 0.00151 -0.00984
Ce10 -0.00275 -0.00139 0.00535
Ce11 0.00225 0.00533 0.00374
Ce12 0.02163 0.02265 -0.06989
Tl1 -0.00371 -0.00187 0.00052
Tl2 -0.00177 -0.00201 0.00206
Tl3 0.00208 -0.00094 0.00158
Tl4 -0.00943 -0.00148 0.00323
Tl5 0.00131 0.00635 0.00300
Tl6 0.00148 -0.00259 -0.00598
Tl7 -0.00024 -0.00426 0.00345
Tl8 0.00102 0.00162 0.00174

O8 moved by 0.01500 0.00000 0.00004
O1 0.00204 0.00239 0.01679
O2 0.00126 0.00200 -0.00290
O3 -0.00074 -0.00042 0.00278
O4 0.00057 0.00004 -0.00020
O5 0.00224 -0.00009 -0.00032
O6 -0.00063 0.00082 -0.00085
O7 0.01079 0.00176 -0.00186
O8 -0.19165 -0.03831 -0.04061
O9 0.00016 -0.00022 0.00215
O10 -0.00075 0.00090 0.00081
O11 -0.00151 0.00116 0.00267
O12 -0.00715 -0.00124 0.00601
O13 0.02361 0.02387 0.00149
O14 -0.00056 0.00076 0.00398
O15 -0.00030 0.00010 0.00046
O16 0.00009 -0.00110 0.00044
O17 0.00073 -0.00270 -0.00289
O18 0.00418 -0.00556 -0.00933
O19 -0.00373 0.00258 -0.00397
O20 0.02262 -0.00554 -0.00157
O21 -0.00091 0.00051 -0.00020
O22 0.00136 -0.00056 0.00211
O23 0.00170 -0.00103 0.00110
O24 -0.00135 0.00135 0.00165
O25 0.00069 -0.00040 0.00143
O26 0.01502 0.02520 -0.00362
O27 0.00122 0.00021 0.00070
O28 -0.00003 -0.00020 0.00239
O29 0.00160 -0.00085 0.00306
O30 0.00044 0.00169 0.00093
O31 -0.00082 0.00082 -0.00110
O32 0.00017 -0.00030 -0.00041
O33 0.00043 0.00102 -0.00017
O34 -0.00030 0.00011 0.00065
O35 0.02326 -0.01836 0.00590
O36 -0.00053 0.00127 -0.00207
Zn1 -0.01072 -0.00717 0.00890
Zn2 0.00059 0.00129 0.00162
Zn3 0.02435 -0.00206 -0.02004
Zn4 0.06233 0.00761 0.03895
Zn5 0.00059 -0.00001 0.00030
Zn6 -0.00013 0.00244 -0.00195
Zn7 0.01259 0.00480 -0.00792
Zn8 0.00264 -0.00495 -0.00543
Ce1 -0.00068 -0.00124 -0.00243
Ce2 -0.00102 0.00123 -0.00254
Ce3 -0.00420 -0.00154 -0.00281
Ce4 -0.01568 -0.00456 0.00400
Ce5 0.02341 0.00805 0.01255
Ce6 0.00096 0.00162 -0.00086
Ce7 0.00110 0.00034 -0.00026
Ce8 0.00085 -0.00022 -0.00197
Ce9 -0.00012 -0.00380 -0.00228
Ce10 0.01764 -0.00395 0.00168
Ce11 -0.01268 0.00199 0.00112
Ce12 0.00177 0.00478 -0.00655
Tl1 -0.00198 -0.00184 -0.00027
Tl2 -0.00024 0.00016 0.00124
Tl3 -0.00195 -0.00009 -0.00203
Tl4 -0.00437 -0.00190 0.00071
Tl5 0.00362 0.00661 -0.00089
Tl6 0.00137 -0.00263 -0.00055
Tl7 -0.00083 0.00128 0.00375
Tl8 -0.00245 0.00195 -0.00136

O8 moved by -0.01500 0.00000 -0.00004
O1 -0.00263 0.00340 -0.01949
O2 0.00539 0.00001 0.00021
O3 0.00017 -0.00120 0.00224
O4 0.00067 -0.00005 -0.00020
O5 0.00169 0.00037 0.00050
O6 -0.00066 0.00034 -0.00146
O7 0.01097 0.00185 -0.00192
O8 0.19777 0.03911 0.03278
O9 0.00018 -0.00035 0.00162
O10 -0.00079 0.00103 0.00017
O11 -0.00227 -0.00025 0.00081
O12 0.00739 -0.00027 -0.00438
O13 -0.03051 -0.02795 -0.00989
O14 0.00067 -0.00067 -0.00023
O15 -0.00004 0.00014 -0.00041
O16 -0.00008 -0.00111 0.00035
O17 0.00280 0.00211 0.00192
O18 -0.00067 -0.00033 0.01164
O19 -0.01212 0.00222 -0.00291
O20 -0.01711 -0.00583 0.00733
O21 -0.00105 0.00076 -0.00033
O22 0.00115 -0.00059 0.00188
O23 0.00175 -0.00060 0.00052
O24 -0.00154 0.00134 0.00137
O25 0.00107 0.00004 0.00225
O26 -0.01069 -0.02446 0.01044
O27 0.00124 -0.00002 0.00092
O28 -0.00004 -0.00003 0.00257
O29 -0.00009 0.00062 0.00473
O30 -0.00152 -0.00028 0.00121
O31 0.00166 -0.00085 0.00215
O32 -0.00131 0.00022 -0.00175
O33 -0.00023 0.00103 -0.00037
O34 0.00020 0.00009 0.00021
O35 -0.01670 0.02185 -0.00690
O36 0.00177 -0.00039 -0.00348
Zn1 -0.01093 -0.00687 0.00913
Zn2 0.00102 0.00155 0.00149
Zn3 -0.05985 0.00817 0.02736
Zn4 -0.05810 -0.01013 -0.03548
Zn5 0.00014 0.00002 -0.00034
Zn6 -0.00031 0.00227 -0.00205
Zn7 0.00829 0.00967 -0.00388
Zn8 -0.00603 -0.00233 -0.00454
Ce1 -0.00014 -0.00074 -0.00027
Ce2 0.00095 0.00085 0.00001
Ce3 -0.00447 -0.00144 -0.00177
Ce4 0.00897 -0.01410 0.00240
Ce5 -0.01340 -0.00833 -0.00012
Ce6 0.00078 0.00152 -0.00024
Ce7 -0.00091 0.00031 -0.00439
Ce8 -0.00009 -0.00032 -0.00307
Ce9 0.00011 -0.00387 -0.00198
Ce10 -0.02228 0.00086 -0.00355
Ce11 0.01707 0.00971 -0.00711
Ce12 0.00205 0.00479 -0.00618
Tl1 -0.00432 -0.00274 -0.00500
Tl2 0.00028 0.00037 0.00149
Tl3 0.00567 -0.00281 -0.00102
Tl4 -0.00361 -0.00241 0.00503
Tl5 -0.00158 0.00564 -0.00055
Tl6 0.00174 -0.00286 -0.00015
Tl7 -0.00105 0.00104 0.00337
Tl8 0.00348 0.00074 -0.00258

O8 moved by 0.00002 0.01500 0.00000
O1 0.00073 -0.00012 0.00134
O2 0.00351 0.02797 -0.00556
O3 -0.00019 -0.00079 0.00287
O4 0.00060 0.00003 -0.00024
O5 0.00217 0.00030 0.00052
O6 -0.00064 0.00049 -0.00101
O7 0.01089 0.00166 -0.00180
O8 -0.03501 -0.10708 -0.02899
O9 0.00028 -0.00030 0.00129
O10 -0.00087 0.00098 0.00129
O11 0.00840 0.00086 0.01192
O12 -0.00074 -0.01884 0.00147
O13 0.02452 0.00541 -0.00886
O14 -0.00074 0.02253 0.00074
O15 -0.00019 0.00004 0.00016
O16 0.00001 -0.00135 0.00033
O17 -0.00960 0.00086 0.00911
O18 -0.00016 -0.00411 0.00473
O19 -0.00835 0.00694 -0.00543
O20 0.00188 -0.01448 0.00277
O21 -0.00096 0.00065 -0.00033
O22 0.00124 -0.00063 0.00219
O23 0.00163 -0.00064 0.00080
O24 -0.00136 0.00153 0.00146
O25 0.00037 -0.00058 0.00061
O26 0.02715 0.02292 0.00206
O27 0.00131 0.00018 0.00173
O28 -0.00014 -0.00006 0.00178
O29 0.00079 -0.00572 0.00289
O30 -0.00040 0.00727 -0.00012
O31 0.00597 -0.00034 -0.00776
O32 -0.00509 -0.00018 -0.00872
O33 0.00011 0.00131 -0.00035
O34 -0.00005 0.00018 0.00045
O35 -0.01919 0.01197 0.00094
O36 0.00027 0.00168 -0.00189
Zn1 -0.01076 -0.00699 0.00890
Zn2 0.00082 0.00146 0.00144
Zn3 -0.01601 0.01497 0.00327
Zn4 0.01591 0.00963 0.01054
Zn5 0.00021 0.00032 -0.00018
Zn6 -0.00018 0.00211 -0.00184
Zn7 0.01225 -0.00043 -0.00780
Zn8 -0.00217 -0.00400 -0.00676
Ce1 -0.00080 -0.00747 -0.00146
Ce2 -0.00066 0.00651 -0.00152
Ce3 -0.00428 -0.00147 -0.00276
Ce4 -0.00617 -0.00860 0.00160
Ce5 0.00477 0.02103 0.01359
Ce6 0.00089 0.00152 -0.00036
Ce7 0.00087 0.00675 -0.00259
Ce8 0.00087 -0.00647 -0.00243
Ce9 -0.00004 -0.00393 -0.00180
Ce10 -0.00188 0.00269 0.00659
Ce11 0.00032 0.00994 0.00560
Ce12 0.00191 0.00475 -0.00679
Tl1 -0.00412 -0.00781 -0.00291
Tl2 -0.00014 0.00006 0.00105
Tl3 0.00109 -0.00009 0.00014
Tl4 -0.00383 -0.00194 0.00246
Tl5 0.00141 0.00747 0.00121
Tl6 0.00150 -0.00274 -0.00038
Tl7 -0.00090 0.00088 0.00342
Tl8 0.00104 0.00121 -0.00252

O8 moved by -0.00002 -0.01500 0.00000
O1 -0.00143 0.00588 -0.00445
O2 0.00311 -0.02615 0.00309
O3 -0.00038 -0.00086 0.00210
O4 0.00065 -0.00004 -0.00019
O5 0.00177 -0.00002 -0.00038
O6 -0.00065 0.00066 -0.00134
O7 0.01089 0.00196 -0.00203
O8 0.04272 0.11115 0.03238
O9 0.00007 -0.00028 0.00244
O10 -0.00067 0.00096 -0.00035
O11 -0.01247 0.00007 -0.00857
O12 0.00094 0.01737 0.00014
O13 -0.03133 -0.00853 0.00081
O14 0.00089 -0.02243 0.00278
O15 -0.00015 0.00020 -0.00014
O16 0.00000 -0.00086 0.00043
O17 0.01342 -0.00137 -0.01013
O18 0.00381 -0.00190 -0.00271
O19 -0.00747 -0.00211 -0.00141
O20 0.00306 0.00306 0.00315
O21 -0.00100 0.00062 -0.00024
O22 0.00127 -0.00052 0.00176
O23 0.00182 -0.00099 0.00078
O24 -0.00153 0.00116 0.00152
O25 0.00140 0.00023 0.00305
O26 -0.02239 -0.02245 0.00492
O27 0.00115 0.00003 -0.00015
O28 0.00006 -0.00018 0.00314
O29 0.00070 0.00549 0.00498
O30 -0.00069 -0.00586 0.00232
O31 -0.00494 0.00027 0.00877
O32 0.00377 0.00007 0.00650
O33 0.00009 0.00074 -0.00022
O34 -0.00004 0.00002 0.00035
O35 0.02568 -0.00910 -0.00169
O36 0.00096 -0.00082 -0.00361
Zn1 -0.01089 -0.00706 0.00917
Zn2 0.00079 0.00139 0.00171
Zn3 -0.01501 -0.00945 0.00110
Zn4 -0.01653 -0.01401 -0.01109
Zn5 0.00053 -0.00031 0.00018
Zn6 -0.00026 0.00259 -0.00213
Zn7 0.00856 0.01489 -0.00407
Zn8 -0.00121 -0.00319 -0.00319
Ce1 0.00004 0.00551 -0.00115
Ce2 0.00062 -0.00445 -0.00097
Ce3 -0.00440 -0.00152 -0.00174
Ce4 -0.00053 -0.01020 0.00454
Ce5 0.00455 -0.02424 -0.00347
Ce6 0.00085 0.00163 -0.00067
Ce7 -0.00071 -0.00611 -0.00207
Ce8 -0.00019 0.00594 -0.00254
Ce9 0.00003 -0.00374 -0.00240
Ce10 -0.00317 -0.00338 -0.01001
Ce11 0.00406 0.00193 -0.01178
Ce12 0.00192 0.00481 -0.00587
Tl1 -0.00208 0.00322 -0.00243
Tl2 0.00017 0.00047 0.00168
Tl3 0.00264 -0.00287 -0.00320
Tl4 -0.00415 -0.00237 0.00334
Tl5 0.00062 0.00471 -0.00261
Tl6 0.00162 -0.00275 -0.00029
Tl7 -0.00098 0.00144 0.00371
Tl8 -0.00005 0.00151 -0.00139

O8 moved by 0.00243 0.00180 0.01469
O1 0.00677 0.00148 0.02443
O2 0.00296 0.00769 -0.01194
O3 -0.00041 0.00016 0.00529
O4 0.00055 0.00013 0.00199
O5 0.00173 -0.00016 0.00254
O6 -0.00055 0.00098 0.00134
O7 0.01023 0.00134 0.00125
O8 -0.06993 -0.04749 -0.14166
O9 0.00022 -0.00095 0.00419
O10 -0.00065 0.00159 0.00300
O11 0.00523 0.00180 0.00502
O12 0.00488 -0.00501 0.03847
O13 0.00463 -0.00450 -0.01750
O14 -0.00058 0.00379 0.00834
O15 -0.00041 0.00002 0.00397
O16 0.00009 -0.00115 0.00256
O17 -0.00765 0.00174 0.00301
O18 -0.00630 0.00039 0.01170
O19 -0.00672 0.00260 -0.00802
O20 0.00965 -0.00675 -0.00361
O21 -0.00091 0.00066 0.00206
O22 0.00105 -0.00063 0.00443
O23 0.00196 -0.00109 0.00357
O24 -0.00143 0.00121 0.00384
O25 0.00088 -0.00018 0.00503
O26 0.00907 0.01547 -0.00939
O27 0.00109 0.00076 0.00338
O28 -0.00017 -0.00061 0.00472
O29 0.00088 -0.00137 0.00081
O30 -0.00041 0.00210 -0.00124
O31 -0.00375 -0.00168 0.00000
O32 0.00283 -0.00131 -0.00179
O33 0.00011 0.00108 0.00144
O34 -0.00008 0.00011 0.00264
O35 0.00520 0.00413 -0.00904
O36 0.00085 0.00209 -0.00423
Zn1 -0.01090 -0.00732 0.00665
Zn2 0.00123 0.00108 -0.00068
Zn3 -0.01628 0.00613 0.01575
Zn4 0.04236 0.00429 0.03175
Zn5 0.00048 -0.00020 -0.00236
Zn6 -0.00023 0.00318 -0.00434
Zn7 0.01223 0.00514 -0.00349
Zn8 -0.00127 -0.00885 -0.00871
Ce1 -0.00246 -0.00231 -0.00481
Ce2 -0.00683 0.00231 -0.00713
Ce3 -0.00374 -0.00208 -0.00760
Ce4 -0.00436 -0.00787 0.01268
Ce5 0.00917 0.01963 0.04139
Ce6 0.00091 0.00210 -0.00536
Ce7 0.00662 0.00165 -0.00863
Ce8 0.00269 -0.00158 -0.00573
Ce9 0.00002 -0.00317 -0.00647
Ce10 0.00259 -0.00597 0.02622
Ce11 -0.00090 0.00520 0.00733
Ce12 0.00210 0.00465 -0.01119
Tl1 -0.00443 -0.00297 0.00121
Tl2 -0.00002 0.00008 0.00076
Tl3 -0.00028 0.00110 0.00076
Tl4 -0.00492 -0.00171 -0.00141
Tl5 0.00254 0.01005 -0.00458
Tl6 0.00124 -0.00259 -0.00242
Tl7 -0.00065 0.00115 0.00284
Tl8 0.00215 0.00028 -0.00287

O8 moved by -0.00243 -0.00180 -0.01469
O1 -0.00721 0.00423 -0.02680
O2 0.00371 -0.00584 0.00942
O3 -0.00016 -0.00177 -0.00029
O4 0.00070 -0.00013 -0.00239
O5 0.00220 0.00043 -0.00236
O6 -0.00075 0.00018 -0.00365
O7 0.01154 0.00228 -0.00504
O8 0.07361 0.05125 0.14205
O9 0.00012 0.00040 -0.00042
O10 -0.00089 0.00032 -0.00203
O11 -0.00915 -0.00091 -0.00158
O12 -0.00487 0.00366 -0.03825
O13 -0.01099 0.00134 0.00932
O14 0.00071 -0.00380 -0.00466
O15 0.00008 0.00022 -0.00395
O16 -0.00009 -0.00107 -0.00176
O17 0.01135 -0.00231 -0.00396
O18 0.00970 -0.00627 -0.00936
O19 -0.00914 0.00220 0.00109
O20 -0.00461 -0.00461 0.00945
O21 -0.00104 0.00061 -0.00259
O22 0.00147 -0.00052 -0.00044
O23 0.00149 -0.00055 -0.00195
O24 -0.00146 0.00147 -0.00082
O25 0.00088 -0.00018 -0.00133
O26 -0.00487 -0.01522 0.01616
O27 0.00137 -0.00058 -0.00176
O28 0.00010 0.00039 0.00025
O29 0.00060 0.00116 0.00710
O30 -0.00067 -0.00072 0.00346
O31 0.00464 0.00165 0.00113
O32 -0.00402 0.00124 -0.00030
O33 0.00009 0.00097 -0.00196
O34 -0.00002 0.00009 -0.00177
O35 0.00179 -0.00134 0.00815
O36 0.00039 -0.00121 -0.00133
Zn1 -0.01074 -0.00673 0.01138
Zn2 0.00038 0.00176 0.00379
Zn3 -0.01484 -0.00059 -0.01130
Zn4 -0.03952 -0.00755 -0.03106
Zn5 0.00025 0.00021 0.00231
Zn6 -0.00021 0.00153 0.00034
Zn7 0.00859 0.00935 -0.00826
Zn8 -0.00212 0.00153 -0.00131
Ce1 0.00167 0.00037 0.00208
Ce2 0.00691 -0.00027 0.00459
Ce3 -0.00494 -0.00089 0.00302
Ce4 -0.00233 -0.01088 -0.00650
Ce5 0.00021 -0.02218 -0.03007
Ce6 0.00083 0.00103 0.00426
Ce7 -0.00657 -0.00102 0.00392
Ce8 -0.00197 0.00107 0.00064
Ce9 -0.00002 -0.00450 0.00220
Ce10 -0.00744 0.00389 -0.02862
Ce11 0.00529 0.00657 -0.01356
Ce12 0.00172 0.00491 -0.00155
Tl1 -0.00180 -0.00159 -0.00644
Tl2 0.00006 0.00044 0.00198
Tl3 0.00399 -0.00401 -0.00374
Tl4 -0.00308 -0.00259 0.00712
Tl5 -0.00047 0.00224 0.00309
Tl6 0.00187 -0.00290 0.00172
Tl7 -0.00123 0.00117 0.00429
Tl8 -0.00111 0.00241 -0.00103

O9 moved by 0.01500 0.00000 0.00004
O1 -0.00043 0.00293 -0.00169
O2 0.00337 0.00090 -0.00128
O3 -0.00053 -0.00086 0.00261
O4 -0.01497 -0.00001 0.00551
O5 0.00242 0.00015 0.00009
O6 -0.00087 -0.00460 -0.00656
O7 0.00884 0.00069 0.00039
O8 0.00342 0.00180 -0.00007
O9 -0.13407 0.00016 0.00208
O10 -0.00749 0.00109 0.00155
O11 -0.00251 0.00049 0.00128
O12 -0.00070 -0.00116 0.00215
O13 -0.00345 -0.00173 -0.00430
O14 -0.00061 0.00028 0.00329
O15 0.01487 -0.02610 0.00589
O16 0.01398 0.02190 -0.00416
O17 0.00220 -0.00032 -0.00027
O18 0.00175 -0.00299 0.00106
O19 -0.00785 0.00242 -0.00373
O20 0.00264 -0.00576 0.00265
O21 0.02549 0.00158 0.00392
O22 0.00761 -0.00110 0.00207
O23 -0.00091 0.00693 -0.00479
O24 -0.00317 -0.00983 0.00807
O25 0.00007 -0.00021 0.00247
O26 0.00223 0.00020 0.00333
O27 0.00748 0.00005 0.00136
O28 0.01961 0.00062 0.00293
O29 0.00101 0.00023 0.00230
O30 -0.00045 0.00057 -0.00021
O31 0.00096 0.00009 0.00077
O32 -0.00932 -0.00029 -0.00255
O33 0.01560 -0.02096 -0.00787
O34 0.01546 0.02600 0.00706
O35 0.00329 0.00151 -0.00067
O36 0.00063 0.00044 -0.00284
Zn1 -0.00781 -0.00793 0.00946
Zn2 -0.00174 0.00089 0.00204
Zn3 -0.01528 0.00277 0.00230
Zn4 -0.00066 -0.00216 -0.00025
Zn5 0.00012 0.00023 -0.00091
Zn6 0.00479 0.00321 -0.00254
Zn7 0.01037 0.00722 -0.00583
Zn8 -0.00167 -0.00368 -0.00500
Ce1 0.02720 0.00156 -0.00066
Ce2 0.02773 -0.00097 -0.00075
Ce3 -0.00587 -0.00259 -0.00005
Ce4 -0.00340 -0.00935 0.00393
Ce5 0.00523 -0.00019 0.00579
Ce6 0.01497 0.00309 -0.00159
Ce7 -0.01124 0.00033 -0.00343
Ce8 -0.01172 -0.00034 -0.00308
Ce9 0.00879 -0.00011 -0.00879
Ce10 -0.00186 -0.00148 -0.00192
Ce11 0.00198 0.00594 -0.00157
Ce12 0.00014 0.00768 -0.00996
Tl1 -0.00311 -0.00226 -0.00255
Tl2 0.00010 0.00026 0.00144
Tl3 0.00188 -0.00140 -0.00139
Tl4 -0.00349 -0.00230 0.00345
Tl5 0.00105 0.00615 -0.00081
Tl6 -0.00156 -0.00226 -0.00053
Tl7 -0.00109 0.00103 0.00331
Tl8 0.00048 0.00136 -0.00187

O9 moved by -0.01500 0.00000 -0.00004
O1 -0.00018 0.00283 -0.00108
O2 0.00331 0.00110 -0.00143
O3 -0.00003 -0.00076 0.00237
O4 0.01632 -0.00001 -0.00575
O5 0.00152 0.00012 0.00006
O6 -0.00045 0.00559 0.00421
O7 0.01294 0.00294 -0.00417
O8 0.00343 0.00160 -0.00016
O9 0.13448 -0.00086 0.00497
O10 0.00594 0.00084 -0.00037
O11 -0.00134 0.00041 0.00203
O12 0.00065 -0.00033 -0.00076
O13 -0.00306 -0.00172 -0.00412
O14 0.00057 -0.00020 0.00036
O15 -0.01519 0.02576 -0.00562
O16 -0.01401 -0.02468 0.00517
O17 0.00136 -0.00023 -0.00060
O18 0.00177 -0.00293 0.00115
O19 -0.00800 0.00240 -0.00325
O20 0.00254 -0.00565 0.00306
O21 -0.02748 -0.00036 -0.00459
O22 -0.00509 -0.00005 0.00194
O23 0.00431 -0.00837 0.00637
O24 0.00033 0.01280 -0.00514
O25 0.00170 -0.00014 0.00117
O26 0.00207 0.00021 0.00347
O27 -0.00503 0.00014 0.00032
O28 -0.01968 -0.00085 0.00226
O29 0.00062 -0.00045 0.00552
O30 -0.00054 0.00082 0.00237
O31 -0.00008 -0.00014 0.00038
O32 0.00816 0.00022 -0.00008
O33 -0.01544 0.02354 0.00762
O34 -0.01552 -0.02524 -0.00596
O35 0.00350 0.00152 -0.00036
O36 0.00060 0.00044 -0.00275
Zn1 -0.01380 -0.00612 0.00860
Zn2 0.00333 0.00199 0.00111
Zn3 -0.01537 0.00280 0.00218
Zn4 -0.00050 -0.00212 -0.00048
Zn5 0.00061 -0.00023 0.00089
Zn6 -0.00524 0.00152 -0.00143
Zn7 0.01049 0.00723 -0.00592
Zn8 -0.00171 -0.00362 -0.00497
Ce1 -0.02807 -0.00287 -0.00186
Ce2 -0.02779 0.00237 -0.00162
Ce3 -0.00271 -0.00041 -0.00471
Ce4 -0.00333 -0.00934 0.00248
Ce5 0.00457 -0.00024 0.00659
Ce6 -0.01065 0.00007 -0.00163
Ce7 0.01141 0.00036 -0.00151
Ce8 0.01248 -0.00024 -0.00221
Ce9 -0.01139 -0.00758 0.00278
Ce10 -0.00277 -0.00154 0.00012
Ce11 0.00226 0.00578 -0.00437
Ce12 0.00359 0.00183 -0.00292
Tl1 -0.00316 -0.00231 -0.00266
Tl2 -0.00006 0.00027 0.00131
Tl3 0.00183 -0.00149 -0.00159
Tl4 -0.00450 -0.00201 0.00230
Tl5 0.00100 0.00612 -0.00063
Tl6 0.00469 -0.00325 -0.00012
Tl7 -0.00080 0.00128 0.00384
Tl8 0.00056 0.00134 -0.00203

O9 moved by 0.00002 0.01500 0.00000
O1 -0.00030 0.00289 -0.00157
O2 0.00324 0.00112 -0.00078
O3 -0.00030 -0.00091 0.00250
O4 0.00125 -0.00672 0.00151
O5 0.00193 0.00016 0.00017
O6 -0.00143 0.00062 0.00017
O7 0.01102 0.00254 -0.00120
O8 0.00349 0.00169 -0.00078
O9 0.00041 -0.11026 -0.00016
O10 -0.00095 0.01616 0.00124
O11 -0.00195 0.01989 0.00192
O12 -0.00639 -0.00109 -0.00608
O13 -0.00322 -0.00167 -0.00420
O14 0.00594 -0.00070 0.00795
O15 -0.02549 0.01529 0.00319
O16 0.02128 0.01016 0.00428
O17 0.00177 0.00308 -0.00043
O18 0.00179 -0.00299 0.00100
O19 -0.00788 0.00267 -0.00343
O20 0.00255 -0.00563 0.00228
O21 -0.00140 0.00041 -0.00064
O22 0.00134 0.00005 0.00201
O23 0.00281 -0.00012 -0.00091
O24 -0.00267 0.00207 -0.00030
O25 0.00088 -0.00015 0.00164
O26 0.00219 0.00004 0.00338
O27 0.00111 0.00665 0.00076
O28 -0.00070 -0.00545 0.00284
O29 0.00630 -0.00083 -0.00272
O30 -0.00337 0.00002 0.00635
O31 0.00053 -0.00446 0.00055
O32 -0.00067 -0.01860 -0.00155
O33 -0.02307 0.01275 -0.00123
O34 0.02438 0.01531 -0.00196
O35 0.00336 0.00144 -0.00051
O36 0.00062 0.00041 -0.00279
Zn1 -0.01113 -0.00692 0.00746
Zn2 0.00118 0.00136 0.00134
Zn3 -0.01541 0.00282 0.00239
Zn4 -0.00056 -0.00204 -0.00016
Zn5 0.00031 -0.00019 -0.00023
Zn6 0.00007 0.00272 0.00000
Zn7 0.01036 0.00729 -0.00598
Zn8 -0.00166 -0.00362 -0.00495
Ce1 -0.00249 0.00717 -0.01279
Ce2 0.00094 0.01013 0.01041
Ce3 -0.00421 -0.01375 -0.00259
Ce4 -0.00329 -0.01346 0.00366
Ce5 0.00476 -0.00490 0.00651
Ce6 0.00120 0.02820 -0.00109
Ce7 0.00110 0.00116 0.00099
Ce8 0.00067 0.00042 -0.00701
Ce9 0.00073 0.02018 -0.00171
Ce10 -0.00237 0.00337 -0.00101
Ce11 0.00224 0.01045 -0.00235
Ce12 0.00218 -0.00661 -0.00642
Tl1 -0.00308 -0.00225 -0.00264
Tl2 0.00002 0.00027 0.00136
Tl3 0.00186 -0.00152 -0.00143
Tl4 -0.00396 -0.00225 0.00294
Tl5 0.00102 0.00609 -0.00066
Tl6 0.00156 -0.00272 -0.00004
Tl7 -0.00096 0.00123 0.00355
Tl8 0.00048 0.00137 -0.00196

O9 moved by -0.00002 -0.01500 0.00000
O1 -0.00032 0.00287 -0.00111
O2 0.00342 0.00086 -0.00183
O3 -0.00028 -0.00070 0.00256
O4 0.00001 0.00673 -0.00155
O5 0.00200 0.00012 0.00004
O6 0.00014 0.00067 -0.00247
O7 0.01077 0.00111 -0.00261
O8 0.00337 0.00171 0.00062
O9 -0.00025 0.10997 0.00108
O10 -0.00057 -0.01426 -0.00044
O11 -0.00189 -0.01899 0.00168
O12 0.00669 -0.00040 0.00758
O13 -0.00330 -0.00179 -0.00412
O14 -0.00566 0.00077 -0.00422
O15 0.02573 -0.01511 -0.00331
O16 -0.02175 -0.01238 -0.00366
O17 0.00179 -0.00364 -0.00050
O18 0.00173 -0.00293 0.00127
O19 -0.00798 0.00214 -0.00344
O20 0.00262 -0.00579 0.00351
O21 -0.00053 0.00092 0.00025
O22 0.00117 -0.00119 0.00195
O23 0.00064 -0.00168 0.00254
O24 -0.00022 0.00043 0.00332
O25 0.00088 -0.00023 0.00210
O26 0.00210 0.00038 0.00347
O27 0.00134 -0.00645 0.00082
O28 0.00061 0.00523 0.00189
O29 -0.00497 0.00063 0.01063
O30 0.00219 0.00137 -0.00413
O31 0.00036 0.00443 0.00049
O32 -0.00049 0.01852 -0.00088
O33 0.02274 -0.01068 0.00058
O34 -0.02395 -0.01508 0.00266
O35 0.00342 0.00161 -0.00042
O36 0.00062 0.00047 -0.00271
Zn1 -0.01052 -0.00720 0.01053
Zn2 0.00045 0.00143 0.00175
Zn3 -0.01524 0.00275 0.00201
Zn4 -0.00060 -0.00223 -0.00065
Zn5 0.00043 0.00021 0.00018
Zn6 -0.00052 0.00206 -0.00403
Zn7 0.01050 0.00716 -0.00584
Zn8 -0.00172 -0.00369 -0.00508
Ce1 0.00159 -0.00743 0.01149
Ce2 -0.00106 -0.01008 -0.01141
Ce3 -0.00452 0.01080 -0.00179
Ce4 -0.00336 -0.00521 0.00258
Ce5 0.00497 0.00449 0.00569
Ce6 0.00104 -0.02508 -0.00004
Ce7 -0.00095 -0.00060 -0.00554
Ce8 0.00007 -0.00088 0.00209
Ce9 -0.00113 -0.02777 -0.00252
Ce10 -0.00237 -0.00640 -0.00093
Ce11 0.00211 0.00126 -0.00374
Ce12 0.00170 0.01623 -0.00611
Tl1 -0.00318 -0.00233 -0.00264
Tl2 0.00001 0.00026 0.00134
Tl3 0.00186 -0.00138 -0.00163
Tl4 -0.00402 -0.00206 0.00276
Tl5 0.00103 0.00618 -0.00082
Tl6 0.00155 -0.00274 -0.00069
Tl7 -0.00092 0.00108 0.00355
Tl8 0.00056 0.00133 -0.00200

O9 moved by 0.00243 0.00180 0.01469
O1 -0.00071 0.00296 0.00161
O2 0.00274 0.00130 0.00203
O3 -0.00058 -0.00029 0.00571
O4 0.00060 -0.00072 0.03255
O5 0.00218 0.00048 0.00184
O6 -0.00147 0.00653 -0.00114
O7 0.01206 0.00382 -0.00327
O8 0.00369 0.00114 0.00216
O9 -0.02208 -0.01437 -0.12664
O10 -0.00098 0.00193 -0.01024
O11 -0.00158 0.00356 0.00942
O12 0.00673 -0.00216 0.00145
O13 -0.00358 -0.00192 -0.00133
O14 0.00816 0.00114 0.00377
O15 0.00394 0.00167 -0.01452
O16 0.00099 0.00875 -0.01431
O17 0.00214 0.00002 -0.00227
O18 0.00166 -0.00259 0.00336
O19 -0.00819 0.00221 -0.00013
O20 0.00222 -0.00675 0.00560
O21 0.00302 0.00319 0.00734
O22 0.00187 -0.00034 0.00017
O23 0.00001 -0.00867 0.00050
O24 -0.00047 -0.00971 0.00303
O25 0.00062 -0.00137 0.00509
O26 0.00170 0.00047 0.00553
O27 0.00181 0.00108 -0.00247
O28 0.00270 -0.00032 -0.01025
O29 -0.00517 -0.00136 0.00427
O30 -0.00548 0.00207 0.00247
O31 0.00076 -0.00045 -0.00297
O32 -0.00237 -0.00301 0.04001
O33 -0.00841 -0.00167 -0.01549
O34 0.01060 0.00309 -0.01454
O35 0.00344 0.00192 0.00407
O36 0.00125 0.00040 0.00045
Zn1 -0.01000 -0.01209 0.00548
Zn2 0.00144 -0.00092 0.00024
Zn3 -0.01551 0.00304 -0.00052
Zn4 -0.00042 -0.00177 -0.00309
Zn5 0.00026 0.00020 -0.00106
Zn6 0.00056 0.00788 -0.00515
Zn7 0.01072 0.00713 -0.00840
Zn8 -0.00186 -0.00395 -0.00712
Ce1 0.00177 -0.00957 0.01955
Ce2 0.00277 0.01025 0.02348
Ce3 -0.00630 -0.00206 0.00911
Ce4 -0.00120 -0.00948 -0.00127
Ce5 0.00315 -0.00027 0.00189
Ce6 0.00342 0.00464 0.03062
Ce7 -0.00207 -0.00107 0.00892
Ce8 -0.00156 0.00140 0.00650
Ce9 0.00199 0.00179 0.02633
Ce10 -0.00922 -0.00124 -0.00756
Ce11 0.00925 0.00736 -0.00917
Ce12 0.00268 0.00619 0.00409
Tl1 -0.00263 -0.00292 -0.00527
Tl2 -0.00024 0.00019 -0.00067
Tl3 0.00164 -0.00183 -0.00404
Tl4 -0.00363 -0.00214 0.00136
Tl5 0.00099 0.00633 -0.00237
Tl6 0.00081 -0.00138 -0.00214
Tl7 -0.00136 0.00092 0.00136
Tl8 0.00064 0.00119 -0.00387

O9 moved by -0.00243 -0.00180 -0.01469
O1 0.00009 0.00280 -0.00433
O2 0.00392 0.00071 -0.00468
O3 0.00001 -0.00135 -0.00069
O4 0.00065 0.00073 -0.03391
O5 0.00175 -0.00021 -0.00164
O6 0.00019 -0.00535 -0.00113
O7 0.00970 -0.00021 -0.00048
O8 0.00317 0.00224 -0.00235
O9 0.02347 0.01311 0.13008
O10 -0.00054 0.00005 0.01113
O11 -0.00226 -0.00255 -0.00595
O12 -0.00659 0.00064 -0.00009
O13 -0.00293 -0.00154 -0.00704
O14 -0.00795 -0.00102 -0.00009
O15 -0.00452 -0.00120 0.01451
O16 -0.00081 -0.01084 0.01519
O17 0.00143 -0.00056 0.00132
O18 0.00187 -0.00333 -0.00112
O19 -0.00766 0.00261 -0.00680
O20 0.00295 -0.00469 0.00015
O21 -0.00506 -0.00192 -0.00786
O22 0.00062 -0.00080 0.00385
O23 0.00346 0.00701 0.00117
O24 -0.00241 0.01247 -0.00002
O25 0.00114 0.00103 -0.00139
O26 0.00259 -0.00005 0.00131
O27 0.00064 -0.00088 0.00408
O28 -0.00287 0.00007 0.01528
O29 0.00666 0.00110 0.00351
O30 0.00435 -0.00064 -0.00030
O31 0.00013 0.00040 0.00399
O32 0.00109 0.00277 -0.04097
O33 0.00875 0.00356 0.01487
O34 -0.01083 -0.00306 0.01522
O35 0.00335 0.00112 -0.00501
O36 -0.00001 0.00048 -0.00599
Zn1 -0.01167 -0.00191 0.01252
Zn2 0.00019 0.00376 0.00285
Zn3 -0.01515 0.00254 0.00496
Zn4 -0.00074 -0.00250 0.00232
Zn5 0.00048 -0.00019 0.00100
Zn6 -0.00103 -0.00321 0.00111
Zn7 0.01014 0.00731 -0.00339
Zn8 -0.00152 -0.00335 -0.00288
Ce1 -0.00265 0.00899 -0.02112
Ce2 -0.00288 -0.00910 -0.02520
Ce3 -0.00238 -0.00094 -0.01377
Ce4 -0.00547 -0.00921 0.00763
Ce5 0.00661 -0.00017 0.01043
Ce6 -0.00057 -0.00146 -0.03239
Ce7 0.00224 0.00175 -0.01347
Ce8 0.00228 -0.00197 -0.01142
Ce9 -0.00378 -0.00933 -0.03155
Ce10 0.00439 -0.00177 0.00567
Ce11 -0.00480 0.00440 0.00315
Ce12 0.00117 0.00333 -0.01692
Tl1 -0.00363 -0.00166 0.00002
Tl2 0.00027 0.00035 0.00340
Tl3 0.00207 -0.00106 0.00102
Tl4 -0.00437 -0.00217 0.00435
Tl5 0.00107 0.00593 0.00091
Tl6 0.00232 -0.00411 0.00142
Tl7 -0.00050 0.00141 0.00577
Tl8 0.00039 0.00150 -0.00007

O10 moved by 0.01500 0.00000 0.00004
O1 -0.00044 0.00295 -0.00154
O2 0.00336 0.00113 -0.00117
O3 -0.00100 -0.00147 0.00362
O4 -0.00483 -0.00042 0.00042
O5 0.00335 -0.00032 0.00049
O6 -0.00159 0.00794 -0.00844
O7 0.00314 -0.00528 0.01372
O8 0.00345 0.00160 0.00002
O9 -0.00655 -0.00047 0.00286
O10 -0.14600 0.00277 -0.00018
O11 -0.00953 0.00060 0.00038
O12 -0.00076 -0.00032 0.00220
O13 -0.00337 -0.00173 -0.00422
O14 -0.00070 -0.00034 0.00343
O15 0.01176 0.02396 0.00598
O16 0.01127 -0.02300 -0.00429
O17 0.00230 -0.00031 -0.00016
O18 0.00179 -0.00298 0.00115
O19 -0.00788 0.00238 -0.00354
O20 0.00264 -0.00563 0.00273
O21 0.00454 0.00136 0.00044
O22 0.03490 -0.00040 0.00265
O23 -0.00101 -0.01260 -0.00766
O24 -0.00216 0.01438 0.00908
O25 -0.00031 0.00075 0.00275
O26 0.00238 0.00022 0.00342
O27 0.02132 -0.00064 0.00145
O28 0.00692 -0.00022 0.00295
O29 0.00099 -0.00063 0.00245
O30 -0.00043 0.00097 -0.00005
O31 0.00087 0.00001 0.00086
O32 -0.00123 -0.00009 -0.00143
O33 0.01281 0.02109 -0.00751
O34 0.01331 -0.02555 0.00784
O35 0.00312 0.00152 -0.00048
O36 0.00050 0.00027 -0.00279
Zn1 -0.00577 -0.00496 0.00888
Zn2 -0.00248 0.00135 0.00251
Zn3 -0.01528 0.00280 0.00220
Zn4 -0.00065 -0.00214 -0.00037
Zn5 -0.00069 -0.00058 -0.00350
Zn6 0.00572 0.00189 -0.00214
Zn7 0.01039 0.00721 -0.00590
Zn8 -0.00170 -0.00365 -0.00524
Ce1 0.02756 -0.00380 -0.00084
Ce2 0.02733 0.00352 -0.00050
Ce3 0.00921 -0.00077 -0.00398
Ce4 -0.00361 -0.00938 0.00451
Ce5 0.00529 -0.00022 0.00485
Ce6 0.00087 0.00345 0.00162
Ce7 -0.01091 0.00028 -0.00354
Ce8 -0.01175 -0.00020 -0.00337
Ce9 -0.00104 -0.00636 -0.00535
Ce10 -0.00209 -0.00145 -0.00164
Ce11 0.00208 0.00588 -0.00239
Ce12 0.01621 0.00473 -0.01397
Tl1 -0.00309 -0.00230 -0.00263
Tl2 0.00032 0.00049 0.00154
Tl3 0.00188 -0.00141 -0.00145
Tl4 -0.00330 -0.00237 0.00344
Tl5 0.00102 0.00613 -0.00089
Tl6 -0.00188 -0.00250 -0.00048
Tl7 -0.00106 0.00139 0.00331
Tl8 0.00046 0.00133 -0.00201

O10 moved by -0.01500 0.00000 -0.00004
O1 -0.00018 0.00280 -0.00124
O2 0.00332 0.00088 -0.00154
O3 0.00044 -0.00014 0.00134
O4 0.00606 0.00040 -0.00079
O5 0.00058 0.00061 -0.00035
O6 0.00028 -0.00660 0.00607
O7 0.01889 0.00902 -0.01769
O8 0.00341 0.00179 -0.00025
O9 0.00688 -0.00011 0.00111
O10 0.14450 -0.00068 0.00479
O11 0.00570 0.00031 0.00262
O12 0.00073 -0.00121 -0.00081
O13 -0.00313 -0.00173 -0.00422
O14 0.00066 0.00045 0.00022
O15 -0.01213 -0.02322 -0.00572
O16 -0.01124 0.02128 0.00528
O17 0.00125 -0.00024 -0.00070
O18 0.00173 -0.00295 0.00105
O19 -0.00796 0.00245 -0.00344
O20 0.00254 -0.00579 0.00298
O21 -0.00648 -0.00009 -0.00095
O22 -0.03240 -0.00072 0.00120
O23 0.00438 0.01073 0.00919
O24 -0.00067 -0.01197 -0.00616
O25 0.00208 -0.00111 0.00089
O26 0.00192 0.00020 0.00338
O27 -0.01887 0.00085 0.00041
O28 -0.00700 -0.00001 0.00206
O29 0.00064 0.00038 0.00536
O30 -0.00055 0.00046 0.00221
O31 0.00001 -0.00006 0.00027
O32 0.00004 0.00001 -0.00089
O33 -0.01259 -0.01949 0.00723
O34 -0.01340 0.02521 -0.00675
O35 0.00367 0.00151 -0.00053
O36 0.00073 0.00062 -0.00280
Zn1 -0.01587 -0.00912 0.00917
Zn2 0.00407 0.00146 0.00064
Zn3 -0.01537 0.00279 0.00229
Zn4 -0.00051 -0.00214 -0.00036
Zn5 0.00143 0.00059 0.00351
Zn6 -0.00616 0.00282 -0.00185
Zn7 0.01047 0.00724 -0.00585
Zn8 -0.00168 -0.00364 -0.00473
Ce1 -0.02843 0.00110 -0.00165
Ce2 -0.02737 -0.00075 -0.00183
Ce3 -0.01499 -0.00214 -0.00278
Ce4 -0.00318 -0.00930 0.00194
Ce5 0.00459 -0.00021 0.00757
Ce6 0.00096 -0.00030 -0.00289
Ce7 0.01108 0.00030 -0.00138
Ce8 0.01251 -0.00029 -0.00190
Ce9 0.00095 -0.00127 0.00093
Ce10 -0.00262 -0.00157 -0.00019
Ce11 0.00224 0.00584 -0.00358
Ce12 -0.01542 0.00476 -0.00042
Tl1 -0.00318 -0.00228 -0.00258
Tl2 -0.00028 0.00004 0.00121
Tl3 0.00183 -0.00147 -0.00153
Tl4 -0.00469 -0.00194 0.00231
Tl5 0.00104 0.00614 -0.00054
Tl6 0.00500 -0.00297 -0.00018
Tl7 -0.00082 0.00092 0.00383
Tl8 0.00057 0.00137 -0.00189

O10 moved by 0.00002 0.01500 0.00000
O1 -0.00031 0.00285 -0.00114
O2 0.00341 0.00084 -0.00181
O3 -0.00025 -0.00075 0.00225
O4 0.00074 0.00092 -0.00054
O5 0.00177 0.00028 -0.00018
O6 0.00009 0.00025 -0.00215
O7 0.00818 -0.00030 -0.00556
O8 0.00336 0.00170 0.00058
O9 0.00030 0.01494 0.00087
O10 0.00065 -0.09848 0.00223
O11 -0.00203 -0.01460 0.00197
O12 0.00656 -0.00065 0.00726
O13 -0.00331 -0.00180 -0.00411
O14 -0.00557 0.00044 -0.00400
O15 0.02258 0.01389 -0.00338
O16 -0.01921 0.00974 -0.00366
O17 0.00177 -0.00351 -0.00054
O18 0.00172 -0.00294 0.00124
O19 -0.00798 0.00215 -0.00343
O20 0.00262 -0.00578 0.00348
O21 -0.00095 0.00130 -0.00029
O22 0.00136 -0.00071 0.00249
O23 -0.00035 0.00004 0.00273
O24 0.00035 0.00243 0.00325
O25 0.00102 -0.00060 0.00212
O26 0.00211 0.00038 0.00345
O27 0.00191 -0.00545 0.00020
O28 0.00006 0.00577 0.00253
O29 -0.00476 0.00031 0.01036
O30 0.00214 0.00103 -0.00391
O31 0.00041 0.00422 0.00054
O32 -0.00033 0.02140 -0.00091
O33 0.02050 0.01190 0.00089
O34 -0.02213 0.01387 0.00273
O35 0.00342 0.00159 -0.00045
O36 0.00063 0.00049 -0.00272
Zn1 -0.01102 -0.00782 0.01036
Zn2 0.00054 0.00148 0.00164
Zn3 -0.01524 0.00274 0.00204
Zn4 -0.00060 -0.00223 -0.00063
Zn5 0.00043 0.00041 0.00082
Zn6 -0.00045 0.00168 -0.00356
Zn7 0.01050 0.00717 -0.00584
Zn8 -0.00171 -0.00369 -0.00501
Ce1 0.00127 -0.00052 0.01314
Ce2 -0.00106 0.00294 -0.01455
Ce3 -0.00363 0.02360 -0.00146
Ce4 -0.00335 -0.00542 0.00256
Ce5 0.00499 0.00427 0.00571
Ce6 0.00068 -0.01024 0.00026
Ce7 -0.00091 0.00052 -0.00537
Ce8 0.00007 -0.00021 0.00192
Ce9 -0.00030 -0.01526 -0.00152
Ce10 -0.00239 -0.00633 -0.00096
Ce11 0.00208 0.00134 -0.00364
Ce12 0.00264 0.02802 -0.00798
Tl1 -0.00317 -0.00233 -0.00264
Tl2 -0.00002 0.00021 0.00134
Tl3 0.00185 -0.00138 -0.00162
Tl4 -0.00406 -0.00201 0.00274
Tl5 0.00104 0.00618 -0.00084
Tl6 0.00160 -0.00268 -0.00079
Tl7 -0.00091 0.00092 0.00360
Tl8 0.00057 0.00133 -0.00196

O10 moved by -0.00002 -0.01500 0.00000
O1 -0.00031 0.00290 -0.00154
O2 0.00324 0.00116 -0.00080
O3 -0.00033 -0.00089 0.00282
O4 0.00052 -0.00092 0.00011
O5 0.00218 -0.00003 0.00042
O6 -0.00140 0.00077 -0.00013
O7 0.01357 0.00380 0.00197
O8 0.00350 0.00168 -0.00074
O9 0.00006 -0.01549 0.00271
O10 -0.00240 0.10024 -0.00363
O11 -0.00181 0.01552 0.00126
O12 -0.00626 -0.00088 -0.00577
O13 -0.00320 -0.00166 -0.00424
O14 0.00585 -0.00033 0.00772
O15 -0.02238 -0.01358 0.00327
O16 0.01877 -0.01192 0.00429
O17 0.00179 0.00295 -0.00040
O18 0.00180 -0.00298 0.00102
O19 -0.00787 0.00267 -0.00344
O20 0.00255 -0.00565 0.00231
O21 -0.00101 -0.00004 -0.00028
O22 0.00113 -0.00046 0.00167
O23 0.00381 -0.00148 -0.00106
O24 -0.00323 0.00045 -0.00021
O25 0.00073 0.00025 0.00163
O26 0.00218 0.00004 0.00341
O27 0.00053 0.00563 0.00118
O28 -0.00015 -0.00599 0.00238
O29 0.00610 -0.00056 -0.00245
O30 -0.00331 0.00040 0.00613
O31 0.00048 -0.00426 0.00051
O32 -0.00085 -0.02147 -0.00111
O33 -0.02079 -0.00989 -0.00153
O34 0.02255 -0.01371 -0.00202
O35 0.00337 0.00146 -0.00047
O36 0.00061 0.00039 -0.00278
Zn1 -0.01061 -0.00618 0.00763
Zn2 0.00109 0.00140 0.00144
Zn3 -0.01541 0.00284 0.00237
Zn4 -0.00055 -0.00204 -0.00018
Zn5 0.00030 -0.00041 -0.00094
Zn6 -0.00001 0.00300 -0.00047
Zn7 0.01037 0.00728 -0.00599
Zn8 -0.00167 -0.00361 -0.00502
Ce1 -0.00216 -0.00303 -0.01462
Ce2 0.00093 0.00082 0.01327
Ce3 -0.00470 -0.02658 -0.00312
Ce4 -0.00335 -0.01324 0.00373
Ce5 0.00479 -0.00468 0.00655
Ce6 0.00102 0.01334 -0.00115
Ce7 0.00106 0.00025 0.00082
Ce8 0.00067 -0.00044 -0.00685
Ce9 0.00034 0.00754 -0.00254
Ce10 -0.00239 0.00330 -0.00102
Ce11 0.00231 0.01038 -0.00248
Ce12 0.00100 -0.01851 -0.00470
Tl1 -0.00309 -0.00226 -0.00265
Tl2 0.00005 0.00032 0.00137
Tl3 0.00186 -0.00152 -0.00144
Tl4 -0.00393 -0.00229 0.00295
Tl5 0.00102 0.00609 -0.00065
Tl6 0.00151 -0.00284 0.00005
Tl7 -0.00096 0.00141 0.00351
Tl8 0.00047 0.00136 -0.00201

O10 moved by 0.00243 0.00180 0.01469
O1 -0.00062 0.00299 0.00164
O2 0.00284 -0.00018 0.00196
O3 -0.00121 -0.00162 0.00601
O4 0.00056 0.00009 -0.00205
O5 0.00332 -0.00135 0.00354
O6 -0.00180 -0.00500 -0.00020
O7 0.01405 -0.00494 0.01509
O8 0.00374 0.00249 0.00237
O9 0.00008 0.00236 -0.00907
O10 -0.02566 -0.00810 -0.10316
O11 -0.00243 -0.00099 0.04110
O12 0.00805 0.00077 0.00291
O13 -0.00369 -0.00141 0.00014
O14 0.00654 -0.00141 0.00227
O15 0.00902 0.00165 -0.01416
O16 -0.00426 -0.00797 -0.01441
O17 0.00233 -0.00079 -0.00365
O18 0.00167 -0.00249 0.00331
O19 -0.00850 0.00183 0.00040
O20 0.00224 -0.00531 0.00564
O21 -0.00092 0.00007 -0.00187
O22 0.00495 -0.00156 0.00972
O23 -0.00113 0.00754 0.00358
O24 0.00073 0.01320 0.00466
O25 -0.00008 0.00054 0.00557
O26 0.00195 0.00048 0.00499
O27 0.00394 -0.00121 -0.01298
O28 0.00064 0.00034 -0.00085
O29 -0.00620 0.00120 0.00578
O30 -0.00462 -0.00045 0.00124
O31 0.00070 0.00056 -0.00172
O32 -0.00049 0.00183 0.00610
O33 -0.00300 0.00604 -0.01414
O34 0.00464 0.00155 -0.01372
O35 0.00328 0.00202 0.00215
O36 0.00112 0.00021 0.00034
Zn1 -0.00895 -0.00345 0.00553
Zn2 0.00087 0.00360 -0.00007
Zn3 -0.01547 0.00222 -0.00044
Zn4 -0.00047 -0.00198 -0.00303
Zn5 -0.00016 -0.00072 -0.00562
Zn6 0.00003 0.00009 -0.00535
Zn7 0.01072 0.00738 -0.00825
Zn8 -0.00186 -0.00388 -0.00716
Ce1 0.00230 0.01131 0.02035
Ce2 0.00265 -0.00990 0.01799
Ce3 -0.00916 0.00126 0.02535
Ce4 0.00349 -0.00905 -0.00404
Ce5 -0.00226 0.00065 -0.00182
Ce6 -0.00023 -0.00083 0.01075
Ce7 -0.00225 0.00263 0.00809
Ce8 -0.00158 -0.00237 0.00755
Ce9 0.00075 -0.00810 0.00817
Ce10 -0.00439 -0.00222 -0.00449
Ce11 0.00428 0.00551 -0.00657
Ce12 0.01247 0.00555 0.02010
Tl1 -0.00267 -0.00246 -0.00514
Tl2 -0.00009 0.00044 -0.00025
Tl3 0.00175 -0.00194 -0.00414
Tl4 -0.00352 -0.00205 0.00089
Tl5 0.00094 0.00623 -0.00255
Tl6 0.00114 -0.00397 -0.00268
Tl7 -0.00078 0.00177 0.00251
Tl8 0.00059 0.00120 -0.00411

O10 moved by -0.00243 -0.00180 -0.01469
O1 0.00001 0.00277 -0.00435
O2 0.00382 0.00216 -0.00461
O3 0.00064 0.00000 -0.00099
O4 0.00071 -0.00009 0.00168
O5 0.00059 0.00163 -0.00336
O6 0.00051 0.00613 -0.00206
O7 0.00761 0.00871 -0.01916
O8 0.00312 0.00092 -0.00256
O9 0.00028 -0.00287 0.01275
O10 0.02531 0.00944 0.10305
O11 -0.00149 0.00183 -0.03657
O12 -0.00786 -0.00225 -0.00148
O13 -0.00283 -0.00204 -0.00849
O14 -0.00640 0.00149 0.00135
O15 -0.00947 -0.00157 0.01407
O16 0.00441 0.00563 0.01521
O17 0.00124 0.00022 0.00268
O18 0.00185 -0.00343 -0.00107
O19 -0.00735 0.00299 -0.00732
O20 0.00294 -0.00610 0.00011
O21 -0.00105 0.00120 0.00136
O22 -0.00257 0.00039 -0.00569
O23 0.00464 -0.00917 -0.00192
O24 -0.00365 -0.01062 -0.00167
O25 0.00185 -0.00090 -0.00187
O26 0.00234 -0.00006 0.00183
O27 -0.00157 0.00140 0.01467
O28 -0.00073 -0.00055 0.00580
O29 0.00763 -0.00142 0.00206
O30 0.00353 0.00185 0.00089
O31 0.00018 -0.00058 0.00276
O32 -0.00069 -0.00184 -0.00826
O33 0.00337 -0.00385 0.01363
O34 -0.00494 -0.00113 0.01451
O35 0.00351 0.00103 -0.00312
O36 0.00012 0.00067 -0.00588
Zn1 -0.01274 -0.01063 0.01249
Zn2 0.00077 -0.00075 0.00316
Zn3 -0.01518 0.00334 0.00488
Zn4 -0.00069 -0.00230 0.00226
Zn5 0.00090 0.00074 0.00562
Zn6 -0.00050 0.00465 0.00134
Zn7 0.01014 0.00707 -0.00354
Zn8 -0.00152 -0.00342 -0.00285
Ce1 -0.00317 -0.01413 -0.02233
Ce2 -0.00275 0.01319 -0.01955
Ce3 0.00142 -0.00420 -0.03038
Ce4 -0.01009 -0.00963 0.01037
Ce5 0.01193 -0.00106 0.01409
Ce6 0.00196 0.00396 -0.01194
Ce7 0.00240 -0.00199 -0.01265
Ce8 0.00231 0.00184 -0.01248
Ce9 -0.00073 0.00047 -0.01254
Ce10 -0.00037 -0.00083 0.00263
Ce11 0.00009 0.00619 0.00056
Ce12 -0.01028 0.00403 -0.03363
Tl1 -0.00359 -0.00211 -0.00012
Tl2 0.00012 0.00009 0.00297
Tl3 0.00197 -0.00095 0.00111
Tl4 -0.00448 -0.00226 0.00483
Tl5 0.00111 0.00604 0.00109
Tl6 0.00199 -0.00151 0.00197
Tl7 -0.00110 0.00055 0.00461
Tl8 0.00044 0.00150 0.00017

O11 moved by 0.01500 0.00000 0.00004
O1 0.00029 0.00272 -0.00104
O2 0.00290 -0.01069 0.00674
O3 -0.00022 -0.00081 0.00267
O4 0.00048 -0.00001 0.00004
O5 0.00195 0.00014 0.00020
O6 -0.00063 0.00052 -0.00113
O7 0.01079 0.00177 -0.00156
O8 0.00380 0.01227 0.00594
O9 -0.00042 -0.00031 0.00243
O10 -0.00839 0.00086 0.00159
O11 -0.13200 0.00158 -0.00667
O12 0.01282 0.02354 -0.00456
O13 -0.02314 -0.00141 -0.00370
O14 0.01383 -0.02331 -0.00195
O15 -0.00086 0.00041 -0.00117
O16 0.00061 -0.00159 0.00189
O17 0.02482 0.00030 -0.00233
O18 0.00135 -0.00294 0.00169
O19 -0.00196 0.00869 -0.01557
O20 0.00292 -0.01419 -0.00361
O21 -0.00072 0.00064 -0.00008
O22 0.00141 -0.00058 0.00211
O23 0.00173 -0.00072 0.00088
O24 -0.00145 0.00126 0.00187
O25 0.00085 -0.00014 0.00219
O26 0.00796 0.00012 0.00298
O27 0.00234 0.00014 0.00035
O28 0.00045 -0.00013 0.00216
O29 0.01518 -0.02360 0.00690
O30 0.01268 0.02362 0.00039
O31 0.00645 -0.00026 0.00052
O32 -0.00576 0.00013 -0.00195
O33 0.00097 0.00208 0.00152
O34 -0.00081 -0.00027 -0.00076
O35 -0.00253 0.00119 -0.00103
O36 0.00136 0.00063 -0.00217
Zn1 -0.01079 -0.00703 0.00885
Zn2 0.00081 0.00141 0.00141
Zn3 -0.01222 0.00244 0.00122
Zn4 -0.00497 -0.00222 -0.00074
Zn5 0.00038 -0.00004 -0.00021
Zn6 -0.00017 0.00242 -0.00222
Zn7 0.00634 0.00656 -0.00726
Zn8 -0.00178 -0.00373 -0.00532
Ce1 0.02422 -0.00424 -0.00184
Ce2 0.02598 0.00444 -0.00211
Ce3 -0.00399 -0.00156 -0.00104
Ce4 0.00744 -0.00861 0.01307
Ce5 0.03898 -0.00091 0.01535
Ce6 0.00117 0.00156 -0.00030
Ce7 -0.01155 -0.00015 -0.00130
Ce8 -0.01120 0.00003 -0.00091
Ce9 -0.00021 -0.00381 -0.00312
Ce10 -0.00174 -0.00091 -0.00262
Ce11 0.00283 0.00667 0.00245
Ce12 0.00119 0.00484 -0.00884
Tl1 -0.00091 -0.00203 -0.00430
Tl2 -0.00009 0.00013 0.00126
Tl3 0.00297 -0.00117 0.00020
Tl4 -0.00403 -0.00215 0.00280
Tl5 0.00098 0.00618 -0.00113
Tl6 0.00152 -0.00274 -0.00048
Tl7 -0.00095 0.00122 0.00344
Tl8 0.00071 0.00155 -0.00198

O11 moved by -0.01500 0.00000 -0.00004
O1 -0.00091 0.00304 -0.00164
O2 0.00372 0.01243 -0.00931
O3 -0.00036 -0.00082 0.00239
O4 0.00076 0.00000 -0.00039
O5 0.00199 0.00013 0.00003
O6 -0.00066 0.00064 -0.00114
O7 0.01097 0.00183 -0.00215
O8 0.00306 -0.00865 -0.00607
O9 0.00076 -0.00025 0.00149
O10 0.00685 0.00106 -0.00020
O11 0.12745 -0.00085 0.00652
O12 -0.01271 -0.02457 0.00579
O13 0.01660 -0.00206 -0.00487
O14 -0.01368 0.02292 0.00546
O15 0.00040 -0.00019 0.00123
O16 -0.00050 -0.00064 -0.00108
O17 -0.02123 -0.00086 0.00120
O18 0.00217 -0.00298 0.00056
O19 -0.01395 -0.00397 0.00884
O20 0.00225 0.00297 0.00944
O21 -0.00123 0.00063 -0.00042
O22 0.00110 -0.00057 0.00192
O23 0.00173 -0.00090 0.00079
O24 -0.00143 0.00143 0.00119
O25 0.00090 -0.00022 0.00155
O26 -0.00366 0.00030 0.00382
O27 0.00011 0.00005 0.00121
O28 -0.00053 -0.00009 0.00275
O29 -0.01372 0.02384 0.00075
O30 -0.01378 -0.02269 0.00168
O31 -0.00556 0.00022 0.00050
O32 0.00457 -0.00017 -0.00042
O33 -0.00061 -0.00003 -0.00203
O34 0.00058 0.00049 0.00164
O35 0.00930 0.00186 0.00004
O36 -0.00012 0.00024 -0.00332
Zn1 -0.01086 -0.00702 0.00913
Zn2 0.00082 0.00143 0.00167
Zn3 -0.01841 0.00313 0.00320
Zn4 0.00382 -0.00208 -0.00008
Zn5 0.00035 0.00005 0.00013
Zn6 -0.00028 0.00229 -0.00183
Zn7 0.01452 0.00792 -0.00456
Zn8 -0.00160 -0.00358 -0.00471
Ce1 -0.02506 0.00168 -0.00097
Ce2 -0.02602 -0.00177 -0.00057
Ce3 -0.00456 -0.00141 -0.00363
Ce4 -0.01600 -0.01006 -0.00528
Ce5 -0.02648 0.00055 -0.00062
Ce6 0.00062 0.00157 -0.00087
Ce7 0.01172 0.00075 -0.00319
Ce8 0.01193 -0.00052 -0.00393
Ce9 0.00015 -0.00385 -0.00121
Ce10 -0.00291 -0.00212 0.00092
Ce11 0.00143 0.00503 -0.00833
Ce12 0.00253 0.00473 -0.00398
Tl1 -0.00533 -0.00255 -0.00098
Tl2 0.00012 0.00040 0.00143
Tl3 0.00073 -0.00174 -0.00328
Tl4 -0.00396 -0.00215 0.00289
Tl5 0.00108 0.00609 -0.00036
Tl6 0.00159 -0.00274 -0.00026
Tl7 -0.00093 0.00111 0.00366
Tl8 0.00033 0.00114 -0.00198

O11 moved by 0.00002 0.01500 0.00000
O1 -0.00037 0.00291 -0.00092
O2 0.00246 0.00003 -0.00317
O3 -0.00033 -0.00082 0.00257
O4 0.00062 0.00005 -0.00004
O5 0.00200 0.00010 0.00019
O6 -0.00070 0.00055 -0.00154
O7 0.01089 0.00155 -0.00177
O8 0.00413 0.00200 0.00111
O9 0.00022 0.01915 0.00253
O10 -0.00065 -0.01408 0.00099
O11 -0.00094 -0.12244 -0.00592
O12 0.02581 0.01644 0.00399
O13 -0.00343 -0.00829 0.00109
O14 -0.02517 0.01507 -0.00293
O15 0.00545 0.00015 -0.00648
O16 -0.00502 -0.00102 -0.00586
O17 0.00138 -0.00495 -0.00104
O18 0.00166 -0.00299 0.00124
O19 -0.00836 0.00151 -0.00288
O20 0.00197 -0.00545 0.00398
O21 -0.00098 0.00086 -0.00014
O22 0.00122 -0.00077 0.00214
O23 0.00188 -0.00085 0.00150
O24 -0.00157 0.00133 0.00226
O25 0.00086 -0.00025 0.00214
O26 0.00217 0.00084 0.00314
O27 0.00135 -0.00508 0.00061
O28 0.00007 0.00445 0.00239
O29 -0.02250 0.01660 0.00819
O30 0.01997 0.01529 -0.00574
O31 0.00032 0.00670 0.00084
O32 -0.00049 0.02129 -0.00243
O33 0.00883 0.00117 0.00699
O34 -0.00667 -0.00008 0.00768
O35 0.00325 0.00222 -0.00090
O36 0.00067 0.00052 -0.00292
Zn1 -0.01073 -0.00709 0.00897
Zn2 0.00074 0.00145 0.00159
Zn3 -0.01508 0.00213 0.00113
Zn4 -0.00064 -0.00260 -0.00081
Zn5 0.00038 0.00006 -0.00011
Zn6 -0.00024 0.00232 -0.00228
Zn7 0.01066 0.00714 -0.00548
Zn8 -0.00170 -0.00378 -0.00510
Ce1 -0.00052 0.00980 -0.00530
Ce2 -0.00122 0.00232 0.00839
Ce3 -0.00413 0.00374 -0.00274
Ce4 -0.00106 0.01458 0.00183
Ce5 0.00297 0.02843 0.00582
Ce6 0.00101 -0.00353 -0.00090
Ce7 -0.00079 0.00043 0.00262
Ce8 0.00152 0.00002 -0.00570
Ce9 -0.00011 -0.00887 -0.00275
Ce10 -0.00160 -0.01357 0.00013
Ce11 0.00195 -0.00752 -0.00334
Ce12 0.00170 0.00985 -0.00707
Tl1 -0.00349 -0.00198 -0.00193
Tl2 0.00004 0.00027 0.00134
Tl3 0.00206 -0.00127 -0.00176
Tl4 -0.00399 -0.00211 0.00273
Tl5 0.00102 0.00619 -0.00091
Tl6 0.00154 -0.00274 -0.00058
Tl7 -0.00093 0.00114 0.00351
Tl8 0.00054 0.00134 -0.00206

O11 moved by -0.00002 -0.01500 0.00000
O1 -0.00023 0.00284 -0.00184
O2 0.00421 0.00220 0.00045
O3 -0.00023 -0.00080 0.00241
O4 0.00062 -0.00006 -0.00040
O5 0.00193 0.00018 -0.00004
O6 -0.00059 0.00060 -0.00081
O7 0.01088 0.00206 -0.00205
O8 0.00272 0.00118 -0.00134
O9 0.00014 -0.01973 0.00107
O10 -0.00090 0.01603 0.00023
O11 -0.00305 0.12396 0.01228
O12 -0.02506 -0.01786 -0.00238
O13 -0.00305 0.00472 -0.00977
O14 0.02589 -0.01505 0.00681
O15 -0.00565 0.00006 0.00647
O16 0.00490 -0.00123 0.00660
O17 0.00214 0.00440 0.00039
O18 0.00186 -0.00295 0.00096
O19 -0.00743 0.00342 -0.00421
O20 0.00321 -0.00617 0.00173
O21 -0.00097 0.00040 -0.00043
O22 0.00129 -0.00038 0.00182
O23 0.00157 -0.00076 0.00008
O24 -0.00131 0.00138 0.00072
O25 0.00091 -0.00010 0.00150
O26 0.00210 -0.00043 0.00375
O27 0.00110 0.00528 0.00106
O28 -0.00015 -0.00469 0.00259
O29 0.02343 -0.01676 -0.00017
O30 -0.02148 -0.01389 0.00813
O31 0.00056 -0.00673 0.00029
O32 -0.00069 -0.02143 0.00049
O33 -0.00885 0.00091 -0.00759
O34 0.00674 0.00031 -0.00690
O35 0.00356 0.00080 0.00000
O36 0.00056 0.00037 -0.00267
Zn1 -0.01091 -0.00695 0.00910
Zn2 0.00086 0.00140 0.00156
Zn3 -0.01557 0.00353 0.00334
Zn4 -0.00051 -0.00164 0.00007
Zn5 0.00035 -0.00005 0.00010
Zn6 -0.00020 0.00237 -0.00169
Zn7 0.01020 0.00726 -0.00629
Zn8 -0.00168 -0.00352 -0.00488
Ce1 -0.00034 -0.01426 0.00069
Ce2 0.00114 0.00168 -0.01234
Ce3 -0.00453 -0.00672 -0.00180
Ce4 -0.00612 -0.03322 0.00467
Ce5 0.00724 -0.02885 0.00654
Ce6 0.00069 0.00668 -0.00010
Ce7 0.00093 0.00033 -0.00745
Ce8 -0.00080 -0.00067 0.00049
Ce9 0.00014 0.00120 -0.00141
Ce10 -0.00321 0.01055 -0.00229
Ce11 0.00248 0.01928 -0.00292
Ce12 0.00211 -0.00031 -0.00562
Tl1 -0.00279 -0.00264 -0.00328
Tl2 -0.00001 0.00026 0.00141
Tl3 0.00165 -0.00160 -0.00120
Tl4 -0.00401 -0.00220 0.00302
Tl5 0.00104 0.00607 -0.00052
Tl6 0.00158 -0.00274 -0.00009
Tl7 -0.00095 0.00118 0.00363
Tl8 0.00049 0.00136 -0.00184

O11 moved by 0.00243 0.00180 0.01469
O1 -0.00066 0.00334 0.00152
O2 0.00308 -0.01221 0.00352
O3 -0.00084 -0.00111 0.00563
O4 0.00069 0.00012 0.00267
O5 0.00217 -0.00046 0.00310
O6 -0.00065 0.00010 0.00152
O7 0.01047 0.00068 0.00298
O8 0.00449 0.01353 0.00296
O9 -0.00031 0.00213 0.00979
O10 -0.00313 -0.00047 0.03912
O11 -0.02973 -0.02272 -0.12988
O12 0.00004 0.00853 -0.01622
O13 -0.00869 0.00251 0.02817
O14 -0.00547 -0.00526 -0.01474
O15 -0.00608 -0.00140 -0.00018
O16 0.00529 -0.00257 0.00087
O17 0.00794 -0.00110 -0.01594
O18 0.00178 -0.00186 0.00353
O19 -0.00922 -0.00098 0.00257
O20 0.00195 0.00142 0.00350
O21 -0.00085 0.00066 0.00207
O22 0.00103 -0.00053 0.00474
O23 0.00172 0.00010 0.00416
O24 -0.00127 0.00212 0.00461
O25 0.00033 -0.00025 0.00554
O26 0.00411 0.00054 0.00083
O27 0.00118 -0.00088 -0.00328
O28 -0.00006 0.00079 -0.00002
O29 0.00483 0.00074 -0.01016
O30 0.00372 -0.00131 -0.01313
O31 0.00142 0.00048 -0.00312
O32 -0.00172 0.00427 -0.01409
O33 0.00989 0.00274 0.00241
O34 -0.00788 0.00164 0.00241
O35 0.00161 0.00276 -0.00332
O36 0.00154 0.00009 0.00024
Zn1 -0.01085 -0.00688 0.00581
Zn2 0.00153 0.00143 -0.00103
Zn3 -0.01564 -0.00297 -0.00071
Zn4 -0.00154 -0.00357 -0.00238
Zn5 0.00042 -0.00014 -0.00292
Zn6 -0.00036 0.00286 -0.00513
Zn7 0.00990 0.00927 -0.00773
Zn8 -0.00210 -0.00395 -0.00704
Ce1 0.00512 -0.00529 0.02514
Ce2 0.00585 0.01147 0.02317
Ce3 0.00461 -0.00092 -0.00962
Ce4 0.00278 -0.00560 0.02834
Ce5 0.01699 0.00415 0.04416
Ce6 0.00350 0.00068 -0.00466
Ce7 -0.00155 -0.00120 0.00961
Ce8 -0.00144 0.00139 0.00977
Ce9 -0.00252 -0.00436 -0.00656
Ce10 0.00014 -0.00263 0.01158
Ce11 -0.00072 0.00294 0.00807
Ce12 -0.00576 0.00529 -0.01448
Tl1 -0.00217 0.00012 -0.00557
Tl2 -0.00014 0.00033 -0.00043
Tl3 0.00288 -0.00250 -0.00471
Tl4 -0.00378 -0.00207 0.00097
Tl5 0.00072 0.00615 -0.00290
Tl6 0.00132 -0.00288 -0.00303
Tl7 -0.00069 0.00148 0.00207
Tl8 0.00075 0.00112 -0.00404

O11 moved by -0.00243 -0.00180 -0.01469
O1 0.00005 0.00242 -0.00425
O2 0.00359 0.01405 -0.00611
O3 0.00027 -0.00051 -0.00061
O4 0.00056 -0.00013 -0.00305
O5 0.00176 0.00073 -0.00291
O6 -0.00064 0.00108 -0.00383
O7 0.01128 0.00294 -0.00676
O8 0.00238 -0.01001 -0.00311
O9 0.00065 -0.00277 -0.00600
O10 0.00169 0.00248 -0.03921
O11 0.02424 0.02426 0.13273
O12 -0.00014 -0.01022 0.01749
O13 0.00198 -0.00584 -0.03555
O14 0.00541 0.00554 0.01838
O15 0.00573 0.00165 0.00029
O16 -0.00527 0.00038 -0.00001
O17 -0.00421 0.00056 0.01488
O18 0.00175 -0.00405 -0.00128
O19 -0.00658 0.00584 -0.00959
O20 0.00323 -0.01287 0.00218
O21 -0.00110 0.00061 -0.00258
O22 0.00148 -0.00062 -0.00075
O23 0.00174 -0.00175 -0.00254
O24 -0.00162 0.00055 -0.00159
O25 0.00143 -0.00010 -0.00184
O26 0.00022 -0.00012 0.00597
O27 0.00127 0.00110 0.00495
O28 -0.00002 -0.00103 0.00501
O29 -0.00310 -0.00123 0.01801
O30 -0.00462 0.00295 0.01534
O31 -0.00052 -0.00054 0.00419
O32 0.00051 -0.00445 0.01203
O33 -0.00977 -0.00071 -0.00296
O34 0.00784 -0.00145 -0.00155
O35 0.00514 0.00028 0.00232
O36 -0.00029 0.00080 -0.00579
Zn1 -0.01079 -0.00717 0.01222
Zn2 0.00008 0.00141 0.00414
Zn3 -0.01501 0.00848 0.00516
Zn4 0.00035 -0.00072 0.00162
Zn5 0.00031 0.00015 0.00287
Zn6 -0.00008 0.00186 0.00112
Zn7 0.01093 0.00518 -0.00406
Zn8 -0.00129 -0.00335 -0.00297
Ce1 -0.00592 0.00171 -0.02897
Ce2 -0.00585 -0.00841 -0.02650
Ce3 -0.01337 -0.00208 0.00502
Ce4 -0.01035 -0.01306 -0.02114
Ce5 -0.00485 -0.00455 -0.02997
Ce6 -0.00176 0.00248 0.00352
Ce7 0.00169 0.00182 -0.01442
Ce8 0.00218 -0.00191 -0.01495
Ce9 0.00252 -0.00328 0.00226
Ce10 -0.00491 -0.00038 -0.01332
Ce11 0.00510 0.00879 -0.01397
Ce12 0.00967 0.00426 0.00174
Tl1 -0.00408 -0.00466 0.00032
Tl2 0.00018 0.00020 0.00316
Tl3 0.00087 -0.00039 0.00170
Tl4 -0.00421 -0.00224 0.00476
Tl5 0.00133 0.00611 0.00143
Tl6 0.00179 -0.00260 0.00232
Tl7 -0.00119 0.00084 0.00505
Tl8 0.00029 0.00158 0.00011

O12 moved by 0.01500 0.00000 0.00004
O1 -0.00030 0.00276 -0.00126
O2 0.00308 0.00186 -0.00147
O3 -0.00028 -0.00080 0.00261
O4 0.00068 0.00005 0.00031
O5 0.00205 0.00012 0.00001
O6 -0.00066 0.00056 -0.00123
O7 0.01114 0.00176 -0.00174
O8 -0.00391 0.00085 0.00609
O9 -0.00051 -0.00677 0.00957
O10 -0.00151 0.00732 0.00793
O11 0.01085 0.02562 -0.00334
O12 -0.13517 0.00078 -0.01030
O13 -0.00294 -0.00128 -0.00598
O14 -0.00670 0.00076 0.00190
O15 -0.02022 -0.00003 -0.00227
O16 0.02124 -0.00111 0.00016
O17 0.01531 -0.02199 0.00748
O18 0.00147 -0.00286 0.00124
O19 -0.00745 0.00252 -0.00310
O20 0.00317 -0.00571 0.00286
O21 -0.00084 0.00047 -0.00079
O22 0.00133 -0.00044 0.00136
O23 0.00147 -0.00080 0.00086
O24 -0.00121 0.00135 0.00152
O25 0.00089 -0.00021 0.00191
O26 0.00240 0.00062 0.00483
O27 0.00107 -0.00900 -0.00705
O28 -0.00011 0.00684 -0.00532
O29 0.02142 -0.00020 0.00377
O30 0.00522 0.00077 0.00084
O31 0.01623 0.02643 0.00604
O32 0.01502 -0.02937 -0.00467
O33 0.00571 0.00093 -0.00005
O34 -0.00511 0.00002 0.00062
O35 0.00313 0.00074 -0.00215
O36 0.00047 0.00047 -0.00263
Zn1 -0.01072 -0.00710 0.00889
Zn2 0.00085 0.00142 0.00168
Zn3 -0.01426 0.00284 0.00345
Zn4 -0.00096 -0.00182 -0.00144
Zn5 0.00029 0.00001 -0.00010
Zn6 -0.00025 0.00245 -0.00219
Zn7 0.01071 0.00696 -0.00624
Zn8 -0.00165 -0.00367 -0.00512
Ce1 0.00071 -0.00009 -0.00662
Ce2 0.01879 0.00329 -0.00319
Ce3 0.00157 -0.00117 -0.00184
Ce4 -0.01507 -0.01001 0.00361
Ce5 0.03138 -0.00036 0.00796
Ce6 0.00669 0.00125 -0.00034
Ce7 0.01228 0.00042 0.00474
Ce8 0.00101 -0.00151 0.00078
Ce9 -0.00582 -0.00382 -0.00205
Ce10 0.02510 -0.00377 -0.00257
Ce11 -0.01015 0.00637 -0.00258
Ce12 -0.00383 0.00481 -0.00606
Tl1 -0.00295 -0.00223 -0.00236
Tl2 0.00000 0.00026 0.00132
Tl3 0.00162 -0.00144 -0.00158
Tl4 -0.00396 -0.00215 0.00283
Tl5 0.00106 0.00619 -0.00083
Tl6 0.00156 -0.00273 -0.00026
Tl7 -0.00100 0.00114 0.00357
Tl8 0.00052 0.00132 -0.00192

O12 moved by -0.01500 0.00000 -0.00004
O1 -0.00033 0.00300 -0.00153
O2 0.00358 0.00019 -0.00134
O3 -0.00028 -0.00082 0.00236
O4 0.00057 -0.00005 -0.00075
O5 0.00188 0.00016 0.00014
O6 -0.00063 0.00060 -0.00111
O7 0.01064 0.00187 -0.00210
O8 0.01064 0.00251 -0.00667
O9 0.00088 0.00635 -0.00587
O10 0.00001 -0.00554 -0.00701
O11 -0.01468 -0.02523 0.00702
O12 0.13549 -0.00241 0.01520
O13 -0.00340 -0.00217 -0.00243
O14 0.00681 -0.00068 0.00199
O15 0.01984 0.00027 0.00256
O16 -0.02121 -0.00110 0.00048
O17 -0.01176 0.02095 -0.00814
O18 0.00206 -0.00307 0.00096
O19 -0.00843 0.00229 -0.00380
O20 0.00200 -0.00571 0.00293
O21 -0.00112 0.00079 0.00022
O22 0.00117 -0.00071 0.00259
O23 0.00198 -0.00083 0.00073
O24 -0.00167 0.00133 0.00146
O25 0.00088 -0.00015 0.00174
O26 0.00175 -0.00022 0.00201
O27 0.00136 0.00898 0.00860
O28 0.00001 -0.00690 0.01019
O29 -0.01994 -0.00002 0.00428
O30 -0.00630 0.00064 0.00139
O31 -0.01527 -0.02582 -0.00474
O32 -0.01623 0.02988 0.00270
O33 -0.00551 0.00113 -0.00045
O34 0.00500 0.00018 0.00027
O35 0.00384 0.00229 0.00117
O36 0.00075 0.00041 -0.00297
Zn1 -0.01093 -0.00695 0.00918
Zn2 0.00076 0.00142 0.00147
Zn3 -0.01646 0.00275 0.00105
Zn4 -0.00011 -0.00245 0.00072
Zn5 0.00044 0.00001 0.00010
Zn6 -0.00020 0.00225 -0.00177
Zn7 0.01018 0.00750 -0.00551
Zn8 -0.00173 -0.00362 -0.00485
Ce1 -0.00161 -0.00189 0.00376
Ce2 -0.02150 -0.00130 -0.00158
Ce3 -0.01024 -0.00182 -0.00270
Ce4 0.00834 -0.00865 0.00253
Ce5 -0.02173 -0.00072 0.00447
Ce6 -0.00494 0.00191 -0.00072
Ce7 -0.00962 0.00021 -0.01119
Ce8 -0.00017 0.00096 -0.00600
Ce9 0.00580 -0.00389 -0.00212
Ce10 -0.02975 0.00147 0.00083
Ce11 0.01449 0.00532 -0.00369
Ce12 0.00765 0.00480 -0.00658
Tl1 -0.00334 -0.00235 -0.00285
Tl2 0.00003 0.00027 0.00144
Tl3 0.00209 -0.00144 -0.00142
Tl4 -0.00403 -0.00216 0.00292
Tl5 0.00100 0.00608 -0.00060
Tl6 0.00156 -0.00276 -0.00041
Tl7 -0.00088 0.00118 0.00358
Tl8 0.00051 0.00138 -0.00199

O12 moved by 0.00002 0.01500 0.00000
O1 -0.00021 0.00260 -0.00132
O2 0.00311 0.02341 -0.00396
O3 -0.00022 -0.00081 0.00249
O4 0.00068 0.00000 -0.00039
O5 0.00202 0.00011 0.00015
O6 -0.00066 0.00049 -0.00123
O7 0.01087 0.00173 -0.00177
O8 0.00293 -0.01639 -0.00234
O9 -0.00024 -0.00070 0.00059
O10 -0.00032 0.00115 0.00196
O11 0.02184 0.01756 0.00513
O12 0.00157 -0.11321 0.00575
O13 0.00339 -0.00389 -0.00981
O14 -0.00048 0.01441 0.00080
O15 -0.00023 -0.00911 0.00014
O16 0.00017 -0.00172 0.00058
O17 -0.02148 0.01204 0.00016
O18 0.00176 -0.00334 0.00127
O19 -0.00706 0.00395 -0.00554
O20 0.00318 -0.01080 0.00282
O21 -0.00109 0.00062 -0.00048
O22 0.00141 -0.00057 0.00210
O23 0.00173 -0.00072 0.00073
O24 -0.00143 0.00166 0.00145
O25 0.00092 -0.00015 0.00180
O26 0.00612 -0.00007 0.00762
O27 0.00040 0.00038 0.00245
O28 0.00037 -0.00024 0.00095
O29 0.00088 -0.00536 0.00354
O30 -0.00040 0.00744 0.00123
O31 0.02408 0.01292 -0.00255
O32 -0.02684 0.01802 -0.00541
O33 0.00009 0.00156 -0.00053
O34 -0.00006 0.00086 0.00012
O35 -0.00270 0.00057 0.00437
O36 0.00043 0.00068 -0.00259
Zn1 -0.01080 -0.00695 0.00907
Zn2 0.00081 0.00149 0.00158
Zn3 -0.01556 0.00658 0.00202
Zn4 -0.00015 -0.00020 -0.00097
Zn5 0.00033 0.00000 -0.00003
Zn6 -0.00023 0.00229 -0.00195
Zn7 0.01065 0.00511 -0.00641
Zn8 -0.00162 -0.00362 -0.00511
Ce1 -0.00015 -0.01408 -0.00083
Ce2 -0.00057 0.02736 -0.00131
Ce3 -0.00438 -0.00157 -0.00394
Ce4 -0.00516 -0.00811 0.00749
Ce5 0.00277 0.00767 0.01567
Ce6 0.00092 0.00181 0.00099
Ce7 -0.00031 0.02656 -0.00131
Ce8 0.00013 -0.01109 -0.00172
Ce9 -0.00004 -0.00377 -0.00140
Ce10 -0.00217 0.00362 -0.01078
Ce11 0.00305 0.00821 -0.00546
Ce12 0.00190 0.00462 -0.00699
Tl1 -0.00347 -0.00426 -0.00282
Tl2 -0.00007 0.00024 0.00132
Tl3 0.00138 -0.00098 -0.00077
Tl4 -0.00406 -0.00215 0.00284
Tl5 0.00112 0.00617 -0.00052
Tl6 0.00157 -0.00278 -0.00028
Tl7 -0.00094 0.00117 0.00356
Tl8 0.00051 0.00146 -0.00211

O12 moved by -0.00002 -0.01500 0.00000
O1 -0.00042 0.00315 -0.00139
O2 0.00354 -0.02143 0.00143
O3 -0.00036 -0.00082 0.00257
O4 0.00057 -0.00001 0.00004
O5 0.00192 0.00016 0.00008
O6 -0.00063 0.00067 -0.00102
O7 0.01089 0.00188 -0.00196
O8 0.00391 0.01981 0.00190
O9 0.00060 0.00000 0.00321
O10 -0.00121 0.00091 -0.00096
O11 -0.02628 -0.01676 -0.00184
O12 -0.00121 0.11181 -0.00713
O13 -0.01008 0.00048 0.00151
O14 0.00061 -0.01427 0.00269
O15 -0.00015 0.00934 0.00034
O16 -0.00014 -0.00050 0.00036
O17 0.02557 -0.01263 -0.00118
O18 0.00177 -0.00258 0.00099
O19 -0.00878 0.00088 -0.00137
O20 0.00197 -0.00063 0.00292
O21 -0.00087 0.00065 -0.00001
O22 0.00109 -0.00057 0.00193
O23 0.00173 -0.00091 0.00092
O24 -0.00145 0.00102 0.00160
O25 0.00083 -0.00021 0.00193
O26 -0.00168 0.00049 -0.00076
O27 0.00205 -0.00004 -0.00082
O28 -0.00046 -0.00011 0.00401
O29 0.00065 0.00511 0.00407
O30 -0.00068 -0.00603 0.00090
O31 -0.02266 -0.01296 0.00345
O32 0.02505 -0.01804 0.00309
O33 0.00010 0.00049 -0.00006
O34 -0.00002 -0.00066 0.00067
O35 0.00930 0.00245 -0.00529
O36 0.00081 0.00020 -0.00290
Zn1 -0.01085 -0.00710 0.00892
Zn2 0.00081 0.00136 0.00149
Zn3 -0.01511 -0.00101 0.00239
Zn4 -0.00100 -0.00404 0.00018
Zn5 0.00040 0.00001 -0.00005
Zn6 -0.00022 0.00243 -0.00209
Zn7 0.01020 0.00933 -0.00542
Zn8 -0.00177 -0.00368 -0.00492
Ce1 -0.00061 0.01212 -0.00167
Ce2 0.00008 -0.02529 -0.00127
Ce3 -0.00428 -0.00152 -0.00071
Ce4 -0.00149 -0.01065 -0.00104
Ce5 0.00704 -0.00999 -0.00180
Ce6 0.00083 0.00144 -0.00217
Ce7 0.00093 -0.02587 -0.00337
Ce8 0.00054 0.01054 -0.00312
Ce9 0.00003 -0.00384 -0.00292
Ce10 -0.00246 -0.00492 0.01029
Ce11 0.00131 0.00361 -0.00040
Ce12 0.00192 0.00489 -0.00580
Tl1 -0.00278 -0.00033 -0.00249
Tl2 0.00009 0.00029 0.00138
Tl3 0.00235 -0.00192 -0.00228
Tl4 -0.00393 -0.00216 0.00286
Tl5 0.00094 0.00610 -0.00096
Tl6 0.00154 -0.00271 -0.00045
Tl7 -0.00093 0.00115 0.00354
Tl8 0.00052 0.00123 -0.00185

O12 moved by 0.00243 0.00180 0.01469
O1 0.00033 0.00274 0.00310
O2 0.00327 0.00192 0.00610
O3 -0.00058 -0.00091 0.00545
O4 0.00108 0.00002 0.00255
O5 0.00198 -0.00030 0.00300
O6 -0.00050 0.00083 0.00284
O7 0.01046 0.00146 0.00150
O8 0.00726 -0.00003 0.03872
O9 0.00143 -0.00804 0.00431
O10 0.00062 0.00836 0.00303
O11 -0.00190 0.00983 -0.01502
O12 -0.03324 -0.00793 -0.13769
O13 -0.01080 -0.00325 -0.00285
O14 -0.00068 0.00264 -0.00950
O15 -0.00587 -0.00149 0.04099
O16 0.00458 -0.00138 0.00775
O17 0.01020 -0.00232 -0.01320
O18 0.00082 -0.00224 0.00431
O19 -0.00636 0.00334 -0.00425
O20 0.00364 -0.00650 0.00066
O21 -0.00159 0.00051 0.00220
O22 0.00024 -0.00033 0.00457
O23 0.00191 -0.00075 0.00346
O24 -0.00138 0.00121 0.00355
O25 0.00053 -0.00022 0.00507
O26 0.00965 0.00126 0.00405
O27 -0.00049 0.00640 0.00041
O28 -0.00157 -0.00537 0.00164
O29 0.00452 -0.00148 -0.00907
O30 0.00064 0.00131 -0.00222
O31 0.01078 0.00167 -0.01434
O32 -0.00424 -0.00732 -0.01835
O33 0.00085 0.00094 -0.00297
O34 -0.00055 0.00020 -0.00343
O35 -0.00611 0.00289 0.00090
O36 0.00150 0.00057 0.00019
Zn1 -0.01139 -0.00711 0.00607
Zn2 0.00185 0.00123 -0.00115
Zn3 -0.01044 0.00254 -0.00192
Zn4 -0.00600 -0.00307 -0.00445
Zn5 0.00048 -0.00015 -0.00242
Zn6 -0.00045 0.00311 -0.00458
Zn7 0.00920 0.00650 -0.00827
Zn8 -0.00194 -0.00436 -0.00743
Ce1 0.00156 -0.00168 0.00877
Ce2 0.00514 0.00594 0.03250
Ce3 -0.00227 -0.00929 -0.00896
Ce4 -0.00383 -0.01019 0.01269
Ce5 0.01289 0.01086 0.03124
Ce6 0.00203 0.00921 -0.00690
Ce7 0.00220 0.00465 0.02996
Ce8 -0.00146 -0.00162 0.01033
Ce9 -0.00094 -0.00070 -0.00566
Ce10 0.00266 -0.01432 0.01946
Ce11 0.00065 0.00757 0.00846
Ce12 0.00131 0.00221 -0.01018
Tl1 -0.00205 -0.00273 -0.00512
Tl2 -0.00028 0.00021 -0.00035
Tl3 0.00204 -0.00166 -0.00288
Tl4 -0.00406 -0.00207 0.00086
Tl5 0.00101 0.00663 -0.00289
Tl6 0.00141 -0.00279 -0.00270
Tl7 -0.00067 0.00146 0.00215
Tl8 0.00087 0.00123 -0.00398

O12 moved by -0.00243 -0.00180 -0.01469
O1 -0.00093 0.00301 -0.00580
O2 0.00341 0.00019 -0.00877
O3 0.00001 -0.00071 -0.00043
O4 0.00015 -0.00003 -0.00295
O5 0.00196 0.00057 -0.00281
O6 -0.00079 0.00033 -0.00517
O7 0.01130 0.00215 -0.00527
O8 -0.00026 0.00328 -0.03771
O9 -0.00110 0.00755 -0.00058
O10 -0.00218 -0.00651 -0.00208
O11 -0.00176 -0.00877 0.01861
O12 0.03447 0.00592 0.13955
O13 0.00427 -0.00022 -0.00555
O14 0.00082 -0.00248 0.01309
O15 0.00579 0.00180 -0.04217
O16 -0.00472 -0.00084 -0.00694
O17 -0.00686 0.00196 0.01216
O18 0.00268 -0.00368 -0.00206
O19 -0.00948 0.00149 -0.00271
O20 0.00155 -0.00494 0.00506
O21 -0.00035 0.00076 -0.00272
O22 0.00229 -0.00082 -0.00057
O23 0.00154 -0.00088 -0.00184
O24 -0.00151 0.00148 -0.00052
O25 0.00123 -0.00013 -0.00137
O26 -0.00530 -0.00084 0.00278
O27 0.00297 -0.00615 0.00130
O28 0.00151 0.00511 0.00340
O29 -0.00317 0.00122 0.01700
O30 -0.00174 0.00012 0.00438
O31 -0.01005 -0.00191 0.01523
O32 0.00328 0.00704 0.01625
O33 -0.00067 0.00112 0.00247
O34 0.00048 0.00000 0.00433
O35 0.01280 0.00015 -0.00184
O36 -0.00026 0.00032 -0.00574
Zn1 -0.01025 -0.00694 0.01196
Zn2 -0.00025 0.00162 0.00427
Zn3 -0.02016 0.00305 0.00637
Zn4 0.00479 -0.00122 0.00368
Zn5 0.00025 0.00016 0.00237
Zn6 0.00000 0.00160 0.00057
Zn7 0.01166 0.00794 -0.00351
Zn8 -0.00145 -0.00295 -0.00258
Ce1 -0.00234 -0.00031 -0.01160
Ce2 -0.00746 -0.00383 -0.03654
Ce3 -0.00645 0.00639 0.00436
Ce4 -0.00281 -0.00847 -0.00624
Ce5 -0.00325 -0.01220 -0.01812
Ce6 -0.00033 -0.00615 0.00578
Ce7 -0.00096 -0.00392 -0.03538
Ce8 0.00217 0.00106 -0.01548
Ce9 0.00097 -0.00697 0.00136
Ce10 -0.00738 0.01257 -0.02029
Ce11 0.00374 0.00413 -0.01437
Ce12 0.00255 0.00736 -0.00259
Tl1 -0.00421 -0.00186 -0.00013
Tl2 0.00032 0.00032 0.00308
Tl3 0.00168 -0.00122 -0.00013
Tl4 -0.00393 -0.00224 0.00486
Tl5 0.00104 0.00564 0.00142
Tl6 0.00170 -0.00269 0.00199
Tl7 -0.00121 0.00086 0.00498
Tl8 0.00017 0.00146 0.00005

O13 moved by 0.01500 0.00000 0.00004
O1 0.00280 0.00153 -0.00098
O2 0.01233 -0.02276 0.00591
O3 0.00062 -0.00045 0.00221
O4 0.00063 -0.00006 -0.00050
O5 0.00173 0.00013 -0.00025
O6 -0.00067 0.00056 -0.00163
O7 0.01088 0.00199 -0.00208
O8 0.03056 0.02984 0.00004
O9 -0.00002 -0.00024 0.00157
O10 -0.00089 0.00091 0.00007
O11 -0.02179 0.00036 -0.00029
O12 0.00030 0.00602 -0.00787
O13 -0.13651 -0.01384 -0.01035
O14 0.00045 -0.00676 -0.00522
O15 -0.00005 0.00004 -0.00101
O16 -0.00002 -0.00103 0.00084
O17 0.03165 -0.00036 -0.00036
O18 0.00074 -0.00132 0.00326
O19 0.00991 0.01153 -0.01642
O20 0.02472 -0.03388 -0.00013
O21 -0.00093 0.00066 -0.00052
O22 0.00142 -0.00063 0.00163
O23 0.00188 -0.00088 0.00044
O24 -0.00163 0.00132 0.00145
O25 0.00160 0.00046 0.00372
O26 0.01121 0.00030 0.00414
O27 0.00134 0.00005 0.00056
O28 0.00018 -0.00007 0.00223
O29 0.00066 -0.00747 0.01231
O30 -0.00023 0.01182 0.00883
O31 0.00547 0.00006 0.00034
O32 -0.00539 0.00007 -0.00105
O33 0.00005 0.00093 0.00026
O34 0.00004 0.00020 -0.00045
O35 -0.00433 0.00208 -0.00070
O36 0.00135 0.00060 -0.00242
Zn1 -0.01087 -0.00703 0.00952
Zn2 0.00079 0.00145 0.00180
Zn3 -0.00283 0.01566 0.00813
Zn4 -0.01141 -0.00200 -0.00205
Zn5 0.00039 -0.00047 0.00011
Zn6 -0.00029 0.00264 -0.00207
Zn7 0.00226 0.00409 -0.00786
Zn8 -0.00246 -0.00397 -0.00547
Ce1 0.00489 -0.00045 -0.00101
Ce2 0.00644 0.00051 -0.00044
Ce3 -0.00456 -0.00150 -0.00136
Ce4 0.01439 -0.00696 0.00418
Ce5 0.02648 0.00277 0.00797
Ce6 0.00085 0.00159 0.00035
Ce7 -0.00599 0.00041 -0.00188
Ce8 -0.00555 -0.00023 -0.00241
Ce9 -0.00001 -0.00385 -0.00197
Ce10 -0.00137 -0.00481 0.00407
Ce11 0.00423 0.01111 -0.00589
Ce12 0.00198 0.00477 -0.00614
Tl1 0.00373 -0.00086 -0.00631
Tl2 -0.00054 -0.00011 0.00132
Tl3 0.00130 0.00184 0.00657
Tl4 -0.00478 -0.00230 0.00317
Tl5 0.00056 0.00545 -0.00200
Tl6 0.00173 -0.00276 0.00011
Tl7 -0.00101 0.00141 0.00378
Tl8 0.00157 0.00175 -0.00163

O13 moved by -0.01500 0.00000 -0.00004
O1 -0.00343 0.00419 -0.00170
O2 -0.00570 0.02437 -0.00843
O3 -0.00119 -0.00117 0.00278
O4 0.00061 0.00005 0.00007
O5 0.00221 0.00014 0.00040
O6 -0.00063 0.00060 -0.00071
O7 0.01090 0.00163 -0.00174
O8 -0.02359 -0.02591 -0.00006
O9 0.00037 -0.00033 0.00216
O10 -0.00065 0.00102 0.00088
O11 0.01792 0.00066 0.00382
O12 -0.00019 -0.00742 0.00924
O13 0.13080 0.01064 0.00557
O14 -0.00033 0.00674 0.00883
O15 -0.00030 0.00020 0.00102
O16 0.00003 -0.00118 -0.00008
O17 -0.02809 -0.00017 -0.00062
O18 0.00272 -0.00467 -0.00113
O19 -0.02611 -0.00694 0.00985
O20 -0.01976 0.02307 0.00606
O21 -0.00102 0.00061 -0.00004
O22 0.00109 -0.00052 0.00233
O23 0.00157 -0.00075 0.00114
O24 -0.00125 0.00137 0.00153
O25 0.00017 -0.00082 -0.00008
O26 -0.00692 0.00013 0.00272
O27 0.00111 0.00015 0.00102
O28 -0.00026 -0.00016 0.00269
O29 0.00085 0.00736 -0.00453
O30 -0.00084 -0.01060 -0.00673
O31 -0.00459 -0.00011 0.00073
O32 0.00421 -0.00016 -0.00109
O33 0.00016 0.00112 -0.00083
O34 -0.00014 0.00000 0.00127
O35 0.01115 0.00079 -0.00008
O36 -0.00018 0.00026 -0.00308
Zn1 -0.01077 -0.00701 0.00854
Zn2 0.00081 0.00140 0.00134
Zn3 -0.02790 -0.00951 -0.00360
Zn4 0.01027 -0.00226 0.00120
Zn5 0.00034 0.00049 -0.00012
Zn6 -0.00015 0.00206 -0.00190
Zn7 0.01865 0.01042 -0.00403
Zn8 -0.00086 -0.00331 -0.00451
Ce1 -0.00570 -0.00153 -0.00164
Ce2 -0.00646 0.00155 -0.00206
Ce3 -0.00411 -0.00148 -0.00315
Ce4 -0.02345 -0.01227 -0.00004
Ce5 -0.01435 -0.00367 0.00222
Ce6 0.00089 0.00155 -0.00138
Ce7 0.00614 0.00023 -0.00273
Ce8 0.00628 -0.00029 -0.00255
Ce9 0.00001 -0.00383 -0.00223
Ce10 -0.00324 0.00183 -0.00606
Ce11 -0.00002 0.00067 -0.00025
Ce12 0.00184 0.00479 -0.00652
Tl1 -0.00991 -0.00395 0.00106
Tl2 0.00057 0.00064 0.00141
Tl3 0.00216 -0.00475 -0.00951
Tl4 -0.00321 -0.00200 0.00256
Tl5 0.00153 0.00682 0.00058
Tl6 0.00139 -0.00272 -0.00078
Tl7 -0.00087 0.00091 0.00336
Tl8 -0.00058 0.00095 -0.00227

O13 moved by 0.00002 0.01500 0.00000
O1 0.00013 0.00289 0.00068
O2 -0.00902 0.01430 0.00003
O3 -0.00005 -0.00031 0.00329
O4 0.00046 0.00003 -0.00039
O5 0.00170 0.00017 0.00049
O6 -0.00064 0.00060 -0.00109
O7 0.01086 0.00181 -0.00176
O8 0.02952 0.00863 -0.00823
O9 0.00017 -0.00022 0.00168
O10 -0.00077 0.00089 0.00082
O11 -0.00162 -0.00600 0.00681
O12 0.00052 -0.00295 -0.00065
O13 -0.01666 -0.12301 -0.04394
O14 -0.00056 0.00132 0.00245
O15 -0.00026 0.00012 -0.00015
O16 0.00009 -0.00110 0.00024
O17 0.00164 -0.00071 0.00118
O18 0.00441 0.00570 0.00758
O19 -0.00231 0.00217 -0.00619
O20 -0.01657 -0.00152 -0.00201
O21 -0.00090 0.00065 -0.00038
O22 0.00125 -0.00065 0.00201
O23 0.00175 -0.00082 0.00080
O24 -0.00145 0.00132 0.00148
O25 0.00131 -0.00020 0.00221
O26 0.00115 0.00509 0.00410
O27 0.00123 -0.00009 0.00085
O28 -0.00004 0.00005 0.00229
O29 -0.00003 -0.00298 0.00269
O30 0.00077 0.00317 0.00186
O31 0.00029 0.00053 -0.00071
O32 -0.00034 0.00050 -0.00282
O33 0.00009 0.00107 -0.00018
O34 -0.00004 0.00014 0.00052
O35 0.00376 0.01527 -0.00170
O36 -0.00171 0.00126 -0.00414
Zn1 -0.01076 -0.00714 0.00887
Zn2 0.00079 0.00135 0.00147
Zn3 -0.00719 0.06117 0.03182
Zn4 -0.00147 -0.00431 -0.00492
Zn5 0.00033 0.00008 -0.00042
Zn6 -0.00018 0.00247 -0.00203
Zn7 0.01211 0.00521 -0.00486
Zn8 -0.00341 -0.00578 -0.00530
Ce1 -0.00043 -0.00268 -0.00249
Ce2 0.00006 0.00260 0.00013
Ce3 -0.00426 -0.00139 -0.00235
Ce4 -0.00412 0.00986 0.00783
Ce5 0.00704 0.02378 0.00879
Ce6 0.00089 0.00148 -0.00040
Ce7 0.00006 0.00121 -0.00155
Ce8 0.00039 -0.00095 -0.00283
Ce9 -0.00003 -0.00391 -0.00191
Ce10 -0.00450 -0.01297 0.00313
Ce11 0.00445 -0.00180 0.00312
Ce12 0.00186 0.00488 -0.00645
Tl1 -0.00164 -0.00719 -0.00173
Tl2 0.00022 0.00052 0.00204
Tl3 0.00247 0.00232 -0.00136
Tl4 -0.00440 -0.00201 0.00228
Tl5 0.00069 0.00823 -0.00178
Tl6 0.00153 -0.00268 -0.00030
Tl7 -0.00083 0.00067 0.00389
Tl8 0.00216 -0.00024 -0.00229

O13 moved by -0.00002 -0.01500 0.00000
O1 -0.00074 0.00285 -0.00343
O2 0.01605 -0.01242 -0.00275
O3 -0.00051 -0.00132 0.00174
O4 0.00078 -0.00003 0.00001
O5 0.00223 0.00011 -0.00030
O6 -0.00065 0.00056 -0.00121
O7 0.01090 0.00180 -0.00201
O8 -0.02240 -0.00532 0.00799
O9 0.00017 -0.00034 0.00209
O10 -0.00077 0.00103 0.00017
O11 -0.00220 0.00702 -0.00319
O12 -0.00039 0.00140 0.00208
O13 0.00804 0.11312 0.03149
O14 0.00069 -0.00117 0.00123
O15 -0.00008 0.00012 0.00021
O16 -0.00008 -0.00111 0.00057
O17 0.00192 0.00015 -0.00201
O18 -0.00081 -0.01156 -0.00536
O19 -0.01354 0.00272 -0.00079
O20 0.02150 -0.00995 0.00771
O21 -0.00106 0.00062 -0.00014
O22 0.00126 -0.00050 0.00199
O23 0.00170 -0.00080 0.00083
O24 -0.00143 0.00137 0.00155
O25 0.00044 -0.00016 0.00147
O26 0.00315 -0.00471 0.00274
O27 0.00123 0.00029 0.00079
O28 -0.00004 -0.00028 0.00268
O29 0.00152 0.00271 0.00513
O30 -0.00188 -0.00170 0.00029
O31 0.00059 -0.00058 0.00177
O32 -0.00084 -0.00058 0.00063
O33 0.00011 0.00098 -0.00034
O34 -0.00005 0.00007 0.00035
O35 0.00305 -0.01197 0.00070
O36 0.00299 -0.00036 -0.00141
Zn1 -0.01089 -0.00691 0.00915
Zn2 0.00083 0.00149 0.00163
Zn3 -0.02189 -0.04935 -0.02382
Zn4 0.00033 0.00005 0.00417
Zn5 0.00040 -0.00007 0.00037
Zn6 -0.00026 0.00224 -0.00199
Zn7 0.00873 0.00923 -0.00693
Zn8 0.00000 -0.00150 -0.00470
Ce1 -0.00037 0.00066 -0.00023
Ce2 -0.00009 -0.00050 -0.00268
Ce3 -0.00441 -0.00159 -0.00226
Ce4 -0.00241 -0.02851 -0.00118
Ce5 0.00264 -0.02426 0.00366
Ce6 0.00084 0.00166 -0.00073
Ce7 0.00009 -0.00053 -0.00316
Ce8 0.00034 0.00039 -0.00224
Ce9 0.00003 -0.00375 -0.00238
Ce10 -0.00031 0.01002 -0.00499
Ce11 -0.00001 0.01356 -0.00911
Ce12 0.00197 0.00468 -0.00632
Tl1 -0.00471 0.00241 -0.00340
Tl2 -0.00019 0.00001 0.00068
Tl3 0.00124 -0.00518 -0.00163
Tl4 -0.00358 -0.00230 0.00345
Tl5 0.00136 0.00405 0.00033
Tl6 0.00159 -0.00281 -0.00041
Tl7 -0.00105 0.00165 0.00322
Tl8 -0.00110 0.00297 -0.00167

O13 moved by 0.00243 0.00180 0.01469
O1 -0.00069 0.00595 -0.00385
O2 0.00474 0.00541 -0.01209
O3 -0.00064 -0.00092 0.00498
O4 0.00062 0.00010 0.00273
O5 0.00146 -0.00034 0.00252
O6 -0.00051 0.00063 0.00142
O7 0.01010 0.00123 0.00216
O8 0.01639 0.00222 -0.01482
O9 0.00005 -0.00031 0.00469
O10 -0.00080 0.00101 0.00476
O11 -0.00453 0.00492 0.03262
O12 -0.00158 -0.00548 0.00152
O13 -0.03363 -0.05565 -0.10436
O14 -0.00137 0.00480 0.00219
O15 -0.00059 -0.00008 0.00277
O16 0.00040 -0.00123 0.00330
O17 0.00570 -0.00061 0.00736
O18 0.00518 0.00354 0.00916
O19 -0.00400 0.00563 -0.02133
O20 0.00058 -0.01352 -0.01206
O21 -0.00093 0.00074 0.00256
O22 0.00100 -0.00051 0.00483
O23 0.00205 -0.00073 0.00393
O24 -0.00161 0.00128 0.00451
O25 0.00075 0.00021 0.00707
O26 0.00349 0.00078 0.00138
O27 0.00124 0.00013 0.00363
O28 0.00000 -0.00009 0.00486
O29 0.00226 -0.00734 0.00677
O30 0.00077 0.01018 0.00388
O31 0.00128 0.00007 -0.00080
O32 -0.00139 0.00024 -0.00309
O33 0.00075 0.00120 0.00285
O34 -0.00058 0.00023 0.00331
O35 0.00169 0.00399 -0.00830
O36 0.00348 0.00144 -0.00540
Zn1 -0.01103 -0.00709 0.00611
Zn2 0.00146 0.00130 -0.00105
Zn3 -0.01222 0.02792 0.02563
Zn4 -0.00292 -0.00294 0.00356
Zn5 0.00068 -0.00045 -0.00286
Zn6 -0.00039 0.00332 -0.00512
Zn7 0.00870 0.00595 -0.00162
Zn8 -0.00494 -0.00517 -0.00572
Ce1 0.00040 -0.00766 -0.00859
Ce2 0.00088 0.00670 -0.00857
Ce3 -0.00329 -0.00160 -0.00820
Ce4 0.00509 -0.00250 0.04313
Ce5 0.00032 0.00620 0.04116
Ce6 0.00093 0.00159 -0.00595
Ce7 -0.00060 0.00231 -0.00682
Ce8 -0.00033 -0.00230 -0.00720
Ce9 0.00002 -0.00329 -0.00777
Ce10 -0.00357 -0.00475 0.00753
Ce11 0.00393 0.00448 0.00544
Ce12 0.00178 0.00481 -0.01274
Tl1 -0.00544 0.00299 0.00516
Tl2 0.00065 0.00074 0.00131
Tl3 0.00960 -0.00230 0.00274
Tl4 -0.00404 -0.00236 0.00183
Tl5 -0.00047 0.00549 -0.00286
Tl6 0.00140 -0.00281 -0.00288
Tl7 -0.00071 0.00154 0.00239
Tl8 0.00297 0.00063 -0.00358

O13 moved by -0.00243 -0.00180 -0.01469
O1 0.00005 -0.00015 0.00107
O2 0.00176 -0.00323 0.00941
O3 0.00006 -0.00071 0.00004
O4 0.00063 -0.00010 -0.00311
O5 0.00246 0.00061 -0.00233
O6 -0.00078 0.00053 -0.00372
O7 0.01167 0.00239 -0.00592
O8 -0.00981 0.00100 0.01459
O9 0.00030 -0.00026 -0.00091
O10 -0.00074 0.00092 -0.00380
O11 0.00086 -0.00411 -0.03014
O12 0.00172 0.00395 -0.00002
O13 0.02771 0.05041 0.09805
O14 0.00152 -0.00469 0.00155
O15 0.00026 0.00032 -0.00271
O16 -0.00040 -0.00098 -0.00250
O17 -0.00230 0.00006 -0.00828
O18 -0.00161 -0.00936 -0.00677
O19 -0.01180 -0.00084 0.01448
O20 0.00483 0.00204 0.01792
O21 -0.00103 0.00053 -0.00308
O22 0.00150 -0.00064 -0.00083
O23 0.00141 -0.00091 -0.00230
O24 -0.00128 0.00141 -0.00148
O25 0.00102 -0.00055 -0.00333
O26 0.00075 -0.00040 0.00545
O27 0.00122 0.00007 -0.00199
O28 -0.00007 -0.00014 0.00011
O29 -0.00079 0.00718 0.00105
O30 -0.00187 -0.00887 -0.00173
O31 -0.00042 -0.00012 0.00190
O32 0.00023 -0.00034 0.00099
O33 -0.00057 0.00086 -0.00337
O34 0.00049 -0.00003 -0.00244
O35 0.00516 -0.00110 0.00738
O36 -0.00228 -0.00056 -0.00019
Zn1 -0.01061 -0.00696 0.01191
Zn2 0.00016 0.00154 0.00415
Zn3 -0.01798 -0.01981 -0.02074
Zn4 0.00181 -0.00132 -0.00422
Zn5 0.00006 0.00046 0.00281
Zn6 -0.00006 0.00140 0.00110
Zn7 0.01220 0.00850 -0.01010
Zn8 0.00154 -0.00214 -0.00426
Ce1 -0.00123 0.00577 0.00588
Ce2 -0.00093 -0.00470 0.00600
Ce3 -0.00539 -0.00138 0.00360
Ce4 -0.01391 -0.01648 -0.03817
Ce5 0.01056 -0.00681 -0.02957
Ce6 0.00081 0.00156 0.00483
Ce7 0.00077 -0.00166 0.00208
Ce8 0.00110 0.00176 0.00210
Ce9 -0.00002 -0.00438 0.00348
Ce10 -0.00117 0.00178 -0.00958
Ce11 0.00043 0.00732 -0.01161
Ce12 0.00205 0.00475 -0.00002
Tl1 -0.00081 -0.00769 -0.01019
Tl2 -0.00060 -0.00019 0.00143
Tl3 -0.00588 -0.00061 -0.00563
Tl4 -0.00395 -0.00195 0.00389
Tl5 0.00254 0.00674 0.00139
Tl6 0.00171 -0.00267 0.00217
Tl7 -0.00117 0.00079 0.00473
Tl8 -0.00193 0.00206 -0.00035

O14 moved by 0.01500 0.00000 0.00004
O1 -0.00040 0.00279 -0.00137
O2 -0.00663 0.00137 -0.00165
O3 -0.00027 -0.00079 0.00242
O4 0.00075 -0.00013 0.00022
O5 0.00206 0.00014 -0.00010
O6 -0.00083 0.00058 -0.00120
O7 0.01129 0.00189 -0.00181
O8 0.00279 0.00088 -0.00060
O9 -0.00042 0.00546 0.00946
O10 -0.00145 -0.00469 0.00788
O11 0.01183 -0.02481 -0.00291
O12 -0.00669 -0.00129 0.00121
O13 -0.00279 -0.00236 -0.00566
O14 -0.13930 -0.00009 0.00456
O15 -0.00501 0.00019 0.00024
O16 0.00435 -0.00111 0.00060
O17 0.01313 0.02182 0.00733
O18 0.00173 -0.00300 0.00077
O19 -0.00779 0.00237 -0.00286
O20 0.00313 -0.00570 0.00294
O21 -0.00083 0.00062 -0.00109
O22 0.00130 -0.00064 0.00118
O23 0.00159 -0.00075 0.00057
O24 -0.00136 0.00139 0.00137
O25 0.00086 -0.00021 0.00172
O26 0.00196 -0.00029 0.00504
O27 0.00071 0.00923 -0.00743
O28 -0.00048 -0.00702 -0.00581
O29 0.00750 -0.00025 0.00370
O30 0.01560 0.00047 0.00288
O31 0.01242 -0.02540 0.00611
O32 0.01421 0.02732 -0.00476
O33 0.02904 0.00078 -0.00124
O34 -0.02031 0.00014 -0.00082
O35 0.00335 0.00233 -0.00210
O36 0.00042 0.00061 -0.00321
Zn1 -0.01072 -0.00707 0.00894
Zn2 0.00087 0.00146 0.00186
Zn3 -0.01502 0.00283 0.00269
Zn4 -0.00043 -0.00178 -0.00064
Zn5 0.00028 0.00000 0.00000
Zn6 -0.00022 0.00242 -0.00198
Zn7 0.01130 0.00672 -0.00663
Zn8 -0.00159 -0.00367 -0.00493
Ce1 0.01510 -0.00248 -0.00747
Ce2 0.00090 0.00035 -0.00653
Ce3 0.00150 -0.00176 -0.00184
Ce4 -0.01547 -0.00944 0.00311
Ce5 0.03154 0.00311 0.00821
Ce6 0.00674 0.00182 -0.00031
Ce7 0.00112 0.00128 0.00038
Ce8 0.02467 -0.00035 -0.00048
Ce9 -0.00592 -0.00374 -0.00187
Ce10 0.02667 -0.00316 -0.00119
Ce11 -0.00967 0.00633 -0.00306
Ce12 -0.00391 0.00465 -0.00579
Tl1 -0.00299 -0.00209 -0.00189
Tl2 0.00007 0.00027 0.00147
Tl3 0.00166 -0.00147 -0.00146
Tl4 -0.00391 -0.00216 0.00293
Tl5 0.00107 0.00613 -0.00064
Tl6 0.00156 -0.00274 -0.00023
Tl7 -0.00104 0.00116 0.00364
Tl8 0.00042 0.00139 -0.00186

O14 moved by -0.01500 0.00000 -0.00004
O1 -0.00021 0.00297 -0.00140
O2 0.01332 0.00061 -0.00156
O3 -0.00029 -0.00083 0.00256
O4 0.00050 0.00012 -0.00066
O5 0.00187 0.00014 0.00024
O6 -0.00046 0.00058 -0.00114
O7 0.01049 0.00174 -0.00204
O8 0.00401 0.00252 0.00027
O9 0.00079 -0.00618 -0.00577
O10 -0.00005 0.00676 -0.00697
O11 -0.01569 0.02632 0.00658
O12 0.00682 -0.00020 0.00043
O13 -0.00355 -0.00111 -0.00274
O14 0.13907 0.00029 0.00304
O15 0.00467 0.00005 -0.00016
O16 -0.00434 -0.00110 0.00021
O17 -0.00961 -0.02190 -0.00801
O18 0.00180 -0.00292 0.00143
O19 -0.00810 0.00243 -0.00403
O20 0.00205 -0.00571 0.00286
O21 -0.00113 0.00064 0.00052
O22 0.00120 -0.00050 0.00276
O23 0.00186 -0.00088 0.00102
O24 -0.00152 0.00130 0.00160
O25 0.00091 -0.00014 0.00192
O26 0.00217 0.00072 0.00179
O27 0.00171 -0.00881 0.00896
O28 0.00037 0.00661 0.01067
O29 -0.00602 0.00003 0.00419
O30 -0.01665 0.00092 -0.00050
O31 -0.01153 0.02476 -0.00482
O32 -0.01544 -0.02805 0.00280
O33 -0.02882 0.00127 0.00057
O34 0.02016 0.00007 0.00198
O35 0.00365 0.00072 0.00111
O36 0.00079 0.00028 -0.00241
Zn1 -0.01093 -0.00697 0.00913
Zn2 0.00074 0.00139 0.00128
Zn3 -0.01566 0.00274 0.00179
Zn4 -0.00068 -0.00251 -0.00010
Zn5 0.00046 0.00001 -0.00001
Zn6 -0.00023 0.00228 -0.00198
Zn7 0.00964 0.00773 -0.00511
Zn8 -0.00178 -0.00363 -0.00503
Ce1 -0.01858 0.00053 0.00266
Ce2 -0.00103 0.00172 0.00385
Ce3 -0.01017 -0.00120 -0.00268
Ce4 0.00875 -0.00931 0.00301
Ce5 -0.02189 -0.00289 0.00415
Ce6 -0.00500 0.00130 -0.00073
Ce7 -0.00087 -0.00063 -0.00522
Ce8 -0.02083 -0.00017 -0.00676
Ce9 0.00590 -0.00390 -0.00229
Ce10 -0.03137 -0.00053 -0.00062
Ce11 0.01403 0.00547 -0.00323
Ce12 0.00773 0.00487 -0.00683
Tl1 -0.00334 -0.00250 -0.00330
Tl2 -0.00003 0.00026 0.00129
Tl3 0.00204 -0.00141 -0.00154
Tl4 -0.00408 -0.00215 0.00282
Tl5 0.00098 0.00614 -0.00080
Tl6 0.00156 -0.00275 -0.00043
Tl7 -0.00084 0.00116 0.00352
Tl8 0.00061 0.00131 -0.00205

O14 moved by 0.00002 0.01500 0.00000
O1 -0.00043 0.00318 -0.00174
O2 0.00311 -0.01990 0.00336
O3 -0.00034 -0.00082 0.00237
O4 0.00054 0.00000 -0.00018
O5 0.00190 0.00019 -0.00014
O6 -0.00065 0.00061 -0.00122
O7 0.01093 0.00193 -0.00218
O8 0.00416 0.02418 0.00097
O9 0.00041 -0.00095 0.00305
O10 -0.00115 0.00128 -0.00096
O11 -0.02530 0.01554 -0.00191
O12 0.00077 0.01359 0.00134
O13 -0.01012 -0.00048 0.00167
O14 -0.00022 -0.11770 0.00269
O15 -0.00012 0.00066 0.00036
O16 -0.00001 -0.00068 0.00070
O17 0.02419 0.01347 -0.00085
O18 0.00178 -0.00261 0.00072
O19 -0.00893 0.00085 -0.00144
O20 0.00203 -0.00063 0.00315
O21 -0.00083 0.00065 -0.00023
O22 0.00116 -0.00053 0.00175
O23 0.00170 -0.00086 0.00064
O24 -0.00145 0.00107 0.00139
O25 0.00086 -0.00019 0.00169
O26 -0.00272 -0.00020 -0.00115
O27 0.00205 0.00064 -0.00090
O28 -0.00042 -0.00086 0.00391
O29 0.00055 0.00585 0.00414
O30 -0.00049 -0.00560 0.00211
O31 -0.02169 0.01281 0.00516
O32 0.02260 0.01393 0.00451
O33 0.00006 0.00058 -0.00059
O34 -0.00009 -0.00950 -0.00060
O35 0.01136 0.00199 -0.00592
O36 0.00079 0.00013 -0.00309
Zn1 -0.01083 -0.00707 0.00911
Zn2 0.00076 0.00137 0.00167
Zn3 -0.01526 -0.00113 0.00263
Zn4 -0.00072 -0.00405 0.00040
Zn5 0.00040 0.00001 0.00012
Zn6 -0.00019 0.00238 -0.00188
Zn7 0.00992 0.00959 -0.00521
Zn8 -0.00175 -0.00361 -0.00474
Ce1 0.00282 0.02629 -0.00029
Ce2 -0.00006 -0.01005 -0.00206
Ce3 -0.00426 -0.00180 -0.00041
Ce4 -0.00156 -0.01028 -0.00196
Ce5 0.00708 0.00506 -0.00457
Ce6 0.00079 0.00213 -0.00155
Ce7 0.00005 -0.01049 -0.00384
Ce8 -0.00199 0.02579 -0.00227
Ce9 0.00003 -0.00344 -0.00252
Ce10 -0.00264 0.01626 0.00155
Ce11 0.00152 0.00473 -0.00187
Ce12 0.00186 0.00476 -0.00556
Tl1 -0.00255 -0.00014 -0.00244
Tl2 0.00012 0.00030 0.00150
Tl3 0.00236 -0.00194 -0.00214
Tl4 -0.00392 -0.00217 0.00302
Tl5 0.00092 0.00603 -0.00079
Tl6 0.00155 -0.00271 -0.00027
Tl7 -0.00095 0.00114 0.00365
Tl8 0.00050 0.00124 -0.00169

O14 moved by -0.00002 -0.01500 0.00000
O1 -0.00019 0.00257 -0.00094
O2 0.00355 0.02179 -0.00632
O3 -0.00024 -0.00081 0.00269
O4 0.00071 0.00000 -0.00017
O5 0.00203 0.00008 0.00037
O6 -0.00064 0.00055 -0.00105
O7 0.01083 0.00168 -0.00155
O8 0.00273 -0.02077 -0.00104
O9 -0.00005 0.00051 0.00073
O10 -0.00037 0.00052 0.00195
O11 0.02087 -0.01457 0.00517
O12 -0.00066 -0.01510 -0.00013
O13 0.00341 -0.00298 -0.00995
O14 0.00054 0.11834 -0.00221
O15 -0.00021 -0.00043 -0.00038
O16 0.00001 -0.00153 0.00004
O17 -0.02006 -0.01396 -0.00019
O18 0.00173 -0.00331 0.00155
O19 -0.00692 0.00397 -0.00548
O20 0.00315 -0.01080 0.00260
O21 -0.00112 0.00062 -0.00025
O22 0.00134 -0.00061 0.00229
O23 0.00176 -0.00078 0.00105
O24 -0.00143 0.00161 0.00167
O25 0.00090 -0.00017 0.00205
O26 0.00719 0.00065 0.00802
O27 0.00041 -0.00061 0.00253
O28 0.00033 0.00078 0.00107
O29 0.00094 -0.00608 0.00363
O30 -0.00061 0.00703 -0.00014
O31 0.02315 -0.01292 -0.00429
O32 -0.02434 -0.01405 -0.00688
O33 0.00013 0.00148 0.00022
O34 -0.00003 0.00968 0.00194
O35 -0.00480 0.00106 0.00501
O36 0.00045 0.00076 -0.00242
Zn1 -0.01082 -0.00698 0.00888
Zn2 0.00086 0.00147 0.00140
Zn3 -0.01537 0.00670 0.00175
Zn4 -0.00046 -0.00021 -0.00122
Zn5 0.00034 0.00001 -0.00019
Zn6 -0.00026 0.00234 -0.00217
Zn7 0.01096 0.00483 -0.00661
Zn8 -0.00163 -0.00370 -0.00529
Ce1 -0.00408 -0.02823 -0.00242
Ce2 0.00008 0.01210 -0.00025
Ce3 -0.00440 -0.00106 -0.00425
Ce4 -0.00510 -0.00830 0.00840
Ce5 0.00272 -0.00363 0.01826
Ce6 0.00095 0.00090 0.00037
Ce7 0.00005 0.01116 -0.00061
Ce8 0.00314 -0.02633 -0.00274
Ce9 -0.00003 -0.00427 -0.00181
Ce10 -0.00201 -0.02166 -0.00147
Ce11 0.00283 0.00690 -0.00400
Ce12 0.00197 0.00485 -0.00724
Tl1 -0.00373 -0.00446 -0.00285
Tl2 -0.00009 0.00024 0.00121
Tl3 0.00136 -0.00095 -0.00091
Tl4 -0.00407 -0.00213 0.00268
Tl5 0.00113 0.00625 -0.00070
Tl6 0.00156 -0.00278 -0.00047
Tl7 -0.00092 0.00118 0.00346
Tl8 0.00054 0.00145 -0.00227

O14 moved by 0.00243 0.00180 0.01469
O1 -0.00033 0.00285 0.00107
O2 0.00060 0.00167 0.04651
O3 -0.00067 -0.00113 0.00524
O4 0.00114 0.00024 0.00259
O5 0.00210 -0.00031 0.00282
O6 -0.00052 0.00063 0.00113
O7 0.01042 0.00113 0.00136
O8 0.00547 0.00329 0.00623
O9 0.00152 0.00649 0.00421
O10 0.00063 -0.00562 0.00241
O11 -0.00595 -0.00671 -0.01481
O12 -0.00095 -0.00002 -0.01035
O13 -0.01091 -0.00107 -0.00234
O14 -0.02073 -0.01201 -0.15191
O15 -0.00071 0.00018 -0.00340
O16 0.00054 -0.00091 -0.00168
O17 0.01326 0.00404 -0.01262
O18 0.00156 -0.00265 0.00282
O19 -0.00549 0.00381 -0.00454
O20 0.00269 -0.00582 0.00113
O21 -0.00160 0.00087 0.00230
O22 0.00007 -0.00064 0.00463
O23 0.00227 -0.00085 0.00525
O24 -0.00140 0.00115 0.00403
O25 0.00046 -0.00038 0.00510
O26 0.00913 -0.00065 0.00362
O27 -0.00010 -0.00614 0.00043
O28 -0.00148 0.00513 0.00238
O29 0.00211 0.00036 0.00033
O30 0.00092 0.00093 -0.00917
O31 0.00468 0.00191 -0.01335
O32 0.00170 0.01184 -0.01670
O33 0.00515 0.00126 0.00725
O34 -0.00516 -0.00098 0.04357
O35 -0.00502 0.00109 -0.00003
O36 0.00185 -0.00009 0.00162
Zn1 -0.01106 -0.00720 0.00634
Zn2 0.00148 0.00133 -0.00086
Zn3 -0.01422 0.00246 0.00022
Zn4 -0.00230 -0.00156 -0.00219
Zn5 0.00050 -0.00001 -0.00227
Zn6 -0.00078 0.00292 -0.00483
Zn7 0.00586 0.00791 -0.00996
Zn8 -0.00184 -0.00353 -0.00696
Ce1 0.00690 0.00031 0.02956
Ce2 0.00165 -0.00061 0.00789
Ce3 -0.00243 0.00608 -0.00874
Ce4 -0.00416 -0.00744 0.01154
Ce5 0.01153 -0.00773 0.02962
Ce6 0.00175 -0.00576 -0.00704
Ce7 -0.00107 -0.00028 0.00931
Ce8 -0.00348 0.00099 0.02959
Ce9 -0.00068 -0.00546 -0.00600
Ce10 0.00191 0.00347 0.02595
Ce11 0.00009 0.00373 0.00838
Ce12 0.00151 0.00700 -0.01031
Tl1 0.00124 -0.00171 -0.00696
Tl2 -0.00036 0.00012 -0.00053
Tl3 0.00233 -0.00214 -0.00268
Tl4 -0.00388 -0.00201 0.00116
Tl5 0.00083 0.00596 -0.00245
Tl6 0.00159 -0.00283 -0.00288
Tl7 -0.00071 0.00143 0.00208
Tl8 0.00059 0.00153 -0.00397

O14 moved by -0.00243 -0.00180 -0.01469
O1 -0.00028 0.00291 -0.00381
O2 0.00595 0.00030 -0.04775
O3 0.00010 -0.00050 -0.00022
O4 0.00010 -0.00025 -0.00298
O5 0.00183 0.00058 -0.00264
O6 -0.00076 0.00053 -0.00344
O7 0.01134 0.00249 -0.00513
O8 0.00140 0.00016 -0.00643
O9 -0.00120 -0.00713 -0.00046
O10 -0.00218 0.00761 -0.00145
O11 0.00231 0.00747 0.01832
O12 0.00110 -0.00144 0.01170
O13 0.00435 -0.00238 -0.00603
O14 0.02212 0.01159 0.15568
O15 0.00039 0.00005 0.00350
O16 -0.00055 -0.00131 0.00251
O17 -0.00980 -0.00474 0.01154
O18 0.00197 -0.00327 -0.00060
O19 -0.01035 0.00102 -0.00243
O20 0.00249 -0.00559 0.00459
O21 -0.00034 0.00040 -0.00282
O22 0.00245 -0.00050 -0.00063
O23 0.00118 -0.00078 -0.00364
O24 -0.00149 0.00153 -0.00100
O25 0.00130 0.00002 -0.00141
O26 -0.00482 0.00107 0.00318
O27 0.00257 0.00630 0.00127
O28 0.00142 -0.00533 0.00266
O29 -0.00064 -0.00059 0.00751
O30 -0.00208 0.00047 0.01139
O31 -0.00399 -0.00173 0.01437
O32 -0.00271 -0.01183 0.01471
O33 -0.00514 0.00079 -0.00776
O34 0.00530 0.00124 -0.04402
O35 0.01181 0.00196 -0.00096
O36 -0.00060 0.00096 -0.00716
Zn1 -0.01058 -0.00684 0.01169
Zn2 0.00013 0.00151 0.00397
Zn3 -0.01643 0.00310 0.00423
Zn4 0.00114 -0.00272 0.00145
Zn5 0.00023 0.00002 0.00223
Zn6 0.00034 0.00179 0.00082
Zn7 0.01496 0.00656 -0.00181
Zn8 -0.00154 -0.00377 -0.00304
Ce1 -0.00992 -0.00222 -0.03361
Ce2 -0.00165 0.00268 -0.01055
Ce3 -0.00628 -0.00914 0.00413
Ce4 -0.00248 -0.01125 -0.00510
Ce5 -0.00190 0.00870 -0.01637
Ce6 -0.00004 0.00899 0.00592
Ce7 0.00121 0.00091 -0.01410
Ce8 0.00537 -0.00149 -0.03526
Ce9 0.00071 -0.00220 0.00170
Ce10 -0.00671 -0.00762 -0.02712
Ce11 0.00431 0.00800 -0.01432
Ce12 0.00235 0.00256 -0.00246
Tl1 -0.00745 -0.00285 0.00170
Tl2 0.00040 0.00041 0.00326
Tl3 0.00140 -0.00075 -0.00032
Tl4 -0.00411 -0.00229 0.00457
Tl5 0.00122 0.00631 0.00099
Tl6 0.00152 -0.00265 0.00218
Tl7 -0.00117 0.00089 0.00505
Tl8 0.00044 0.00118 0.00004

O15 moved by 0.01500 0.00000 0.00004
O1 -0.00033 0.00283 -0.00131
O2 0.00321 0.00106 -0.00134
O3 -0.00040 -0.00083 0.00253
O4 0.00078 -0.00043 0.00101
O5 0.00196 0.00014 -0.00010
O6 -0.00858 0.00107 0.00093
O7 0.01162 0.00192 -0.00123
O8 0.00330 0.00168 -0.00030
O9 0.01519 -0.02562 0.00672
O10 0.01118 0.02317 0.00507
O11 -0.00252 0.00592 -0.00484
O12 -0.01993 -0.00076 -0.00195
O13 -0.00313 -0.00182 -0.00461
O14 -0.00477 0.00011 0.00204
O15 -0.11953 0.00068 -0.00466
O16 0.01714 -0.00118 0.00095
O17 0.00112 -0.00438 0.00579
O18 0.00174 -0.00297 0.00099
O19 -0.00768 0.00248 -0.00328
O20 0.00265 -0.00568 0.00282
O21 -0.00054 0.00128 -0.00192
O22 0.00159 -0.00164 0.00019
O23 0.00145 -0.00109 0.00062
O24 -0.00086 0.00139 0.00148
O25 0.00090 -0.00021 0.00195
O26 0.00217 0.00010 0.00406
O27 0.01351 -0.02517 -0.00135
O28 0.01467 0.02554 -0.00112
O29 0.02165 -0.00014 0.00303
O30 0.00292 0.00069 0.00128
O31 -0.00025 0.00701 0.00766
O32 -0.00093 -0.00681 -0.00787
O33 0.00693 0.00088 -0.00046
O34 -0.00559 -0.00037 0.00055
O35 0.00344 0.00159 -0.00107
O36 0.00058 0.00045 -0.00273
Zn1 -0.01061 -0.00725 0.00760
Zn2 0.00140 0.00155 0.00347
Zn3 -0.01526 0.00277 0.00234
Zn4 -0.00053 -0.00200 -0.00049
Zn5 0.00018 -0.00004 -0.00023
Zn6 -0.00030 0.00263 -0.00224
Zn7 0.01054 0.00715 -0.00604
Zn8 -0.00165 -0.00362 -0.00500
Ce1 0.00040 -0.00025 0.00167
Ce2 0.01017 0.00232 0.00977
Ce3 0.02146 -0.00132 -0.00188
Ce4 -0.00776 -0.00948 0.00331
Ce5 0.00967 -0.00069 0.00683
Ce6 0.02802 0.00246 -0.00102
Ce7 0.01376 -0.00198 -0.00951
Ce8 0.00124 0.00000 -0.00689
Ce9 -0.01234 -0.00376 -0.00222
Ce10 0.00287 -0.00098 -0.00088
Ce11 -0.00284 0.00600 -0.00296
Ce12 -0.00996 0.00510 -0.00594
Tl1 -0.00308 -0.00225 -0.00253
Tl2 0.00000 0.00025 0.00132
Tl3 0.00178 -0.00147 -0.00155
Tl4 -0.00394 -0.00213 0.00283
Tl5 0.00104 0.00612 -0.00074
Tl6 0.00166 -0.00269 -0.00007
Tl7 -0.00109 0.00117 0.00357
Tl8 0.00050 0.00135 -0.00192

O15 moved by -0.01500 0.00000 -0.00004
O1 -0.00029 0.00292 -0.00136
O2 0.00345 0.00094 -0.00128
O3 -0.00017 -0.00079 0.00253
O4 0.00057 0.00042 -0.00140
O5 0.00196 0.00013 0.00033
O6 0.00732 0.00010 -0.00283
O7 0.01018 0.00171 -0.00259
O8 0.00356 0.00171 0.00013
O9 -0.01487 0.02562 -0.00316
O10 -0.01271 -0.02175 -0.00429
O11 -0.00129 -0.00515 0.00837
O12 0.02012 -0.00073 0.00310
O13 -0.00338 -0.00163 -0.00373
O14 0.00491 0.00000 0.00160
O15 0.11934 -0.00060 0.00154
O16 -0.01714 -0.00102 -0.00034
O17 0.00242 0.00372 -0.00665
O18 0.00178 -0.00295 0.00127
O19 -0.00818 0.00233 -0.00358
O20 0.00252 -0.00575 0.00298
O21 -0.00157 -0.00002 0.00139
O22 0.00072 0.00049 0.00382
O23 0.00206 -0.00052 0.00114
O24 -0.00203 0.00130 0.00150
O25 0.00087 -0.00015 0.00178
O26 0.00211 0.00032 0.00281
O27 -0.01105 0.02481 0.00282
O28 -0.01474 -0.02524 0.00590
O29 -0.02018 -0.00009 0.00495
O30 -0.00401 0.00073 0.00088
O31 0.00111 -0.00688 -0.00653
O32 -0.00023 0.00690 0.00578
O33 -0.00674 0.00117 -0.00012
O34 0.00551 0.00057 0.00009
O35 0.00336 0.00146 0.00015
O36 0.00067 0.00043 -0.00277
Zn1 -0.01112 -0.00680 0.01039
Zn2 0.00030 0.00130 -0.00040
Zn3 -0.01539 0.00280 0.00207
Zn4 -0.00062 -0.00227 -0.00032
Zn5 0.00055 0.00005 0.00017
Zn6 -0.00019 0.00209 -0.00178
Zn7 0.01033 0.00730 -0.00578
Zn8 -0.00174 -0.00369 -0.00503
Ce1 -0.00130 -0.00173 -0.00422
Ce2 -0.01249 -0.00031 -0.01066
Ce3 -0.03007 -0.00219 -0.00271
Ce4 0.00108 -0.00917 0.00293
Ce5 0.00009 0.00026 0.00543
Ce6 -0.02631 0.00129 -0.00018
Ce7 -0.01149 0.00259 0.00659
Ce8 -0.00042 -0.00053 0.00197
Ce9 0.01237 -0.00396 -0.00185
Ce10 -0.00761 -0.00204 -0.00105
Ce11 0.00720 0.00570 -0.00316
Ce12 0.01383 0.00451 -0.00659
Tl1 -0.00318 -0.00234 -0.00276
Tl2 0.00003 0.00028 0.00138
Tl3 0.00193 -0.00143 -0.00151
Tl4 -0.00406 -0.00217 0.00286
Tl5 0.00102 0.00616 -0.00074
Tl6 0.00148 -0.00280 -0.00066
Tl7 -0.00078 0.00115 0.00354
Tl8 0.00054 0.00134 -0.00204

O15 moved by 0.00002 0.01500 0.00000
O1 -0.00027 0.00289 -0.00146
O2 0.00338 0.00109 -0.00146
O3 -0.00040 -0.00102 0.00255
O4 -0.00202 -0.00013 -0.00433
O5 0.00200 -0.00080 0.00074
O6 -0.00080 -0.01638 0.00168
O7 0.00980 0.00015 0.00047
O8 0.00341 0.00162 -0.00021
O9 -0.02605 0.01494 0.00587
O10 0.02255 0.01467 -0.00335
O11 -0.00161 0.00058 0.00011
O12 -0.00009 -0.00997 -0.00005
O13 -0.00333 -0.00172 -0.00440
O14 0.00012 0.00059 0.00186
O15 0.00023 -0.12472 -0.00073
O16 0.00003 -0.00752 0.00111
O17 0.00156 -0.00029 -0.00182
O18 0.00176 -0.00296 0.00110
O19 -0.00789 0.00250 -0.00367
O20 0.00258 -0.00593 0.00279
O21 0.00507 -0.00157 -0.00500
O22 -0.00871 -0.00240 0.00849
O23 0.00226 0.02391 0.00370
O24 -0.00179 0.00748 0.00166
O25 0.00079 0.00021 0.00187
O26 0.00206 0.00023 0.00351
O27 -0.02179 0.01624 -0.00597
O28 0.02587 0.01660 0.00789
O29 0.00079 -0.00066 0.00361
O30 -0.00056 0.00114 0.00115
O31 0.00085 -0.00049 0.00192
O32 -0.00104 -0.00038 0.00041
O33 0.00010 0.00691 0.00023
O34 0.00048 0.01770 0.00007
O35 0.00351 0.00148 -0.00042
O36 0.00063 0.00043 -0.00281
Zn1 -0.01109 -0.00479 0.00924
Zn2 0.00104 0.00593 0.00097
Zn3 -0.01533 0.00284 0.00228
Zn4 -0.00058 -0.00211 -0.00031
Zn5 0.00053 -0.00016 -0.00100
Zn6 -0.00062 0.00047 -0.00169
Zn7 0.01040 0.00717 -0.00584
Zn8 -0.00168 -0.00365 -0.00499
Ce1 -0.00054 -0.01172 -0.00181
Ce2 -0.00092 0.02835 -0.00121
Ce3 -0.00066 0.00572 -0.00927
Ce4 -0.00332 -0.00928 0.00391
Ce5 0.00493 -0.00028 0.00769
Ce6 0.00179 0.01038 0.00349
Ce7 0.00154 0.02838 -0.00187
Ce8 0.00045 -0.01199 -0.00277
Ce9 -0.00091 -0.00555 0.00093
Ce10 -0.00236 -0.00124 -0.00200
Ce11 0.00221 0.00616 -0.00339
Ce12 0.00450 0.00303 -0.01035
Tl1 -0.00318 -0.00229 -0.00256
Tl2 0.00002 0.00031 0.00147
Tl3 0.00187 -0.00143 -0.00144
Tl4 -0.00401 -0.00217 0.00271
Tl5 0.00103 0.00611 -0.00074
Tl6 0.00189 -0.00549 -0.00068
Tl7 -0.00096 0.00138 0.00422
Tl8 0.00049 0.00137 -0.00201

O15 moved by -0.00002 -0.01500 0.00000
O1 -0.00034 0.00286 -0.00131
O2 0.00329 0.00091 -0.00124
O3 -0.00016 -0.00061 0.00245
O4 0.00315 0.00010 0.00390
O5 0.00193 0.00108 -0.00060
O6 -0.00050 0.01758 -0.00377
O7 0.01198 0.00348 -0.00425
O8 0.00345 0.00178 -0.00004
O9 0.02578 -0.01546 -0.00191
O10 -0.02469 -0.01279 0.00452
O11 -0.00221 0.00047 0.00335
O12 0.00025 0.00848 0.00100
O13 -0.00317 -0.00173 -0.00401
O14 0.00000 -0.00050 0.00188
O15 -0.00072 0.12519 0.00378
O16 -0.00002 0.00530 -0.00009
O17 0.00198 -0.00015 0.00088
O18 0.00177 -0.00297 0.00111
O19 -0.00796 0.00233 -0.00330
O20 0.00259 -0.00549 0.00291
O21 -0.00685 0.00280 0.00444
O22 0.01149 0.00130 -0.00458
O23 0.00114 -0.02558 -0.00221
O24 -0.00109 -0.00478 0.00136
O25 0.00097 -0.00055 0.00178
O26 0.00223 0.00018 0.00329
O27 0.02482 -0.01611 0.00785
O28 -0.02535 -0.01676 -0.00271
O29 0.00070 0.00042 0.00406
O30 -0.00052 0.00026 0.00107
O31 0.00002 0.00028 -0.00088
O32 -0.00014 0.00013 -0.00258
O33 0.00010 -0.00486 -0.00070
O34 -0.00057 -0.01752 0.00100
O35 0.00329 0.00155 -0.00058
O36 0.00060 0.00045 -0.00278
Zn1 -0.01056 -0.00923 0.00881
Zn2 0.00059 -0.00310 0.00217
Zn3 -0.01533 0.00274 0.00221
Zn4 -0.00057 -0.00217 -0.00042
Zn5 0.00019 0.00017 0.00098
Zn6 0.00021 0.00423 -0.00228
Zn7 0.01046 0.00728 -0.00591
Zn8 -0.00170 -0.00364 -0.00499
Ce1 -0.00022 0.00976 -0.00115
Ce2 0.00030 -0.02630 -0.00124
Ce3 -0.00808 -0.01105 0.00299
Ce4 -0.00336 -0.00945 0.00251
Ce5 0.00482 -0.00027 0.00470
Ce6 -0.00006 -0.00501 -0.00638
Ce7 -0.00078 -0.02775 -0.00268
Ce8 0.00025 0.01147 -0.00251
Ce9 0.00089 -0.00203 -0.00535
Ce10 -0.00240 -0.00167 0.00020
Ce11 0.00216 0.00561 -0.00257
Ce12 -0.00071 0.00643 -0.00252
Tl1 -0.00309 -0.00228 -0.00266
Tl2 0.00002 0.00023 0.00128
Tl3 0.00184 -0.00146 -0.00155
Tl4 -0.00398 -0.00214 0.00304
Tl5 0.00103 0.00616 -0.00069
Tl6 0.00120 0.00002 0.00002
Tl7 -0.00092 0.00094 0.00293
Tl8 0.00054 0.00133 -0.00189

O15 moved by 0.00243 0.00180 0.01469
O1 -0.00043 0.00282 0.00212
O2 0.00277 0.00050 0.00162
O3 0.00005 -0.00081 0.00575
O4 0.00568 -0.00091 -0.00026
O5 0.00101 -0.00016 0.00300
O6 -0.00167 0.00028 0.03610
O7 0.01323 0.00306 -0.00316
O8 0.00382 0.00183 0.00374
O9 0.00529 0.00045 -0.01267
O10 0.00983 0.00307 -0.01383
O11 -0.00317 -0.00497 0.00117
O12 -0.00580 -0.00198 0.04285
O13 -0.00426 -0.00192 -0.00135
O14 -0.00051 0.00049 -0.00167
O15 -0.02265 -0.01661 -0.13626
O16 0.00233 -0.00127 -0.01086
O17 0.00310 -0.00611 0.00176
O18 0.00161 -0.00246 0.00335
O19 -0.00797 0.00208 -0.00010
O20 0.00243 -0.00613 0.00548
O21 -0.00853 -0.00105 -0.00111
O22 -0.00903 0.00047 0.00347
O23 0.00425 0.00184 0.00807
O24 -0.00129 0.00164 -0.00012
O25 0.00105 -0.00029 0.00391
O26 0.00243 0.00055 0.00579
O27 -0.00091 -0.00986 -0.01516
O28 0.00175 0.01069 -0.01356
O29 0.00462 0.00017 0.01158
O30 -0.00016 0.00120 -0.00077
O31 0.00152 0.00871 0.00325
O32 -0.00182 0.00627 -0.00143
O33 0.00157 0.00132 -0.00358
O34 -0.00066 0.00237 -0.01160
O35 0.00270 0.00209 0.00217
O36 0.00124 0.00043 0.00050
Zn1 -0.01650 -0.00639 0.00527
Zn2 0.00680 0.00180 -0.00134
Zn3 -0.01502 0.00260 -0.00058
Zn4 -0.00077 -0.00188 -0.00341
Zn5 0.00077 -0.00033 -0.00114
Zn6 -0.00235 0.00302 -0.00350
Zn7 0.01076 0.00711 -0.00838
Zn8 -0.00183 -0.00396 -0.00712
Ce1 -0.00184 -0.00260 0.01072
Ce2 0.00627 0.00298 0.02762
Ce3 0.00275 -0.00508 0.02449
Ce4 -0.00400 -0.00706 -0.00125
Ce5 0.00683 0.00739 -0.00031
Ce6 0.00533 0.00968 0.02714
Ce7 -0.00137 0.00169 0.02388
Ce8 0.00203 -0.00165 0.00670
Ce9 -0.00114 -0.00567 0.00859
Ce10 -0.00110 -0.00883 -0.00718
Ce11 0.00116 0.00397 -0.00689
Ce12 0.00209 0.00591 0.00378
Tl1 -0.00267 -0.00264 -0.00501
Tl2 -0.00040 0.00028 -0.00060
Tl3 0.00164 -0.00189 -0.00407
Tl4 -0.00449 -0.00231 0.00056
Tl5 0.00096 0.00629 -0.00223
Tl6 0.00266 -0.00329 -0.00215
Tl7 -0.00069 0.00171 0.00244
Tl8 0.00064 0.00124 -0.00411

O15 moved by -0.00243 -0.00180 -0.01469
O1 -0.00019 0.00294 -0.00484
O2 0.00389 0.00149 -0.00428
O3 -0.00063 -0.00082 -0.00074
O4 -0.00443 0.00091 -0.00010
O5 0.00294 0.00043 -0.00281
O6 0.00042 0.00091 -0.03955
O7 0.00853 0.00055 -0.00059
O8 0.00304 0.00157 -0.00391
O9 -0.00471 -0.00126 0.01647
O10 -0.01123 -0.00096 0.01492
O11 -0.00069 0.00590 0.00223
O12 0.00567 0.00042 -0.04018
O13 -0.00227 -0.00154 -0.00702
O14 0.00063 -0.00039 0.00530
O15 0.02125 0.01757 0.13588
O16 -0.00222 -0.00093 0.01157
O17 0.00047 0.00550 -0.00265
O18 0.00191 -0.00346 -0.00111
O19 -0.00787 0.00274 -0.00683
O20 0.00275 -0.00529 0.00026
O21 0.00657 0.00233 0.00061
O22 0.01160 -0.00162 0.00051
O23 -0.00080 -0.00353 -0.00644
O24 -0.00159 0.00103 0.00317
O25 0.00070 -0.00007 -0.00020
O26 0.00188 -0.00013 0.00104
O27 0.00319 0.01020 0.01667
O28 -0.00201 -0.01106 0.01836
O29 -0.00299 -0.00040 -0.00375
O30 -0.00092 0.00021 0.00292
O31 -0.00062 -0.00866 -0.00215
O32 0.00061 -0.00638 -0.00079
O33 -0.00137 0.00072 0.00304
O34 0.00054 -0.00222 0.01252
O35 0.00407 0.00096 -0.00313
O36 -0.00001 0.00045 -0.00605
Zn1 -0.00509 -0.00768 0.01274
Zn2 -0.00523 0.00103 0.00441
Zn3 -0.01563 0.00298 0.00502
Zn4 -0.00039 -0.00240 0.00263
Zn5 -0.00004 0.00034 0.00108
Zn6 0.00191 0.00171 -0.00052
Zn7 0.01011 0.00734 -0.00341
Zn8 -0.00155 -0.00334 -0.00288
Ce1 0.00106 0.00064 -0.01331
Ce2 -0.00728 -0.00095 -0.02939
Ce3 -0.01130 0.00056 -0.03002
Ce4 -0.00270 -0.01162 0.00761
Ce5 0.00296 -0.00773 0.01261
Ce6 -0.00352 -0.00546 -0.02900
Ce7 0.00335 -0.00108 -0.02721
Ce8 -0.00132 0.00109 -0.01163
Ce9 0.00110 -0.00200 -0.01294
Ce10 -0.00362 0.00573 0.00528
Ce11 0.00317 0.00776 0.00088
Ce12 0.00168 0.00367 -0.01661
Tl1 -0.00360 -0.00195 -0.00026
Tl2 0.00044 0.00025 0.00334
Tl3 0.00208 -0.00099 0.00105
Tl4 -0.00350 -0.00199 0.00517
Tl5 0.00110 0.00598 0.00076
Tl6 0.00045 -0.00219 0.00143
Tl7 -0.00119 0.00060 0.00468
Tl8 0.00039 0.00146 0.00017

O16 moved by 0.01500 0.00000 0.00004
O1 -0.00029 0.00290 -0.00132
O2 0.00343 0.00095 -0.00128
O3 -0.00024 -0.00076 0.00222
O4 0.00025 0.00067 -0.00105
O5 0.00157 0.00027 0.00040
O6 0.00026 0.00066 -0.00149
O7 0.00910 -0.00080 -0.00524
O8 0.00351 0.00170 0.00001
O9 0.01420 0.02148 -0.00227
O10 0.01050 -0.01828 -0.00359
O11 -0.00139 -0.00459 0.00768
O12 0.02129 -0.00062 0.00203
O13 -0.00329 -0.00164 -0.00375
O14 0.00441 0.00003 0.00166
O15 0.01698 0.00013 -0.00061
O16 -0.10024 0.00049 0.00177
O17 0.00191 0.00319 -0.00591
O18 0.00177 -0.00295 0.00126
O19 -0.00817 0.00233 -0.00349
O20 0.00250 -0.00575 0.00310
O21 -0.00041 -0.00153 0.00165
O22 0.00226 0.00117 0.00368
O23 0.00238 -0.00079 0.00080
O24 -0.00162 0.00150 0.00196
O25 0.00101 -0.00037 0.00156
O26 0.00202 0.00032 0.00292
O27 0.01228 0.02082 0.00238
O28 0.01366 -0.02215 0.00511
O29 -0.01441 -0.00012 0.00584
O30 -0.00369 0.00074 0.00083
O31 0.00060 -0.00602 -0.00568
O32 -0.00031 0.00631 0.00502
O33 -0.00540 0.00165 -0.00070
O34 0.00578 0.00019 0.00055
O35 0.00344 0.00146 0.00011
O36 0.00068 0.00046 -0.00273
Zn1 -0.01162 -0.00730 0.01031
Zn2 0.00010 0.00122 0.00002
Zn3 -0.01544 0.00280 0.00208
Zn4 -0.00057 -0.00225 -0.00035
Zn5 0.00082 0.00003 0.00078
Zn6 -0.00021 0.00216 -0.00192
Zn7 0.01036 0.00729 -0.00582
Zn8 -0.00174 -0.00368 -0.00497
Ce1 -0.00034 -0.00174 -0.00396
Ce2 0.00105 -0.00008 -0.01450
Ce3 -0.01626 -0.00182 -0.00188
Ce4 0.00052 -0.00890 0.00268
Ce5 0.00050 -0.00010 0.00567
Ce6 -0.01138 0.00157 0.00006
Ce7 0.00073 0.00207 0.01087
Ce8 0.00039 -0.00051 0.00180
Ce9 0.02474 -0.00326 -0.00129
Ce10 -0.00716 -0.00172 -0.00095
Ce11 0.00660 0.00539 -0.00342
Ce12 0.02557 0.00545 -0.00831
Tl1 -0.00318 -0.00234 -0.00276
Tl2 -0.00002 0.00023 0.00136
Tl3 0.00191 -0.00143 -0.00156
Tl4 -0.00421 -0.00215 0.00285
Tl5 0.00103 0.00616 -0.00071
Tl6 0.00155 -0.00271 -0.00078
Tl7 -0.00069 0.00112 0.00350
Tl8 0.00053 0.00134 -0.00210

O16 moved by -0.01500 0.00000 -0.00004
O1 -0.00033 0.00285 -0.00137
O2 0.00323 0.00104 -0.00133
O3 -0.00035 -0.00087 0.00285
O4 0.00086 -0.00069 0.00072
O5 0.00238 0.00000 -0.00017
O6 -0.00155 0.00051 -0.00087
O7 0.01254 0.00441 0.00164
O8 0.00335 0.00169 -0.00016
O9 -0.01378 -0.02153 0.00586
O10 -0.01201 0.01975 0.00440
O11 -0.00247 0.00537 -0.00414
O12 -0.02115 -0.00088 -0.00047
O13 -0.00324 -0.00181 -0.00458
O14 -0.00428 0.00007 0.00199
O15 -0.01731 0.00012 0.00047
O16 0.10014 -0.00289 -0.00336
O17 0.00167 -0.00385 0.00504
O18 0.00175 -0.00297 0.00100
O19 -0.00769 0.00249 -0.00339
O20 0.00268 -0.00567 0.00268
O21 -0.00135 0.00281 -0.00212
O22 0.00044 -0.00231 0.00034
O23 0.00106 -0.00085 0.00078
O24 -0.00129 0.00118 0.00122
O25 0.00074 0.00003 0.00219
O26 0.00228 0.00011 0.00395
O27 -0.00985 -0.02111 -0.00088
O28 -0.01376 0.02243 -0.00031
O29 0.01585 -0.00011 0.00178
O30 0.00260 0.00068 0.00132
O31 0.00030 0.00613 0.00680
O32 -0.00089 -0.00623 -0.00712
O33 0.00559 0.00039 -0.00007
O34 -0.00587 0.00001 0.00025
O35 0.00333 0.00158 -0.00103
O36 0.00056 0.00041 -0.00277
Zn1 -0.00997 -0.00673 0.00768
Zn2 0.00148 0.00161 0.00306
Zn3 -0.01521 0.00277 0.00233
Zn4 -0.00059 -0.00203 -0.00046
Zn5 -0.00010 -0.00003 -0.00090
Zn6 -0.00019 0.00257 -0.00212
Zn7 0.01050 0.00715 -0.00601
Zn8 -0.00165 -0.00362 -0.00506
Ce1 -0.00036 -0.00025 0.00139
Ce2 0.00061 0.00210 0.01324
Ce3 0.00753 -0.00112 -0.00250
Ce4 -0.00720 -0.00979 0.00360
Ce5 0.00927 -0.00029 0.00654
Ce6 0.01308 0.00153 -0.00095
Ce7 -0.00223 -0.00145 -0.01425
Ce8 0.00023 -0.00002 -0.00673
Ce9 -0.02473 -0.00406 -0.00303
Ce10 0.00241 -0.00134 -0.00102
Ce11 -0.00224 0.00636 -0.00265
Ce12 -0.02178 0.00388 -0.00441
Tl1 -0.00308 -0.00225 -0.00252
Tl2 0.00005 0.00030 0.00134
Tl3 0.00180 -0.00146 -0.00150
Tl4 -0.00378 -0.00215 0.00285
Tl5 0.00103 0.00611 -0.00078
Tl6 0.00153 -0.00277 0.00004
Tl7 -0.00118 0.00120 0.00360
Tl8 0.00051 0.00135 -0.00186

O16 moved by 0.00002 0.01500 0.00000
O1 -0.00028 0.00291 -0.00136
O2 0.00338 0.00127 -0.00138
O3 -0.00089 -0.00159 0.00349
O4 0.00782 -0.00104 -0.00825
O5 0.00287 -0.00127 0.00088
O6 -0.00130 -0.00534 -0.00079
O7 0.00323 -0.00497 0.01331
O8 0.00343 0.00145 -0.00013
O9 0.02372 0.01097 0.00675
O10 -0.02264 0.01180 -0.00404
O11 -0.00240 0.00062 0.00029
O12 0.00009 -0.00136 0.00043
O13 -0.00318 -0.00172 -0.00435
O14 0.00006 0.00047 0.00201
O15 -0.00023 -0.00629 0.00075
O16 0.00163 -0.14241 -0.00042
O17 0.00209 -0.00021 -0.00174
O18 0.00180 -0.00296 0.00116
O19 -0.00793 0.00247 -0.00353
O20 0.00259 -0.00586 0.00284
O21 -0.01280 -0.00205 -0.00918
O22 0.01342 -0.00134 0.00938
O23 0.00231 0.00469 0.00132
O24 -0.00135 0.03491 0.00281
O25 0.00040 0.00119 0.00236
O26 0.00224 0.00024 0.00356
O27 0.02185 0.01265 -0.00619
O28 -0.02502 0.01344 0.00907
O29 0.00078 -0.00754 0.00299
O30 -0.00055 0.00122 0.00125
O31 -0.00002 -0.00063 0.00202
O32 -0.00011 -0.00053 0.00045
O33 -0.00048 0.01963 -0.00001
O34 -0.00012 0.00703 0.00077
O35 0.00329 0.00149 -0.00034
O36 0.00050 0.00027 -0.00279
Zn1 -0.00890 -0.00187 0.00872
Zn2 0.00050 0.00732 0.00147
Zn3 -0.01533 0.00286 0.00221
Zn4 -0.00058 -0.00210 -0.00039
Zn5 -0.00039 -0.00079 -0.00355
Zn6 -0.00023 -0.00109 -0.00128
Zn7 0.01041 0.00716 -0.00589
Zn8 -0.00170 -0.00363 -0.00520
Ce1 -0.00042 -0.01133 -0.00205
Ce2 0.00158 0.02782 -0.00099
Ce3 -0.00640 -0.00238 -0.00569
Ce4 -0.00334 -0.00946 0.00458
Ce5 0.00485 -0.00026 0.00685
Ce6 0.00251 0.00157 0.00247
Ce7 -0.00190 0.02853 -0.00184
Ce8 0.00036 -0.01202 -0.00309
Ce9 0.00057 0.00738 0.00017
Ce10 -0.00233 -0.00132 -0.00159
Ce11 0.00219 0.00613 -0.00434
Ce12 0.00292 0.01814 -0.01477
Tl1 -0.00316 -0.00231 -0.00261
Tl2 0.00023 0.00053 0.00159
Tl3 0.00187 -0.00144 -0.00147
Tl4 -0.00377 -0.00215 0.00263
Tl5 0.00100 0.00609 -0.00086
Tl6 0.00176 -0.00613 -0.00058
Tl7 -0.00104 0.00165 0.00437
Tl8 0.00048 0.00135 -0.00208

O16 moved by -0.00002 -0.01500 0.00000
O1 -0.00033 0.00284 -0.00141
O2 0.00329 0.00073 -0.00132
O3 0.00033 -0.00003 0.00147
O4 -0.00641 0.00101 0.00776
O5 0.00106 0.00155 -0.00074
O6 0.00000 0.00649 -0.00148
O7 0.01868 0.00882 -0.01729
O8 0.00342 0.00194 -0.00011
O9 -0.02288 -0.01157 -0.00280
O10 0.02159 -0.00986 0.00520
O11 -0.00146 0.00042 0.00316
O12 0.00004 -0.00015 0.00083
O13 -0.00334 -0.00173 -0.00407
O14 0.00006 -0.00038 0.00171
O15 -0.00011 0.00652 -0.00050
O16 -0.00146 0.14039 0.00467
O17 0.00149 -0.00023 0.00080
O18 0.00173 -0.00297 0.00105
O19 -0.00791 0.00236 -0.00345
O20 0.00259 -0.00555 0.00284
O21 0.01060 0.00323 0.00855
O22 -0.01117 0.00024 -0.00548
O23 0.00114 -0.00632 0.00031
O24 -0.00151 -0.03223 0.00007
O25 0.00138 -0.00154 0.00129
O26 0.00206 0.00018 0.00323
O27 -0.01987 -0.01244 0.00807
O28 0.02441 -0.01367 -0.00388
O29 0.00069 0.00730 0.00439
O30 -0.00053 0.00018 0.00098
O31 0.00092 0.00043 -0.00098
O32 -0.00109 0.00028 -0.00262
O33 0.00069 -0.01758 -0.00029
O34 0.00003 -0.00683 0.00014
O35 0.00349 0.00154 -0.00067
O36 0.00073 0.00062 -0.00281
Zn1 -0.01278 -0.01216 0.00933
Zn2 0.00112 -0.00447 0.00165
Zn3 -0.01532 0.00272 0.00228
Zn4 -0.00058 -0.00218 -0.00034
Zn5 0.00113 0.00081 0.00355
Zn6 -0.00024 0.00578 -0.00269
Zn7 0.01044 0.00729 -0.00587
Zn8 -0.00168 -0.00366 -0.00477
Ce1 -0.00045 0.00936 -0.00088
Ce2 -0.00092 -0.02575 -0.00135
Ce3 -0.00223 -0.00069 0.00095
Ce4 -0.00334 -0.00933 0.00187
Ce5 0.00490 -0.00022 0.00552
Ce6 -0.00076 0.00165 -0.00374
Ce7 0.00136 -0.02792 -0.00262
Ce8 0.00042 0.01150 -0.00218
Ce9 -0.00051 -0.01236 -0.00637
Ce10 -0.00242 -0.00165 -0.00023
Ce11 0.00218 0.00570 -0.00158
Ce12 0.00082 -0.01155 0.00044
Tl1 -0.00310 -0.00226 -0.00261
Tl2 -0.00020 0.00000 0.00116
Tl3 0.00185 -0.00145 -0.00151
Tl4 -0.00423 -0.00216 0.00312
Tl5 0.00106 0.00618 -0.00058
Tl6 0.00138 0.00064 -0.00007
Tl7 -0.00084 0.00066 0.00279
Tl8 0.00055 0.00135 -0.00182

O16 moved by 0.00243 0.00180 0.01469
O1 -0.00077 0.00295 0.00169
O2 0.00277 0.00075 0.00117
O3 -0.00126 -0.00145 0.00598
O4 -0.00463 -0.00102 0.00213
O5 0.00286 -0.00070 0.00347
O6 -0.00049 0.00040 -0.00382
O7 0.00399 0.00498 0.01270
O8 0.00348 0.00162 0.00207
O9 0.00062 0.00838 -0.01274
O10 -0.00632 -0.00463 -0.01428
O11 -0.00044 -0.00646 0.00347
O12 0.00338 -0.00069 0.00825
O13 -0.00280 -0.00188 -0.00129
O14 0.00097 0.00042 -0.00035
O15 0.00330 -0.00005 -0.01143
O16 -0.01366 -0.01987 -0.09951
O17 0.00054 -0.00451 -0.00021
O18 0.00166 -0.00255 0.00332
O19 -0.00845 0.00175 0.00042
O20 0.00208 -0.00622 0.00711
O21 0.00783 -0.00241 0.00325
O22 0.01245 0.00177 0.00474
O23 0.00109 -0.00088 -0.00080
O24 -0.00241 0.00405 0.00909
O25 -0.00040 0.00073 0.00552
O26 0.00108 0.00059 0.00569
O27 0.00646 -0.00238 -0.01304
O28 0.00292 0.00292 -0.01164
O29 -0.00036 -0.00024 0.04279
O30 -0.00134 0.00137 -0.00201
O31 -0.00107 0.00612 0.00093
O32 0.00105 0.00830 0.00085
O33 -0.00123 0.00307 -0.01383
O34 0.00062 0.00060 -0.00285
O35 0.00426 0.00207 0.00248
O36 0.00104 0.00027 0.00037
Zn1 -0.00736 -0.00549 0.00567
Zn2 -0.00163 0.00120 -0.00167
Zn3 -0.01562 0.00267 -0.00046
Zn4 -0.00003 -0.00188 -0.00328
Zn5 -0.00025 -0.00049 -0.00516
Zn6 0.00209 0.00262 -0.00378
Zn7 0.01100 0.00714 -0.00826
Zn8 -0.00181 -0.00392 -0.00718
Ce1 0.00168 -0.00283 0.00935
Ce2 -0.01126 0.00266 0.01847
Ce3 -0.00886 -0.00060 0.00812
Ce4 -0.00288 -0.00247 -0.00425
Ce5 0.00458 0.00244 0.00225
Ce6 -0.00244 0.00071 0.01038
Ce7 0.01168 0.00246 0.02117
Ce8 -0.00176 -0.00173 0.00785
Ce9 0.00393 -0.00723 0.02304
Ce10 -0.00276 -0.00411 -0.00446
Ce11 0.00276 -0.00133 -0.01062
Ce12 0.00388 0.01269 0.01876
Tl1 -0.00279 -0.00271 -0.00499
Tl2 -0.00007 0.00042 -0.00027
Tl3 0.00158 -0.00177 -0.00424
Tl4 -0.00346 -0.00220 0.00131
Tl5 0.00100 0.00632 -0.00247
Tl6 0.00003 -0.00275 -0.00263
Tl7 -0.00065 0.00172 0.00194
Tl8 0.00051 0.00119 -0.00416

O16 moved by -0.00243 -0.00180 -0.01469
O1 0.00015 0.00281 -0.00441
O2 0.00390 0.00125 -0.00383
O3 0.00069 -0.00017 -0.00096
O4 0.00585 0.00102 -0.00248
O5 0.00106 0.00098 -0.00327
O6 -0.00080 0.00078 0.00153
O7 0.01791 -0.00146 -0.01668
O8 0.00338 0.00177 -0.00227
O9 -0.00044 -0.00906 0.01638
O10 0.00464 0.00670 0.01523
O11 -0.00339 0.00732 0.00001
O12 -0.00315 -0.00081 -0.00683
O13 -0.00370 -0.00158 -0.00708
O14 -0.00083 -0.00032 0.00400
O15 -0.00355 0.00031 0.01139
O16 0.01286 0.01850 0.09900
O17 0.00300 0.00396 -0.00075
O18 0.00186 -0.00337 -0.00108
O19 -0.00741 0.00306 -0.00733
O20 0.00309 -0.00520 -0.00134
O21 -0.00980 0.00374 -0.00376
O22 -0.01003 -0.00296 -0.00076
O23 0.00236 -0.00076 0.00244
O24 -0.00050 -0.00144 -0.00602
O25 0.00216 -0.00110 -0.00183
O26 0.00320 -0.00017 0.00114
O27 -0.00385 0.00276 0.01469
O28 -0.00279 -0.00337 0.01658
O29 0.00177 -0.00003 -0.03388
O30 0.00023 0.00005 0.00414
O31 0.00194 -0.00618 0.00009
O32 -0.00221 -0.00832 -0.00300
O33 0.00141 -0.00107 0.01336
O34 -0.00069 -0.00041 0.00370
O35 0.00254 0.00098 -0.00343
O36 0.00020 0.00061 -0.00591
Zn1 -0.01431 -0.00859 0.01235
Zn2 0.00327 0.00163 0.00479
Zn3 -0.01504 0.00291 0.00490
Zn4 -0.00112 -0.00240 0.00251
Zn5 0.00099 0.00051 0.00515
Zn6 -0.00254 0.00211 -0.00024
Zn7 0.00987 0.00731 -0.00353
Zn8 -0.00157 -0.00338 -0.00282
Ce1 -0.00250 0.00086 -0.01193
Ce2 0.01253 -0.00063 -0.01997
Ce3 0.00020 -0.00237 -0.01280
Ce4 -0.00379 -0.01613 0.01058
Ce5 0.00516 -0.00286 0.01007
Ce6 0.00418 0.00242 -0.01158
Ce7 -0.01233 -0.00181 -0.02516
Ce8 0.00250 0.00119 -0.01279
Ce9 -0.00389 0.00046 -0.02784
Ce10 -0.00202 0.00109 0.00259
Ce11 0.00162 0.01297 0.00456
Ce12 -0.00001 -0.00454 -0.03220
Tl1 -0.00348 -0.00187 -0.00027
Tl2 0.00010 0.00011 0.00300
Tl3 0.00213 -0.00111 0.00121
Tl4 -0.00454 -0.00210 0.00442
Tl5 0.00106 0.00595 0.00100
Tl6 0.00308 -0.00273 0.00193
Tl7 -0.00123 0.00060 0.00519
Tl8 0.00052 0.00150 0.00022

O17 moved by 0.01500 0.00000 0.00004
O1 -0.00115 0.00315 -0.00152
O2 0.00233 0.01463 -0.01171
O3 -0.00043 -0.00084 0.00263
O4 0.00075 0.00001 -0.00016
O5 0.00201 0.00006 0.00024
O6 -0.00063 0.00063 -0.00093
O7 0.01093 0.00176 -0.00182
O8 0.00245 -0.00967 -0.00817
O9 0.00059 -0.00029 0.00215
O10 -0.00024 0.00095 0.00092
O11 0.02106 0.00004 0.00401
O12 0.01361 -0.02405 0.00990
O13 0.02661 -0.00187 -0.00491
O14 0.01148 0.02194 0.00887
O15 -0.00074 -0.00011 0.00152
O16 0.00005 -0.00082 -0.00090
O17 -0.14261 0.00006 -0.00701
O18 0.00230 -0.00288 0.00043
O19 -0.01534 -0.00400 0.01236
O20 0.00110 0.00558 0.01139
O21 -0.00120 0.00063 -0.00025
O22 0.00108 -0.00056 0.00211
O23 0.00175 -0.00086 0.00101
O24 -0.00138 0.00144 0.00142
O25 0.00088 -0.00023 0.00179
O26 -0.00490 0.00044 0.00345
O27 -0.00655 0.00041 0.00073
O28 -0.00068 -0.00028 0.00224
O29 0.01567 0.02278 -0.00342
O30 0.01071 -0.02354 -0.00326
O31 -0.00581 -0.00025 0.00075
O32 0.00589 -0.00003 -0.00155
O33 0.00038 0.00051 -0.00181
O34 -0.00069 0.00032 0.00172
O35 0.01006 0.00183 -0.00021
O36 -0.00034 0.00005 -0.00322
Zn1 -0.01086 -0.00703 0.00890
Zn2 0.00087 0.00142 0.00149
Zn3 -0.01931 0.00286 0.00340
Zn4 0.00524 -0.00232 -0.00007
Zn5 0.00036 0.00005 -0.00006
Zn6 -0.00028 0.00235 -0.00204
Zn7 0.01624 0.00922 -0.00435
Zn8 -0.00157 -0.00354 -0.00478
Ce1 -0.01100 -0.00163 -0.00249
Ce2 -0.01254 0.00167 -0.00218
Ce3 -0.00395 -0.00153 -0.00356
Ce4 0.01277 -0.01257 -0.00228
Ce5 0.01541 -0.00009 0.00831
Ce6 0.00112 0.00163 -0.00120
Ce7 0.02760 -0.00069 -0.00227
Ce8 0.02722 0.00057 -0.00188
Ce9 -0.00004 -0.00383 -0.00161
Ce10 -0.00187 -0.00179 0.00107
Ce11 0.00144 0.00453 -0.00729
Ce12 0.00184 0.00473 -0.00513
Tl1 -0.00595 -0.00248 -0.00057
Tl2 0.00011 0.00045 0.00128
Tl3 0.00010 -0.00233 -0.00458
Tl4 -0.00393 -0.00215 0.00274
Tl5 0.00108 0.00600 -0.00045
Tl6 0.00157 -0.00274 -0.00046
Tl7 -0.00090 0.00112 0.00356
Tl8 0.00025 0.00104 -0.00212

O17 moved by -0.01500 0.00000 -0.00004
O1 0.00053 0.00261 -0.00116
O2 0.00436 -0.01294 0.00918
O3 -0.00014 -0.00079 0.00244
O4 0.00050 -0.00001 -0.00020
O5 0.00193 0.00020 0.00000
O6 -0.00066 0.00053 -0.00134
O7 0.01082 0.00184 -0.00189
O8 0.00450 0.01330 0.00806
O9 -0.00025 -0.00027 0.00157
O10 -0.00129 0.00097 -0.00001
O11 -0.02497 0.00086 -0.00080
O12 -0.01346 0.02305 -0.00875
O13 -0.03315 -0.00153 -0.00328
O14 -0.01127 -0.02228 -0.00543
O15 0.00054 0.00032 -0.00144
O16 -0.00017 -0.00141 0.00172
O17 0.14648 -0.00078 0.00258
O18 0.00122 -0.00303 0.00183
O19 -0.00072 0.00871 -0.01909
O20 0.00399 -0.01677 -0.00554
O21 -0.00076 0.00064 -0.00023
O22 0.00143 -0.00059 0.00195
O23 0.00171 -0.00076 0.00067
O24 -0.00150 0.00125 0.00164
O25 0.00088 -0.00012 0.00195
O26 0.00920 -0.00001 0.00333
O27 0.00902 -0.00019 0.00137
O28 0.00061 0.00005 0.00287
O29 -0.01417 -0.02254 0.01100
O30 -0.01183 0.02447 0.00525
O31 0.00670 0.00019 0.00011
O32 -0.00707 -0.00006 -0.00066
O33 -0.00035 0.00156 0.00130
O34 0.00073 -0.00010 -0.00084
O35 -0.00328 0.00122 -0.00076
O36 0.00158 0.00082 -0.00227
Zn1 -0.01079 -0.00701 0.00909
Zn2 0.00075 0.00143 0.00158
Zn3 -0.01133 0.00268 0.00100
Zn4 -0.00640 -0.00197 -0.00072
Zn5 0.00038 -0.00004 -0.00003
Zn6 -0.00017 0.00237 -0.00201
Zn7 0.00461 0.00527 -0.00745
Zn8 -0.00182 -0.00377 -0.00525
Ce1 0.01019 -0.00029 0.00001
Ce2 0.01250 0.00035 -0.00014
Ce3 -0.00483 -0.00146 -0.00113
Ce4 -0.01641 -0.00611 0.01039
Ce5 -0.00878 -0.00033 0.00616
Ce6 0.00056 0.00151 0.00003
Ce7 -0.02746 0.00212 -0.00275
Ce8 -0.02649 -0.00188 -0.00346
Ce9 0.00009 -0.00383 -0.00273
Ce10 -0.00298 -0.00124 -0.00275
Ce11 0.00301 0.00718 0.00141
Ce12 0.00211 0.00483 -0.00772
Tl1 -0.00028 -0.00208 -0.00473
Tl2 -0.00009 0.00008 0.00141
Tl3 0.00361 -0.00058 0.00150
Tl4 -0.00406 -0.00215 0.00295
Tl5 0.00098 0.00627 -0.00104
Tl6 0.00154 -0.00275 -0.00029
Tl7 -0.00098 0.00120 0.00354
Tl8 0.00079 0.00165 -0.00184

O17 moved by 0.00002 0.01500 0.00000
O1 -0.00028 0.00282 -0.00089
O2 0.00482 0.00088 -0.00291
O3 -0.00027 -0.00078 0.00244
O4 0.00061 0.00011 -0.00027
O5 0.00199 0.00013 0.00004
O6 -0.00056 0.00051 -0.00161
O7 0.01085 0.00157 -0.00204
O8 0.00101 0.00272 0.00221
O9 0.00012 0.00308 0.00178
O10 -0.00081 -0.00227 0.00039
O11 -0.00130 -0.00421 0.00149
O12 -0.02163 0.01160 0.00062
O13 -0.00332 -0.00218 -0.00454
O14 0.02168 0.01372 0.00109
O15 -0.00426 0.00004 -0.00525
O16 0.00359 -0.00111 -0.00454
O17 0.00204 -0.08756 0.00259
O18 0.00156 -0.00288 0.00151
O19 -0.00992 0.00099 -0.00633
O20 0.00426 -0.00498 0.00514
O21 -0.00101 0.00069 -0.00028
O22 0.00123 -0.00064 0.00204
O23 0.00173 -0.00086 0.00126
O24 -0.00140 0.00135 0.00195
O25 0.00092 -0.00022 0.00190
O26 0.00221 0.00138 0.00317
O27 0.00125 -0.01523 0.00203
O28 0.00015 0.01560 0.00289
O29 0.02123 0.01225 0.00529
O30 -0.01849 0.01321 -0.00289
O31 0.00047 0.01612 0.00062
O32 -0.00036 0.00605 -0.00092
O33 -0.00542 0.00115 0.00507
O34 0.00370 -0.00001 0.00571
O35 0.00339 0.00241 -0.00066
O36 0.00065 0.00063 -0.00303
Zn1 -0.01076 -0.00707 0.00918
Zn2 0.00072 0.00145 0.00166
Zn3 -0.01471 0.00276 0.00166
Zn4 -0.00069 -0.00322 -0.00199
Zn5 0.00037 0.00005 0.00004
Zn6 -0.00025 0.00230 -0.00211
Zn7 0.01019 0.00640 -0.00458
Zn8 -0.00171 -0.00385 -0.00506
Ce1 -0.00161 -0.00097 -0.00457
Ce2 0.00053 0.00121 0.00290
Ce3 -0.00445 0.00241 -0.00238
Ce4 -0.00284 0.01313 0.00217
Ce5 0.00460 0.02379 0.00670
Ce6 0.00082 -0.00232 -0.00044
Ce7 0.00098 -0.00102 0.01291
Ce8 0.00050 -0.00373 -0.01960
Ce9 -0.00004 -0.00759 -0.00221
Ce10 -0.00235 -0.01325 -0.00008
Ce11 0.00145 -0.00628 -0.00335
Ce12 0.00207 0.00853 -0.00671
Tl1 -0.00346 -0.00239 -0.00232
Tl2 0.00004 0.00027 0.00145
Tl3 0.00194 -0.00074 -0.00150
Tl4 -0.00407 -0.00212 0.00280
Tl5 0.00107 0.00630 -0.00084
Tl6 0.00156 -0.00275 -0.00033
Tl7 -0.00094 0.00110 0.00361
Tl8 0.00061 0.00134 -0.00199

O17 moved by -0.00002 -0.01500 0.00000
O1 -0.00033 0.00293 -0.00188
O2 0.00185 0.00131 0.00021
O3 -0.00029 -0.00084 0.00254
O4 0.00064 -0.00012 -0.00016
O5 0.00195 0.00014 0.00011
O6 -0.00073 0.00064 -0.00074
O7 0.01093 0.00205 -0.00178
O8 0.00583 0.00051 -0.00242
O9 0.00022 -0.00365 0.00200
O10 -0.00073 0.00420 0.00062
O11 -0.00251 0.00515 0.00223
O12 0.02128 -0.01307 0.00090
O13 -0.00319 -0.00132 -0.00400
O14 -0.02208 -0.01372 0.00269
O15 0.00381 0.00018 0.00525
O16 -0.00348 -0.00112 0.00529
O17 0.00160 0.08715 -0.00157
O18 0.00196 -0.00305 0.00070
O19 -0.00592 0.00392 -0.00077
O20 0.00093 -0.00660 0.00059
O21 -0.00095 0.00057 -0.00029
O22 0.00128 -0.00051 0.00193
O23 0.00172 -0.00076 0.00032
O24 -0.00148 0.00135 0.00104
O25 0.00085 -0.00014 0.00175
O26 0.00207 -0.00096 0.00372
O27 0.00121 0.01545 -0.00018
O28 -0.00023 -0.01584 0.00193
O29 -0.01930 -0.01245 0.00264
O30 0.01781 -0.01183 0.00522
O31 0.00040 -0.01616 0.00061
O32 -0.00082 -0.00615 -0.00119
O33 0.00577 0.00092 -0.00566
O34 -0.00391 0.00023 -0.00491
O35 0.00341 0.00062 -0.00027
O36 0.00058 0.00026 -0.00256
Zn1 -0.01089 -0.00697 0.00888
Zn2 0.00089 0.00140 0.00149
Zn3 -0.01594 0.00286 0.00280
Zn4 -0.00047 -0.00102 0.00124
Zn5 0.00036 -0.00004 -0.00005
Zn6 -0.00020 0.00240 -0.00186
Zn7 0.01065 0.00800 -0.00719
Zn8 -0.00167 -0.00345 -0.00492
Ce1 0.00083 -0.00110 0.00174
Ce2 -0.00055 0.00095 -0.00556
Ce3 -0.00424 -0.00540 -0.00216
Ce4 -0.00368 -0.03176 0.00415
Ce5 0.00492 -0.02424 0.00555
Ce6 0.00095 0.00546 -0.00058
Ce7 -0.00080 0.00290 -0.01861
Ce8 0.00030 0.00185 0.01354
Ce9 0.00000 -0.00008 -0.00197
Ce10 -0.00235 0.01025 -0.00204
Ce11 0.00288 0.01805 -0.00288
Ce12 0.00177 0.00102 -0.00598
Tl1 -0.00282 -0.00221 -0.00291
Tl2 -0.00001 0.00026 0.00130
Tl3 0.00178 -0.00212 -0.00147
Tl4 -0.00393 -0.00219 0.00295
Tl5 0.00099 0.00596 -0.00060
Tl6 0.00155 -0.00274 -0.00034
Tl7 -0.00094 0.00122 0.00354
Tl8 0.00042 0.00136 -0.00193

O17 moved by 0.00243 0.00180 0.01469
O1 -0.00092 0.00329 0.00155
O2 0.00143 -0.00628 -0.00023
O3 -0.00088 -0.00107 0.00530
O4 0.00059 0.00017 0.00203
O5 0.00205 -0.00043 0.00303
O6 -0.00045 0.00019 0.00129
O7 0.00977 0.00090 0.00195
O8 0.00059 0.00936 0.00156
O9 0.00040 0.00014 0.00011
O10 -0.00042 0.00051 -0.00263
O11 0.00026 -0.00086 -0.01297
O12 0.00746 -0.00253 -0.01175
O13 0.00175 -0.00025 0.00323
O14 0.01211 0.00501 -0.01029
O15 0.00532 -0.00124 0.00102
O16 -0.00491 -0.00229 0.00092
O17 -0.02665 -0.00842 -0.09550
O18 0.00170 -0.00220 0.00269
O19 -0.00556 -0.00325 0.01225
O20 0.00401 0.00535 0.00714
O21 -0.00102 0.00065 0.00231
O22 0.00093 -0.00061 0.00642
O23 0.00203 -0.00019 0.00380
O24 -0.00150 0.00202 0.00426
O25 0.00038 -0.00029 0.00489
O26 0.00158 0.00049 0.00002
O27 0.00059 0.00018 0.03909
O28 0.00007 0.00112 0.00961
O29 -0.00082 0.00514 -0.01082
O30 -0.00375 -0.00716 -0.01368
O31 -0.00009 0.00176 -0.01042
O32 0.00080 0.00040 -0.00450
O33 -0.00771 0.00228 0.00108
O34 0.00612 0.00143 0.00226
O35 0.00374 0.00279 -0.00241
O36 0.00085 -0.00019 0.00009
Zn1 -0.01101 -0.00698 0.00633
Zn2 0.00139 0.00164 -0.00112
Zn3 -0.01538 0.00058 0.00061
Zn4 0.00040 -0.00474 -0.00337
Zn5 0.00053 -0.00005 -0.00244
Zn6 -0.00030 0.00283 -0.00453
Zn7 0.01294 0.01117 -0.00805
Zn8 -0.00181 -0.00383 -0.00683
Ce1 -0.00274 0.00106 0.00826
Ce2 -0.00249 -0.00067 0.00795
Ce3 -0.01082 -0.00136 -0.00957
Ce4 0.00937 -0.00936 0.03095
Ce5 -0.00247 0.00322 0.03556
Ce6 -0.00140 0.00121 -0.00464
Ce7 0.00343 0.01956 0.01387
Ce8 0.00408 -0.01914 0.01132
Ce9 0.00227 -0.00391 -0.00608
Ce10 -0.00345 -0.00349 0.01253
Ce11 0.00235 0.00219 0.00715
Ce12 0.00918 0.00485 -0.01371
Tl1 -0.00294 -0.00137 -0.00406
Tl2 -0.00015 0.00038 -0.00040
Tl3 0.00079 -0.00333 -0.00621
Tl4 -0.00384 -0.00205 0.00103
Tl5 0.00099 0.00619 -0.00246
Tl6 0.00132 -0.00302 -0.00293
Tl7 -0.00061 0.00140 0.00221
Tl8 0.00045 0.00096 -0.00393

O17 moved by -0.00243 -0.00180 -0.01469
O1 0.00030 0.00247 -0.00429
O2 0.00523 0.00837 -0.00251
O3 0.00031 -0.00055 -0.00029
O4 0.00065 -0.00017 -0.00242
O5 0.00189 0.00070 -0.00285
O6 -0.00084 0.00099 -0.00360
O7 0.01200 0.00272 -0.00574
O8 0.00622 -0.00601 -0.00180
O9 -0.00006 -0.00073 0.00369
O10 -0.00112 0.00143 0.00365
O11 -0.00397 0.00179 0.01640
O12 -0.00714 0.00083 0.01331
O13 -0.00811 -0.00322 -0.01166
O14 -0.01191 -0.00478 0.01416
O15 -0.00567 0.00150 -0.00092
O16 0.00493 0.00009 -0.00009
O17 0.02898 0.00833 0.09571
O18 0.00183 -0.00372 -0.00046
O19 -0.01023 0.00795 -0.01893
O20 0.00120 -0.01665 -0.00134
O21 -0.00093 0.00062 -0.00284
O22 0.00158 -0.00053 -0.00245
O23 0.00143 -0.00145 -0.00219
O24 -0.00139 0.00065 -0.00125
O25 0.00138 -0.00007 -0.00120
O26 0.00269 -0.00007 0.00679
O27 0.00193 0.00006 -0.03855
O28 -0.00015 -0.00141 -0.00467
O29 0.00213 -0.00552 0.01862
O30 0.00251 0.00869 0.01581
O31 0.00095 -0.00187 0.01159
O32 -0.00198 -0.00050 0.00235
O33 0.00798 -0.00024 -0.00162
O34 -0.00626 -0.00125 -0.00140
O35 0.00306 0.00025 0.00143
O36 0.00038 0.00106 -0.00565
Zn1 -0.01063 -0.00707 0.01170
Zn2 0.00022 0.00119 0.00423
Zn3 -0.01530 0.00500 0.00385
Zn4 -0.00152 0.00044 0.00261
Zn5 0.00020 0.00007 0.00240
Zn6 -0.00014 0.00188 0.00053
Zn7 0.00796 0.00331 -0.00371
Zn8 -0.00157 -0.00347 -0.00316
Ce1 0.00191 -0.00303 -0.01109
Ce2 0.00244 0.00274 -0.01063
Ce3 0.00223 -0.00163 0.00500
Ce4 -0.01434 -0.00937 -0.02373
Ce5 0.01136 -0.00369 -0.02284
Ce6 0.00315 0.00195 0.00352
Ce7 -0.00325 -0.01822 -0.01936
Ce8 -0.00329 0.01762 -0.01733
Ce9 -0.00229 -0.00373 0.00180
Ce10 -0.00129 0.00047 -0.01437
Ce11 0.00199 0.00951 -0.01308
Ce12 -0.00544 0.00471 0.00099
Tl1 -0.00335 -0.00321 -0.00117
Tl2 0.00018 0.00016 0.00313
Tl3 0.00291 0.00043 0.00317
Tl4 -0.00415 -0.00226 0.00470
Tl5 0.00107 0.00607 0.00101
Tl6 0.00179 -0.00246 0.00223
Tl7 -0.00127 0.00092 0.00491
Tl8 0.00058 0.00173 0.00000

O18 moved by 0.01500 0.00000 0.00004
O1 0.02948 -0.01102 -0.00129
O2 0.00178 0.00087 -0.00067
O3 0.00440 0.00369 0.01177
O4 0.00091 0.00056 -0.00015
O5 -0.00174 -0.00016 -0.00292
O6 -0.00024 0.00062 -0.00069
O7 0.01025 0.00163 -0.00161
O8 0.00579 -0.00028 -0.00836
O9 0.00016 -0.00026 0.00179
O10 -0.00074 0.00092 0.00041
O11 -0.00233 0.00036 0.00184
O12 -0.00023 -0.00075 -0.00017
O13 -0.00423 0.00091 -0.00082
O14 0.00003 0.00007 0.00164
O15 -0.00019 0.00011 -0.00011
O16 0.00001 -0.00107 0.00031
O17 0.00231 -0.00047 -0.00058
O18 -0.15376 -0.02202 -0.02157
O19 -0.00647 0.00385 -0.00063
O20 0.00480 -0.00599 0.00252
O21 -0.00107 0.00035 -0.00054
O22 0.00129 -0.00037 0.00154
O23 0.00177 -0.00084 0.00038
O24 -0.00157 0.00132 0.00139
O25 0.00396 -0.00024 0.00364
O26 0.00342 0.00092 0.00212
O27 0.00121 0.00006 0.00066
O28 -0.00002 -0.00007 0.00231
O29 0.00077 -0.00024 0.00409
O30 -0.00047 0.00092 0.00128
O31 0.00067 0.00006 0.00021
O32 -0.00083 0.00012 -0.00089
O33 0.00013 0.00101 -0.00034
O34 -0.00007 0.00012 0.00027
O35 0.00180 -0.00268 0.00440
O36 0.01384 0.00813 0.00101
Zn1 -0.01077 -0.00745 0.00725
Zn2 0.00016 0.00154 0.00279
Zn3 -0.00437 0.00798 0.01470
Zn4 -0.00483 -0.00349 0.00436
Zn5 0.00238 0.00062 -0.00104
Zn6 -0.00076 0.00258 -0.00165
Zn7 0.00848 0.00646 -0.00301
Zn8 0.05706 0.03591 0.00707
Ce1 -0.00030 -0.00099 -0.00129
Ce2 0.00029 0.00102 -0.00107
Ce3 -0.00445 -0.00119 -0.00200
Ce4 -0.00402 -0.00881 0.00168
Ce5 0.00701 0.00258 0.00708
Ce6 0.00083 0.00126 -0.00021
Ce7 -0.00020 0.00040 -0.00191
Ce8 0.00025 -0.00034 -0.00230
Ce9 0.00010 -0.00385 -0.00194
Ce10 -0.00013 -0.00394 0.00067
Ce11 0.00030 0.00580 -0.00346
Ce12 0.00209 0.00488 -0.00619
Tl1 -0.00013 -0.00299 -0.00075
Tl2 -0.00731 0.00008 -0.00212
Tl3 0.00008 0.00179 -0.00389
Tl4 -0.00891 -0.00184 0.00029
Tl5 0.00572 0.00587 -0.00243
Tl6 0.00193 -0.00296 0.00009
Tl7 0.00109 0.00166 0.00278
Tl8 0.04350 -0.02283 -0.01563

O18 moved by -0.01500 0.00000 -0.00004
O1 -0.02952 0.01656 -0.00144
O2 0.00489 0.00113 -0.00201
O3 -0.00497 -0.00533 -0.00673
O4 0.00032 -0.00056 -0.00021
O5 0.00574 0.00039 0.00312
O6 -0.00105 0.00054 -0.00160
O7 0.01151 0.00198 -0.00216
O8 0.00095 0.00368 0.00823
O9 0.00018 -0.00031 0.00200
O10 -0.00080 0.00100 0.00058
O11 -0.00151 0.00056 0.00164
O12 0.00036 -0.00075 0.00162
O13 -0.00224 -0.00434 -0.00748
O14 0.00010 0.00002 0.00205
O15 -0.00015 0.00013 0.00018
O16 -0.00001 -0.00114 0.00051
O17 0.00124 -0.00008 -0.00032
O18 0.15321 0.01079 0.01975
O19 -0.00940 0.00095 -0.00640
O20 0.00037 -0.00542 0.00319
O21 -0.00088 0.00092 0.00003
O22 0.00121 -0.00078 0.00247
O23 0.00168 -0.00079 0.00127
O24 -0.00131 0.00137 0.00165
O25 -0.00222 -0.00011 0.00001
O26 0.00086 -0.00051 0.00470
O27 0.00125 0.00014 0.00098
O28 -0.00005 -0.00015 0.00267
O29 0.00072 0.00002 0.00376
O30 -0.00061 0.00048 0.00090
O31 0.00021 -0.00010 0.00088
O32 -0.00036 -0.00021 -0.00124
O33 0.00007 0.00105 -0.00018
O34 -0.00002 0.00008 0.00060
O35 0.00507 0.00561 -0.00521
O36 -0.01262 -0.00725 -0.00654
Zn1 -0.01087 -0.00658 0.01076
Zn2 0.00145 0.00131 0.00030
Zn3 -0.02608 -0.00220 -0.00986
Zn4 0.00369 -0.00080 -0.00510
Zn5 -0.00165 -0.00061 0.00102
Zn6 0.00033 0.00212 -0.00237
Zn7 0.01241 0.00799 -0.00878
Zn8 -0.05442 -0.03919 -0.01496
Ce1 -0.00051 -0.00098 -0.00145
Ce2 -0.00032 0.00104 -0.00150
Ce3 -0.00422 -0.00179 -0.00263
Ce4 -0.00272 -0.00989 0.00467
Ce5 0.00278 -0.00306 0.00517
Ce6 0.00091 0.00188 -0.00094
Ce7 0.00035 0.00025 -0.00282
Ce8 0.00048 -0.00020 -0.00279
Ce9 -0.00010 -0.00381 -0.00237
Ce10 -0.00456 0.00096 -0.00262
Ce11 0.00399 0.00593 -0.00261
Ce12 0.00174 0.00468 -0.00658
Tl1 -0.00614 -0.00150 -0.00451
Tl2 0.00750 0.00042 0.00487
Tl3 0.00360 -0.00472 0.00100
Tl4 0.00097 -0.00244 0.00540
Tl5 -0.00358 0.00615 0.00107
Tl6 0.00117 -0.00253 -0.00082
Tl7 -0.00297 0.00068 0.00435
Tl8 -0.04550 0.02720 0.01295

O18 moved by 0.00002 0.01500 0.00000
O1 -0.00184 -0.00400 -0.00339
O2 0.00446 0.00250 -0.00262
O3 0.00283 0.00064 0.00786
O4 0.00027 0.00028 0.00038
O5 0.00236 0.00162 0.00223
O6 -0.00037 0.00062 -0.00028
O7 0.01070 0.00113 -0.00131
O8 0.00078 0.00062 0.00390
O9 0.00014 -0.00031 0.00227
O10 -0.00079 0.00098 0.00097
O11 -0.00190 0.00044 0.00285
O12 0.00016 -0.00113 0.00148
O13 -0.00159 0.00690 0.00103
O14 0.00002 0.00040 0.00211
O15 -0.00018 0.00012 0.00054
O16 0.00001 -0.00111 0.00082
O17 0.00185 -0.00019 0.00029
O18 -0.01550 -0.07678 -0.04543
O19 -0.00772 0.00443 -0.00112
O20 0.00293 -0.00674 0.00299
O21 -0.00074 0.00087 0.00000
O22 0.00126 -0.00089 0.00265
O23 0.00157 -0.00088 0.00113
O24 -0.00117 0.00136 0.00160
O25 -0.00124 -0.00302 -0.00207
O26 0.00205 -0.00016 0.00326
O27 0.00125 0.00013 0.00131
O28 -0.00002 -0.00013 0.00287
O29 0.00076 -0.00067 0.00434
O30 -0.00057 0.00143 0.00148
O31 0.00036 -0.00009 0.00065
O32 -0.00053 -0.00011 -0.00139
O33 0.00009 0.00103 0.00013
O34 -0.00005 0.00009 0.00085
O35 0.00189 0.00262 -0.00568
O36 0.00620 0.01916 -0.00308
Zn1 -0.01053 -0.00705 0.00731
Zn2 0.00085 0.00121 0.00076
Zn3 -0.01132 0.01401 0.02704
Zn4 0.00013 -0.00097 0.00043
Zn5 0.00051 0.00196 -0.00074
Zn6 0.00018 0.00185 -0.00161
Zn7 0.01003 0.00546 -0.00441
Zn8 0.02568 0.01640 0.00585
Ce1 -0.00038 -0.00140 -0.00216
Ce2 -0.00008 0.00142 -0.00221
Ce3 -0.00416 -0.00127 -0.00331
Ce4 -0.00468 -0.00918 0.00113
Ce5 0.00640 -0.00220 0.00371
Ce6 0.00075 0.00139 -0.00148
Ce7 0.00014 0.00049 -0.00332
Ce8 0.00035 -0.00044 -0.00334
Ce9 0.00012 -0.00385 -0.00283
Ce10 -0.00365 0.00015 -0.00042
Ce11 0.00363 0.00651 -0.00241
Ce12 0.00185 0.00492 -0.00726
Tl1 -0.00571 -0.00792 -0.00094
Tl2 0.00194 -0.00334 0.00095
Tl3 0.00265 -0.00085 -0.00378
Tl4 -0.00181 -0.00038 0.00338
Tl5 -0.00520 0.02197 -0.00078
Tl6 0.00114 -0.00257 -0.00052
Tl7 -0.00084 -0.00298 0.00265
Tl8 -0.01571 0.01536 0.00479

O18 moved by -0.00002 -0.01500 0.00000
O1 0.00106 0.00992 0.00067
O2 0.00221 -0.00053 -0.00007
O3 -0.00342 -0.00227 -0.00284
O4 0.00098 -0.00028 -0.00077
O5 0.00156 -0.00137 -0.00205
O6 -0.00092 0.00054 -0.00202
O7 0.01106 0.00249 -0.00247
O8 0.00602 0.00283 -0.00401
O9 0.00020 -0.00026 0.00150
O10 -0.00075 0.00094 0.00000
O11 -0.00193 0.00048 0.00061
O12 -0.00003 -0.00037 -0.00005
O13 -0.00492 -0.01035 -0.00949
O14 0.00010 -0.00031 0.00156
O15 -0.00016 0.00012 -0.00049
O16 0.00000 -0.00111 -0.00002
O17 0.00171 -0.00036 -0.00121
O18 0.01740 0.07158 0.04676
O19 -0.00813 0.00038 -0.00588
O20 0.00224 -0.00466 0.00276
O21 -0.00121 0.00040 -0.00052
O22 0.00125 -0.00025 0.00135
O23 0.00188 -0.00075 0.00050
O24 -0.00171 0.00133 0.00142
O25 0.00298 0.00271 0.00578
O26 0.00225 0.00057 0.00356
O27 0.00121 0.00007 0.00032
O28 -0.00006 -0.00009 0.00209
O29 0.00073 0.00045 0.00349
O30 -0.00051 -0.00004 0.00069
O31 0.00052 0.00005 0.00043
O32 -0.00065 0.00002 -0.00075
O33 0.00010 0.00102 -0.00066
O34 -0.00005 0.00012 0.00001
O35 0.00492 0.00025 0.00483
O36 -0.00489 -0.01829 -0.00251
Zn1 -0.01111 -0.00700 0.01073
Zn2 0.00076 0.00164 0.00235
Zn3 -0.01940 -0.00795 -0.02291
Zn4 -0.00126 -0.00330 -0.00120
Zn5 0.00023 -0.00195 0.00074
Zn6 -0.00063 0.00286 -0.00240
Zn7 0.01084 0.00902 -0.00736
Zn8 -0.02737 -0.02369 -0.01527
Ce1 -0.00043 -0.00057 -0.00055
Ce2 0.00006 0.00065 -0.00034
Ce3 -0.00451 -0.00171 -0.00129
Ce4 -0.00200 -0.00953 0.00524
Ce5 0.00334 0.00172 0.00859
Ce6 0.00099 0.00175 0.00036
Ce7 0.00001 0.00016 -0.00138
Ce8 0.00038 -0.00010 -0.00172
Ce9 -0.00013 -0.00381 -0.00144
Ce10 -0.00105 -0.00313 -0.00151
Ce11 0.00069 0.00522 -0.00364
Ce12 0.00198 0.00464 -0.00548
Tl1 -0.00056 0.00336 -0.00424
Tl2 -0.00194 0.00393 0.00175
Tl3 0.00107 -0.00208 0.00081
Tl4 -0.00618 -0.00394 0.00235
Tl5 0.00802 -0.01100 -0.00039
Tl6 0.00198 -0.00293 -0.00019
Tl7 -0.00102 0.00535 0.00444
Tl8 0.01617 -0.01269 -0.00846

O18 moved by 0.00243 0.00180 0.01469
O1 0.00611 -0.00307 -0.00786
O2 0.00301 0.00114 -0.00511
O3 0.00616 0.00343 0.01411
O4 0.00039 0.00048 0.00201
O5 -0.00376 0.00436 0.00579
O6 -0.00031 0.00053 0.00128
O7 0.01023 0.00082 0.00166
O8 -0.00672 0.00488 0.01073
O9 0.00012 -0.00041 0.00417
O10 -0.00072 0.00106 0.00270
O11 -0.00144 0.00058 0.00418
O12 0.00016 -0.00066 0.00380
O13 -0.00109 0.00602 0.00374
O14 -0.00027 -0.00031 0.00365
O15 -0.00032 0.00012 0.00231
O16 0.00013 -0.00105 0.00260
O17 0.00119 0.00009 0.00125
O18 -0.04487 -0.05850 -0.15177
O19 -0.00713 0.00357 -0.00623
O20 0.00518 -0.00486 0.00169
O21 -0.00088 0.00145 0.00219
O22 0.00083 -0.00117 0.00446
O23 0.00181 -0.00070 0.00261
O24 -0.00143 0.00115 0.00314
O25 0.00187 -0.00279 0.00117
O26 0.00198 -0.00107 0.00074
O27 0.00120 0.00020 0.00298
O28 -0.00005 -0.00019 0.00463
O29 0.00097 0.00039 0.00593
O30 -0.00012 -0.00001 0.00272
O31 0.00014 -0.00019 0.00240
O32 -0.00046 0.00004 0.00236
O33 0.00022 0.00100 0.00188
O34 -0.00017 0.00005 0.00253
O35 0.00890 -0.01466 0.01813
O36 0.00362 0.00245 -0.00675
Zn1 -0.01092 -0.00733 0.00490
Zn2 0.00197 0.00126 -0.00163
Zn3 -0.00203 0.03206 0.08932
Zn4 0.00155 -0.00150 0.00584
Zn5 -0.00061 0.00201 -0.00721
Zn6 -0.00029 0.00252 -0.00390
Zn7 0.00987 0.00705 -0.00115
Zn8 0.02639 0.01974 0.01180
Ce1 -0.00052 -0.00066 -0.00583
Ce2 -0.00031 0.00074 -0.00608
Ce3 -0.00363 -0.00121 -0.00647
Ce4 -0.00716 -0.01113 0.00160
Ce5 0.00762 -0.00590 0.00137
Ce6 0.00101 0.00127 -0.00469
Ce7 0.00038 0.00013 -0.00679
Ce8 0.00054 -0.00014 -0.00645
Ce9 -0.00008 -0.00355 -0.00635
Ce10 0.00352 0.00314 -0.00658
Ce11 -0.00446 0.00641 -0.00686
Ce12 0.00205 0.00512 -0.01108
Tl1 -0.00289 0.00071 0.00270
Tl2 -0.00051 -0.00171 0.00084
Tl3 0.00010 -0.00080 0.00112
Tl4 -0.00519 -0.00064 0.00197
Tl5 0.00161 0.00716 0.00401
Tl6 0.00161 -0.00259 -0.00167
Tl7 -0.00029 -0.00251 0.00251
Tl8 -0.00384 0.00605 0.00901

O18 moved by -0.00243 -0.00180 -0.01469
O1 -0.00683 0.00890 0.00514
O2 0.00365 0.00085 0.00250
O3 -0.00659 -0.00496 -0.00896
O4 0.00086 -0.00049 -0.00241
O5 0.00755 -0.00396 -0.00542
O6 -0.00098 0.00063 -0.00359
O7 0.01154 0.00280 -0.00544
O8 0.01372 -0.00153 -0.01109
O9 0.00023 -0.00015 -0.00042
O10 -0.00081 0.00086 -0.00173
O11 -0.00241 0.00034 -0.00072
O12 -0.00003 -0.00085 -0.00238
O13 -0.00544 -0.00956 -0.01227
O14 0.00040 0.00041 0.00002
O15 -0.00002 0.00012 -0.00227
O16 -0.00012 -0.00117 -0.00181
O17 0.00237 -0.00065 -0.00217
O18 0.04844 0.05492 0.16501
O19 -0.00873 0.00124 -0.00064
O20 -0.00005 -0.00658 0.00404
O21 -0.00108 -0.00016 -0.00272
O22 0.00168 0.00001 -0.00046
O23 0.00164 -0.00093 -0.00100
O24 -0.00146 0.00154 -0.00013
O25 -0.00003 0.00235 0.00254
O26 0.00230 0.00150 0.00613
O27 0.00126 0.00000 -0.00136
O28 -0.00002 -0.00004 0.00033
O29 0.00052 -0.00063 0.00190
O30 -0.00097 0.00144 -0.00055
O31 0.00075 0.00015 -0.00134
O32 -0.00073 -0.00013 -0.00453
O33 -0.00003 0.00105 -0.00241
O34 0.00007 0.00016 -0.00168
O35 -0.00218 0.01797 -0.01939
O36 -0.00242 -0.00164 0.00120
Zn1 -0.01072 -0.00672 0.01313
Zn2 -0.00034 0.00158 0.00472
Zn3 -0.02999 -0.02980 -0.09493
Zn4 -0.00270 -0.00277 -0.00668
Zn5 0.00131 -0.00198 0.00701
Zn6 -0.00016 0.00219 -0.00010
Zn7 0.01100 0.00740 -0.01071
Zn8 -0.02845 -0.02634 -0.02200
Ce1 -0.00027 -0.00132 0.00314
Ce2 0.00028 0.00134 0.00356
Ce3 -0.00503 -0.00176 0.00190
Ce4 0.00050 -0.00753 0.00471
Ce5 0.00214 0.00550 0.01091
Ce6 0.00073 0.00186 0.00361
Ce7 -0.00023 0.00053 0.00211
Ce8 0.00019 -0.00041 0.00140
Ce9 0.00007 -0.00412 0.00209
Ce10 -0.00828 -0.00617 0.00466
Ce11 0.00885 0.00531 0.00083
Ce12 0.00177 0.00444 -0.00166
Tl1 -0.00336 -0.00530 -0.00801
Tl2 0.00053 0.00223 0.00193
Tl3 0.00366 -0.00206 -0.00419
Tl4 -0.00284 -0.00368 0.00379
Tl5 0.00033 0.00524 -0.00550
Tl6 0.00151 -0.00288 0.00098
Tl7 -0.00160 0.00476 0.00462
Tl8 0.00502 -0.00348 -0.01310

O19 moved by 0.01500 0.00000 0.00004
O1 -0.00203 0.00403 -0.00298
O2 0.02617 0.00719 0.00699
O3 -0.00084 -0.00026 0.00046
O4 0.00065 -0.00008 -0.00047
O5 0.00218 0.00030 -0.00004
O6 -0.00072 0.00069 -0.00134
O7 0.01107 0.00197 -0.00238
O8 0.00762 0.00129 0.00049
O9 0.00025 -0.00023 0.00160
O10 -0.00073 0.00091 -0.00009
O11 0.00401 -0.00001 -0.00052
O12 0.00055 0.00011 0.00210
O13 0.01486 0.00395 -0.00394
O14 0.00021 -0.00096 0.00441
O15 0.00008 0.00015 -0.00006
O16 -0.00023 -0.00112 -0.00008
O17 -0.00549 -0.00227 0.00339
O18 0.00322 -0.00276 0.00167
O19 -0.14088 -0.11515 0.04789
O20 -0.00253 0.00397 0.00661
O21 -0.00098 0.00058 -0.00050
O22 0.00126 -0.00059 0.00182
O23 0.00164 -0.00089 0.00069
O24 -0.00142 0.00134 0.00123
O25 0.00030 -0.00034 0.00104
O26 0.00062 0.01425 0.01027
O27 0.00122 0.00013 0.00087
O28 -0.00009 -0.00014 0.00252
O29 0.00039 0.00648 -0.00056
O30 -0.00217 -0.00609 -0.00402
O31 -0.00119 0.00000 0.00229
O32 0.00099 -0.00004 -0.00012
O33 -0.00015 0.00102 -0.00089
O34 0.00014 0.00007 0.00043
O35 0.00624 0.00257 -0.00068
O36 0.00878 0.00853 -0.00795
Zn1 -0.01076 -0.00702 0.00947
Zn2 0.00072 0.00134 0.00174
Zn3 -0.01737 0.00019 0.00139
Zn4 0.00172 -0.00086 0.00014
Zn5 0.00022 -0.00006 0.00022
Zn6 -0.00019 0.00229 -0.00176
Zn7 0.07310 0.05329 -0.04216
Zn8 -0.00258 -0.00634 -0.00396
Ce1 -0.00246 0.00032 -0.00046
Ce2 -0.00166 -0.00014 -0.00015
Ce3 -0.00453 -0.00149 -0.00195
Ce4 0.02682 0.00279 -0.02882
Ce5 -0.01113 0.00759 -0.00369
Ce6 0.00077 0.00157 -0.00023
Ce7 0.00152 0.00008 -0.00242
Ce8 0.00268 0.00007 -0.00303
Ce9 0.00008 -0.00384 -0.00156
Ce10 -0.00582 -0.00612 -0.00728
Ce11 0.00641 0.00804 -0.00538
Ce12 0.00203 0.00474 -0.00568
Tl1 -0.00932 -0.00132 -0.00075
Tl2 0.00157 0.00076 0.00422
Tl3 0.01744 0.01113 0.01678
Tl4 -0.00286 -0.00236 0.00337
Tl5 0.00014 0.00734 0.00060
Tl6 0.00143 -0.00262 -0.00035
Tl7 -0.00134 0.00120 0.00384
Tl8 0.00031 0.00074 -0.00222

O19 moved by -0.01500 0.00000 -0.00004
O1 0.00140 0.00174 0.00027
O2 -0.01981 -0.00538 -0.00974
O3 0.00027 -0.00136 0.00455
O4 0.00059 0.00007 0.00007
O5 0.00175 -0.00003 0.00021
O6 -0.00057 0.00048 -0.00097
O7 0.01070 0.00165 -0.00140
O8 -0.00076 0.00219 -0.00068
O9 0.00010 -0.00033 0.00216
O10 -0.00081 0.00102 0.00106
O11 -0.00792 0.00094 0.00400
O12 -0.00042 -0.00160 -0.00070
O13 -0.02108 -0.00722 -0.00449
O14 -0.00008 0.00104 -0.00076
O15 -0.00042 0.00009 0.00011
O16 0.00024 -0.00110 0.00088
O17 0.00906 0.00173 -0.00436
O18 0.00028 -0.00318 0.00058
O19 0.12919 0.12435 -0.05669
O20 0.00761 -0.01549 -0.00080
O21 -0.00097 0.00069 -0.00004
O22 0.00125 -0.00056 0.00217
O23 0.00181 -0.00074 0.00093
O24 -0.00147 0.00135 0.00178
O25 0.00147 -0.00001 0.00265
O26 0.00374 -0.01375 -0.00338
O27 0.00124 0.00007 0.00074
O28 0.00002 -0.00009 0.00243
O29 0.00111 -0.00671 0.00842
O30 0.00104 0.00748 0.00623
O31 0.00210 -0.00004 -0.00121
O32 -0.00220 -0.00005 -0.00204
O33 0.00035 0.00103 0.00036
O34 -0.00024 0.00013 0.00042
O35 0.00051 0.00047 -0.00028
O36 -0.00751 -0.00773 0.00236
Zn1 -0.01088 -0.00703 0.00857
Zn2 0.00089 0.00151 0.00138
Zn3 -0.01326 0.00535 0.00301
Zn4 -0.00292 -0.00348 -0.00090
Zn5 0.00051 0.00008 -0.00026
Zn6 -0.00026 0.00242 -0.00224
Zn7 -0.05622 -0.04385 0.03282
Zn8 -0.00081 -0.00098 -0.00603
Ce1 0.00168 -0.00229 -0.00223
Ce2 0.00166 0.00221 -0.00238
Ce3 -0.00414 -0.00149 -0.00262
Ce4 -0.03359 -0.02099 0.03420
Ce5 0.02095 -0.00802 0.01614
Ce6 0.00097 0.00157 -0.00086
Ce7 -0.00139 0.00056 -0.00226
Ce8 -0.00197 -0.00060 -0.00202
Ce9 -0.00009 -0.00383 -0.00270
Ce10 0.00101 0.00310 0.00537
Ce11 -0.00195 0.00366 -0.00073
Ce12 0.00180 0.00483 -0.00704
Tl1 0.00306 -0.00325 -0.00454
Tl2 -0.00153 -0.00023 -0.00147
Tl3 -0.01378 -0.01370 -0.01937
Tl4 -0.00513 -0.00195 0.00235
Tl5 0.00193 0.00493 -0.00209
Tl6 0.00169 -0.00287 -0.00035
Tl7 -0.00054 0.00113 0.00329
Tl8 0.00073 0.00197 -0.00171

O19 moved by 0.00002 0.01500 0.00000
O1 -0.00100 0.00465 -0.00054
O2 0.01344 -0.00014 0.00468
O3 -0.00091 -0.00001 0.00109
O4 0.00055 -0.00006 -0.00067
O5 0.00189 0.00037 -0.00047
O6 -0.00072 0.00073 -0.00142
O7 0.01102 0.00199 -0.00246
O8 0.00360 0.00620 -0.00047
O9 0.00019 -0.00002 0.00164
O10 -0.00080 0.00071 -0.00007
O11 0.00442 -0.00049 -0.00267
O12 0.00018 0.00077 0.00145
O13 0.00599 -0.00203 -0.00237
O14 0.00003 -0.00150 0.00347
O15 -0.00009 0.00021 -0.00033
O16 -0.00008 -0.00105 -0.00027
O17 -0.00458 -0.00175 -0.00492
O18 0.00321 -0.00094 0.00183
O19 -0.12625 -0.13773 0.04291
O20 0.00648 0.02305 0.00014
O21 -0.00091 0.00047 -0.00053
O22 0.00132 -0.00048 0.00174
O23 0.00158 -0.00095 0.00069
O24 -0.00134 0.00128 0.00131
O25 0.00069 -0.00039 0.00137
O26 0.00897 0.02793 0.01490
O27 0.00125 -0.00020 0.00020
O28 -0.00004 0.00010 0.00243
O29 0.00063 0.00533 0.00140
O30 -0.00257 -0.00523 0.00611
O31 -0.00075 0.00056 0.00292
O32 0.00044 0.00050 -0.00006
O33 0.00007 0.00097 -0.00017
O34 -0.00002 0.00002 0.00046
O35 0.00442 0.00411 -0.00065
O36 0.00660 0.00601 -0.00831
Zn1 -0.01073 -0.00711 0.00944
Zn2 0.00063 0.00131 0.00194
Zn3 -0.01692 0.00059 0.00154
Zn4 0.00272 -0.00989 -0.00046
Zn5 0.00033 -0.00018 0.00020
Zn6 -0.00014 0.00245 -0.00167
Zn7 0.06026 0.05552 -0.03983
Zn8 -0.00187 -0.00736 -0.00403
Ce1 -0.00035 0.00052 -0.00137
Ce2 -0.00128 -0.00043 0.00010
Ce3 -0.00437 -0.00142 -0.00174
Ce4 0.01246 0.02145 -0.03097
Ce5 0.00580 0.00538 0.00419
Ce6 0.00087 0.00152 -0.00009
Ce7 0.00121 -0.00171 -0.00116
Ce8 0.00044 0.00179 -0.00315
Ce9 -0.00004 -0.00403 -0.00155
Ce10 -0.00791 -0.00539 -0.00690
Ce11 0.00869 -0.01130 -0.01047
Ce12 0.00182 0.00495 -0.00560
Tl1 -0.00119 -0.00108 -0.00302
Tl2 0.00157 0.00109 0.00492
Tl3 0.01299 0.01802 0.02136
Tl4 -0.00323 -0.00242 0.00273
Tl5 0.00062 0.00694 -0.00105
Tl6 0.00143 -0.00262 -0.00042
Tl7 -0.00134 0.00113 0.00426
Tl8 0.00059 -0.00086 -0.00148

O19 moved by -0.00002 -0.01500 0.00000
O1 0.00040 0.00111 -0.00217
O2 -0.00669 0.00218 -0.00726
O3 0.00034 -0.00161 0.00391
O4 0.00070 0.00005 0.00027
O5 0.00205 -0.00009 0.00065
O6 -0.00057 0.00043 -0.00090
O7 0.01075 0.00163 -0.00132
O8 0.00323 -0.00284 0.00029
O9 0.00016 -0.00055 0.00211
O10 -0.00074 0.00122 0.00104
O11 -0.00827 0.00143 0.00616
O12 -0.00005 -0.00230 -0.00003
O13 -0.01251 -0.00148 -0.00600
O14 0.00010 0.00162 0.00021
O15 -0.00024 0.00003 0.00038
O16 0.00008 -0.00117 0.00106
O17 0.00813 0.00117 0.00405
O18 0.00032 -0.00499 0.00041
O19 0.11385 0.14463 -0.05141
O20 -0.00116 -0.03391 0.00547
O21 -0.00105 0.00080 0.00000
O22 0.00119 -0.00066 0.00225
O23 0.00187 -0.00068 0.00093
O24 -0.00155 0.00141 0.00171
O25 0.00108 0.00003 0.00231
O26 -0.00492 -0.02788 -0.00818
O27 0.00121 0.00040 0.00143
O28 -0.00003 -0.00033 0.00252
O29 0.00087 -0.00566 0.00646
O30 0.00150 0.00668 -0.00400
O31 0.00161 -0.00060 -0.00188
O32 -0.00160 -0.00058 -0.00212
O33 0.00012 0.00108 -0.00037
O34 -0.00007 0.00018 0.00039
O35 0.00243 -0.00107 -0.00029
O36 -0.00540 -0.00508 0.00268
Zn1 -0.01091 -0.00693 0.00860
Zn2 0.00098 0.00153 0.00118
Zn3 -0.01374 0.00501 0.00288
Zn4 -0.00385 0.00561 -0.00036
Zn5 0.00040 0.00019 -0.00024
Zn6 -0.00030 0.00226 -0.00233
Zn7 -0.04380 -0.04359 0.02995
Zn8 -0.00152 0.00003 -0.00596
Ce1 -0.00046 -0.00252 -0.00133
Ce2 0.00126 0.00252 -0.00263
Ce3 -0.00430 -0.00156 -0.00283
Ce4 -0.01856 -0.04021 0.03616
Ce5 0.00390 -0.00573 0.00804
Ce6 0.00087 0.00162 -0.00100
Ce7 -0.00105 0.00238 -0.00352
Ce8 0.00030 -0.00236 -0.00190
Ce9 0.00003 -0.00364 -0.00271
Ce10 0.00317 0.00231 0.00498
Ce11 -0.00436 0.02309 0.00458
Ce12 0.00200 0.00461 -0.00713
Tl1 -0.00514 -0.00352 -0.00224
Tl2 -0.00152 -0.00055 -0.00217
Tl3 -0.00881 -0.02059 -0.02338
Tl4 -0.00476 -0.00189 0.00300
Tl5 0.00143 0.00533 -0.00041
Tl6 0.00168 -0.00287 -0.00029
Tl7 -0.00054 0.00119 0.00286
Tl8 0.00045 0.00355 -0.00245

O19 moved by 0.00243 0.00180 0.01469
O1 -0.00133 0.00578 -0.00442
O2 0.00953 0.00516 -0.01025
O3 -0.00213 -0.00093 0.00599
O4 0.00035 0.00016 0.00321
O5 0.00214 -0.00060 0.00321
O6 -0.00051 0.00087 0.00219
O7 0.00990 0.00090 0.00288
O8 0.00365 0.00020 -0.00427
O9 -0.00006 -0.00024 0.00518
O10 -0.00082 0.00093 0.00420
O11 -0.01213 0.00093 0.00880
O12 0.00050 -0.00247 0.00047
O13 -0.01209 -0.00352 -0.01932
O14 0.00066 0.00167 0.00108
O15 0.00002 -0.00005 0.00333
O16 -0.00010 -0.00114 0.00413
O17 0.01511 -0.00347 0.01293
O18 0.00506 -0.00033 -0.00226
O19 0.00561 0.01029 -0.10585
O20 0.00368 -0.01514 -0.01439
O21 -0.00063 0.00054 0.00333
O22 0.00107 -0.00018 0.00600
O23 0.00159 -0.00077 0.00472
O24 -0.00111 0.00120 0.00523
O25 -0.00030 -0.00085 0.00425
O26 0.00605 0.00332 -0.00262
O27 0.00132 0.00007 0.00540
O28 0.00012 -0.00004 0.00602
O29 0.00085 -0.01015 0.01122
O30 -0.00376 0.01401 0.01442
O31 0.00217 0.00049 0.00020
O32 -0.00239 0.00050 -0.00139
O33 -0.00004 0.00112 0.00423
O34 0.00005 0.00019 0.00394
O35 0.00128 0.00006 -0.00647
O36 -0.00400 -0.00485 0.00245
Zn1 -0.01083 -0.00731 0.00526
Zn2 0.00144 0.00111 -0.00156
Zn3 -0.01561 0.00443 0.01093
Zn4 -0.00196 -0.00403 0.00830
Zn5 0.00042 0.00008 -0.00300
Zn6 -0.00014 0.00307 -0.00512
Zn7 0.00603 0.00446 0.00452
Zn8 -0.00226 -0.00213 -0.00572
Ce1 0.00295 -0.00326 -0.00856
Ce2 0.00224 0.00313 -0.00778
Ce3 -0.00361 -0.00158 -0.00969
Ce4 -0.01222 -0.01501 0.04750
Ce5 -0.00339 0.00036 0.01267
Ce6 0.00080 0.00155 -0.00738
Ce7 -0.00197 0.00380 -0.00979
Ce8 -0.00334 -0.00390 -0.01182
Ce9 0.00011 -0.00321 -0.00930
Ce10 -0.00427 -0.00181 0.00366
Ce11 0.00495 -0.00184 0.00314
Ce12 0.00219 0.00492 -0.01433
Tl1 -0.00496 -0.00269 0.00648
Tl2 0.00032 0.00103 -0.00092
Tl3 0.01588 0.01608 0.04018
Tl4 -0.00169 -0.00212 0.00117
Tl5 0.00001 0.00519 -0.00099
Tl6 0.00095 -0.00263 -0.00418
Tl7 -0.00050 0.00125 0.00184
Tl8 -0.00090 -0.00272 -0.00324

O19 moved by -0.00243 -0.00180 -0.01469
O1 0.00069 -0.00001 0.00167
O2 -0.00265 -0.00313 0.00771
O3 0.00156 -0.00068 -0.00099
O4 0.00090 -0.00016 -0.00360
O5 0.00180 0.00088 -0.00301
O6 -0.00079 0.00030 -0.00449
O7 0.01187 0.00272 -0.00666
O8 0.00326 0.00319 0.00409
O9 0.00040 -0.00033 -0.00141
O10 -0.00071 0.00100 -0.00322
O11 0.00836 -0.00002 -0.00536
O12 -0.00038 0.00097 0.00099
O13 0.00552 -0.00001 0.01106
O14 -0.00054 -0.00158 0.00264
O15 -0.00036 0.00028 -0.00328
O16 0.00011 -0.00107 -0.00333
O17 -0.01173 0.00301 -0.01402
O18 -0.00144 -0.00553 0.00449
O19 -0.02486 -0.00927 0.09919
O20 0.00138 0.00358 0.02029
O21 -0.00132 0.00073 -0.00386
O22 0.00144 -0.00097 -0.00201
O23 0.00186 -0.00087 -0.00310
O24 -0.00177 0.00148 -0.00221
O25 0.00206 0.00049 -0.00058
O26 -0.00170 -0.00266 0.00963
O27 0.00114 0.00013 -0.00378
O28 -0.00020 -0.00019 -0.00106
O29 0.00063 0.00999 -0.00341
O30 0.00278 -0.01280 -0.01241
O31 -0.00129 -0.00054 0.00094
O32 0.00122 -0.00060 -0.00073
O33 0.00024 0.00094 -0.00477
O34 -0.00015 0.00001 -0.00308
O35 0.00550 0.00300 0.00549
O36 0.00526 0.00578 -0.00805
Zn1 -0.01081 -0.00673 0.01277
Zn2 0.00017 0.00173 0.00466
Zn3 -0.01507 0.00114 -0.00641
Zn4 0.00080 -0.00024 -0.00900
Zn5 0.00030 -0.00007 0.00295
Zn6 -0.00030 0.00164 0.00112
Zn7 0.01518 0.01029 -0.01681
Zn8 -0.00115 -0.00520 -0.00427
Ce1 -0.00379 0.00129 0.00584
Ce2 -0.00227 -0.00107 0.00522
Ce3 -0.00506 -0.00140 0.00510
Ce4 0.00705 -0.00213 -0.04338
Ce5 0.01313 -0.00077 -0.00057
Ce6 0.00094 0.00159 0.00627
Ce7 0.00213 -0.00319 0.00508
Ce8 0.00411 0.00339 0.00676
Ce9 -0.00012 -0.00445 0.00503
Ce10 -0.00054 -0.00125 -0.00568
Ce11 -0.00053 0.01355 -0.00941
Ce12 0.00163 0.00465 0.00159
Tl1 -0.00126 -0.00192 -0.01167
Tl2 -0.00025 -0.00049 0.00369
Tl3 -0.01086 -0.01696 -0.04063
Tl4 -0.00626 -0.00219 0.00455
Tl5 0.00201 0.00709 -0.00046
Tl6 0.00217 -0.00285 0.00346
Tl7 -0.00139 0.00106 0.00528
Tl8 0.00191 0.00531 -0.00071

O20 moved by 0.01500 0.00000 0.00004
O1 0.00691 0.00288 -0.01425
O2 0.00711 -0.00084 -0.00096
O3 -0.00026 -0.00153 0.00159
O4 0.00065 -0.00006 -0.00043
O5 0.00208 0.00020 0.00018
O6 -0.00067 0.00049 -0.00141
O7 0.01100 0.00189 -0.00219
O8 0.02311 0.00111 0.00394
O9 0.00022 -0.00032 0.00151
O10 -0.00072 0.00100 0.00013
O11 -0.00164 -0.00017 0.00110
O12 0.00064 -0.00015 0.00158
O13 0.01918 -0.02113 -0.00779
O14 0.00061 -0.00051 0.00190
O15 -0.00011 0.00011 -0.00014
O16 -0.00008 -0.00111 -0.00008
O17 0.00038 0.00139 0.00101
O18 0.00399 -0.00261 0.00341
O19 -0.01294 0.00626 -0.00198
O20 -0.13530 0.03728 0.06142
O21 -0.00103 0.00070 -0.00050
O22 0.00122 -0.00058 0.00177
O23 0.00172 -0.00074 0.00054
O24 -0.00147 0.00135 0.00121
O25 0.00091 -0.00003 0.00149
O26 0.01091 -0.02824 0.01237
O27 0.00121 0.00001 0.00074
O28 -0.00005 -0.00005 0.00238
O29 -0.00545 0.00001 0.00005
O30 -0.00082 0.00033 -0.00048
O31 -0.00143 -0.00043 0.00171
O32 0.00021 0.00039 -0.00182
O33 -0.00013 0.00102 -0.00055
O34 0.00013 0.00011 0.00019
O35 0.01887 0.01545 -0.00445
O36 0.00120 -0.00041 -0.00343
Zn1 -0.01082 -0.00697 0.00932
Zn2 0.00085 0.00149 0.00169
Zn3 -0.02945 0.00285 0.00013
Zn4 0.06695 -0.01011 -0.03839
Zn5 0.00020 0.00007 0.00011
Zn6 -0.00020 0.00225 -0.00179
Zn7 0.00871 0.00960 -0.00393
Zn8 -0.00461 -0.00163 -0.00382
Ce1 -0.00056 -0.00094 -0.00036
Ce2 -0.00102 0.00099 0.00017
Ce3 -0.00445 -0.00151 -0.00177
Ce4 0.01407 -0.01199 -0.00481
Ce5 -0.00441 -0.00481 0.00656
Ce6 0.00080 0.00159 -0.00011
Ce7 0.00108 0.00032 -0.00351
Ce8 0.00069 -0.00030 -0.00262
Ce9 0.00006 -0.00396 -0.00162
Ce10 -0.01382 0.00215 -0.00411
Ce11 0.02284 0.00492 -0.00657
Ce12 0.00198 0.00484 -0.00582
Tl1 -0.00372 -0.00261 -0.00496
Tl2 0.00045 0.00059 0.00185
Tl3 0.00630 -0.00242 -0.00051
Tl4 -0.00321 -0.00239 0.00488
Tl5 -0.00076 0.00495 -0.00045
Tl6 0.00159 -0.00276 -0.00016
Tl7 -0.00108 0.00108 0.00357
Tl8 0.00135 0.00148 -0.00262

O20 moved by -0.01500 0.00000 -0.00004
O1 -0.00762 0.00293 0.01159
O2 -0.00041 0.00282 -0.00167
O3 -0.00030 -0.00008 0.00343
O4 0.00059 0.00006 0.00004
O5 0.00185 0.00007 0.00000
O6 -0.00062 0.00067 -0.00090
O7 0.01076 0.00173 -0.00159
O8 -0.01657 0.00234 -0.00418
O9 0.00012 -0.00025 0.00225
O10 -0.00082 0.00092 0.00085
O11 -0.00228 0.00107 0.00236
O12 -0.00052 -0.00136 -0.00020
O13 -0.02532 0.01702 -0.00069
O14 -0.00048 0.00061 0.00174
O15 -0.00023 0.00012 0.00019
O16 0.00010 -0.00111 0.00089
O17 0.00323 -0.00196 -0.00194
O18 -0.00043 -0.00329 -0.00111
O19 -0.00282 -0.00136 -0.00499
O20 0.14689 -0.05112 -0.06046
O21 -0.00093 0.00057 -0.00003
O22 0.00129 -0.00057 0.00222
O23 0.00173 -0.00089 0.00108
O24 -0.00142 0.00133 0.00181
O25 0.00085 -0.00033 0.00221
O26 -0.00657 0.02900 -0.00560
O27 0.00125 0.00018 0.00088
O28 -0.00003 -0.00018 0.00257
O29 0.00683 -0.00023 0.00793
O30 -0.00025 0.00110 0.00273
O31 0.00236 0.00039 -0.00064
O32 -0.00144 -0.00047 -0.00035
O33 0.00033 0.00103 0.00003
O34 -0.00022 0.00009 0.00066
O35 -0.01190 -0.01197 0.00339
O36 0.00006 0.00129 -0.00212
Zn1 -0.01083 -0.00708 0.00871
Zn2 0.00077 0.00136 0.00142
Zn3 -0.00130 0.00275 0.00429
Zn4 -0.07447 0.00773 0.04198
Zn5 0.00053 -0.00006 -0.00016
Zn6 -0.00025 0.00246 -0.00222
Zn7 0.01211 0.00486 -0.00785
Zn8 0.00120 -0.00568 -0.00617
Ce1 -0.00021 -0.00104 -0.00235
Ce2 0.00104 0.00108 -0.00271
Ce3 -0.00422 -0.00147 -0.00282
Ce4 -0.02085 -0.00646 0.01142
Ce5 0.01415 0.00442 0.00584
Ce6 0.00094 0.00155 -0.00099
Ce7 -0.00097 0.00033 -0.00116
Ce8 0.00001 -0.00024 -0.00244
Ce9 -0.00007 -0.00371 -0.00266
Ce10 0.00899 -0.00522 0.00228
Ce11 -0.01844 0.00670 0.00066
Ce12 0.00184 0.00472 -0.00692
Tl1 -0.00254 -0.00197 -0.00033
Tl2 -0.00042 -0.00006 0.00088
Tl3 -0.00260 -0.00046 -0.00251
Tl4 -0.00479 -0.00191 0.00085
Tl5 0.00281 0.00733 -0.00102
Tl6 0.00152 -0.00272 -0.00055
Tl7 -0.00079 0.00124 0.00355
Tl8 -0.00030 0.00121 -0.00131

O20 moved by 0.00002 0.01500 0.00000
O1 -0.00149 0.00049 0.00090
O2 0.00186 0.00991 -0.00030
O3 0.00056 -0.00042 0.00221
O4 0.00072 -0.00001 -0.00067
O5 0.00266 0.00007 0.00102
O6 -0.00068 0.00044 -0.00153
O7 0.01106 0.00181 -0.00216
O8 0.00373 -0.00708 -0.00006
O9 0.00012 -0.00021 0.00081
O10 -0.00069 0.00090 0.00087
O11 -0.01044 0.00084 0.01037
O12 0.00006 -0.00584 0.00055
O13 -0.03152 0.00259 -0.00784
O14 0.00007 0.00514 0.00110
O15 -0.00014 -0.00010 -0.00039
O16 -0.00003 -0.00126 -0.00011
O17 0.01284 0.00054 0.00880
O18 0.00149 -0.00400 0.00217
O19 0.00168 0.03057 -0.01789
O20 0.04621 -0.14663 -0.01567
O21 -0.00107 0.00074 -0.00072
O22 0.00124 -0.00076 0.00176
O23 0.00177 -0.00069 0.00036
O24 -0.00151 0.00155 0.00110
O25 0.00091 -0.00011 0.00154
O26 -0.02954 0.03266 0.00447
O27 0.00113 0.00009 0.00138
O28 0.00005 0.00002 0.00137
O29 0.00145 -0.02059 0.00168
O30 -0.00036 0.03155 0.00073
O31 -0.00625 0.00011 -0.00776
O32 0.00586 0.00052 -0.00928
O33 0.00006 0.00117 -0.00059
O34 -0.00001 0.00036 0.00003
O35 0.02687 0.00908 0.00301
O36 0.00057 0.00199 -0.00187
Zn1 -0.01088 -0.00697 0.00954
Zn2 0.00096 0.00145 0.00160
Zn3 -0.01782 0.01226 0.00125
Zn4 -0.01709 0.00930 0.01050
Zn5 0.00000 0.00007 0.00024
Zn6 -0.00028 0.00224 -0.00170
Zn7 0.00666 -0.00377 -0.00930
Zn8 -0.00150 -0.00403 -0.00568
Ce1 -0.00020 -0.00758 -0.00071
Ce2 -0.00051 0.00663 -0.00039
Ce3 -0.00443 -0.00146 -0.00193
Ce4 -0.00344 0.02214 0.00954
Ce5 0.00722 -0.00080 0.00395
Ce6 0.00089 0.00153 0.00056
Ce7 0.00054 0.00693 -0.00163
Ce8 0.00017 -0.00661 -0.00194
Ce9 -0.00004 -0.00408 -0.00107
Ce10 -0.00012 -0.00070 0.00521
Ce11 0.00095 0.02239 0.00380
Ce12 0.00196 0.00484 -0.00601
Tl1 -0.00268 -0.00732 -0.00462
Tl2 -0.00047 -0.00034 0.00116
Tl3 0.00318 0.00275 0.00530
Tl4 -0.00441 -0.00205 0.00275
Tl5 0.00146 0.00697 -0.00030
Tl6 0.00169 -0.00273 0.00020
Tl7 -0.00108 0.00095 0.00372
Tl8 -0.00003 0.00242 -0.00338

O20 moved by -0.00002 -0.01500 0.00000
O1 0.00101 0.00526 -0.00389
O2 0.00475 -0.00789 -0.00232
O3 -0.00112 -0.00121 0.00277
O4 0.00053 0.00001 0.00024
O5 0.00127 0.00021 -0.00088
O6 -0.00061 0.00071 -0.00081
O7 0.01071 0.00182 -0.00167
O8 0.00340 0.01046 0.00003
O9 0.00023 -0.00037 0.00292
O10 -0.00085 0.00103 0.00007
O11 0.00676 0.00009 -0.00697
O12 0.00006 0.00432 0.00090
O13 0.02535 -0.00586 -0.00031
O14 0.00006 -0.00503 0.00258
O15 -0.00020 0.00034 0.00042
O16 0.00004 -0.00095 0.00088
O17 -0.00946 -0.00106 -0.00978
O18 0.00205 -0.00193 0.00006
O19 -0.01786 -0.02637 0.01143
O20 -0.04183 0.13659 0.02493
O21 -0.00088 0.00053 0.00016
O22 0.00127 -0.00039 0.00220
O23 0.00168 -0.00094 0.00123
O24 -0.00138 0.00114 0.00188
O25 0.00086 -0.00024 0.00213
O26 0.03315 -0.03212 0.00257
O27 0.00133 0.00011 0.00021
O28 -0.00012 -0.00024 0.00355
O29 -0.00005 0.02031 0.00620
O30 -0.00074 -0.03010 0.00136
O31 0.00701 -0.00017 0.00877
O32 -0.00691 -0.00062 0.00704
O33 0.00013 0.00088 0.00002
O34 -0.00008 -0.00015 0.00079
O35 -0.01974 -0.00610 -0.00378
O36 0.00064 -0.00114 -0.00364
Zn1 -0.01077 -0.00707 0.00853
Zn2 0.00064 0.00140 0.00154
Zn3 -0.01258 -0.00666 0.00318
Zn4 0.01542 -0.01370 -0.01108
Zn5 0.00073 -0.00007 -0.00025
Zn6 -0.00017 0.00246 -0.00227
Zn7 0.01428 0.01825 -0.00256
Zn8 -0.00192 -0.00320 -0.00430
Ce1 -0.00064 0.00559 -0.00191
Ce2 0.00048 -0.00456 -0.00211
Ce3 -0.00425 -0.00152 -0.00259
Ce4 -0.00266 -0.04362 -0.00587
Ce5 0.00256 0.00025 0.00819
Ce6 0.00085 0.00161 -0.00160
Ce7 -0.00038 -0.00627 -0.00303
Ce8 0.00059 0.00606 -0.00304
Ce9 0.00003 -0.00359 -0.00314
Ce10 -0.00465 -0.00220 -0.00721
Ce11 0.00393 -0.00843 -0.01177
Ce12 0.00186 0.00472 -0.00666
Tl1 -0.00358 0.00273 -0.00069
Tl2 0.00049 0.00087 0.00155
Tl3 0.00059 -0.00601 -0.00799
Tl4 -0.00357 -0.00226 0.00303
Tl5 0.00056 0.00525 -0.00115
Tl6 0.00143 -0.00276 -0.00088
Tl7 -0.00080 0.00137 0.00341
Tl8 0.00108 0.00028 -0.00052

O20 moved by 0.00243 0.00180 0.01469
O1 -0.00824 0.00309 0.01202
O2 0.00532 0.00241 -0.00560
O3 -0.00164 -0.00107 0.00511
O4 0.00033 0.00014 0.00249
O5 0.00277 -0.00038 0.00381
O6 -0.00054 0.00076 0.00130
O7 0.01023 0.00111 0.00180
O8 0.00243 0.00039 -0.00518
O9 -0.00003 -0.00088 0.00454
O10 -0.00088 0.00153 0.00320
O11 -0.00927 0.00151 0.00425
O12 0.00014 -0.00131 -0.00132
O13 -0.00615 -0.00897 -0.01912
O14 0.00020 0.00082 0.00001
O15 -0.00024 0.00003 0.00258
O16 0.00018 -0.00112 0.00445
O17 0.01112 0.00229 0.00348
O18 0.00179 -0.00291 0.00048
O19 -0.00393 0.00387 -0.02261
O20 0.04490 -0.03495 -0.08836
O21 -0.00068 0.00068 0.00246
O22 0.00114 -0.00050 0.00483
O23 0.00172 -0.00081 0.00361
O24 -0.00131 0.00123 0.00417
O25 0.00005 -0.00082 0.00384
O26 0.00327 0.00694 -0.01131
O27 0.00137 0.00064 0.00374
O28 0.00011 -0.00052 0.00514
O29 -0.00554 -0.00320 0.03477
O30 0.00010 0.00437 0.00794
O31 0.00516 -0.00204 0.00102
O32 -0.00512 -0.00126 -0.00068
O33 0.00004 0.00106 0.00232
O34 0.00001 0.00011 0.00254
O35 0.00382 0.00659 -0.01221
O36 0.00142 0.00165 -0.00505
Zn1 -0.01088 -0.00711 0.00614
Zn2 0.00147 0.00116 -0.00103
Zn3 -0.02597 0.00500 0.00667
Zn4 -0.01970 0.00007 0.01644
Zn5 0.00031 0.00030 -0.00230
Zn6 -0.00016 0.00284 -0.00439
Zn7 0.00927 0.00601 -0.00346
Zn8 -0.00026 -0.00662 -0.00540
Ce1 0.00153 -0.00169 -0.00546
Ce2 0.00620 0.00175 -0.00762
Ce3 -0.00376 -0.00172 -0.00757
Ce4 -0.00478 0.00539 0.04600
Ce5 0.00221 -0.00115 0.01498
Ce6 0.00085 0.00172 -0.00561
Ce7 -0.00580 0.00134 -0.01003
Ce8 -0.00167 -0.00125 -0.00667
Ce9 0.00005 -0.00285 -0.00762
Ce10 -0.00371 -0.00041 0.00729
Ce11 0.00273 0.00247 0.02933
Ce12 0.00207 0.00440 -0.01229
Tl1 -0.00431 -0.00284 0.00093
Tl2 0.00134 0.00130 0.00209
Tl3 0.00166 0.00601 0.00138
Tl4 -0.00403 -0.00197 -0.00016
Tl5 0.00221 0.00777 -0.00105
Tl6 0.00112 -0.00278 -0.00291
Tl7 -0.00084 0.00099 0.00266
Tl8 -0.00120 0.00127 -0.00471

O20 moved by -0.00243 -0.00180 -0.01469
O1 0.00757 0.00265 -0.01471
O2 0.00139 -0.00044 0.00290
O3 0.00104 -0.00058 -0.00009
O4 0.00092 -0.00015 -0.00287
O5 0.00118 0.00065 -0.00358
O6 -0.00075 0.00041 -0.00359
O7 0.01154 0.00251 -0.00556
O8 0.00465 0.00305 0.00509
O9 0.00038 0.00032 -0.00076
O10 -0.00066 0.00039 -0.00221
O11 0.00547 -0.00060 -0.00079
O12 0.00000 -0.00018 0.00281
O13 -0.00054 0.00570 0.01075
O14 -0.00007 -0.00075 0.00370
O15 -0.00010 0.00021 -0.00252
O16 -0.00018 -0.00109 -0.00366
O17 -0.00766 -0.00288 -0.00442
O18 0.00178 -0.00300 0.00176
O19 -0.01198 0.00103 0.01566
O20 -0.03977 0.02465 0.09652
O21 -0.00127 0.00059 -0.00298
O22 0.00136 -0.00064 -0.00082
O23 0.00173 -0.00082 -0.00197
O24 -0.00157 0.00146 -0.00114
O25 0.00171 0.00046 -0.00015
O26 0.00126 -0.00691 0.01815
O27 0.00108 -0.00045 -0.00210
O28 -0.00019 0.00030 -0.00015
O29 0.00724 0.00312 -0.02788
O30 -0.00119 -0.00310 -0.00575
O31 -0.00426 0.00202 0.00013
O32 0.00392 0.00119 -0.00141
O33 0.00016 0.00099 -0.00283
O34 -0.00010 0.00009 -0.00166
O35 0.00281 -0.00368 0.01117
O36 -0.00019 -0.00078 -0.00056
Zn1 -0.01076 -0.00693 0.01187
Zn2 0.00015 0.00168 0.00412
Zn3 -0.00473 0.00059 -0.00206
Zn4 0.01762 -0.00413 -0.01731
Zn5 0.00042 -0.00028 0.00225
Zn6 -0.00028 0.00187 0.00038
Zn7 0.01157 0.00850 -0.00822
Zn8 -0.00314 -0.00068 -0.00455
Ce1 -0.00233 -0.00026 0.00270
Ce2 -0.00631 0.00030 0.00505
Ce3 -0.00491 -0.00126 0.00295
Ce4 -0.00138 -0.02620 -0.04082
Ce5 0.00756 0.00065 -0.00279
Ce6 0.00088 0.00142 0.00446
Ce7 0.00603 -0.00072 0.00531
Ce8 0.00240 0.00074 0.00155
Ce9 -0.00006 -0.00482 0.00332
Ce10 -0.00110 -0.00256 -0.00935
Ce11 0.00194 0.01035 -0.03608
Ce12 0.00176 0.00517 -0.00049
Tl1 -0.00197 -0.00173 -0.00610
Tl2 -0.00126 -0.00074 0.00066
Tl3 0.00209 -0.00901 -0.00406
Tl4 -0.00395 -0.00234 0.00589
Tl5 -0.00017 0.00449 -0.00039
Tl6 0.00199 -0.00271 0.00218
Tl7 -0.00104 0.00132 0.00446
Tl8 0.00221 0.00144 0.00073

O21 moved by 0.01500 0.00000 0.00004
O1 0.00013 0.00299 -0.00057
O2 0.00349 0.00098 -0.00141
O3 0.00109 -0.00151 0.00282
O4 0.02208 0.00005 -0.00499
O5 -0.00009 -0.00045 -0.00110
O6 0.02478 0.02570 -0.00028
O7 0.01603 0.00147 -0.00406
O8 0.00350 0.00171 -0.00002
O9 0.02665 -0.00076 0.00178
O10 0.00474 0.00099 -0.00037
O11 -0.00166 0.00046 0.00185
O12 0.00021 -0.00086 0.00010
O13 -0.00321 -0.00165 -0.00412
O14 0.00022 0.00019 0.00118
O15 0.00038 0.00598 -0.00846
O16 0.00043 -0.01293 0.01081
O17 0.00156 -0.00031 -0.00044
O18 0.00166 -0.00272 0.00123
O19 -0.00793 0.00248 -0.00308
O20 0.00253 -0.00581 0.00322
O21 -0.09450 -0.03881 -0.03320
O22 -0.00666 -0.00032 0.00094
O23 0.00786 -0.01133 0.00462
O24 0.00477 0.02477 -0.00398
O25 0.00175 0.00036 0.00078
O26 0.00197 0.00019 0.00356
O27 -0.00347 -0.00005 0.00006
O28 -0.02164 -0.00157 -0.00029
O29 0.00072 -0.00002 0.00498
O30 -0.00061 0.00064 0.00182
O31 0.00037 0.00004 0.00054
O32 -0.00050 -0.00004 -0.00082
O33 -0.00044 0.00996 0.00939
O34 -0.00013 -0.00525 -0.00720
O35 0.00358 0.00144 -0.00042
O36 0.00157 0.00076 -0.00218
Zn1 -0.01927 -0.00413 0.00747
Zn2 0.01107 0.00654 0.00709
Zn3 -0.01536 0.00278 0.00210
Zn4 -0.00049 -0.00208 -0.00061
Zn5 0.00090 0.00052 0.00153
Zn6 -0.00788 0.00032 -0.00059
Zn7 0.01047 0.00723 -0.00612
Zn8 -0.00188 -0.00364 -0.00497
Ce1 -0.00651 -0.00168 -0.00178
Ce2 -0.00661 0.00175 -0.00172
Ce3 -0.00181 -0.00436 0.00398
Ce4 -0.00327 -0.00929 0.00251
Ce5 0.00476 -0.00027 0.00632
Ce6 -0.00590 0.00547 0.01838
Ce7 0.00658 0.00057 -0.00250
Ce8 0.00605 -0.00040 -0.00243
Ce9 0.03156 -0.00469 0.00946
Ce10 -0.00249 -0.00149 -0.00086
Ce11 0.00233 0.00588 -0.00366
Ce12 0.00479 0.00141 -0.00814
Tl1 -0.00329 -0.00217 -0.00262
Tl2 -0.00106 -0.00029 0.00052
Tl3 0.00185 -0.00159 -0.00185
Tl4 -0.00517 -0.00210 0.00173
Tl5 0.00092 0.00584 -0.00096
Tl6 0.00925 -0.00023 0.00029
Tl7 -0.00175 0.00179 0.00689
Tl8 0.00093 0.00150 -0.00202

O21 moved by -0.01500 0.00000 -0.00004
O1 -0.00075 0.00276 -0.00211
O2 0.00316 0.00101 -0.00120
O3 -0.00168 -0.00013 0.00216
O4 -0.02069 -0.00007 0.00442
O5 0.00393 0.00084 0.00155
O6 -0.02606 -0.02504 -0.00223
O7 0.00572 0.00217 0.00018
O8 0.00336 0.00168 -0.00014
O9 -0.02635 0.00018 0.00213
O10 -0.00629 0.00094 0.00133
O11 -0.00218 0.00047 0.00167
O12 -0.00007 -0.00064 0.00137
O13 -0.00330 -0.00181 -0.00420
O14 -0.00008 -0.00010 0.00254
O15 -0.00069 -0.00591 0.00859
O16 -0.00047 0.01051 -0.00994
O17 0.00200 -0.00025 -0.00044
O18 0.00186 -0.00319 0.00104
O19 -0.00792 0.00234 -0.00378
O20 0.00264 -0.00562 0.00257
O21 0.09157 0.03905 0.02934
O22 0.00924 -0.00066 0.00284
O23 -0.00444 0.00998 -0.00311
O24 -0.00767 -0.02171 0.00685
O25 -0.00001 -0.00067 0.00285
O26 0.00232 0.00023 0.00330
O27 0.00594 0.00025 0.00154
O28 0.02161 0.00123 0.00506
O29 0.00076 -0.00021 0.00290
O30 -0.00048 0.00077 0.00039
O31 0.00051 -0.00008 0.00056
O32 -0.00068 -0.00005 -0.00128
O33 0.00061 -0.00774 -0.00982
O34 0.00007 0.00562 0.00816
O35 0.00321 0.00161 -0.00049
O36 -0.00034 0.00012 -0.00333
Zn1 -0.00238 -0.00984 0.01064
Zn2 -0.00951 -0.00400 -0.00408
Zn3 -0.01529 0.00280 0.00230
Zn4 -0.00067 -0.00219 -0.00020
Zn5 -0.00005 -0.00053 -0.00151
Zn6 0.00746 0.00433 -0.00330
Zn7 0.01039 0.00721 -0.00570
Zn8 -0.00150 -0.00366 -0.00505
Ce1 0.00571 -0.00035 -0.00104
Ce2 0.00659 0.00037 -0.00091
Ce3 -0.00704 0.00128 -0.00842
Ce4 -0.00341 -0.00939 0.00375
Ce5 0.00500 -0.00015 0.00590
Ce6 0.00580 -0.00190 -0.01853
Ce7 -0.00644 0.00008 -0.00224
Ce8 -0.00533 -0.00013 -0.00269
Ce9 -0.02876 -0.00237 -0.01116
Ce10 -0.00226 -0.00153 -0.00111
Ce11 0.00204 0.00585 -0.00245
Ce12 -0.00083 0.00807 -0.00445
Tl1 -0.00297 -0.00241 -0.00267
Tl2 0.00109 0.00082 0.00220
Tl3 0.00186 -0.00130 -0.00122
Tl4 -0.00286 -0.00223 0.00400
Tl5 0.00114 0.00644 -0.00050
Tl6 -0.00624 -0.00502 -0.00095
Tl7 -0.00001 0.00055 0.00019
Tl8 0.00009 0.00120 -0.00200

O21 moved by 0.00002 0.01500 0.00000
O1 -0.00038 0.00309 -0.00215
O2 0.00326 0.00097 -0.00112
O3 -0.00187 0.00005 0.00373
O4 0.00205 -0.00298 -0.00197
O5 -0.00286 0.00995 0.01509
O6 0.02959 0.01214 -0.00649
O7 0.01054 0.00637 -0.00336
O8 0.00331 0.00171 -0.00005
O9 0.00115 -0.00053 0.00432
O10 -0.00004 0.00163 -0.00028
O11 -0.00191 0.00069 0.00172
O12 -0.00009 -0.00077 0.00061
O13 -0.00323 -0.00171 -0.00409
O14 0.00006 0.00006 0.00207
O15 0.00049 -0.00204 -0.00155
O16 -0.00216 -0.00373 -0.00204
O17 0.00177 -0.00022 -0.00045
O18 0.00147 -0.00273 0.00195
O19 -0.00798 0.00225 -0.00354
O20 0.00265 -0.00560 0.00290
O21 -0.03920 -0.11334 -0.04264
O22 0.00256 0.01403 0.00137
O23 -0.00134 0.00483 0.00177
O24 0.00885 0.01365 0.00363
O25 0.00134 0.00018 0.00080
O26 0.00217 0.00024 0.00360
O27 0.00063 0.00062 -0.00044
O28 -0.00103 -0.00801 0.00862
O29 0.00087 -0.00013 0.00378
O30 -0.00053 0.00073 0.00133
O31 0.00043 -0.00016 0.00101
O32 -0.00058 -0.00031 -0.00091
O33 0.00063 0.00176 0.00052
O34 -0.00061 0.00164 0.00086
O35 0.00337 0.00146 -0.00026
O36 0.00076 0.00043 -0.00254
Zn1 -0.01370 -0.00456 0.00613
Zn2 -0.00189 0.04791 0.02095
Zn3 -0.01532 0.00266 0.00190
Zn4 -0.00065 -0.00230 -0.00036
Zn5 0.00251 -0.00402 0.00008
Zn6 -0.00134 0.00313 -0.00003
Zn7 0.01046 0.00733 -0.00610
Zn8 -0.00120 -0.00384 -0.00508
Ce1 -0.00066 -0.00150 -0.00208
Ce2 0.00004 0.00184 -0.00071
Ce3 -0.00720 -0.01141 0.00336
Ce4 -0.00341 -0.00946 0.00310
Ce5 0.00493 -0.00025 0.00601
Ce6 0.00242 0.02043 0.00191
Ce7 0.00001 0.00182 -0.00073
Ce8 0.00065 -0.00158 -0.00382
Ce9 0.00528 0.01565 0.00434
Ce10 -0.00226 -0.00146 -0.00127
Ce11 0.00208 0.00599 -0.00338
Ce12 0.00521 -0.00587 -0.00339
Tl1 -0.00309 -0.00216 -0.00278
Tl2 0.00002 0.00045 0.00134
Tl3 0.00183 -0.00135 -0.00131
Tl4 -0.00379 -0.00262 0.00263
Tl5 0.00102 0.00605 -0.00031
Tl6 0.00388 -0.00374 -0.00359
Tl7 0.00076 0.00519 0.00182
Tl8 -0.00076 0.00136 -0.00430

O21 moved by -0.00002 -0.01500 0.00000
O1 -0.00024 0.00266 -0.00059
O2 0.00340 0.00103 -0.00154
O3 0.00128 -0.00164 0.00130
O4 -0.00085 0.00296 0.00161
O5 0.00677 -0.00972 -0.01500
O6 -0.03124 -0.01099 0.00422
O7 0.01126 -0.00276 -0.00043
O8 0.00355 0.00168 -0.00015
O9 -0.00085 -0.00002 -0.00065
O10 -0.00150 0.00029 0.00128
O11 -0.00193 0.00023 0.00174
O12 0.00022 -0.00074 0.00081
O13 -0.00328 -0.00174 -0.00429
O14 0.00007 0.00003 0.00159
O15 -0.00083 0.00232 0.00160
O16 0.00218 0.00157 0.00286
O17 0.00179 -0.00034 -0.00047
O18 0.00205 -0.00320 0.00027
O19 -0.00787 0.00257 -0.00340
O20 0.00252 -0.00582 0.00284
O21 0.03872 0.12055 0.04627
O22 -0.00012 -0.01543 0.00263
O23 0.00468 -0.00645 -0.00014
O24 -0.01144 -0.01084 -0.00053
O25 0.00045 -0.00055 0.00288
O26 0.00212 0.00018 0.00323
O27 0.00182 -0.00043 0.00210
O28 0.00099 0.00766 -0.00388
O29 0.00061 -0.00010 0.00405
O30 -0.00056 0.00068 0.00083
O31 0.00046 0.00013 0.00004
O32 -0.00060 0.00023 -0.00126
O33 -0.00043 0.00023 -0.00107
O34 0.00051 -0.00149 0.00000
O35 0.00341 0.00158 -0.00071
O36 0.00048 0.00046 -0.00300
Zn1 -0.00798 -0.00951 0.01188
Zn2 0.00248 -0.05104 -0.02121
Zn3 -0.01533 0.00292 0.00255
Zn4 -0.00050 -0.00198 -0.00041
Zn5 -0.00181 0.00400 -0.00011
Zn6 0.00089 0.00164 -0.00396
Zn7 0.01040 0.00712 -0.00569
Zn8 -0.00218 -0.00346 -0.00492
Ce1 -0.00013 -0.00045 -0.00061
Ce2 -0.00007 0.00021 -0.00182
Ce3 -0.00143 0.00838 -0.00800
Ce4 -0.00328 -0.00922 0.00326
Ce5 0.00483 -0.00017 0.00631
Ce6 -0.00073 -0.01721 -0.00303
Ce7 0.00014 -0.00121 -0.00396
Ce8 0.00007 0.00108 -0.00122
Ce9 -0.00538 -0.02342 -0.00879
Ce10 -0.00249 -0.00157 -0.00060
Ce11 0.00228 0.00573 -0.00264
Ce12 -0.00142 0.01544 -0.00945
Tl1 -0.00317 -0.00242 -0.00246
Tl2 0.00002 0.00007 0.00138
Tl3 0.00189 -0.00153 -0.00170
Tl4 -0.00417 -0.00170 0.00310
Tl5 0.00103 0.00622 -0.00114
Tl6 -0.00080 -0.00128 0.00263
Tl7 -0.00262 -0.00287 0.00527
Tl8 0.00180 0.00133 0.00037

O21 moved by 0.00243 0.00180 0.01469
O1 -0.00078 0.00270 0.00113
O2 0.00263 0.00075 0.00210
O3 -0.00141 -0.00122 0.00061
O4 0.00716 -0.00169 -0.01057
O5 -0.00433 0.00877 0.01402
O6 0.01927 0.00873 -0.01394
O7 0.01201 0.00430 -0.00828
O8 0.00348 0.00166 0.00224
O9 0.00881 -0.00083 0.00912
O10 0.00091 0.00104 -0.00148
O11 -0.00172 0.00063 0.00403
O12 -0.00044 -0.00100 0.00316
O13 -0.00349 -0.00183 -0.00129
O14 -0.00072 0.00008 0.00444
O15 -0.00162 -0.00379 -0.00161
O16 0.00165 -0.01207 0.00608
O17 0.00172 -0.00027 0.00212
O18 0.00142 -0.00263 0.00371
O19 -0.00817 0.00214 0.00026
O20 0.00235 -0.00614 0.00574
O21 -0.05193 -0.06243 -0.12048
O22 0.00018 0.00151 -0.00707
O23 0.00356 0.00174 -0.00369
O24 0.00066 0.01576 -0.00911
O25 -0.00007 0.00145 -0.00107
O26 0.00180 0.00053 0.00598
O27 -0.00028 0.00021 -0.00192
O28 -0.00964 0.00446 0.04149
O29 0.00119 -0.00017 0.00713
O30 -0.00002 0.00089 0.00395
O31 0.00033 -0.00010 0.00481
O32 -0.00055 -0.00015 0.00147
O33 0.00141 0.00857 0.00438
O34 -0.00133 0.00374 -0.00065
O35 0.00346 0.00189 0.00248
O36 0.00092 0.00072 0.00054
Zn1 -0.01363 -0.00422 0.01149
Zn2 0.00008 0.02115 0.02088
Zn3 -0.01539 0.00262 -0.00047
Zn4 -0.00049 -0.00181 -0.00316
Zn5 0.00591 -0.00142 0.00400
Zn6 -0.00194 0.00030 0.00320
Zn7 0.01084 0.00725 -0.00853
Zn8 -0.00150 -0.00400 -0.00609
Ce1 -0.00244 -0.00315 -0.00561
Ce2 -0.00227 0.00326 -0.00537
Ce3 -0.00600 -0.00603 0.00850
Ce4 -0.00346 -0.00926 -0.00266
Ce5 0.00564 0.00016 0.00095
Ce6 0.00128 0.00712 0.02695
Ce7 0.00245 0.00679 -0.00930
Ce8 0.00242 -0.00662 -0.00915
Ce9 0.02527 -0.00043 0.04034
Ce10 -0.00158 -0.00164 -0.00648
Ce11 0.00171 0.00652 -0.00869
Ce12 0.00415 0.00076 0.00228
Tl1 -0.00268 -0.00266 -0.00525
Tl2 -0.00069 -0.00023 0.00033
Tl3 0.00154 -0.00194 -0.00417
Tl4 -0.00546 -0.00292 0.00273
Tl5 0.00139 0.00674 -0.00111
Tl6 0.00208 0.00169 0.01016
Tl7 0.00485 0.00264 0.00081
Tl8 -0.00055 0.00125 -0.00629

O21 moved by -0.00243 -0.00180 -0.01469
O1 0.00017 0.00306 -0.00383
O2 0.00403 0.00124 -0.00475
O3 0.00086 -0.00044 0.00444
O4 -0.00581 0.00166 0.01007
O5 0.00836 -0.00862 -0.01389
O6 -0.02031 -0.00740 0.01174
O7 0.00979 -0.00065 0.00448
O8 0.00338 0.00173 -0.00243
O9 -0.00829 0.00026 -0.00536
O10 -0.00242 0.00089 0.00243
O11 -0.00212 0.00029 -0.00056
O12 0.00056 -0.00051 -0.00174
O13 -0.00302 -0.00162 -0.00707
O14 0.00083 0.00002 -0.00077
O15 0.00129 0.00405 0.00157
O16 -0.00163 0.00972 -0.00522
O17 0.00184 -0.00029 -0.00303
O18 0.00210 -0.00328 -0.00147
O19 -0.00768 0.00268 -0.00717
O20 0.00282 -0.00528 0.00001
O21 0.04821 0.06514 0.11760
O22 0.00229 -0.00248 0.01097
O23 -0.00005 -0.00344 0.00533
O24 -0.00362 -0.01299 0.01197
O25 0.00185 -0.00180 0.00478
O26 0.00249 -0.00011 0.00085
O27 0.00271 -0.00001 0.00349
O28 0.00927 -0.00458 -0.03543
O29 0.00031 -0.00006 0.00071
O30 -0.00106 0.00052 -0.00177
O31 0.00056 0.00005 -0.00372
O32 -0.00064 0.00006 -0.00363
O33 -0.00119 -0.00646 -0.00487
O34 0.00122 -0.00356 0.00143
O35 0.00333 0.00115 -0.00344
O36 0.00031 0.00015 -0.00611
Zn1 -0.00808 -0.00978 0.00649
Zn2 0.00114 -0.02079 -0.01835
Zn3 -0.01526 0.00296 0.00491
Zn4 -0.00066 -0.00247 0.00239
Zn5 -0.00518 0.00142 -0.00407
Zn6 0.00146 0.00438 -0.00722
Zn7 0.01002 0.00719 -0.00326
Zn8 -0.00188 -0.00329 -0.00392
Ce1 0.00160 0.00117 0.00292
Ce2 0.00220 -0.00118 0.00285
Ce3 -0.00272 0.00299 -0.01292
Ce4 -0.00322 -0.00942 0.00899
Ce5 0.00413 -0.00059 0.01135
Ce6 -0.00049 -0.00379 -0.02752
Ce7 -0.00226 -0.00606 0.00463
Ce8 -0.00166 0.00600 0.00410
Ce9 -0.02242 -0.00673 -0.04299
Ce10 -0.00316 -0.00139 0.00458
Ce11 0.00265 0.00521 0.00265
Ce12 -0.00028 0.00876 -0.01489
Tl1 -0.00358 -0.00192 0.00000
Tl2 0.00072 0.00078 0.00239
Tl3 0.00218 -0.00096 0.00114
Tl4 -0.00254 -0.00140 0.00297
Tl5 0.00066 0.00552 -0.00037
Tl6 0.00103 -0.00702 -0.01104
Tl7 -0.00677 -0.00030 0.00632
Tl8 0.00159 0.00145 0.00235

O22 moved by 0.01500 0.00000 0.00004
O1 0.00013 0.00261 -0.00043
O2 0.00336 0.00105 -0.00177
O3 0.00168 0.00040 0.00068
O4 0.00920 -0.00035 -0.00076
O5 -0.00020 0.00297 -0.00500
O6 0.02266 -0.02893 0.00703
O7 0.03764 0.01251 -0.01746
O8 0.00353 0.00168 -0.00030
O9 0.00652 -0.00021 0.00144
O10 0.03286 0.00104 -0.00117
O11 -0.00176 0.00042 0.00152
O12 0.00014 -0.00060 -0.00034
O13 -0.00310 -0.00173 -0.00444
O14 0.00012 -0.00004 0.00065
O15 0.00029 -0.00987 -0.00931
O16 0.00088 0.01131 0.01026
O17 0.00161 -0.00030 -0.00073
O18 0.00180 -0.00295 0.00070
O19 -0.00792 0.00247 -0.00362
O20 0.00255 -0.00572 0.00280
O21 -0.00893 0.00190 -0.00032
O22 -0.15524 0.02367 -0.00710
O23 0.01305 0.02074 0.00908
O24 0.00935 -0.02765 -0.00366
O25 0.00335 -0.00167 0.00010
O26 0.00198 0.00015 0.00325
O27 -0.02094 0.00039 -0.00096
O28 -0.00618 0.00010 0.00232
O29 0.00079 -0.00020 0.00465
O30 -0.00054 0.00078 0.00161
O31 0.00016 0.00000 0.00030
O32 -0.00027 0.00001 -0.00132
O33 0.00018 -0.00829 0.00939
O34 0.00023 0.00999 -0.00955
O35 0.00360 0.00150 -0.00078
O36 0.00073 0.00065 -0.00310
Zn1 -0.02124 -0.01112 0.00842
Zn2 0.01175 -0.00688 0.00665
Zn3 -0.01539 0.00283 0.00255
Zn4 -0.00041 -0.00209 -0.00035
Zn5 -0.00122 0.00112 0.00889
Zn6 -0.00998 0.00337 -0.00196
Zn7 0.01045 0.00723 -0.00563
Zn8 -0.00189 -0.00349 -0.00443
Ce1 -0.00802 -0.00081 -0.00083
Ce2 -0.00746 0.00084 -0.00102
Ce3 0.03083 -0.00049 -0.00713
Ce4 -0.00334 -0.00933 0.00323
Ce5 0.00471 -0.00026 0.00693
Ce6 0.00360 0.00077 0.00359
Ce7 0.00745 0.00024 -0.00221
Ce8 0.00770 -0.00031 -0.00190
Ce9 0.00062 0.00083 -0.00536
Ce10 -0.00244 -0.00153 -0.00008
Ce11 0.00222 0.00581 -0.00306
Ce12 0.03514 0.00602 0.00843
Tl1 -0.00321 -0.00229 -0.00234
Tl2 -0.00046 -0.00001 0.00116
Tl3 0.00187 -0.00150 -0.00137
Tl4 -0.00592 -0.00155 0.00146
Tl5 0.00089 0.00604 -0.00027
Tl6 0.01062 -0.00300 -0.00003
Tl7 -0.00125 0.00019 0.00423
Tl8 0.00104 0.00144 -0.00112

O22 moved by -0.01500 0.00000 -0.00004
O1 -0.00075 0.00315 -0.00226
O2 0.00330 0.00094 -0.00084
O3 -0.00229 -0.00198 0.00426
O4 -0.00797 0.00033 0.00031
O5 0.00400 -0.00280 0.00551
O6 -0.02382 0.03060 -0.00961
O7 -0.01533 -0.00858 0.01325
O8 0.00333 0.00171 0.00015
O9 -0.00619 -0.00037 0.00230
O10 -0.03444 0.00089 0.00226
O11 -0.00208 0.00050 0.00201
O12 -0.00001 -0.00091 0.00181
O13 -0.00342 -0.00172 -0.00389
O14 0.00002 0.00014 0.00307
O15 -0.00061 0.01030 0.00943
O16 -0.00091 -0.01332 -0.00940
O17 0.00195 -0.00025 -0.00015
O18 0.00172 -0.00296 0.00157
O19 -0.00794 0.00235 -0.00324
O20 0.00262 -0.00570 0.00300
O21 0.00697 -0.00079 -0.00041
O22 0.15789 -0.02397 0.00615
O23 -0.00970 -0.02280 -0.00766
O24 -0.01222 0.02985 0.00651
O25 -0.00159 0.00132 0.00353
O26 0.00231 0.00027 0.00362
O27 0.02343 -0.00011 0.00245
O28 0.00612 -0.00033 0.00261
O29 0.00068 -0.00004 0.00324
O30 -0.00055 0.00064 0.00061
O31 0.00072 -0.00004 0.00081
O32 -0.00091 -0.00010 -0.00079
O33 -0.00001 0.01018 -0.00984
O34 -0.00030 -0.00998 0.01051
O35 0.00319 0.00155 -0.00013
O36 0.00052 0.00023 -0.00238
Zn1 -0.00044 -0.00298 0.00971
Zn2 -0.01014 0.00996 -0.00365
Zn3 -0.01527 0.00274 0.00184
Zn4 -0.00074 -0.00219 -0.00047
Zn5 0.00209 -0.00113 -0.00883
Zn6 0.00957 0.00135 -0.00196
Zn7 0.01042 0.00722 -0.00620
Zn8 -0.00149 -0.00382 -0.00558
Ce1 0.00722 -0.00113 -0.00199
Ce2 0.00744 0.00120 -0.00161
Ce3 -0.04322 -0.00285 0.00530
Ce4 -0.00334 -0.00935 0.00301
Ce5 0.00505 -0.00016 0.00528
Ce6 -0.00200 0.00247 -0.00457
Ce7 -0.00731 0.00041 -0.00252
Ce8 -0.00698 -0.00025 -0.00322
Ce9 -0.00046 -0.00845 0.00124
Ce10 -0.00232 -0.00149 -0.00189
Ce11 0.00214 0.00593 -0.00305
Ce12 -0.02823 0.00329 -0.01832
Tl1 -0.00304 -0.00229 -0.00296
Tl2 0.00049 0.00053 0.00155
Tl3 0.00184 -0.00140 -0.00170
Tl4 -0.00213 -0.00276 0.00427
Tl5 0.00117 0.00624 -0.00120
Tl6 -0.00749 -0.00282 -0.00076
Tl7 -0.00056 0.00214 0.00291
Tl8 -0.00003 0.00125 -0.00288

O22 moved by 0.00002 0.01500 0.00000
O1 -0.00052 0.00275 -0.00158
O2 0.00338 0.00098 -0.00116
O3 -0.00077 0.00126 0.00104
O4 -0.00112 0.00489 -0.00022
O5 0.00899 0.00418 -0.01790
O6 -0.03223 0.01508 0.00131
O7 0.01526 -0.00246 -0.00032
O8 0.00344 0.00164 -0.00015
O9 -0.00034 0.00034 0.00214
O10 -0.00056 0.00083 -0.00058
O11 -0.00192 0.00027 0.00179
O12 0.00020 -0.00075 0.00093
O13 -0.00331 -0.00180 -0.00411
O14 -0.00001 0.00009 0.00176
O15 -0.00124 -0.00177 0.00149
O16 0.00174 -0.00191 0.00265
O17 0.00180 -0.00034 -0.00051
O18 0.00197 -0.00328 0.00051
O19 -0.00794 0.00250 -0.00308
O20 0.00258 -0.00589 0.00296
O21 -0.00084 0.01549 -0.00007
O22 0.02521 -0.11646 0.04427
O23 0.01143 0.00618 0.00030
O24 -0.01426 0.01179 -0.00037
O25 0.00057 -0.00088 0.00290
O26 0.00207 0.00031 0.00349
O27 0.00118 -0.00881 -0.00138
O28 0.00039 0.00063 0.00321
O29 0.00063 -0.00013 0.00422
O30 -0.00050 0.00078 0.00109
O31 0.00042 0.00005 0.00066
O32 -0.00058 0.00020 -0.00099
O33 -0.00042 0.00072 -0.00051
O34 0.00097 0.00100 -0.00056
O35 0.00343 0.00163 -0.00049
O36 0.00085 0.00073 -0.00178
Zn1 -0.00748 -0.00851 0.01238
Zn2 0.00295 0.05308 -0.02181
Zn3 -0.01530 0.00290 0.00237
Zn4 -0.00056 -0.00207 -0.00030
Zn5 -0.00259 0.00271 0.00105
Zn6 -0.00040 0.00143 -0.00479
Zn7 0.01051 0.00718 -0.00617
Zn8 -0.00196 -0.00409 -0.00498
Ce1 -0.00058 -0.00121 -0.00088
Ce2 -0.00025 0.00141 -0.00201
Ce3 -0.00277 0.01869 -0.00474
Ce4 -0.00325 -0.00918 0.00291
Ce5 0.00486 -0.00005 0.00605
Ce6 0.00305 -0.00940 -0.00413
Ce7 0.00023 0.00100 -0.00447
Ce8 0.00058 -0.00084 -0.00131
Ce9 -0.00405 -0.01251 -0.00258
Ce10 -0.00239 -0.00167 -0.00107
Ce11 0.00222 0.00579 -0.00310
Ce12 -0.00096 0.02314 -0.01317
Tl1 -0.00327 -0.00240 -0.00273
Tl2 0.00007 -0.00024 0.00120
Tl3 0.00180 -0.00141 -0.00181
Tl4 -0.00406 -0.00118 0.00262
Tl5 0.00124 0.00651 -0.00105
Tl6 0.00255 0.00313 0.00638
Tl7 -0.00178 -0.00373 0.00485
Tl8 0.00161 0.00157 0.00048

O22 moved by -0.00002 -0.01500 0.00000
O1 -0.00009 0.00301 -0.00114
O2 0.00329 0.00102 -0.00151
O3 0.00022 -0.00293 0.00401
O4 0.00238 -0.00493 -0.00018
O5 -0.00505 -0.00393 0.01801
O6 0.03048 -0.01386 -0.00358
O7 0.00642 0.00598 -0.00338
O8 0.00341 0.00175 -0.00005
O9 0.00069 -0.00091 0.00165
O10 -0.00097 0.00108 0.00144
O11 -0.00192 0.00065 0.00166
O12 -0.00007 -0.00076 0.00048
O13 -0.00320 -0.00165 -0.00428
O14 0.00014 0.00001 0.00189
O15 0.00090 0.00195 -0.00144
O16 -0.00172 -0.00036 -0.00183
O17 0.00176 -0.00021 -0.00043
O18 0.00155 -0.00264 0.00171
O19 -0.00791 0.00232 -0.00387
O20 0.00259 -0.00553 0.00277
O21 -0.00116 -0.01398 -0.00047
O22 -0.02183 0.11072 -0.03512
O23 -0.00821 -0.00779 0.00135
O24 0.01172 -0.00917 0.00345
O25 0.00120 0.00053 0.00079
O26 0.00223 0.00011 0.00333
O27 0.00127 0.00907 0.00274
O28 -0.00046 -0.00085 0.00179
O29 0.00086 -0.00010 0.00361
O30 -0.00058 0.00064 0.00107
O31 0.00046 -0.00010 0.00040
O32 -0.00061 -0.00029 -0.00118
O33 0.00062 0.00140 -0.00003
O34 -0.00108 -0.00073 0.00142
O35 0.00336 0.00141 -0.00049
O36 0.00038 0.00014 -0.00380
Zn1 -0.01418 -0.00551 0.00561
Zn2 -0.00180 -0.04518 0.02143
Zn3 -0.01535 0.00268 0.00208
Zn4 -0.00060 -0.00221 -0.00046
Zn5 0.00335 -0.00270 -0.00115
Zn6 -0.00004 0.00328 0.00080
Zn7 0.01035 0.00727 -0.00560
Zn8 -0.00143 -0.00320 -0.00501
Ce1 -0.00022 -0.00080 -0.00179
Ce2 0.00022 0.00069 -0.00050
Ce3 -0.00562 -0.02171 -0.00011
Ce4 -0.00344 -0.00950 0.00347
Ce5 0.00490 -0.00038 0.00629
Ce6 -0.00126 0.01258 0.00297
Ce7 -0.00007 -0.00029 -0.00022
Ce8 0.00015 0.00024 -0.00373
Ce9 0.00398 0.00486 -0.00177
Ce10 -0.00236 -0.00136 -0.00079
Ce11 0.00214 0.00593 -0.00291
Ce12 0.00453 -0.01353 0.00004
Tl1 -0.00299 -0.00218 -0.00250
Tl2 -0.00003 0.00079 0.00154
Tl3 0.00192 -0.00148 -0.00119
Tl4 -0.00394 -0.00313 0.00309
Tl5 0.00081 0.00575 -0.00041
Tl6 0.00059 -0.00938 -0.00773
Tl7 -0.00014 0.00612 0.00227
Tl8 -0.00057 0.00113 -0.00441

O22 moved by 0.00243 0.00180 0.01469
O1 -0.00029 0.00280 0.00150
O2 0.00279 0.00052 0.00194
O3 -0.00221 0.00135 -0.00042
O4 0.00203 -0.00068 -0.00326
O5 -0.00516 -0.00714 0.01723
O6 0.01328 -0.00577 -0.01265
O7 0.01528 0.00752 -0.01864
O8 0.00355 0.00190 0.00225
O9 0.00122 -0.00016 -0.00003
O10 0.00549 0.00136 0.00761
O11 -0.00181 0.00058 0.00440
O12 -0.00052 -0.00064 0.00321
O13 -0.00359 -0.00173 -0.00134
O14 -0.00073 -0.00023 0.00442
O15 -0.00201 0.00465 -0.00037
O16 0.00200 0.00811 0.00386
O17 0.00182 -0.00023 0.00392
O18 0.00133 -0.00236 0.00343
O19 -0.00811 0.00218 0.00062
O20 0.00235 -0.00594 0.00576
O21 -0.00318 0.00190 -0.00904
O22 -0.02824 0.02857 -0.12963
O23 0.00679 -0.00199 -0.00749
O24 -0.00279 -0.00782 -0.00967
O25 0.00119 0.00001 -0.00091
O26 0.00187 0.00049 0.00576
O27 -0.00374 -0.00309 0.04076
O28 -0.00096 -0.00021 -0.00022
O29 0.00124 0.00008 0.00697
O30 -0.00003 0.00064 0.00382
O31 0.00029 0.00009 0.00297
O32 -0.00052 -0.00013 0.00090
O33 0.00155 -0.00608 0.00275
O34 -0.00146 -0.00428 0.00013
O35 0.00339 0.00190 0.00226
O36 0.00120 0.00066 0.00078
Zn1 -0.01298 -0.00814 0.01237
Zn2 -0.00096 -0.01242 0.01509
Zn3 -0.01533 0.00256 -0.00035
Zn4 -0.00052 -0.00185 -0.00319
Zn5 0.00666 -0.00086 0.00314
Zn6 -0.00131 0.00229 0.00151
Zn7 0.01072 0.00730 -0.00849
Zn8 -0.00161 -0.00400 -0.00608
Ce1 -0.00175 0.00098 -0.00529
Ce2 -0.00128 -0.00100 -0.00516
Ce3 -0.02159 -0.00033 0.03550
Ce4 -0.00370 -0.00927 -0.00307
Ce5 0.00599 0.00011 0.00055
Ce6 0.00054 0.00297 0.00932
Ce7 0.00153 -0.00724 -0.00961
Ce8 0.00189 0.00685 -0.00912
Ce9 0.00185 -0.00338 0.00610
Ce10 -0.00196 -0.00158 -0.00587
Ce11 0.00204 0.00640 -0.00813
Ce12 0.02972 0.00416 0.04356
Tl1 -0.00267 -0.00245 -0.00517
Tl2 -0.00039 -0.00003 0.00025
Tl3 0.00157 -0.00200 -0.00434
Tl4 -0.00692 -0.00154 0.00226
Tl5 0.00132 0.00660 -0.00142
Tl6 0.00458 -0.00316 0.01291
Tl7 0.00158 0.00100 0.00469
Tl8 -0.00035 0.00105 -0.00546

O22 moved by -0.00243 -0.00180 -0.01469
O1 -0.00033 0.00295 -0.00425
O2 0.00387 0.00148 -0.00461
O3 0.00167 -0.00300 0.00548
O4 -0.00073 0.00066 0.00288
O5 0.00917 0.00759 -0.01719
O6 -0.01425 0.00671 0.01047
O7 0.00646 -0.00384 0.01476
O8 0.00330 0.00150 -0.00245
O9 -0.00085 -0.00040 0.00376
O10 -0.00683 0.00057 -0.00667
O11 -0.00204 0.00033 -0.00095
O12 0.00064 -0.00086 -0.00181
O13 -0.00292 -0.00173 -0.00704
O14 0.00084 0.00032 -0.00076
O15 0.00166 -0.00445 0.00033
O16 -0.00197 -0.01023 -0.00303
O17 0.00174 -0.00032 -0.00482
O18 0.00219 -0.00356 -0.00120
O19 -0.00774 0.00264 -0.00755
O20 0.00282 -0.00547 -0.00001
O21 0.00118 -0.00084 0.00849
O22 0.02907 -0.02955 0.13171
O23 -0.00325 0.00046 0.00920
O24 -0.00024 0.01053 0.01259
O25 0.00057 -0.00038 0.00464
O26 0.00243 -0.00008 0.00107
O27 0.00599 0.00316 -0.03789
O28 0.00086 -0.00001 0.00512
O29 0.00026 -0.00031 0.00086
O30 -0.00105 0.00077 -0.00165
O31 0.00059 -0.00013 -0.00191
O32 -0.00066 0.00004 -0.00308
O33 -0.00133 0.00808 -0.00326
O34 0.00136 0.00453 0.00063
O35 0.00340 0.00114 -0.00323
O36 0.00004 0.00022 -0.00634
Zn1 -0.00874 -0.00591 0.00558
Zn2 0.00254 0.01637 -0.01224
Zn3 -0.01532 0.00301 0.00479
Zn4 -0.00064 -0.00243 0.00243
Zn5 -0.00594 0.00086 -0.00320
Zn6 0.00083 0.00243 -0.00558
Zn7 0.01014 0.00715 -0.00330
Zn8 -0.00177 -0.00330 -0.00392
Ce1 0.00091 -0.00296 0.00264
Ce2 0.00122 0.00308 0.00268
Ce3 0.01175 -0.00284 -0.03970
Ce4 -0.00299 -0.00941 0.00942
Ce5 0.00379 -0.00054 0.01176
Ce6 0.00118 0.00021 -0.01029
Ce7 -0.00134 0.00780 0.00495
Ce8 -0.00113 -0.00730 0.00409
Ce9 -0.00182 -0.00431 -0.01025
Ce10 -0.00278 -0.00145 0.00400
Ce11 0.00231 0.00532 0.00212
Ce12 -0.02324 0.00505 -0.05494
Tl1 -0.00359 -0.00213 -0.00008
Tl2 0.00042 0.00057 0.00247
Tl3 0.00215 -0.00088 0.00133
Tl4 -0.00107 -0.00278 0.00342
Tl5 0.00073 0.00567 -0.00004
Tl6 -0.00142 -0.00296 -0.01424
Tl7 -0.00348 0.00138 0.00241
Tl8 0.00138 0.00164 0.00152

O23 moved by 0.01500 0.00000 0.00004
O1 -0.00049 0.00291 -0.00133
O2 0.00332 0.00110 -0.00107
O3 0.00066 -0.00229 0.00394
O4 0.01359 0.02794 -0.00353
O5 0.00243 0.00057 -0.00100
O6 -0.00307 0.00141 -0.00288
O7 0.01555 0.00097 -0.00346
O8 0.00340 0.00160 0.00016
O9 -0.00242 0.00080 0.00043
O10 -0.00345 -0.00111 -0.00174
O11 -0.00192 0.00062 0.00171
O12 -0.00019 -0.00075 0.00094
O13 -0.00310 -0.00171 -0.00388
O14 -0.00007 0.00002 0.00242
O15 -0.00047 0.00067 0.00256
O16 0.00067 -0.00052 -0.00042
O17 0.00180 -0.00028 -0.00015
O18 0.00180 -0.00311 0.00122
O19 -0.00801 0.00226 -0.00356
O20 0.00258 -0.00567 0.00287
O21 0.00519 -0.00243 0.00093
O22 0.01270 0.00937 0.00405
O23 -0.11220 -0.03209 -0.04314
O24 0.01385 0.00233 0.00048
O25 0.01042 -0.00438 0.01491
O26 0.00213 0.00018 0.00350
O27 0.00210 0.00067 0.00155
O28 0.00167 -0.00077 0.00309
O29 0.00096 -0.00012 0.00393
O30 -0.00049 0.00071 0.00115
O31 0.00045 -0.00001 0.00082
O32 -0.00060 -0.00024 -0.00108
O33 0.00059 0.00055 -0.00162
O34 -0.00819 -0.00052 0.00731
O35 0.00339 0.00158 -0.00020
O36 0.00093 0.00054 -0.00301
Zn1 -0.00767 -0.00976 0.00649
Zn2 0.00142 0.00031 0.00342
Zn3 -0.01545 0.00287 0.00199
Zn4 -0.00046 -0.00208 -0.00053
Zn5 -0.00339 0.00160 -0.00029
Zn6 0.04632 -0.00181 0.01944
Zn7 0.01056 0.00713 -0.00601
Zn8 -0.00170 -0.00331 -0.00504
Ce1 0.00117 -0.00107 0.00017
Ce2 0.00084 0.00110 -0.00085
Ce3 0.01508 0.00262 0.00244
Ce4 -0.00355 -0.00938 0.00299
Ce5 0.00506 -0.00031 0.00558
Ce6 0.01900 0.00226 0.00166
Ce7 -0.00050 0.00017 -0.00314
Ce8 -0.00106 -0.00012 -0.00393
Ce9 -0.01018 -0.00692 0.00376
Ce10 -0.00223 -0.00138 -0.00138
Ce11 0.00202 0.00589 -0.00325
Ce12 -0.00842 0.00825 -0.00283
Tl1 -0.00312 -0.00254 -0.00278
Tl2 -0.00008 0.00018 0.00118
Tl3 0.00192 -0.00131 -0.00136
Tl4 -0.00071 -0.00068 0.00147
Tl5 0.00063 0.00568 -0.00237
Tl6 0.00082 -0.00165 -0.00354
Tl7 -0.00267 0.00196 0.00225
Tl8 0.00080 0.00133 -0.00134

O23 moved by -0.01500 0.00000 -0.00004
O1 -0.00011 0.00284 -0.00137
O2 0.00335 0.00090 -0.00159
O3 -0.00120 0.00064 0.00108
O4 -0.01238 -0.02829 0.00315
O5 0.00149 -0.00028 0.00117
O6 0.00177 -0.00026 0.00061
O7 0.00620 0.00267 -0.00033
O8 0.00346 0.00179 -0.00036
O9 0.00281 -0.00137 0.00335
O10 0.00197 0.00304 0.00274
O11 -0.00192 0.00030 0.00175
O12 0.00032 -0.00075 0.00047
O13 -0.00341 -0.00175 -0.00450
O14 0.00020 0.00008 0.00123
O15 0.00015 -0.00046 -0.00260
O16 -0.00066 -0.00169 0.00125
O17 0.00176 -0.00028 -0.00077
O18 0.00171 -0.00280 0.00101
O19 -0.00784 0.00256 -0.00337
O20 0.00259 -0.00575 0.00288
O21 -0.00712 0.00359 -0.00144
O22 -0.01008 -0.01024 0.00001
O23 0.12160 0.03160 0.04912
O24 -0.01699 0.00030 0.00256
O25 -0.00870 0.00399 -0.01130
O26 0.00217 0.00024 0.00333
O27 0.00030 -0.00047 0.00006
O28 -0.00179 0.00053 0.00187
O29 0.00053 -0.00012 0.00390
O30 -0.00060 0.00071 0.00102
O31 0.00043 -0.00003 0.00024
O32 -0.00059 0.00015 -0.00108
O33 -0.00040 0.00151 0.00113
O34 0.00796 0.00075 -0.00669
O35 0.00340 0.00146 -0.00077
O36 0.00031 0.00034 -0.00253
Zn1 -0.01401 -0.00431 0.01152
Zn2 0.00024 0.00254 -0.00029
Zn3 -0.01520 0.00270 0.00245
Zn4 -0.00070 -0.00219 -0.00024
Zn5 0.00409 -0.00162 0.00026
Zn6 -0.05278 0.00575 -0.02706
Zn7 0.01031 0.00732 -0.00578
Zn8 -0.00169 -0.00399 -0.00495
Ce1 -0.00202 -0.00091 -0.00288
Ce2 -0.00088 0.00097 -0.00169
Ce3 -0.02382 -0.00565 -0.00717
Ce4 -0.00313 -0.00930 0.00337
Ce5 0.00470 -0.00012 0.00674
Ce6 -0.01719 0.00085 -0.00280
Ce7 0.00067 0.00050 -0.00153
Ce8 0.00183 -0.00044 -0.00112
Ce9 0.01012 -0.00070 -0.00809
Ce10 -0.00253 -0.00165 -0.00049
Ce11 0.00234 0.00583 -0.00277
Ce12 0.01224 0.00127 -0.01002
Tl1 -0.00314 -0.00204 -0.00246
Tl2 0.00010 0.00035 0.00155
Tl3 0.00180 -0.00158 -0.00165
Tl4 -0.00730 -0.00362 0.00423
Tl5 0.00141 0.00658 0.00092
Tl6 0.00279 -0.00387 0.00256
Tl7 0.00077 0.00040 0.00488
Tl8 0.00024 0.00137 -0.00258

O23 moved by 0.00002 0.01500 0.00000
O1 -0.00126 0.00303 -0.00359
O2 0.00338 0.00074 -0.00117
O3 -0.00089 0.00075 0.00314
O4 0.02321 0.02137 0.00202
O5 0.00246 0.00148 -0.00077
O6 -0.00040 0.02185 -0.00341
O7 0.00969 0.00700 -0.00402
O8 0.00322 0.00187 -0.00034
O9 0.00774 0.00050 -0.00744
O10 -0.01257 0.00171 0.01090
O11 -0.00183 0.00041 0.00269
O12 0.00007 -0.00066 0.00080
O13 -0.00332 -0.00174 -0.00406
O14 0.00013 0.00001 0.00181
O15 -0.00045 0.02486 -0.00013
O16 0.00004 0.00440 -0.00035
O17 0.00173 -0.00033 0.00022
O18 0.00173 -0.00303 0.00126
O19 -0.00800 0.00227 -0.00335
O20 0.00266 -0.00559 0.00288
O21 -0.01150 0.00628 0.00340
O22 0.02326 0.00639 -0.00378
O23 -0.03078 -0.08924 -0.02181
O24 -0.00182 -0.00688 0.00075
O25 0.00021 -0.00138 0.00004
O26 0.00214 0.00032 0.00333
O27 0.00995 -0.00025 0.01026
O28 -0.00625 -0.00035 -0.00597
O29 0.00073 0.00015 0.00392
O30 -0.00058 0.00045 0.00102
O31 0.00057 0.00011 -0.00023
O32 -0.00070 0.00000 -0.00186
O33 -0.00005 -0.00362 -0.00099
O34 -0.00093 -0.02188 -0.00108
O35 0.00336 0.00160 -0.00051
O36 0.00130 0.00082 -0.00174
Zn1 -0.00897 -0.01469 0.00777
Zn2 -0.00002 -0.00626 0.00267
Zn3 -0.01526 0.00268 0.00215
Zn4 -0.00076 -0.00232 0.00000
Zn5 0.00083 0.00025 0.00164
Zn6 0.00454 0.01323 0.00361
Zn7 0.01055 0.00734 -0.00627
Zn8 -0.00136 -0.00440 -0.00519
Ce1 -0.00009 0.00560 -0.00142
Ce2 0.00052 -0.00579 -0.00135
Ce3 -0.00652 0.02194 0.00203
Ce4 -0.00328 -0.00934 0.00276
Ce5 0.00487 -0.00004 0.00572
Ce6 0.00323 -0.00036 0.01536
Ce7 -0.00047 -0.00595 -0.00243
Ce8 0.00010 0.00541 -0.00224
Ce9 -0.00226 -0.00080 0.00375
Ce10 -0.00235 -0.00165 -0.00069
Ce11 0.00213 0.00574 -0.00269
Ce12 -0.00069 0.00760 -0.00825
Tl1 -0.00314 -0.00214 -0.00275
Tl2 -0.00070 -0.00041 0.00039
Tl3 0.00176 -0.00131 -0.00155
Tl4 -0.00208 -0.00236 0.00520
Tl5 0.00143 0.00659 -0.00069
Tl6 0.00282 0.00595 0.00050
Tl7 -0.00114 0.00036 0.00218
Tl8 0.00005 0.00159 -0.00190

O23 moved by -0.00002 -0.01500 0.00000
O1 0.00064 0.00272 0.00091
O2 0.00328 0.00126 -0.00143
O3 0.00031 -0.00239 0.00184
O4 -0.02233 -0.02130 -0.00261
O5 0.00151 -0.00123 0.00089
O6 -0.00089 -0.02063 0.00094
O7 0.01208 -0.00338 0.00014
O8 0.00365 0.00152 0.00019
O9 -0.00760 -0.00104 0.01130
O10 0.01081 0.00016 -0.00984
O11 -0.00201 0.00050 0.00083
O12 0.00005 -0.00085 0.00069
O13 -0.00320 -0.00172 -0.00427
O14 0.00000 0.00009 0.00189
O15 0.00011 -0.02464 0.00035
O16 -0.00003 -0.00662 0.00113
O17 0.00183 -0.00024 -0.00109
O18 0.00179 -0.00289 0.00100
O19 -0.00785 0.00254 -0.00351
O20 0.00251 -0.00584 0.00292
O21 0.00981 -0.00503 -0.00404
O22 -0.02034 -0.00755 0.00762
O23 0.03308 0.08713 0.02020
O24 -0.00089 0.00960 0.00206
O25 0.00165 0.00093 0.00390
O26 0.00215 0.00010 0.00353
O27 -0.00732 0.00042 -0.00853
O28 0.00636 0.00015 0.01104
O29 0.00076 -0.00038 0.00396
O30 -0.00051 0.00096 0.00118
O31 0.00031 -0.00013 0.00134
O32 -0.00049 -0.00008 -0.00025
O33 0.00024 0.00568 0.00043
O34 0.00072 0.02209 0.00175
O35 0.00342 0.00144 -0.00041
O36 -0.00007 0.00006 -0.00377
Zn1 -0.01259 0.00063 0.01035
Zn2 0.00157 0.00912 0.00055
Zn3 -0.01539 0.00289 0.00225
Zn4 -0.00040 -0.00195 -0.00081
Zn5 -0.00011 -0.00013 -0.00161
Zn6 -0.00523 -0.00857 -0.00766
Zn7 0.01032 0.00711 -0.00556
Zn8 -0.00203 -0.00290 -0.00483
Ce1 -0.00071 -0.00758 -0.00133
Ce2 -0.00050 0.00786 -0.00130
Ce3 -0.00165 -0.02229 -0.00446
Ce4 -0.00340 -0.00934 0.00348
Ce5 0.00491 -0.00037 0.00648
Ce6 -0.00106 0.00145 -0.01529
Ce7 0.00058 0.00660 -0.00237
Ce8 0.00064 -0.00596 -0.00288
Ce9 0.00215 -0.00704 -0.00786
Ce10 -0.00239 -0.00138 -0.00129
Ce11 0.00223 0.00599 -0.00342
Ce12 0.00443 0.00210 -0.00433
Tl1 -0.00311 -0.00246 -0.00254
Tl2 0.00073 0.00093 0.00233
Tl3 0.00195 -0.00159 -0.00151
Tl4 -0.00590 -0.00187 0.00048
Tl5 0.00063 0.00568 -0.00083
Tl6 0.00056 -0.01149 -0.00117
Tl7 -0.00075 0.00190 0.00498
Tl8 0.00099 0.00111 -0.00204

O23 moved by 0.00243 0.00180 0.01469
O1 0.00003 0.00274 0.00282
O2 0.00270 0.00073 0.00235
O3 -0.00038 -0.00171 0.00071
O4 0.01036 0.01925 -0.01123
O5 0.00340 -0.00084 -0.00323
O6 -0.00221 0.00534 -0.01017
O7 0.01343 0.00254 -0.00835
O8 0.00368 0.00171 0.00262
O9 -0.00478 -0.00170 0.00126
O10 -0.01092 0.00259 0.00527
O11 -0.00188 0.00118 0.00510
O12 0.00008 -0.00083 0.00340
O13 -0.00359 -0.00174 -0.00094
O14 -0.00018 -0.00016 0.00644
O15 -0.00053 0.00614 0.00735
O16 0.00013 0.00015 -0.00152
O17 0.00194 0.00018 0.00258
O18 0.00133 -0.00268 0.00299
O19 -0.00807 0.00226 0.00048
O20 0.00232 -0.00612 0.00576
O21 0.00252 0.00179 -0.00487
O22 0.01396 0.00128 -0.00806
O23 -0.06483 -0.03763 -0.12184
O24 0.00164 0.00028 -0.00700
O25 0.00819 -0.00626 0.01486
O26 0.00192 0.00042 0.00578
O27 0.00814 0.00149 0.00465
O28 0.00405 -0.00145 0.00216
O29 0.00067 -0.00006 0.00628
O30 -0.00041 0.00072 0.00374
O31 0.00049 -0.00063 0.00317
O32 -0.00074 -0.00081 0.00156
O33 0.00030 -0.00013 -0.00294
O34 0.00462 -0.00681 0.04200
O35 0.00329 0.00199 0.00257
O36 0.00130 0.00065 0.00003
Zn1 -0.00761 -0.00956 0.01170
Zn2 -0.00134 0.00021 0.00677
Zn3 -0.01545 0.00274 -0.00043
Zn4 -0.00032 -0.00160 -0.00343
Zn5 -0.00081 0.00476 0.00369
Zn6 0.02283 0.00081 0.01985
Zn7 0.01080 0.00709 -0.00843
Zn8 -0.00201 -0.00333 -0.00596
Ce1 0.00616 0.00075 -0.00867
Ce2 0.00224 -0.00064 -0.00556
Ce3 -0.00117 0.01714 0.03271
Ce4 -0.00330 -0.00944 -0.00296
Ce5 0.00557 -0.00040 -0.00010
Ce6 0.00665 0.00006 0.02642
Ce7 -0.00211 -0.00117 -0.00677
Ce8 -0.00608 0.00116 -0.00940
Ce9 -0.00482 -0.00535 0.00887
Ce10 -0.00203 -0.00098 -0.00674
Ce11 0.00211 0.00665 -0.00817
Ce12 -0.00213 0.00699 0.00269
Tl1 -0.00258 -0.00290 -0.00524
Tl2 -0.00117 -0.00049 0.00016
Tl3 0.00157 -0.00211 -0.00429
Tl4 -0.00408 0.00084 -0.00014
Tl5 0.00079 0.00577 -0.00403
Tl6 0.00621 -0.00168 0.01004
Tl7 -0.00138 -0.00070 0.00431
Tl8 0.00149 0.00133 -0.00257

O23 moved by -0.00243 -0.00180 -0.01469
O1 -0.00067 0.00301 -0.00557
O2 0.00396 0.00126 -0.00501
O3 -0.00022 0.00010 0.00434
O4 -0.00900 -0.01909 0.01096
O5 0.00055 0.00113 0.00344
O6 0.00091 -0.00409 0.00777
O7 0.00837 0.00110 0.00455
O8 0.00318 0.00168 -0.00281
O9 0.00515 0.00113 0.00243
O10 0.00928 -0.00066 -0.00426
O11 -0.00197 -0.00025 -0.00163
O12 0.00005 -0.00067 -0.00199
O13 -0.00292 -0.00172 -0.00742
O14 0.00031 0.00026 -0.00275
O15 0.00019 -0.00577 -0.00731
O16 -0.00012 -0.00234 0.00229
O17 0.00163 -0.00073 -0.00349
O18 0.00220 -0.00324 -0.00075
O19 -0.00777 0.00256 -0.00740
O20 0.00285 -0.00531 -0.00001
O21 -0.00452 -0.00046 0.00435
O22 -0.01140 -0.00251 0.01193
O23 0.07035 0.03487 0.12162
O24 -0.00436 0.00238 0.00992
O25 -0.00655 0.00599 -0.01127
O26 0.00238 0.00000 0.00105
O27 -0.00564 -0.00126 -0.00300
O28 -0.00414 0.00120 0.00274
O29 0.00081 -0.00018 0.00154
O30 -0.00068 0.00069 -0.00156
O31 0.00040 0.00057 -0.00210
O32 -0.00045 0.00071 -0.00373
O33 -0.00010 0.00216 0.00235
O34 -0.00461 0.00680 -0.03995
O35 0.00349 0.00106 -0.00352
O36 -0.00008 0.00022 -0.00558
Zn1 -0.01399 -0.00454 0.00629
Zn2 0.00293 0.00261 -0.00368
Zn3 -0.01520 0.00284 0.00487
Zn4 -0.00083 -0.00268 0.00266
Zn5 0.00154 -0.00475 -0.00377
Zn6 -0.02621 0.00352 -0.02465
Zn7 0.01006 0.00736 -0.00336
Zn8 -0.00137 -0.00397 -0.00405
Ce1 -0.00689 -0.00270 0.00599
Ce2 -0.00226 0.00267 0.00305
Ce3 -0.00711 -0.01774 -0.03602
Ce4 -0.00338 -0.00925 0.00929
Ce5 0.00420 -0.00004 0.01240
Ce6 -0.00471 0.00204 -0.02697
Ce7 0.00226 0.00179 0.00211
Ce8 0.00674 -0.00168 0.00435
Ce9 0.00476 -0.00236 -0.01299
Ce10 -0.00272 -0.00203 0.00485
Ce11 0.00225 0.00508 0.00214
Ce12 0.00593 0.00261 -0.01531
Tl1 -0.00368 -0.00168 -0.00001
Tl2 0.00124 0.00103 0.00256
Tl3 0.00214 -0.00078 0.00126
Tl4 -0.00388 -0.00515 0.00588
Tl5 0.00127 0.00651 0.00257
Tl6 -0.00294 -0.00380 -0.01092
Tl7 -0.00051 0.00300 0.00280
Tl8 -0.00047 0.00137 -0.00137

O24 moved by 0.01500 0.00000 0.00004
O1 0.00011 0.00313 -0.00082
O2 0.00338 0.00087 -0.00128
O3 0.00148 -0.00121 0.00088
O4 0.01183 -0.03168 -0.00041
O5 0.00108 0.00012 0.00129
O6 0.00445 -0.00139 -0.00112
O7 0.00651 0.00771 -0.00024
O8 0.00353 0.00178 -0.00010
O9 -0.00160 -0.00151 0.00332
O10 -0.00153 0.00277 0.00264
O11 -0.00194 0.00033 0.00193
O12 0.00030 -0.00075 0.00074
O13 -0.00345 -0.00174 -0.00432
O14 0.00014 0.00004 0.00187
O15 0.00042 -0.00023 0.00013
O16 -0.00016 -0.00103 -0.00060
O17 0.00184 -0.00024 -0.00053
O18 0.00163 -0.00269 0.00112
O19 -0.00790 0.00251 -0.00315
O20 0.00256 -0.00577 0.00302
O21 0.00525 0.01066 -0.00037
O22 0.01199 -0.01340 0.00050
O23 0.01727 -0.00133 0.00136
O24 -0.11287 0.02486 0.04480
O25 0.00394 0.00667 -0.01500
O26 0.00216 0.00026 0.00349
O27 0.00091 -0.00054 0.00050
O28 0.00078 0.00090 0.00150
O29 0.00054 -0.00012 0.00394
O30 -0.00060 0.00072 0.00097
O31 0.00049 -0.00008 0.00040
O32 -0.00060 0.00011 -0.00095
O33 -0.00875 0.00110 -0.00255
O34 0.00071 0.00043 0.00101
O35 0.00338 0.00142 -0.00066
O36 0.00117 0.00056 -0.00188
Zn1 -0.01314 -0.00382 0.01220
Zn2 -0.00016 0.00135 -0.00119
Zn3 -0.01524 0.00270 0.00228
Zn4 -0.00063 -0.00212 -0.00045
Zn5 0.00302 -0.00275 0.00123
Zn6 0.05027 0.00394 -0.02548
Zn7 0.01038 0.00731 -0.00607
Zn8 -0.00195 -0.00399 -0.00489
Ce1 0.00023 -0.00082 -0.00337
Ce2 0.00031 0.00081 -0.00188
Ce3 -0.01317 -0.00547 -0.00243
Ce4 -0.00313 -0.00928 0.00305
Ce5 0.00477 -0.00017 0.00626
Ce6 -0.00856 0.00427 -0.00344
Ce7 -0.00009 0.00019 -0.00178
Ce8 -0.00021 -0.00010 -0.00109
Ce9 0.02023 -0.00275 -0.00472
Ce10 -0.00253 -0.00155 -0.00094
Ce11 0.00236 0.00585 -0.00300
Ce12 0.02046 0.00204 -0.01372
Tl1 -0.00327 -0.00208 -0.00258
Tl2 -0.00049 0.00031 0.00142
Tl3 0.00188 -0.00154 -0.00192
Tl4 -0.00809 -0.00383 0.00307
Tl5 0.00142 0.00653 0.00125
Tl6 0.00556 -0.00076 0.00545
Tl7 0.00067 0.00109 0.00375
Tl8 0.00067 0.00129 -0.00234

O24 moved by -0.01500 0.00000 -0.00004
O1 -0.00072 0.00263 -0.00192
O2 0.00329 0.00113 -0.00139
O3 -0.00208 -0.00041 0.00416
O4 -0.01059 0.03123 0.00004
O5 0.00286 0.00016 -0.00110
O6 -0.00577 0.00257 -0.00120
O7 0.01513 -0.00417 -0.00346
O8 0.00333 0.00161 -0.00010
O9 0.00188 0.00094 0.00045
O10 -0.00006 -0.00083 -0.00165
O11 -0.00191 0.00058 0.00152
O12 -0.00017 -0.00076 0.00067
O13 -0.00307 -0.00172 -0.00406
O14 -0.00001 0.00006 0.00179
O15 -0.00075 0.00047 -0.00007
O16 0.00016 -0.00119 0.00128
O17 0.00172 -0.00032 -0.00040
O18 0.00189 -0.00323 0.00111
O19 -0.00795 0.00230 -0.00380
O20 0.00262 -0.00564 0.00272
O21 -0.00717 -0.00962 -0.00014
O22 -0.00956 0.01261 0.00354
O23 -0.01356 -0.00036 0.00025
O24 0.10561 -0.02128 -0.03663
O25 -0.00220 -0.00702 0.01860
O26 0.00214 0.00016 0.00333
O27 0.00161 0.00074 0.00112
O28 -0.00079 -0.00114 0.00347
O29 0.00094 -0.00011 0.00388
O30 -0.00048 0.00069 0.00118
O31 0.00040 0.00004 0.00066
O32 -0.00059 -0.00020 -0.00122
O33 0.00901 0.00095 0.00176
O34 -0.00080 -0.00023 -0.00012
O35 0.00341 0.00162 -0.00032
O36 0.00006 0.00032 -0.00369
Zn1 -0.00847 -0.01024 0.00579
Zn2 0.00179 0.00149 0.00433
Zn3 -0.01541 0.00288 0.00217
Zn4 -0.00052 -0.00216 -0.00031
Zn5 -0.00230 0.00279 -0.00132
Zn6 -0.04588 0.00031 0.01800
Zn7 0.01048 0.00714 -0.00571
Zn8 -0.00143 -0.00331 -0.00511
Ce1 -0.00097 -0.00115 0.00067
Ce2 -0.00031 0.00126 -0.00064
Ce3 0.00453 0.00243 -0.00224
Ce4 -0.00355 -0.00940 0.00332
Ce5 0.00499 -0.00025 0.00607
Ce6 0.01035 -0.00107 0.00228
Ce7 0.00021 0.00047 -0.00289
Ce8 0.00088 -0.00045 -0.00396
Ce9 -0.02028 -0.00461 0.00016
Ce10 -0.00222 -0.00147 -0.00093
Ce11 0.00200 0.00587 -0.00300
Ce12 -0.01658 0.00721 0.00058
Tl1 -0.00299 -0.00250 -0.00267
Tl2 0.00054 0.00023 0.00132
Tl3 0.00184 -0.00134 -0.00108
Tl4 0.00015 -0.00050 0.00266
Tl5 0.00063 0.00574 -0.00271
Tl6 -0.00311 -0.00473 -0.00673
Tl7 -0.00255 0.00122 0.00336
Tl8 0.00036 0.00141 -0.00159

O24 moved by 0.00002 0.01500 0.00000
O1 -0.00034 0.00285 -0.00149
O2 0.00326 0.00078 -0.00140
O3 0.00097 0.00121 0.00089
O4 -0.02911 0.02654 0.01184
O5 0.00041 0.00293 -0.00142
O6 -0.00082 0.01024 -0.00178
O7 0.02433 0.03041 -0.01941
O8 0.00344 0.00189 -0.00023
O9 -0.01102 0.00056 -0.00764
O10 0.01248 0.00192 0.01039
O11 -0.00200 0.00043 0.00257
O12 0.00007 -0.00044 0.00056
O13 -0.00328 -0.00175 -0.00422
O14 0.00011 -0.00022 0.00168
O15 -0.00012 0.00624 -0.00043
O16 0.00017 0.03244 -0.00088
O17 0.00187 -0.00029 0.00024
O18 0.00173 -0.00295 0.00093
O19 -0.00793 0.00234 -0.00356
O20 0.00259 -0.00551 0.00275
O21 0.02201 0.01280 0.00897
O22 -0.02770 0.00993 -0.00400
O23 0.00266 -0.00906 0.00049
O24 0.02187 -0.16561 -0.01152
O25 0.00328 -0.00252 -0.00234
O26 0.00217 0.00021 0.00317
O27 -0.00908 0.00032 0.01074
O28 0.00984 0.00028 -0.00749
O29 0.00075 0.00005 0.00382
O30 -0.00058 0.00051 0.00091
O31 0.00031 0.00007 -0.00053
O32 -0.00043 -0.00002 -0.00210
O33 0.00036 -0.02047 -0.00197
O34 0.00011 -0.00616 0.00029
O35 0.00337 0.00158 -0.00075
O36 0.00073 0.00071 -0.00280
Zn1 -0.01473 -0.01853 0.00885
Zn2 0.00149 -0.00875 0.00144
Zn3 -0.01531 0.00270 0.00242
Zn4 -0.00059 -0.00220 -0.00022
Zn5 0.00183 -0.00139 0.00920
Zn6 -0.00805 0.01349 0.00264
Zn7 0.01045 0.00733 -0.00580
Zn8 -0.00170 -0.00379 -0.00463
Ce1 -0.00053 0.00635 -0.00129
Ce2 -0.00034 -0.00649 -0.00107
Ce3 -0.00030 -0.00060 -0.00488
Ce4 -0.00333 -0.00937 0.00303
Ce5 0.00484 -0.00018 0.00590
Ce6 -0.00044 0.00391 0.00294
Ce7 0.00034 -0.00752 -0.00204
Ce8 0.00037 0.00711 -0.00201
Ce9 0.00100 0.03113 -0.00803
Ce10 -0.00241 -0.00153 -0.00026
Ce11 0.00218 0.00571 -0.00243
Ce12 0.00290 0.04327 0.01188
Tl1 -0.00306 -0.00220 -0.00248
Tl2 -0.00022 -0.00015 0.00093
Tl3 0.00184 -0.00142 -0.00140
Tl4 -0.00481 -0.00256 0.00344
Tl5 0.00114 0.00633 0.00000
Tl6 0.00117 0.00623 -0.00001
Tl7 -0.00081 -0.00058 0.00133
Tl8 0.00053 0.00130 -0.00167

O24 moved by -0.00002 -0.01500 0.00000
O1 -0.00028 0.00290 -0.00117
O2 0.00340 0.00121 -0.00120
O3 -0.00149 -0.00288 0.00405
O4 0.03094 -0.02648 -0.01258
O5 0.00353 -0.00267 0.00154
O6 -0.00047 -0.00910 -0.00056
O7 -0.00217 -0.02622 0.01516
O8 0.00342 0.00151 0.00008
O9 0.01157 -0.00111 0.01148
O10 -0.01381 -0.00003 -0.00935
O11 -0.00183 0.00048 0.00094
O12 0.00005 -0.00107 0.00091
O13 -0.00324 -0.00171 -0.00410
O14 0.00002 0.00032 0.00202
O15 -0.00022 -0.00602 0.00047
O16 -0.00017 -0.03470 0.00179
O17 0.00169 -0.00028 -0.00111
O18 0.00178 -0.00297 0.00133
O19 -0.00792 0.00248 -0.00330
O20 0.00257 -0.00592 0.00304
O21 -0.02444 -0.01166 -0.00972
O22 0.02975 -0.01107 0.00782
O23 0.00061 0.00743 0.00094
O24 -0.02397 0.16830 0.00950
O25 -0.00160 0.00202 0.00636
O26 0.00212 0.00021 0.00369
O27 0.01137 -0.00015 -0.00904
O28 -0.01010 -0.00048 0.01255
O29 0.00074 -0.00028 0.00407
O30 -0.00051 0.00090 0.00129
O31 0.00057 -0.00009 0.00165
O32 -0.00076 -0.00006 -0.00002
O33 -0.00006 0.02255 0.00130
O34 -0.00021 0.00637 0.00054
O35 0.00342 0.00147 -0.00017
O36 0.00051 0.00018 -0.00269
Zn1 -0.00696 0.00444 0.00928
Zn2 0.00012 0.01163 0.00176
Zn3 -0.01535 0.00288 0.00198
Zn4 -0.00056 -0.00207 -0.00059
Zn5 -0.00111 0.00155 -0.00916
Zn6 0.00787 -0.00880 -0.00678
Zn7 0.01042 0.00711 -0.00603
Zn8 -0.00169 -0.00351 -0.00539
Ce1 -0.00028 -0.00834 -0.00145
Ce2 0.00028 0.00857 -0.00157
Ce3 -0.00834 -0.00221 0.00043
Ce4 -0.00335 -0.00930 0.00321
Ce5 0.00493 -0.00023 0.00631
Ce6 0.00227 -0.00093 -0.00392
Ce7 -0.00015 0.00817 -0.00277
Ce8 0.00035 -0.00766 -0.00310
Ce9 -0.00142 -0.04256 0.00654
Ce10 -0.00233 -0.00150 -0.00171
Ce11 0.00218 0.00602 -0.00369
Ce12 0.00061 -0.03036 -0.02155
Tl1 -0.00320 -0.00239 -0.00281
Tl2 0.00024 0.00066 0.00177
Tl3 0.00187 -0.00148 -0.00166
Tl4 -0.00316 -0.00172 0.00226
Tl5 0.00090 0.00594 -0.00152
Tl6 0.00158 -0.01169 -0.00080
Tl7 -0.00106 0.00283 0.00581
Tl8 0.00052 0.00140 -0.00227

O24 moved by 0.00243 0.00180 0.01469
O1 -0.00074 0.00257 0.00218
O2 0.00276 0.00073 0.00193
O3 0.00164 -0.00263 -0.00021
O4 -0.00457 0.01413 -0.01153
O5 0.00241 0.00028 -0.00266
O6 -0.00117 0.00177 -0.00375
O7 0.01671 0.00488 -0.01873
O8 0.00358 0.00170 0.00219
O9 0.00498 -0.00217 0.00160
O10 0.00818 0.00307 0.00375
O11 -0.00161 0.00120 0.00482
O12 0.00013 -0.00079 0.00273
O13 -0.00334 -0.00177 -0.00121
O14 -0.00004 -0.00012 0.00437
O15 -0.00008 0.00095 -0.00169
O16 0.00035 0.00434 0.00740
O17 0.00169 0.00018 0.00233
O18 0.00161 -0.00283 0.00274
O19 -0.00820 0.00222 0.00036
O20 0.00228 -0.00607 0.00563
O21 -0.00242 0.00582 -0.00903
O22 -0.00538 -0.00335 -0.00906
O23 0.00324 -0.00254 -0.00735
O24 0.02401 -0.02602 -0.12853
O25 -0.00529 -0.00723 0.01865
O26 0.00172 0.00044 0.00567
O27 -0.00593 0.00154 0.00360
O28 -0.00447 -0.00147 0.00211
O29 0.00069 -0.00009 0.00651
O30 -0.00035 0.00072 0.00527
O31 0.00018 -0.00064 0.00298
O32 -0.00037 -0.00084 0.00144
O33 -0.00349 -0.00334 0.03981
O34 -0.00018 -0.00066 -0.00212
O35 0.00353 0.00202 0.00239
O36 0.00140 0.00081 0.00039
Zn1 -0.01166 -0.00905 0.01213
Zn2 0.00044 0.00068 0.00465
Zn3 -0.01547 0.00277 -0.00017
Zn4 -0.00036 -0.00168 -0.00318
Zn5 -0.00023 0.00608 0.00272
Zn6 -0.01245 0.00066 0.01029
Zn7 0.01087 0.00713 -0.00833
Zn8 -0.00206 -0.00349 -0.00610
Ce1 -0.00795 0.00030 -0.00874
Ce2 -0.00194 -0.00011 -0.00514
Ce3 -0.00498 0.00005 0.00613
Ce4 -0.00333 -0.00977 -0.00293
Ce5 0.00542 -0.00004 0.00076
Ce6 0.00158 0.00115 0.00905
Ce7 0.00197 -0.00094 -0.00619
Ce8 0.00781 0.00099 -0.00913
Ce9 0.00124 -0.02353 0.03713
Ce10 -0.00207 -0.00144 -0.00584
Ce11 0.00212 0.00700 -0.00833
Ce12 0.00080 0.03580 0.04468
Tl1 -0.00271 -0.00286 -0.00509
Tl2 -0.00051 -0.00025 0.00006
Tl3 0.00165 -0.00191 -0.00431
Tl4 -0.00349 -0.00117 0.00236
Tl5 0.00073 0.00609 -0.00369
Tl6 0.00022 0.00144 0.01196
Tl7 -0.00045 -0.00215 0.00328
Tl8 0.00136 0.00126 -0.00288

O24 moved by -0.00243 -0.00180 -0.01469
O1 0.00012 0.00319 -0.00491
O2 0.00391 0.00127 -0.00459
O3 -0.00223 0.00102 0.00528
O4 0.00563 -0.01383 0.01131
O5 0.00151 -0.00001 0.00289
O6 -0.00013 -0.00057 0.00145
O7 0.00512 -0.00133 0.01489
O8 0.00328 0.00169 -0.00239
O9 -0.00468 0.00159 0.00209
O10 -0.00965 -0.00112 -0.00276
O11 -0.00223 -0.00027 -0.00136
O12 0.00000 -0.00072 -0.00133
O13 -0.00317 -0.00168 -0.00717
O14 0.00016 0.00022 -0.00071
O15 -0.00026 -0.00070 0.00171
O16 -0.00033 -0.00641 -0.00664
O17 0.00187 -0.00072 -0.00325
O18 0.00192 -0.00309 -0.00051
O19 -0.00765 0.00260 -0.00729
O20 0.00289 -0.00534 0.00011
O21 0.00055 -0.00448 0.00860
O22 0.00794 0.00207 0.01301
O23 0.00000 0.00088 0.00896
O24 -0.02650 0.02727 0.12965
O25 0.00723 0.00694 -0.01512
O26 0.00258 -0.00002 0.00116
O27 0.00835 -0.00132 -0.00197
O28 0.00444 0.00123 0.00277
O29 0.00080 -0.00014 0.00130
O30 -0.00073 0.00069 -0.00308
O31 0.00070 0.00058 -0.00193
O32 -0.00081 0.00073 -0.00361
O33 0.00354 0.00523 -0.03911
O34 0.00009 0.00084 0.00292
O35 0.00326 0.00102 -0.00336
O36 -0.00016 0.00007 -0.00595
Zn1 -0.00997 -0.00507 0.00582
Zn2 0.00117 0.00214 -0.00160
Zn3 -0.01519 0.00280 0.00462
Zn4 -0.00079 -0.00260 0.00241
Zn5 0.00095 -0.00609 -0.00278
Zn6 0.01295 0.00400 -0.01449
Zn7 0.00999 0.00732 -0.00345
Zn8 -0.00132 -0.00381 -0.00390
Ce1 0.00706 -0.00225 0.00606
Ce2 0.00193 0.00215 0.00265
Ce3 -0.00373 -0.00301 -0.01061
Ce4 -0.00335 -0.00893 0.00929
Ce5 0.00434 -0.00040 0.01156
Ce6 0.00018 0.00197 -0.01005
Ce7 -0.00183 0.00157 0.00155
Ce8 -0.00699 -0.00151 0.00411
Ce9 -0.00147 0.01459 -0.04103
Ce10 -0.00269 -0.00158 0.00397
Ce11 0.00224 0.00474 0.00232
Ce12 0.00264 -0.02367 -0.05625
Tl1 -0.00355 -0.00172 -0.00016
Tl2 0.00055 0.00078 0.00266
Tl3 0.00206 -0.00098 0.00130
Tl4 -0.00446 -0.00315 0.00335
Tl5 0.00133 0.00618 0.00223
Tl6 0.00228 -0.00691 -0.01330
Tl7 -0.00144 0.00450 0.00380
Tl8 -0.00034 0.00143 -0.00105

O25 moved by 0.01500 0.00000 0.00004
O1 -0.00368 0.00106 -0.00479
O2 0.00445 0.00154 -0.00251
O3 -0.00867 -0.00393 0.00409
O4 -0.00124 -0.00063 0.00155
O5 0.01178 -0.00403 -0.00006
O6 -0.00098 0.00117 0.00028
O7 0.00908 -0.00260 -0.01092
O8 0.00324 0.00117 0.00001
O9 -0.00065 -0.00029 0.00176
O10 -0.00197 0.00111 -0.00031
O11 -0.00194 0.00043 0.00118
O12 0.00007 -0.00071 0.00035
O13 -0.00253 -0.00129 -0.00448
O14 0.00004 0.00003 0.00141
O15 -0.00015 0.00003 0.00021
O16 0.00014 -0.00160 -0.00087
O17 0.00178 -0.00024 -0.00097
O18 0.00488 -0.00512 0.00182
O19 -0.00851 0.00222 -0.00455
O20 0.00262 -0.00569 0.00202
O21 -0.00008 0.00107 -0.00144
O22 0.00373 -0.00089 0.00196
O23 0.01128 -0.00154 0.00690
O24 0.00169 0.00377 -0.00568
O25 -0.09355 0.05392 0.00125
O26 0.00201 0.00023 0.00302
O27 0.00205 0.00011 0.00026
O28 0.00070 -0.00013 0.00208
O29 0.00076 -0.00012 0.00330
O30 -0.00055 0.00067 0.00055
O31 0.00045 -0.00006 0.00008
O32 -0.00059 -0.00004 -0.00149
O33 0.00002 0.00132 -0.00176
O34 -0.00015 0.00016 0.00101
O35 0.00353 0.00144 -0.00062
O36 -0.00027 0.00196 -0.00266
Zn1 -0.00813 -0.00600 0.00798
Zn2 -0.00194 0.00021 0.00155
Zn3 -0.01592 0.00323 0.00236
Zn4 -0.00015 -0.00192 0.00048
Zn5 0.04569 -0.03863 -0.00770
Zn6 0.00994 -0.01378 0.01765
Zn7 0.01090 0.00689 -0.00617
Zn8 -0.00064 -0.00381 -0.00580
Ce1 0.00025 -0.00116 -0.00041
Ce2 0.00040 0.00121 -0.00024
Ce3 -0.00460 -0.00324 -0.00363
Ce4 -0.00352 -0.00935 0.00438
Ce5 0.00475 -0.00068 0.00648
Ce6 -0.00010 0.00308 -0.00138
Ce7 -0.00032 0.00040 -0.00135
Ce8 -0.00025 -0.00033 -0.00157
Ce9 0.00070 -0.00555 -0.00043
Ce10 -0.00236 -0.00114 -0.00017
Ce11 0.00206 0.00569 -0.00191
Ce12 -0.00030 0.00499 -0.00171
Tl1 -0.00424 -0.00247 -0.00267
Tl2 0.00276 0.00041 0.00228
Tl3 0.00218 -0.00101 -0.00028
Tl4 0.03008 0.01076 -0.00028
Tl5 0.00381 0.00702 -0.00206
Tl6 -0.00387 -0.00039 0.00058
Tl7 0.00006 -0.00121 0.00393
Tl8 -0.00602 0.00214 -0.00179

O25 moved by -0.01500 0.00000 -0.00004
O1 0.00304 0.00468 0.00204
O2 0.00223 0.00046 -0.00018
O3 0.00801 0.00216 0.00097
O4 0.00247 0.00066 -0.00199
O5 -0.00789 0.00451 0.00025
O6 -0.00033 -0.00001 -0.00256
O7 0.01275 0.00616 0.00701
O8 0.00362 0.00221 -0.00020
O9 0.00098 -0.00028 0.00199
O10 0.00041 0.00082 0.00127
O11 -0.00190 0.00049 0.00227
O12 0.00005 -0.00080 0.00106
O13 -0.00397 -0.00215 -0.00389
O14 0.00008 0.00007 0.00225
O15 -0.00019 0.00021 -0.00016
O16 -0.00013 -0.00062 0.00165
O17 0.00178 -0.00031 0.00004
O18 -0.00131 -0.00087 0.00038
O19 -0.00734 0.00260 -0.00240
O20 0.00255 -0.00573 0.00372
O21 -0.00185 0.00019 0.00094
O22 -0.00120 -0.00026 0.00207
O23 -0.00788 -0.00007 -0.00523
O24 -0.00441 -0.00109 0.00861
O25 0.09453 -0.05880 0.00229
O26 0.00228 0.00018 0.00380
O27 0.00041 0.00008 0.00136
O28 -0.00077 -0.00009 0.00287
O29 0.00073 -0.00012 0.00452
O30 -0.00053 0.00074 0.00161
O31 0.00044 0.00002 0.00098
O32 -0.00060 -0.00005 -0.00068
O33 0.00017 0.00074 0.00120
O34 0.00006 0.00004 -0.00016
O35 0.00326 0.00161 -0.00034
O36 0.00149 -0.00109 -0.00290
Zn1 -0.01347 -0.00802 0.01003
Zn2 0.00354 0.00262 0.00149
Zn3 -0.01475 0.00237 0.00209
Zn4 -0.00100 -0.00235 -0.00124
Zn5 -0.04598 0.04180 0.00843
Zn6 -0.01083 0.01858 -0.02173
Zn7 0.00997 0.00755 -0.00561
Zn8 -0.00274 -0.00348 -0.00422
Ce1 -0.00104 -0.00082 -0.00227
Ce2 -0.00042 0.00086 -0.00227
Ce3 -0.00405 0.00028 -0.00095
Ce4 -0.00316 -0.00933 0.00199
Ce5 0.00501 0.00024 0.00583
Ce6 0.00187 0.00005 0.00028
Ce7 0.00047 0.00025 -0.00332
Ce8 0.00097 -0.00022 -0.00347
Ce9 -0.00074 -0.00216 -0.00379
Ce10 -0.00239 -0.00187 -0.00170
Ce11 0.00229 0.00603 -0.00409
Ce12 0.00407 0.00458 -0.01094
Tl1 -0.00204 -0.00211 -0.00257
Tl2 -0.00267 0.00012 0.00046
Tl3 0.00154 -0.00188 -0.00271
Tl4 -0.03577 -0.01382 0.00552
Tl5 -0.00178 0.00532 0.00068
Tl6 0.00702 -0.00506 -0.00140
Tl7 -0.00196 0.00351 0.00319
Tl8 0.00694 0.00055 -0.00206

O25 moved by 0.00002 0.01500 0.00000
O1 -0.00129 0.00215 -0.00408
O2 0.00339 0.00123 -0.00163
O3 0.00944 0.02051 -0.00115
O4 0.00126 0.00858 -0.00703
O5 0.00570 0.01015 0.00258
O6 -0.00044 0.00153 0.00010
O7 0.00822 0.00901 0.01817
O8 0.00321 0.00129 -0.00001
O9 0.00014 -0.00024 0.00066
O10 0.00016 0.00053 0.00112
O11 -0.00188 0.00039 0.00166
O12 0.00003 -0.00072 0.00067
O13 -0.00261 -0.00174 -0.00390
O14 0.00003 0.00004 0.00164
O15 -0.00020 0.00050 -0.00013
O16 -0.00020 0.00025 0.00120
O17 0.00173 -0.00032 -0.00056
O18 0.00170 -0.00582 -0.00117
O19 -0.00809 0.00220 -0.00410
O20 0.00274 -0.00564 0.00219
O21 -0.00046 0.00101 0.00127
O22 -0.00024 -0.00128 0.00254
O23 -0.00248 -0.00195 -0.00462
O24 0.00547 -0.00090 -0.00664
O25 0.05922 -0.16328 0.02786
O26 0.00211 0.00022 0.00305
O27 0.00067 -0.00007 0.00115
O28 -0.00009 0.00008 0.00204
O29 0.00080 -0.00011 0.00382
O30 -0.00051 0.00070 0.00088
O31 0.00039 0.00005 0.00038
O32 -0.00054 0.00003 -0.00128
O33 0.00000 0.00020 -0.00066
O34 -0.00002 -0.00021 -0.00035
O35 0.00337 0.00202 -0.00035
O36 0.00154 0.00082 -0.00364
Zn1 -0.01303 -0.01236 0.00522
Zn2 0.00127 0.00061 0.00009
Zn3 -0.01585 0.00342 0.00227
Zn4 -0.00030 -0.00204 0.00038
Zn5 -0.06740 0.08525 0.01081
Zn6 -0.01450 0.03309 -0.03776
Zn7 0.01055 0.00701 -0.00560
Zn8 -0.00121 -0.00443 -0.00121
Ce1 -0.00052 -0.00048 -0.00082
Ce2 -0.00035 0.00048 -0.00123
Ce3 -0.00420 0.00140 -0.00208
Ce4 -0.00368 -0.00922 0.00361
Ce5 0.00499 -0.00034 0.00592
Ce6 0.00328 -0.00071 0.00106
Ce7 0.00041 0.00004 -0.00229
Ce8 0.00050 -0.00002 -0.00208
Ce9 -0.00306 -0.00707 0.00069
Ce10 -0.00219 -0.00140 -0.00070
Ce11 0.00190 0.00563 -0.00266
Ce12 0.00525 0.01131 -0.01109
Tl1 -0.00290 -0.00265 -0.00289
Tl2 -0.00251 -0.00315 0.00069
Tl3 0.00181 -0.00086 -0.00069
Tl4 0.00703 0.00808 -0.00024
Tl5 0.00228 0.01368 0.00477
Tl6 0.00054 -0.00143 -0.00186
Tl7 0.00009 -0.00609 0.00598
Tl8 -0.00050 0.00089 0.00015

O25 moved by -0.00002 -0.01500 0.00000
O1 0.00069 0.00359 0.00135
O2 0.00327 0.00077 -0.00103
O3 -0.00985 -0.02168 0.00612
O4 -0.00003 -0.00874 0.00678
O5 -0.00178 -0.01005 -0.00222
O6 -0.00084 -0.00039 -0.00241
O7 0.01353 -0.00534 -0.02177
O8 0.00365 0.00210 -0.00018
O9 0.00020 -0.00032 0.00311
O10 -0.00169 0.00139 -0.00014
O11 -0.00196 0.00053 0.00181
O12 0.00009 -0.00079 0.00075
O13 -0.00389 -0.00171 -0.00447
O14 0.00010 0.00006 0.00203
O15 -0.00014 -0.00026 0.00018
O16 0.00021 -0.00247 -0.00040
O17 0.00183 -0.00024 -0.00036
O18 0.00181 -0.00008 0.00336
O19 -0.00776 0.00262 -0.00283
O20 0.00243 -0.00578 0.00356
O21 -0.00149 0.00027 -0.00179
O22 0.00275 0.00013 0.00147
O23 0.00584 0.00035 0.00620
O24 -0.00827 0.00364 0.00956
O25 -0.05319 0.15631 -0.02807
O26 0.00218 0.00019 0.00377
O27 0.00178 0.00026 0.00048
O28 0.00002 -0.00031 0.00292
O29 0.00069 -0.00012 0.00401
O30 -0.00057 0.00071 0.00129
O31 0.00049 -0.00009 0.00069
O32 -0.00065 -0.00012 -0.00087
O33 0.00020 0.00186 0.00012
O34 -0.00007 0.00042 0.00120
O35 0.00342 0.00103 -0.00060
O36 -0.00034 0.00009 -0.00196
Zn1 -0.00862 -0.00165 0.01277
Zn2 0.00035 0.00225 0.00301
Zn3 -0.01481 0.00217 0.00219
Zn4 -0.00085 -0.00223 -0.00115
Zn5 0.06270 -0.07898 -0.00924
Zn6 0.01469 -0.02864 0.03587
Zn7 0.01032 0.00743 -0.00618
Zn8 -0.00219 -0.00286 -0.00876
Ce1 -0.00028 -0.00150 -0.00189
Ce2 0.00033 0.00160 -0.00131
Ce3 -0.00446 -0.00435 -0.00249
Ce4 -0.00301 -0.00946 0.00273
Ce5 0.00477 -0.00009 0.00637
Ce6 -0.00156 0.00381 -0.00216
Ce7 -0.00026 0.00061 -0.00240
Ce8 0.00023 -0.00053 -0.00297
Ce9 0.00309 -0.00065 -0.00495
Ce10 -0.00256 -0.00162 -0.00119
Ce11 0.00245 0.00609 -0.00337
Ce12 -0.00144 -0.00172 -0.00160
Tl1 -0.00336 -0.00195 -0.00236
Tl2 0.00253 0.00375 0.00210
Tl3 0.00191 -0.00203 -0.00231
Tl4 -0.01461 -0.01232 0.00583
Tl5 -0.00020 -0.00133 -0.00620
Tl6 0.00257 -0.00407 0.00112
Tl7 -0.00195 0.00851 0.00107
Tl8 0.00155 0.00179 -0.00409

O25 moved by 0.00243 0.00180 0.01469
O1 -0.00421 -0.00047 -0.00306
O2 0.00357 0.00228 0.00148
O3 -0.00044 -0.00089 -0.00357
O4 0.00142 -0.00145 0.00164
O5 0.00647 0.00001 -0.00465
O6 0.00029 0.00034 -0.00340
O7 0.00707 0.01219 0.01160
O8 0.00297 0.00039 0.00330
O9 0.00066 -0.00051 0.00487
O10 0.00005 0.00117 0.00396
O11 -0.00161 0.00076 0.00523
O12 0.00013 -0.00081 0.00385
O13 -0.00124 -0.00131 0.00061
O14 -0.00005 -0.00013 0.00502
O15 -0.00009 0.00019 0.00206
O16 -0.00031 -0.00050 0.00395
O17 0.00169 -0.00021 0.00248
O18 0.00401 -0.00746 0.00047
O19 -0.00882 0.00189 -0.00111
O20 0.00226 -0.00599 0.00475
O21 -0.00178 -0.00026 -0.00293
O22 -0.00020 0.00033 -0.00059
O23 0.01567 -0.00302 0.01236
O24 -0.01672 -0.00282 0.01957
O25 -0.00834 0.01983 -0.14891
O26 0.00166 0.00017 0.00524
O27 0.00061 0.00042 0.00371
O28 -0.00050 -0.00043 0.00497
O29 0.00072 -0.00009 0.00702
O30 -0.00042 0.00080 0.00402
O31 0.00021 -0.00002 0.00340
O32 -0.00044 -0.00032 0.00208
O33 0.00038 0.00067 0.00406
O34 -0.00026 -0.00012 0.00379
O35 0.00361 0.00282 0.00388
O36 -0.00136 0.00271 -0.00481
Zn1 -0.01322 -0.00882 0.01386
Zn2 0.00055 0.00144 0.00570
Zn3 -0.01689 0.00463 -0.00071
Zn4 0.00046 -0.00112 -0.00298
Zn5 -0.01516 0.01627 0.01571
Zn6 0.01930 -0.04057 0.07445
Zn7 0.01153 0.00584 -0.00753
Zn8 -0.00091 -0.00146 -0.00311
Ce1 -0.00094 -0.00086 -0.00793
Ce2 -0.00049 0.00093 -0.00750
Ce3 -0.00619 -0.00646 -0.00666
Ce4 -0.00436 -0.00933 -0.00270
Ce5 0.00589 -0.00051 -0.00194
Ce6 -0.00075 0.00631 -0.00439
Ce7 0.00053 0.00007 -0.00811
Ce8 0.00090 -0.00010 -0.00871
Ce9 0.00255 0.00149 -0.00786
Ce10 -0.00156 -0.00101 -0.00677
Ce11 0.00140 0.00629 -0.00837
Ce12 0.00619 0.00253 -0.01612
Tl1 -0.00345 -0.00554 -0.00632
Tl2 0.00048 0.00024 0.00368
Tl3 0.00192 -0.00110 -0.00218
Tl4 -0.00195 -0.00346 0.00963
Tl5 0.00634 0.01377 0.01990
Tl6 0.00263 -0.00233 0.00435
Tl7 -0.00041 0.00053 0.00639
Tl8 -0.00110 0.00205 -0.00001

O25 moved by -0.00243 -0.00180 -0.01469
O1 0.00363 0.00628 0.00030
O2 0.00307 -0.00033 -0.00415
O3 -0.00023 -0.00092 0.00867
O4 -0.00015 0.00158 -0.00207
O5 -0.00253 0.00016 0.00478
O6 -0.00159 0.00083 0.00106
O7 0.01461 -0.00841 -0.01536
O8 0.00390 0.00304 -0.00354
O9 -0.00032 -0.00006 -0.00113
O10 -0.00159 0.00075 -0.00301
O11 -0.00223 0.00016 -0.00178
O12 -0.00001 -0.00070 -0.00245
O13 -0.00532 -0.00216 -0.00905
O14 0.00018 0.00023 -0.00137
O15 -0.00025 0.00005 -0.00204
O16 0.00032 -0.00171 -0.00317
O17 0.00187 -0.00035 -0.00342
O18 -0.00053 0.00160 0.00179
O19 -0.00701 0.00293 -0.00581
O20 0.00292 -0.00543 0.00101
O21 -0.00018 0.00154 0.00236
O22 0.00271 -0.00147 0.00454
O23 -0.01204 0.00130 -0.01066
O24 0.01365 0.00542 -0.01642
O25 0.00892 -0.01497 0.14843
O26 0.00264 0.00025 0.00159
O27 0.00185 -0.00022 -0.00210
O28 0.00042 0.00020 -0.00003
O29 0.00077 -0.00014 0.00079
O30 -0.00067 0.00061 -0.00186
O31 0.00068 -0.00002 -0.00235
O32 -0.00075 0.00023 -0.00425
O33 -0.00019 0.00138 -0.00462
O34 0.00016 0.00032 -0.00295
O35 0.00316 0.00022 -0.00486
O36 0.00261 -0.00187 -0.00068
Zn1 -0.00841 -0.00524 0.00421
Zn2 0.00105 0.00142 -0.00254
Zn3 -0.01372 0.00089 0.00518
Zn4 -0.00163 -0.00317 0.00223
Zn5 0.01613 -0.01652 -0.01607
Zn6 -0.01818 0.04079 -0.07237
Zn7 0.00931 0.00864 -0.00427
Zn8 -0.00248 -0.00587 -0.00695
Ce1 0.00015 -0.00112 0.00527
Ce2 0.00047 0.00114 0.00501
Ce3 -0.00249 0.00348 0.00212
Ce4 -0.00230 -0.00935 0.00907
Ce5 0.00386 0.00010 0.01433
Ce6 0.00251 -0.00316 0.00336
Ce7 -0.00038 0.00059 0.00346
Ce8 -0.00018 -0.00044 0.00369
Ce9 -0.00259 -0.00916 0.00368
Ce10 -0.00319 -0.00203 0.00491
Ce11 0.00296 0.00543 0.00236
Ce12 -0.00239 0.00706 0.00348
Tl1 -0.00275 0.00106 0.00111
Tl2 -0.00042 0.00030 -0.00099
Tl3 0.00179 -0.00179 -0.00086
Tl4 -0.00621 -0.00094 -0.00391
Tl5 -0.00464 -0.00183 -0.02330
Tl6 0.00048 -0.00316 -0.00501
Tl7 -0.00148 0.00178 0.00074
Tl8 0.00217 0.00063 -0.00400

O26 moved by 0.01500 0.00000 0.00004
O1 -0.00170 0.00440 -0.00278
O2 0.02306 -0.02445 0.00025
O3 -0.00030 -0.00060 0.00164
O4 0.00074 -0.00004 -0.00062
O5 0.00242 0.00024 0.00070
O6 -0.00069 0.00058 -0.00141
O7 0.01111 0.00191 -0.00233
O8 0.01637 0.02632 0.00193
O9 0.00025 -0.00024 0.00139
O10 -0.00054 0.00092 0.00024
O11 0.00388 0.00049 0.00277
O12 0.00038 0.00310 0.00779
O13 0.00579 -0.00274 -0.00415
O14 -0.00005 -0.00485 0.00956
O15 -0.00014 0.00003 0.00030
O16 -0.00013 -0.00102 -0.00069
O17 -0.00526 -0.00020 0.00015
O18 0.00305 -0.00307 0.00077
O19 -0.00961 0.00923 -0.00004
O20 0.01118 -0.03722 0.00642
O21 -0.00115 0.00066 -0.00060
O22 0.00109 -0.00065 0.00174
O23 0.00171 -0.00082 0.00057
O24 -0.00144 0.00137 0.00106
O25 0.00075 -0.00021 0.00136
O26 -0.10232 0.03473 0.03678
O27 0.00098 0.00010 0.00061
O28 -0.00011 -0.00011 0.00219
O29 0.00058 -0.01014 -0.00660
O30 -0.00044 0.01271 -0.00826
O31 -0.01945 0.00110 0.00162
O32 0.01942 0.00104 -0.00232
O33 0.00003 0.00095 -0.00144
O34 -0.00003 0.00019 0.00080
O35 0.03156 0.00182 0.00180
O36 0.00082 -0.00206 -0.01072
Zn1 -0.01089 -0.00704 0.00943
Zn2 0.00095 0.00137 0.00168
Zn3 -0.02201 0.00377 0.00293
Zn4 0.01071 -0.00186 -0.00217
Zn5 0.00012 0.00005 0.00029
Zn6 -0.00028 0.00230 -0.00171
Zn7 0.02069 -0.00644 -0.01547
Zn8 -0.00226 -0.00490 -0.00311
Ce1 -0.00616 -0.00187 -0.00065
Ce2 -0.00612 0.00174 -0.00036
Ce3 -0.00434 -0.00147 -0.00201
Ce4 -0.00681 -0.00584 0.00621
Ce5 0.00272 0.00123 -0.00333
Ce6 0.00085 0.00157 -0.00012
Ce7 0.00567 0.00046 -0.00182
Ce8 0.00690 -0.00065 -0.00184
Ce9 0.00004 -0.00393 -0.00112
Ce10 -0.00336 -0.00223 -0.01136
Ce11 0.02900 0.00549 -0.01193
Ce12 0.00196 0.00480 -0.00539
Tl1 -0.00868 -0.00357 -0.00052
Tl2 0.00117 0.00061 0.00261
Tl3 0.00101 -0.00099 -0.00495
Tl4 -0.00371 -0.00224 0.00317
Tl5 0.00096 0.00630 -0.00001
Tl6 0.00161 -0.00269 -0.00007
Tl7 -0.00123 0.00097 0.00394
Tl8 -0.00032 0.00141 -0.00272

O26 moved by -0.01500 0.00000 -0.00004
O1 0.00113 0.00150 -0.00011
O2 -0.01641 0.02691 -0.00275
O3 -0.00026 -0.00102 0.00333
O4 0.00051 0.00003 0.00019
O5 0.00152 0.00004 -0.00055
O6 -0.00061 0.00057 -0.00093
O7 0.01066 0.00172 -0.00150
O8 -0.00929 -0.02317 -0.00192
O9 0.00010 -0.00033 0.00232
O10 -0.00100 0.00100 0.00070
O11 -0.00773 0.00044 0.00074
O12 -0.00024 -0.00473 -0.00642
O13 -0.01234 -0.00071 -0.00418
O14 0.00020 0.00509 -0.00595
O15 -0.00019 0.00021 -0.00029
O16 0.00012 -0.00120 0.00144
O17 0.00884 -0.00036 -0.00102
O18 0.00049 -0.00286 0.00151
O19 -0.00651 -0.00471 -0.00672
O20 -0.00633 0.02548 -0.00033
O21 -0.00080 0.00061 0.00004
O22 0.00142 -0.00049 0.00222
O23 0.00174 -0.00081 0.00102
O24 -0.00145 0.00132 0.00193
O25 0.00102 -0.00014 0.00230
O26 0.10575 -0.03369 -0.02620
O27 0.00148 0.00010 0.00099
O28 0.00003 -0.00012 0.00274
O29 0.00089 0.00968 0.01433
O30 -0.00068 -0.01102 0.01035
O31 0.02035 -0.00111 -0.00039
O32 -0.02060 -0.00111 -0.00001
O33 0.00016 0.00111 0.00087
O34 -0.00005 0.00001 0.00002
O35 -0.02469 0.00120 -0.00260
O36 0.00057 0.00288 0.00495
Zn1 -0.01075 -0.00700 0.00863
Zn2 0.00066 0.00147 0.00146
Zn3 -0.00865 0.00187 0.00145
Zn4 -0.01181 -0.00263 0.00115
Zn5 0.00061 -0.00004 -0.00030
Zn6 -0.00016 0.00240 -0.00226
Zn7 0.00037 0.02125 0.00370
Zn8 -0.00120 -0.00244 -0.00684
Ce1 0.00535 -0.00017 -0.00197
Ce2 0.00609 0.00038 -0.00208
Ce3 -0.00434 -0.00152 -0.00251
Ce4 0.00021 -0.01283 -0.00015
Ce5 0.00701 -0.00168 0.01551
Ce6 0.00088 0.00158 -0.00091
Ce7 -0.00552 0.00020 -0.00283
Ce8 -0.00617 0.00010 -0.00318
Ce9 -0.00004 -0.00374 -0.00307
Ce10 -0.00347 -0.00101 0.00807
Ce11 -0.02177 0.00585 0.00358
Ce12 0.00187 0.00476 -0.00728
Tl1 0.00240 -0.00107 -0.00482
Tl2 -0.00110 -0.00006 0.00019
Tl3 0.00276 -0.00189 0.00193
Tl4 -0.00427 -0.00207 0.00260
Tl5 0.00106 0.00597 -0.00143
Tl6 0.00150 -0.00279 -0.00061
Tl7 -0.00066 0.00134 0.00321
Tl8 0.00138 0.00129 -0.00121

O26 moved by 0.00002 0.01500 0.00000
O1 0.00102 0.00811 -0.00823
O2 -0.02280 0.01834 -0.00901
O3 -0.00041 -0.00164 0.00298
O4 0.00063 0.00001 0.00012
O5 0.00189 -0.00007 0.00014
O6 -0.00063 0.00047 -0.00097
O7 0.01081 0.00171 -0.00157
O8 0.02801 0.02422 0.00867
O9 0.00017 -0.00046 0.00217
O10 -0.00076 0.00113 0.00074
O11 -0.00200 0.00110 0.00199
O12 0.00048 -0.00101 0.00176
O13 -0.00316 0.00317 -0.00418
O14 -0.00044 -0.00040 0.00110
O15 -0.00028 0.00015 0.00038
O16 0.00011 -0.00108 0.00076
O17 0.00199 0.00090 -0.00037
O18 0.00249 -0.00332 -0.00026
O19 0.00617 0.03050 -0.00607
O20 -0.02573 0.02644 0.01070
O21 -0.00100 0.00066 0.00006
O22 0.00119 -0.00047 0.00228
O23 0.00170 -0.00070 0.00101
O24 -0.00139 0.00134 0.00173
O25 0.00091 -0.00016 0.00180
O26 0.03745 -0.22762 -0.02855
O27 0.00121 0.00016 0.00103
O28 -0.00004 -0.00018 0.00292
O29 -0.00010 -0.00019 0.00457
O30 0.00118 -0.00021 -0.00046
O31 0.00074 -0.00810 0.00405
O32 -0.00122 -0.00050 0.00036
O33 0.00000 0.00103 -0.00018
O34 0.00004 0.00009 0.00055
O35 0.00288 -0.00019 -0.00097
O36 -0.00400 0.00171 0.00849
Zn1 -0.01085 -0.00696 0.00869
Zn2 0.00090 0.00153 0.00135
Zn3 -0.01718 0.00336 0.00474
Zn4 0.00549 0.05473 -0.04063
Zn5 0.00037 0.00014 -0.00014
Zn6 -0.00023 0.00228 -0.00216
Zn7 -0.00269 0.07334 0.04276
Zn8 -0.00237 0.00000 -0.00440
Ce1 -0.00057 -0.00081 -0.00125
Ce2 0.00001 0.00105 -0.00227
Ce3 -0.00424 -0.00154 -0.00270
Ce4 -0.00696 -0.02297 0.00552
Ce5 0.00482 -0.01500 0.00623
Ce6 0.00086 0.00161 -0.00111
Ce7 0.00007 -0.00009 -0.00381
Ce8 0.00056 0.00017 -0.00094
Ce9 0.00002 -0.00372 -0.00270
Ce10 -0.00015 0.01682 0.00118
Ce11 -0.00401 0.02142 0.00154
Ce12 0.00190 0.00471 -0.00687
Tl1 -0.00116 -0.00187 -0.00384
Tl2 -0.00116 0.00008 -0.00061
Tl3 0.00156 -0.00536 -0.00242
Tl4 -0.00358 -0.00212 0.00409
Tl5 0.00015 0.00409 -0.00037
Tl6 0.00157 -0.00285 -0.00062
Tl7 -0.00071 0.00130 0.00308
Tl8 0.00044 0.00158 -0.00177

O26 moved by -0.00002 -0.01500 0.00000
O1 -0.00163 -0.00244 0.00544
O2 0.02906 -0.01623 0.00636
O3 -0.00016 0.00001 0.00201
O4 0.00061 -0.00002 -0.00052
O5 0.00204 0.00034 0.00004
O6 -0.00066 0.00069 -0.00134
O7 0.01096 0.00191 -0.00222
O8 -0.02165 -0.02116 -0.00891
O9 0.00018 -0.00011 0.00159
O10 -0.00078 0.00080 0.00023
O11 -0.00184 -0.00018 0.00144
O12 -0.00035 -0.00045 -0.00034
O13 -0.00335 -0.00663 -0.00416
O14 0.00057 0.00046 0.00257
O15 -0.00006 0.00009 -0.00033
O16 -0.00010 -0.00114 0.00003
O17 0.00156 -0.00144 -0.00058
O18 0.00104 -0.00259 0.00251
O19 -0.02185 -0.02529 -0.00072
O20 0.03153 -0.03833 -0.00497
O21 -0.00095 0.00061 -0.00059
O22 0.00132 -0.00068 0.00171
O23 0.00176 -0.00093 0.00060
O24 -0.00149 0.00134 0.00128
O25 0.00086 -0.00019 0.00189
O26 -0.03079 0.22856 0.02629
O27 0.00124 0.00004 0.00059
O28 -0.00003 -0.00005 0.00204
O29 0.00159 0.00003 0.00326
O30 -0.00224 0.00158 0.00259
O31 0.00015 0.00815 -0.00274
O32 0.00003 0.00040 -0.00243
O33 0.00020 0.00102 -0.00036
O34 -0.00013 0.00011 0.00030
O35 0.00389 0.00323 -0.00002
O36 0.00525 -0.00080 -0.01409
Zn1 -0.01080 -0.00709 0.00935
Zn2 0.00071 0.00131 0.00176
Zn3 -0.01348 0.00218 -0.00032
Zn4 -0.00718 -0.06477 0.04403
Zn5 0.00037 -0.00013 0.00010
Zn6 -0.00022 0.00243 -0.00184
Zn7 0.02193 -0.05369 -0.05004
Zn8 -0.00103 -0.00733 -0.00558
Ce1 -0.00025 -0.00114 -0.00144
Ce2 -0.00003 0.00099 -0.00026
Ce3 -0.00443 -0.00144 -0.00187
Ce4 0.00030 0.00428 0.00083
Ce5 0.00493 0.01459 0.00609
Ce6 0.00088 0.00153 0.00001
Ce7 0.00008 0.00070 -0.00087
Ce8 0.00018 -0.00067 -0.00407
Ce9 -0.00003 -0.00394 -0.00156
Ce10 -0.00456 -0.01978 -0.00305
Ce11 0.00817 -0.00946 -0.00743
Ce12 0.00192 0.00485 -0.00586
Tl1 -0.00513 -0.00269 -0.00143
Tl2 0.00121 0.00046 0.00337
Tl3 0.00217 0.00246 -0.00062
Tl4 -0.00441 -0.00219 0.00164
Tl5 0.00191 0.00818 -0.00109
Tl6 0.00155 -0.00264 -0.00008
Tl7 -0.00117 0.00102 0.00404
Tl8 0.00060 0.00111 -0.00216

O26 moved by 0.00243 0.00180 0.01469
O1 -0.00205 -0.00488 0.00712
O2 -0.00191 -0.00106 -0.01425
O3 -0.00068 -0.00153 0.00576
O4 0.00048 0.00016 0.00211
O5 0.00239 -0.00056 0.00287
O6 -0.00052 0.00077 0.00105
O7 0.01029 0.00118 0.00114
O8 0.00175 0.00711 -0.01010
O9 0.00011 -0.00034 0.00397
O10 -0.00072 0.00100 0.00206
O11 -0.00140 0.00024 -0.00051
O12 0.00154 0.00392 0.00189
O13 -0.00109 -0.00063 -0.00642
O14 0.00157 -0.00526 0.00350
O15 0.00042 0.00021 0.00237
O16 -0.00051 -0.00093 0.00260
O17 0.00074 -0.00040 -0.00368
O18 0.00080 -0.00317 -0.00159
O19 0.00016 0.01811 -0.01189
O20 0.00925 -0.00581 -0.01189
O21 -0.00089 0.00082 0.00224
O22 0.00103 -0.00050 0.00436
O23 0.00180 -0.00090 0.00316
O24 -0.00136 0.00109 0.00373
O25 0.00047 -0.00053 0.00369
O26 0.02142 -0.04965 -0.13263
O27 0.00123 0.00020 0.00286
O28 -0.00003 -0.00038 0.00647
O29 -0.00066 0.00490 0.00423
O30 -0.00228 -0.00685 0.00206
O31 0.00031 0.00407 0.04074
O32 0.00096 -0.00023 0.00564
O33 -0.00050 0.00087 0.00199
O34 0.00039 -0.00007 0.00275
O35 0.00491 0.00097 -0.00991
O36 -0.00803 0.00614 0.01587
Zn1 -0.01089 -0.00715 0.00654
Zn2 0.00137 0.00126 -0.00067
Zn3 -0.01538 0.00156 0.00611
Zn4 -0.00034 -0.01186 0.02006
Zn5 0.00036 0.00032 -0.00182
Zn6 -0.00024 0.00275 -0.00401
Zn7 0.00559 0.04655 0.03006
Zn8 0.00191 -0.00073 -0.00841
Ce1 -0.00082 0.00130 -0.00467
Ce2 -0.00043 -0.00099 -0.00455
Ce3 -0.00394 -0.00149 -0.00664
Ce4 -0.00586 -0.01023 0.01623
Ce5 0.00420 -0.00159 0.01305
Ce6 0.00038 0.00154 -0.00532
Ce7 0.00023 -0.00678 -0.00827
Ce8 0.00076 0.00663 -0.00869
Ce9 0.00055 -0.00331 -0.00690
Ce10 -0.00144 0.00167 0.02251
Ce11 -0.01000 0.00715 0.02967
Ce12 0.00219 0.00487 -0.01088
Tl1 -0.00286 -0.00153 0.00125
Tl2 -0.00221 -0.00054 -0.00272
Tl3 -0.00035 -0.00186 -0.00119
Tl4 -0.00436 -0.00186 0.00048
Tl5 0.00249 0.00589 -0.00135
Tl6 0.00132 -0.00277 -0.00239
Tl7 -0.00027 0.00122 0.00227
Tl8 -0.00139 0.00173 -0.00302

O26 moved by -0.00243 -0.00180 -0.01469
O1 0.00141 0.01055 -0.00975
O2 0.00883 0.00293 0.01170
O3 0.00012 -0.00010 -0.00075
O4 0.00077 -0.00017 -0.00251
O5 0.00156 0.00083 -0.00267
O6 -0.00077 0.00039 -0.00337
O7 0.01148 0.00244 -0.00492
O8 0.00535 -0.00356 0.01010
O9 0.00023 -0.00023 -0.00020
O10 -0.00082 0.00093 -0.00107
O11 -0.00245 0.00068 0.00402
O12 -0.00144 -0.00549 -0.00047
O13 -0.00545 -0.00281 -0.00196
O14 -0.00146 0.00543 0.00015
O15 -0.00078 0.00002 -0.00233
O16 0.00053 -0.00129 -0.00181
O17 0.00283 -0.00016 0.00284
O18 0.00272 -0.00276 0.00380
O19 -0.01612 -0.01341 0.00490
O20 -0.00440 -0.00527 0.01774
O21 -0.00107 0.00045 -0.00277
O22 0.00148 -0.00065 -0.00037
O23 0.00165 -0.00073 -0.00154
O24 -0.00153 0.00159 -0.00072
O25 0.00129 0.00018 -0.00001
O26 -0.01549 0.04781 0.14018
O27 0.00123 -0.00001 -0.00124
O28 -0.00004 0.00016 -0.00154
O29 0.00218 -0.00512 0.00367
O30 0.00121 0.00828 0.00017
O31 0.00063 -0.00422 -0.04101
O32 -0.00224 0.00013 -0.00780
O33 0.00071 0.00119 -0.00251
O34 -0.00050 0.00028 -0.00190
O35 0.00180 0.00207 0.00904
O36 0.00910 -0.00516 -0.02121
Zn1 -0.01075 -0.00689 0.01149
Zn2 0.00025 0.00159 0.00379
Zn3 -0.01528 0.00405 -0.00164
Zn4 -0.00094 0.00676 -0.02084
Zn5 0.00037 -0.00030 0.00178
Zn6 -0.00020 0.00195 0.00001
Zn7 0.01433 -0.02896 -0.04061
Zn8 -0.00527 -0.00655 -0.00160
Ce1 0.00004 -0.00330 0.00193
Ce2 0.00043 0.00307 0.00198
Ce3 -0.00473 -0.00149 0.00206
Ce4 -0.00079 -0.00851 -0.01009
Ce5 0.00554 0.00116 -0.00088
Ce6 0.00137 0.00160 0.00423
Ce7 -0.00009 0.00754 0.00359
Ce8 -0.00006 -0.00727 0.00364
Ce9 -0.00057 -0.00436 0.00264
Ce10 -0.00473 -0.00486 -0.02529
Ce11 0.01545 0.00446 -0.03614
Ce12 0.00163 0.00469 -0.00185
Tl1 -0.00344 -0.00308 -0.00647
Tl2 0.00224 0.00107 0.00545
Tl3 0.00410 -0.00102 -0.00176
Tl4 -0.00363 -0.00245 0.00524
Tl5 -0.00043 0.00638 -0.00010
Tl6 0.00180 -0.00272 0.00169
Tl7 -0.00161 0.00110 0.00485
Tl8 0.00240 0.00098 -0.00091

O27 moved by 0.01500 0.00000 0.00004
O1 -0.00021 0.00283 -0.00123
O2 0.00335 0.00088 -0.00148
O3 0.00023 -0.00039 0.00177
O4 0.00473 0.00017 -0.00070
O5 0.00113 0.00039 -0.00015
O6 -0.00104 -0.00481 0.00388
O7 0.01802 0.00893 -0.01425
O8 0.00342 0.00177 -0.00025
O9 0.00643 -0.00041 0.00148
O10 0.01932 0.00164 -0.00004
O11 -0.00080 0.00058 0.00152
O12 -0.00002 -0.00158 -0.00094
O13 -0.00314 -0.00173 -0.00421
O14 -0.00038 0.00087 0.00045
O15 0.01211 -0.02297 -0.00122
O16 0.01108 0.01996 0.00130
O17 -0.00601 -0.00025 0.00003
O18 0.00174 -0.00294 0.00108
O19 -0.00793 0.00243 -0.00339
O20 0.00257 -0.00581 0.00303
O21 -0.00568 0.00004 -0.00094
O22 -0.02093 -0.00060 0.00096
O23 0.00262 0.00775 0.00662
O24 -0.00179 -0.00898 -0.00451
O25 0.00171 -0.00073 0.00113
O26 0.00190 0.00019 0.00345
O27 -0.11703 -0.00041 0.00387
O28 -0.00541 -0.00024 0.00181
O29 0.00098 0.00071 0.00537
O30 -0.00040 0.00030 0.00234
O31 -0.00004 -0.00027 0.00080
O32 -0.00007 -0.00016 -0.00125
O33 0.01345 -0.02005 0.00385
O34 0.01446 0.02553 -0.00133
O35 0.00369 0.00151 -0.00051
O36 0.00068 0.00055 -0.00278
Zn1 -0.01422 -0.00789 0.00887
Zn2 0.00321 0.00149 0.00095
Zn3 -0.01537 0.00279 0.00226
Zn4 -0.00050 -0.00212 -0.00040
Zn5 0.00104 0.00030 0.00200
Zn6 -0.00448 0.00256 -0.00182
Zn7 0.01047 0.00723 -0.00589
Zn8 -0.00168 -0.00364 -0.00485
Ce1 -0.01260 -0.00124 -0.00110
Ce2 -0.01104 0.00117 -0.00054
Ce3 0.01635 -0.00320 -0.00357
Ce4 -0.00370 -0.00938 0.00131
Ce5 0.00473 -0.00027 0.00821
Ce6 0.00197 0.00065 -0.00342
Ce7 0.02487 0.00018 -0.00159
Ce8 0.02585 0.00083 -0.00280
Ce9 0.00096 -0.00189 0.00127
Ce10 -0.00217 -0.00147 -0.00025
Ce11 0.00218 0.00591 -0.00367
Ce12 0.02267 0.00326 -0.00097
Tl1 -0.00316 -0.00229 -0.00260
Tl2 -0.00017 0.00013 0.00125
Tl3 0.00184 -0.00146 -0.00154
Tl4 -0.00446 -0.00202 0.00243
Tl5 0.00103 0.00613 -0.00060
Tl6 0.00400 -0.00298 -0.00021
Tl7 -0.00088 0.00108 0.00376
Tl8 0.00055 0.00136 -0.00193

O27 moved by -0.01500 0.00000 -0.00004
O1 -0.00040 0.00293 -0.00154
O2 0.00333 0.00112 -0.00122
O3 -0.00079 -0.00122 0.00320
O4 -0.00349 -0.00019 0.00031
O5 0.00279 -0.00011 0.00031
O6 -0.00022 0.00612 -0.00624
O7 0.00383 -0.00520 0.01028
O8 0.00344 0.00161 0.00003
O9 -0.00609 -0.00016 0.00234
O10 -0.02087 0.00030 0.00121
O11 -0.00303 0.00034 0.00202
O12 0.00030 0.00007 0.00235
O13 -0.00337 -0.00172 -0.00420
O14 0.00066 -0.00076 0.00320
O15 -0.01245 0.02370 0.00139
O16 -0.01105 -0.02169 -0.00039
O17 0.00956 -0.00032 -0.00136
O18 0.00178 -0.00298 0.00113
O19 -0.00792 0.00239 -0.00360
O20 0.00261 -0.00562 0.00268
O21 0.00373 0.00123 0.00043
O22 0.02343 -0.00056 0.00334
O23 0.00084 -0.00957 -0.00505
O24 -0.00112 0.01143 0.00745
O25 0.00007 0.00037 0.00251
O26 0.00240 0.00022 0.00335
O27 0.11931 0.00081 0.00114
O28 0.00533 0.00001 0.00337
O29 0.00038 -0.00095 0.00245
O30 -0.00079 0.00113 -0.00019
O31 0.00093 0.00023 0.00011
O32 -0.00112 0.00007 -0.00085
O33 -0.01322 0.02162 -0.00420
O34 -0.01456 -0.02585 0.00232
O35 0.00309 0.00153 -0.00048
O36 0.00055 0.00034 -0.00281
Zn1 -0.00742 -0.00619 0.00920
Zn2 -0.00162 0.00136 0.00217
Zn3 -0.01528 0.00279 0.00222
Zn4 -0.00066 -0.00216 -0.00033
Zn5 -0.00030 -0.00028 -0.00199
Zn6 0.00404 0.00217 -0.00214
Zn7 0.01038 0.00722 -0.00586
Zn8 -0.00170 -0.00366 -0.00512
Ce1 0.01176 -0.00069 -0.00182
Ce2 0.01101 0.00083 -0.00221
Ce3 -0.02710 0.00027 -0.00283
Ce4 -0.00288 -0.00929 0.00510
Ce5 0.00491 -0.00015 0.00416
Ce6 -0.00032 0.00250 0.00216
Ce7 -0.02472 0.00092 -0.00312
Ce8 -0.02509 -0.00182 -0.00224
Ce9 -0.00086 -0.00573 -0.00568
Ce10 -0.00263 -0.00156 -0.00158
Ce11 0.00224 0.00580 -0.00231
Ce12 -0.01676 0.00629 -0.01331
Tl1 -0.00311 -0.00229 -0.00261
Tl2 0.00021 0.00040 0.00150
Tl3 0.00188 -0.00142 -0.00144
Tl4 -0.00354 -0.00229 0.00332
Tl5 0.00103 0.00614 -0.00084
Tl6 -0.00089 -0.00251 -0.00046
Tl7 -0.00099 0.00123 0.00338
Tl8 0.00048 0.00133 -0.00198

O27 moved by 0.00002 0.01500 0.00000
O1 -0.00032 0.00286 -0.00112
O2 0.00322 0.00081 -0.00206
O3 -0.00032 -0.00091 0.00243
O4 0.00062 0.00055 -0.00029
O5 0.00188 0.00001 0.00042
O6 -0.00088 0.00014 -0.00255
O7 0.01049 0.00090 -0.00119
O8 0.00354 0.00176 0.00058
O9 0.00014 0.00627 0.00206
O10 -0.00148 -0.00458 -0.00017
O11 -0.00187 -0.00472 0.00133
O12 -0.00906 -0.00055 0.00862
O13 -0.00331 -0.00192 -0.00410
O14 0.00900 0.00068 -0.00605
O15 -0.02542 0.01632 -0.00821
O16 0.02125 0.01145 -0.00736
O17 0.00206 -0.01564 0.00131
O18 0.00172 -0.00293 0.00124
O19 -0.00790 0.00211 -0.00343
O20 0.00250 -0.00574 0.00347
O21 -0.00114 0.00115 -0.00022
O22 0.00147 -0.00954 0.00009
O23 0.00230 -0.00104 0.00219
O24 -0.00209 0.00169 0.00306
O25 0.00089 -0.00034 0.00222
O26 0.00214 0.00027 0.00354
O27 0.00056 -0.14019 0.00188
O28 0.00008 0.02006 0.00146
O29 0.00839 0.00060 0.01193
O30 -0.00560 0.00121 -0.00615
O31 0.00046 0.02668 0.00228
O32 -0.00051 0.00579 -0.00136
O33 -0.02339 0.01412 0.00406
O34 0.02669 0.01870 0.00665
O35 0.00342 0.00177 -0.00048
O36 0.00061 0.00048 -0.00284
Zn1 -0.01059 -0.00714 0.00929
Zn2 0.00039 0.00171 0.00223
Zn3 -0.01523 0.00273 0.00197
Zn4 -0.00060 -0.00226 -0.00060
Zn5 0.00041 0.00014 0.00001
Zn6 -0.00026 0.00213 -0.00254
Zn7 0.01055 0.00715 -0.00581
Zn8 -0.00169 -0.00368 -0.00503
Ce1 -0.00043 -0.00116 0.00392
Ce2 0.00128 0.00103 -0.00423
Ce3 -0.00533 0.02792 -0.00256
Ce4 -0.00374 -0.00407 0.00253
Ce5 0.00534 0.00585 0.00567
Ce6 0.00116 -0.01125 -0.00031
Ce7 0.00141 0.01476 -0.00453
Ce8 -0.00281 0.01047 0.00151
Ce9 0.00010 -0.01584 -0.00204
Ce10 -0.00201 -0.00786 -0.00078
Ce11 0.00196 -0.00023 -0.00367
Ce12 0.00311 0.03055 -0.00791
Tl1 -0.00321 -0.00232 -0.00252
Tl2 0.00001 0.00026 0.00138
Tl3 0.00186 -0.00136 -0.00160
Tl4 -0.00397 -0.00206 0.00277
Tl5 0.00104 0.00617 -0.00084
Tl6 0.00149 -0.00256 -0.00096
Tl7 -0.00093 0.00115 0.00355
Tl8 0.00052 0.00133 -0.00204

O27 moved by -0.00002 -0.01500 0.00000
O1 -0.00030 0.00289 -0.00155
O2 0.00344 0.00120 -0.00054
O3 -0.00027 -0.00072 0.00264
O4 0.00064 -0.00055 -0.00014
O5 0.00205 0.00023 -0.00017
O6 -0.00041 0.00085 0.00027
O7 0.01119 0.00259 -0.00239
O8 0.00332 0.00162 -0.00073
O9 0.00021 -0.00683 0.00165
O10 -0.00003 0.00650 0.00088
O11 -0.00197 0.00564 0.00210
O12 0.00897 -0.00099 -0.00712
O13 -0.00321 -0.00154 -0.00423
O14 -0.00908 -0.00055 0.00979
O15 0.02448 -0.01603 0.00799
O16 -0.02075 -0.01365 0.00790
O17 0.00149 0.01505 -0.00248
O18 0.00180 -0.00298 0.00103
O19 -0.00796 0.00272 -0.00344
O20 0.00267 -0.00571 0.00232
O21 -0.00083 0.00010 -0.00036
O22 0.00102 0.00835 0.00436
O23 0.00117 -0.00038 -0.00052
O24 -0.00080 0.00124 -0.00001
O25 0.00086 -0.00001 0.00153
O26 0.00215 0.00015 0.00334
O27 0.00212 0.14015 -0.00375
O28 -0.00017 -0.02026 0.00327
O29 -0.00672 -0.00086 -0.00401
O30 0.00464 0.00023 0.00839
O31 0.00041 -0.02669 -0.00105
O32 -0.00067 -0.00588 -0.00083
O33 0.02417 -0.01210 -0.00480
O34 -0.02739 -0.01856 -0.00603
O35 0.00337 0.00128 -0.00044
O36 0.00064 0.00040 -0.00266
Zn1 -0.01105 -0.00686 0.00870
Zn2 0.00123 0.00123 0.00083
Zn3 -0.01542 0.00285 0.00243
Zn4 -0.00055 -0.00201 -0.00021
Zn5 0.00033 -0.00013 -0.00012
Zn6 -0.00019 0.00256 -0.00150
Zn7 0.01032 0.00729 -0.00602
Zn8 -0.00169 -0.00362 -0.00500
Ce1 -0.00039 -0.00094 -0.00647
Ce2 -0.00130 0.00116 0.00186
Ce3 -0.00400 -0.03093 -0.00224
Ce4 -0.00292 -0.01460 0.00375
Ce5 0.00441 -0.00627 0.00660
Ce6 0.00063 0.01437 -0.00055
Ce7 -0.00119 -0.01112 0.00183
Ce8 0.00370 -0.01373 -0.00458
Ce9 -0.00016 0.00812 -0.00199
Ce10 -0.00269 0.00484 -0.00121
Ce11 0.00237 0.01196 -0.00246
Ce12 0.00127 -0.02104 -0.00497
Tl1 -0.00305 -0.00227 -0.00277
Tl2 0.00001 0.00028 0.00133
Tl3 0.00185 -0.00153 -0.00146
Tl4 -0.00403 -0.00225 0.00292
Tl5 0.00102 0.00610 -0.00065
Tl6 0.00163 -0.00298 0.00021
Tl7 -0.00094 0.00117 0.00357
Tl8 0.00051 0.00137 -0.00193

O27 moved by 0.00243 0.00180 0.01469
O1 -0.00059 0.00289 0.00190
O2 0.00263 -0.00025 0.00201
O3 -0.00102 -0.00111 0.00525
O4 0.00208 0.00032 -0.00147
O5 0.00179 -0.00146 0.00432
O6 -0.00028 -0.00741 0.00107
O7 0.00860 -0.00192 0.00472
O8 0.00332 0.00265 0.00243
O9 0.00169 0.00045 -0.00152
O10 0.00287 -0.00009 -0.01345
O11 -0.00214 -0.00037 -0.00239
O12 -0.00873 0.00076 0.00201
O13 -0.00348 -0.00172 -0.00134
O14 -0.00695 -0.00142 0.00175
O15 -0.00309 -0.00856 -0.01585
O16 0.00586 -0.00331 -0.01367
O17 0.00010 -0.00105 0.03916
O18 0.00159 -0.00247 0.00326
O19 -0.00787 0.00177 0.00121
O20 0.00250 -0.00515 0.00583
O21 -0.00246 -0.00064 -0.00278
O22 -0.00395 -0.00360 0.04077
O23 0.00265 0.00967 0.00447
O24 -0.00187 0.00942 0.00240
O25 0.00047 0.00004 0.00473
O26 0.00192 0.00043 0.00548
O27 -0.01574 -0.01447 -0.13947
O28 -0.00142 0.00332 -0.01010
O29 0.00830 0.00168 0.00608
O30 0.00380 -0.00085 0.00163
O31 0.00001 0.00278 0.00813
O32 -0.00065 0.00087 -0.00390
O33 0.00446 0.00268 -0.01363
O34 0.00454 0.01294 -0.01483
O35 0.00338 0.00202 0.00166
O36 0.00111 0.00028 0.00060
Zn1 -0.01138 -0.00539 0.00675
Zn2 0.00128 0.00696 -0.00223
Zn3 -0.01526 0.00246 -0.00033
Zn4 -0.00041 -0.00200 -0.00342
Zn5 0.00098 -0.00035 -0.00308
Zn6 -0.00121 0.00148 -0.00400
Zn7 0.01095 0.00751 -0.00860
Zn8 -0.00179 -0.00388 -0.00706
Ce1 -0.00206 -0.00280 0.01086
Ce2 -0.00123 0.00288 0.01109
Ce3 -0.00727 -0.00035 0.02464
Ce4 -0.01095 -0.00899 -0.00466
Ce5 0.01383 0.00081 -0.00052
Ce6 0.00355 -0.00059 0.00877
Ce7 0.00602 0.00588 0.02817
Ce8 0.00610 -0.00189 0.02912
Ce9 -0.00219 -0.00731 0.00817
Ce10 0.00045 -0.00224 -0.00424
Ce11 -0.00034 0.00545 -0.00659
Ce12 0.00997 0.00657 0.01750
Tl1 -0.00259 -0.00251 -0.00508
Tl2 -0.00024 0.00032 -0.00036
Tl3 0.00150 -0.00206 -0.00440
Tl4 -0.00418 -0.00196 0.00077
Tl5 0.00101 0.00628 -0.00241
Tl6 0.00205 -0.00631 -0.00372
Tl7 -0.00051 0.00156 0.00266
Tl8 0.00049 0.00119 -0.00424

O27 moved by -0.00243 -0.00180 -0.01469
O1 -0.00003 0.00286 -0.00463
O2 0.00403 0.00223 -0.00468
O3 0.00045 -0.00052 -0.00023
O4 -0.00087 -0.00033 0.00111
O5 0.00216 0.00175 -0.00416
O6 -0.00101 0.00867 -0.00341
O7 0.01311 0.00549 -0.00840
O8 0.00353 0.00076 -0.00263
O9 -0.00137 -0.00101 0.00529
O10 -0.00455 0.00200 0.01457
O11 -0.00170 0.00127 0.00582
O12 0.00881 -0.00225 -0.00060
O13 -0.00304 -0.00173 -0.00704
O14 0.00711 0.00151 0.00187
O15 0.00293 0.00863 0.01601
O16 -0.00601 0.00090 0.01443
O17 0.00339 0.00045 -0.03900
O18 0.00193 -0.00345 -0.00103
O19 -0.00797 0.00304 -0.00813
O20 0.00268 -0.00626 -0.00009
O21 0.00054 0.00192 0.00229
O22 0.00673 0.00259 -0.03803
O23 0.00078 -0.01144 -0.00290
O24 -0.00100 -0.00670 0.00067
O25 0.00129 -0.00040 -0.00103
O26 0.00238 -0.00001 0.00133
O27 0.01929 0.01386 0.14181
O28 0.00137 -0.00349 0.01499
O29 -0.00677 -0.00189 0.00175
O30 -0.00490 0.00225 0.00048
O31 0.00088 -0.00275 -0.00710
O32 -0.00053 -0.00094 0.00171
O33 -0.00447 -0.00043 0.01309
O34 -0.00446 -0.01260 0.01590
O35 0.00341 0.00102 -0.00264
O36 0.00012 0.00060 -0.00615
Zn1 -0.01025 -0.00867 0.01128
Zn2 0.00033 -0.00419 0.00534
Zn3 -0.01539 0.00312 0.00477
Zn4 -0.00074 -0.00228 0.00265
Zn5 -0.00027 0.00036 0.00303
Zn6 0.00080 0.00324 -0.00002
Zn7 0.00991 0.00695 -0.00319
Zn8 -0.00159 -0.00342 -0.00294
Ce1 0.00129 0.00084 -0.01347
Ce2 0.00121 -0.00084 -0.01354
Ce3 -0.00323 -0.00260 -0.03088
Ce4 0.00419 -0.00968 0.01100
Ce5 -0.00399 -0.00122 0.01286
Ce6 -0.00180 0.00373 -0.01002
Ce7 -0.00591 -0.00340 -0.03194
Ce8 -0.00544 0.00010 -0.03350
Ce9 0.00217 -0.00035 -0.01255
Ce10 -0.00520 -0.00081 0.00240
Ce11 0.00470 0.00624 0.00060
Ce12 -0.00533 0.00302 -0.03103
Tl1 -0.00368 -0.00207 -0.00016
Tl2 0.00028 0.00022 0.00309
Tl3 0.00221 -0.00083 0.00139
Tl4 -0.00381 -0.00235 0.00496
Tl5 0.00105 0.00599 0.00095
Tl6 0.00105 0.00087 0.00302
Tl7 -0.00137 0.00076 0.00445
Tl8 0.00054 0.00151 0.00031

O28 moved by 0.01500 0.00000 0.00004
O1 -0.00020 0.00284 -0.00117
O2 0.00334 0.00111 -0.00149
O3 -0.00006 -0.00072 0.00243
O4 0.01768 -0.00014 -0.00432
O5 0.00164 0.00010 -0.00011
O6 -0.00122 0.00457 0.00350
O7 0.01288 0.00285 -0.00416
O8 0.00343 0.00160 -0.00023
O9 0.01981 -0.00096 0.00162
O10 0.00619 0.00106 0.00005
O11 -0.00143 0.00057 0.00164
O12 0.00006 -0.00034 -0.00090
O13 -0.00304 -0.00173 -0.00420
O14 -0.00030 -0.00032 0.00046
O15 0.01452 0.02544 -0.00358
O16 0.01373 -0.02611 0.00412
O17 0.00113 -0.00009 -0.00031
O18 0.00178 -0.00294 0.00109
O19 -0.00798 0.00241 -0.00331
O20 0.00258 -0.00562 0.00301
O21 -0.02265 -0.00032 -0.00602
O22 -0.00489 -0.00014 0.00203
O23 0.00344 -0.00706 0.00547
O24 -0.00065 0.01141 -0.00442
O25 0.00162 -0.00023 0.00125
O26 0.00208 0.00020 0.00342
O27 -0.00414 0.00022 0.00034
O28 -0.12348 0.00229 0.00777
O29 0.00083 -0.00045 0.00545
O30 -0.00049 0.00087 0.00237
O31 -0.00864 -0.00003 0.00112
O32 0.00024 -0.00018 -0.00120
O33 0.01818 0.02572 0.00629
O34 0.01819 -0.02884 -0.00358
O35 0.00350 0.00152 -0.00049
O36 0.00058 0.00044 -0.00281
Zn1 -0.01328 -0.00667 0.00868
Zn2 0.00323 0.00239 0.00125
Zn3 -0.01537 0.00279 0.00225
Zn4 -0.00050 -0.00213 -0.00042
Zn5 0.00053 -0.00019 0.00084
Zn6 -0.00454 0.00193 -0.00153
Zn7 0.01049 0.00724 -0.00588
Zn8 -0.00171 -0.00362 -0.00496
Ce1 -0.01349 -0.00085 -0.00123
Ce2 -0.01172 0.00105 -0.00084
Ce3 -0.00162 -0.00037 -0.00544
Ce4 -0.00339 -0.00940 0.00253
Ce5 0.00490 -0.00030 0.00678
Ce6 0.00880 0.00157 -0.00629
Ce7 0.02675 0.00052 -0.00203
Ce8 0.02674 -0.00161 -0.00326
Ce9 0.01317 -0.00793 0.00443
Ce10 -0.00217 -0.00152 0.00045
Ce11 0.00220 0.00586 -0.00444
Ce12 0.00369 0.00233 -0.00277
Tl1 -0.00316 -0.00230 -0.00261
Tl2 -0.00003 0.00028 0.00136
Tl3 0.00184 -0.00148 -0.00154
Tl4 -0.00441 -0.00203 0.00243
Tl5 0.00101 0.00611 -0.00063
Tl6 0.00418 -0.00337 -0.00004
Tl7 -0.00099 0.00123 0.00382
Tl8 0.00055 0.00133 -0.00195

O28 moved by -0.01500 0.00000 -0.00004
O1 -0.00041 0.00292 -0.00160
O2 0.00333 0.00088 -0.00121
O3 -0.00051 -0.00091 0.00254
O4 -0.01640 0.00013 0.00378
O5 0.00229 0.00018 0.00028
O6 -0.00006 -0.00355 -0.00585
O7 0.00888 0.00077 0.00037
O8 0.00343 0.00180 0.00001
O9 -0.01948 0.00039 0.00234
O10 -0.00773 0.00087 0.00098
O11 -0.00241 0.00035 0.00188
O12 0.00022 -0.00115 0.00231
O13 -0.00347 -0.00173 -0.00421
O14 0.00059 0.00041 0.00318
O15 -0.01489 -0.02575 0.00381
O16 -0.01369 0.02333 -0.00315
O17 0.00243 -0.00047 -0.00074
O18 0.00175 -0.00299 0.00112
O19 -0.00787 0.00241 -0.00367
O20 0.00260 -0.00578 0.00270
O21 0.02057 0.00161 0.00569
O22 0.00741 -0.00101 0.00198
O23 0.00001 0.00560 -0.00387
O24 -0.00225 -0.00848 0.00737
O25 0.00015 -0.00011 0.00240
O26 0.00222 0.00021 0.00336
O27 0.00660 -0.00003 0.00151
O28 0.12312 -0.00274 0.00020
O29 0.00054 0.00023 0.00237
O30 -0.00070 0.00053 -0.00023
O31 0.00951 0.00001 -0.00050
O32 -0.00142 0.00009 -0.00088
O33 -0.01792 -0.02309 -0.00659
O34 -0.01833 0.02965 0.00461
O35 0.00328 0.00152 -0.00051
O36 0.00065 0.00044 -0.00279
Zn1 -0.00835 -0.00735 0.00939
Zn2 -0.00165 0.00047 0.00187
Zn3 -0.01528 0.00279 0.00223
Zn4 -0.00066 -0.00216 -0.00031
Zn5 0.00021 0.00020 -0.00085
Zn6 0.00409 0.00275 -0.00242
Zn7 0.01037 0.00721 -0.00587
Zn8 -0.00167 -0.00368 -0.00501
Ce1 0.01264 -0.00117 -0.00169
Ce2 0.01168 0.00107 -0.00192
Ce3 -0.00715 -0.00261 0.00069
Ce4 -0.00324 -0.00928 0.00387
Ce5 0.00480 -0.00012 0.00558
Ce6 -0.00905 0.00156 0.00336
Ce7 -0.02660 -0.00050 -0.00254
Ce8 -0.02598 0.00169 -0.00162
Ce9 -0.01089 0.00019 -0.01037
Ce10 -0.00270 -0.00151 -0.00225
Ce11 0.00227 0.00585 -0.00151
Ce12 0.00024 0.00720 -0.01011
Tl1 -0.00311 -0.00228 -0.00261
Tl2 0.00007 0.00025 0.00140
Tl3 0.00188 -0.00141 -0.00144
Tl4 -0.00359 -0.00228 0.00332
Tl5 0.00105 0.00616 -0.00081
Tl6 -0.00107 -0.00212 -0.00063
Tl7 -0.00089 0.00109 0.00333
Tl8 0.00048 0.00136 -0.00196

O28 moved by 0.00002 0.01500 0.00000
O1 -0.00030 0.00289 -0.00150
O2 0.00343 0.00105 -0.00066
O3 -0.00023 -0.00082 0.00261
O4 0.00090 -0.00030 -0.00029
O5 0.00199 0.00005 -0.00003
O6 -0.00025 0.00067 0.00004
O7 0.01091 0.00238 -0.00160
O8 0.00335 0.00176 -0.00059
O9 0.00094 -0.00562 0.00211
O10 -0.00086 0.00684 0.00021
O11 -0.00194 0.00503 0.00210
O12 0.00686 -0.00081 -0.00574
O13 -0.00321 -0.00156 -0.00417
O14 -0.00685 -0.00078 0.00843
O15 0.02493 0.01676 0.00479
O16 -0.02202 0.01243 0.00553
O17 0.00162 0.01543 -0.00099
O18 0.00180 -0.00298 0.00105
O19 -0.00795 0.00262 -0.00338
O20 0.00265 -0.00558 0.00245
O21 -0.00242 -0.00714 0.00572
O22 0.00146 0.00017 0.00175
O23 0.00109 -0.00115 -0.00039
O24 -0.00042 0.00164 -0.00008
O25 0.00086 0.00002 0.00153
O26 0.00215 0.00015 0.00316
O27 0.00109 0.02024 0.00175
O28 0.00244 -0.11930 -0.00794
O29 -0.00500 -0.00063 -0.00263
O30 0.00338 -0.00020 0.00721
O31 0.00031 -0.01870 -0.00288
O32 -0.00069 -0.00542 -0.00070
O33 0.02676 0.01498 -0.00144
O34 -0.02925 0.01954 -0.00247
O35 0.00337 0.00134 -0.00046
O36 0.00062 0.00039 -0.00271
Zn1 -0.01107 -0.00681 0.00879
Zn2 0.00123 0.00100 0.00069
Zn3 -0.01541 0.00281 0.00239
Zn4 -0.00056 -0.00210 -0.00024
Zn5 0.00036 -0.00012 -0.00011
Zn6 -0.00027 0.00260 -0.00145
Zn7 0.01034 0.00734 -0.00598
Zn8 -0.00170 -0.00362 -0.00500
Ce1 -0.00074 0.00011 -0.00676
Ce2 -0.00103 0.00189 0.00230
Ce3 -0.00446 -0.01425 -0.00189
Ce4 -0.00321 -0.01372 0.00338
Ce5 0.00469 -0.00519 0.00626
Ce6 0.00039 0.02898 -0.00161
Ce7 -0.00100 0.00538 0.00795
Ce8 0.00350 0.01080 -0.00934
Ce9 -0.00078 0.02161 -0.00113
Ce10 -0.00318 0.00365 -0.00096
Ce11 0.00290 0.01075 -0.00234
Ce12 0.00149 -0.00708 -0.00607
Tl1 -0.00306 -0.00226 -0.00275
Tl2 0.00001 0.00028 0.00134
Tl3 0.00185 -0.00153 -0.00149
Tl4 -0.00404 -0.00225 0.00292
Tl5 0.00102 0.00611 -0.00065
Tl6 0.00153 -0.00245 0.00055
Tl7 -0.00086 0.00119 0.00348
Tl8 0.00051 0.00135 -0.00196

O28 moved by -0.00002 -0.01500 0.00000
O1 -0.00032 0.00286 -0.00118
O2 0.00323 0.00093 -0.00194
O3 -0.00034 -0.00080 0.00244
O4 0.00031 0.00031 0.00004
O5 0.00194 0.00024 0.00026
O6 -0.00102 0.00062 -0.00234
O7 0.01087 0.00126 -0.00221
O8 0.00351 0.00164 0.00043
O9 -0.00058 0.00506 0.00143
O10 -0.00067 -0.00492 0.00071
O11 -0.00190 -0.00411 0.00135
O12 -0.00691 -0.00067 0.00722
O13 -0.00330 -0.00189 -0.00416
O14 0.00681 0.00085 -0.00471
O15 -0.02587 -0.01660 -0.00494
O16 0.02255 -0.01467 -0.00495
O17 0.00194 -0.01600 0.00023
O18 0.00172 -0.00294 0.00122
O19 -0.00790 0.00219 -0.00349
O20 0.00252 -0.00584 0.00335
O21 0.00046 0.00853 -0.00588
O22 0.00105 -0.00130 0.00220
O23 0.00237 -0.00064 0.00202
O24 -0.00247 0.00086 0.00312
O25 0.00090 -0.00038 0.00220
O26 0.00214 0.00027 0.00369
O27 0.00135 -0.02008 -0.00031
O28 -0.00229 0.11907 0.01007
O29 0.00664 0.00043 0.01052
O30 -0.00437 0.00159 -0.00499
O31 0.00056 0.01873 0.00370
O32 -0.00050 0.00533 -0.00150
O33 -0.02599 -0.01291 0.00077
O34 0.02855 -0.01928 0.00316
O35 0.00341 0.00171 -0.00047
O36 0.00062 0.00049 -0.00279
Zn1 -0.01059 -0.00727 0.00921
Zn2 0.00039 0.00175 0.00239
Zn3 -0.01524 0.00276 0.00202
Zn4 -0.00059 -0.00218 -0.00057
Zn5 0.00038 0.00013 0.00006
Zn6 -0.00017 0.00214 -0.00259
Zn7 0.01053 0.00712 -0.00584
Zn8 -0.00169 -0.00369 -0.00503
Ce1 -0.00008 -0.00199 0.00419
Ce2 0.00101 0.00008 -0.00469
Ce3 -0.00417 0.01129 -0.00248
Ce4 -0.00351 -0.00497 0.00287
Ce5 0.00512 0.00477 0.00595
Ce6 0.00069 -0.02586 0.00036
Ce7 0.00118 -0.00679 -0.01113
Ce8 -0.00264 -0.00933 0.00595
Ce9 0.00131 -0.02915 -0.00319
Ce10 -0.00157 -0.00667 -0.00097
Ce11 0.00147 0.00097 -0.00373
Ce12 0.00228 0.01668 -0.00646
Tl1 -0.00319 -0.00233 -0.00254
Tl2 0.00001 0.00024 0.00136
Tl3 0.00186 -0.00136 -0.00157
Tl4 -0.00396 -0.00205 0.00278
Tl5 0.00104 0.00616 -0.00083
Tl6 0.00158 -0.00299 -0.00128
Tl7 -0.00101 0.00113 0.00361
Tl8 0.00052 0.00134 -0.00200

O28 moved by 0.00243 0.00180 0.01469
O1 -0.00066 0.00276 0.00189
O2 0.00264 0.00147 0.00204
O3 -0.00057 -0.00080 0.00470
O4 0.00242 0.00040 0.00649
O5 0.00145 0.00091 0.00318
O6 0.00060 0.00804 0.00022
O7 0.01208 0.00331 -0.00365
O8 0.00332 0.00101 0.00215
O9 0.00374 -0.00058 -0.01095
O10 0.00079 0.00176 -0.00302
O11 -0.00213 0.00093 -0.00072
O12 -0.00671 -0.00219 0.00020
O13 -0.00344 -0.00190 -0.00175
O14 -0.00895 0.00130 0.00343
O15 0.00196 0.01152 -0.01593
O16 0.00212 0.00299 -0.01371
O17 0.00133 0.00216 0.00664
O18 0.00159 -0.00258 0.00324
O19 -0.00790 0.00239 0.00011
O20 0.00250 -0.00675 0.00563
O21 -0.00720 0.00558 0.03707
O22 0.00016 0.00028 -0.00074
O23 0.00252 -0.01014 0.00204
O24 -0.00216 -0.00684 0.00142
O25 0.00060 -0.00060 0.00434
O26 0.00186 0.00063 0.00739
O27 -0.00038 0.00171 -0.01152
O28 -0.01527 -0.02309 -0.12820
O29 0.00665 -0.00157 0.00417
O30 0.00496 0.00207 0.00342
O31 -0.00156 -0.00430 0.04333
O32 -0.00064 -0.00055 -0.00497
O33 0.01302 0.00530 -0.01490
O34 -0.00307 -0.00638 -0.01778
O35 0.00341 0.00190 0.00218
O36 0.00106 0.00048 0.00068
Zn1 -0.01203 -0.00879 0.00682
Zn2 0.00086 -0.00447 -0.00148
Zn3 -0.01530 0.00279 -0.00031
Zn4 -0.00037 -0.00138 -0.00352
Zn5 0.00102 0.00012 -0.00071
Zn6 -0.00075 0.00407 -0.00424
Zn7 0.01091 0.00682 -0.00872
Zn8 -0.00175 -0.00387 -0.00697
Ce1 -0.00251 0.00076 0.00889
Ce2 -0.00160 -0.00055 0.01143
Ce3 -0.00227 -0.00212 0.00814
Ce4 -0.00575 -0.00975 -0.00124
Ce5 0.00817 -0.00060 0.00257
Ce6 -0.00828 0.00586 0.02524
Ce7 0.00594 0.01030 0.02454
Ce8 0.00712 -0.00706 0.02229
Ce9 0.00833 0.00287 0.02793
Ce10 0.00599 -0.00112 -0.00772
Ce11 -0.00530 0.00759 -0.00958
Ce12 0.00005 0.00513 0.00526
Tl1 -0.00255 -0.00274 -0.00517
Tl2 -0.00038 0.00014 -0.00049
Tl3 0.00152 -0.00190 -0.00419
Tl4 -0.00416 -0.00208 0.00118
Tl5 0.00106 0.00636 -0.00223
Tl6 0.00137 0.00042 -0.00298
Tl7 0.00003 0.00126 0.00136
Tl8 0.00050 0.00120 -0.00419

O28 moved by -0.00243 -0.00180 -0.01469
O1 0.00004 0.00300 -0.00461
O2 0.00403 0.00055 -0.00470
O3 -0.00001 -0.00083 0.00033
O4 -0.00132 -0.00041 -0.00686
O5 0.00249 -0.00066 -0.00299
O6 -0.00189 -0.00694 -0.00254
O7 0.00967 0.00030 -0.00009
O8 0.00353 0.00236 -0.00235
O9 -0.00353 -0.00001 0.01482
O10 -0.00234 0.00018 0.00400
O11 -0.00172 0.00000 0.00415
O12 0.00685 0.00067 0.00116
O13 -0.00307 -0.00156 -0.00663
O14 0.00898 -0.00119 0.00026
O15 -0.00210 -0.01115 0.01615
O16 -0.00236 -0.00494 0.01450
O17 0.00223 -0.00262 -0.00756
O18 0.00193 -0.00334 -0.00100
O19 -0.00795 0.00243 -0.00704
O20 0.00268 -0.00468 0.00011
O21 0.00557 -0.00447 -0.03872
O22 0.00237 -0.00143 0.00477
O23 0.00093 0.00862 -0.00044
O24 -0.00073 0.00947 0.00165
O25 0.00116 0.00024 -0.00063
O26 0.00244 -0.00021 -0.00055
O27 0.00286 -0.00140 0.01304
O28 0.01599 0.02235 0.13315
O29 -0.00517 0.00131 0.00359
O30 -0.00600 -0.00064 -0.00124
O31 0.00235 0.00405 -0.04102
O32 -0.00054 0.00044 0.00276
O33 -0.01294 -0.00340 0.01415
O34 0.00322 0.00635 0.01865
O35 0.00337 0.00114 -0.00315
O36 0.00017 0.00040 -0.00622
Zn1 -0.00961 -0.00525 0.01119
Zn2 0.00076 0.00736 0.00457
Zn3 -0.01535 0.00279 0.00475
Zn4 -0.00078 -0.00289 0.00275
Zn5 -0.00030 -0.00011 0.00064
Zn6 0.00033 0.00064 0.00022
Zn7 0.00995 0.00762 -0.00307
Zn8 -0.00163 -0.00343 -0.00303
Ce1 0.00174 -0.00276 -0.01147
Ce2 0.00160 0.00264 -0.01385
Ce3 -0.00638 -0.00088 -0.01284
Ce4 -0.00094 -0.00896 0.00760
Ce5 0.00161 0.00014 0.00975
Ce6 0.00828 -0.00265 -0.02781
Ce7 -0.00586 -0.01063 -0.02841
Ce8 -0.00638 0.00811 -0.02608
Ce9 -0.00735 -0.01040 -0.03295
Ce10 -0.01065 -0.00188 0.00583
Ce11 0.00958 0.00416 0.00355
Ce12 0.00375 0.00440 -0.01809
Tl1 -0.00372 -0.00184 -0.00009
Tl2 0.00041 0.00039 0.00322
Tl3 0.00220 -0.00099 0.00117
Tl4 -0.00382 -0.00222 0.00455
Tl5 0.00100 0.00590 0.00076
Tl6 0.00173 -0.00593 0.00227
Tl7 -0.00192 0.00106 0.00578
Tl8 0.00053 0.00149 0.00026

O29 moved by 0.01500 0.00000 0.00004
O1 -0.00026 0.00299 -0.00152
O2 0.00382 0.00089 -0.00122
O3 -0.00024 -0.00079 0.00237
O4 0.00051 -0.00005 -0.00069
O5 0.00188 0.00016 0.00010
O6 -0.00063 0.00058 -0.00127
O7 0.01064 0.00188 -0.00204
O8 0.00428 0.00175 -0.00008
O9 0.00037 0.00540 -0.00491
O10 -0.00060 -0.00452 -0.00596
O11 0.01254 -0.02276 0.00626
O12 0.02075 -0.00066 0.00128
O13 -0.00342 -0.00250 -0.00253
O14 0.00682 -0.00016 0.00216
O15 0.02073 0.00014 0.00039
O16 -0.01511 -0.00104 0.00201
O17 0.01668 0.01974 -0.00684
O18 0.00179 -0.00295 0.00134
O19 -0.00825 0.00231 -0.00334
O20 -0.00350 -0.00494 -0.00281
O21 -0.00099 0.00076 0.00016
O22 0.00132 -0.00069 0.00249
O23 0.00194 -0.00083 0.00069
O24 -0.00164 0.00135 0.00148
O25 0.00089 -0.00012 0.00180
O26 0.00208 -0.00064 0.00209
O27 0.00153 0.00757 0.00750
O28 0.00010 -0.00587 0.00917
O29 -0.12203 0.00042 0.01286
O30 -0.00498 0.00027 0.00105
O31 0.01681 -0.02475 -0.00399
O32 0.01485 0.02637 0.00216
O33 -0.00498 0.00112 -0.00042
O34 0.00435 0.00017 0.00032
O35 0.00328 0.00257 0.00125
O36 0.00080 0.00042 -0.00302
Zn1 -0.01087 -0.00695 0.00918
Zn2 0.00070 0.00142 0.00150
Zn3 -0.01554 0.00268 0.00143
Zn4 -0.00111 -0.00245 0.00084
Zn5 0.00043 -0.00001 0.00006
Zn6 -0.00018 0.00226 -0.00180
Zn7 0.01004 0.00743 -0.00550
Zn8 -0.00180 -0.00370 -0.00493
Ce1 -0.00021 -0.00186 0.00341
Ce2 0.00979 -0.00002 0.00230
Ce3 -0.00948 -0.00144 -0.00236
Ce4 0.02037 -0.01092 0.00294
Ce5 -0.00771 0.00055 0.00492
Ce6 -0.00425 0.00157 -0.00043
Ce7 0.00261 0.00003 -0.01195
Ce8 0.00035 0.00080 -0.00601
Ce9 0.00493 -0.00366 -0.00228
Ce10 -0.01447 -0.00170 -0.00104
Ce11 0.03039 0.00777 -0.00255
Ce12 0.00679 0.00453 -0.00676
Tl1 -0.00329 -0.00239 -0.00295
Tl2 0.00001 0.00024 0.00143
Tl3 0.00212 -0.00166 -0.00116
Tl4 -0.00405 -0.00216 0.00292
Tl5 0.00098 0.00613 -0.00071
Tl6 0.00155 -0.00275 -0.00037
Tl7 -0.00089 0.00118 0.00358
Tl8 0.00063 0.00136 -0.00194

O29 moved by -0.01500 0.00000 -0.00004
O1 -0.00034 0.00276 -0.00126
O2 0.00286 0.00109 -0.00138
O3 -0.00032 -0.00083 0.00260
O4 0.00072 0.00004 0.00025
O5 0.00206 0.00012 0.00004
O6 -0.00066 0.00058 -0.00109
O7 0.01113 0.00175 -0.00179
O8 0.00259 0.00166 -0.00006
O9 -0.00005 -0.00583 0.00861
O10 -0.00097 0.00631 0.00688
O11 -0.01635 0.02318 -0.00261
O12 -0.02061 -0.00084 0.00036
O13 -0.00327 -0.00095 -0.00587
O14 -0.00670 0.00025 0.00156
O15 -0.02109 0.00010 -0.00050
O16 0.01514 -0.00118 -0.00100
O17 -0.01315 -0.02075 0.00614
O18 0.00174 -0.00298 0.00087
O19 -0.00750 0.00257 -0.00376
O20 0.00877 -0.00645 0.00824
O21 -0.00095 0.00050 -0.00073
O22 0.00121 -0.00046 0.00146
O23 0.00151 -0.00080 0.00089
O24 -0.00124 0.00134 0.00151
O25 0.00088 -0.00023 0.00185
O26 0.00244 0.00105 0.00472
O27 0.00096 -0.00757 -0.00595
O28 -0.00015 0.00580 -0.00429
O29 0.12346 -0.00082 -0.00208
O30 0.00390 0.00110 0.00139
O31 -0.01602 0.02533 0.00527
O32 -0.01599 -0.02588 -0.00413
O33 0.00518 0.00093 -0.00007
O34 -0.00445 0.00003 0.00056
O35 0.00328 0.00046 -0.00225
O36 0.00044 0.00046 -0.00257
Zn1 -0.01077 -0.00710 0.00889
Zn2 0.00090 0.00142 0.00165
Zn3 -0.01507 0.00289 0.00304
Zn4 -0.00013 -0.00183 -0.00157
Zn5 0.00030 0.00002 -0.00007
Zn6 -0.00026 0.00244 -0.00217
Zn7 0.01078 0.00702 -0.00626
Zn8 -0.00158 -0.00360 -0.00505
Ce1 -0.00049 -0.00012 -0.00625
Ce2 -0.00763 0.00204 -0.00661
Ce3 0.00080 -0.00150 -0.00213
Ce4 -0.02707 -0.00821 0.00353
Ce5 0.01751 -0.00094 0.00717
Ce6 0.00599 0.00153 -0.00058
Ce7 -0.00460 0.00062 0.00573
Ce8 0.00027 -0.00135 0.00080
Ce9 -0.00495 -0.00401 -0.00196
Ce10 0.00975 -0.00137 -0.00110
Ce11 -0.02606 0.00442 -0.00343
Ce12 -0.00298 0.00503 -0.00594
Tl1 -0.00295 -0.00218 -0.00229
Tl2 0.00002 0.00029 0.00133
Tl3 0.00161 -0.00123 -0.00179
Tl4 -0.00395 -0.00215 0.00283
Tl5 0.00107 0.00614 -0.00073
Tl6 0.00156 -0.00273 -0.00030
Tl7 -0.00099 0.00113 0.00357
Tl8 0.00041 0.00134 -0.00196

O29 moved by 0.00002 0.01500 0.00000
O1 -0.00017 0.00234 -0.00088
O2 0.00324 0.00671 -0.00177
O3 -0.00021 -0.00081 0.00261
O4 0.00057 0.00000 -0.00023
O5 0.00203 0.00011 0.00032
O6 -0.00065 0.00039 -0.00107
O7 0.01087 0.00175 -0.00169
O8 0.00270 -0.00391 -0.00060
O9 0.00050 -0.00107 0.00067
O10 -0.00129 0.00145 0.00186
O11 -0.02537 0.01711 0.00453
O12 -0.00002 -0.00599 -0.00012
O13 -0.01056 -0.00454 -0.00999
O14 -0.00007 0.00601 0.00159
O15 -0.00018 -0.00042 0.00046
O16 -0.00001 -0.00853 0.00141
O17 0.02422 0.01207 -0.00035
O18 0.00163 -0.00352 0.00174
O19 -0.00135 0.00787 -0.01542
O20 0.00270 -0.02616 0.00202
O21 -0.00088 0.00062 -0.00031
O22 0.00118 -0.00059 0.00223
O23 0.00173 -0.00055 0.00086
O24 -0.00145 0.00151 0.00153
O25 0.00088 -0.00017 0.00189
O26 -0.00789 0.00011 0.01021
O27 0.00205 0.00091 0.00242
O28 -0.00036 -0.00071 0.00115
O29 0.00112 -0.13344 -0.00173
O30 -0.00018 0.02432 -0.00100
O31 -0.02318 0.01245 -0.00335
O32 0.02399 0.01560 -0.00648
O33 0.00009 0.00210 -0.00081
O34 -0.00001 0.00060 0.00000
O35 0.01440 0.00005 0.00591
O36 0.00070 0.00116 -0.00221
Zn1 -0.01083 -0.00697 0.00894
Zn2 0.00085 0.00148 0.00144
Zn3 -0.01532 0.00735 0.00155
Zn4 -0.00045 0.00065 -0.00157
Zn5 0.00033 0.00002 -0.00013
Zn6 -0.00023 0.00232 -0.00206
Zn7 0.00979 0.00323 -0.00719
Zn8 -0.00161 -0.00369 -0.00537
Ce1 -0.00084 -0.01379 -0.00011
Ce2 0.00316 0.02627 -0.00197
Ce3 -0.00432 -0.00170 -0.00303
Ce4 -0.00693 0.00648 0.01117
Ce5 0.00651 -0.00022 0.01149
Ce6 0.00087 0.00189 -0.00008
Ce7 -0.00261 0.02514 -0.00263
Ce8 0.00077 -0.01098 -0.00096
Ce9 -0.00005 -0.00356 -0.00075
Ce10 -0.00294 -0.00145 -0.00255
Ce11 0.00429 0.03941 0.00641
Ce12 0.00195 0.00403 -0.00850
Tl1 -0.00331 -0.00502 -0.00347
Tl2 -0.00011 0.00018 0.00129
Tl3 0.00192 -0.00020 -0.00025
Tl4 -0.00409 -0.00213 0.00274
Tl5 0.00115 0.00632 -0.00059
Tl6 0.00156 -0.00279 -0.00039
Tl7 -0.00094 0.00117 0.00349
Tl8 0.00056 0.00155 -0.00226

O29 moved by -0.00002 -0.01500 0.00000
O1 -0.00045 0.00341 -0.00181
O2 0.00341 -0.00470 -0.00090
O3 -0.00037 -0.00081 0.00245
O4 0.00067 -0.00001 -0.00012
O5 0.00190 0.00016 -0.00009
O6 -0.00063 0.00077 -0.00120
O7 0.01088 0.00186 -0.00202
O8 0.00417 0.00730 0.00037
O9 -0.00018 0.00037 0.00313
O10 -0.00026 0.00059 -0.00086
O11 0.02204 -0.01626 -0.00125
O12 0.00011 0.00448 0.00132
O13 0.00424 0.00114 0.00169
O14 0.00020 -0.00591 0.00203
O15 -0.00017 0.00065 -0.00026
O16 0.00004 0.00631 -0.00020
O17 -0.02114 -0.01263 -0.00070
O18 0.00189 -0.00240 0.00053
O19 -0.01460 -0.00311 0.00868
O20 0.00248 0.01474 0.00353
O21 -0.00106 0.00065 -0.00017
O22 0.00134 -0.00056 0.00180
O23 0.00173 -0.00108 0.00080
O24 -0.00144 0.00117 0.00152
O25 0.00088 -0.00019 0.00185
O26 0.01196 0.00031 -0.00332
O27 0.00041 -0.00057 -0.00079
O28 0.00030 0.00036 0.00383
O29 0.00021 0.13265 0.00589
O30 -0.00092 -0.02287 0.00297
O31 0.02359 -0.01249 0.00424
O32 -0.02466 -0.01566 0.00413
O33 0.00010 -0.00006 0.00021
O34 -0.00007 -0.00040 0.00081
O35 -0.00738 0.00296 -0.00681
O36 0.00054 -0.00029 -0.00328
Zn1 -0.01082 -0.00708 0.00904
Zn2 0.00077 0.00136 0.00162
Zn3 -0.01535 -0.00177 0.00287
Zn4 -0.00069 -0.00489 0.00078
Zn5 0.00040 -0.00001 0.00005
Zn6 -0.00021 0.00240 -0.00198
Zn7 0.01111 0.01121 -0.00463
Zn8 -0.00178 -0.00361 -0.00467
Ce1 0.00000 0.01182 -0.00239
Ce2 -0.00257 -0.02421 -0.00071
Ce3 -0.00434 -0.00133 -0.00162
Ce4 0.00020 -0.02724 -0.00328
Ce5 0.00323 -0.00030 0.00096
Ce6 0.00088 0.00130 -0.00109
Ce7 0.00218 -0.02451 -0.00216
Ce8 0.00001 0.01044 -0.00388
Ce9 0.00004 -0.00399 -0.00361
Ce10 -0.00182 -0.00149 0.00085
Ce11 0.00008 -0.02502 -0.01011
Ce12 0.00187 0.00542 -0.00432
Tl1 -0.00296 0.00042 -0.00182
Tl2 0.00014 0.00035 0.00140
Tl3 0.00178 -0.00272 -0.00282
Tl4 -0.00390 -0.00217 0.00296
Tl5 0.00091 0.00595 -0.00090
Tl6 0.00155 -0.00270 -0.00036
Tl7 -0.00094 0.00115 0.00361
Tl8 0.00047 0.00114 -0.00171

O29 moved by 0.00243 0.00180 0.01469
O1 -0.00155 0.00293 0.00255
O2 0.00268 0.00270 -0.00334
O3 -0.00091 -0.00109 0.00564
O4 -0.00002 -0.00001 0.00284
O5 0.00223 -0.00040 0.00340
O6 -0.00052 0.00079 0.00129
O7 0.00968 0.00148 0.00278
O8 0.00266 0.00000 -0.00306
O9 -0.00133 -0.00601 0.00211
O10 -0.00222 0.00642 0.00097
O11 0.00050 0.00296 -0.01229
O12 0.00313 -0.00164 -0.01222
O13 0.00409 -0.00342 -0.00300
O14 0.00090 0.00099 -0.00172
O15 0.00220 -0.00017 0.00799
O16 -0.00052 -0.00264 0.03830
O17 0.00000 0.00587 -0.01518
O18 0.00191 -0.00261 0.00316
O19 -0.01158 0.00060 0.00343
O20 -0.00244 -0.01033 0.03459
O21 0.00003 0.00052 0.00286
O22 0.00193 -0.00030 0.00501
O23 0.00177 -0.00080 0.00318
O24 -0.00145 0.00124 0.00413
O25 0.00028 -0.00027 0.00507
O26 -0.00937 0.00071 0.00592
O27 0.00279 0.00917 0.00306
O28 0.00144 -0.00753 0.00424
O29 -0.01092 -0.02033 -0.12804
O30 -0.00165 0.00594 -0.01437
O31 -0.00319 -0.00772 -0.01648
O32 0.00755 0.00061 -0.01754
O33 -0.00091 0.00103 -0.00437
O34 0.00095 0.00016 -0.00222
O35 0.01570 0.00287 0.00287
O36 0.00085 0.00049 0.00019
Zn1 -0.01073 -0.00701 0.00587
Zn2 0.00129 0.00116 -0.00134
Zn3 -0.01861 0.00344 -0.00042
Zn4 0.00474 -0.00227 -0.00372
Zn5 0.00040 -0.00008 -0.00281
Zn6 -0.00010 0.00306 -0.00465
Zn7 0.01287 0.00666 -0.00763
Zn8 -0.00169 -0.00406 -0.00706
Ce1 -0.00193 -0.00243 0.01034
Ce2 0.00884 0.00570 0.02575
Ce3 -0.00472 -0.00430 -0.00647
Ce4 0.00004 -0.00645 0.03079
Ce5 0.00116 -0.00179 0.01716
Ce6 0.00004 0.00424 -0.00460
Ce7 -0.00814 0.00468 0.02036
Ce8 0.00212 -0.00147 0.00938
Ce9 0.00069 0.00466 -0.00928
Ce10 -0.00482 0.00000 0.01187
Ce11 0.00635 0.01648 0.03607
Ce12 0.00251 -0.00308 -0.01415
Tl1 -0.00405 -0.00340 -0.00436
Tl2 -0.00011 0.00045 -0.00036
Tl3 0.00097 -0.00060 -0.00571
Tl4 -0.00386 -0.00207 0.00081
Tl5 0.00110 0.00639 -0.00223
Tl6 0.00118 -0.00276 -0.00295
Tl7 -0.00064 0.00144 0.00203
Tl8 0.00037 0.00109 -0.00442

O29 moved by -0.00243 -0.00180 -0.01469
O1 0.00092 0.00283 -0.00526
O2 0.00399 -0.00067 0.00064
O3 0.00034 -0.00053 -0.00062
O4 0.00127 0.00001 -0.00323
O5 0.00170 0.00068 -0.00321
O6 -0.00077 0.00037 -0.00359
O7 0.01210 0.00213 -0.00657
O8 0.00418 0.00337 0.00283
O9 0.00169 0.00542 0.00172
O10 0.00070 -0.00448 0.00006
O11 -0.00458 -0.00179 0.01575
O12 -0.00311 0.00011 0.01372
O13 -0.01060 -0.00007 -0.00542
O14 -0.00080 -0.00088 0.00540
O15 -0.00264 0.00040 -0.00793
O16 0.00060 0.00049 -0.03856
O17 0.00378 -0.00625 0.01431
O18 0.00162 -0.00331 -0.00093
O19 -0.00422 0.00426 -0.01043
O20 0.00741 -0.00126 -0.02791
O21 -0.00200 0.00075 -0.00339
O22 0.00057 -0.00085 -0.00102
O23 0.00168 -0.00083 -0.00154
O24 -0.00143 0.00144 -0.00111
O25 0.00148 -0.00009 -0.00138
O26 0.01357 -0.00029 0.00093
O27 -0.00036 -0.00905 -0.00145
O28 -0.00153 0.00736 0.00072
O29 0.01338 0.01888 0.13528
O30 0.00059 -0.00441 0.01641
O31 0.00429 0.00748 0.01756
O32 -0.00893 -0.00093 0.01527
O33 0.00113 0.00102 0.00389
O34 -0.00106 0.00004 0.00311
O35 -0.00879 0.00019 -0.00380
O36 0.00039 0.00040 -0.00574
Zn1 -0.01092 -0.00704 0.01216
Zn2 0.00033 0.00168 0.00445
Zn3 -0.01207 0.00216 0.00487
Zn4 -0.00584 -0.00202 0.00296
Zn5 0.00034 0.00009 0.00277
Zn6 -0.00035 0.00165 0.00064
Zn7 0.00800 0.00777 -0.00415
Zn8 -0.00169 -0.00325 -0.00294
Ce1 0.00110 0.00045 -0.01317
Ce2 -0.00787 -0.00359 -0.02905
Ce3 -0.00391 0.00132 0.00185
Ce4 -0.00680 -0.01325 -0.02350
Ce5 0.00859 0.00137 -0.00472
Ce6 0.00172 -0.00110 0.00346
Ce7 0.00676 -0.00401 -0.02617
Ce8 -0.00136 0.00094 -0.01457
Ce9 -0.00071 -0.01241 0.00501
Ce10 0.00006 -0.00304 -0.01362
Ce11 -0.00205 -0.00260 -0.04046
Ce12 0.00129 0.01272 0.00141
Tl1 -0.00224 -0.00120 -0.00089
Tl2 0.00014 0.00009 0.00310
Tl3 0.00275 -0.00225 0.00268
Tl4 -0.00413 -0.00223 0.00491
Tl5 0.00096 0.00588 0.00077
Tl6 0.00194 -0.00272 0.00224
Tl7 -0.00124 0.00089 0.00510
Tl8 0.00065 0.00160 0.00047

O30 moved by 0.01500 0.00000 0.00004
O1 -0.00024 0.00303 -0.00146
O2 0.00458 0.00106 -0.00119
O3 -0.00026 -0.00083 0.00255
O4 0.00052 0.00007 -0.00041
O5 0.00192 0.00014 0.00025
O6 -0.00054 0.00058 -0.00114
O7 0.01062 0.00174 -0.00188
O8 0.00441 0.00184 -0.00013
O9 0.00022 -0.00309 -0.00282
O10 -0.00071 0.00372 -0.00403
O11 0.01133 0.02137 0.00127
O12 0.00582 -0.00062 0.00097
O13 -0.00301 -0.00040 -0.00306
O14 0.01618 0.00008 0.00074
O15 0.00330 0.00010 -0.00016
O16 -0.00314 -0.00112 0.00012
O17 0.01304 -0.01826 -0.00326
O18 0.00183 -0.00299 0.00154
O19 -0.00949 0.00039 -0.00634
O20 0.00232 -0.00553 0.00349
O21 -0.00104 0.00065 0.00027
O22 0.00127 -0.00053 0.00250
O23 0.00178 -0.00085 0.00093
O24 -0.00150 0.00131 0.00172
O25 0.00087 -0.00015 0.00196
O26 0.00233 0.00191 0.00141
O27 0.00142 -0.00497 0.00583
O28 0.00007 0.00372 0.00756
O29 -0.00369 0.00027 0.00354
O30 -0.08350 0.00156 0.00441
O31 0.01291 0.02086 0.00004
O32 0.01354 -0.02334 -0.00318
O33 -0.01464 0.00111 0.00127
O34 0.01482 0.00017 0.00116
O35 0.00405 -0.00058 0.00104
O36 0.00091 0.00040 -0.00280
Zn1 -0.01088 -0.00699 0.00904
Zn2 0.00078 0.00140 0.00135
Zn3 -0.01579 0.00294 0.00161
Zn4 -0.00059 -0.00282 -0.00018
Zn5 0.00041 0.00001 -0.00007
Zn6 -0.00020 0.00232 -0.00205
Zn7 0.00934 0.00740 -0.00447
Zn8 -0.00185 -0.00369 -0.00502
Ce1 -0.00475 -0.00068 0.01657
Ce2 0.00008 0.00166 0.00353
Ce3 -0.00789 -0.00137 -0.00253
Ce4 0.01874 -0.01002 0.00251
Ce5 -0.00731 -0.00074 0.00576
Ce6 -0.00279 0.00140 -0.00071
Ce7 0.00008 -0.00060 -0.00540
Ce8 -0.00367 0.00003 -0.01928
Ce9 0.00349 -0.00416 -0.00249
Ce10 -0.01437 -0.00173 -0.00041
Ce11 0.02663 0.00715 -0.00250
Ce12 0.00535 0.00517 -0.00693
Tl1 -0.00367 -0.00247 -0.00400
Tl2 0.00001 0.00026 0.00134
Tl3 0.00230 -0.00126 -0.00132
Tl4 -0.00405 -0.00215 0.00284
Tl5 0.00096 0.00616 -0.00080
Tl6 0.00153 -0.00274 -0.00044
Tl7 -0.00089 0.00117 0.00349
Tl8 0.00065 0.00141 -0.00211

O30 moved by -0.01500 0.00000 -0.00004
O1 -0.00036 0.00273 -0.00130
O2 0.00211 0.00093 -0.00142
O3 -0.00030 -0.00080 0.00244
O4 0.00072 -0.00007 -0.00002
O5 0.00201 0.00014 -0.00009
O6 -0.00075 0.00058 -0.00120
O7 0.01115 0.00189 -0.00194
O8 0.00245 0.00156 -0.00003
O9 0.00011 0.00244 0.00655
O10 -0.00085 -0.00171 0.00497
O11 -0.01513 -0.02000 0.00227
O12 -0.00569 -0.00088 0.00050
O13 -0.00365 -0.00305 -0.00534
O14 -0.01608 -0.00001 0.00308
O15 -0.00364 0.00014 0.00022
O16 0.00315 -0.00110 0.00070
O17 -0.00950 0.01809 0.00248
O18 0.00169 -0.00293 0.00068
O19 -0.00627 0.00442 -0.00076
O20 0.00290 -0.00589 0.00209
O21 -0.00091 0.00062 -0.00083
O22 0.00125 -0.00061 0.00146
O23 0.00167 -0.00078 0.00065
O24 -0.00138 0.00138 0.00128
O25 0.00089 -0.00021 0.00170
O26 0.00213 -0.00150 0.00541
O27 0.00105 0.00531 -0.00426
O28 -0.00013 -0.00406 -0.00265
O29 0.00519 -0.00047 0.00453
O30 0.08256 -0.00005 -0.00043
O31 -0.01209 -0.02140 0.00112
O32 -0.01467 0.02273 0.00109
O33 0.01488 0.00095 -0.00159
O34 -0.01492 0.00003 -0.00043
O35 0.00255 0.00361 -0.00203
O36 0.00033 0.00048 -0.00279
Zn1 -0.01076 -0.00706 0.00901
Zn2 0.00083 0.00145 0.00179
Zn3 -0.01484 0.00263 0.00285
Zn4 -0.00061 -0.00147 -0.00056
Zn5 0.00032 0.00001 0.00005
Zn6 -0.00024 0.00238 -0.00193
Zn7 0.01146 0.00704 -0.00731
Zn8 -0.00153 -0.00361 -0.00496
Ce1 0.00497 -0.00124 -0.02015
Ce2 -0.00002 0.00041 -0.00618
Ce3 -0.00079 -0.00164 -0.00198
Ce4 -0.02541 -0.00848 0.00380
Ce5 0.01709 0.00025 0.00636
Ce6 0.00454 0.00177 -0.00032
Ce7 -0.00001 0.00126 0.00059
Ce8 0.00320 -0.00052 0.01326
Ce9 -0.00351 -0.00352 -0.00175
Ce10 0.00963 -0.00121 -0.00170
Ce11 -0.02230 0.00436 -0.00358
Ce12 -0.00154 0.00440 -0.00577
Tl1 -0.00258 -0.00210 -0.00125
Tl2 0.00002 0.00027 0.00142
Tl3 0.00144 -0.00161 -0.00165
Tl4 -0.00394 -0.00215 0.00291
Tl5 0.00109 0.00611 -0.00065
Tl6 0.00158 -0.00274 -0.00023
Tl7 -0.00099 0.00115 0.00366
Tl8 0.00039 0.00129 -0.00180

O30 moved by 0.00002 0.01500 0.00000
O1 -0.00051 0.00362 -0.00201
O2 0.00365 -0.00593 -0.00097
O3 -0.00043 -0.00082 0.00257
O4 0.00066 0.00001 0.00002
O5 0.00191 0.00013 0.00002
O6 -0.00063 0.00079 -0.00105
O7 0.01084 0.00187 -0.00184
O8 0.00442 0.00826 0.00036
O9 0.00004 -0.00090 0.00338
O10 -0.00052 0.00122 -0.00076
O11 0.02150 0.01503 -0.00618
O12 0.00014 0.00598 0.00045
O13 0.00805 0.00069 0.00344
O14 -0.00014 -0.00626 0.00278
O15 -0.00018 0.00056 0.00045
O16 0.00002 -0.00058 0.00097
O17 -0.02245 0.01224 -0.00623
O18 0.00199 -0.00222 0.00027
O19 -0.01481 -0.00365 0.01217
O20 0.00218 0.02511 0.00307
O21 -0.00104 0.00066 -0.00004
O22 0.00133 -0.00050 0.00193
O23 0.00173 -0.00107 0.00089
O24 -0.00143 0.00114 0.00158
O25 0.00084 -0.00018 0.00197
O26 0.01391 -0.00067 -0.00612
O27 0.00083 0.00050 -0.00074
O28 0.00014 -0.00093 0.00396
O29 0.00033 0.02345 0.00625
O30 0.00007 -0.14363 -0.00197
O31 0.02317 0.01200 0.00925
O32 -0.02487 0.01321 0.00936
O33 0.00030 -0.00617 -0.00093
O34 -0.00014 -0.00058 0.00018
O35 -0.01060 0.00214 -0.00885
O36 0.00049 -0.00060 -0.00330
Zn1 -0.01083 -0.00709 0.00890
Zn2 0.00081 0.00134 0.00151
Zn3 -0.01543 -0.00313 0.00319
Zn4 -0.00062 -0.00573 0.00112
Zn5 0.00041 -0.00002 -0.00005
Zn6 -0.00022 0.00244 -0.00208
Zn7 0.01231 0.01312 -0.00426
Zn8 -0.00182 -0.00353 -0.00461
Ce1 -0.00269 0.02662 -0.00099
Ce2 0.00063 -0.01088 -0.00251
Ce3 -0.00432 -0.00159 -0.00183
Ce4 -0.00145 -0.00163 -0.00541
Ce5 0.00286 -0.00020 0.00138
Ce6 0.00092 0.00187 -0.00135
Ce7 -0.00058 -0.01111 -0.00386
Ce8 0.00246 0.02711 -0.00179
Ce9 0.00001 -0.00327 -0.00333
Ce10 -0.00181 -0.00024 0.00029
Ce11 0.00029 0.01612 -0.00251
Ce12 0.00184 0.00456 -0.00520
Tl1 -0.00314 0.00122 -0.00158
Tl2 0.00015 0.00037 0.00131
Tl3 0.00138 -0.00357 -0.00384
Tl4 -0.00383 -0.00218 0.00293
Tl5 0.00084 0.00584 -0.00098
Tl6 0.00154 -0.00269 -0.00048
Tl7 -0.00093 0.00116 0.00356
Tl8 0.00039 0.00105 -0.00175

O30 moved by -0.00002 -0.01500 0.00000
O1 -0.00012 0.00214 -0.00067
O2 0.00300 0.00794 -0.00174
O3 -0.00015 -0.00081 0.00250
O4 0.00058 -0.00001 -0.00037
O5 0.00203 0.00013 0.00021
O6 -0.00065 0.00038 -0.00123
O7 0.01091 0.00173 -0.00188
O8 0.00244 -0.00488 -0.00058
O9 0.00029 0.00045 0.00041
O10 -0.00104 0.00058 0.00176
O11 -0.02489 -0.01415 0.00940
O12 -0.00002 -0.00749 0.00091
O13 -0.01433 -0.00415 -0.01172
O14 0.00028 0.00637 0.00070
O15 -0.00015 -0.00032 -0.00045
O16 -0.00002 -0.00163 -0.00024
O17 0.02550 -0.01281 0.00510
O18 0.00154 -0.00369 0.00200
O19 -0.00115 0.00825 -0.01890
O20 0.00294 -0.03654 0.00287
O21 -0.00091 0.00062 -0.00044
O22 0.00119 -0.00065 0.00211
O23 0.00173 -0.00056 0.00079
O24 -0.00146 0.00154 0.00151
O25 0.00091 -0.00018 0.00177
O26 -0.00987 0.00115 0.01304
O27 0.00165 -0.00047 0.00239
O28 -0.00019 0.00084 0.00102
O29 0.00116 -0.02373 0.00132
O30 -0.00128 0.14563 0.00090
O31 -0.02276 -0.01199 -0.00844
O32 0.02416 -0.01321 -0.01179
O33 -0.00010 0.00821 0.00085
O34 0.00004 0.00079 0.00084
O35 0.01767 0.00095 0.00798
O36 0.00074 0.00148 -0.00220
Zn1 -0.01081 -0.00696 0.00909
Zn2 0.00082 0.00150 0.00157
Zn3 -0.01525 0.00871 0.00121
Zn4 -0.00050 0.00147 -0.00194
Zn5 0.00033 0.00004 -0.00003
Zn6 -0.00023 0.00228 -0.00197
Zn7 0.00859 0.00132 -0.00754
Zn8 -0.00156 -0.00378 -0.00542
Ce1 0.00268 -0.02858 -0.00209
Ce2 -0.00071 0.01294 0.00017
Ce3 -0.00435 -0.00133 -0.00282
Ce4 -0.00518 -0.01412 0.01330
Ce5 0.00689 -0.00010 0.01107
Ce6 0.00082 0.00121 0.00018
Ce7 0.00078 0.01177 -0.00060
Ce8 -0.00253 -0.02763 -0.00360
Ce9 -0.00001 -0.00450 -0.00104
Ce10 -0.00292 -0.00292 -0.00196
Ce11 0.00408 -0.00784 -0.00134
Ce12 0.00199 0.00512 -0.00764
Tl1 -0.00312 -0.00581 -0.00368
Tl2 -0.00012 0.00016 0.00139
Tl3 0.00232 0.00067 0.00075
Tl4 -0.00416 -0.00212 0.00276
Tl5 0.00121 0.00643 -0.00051
Tl6 0.00157 -0.00279 -0.00027
Tl7 -0.00095 0.00116 0.00354
Tl8 0.00064 0.00164 -0.00222

O30 moved by 0.00243 0.00180 0.01469
O1 -0.00093 0.00318 0.00115
O2 0.00280 0.00101 -0.00404
O3 -0.00084 -0.00108 0.00521
O4 0.00008 0.00021 0.00247
O5 0.00216 -0.00034 0.00283
O6 -0.00048 0.00075 0.00067
O7 0.00990 0.00082 0.00180
O8 0.00357 0.00132 -0.00223
O9 -0.00109 0.00431 0.00229
O10 -0.00183 -0.00346 0.00059
O11 0.00232 -0.00132 -0.01258
O12 0.00073 0.00024 -0.00255
O13 0.00578 -0.00045 -0.00164
O14 0.00428 0.00039 -0.00886
O15 0.00058 0.00021 -0.00182
O16 -0.00073 -0.00092 -0.00260
O17 -0.00334 -0.00575 -0.01515
O18 0.00199 -0.00249 0.00263
O19 -0.01412 0.00638 0.01169
O20 0.00092 -0.00223 0.01011
O21 -0.00031 0.00089 0.00256
O22 0.00174 -0.00055 0.00472
O23 0.00179 -0.00093 0.00349
O24 -0.00156 0.00113 0.00575
O25 0.00035 -0.00037 0.00492
O26 -0.00550 -0.00110 0.00455
O27 0.00243 -0.00775 0.00267
O28 0.00126 0.00635 0.00486
O29 -0.00014 0.00088 -0.01102
O30 -0.01094 -0.01829 -0.08312
O31 0.00450 0.01248 -0.01203
O32 -0.00179 0.00649 -0.01420
O33 -0.00196 0.00051 0.03498
O34 0.00253 0.00008 0.00770
O35 0.01164 0.00004 0.00107
O36 0.00077 0.00006 0.00006
Zn1 -0.01080 -0.00717 0.00645
Zn2 0.00126 0.00123 -0.00077
Zn3 -0.01717 0.00236 0.00062
Zn4 0.00165 -0.00178 -0.00212
Zn5 0.00045 0.00003 -0.00234
Zn6 0.00007 0.00291 -0.00471
Zn7 0.01474 0.00890 -0.00809
Zn8 -0.00180 -0.00372 -0.00679
Ce1 0.02060 0.00134 0.01376
Ce2 -0.00228 -0.00059 0.00774
Ce3 -0.00469 0.00072 -0.00622
Ce4 0.00012 -0.00204 0.02955
Ce5 0.00116 0.00097 0.01621
Ce6 0.00002 -0.00066 -0.00459
Ce7 0.00212 -0.00125 0.00664
Ce8 -0.02091 0.00251 0.00836
Ce9 0.00070 -0.00993 -0.00915
Ce10 -0.00463 -0.00314 0.01259
Ce11 0.00683 -0.00139 0.02681
Ce12 0.00253 0.01159 -0.01348
Tl1 -0.00484 -0.00256 -0.00522
Tl2 -0.00016 0.00038 -0.00038
Tl3 0.00032 -0.00317 -0.00606
Tl4 -0.00380 -0.00205 0.00114
Tl5 0.00102 0.00613 -0.00215
Tl6 0.00108 -0.00274 -0.00284
Tl7 -0.00064 0.00134 0.00217
Tl8 0.00045 0.00100 -0.00397

O30 moved by -0.00243 -0.00180 -0.01469
O1 0.00032 0.00258 -0.00389
O2 0.00387 0.00098 0.00135
O3 0.00027 -0.00054 -0.00020
O4 0.00118 -0.00022 -0.00287
O5 0.00178 0.00061 -0.00265
O6 -0.00082 0.00041 -0.00298
O7 0.01188 0.00280 -0.00560
O8 0.00329 0.00209 0.00203
O9 0.00145 -0.00490 0.00152
O10 0.00031 0.00541 0.00043
O11 -0.00633 0.00207 0.01604
O12 -0.00062 -0.00174 0.00398
O13 -0.01224 -0.00298 -0.00674
O14 -0.00425 -0.00031 0.01265
O15 -0.00094 0.00003 0.00191
O16 0.00075 -0.00130 0.00345
O17 0.00704 0.00505 0.01428
O18 0.00154 -0.00343 -0.00041
O19 -0.00185 -0.00146 -0.01842
O20 0.00429 -0.00908 -0.00442
O21 -0.00166 0.00038 -0.00310
O22 0.00075 -0.00059 -0.00073
O23 0.00166 -0.00070 -0.00187
O24 -0.00132 0.00156 -0.00276
O25 0.00142 0.00002 -0.00124
O26 0.00986 0.00153 0.00223
O27 0.00001 0.00805 -0.00107
O28 -0.00136 -0.00665 0.00009
O29 0.00165 -0.00102 0.01881
O30 0.01059 0.01898 0.08656
O31 -0.00350 -0.01248 0.01331
O32 0.00040 -0.00637 0.01218
O33 0.00227 0.00159 -0.03652
O34 -0.00271 0.00012 -0.00687
O35 -0.00490 0.00297 -0.00208
O36 0.00047 0.00082 -0.00562
Zn1 -0.01085 -0.00688 0.01159
Zn2 0.00035 0.00161 0.00389
Zn3 -0.01348 0.00319 0.00384
Zn4 -0.00281 -0.00252 0.00138
Zn5 0.00029 -0.00002 0.00231
Zn6 -0.00053 0.00180 0.00071
Zn7 0.00614 0.00559 -0.00368
Zn8 -0.00158 -0.00358 -0.00320
Ce1 -0.02092 -0.00329 -0.01724
Ce2 0.00226 0.00264 -0.01044
Ce3 -0.00395 -0.00372 0.00162
Ce4 -0.00682 -0.01527 -0.02255
Ce5 0.00859 -0.00144 -0.00383
Ce6 0.00174 0.00381 0.00347
Ce7 -0.00196 0.00188 -0.01148
Ce8 0.02071 -0.00301 -0.01445
Ce9 -0.00072 0.00236 0.00491
Ce10 -0.00012 0.00014 -0.01445
Ce11 -0.00253 0.01221 -0.03251
Ce12 0.00128 -0.00212 0.00077
Tl1 -0.00145 -0.00200 -0.00004
Tl2 0.00020 0.00015 0.00312
Tl3 0.00339 0.00026 0.00303
Tl4 -0.00418 -0.00225 0.00460
Tl5 0.00104 0.00613 0.00069
Tl6 0.00204 -0.00275 0.00214
Tl7 -0.00124 0.00098 0.00497
Tl8 0.00057 0.00169 0.00004

O31 moved by 0.01500 0.00000 0.00004
O1 -0.00089 0.00287 -0.00129
O2 0.00245 -0.00493 -0.00611
O3 -0.00036 -0.00082 0.00244
O4 0.00063 -0.00001 -0.00027
O5 0.00199 0.00013 0.00006
O6 -0.00063 0.00050 -0.00108
O7 0.01101 0.00185 -0.00213
O8 0.00221 0.00704 -0.00482
O9 0.00069 -0.00020 0.00207
O10 -0.00034 0.00093 0.00065
O11 0.00408 0.00033 0.00171
O12 0.01578 0.02230 0.00574
O13 0.00177 -0.00189 -0.00413
O14 0.01203 -0.02209 0.00688
O15 -0.00076 0.00055 0.00119
O16 0.00007 -0.00157 -0.00109
O17 -0.00447 -0.00023 -0.00009
O18 0.00199 -0.00304 0.00080
O19 -0.00957 0.00123 -0.00128
O20 0.00065 -0.01245 0.00885
O21 -0.00104 0.00062 -0.00033
O22 0.00097 -0.00059 0.00192
O23 0.00174 -0.00069 0.00087
O24 -0.00140 0.00121 0.00128
O25 0.00088 -0.00023 0.00164
O26 -0.01779 0.00053 0.00647
O27 0.00075 0.00014 0.00055
O28 -0.00910 -0.00026 0.00235
O29 0.01721 -0.02384 0.00011
O30 0.01198 0.02396 0.00019
O31 -0.12043 0.00006 -0.00268
O32 0.01400 0.00074 -0.00045
O33 0.00047 0.00188 -0.00204
O34 -0.00056 -0.00027 0.00180
O35 0.02941 0.00236 -0.00007
O36 0.00018 0.00061 -0.00299
Zn1 -0.01086 -0.00704 0.00907
Zn2 0.00083 0.00142 0.00162
Zn3 -0.01788 0.00298 0.00272
Zn4 0.00325 -0.00176 -0.00048
Zn5 0.00037 0.00005 0.00008
Zn6 -0.00027 0.00232 -0.00191
Zn7 0.01283 0.00675 -0.00521
Zn8 -0.00156 -0.00362 -0.00488
Ce1 -0.01100 -0.00099 -0.00242
Ce2 -0.01200 0.00098 -0.00166
Ce3 -0.00400 -0.00144 -0.00267
Ce4 -0.00437 -0.00810 -0.00126
Ce5 0.00358 -0.00006 0.00783
Ce6 0.00115 0.00151 -0.00161
Ce7 0.02663 0.00226 -0.00128
Ce8 0.02720 -0.00115 -0.00241
Ce9 -0.00009 -0.00375 -0.00033
Ce10 0.01175 -0.00159 0.00402
Ce11 0.01190 0.00924 -0.01097
Ce12 0.00193 0.00475 -0.00557
Tl1 -0.00457 -0.00260 -0.00169
Tl2 0.00009 0.00036 0.00145
Tl3 0.00133 -0.00100 -0.00277
Tl4 -0.00399 -0.00215 0.00283
Tl5 0.00112 0.00616 -0.00044
Tl6 0.00159 -0.00274 -0.00031
Tl7 -0.00093 0.00111 0.00362
Tl8 0.00037 0.00124 -0.00197

O31 moved by -0.01500 0.00000 -0.00004
O1 0.00027 0.00289 -0.00139
O2 0.00422 0.00711 0.00350
O3 -0.00022 -0.00080 0.00261
O4 0.00061 0.00000 -0.00009
O5 0.00195 0.00013 0.00017
O6 -0.00065 0.00067 -0.00119
O7 0.01074 0.00176 -0.00159
O8 0.00468 -0.00382 0.00467
O9 -0.00034 -0.00037 0.00163
O10 -0.00120 0.00100 0.00027
O11 -0.00793 0.00059 0.00171
O12 -0.01573 -0.02439 -0.00452
O13 -0.00829 -0.00158 -0.00424
O14 -0.01192 0.02275 -0.00343
O15 0.00058 -0.00029 -0.00111
O16 -0.00020 -0.00063 0.00191
O17 0.00804 -0.00031 -0.00103
O18 0.00153 -0.00288 0.00147
O19 -0.00628 0.00358 -0.00564
O20 0.00447 0.00084 -0.00302
O21 -0.00091 0.00065 -0.00014
O22 0.00153 -0.00056 0.00212
O23 0.00172 -0.00094 0.00080
O24 -0.00149 0.00147 0.00178
O25 0.00087 -0.00013 0.00210
O26 0.02202 -0.00013 0.00009
O27 0.00172 0.00009 0.00124
O28 0.00903 -0.00002 0.00308
O29 -0.01562 0.02299 0.00751
O30 -0.01303 -0.02198 0.00185
O31 0.12164 0.00005 0.00053
O32 -0.01520 -0.00082 -0.00191
O33 -0.00044 0.00018 0.00152
O34 0.00060 0.00045 -0.00094
O35 -0.02263 0.00068 -0.00077
O36 0.00107 0.00027 -0.00252
Zn1 -0.01080 -0.00701 0.00892
Zn2 0.00080 0.00141 0.00145
Zn3 -0.01277 0.00262 0.00167
Zn4 -0.00440 -0.00254 -0.00032
Zn5 0.00037 -0.00004 -0.00016
Zn6 -0.00018 0.00239 -0.00213
Zn7 0.00801 0.00771 -0.00660
Zn8 -0.00183 -0.00369 -0.00515
Ce1 0.01020 -0.00105 -0.00004
Ce2 0.01195 0.00114 -0.00064
Ce3 -0.00472 -0.00155 -0.00197
Ce4 -0.00223 -0.01055 0.00771
Ce5 0.00610 -0.00037 0.00463
Ce6 0.00046 0.00164 0.00042
Ce7 -0.02646 -0.00210 -0.00345
Ce8 -0.02649 0.00108 -0.00262
Ce9 0.00020 -0.00390 -0.00402
Ce10 -0.01878 -0.00136 -0.00404
Ce11 -0.00547 0.00252 0.00647
Ce12 0.00195 0.00481 -0.00723
Tl1 -0.00168 -0.00201 -0.00362
Tl2 -0.00006 0.00018 0.00125
Tl3 0.00239 -0.00189 -0.00029
Tl4 -0.00401 -0.00216 0.00287
Tl5 0.00094 0.00611 -0.00105
Tl6 0.00152 -0.00274 -0.00043
Tl7 -0.00094 0.00121 0.00349
Tl8 0.00067 0.00146 -0.00200

O31 moved by 0.00002 0.01500 0.00000
O1 -0.00035 0.00263 -0.00138
O2 0.00270 0.00149 0.00035
O3 -0.00029 -0.00082 0.00264
O4 0.00066 -0.00018 -0.00011
O5 0.00195 0.00013 0.00023
O6 -0.00078 0.00062 -0.00046
O7 0.01091 0.00214 -0.00160
O8 0.00427 0.00149 -0.00190
O9 0.00028 -0.00473 0.00199
O10 -0.00074 0.00520 0.00056
O11 -0.00215 0.00718 0.00150
O12 0.02594 0.01217 -0.00327
O13 -0.00316 -0.00116 -0.00415
O14 -0.02533 0.01293 0.00637
O15 0.00667 -0.00026 0.00776
O16 -0.00601 -0.00162 0.00771
O17 0.00155 0.01587 -0.00044
O18 0.00185 -0.00303 0.00092
O19 -0.00792 0.00297 -0.00299
O20 0.00218 -0.00549 0.00085
O21 -0.00092 0.00049 -0.00034
O22 0.00128 -0.00050 0.00207
O23 0.00173 -0.00070 0.00016
O24 -0.00150 0.00142 0.00087
O25 0.00085 -0.00011 0.00182
O26 0.00322 -0.00797 0.00824
O27 0.00098 0.02680 0.00034
O28 -0.00006 -0.01885 0.00065
O29 -0.02399 0.01236 -0.00114
O30 0.02082 0.01269 0.00900
O31 0.00034 -0.13368 -0.00729
O32 -0.00142 -0.00689 -0.00105
O33 0.00879 0.00071 -0.00810
O34 -0.00602 0.00003 -0.00730
O35 0.00235 0.00113 -0.00033
O36 0.00065 0.00041 -0.00259
Zn1 -0.01091 -0.00693 0.00876
Zn2 0.00095 0.00142 0.00139
Zn3 -0.01563 0.00294 0.00260
Zn4 -0.00049 -0.00090 0.00120
Zn5 0.00035 -0.00007 -0.00015
Zn6 -0.00019 0.00243 -0.00185
Zn7 0.01021 0.00716 -0.00695
Zn8 -0.00161 -0.00356 -0.00507
Ce1 0.00091 -0.00034 0.00172
Ce2 -0.00060 0.00204 -0.00555
Ce3 -0.00438 -0.00742 -0.00237
Ce4 -0.00288 -0.02090 0.00381
Ce5 0.00483 -0.01174 0.00668
Ce6 0.00107 0.00718 -0.00067
Ce7 -0.00211 0.01859 -0.00599
Ce8 0.00049 0.01493 0.00485
Ce9 -0.00017 0.00168 -0.00189
Ce10 -0.00072 0.02642 -0.00285
Ce11 0.00252 0.03297 -0.00122
Ce12 0.00197 -0.00089 -0.00615
Tl1 -0.00284 -0.00224 -0.00300
Tl2 -0.00001 0.00025 0.00128
Tl3 0.00181 -0.00173 -0.00138
Tl4 -0.00398 -0.00219 0.00285
Tl5 0.00103 0.00606 -0.00068
Tl6 0.00155 -0.00277 -0.00038
Tl7 -0.00094 0.00123 0.00352
Tl8 0.00044 0.00138 -0.00200

O31 moved by -0.00002 -0.01500 0.00000
O1 -0.00026 0.00314 -0.00141
O2 0.00398 0.00033 -0.00301
O3 -0.00028 -0.00080 0.00234
O4 0.00059 0.00017 -0.00032
O5 0.00198 0.00016 -0.00008
O6 -0.00051 0.00055 -0.00189
O7 0.01087 0.00149 -0.00224
O8 0.00260 0.00208 0.00171
O9 0.00006 0.00416 0.00181
O10 -0.00081 -0.00327 0.00044
O11 -0.00169 -0.00625 0.00203
O12 -0.02637 -0.01369 0.00488
O13 -0.00335 -0.00227 -0.00419
O14 0.02482 -0.01280 -0.00249
O15 -0.00718 0.00053 -0.00778
O16 0.00617 -0.00057 -0.00698
O17 0.00200 -0.01641 -0.00026
O18 0.00168 -0.00289 0.00128
O19 -0.00796 0.00181 -0.00390
O20 0.00299 -0.00575 0.00488
O21 -0.00104 0.00078 -0.00021
O22 0.00124 -0.00065 0.00187
O23 0.00172 -0.00094 0.00141
O24 -0.00138 0.00126 0.00211
O25 0.00092 -0.00025 0.00183
O26 0.00108 0.00829 -0.00185
O27 0.00147 -0.02658 0.00115
O28 0.00000 0.01859 0.00458
O29 0.02602 -0.01259 0.00918
O30 -0.02143 -0.01131 -0.00657
O31 0.00062 0.13369 0.01199
O32 0.00024 0.00678 -0.00089
O33 -0.00836 0.00131 0.00749
O34 0.00576 0.00014 0.00807
O35 0.00444 0.00192 -0.00078
O36 0.00059 0.00046 -0.00302
Zn1 -0.01073 -0.00712 0.00931
Zn2 0.00065 0.00142 0.00176
Zn3 -0.01503 0.00259 0.00187
Zn4 -0.00067 -0.00346 -0.00191
Zn5 0.00038 0.00008 0.00014
Zn6 -0.00025 0.00227 -0.00211
Zn7 0.01064 0.00738 -0.00479
Zn8 -0.00178 -0.00374 -0.00489
Ce1 -0.00170 -0.00153 -0.00459
Ce2 0.00059 -0.00007 0.00287
Ce3 -0.00427 0.00444 -0.00212
Ce4 -0.00384 0.00217 0.00232
Ce5 0.00499 0.01129 0.00538
Ce6 0.00065 -0.00404 -0.00038
Ce7 0.00227 -0.02058 -0.00086
Ce8 0.00032 -0.01282 -0.01170
Ce9 0.00018 -0.00934 -0.00233
Ce10 -0.00467 -0.02934 0.00101
Ce11 0.00246 -0.02135 -0.00475
Ce12 0.00182 0.01045 -0.00649
Tl1 -0.00343 -0.00232 -0.00222
Tl2 0.00005 0.00028 0.00148
Tl3 0.00191 -0.00117 -0.00161
Tl4 -0.00402 -0.00212 0.00290
Tl5 0.00102 0.00620 -0.00075
Tl6 0.00156 -0.00271 -0.00029
Tl7 -0.00094 0.00108 0.00363
Tl8 0.00060 0.00131 -0.00190

O31 moved by 0.00243 0.00180 0.01469
O1 -0.00078 0.00189 0.00258
O2 0.00194 0.00800 -0.00114
O3 -0.00068 -0.00107 0.00530
O4 0.00041 0.00011 0.00242
O5 0.00210 -0.00026 0.00311
O6 -0.00042 0.00134 0.00131
O7 0.01019 0.00139 0.00124
O8 0.00173 -0.00555 -0.00041
O9 0.00047 -0.00077 -0.00157
O10 -0.00040 0.00148 -0.00175
O11 -0.00095 0.00151 -0.00199
O12 0.01112 0.00171 -0.01416
O13 -0.00261 -0.00290 -0.00536
O14 0.00449 0.00248 -0.01210
O15 0.00746 0.00149 0.00252
O16 -0.00679 0.00022 0.00228
O17 0.00108 0.00164 -0.01142
O18 0.00147 -0.00287 0.00295
O19 -0.00646 0.00464 -0.00401
O20 0.00338 -0.01490 0.00485
O21 -0.00100 0.00109 0.00391
O22 0.00096 -0.00045 0.00446
O23 0.00201 -0.00154 0.00343
O24 -0.00157 0.00028 0.00400
O25 0.00043 -0.00033 0.00477
O26 -0.00012 0.00266 0.04551
O27 0.00144 0.00487 0.00808
O28 -0.00079 -0.00549 0.04400
O29 -0.00418 -0.00603 -0.01312
O30 0.00345 0.01450 -0.01185
O31 -0.02082 -0.02506 -0.14860
O32 0.00109 -0.00047 -0.01236
O33 -0.00644 -0.00021 -0.00084
O34 0.00530 -0.00137 0.00019
O35 0.00702 0.00121 0.00686
O36 0.00038 0.00118 0.00161
Zn1 -0.01110 -0.00720 0.00637
Zn2 0.00141 0.00080 -0.00108
Zn3 -0.01539 0.00463 0.00029
Zn4 0.00052 0.00342 -0.00461
Zn5 0.00049 0.00002 -0.00222
Zn6 -0.00026 0.00299 -0.00447
Zn7 0.01204 0.00180 -0.00979
Zn8 -0.00135 -0.00369 -0.00740
Ce1 -0.00193 -0.00256 0.01060
Ce2 -0.00267 0.00262 0.00861
Ce3 -0.00602 -0.00247 -0.00599
Ce4 -0.00255 -0.00891 0.01179
Ce5 0.00327 -0.00137 0.01767
Ce6 -0.00663 0.00254 -0.00715
Ce7 0.00256 0.00658 0.02806
Ce8 0.00304 -0.00037 0.02761
Ce9 0.00749 -0.00199 -0.00838
Ce10 0.00487 0.00145 0.02701
Ce11 -0.00234 0.01313 0.02326
Ce12 0.00427 0.00421 -0.01011
Tl1 -0.00271 -0.00368 -0.00452
Tl2 -0.00043 0.00017 -0.00058
Tl3 0.00123 -0.00119 -0.00353
Tl4 -0.00404 -0.00203 0.00092
Tl5 0.00121 0.00637 -0.00217
Tl6 0.00129 -0.00254 -0.00280
Tl7 -0.00055 0.00138 0.00208
Tl8 0.00033 0.00136 -0.00411

O31 moved by -0.00243 -0.00180 -0.01469
O1 0.00016 0.00385 -0.00529
O2 0.00472 -0.00602 -0.00157
O3 0.00011 -0.00056 -0.00029
O4 0.00084 -0.00012 -0.00281
O5 0.00183 0.00053 -0.00293
O6 -0.00087 -0.00019 -0.00362
O7 0.01158 0.00222 -0.00501
O8 0.00512 0.00894 0.00018
O9 -0.00013 0.00022 0.00538
O10 -0.00114 0.00043 0.00275
O11 -0.00288 -0.00060 0.00546
O12 -0.01088 -0.00306 0.01574
O13 -0.00389 -0.00056 -0.00304
O14 -0.00414 -0.00259 0.01578
O15 -0.00787 -0.00127 -0.00249
O16 0.00686 -0.00245 -0.00150
O17 0.00247 -0.00227 0.01057
O18 0.00205 -0.00305 -0.00072
O19 -0.00937 0.00018 -0.00294
O20 0.00179 0.00340 0.00092
O21 -0.00096 0.00018 -0.00446
O22 0.00155 -0.00071 -0.00046
O23 0.00144 -0.00007 -0.00180
O24 -0.00131 0.00243 -0.00098
O25 0.00133 -0.00002 -0.00108
O26 0.00431 -0.00214 -0.03735
O27 0.00102 -0.00481 -0.00643
O28 0.00078 0.00548 -0.04029
O29 0.00549 0.00597 0.02095
O30 -0.00467 -0.01314 0.01383
O31 0.02077 0.02590 0.14964
O32 -0.00220 0.00040 0.01014
O33 0.00660 0.00228 0.00037
O34 -0.00537 0.00159 0.00075
O35 -0.00010 0.00184 -0.00782
O36 0.00083 -0.00029 -0.00713
Zn1 -0.01054 -0.00685 0.01166
Zn2 0.00020 0.00205 0.00420
Zn3 -0.01528 0.00095 0.00416
Zn4 -0.00165 -0.00764 0.00385
Zn5 0.00024 0.00000 0.00217
Zn6 -0.00018 0.00172 0.00047
Zn7 0.00885 0.01258 -0.00199
Zn8 -0.00203 -0.00360 -0.00261
Ce1 0.00110 0.00057 -0.01341
Ce2 0.00265 -0.00053 -0.01127
Ce3 -0.00265 -0.00047 0.00137
Ce4 -0.00416 -0.00972 -0.00535
Ce5 0.00649 0.00097 -0.00528
Ce6 0.00845 0.00057 0.00604
Ce7 -0.00234 -0.00798 -0.03398
Ce8 -0.00222 0.00097 -0.03334
Ce9 -0.00757 -0.00571 0.00410
Ce10 -0.01059 -0.00451 -0.02818
Ce11 0.00834 -0.00151 -0.02820
Ce12 -0.00045 0.00538 -0.00266
Tl1 -0.00356 -0.00091 -0.00071
Tl2 0.00047 0.00036 0.00330
Tl3 0.00248 -0.00169 0.00051
Tl4 -0.00395 -0.00228 0.00480
Tl5 0.00084 0.00589 0.00071
Tl6 0.00183 -0.00295 0.00210
Tl7 -0.00133 0.00094 0.00504
Tl8 0.00070 0.00134 0.00018

O32 moved by 0.01500 0.00000 0.00004
O1 0.00017 0.00288 -0.00141
O2 0.00344 0.00552 0.00276
O3 -0.00022 -0.00081 0.00256
O4 0.00055 -0.00001 -0.00016
O5 0.00196 0.00014 0.00011
O6 -0.00063 0.00065 -0.00125
O7 0.01076 0.00177 -0.00163
O8 0.00416 -0.00283 0.00383
O9 -0.00858 -0.00036 0.00188
O10 -0.00141 0.00121 0.00076
O11 -0.00709 0.00054 0.00129
O12 0.01570 -0.02701 -0.00265
O13 -0.00806 -0.00148 -0.00426
O14 0.01491 0.02380 -0.00136
O15 -0.00059 -0.00032 -0.00110
O16 0.00036 -0.00061 0.00196
O17 0.00825 -0.00005 -0.00017
O18 0.00152 -0.00290 0.00130
O19 -0.00631 0.00343 -0.00569
O20 0.00342 0.00057 -0.00262
O21 -0.00088 0.00065 -0.00022
O22 0.00157 -0.00056 0.00203
O23 0.00172 -0.00093 0.00071
O24 -0.00145 0.00150 0.00174
O25 0.00088 -0.00012 0.00203
O26 0.02215 -0.00042 0.00189
O27 0.00175 0.00017 0.00062
O28 0.00079 -0.00020 0.00226
O29 0.01613 0.02389 0.00668
O30 0.01353 -0.02352 0.00056
O31 0.01505 -0.00087 -0.00022
O32 -0.10811 0.00193 0.00120
O33 0.00045 -0.00012 0.00156
O34 -0.00025 0.00061 -0.00104
O35 -0.01672 0.00133 -0.00120
O36 0.00094 0.00032 -0.00253
Zn1 -0.01077 -0.00700 0.00897
Zn2 0.00078 0.00142 0.00152
Zn3 -0.01307 0.00264 0.00170
Zn4 -0.00383 -0.00228 -0.00028
Zn5 0.00036 -0.00004 -0.00011
Zn6 -0.00017 0.00238 -0.00208
Zn7 0.00838 0.00737 -0.00644
Zn8 -0.00177 -0.00365 -0.00511
Ce1 0.02531 -0.00087 -0.00046
Ce2 0.02628 -0.00044 -0.00191
Ce3 -0.00423 -0.00160 -0.00178
Ce4 -0.00188 -0.01017 0.00756
Ce5 0.00721 -0.00045 0.00384
Ce6 0.00105 0.00171 0.00083
Ce7 -0.01169 0.00056 -0.00204
Ce8 -0.01152 -0.00030 -0.00160
Ce9 -0.00014 -0.00390 -0.00418
Ce10 0.00402 -0.00089 -0.01059
Ce11 0.00548 0.00254 0.00855
Ce12 0.00176 0.00476 -0.00722
Tl1 -0.00187 -0.00199 -0.00338
Tl2 -0.00006 0.00018 0.00127
Tl3 0.00232 -0.00182 -0.00034
Tl4 -0.00401 -0.00216 0.00289
Tl5 0.00096 0.00610 -0.00095
Tl6 0.00153 -0.00274 -0.00038
Tl7 -0.00095 0.00120 0.00351
Tl8 0.00062 0.00146 -0.00194

O32 moved by -0.01500 0.00000 -0.00004
O1 -0.00079 0.00287 -0.00126
O2 0.00320 -0.00337 -0.00538
O3 -0.00035 -0.00082 0.00249
O4 0.00070 0.00001 -0.00018
O5 0.00198 0.00013 0.00012
O6 -0.00066 0.00052 -0.00102
O7 0.01100 0.00184 -0.00210
O8 0.00269 0.00607 -0.00400
O9 0.00891 -0.00021 0.00230
O10 -0.00014 0.00070 0.00036
O11 0.00324 0.00034 0.00195
O12 -0.01555 0.02494 0.00392
O13 0.00154 -0.00198 -0.00412
O14 -0.01473 -0.02312 0.00487
O15 0.00013 0.00057 0.00116
O16 -0.00024 -0.00160 -0.00115
O17 -0.00470 -0.00050 -0.00079
O18 0.00199 -0.00302 0.00095
O19 -0.00952 0.00139 -0.00122
O20 0.00175 -0.01216 0.00844
O21 -0.00107 0.00063 -0.00028
O22 0.00093 -0.00059 0.00199
O23 0.00173 -0.00071 0.00095
O24 -0.00144 0.00118 0.00131
O25 0.00088 -0.00023 0.00171
O26 -0.01788 0.00086 0.00505
O27 0.00070 0.00002 0.00095
O28 -0.00087 -0.00001 0.00263
O29 -0.01471 -0.02469 0.00098
O30 -0.01468 0.02551 0.00153
O31 -0.01416 0.00082 0.00111
O32 0.10686 -0.00185 -0.00604
O33 -0.00009 0.00217 -0.00208
O34 0.00002 -0.00043 0.00191
O35 0.02350 0.00171 -0.00003
O36 0.00030 0.00056 -0.00297
Zn1 -0.01087 -0.00706 0.00902
Zn2 0.00085 0.00142 0.00156
Zn3 -0.01757 0.00293 0.00272
Zn4 0.00268 -0.00198 -0.00055
Zn5 0.00037 0.00005 0.00004
Zn6 -0.00028 0.00234 -0.00196
Zn7 0.01248 0.00705 -0.00539
Zn8 -0.00161 -0.00366 -0.00492
Ce1 -0.02611 -0.00071 -0.00223
Ce2 -0.02632 0.00205 -0.00066
Ce3 -0.00438 -0.00138 -0.00286
Ce4 -0.00489 -0.00848 -0.00112
Ce5 0.00266 0.00001 0.00862
Ce6 0.00080 0.00143 -0.00200
Ce7 0.01187 0.00015 -0.00244
Ce8 0.01224 -0.00030 -0.00323
Ce9 0.00003 -0.00376 -0.00015
Ce10 -0.00700 -0.00211 0.01013
Ce11 -0.00275 0.00918 -0.01325
Ce12 0.00202 0.00480 -0.00557
Tl1 -0.00437 -0.00259 -0.00190
Tl2 0.00009 0.00035 0.00143
Tl3 0.00139 -0.00106 -0.00272
Tl4 -0.00399 -0.00215 0.00280
Tl5 0.00110 0.00617 -0.00053
Tl6 0.00159 -0.00274 -0.00036
Tl7 -0.00093 0.00112 0.00359
Tl8 0.00041 0.00123 -0.00202

O32 moved by 0.00002 0.01500 0.00000
O1 -0.00029 0.00281 -0.00174
O2 0.00359 0.00097 0.00047
O3 -0.00025 -0.00080 0.00247
O4 0.00060 -0.00007 -0.00035
O5 0.00192 0.00018 0.00000
O6 -0.00058 0.00064 -0.00067
O7 0.01087 0.00211 -0.00199
O8 0.00317 0.00165 -0.00134
O9 -0.00010 -0.01886 0.00137
O10 -0.00081 0.02241 -0.00034
O11 -0.00176 0.02185 0.00365
O12 -0.02920 0.01724 -0.00384
O13 -0.00314 -0.00118 -0.00396
O14 0.02807 0.01405 0.00775
O15 -0.00697 -0.00012 0.00762
O16 0.00618 -0.00150 0.00787
O17 0.00181 0.00582 -0.00071
O18 0.00193 -0.00302 0.00116
O19 -0.00792 0.00294 -0.00296
O20 0.00303 -0.00504 0.00146
O21 -0.00097 0.00036 -0.00035
O22 0.00131 -0.00033 0.00185
O23 0.00154 -0.00078 0.00004
O24 -0.00129 0.00136 0.00066
O25 0.00089 -0.00010 0.00153
O26 0.00327 -0.00026 0.00304
O27 0.00111 0.00593 0.00106
O28 -0.00017 -0.00549 0.00267
O29 0.02660 0.01550 -0.00141
O30 -0.02380 0.01389 0.00998
O31 0.00123 -0.00686 0.00091
O32 0.00106 -0.14160 0.00569
O33 -0.01055 0.00084 -0.00885
O34 0.00799 0.00010 -0.00814
O35 0.00270 -0.00716 -0.00351
O36 0.00059 0.00035 -0.00271
Zn1 -0.01093 -0.00694 0.00902
Zn2 0.00089 0.00138 0.00149
Zn3 -0.01552 0.00268 0.00326
Zn4 -0.00068 -0.00185 0.00006
Zn5 0.00035 -0.00006 0.00004
Zn6 -0.00020 0.00240 -0.00171
Zn7 0.01023 0.00753 -0.00625
Zn8 -0.00172 -0.00354 -0.00489
Ce1 -0.00023 0.02145 -0.00203
Ce2 0.00268 0.01086 -0.00850
Ce3 -0.00458 -0.00776 -0.00177
Ce4 -0.00306 -0.02178 0.00323
Ce5 0.00402 -0.01252 0.00610
Ce6 0.00073 0.00756 -0.00022
Ce7 0.00089 0.00106 -0.00770
Ce8 -0.00104 0.00050 0.00055
Ce9 0.00019 0.00222 -0.00146
Ce10 -0.00149 0.02693 -0.00248
Ce11 -0.00162 0.03273 -0.00031
Ce12 0.00209 -0.00127 -0.00565
Tl1 -0.00267 -0.00177 -0.00305
Tl2 0.00002 0.00025 0.00140
Tl3 0.00182 -0.00169 -0.00143
Tl4 -0.00398 -0.00220 0.00301
Tl5 0.00098 0.00610 -0.00063
Tl6 0.00157 -0.00273 -0.00012
Tl7 -0.00095 0.00118 0.00364
Tl8 0.00050 0.00133 -0.00186

O32 moved by -0.00002 -0.01500 0.00000
O1 -0.00032 0.00294 -0.00103
O2 0.00306 0.00086 -0.00313
O3 -0.00032 -0.00082 0.00251
O4 0.00065 0.00007 -0.00008
O5 0.00201 0.00010 0.00014
O6 -0.00072 0.00053 -0.00168
O7 0.01090 0.00151 -0.00184
O8 0.00368 0.00191 0.00115
O9 0.00043 0.01827 0.00264
O10 -0.00072 -0.02047 0.00116
O11 -0.00206 -0.02087 0.00003
O12 0.02999 -0.01882 0.00547
O13 -0.00337 -0.00225 -0.00438
O14 -0.02731 -0.01393 -0.00384
O15 0.00679 0.00038 -0.00763
O16 -0.00632 -0.00069 -0.00713
O17 0.00176 -0.00637 -0.00014
O18 0.00159 -0.00289 0.00102
O19 -0.00794 0.00186 -0.00394
O20 0.00216 -0.00620 0.00426
O21 -0.00098 0.00091 -0.00021
O22 0.00120 -0.00082 0.00210
O23 0.00191 -0.00086 0.00154
O24 -0.00160 0.00132 0.00232
O25 0.00088 -0.00025 0.00211
O26 0.00106 0.00064 0.00366
O27 0.00135 -0.00573 0.00060
O28 0.00010 0.00526 0.00232
O29 -0.02571 -0.01576 0.00947
O30 0.02227 -0.01252 -0.00754
O31 -0.00036 0.00682 0.00038
O32 -0.00239 0.14098 -0.00427
O33 0.01051 0.00118 0.00824
O34 -0.00791 0.00008 0.00891
O35 0.00407 0.01025 0.00208
O36 0.00063 0.00053 -0.00288
Zn1 -0.01072 -0.00711 0.00904
Zn2 0.00071 0.00146 0.00167
Zn3 -0.01512 0.00280 0.00123
Zn4 -0.00048 -0.00246 -0.00078
Zn5 0.00038 0.00007 -0.00004
Zn6 -0.00024 0.00231 -0.00225
Zn7 0.01063 0.00696 -0.00550
Zn8 -0.00165 -0.00375 -0.00507
Ce1 -0.00056 -0.02042 -0.00296
Ce2 -0.00280 -0.01131 0.00407
Ce3 -0.00415 0.00478 -0.00272
Ce4 -0.00358 0.00306 0.00290
Ce5 0.00568 0.01208 0.00596
Ce6 0.00102 -0.00441 -0.00084
Ce7 -0.00075 -0.00052 0.00285
Ce8 0.00176 -0.00094 -0.00579
Ce9 -0.00021 -0.00988 -0.00275
Ce10 -0.00250 -0.02987 0.00078
Ce11 0.00524 -0.02116 -0.00555
Ce12 0.00178 0.01082 -0.00698
Tl1 -0.00359 -0.00275 -0.00215
Tl2 0.00002 0.00028 0.00136
Tl3 0.00191 -0.00120 -0.00156
Tl4 -0.00400 -0.00211 0.00274
Tl5 0.00108 0.00616 -0.00081
Tl6 0.00154 -0.00275 -0.00055
Tl7 -0.00093 0.00114 0.00351
Tl8 0.00052 0.00137 -0.00204

O32 moved by 0.00243 0.00180 0.01469
O1 -0.00027 0.00290 0.00133
O2 0.00375 0.00925 0.00021
O3 -0.00058 -0.00096 0.00537
O4 0.00072 0.00010 0.00399
O5 0.00218 -0.00028 0.00297
O6 -0.00059 0.00133 0.00126
O7 0.01049 0.00143 0.00145
O8 0.00418 -0.00654 0.00045
O9 -0.00253 -0.00278 0.04192
O10 -0.00116 0.00362 0.00766
O11 -0.00347 0.00157 -0.01083
O12 -0.00464 -0.00683 -0.01659
O13 -0.00401 -0.00331 -0.00602
O14 0.00203 0.01104 -0.01384
O15 -0.00771 0.00148 0.00136
O16 0.00672 0.00041 0.00231
O17 0.00242 0.00062 -0.00382
O18 0.00191 -0.00328 0.00462
O19 -0.00671 0.00365 -0.00440
O20 0.00205 -0.01260 0.00325
O21 -0.00074 0.00077 0.00223
O22 0.00105 -0.00045 0.00401
O23 0.00170 -0.00161 0.00345
O24 -0.00130 0.00036 0.00407
O25 0.00048 -0.00036 0.00509
O26 0.00444 0.00142 0.00987
O27 0.00111 0.00055 -0.00191
O28 -0.00006 -0.00038 -0.00140
O29 0.00958 0.00059 -0.01251
O30 -0.00297 0.00857 -0.01211
O31 0.00369 -0.00105 -0.01095
O32 -0.01431 -0.01144 -0.13432
O33 0.00755 -0.00087 0.00020
O34 -0.00601 -0.00143 0.00017
O35 0.00047 -0.00095 0.04025
O36 0.00140 0.00062 0.00016
Zn1 -0.01097 -0.00748 0.00611
Zn2 0.00158 0.00109 -0.00085
Zn3 -0.01625 0.00818 -0.00138
Zn4 -0.00084 -0.00086 -0.00287
Zn5 0.00037 -0.00004 -0.00239
Zn6 -0.00032 0.00334 -0.00484
Zn7 0.00986 0.00566 -0.00817
Zn8 -0.00215 -0.00403 -0.00715
Ce1 0.00513 -0.00366 0.03304
Ce2 0.00588 0.00215 0.02884
Ce3 -0.00120 -0.00212 -0.00568
Ce4 -0.00528 -0.00972 0.01242
Ce5 0.00740 -0.00172 0.01700
Ce6 0.00877 0.00225 -0.00694
Ce7 -0.00093 0.00235 0.00851
Ce8 -0.00171 -0.00183 0.01068
Ce9 -0.00751 -0.00227 -0.00910
Ce10 -0.01546 0.00026 0.01894
Ce11 0.01651 0.01132 0.02072
Ce12 -0.00044 0.00455 -0.01018
Tl1 -0.00332 -0.00606 -0.00627
Tl2 -0.00025 0.00026 -0.00035
Tl3 0.00183 -0.00140 -0.00283
Tl4 -0.00395 -0.00206 0.00108
Tl5 0.00094 0.00641 -0.00219
Tl6 0.00133 -0.00268 -0.00267
Tl7 -0.00077 0.00140 0.00200
Tl8 0.00089 0.00139 -0.00436

O32 moved by -0.00243 -0.00180 -0.01469
O1 -0.00034 0.00286 -0.00406
O2 0.00292 -0.00716 -0.00286
O3 0.00001 -0.00066 -0.00035
O4 0.00053 -0.00010 -0.00439
O5 0.00176 0.00055 -0.00277
O6 -0.00070 -0.00018 -0.00357
O7 0.01127 0.00218 -0.00522
O8 0.00268 0.00984 -0.00063
O9 0.00299 0.00234 -0.03932
O10 -0.00038 -0.00180 -0.00665
O11 -0.00040 -0.00074 0.01436
O12 0.00454 0.00556 0.01798
O13 -0.00253 -0.00015 -0.00239
O14 -0.00209 -0.01106 0.01733
O15 0.00742 -0.00126 -0.00131
O16 -0.00676 -0.00265 -0.00151
O17 0.00116 -0.00118 0.00289
O18 0.00162 -0.00265 -0.00236
O19 -0.00912 0.00118 -0.00258
O20 0.00312 0.00118 0.00245
O21 -0.00121 0.00050 -0.00275
O22 0.00146 -0.00070 -0.00001
O23 0.00175 0.00000 -0.00182
O24 -0.00158 0.00234 -0.00105
O25 0.00129 0.00001 -0.00140
O26 -0.00001 -0.00100 -0.00303
O27 0.00135 -0.00036 0.00356
O28 -0.00001 0.00016 0.00640
O29 -0.00793 -0.00062 0.02043
O30 0.00209 -0.00738 0.01416
O31 -0.00271 0.00101 0.01192
O32 0.01227 0.01212 0.13226
O33 -0.00732 0.00295 -0.00067
O34 0.00589 0.00165 0.00075
O35 0.00614 0.00387 -0.04000
O36 -0.00016 0.00027 -0.00570
Zn1 -0.01068 -0.00657 0.01192
Zn2 0.00004 0.00175 0.00395
Zn3 -0.01441 -0.00254 0.00583
Zn4 -0.00034 -0.00342 0.00211
Zn5 0.00037 0.00005 0.00234
Zn6 -0.00012 0.00136 0.00084
Zn7 0.01098 0.00878 -0.00362
Zn8 -0.00123 -0.00328 -0.00286
Ce1 -0.00586 0.00296 -0.03646
Ce2 -0.00588 -0.00197 -0.03259
Ce3 -0.00747 -0.00083 0.00105
Ce4 -0.00139 -0.00893 -0.00596
Ce5 0.00235 0.00129 -0.00456
Ce6 -0.00711 0.00087 0.00581
Ce7 0.00107 -0.00166 -0.01331
Ce8 0.00243 0.00126 -0.01583
Ce9 0.00758 -0.00542 0.00481
Ce10 0.01213 -0.00331 -0.01966
Ce11 -0.01291 0.00028 -0.02600
Ce12 0.00427 0.00503 -0.00260
Tl1 -0.00295 0.00144 0.00100
Tl2 0.00029 0.00027 0.00307
Tl3 0.00189 -0.00148 -0.00016
Tl4 -0.00405 -0.00225 0.00464
Tl5 0.00111 0.00586 0.00073
Tl6 0.00178 -0.00281 0.00196
Tl7 -0.00111 0.00092 0.00512
Tl8 0.00015 0.00131 0.00042

O33 moved by 0.01500 0.00000 0.00004
O1 -0.00030 0.00292 -0.00137
O2 0.00333 0.00096 -0.00128
O3 -0.00038 -0.00084 0.00246
O4 0.00019 -0.00023 -0.00130
O5 0.00181 0.00015 0.00048
O6 -0.00014 0.00060 -0.00122
O7 0.00991 0.00152 -0.00130
O8 0.00376 0.00171 -0.00012
O9 0.01571 -0.02348 -0.00681
O10 0.01193 0.02183 -0.00755
O11 -0.00116 0.00943 0.01062
O12 0.00568 -0.00077 0.00054
O13 -0.00332 -0.00174 -0.00347
O14 0.02901 -0.00003 0.00241
O15 0.00666 0.00012 0.00036
O16 -0.00549 -0.00168 -0.00013
O17 0.00218 -0.00579 -0.00781
O18 0.00179 -0.00296 0.00126
O19 -0.00817 0.00238 -0.00353
O20 0.00235 -0.00575 0.00288
O21 -0.00137 0.00118 0.00112
O22 0.00149 -0.00109 0.00354
O23 0.00221 -0.00097 0.00092
O24 -0.01034 0.00156 -0.00030
O25 0.00079 -0.00028 0.00221
O26 0.00209 0.00011 0.00285
O27 0.01455 -0.02341 0.00594
O28 0.01798 0.02594 0.00937
O29 -0.00434 -0.00012 0.00368
O30 -0.01530 0.00092 0.00132
O31 0.00093 0.00844 -0.00722
O32 -0.00036 -0.01073 0.00782
O33 -0.14536 0.00044 0.00064
O34 0.02142 0.00015 -0.00045
O35 0.00341 0.00165 0.00043
O36 0.00068 0.00044 -0.00281
Zn1 -0.01099 -0.00687 0.00926
Zn2 0.00059 0.00138 0.00101
Zn3 -0.01548 0.00281 0.00199
Zn4 -0.00059 -0.00225 -0.00022
Zn5 0.00050 0.00005 0.00002
Zn6 0.00003 0.00200 -0.00140
Zn7 0.01034 0.00731 -0.00581
Zn8 -0.00173 -0.00367 -0.00501
Ce1 0.01623 0.00042 -0.00238
Ce2 -0.00011 0.00203 -0.00346
Ce3 -0.01680 -0.00138 -0.00235
Ce4 0.00239 -0.00934 0.00279
Ce5 -0.00165 -0.00018 0.00540
Ce6 -0.01229 0.00180 -0.00061
Ce7 -0.00018 0.00040 0.00250
Ce8 0.01259 -0.00281 -0.00068
Ce9 0.02865 -0.00442 -0.00246
Ce10 -0.00891 -0.00144 -0.00107
Ce11 0.00848 0.00586 -0.00333
Ce12 0.02790 0.00540 -0.00785
Tl1 -0.00322 -0.00235 -0.00273
Tl2 0.00002 0.00027 0.00137
Tl3 0.00195 -0.00144 -0.00151
Tl4 -0.00399 -0.00213 0.00284
Tl5 0.00101 0.00613 -0.00079
Tl6 0.00170 -0.00283 -0.00094
Tl7 -0.00079 0.00121 0.00351
Tl8 0.00051 0.00135 -0.00210

O33 moved by -0.01500 0.00000 -0.00004
O1 -0.00032 0.00284 -0.00131
O2 0.00333 0.00104 -0.00132
O3 -0.00020 -0.00080 0.00261
O4 0.00090 0.00023 0.00096
O5 0.00213 0.00011 -0.00024
O6 -0.00114 0.00057 -0.00113
O7 0.01172 0.00202 -0.00229
O8 0.00310 0.00169 -0.00004
O9 -0.01534 0.02237 0.01031
O10 -0.01347 -0.01943 0.00828
O11 -0.00271 -0.00829 -0.00705
O12 -0.00554 -0.00074 0.00085
O13 -0.00321 -0.00172 -0.00486
O14 -0.02885 0.00012 0.00142
O15 -0.00700 0.00013 -0.00036
O16 0.00550 -0.00052 0.00067
O17 0.00141 0.00537 0.00696
O18 0.00173 -0.00295 0.00100
O19 -0.00767 0.00243 -0.00335
O20 0.00282 -0.00567 0.00290
O21 -0.00036 0.00011 -0.00159
O22 0.00126 -0.00005 0.00048
O23 0.00122 -0.00067 0.00065
O24 0.00742 0.00111 0.00379
O25 0.00095 -0.00008 0.00156
O26 0.00222 0.00031 0.00402
O27 -0.01212 0.02417 -0.00453
O28 -0.01811 -0.02675 -0.00465
O29 0.00582 -0.00012 0.00410
O30 0.01420 0.00048 0.00062
O31 -0.00001 -0.00867 0.00835
O32 -0.00087 0.01038 -0.00987
O33 0.14536 0.00176 -0.00488
O34 -0.02149 0.00004 0.00107
O35 0.00335 0.00141 -0.00134
O36 0.00057 0.00044 -0.00268
Zn1 -0.01061 -0.00718 0.00873
Zn2 0.00101 0.00145 0.00207
Zn3 -0.01517 0.00277 0.00241
Zn4 -0.00057 -0.00203 -0.00059
Zn5 0.00023 -0.00003 -0.00013
Zn6 -0.00038 0.00273 -0.00266
Zn7 0.01052 0.00714 -0.00602
Zn8 -0.00166 -0.00363 -0.00502
Ce1 -0.01394 -0.00227 0.00175
Ce2 0.00021 0.00004 0.00110
Ce3 0.00807 -0.00167 -0.00199
Ce4 -0.00906 -0.00933 0.00349
Ce5 0.01142 -0.00028 0.00679
Ce6 0.01401 0.00140 -0.00025
Ce7 0.00021 0.00024 -0.00704
Ce8 -0.01476 0.00240 -0.00219
Ce9 -0.02869 -0.00391 -0.00206
Ce10 0.00416 -0.00154 -0.00094
Ce11 -0.00411 0.00586 -0.00274
Ce12 -0.02410 0.00475 -0.00506
Tl1 -0.00304 -0.00223 -0.00257
Tl2 0.00001 0.00027 0.00133
Tl3 0.00176 -0.00145 -0.00155
Tl4 -0.00399 -0.00218 0.00287
Tl5 0.00105 0.00614 -0.00070
Tl6 0.00135 -0.00264 0.00019
Tl7 -0.00109 0.00111 0.00359
Tl8 0.00052 0.00134 -0.00187

O33 moved by 0.00002 0.01500 0.00000
O1 -0.00034 0.00287 -0.00140
O2 0.00329 0.00068 -0.00126
O3 0.00010 -0.00027 0.00186
O4 -0.00486 -0.00059 0.00536
O5 0.00142 0.00110 -0.00051
O6 -0.00028 0.00502 -0.00137
O7 0.01837 0.00753 -0.01371
O8 0.00342 0.00198 -0.00009
O9 -0.02182 0.01142 0.00149
O10 0.01977 0.01187 0.00089
O11 -0.00087 0.00053 0.00331
O12 -0.00003 -0.00022 0.00060
O13 -0.00336 -0.00168 -0.00402
O14 -0.00014 -0.00040 0.00210
O15 -0.00030 0.00601 -0.00034
O16 0.00064 0.01749 0.00023
O17 0.00126 -0.00021 0.00088
O18 0.00174 -0.00296 0.00108
O19 -0.00793 0.00235 -0.00339
O20 0.00258 -0.00556 0.00288
O21 0.00776 0.00139 0.00582
O22 -0.00808 -0.00092 -0.00370
O23 0.00125 -0.00546 0.00030
O24 -0.00139 -0.02018 -0.00009
O25 0.00118 -0.00101 0.00152
O26 0.00207 0.00021 0.00325
O27 -0.01984 0.01322 0.00432
O28 0.02414 0.01383 0.00125
O29 0.00084 0.00097 0.00381
O30 -0.00049 -0.00648 0.00122
O31 0.00130 -0.00024 -0.00086
O32 -0.00173 -0.00014 -0.00282
O33 -0.00066 -0.11193 0.00314
O34 -0.00017 -0.00519 -0.00002
O35 0.00348 0.00157 -0.00066
O36 0.00069 0.00054 -0.00277
Zn1 -0.01165 -0.01043 0.00901
Zn2 0.00094 -0.00269 0.00168
Zn3 -0.01532 0.00271 0.00225
Zn4 -0.00058 -0.00218 -0.00036
Zn5 0.00079 0.00051 0.00207
Zn6 -0.00028 0.00482 -0.00242
Zn7 0.01043 0.00729 -0.00590
Zn8 -0.00168 -0.00366 -0.00488
Ce1 -0.00028 0.02303 -0.00081
Ce2 0.00009 -0.00956 -0.00074
Ce3 -0.00289 -0.00047 0.00124
Ce4 -0.00330 -0.00965 0.00114
Ce5 0.00489 -0.00019 0.00542
Ce6 0.00017 0.00250 -0.00398
Ce7 -0.00009 -0.01163 -0.00229
Ce8 0.00112 0.02454 -0.00275
Ce9 -0.00152 0.01605 -0.00569
Ce10 -0.00230 -0.00130 -0.00027
Ce11 0.00204 0.00559 -0.00089
Ce12 -0.00028 0.02523 -0.00047
Tl1 -0.00310 -0.00225 -0.00263
Tl2 -0.00012 0.00010 0.00121
Tl3 0.00185 -0.00145 -0.00153
Tl4 -0.00410 -0.00217 0.00304
Tl5 0.00105 0.00617 -0.00065
Tl6 0.00142 -0.00040 -0.00013
Tl7 -0.00090 0.00086 0.00297
Tl8 0.00054 0.00134 -0.00187

O33 moved by -0.00002 -0.01500 0.00000
O1 -0.00027 0.00289 -0.00137
O2 0.00338 0.00132 -0.00144
O3 -0.00066 -0.00135 0.00310
O4 0.00625 0.00061 -0.00583
O5 0.00251 -0.00082 0.00065
O6 -0.00102 -0.00386 -0.00092
O7 0.00353 -0.00385 0.00975
O8 0.00343 0.00141 -0.00013
O9 0.02263 -0.01201 0.00238
O10 -0.02084 -0.00992 0.00019
O11 -0.00297 0.00026 0.00014
O12 0.00015 -0.00128 0.00088
O13 -0.00316 -0.00178 -0.00439
O14 0.00028 0.00050 0.00142
O15 -0.00003 -0.00577 0.00044
O16 -0.00062 -0.01971 0.00076
O17 0.00231 -0.00044 -0.00181
O18 0.00178 -0.00297 0.00113
O19 -0.00791 0.00246 -0.00359
O20 0.00259 -0.00586 0.00284
O21 -0.00991 -0.00012 -0.00642
O22 0.01037 -0.00025 0.00762
O23 0.00221 0.00384 0.00134
O24 -0.00152 0.02284 0.00342
O25 0.00060 0.00064 0.00214
O26 0.00223 0.00021 0.00355
O27 0.02181 -0.01298 -0.00254
O28 -0.02472 -0.01407 0.00382
O29 0.00066 -0.00119 0.00410
O30 -0.00061 0.00790 0.00058
O31 -0.00041 0.00034 0.00192
O32 0.00055 0.00021 0.00065
O33 0.00106 0.11379 -0.00044
O34 0.00007 0.00539 0.00110
O35 0.00329 0.00147 -0.00035
O36 0.00054 0.00034 -0.00282
Zn1 -0.01003 -0.00361 0.00907
Zn2 0.00069 0.00554 0.00146
Zn3 -0.01533 0.00287 0.00223
Zn4 -0.00058 -0.00210 -0.00037
Zn5 -0.00005 -0.00049 -0.00206
Zn6 -0.00016 -0.00014 -0.00157
Zn7 0.01042 0.00715 -0.00585
Zn8 -0.00170 -0.00363 -0.00509
Ce1 -0.00017 -0.02501 -0.00195
Ce2 -0.00018 0.01161 -0.00202
Ce3 -0.00574 -0.00241 -0.00596
Ce4 -0.00338 -0.00894 0.00527
Ce5 0.00487 -0.00020 0.00695
Ce6 0.00157 0.00054 0.00273
Ce7 0.00031 0.01225 -0.00261
Ce8 -0.00078 -0.02505 -0.00234
Ce9 0.00155 -0.02561 -0.00023
Ce10 -0.00245 -0.00177 -0.00156
Ce11 0.00232 0.00602 -0.00507
Ce12 0.00407 -0.01366 -0.01372
Tl1 -0.00317 -0.00232 -0.00259
Tl2 0.00015 0.00043 0.00154
Tl3 0.00187 -0.00143 -0.00146
Tl4 -0.00390 -0.00213 0.00270
Tl5 0.00101 0.00610 -0.00079
Tl6 0.00169 -0.00508 -0.00055
Tl7 -0.00098 0.00144 0.00418
Tl8 0.00049 0.00135 -0.00203

O33 moved by 0.00243 0.00180 0.01469
O1 -0.00074 0.00293 0.00165
O2 0.00269 0.00081 0.00180
O3 -0.00084 -0.00131 0.00538
O4 -0.00669 0.00035 0.00317
O5 0.00249 -0.00025 0.00278
O6 -0.00032 0.00171 -0.00281
O7 0.00642 -0.00059 0.00501
O8 0.00357 0.00166 0.00159
O9 -0.00761 -0.00338 -0.01333
O10 -0.00356 0.00673 -0.01360
O11 0.00008 0.00907 0.00488
O12 0.00117 -0.00092 -0.00207
O13 -0.00275 -0.00165 -0.00104
O14 0.00388 -0.00041 0.00963
O15 0.00077 0.00127 -0.00330
O16 -0.00109 0.00112 -0.01320
O17 0.00024 0.00407 -0.00057
O18 0.00168 -0.00257 0.00324
O19 -0.00859 0.00250 0.00113
O20 0.00226 -0.00600 0.00553
O21 0.00934 0.00157 0.00365
O22 0.00958 -0.00094 0.00307
O23 0.00042 -0.00208 -0.00155
O24 -0.00500 -0.00270 0.04035
O25 -0.00055 -0.00067 0.00647
O26 0.00099 0.00028 0.00572
O27 0.00497 0.00205 -0.01245
O28 0.01223 0.00481 -0.01187
O29 -0.00024 -0.00049 -0.00020
O30 -0.00166 -0.00102 0.03729
O31 -0.00113 -0.00628 -0.00031
O32 0.00109 -0.01017 0.00132
O33 -0.02105 -0.01050 -0.13886
O34 0.00441 -0.00072 -0.01241
O35 0.00433 0.00184 0.00270
O36 0.00114 0.00030 0.00058
Zn1 -0.00908 -0.00756 0.00682
Zn2 -0.00016 0.00042 -0.00027
Zn3 -0.01561 0.00272 -0.00032
Zn4 -0.00024 -0.00166 -0.00310
Zn5 0.00010 0.00048 -0.00309
Zn6 0.00536 0.00289 -0.00593
Zn7 0.01112 0.00730 -0.00859
Zn8 -0.00184 -0.00384 -0.00710
Ce1 0.00984 0.00356 0.03027
Ce2 0.00158 0.00039 0.01138
Ce3 -0.00835 -0.00399 0.00760
Ce4 -0.00247 -0.01671 -0.00427
Ce5 0.00395 -0.00231 0.00218
Ce6 -0.00189 0.00442 0.00814
Ce7 -0.00161 -0.00062 0.01023
Ce8 -0.00383 0.00371 0.03108
Ce9 0.00229 -0.00929 0.02103
Ce10 -0.00334 0.00088 -0.00446
Ce11 0.00329 0.01481 -0.00948
Ce12 0.00513 0.01389 0.01572
Tl1 -0.00279 -0.00272 -0.00527
Tl2 -0.00019 0.00029 -0.00042
Tl3 0.00152 -0.00206 -0.00436
Tl4 -0.00356 -0.00206 0.00137
Tl5 0.00097 0.00625 -0.00259
Tl6 -0.00212 -0.00203 -0.00364
Tl7 -0.00067 0.00111 0.00182
Tl8 0.00060 0.00120 -0.00406

O33 moved by -0.00243 -0.00180 -0.01469
O1 0.00013 0.00282 -0.00438
O2 0.00397 0.00119 -0.00447
O3 0.00027 -0.00031 -0.00036
O4 0.00801 -0.00036 -0.00359
O5 0.00144 0.00052 -0.00259
O6 -0.00097 -0.00057 0.00053
O7 0.01530 0.00417 -0.00872
O8 0.00328 0.00173 -0.00179
O9 0.00779 0.00298 0.01718
O10 0.00183 -0.00495 0.01455
O11 -0.00390 -0.00810 -0.00140
O12 -0.00103 -0.00058 0.00347
O13 -0.00375 -0.00181 -0.00733
O14 -0.00362 0.00051 -0.00601
O15 -0.00109 -0.00105 0.00335
O16 0.00108 -0.00343 0.01413
O17 0.00330 -0.00466 -0.00042
O18 0.00184 -0.00335 -0.00101
O19 -0.00726 0.00233 -0.00805
O20 0.00291 -0.00543 0.00021
O21 -0.01140 -0.00031 -0.00421
O22 -0.00706 -0.00020 0.00097
O23 0.00305 0.00047 0.00321
O24 0.00228 0.00559 -0.03858
O25 0.00233 0.00033 -0.00281
O26 0.00329 0.00013 0.00110
O27 -0.00231 -0.00207 0.01412
O28 -0.01216 -0.00487 0.01704
O29 0.00171 0.00025 0.00799
O30 0.00049 0.00238 -0.03415
O31 0.00200 0.00628 0.00131
O32 -0.00226 0.01001 -0.00346
O33 0.02006 0.01331 0.13897
O34 -0.00441 0.00094 0.01320
O35 0.00248 0.00120 -0.00367
O36 0.00009 0.00058 -0.00613
Zn1 -0.01258 -0.00646 0.01120
Zn2 0.00179 0.00245 0.00337
Zn3 -0.01504 0.00286 0.00477
Zn4 -0.00091 -0.00262 0.00233
Zn5 0.00063 -0.00048 0.00304
Zn6 -0.00587 0.00182 0.00194
Zn7 0.00975 0.00715 -0.00319
Zn8 -0.00154 -0.00346 -0.00290
Ce1 -0.00863 -0.00554 -0.03196
Ce2 -0.00162 0.00169 -0.01382
Ce3 -0.00032 0.00100 -0.01231
Ce4 -0.00419 -0.00204 0.01062
Ce5 0.00577 0.00189 0.01016
Ce6 0.00364 -0.00127 -0.00938
Ce7 0.00178 0.00130 -0.01483
Ce8 0.00338 -0.00435 -0.03555
Ce9 -0.00226 0.00008 -0.02675
Ce10 -0.00144 -0.00391 0.00261
Ce11 0.00110 -0.00301 0.00347
Ce12 -0.00127 -0.00348 -0.02930
Tl1 -0.00348 -0.00186 0.00002
Tl2 0.00023 0.00025 0.00315
Tl3 0.00219 -0.00083 0.00134
Tl4 -0.00443 -0.00225 0.00435
Tl5 0.00108 0.00602 0.00114
Tl6 0.00528 -0.00348 0.00294
Tl7 -0.00121 0.00121 0.00531
Tl8 0.00043 0.00149 0.00012

O34 moved by 0.01500 0.00000 0.00004
O1 -0.00031 0.00284 -0.00131
O2 0.00337 0.00102 -0.00147
O3 -0.00029 -0.00077 0.00257
O4 0.00076 0.00017 0.00074
O5 0.00215 0.00011 -0.00028
O6 -0.00094 0.00084 -0.00119
O7 0.01145 0.00184 -0.00161
O8 0.00318 0.00169 -0.00007
O9 0.01564 0.02357 0.00716
O10 0.01259 -0.02113 0.00576
O11 -0.00259 -0.00614 -0.00532
O12 -0.00499 -0.00077 0.00099
O13 -0.00317 -0.00173 -0.00472
O14 -0.02015 0.00003 -0.00017
O15 -0.00572 0.00064 0.00013
O16 0.00583 -0.00118 0.00008
O17 0.00105 0.00359 0.00554
O18 0.00173 -0.00296 0.00102
O19 -0.00774 0.00244 -0.00336
O20 0.00277 -0.00568 0.00293
O21 -0.00116 0.00008 -0.00148
O22 0.00140 0.00045 0.00041
O23 -0.00628 -0.00163 0.00727
O24 -0.00067 0.00150 0.00120
O25 0.00078 -0.00016 0.00168
O26 0.00215 0.00030 0.00388
O27 0.01575 0.02743 -0.00042
O28 0.01824 -0.02934 -0.00034
O29 0.00514 -0.00009 0.00419
O30 0.01432 0.00059 0.00141
O31 -0.00016 -0.00600 0.00682
O32 -0.00070 0.00778 -0.00807
O33 0.02153 0.00088 0.00058
O34 -0.12003 0.00243 -0.01063
O35 0.00343 0.00142 -0.00116
O36 0.00055 0.00044 -0.00274
Zn1 -0.01062 -0.00718 0.00885
Zn2 0.00107 0.00135 0.00213
Zn3 -0.01521 0.00277 0.00237
Zn4 -0.00056 -0.00206 -0.00054
Zn5 0.00024 0.00001 -0.00007
Zn6 -0.00060 0.00270 -0.00276
Zn7 0.01053 0.00716 -0.00597
Zn8 -0.00166 -0.00363 -0.00500
Ce1 0.00709 -0.00240 0.00813
Ce2 0.00076 0.00035 0.00169
Ce3 0.02195 -0.00238 -0.00162
Ce4 -0.00787 -0.00931 0.00331
Ce5 0.00993 0.00005 0.00680
Ce6 0.02774 0.00110 -0.00119
Ce7 0.00129 -0.00014 -0.00758
Ce8 0.01243 0.00220 -0.00883
Ce9 -0.01243 -0.00383 -0.00175
Ce10 0.00269 -0.00183 -0.00080
Ce11 -0.00278 0.00580 -0.00290
Ce12 -0.01003 0.00433 -0.00594
Tl1 -0.00309 -0.00225 -0.00256
Tl2 0.00001 0.00026 0.00135
Tl3 0.00177 -0.00146 -0.00154
Tl4 -0.00401 -0.00211 0.00282
Tl5 0.00104 0.00613 -0.00072
Tl6 0.00197 -0.00272 0.00057
Tl7 -0.00106 0.00109 0.00363
Tl8 0.00052 0.00135 -0.00187

O34 moved by -0.01500 0.00000 -0.00004
O1 -0.00031 0.00292 -0.00137
O2 0.00329 0.00097 -0.00116
O3 -0.00028 -0.00086 0.00248
O4 0.00059 -0.00016 -0.00113
O5 0.00178 0.00015 0.00050
O6 -0.00034 0.00031 -0.00099
O7 0.01034 0.00180 -0.00220
O8 0.00368 0.00170 -0.00010
O9 -0.01533 -0.02470 -0.00361
O10 -0.01413 0.02358 -0.00500
O11 -0.00123 0.00723 0.00886
O12 0.00512 -0.00074 0.00039
O13 -0.00334 -0.00173 -0.00361
O14 0.02032 0.00005 0.00359
O15 0.00538 -0.00041 -0.00029
O16 -0.00583 -0.00103 0.00066
O17 0.00249 -0.00404 -0.00641
O18 0.00179 -0.00296 0.00125
O19 -0.00812 0.00238 -0.00351
O20 0.00241 -0.00574 0.00287
O21 -0.00093 0.00120 0.00095
O22 0.00091 -0.00160 0.00361
O23 0.00987 0.00000 -0.00525
O24 -0.00220 0.00118 0.00177
O25 0.00099 -0.00021 0.00206
O26 0.00213 0.00013 0.00298
O27 -0.01327 -0.02665 0.00190
O28 -0.01828 0.02852 0.00512
O29 -0.00366 -0.00014 0.00362
O30 -0.01542 0.00081 0.00092
O31 0.00102 0.00581 -0.00571
O32 -0.00046 -0.00807 0.00599
O33 -0.02137 0.00116 -0.00130
O34 0.11995 -0.00206 0.00857
O35 0.00336 0.00163 0.00024
O36 0.00069 0.00044 -0.00277
Zn1 -0.01107 -0.00688 0.00915
Zn2 0.00058 0.00149 0.00095
Zn3 -0.01544 0.00280 0.00203
Zn4 -0.00059 -0.00222 -0.00027
Zn5 0.00050 0.00000 0.00002
Zn6 0.00007 0.00201 -0.00128
Zn7 0.01035 0.00729 -0.00585
Zn8 -0.00173 -0.00368 -0.00502
Ce1 -0.01003 0.00044 -0.00930
Ce2 -0.00088 0.00172 -0.00407
Ce3 -0.03050 -0.00003 -0.00301
Ce4 0.00120 -0.00942 0.00292
Ce5 -0.00018 -0.00046 0.00544
Ce6 -0.02601 0.00136 -0.00006
Ce7 -0.00105 0.00077 0.00304
Ce8 -0.00966 -0.00266 0.00547
Ce9 0.01245 -0.00378 -0.00231
Ce10 -0.00744 -0.00121 -0.00114
Ce11 0.00715 0.00599 -0.00323
Ce12 0.01389 0.00517 -0.00660
Tl1 -0.00318 -0.00234 -0.00273
Tl2 0.00001 0.00027 0.00135
Tl3 0.00194 -0.00144 -0.00152
Tl4 -0.00398 -0.00219 0.00287
Tl5 0.00101 0.00614 -0.00077
Tl6 0.00119 -0.00277 -0.00130
Tl7 -0.00081 0.00123 0.00348
Tl8 0.00051 0.00135 -0.00210

O34 moved by 0.00002 0.01500 0.00000
O1 -0.00033 0.00287 -0.00140
O2 0.00331 0.00090 -0.00144
O3 -0.00013 -0.00062 0.00241
O4 0.00277 -0.00041 0.00374
O5 0.00188 0.00104 -0.00061
O6 -0.00055 0.01983 -0.00322
O7 0.01185 0.00352 -0.00432
O8 0.00344 0.00178 -0.00011
O9 0.02553 0.01488 -0.00098
O10 -0.02644 0.01478 0.00446
O11 -0.00230 0.00019 0.00338
O12 -0.00003 0.00001 0.00077
O13 -0.00315 -0.00169 -0.00409
O14 0.00009 -0.00954 0.00163
O15 -0.00065 0.01773 0.00038
O16 0.00010 0.00582 0.00008
O17 0.00198 -0.00044 0.00089
O18 0.00178 -0.00298 0.00105
O19 -0.00795 0.00233 -0.00338
O20 0.00260 -0.00545 0.00284
O21 -0.00635 0.00221 0.00416
O22 0.01138 0.00028 -0.00430
O23 0.00111 -0.02285 -0.00322
O24 -0.00111 -0.00492 0.00147
O25 0.00094 -0.00049 0.00164
O26 0.00224 0.00020 0.00321
O27 0.02722 0.01877 0.00744
O28 -0.02893 0.01926 -0.00148
O29 0.00082 0.00039 0.00393
O30 -0.00046 0.00002 0.00106
O31 0.00008 0.00000 -0.00091
O32 -0.00006 0.00006 -0.00275
O33 0.00017 -0.00426 -0.00036
O34 0.00189 -0.12237 0.00790
O35 0.00328 0.00156 -0.00068
O36 0.00057 0.00044 -0.00288
Zn1 -0.01071 -0.00910 0.00894
Zn2 0.00061 -0.00282 0.00216
Zn3 -0.01533 0.00273 0.00228
Zn4 -0.00057 -0.00219 -0.00034
Zn5 0.00020 0.00014 0.00100
Zn6 0.00053 0.00431 -0.00220
Zn7 0.01046 0.00728 -0.00583
Zn8 -0.00170 -0.00364 -0.00494
Ce1 -0.00108 0.02592 -0.00114
Ce2 0.00012 -0.01057 -0.00127
Ce3 -0.00900 0.01302 0.00243
Ce4 -0.00336 -0.00936 0.00256
Ce5 0.00479 0.00010 0.00475
Ce6 0.00126 0.00529 -0.00973
Ce7 0.00001 -0.01292 -0.00261
Ce8 0.00025 0.02607 -0.00283
Ce9 0.00104 -0.00100 -0.00602
Ce10 -0.00232 -0.00148 0.00053
Ce11 0.00210 0.00578 -0.00233
Ce12 -0.00044 0.00694 -0.00265
Tl1 -0.00312 -0.00227 -0.00258
Tl2 0.00004 0.00024 0.00135
Tl3 0.00185 -0.00145 -0.00148
Tl4 -0.00399 -0.00224 0.00311
Tl5 0.00103 0.00616 -0.00063
Tl6 0.00111 -0.00020 0.00008
Tl7 -0.00093 0.00094 0.00302
Tl8 0.00053 0.00133 -0.00184

O34 moved by -0.00002 -0.01500 0.00000
O1 -0.00028 0.00288 -0.00136
O2 0.00336 0.00109 -0.00129
O3 -0.00044 -0.00101 0.00256
O4 -0.00163 0.00041 -0.00417
O5 0.00206 -0.00076 0.00075
O6 -0.00075 -0.01864 0.00078
O7 0.00991 0.00009 0.00053
O8 0.00342 0.00162 -0.00011
O9 -0.02577 -0.01550 0.00492
O10 0.02431 -0.01280 -0.00330
O11 -0.00153 0.00059 0.00007
O12 0.00015 -0.00151 0.00072
O13 -0.00335 -0.00176 -0.00432
O14 0.00007 0.00965 0.00157
O15 0.00031 -0.01749 -0.00015
O16 -0.00010 -0.00804 0.00077
O17 0.00157 -0.00022 -0.00182
O18 0.00174 -0.00295 0.00116
O19 -0.00789 0.00249 -0.00359
O20 0.00258 -0.00596 0.00289
O21 0.00455 -0.00094 -0.00471
O22 -0.00862 -0.00143 0.00822
O23 0.00238 0.02113 0.00506
O24 -0.00177 0.00761 0.00157
O25 0.00083 0.00013 0.00203
O26 0.00206 0.00022 0.00359
O27 -0.02416 -0.01848 -0.00559
O28 0.02949 -0.01956 0.00662
O29 0.00067 -0.00061 0.00396
O30 -0.00064 0.00140 0.00097
O31 0.00079 0.00012 0.00196
O32 -0.00111 0.00002 0.00058
O33 0.00001 0.00632 0.00006
O34 -0.00224 0.12210 -0.00408
O35 0.00352 0.00148 -0.00032
O36 0.00066 0.00044 -0.00271
Zn1 -0.01091 -0.00494 0.00914
Zn2 0.00097 0.00566 0.00100
Zn3 -0.01532 0.00285 0.00219
Zn4 -0.00058 -0.00210 -0.00040
Zn5 0.00053 -0.00012 -0.00102
Zn6 -0.00097 0.00037 -0.00179
Zn7 0.01040 0.00716 -0.00592
Zn8 -0.00168 -0.00366 -0.00503
Ce1 -0.00033 -0.02791 -0.00146
Ce2 -0.00009 0.01263 -0.00151
Ce3 0.00023 -0.01365 -0.00881
Ce4 -0.00332 -0.00928 0.00384
Ce5 0.00496 -0.00041 0.00762
Ce6 0.00042 -0.00399 0.00699
Ce7 0.00011 0.01354 -0.00230
Ce8 0.00111 -0.02660 -0.00205
Ce9 -0.00103 -0.00678 0.00161
Ce10 -0.00244 -0.00167 -0.00233
Ce11 0.00226 0.00588 -0.00364
Ce12 0.00424 0.00273 -0.01023
Tl1 -0.00315 -0.00230 -0.00264
Tl2 -0.00001 0.00029 0.00140
Tl3 0.00187 -0.00143 -0.00151
Tl4 -0.00400 -0.00207 0.00263
Tl5 0.00103 0.00611 -0.00081
Tl6 0.00200 -0.00528 -0.00076
Tl7 -0.00096 0.00137 0.00413
Tl8 0.00050 0.00137 -0.00206

O34 moved by 0.00243 0.00180 0.01469
O1 -0.00045 0.00284 0.00191
O2 0.00268 0.00089 0.00386
O3 -0.00048 -0.00092 0.00461
O4 0.00633 0.00131 0.00062
O5 0.00182 -0.00024 0.00234
O6 -0.00026 0.00267 0.00558
O7 0.01253 0.00266 -0.00337
O8 0.00360 0.00175 0.00207
O9 0.01223 0.00326 -0.01316
O10 0.00566 0.00120 -0.01374
O11 -0.00326 0.00648 0.00205
O12 -0.00059 -0.00094 -0.00314
O13 -0.00409 -0.00164 -0.00126
O14 -0.00482 -0.00239 0.04638
O15 -0.00088 0.00182 -0.01191
O16 0.00112 0.00002 -0.00303
O17 0.00295 0.00556 0.00166
O18 0.00159 -0.00255 0.00317
O19 -0.00789 0.00244 0.00006
O20 0.00239 -0.00605 0.00506
O21 -0.00913 0.00116 0.00022
O22 -0.00734 -0.00126 0.00250
O23 0.00702 -0.00487 0.04073
O24 -0.00073 0.00050 -0.00112
O25 0.00143 -0.00097 0.00516
O26 0.00255 0.00034 0.00572
O27 0.00483 0.01286 -0.01453
O28 -0.00467 -0.00510 -0.01568
O29 0.00136 -0.00045 0.00135
O30 0.00269 0.00028 0.00833
O31 0.00165 -0.00857 0.00181
O32 -0.00200 -0.00709 -0.00148
O33 0.00294 -0.00018 -0.01282
O34 -0.02864 -0.00809 -0.13430
O35 0.00255 0.00180 0.00233
O36 0.00124 0.00037 0.00060
Zn1 -0.01260 -0.00783 0.00687
Zn2 0.00248 0.00121 -0.00057
Zn3 -0.01536 0.00271 -0.00026
Zn4 -0.00051 -0.00163 -0.00316
Zn5 0.00074 0.00042 -0.00083
Zn6 -0.00629 0.00217 -0.00523
Zn7 0.01046 0.00723 -0.00870
Zn8 -0.00184 -0.00377 -0.00689
Ce1 0.00824 0.00314 0.02629
Ce2 -0.00160 0.00014 0.01172
Ce3 0.00345 0.00640 0.02759
Ce4 -0.00381 -0.01171 -0.00118
Ce5 0.00660 -0.00728 -0.00037
Ce6 0.00637 -0.01055 0.02339
Ce7 0.00209 -0.00109 0.00784
Ce8 -0.00523 0.00468 0.02331
Ce9 -0.00116 -0.00166 0.00783
Ce10 -0.00138 0.00668 -0.00798
Ce11 0.00153 0.00921 -0.00633
Ce12 0.00166 0.00292 0.00476
Tl1 -0.00235 -0.00264 -0.00538
Tl2 -0.00044 0.00012 -0.00047
Tl3 0.00163 -0.00204 -0.00410
Tl4 -0.00431 -0.00155 0.00039
Tl5 0.00096 0.00620 -0.00243
Tl6 0.00473 -0.00287 -0.00308
Tl7 -0.00063 0.00118 0.00238
Tl8 0.00068 0.00126 -0.00394

O34 moved by -0.00243 -0.00180 -0.01469
O1 -0.00016 0.00291 -0.00464
O2 0.00398 0.00111 -0.00650
O3 -0.00009 -0.00071 0.00043
O4 -0.00512 -0.00132 -0.00100
O5 0.00211 0.00051 -0.00213
O6 -0.00104 -0.00162 -0.00788
O7 0.00923 0.00094 -0.00036
O8 0.00326 0.00164 -0.00226
O9 -0.01176 -0.00365 0.01710
O10 -0.00695 0.00049 0.01475
O11 -0.00060 -0.00559 0.00134
O12 0.00070 -0.00057 0.00451
O13 -0.00244 -0.00181 -0.00712
O14 0.00470 0.00240 -0.04137
O15 0.00052 -0.00166 0.01204
O16 -0.00110 -0.00224 0.00382
O17 0.00063 -0.00605 -0.00257
O18 0.00193 -0.00337 -0.00094
O19 -0.00795 0.00238 -0.00699
O20 0.00279 -0.00537 0.00068
O21 0.00725 0.00010 -0.00075
O22 0.00982 0.00011 0.00154
O23 -0.00372 0.00346 -0.04032
O24 -0.00217 0.00220 0.00417
O25 0.00032 0.00062 -0.00147
O26 0.00177 0.00008 0.00112
O27 -0.00254 -0.01278 0.01594
O28 0.00436 0.00511 0.02060
O29 0.00014 0.00021 0.00645
O30 -0.00367 0.00113 -0.00615
O31 -0.00075 0.00841 -0.00072
O32 0.00081 0.00703 -0.00075
O33 -0.00259 0.00224 0.01217
O34 0.02781 0.00877 0.13496
O35 0.00421 0.00125 -0.00329
O36 0.00000 0.00051 -0.00614
Zn1 -0.00904 -0.00621 0.01114
Zn2 -0.00087 0.00165 0.00366
Zn3 -0.01529 0.00287 0.00471
Zn4 -0.00065 -0.00265 0.00239
Zn5 0.00000 -0.00041 0.00077
Zn6 0.00590 0.00255 0.00121
Zn7 0.01040 0.00722 -0.00310
Zn8 -0.00154 -0.00353 -0.00312
Ce1 -0.01000 -0.00519 -0.02822
Ce2 0.00159 0.00195 -0.01414
Ce3 -0.01197 -0.00829 -0.03295
Ce4 -0.00289 -0.00699 0.00754
Ce5 0.00320 0.00678 0.01268
Ce6 -0.00458 0.01219 -0.02574
Ce7 -0.00196 0.00176 -0.01239
Ce8 0.00773 -0.00523 -0.02699
Ce9 0.00113 -0.00598 -0.01220
Ce10 -0.00333 -0.00960 0.00607
Ce11 0.00280 0.00253 0.00031
Ce12 0.00213 0.00662 -0.01758
Tl1 -0.00392 -0.00194 0.00011
Tl2 0.00048 0.00042 0.00320
Tl3 0.00209 -0.00084 0.00108
Tl4 -0.00368 -0.00276 0.00535
Tl5 0.00110 0.00607 0.00096
Tl6 -0.00165 -0.00262 0.00236
Tl7 -0.00124 0.00115 0.00474
Tl8 0.00034 0.00144 0.00000

O35 moved by 0.01500 0.00000 0.00004
O1 0.00072 0.00275 -0.00098
O2 0.01072 0.01989 0.00338
O3 -0.00016 -0.00064 0.00285
O4 0.00049 0.00001 -0.00021
O5 0.00139 0.00036 -0.00056
O6 -0.00063 0.00059 -0.00125
O7 0.01076 0.00181 -0.00187
O8 0.02342 -0.02096 0.00116
O9 0.00007 -0.00032 0.00195
O10 -0.00104 0.00099 0.00040
O11 -0.00783 0.00031 0.00093
O12 -0.00029 -0.00681 -0.00819
O13 -0.01098 -0.00127 -0.00464
O14 -0.00008 0.00821 -0.00777
O15 -0.00013 0.00023 -0.00071
O16 0.00007 -0.00121 0.00126
O17 0.00845 -0.00029 -0.00120
O18 0.00006 -0.00446 0.00713
O19 -0.00505 0.00340 -0.00617
O20 0.01795 0.01736 -0.00191
O21 -0.00079 0.00061 -0.00024
O22 0.00146 -0.00054 0.00193
O23 0.00172 -0.00085 0.00070
O24 -0.00146 0.00132 0.00163
O25 0.00101 -0.00020 0.00202
O26 0.03022 -0.00033 0.00048
O27 0.00153 0.00012 0.00072
O28 0.00007 -0.00013 0.00245
O29 0.00074 0.01068 0.01503
O30 0.00020 -0.01329 0.01108
O31 0.02647 -0.00110 -0.00006
O32 -0.02069 -0.00074 -0.00035
O33 0.00014 0.00112 0.00064
O34 -0.00002 -0.00002 -0.00043
O35 -0.11022 0.00777 -0.01486
O36 0.00044 0.00071 -0.00234
Zn1 -0.01075 -0.00704 0.00896
Zn2 0.00065 0.00145 0.00166
Zn3 -0.00156 -0.01022 0.00751
Zn4 -0.01082 -0.00341 -0.00076
Zn5 0.00049 -0.00007 -0.00028
Zn6 -0.00014 0.00242 -0.00200
Zn7 0.00491 0.00839 -0.00754
Zn8 -0.00299 -0.00404 -0.00636
Ce1 0.00631 -0.00039 -0.00158
Ce2 0.00707 0.00068 -0.00138
Ce3 -0.00443 -0.00153 -0.00186
Ce4 -0.00112 -0.01366 0.00200
Ce5 0.00853 0.00159 0.01379
Ce6 0.00089 0.00160 -0.00023
Ce7 -0.00670 0.00013 -0.00243
Ce8 -0.00706 -0.00001 -0.00253
Ce9 -0.00006 -0.00380 -0.00248
Ce10 0.01185 -0.00470 0.00049
Ce11 0.01776 0.00461 0.00008
Ce12 0.00185 0.00476 -0.00674
Tl1 0.00472 -0.00302 -0.00597
Tl2 -0.00009 0.00007 0.00122
Tl3 0.00296 -0.00251 0.00103
Tl4 -0.00410 -0.00209 0.00276
Tl5 0.00046 0.00675 -0.00191
Tl6 0.00154 -0.00275 -0.00035
Tl7 -0.00091 0.00113 0.00362
Tl8 0.00204 0.00043 -0.00065

O35 moved by -0.01500 0.00000 -0.00004
O1 -0.00139 0.00295 -0.00167
O2 -0.00412 -0.01756 -0.00591
O3 -0.00042 -0.00099 0.00212
O4 0.00075 -0.00002 -0.00024
O5 0.00255 -0.00008 0.00070
O6 -0.00066 0.00057 -0.00110
O7 0.01102 0.00182 -0.00198
O8 -0.01657 0.02396 -0.00117
O9 0.00028 -0.00025 0.00178
O10 -0.00049 0.00094 0.00053
O11 0.00400 0.00061 0.00256
O12 0.00038 0.00516 0.00954
O13 0.00449 -0.00199 -0.00353
O14 0.00018 -0.00792 0.01135
O15 -0.00022 0.00001 0.00071
O16 -0.00005 -0.00100 -0.00052
O17 -0.00490 -0.00026 0.00031
O18 0.00334 -0.00141 -0.00521
O19 -0.01080 0.00142 -0.00063
O20 -0.01283 -0.02922 0.00791
O21 -0.00116 0.00065 -0.00034
O22 0.00105 -0.00061 0.00201
O23 0.00173 -0.00079 0.00088
O24 -0.00142 0.00137 0.00134
O25 0.00075 -0.00015 0.00158
O26 -0.02606 0.00076 0.00653
O27 0.00093 0.00008 0.00085
O28 -0.00015 -0.00009 0.00244
O29 0.00079 -0.01114 -0.00732
O30 -0.00125 0.01501 -0.00904
O31 -0.02558 0.00104 0.00097
O32 0.01953 0.00060 -0.00158
O33 0.00008 0.00093 -0.00123
O34 -0.00009 0.00022 0.00123
O35 0.11734 -0.00471 0.01771
O36 0.00074 0.00018 -0.00314
Zn1 -0.01089 -0.00700 0.00911
Zn2 0.00095 0.00140 0.00149
Zn3 -0.02911 0.01525 -0.00288
Zn4 0.00968 -0.00080 -0.00014
Zn5 0.00024 0.00009 0.00029
Zn6 -0.00030 0.00227 -0.00195
Zn7 0.01597 0.00600 -0.00437
Zn8 -0.00031 -0.00321 -0.00364
Ce1 -0.00712 -0.00157 -0.00105
Ce2 -0.00711 0.00138 -0.00110
Ce3 -0.00425 -0.00145 -0.00263
Ce4 -0.00571 -0.00505 0.00416
Ce5 0.00140 -0.00205 -0.00164
Ce6 0.00086 0.00154 -0.00078
Ce7 0.00687 0.00057 -0.00214
Ce8 0.00780 -0.00058 -0.00240
Ce9 0.00004 -0.00388 -0.00169
Ce10 -0.01357 0.00191 -0.00440
Ce11 -0.01641 0.00736 -0.00829
Ce12 0.00196 0.00480 -0.00590
Tl1 -0.01083 -0.00125 0.00079
Tl2 0.00012 0.00045 0.00151
Tl3 0.00068 -0.00037 -0.00414
Tl4 -0.00389 -0.00221 0.00298
Tl5 0.00163 0.00549 0.00045
Tl6 0.00158 -0.00274 -0.00031
Tl7 -0.00097 0.00117 0.00354
Tl8 -0.00109 0.00226 -0.00322

O35 moved by 0.00002 0.01500 0.00000
O1 0.00001 0.00533 -0.00405
O2 0.01467 0.01454 -0.00325
O3 -0.00050 -0.00147 0.00194
O4 0.00087 -0.00006 0.00049
O5 0.00193 -0.00030 -0.00034
O6 -0.00063 0.00055 -0.00090
O7 0.01074 0.00179 -0.00146
O8 -0.01653 0.01223 0.00471
O9 0.00016 -0.00037 0.00231
O10 -0.00076 0.00103 0.00099
O11 -0.00227 0.00117 0.00295
O12 -0.00071 -0.00167 0.00234
O13 -0.00262 0.01178 -0.00336
O14 0.00087 0.00049 0.00119
O15 -0.00011 0.00008 0.00060
O16 -0.00006 -0.00113 0.00098
O17 0.00209 0.00062 0.00066
O18 -0.00233 -0.00177 -0.01497
O19 -0.00687 0.00501 -0.00546
O20 0.01622 0.00191 0.00489
O21 -0.00106 0.00058 0.00014
O22 0.00123 -0.00047 0.00239
O23 0.00178 -0.00074 0.00128
O24 -0.00155 0.00140 0.00204
O25 0.00079 0.00032 0.00313
O26 0.00250 -0.00151 0.00298
O27 0.00122 0.00034 0.00130
O28 -0.00003 -0.00030 0.00290
O29 0.00180 -0.00153 0.00530
O30 -0.00265 0.00126 -0.00015
O31 0.00131 -0.00041 0.00018
O32 -0.00080 -0.00878 -0.00230
O33 0.00022 0.00108 0.00005
O34 -0.00015 0.00014 0.00073
O35 0.00839 -0.10972 0.03062
O36 0.00279 -0.00050 -0.00216
Zn1 -0.01095 -0.00689 0.00881
Zn2 0.00088 0.00147 0.00139
Zn3 -0.02251 0.05211 -0.01772
Zn4 0.00028 0.00077 0.00422
Zn5 0.00063 -0.00030 0.00027
Zn6 -0.00040 0.00236 -0.00255
Zn7 0.00815 0.00799 -0.00618
Zn8 0.00090 -0.00187 -0.00442
Ce1 -0.00036 -0.00155 -0.00069
Ce2 -0.00006 0.00157 -0.00386
Ce3 -0.00424 -0.00165 -0.00312
Ce4 -0.00542 -0.01809 -0.00066
Ce5 0.00671 -0.01333 0.00338
Ce6 0.00078 0.00169 -0.00140
Ce7 0.00011 0.00079 -0.00387
Ce8 0.00038 -0.00054 -0.00282
Ce9 0.00011 -0.00364 -0.00310
Ce10 -0.00113 0.01837 -0.00424
Ce11 0.00055 0.02229 -0.00641
Ce12 0.00193 0.00462 -0.00725
Tl1 -0.00589 0.00306 0.00522
Tl2 -0.00038 0.00038 0.00080
Tl3 0.00250 -0.00376 0.00112
Tl4 -0.00395 -0.00233 0.00289
Tl5 0.00237 0.00257 0.00093
Tl6 0.00158 -0.00284 -0.00071
Tl7 -0.00095 0.00232 0.00250
Tl8 -0.00161 0.00339 -0.00113

O35 moved by -0.00002 -0.01500 0.00000
O1 -0.00062 0.00045 0.00130
O2 -0.00768 -0.01238 0.00056
O3 -0.00007 -0.00016 0.00308
O4 0.00038 0.00006 -0.00086
O5 0.00199 0.00057 0.00053
O6 -0.00066 0.00061 -0.00139
O7 0.01103 0.00183 -0.00230
O8 0.02365 -0.00883 -0.00494
O9 0.00018 -0.00020 0.00148
O10 -0.00077 0.00090 0.00000
O11 -0.00158 -0.00025 0.00048
O12 0.00084 0.00022 -0.00092
O13 -0.00389 -0.01546 -0.00501
O14 -0.00074 -0.00046 0.00249
O15 -0.00023 0.00016 -0.00054
O16 0.00007 -0.00108 -0.00017
O17 0.00147 -0.00118 -0.00160
O18 0.00589 -0.00414 0.01725
O19 -0.00899 -0.00017 -0.00147
O20 -0.01123 -0.01329 0.00081
O21 -0.00089 0.00069 -0.00066
O22 0.00128 -0.00068 0.00162
O23 0.00167 -0.00090 0.00036
O24 -0.00134 0.00129 0.00099
O25 0.00097 -0.00067 0.00058
O26 0.00181 0.00191 0.00379
O27 0.00124 -0.00015 0.00033
O28 -0.00004 0.00007 0.00208
O29 -0.00031 0.00136 0.00253
O30 0.00153 0.00009 0.00227
O31 -0.00043 0.00038 0.00101
O32 -0.00037 0.00864 0.00043
O33 -0.00002 0.00097 -0.00056
O34 0.00005 0.00006 0.00015
O35 -0.00366 0.11765 -0.03638
O36 -0.00152 0.00137 -0.00340
Zn1 -0.01069 -0.00716 0.00921
Zn2 0.00074 0.00137 0.00170
Zn3 -0.00672 -0.05189 0.02560
Zn4 -0.00142 -0.00509 -0.00496
Zn5 0.00010 0.00031 -0.00033
Zn6 -0.00005 0.00235 -0.00147
Zn7 0.01270 0.00650 -0.00560
Zn8 -0.00426 -0.00542 -0.00556
Ce1 -0.00045 -0.00036 -0.00203
Ce2 0.00004 0.00045 0.00131
Ce3 -0.00443 -0.00133 -0.00149
Ce4 -0.00121 -0.00064 0.00708
Ce5 0.00300 0.01285 0.00900
Ce6 0.00096 0.00145 0.00026
Ce7 0.00004 -0.00017 -0.00085
Ce8 0.00036 0.00002 -0.00226
Ce9 -0.00012 -0.00402 -0.00120
Ce10 -0.00370 -0.02139 0.00249
Ce11 0.00403 -0.01055 0.00066
Ce12 0.00189 0.00494 -0.00551
Tl1 -0.00038 -0.00701 -0.00988
Tl2 0.00041 0.00016 0.00193
Tl3 0.00125 0.00085 -0.00413
Tl4 -0.00404 -0.00198 0.00283
Tl5 -0.00033 0.00966 -0.00240
Tl6 0.00154 -0.00264 -0.00001
Tl7 -0.00093 0.00001 0.00460
Tl8 0.00263 -0.00068 -0.00279

O35 moved by 0.00243 0.00180 0.01469
O1 0.00225 0.00562 -0.00477
O2 0.00857 0.00335 -0.01025
O3 0.00020 -0.00075 0.00513
O4 0.00074 0.00005 0.00315
O5 0.00190 -0.00024 0.00362
O6 -0.00052 0.00075 0.00135
O7 0.01020 0.00124 0.00214
O8 0.01042 0.00069 -0.00912
O9 -0.00001 -0.00034 0.00650
O10 -0.00080 0.00098 0.00317
O11 -0.00342 0.00008 -0.00090
O12 -0.00170 0.00291 0.00056
O13 -0.00469 -0.00113 -0.01181
O14 -0.00142 -0.00395 0.00162
O15 -0.00076 0.00021 0.00272
O16 0.00055 -0.00096 0.00345
O17 0.00315 -0.00036 -0.00236
O18 0.00569 -0.00830 0.01890
O19 -0.00752 0.00270 -0.01009
O20 0.00298 0.00232 -0.00909
O21 -0.00093 0.00085 0.00272
O22 0.00096 -0.00056 0.00484
O23 0.00200 -0.00086 0.00386
O24 -0.00164 0.00106 0.00454
O25 0.00074 0.00000 0.00641
O26 0.00886 -0.00055 -0.00685
O27 0.00126 0.00011 0.00302
O28 -0.00002 -0.00014 0.00520
O29 0.00256 0.00767 0.00817
O30 0.00081 -0.00971 0.00489
O31 0.00502 -0.00002 0.00768
O32 -0.00447 -0.00387 0.03882
O33 0.00096 0.00090 0.00298
O34 -0.00073 -0.00009 0.00328
O35 -0.02931 0.02168 -0.12297
O36 0.00376 0.00029 -0.00478
Zn1 -0.01114 -0.00708 0.00618
Zn2 0.00170 0.00121 -0.00130
Zn3 -0.01291 -0.01274 0.01863
Zn4 -0.00269 -0.00430 0.00532
Zn5 0.00027 -0.00026 -0.00316
Zn6 -0.00048 0.00306 -0.00521
Zn7 0.00797 0.00919 -0.00132
Zn8 -0.00588 -0.00548 -0.00652
Ce1 0.00100 0.00647 -0.00862
Ce2 0.00162 -0.00545 -0.00869
Ce3 -0.00352 -0.00157 -0.00770
Ce4 -0.00236 -0.01030 0.01254
Ce5 0.00444 -0.00093 0.01582
Ce6 0.00130 0.00159 -0.00643
Ce7 -0.00131 -0.00185 -0.00667
Ce8 -0.00098 0.00190 -0.00686
Ce9 -0.00031 -0.00317 -0.00840
Ce10 -0.01099 -0.00101 0.03042
Ce11 0.01883 0.00324 0.03012
Ce12 0.00200 0.00490 -0.01240
Tl1 -0.00722 -0.00303 0.01077
Tl2 0.00009 0.00051 0.00048
Tl3 0.00471 -0.00216 0.00336
Tl4 -0.00417 -0.00216 0.00156
Tl5 0.00003 0.00695 -0.00069
Tl6 0.00145 -0.00278 -0.00276
Tl7 -0.00086 0.00183 0.00136
Tl8 0.00372 0.00162 -0.00547

O35 moved by -0.00243 -0.00180 -0.01469
O1 -0.00287 0.00015 0.00200
O2 -0.00202 -0.00145 0.00750
O3 -0.00076 -0.00088 -0.00011
O4 0.00051 -0.00006 -0.00354
O5 0.00204 0.00051 -0.00342
O6 -0.00077 0.00041 -0.00365
O7 0.01157 0.00237 -0.00592
O8 -0.00380 0.00288 0.00893
O9 0.00035 -0.00023 -0.00276
O10 -0.00074 0.00094 -0.00219
O11 -0.00039 0.00084 0.00443
O12 0.00185 -0.00439 0.00093
O13 -0.00177 -0.00216 0.00347
O14 0.00157 0.00401 0.00212
O15 0.00043 0.00003 -0.00266
O16 -0.00056 -0.00125 -0.00265
O17 0.00037 -0.00018 0.00148
O18 -0.00211 0.00221 -0.01646
O19 -0.00835 0.00211 0.00314
O20 0.00233 -0.01369 0.01493
O21 -0.00102 0.00042 -0.00324
O22 0.00155 -0.00059 -0.00084
O23 0.00145 -0.00077 -0.00223
O24 -0.00125 0.00163 -0.00152
O25 0.00102 -0.00036 -0.00272
O26 -0.00469 0.00097 0.01378
O27 0.00120 0.00008 -0.00138
O28 -0.00006 -0.00009 -0.00023
O29 -0.00110 -0.00796 -0.00037
O30 -0.00190 0.01121 -0.00274
O31 -0.00426 -0.00002 -0.00657
O32 0.00344 0.00391 -0.04216
O33 -0.00078 0.00116 -0.00351
O34 0.00065 0.00029 -0.00242
O35 0.03731 -0.01863 0.12360
O36 -0.00255 0.00060 -0.00079
Zn1 -0.01050 -0.00696 0.01184
Zn2 -0.00009 0.00163 0.00441
Zn3 -0.01761 0.01725 -0.01405
Zn4 0.00157 0.00007 -0.00602
Zn5 0.00046 0.00028 0.00311
Zn6 0.00004 0.00164 0.00120
Zn7 0.01291 0.00523 -0.01043
Zn8 0.00249 -0.00182 -0.00347
Ce1 -0.00184 -0.00854 0.00589
Ce2 -0.00168 0.00760 0.00614
Ce3 -0.00516 -0.00141 0.00310
Ce4 -0.00435 -0.00841 -0.00631
Ce5 0.00532 0.00046 -0.00368
Ce6 0.00043 0.00155 0.00532
Ce7 0.00149 0.00251 0.00194
Ce8 0.00174 -0.00245 0.00176
Ce9 0.00032 -0.00450 0.00412
Ce10 0.00736 -0.00187 -0.03277
Ce11 -0.01676 0.00859 -0.03725
Ce12 0.00183 0.00466 -0.00035
Tl1 0.00103 -0.00092 -0.01536
Tl2 -0.00005 0.00002 0.00225
Tl3 -0.00097 -0.00075 -0.00633
Tl4 -0.00382 -0.00215 0.00417
Tl5 0.00202 0.00528 -0.00075
Tl6 0.00167 -0.00271 0.00206
Tl7 -0.00102 0.00049 0.00576
Tl8 -0.00270 0.00107 0.00154

O36 moved by 0.01500 0.00000 0.00004
O1 -0.00077 -0.00065 -0.00226
O2 0.00235 -0.00105 0.00383
O3 -0.00539 -0.00128 -0.00648
O4 -0.00110 -0.00014 0.00079
O5 0.00320 0.00144 0.00053
O6 -0.00082 -0.00038 -0.00015
O7 0.01107 0.00182 -0.00228
O8 0.00229 0.00136 0.00037
O9 0.00019 -0.00028 0.00253
O10 -0.00089 0.00097 0.00103
O11 -0.00118 0.00051 0.00255
O12 -0.00008 -0.00094 0.00167
O13 -0.00249 -0.00406 -0.00110
O14 -0.00013 0.00022 0.00312
O15 -0.00021 0.00014 0.00068
O16 0.00006 -0.00123 0.00084
O17 0.00081 -0.00024 -0.00005
O18 0.01501 0.00251 0.00131
O19 0.00023 0.00844 -0.01028
O20 0.00315 -0.00574 0.00361
O21 -0.00002 0.00078 -0.00011
O22 0.00136 -0.00034 0.00256
O23 0.00203 -0.00012 0.00140
O24 -0.00089 0.00146 0.00221
O25 0.00000 0.00077 -0.00016
O26 0.00223 -0.00437 -0.00469
O27 0.00130 0.00008 0.00132
O28 -0.00007 -0.00011 0.00295
O29 0.00092 -0.00003 0.00412
O30 -0.00025 0.00058 0.00121
O31 0.00000 0.00001 0.00040
O32 -0.00027 -0.00007 -0.00032
O33 0.00015 0.00110 0.00026
O34 -0.00012 0.00006 0.00109
O35 0.00325 0.00366 0.00248
O36 -0.06962 -0.05377 0.03271
Zn1 -0.00951 -0.00530 0.00932
Zn2 -0.00018 0.00205 0.00135
Zn3 -0.01552 0.00225 0.00048
Zn4 0.00049 -0.00024 -0.00080
Zn5 0.00011 -0.00014 0.00064
Zn6 0.00100 0.00137 -0.00217
Zn7 0.03866 0.02046 -0.04717
Zn8 0.00732 0.02398 -0.00775
Ce1 -0.00074 -0.00104 -0.00266
Ce2 -0.00020 0.00107 -0.00254
Ce3 -0.00426 -0.00129 -0.00341
Ce4 -0.00631 -0.01053 0.00319
Ce5 0.00630 0.00101 0.00342
Ce6 0.00067 0.00145 -0.00263
Ce7 0.00027 0.00044 -0.00329
Ce8 0.00076 -0.00039 -0.00346
Ce9 0.00029 -0.00373 -0.00297
Ce10 0.00113 -0.00235 -0.00324
Ce11 -0.00215 0.00600 -0.00364
Ce12 0.00163 0.00446 -0.00715
Tl1 -0.00375 -0.00078 -0.00866
Tl2 0.02531 0.01023 0.02882
Tl3 -0.00093 -0.00140 -0.00233
Tl4 -0.00319 -0.00303 0.00367
Tl5 0.00306 0.00581 -0.00011
Tl6 0.00092 -0.00335 -0.00125
Tl7 -0.00282 0.00001 0.00628
Tl8 -0.00365 0.00174 0.00050

O36 moved by -0.01500 0.00000 -0.00004
O1 0.00004 0.00660 -0.00045
O2 0.00449 0.00304 -0.00639
O3 0.00486 -0.00033 0.01134
O4 0.00233 0.00013 -0.00116
O5 0.00075 -0.00118 -0.00032
O6 -0.00047 0.00154 -0.00215
O7 0.01071 0.00180 -0.00152
O8 0.00458 0.00204 -0.00055
O9 0.00016 -0.00029 0.00124
O10 -0.00065 0.00095 -0.00005
O11 -0.00265 0.00041 0.00092
O12 0.00020 -0.00056 -0.00024
O13 -0.00400 0.00065 -0.00730
O14 0.00025 -0.00012 0.00057
O15 -0.00012 0.00010 -0.00062
O16 -0.00006 -0.00099 -0.00004
O17 0.00274 -0.00031 -0.00086
O18 -0.01147 -0.00854 0.00089
O19 -0.01608 -0.00350 0.00330
O20 0.00201 -0.00567 0.00215
O21 -0.00193 0.00049 -0.00040
O22 0.00115 -0.00081 0.00144
O23 0.00142 -0.00150 0.00024
O24 -0.00200 0.00124 0.00081
O25 0.00175 -0.00111 0.00384
O26 0.00198 0.00483 0.01161
O27 0.00116 0.00012 0.00031
O28 0.00000 -0.00011 0.00201
O29 0.00056 -0.00020 0.00371
O30 -0.00084 0.00082 0.00096
O31 0.00089 -0.00005 0.00069
O32 -0.00091 -0.00002 -0.00183
O33 0.00004 0.00095 -0.00079
O34 0.00002 0.00014 -0.00022
O35 0.00357 -0.00065 -0.00347
O36 0.07020 0.05377 -0.03816
Zn1 -0.01211 -0.00872 0.00873
Zn2 0.00180 0.00080 0.00176
Zn3 -0.01514 0.00333 0.00395
Zn4 -0.00163 -0.00406 0.00001
Zn5 0.00060 0.00013 -0.00068
Zn6 -0.00143 0.00332 -0.00185
Zn7 -0.01815 -0.00561 0.03380
Zn8 -0.01015 -0.03150 -0.00213
Ce1 -0.00006 -0.00094 -0.00006
Ce2 0.00018 0.00100 -0.00001
Ce3 -0.00441 -0.00169 -0.00119
Ce4 -0.00036 -0.00818 0.00318
Ce5 0.00345 -0.00140 0.00886
Ce6 0.00107 0.00170 0.00151
Ce7 -0.00012 0.00021 -0.00141
Ce8 -0.00003 -0.00015 -0.00161
Ce9 -0.00029 -0.00394 -0.00132
Ce10 -0.00593 -0.00071 0.00132
Ce11 0.00659 0.00573 -0.00238
Ce12 0.00219 0.00510 -0.00559
Tl1 -0.00283 -0.00383 0.00339
Tl2 -0.02467 -0.00926 -0.02464
Tl3 0.00471 -0.00154 -0.00070
Tl4 -0.00477 -0.00130 0.00207
Tl5 -0.00099 0.00651 -0.00133
Tl6 0.00218 -0.00215 0.00054
Tl7 0.00093 0.00233 0.00084
Tl8 0.00467 0.00096 -0.00444

O36 moved by 0.00002 0.01500 0.00000
O1 -0.00498 0.02410 -0.00198
O2 -0.00101 -0.00044 -0.00785
O3 -0.00248 -0.00076 -0.01905
O4 0.00016 -0.00063 -0.00039
O5 0.00270 -0.00060 -0.00090
O6 -0.00136 -0.00015 -0.00138
O7 0.01197 0.00296 -0.00419
O8 0.00426 0.00294 0.00128
O9 0.00017 -0.00031 0.00184
O10 -0.00094 0.00101 0.00027
O11 -0.00172 0.00053 0.00133
O12 0.00010 -0.00051 0.00080
O13 -0.00309 -0.00093 -0.00329
O14 0.00023 -0.00027 0.00132
O15 -0.00016 0.00011 0.00001
O16 0.00003 -0.00128 0.00024
O17 0.00139 -0.00009 -0.00106
O18 0.00941 0.01577 -0.00035
O19 0.00029 0.00796 -0.01094
O20 0.00173 -0.00414 0.00406
O21 -0.00066 0.00062 -0.00003
O22 0.00146 -0.00028 0.00215
O23 0.00182 -0.00044 0.00097
O24 -0.00133 0.00160 0.00184
O25 0.00241 0.00018 0.00391
O26 -0.00034 0.00153 0.00947
O27 0.00133 0.00014 0.00063
O28 -0.00004 -0.00016 0.00252
O29 0.00072 0.00061 0.00388
O30 -0.00058 -0.00034 0.00084
O31 0.00061 -0.00005 0.00126
O32 -0.00071 -0.00014 -0.00087
O33 0.00010 0.00113 -0.00042
O34 -0.00005 0.00010 0.00035
O35 0.00366 0.00059 -0.00058
O36 -0.05162 -0.15945 0.05641
Zn1 -0.00951 -0.00540 0.01202
Zn2 0.00034 0.00214 0.00149
Zn3 -0.01576 0.00146 0.00039
Zn4 0.00087 -0.00442 -0.00493
Zn5 -0.00126 -0.00194 0.00055
Zn6 0.00009 0.00222 -0.00214
Zn7 0.02572 0.02248 -0.03359
Zn8 0.02619 0.09599 -0.01863
Ce1 -0.00032 -0.00082 -0.00105
Ce2 -0.00001 0.00089 -0.00110
Ce3 -0.00427 -0.00165 -0.00207
Ce4 -0.00493 -0.01191 0.00550
Ce5 0.00516 -0.00298 0.00687
Ce6 0.00106 0.00172 -0.00096
Ce7 0.00006 -0.00002 -0.00230
Ce8 0.00028 0.00009 -0.00228
Ce9 -0.00022 -0.00373 -0.00210
Ce10 -0.00405 0.00051 -0.00257
Ce11 0.00406 0.00622 -0.00433
Ce12 0.00136 0.00418 -0.00561
Tl1 -0.00366 0.00121 -0.00311
Tl2 0.01262 0.00792 0.01396
Tl3 0.00258 -0.00424 -0.00360
Tl4 -0.00246 -0.00391 0.00554
Tl5 -0.00511 0.00009 0.00008
Tl6 0.00154 -0.00327 -0.00065
Tl7 -0.00301 0.00400 0.00433
Tl8 -0.00086 0.00211 -0.00170

O36 moved by -0.00002 -0.01500 0.00000
O1 0.00450 -0.01872 -0.00073
O2 0.00774 0.00236 0.00528
O3 0.00190 -0.00086 0.02429
O4 0.00109 0.00063 -0.00001
O5 0.00123 0.00087 0.00110
O6 0.00007 0.00131 -0.00091
O7 0.00979 0.00066 0.00043
O8 0.00260 0.00045 -0.00150
O9 0.00017 -0.00026 0.00192
O10 -0.00059 0.00091 0.00070
O11 -0.00211 0.00038 0.00214
O12 0.00003 -0.00100 0.00062
O13 -0.00342 -0.00255 -0.00510
O14 -0.00010 0.00037 0.00236
O15 -0.00018 0.00013 0.00004
O16 -0.00002 -0.00093 0.00056
O17 0.00216 -0.00046 0.00014
O18 -0.00601 -0.02168 0.00260
O19 -0.01604 -0.00312 0.00398
O20 0.00344 -0.00727 0.00168
O21 -0.00130 0.00065 -0.00050
O22 0.00104 -0.00087 0.00184
O23 0.00163 -0.00120 0.00065
O24 -0.00157 0.00108 0.00118
O25 -0.00062 -0.00055 -0.00017
O26 0.00462 -0.00097 -0.00257
O27 0.00112 0.00006 0.00100
O28 -0.00003 -0.00006 0.00244
O29 0.00076 -0.00084 0.00395
O30 -0.00050 0.00174 0.00133
O31 0.00028 0.00000 -0.00019
O32 -0.00047 0.00005 -0.00129
O33 0.00010 0.00092 -0.00011
O34 -0.00004 0.00010 0.00050
O35 0.00313 0.00245 -0.00041
O36 0.05657 0.17166 -0.06517
Zn1 -0.01213 -0.00866 0.00600
Zn2 0.00127 0.00070 0.00162
Zn3 -0.01489 0.00410 0.00409
Zn4 -0.00204 0.00014 0.00421
Zn5 0.00200 0.00194 -0.00060
Zn6 -0.00054 0.00251 -0.00187
Zn7 -0.00498 -0.00873 0.02171
Zn8 -0.03318 -0.11341 0.01157
Ce1 -0.00048 -0.00116 -0.00166
Ce2 -0.00002 0.00118 -0.00143
Ce3 -0.00440 -0.00132 -0.00252
Ce4 -0.00175 -0.00677 0.00086
Ce5 0.00460 0.00260 0.00543
Ce6 0.00068 0.00142 -0.00015
Ce7 0.00010 0.00067 -0.00239
Ce8 0.00046 -0.00063 -0.00278
Ce9 0.00021 -0.00394 -0.00218
Ce10 -0.00073 -0.00357 0.00068
Ce11 0.00034 0.00549 -0.00171
Ce12 0.00247 0.00539 -0.00714
Tl1 -0.00266 -0.00579 -0.00215
Tl2 -0.01258 -0.00757 -0.01130
Tl3 0.00112 0.00136 0.00062
Tl4 -0.00555 -0.00039 0.00015
Tl5 0.00711 0.01216 -0.00153
Tl6 0.00158 -0.00221 -0.00005
Tl7 0.00112 -0.00169 0.00280
Tl8 0.00190 0.00058 -0.00224

O36 moved by 0.00243 0.00180 0.01469
O1 -0.00046 0.00469 -0.00710
O2 0.01695 -0.00699 0.01947
O3 -0.00255 -0.00972 0.01739
O4 -0.00082 0.00060 0.00371
O5 0.00108 -0.00126 -0.00084
O6 -0.00016 -0.00072 0.00290
O7 0.00931 0.00012 0.00221
O8 0.00404 0.00263 -0.00151
O9 0.00012 -0.00032 0.00522
O10 -0.00081 0.00100 0.00366
O11 -0.00122 0.00036 0.00476
O12 0.00021 -0.00061 0.00380
O13 -0.00280 -0.00335 -0.00605
O14 -0.00034 -0.00028 0.00647
O15 -0.00016 0.00011 0.00341
O16 0.00003 -0.00114 0.00359
O17 0.00112 -0.00048 0.00252
O18 0.00862 -0.00007 -0.00356
O19 -0.01077 -0.00141 0.00131
O20 0.00194 -0.00467 0.00090
O21 -0.00022 0.00088 0.00301
O22 0.00094 0.00050 0.00561
O23 0.00154 0.00034 0.00365
O24 -0.00045 0.00134 0.00469
O25 0.00104 -0.00081 -0.00025
O26 -0.00579 0.01064 0.02120
O27 0.00126 0.00001 0.00426
O28 -0.00006 -0.00008 0.00602
O29 0.00055 0.00050 0.00689
O30 -0.00052 0.00003 0.00399
O31 0.00015 0.00019 0.00499
O32 -0.00035 0.00003 0.00196
O33 0.00003 0.00107 0.00317
O34 -0.00005 0.00001 0.00391
O35 0.00379 0.00237 -0.00212
O36 0.01467 0.02922 -0.19246
Zn1 -0.00974 -0.00625 0.00388
Zn2 0.00021 0.00262 -0.00047
Zn3 -0.01572 0.00229 0.00563
Zn4 0.00011 -0.00680 0.00258
Zn5 0.00149 0.00213 -0.00103
Zn6 0.00061 0.00116 -0.00337
Zn7 -0.03427 -0.01892 0.07282
Zn8 -0.00767 -0.01624 0.00750
Ce1 -0.00095 -0.00097 -0.00807
Ce2 -0.00001 0.00101 -0.00763
Ce3 -0.00350 -0.00089 -0.00856
Ce4 -0.00202 -0.00740 -0.00109
Ce5 0.00383 0.00668 0.00028
Ce6 0.00077 0.00097 -0.00810
Ce7 0.00006 -0.00026 -0.00902
Ce8 0.00102 0.00020 -0.00959
Ce9 0.00031 -0.00330 -0.00871
Ce10 -0.00652 -0.00663 -0.00954
Ce11 0.00768 0.00390 -0.00892
Ce12 0.00188 0.00471 -0.01304
Tl1 -0.01048 0.00038 -0.00056
Tl2 0.03584 0.01240 0.05297
Tl3 0.00274 0.00111 0.00401
Tl4 -0.00461 -0.00138 0.00478
Tl5 -0.00041 0.00607 0.00114
Tl6 0.00082 -0.00379 -0.00374
Tl7 -0.00007 0.00091 0.00360
Tl8 -0.00128 0.00146 0.00157

O36 moved by -0.00243 -0.00180 -0.01469
O1 -0.00025 0.00126 0.00436
O2 -0.01041 0.00916 -0.02250
O3 0.00189 0.00778 -0.01218
O4 0.00205 -0.00061 -0.00409
O5 0.00285 0.00152 0.00099
O6 -0.00113 0.00187 -0.00518
O7 0.01245 0.00350 -0.00598
O8 0.00282 0.00076 0.00134
O9 0.00022 -0.00025 -0.00145
O10 -0.00073 0.00093 -0.00268
O11 -0.00263 0.00056 -0.00127
O12 -0.00008 -0.00090 -0.00237
O13 -0.00374 -0.00011 -0.00228
O14 0.00047 0.00038 -0.00279
O15 -0.00018 0.00013 -0.00334
O16 -0.00002 -0.00108 -0.00278
O17 0.00246 -0.00007 -0.00342
O18 -0.00492 -0.00578 0.00583
O19 -0.00524 0.00607 -0.00819
O20 0.00322 -0.00677 0.00487
O21 -0.00172 0.00039 -0.00351
O22 0.00157 -0.00163 -0.00160
O23 0.00190 -0.00196 -0.00202
O24 -0.00242 0.00135 -0.00166
O25 0.00072 0.00044 0.00388
O26 0.01021 -0.01031 -0.01451
O27 0.00120 0.00019 -0.00262
O28 -0.00001 -0.00015 -0.00104
O29 0.00094 -0.00074 0.00096
O30 -0.00057 0.00140 -0.00180
O31 0.00073 -0.00023 -0.00390
O32 -0.00084 -0.00012 -0.00410
O33 0.00017 0.00098 -0.00369
O34 -0.00004 0.00019 -0.00304
O35 0.00298 0.00068 0.00120
O36 -0.02024 -0.03259 0.19014
Zn1 -0.01188 -0.00779 0.01414
Zn2 0.00139 0.00024 0.00357
Zn3 -0.01494 0.00330 -0.00124
Zn4 -0.00127 0.00253 -0.00342
Zn5 -0.00075 -0.00210 0.00100
Zn6 -0.00105 0.00354 -0.00063
Zn7 0.05914 0.03605 -0.09078
Zn8 0.00445 0.00968 -0.01765
Ce1 0.00015 -0.00101 0.00535
Ce2 -0.00001 0.00106 0.00507
Ce3 -0.00516 -0.00209 0.00395
Ce4 -0.00463 -0.01125 0.00733
Ce5 0.00593 -0.00712 0.01198
Ce6 0.00098 0.00217 0.00696
Ce7 0.00009 0.00091 0.00430
Ce8 -0.00030 -0.00075 0.00450
Ce9 -0.00033 -0.00437 0.00442
Ce10 0.00175 0.00361 0.00764
Ce11 -0.00330 0.00782 0.00284
Ce12 0.00194 0.00485 0.00028
Tl1 0.00422 -0.00501 -0.00477
Tl2 -0.03298 -0.01090 -0.04678
Tl3 0.00102 -0.00399 -0.00701
Tl4 -0.00336 -0.00294 0.00099
Tl5 0.00248 0.00621 -0.00259
Tl6 0.00227 -0.00173 0.00299
Tl7 -0.00188 0.00143 0.00357
Tl8 0.00228 0.00125 -0.00546

Zn1 moved by 0.01500 0.00000 0.00004
O1 0.00069 0.00216 -0.00061
O2 0.00353 0.00097 -0.00165
O3 0.00366 0.00400 0.02124
O4 0.00891 -0.02012 -0.00937
O5 -0.00357 0.00106 -0.00140
O6 0.10364 -0.01358 0.04751
O7 0.05333 0.04435 -0.02200
O8 0.00353 0.00176 -0.00021
O9 0.00317 -0.00060 0.00227
O10 0.00428 0.00076 0.00161
O11 -0.00189 0.00055 0.00168
O12 0.00017 -0.00073 0.00011
O13 -0.00330 -0.00166 -0.00441
O14 0.00017 0.00005 0.00157
O15 0.00009 -0.00015 -0.00583
O16 -0.00083 0.00084 0.00384
O17 0.00174 -0.00021 -0.00066
O18 0.00180 -0.00268 0.00096
O19 -0.00786 0.00250 -0.00350
O20 0.00259 -0.00576 0.00281
O21 -0.00943 -0.00224 -0.00138
O22 -0.00914 0.00281 0.00112
O23 0.00489 0.00099 0.00333
O24 -0.00378 -0.00254 0.00151
O25 0.00355 -0.00238 -0.00077
O26 0.00208 0.00018 0.00336
O27 -0.00218 0.00033 0.00076
O28 -0.00250 -0.00035 0.00167
O29 0.00069 -0.00012 0.00402
O30 -0.00060 0.00070 0.00111
O31 0.00041 -0.00011 0.00026
O32 -0.00054 -0.00015 -0.00123
O33 -0.00010 0.00021 0.00165
O34 0.00019 0.00020 -0.00145
O35 0.00346 0.00139 -0.00081
O36 0.00192 0.00176 -0.00206
Zn1 -0.20665 -0.03202 -0.04229
Zn2 0.01979 -0.00004 -0.00113
Zn3 -0.01533 0.00279 0.00240
Zn4 -0.00046 -0.00222 -0.00031
Zn5 0.01307 0.01689 0.01602
Zn6 -0.00294 0.00131 -0.00166
Zn7 0.01043 0.00733 -0.00599
Zn8 -0.00112 -0.00388 -0.00375
Ce1 -0.00155 -0.00067 -0.00147
Ce2 -0.00278 0.00075 -0.00104
Ce3 -0.00396 -0.01878 0.00987
Ce4 -0.00324 -0.00933 0.00335
Ce5 0.00474 -0.00040 0.00664
Ce6 0.00050 0.02114 0.01385
Ce7 0.00265 0.00011 -0.00147
Ce8 0.00148 -0.00002 -0.00216
Ce9 0.00797 -0.00823 -0.00975
Ce10 -0.00253 -0.00136 -0.00049
Ce11 0.00234 0.00584 -0.00277
Ce12 0.01480 0.01461 -0.02290
Tl1 -0.00344 -0.00211 -0.00239
Tl2 -0.00183 0.00066 -0.00268
Tl3 0.00181 -0.00156 -0.00156
Tl4 -0.00681 -0.00530 -0.00137
Tl5 0.00082 0.00593 -0.00013
Tl6 0.00334 -0.00268 -0.00061
Tl7 0.00491 -0.00469 0.01031
Tl8 0.00122 0.00161 -0.00143

Zn1 moved by -0.01500 0.00000 -0.00004
O1 -0.00130 0.00359 -0.00211
O2 0.00313 0.00102 -0.00100
O3 -0.00392 -0.00541 -0.01560
O4 -0.00714 0.01957 0.00859
O5 0.00749 -0.00081 0.00164
O6 -0.09682 0.01327 -0.04439
O7 -0.03347 -0.04403 0.02012
O8 0.00332 0.00163 0.00002
O9 -0.00282 0.00003 0.00150
O10 -0.00581 0.00117 -0.00063
O11 -0.00195 0.00037 0.00179
O12 -0.00004 -0.00078 0.00132
O13 -0.00321 -0.00179 -0.00396
O14 -0.00004 0.00005 0.00211
O15 -0.00044 0.00039 0.00586
O16 0.00083 -0.00304 -0.00304
O17 0.00182 -0.00034 -0.00025
O18 0.00171 -0.00324 0.00127
O19 -0.00798 0.00232 -0.00342
O20 0.00258 -0.00566 0.00294
O21 0.00746 0.00347 0.00079
O22 0.01165 -0.00394 0.00283
O23 -0.00143 -0.00262 -0.00171
O24 0.00087 0.00523 0.00150
O25 -0.00179 0.00205 0.00446
O26 0.00221 0.00024 0.00348
O27 0.00463 -0.00013 0.00086
O28 0.00242 0.00013 0.00328
O29 0.00079 -0.00011 0.00382
O30 -0.00048 0.00072 0.00106
O31 0.00047 0.00007 0.00081
O32 -0.00064 0.00006 -0.00092
O33 0.00029 0.00183 -0.00218
O34 -0.00028 0.00000 0.00230
O35 0.00332 0.00165 -0.00015
O36 -0.00067 -0.00087 -0.00347
Zn1 0.17797 0.02327 0.05279
Zn2 -0.01796 0.00285 0.00432
Zn3 -0.01532 0.00278 0.00204
Zn4 -0.00069 -0.00206 -0.00047
Zn5 -0.01240 -0.01720 -0.01629
Zn6 0.00249 0.00336 -0.00234
Zn7 0.01043 0.00712 -0.00580
Zn8 -0.00227 -0.00342 -0.00622
Ce1 0.00075 -0.00130 -0.00125
Ce2 0.00276 0.00132 -0.00151
Ce3 -0.00471 0.01575 -0.01437
Ce4 -0.00344 -0.00935 0.00298
Ce5 0.00502 -0.00002 0.00566
Ce6 0.00121 -0.01790 -0.01480
Ce7 -0.00250 0.00054 -0.00322
Ce8 -0.00075 -0.00052 -0.00290
Ce9 -0.00791 0.00062 0.00554
Ce10 -0.00222 -0.00167 -0.00141
Ce11 0.00203 0.00589 -0.00327
Ce12 -0.01097 -0.00508 0.01020
Tl1 -0.00282 -0.00247 -0.00287
Tl2 0.00182 -0.00015 0.00541
Tl3 0.00191 -0.00133 -0.00146
Tl4 -0.00124 0.00100 0.00709
Tl5 0.00124 0.00634 -0.00133
Tl6 -0.00022 -0.00281 -0.00009
Tl7 -0.00681 0.00713 -0.00330
Tl8 -0.00019 0.00108 -0.00253

Zn1 moved by 0.00002 0.01500 0.00000
O1 -0.00102 0.00326 -0.00280
O2 0.00320 0.00086 -0.00132
O3 0.00374 0.00213 0.01885
O4 -0.01936 0.10534 0.04192
O5 -0.00034 0.00313 -0.00248
O6 -0.01220 0.00697 -0.00705
O7 0.05237 0.04878 -0.02289
O8 0.00328 0.00173 -0.00038
O9 -0.00072 -0.00015 -0.00320
O10 0.00131 0.00014 0.00391
O11 -0.00193 0.00039 0.00190
O12 -0.00001 -0.00068 0.00063
O13 -0.00327 -0.00184 -0.00424
O14 0.00002 0.00001 0.00167
O15 -0.00039 0.00234 0.00045
O16 -0.00028 0.00404 0.00140
O17 0.00177 -0.00033 -0.00040
O18 0.00132 -0.00299 0.00088
O19 -0.00792 0.00232 -0.00374
O20 0.00264 -0.00566 0.00277
O21 0.00187 0.00311 0.00179
O22 -0.00283 -0.00207 0.00171
O23 -0.00101 -0.00848 -0.00040
O24 0.00176 -0.01014 0.00033
O25 0.00189 -0.00554 0.00053
O26 0.00213 0.00028 0.00328
O27 0.00037 -0.00004 0.00265
O28 0.00030 0.00012 0.00059
O29 0.00082 -0.00006 0.00391
O30 -0.00051 0.00064 0.00094
O31 0.00043 0.00007 0.00035
O32 -0.00056 0.00004 -0.00156
O33 0.00025 -0.00239 -0.00043
O34 -0.00020 -0.00198 -0.00013
O35 0.00337 0.00166 -0.00055
O36 0.00233 0.00208 -0.00246
Zn1 -0.03526 -0.20405 -0.03107
Zn2 0.00023 -0.00134 0.00166
Zn3 -0.01529 0.00273 0.00236
Zn4 -0.00071 -0.00220 0.00002
Zn5 0.01800 0.01203 0.01623
Zn6 -0.00116 0.02038 -0.00431
Zn7 0.01055 0.00736 -0.00601
Zn8 -0.00143 -0.00370 -0.00363
Ce1 -0.00052 0.00136 -0.00072
Ce2 -0.00025 -0.00154 -0.00120
Ce3 -0.00965 0.00515 -0.00935
Ce4 -0.00338 -0.00935 0.00331
Ce5 0.00488 -0.00006 0.00624
Ce6 0.01695 0.00148 0.01211
Ce7 0.00032 -0.00081 -0.00250
Ce8 0.00050 0.00081 -0.00224
Ce9 -0.01698 -0.00266 0.01147
Ce10 -0.00224 -0.00165 -0.00069
Ce11 0.00204 0.00577 -0.00277
Ce12 0.01309 0.01742 -0.02305
Tl1 -0.00305 -0.00218 -0.00265
Tl2 0.00042 -0.00030 -0.00413
Tl3 0.00174 -0.00128 -0.00134
Tl4 -0.00851 0.00304 0.00956
Tl5 0.00135 0.00664 0.00002
Tl6 0.00156 -0.00090 -0.00082
Tl7 -0.00633 -0.00062 -0.00186
Tl8 0.00046 0.00129 -0.00096

Zn1 moved by -0.00002 -0.01500 0.00000
O1 0.00041 0.00249 0.00009
O2 0.00346 0.00114 -0.00133
O3 -0.00410 -0.00349 -0.01333
O4 0.01828 -0.09695 -0.03755
O5 0.00428 -0.00286 0.00266
O6 0.01004 -0.00547 0.00412
O7 -0.03412 -0.04755 0.02123
O8 0.00358 0.00166 0.00019
O9 0.00105 -0.00043 0.00694
O10 -0.00284 0.00178 -0.00294
O11 -0.00192 0.00053 0.00158
O12 0.00014 -0.00083 0.00080
O13 -0.00325 -0.00161 -0.00413
O14 0.00011 0.00009 0.00201
O15 0.00006 -0.00210 -0.00038
O16 0.00029 -0.00625 -0.00060
O17 0.00179 -0.00022 -0.00051
O18 0.00219 -0.00294 0.00136
O19 -0.00793 0.00250 -0.00317
O20 0.00253 -0.00576 0.00298
O21 -0.00381 -0.00182 -0.00233
O22 0.00533 0.00090 0.00227
O23 0.00443 0.00683 0.00195
O24 -0.00465 0.01284 0.00265
O25 -0.00014 0.00518 0.00322
O26 0.00217 0.00014 0.00356
O27 0.00209 0.00024 -0.00102
O28 -0.00038 -0.00034 0.00437
O29 0.00067 -0.00017 0.00393
O30 -0.00058 0.00077 0.00124
O31 0.00046 -0.00012 0.00073
O32 -0.00062 -0.00013 -0.00060
O33 -0.00005 0.00443 -0.00009
O34 0.00010 0.00218 0.00098
O35 0.00341 0.00139 -0.00040
O36 -0.00108 -0.00118 -0.00308
Zn1 0.02035 0.18341 0.04237
Zn2 0.00134 0.00419 0.00147
Zn3 -0.01537 0.00285 0.00208
Zn4 -0.00045 -0.00207 -0.00079
Zn5 -0.01758 -0.01206 -0.01650
Zn6 0.00067 -0.01549 0.00039
Zn7 0.01032 0.00708 -0.00579
Zn8 -0.00195 -0.00360 -0.00633
Ce1 -0.00028 -0.00333 -0.00199
Ce2 0.00023 0.00361 -0.00135
Ce3 0.00104 -0.00806 0.00483
Ce4 -0.00330 -0.00934 0.00302
Ce5 0.00489 -0.00036 0.00605
Ce6 -0.01511 0.00160 -0.01308
Ce7 -0.00017 0.00146 -0.00220
Ce8 0.00023 -0.00135 -0.00283
Ce9 0.01693 -0.00499 -0.01567
Ce10 -0.00251 -0.00138 -0.00120
Ce11 0.00233 0.00596 -0.00327
Ce12 -0.00930 -0.00786 0.01035
Tl1 -0.00322 -0.00241 -0.00261
Tl2 -0.00041 0.00079 0.00683
Tl3 0.00197 -0.00161 -0.00169
Tl4 0.00061 -0.00737 -0.00395
Tl5 0.00070 0.00563 -0.00150
Tl6 0.00156 -0.00458 0.00012
Tl7 0.00445 0.00285 0.00897
Tl8 0.00058 0.00141 -0.00297

Zn1 moved by 0.00243 0.00180 0.01469
O1 0.00158 0.00054 -0.00464
O2 0.00357 0.00138 -0.00471
O3 0.00985 0.01103 0.07449
O4 -0.01333 0.06059 0.02965
O5 -0.00286 -0.00019 0.00511
O6 0.07648 -0.01131 0.04013
O7 0.00044 -0.00930 0.00766
O8 0.00333 0.00158 -0.00247
O9 0.00098 -0.00183 -0.00207
O10 0.00017 0.00217 -0.00253
O11 -0.00205 0.00040 -0.00143
O12 -0.00006 -0.00067 -0.00233
O13 -0.00278 -0.00187 -0.00719
O14 -0.00001 0.00016 -0.00090
O15 -0.00152 0.00056 -0.00441
O16 0.00114 -0.00048 -0.00244
O17 0.00169 -0.00013 -0.00317
O18 0.00000 -0.00459 -0.00256
O19 -0.00746 0.00282 -0.00738
O20 0.00290 -0.00522 -0.00012
O21 -0.00357 -0.00234 0.00289
O22 -0.00156 0.00310 0.00490
O23 -0.00055 -0.00270 0.00433
O24 0.00169 -0.00088 0.00402
O25 0.00041 -0.00484 0.00670
O26 0.00253 -0.00011 0.00089
O27 0.00042 0.00041 -0.00124
O28 -0.00074 -0.00033 0.00002
O29 0.00090 -0.00016 0.00077
O30 -0.00053 0.00061 -0.00149
O31 0.00051 -0.00029 -0.00215
O32 -0.00060 -0.00006 -0.00406
O33 0.00035 0.00045 -0.00220
O34 -0.00017 -0.00023 -0.00204
O35 0.00333 0.00132 -0.00333
O36 0.00134 0.00380 -0.00817
Zn1 -0.09234 -0.07066 -0.17491
Zn2 0.00904 0.00075 -0.00553
Zn3 -0.01541 0.00300 0.00524
Zn4 -0.00081 -0.00254 0.00268
Zn5 0.01899 0.01852 -0.00592
Zn6 -0.00037 0.00887 -0.00849
Zn7 0.00992 0.00725 -0.00255
Zn8 -0.00085 -0.00171 0.00701
Ce1 -0.00038 -0.00065 0.00426
Ce2 -0.00057 0.00070 0.00646
Ce3 0.00205 -0.01366 0.00562
Ce4 -0.00349 -0.00947 0.00922
Ce5 0.00433 -0.00067 0.01167
Ce6 0.01424 0.01809 0.01451
Ce7 0.00061 0.00040 0.00340
Ce8 0.00036 -0.00021 0.00245
Ce9 -0.00955 0.00217 0.00451
Ce10 -0.00253 -0.00131 0.00450
Ce11 0.00203 0.00531 0.00227
Ce12 -0.00247 0.00042 -0.00170
Tl1 -0.00321 -0.00223 -0.00026
Tl2 -0.00767 -0.00962 0.00735
Tl3 0.00195 -0.00100 0.00132
Tl4 -0.01294 0.00936 0.00348
Tl5 0.00138 0.00656 -0.00042
Tl6 0.00113 -0.00283 -0.00645
Tl7 0.01058 -0.00950 0.00369
Tl8 0.00014 0.00119 -0.00181

Zn1 moved by -0.00243 -0.00180 -0.01469
O1 -0.00218 0.00520 0.00191
O2 0.00310 0.00062 0.00206
O3 -0.01182 -0.01418 -0.07847
O4 0.01381 -0.05868 -0.03015
O5 0.00685 0.00045 -0.00494
O6 -0.07407 0.01163 -0.04169
O7 0.02168 0.01334 -0.01194
O8 0.00353 0.00182 0.00229
O9 -0.00064 0.00124 0.00583
O10 -0.00170 -0.00023 0.00352
O11 -0.00180 0.00052 0.00490
O12 0.00019 -0.00084 0.00375
O13 -0.00374 -0.00159 -0.00118
O14 0.00014 -0.00006 0.00458
O15 0.00115 -0.00032 0.00445
O16 -0.00112 -0.00173 0.00324
O17 0.00187 -0.00042 0.00226
O18 0.00351 -0.00134 0.00479
O19 -0.00839 0.00200 0.00046
O20 0.00227 -0.00620 0.00587
O21 0.00161 0.00362 -0.00345
O22 0.00406 -0.00426 -0.00094
O23 0.00402 0.00107 -0.00273
O24 -0.00458 0.00356 -0.00103
O25 0.00134 0.00454 -0.00302
O26 0.00176 0.00053 0.00594
O27 0.00204 -0.00021 0.00288
O28 0.00066 0.00010 0.00494
O29 0.00059 -0.00007 0.00706
O30 -0.00056 0.00081 0.00366
O31 0.00037 0.00025 0.00323
O32 -0.00059 -0.00003 0.00190
O33 -0.00015 0.00160 0.00168
O34 0.00007 0.00043 0.00290
O35 0.00345 0.00172 0.00238
O36 -0.00010 -0.00290 0.00261
Zn1 0.06868 0.05648 0.20186
Zn2 -0.00742 0.00210 0.00867
Zn3 -0.01525 0.00258 -0.00080
Zn4 -0.00035 -0.00173 -0.00346
Zn5 -0.01850 -0.01876 0.00601
Zn6 -0.00007 -0.00416 0.00451
Zn7 0.01095 0.00720 -0.00924
Zn8 -0.00253 -0.00558 -0.01697
Ce1 -0.00043 -0.00132 -0.00698
Ce2 0.00055 0.00137 -0.00898
Ce3 -0.01067 0.01063 -0.01022
Ce4 -0.00319 -0.00922 -0.00289
Ce5 0.00544 0.00025 0.00062
Ce6 -0.01228 -0.01474 -0.01549
Ce7 -0.00046 0.00026 -0.00810
Ce8 0.00037 -0.00033 -0.00752
Ce9 0.00950 -0.00980 -0.00880
Ce10 -0.00222 -0.00171 -0.00639
Ce11 0.00233 0.00642 -0.00831
Ce12 0.00632 0.00916 -0.01109
Tl1 -0.00305 -0.00235 -0.00500
Tl2 0.00784 0.01033 -0.00474
Tl3 0.00176 -0.00189 -0.00435
Tl4 0.00510 -0.01385 0.00221
Tl5 0.00068 0.00572 -0.00105
Tl6 0.00198 -0.00266 0.00577
Tl7 -0.01263 0.01200 0.00341
Tl8 0.00090 0.00150 -0.00214

Zn2 moved by 0.01500 0.00000 0.00004
O1 -0.00095 0.00319 -0.00300
O2 0.00302 0.00092 -0.00050
O3 -0.00405 -0.00122 0.00022
O4 -0.00599 0.00309 -0.00062
O5 0.04126 -0.01788 -0.05254
O6 0.06782 -0.00290 -0.01607
O7 0.00066 0.00436 -0.00607
O8 0.00322 0.00171 0.00037
O9 -0.00237 0.00008 0.00290
O10 -0.00406 0.00069 0.00110
O11 -0.00193 0.00040 0.00248
O12 0.00011 -0.00075 0.00177
O13 -0.00327 -0.00175 -0.00352
O14 0.00012 0.00000 0.00252
O15 0.00037 0.00034 0.00604
O16 -0.00068 -0.00143 -0.00196
O17 0.00184 -0.00036 0.00014
O18 0.00112 -0.00291 0.00239
O19 -0.00801 0.00223 -0.00278
O20 0.00263 -0.00555 0.00352
O21 0.00931 -0.00177 -0.00225
O22 0.01220 0.00194 -0.00192
O23 0.00231 -0.00161 -0.00136
O24 -0.00241 0.00205 0.00122
O25 -0.00186 0.00029 0.00201
O26 0.00229 0.00030 0.00395
O27 0.00364 -0.00032 0.00096
O28 0.00240 0.00030 0.00208
O29 0.00065 -0.00008 0.00441
O30 -0.00057 0.00070 0.00155
O31 0.00045 0.00013 0.00113
O32 -0.00063 0.00004 -0.00030
O33 -0.00011 0.00116 -0.00124
O34 0.00019 -0.00008 0.00211
O35 0.00324 0.00159 0.00045
O36 -0.00037 -0.00003 -0.00316
Zn1 0.00793 -0.00757 0.01436
Zn2 -0.14554 0.01753 0.09559
Zn3 -0.01527 0.00257 0.00134
Zn4 -0.00091 -0.00225 -0.00073
Zn5 0.01343 -0.00750 -0.00582
Zn6 0.00143 0.00121 -0.00092
Zn7 0.01035 0.00727 -0.00622
Zn8 -0.00095 -0.00352 -0.00495
Ce1 0.00035 -0.00109 -0.00259
Ce2 0.00238 0.00109 -0.00335
Ce3 -0.00723 0.02024 -0.01672
Ce4 -0.00333 -0.00939 0.00192
Ce5 0.00503 0.00004 0.00475
Ce6 -0.00263 -0.01893 -0.01275
Ce7 -0.00227 0.00017 -0.00371
Ce8 -0.00037 -0.00018 -0.00328
Ce9 0.00775 0.00062 0.00553
Ce10 -0.00226 -0.00168 -0.00231
Ce11 0.00211 0.00600 -0.00439
Ce12 0.00452 -0.00153 0.00476
Tl1 -0.00270 -0.00227 -0.00347
Tl2 0.00119 0.00061 0.00307
Tl3 0.00177 -0.00154 -0.00189
Tl4 -0.00132 -0.00078 0.00612
Tl5 0.00159 0.00648 -0.00086
Tl6 -0.00032 -0.00262 -0.00059
Tl7 0.00574 0.00885 -0.00226
Tl8 -0.00211 0.00116 -0.00652

Zn2 moved by -0.01500 0.00000 -0.00004
O1 0.00034 0.00256 0.00029
O2 0.00364 0.00108 -0.00215
O3 0.00348 -0.00042 0.00485
O4 0.00725 -0.00313 0.00018
O5 -0.03702 0.01760 0.05050
O6 -0.07673 0.00429 0.01729
O7 0.02104 -0.00061 0.00218
O8 0.00364 0.00168 -0.00056
O9 0.00270 -0.00065 0.00087
O10 0.00250 0.00123 -0.00014
O11 -0.00191 0.00052 0.00099
O12 0.00002 -0.00075 -0.00034
O13 -0.00325 -0.00171 -0.00484
O14 0.00000 0.00010 0.00116
O15 -0.00070 -0.00010 -0.00600
O16 0.00070 -0.00080 0.00275
O17 0.00172 -0.00019 -0.00104
O18 0.00241 -0.00301 -0.00016
O19 -0.00784 0.00258 -0.00413
O20 0.00255 -0.00587 0.00223
O21 -0.01132 0.00258 0.00162
O22 -0.00974 -0.00267 0.00576
O23 0.00111 -0.00002 0.00296
O24 -0.00045 0.00067 0.00179
O25 0.00362 -0.00063 0.00170
O26 0.00201 0.00012 0.00289
O27 -0.00118 0.00052 0.00070
O28 -0.00247 -0.00053 0.00291
O29 0.00084 -0.00015 0.00343
O30 -0.00052 0.00071 0.00063
O31 0.00043 -0.00017 -0.00005
O32 -0.00055 -0.00013 -0.00185
O33 0.00031 0.00090 0.00072
O34 -0.00029 0.00028 -0.00126
O35 0.00355 0.00145 -0.00140
O36 0.00161 0.00090 -0.00238
Zn1 -0.02977 -0.00641 0.00368
Zn2 0.15469 -0.01430 -0.09350
Zn3 -0.01538 0.00300 0.00309
Zn4 -0.00025 -0.00202 -0.00005
Zn5 -0.01257 0.00733 0.00558
Zn6 -0.00187 0.00350 -0.00308
Zn7 0.01051 0.00717 -0.00557
Zn8 -0.00244 -0.00378 -0.00507
Ce1 -0.00115 -0.00089 -0.00013
Ce2 -0.00239 0.00099 0.00080
Ce3 -0.00131 -0.02333 0.01220
Ce4 -0.00336 -0.00930 0.00440
Ce5 0.00473 -0.00046 0.00754
Ce6 0.00443 0.02215 0.01171
Ce7 0.00242 0.00048 -0.00101
Ce8 0.00109 -0.00036 -0.00180
Ce9 -0.00783 -0.00823 -0.00975
Ce10 -0.00249 -0.00135 0.00041
Ce11 0.00225 0.00573 -0.00165
Ce12 -0.00085 0.01094 -0.01733
Tl1 -0.00356 -0.00231 -0.00179
Tl2 -0.00115 -0.00006 -0.00035
Tl3 0.00194 -0.00135 -0.00113
Tl4 -0.00665 -0.00355 -0.00043
Tl5 0.00047 0.00579 -0.00060
Tl6 0.00343 -0.00284 -0.00008
Tl7 -0.00762 -0.00645 0.00932
Tl8 0.00315 0.00154 0.00259

Zn2 moved by 0.00002 0.01500 0.00000
O1 -0.00088 0.00306 -0.00294
O2 0.00336 0.00088 -0.00134
O3 0.00036 0.00054 0.00223
O4 -0.00143 0.00014 0.00176
O5 -0.01342 0.01096 0.01884
O6 -0.00267 0.01060 -0.00168
O7 0.01524 0.00388 -0.00267
O8 0.00330 0.00173 -0.00042
O9 -0.00038 -0.00032 -0.00041
O10 -0.00084 0.00100 0.00272
O11 -0.00193 0.00048 0.00175
O12 0.00006 -0.00069 0.00051
O13 -0.00323 -0.00180 -0.00430
O14 0.00010 0.00000 0.00174
O15 -0.00003 0.00464 -0.00013
O16 -0.00019 0.00479 -0.00051
O17 0.00178 -0.00025 -0.00023
O18 0.00188 -0.00318 0.00096
O19 -0.00801 0.00230 -0.00374
O20 0.00265 -0.00569 0.00260
O21 0.00481 0.05301 0.01580
O22 -0.00683 0.04609 -0.01568
O23 0.00062 -0.00851 0.00068
O24 -0.00152 -0.00884 0.00201
O25 -0.00033 -0.00100 0.00216
O26 0.00210 0.00032 0.00324
O27 0.00129 0.00035 0.00646
O28 0.00095 -0.00050 -0.00368
O29 0.00074 -0.00005 0.00365
O30 -0.00057 0.00062 0.00091
O31 0.00045 -0.00002 -0.00010
O32 -0.00059 -0.00008 -0.00141
O33 0.00006 -0.00309 -0.00080
O34 -0.00012 -0.00414 0.00074
O35 0.00342 0.00157 -0.00071
O36 0.00124 0.00116 -0.00174
Zn1 -0.01221 -0.00980 0.00893
Zn2 0.01570 -0.14641 -0.01653
Zn3 -0.01534 0.00280 0.00241
Zn4 -0.00062 -0.00225 0.00012
Zn5 -0.00662 0.00220 0.00527
Zn6 0.00018 0.00412 -0.00271
Zn7 0.01062 0.00733 -0.00614
Zn8 -0.00159 -0.00438 -0.00474
Ce1 -0.00015 0.00035 -0.00117
Ce2 0.00024 -0.00036 -0.00088
Ce3 0.01732 0.00248 -0.01979
Ce4 -0.00344 -0.00935 0.00345
Ce5 0.00494 -0.00011 0.00630
Ce6 -0.01790 0.00826 0.01353
Ce7 -0.00016 -0.00329 -0.00175
Ce8 0.00012 0.00307 -0.00228
Ce9 0.02024 0.00392 0.01308
Ce10 -0.00248 -0.00159 -0.00052
Ce11 0.00225 0.00577 -0.00249
Ce12 -0.01564 0.00963 -0.01952
Tl1 -0.00335 -0.00229 -0.00256
Tl2 -0.00095 -0.00078 0.00021
Tl3 0.00181 -0.00125 -0.00126
Tl4 -0.00039 -0.00197 0.00498
Tl5 0.00124 0.00655 -0.00032
Tl6 0.00006 0.01512 0.00038
Tl7 0.00390 0.00110 -0.00193
Tl8 0.00075 0.00100 -0.00026

Zn2 moved by -0.00002 -0.01500 0.00000
O1 0.00026 0.00269 0.00023
O2 0.00330 0.00111 -0.00131
O3 -0.00093 -0.00216 0.00276
O4 0.00263 -0.00010 -0.00216
O5 0.01692 -0.01017 -0.01828
O6 0.00184 -0.00953 -0.00080
O7 0.00650 -0.00032 -0.00110
O8 0.00356 0.00167 0.00023
O9 0.00071 -0.00025 0.00417
O10 -0.00072 0.00092 -0.00174
O11 -0.00191 0.00044 0.00173
O12 0.00006 -0.00082 0.00092
O13 -0.00328 -0.00165 -0.00407
O14 0.00003 0.00009 0.00193
O15 -0.00029 -0.00440 0.00022
O16 0.00019 -0.00700 0.00131
O17 0.00178 -0.00031 -0.00068
O18 0.00165 -0.00275 0.00127
O19 -0.00784 0.00252 -0.00317
O20 0.00252 -0.00574 0.00315
O21 -0.00574 -0.04592 -0.01324
O22 0.00988 -0.05219 0.02306
O23 0.00285 0.00688 0.00089
O24 -0.00137 0.01154 0.00099
O25 0.00210 0.00064 0.00153
O26 0.00220 0.00010 0.00359
O27 0.00118 -0.00014 -0.00485
O28 -0.00101 0.00025 0.00862
O29 0.00074 -0.00018 0.00419
O30 -0.00052 0.00079 0.00127
O31 0.00043 -0.00002 0.00118
O32 -0.00059 -0.00001 -0.00075
O33 0.00014 0.00514 0.00026
O34 0.00002 0.00434 0.00013
O35 0.00337 0.00147 -0.00025
O36 0.00000 -0.00027 -0.00379
Zn1 -0.00936 -0.00427 0.00914
Zn2 -0.01575 0.14802 0.01268
Zn3 -0.01532 0.00278 0.00203
Zn4 -0.00054 -0.00202 -0.00090
Zn5 0.00741 -0.00212 -0.00534
Zn6 -0.00062 0.00058 -0.00129
Zn7 0.01025 0.00712 -0.00566
Zn8 -0.00180 -0.00292 -0.00526
Ce1 -0.00064 -0.00232 -0.00155
Ce2 -0.00025 0.00243 -0.00167
Ce3 -0.02612 -0.00535 0.01528
Ce4 -0.00324 -0.00933 0.00288
Ce5 0.00482 -0.00031 0.00599
Ce6 0.01950 -0.00519 -0.01455
Ce7 0.00030 0.00394 -0.00296
Ce8 0.00060 -0.00361 -0.00278
Ce9 -0.02012 -0.01155 -0.01726
Ce10 -0.00228 -0.00144 -0.00138
Ce11 0.00212 0.00595 -0.00355
Ce12 0.01957 -0.00006 0.00686
Tl1 -0.00292 -0.00229 -0.00269
Tl2 0.00098 0.00128 0.00251
Tl3 0.00190 -0.00164 -0.00176
Tl4 -0.00764 -0.00232 0.00073
Tl5 0.00082 0.00573 -0.00114
Tl6 0.00307 -0.02070 -0.00108
Tl7 -0.00575 0.00113 0.00904
Tl8 0.00030 0.00170 -0.00363

Zn2 moved by 0.00243 0.00180 0.01469
O1 -0.00010 0.00287 -0.00326
O2 0.00388 0.00130 -0.00414
O3 0.00420 0.00069 0.00484
O4 0.00045 -0.00012 0.00399
O5 -0.03362 0.01774 0.07246
O6 -0.03364 0.00140 0.02042
O7 0.00994 0.00162 0.00664
O8 0.00345 0.00157 -0.00229
O9 0.00016 -0.00043 0.00042
O10 -0.00039 0.00102 -0.00092
O11 -0.00205 0.00046 -0.00071
O12 0.00018 -0.00070 -0.00188
O13 -0.00303 -0.00182 -0.00672
O14 0.00037 0.00017 -0.00054
O15 0.00184 0.00011 -0.00215
O16 -0.00162 -0.00054 -0.00306
O17 0.00175 -0.00020 -0.00301
O18 0.00289 -0.00376 -0.00199
O19 -0.00776 0.00274 -0.00657
O20 0.00274 -0.00565 0.00035
O21 0.00688 0.02774 0.01746
O22 0.00701 -0.01572 0.01439
O23 0.00349 -0.00084 0.00524
O24 -0.00432 0.00007 0.00510
O25 0.00033 -0.00163 0.00620
O26 0.00228 0.00004 0.00126
O27 0.00104 0.00076 -0.00226
O28 0.00018 -0.00094 -0.00120
O29 0.00066 -0.00019 0.00109
O30 -0.00076 0.00067 -0.00115
O31 0.00054 -0.00018 -0.00208
O32 -0.00062 -0.00012 -0.00338
O33 -0.00045 0.00066 -0.00223
O34 0.00057 0.00013 -0.00154
O35 0.00346 0.00139 -0.00321
O36 0.00034 0.00039 -0.00469
Zn1 -0.01059 -0.00735 0.00321
Zn2 0.06901 -0.02807 -0.15025
Zn3 -0.01533 0.00317 0.00499
Zn4 -0.00052 -0.00225 0.00213
Zn5 -0.01214 0.00605 -0.00834
Zn6 -0.00050 0.00336 -0.00769
Zn7 0.01027 0.00712 -0.00384
Zn8 -0.00251 -0.00396 -0.00423
Ce1 -0.00032 -0.00090 0.00274
Ce2 0.00016 0.00098 0.00336
Ce3 -0.01878 -0.00811 0.00545
Ce4 -0.00327 -0.00939 0.00827
Ce5 0.00427 -0.00050 0.01095
Ce6 -0.01343 0.00814 0.00623
Ce7 -0.00014 0.00037 0.00465
Ce8 0.00020 -0.00020 0.00268
Ce9 0.01387 0.00263 0.00574
Ce10 -0.00276 -0.00145 0.00376
Ce11 0.00233 0.00541 0.00185
Ce12 0.01395 -0.00005 -0.00086
Tl1 -0.00369 -0.00229 -0.00033
Tl2 0.00068 -0.00002 0.00198
Tl3 0.00213 -0.00095 0.00065
Tl4 0.00022 -0.00059 0.00275
Tl5 0.00073 0.00621 -0.00032
Tl6 0.00100 0.00024 -0.00979
Tl7 -0.00755 -0.01008 0.00484
Tl8 0.00242 0.00166 0.00865

Zn2 moved by -0.00243 -0.00180 -0.01469
O1 -0.00051 0.00288 0.00055
O2 0.00278 0.00070 0.00149
O3 -0.00477 -0.00232 0.00017
O4 0.00080 0.00013 -0.00440
O5 0.04171 -0.01877 -0.07768
O6 0.03273 -0.00031 -0.02344
O7 0.01186 0.00196 -0.01044
O8 0.00341 0.00182 0.00209
O9 0.00018 -0.00014 0.00336
O10 -0.00115 0.00090 0.00190
O11 -0.00180 0.00046 0.00418
O12 -0.00005 -0.00081 0.00330
O13 -0.00349 -0.00164 -0.00165
O14 -0.00024 -0.00007 0.00422
O15 -0.00217 0.00013 0.00218
O16 0.00162 -0.00168 0.00387
O17 0.00181 -0.00035 0.00210
O18 0.00062 -0.00217 0.00420
O19 -0.00809 0.00208 -0.00035
O20 0.00243 -0.00577 0.00541
O21 -0.00858 -0.02460 -0.01776
O22 -0.00453 0.01400 -0.01056
O23 -0.00004 -0.00080 -0.00363
O24 0.00144 0.00261 -0.00210
O25 0.00147 0.00128 -0.00252
O26 0.00202 0.00038 0.00557
O27 0.00141 -0.00054 0.00389
O28 -0.00025 0.00069 0.00616
O29 0.00083 -0.00004 0.00674
O30 -0.00033 0.00075 0.00333
O31 0.00035 0.00014 0.00315
O32 -0.00057 0.00003 0.00122
O33 0.00065 0.00139 0.00172
O34 -0.00066 0.00007 0.00240
O35 0.00332 0.00166 0.00225
O36 0.00090 0.00049 -0.00085
Zn1 -0.01105 -0.00669 0.01484
Zn2 -0.07218 0.03097 0.15953
Zn3 -0.01532 0.00241 -0.00055
Zn4 -0.00064 -0.00202 -0.00290
Zn5 0.01289 -0.00602 0.00834
Zn6 0.00005 0.00134 0.00370
Zn7 0.01060 0.00733 -0.00796
Zn8 -0.00089 -0.00334 -0.00577
Ce1 -0.00048 -0.00108 -0.00546
Ce2 -0.00018 0.00109 -0.00590
Ce3 0.01004 0.00503 -0.01005
Ce4 -0.00341 -0.00930 -0.00194
Ce5 0.00549 0.00007 0.00135
Ce6 0.01506 -0.00489 -0.00732
Ce7 0.00029 0.00028 -0.00932
Ce8 0.00053 -0.00035 -0.00774
Ce9 -0.01382 -0.01024 -0.01001
Ce10 -0.00199 -0.00158 -0.00565
Ce11 0.00203 0.00632 -0.00789
Ce12 -0.01009 0.00958 -0.01190
Tl1 -0.00257 -0.00229 -0.00492
Tl2 -0.00065 0.00055 0.00075
Tl3 0.00159 -0.00194 -0.00367
Tl4 -0.00827 -0.00375 0.00296
Tl5 0.00132 0.00606 -0.00115
Tl6 0.00212 -0.00571 0.00910
Tl7 0.00572 0.01245 0.00229
Tl8 -0.00133 0.00103 -0.01271

Zn3 moved by 0.01500 0.00000 0.00004
O1 -0.00350 0.00399 -0.00505
O2 0.00548 0.00204 -0.00286
O3 -0.00043 -0.00107 0.00254
O4 0.00063 0.00002 -0.00021
O5 0.00283 -0.00002 0.00052
O6 -0.00063 0.00054 -0.00116
O7 0.01099 0.00172 -0.00197
O8 0.04781 0.00088 -0.00901
O9 0.00022 -0.00037 0.00169
O10 -0.00073 0.00105 0.00032
O11 0.00116 0.00070 0.00084
O12 0.00116 -0.00098 0.00552
O13 0.00936 0.00556 -0.00424
O14 0.00039 0.00010 0.00290
O15 -0.00010 0.00012 0.00032
O16 -0.00011 -0.00111 0.00012
O17 -0.00218 0.00035 0.00009
O18 0.01241 0.00102 0.01304
O19 -0.00998 0.00085 -0.00318
O20 -0.01138 -0.00827 -0.00518
O21 -0.00101 0.00064 -0.00033
O22 0.00120 -0.00055 0.00199
O23 0.00160 -0.00075 0.00069
O24 -0.00135 0.00137 0.00134
O25 0.00030 -0.00069 0.00039
O26 -0.00452 -0.00167 0.00473
O27 0.00118 0.00020 0.00087
O28 -0.00008 -0.00020 0.00252
O29 0.00051 -0.00010 0.00063
O30 -0.00102 0.00062 -0.00071
O31 -0.00210 -0.00032 0.00094
O32 0.00165 -0.00025 -0.00238
O33 -0.00006 0.00103 -0.00053
O34 0.00007 0.00010 0.00036
O35 0.01725 -0.00645 0.00066
O36 0.00043 0.00000 -0.00308
Zn1 -0.01083 -0.00698 0.00893
Zn2 0.00086 0.00141 0.00155
Zn3 -0.10060 0.00176 0.01250
Zn4 0.01880 0.00004 0.00172
Zn5 0.00027 0.00039 0.00024
Zn6 -0.00019 0.00209 -0.00173
Zn7 0.01178 0.00818 -0.00610
Zn8 -0.00015 -0.00069 0.00080
Ce1 -0.00117 -0.00106 -0.00053
Ce2 -0.00245 0.00113 -0.00085
Ce3 -0.00438 -0.00155 -0.00223
Ce4 0.00321 0.00031 0.01445
Ce5 -0.00451 -0.02270 -0.00679
Ce6 0.00079 0.00163 -0.00052
Ce7 0.00234 0.00035 -0.00304
Ce8 0.00122 -0.00031 -0.00244
Ce9 0.00008 -0.00388 -0.00193
Ce10 -0.00798 0.01980 -0.01441
Ce11 0.01078 -0.00391 0.00805
Ce12 0.00197 0.00481 -0.00616
Tl1 -0.00556 -0.00300 -0.00435
Tl2 0.00045 0.00062 0.00191
Tl3 0.00845 0.00400 -0.00732
Tl4 -0.00333 -0.00218 0.00362
Tl5 0.00196 0.00160 0.00584
Tl6 0.00150 -0.00274 -0.00039
Tl7 -0.00105 0.00091 0.00349
Tl8 0.00028 -0.00023 -0.00731

Zn3 moved by -0.01500 0.00000 -0.00004
O1 0.00289 0.00178 0.00221
O2 0.00124 -0.00005 0.00022
O3 -0.00012 -0.00055 0.00249
O4 0.00061 -0.00003 -0.00018
O5 0.00109 0.00030 -0.00033
O6 -0.00066 0.00062 -0.00114
O7 0.01077 0.00190 -0.00180
O8 -0.03630 0.00200 0.00623
O9 0.00012 -0.00020 0.00207
O10 -0.00081 0.00088 0.00066
O11 -0.00503 0.00022 0.00259
O12 -0.00102 -0.00052 -0.00408
O13 -0.01573 -0.00919 -0.00427
O14 -0.00025 -0.00001 0.00077
O15 -0.00023 0.00012 -0.00027
O16 0.00012 -0.00111 0.00068
O17 0.00579 -0.00089 -0.00099
O18 -0.00931 -0.00715 -0.01134
O19 -0.00587 0.00402 -0.00374
O20 0.01674 -0.00305 0.01121
O21 -0.00094 0.00063 -0.00019
O22 0.00131 -0.00060 0.00201
O23 0.00185 -0.00088 0.00093
O24 -0.00153 0.00132 0.00168
O25 0.00147 0.00034 0.00331
O26 0.00883 0.00201 0.00215
O27 0.00127 0.00000 0.00076
O28 0.00001 -0.00003 0.00245
O29 0.00096 -0.00013 0.00725
O30 -0.00007 0.00079 0.00289
O31 0.00301 0.00027 0.00015
O32 -0.00285 0.00015 0.00021
O33 0.00025 0.00102 0.00001
O34 -0.00016 0.00011 0.00049
O35 -0.01032 0.00946 -0.00162
O36 0.00082 0.00087 -0.00247
Zn1 -0.01082 -0.00706 0.00909
Zn2 0.00075 0.00143 0.00155
Zn3 0.06522 0.00472 -0.00492
Zn4 -0.01981 -0.00424 -0.00242
Zn5 0.00046 -0.00038 -0.00030
Zn6 -0.00025 0.00262 -0.00228
Zn7 0.00905 0.00628 -0.00568
Zn8 -0.00331 -0.00657 -0.01075
Ce1 0.00038 -0.00091 -0.00216
Ce2 0.00244 0.00094 -0.00168
Ce3 -0.00429 -0.00143 -0.00236
Ce4 -0.00971 -0.01925 -0.00825
Ce5 0.01405 0.02217 0.01913
Ce6 0.00094 0.00151 -0.00059
Ce7 -0.00221 0.00031 -0.00167
Ce8 -0.00050 -0.00024 -0.00262
Ce9 -0.00008 -0.00379 -0.00235
Ce10 0.00306 -0.02268 0.01243
Ce11 -0.00628 0.01590 -0.01426
Ce12 0.00186 0.00475 -0.00658
Tl1 -0.00071 -0.00161 -0.00095
Tl2 -0.00041 -0.00009 0.00081
Tl3 -0.00478 -0.00705 0.00443
Tl4 -0.00467 -0.00212 0.00212
Tl5 0.00002 0.01067 -0.00729
Tl6 0.00161 -0.00275 -0.00032
Tl7 -0.00083 0.00141 0.00363
Tl8 0.00085 0.00293 0.00339

Zn3 moved by 0.00002 0.01500 0.00000
O1 -0.00202 0.00498 -0.00097
O2 0.00314 -0.00881 -0.00008
O3 -0.00084 -0.00102 0.00185
O4 0.00065 -0.00003 -0.00036
O5 0.00146 -0.00018 -0.00132
O6 -0.00065 0.00066 -0.00132
O7 0.01082 0.00201 -0.00217
O8 -0.00182 0.01396 0.00275
O9 0.00016 -0.00025 0.00213
O10 -0.00076 0.00092 -0.00008
O11 -0.00225 -0.00023 -0.00397
O12 0.00011 0.00304 -0.00003
O13 0.00850 0.05042 0.00977
O14 0.00011 -0.00386 0.00198
O15 -0.00018 0.00017 -0.00018
O16 0.00002 -0.00104 0.00026
O17 0.00187 -0.00033 -0.00273
O18 0.00681 0.00768 0.03038
O19 -0.01051 0.00020 -0.00108
O20 0.00259 0.00374 0.00392
O21 -0.00099 0.00051 -0.00042
O22 0.00130 -0.00047 0.00174
O23 0.00181 -0.00092 0.00075
O24 -0.00153 0.00125 0.00151
O25 0.00130 0.00045 0.00358
O26 0.00309 0.00081 0.00192
O27 0.00123 0.00004 0.00048
O28 -0.00003 -0.00009 0.00247
O29 0.00065 0.00445 0.00402
O30 -0.00039 -0.00521 0.00136
O31 0.00061 0.00016 0.00236
O32 -0.00075 -0.00011 0.00443
O33 0.00012 0.00094 -0.00034
O34 -0.00006 0.00004 0.00035
O35 -0.01004 0.05611 -0.02178
O36 0.00008 -0.00088 -0.00304
Zn1 -0.01082 -0.00708 0.00924
Zn2 0.00059 0.00143 0.00198
Zn3 -0.01514 -0.15872 -0.02347
Zn4 -0.00042 -0.00423 -0.00092
Zn5 0.00085 -0.00047 0.00067
Zn6 -0.00028 0.00267 -0.00204
Zn7 0.01118 0.00954 -0.00634
Zn8 0.00263 -0.00247 -0.00110
Ce1 -0.00038 0.00255 -0.00128
Ce2 0.00023 -0.00214 -0.00077
Ce3 -0.00448 -0.00150 -0.00190
Ce4 0.01504 -0.00750 0.01458
Ce5 -0.01616 0.00866 0.02596
Ce6 0.00094 0.00159 -0.00039
Ce7 -0.00015 -0.00094 -0.00190
Ce8 0.00031 0.00100 -0.00232
Ce9 -0.00007 -0.00379 -0.00199
Ce10 0.01958 0.00335 -0.01962
Ce11 -0.01659 0.00480 -0.01584
Ce12 0.00198 0.00476 -0.00595
Tl1 -0.00218 0.01523 -0.00096
Tl2 0.00004 0.00061 0.00168
Tl3 0.00887 -0.00091 -0.00731
Tl4 -0.00422 -0.00246 0.00297
Tl5 -0.00199 0.00562 -0.00795
Tl6 0.00159 -0.00276 -0.00030
Tl7 -0.00087 0.00167 0.00393
Tl8 -0.00372 0.00226 0.00329

Zn3 moved by -0.00002 -0.01500 0.00000
O1 0.00143 0.00074 -0.00172
O2 0.00353 0.01081 -0.00252
O3 0.00027 -0.00060 0.00317
O4 0.00060 0.00003 -0.00004
O5 0.00247 0.00045 0.00150
O6 -0.00064 0.00050 -0.00100
O7 0.01095 0.00161 -0.00162
O8 0.00831 -0.01048 -0.00278
O9 0.00019 -0.00031 0.00162
O10 -0.00077 0.00101 0.00105
O11 -0.00159 0.00117 0.00745
O12 0.00001 -0.00455 0.00142
O13 -0.01670 -0.06009 -0.02135
O14 0.00002 0.00397 0.00169
O15 -0.00015 0.00007 0.00022
O16 -0.00001 -0.00117 0.00053
O17 0.00170 -0.00023 0.00180
O18 -0.00326 -0.01427 -0.02835
O19 -0.00533 0.00462 -0.00583
O20 0.00253 -0.01518 0.00178
O21 -0.00097 0.00076 -0.00011
O22 0.00121 -0.00068 0.00224
O23 0.00164 -0.00071 0.00086
O24 -0.00135 0.00143 0.00149
O25 0.00046 -0.00081 0.00007
O26 0.00120 -0.00036 0.00493
O27 0.00123 0.00016 0.00114
O28 -0.00004 -0.00014 0.00248
O29 0.00085 -0.00468 0.00380
O30 -0.00070 0.00663 0.00081
O31 0.00027 -0.00019 -0.00130
O32 -0.00044 0.00001 -0.00658
O33 0.00008 0.00111 -0.00020
O34 -0.00003 0.00016 0.00050
O35 0.01533 -0.04789 0.01745
O36 0.00115 0.00176 -0.00251
Zn1 -0.01083 -0.00696 0.00880
Zn2 0.00102 0.00141 0.00113
Zn3 -0.01204 0.16586 0.03489
Zn4 -0.00078 -0.00007 0.00010
Zn5 -0.00012 0.00049 -0.00071
Zn6 -0.00016 0.00203 -0.00195
Zn7 0.00970 0.00491 -0.00547
Zn8 -0.00600 -0.00486 -0.00889
Ce1 -0.00042 -0.00453 -0.00141
Ce2 -0.00024 0.00422 -0.00175
Ce3 -0.00419 -0.00147 -0.00267
Ce4 -0.02181 -0.01118 -0.00828
Ce5 0.02610 -0.00908 -0.01385
Ce6 0.00080 0.00154 -0.00070
Ce7 0.00029 0.00159 -0.00277
Ce8 0.00042 -0.00154 -0.00272
Ce9 0.00006 -0.00388 -0.00226
Ce10 -0.02414 -0.00643 0.01751
Ce11 0.02088 0.00690 0.00978
Ce12 0.00184 0.00481 -0.00677
Tl1 -0.00409 -0.01968 -0.00429
Tl2 0.00000 -0.00008 0.00105
Tl3 -0.00525 -0.00194 0.00435
Tl4 -0.00377 -0.00184 0.00275
Tl5 0.00407 0.00672 0.00653
Tl6 0.00152 -0.00273 -0.00040
Tl7 -0.00100 0.00065 0.00319
Tl8 0.00475 0.00040 -0.00720

Zn3 moved by 0.00243 0.00180 0.01469
O1 -0.00575 0.00476 0.00264
O2 0.00433 -0.00045 0.00449
O3 -0.00173 -0.00182 -0.00203
O4 0.00084 -0.00017 -0.00280
O5 0.00277 -0.00001 -0.00402
O6 -0.00080 0.00054 -0.00361
O7 0.01151 0.00246 -0.00575
O8 -0.01347 0.00416 0.01628
O9 0.00024 -0.00011 -0.00089
O10 -0.00080 0.00081 -0.00224
O11 -0.00242 -0.00065 -0.00173
O12 0.00142 -0.00052 -0.00292
O13 0.00580 0.03235 0.01653
O14 0.00057 0.00002 -0.00011
O15 -0.00002 0.00016 -0.00278
O16 -0.00013 -0.00113 -0.00232
O17 0.00233 -0.00074 -0.00239
O18 0.01659 0.02505 0.09879
O19 -0.00938 0.00123 0.00576
O20 -0.00178 -0.00596 0.00648
O21 -0.00107 0.00030 -0.00293
O22 0.00161 -0.00041 -0.00068
O23 0.00150 -0.00087 -0.00182
O24 -0.00138 0.00155 -0.00095
O25 0.00099 -0.00015 -0.00116
O26 0.00190 0.00246 0.00690
O27 0.00125 -0.00012 -0.00175
O28 -0.00003 0.00005 -0.00007
O29 -0.00008 -0.00022 0.00096
O30 -0.00121 0.00095 -0.00080
O31 0.00057 0.00031 -0.00125
O32 -0.00074 0.00090 -0.00428
O33 -0.00013 0.00103 -0.00283
O34 0.00014 0.00014 -0.00211
O35 0.00912 -0.01443 0.01553
O36 -0.00120 -0.00161 0.00108
Zn1 -0.01066 -0.00689 0.01200
Zn2 -0.00007 0.00161 0.00449
Zn3 -0.02064 -0.04635 -0.18603
Zn4 0.00143 -0.00341 -0.01020
Zn5 0.00079 -0.00028 0.00421
Zn6 -0.00017 0.00170 0.00073
Zn7 0.01104 0.00734 -0.01186
Zn8 0.01273 0.00292 0.00129
Ce1 -0.00033 -0.00096 0.00405
Ce2 0.00029 0.00100 0.00566
Ce3 -0.00502 -0.00142 0.00281
Ce4 0.00848 -0.00115 0.00861
Ce5 -0.00809 0.01435 0.01857
Ce6 0.00080 0.00155 0.00449
Ce7 -0.00023 0.00043 0.00291
Ce8 0.00022 -0.00032 0.00187
Ce9 -0.00002 -0.00438 0.00296
Ce10 -0.01488 -0.01369 0.00777
Ce11 0.01284 -0.00053 0.00416
Ce12 0.00172 0.00467 -0.00083
Tl1 -0.00374 0.00059 -0.01233
Tl2 -0.00054 0.00049 0.00181
Tl3 0.00010 -0.00408 -0.01094
Tl4 -0.00361 -0.00266 0.00422
Tl5 0.00914 -0.00756 0.00701
Tl6 0.00166 -0.00276 0.00173
Tl7 -0.00129 0.00222 0.00461
Tl8 -0.01334 0.00756 0.00509

Zn3 moved by -0.00243 -0.00180 -0.01469
O1 0.00508 0.00102 -0.00536
O2 0.00233 0.00245 -0.00712
O3 0.00117 0.00020 0.00705
O4 0.00041 0.00016 0.00240
O5 0.00114 0.00030 0.00422
O6 -0.00049 0.00062 0.00129
O7 0.01025 0.00116 0.00196
O8 0.02057 -0.00079 -0.01637
O9 0.00010 -0.00046 0.00465
O10 -0.00074 0.00112 0.00322
O11 -0.00143 0.00159 0.00521
O12 -0.00132 -0.00099 0.00434
O13 -0.01267 -0.03765 -0.02501
O14 -0.00044 0.00008 0.00377
O15 -0.00032 0.00008 0.00283
O16 0.00013 -0.00108 0.00312
O17 0.00124 0.00019 0.00146
O18 -0.01177 -0.02789 -0.08649
O19 -0.00647 0.00359 -0.01266
O20 0.00686 -0.00550 -0.00077
O21 -0.00088 0.00097 0.00240
O22 0.00090 -0.00073 0.00467
O23 0.00196 -0.00076 0.00344
O24 -0.00151 0.00113 0.00396
O25 0.00079 -0.00021 0.00484
O26 0.00240 -0.00203 -0.00005
O27 0.00121 0.00032 0.00336
O28 -0.00005 -0.00028 0.00502
O29 0.00158 -0.00002 0.00688
O30 0.00012 0.00047 0.00296
O31 0.00032 -0.00035 0.00231
O32 -0.00045 -0.00100 0.00211
O33 0.00032 0.00103 0.00229
O34 -0.00024 0.00006 0.00296
O35 -0.00238 0.01801 -0.01633
O36 0.00241 0.00247 -0.00663
Zn1 -0.01099 -0.00716 0.00603
Zn2 0.00169 0.00123 -0.00138
Zn3 -0.01130 0.05034 0.17999
Zn4 -0.00262 -0.00087 0.00937
Zn5 -0.00006 0.00029 -0.00426
Zn6 -0.00027 0.00301 -0.00473
Zn7 0.00982 0.00710 0.00005
Zn8 -0.01600 -0.01013 -0.01112
Ce1 -0.00047 -0.00102 -0.00674
Ce2 -0.00031 0.00107 -0.00821
Ce3 -0.00365 -0.00156 -0.00738
Ce4 -0.01525 -0.01760 -0.00232
Ce5 0.01807 -0.01492 -0.00632
Ce6 0.00094 0.00159 -0.00558
Ce7 0.00038 0.00023 -0.00759
Ce8 0.00051 -0.00023 -0.00692
Ce9 0.00002 -0.00329 -0.00723
Ce10 0.01027 0.01073 -0.00964
Ce11 -0.00852 0.01232 -0.01018
Ce12 0.00211 0.00490 -0.01190
Tl1 -0.00252 -0.00518 0.00702
Tl2 0.00057 0.00004 0.00093
Tl3 0.00363 0.00120 0.00785
Tl4 -0.00438 -0.00165 0.00151
Tl5 -0.00694 0.01957 -0.00832
Tl6 0.00146 -0.00273 -0.00243
Tl7 -0.00059 0.00009 0.00251
Tl8 0.01424 -0.00477 -0.00889

Zn4 moved by 0.01500 0.00000 0.00004
O1 0.00314 0.00867 -0.01987
O2 0.00370 -0.00074 0.00091
O3 0.00013 -0.00017 0.00346
O4 0.00057 0.00004 -0.00007
O5 0.00106 0.00025 -0.00132
O6 -0.00058 0.00076 -0.00087
O7 0.01062 0.00183 -0.00172
O8 0.06107 0.01706 0.02787
O9 0.00009 -0.00026 0.00204
O10 -0.00084 0.00094 0.00060
O11 -0.00631 0.00040 0.00150
O12 -0.00034 -0.00033 -0.00479
O13 -0.01409 -0.00262 -0.00466
O14 0.00019 -0.00008 0.00007
O15 -0.00012 0.00011 -0.00019
O16 0.00002 -0.00111 0.00094
O17 0.00760 -0.00040 -0.00043
O18 -0.00248 -0.00227 0.00389
O19 -0.00557 0.00570 -0.00563
O20 0.07638 -0.02300 -0.02791
O21 -0.00089 0.00056 -0.00020
O22 0.00142 -0.00055 0.00202
O23 0.00185 -0.00099 0.00106
O24 -0.00150 0.00133 0.00173
O25 0.00130 0.00010 0.00279
O26 0.01336 0.00618 0.00129
O27 0.00131 0.00008 0.00096
O28 0.00004 -0.00010 0.00266
O29 0.00024 -0.00001 0.00937
O30 -0.00053 0.00066 0.00336
O31 0.00426 0.00006 0.00097
O32 -0.00385 -0.00014 -0.00080
O33 0.00009 0.00102 0.00007
O34 -0.00003 0.00011 0.00049
O35 -0.00685 0.00239 -0.00102
O36 0.00166 0.00190 -0.00239
Zn1 -0.01071 -0.00715 0.00879
Zn2 0.00047 0.00138 0.00169
Zn3 0.00387 0.00292 0.00102
Zn4 -0.17937 -0.00338 0.02805
Zn5 0.00081 -0.00028 -0.00033
Zn6 -0.00017 0.00258 -0.00223
Zn7 0.00687 0.00644 -0.00503
Zn8 0.00092 -0.00915 -0.01446
Ce1 0.00075 -0.00086 -0.00169
Ce2 0.00323 0.00093 -0.00150
Ce3 -0.00440 -0.00141 -0.00261
Ce4 0.00175 -0.02647 -0.00892
Ce5 0.01032 0.01765 0.01832
Ce6 0.00082 0.00149 -0.00075
Ce7 -0.00314 0.00021 -0.00263
Ce8 -0.00090 -0.00016 -0.00298
Ce9 0.00003 -0.00372 -0.00251
Ce10 0.00191 -0.02037 0.01407
Ce11 0.01014 0.02508 -0.02195
Ce12 0.00194 0.00471 -0.00674
Tl1 -0.00151 -0.00230 -0.00303
Tl2 -0.00082 -0.00024 0.00081
Tl3 0.00804 -0.01258 0.00822
Tl4 -0.00462 -0.00197 0.00171
Tl5 0.00271 0.00914 -0.00495
Tl6 0.00150 -0.00266 -0.00043
Tl7 -0.00065 0.00134 0.00344
Tl8 0.00409 0.00130 0.00055

Zn4 moved by -0.01500 0.00000 -0.00004
O1 -0.00322 -0.00253 0.01611
O2 0.00293 0.00276 -0.00354
O3 -0.00071 -0.00145 0.00155
O4 0.00067 -0.00004 -0.00033
O5 0.00287 0.00003 0.00148
O6 -0.00071 0.00040 -0.00145
O7 0.01115 0.00179 -0.00207
O8 -0.05940 -0.01534 -0.03206
O9 0.00025 -0.00030 0.00171
O10 -0.00070 0.00099 0.00037
O11 0.00247 0.00052 0.00197
O12 0.00048 -0.00119 0.00622
O13 0.00760 -0.00083 -0.00366
O14 -0.00007 0.00018 0.00360
O15 -0.00022 0.00012 0.00023
O16 -0.00001 -0.00111 -0.00015
O17 -0.00404 -0.00015 -0.00048
O18 0.00603 -0.00367 -0.00171
O19 -0.01023 -0.00086 -0.00128
O20 -0.06497 0.00969 0.02957
O21 -0.00106 0.00071 -0.00034
O22 0.00109 -0.00059 0.00197
O23 0.00161 -0.00064 0.00055
O24 -0.00139 0.00136 0.00128
O25 0.00046 -0.00046 0.00088
O26 -0.00917 -0.00621 0.00580
O27 0.00115 0.00012 0.00066
O28 -0.00012 -0.00013 0.00229
O29 0.00124 -0.00024 -0.00154
O30 -0.00055 0.00077 -0.00120
O31 -0.00338 -0.00012 0.00007
O32 0.00267 0.00005 -0.00137
O33 0.00011 0.00103 -0.00061
O34 -0.00007 0.00009 0.00036
O35 0.01365 0.00063 0.00013
O36 -0.00045 -0.00099 -0.00312
Zn1 -0.01094 -0.00689 0.00924
Zn2 0.00114 0.00146 0.00143
Zn3 -0.03477 0.00261 0.00336
Zn4 0.17684 0.00278 -0.01977
Zn5 -0.00007 0.00029 0.00029
Zn6 -0.00027 0.00212 -0.00177
Zn7 0.01402 0.00794 -0.00679
Zn8 -0.00421 0.00192 0.00453
Ce1 -0.00155 -0.00112 -0.00100
Ce2 -0.00326 0.00115 -0.00102
Ce3 -0.00428 -0.00157 -0.00196
Ce4 -0.00841 0.00773 0.01520
Ce5 -0.00057 -0.01813 -0.00609
Ce6 0.00092 0.00165 -0.00033
Ce7 0.00329 0.00046 -0.00204
Ce8 0.00163 -0.00040 -0.00205
Ce9 -0.00004 -0.00395 -0.00174
Ce10 -0.00655 0.01745 -0.01612
Ce11 -0.00585 -0.01322 0.01578
Ce12 0.00189 0.00485 -0.00598
Tl1 -0.00475 -0.00228 -0.00223
Tl2 0.00084 0.00076 0.00191
Tl3 -0.00434 0.00953 -0.01112
Tl4 -0.00338 -0.00233 0.00400
Tl5 -0.00063 0.00310 0.00353
Tl6 0.00162 -0.00283 -0.00027
Tl7 -0.00123 0.00098 0.00369
Tl8 -0.00307 0.00141 -0.00446

Zn4 moved by 0.00002 0.01500 0.00000
O1 0.00622 0.01303 -0.02816
O2 0.00680 -0.00491 -0.00094
O3 -0.00080 0.00017 0.00325
O4 0.00060 0.00004 0.00015
O5 0.00144 0.00007 -0.00054
O6 -0.00064 0.00074 -0.00086
O7 0.01071 0.00181 -0.00152
O8 0.01244 0.01363 0.00313
O9 0.00015 -0.00019 0.00225
O10 -0.00077 0.00087 0.00066
O11 -0.00200 -0.00003 0.00035
O12 0.00038 0.00117 -0.00054
O13 -0.00315 -0.00393 -0.00477
O14 0.00042 -0.00187 0.00260
O15 -0.00003 0.00015 0.00026
O16 -0.00011 -0.00107 0.00067
O17 0.00162 -0.00138 -0.00293
O18 0.00039 -0.00179 0.00186
O19 -0.00667 -0.00535 -0.00463
O20 -0.00635 0.00591 0.00508
O21 -0.00093 0.00048 0.00008
O22 0.00131 -0.00051 0.00228
O23 0.00178 -0.00100 0.00138
O24 -0.00143 0.00128 0.00198
O25 0.00109 -0.00008 0.00284
O26 0.00284 0.06274 -0.01532
O27 0.00124 -0.00003 0.00097
O28 -0.00002 -0.00007 0.00324
O29 0.00043 0.00265 0.00350
O30 -0.00122 -0.00288 0.00202
O31 0.00082 0.00126 0.00597
O32 -0.00075 0.00026 0.00022
O33 -0.00001 0.00098 0.00025
O34 0.00003 0.00006 0.00094
O35 0.00208 0.00447 -0.00285
O36 0.00255 -0.00184 -0.00760
Zn1 -0.01090 -0.00709 0.00862
Zn2 0.00069 0.00131 0.00147
Zn3 -0.01314 0.00071 0.00081
Zn4 -0.00435 -0.11065 0.05494
Zn5 0.00071 -0.00029 -0.00037
Zn6 -0.00021 0.00262 -0.00242
Zn7 0.00848 0.02617 -0.00181
Zn8 -0.00444 -0.00740 0.00055
Ce1 -0.00037 -0.00019 -0.00215
Ce2 0.00016 0.00032 -0.00131
Ce3 -0.00430 -0.00151 -0.00304
Ce4 -0.00755 -0.00195 0.01271
Ce5 0.00876 0.00936 0.01327
Ce6 0.00073 0.00159 -0.00132
Ce7 -0.00016 -0.00198 -0.00281
Ce8 0.00030 0.00198 -0.00435
Ce9 0.00014 -0.00374 -0.00293
Ce10 -0.02252 -0.00739 -0.01210
Ce11 0.02612 -0.00384 -0.01681
Ce12 0.00195 0.00481 -0.00703
Tl1 -0.00426 -0.00107 -0.00185
Tl2 0.00091 0.00090 0.00290
Tl3 -0.00864 0.00622 -0.00830
Tl4 -0.00453 -0.00183 0.00102
Tl5 0.00371 0.00862 -0.00439
Tl6 0.00144 -0.00268 -0.00078
Tl7 -0.00094 0.00139 0.00365
Tl8 0.00168 0.00060 -0.00134

Zn4 moved by -0.00002 -0.01500 0.00000
O1 -0.00671 -0.00686 0.02466
O2 -0.00009 0.00689 -0.00166
O3 0.00023 -0.00179 0.00174
O4 0.00064 -0.00005 -0.00055
O5 0.00250 0.00021 0.00073
O6 -0.00065 0.00042 -0.00144
O7 0.01106 0.00181 -0.00227
O8 -0.00537 -0.01003 -0.00320
O9 0.00019 -0.00038 0.00151
O10 -0.00077 0.00105 0.00031
O11 -0.00185 0.00094 0.00312
O12 -0.00026 -0.00268 0.00194
O13 -0.00339 0.00043 -0.00359
O14 -0.00030 0.00197 0.00107
O15 -0.00030 0.00009 -0.00021
O16 0.00011 -0.00115 0.00012
O17 0.00195 0.00082 0.00203
O18 0.00310 -0.00413 0.00040
O19 -0.00930 0.01015 -0.00222
O20 0.01126 -0.01707 0.00074
O21 -0.00103 0.00079 -0.00062
O22 0.00121 -0.00064 0.00171
O23 0.00167 -0.00063 0.00024
O24 -0.00146 0.00141 0.00103
O25 0.00067 -0.00028 0.00084
O26 0.00192 -0.05679 0.01856
O27 0.00121 0.00022 0.00066
O28 -0.00005 -0.00015 0.00171
O29 0.00106 -0.00289 0.00431
O30 0.00014 0.00431 0.00016
O31 0.00006 -0.00130 -0.00488
O32 -0.00044 -0.00035 -0.00237
O33 0.00021 0.00107 -0.00078
O34 -0.00013 0.00015 -0.00009
O35 0.00470 -0.00140 0.00190
O36 -0.00129 0.00273 0.00200
Zn1 -0.01074 -0.00696 0.00941
Zn2 0.00092 0.00153 0.00164
Zn3 -0.01748 0.00487 0.00361
Zn4 0.00257 0.09982 -0.05143
Zn5 0.00002 0.00030 0.00032
Zn6 -0.00024 0.00209 -0.00158
Zn7 0.01231 -0.01143 -0.00998
Zn8 0.00106 -0.00001 -0.01061
Ce1 -0.00043 -0.00179 -0.00054
Ce2 -0.00018 0.00175 -0.00121
Ce3 -0.00438 -0.00147 -0.00154
Ce4 0.00097 -0.01663 -0.00651
Ce5 0.00095 -0.00971 -0.00102
Ce6 0.00101 0.00155 0.00022
Ce7 0.00031 0.00263 -0.00186
Ce8 0.00043 -0.00253 -0.00071
Ce9 -0.00014 -0.00392 -0.00133
Ce10 0.01768 0.00426 0.01013
Ce11 -0.02164 0.01544 0.01071
Ce12 0.00188 0.00476 -0.00570
Tl1 -0.00202 -0.00352 -0.00340
Tl2 -0.00086 -0.00036 -0.00015
Tl3 0.01253 -0.00912 0.00541
Tl4 -0.00346 -0.00248 0.00469
Tl5 -0.00168 0.00368 0.00295
Tl6 0.00167 -0.00281 0.00007
Tl7 -0.00095 0.00093 0.00348
Tl8 -0.00065 0.00209 -0.00261

Zn4 moved by 0.00243 0.00180 0.01469
O1 -0.01558 -0.01427 0.10505
O2 0.00107 0.00088 0.00467
O3 0.00025 -0.00271 -0.00182
O4 0.00076 -0.00026 -0.00279
O5 0.00153 0.00098 -0.00295
O6 -0.00079 0.00002 -0.00396
O7 0.01165 0.00254 -0.00549
O8 0.04879 0.01584 0.02864
O9 0.00027 -0.00003 -0.00080
O10 -0.00078 0.00073 -0.00209
O11 -0.00296 -0.00004 -0.00036
O12 -0.00100 -0.00101 -0.00415
O13 -0.00660 -0.00658 0.00038
O14 -0.00013 0.00059 -0.00023
O15 -0.00022 0.00017 -0.00299
O16 0.00005 -0.00113 -0.00238
O17 0.00303 -0.00201 -0.00361
O18 0.00554 -0.00191 0.00707
O19 -0.00689 0.00195 0.00462
O20 -0.02623 0.00369 0.02086
O21 -0.00115 0.00062 -0.00296
O22 0.00136 -0.00048 -0.00079
O23 0.00162 -0.00047 -0.00215
O24 -0.00151 0.00152 -0.00121
O25 0.00182 0.00063 -0.00071
O26 0.00242 -0.03274 0.02695
O27 0.00122 -0.00011 -0.00215
O28 -0.00007 0.00005 -0.00055
O29 0.00180 -0.00091 0.00136
O30 -0.00043 0.00177 -0.00040
O31 0.00104 0.00166 -0.00314
O32 -0.00100 0.00039 -0.00344
O33 0.00027 0.00102 -0.00290
O34 -0.00016 0.00013 -0.00226
O35 0.00127 0.00651 0.00432
O36 0.00061 -0.00409 0.00034
Zn1 -0.01074 -0.00666 0.01194
Zn2 0.00039 0.00190 0.00408
Zn3 -0.00990 0.00206 -0.00820
Zn4 -0.00317 0.03806 -0.21624
Zn5 0.00006 -0.00002 0.00221
Zn6 -0.00017 0.00161 0.00050
Zn7 0.01167 0.00683 -0.01410
Zn8 -0.01758 0.00873 0.00508
Ce1 -0.00017 -0.00112 0.00335
Ce2 0.00062 0.00111 0.00438
Ce3 -0.00488 -0.00138 0.00343
Ce4 -0.00759 -0.00046 0.00544
Ce5 0.01164 0.01546 0.01391
Ce6 0.00098 0.00152 0.00476
Ce7 -0.00052 0.00081 0.00532
Ce8 0.00011 -0.00063 0.00283
Ce9 -0.00016 -0.00449 0.00314
Ce10 0.01013 -0.01952 0.01219
Ce11 -0.01028 -0.00337 0.00646
Ce12 0.00166 0.00477 -0.00074
Tl1 -0.00205 -0.00336 -0.00907
Tl2 0.00032 0.00102 0.00222
Tl3 0.01142 -0.01153 -0.00928
Tl4 -0.00185 -0.00305 0.01182
Tl5 -0.00680 -0.00072 0.00089
Tl6 0.00197 -0.00297 0.00203
Tl7 -0.00135 0.00108 0.00431
Tl8 0.00534 0.00124 -0.00054

Zn4 moved by -0.00243 -0.00180 -0.01469
O1 0.01304 0.01748 -0.09817
O2 0.00557 0.00111 -0.00729
O3 -0.00082 0.00109 0.00680
O4 0.00048 0.00025 0.00239
O5 0.00240 -0.00070 0.00311
O6 -0.00050 0.00115 0.00165
O7 0.01012 0.00108 0.00170
O8 -0.04554 -0.01335 -0.02999
O9 0.00007 -0.00054 0.00456
O10 -0.00076 0.00120 0.00306
O11 -0.00088 0.00096 0.00382
O12 0.00116 -0.00049 0.00558
O13 0.00009 0.00313 -0.00872
O14 0.00026 -0.00050 0.00390
O15 -0.00011 0.00006 0.00304
O16 -0.00005 -0.00109 0.00317
O17 0.00054 0.00146 0.00268
O18 -0.00199 -0.00400 -0.00481
O19 -0.00893 0.00284 -0.01153
O20 0.03172 -0.01502 -0.01453
O21 -0.00080 0.00064 0.00243
O22 0.00116 -0.00066 0.00479
O23 0.00184 -0.00117 0.00377
O24 -0.00138 0.00117 0.00422
O25 -0.00006 -0.00099 0.00441
O26 0.00207 0.03371 -0.01985
O27 0.00124 0.00031 0.00378
O28 -0.00001 -0.00028 0.00551
O29 -0.00034 0.00068 0.00648
O30 -0.00066 -0.00035 0.00256
O31 -0.00016 -0.00172 0.00422
O32 -0.00018 -0.00048 0.00128
O33 -0.00008 0.00103 0.00236
O34 0.00007 0.00008 0.00311
O35 0.00553 -0.00346 -0.00526
O36 0.00062 0.00494 -0.00586
Zn1 -0.01090 -0.00739 0.00610
Zn2 0.00121 0.00094 -0.00096
Zn3 -0.02077 0.00352 0.01264
Zn4 0.00727 -0.03974 0.20599
Zn5 0.00068 0.00003 -0.00224
Zn6 -0.00027 0.00310 -0.00450
Zn7 0.00921 0.00758 0.00228
Zn8 0.01392 -0.01586 -0.01488
Ce1 -0.00063 -0.00086 -0.00605
Ce2 -0.00064 0.00096 -0.00692
Ce3 -0.00379 -0.00160 -0.00803
Ce4 0.00092 -0.01824 0.00093
Ce5 -0.00192 -0.01591 -0.00160
Ce6 0.00076 0.00162 -0.00586
Ce7 0.00067 -0.00016 -0.01003
Ce8 0.00062 0.00009 -0.00788
Ce9 0.00016 -0.00318 -0.00741
Ce10 -0.01501 0.01668 -0.01417
Ce11 0.01477 0.01522 -0.01248
Ce12 0.00217 0.00479 -0.01199
Tl1 -0.00421 -0.00121 0.00379
Tl2 -0.00028 -0.00047 0.00052
Tl3 -0.00764 0.00855 0.00616
Tl4 -0.00616 -0.00128 -0.00609
Tl5 0.00881 0.01293 -0.00232
Tl6 0.00113 -0.00251 -0.00274
Tl7 -0.00053 0.00124 0.00281
Tl8 -0.00424 0.00147 -0.00336

Zn5 moved by 0.01500 0.00000 0.00004
O1 -0.00094 0.00347 0.00061
O2 0.00358 0.00113 -0.00110
O3 0.00367 -0.00392 0.00110
O4 0.00121 -0.00131 -0.00246
O5 0.07920 -0.04079 0.01069
O6 -0.00489 0.00058 -0.00167
O7 0.02474 0.00920 0.01341
O8 0.00366 0.00154 0.00000
O9 -0.00008 -0.00034 0.00181
O10 -0.00182 0.00103 0.00011
O11 -0.00191 0.00047 0.00178
O12 -0.00002 -0.00079 0.00084
O13 -0.00324 -0.00176 -0.00388
O14 -0.00003 0.00008 0.00198
O15 -0.00035 0.00029 0.00044
O16 0.00047 -0.00187 -0.00022
O17 0.00177 -0.00027 -0.00030
O18 0.00379 -0.00282 -0.00024
O19 -0.00807 0.00238 -0.00338
O20 0.00242 -0.00607 0.00288
O21 -0.00052 0.00280 0.00505
O22 -0.00041 -0.00353 0.00903
O23 -0.00200 -0.00033 0.00017
O24 0.00122 0.00281 0.00029
O25 0.04709 -0.06691 -0.01413
O26 0.00190 0.00021 0.00345
O27 0.00190 0.00014 0.00132
O28 0.00012 -0.00012 0.00312
O29 0.00081 -0.00015 0.00393
O30 -0.00049 0.00075 0.00115
O31 0.00044 -0.00003 0.00066
O32 -0.00060 -0.00006 -0.00108
O33 0.00023 0.00145 -0.00061
O34 -0.00018 -0.00006 0.00084
O35 0.00352 0.00179 -0.00064
O36 0.00036 -0.00119 -0.00139
Zn1 0.00194 0.01094 0.02397
Zn2 0.01374 -0.00549 -0.01250
Zn3 -0.01542 0.00328 0.00263
Zn4 -0.00013 -0.00180 -0.00081
Zn5 -0.18169 0.10862 -0.01801
Zn6 0.00210 -0.00539 0.00440
Zn7 0.01076 0.00697 -0.00638
Zn8 -0.00328 -0.00321 -0.01299
Ce1 -0.00015 -0.00114 -0.00140
Ce2 0.00033 0.00121 -0.00112
Ce3 0.00003 -0.00134 -0.00340
Ce4 -0.00346 -0.00928 0.00296
Ce5 0.00498 -0.00017 0.00580
Ce6 0.00365 0.00154 -0.00108
Ce7 -0.00023 0.00037 -0.00275
Ce8 0.00014 -0.00032 -0.00292
Ce9 -0.00377 -0.00407 -0.00274
Ce10 -0.00240 -0.00155 -0.00109
Ce11 0.00222 0.00587 -0.00283
Ce12 -0.00615 0.00225 -0.00499
Tl1 -0.00347 -0.00284 -0.00244
Tl2 0.00303 0.00392 0.00003
Tl3 0.00207 -0.00125 -0.00168
Tl4 0.01924 -0.00573 -0.00174
Tl5 -0.00091 0.00458 -0.00515
Tl6 0.00492 0.00278 -0.00259
Tl7 -0.01085 -0.00694 0.00677
Tl8 0.00621 0.00029 0.00861

Zn5 moved by -0.01500 0.00000 -0.00004
O1 0.00033 0.00228 -0.00328
O2 0.00309 0.00087 -0.00156
O3 -0.00357 0.00320 0.00344
O4 0.00005 0.00129 0.00208
O5 -0.08136 0.04640 -0.01216
O6 0.00359 0.00057 -0.00064
O7 -0.00332 -0.00553 -0.01688
O8 0.00321 0.00186 -0.00019
O9 0.00043 -0.00022 0.00195
O10 0.00031 0.00089 0.00088
O11 -0.00193 0.00045 0.00169
O12 0.00014 -0.00072 0.00058
O13 -0.00328 -0.00169 -0.00450
O14 0.00016 0.00002 0.00169
O15 0.00002 -0.00005 -0.00040
O16 -0.00047 -0.00033 0.00103
O17 0.00179 -0.00028 -0.00062
O18 -0.00024 -0.00310 0.00246
O19 -0.00778 0.00245 -0.00354
O20 0.00275 -0.00535 0.00287
O21 -0.00145 -0.00152 -0.00562
O22 0.00289 0.00240 -0.00512
O23 0.00548 -0.00129 0.00143
O24 -0.00412 -0.00017 0.00273
O25 -0.04460 0.06319 0.01699
O26 0.00239 0.00021 0.00338
O27 0.00055 0.00006 0.00030
O28 -0.00020 -0.00011 0.00183
O29 0.00068 -0.00008 0.00390
O30 -0.00059 0.00067 0.00102
O31 0.00044 -0.00001 0.00041
O32 -0.00059 -0.00003 -0.00108
O33 -0.00004 0.00060 0.00009
O34 0.00008 0.00026 0.00001
O35 0.00327 0.00126 -0.00033
O36 0.00086 0.00206 -0.00415
Zn1 -0.02353 -0.02469 -0.00569
Zn2 -0.01230 0.00855 0.01569
Zn3 -0.01523 0.00230 0.00183
Zn4 -0.00102 -0.00248 0.00003
Zn5 0.18721 -0.11189 0.02061
Zn6 -0.00260 0.01004 -0.00843
Zn7 0.01010 0.00748 -0.00541
Zn8 -0.00014 -0.00408 0.00295
Ce1 -0.00066 -0.00084 -0.00130
Ce2 -0.00036 0.00086 -0.00142
Ce3 -0.00875 -0.00163 -0.00113
Ce4 -0.00322 -0.00941 0.00338
Ce5 0.00478 -0.00026 0.00651
Ce6 -0.00193 0.00160 0.00001
Ce7 0.00039 0.00029 -0.00193
Ce8 0.00059 -0.00022 -0.00213
Ce9 0.00380 -0.00360 -0.00152
Ce10 -0.00235 -0.00148 -0.00079
Ce11 0.00215 0.00586 -0.00320
Ce12 0.01012 0.00738 -0.00788
Tl1 -0.00279 -0.00174 -0.00281
Tl2 -0.00298 -0.00337 0.00270
Tl3 0.00165 -0.00164 -0.00134
Tl4 -0.02685 0.00134 0.00733
Tl5 0.00294 0.00769 0.00372
Tl6 -0.00180 -0.00837 0.00193
Tl7 0.00900 0.00922 0.00037
Tl8 -0.00523 0.00246 -0.01262

Zn5 moved by 0.00002 0.01500 0.00000
O1 -0.00038 0.00506 -0.00170
O2 0.00346 0.00061 -0.00130
O3 -0.00312 0.00246 0.00131
O4 0.00059 -0.00470 -0.00110
O5 -0.06829 0.05221 -0.01489
O6 -0.00168 0.00063 -0.00383
O7 0.01819 0.01344 0.01053
O8 0.00342 0.00201 -0.00034
O9 0.00040 -0.00048 0.00206
O10 -0.00134 0.00137 -0.00020
O11 -0.00196 0.00051 0.00159
O12 0.00006 -0.00075 0.00055
O13 -0.00374 -0.00165 -0.00458
O14 0.00006 0.00005 0.00182
O15 -0.00021 -0.00004 -0.00029
O16 0.00003 -0.00190 -0.00001
O17 0.00182 -0.00023 -0.00053
O18 0.00239 -0.00100 0.00280
O19 -0.00799 0.00223 -0.00335
O20 0.00265 -0.00564 0.00315
O21 -0.00044 -0.00336 -0.00132
O22 0.00235 0.00212 0.00061
O23 0.00333 -0.00063 0.00536
O24 -0.00422 -0.00014 0.00832
O25 -0.03677 0.07870 0.01427
O26 0.00219 0.00034 0.00371
O27 0.00152 0.00023 0.00039
O28 -0.00023 -0.00024 0.00264
O29 0.00073 -0.00010 0.00383
O30 -0.00054 0.00068 0.00111
O31 0.00049 -0.00010 0.00054
O32 -0.00063 -0.00011 -0.00111
O33 0.00014 0.00152 0.00016
O34 -0.00004 0.00023 0.00083
O35 0.00331 0.00121 -0.00071
O36 0.00047 -0.00150 -0.00035
Zn1 0.00633 0.00504 0.02390
Zn2 -0.00664 0.00356 0.00865
Zn3 -0.01494 0.00231 0.00193
Zn4 -0.00086 -0.00243 -0.00033
Zn5 0.10919 -0.18719 -0.01869
Zn6 -0.00760 0.01554 -0.01591
Zn7 0.01036 0.00766 -0.00662
Zn8 -0.00067 -0.00592 -0.01278
Ce1 -0.00040 -0.00123 -0.00145
Ce2 0.00010 0.00131 -0.00086
Ce3 -0.00438 -0.00493 -0.00244
Ce4 -0.00314 -0.00946 0.00321
Ce5 0.00481 -0.00015 0.00671
Ce6 0.00079 0.00456 -0.00049
Ce7 -0.00001 0.00051 -0.00211
Ce8 0.00036 -0.00044 -0.00263
Ce9 0.00020 0.00030 -0.00254
Ce10 -0.00251 -0.00157 -0.00093
Ce11 0.00239 0.00598 -0.00313
Ce12 -0.00039 -0.00258 -0.00545
Tl1 -0.00320 -0.00126 -0.00247
Tl2 0.00292 0.00499 0.00050
Tl3 0.00183 -0.00147 -0.00176
Tl4 -0.01278 -0.01170 0.00594
Tl5 0.00073 0.00828 0.01039
Tl6 0.00750 0.00009 -0.00269
Tl7 -0.00323 0.02598 -0.00100
Tl8 -0.00279 0.00103 -0.00682

Zn5 moved by -0.00002 -0.01500 0.00000
O1 -0.00025 0.00069 -0.00102
O2 0.00320 0.00139 -0.00136
O3 0.00342 -0.00348 0.00325
O4 0.00064 0.00468 0.00069
O5 0.06837 -0.05077 0.01421
O6 0.00038 0.00055 0.00153
O7 0.00357 -0.01018 -0.01426
O8 0.00344 0.00138 0.00015
O9 -0.00006 -0.00008 0.00169
O10 -0.00018 0.00055 0.00120
O11 -0.00188 0.00041 0.00188
O12 0.00007 -0.00075 0.00087
O13 -0.00278 -0.00180 -0.00379
O14 0.00007 0.00005 0.00185
O15 -0.00013 0.00029 0.00034
O16 -0.00003 -0.00029 0.00082
O17 0.00174 -0.00032 -0.00039
O18 0.00116 -0.00491 -0.00059
O19 -0.00785 0.00259 -0.00357
O20 0.00252 -0.00578 0.00259
O21 -0.00149 0.00465 0.00076
O22 0.00011 -0.00329 0.00338
O23 0.00014 -0.00101 -0.00378
O24 0.00136 0.00280 -0.00539
O25 0.04368 -0.08548 -0.01242
O26 0.00210 0.00008 0.00312
O27 0.00093 -0.00004 0.00124
O28 0.00016 0.00001 0.00231
O29 0.00076 -0.00013 0.00400
O30 -0.00054 0.00074 0.00106
O31 0.00040 0.00005 0.00052
O32 -0.00055 0.00002 -0.00105
O33 0.00006 0.00052 -0.00069
O34 -0.00005 -0.00003 0.00002
O35 0.00347 0.00183 -0.00026
O36 0.00075 0.00238 -0.00519
Zn1 -0.02771 -0.01905 -0.00564
Zn2 0.00819 -0.00076 -0.00557
Zn3 -0.01571 0.00327 0.00252
Zn4 -0.00029 -0.00185 -0.00044
Zn5 -0.11092 0.19194 0.02181
Zn6 0.00737 -0.01102 0.01200
Zn7 0.01051 0.00679 -0.00517
Zn8 -0.00272 -0.00142 0.00274
Ce1 -0.00040 -0.00074 -0.00125
Ce2 -0.00012 0.00075 -0.00168
Ce3 -0.00430 0.00198 -0.00214
Ce4 -0.00354 -0.00922 0.00313
Ce5 0.00495 -0.00027 0.00559
Ce6 0.00094 -0.00145 -0.00058
Ce7 0.00017 0.00013 -0.00258
Ce8 0.00037 -0.00010 -0.00242
Ce9 -0.00020 -0.00801 -0.00167
Ce10 -0.00225 -0.00146 -0.00096
Ce11 0.00197 0.00574 -0.00289
Ce12 0.00428 0.01228 -0.00741
Tl1 -0.00306 -0.00333 -0.00279
Tl2 -0.00287 -0.00444 0.00224
Tl3 0.00188 -0.00142 -0.00126
Tl4 0.00476 0.00742 -0.00021
Tl5 0.00134 0.00398 -0.01194
Tl6 -0.00449 -0.00557 0.00202
Tl7 0.00130 -0.02327 0.00803
Tl8 0.00382 0.00165 0.00290

Zn5 moved by 0.00243 0.00180 0.01469
O1 0.00124 0.00295 -0.00218
O2 0.00381 0.00118 -0.00377
O3 0.00392 0.00353 0.01375
O4 -0.00126 -0.00437 0.00310
O5 0.01531 -0.00828 0.01609
O6 -0.00501 -0.00172 0.00126
O7 0.03418 0.02170 0.05466
O8 0.00378 0.00153 -0.00247
O9 -0.00072 -0.00052 0.00103
O10 -0.00443 0.00188 -0.00482
O11 -0.00208 0.00037 -0.00113
O12 -0.00004 -0.00075 -0.00167
O13 -0.00319 -0.00211 -0.00699
O14 0.00006 0.00021 -0.00041
O15 -0.00040 -0.00084 -0.00091
O16 0.00091 -0.00480 -0.00462
O17 0.00177 -0.00023 -0.00286
O18 0.00119 -0.00342 -0.00570
O19 -0.00771 0.00260 -0.00648
O20 0.00271 -0.00552 0.00058
O21 0.00064 0.00058 0.00426
O22 0.00981 0.00035 0.00458
O23 0.00102 0.00088 0.00484
O24 -0.00009 0.01041 0.00357
O25 -0.00457 0.00916 0.01694
O26 0.00241 0.00010 0.00162
O27 0.00334 0.00018 -0.00254
O28 0.00079 -0.00021 0.00180
O29 0.00082 -0.00021 0.00111
O30 -0.00059 0.00070 -0.00122
O31 0.00057 -0.00017 -0.00164
O32 -0.00067 -0.00002 -0.00345
O33 0.00020 0.00318 -0.00360
O34 -0.00011 0.00108 -0.00037
O35 0.00313 0.00181 -0.00365
O36 0.00120 0.00051 -0.00347
Zn1 0.00925 0.01343 0.00257
Zn2 -0.00353 0.00573 -0.00797
Zn3 -0.01505 0.00348 0.00633
Zn4 -0.00085 -0.00245 0.00187
Zn5 -0.03616 -0.02588 -0.11797
Zn6 0.00446 -0.00360 -0.01103
Zn7 0.01019 0.00730 -0.00408
Zn8 -0.00674 -0.00731 0.00023
Ce1 0.00054 -0.00224 0.00346
Ce2 0.00121 0.00237 0.00439
Ce3 -0.00171 -0.00380 -0.00034
Ce4 -0.00325 -0.00936 0.00826
Ce5 0.00433 -0.00023 0.01105
Ce6 0.00196 0.00277 -0.00110
Ce7 -0.00108 0.00132 0.00242
Ce8 -0.00055 -0.00113 0.00183
Ce9 -0.00220 -0.00225 -0.00061
Ce10 -0.00288 -0.00167 0.00363
Ce11 0.00250 0.00543 0.00155
Ce12 -0.01424 -0.01005 0.02660
Tl1 -0.00351 -0.00226 -0.00061
Tl2 -0.00044 -0.00016 0.00124
Tl3 0.00216 -0.00099 0.00057
Tl4 -0.00864 -0.00267 -0.00014
Tl5 -0.00131 0.01189 0.00618
Tl6 -0.00046 -0.00445 -0.00684
Tl7 -0.00186 -0.00385 0.00083
Tl8 0.00585 -0.00124 0.00252

Zn5 moved by -0.00243 -0.00180 -0.01469
O1 -0.00188 0.00281 -0.00056
O2 0.00286 0.00082 0.00110
O3 -0.00441 -0.00507 -0.00876
O4 0.00249 0.00430 -0.00349
O5 -0.01110 0.00839 -0.01586
O6 0.00366 0.00287 -0.00357
O7 -0.01016 -0.01618 -0.05103
O8 0.00307 0.00186 0.00229
O9 0.00106 -0.00005 0.00273
O10 0.00289 0.00004 0.00579
O11 -0.00176 0.00055 0.00460
O12 0.00017 -0.00076 0.00309
O13 -0.00332 -0.00134 -0.00138
O14 0.00007 -0.00011 0.00408
O15 0.00006 0.00108 0.00095
O16 -0.00091 0.00259 0.00541
O17 0.00179 -0.00033 0.00194
O18 0.00237 -0.00249 0.00804
O19 -0.00813 0.00222 -0.00045
O20 0.00247 -0.00590 0.00516
O21 -0.00258 0.00066 -0.00478
O22 -0.00727 -0.00148 -0.00058
O23 0.00240 -0.00250 -0.00321
O24 -0.00277 -0.00769 -0.00056
O25 0.00609 -0.00908 -0.01321
O26 0.00189 0.00031 0.00520
O27 -0.00087 0.00002 0.00416
O28 -0.00087 -0.00001 0.00315
O29 0.00066 -0.00003 0.00672
O30 -0.00050 0.00071 0.00339
O31 0.00032 0.00013 0.00271
O32 -0.00052 -0.00007 0.00129
O33 -0.00001 -0.00112 0.00306
O34 0.00002 -0.00088 0.00122
O35 0.00366 0.00121 0.00270
O36 0.00002 0.00037 -0.00211
Zn1 -0.03065 -0.02723 0.01531
Zn2 0.00516 -0.00291 0.01099
Zn3 -0.01561 0.00208 -0.00194
Zn4 -0.00030 -0.00182 -0.00264
Zn5 0.03443 0.02358 0.11043
Zn6 -0.00492 0.00830 0.00693
Zn7 0.01068 0.00714 -0.00770
Zn8 0.00347 0.00009 -0.01026
Ce1 -0.00134 0.00027 -0.00616
Ce2 -0.00123 -0.00030 -0.00692
Ce3 -0.00695 0.00081 -0.00421
Ce4 -0.00343 -0.00932 -0.00191
Ce5 0.00543 -0.00020 0.00126
Ce6 -0.00021 0.00038 0.00000
Ce7 0.00123 -0.00067 -0.00710
Ce8 0.00128 0.00058 -0.00689
Ce9 0.00218 -0.00541 -0.00363
Ce10 -0.00186 -0.00135 -0.00552
Ce11 0.00185 0.00630 -0.00758
Ce12 0.01801 0.01957 -0.03900
Tl1 -0.00276 -0.00231 -0.00464
Tl2 0.00046 0.00067 0.00151
Tl3 0.00156 -0.00190 -0.00359
Tl4 0.00053 -0.00163 0.00590
Tl5 0.00342 0.00022 -0.00772
Tl6 0.00361 -0.00101 0.00608
Tl7 -0.00002 0.00608 0.00633
Tl8 -0.00496 0.00401 -0.00645

Zn6 moved by 0.01500 0.00000 0.00004
O1 0.00055 0.00324 -0.00077
O2 0.00346 0.00096 -0.00151
O3 0.00145 -0.00004 0.00186
O4 0.00979 0.00244 -0.00252
O5 0.00080 -0.00105 0.00022
O6 -0.00002 -0.00067 0.00084
O7 0.01340 0.00590 -0.00260
O8 0.00352 0.00174 -0.00013
O9 0.00519 0.00001 0.00184
O10 0.00518 0.00073 -0.00021
O11 -0.00187 0.00044 0.00158
O12 0.00004 -0.00076 0.00048
O13 -0.00333 -0.00169 -0.00436
O14 0.00007 0.00008 0.00125
O15 -0.00022 -0.00030 -0.00210
O16 -0.00002 -0.00111 0.00276
O17 0.00173 -0.00030 -0.00054
O18 0.00122 -0.00255 0.00109
O19 -0.00789 0.00249 -0.00340
O20 0.00261 -0.00576 0.00293
O21 -0.00865 -0.00046 -0.00061
O22 -0.00852 -0.00075 0.00254
O23 0.05423 0.00445 0.01881
O24 0.04424 -0.00640 -0.01672
O25 0.01151 -0.01505 0.02140
O26 0.00208 0.00020 0.00340
O27 -0.00303 0.00007 0.00049
O28 -0.00435 -0.00016 0.00265
O29 0.00078 -0.00013 0.00404
O30 -0.00052 0.00071 0.00138
O31 0.00039 0.00001 0.00049
O32 -0.00053 -0.00002 -0.00120
O33 0.00030 0.00097 0.00543
O34 -0.00038 0.00085 -0.00585
O35 0.00347 0.00134 -0.00075
O36 0.00184 0.00076 -0.00216
Zn1 -0.01356 -0.00792 0.00942
Zn2 0.00246 0.00182 0.00094
Zn3 -0.01529 0.00272 0.00228
Zn4 -0.00053 -0.00212 -0.00034
Zn5 0.00275 -0.00749 0.00526
Zn6 -0.14823 0.01379 -0.02067
Zn7 0.01046 0.00729 -0.00603
Zn8 -0.00189 -0.00387 -0.00447
Ce1 -0.00399 -0.00118 -0.00091
Ce2 -0.00140 0.00124 -0.00114
Ce3 0.00274 0.01808 0.01183
Ce4 -0.00329 -0.00940 0.00318
Ce5 0.00482 -0.00018 0.00654
Ce6 0.00694 -0.01829 0.01361
Ce7 0.00143 0.00048 -0.00233
Ce8 0.00377 -0.00043 -0.00245
Ce9 0.00456 0.01727 -0.01920
Ce10 -0.00245 -0.00158 -0.00063
Ce11 0.00227 0.00594 -0.00301
Ce12 0.00669 -0.01303 -0.02016
Tl1 -0.00338 -0.00212 -0.00245
Tl2 -0.00165 -0.00100 -0.00011
Tl3 0.00182 -0.00158 -0.00160
Tl4 -0.00544 0.00222 -0.00315
Tl5 0.00106 0.00591 0.00108
Tl6 0.01964 -0.00409 0.00013
Tl7 0.00014 0.00567 0.00578
Tl8 0.00101 0.00154 -0.00133

Zn6 moved by -0.01500 0.00000 -0.00004
O1 -0.00116 0.00252 -0.00194
O2 0.00320 0.00104 -0.00115
O3 -0.00200 -0.00159 0.00313
O4 -0.00855 -0.00195 0.00196
O5 0.00313 0.00132 -0.00004
O6 -0.00123 0.00180 -0.00315
O7 0.00830 -0.00230 -0.00116
O8 0.00334 0.00166 -0.00006
O9 -0.00484 -0.00057 0.00196
O10 -0.00671 0.00119 0.00118
O11 -0.00197 0.00048 0.00190
O12 0.00009 -0.00075 0.00094
O13 -0.00319 -0.00177 -0.00401
O14 0.00006 0.00002 0.00242
O15 -0.00011 0.00052 0.00214
O16 0.00002 -0.00112 -0.00196
O17 0.00183 -0.00025 -0.00038
O18 0.00230 -0.00336 0.00115
O19 -0.00796 0.00233 -0.00351
O20 0.00256 -0.00566 0.00282
O21 0.00669 0.00174 0.00004
O22 0.01103 -0.00040 0.00143
O23 -0.04491 -0.00526 -0.01389
O24 -0.05188 0.00964 0.02315
O25 -0.00925 0.01435 -0.01740
O26 0.00221 0.00022 0.00343
O27 0.00548 0.00013 0.00113
O28 0.00428 -0.00007 0.00232
O29 0.00070 -0.00010 0.00380
O30 -0.00057 0.00070 0.00079
O31 0.00049 -0.00005 0.00058
O32 -0.00065 -0.00007 -0.00095
O33 -0.00009 0.00109 -0.00597
O34 0.00026 -0.00064 0.00668
O35 0.00331 0.00170 -0.00022
O36 -0.00059 0.00013 -0.00336
Zn1 -0.00812 -0.00607 0.00864
Zn2 -0.00085 0.00103 0.00218
Zn3 -0.01536 0.00285 0.00216
Zn4 -0.00063 -0.00215 -0.00044
Zn5 -0.00195 0.00755 -0.00533
Zn6 0.14620 -0.01065 0.00955
Zn7 0.01040 0.00716 -0.00577
Zn8 -0.00150 -0.00344 -0.00553
Ce1 0.00318 -0.00081 -0.00180
Ce2 0.00137 0.00084 -0.00142
Ce3 -0.01137 -0.02095 -0.01632
Ce4 -0.00339 -0.00928 0.00315
Ce5 0.00495 -0.00025 0.00576
Ce6 -0.00522 0.02130 -0.01461
Ce7 -0.00127 0.00018 -0.00236
Ce8 -0.00304 -0.00012 -0.00261
Ce9 -0.00446 -0.02505 0.01499
Ce10 -0.00230 -0.00144 -0.00126
Ce11 0.00209 0.00578 -0.00303
Ce12 -0.00285 0.02269 0.00748
Tl1 -0.00288 -0.00246 -0.00280
Tl2 0.00165 0.00153 0.00284
Tl3 0.00190 -0.00132 -0.00143
Tl4 -0.00264 -0.00651 0.00884
Tl5 0.00100 0.00637 -0.00250
Tl6 -0.01659 -0.00137 -0.00082
Tl7 -0.00199 -0.00338 0.00133
Tl8 0.00003 0.00116 -0.00261

Zn6 moved by 0.00002 0.01500 0.00000
O1 -0.00006 0.00218 0.00009
O2 0.00332 0.00132 -0.00076
O3 -0.00045 -0.00487 0.00016
O4 -0.00324 0.06659 -0.01268
O5 0.00229 -0.00286 0.00033
O6 0.00263 -0.00558 -0.00083
O7 0.01447 -0.00947 -0.00656
O8 0.00351 0.00146 0.00076
O9 0.00101 0.00004 0.00736
O10 -0.00123 0.00030 -0.00169
O11 -0.00186 0.00043 0.00224
O12 0.00016 -0.00083 0.00148
O13 -0.00297 -0.00161 -0.00327
O14 0.00013 0.00007 0.00240
O15 0.00010 -0.00176 0.00088
O16 -0.00020 -0.00455 0.00111
O17 0.00177 -0.00032 0.00004
O18 0.00199 -0.00346 0.00131
O19 -0.00799 0.00250 -0.00273
O20 0.00248 -0.00582 0.00340
O21 -0.00298 0.00137 -0.00212
O22 0.00227 -0.00148 0.00187
O23 -0.00226 0.01010 -0.00134
O24 0.00064 0.01245 -0.00195
O25 -0.01541 0.03078 -0.04163
O26 0.00209 0.00013 0.00384
O27 0.00142 -0.00011 -0.00009
O28 -0.00046 0.00011 0.00427
O29 0.00066 -0.00016 0.00465
O30 -0.00057 0.00079 0.00165
O31 0.00040 0.00005 0.00118
O32 -0.00058 0.00000 -0.00008
O33 -0.00026 0.00351 0.00006
O34 0.00030 0.00208 -0.00006
O35 0.00347 0.00153 0.00023
O36 -0.00036 0.00029 -0.00380
Zn1 -0.01183 0.01084 0.01364
Zn2 -0.00034 0.00320 0.00256
Zn3 -0.01559 0.00311 0.00155
Zn4 -0.00035 -0.00187 -0.00122
Zn5 -0.00742 0.01335 -0.00656
Zn6 0.01203 -0.13383 0.07903
Zn7 0.01047 0.00692 -0.00594
Zn8 -0.00179 -0.00244 -0.00474
Ce1 -0.00062 -0.00311 -0.00263
Ce2 -0.00004 0.00325 -0.00323
Ce3 0.00028 0.00541 0.00436
Ce4 -0.00347 -0.00929 0.00193
Ce5 0.00506 -0.00027 0.00466
Ce6 -0.01575 -0.00181 -0.01088
Ce7 0.00005 0.00109 -0.00360
Ce8 0.00056 -0.00102 -0.00333
Ce9 0.02193 -0.00693 -0.01892
Ce10 -0.00241 -0.00143 -0.00217
Ce11 0.00223 0.00597 -0.00423
Ce12 -0.00521 0.00695 0.00529
Tl1 -0.00333 -0.00303 -0.00330
Tl2 0.00023 0.00105 0.00365
Tl3 0.00189 -0.00166 -0.00199
Tl4 0.00320 0.00414 -0.00385
Tl5 0.00053 0.00547 -0.00503
Tl6 0.00170 -0.00458 -0.00045
Tl7 0.00260 0.00384 0.00815
Tl8 0.00112 0.00135 -0.00237

Zn6 moved by -0.00002 -0.01500 0.00000
O1 -0.00056 0.00358 -0.00281
O2 0.00334 0.00068 -0.00189
O3 -0.00013 0.00326 0.00492
O4 0.00426 -0.07434 0.01533
O5 0.00166 0.00312 -0.00013
O6 -0.00396 0.00675 -0.00153
O7 0.00746 0.01299 0.00266
O8 0.00335 0.00194 -0.00095
O9 -0.00067 -0.00061 -0.00361
O10 -0.00032 0.00163 0.00265
O11 -0.00198 0.00049 0.00123
O12 -0.00003 -0.00068 -0.00006
O13 -0.00354 -0.00184 -0.00510
O14 0.00000 0.00003 0.00128
O15 -0.00044 0.00200 -0.00083
O16 0.00021 0.00232 -0.00033
O17 0.00179 -0.00023 -0.00095
O18 0.00153 -0.00246 0.00092
O19 -0.00786 0.00232 -0.00419
O20 0.00269 -0.00560 0.00235
O21 0.00104 -0.00012 0.00157
O22 0.00027 0.00037 0.00212
O23 0.00520 -0.01172 0.00282
O24 -0.00315 -0.00981 0.00485
O25 0.01671 -0.03097 0.04354
O26 0.00220 0.00029 0.00299
O27 0.00104 0.00032 0.00172
O28 0.00038 -0.00035 0.00069
O29 0.00083 -0.00008 0.00318
O30 -0.00051 0.00062 0.00052
O31 0.00048 -0.00010 -0.00011
O32 -0.00061 -0.00009 -0.00208
O33 0.00046 -0.00145 -0.00056
O34 -0.00039 -0.00187 0.00095
O35 0.00332 0.00152 -0.00119
O36 0.00159 0.00058 -0.00173
Zn1 -0.00976 -0.02503 0.00440
Zn2 0.00195 -0.00035 0.00056
Zn3 -0.01507 0.00247 0.00288
Zn4 -0.00081 -0.00240 0.00045
Zn5 0.00797 -0.01321 0.00630
Zn6 -0.01160 0.14625 -0.08397
Zn7 0.01039 0.00753 -0.00585
Zn8 -0.00159 -0.00487 -0.00528
Ce1 -0.00018 0.00112 -0.00010
Ce2 0.00002 -0.00118 0.00070
Ce3 -0.00889 -0.00847 -0.00889
Ce4 -0.00322 -0.00940 0.00441
Ce5 0.00470 -0.00015 0.00764
Ce6 0.01758 0.00504 0.00984
Ce7 0.00009 -0.00044 -0.00109
Ce8 0.00017 0.00047 -0.00175
Ce9 -0.02206 -0.00059 0.01472
Ce10 -0.00234 -0.00159 0.00028
Ce11 0.00213 0.00576 -0.00180
Ce12 0.00886 0.00243 -0.01784
Tl1 -0.00293 -0.00155 -0.00195
Tl2 -0.00019 -0.00050 -0.00093
Tl3 0.00182 -0.00123 -0.00103
Tl4 -0.01112 -0.00845 0.00949
Tl5 0.00152 0.00680 0.00358
Tl6 0.00143 -0.00092 -0.00022
Tl7 -0.00452 -0.00148 -0.00109
Tl8 -0.00009 0.00134 -0.00156

Zn6 moved by 0.00243 0.00180 0.01469
O1 0.00077 0.00361 -0.00306
O2 0.00393 0.00106 -0.00442
O3 0.00097 0.00372 0.00534
O4 -0.00064 -0.02846 0.01802
O5 0.00024 -0.00001 0.00510
O6 -0.00060 0.00088 0.00243
O7 0.01096 0.00070 0.00694
O8 0.00350 0.00182 -0.00236
O9 0.00055 0.00179 -0.00076
O10 0.00000 -0.00067 -0.00302
O11 -0.00209 0.00016 -0.00129
O12 -0.00013 -0.00070 -0.00178
O13 -0.00331 -0.00173 -0.00720
O14 0.00008 0.00020 -0.00103
O15 -0.00037 0.00012 -0.00170
O16 0.00008 -0.00083 -0.00100
O17 0.00176 -0.00041 -0.00292
O18 0.00206 -0.00257 -0.00087
O19 -0.00768 0.00275 -0.00656
O20 0.00279 -0.00546 0.00050
O21 -0.00114 0.00246 0.00422
O22 -0.00022 -0.00345 0.00594
O23 0.03317 0.00691 0.02125
O24 -0.01494 0.00601 0.01310
O25 0.01897 -0.03289 0.07155
O26 0.00241 0.00004 0.00143
O27 0.00072 -0.00044 -0.00129
O28 -0.00034 0.00046 0.00036
O29 0.00093 -0.00016 0.00135
O30 -0.00059 0.00066 -0.00150
O31 0.00055 0.00012 -0.00189
O32 -0.00063 0.00023 -0.00384
O33 0.00073 0.00090 -0.00329
O34 -0.00079 0.00025 -0.00373
O35 0.00340 0.00096 -0.00357
O36 0.00055 0.00034 -0.00412
Zn1 -0.01104 -0.00732 0.00337
Zn2 0.00201 0.00100 -0.00420
Zn3 -0.01509 0.00277 0.00484
Zn4 -0.00078 -0.00251 0.00211
Zn5 0.00612 -0.01326 -0.00826
Zn6 -0.03724 0.06489 -0.15114
Zn7 0.01003 0.00748 -0.00388
Zn8 -0.00210 -0.00460 -0.00419
Ce1 -0.00050 -0.00116 0.00597
Ce2 -0.00019 0.00114 0.00370
Ce3 0.00237 0.01234 0.00586
Ce4 -0.00324 -0.00932 0.00853
Ce5 0.00433 -0.00040 0.01163
Ce6 0.00802 -0.01393 0.00755
Ce7 0.00027 0.00042 0.00204
Ce8 0.00046 -0.00034 0.00300
Ce9 -0.00680 -0.01783 0.00515
Ce10 -0.00277 -0.00158 0.00405
Ce11 0.00238 0.00529 0.00184
Ce12 -0.00271 0.01659 -0.00087
Tl1 -0.00383 -0.00151 -0.00022
Tl2 -0.00037 0.00191 0.00271
Tl3 0.00206 -0.00116 0.00056
Tl4 -0.01584 -0.00946 0.00490
Tl5 0.00173 0.00673 0.00766
Tl6 0.00511 -0.00271 -0.00995
Tl7 0.00210 0.00691 0.00271
Tl8 -0.00019 0.00107 -0.00166

Zn6 moved by -0.00243 -0.00180 -0.01469
O1 -0.00139 0.00215 0.00032
O2 0.00274 0.00094 0.00177
O3 -0.00156 -0.00535 -0.00032
O4 0.00182 0.02896 -0.01903
O5 0.00371 0.00030 -0.00493
O6 -0.00068 0.00028 -0.00475
O7 0.01077 0.00296 -0.01075
O8 0.00335 0.00158 0.00217
O9 -0.00021 -0.00234 0.00451
O10 -0.00154 0.00259 0.00400
O11 -0.00176 0.00076 0.00475
O12 0.00025 -0.00081 0.00321
O13 -0.00320 -0.00173 -0.00117
O14 0.00005 -0.00010 0.00470
O15 0.00003 0.00012 0.00176
O16 -0.00007 -0.00138 0.00180
O17 0.00180 -0.00015 0.00201
O18 0.00146 -0.00335 0.00310
O19 -0.00817 0.00206 -0.00036
O20 0.00238 -0.00597 0.00526
O21 -0.00081 -0.00120 -0.00476
O22 0.00273 0.00231 -0.00197
O23 -0.02732 -0.00826 -0.01917
O24 0.01162 -0.00335 -0.01031
O25 -0.01873 0.03668 -0.07380
O26 0.00189 0.00038 0.00541
O27 0.00173 0.00064 0.00293
O28 0.00027 -0.00069 0.00461
O29 0.00056 -0.00007 0.00648
O30 -0.00049 0.00075 0.00367
O31 0.00034 -0.00016 0.00297
O32 -0.00056 -0.00032 0.00168
O33 -0.00051 0.00115 0.00276
O34 0.00067 -0.00005 0.00458
O35 0.00338 0.00208 0.00261
O36 0.00069 0.00053 -0.00141
Zn1 -0.01060 -0.00672 0.01468
Zn2 -0.00040 0.00184 0.00733
Zn3 -0.01556 0.00281 -0.00041
Zn4 -0.00038 -0.00176 -0.00288
Zn5 -0.00539 0.01333 0.00826
Zn6 0.03633 -0.06510 0.15345
Zn7 0.01084 0.00697 -0.00791
Zn8 -0.00128 -0.00271 -0.00581
Ce1 -0.00030 -0.00082 -0.00866
Ce2 0.00016 0.00092 -0.00624
Ce3 -0.01098 -0.01526 -0.01044
Ce4 -0.00344 -0.00936 -0.00219
Ce5 0.00544 -0.00002 0.00068
Ce6 -0.00615 0.01695 -0.00862
Ce7 -0.00012 0.00023 -0.00674
Ce8 0.00027 -0.00021 -0.00806
Ce9 0.00668 0.01008 -0.00943
Ce10 -0.00198 -0.00144 -0.00593
Ce11 0.00198 0.00644 -0.00787
Ce12 0.00651 -0.00701 -0.01190
Tl1 -0.00243 -0.00307 -0.00504
Tl2 0.00042 -0.00140 0.00000
Tl3 0.00166 -0.00173 -0.00359
Tl4 0.00794 0.00522 0.00081
Tl5 0.00032 0.00558 -0.00916
Tl6 -0.00199 -0.00278 0.00928
Tl7 -0.00402 -0.00468 0.00442
Tl8 0.00122 0.00162 -0.00228

Zn7 moved by 0.01500 0.00000 0.00004
O1 0.00129 0.00147 -0.00278
O2 0.04638 -0.00493 0.02144
O3 -0.00017 -0.00147 0.00436
O4 0.00056 0.00005 0.00033
O5 0.00149 0.00003 -0.00054
O6 -0.00059 0.00042 -0.00081
O7 0.01062 0.00166 -0.00135
O8 0.00556 0.00353 0.00119
O9 0.00011 -0.00035 0.00219
O10 -0.00081 0.00103 0.00077
O11 -0.00601 0.00069 0.00185
O12 0.00033 -0.00053 -0.00062
O13 -0.01145 -0.00003 -0.00479
O14 0.00091 -0.00047 -0.00288
O15 -0.00007 0.00009 0.00033
O16 -0.00007 -0.00112 0.00098
O17 0.00759 -0.00051 0.00114
O18 -0.00020 -0.00336 0.00093
O19 0.05866 0.05669 -0.02618
O20 0.00089 -0.00952 0.00247
O21 -0.00093 0.00066 0.00013
O22 0.00127 -0.00049 0.00227
O23 0.00185 -0.00070 0.00115
O24 -0.00150 0.00135 0.00196
O25 0.00134 -0.00006 0.00288
O26 0.01209 -0.01182 -0.00097
O27 0.00127 0.00021 0.00131
O28 0.00002 -0.00021 0.00296
O29 0.00037 -0.00078 0.00654
O30 -0.00161 0.00257 0.00542
O31 0.00285 -0.00024 0.00178
O32 -0.00265 -0.00025 -0.00129
O33 0.00001 0.00103 0.00044
O34 0.00004 0.00013 0.00043
O35 -0.00213 -0.00074 -0.00177
O36 0.02938 0.01546 -0.05604
Zn1 -0.01082 -0.00691 0.00848
Zn2 0.00072 0.00161 0.00139
Zn3 -0.01396 0.00352 0.00251
Zn4 -0.00416 -0.00401 0.00167
Zn5 0.00070 -0.00007 -0.00031
Zn6 -0.00019 0.00239 -0.00242
Zn7 -0.17054 -0.05229 0.05291
Zn8 -0.00067 0.00071 -0.00794
Ce1 0.00207 -0.00105 -0.00146
Ce2 0.00119 0.00115 -0.00190
Ce3 -0.00437 -0.00158 -0.00287
Ce4 0.00920 0.00221 -0.01529
Ce5 0.00499 -0.01821 0.01848
Ce6 0.00079 0.00164 -0.00128
Ce7 -0.00109 0.00045 -0.00360
Ce8 -0.00240 -0.00037 -0.00359
Ce9 0.00010 -0.00377 -0.00304
Ce10 -0.00622 0.01470 0.01040
Ce11 0.01151 0.00033 -0.01091
Ce12 0.00202 0.00477 -0.00723
Tl1 0.02008 -0.00199 -0.00899
Tl2 -0.00279 -0.00077 0.00032
Tl3 0.00811 0.00651 0.00738
Tl4 -0.00463 -0.00208 0.00303
Tl5 0.00087 0.00324 -0.00200
Tl6 0.00157 -0.00294 -0.00063
Tl7 -0.00061 0.00136 0.00320
Tl8 0.00178 0.00178 -0.00141

Zn7 moved by -0.01500 0.00000 -0.00004
O1 -0.00190 0.00425 0.00008
O2 -0.04378 0.00782 -0.02763
O3 -0.00040 -0.00017 0.00069
O4 0.00068 -0.00005 -0.00073
O5 0.00244 0.00024 0.00071
O6 -0.00070 0.00074 -0.00150
O7 0.01114 0.00196 -0.00243
O8 0.00128 -0.00015 -0.00138
O9 0.00023 -0.00021 0.00157
O10 -0.00073 0.00090 0.00020
O11 0.00217 0.00022 0.00162
O12 -0.00020 -0.00097 0.00205
O13 0.00495 -0.00343 -0.00354
O14 -0.00078 0.00057 0.00657
O15 -0.00027 0.00015 -0.00029
O16 0.00008 -0.00109 -0.00018
O17 -0.00404 -0.00004 -0.00206
O18 0.00372 -0.00256 0.00131
O19 -0.07058 -0.04704 0.01720
O20 0.00429 -0.00190 0.00330
O21 -0.00102 0.00061 -0.00067
O22 0.00124 -0.00065 0.00172
O23 0.00160 -0.00093 0.00047
O24 -0.00139 0.00133 0.00106
O25 0.00042 -0.00029 0.00080
O26 -0.00820 0.01256 0.00812
O27 0.00118 -0.00002 0.00031
O28 -0.00009 -0.00002 0.00200
O29 0.00112 0.00055 0.00129
O30 0.00052 -0.00117 -0.00324
O31 -0.00197 0.00020 -0.00072
O32 0.00146 0.00015 -0.00087
O33 0.00019 0.00102 -0.00098
O34 -0.00014 0.00007 0.00042
O35 0.00893 0.00380 0.00086
O36 -0.02749 -0.01503 0.05192
Zn1 -0.01082 -0.00714 0.00955
Zn2 0.00089 0.00124 0.00173
Zn3 -0.01669 0.00204 0.00193
Zn4 0.00300 -0.00020 -0.00245
Zn5 0.00004 0.00009 0.00027
Zn6 -0.00025 0.00231 -0.00158
Zn7 0.19160 0.06100 -0.06078
Zn8 -0.00267 -0.00799 -0.00204
Ce1 -0.00287 -0.00092 -0.00124
Ce2 -0.00122 0.00092 -0.00064
Ce3 -0.00430 -0.00140 -0.00171
Ce4 -0.01586 -0.02084 0.02157
Ce5 0.00478 0.01782 -0.00625
Ce6 0.00095 0.00150 0.00018
Ce7 0.00124 0.00020 -0.00108
Ce8 0.00313 -0.00017 -0.00146
Ce9 -0.00010 -0.00390 -0.00123
Ce10 0.00157 -0.01780 -0.01241
Ce11 -0.00723 0.01134 0.00483
Ce12 0.00181 0.00479 -0.00550
Tl1 -0.02677 -0.00259 0.00380
Tl2 0.00280 0.00129 0.00235
Tl3 -0.00437 -0.00927 -0.01036
Tl4 -0.00337 -0.00222 0.00269
Tl5 0.00120 0.00905 0.00055
Tl6 0.00154 -0.00255 -0.00007
Tl7 -0.00126 0.00095 0.00392
Tl8 -0.00075 0.00090 -0.00251

Zn7 moved by 0.00002 0.01500 0.00000
O1 0.00008 -0.00148 0.00070
O2 0.00172 0.01023 0.00030
O3 -0.00010 -0.00117 0.00244
O4 0.00056 0.00004 -0.00019
O5 0.00233 0.00005 0.00068
O6 -0.00066 0.00045 -0.00110
O7 0.01096 0.00170 -0.00198
O8 0.00102 -0.00594 -0.00087
O9 0.00016 -0.00022 0.00178
O10 -0.00079 0.00091 0.00066
O11 -0.00261 0.00040 0.00394
O12 -0.00021 -0.00286 0.00028
O13 -0.00643 -0.00372 -0.00471
O14 -0.00044 0.00242 0.00231
O15 -0.00024 0.00006 -0.00008
O16 0.00007 -0.00117 0.00030
O17 0.00375 -0.00107 0.00333
O18 0.00100 -0.00474 0.00128
O19 0.04281 0.05322 -0.02137
O20 0.00493 -0.01672 0.00259
O21 -0.00096 0.00074 -0.00025
O22 0.00126 -0.00062 0.00208
O23 0.00163 -0.00070 0.00067
O24 -0.00136 0.00145 0.00138
O25 0.00055 -0.00039 0.00049
O26 -0.01097 0.06126 0.03435
O27 0.00123 0.00003 0.00111
O28 -0.00002 0.00000 0.00205
O29 0.00095 -0.00410 0.00380
O30 -0.00036 0.00661 0.00202
O31 -0.00002 -0.00013 -0.00487
O32 -0.00043 0.00024 -0.00273
O33 0.00019 0.00110 -0.00022
O34 -0.00011 0.00016 0.00043
O35 0.00458 0.00225 0.00126
O36 0.01381 0.01655 -0.03504
Zn1 -0.01072 -0.00688 0.00900
Zn2 0.00085 0.00153 0.00143
Zn3 -0.01439 0.00510 0.00190
Zn4 -0.00130 0.01651 -0.00296
Zn5 0.00011 0.00044 0.00005
Zn6 -0.00015 0.00204 -0.00171
Zn7 -0.04963 -0.15845 0.01142
Zn8 0.00195 0.00092 -0.01087
Ce1 -0.00025 -0.00225 -0.00172
Ce2 0.00011 0.00216 -0.00120
Ce3 -0.00432 -0.00138 -0.00232
Ce4 0.00645 0.00305 -0.01467
Ce5 -0.00041 0.00758 -0.00225
Ce6 0.00099 0.00146 -0.00045
Ce7 0.00002 0.00301 -0.00180
Ce8 0.00022 -0.00299 -0.00245
Ce9 -0.00013 -0.00396 -0.00200
Ce10 0.01552 -0.00218 0.01212
Ce11 -0.01574 0.00869 0.00921
Ce12 0.00188 0.00482 -0.00638
Tl1 -0.00264 -0.00639 -0.00093
Tl2 -0.00159 -0.00141 -0.00089
Tl3 0.00820 0.00664 0.00623
Tl4 -0.00423 -0.00189 0.00257
Tl5 0.00080 0.00848 0.00107
Tl6 0.00151 -0.00283 -0.00029
Tl7 -0.00074 0.00097 0.00336
Tl8 -0.00030 0.00225 -0.00217

Zn7 moved by -0.00002 -0.01500 0.00000
O1 -0.00070 0.00730 -0.00349
O2 0.00534 -0.00835 -0.00258
O3 -0.00048 -0.00046 0.00257
O4 0.00068 -0.00005 -0.00021
O5 0.00160 0.00023 -0.00050
O6 -0.00063 0.00071 -0.00121
O7 0.01081 0.00192 -0.00181
O8 0.00589 0.00937 0.00074
O9 0.00018 -0.00035 0.00198
O10 -0.00075 0.00102 0.00031
O11 -0.00123 0.00052 -0.00048
O12 0.00034 0.00136 0.00115
O13 -0.00007 0.00030 -0.00365
O14 0.00057 -0.00233 0.00135
O15 -0.00009 0.00017 0.00012
O16 -0.00007 -0.00104 0.00049
O17 -0.00020 0.00053 -0.00424
O18 0.00254 -0.00118 0.00096
O19 -0.05457 -0.04591 0.01286
O20 0.00020 0.00531 0.00322
O21 -0.00099 0.00053 -0.00028
O22 0.00125 -0.00053 0.00191
O23 0.00182 -0.00093 0.00095
O24 -0.00153 0.00123 0.00163
O25 0.00121 0.00003 0.00318
O26 0.01688 -0.06577 -0.03184
O27 0.00123 0.00017 0.00052
O28 -0.00005 -0.00023 0.00290
O29 0.00054 0.00387 0.00402
O30 -0.00072 -0.00520 0.00014
O31 0.00090 0.00009 0.00595
O32 -0.00075 -0.00033 0.00058
O33 0.00001 0.00096 -0.00032
O34 0.00002 0.00004 0.00042
O35 0.00222 0.00077 -0.00221
O36 -0.01249 -0.01465 0.02929
Zn1 -0.01093 -0.00716 0.00903
Zn2 0.00076 0.00132 0.00169
Zn3 -0.01629 0.00047 0.00253
Zn4 0.00019 -0.02109 0.00215
Zn5 0.00062 -0.00043 -0.00009
Zn6 -0.00029 0.00266 -0.00229
Zn7 0.06418 0.17463 -0.01733
Zn8 -0.00541 -0.00824 0.00097
Ce1 -0.00055 0.00027 -0.00097
Ce2 -0.00014 -0.00009 -0.00133
Ce3 -0.00435 -0.00160 -0.00226
Ce4 -0.01308 -0.02174 0.02095
Ce5 0.01009 -0.00810 0.01449
Ce6 0.00075 0.00168 -0.00065
Ce7 0.00013 -0.00236 -0.00289
Ce8 0.00051 0.00245 -0.00259
Ce9 0.00012 -0.00370 -0.00227
Ce10 -0.02036 -0.00079 -0.01414
Ce11 0.02014 0.00305 -0.01530
Ce12 0.00195 0.00474 -0.00635
Tl1 -0.00353 0.00181 -0.00435
Tl2 0.00162 0.00194 0.00358
Tl3 -0.00435 -0.00947 -0.00919
Tl4 -0.00376 -0.00242 0.00317
Tl5 0.00123 0.00379 -0.00251
Tl6 0.00161 -0.00266 -0.00042
Tl7 -0.00114 0.00135 0.00376
Tl8 0.00133 0.00045 -0.00176

Zn7 moved by 0.00243 0.00180 0.01469
O1 -0.00251 0.00576 0.00199
O2 0.03614 -0.00235 0.02656
O3 0.00040 0.00153 -0.00416
O4 0.00103 -0.00028 -0.00288
O5 0.00230 0.00097 -0.00163
O6 -0.00090 0.00082 -0.00368
O7 0.01179 0.00272 -0.00528
O8 0.00149 -0.00075 0.00296
O9 0.00021 -0.00036 -0.00058
O10 -0.00080 0.00104 -0.00181
O11 -0.00399 0.00089 0.00035
O12 -0.00027 -0.00145 -0.00183
O13 -0.00686 -0.00068 0.00008
O14 -0.00058 0.00094 -0.00291
O15 -0.00028 0.00014 -0.00241
O16 0.00010 -0.00113 -0.00190
O17 0.00449 0.00086 -0.00232
O18 0.00418 -0.00179 0.00525
O19 -0.02894 -0.01792 0.01236
O20 0.00451 -0.01096 0.00525
O21 -0.00117 0.00045 -0.00278
O22 0.00155 -0.00085 -0.00056
O23 0.00163 -0.00113 -0.00163
O24 -0.00161 0.00147 -0.00086
O25 0.00065 0.00010 0.00023
O26 -0.00686 0.04973 0.03743
O27 0.00123 0.00021 -0.00179
O28 -0.00002 -0.00018 -0.00032
O29 0.00109 -0.00196 0.00267
O30 0.00070 0.00333 -0.00074
O31 0.00146 -0.00111 -0.00380
O32 -0.00141 -0.00041 -0.00346
O33 0.00021 0.00101 -0.00286
O34 -0.00009 0.00015 -0.00237
O35 0.00109 0.00096 0.00437
O36 -0.03487 -0.02341 0.07915
Zn1 -0.01091 -0.00710 0.01231
Zn2 0.00048 0.00123 0.00365
Zn3 -0.01518 0.00276 -0.00365
Zn4 -0.00036 0.00381 -0.00919
Zn5 -0.00009 -0.00066 0.00191
Zn6 -0.00034 0.00228 0.00001
Zn7 0.03389 -0.00484 -0.19043
Zn8 -0.00508 -0.01684 -0.00142
Ce1 0.00059 -0.00129 0.00386
Ce2 0.00040 0.00135 0.00305
Ce3 -0.00486 -0.00170 0.00251
Ce4 -0.00433 -0.00957 -0.00024
Ce5 0.01080 -0.01484 0.01485
Ce6 0.00101 0.00182 0.00458
Ce7 -0.00024 0.00122 0.00274
Ce8 -0.00081 -0.00112 0.00444
Ce9 -0.00026 -0.00423 0.00279
Ce10 0.01249 0.01498 0.01478
Ce11 -0.01033 0.01150 0.00420
Ce12 0.00169 0.00465 -0.00128
Tl1 -0.00183 -0.00166 -0.01557
Tl2 0.00609 0.00222 0.01706
Tl3 0.00495 0.00159 -0.00537
Tl4 -0.00330 -0.00287 0.00354
Tl5 0.00022 0.01054 -0.00029
Tl6 0.00181 -0.00244 0.00180
Tl7 -0.00275 0.00142 0.00574
Tl8 0.00121 0.00126 -0.00241

Zn7 moved by -0.00243 -0.00180 -0.01469
O1 0.00188 0.00002 -0.00470
O2 -0.03240 0.00493 -0.03047
O3 -0.00095 -0.00317 0.00919
O4 0.00022 0.00027 0.00248
O5 0.00163 -0.00070 0.00181
O6 -0.00039 0.00034 0.00136
O7 0.00998 0.00090 0.00150
O8 0.00536 0.00415 -0.00313
O9 0.00013 -0.00021 0.00434
O10 -0.00074 0.00088 0.00278
O11 0.00013 0.00003 0.00311
O12 0.00040 -0.00006 0.00324
O13 0.00033 -0.00278 -0.00844
O14 0.00074 -0.00084 0.00658
O15 -0.00006 0.00010 0.00245
O16 -0.00009 -0.00109 0.00269
O17 -0.00092 -0.00143 0.00140
O18 -0.00064 -0.00412 -0.00300
O19 0.01196 0.02162 -0.01837
O20 0.00066 -0.00047 0.00052
O21 -0.00079 0.00082 0.00225
O22 0.00096 -0.00030 0.00455
O23 0.00182 -0.00050 0.00325
O24 -0.00127 0.00121 0.00387
O25 0.00112 -0.00046 0.00346
O26 0.01212 -0.05237 -0.03168
O27 0.00123 -0.00002 0.00341
O28 -0.00005 -0.00004 0.00527
O29 0.00040 0.00171 0.00515
O30 -0.00180 -0.00190 0.00290
O31 -0.00058 0.00110 0.00485
O32 0.00023 0.00032 0.00129
O33 -0.00001 0.00104 0.00233
O34 0.00000 0.00005 0.00322
O35 0.00572 0.00208 -0.00531
O36 0.03261 0.02201 -0.07900
Zn1 -0.01074 -0.00695 0.00573
Zn2 0.00114 0.00161 -0.00054
Zn3 -0.01547 0.00282 0.00807
Zn4 -0.00080 -0.00807 0.00840
Zn5 0.00082 0.00068 -0.00195
Zn6 -0.00011 0.00243 -0.00401
Zn7 -0.00630 0.02530 0.17413
Zn8 0.00165 0.00948 -0.00855
Ce1 -0.00139 -0.00069 -0.00655
Ce2 -0.00042 0.00073 -0.00557
Ce3 -0.00381 -0.00127 -0.00709
Ce4 -0.00233 -0.00910 0.00658
Ce5 -0.00109 0.01447 -0.00254
Ce6 0.00073 0.00131 -0.00568
Ce7 0.00039 -0.00056 -0.00741
Ce8 0.00154 0.00057 -0.00952
Ce9 0.00026 -0.00344 -0.00706
Ce10 -0.01738 -0.01821 -0.01681
Ce11 0.01469 0.00019 -0.01019
Ce12 0.00214 0.00492 -0.01145
Tl1 -0.00439 -0.00293 0.01029
Tl2 -0.00600 -0.00169 -0.01405
Tl3 -0.00122 -0.00445 0.00234
Tl4 -0.00469 -0.00144 0.00218
Tl5 0.00182 0.00176 -0.00117
Tl6 0.00130 -0.00305 -0.00251
Tl7 0.00087 0.00090 0.00138
Tl8 -0.00017 0.00143 -0.00153

Zn8 moved by 0.01500 0.00000 0.00004
O1 0.03131 -0.02865 -0.01247
O2 0.00483 0.00058 -0.00047
O3 0.00421 0.00026 0.00969
O4 0.00074 -0.00039 -0.00038
O5 0.00047 0.00120 0.00201
O6 -0.00063 0.00017 -0.00138
O7 0.01158 0.00242 -0.00223
O8 0.00776 0.00121 -0.00031
O9 0.00019 -0.00026 0.00170
O10 -0.00078 0.00094 0.00031
O11 -0.00201 0.00045 0.00133
O12 0.00010 -0.00068 0.00044
O13 -0.00405 -0.00343 -0.00716
O14 0.00016 -0.00001 0.00168
O15 -0.00012 0.00013 -0.00013
O16 -0.00004 -0.00112 0.00028
O17 0.00191 -0.00030 -0.00060
O18 0.05459 0.02180 0.01573
O19 -0.00881 0.00224 -0.00388
O20 -0.00032 -0.00549 0.00480
O21 -0.00116 0.00112 -0.00011
O22 0.00106 -0.00084 0.00214
O23 0.00172 -0.00048 0.00044
O24 -0.00171 0.00134 0.00117
O25 0.00193 0.00031 0.00242
O26 0.00162 -0.00046 0.00725
O27 0.00124 0.00010 0.00070
O28 -0.00005 -0.00012 0.00242
O29 0.00063 -0.00003 0.00392
O30 -0.00070 0.00058 0.00102
O31 0.00058 0.00006 0.00085
O32 -0.00067 -0.00008 -0.00153
O33 0.00006 0.00104 -0.00042
O34 -0.00001 0.00009 0.00026
O35 0.00207 0.00409 -0.00484
O36 0.00901 0.02980 -0.01386
Zn1 -0.01024 -0.00676 0.00975
Zn2 0.00155 0.00153 0.00060
Zn3 -0.01380 0.00708 0.01607
Zn4 0.00199 -0.00491 -0.01660
Zn5 -0.00118 0.00102 -0.00508
Zn6 -0.00042 0.00225 -0.00237
Zn7 0.01143 0.01090 -0.00994
Zn8 -0.13233 -0.03105 -0.01019
Ce1 -0.00037 -0.00100 -0.00093
Ce2 0.00006 0.00105 -0.00085
Ce3 -0.00426 -0.00141 -0.00176
Ce4 -0.00186 -0.00973 0.00333
Ce5 0.00350 0.00027 0.00718
Ce6 0.00095 0.00149 -0.00026
Ce7 0.00000 0.00021 -0.00216
Ce8 0.00032 -0.00016 -0.00238
Ce9 -0.00008 -0.00398 -0.00201
Ce10 -0.00539 -0.00199 -0.00002
Ce11 0.00570 0.00614 -0.00330
Ce12 0.00185 0.00485 -0.00616
Tl1 -0.00294 -0.00756 -0.00007
Tl2 0.00728 0.01079 0.00914
Tl3 0.00688 -0.00369 -0.00185
Tl4 0.00202 -0.00899 0.01501
Tl5 -0.00825 0.01420 -0.00095
Tl6 0.00187 -0.00274 0.00008
Tl7 -0.00054 -0.00297 0.00028
Tl8 0.01952 -0.00255 -0.00525

Zn8 moved by -0.01500 0.00000 -0.00004
O1 -0.03054 0.03170 0.00904
O2 0.00182 0.00142 -0.00219
O3 -0.00491 -0.00186 -0.00491
O4 0.00050 0.00040 0.00001
O5 0.00345 -0.00094 -0.00187
O6 -0.00064 0.00099 -0.00091
O7 0.01017 0.00118 -0.00153
O8 -0.00091 0.00219 0.00015
O9 0.00015 -0.00031 0.00207
O10 -0.00076 0.00098 0.00067
O11 -0.00183 0.00047 0.00214
O12 0.00002 -0.00083 0.00099
O13 -0.00246 -0.00003 -0.00122
O14 -0.00003 0.00011 0.00200
O15 -0.00022 0.00010 0.00018
O16 0.00005 -0.00110 0.00052
O17 0.00165 -0.00025 -0.00032
O18 -0.05686 -0.03126 -0.01550
O19 -0.00704 0.00258 -0.00307
O20 0.00549 -0.00591 0.00095
O21 -0.00079 0.00015 -0.00043
O22 0.00145 -0.00031 0.00185
O23 0.00173 -0.00115 0.00118
O24 -0.00118 0.00135 0.00185
O25 -0.00016 -0.00068 0.00127
O26 0.00269 0.00087 -0.00040
O27 0.00122 0.00010 0.00092
O28 -0.00002 -0.00011 0.00255
O29 0.00085 -0.00020 0.00392
O30 -0.00039 0.00083 0.00116
O31 0.00030 -0.00011 0.00023
O32 -0.00051 -0.00001 -0.00062
O33 0.00013 0.00102 -0.00010
O34 -0.00008 0.00011 0.00060
O35 0.00473 -0.00107 0.00391
O36 -0.00851 -0.02932 0.00858
Zn1 -0.01139 -0.00728 0.00822
Zn2 0.00005 0.00131 0.00253
Zn3 -0.01692 -0.00157 -0.01172
Zn4 -0.00318 0.00057 0.01569
Zn5 0.00198 -0.00099 0.00504
Zn6 -0.00003 0.00245 -0.00163
Zn7 0.00941 0.00357 -0.00187
Zn8 0.13438 0.03046 0.00289
Ce1 -0.00043 -0.00098 -0.00178
Ce2 -0.00008 0.00102 -0.00170
Ce3 -0.00442 -0.00157 -0.00283
Ce4 -0.00483 -0.00896 0.00301
Ce5 0.00627 -0.00071 0.00511
Ce6 0.00078 0.00164 -0.00085
Ce7 0.00015 0.00044 -0.00254
Ce8 0.00041 -0.00039 -0.00268
Ce9 0.00009 -0.00369 -0.00227
Ce10 0.00065 -0.00102 -0.00187
Ce11 -0.00134 0.00559 -0.00275
Ce12 0.00198 0.00472 -0.00659
Tl1 -0.00331 0.00303 -0.00521
Tl2 -0.00728 -0.01016 -0.00632
Tl3 -0.00317 0.00080 -0.00113
Tl4 -0.01004 0.00462 -0.00916
Tl5 0.01037 -0.00195 -0.00050
Tl6 0.00125 -0.00275 -0.00079
Tl7 -0.00130 0.00531 0.00685
Tl8 -0.01869 0.00522 0.00132

Zn8 moved by 0.00002 0.01500 0.00000
O1 -0.03885 0.04676 0.01363
O2 0.00577 -0.00064 0.00298
O3 0.00074 0.00562 0.00906
O4 0.00081 -0.00032 -0.00099
O5 0.00232 0.00122 0.00132
O6 -0.00109 0.00145 -0.00179
O7 0.01158 0.00275 -0.00252
O8 0.00214 0.00129 -0.00511
O9 0.00014 -0.00025 0.00158
O10 -0.00077 0.00092 0.00026
O11 -0.00199 0.00033 0.00146
O12 0.00004 -0.00072 0.00000
O13 -0.00358 -0.00388 -0.00543
O14 0.00004 0.00009 0.00196
O15 -0.00013 0.00011 -0.00030
O16 -0.00002 -0.00109 0.00013
O17 0.00189 -0.00048 -0.00064
O18 0.03852 0.01717 0.01584
O19 -0.01061 -0.00129 -0.00101
O20 0.00461 -0.00612 -0.00044
O21 -0.00096 0.00045 -0.00061
O22 0.00142 -0.00103 0.00167
O23 0.00207 -0.00157 0.00117
O24 -0.00178 0.00120 0.00175
O25 0.00071 -0.00097 0.00421
O26 0.00091 0.00388 0.00616
O27 0.00124 0.00007 0.00058
O28 -0.00001 -0.00008 0.00225
O29 0.00069 -0.00015 0.00352
O30 -0.00058 0.00083 0.00101
O31 0.00047 0.00006 0.00047
O32 -0.00059 0.00006 -0.00148
O33 0.00008 0.00101 -0.00045
O34 -0.00002 0.00011 0.00030
O35 0.00298 0.00331 -0.00250
O36 0.03023 0.11018 -0.03508
Zn1 -0.01106 -0.00708 0.01100
Zn2 0.00093 0.00069 0.00130
Zn3 -0.01242 0.00399 0.00827
Zn4 -0.00613 -0.00580 0.01349
Zn5 0.00082 -0.00221 -0.00362
Zn6 -0.00044 0.00357 -0.00308
Zn7 0.01483 0.01186 -0.02065
Zn8 -0.03549 -0.23889 -0.01611
Ce1 -0.00042 -0.00103 -0.00097
Ce2 0.00007 0.00106 -0.00062
Ce3 -0.00447 -0.00183 -0.00224
Ce4 -0.00254 -0.00721 0.00324
Ce5 0.00477 0.00362 0.00697
Ce6 0.00090 0.00190 0.00026
Ce7 0.00000 0.00032 -0.00174
Ce8 0.00039 -0.00026 -0.00227
Ce9 -0.00012 -0.00368 -0.00149
Ce10 -0.00339 -0.00472 -0.00099
Ce11 0.00345 0.00424 -0.00241
Ce12 0.00195 0.00468 -0.00597
Tl1 -0.01080 0.00171 -0.00717
Tl2 0.01653 0.01229 0.01733
Tl3 -0.00103 0.00280 0.00093
Tl4 -0.01057 -0.00038 -0.00850
Tl5 0.00812 0.03769 -0.00328
Tl6 0.00162 -0.00214 -0.00013
Tl7 -0.00674 0.00530 0.00940
Tl8 0.00275 -0.00090 -0.00381

Zn8 moved by -0.00002 -0.01500 0.00000
O1 0.04207 -0.04411 -0.01755
O2 0.00090 0.00262 -0.00561
O3 -0.00135 -0.00742 -0.00398
O4 0.00043 0.00033 0.00060
O5 0.00160 -0.00091 -0.00112
O6 -0.00019 -0.00029 -0.00050
O7 0.01016 0.00084 -0.00122
O8 0.00473 0.00210 0.00495
O9 0.00020 -0.00032 0.00219
O10 -0.00076 0.00100 0.00072
O11 -0.00184 0.00059 0.00201
O12 0.00008 -0.00078 0.00143
O13 -0.00292 0.00041 -0.00295
O14 0.00009 0.00000 0.00172
O15 -0.00020 0.00013 0.00035
O16 0.00003 -0.00112 0.00067
O17 0.00166 -0.00008 -0.00028
O18 -0.03656 -0.02290 -0.01394
O19 -0.00522 0.00610 -0.00594
O20 0.00055 -0.00529 0.00619
O21 -0.00099 0.00082 0.00008
O22 0.00109 -0.00013 0.00232
O23 0.00139 -0.00007 0.00045
O24 -0.00110 0.00148 0.00126
O25 0.00104 0.00059 -0.00053
O26 0.00338 -0.00344 0.00070
O27 0.00122 0.00013 0.00105
O28 -0.00007 -0.00015 0.00271
O29 0.00079 -0.00008 0.00431
O30 -0.00051 0.00058 0.00116
O31 0.00041 -0.00011 0.00060
O32 -0.00060 -0.00015 -0.00068
O33 0.00012 0.00104 -0.00008
O34 -0.00007 0.00009 0.00056
O35 0.00380 -0.00025 0.00154
O36 -0.02557 -0.09922 0.02632
Zn1 -0.01059 -0.00698 0.00696
Zn2 0.00068 0.00215 0.00181
Zn3 -0.01827 0.00160 -0.00383
Zn4 0.00501 0.00157 -0.01431
Zn5 -0.00006 0.00229 0.00355
Zn6 -0.00001 0.00114 -0.00092
Zn7 0.00606 0.00270 0.00880
Zn8 0.02635 0.22487 0.01054
Ce1 -0.00038 -0.00095 -0.00174
Ce2 -0.00010 0.00101 -0.00192
Ce3 -0.00420 -0.00114 -0.00236
Ce4 -0.00414 -0.01148 0.00311
Ce5 0.00499 -0.00405 0.00532
Ce6 0.00083 0.00123 -0.00137
Ce7 0.00016 0.00033 -0.00296
Ce8 0.00034 -0.00028 -0.00280
Ce9 0.00012 -0.00399 -0.00278
Ce10 -0.00137 0.00170 -0.00090
Ce11 0.00092 0.00749 -0.00363
Ce12 0.00188 0.00489 -0.00679
Tl1 0.00444 -0.00628 0.00184
Tl2 -0.01621 -0.01160 -0.01438
Tl3 0.00472 -0.00568 -0.00392
Tl4 0.00263 -0.00386 0.01429
Tl5 -0.00622 -0.02610 0.00186
Tl6 0.00149 -0.00334 -0.00058
Tl7 0.00480 -0.00302 -0.00220
Tl8 -0.00168 0.00360 -0.00012

Zn8 moved by 0.00243 0.00180 0.01469
O1 -0.00825 0.01218 0.01013
O2 0.00307 0.00182 -0.00147
O3 -0.00137 0.00081 0.03149
O4 0.00115 -0.00263 -0.00407
O5 0.00610 -0.00086 0.00171
O6 -0.00281 0.00083 -0.00480
O7 0.01392 0.00497 -0.00828
O8 0.00355 -0.00017 -0.00415
O9 0.00016 -0.00021 -0.00032
O10 -0.00102 0.00096 -0.00169
O11 -0.00223 0.00034 -0.00034
O12 -0.00006 -0.00083 -0.00181
O13 -0.00389 -0.00255 -0.00544
O14 0.00013 0.00031 -0.00018
O15 -0.00013 0.00012 -0.00216
O16 0.00004 -0.00132 -0.00182
O17 0.00205 -0.00037 -0.00238
O18 0.02543 0.01377 0.01930
O19 -0.00736 0.00289 -0.00427
O20 0.00351 -0.00640 0.00225
O21 -0.00096 0.00062 -0.00137
O22 0.00181 -0.00066 0.00080
O23 0.00173 -0.00102 -0.00014
O24 -0.00142 0.00170 0.00031
O25 0.00025 0.00353 0.00383
O26 0.00374 0.00111 0.00056
O27 0.00137 0.00008 -0.00132
O28 0.00000 -0.00009 0.00046
O29 0.00078 -0.00045 0.00184
O30 -0.00060 0.00109 -0.00078
O31 0.00061 -0.00009 -0.00183
O32 -0.00069 0.00005 -0.00334
O33 0.00010 0.00113 -0.00243
O34 -0.00002 0.00015 -0.00151
O35 0.00181 0.00270 -0.00281
O36 0.00247 0.00255 0.00661
Zn1 -0.00957 -0.00566 0.02102
Zn2 0.00100 0.00161 0.00210
Zn3 -0.00916 0.00740 0.00997
Zn4 -0.01007 0.00243 0.00949
Zn5 -0.00772 -0.00775 0.00625
Zn6 0.00024 0.00274 -0.00149
Zn7 0.00823 0.00260 -0.00352
Zn8 -0.03278 -0.04933 -0.09397
Ce1 -0.00021 -0.00111 0.00281
Ce2 0.00016 0.00115 0.00311
Ce3 -0.00451 -0.00247 0.00141
Ce4 -0.00316 -0.00899 0.00623
Ce5 0.00501 0.00167 0.01034
Ce6 0.00160 0.00250 0.00326
Ce7 -0.00008 0.00063 0.00198
Ce8 0.00015 -0.00050 0.00158
Ce9 -0.00111 -0.00401 0.00190
Ce10 -0.00184 -0.00333 0.00577
Ce11 0.00163 0.00585 0.00118
Ce12 0.00071 0.00378 -0.00123
Tl1 -0.00006 -0.00679 -0.00144
Tl2 0.01072 0.01483 -0.00174
Tl3 0.00084 -0.00099 -0.00188
Tl4 0.00768 -0.01378 0.00569
Tl5 0.00073 0.01412 -0.00783
Tl6 0.00139 -0.00274 0.00042
Tl7 -0.00909 0.01094 0.00586
Tl8 0.00626 -0.00097 -0.00775

Zn8 moved by -0.00243 -0.00180 -0.01469
O1 0.00754 -0.00622 -0.01267
O2 0.00358 0.00017 -0.00123
O3 0.00135 -0.00157 -0.02157
O4 0.00009 0.00263 0.00369
O5 -0.00211 0.00111 -0.00150
O6 0.00152 0.00034 0.00250
O7 0.00784 -0.00135 0.00448
O8 0.00331 0.00358 0.00396
O9 0.00018 -0.00036 0.00408
O10 -0.00052 0.00096 0.00266
O11 -0.00160 0.00058 0.00380
O12 0.00019 -0.00067 0.00323
O13 -0.00261 -0.00090 -0.00296
O14 0.00000 -0.00022 0.00385
O15 -0.00021 0.00012 0.00221
O16 -0.00003 -0.00090 0.00261
O17 0.00151 -0.00018 0.00145
O18 -0.02304 -0.02027 -0.01704
O19 -0.00847 0.00195 -0.00271
O20 0.00166 -0.00501 0.00349
O21 -0.00099 0.00066 0.00083
O22 0.00070 -0.00049 0.00318
O23 0.00173 -0.00061 0.00175
O24 -0.00147 0.00099 0.00269
O25 0.00151 -0.00384 -0.00012
O26 0.00055 -0.00071 0.00623
O27 0.00109 0.00012 0.00294
O28 -0.00007 -0.00014 0.00449
O29 0.00070 0.00022 0.00599
O30 -0.00049 0.00031 0.00294
O31 0.00027 0.00004 0.00289
O32 -0.00050 -0.00014 0.00118
O33 0.00010 0.00092 0.00189
O34 -0.00007 0.00006 0.00236
O35 0.00500 0.00033 0.00183
O36 -0.00146 -0.00263 -0.01208
Zn1 -0.01206 -0.00837 -0.00297
Zn2 0.00061 0.00124 0.00101
Zn3 -0.02165 -0.00191 -0.00558
Zn4 0.00908 -0.00675 -0.01030
Zn5 0.00833 0.00764 -0.00619
Zn6 -0.00068 0.00196 -0.00251
Zn7 0.01265 0.01190 -0.00818
Zn8 0.03012 0.04240 0.07882
Ce1 -0.00059 -0.00086 -0.00550
Ce2 -0.00018 0.00092 -0.00563
Ce3 -0.00417 -0.00051 -0.00598
Ce4 -0.00353 -0.00971 0.00016
Ce5 0.00474 -0.00214 0.00197
Ce6 0.00013 0.00064 -0.00435
Ce7 0.00023 0.00003 -0.00666
Ce8 0.00058 -0.00004 -0.00662
Ce9 0.00111 -0.00367 -0.00615
Ce10 -0.00292 0.00034 -0.00769
Ce11 0.00274 0.00587 -0.00720
Ce12 0.00312 0.00579 -0.01149
Tl1 -0.00621 0.00223 -0.00376
Tl2 -0.01056 -0.01414 0.00437
Tl3 0.00284 -0.00189 -0.00111
Tl4 -0.01553 0.00932 0.00002
Tl5 0.00136 -0.00173 0.00637
Tl6 0.00172 -0.00275 -0.00111
Tl7 0.00712 -0.00849 0.00127
Tl8 -0.00520 0.00367 0.00379

Ce1 moved by 0.01500 0.00000 0.00004
O1 -0.00040 0.00291 -0.00134
O2 0.00344 0.00080 -0.00904
O3 -0.00017 -0.00064 0.00208
O4 0.00493 0.00018 -0.00134
O5 0.00166 0.00018 -0.00011
O6 -0.00061 0.00021 0.00081
O7 0.01290 0.00334 -0.00511
O8 0.00316 0.00128 -0.00212
O9 0.02783 -0.00241 -0.00025
O10 0.02726 0.00272 -0.00166
O11 0.02276 0.00039 0.00350
O12 0.00131 -0.00053 0.00253
O13 0.00205 -0.00176 -0.00423
O14 0.01835 0.00350 0.00813
O15 0.00078 -0.00005 -0.00157
O16 -0.00009 -0.00110 0.00254
O17 -0.00883 -0.00157 -0.00095
O18 0.00187 -0.00294 0.00096
O19 -0.01001 0.00246 0.00030
O20 0.00240 -0.00550 0.00485
O21 -0.00709 0.00037 -0.00129
O22 -0.00636 -0.00074 0.00192
O23 0.00332 -0.00050 0.00721
O24 -0.00084 0.00123 -0.00620
O25 0.00153 -0.00029 0.00118
O26 -0.00362 0.00006 0.00395
O27 -0.01096 0.00000 0.00118
O28 -0.01310 -0.00034 0.00260
O29 0.00081 -0.00054 0.00245
O30 -0.00606 -0.00196 0.02360
O31 -0.01018 0.00140 0.00056
O32 0.02514 0.00005 0.00043
O33 0.01345 0.00094 0.00586
O34 0.00973 -0.00029 0.00785
O35 0.01011 0.00156 -0.00013
O36 0.00027 0.00052 -0.00331
Zn1 -0.01197 -0.00713 0.00927
Zn2 0.00155 0.00167 0.00150
Zn3 -0.01611 0.00282 0.00242
Zn4 0.00057 -0.00211 -0.00033
Zn5 0.00062 0.00001 0.00091
Zn6 -0.00381 0.00213 -0.00146
Zn7 0.01291 0.00736 -0.00529
Zn8 -0.00166 -0.00367 -0.00480
Ce1 -0.22347 -0.00100 -0.04347
Ce2 -0.01038 0.00139 -0.00192
Ce3 -0.00016 0.02403 -0.02105
Ce4 -0.00212 -0.02965 -0.01179
Ce5 0.00303 0.02431 0.02396
Ce6 0.00181 -0.02256 -0.01797
Ce7 0.00768 0.00009 -0.00330
Ce8 0.11179 -0.00027 -0.01457
Ce9 0.00435 0.02220 0.02141
Ce10 -0.00101 -0.02906 0.02146
Ce11 0.00460 0.02894 -0.01946
Ce12 0.00834 -0.02224 0.01745
Tl1 -0.00473 -0.00254 -0.00182
Tl2 -0.00001 0.00029 0.00146
Tl3 0.00131 -0.00165 -0.00229
Tl4 -0.00425 -0.00202 0.00262
Tl5 0.00108 0.00617 -0.00050
Tl6 0.00366 -0.00300 -0.00011
Tl7 -0.00089 0.00114 0.00382
Tl8 0.00050 0.00122 -0.00186

Ce1 moved by -0.01500 0.00000 -0.00004
O1 -0.00022 0.00284 -0.00137
O2 0.00322 0.00118 0.00629
O3 -0.00040 -0.00098 0.00294
O4 -0.00371 -0.00017 0.00091
O5 0.00227 0.00009 0.00031
O6 -0.00067 0.00095 -0.00312
O7 0.00883 0.00026 0.00133
O8 0.00370 0.00212 0.00193
O9 -0.02749 0.00178 0.00375
O10 -0.02878 -0.00070 0.00234
O11 -0.02653 0.00064 0.00020
O12 -0.00097 -0.00098 -0.00109
O13 -0.00857 -0.00170 -0.00410
O14 -0.01526 -0.00337 -0.00280
O15 -0.00095 0.00028 0.00158
O16 -0.00006 -0.00111 -0.00180
O17 0.01238 0.00087 -0.00008
O18 0.00166 -0.00298 0.00129
O19 -0.00585 0.00234 -0.00723
O20 0.00276 -0.00593 0.00091
O21 0.00515 0.00091 0.00078
O22 0.00889 -0.00041 0.00211
O23 0.00014 -0.00113 -0.00549
O24 -0.00205 0.00146 0.00935
O25 0.00023 -0.00006 0.00253
O26 0.00791 0.00037 0.00287
O27 0.01343 -0.00003 0.00053
O28 0.01304 0.00031 0.00247
O29 0.00049 0.00031 0.00541
O30 0.00369 0.00339 -0.02112
O31 0.01105 -0.00125 0.00040
O32 -0.02631 -0.00025 -0.00242
O33 -0.01667 0.00107 -0.00823
O34 -0.00736 0.00047 -0.00818
O35 -0.00332 0.00150 -0.00078
O36 0.00097 0.00036 -0.00223
Zn1 -0.00967 -0.00691 0.00877
Zn2 0.00006 0.00117 0.00160
Zn3 -0.01455 0.00276 0.00200
Zn4 -0.00173 -0.00218 -0.00044
Zn5 0.00011 0.00001 -0.00096
Zn6 0.00337 0.00258 -0.00256
Zn7 0.00796 0.00709 -0.00649
Zn8 -0.00172 -0.00363 -0.00521
Ce1 0.22188 -0.00108 0.04194
Ce2 0.01035 0.00072 -0.00048
Ce3 -0.00876 -0.02657 0.01621
Ce4 -0.00429 0.01125 0.01823
Ce5 0.00639 -0.02432 -0.01149
Ce6 -0.00034 0.02530 0.01663
Ce7 -0.00756 0.00056 -0.00132
Ce8 -0.11085 -0.00029 0.00970
Ce9 -0.00411 -0.03034 -0.02602
Ce10 -0.00403 0.02557 -0.02306
Ce11 0.00006 -0.01754 0.01357
Ce12 -0.00429 0.03229 -0.03053
Tl1 -0.00155 -0.00205 -0.00343
Tl2 0.00004 0.00024 0.00126
Tl3 0.00241 -0.00123 -0.00074
Tl4 -0.00375 -0.00228 0.00309
Tl5 0.00097 0.00610 -0.00096
Tl6 -0.00055 -0.00249 -0.00061
Tl7 -0.00098 0.00117 0.00330
Tl8 0.00054 0.00148 -0.00208

Ce1 moved by 0.00002 0.01500 0.00000
O1 -0.00015 0.00272 -0.00132
O2 0.00341 0.00804 -0.00247
O3 -0.00041 -0.00114 0.00261
O4 0.00075 0.00013 -0.00580
O5 0.00232 -0.00039 0.00060
O6 -0.00082 -0.00415 -0.00078
O7 0.01087 -0.00040 0.00252
O8 0.00317 -0.00481 -0.00065
O9 0.00247 0.00596 -0.00933
O10 -0.00320 0.00315 0.01332
O11 -0.00486 0.01389 -0.00211
O12 0.00085 -0.01386 0.00144
O13 -0.00268 -0.00340 -0.01098
O14 -0.00140 0.02731 0.00014
O15 0.00050 -0.01063 -0.00038
O16 -0.00067 -0.01146 -0.00003
O17 0.00108 -0.00014 0.00178
O18 0.00176 -0.00338 0.00150
O19 -0.00662 0.00395 -0.00617
O20 0.00263 -0.01231 0.00294
O21 -0.00165 0.00010 -0.00231
O22 0.00139 -0.00077 0.00399
O23 0.00165 0.00580 0.00177
O24 -0.00128 0.00870 0.00184
O25 0.00071 0.00034 0.00193
O26 0.00127 0.00036 0.00590
O27 0.00092 0.00010 -0.00101
O28 0.00008 0.00085 0.00412
O29 -0.00003 -0.01294 0.00412
O30 -0.00029 0.02830 0.00021
O31 0.00045 0.00048 -0.00111
O32 -0.00063 0.01918 -0.00607
O33 0.00139 0.02505 0.00115
O34 -0.00135 0.02704 0.00148
O35 0.00398 0.00093 0.00712
O36 0.00056 0.00061 -0.00277
Zn1 -0.01051 -0.00467 0.00902
Zn2 0.00071 0.00277 0.00151
Zn3 -0.01540 0.00634 0.00185
Zn4 -0.00044 -0.00132 -0.00063
Zn5 0.00022 -0.00024 -0.00124
Zn6 -0.00042 0.00023 -0.00187
Zn7 0.01038 0.00596 -0.00604
Zn8 -0.00170 -0.00369 -0.00512
Ce1 -0.00066 -0.22180 0.00171
Ce2 -0.00023 0.10555 0.00124
Ce3 0.02085 0.00026 -0.02186
Ce4 -0.02758 -0.00491 0.02332
Ce5 0.03374 0.00385 0.03164
Ce6 -0.02252 0.00188 0.01726
Ce7 0.00022 0.00858 -0.00209
Ce8 0.00089 -0.01104 -0.00227
Ce9 0.02330 -0.00508 0.01539
Ce10 -0.02904 -0.00075 -0.02230
Ce11 0.02747 0.01059 -0.02247
Ce12 -0.02204 0.00571 -0.02529
Tl1 -0.00352 -0.00428 -0.00285
Tl2 0.00002 0.00032 0.00148
Tl3 0.00155 -0.00098 -0.00088
Tl4 -0.00400 -0.00213 0.00271
Tl5 0.00110 0.00621 -0.00059
Tl6 0.00170 -0.00352 -0.00041
Tl7 -0.00083 0.00139 0.00385
Tl8 0.00055 0.00144 -0.00218

Ce1 moved by -0.00002 -0.01500 0.00000
O1 -0.00046 0.00303 -0.00142
O2 0.00323 -0.00601 -0.00014
O3 -0.00016 -0.00049 0.00241
O4 0.00051 -0.00013 0.00545
O5 0.00161 0.00066 -0.00042
O6 -0.00048 0.00531 -0.00152
O7 0.01091 0.00402 -0.00628
O8 0.00367 0.00819 0.00043
O9 -0.00211 -0.00858 0.01215
O10 0.00167 0.00063 -0.01311
O11 0.00095 -0.01017 0.00700
O12 -0.00094 0.01236 -0.00011
O13 -0.00383 -0.00007 0.00253
O14 0.00153 -0.02724 0.00370
O15 -0.00101 0.01087 0.00054
O16 0.00084 0.00925 0.00093
O17 0.00248 -0.00027 -0.00263
O18 0.00176 -0.00255 0.00072
O19 -0.00922 0.00090 -0.00076
O20 0.00255 0.00088 0.00278
O21 -0.00030 0.00116 0.00177
O22 0.00113 -0.00037 -0.00001
O23 0.00179 -0.00741 -0.00019
O24 -0.00160 -0.00600 0.00113
O25 0.00105 -0.00069 0.00175
O26 0.00303 0.00004 0.00093
O27 0.00152 0.00030 0.00261
O28 -0.00017 -0.00127 0.00082
O29 0.00172 0.01270 0.00361
O30 -0.00086 -0.02693 0.00229
O31 0.00044 -0.00070 0.00222
O32 -0.00059 -0.02265 0.00583
O33 -0.00135 -0.02300 -0.00184
O34 0.00142 -0.02681 -0.00090
O35 0.00279 0.00213 -0.00819
O36 0.00067 0.00027 -0.00277
Zn1 -0.01114 -0.00938 0.00900
Zn2 0.00092 0.00008 0.00161
Zn3 -0.01524 -0.00076 0.00262
Zn4 -0.00072 -0.00294 -0.00012
Zn5 0.00051 0.00025 0.00119
Zn6 -0.00002 0.00448 -0.00213
Zn7 0.01048 0.00849 -0.00576
Zn8 -0.00168 -0.00361 -0.00488
Ce1 -0.00016 0.22077 -0.00613
Ce2 0.00020 -0.10376 -0.00398
Ce3 -0.02914 -0.00352 0.01706
Ce4 0.02050 -0.01397 -0.01669
Ce5 -0.02348 -0.00453 -0.01893
Ce6 0.02463 0.00153 -0.01856
Ce7 -0.00005 -0.00790 -0.00266
Ce8 -0.00016 0.01049 -0.00291
Ce9 -0.02368 -0.00227 -0.01980
Ce10 0.02480 -0.00196 0.02065
Ce11 -0.02355 0.00134 0.01674
Ce12 0.02549 0.00355 0.01239
Tl1 -0.00274 -0.00029 -0.00239
Tl2 0.00001 0.00021 0.00125
Tl3 0.00216 -0.00191 -0.00213
Tl4 -0.00400 -0.00218 0.00301
Tl5 0.00096 0.00606 -0.00087
Tl6 0.00142 -0.00196 -0.00028
Tl7 -0.00105 0.00093 0.00327
Tl8 0.00048 0.00125 -0.00175

Ce1 moved by 0.00243 0.00180 0.01469
O1 0.00027 0.00271 -0.00717
O2 0.00322 0.00220 -0.01115
O3 0.00063 -0.00034 -0.00318
O4 0.00109 -0.00094 -0.00748
O5 0.00144 0.00108 -0.00530
O6 -0.00058 -0.00025 -0.00461
O7 0.01190 0.00379 -0.00915
O8 0.00230 0.00068 -0.00373
O9 0.00542 -0.01225 0.02139
O10 0.00380 0.01530 0.02104
O11 0.00124 -0.00025 0.02954
O12 -0.00473 -0.00190 0.01212
O13 -0.00199 -0.00306 -0.01218
O14 -0.00147 0.00495 0.03547
O15 0.00293 -0.00150 0.01127
O16 -0.00275 -0.00290 0.01180
O17 -0.00131 -0.00356 0.01002
O18 0.00187 -0.00379 -0.00326
O19 -0.00722 0.00258 -0.01051
O20 0.00355 -0.00589 -0.00109
O21 -0.00238 -0.00018 -0.00480
O22 0.00064 -0.00018 -0.00191
O23 0.00346 -0.00003 -0.00561
O24 -0.00325 0.00228 -0.00676
O25 0.00189 0.00038 -0.00506
O26 0.00175 0.00030 0.00040
O27 -0.00043 0.00519 0.01211
O28 -0.00192 -0.00541 0.01346
O29 0.00534 -0.00064 0.01457
O30 0.01645 0.00413 0.01736
O31 -0.00250 0.00335 0.01219
O32 0.00436 0.00247 0.03330
O33 -0.00037 0.00444 0.03187
O34 0.01000 0.00339 0.02738
O35 0.00432 0.00213 -0.00680
O36 -0.00071 0.00078 -0.00940
Zn1 -0.01109 -0.00614 0.01462
Zn2 -0.00031 0.00181 0.00582
Zn3 -0.01467 0.00329 0.00746
Zn4 -0.00072 -0.00282 0.00444
Zn5 0.00033 -0.00012 0.00482
Zn6 -0.00040 0.00083 0.00548
Zn7 0.01072 0.00672 -0.00055
Zn8 -0.00128 -0.00328 -0.00094
Ce1 -0.07785 -0.02376 -0.23727
Ce2 -0.00096 0.01149 -0.06727
Ce3 -0.02199 -0.01638 0.00915
Ce4 -0.02276 0.00550 0.01961
Ce5 0.02783 0.02518 0.03167
Ce6 -0.02100 0.01617 0.01571
Ce7 0.00124 -0.00007 -0.03160
Ce8 0.03149 -0.00038 -0.07175
Ce9 0.02439 0.01801 0.02130
Ce10 0.01535 -0.02743 0.01904
Ce11 -0.01164 -0.01032 0.00648
Ce12 0.02087 -0.01898 0.01270
Tl1 -0.00460 -0.00171 0.00384
Tl2 0.00055 0.00028 0.00496
Tl3 0.00201 -0.00025 0.00359
Tl4 -0.00431 -0.00245 0.00649
Tl5 0.00121 0.00595 0.00268
Tl6 0.00236 -0.00282 0.00478
Tl7 -0.00133 0.00083 0.00653
Tl8 0.00027 0.00157 0.00217

Ce1 moved by -0.00243 -0.00180 -0.01469
O1 -0.00089 0.00304 0.00446
O2 0.00339 -0.00019 0.00840
O3 -0.00120 -0.00129 0.00819
O4 0.00013 0.00095 0.00712
O5 0.00250 -0.00081 0.00548
O6 -0.00071 0.00143 0.00227
O7 0.00987 -0.00019 0.00536
O8 0.00454 0.00269 0.00356
O9 -0.00515 0.01045 -0.01879
O10 -0.00539 -0.01274 -0.02071
O11 -0.00505 0.00276 -0.02488
O12 0.00490 0.00035 -0.01061
O13 -0.00451 -0.00044 0.00377
O14 0.00354 -0.00481 -0.03041
O15 -0.00324 0.00179 -0.01126
O16 0.00273 0.00073 -0.01108
O17 0.00479 0.00300 -0.01088
O18 0.00165 -0.00213 0.00550
O19 -0.00864 0.00223 0.00361
O20 0.00163 -0.00555 0.00688
O21 0.00046 0.00146 0.00426
O22 0.00191 -0.00097 0.00587
O23 -0.00007 -0.00163 0.00724
O24 0.00043 0.00038 0.00985
O25 -0.00013 -0.00075 0.00876
O26 0.00251 0.00013 0.00646
O27 0.00294 -0.00496 -0.01053
O28 0.00190 0.00516 -0.00857
O29 -0.00390 0.00036 -0.00669
O30 -0.01794 -0.00266 -0.01454
O31 0.00333 -0.00341 -0.01108
O32 -0.00553 -0.00353 -0.03483
O33 -0.00135 -0.00244 -0.03355
O34 -0.00938 -0.00324 -0.02716
O35 0.00249 0.00095 0.00585
O36 0.00194 0.00011 0.00385
Zn1 -0.01054 -0.00791 0.00341
Zn2 0.00191 0.00103 -0.00270
Zn3 -0.01597 0.00230 -0.00302
Zn4 -0.00043 -0.00145 -0.00522
Zn5 0.00040 0.00014 -0.00486
Zn6 -0.00003 0.00389 -0.00953
Zn7 0.01017 0.00772 -0.01124
Zn8 -0.00210 -0.00402 -0.00906
Ce1 0.07668 0.02158 0.23419
Ce2 0.00093 -0.00938 0.06479
Ce3 0.01346 0.01355 -0.01367
Ce4 0.01578 -0.02398 -0.01318
Ce5 -0.01760 -0.02498 -0.01890
Ce6 0.02312 -0.01323 -0.01695
Ce7 -0.00109 0.00072 0.02691
Ce8 -0.03073 -0.00018 0.06662
Ce9 -0.02493 -0.02618 -0.02596
Ce10 -0.01979 0.02389 -0.02073
Ce11 0.01590 0.02192 -0.01258
Ce12 -0.01733 0.02898 -0.02559
Tl1 -0.00167 -0.00288 -0.00906
Tl2 -0.00051 0.00026 -0.00223
Tl3 0.00170 -0.00264 -0.00662
Tl4 -0.00367 -0.00186 -0.00077
Tl5 0.00084 0.00632 -0.00414
Tl6 0.00074 -0.00266 -0.00549
Tl7 -0.00055 0.00148 0.00060
Tl8 0.00076 0.00112 -0.00611

Ce2 moved by 0.01500 0.00000 0.00004
O1 -0.00077 0.00291 -0.00140
O2 0.00326 0.00185 -0.00370
O3 0.00001 -0.00065 0.00237
O4 0.00492 0.00018 -0.00135
O5 0.00145 0.00027 0.00008
O6 -0.00067 0.00049 0.00550
O7 0.01353 0.00200 -0.00643
O8 0.00245 0.00105 -0.00692
O9 0.02796 0.00076 -0.00002
O10 0.02660 -0.00020 -0.00124
O11 0.02408 -0.00076 0.00375
O12 0.02168 -0.00109 0.00483
O13 0.00319 -0.00165 -0.00434
O14 0.00111 -0.00002 0.00342
O15 0.01247 -0.00050 0.00457
O16 -0.00080 0.00014 -0.01234
O17 -0.01074 0.00036 -0.00100
O18 0.00207 -0.00303 0.00076
O19 -0.00958 0.00115 -0.00075
O20 0.00155 -0.00620 0.00945
O21 -0.00757 0.00070 -0.00147
O22 -0.00619 -0.00080 0.00199
O23 0.00259 -0.00030 0.00289
O24 -0.00114 0.00104 -0.00049
O25 0.00129 -0.00051 0.00131
O26 -0.00395 0.00023 0.00397
O27 -0.00980 0.00150 0.00131
O28 -0.01174 -0.00121 0.00299
O29 0.00823 0.00271 0.01135
O30 -0.00055 0.00138 -0.00128
O31 -0.01153 -0.00071 -0.00015
O32 0.02570 0.00268 0.00043
O33 -0.00017 0.00116 0.00140
O34 0.00088 0.00021 -0.00133
O35 0.01047 0.00145 0.00004
O36 0.00042 0.00045 -0.00276
Zn1 -0.01359 -0.00725 0.00895
Zn2 0.00319 0.00167 0.00131
Zn3 -0.01778 0.00303 0.00292
Zn4 0.00267 -0.00197 -0.00027
Zn5 0.00071 0.00011 0.00117
Zn6 -0.00160 0.00232 -0.00192
Zn7 0.01163 0.00735 -0.00568
Zn8 -0.00162 -0.00356 -0.00484
Ce1 -0.01077 -0.00122 -0.00074
Ce2 -0.22567 0.00274 -0.00328
Ce3 0.00046 -0.02723 -0.02156
Ce4 -0.00225 0.01296 -0.01604
Ce5 0.00253 -0.02555 0.02575
Ce6 0.00262 0.02654 -0.01974
Ce7 0.10869 0.00054 -0.00223
Ce8 0.00842 -0.00041 -0.00227
Ce9 0.00385 -0.02934 0.01838
Ce10 -0.00191 0.02235 0.01707
Ce11 0.00513 -0.01995 -0.02566
Ce12 0.00822 0.02970 0.01347
Tl1 -0.00372 -0.00245 -0.00236
Tl2 -0.00003 0.00030 0.00128
Tl3 0.00144 -0.00119 -0.00244
Tl4 -0.00429 -0.00216 0.00260
Tl5 0.00104 0.00605 -0.00044
Tl6 0.00238 -0.00295 -0.00034
Tl7 -0.00090 0.00113 0.00370
Tl8 0.00040 0.00130 -0.00208

Ce2 moved by -0.01500 0.00000 -0.00004
O1 0.00016 0.00285 -0.00134
O2 0.00341 0.00014 0.00105
O3 -0.00058 -0.00097 0.00264
O4 -0.00369 -0.00020 0.00092
O5 0.00248 0.00001 0.00012
O6 -0.00062 0.00067 -0.00773
O7 0.00820 0.00164 0.00268
O8 0.00439 0.00234 0.00666
O9 -0.02758 -0.00119 0.00350
O10 -0.02811 0.00193 0.00191
O11 -0.02790 0.00159 0.00000
O12 -0.01857 -0.00038 -0.00163
O13 -0.00971 -0.00179 -0.00400
O14 -0.00079 0.00012 0.00029
O15 -0.01021 0.00076 -0.00580
O16 -0.00123 -0.00234 0.01225
O17 0.01430 -0.00076 -0.00003
O18 0.00146 -0.00289 0.00148
O19 -0.00626 0.00368 -0.00619
O20 0.00364 -0.00522 -0.00376
O21 0.00563 0.00057 0.00096
O22 0.00871 -0.00034 0.00203
O23 0.00088 -0.00133 -0.00127
O24 -0.00176 0.00166 0.00351
O25 0.00047 0.00016 0.00238
O26 0.00825 0.00018 0.00285
O27 0.01225 -0.00109 0.00041
O28 0.01166 0.00079 0.00207
O29 -0.00918 -0.00298 -0.00226
O30 -0.00068 0.00004 0.00350
O31 0.01242 0.00047 0.00112
O32 -0.02688 -0.00269 -0.00238
O33 0.00018 0.00089 -0.00197
O34 -0.00080 -0.00001 0.00216
O35 -0.00370 0.00158 -0.00096
O36 0.00082 0.00043 -0.00278
Zn1 -0.00806 -0.00679 0.00908
Zn2 -0.00157 0.00117 0.00179
Zn3 -0.01289 0.00255 0.00153
Zn4 -0.00382 -0.00230 -0.00048
Zn5 0.00002 -0.00010 -0.00122
Zn6 0.00117 0.00239 -0.00206
Zn7 0.00922 0.00710 -0.00611
Zn8 -0.00177 -0.00374 -0.00516
Ce1 0.00996 -0.00081 -0.00194
Ce2 0.22424 -0.00064 -0.00009
Ce3 -0.00940 0.02381 0.01675
Ce4 -0.00420 -0.03201 0.02260
Ce5 0.00693 0.02471 -0.01323
Ce6 -0.00118 -0.02298 0.01841
Ce7 -0.10824 0.00013 -0.00243
Ce8 -0.00771 -0.00014 -0.00277
Ce9 -0.00359 0.02207 -0.02290
Ce10 -0.00310 -0.02497 -0.01875
Ce11 -0.00051 0.03211 0.01990
Ce12 -0.00415 -0.02055 -0.02644
Tl1 -0.00254 -0.00214 -0.00290
Tl2 0.00006 0.00024 0.00144
Tl3 0.00228 -0.00170 -0.00057
Tl4 -0.00370 -0.00215 0.00312
Tl5 0.00101 0.00621 -0.00101
Tl6 0.00073 -0.00254 -0.00036
Tl7 -0.00098 0.00120 0.00342
Tl8 0.00063 0.00139 -0.00186

Ce2 moved by 0.00002 0.01500 0.00000
O1 -0.00044 0.00301 -0.00138
O2 0.00321 -0.00520 -0.00049
O3 -0.00014 -0.00045 0.00236
O4 0.00041 -0.00003 0.00588
O5 0.00162 0.00068 -0.00046
O6 -0.00043 0.00562 -0.00177
O7 0.01113 0.00416 -0.00668
O8 0.00361 0.00717 0.00054
O9 -0.00147 0.01101 0.01023
O10 0.00143 0.00100 -0.01221
O11 0.00117 -0.00029 0.01180
O12 0.00239 0.02557 0.00218
O13 -0.00378 -0.00018 0.00150
O14 -0.00071 -0.01102 0.00158
O15 0.00122 0.02745 -0.00165
O16 -0.00116 0.02568 -0.00119
O17 0.00243 -0.00022 -0.00230
O18 0.00175 -0.00258 0.00077
O19 -0.00911 0.00093 -0.00094
O20 0.00255 -0.00013 0.00297
O21 -0.00030 0.00146 0.00179
O22 0.00108 -0.00022 -0.00010
O23 0.00179 -0.00763 -0.00004
O24 -0.00167 -0.00618 0.00133
O25 0.00106 -0.00074 0.00178
O26 0.00282 0.00024 0.00123
O27 0.00138 -0.00006 0.00267
O28 -0.00005 0.00088 0.00073
O29 -0.00030 0.02514 0.00587
O30 0.00015 -0.01120 0.00073
O31 0.00034 0.00113 0.00204
O32 -0.00179 0.01242 0.00063
O33 0.00120 -0.00956 0.00025
O34 -0.00083 -0.01150 0.00108
O35 0.00307 0.00208 -0.00720
O36 0.00065 0.00030 -0.00278
Zn1 -0.01111 -0.00961 0.00904
Zn2 0.00086 0.00003 0.00167
Zn3 -0.01523 -0.00039 0.00256
Zn4 -0.00068 -0.00285 -0.00021
Zn5 0.00054 0.00029 0.00128
Zn6 -0.00002 0.00457 -0.00220
Zn7 0.01055 0.00834 -0.00573
Zn8 -0.00168 -0.00362 -0.00489
Ce1 -0.00007 0.10379 -0.00358
Ce2 0.00134 -0.20352 -0.00479
Ce3 -0.03097 0.00289 0.01840
Ce4 0.01782 -0.00901 -0.01472
Ce5 -0.01966 0.00238 -0.01597
Ce6 0.02668 0.00304 -0.02011
Ce7 -0.00014 -0.01043 -0.00240
Ce8 0.00027 0.00757 -0.00268
Ce9 -0.02516 0.00143 -0.02136
Ce10 0.02056 -0.00059 0.01670
Ce11 -0.02177 0.00330 0.01476
Ce12 0.02641 0.01157 0.01350
Tl1 -0.00282 -0.00057 -0.00240
Tl2 0.00000 0.00021 0.00124
Tl3 0.00210 -0.00183 -0.00206
Tl4 -0.00400 -0.00217 0.00301
Tl5 0.00098 0.00608 -0.00084
Tl6 0.00142 -0.00191 -0.00030
Tl7 -0.00106 0.00090 0.00325
Tl8 0.00049 0.00125 -0.00176

Ce2 moved by -0.00002 -0.01500 0.00000
O1 -0.00017 0.00274 -0.00133
O2 0.00345 0.00721 -0.00219
O3 -0.00043 -0.00117 0.00266
O4 0.00084 0.00002 -0.00621
O5 0.00232 -0.00041 0.00064
O6 -0.00088 -0.00447 -0.00058
O7 0.01066 -0.00057 0.00293
O8 0.00324 -0.00379 -0.00068
O9 0.00185 -0.00922 -0.00760
O10 -0.00296 -0.00110 0.01232
O11 -0.00506 -0.00093 -0.00738
O12 -0.00224 -0.02708 -0.00059
O13 -0.00273 -0.00328 -0.00994
O14 0.00065 0.01113 0.00200
O15 -0.00145 -0.02720 0.00146
O16 0.00100 -0.02789 0.00169
O17 0.00113 -0.00048 0.00144
O18 0.00177 -0.00334 0.00147
O19 -0.00674 0.00389 -0.00599
O20 0.00263 -0.01131 0.00282
O21 -0.00165 -0.00017 -0.00232
O22 0.00144 -0.00094 0.00409
O23 0.00166 0.00601 0.00168
O24 -0.00121 0.00888 0.00172
O25 0.00071 0.00038 0.00192
O26 0.00147 0.00018 0.00561
O27 0.00107 0.00006 -0.00109
O28 -0.00002 -0.00092 0.00420
O29 0.00174 -0.02535 0.00221
O30 -0.00109 0.01262 0.00133
O31 0.00054 -0.00098 -0.00094
O32 0.00063 -0.00978 -0.00129
O33 -0.00078 0.01161 -0.00069
O34 0.00054 0.01170 -0.00013
O35 0.00372 0.00096 0.00615
O36 0.00058 0.00058 -0.00276
Zn1 -0.01052 -0.00445 0.00899
Zn2 0.00075 0.00282 0.00146
Zn3 -0.01541 0.00597 0.00188
Zn4 -0.00047 -0.00142 -0.00057
Zn5 0.00019 -0.00028 -0.00133
Zn6 -0.00042 0.00014 -0.00182
Zn7 0.01032 0.00610 -0.00605
Zn8 -0.00170 -0.00368 -0.00511
Ce1 -0.00074 -0.10550 0.00087
Ce2 -0.00141 0.20445 0.00200
Ce3 0.02273 -0.00560 -0.02325
Ce4 -0.02486 -0.00940 0.02125
Ce5 0.02986 -0.00252 0.02858
Ce6 -0.02451 -0.00019 0.01877
Ce7 0.00025 0.01108 -0.00228
Ce8 0.00046 -0.00813 -0.00236
Ce9 0.02472 -0.00936 0.01687
Ce10 -0.02488 -0.00271 -0.01839
Ce11 0.02573 0.00810 -0.02060
Ce12 -0.02300 -0.00177 -0.02647
Tl1 -0.00344 -0.00401 -0.00284
Tl2 0.00003 0.00033 0.00148
Tl3 0.00161 -0.00105 -0.00096
Tl4 -0.00399 -0.00214 0.00271
Tl5 0.00108 0.00619 -0.00062
Tl6 0.00169 -0.00357 -0.00041
Tl7 -0.00082 0.00142 0.00388
Tl8 0.00054 0.00144 -0.00217

Ce2 moved by 0.00243 0.00180 0.01469
O1 0.00020 0.00273 -0.00775
O2 0.00397 0.00148 -0.00668
O3 0.00069 -0.00028 -0.00377
O4 0.00122 0.00114 -0.00678
O5 0.00135 0.00124 -0.00578
O6 0.00063 0.00078 -0.00665
O7 0.01140 0.00200 -0.01232
O8 0.00205 0.00199 -0.00676
O9 0.00481 0.01213 0.02530
O10 0.00448 -0.01327 0.01859
O11 0.00189 0.01011 0.02725
O12 0.00379 0.00237 0.03688
O13 -0.00145 -0.00013 -0.01112
O14 -0.00495 -0.00220 0.01226
O15 0.01208 0.00328 0.02726
O16 -0.01435 0.00247 0.01914
O17 -0.00123 0.00396 0.00820
O18 0.00203 -0.00384 -0.00373
O19 -0.00723 0.00336 -0.00954
O20 0.00384 -0.00427 -0.00270
O21 -0.00233 0.00128 -0.00434
O22 0.00035 -0.00130 -0.00215
O23 0.00229 -0.00157 -0.00334
O24 -0.00201 0.00065 -0.00267
O25 0.00198 -0.00026 -0.00467
O26 0.00208 -0.00077 -0.00003
O27 0.00028 -0.00269 0.01361
O28 -0.00141 0.00327 0.01446
O29 0.00595 0.00279 0.03233
O30 0.00427 -0.00195 0.00914
O31 -0.00207 -0.00409 0.01117
O32 0.00287 -0.00363 0.03149
O33 -0.00210 0.00043 0.01291
O34 0.00281 -0.00114 0.01265
O35 0.00440 -0.00097 -0.00831
O36 -0.00063 0.00059 -0.00893
Zn1 -0.01109 -0.00729 0.01666
Zn2 -0.00085 0.00169 0.00645
Zn3 -0.01533 0.00292 0.00920
Zn4 -0.00031 -0.00224 0.00535
Zn5 0.00057 0.00046 0.00589
Zn6 -0.00029 0.00069 0.00318
Zn7 0.01002 0.00744 -0.00144
Zn8 -0.00127 -0.00300 -0.00074
Ce1 -0.00258 0.01413 -0.06776
Ce2 -0.03765 -0.02674 -0.23382
Ce3 -0.02906 0.01594 0.01294
Ce4 -0.01729 -0.02306 0.01699
Ce5 0.01903 -0.02514 0.02712
Ce6 -0.01649 -0.01414 0.01115
Ce7 0.01894 -0.00216 -0.07057
Ce8 0.00280 0.00153 -0.03105
Ce9 0.01820 -0.02923 0.01497
Ce10 0.01728 0.02121 0.01951
Ce11 -0.01920 0.01979 0.01474
Ce12 0.02596 0.03024 0.01365
Tl1 -0.00375 -0.00119 0.00246
Tl2 0.00045 0.00015 0.00487
Tl3 0.00200 -0.00076 0.00355
Tl4 -0.00434 -0.00225 0.00656
Tl5 0.00116 0.00574 0.00271
Tl6 0.00214 -0.00262 0.00410
Tl7 -0.00131 0.00047 0.00652
Tl8 0.00025 0.00161 0.00231

Ce2 moved by -0.00243 -0.00180 -0.01469
O1 -0.00082 0.00302 0.00503
O2 0.00267 0.00050 0.00404
O3 -0.00126 -0.00135 0.00879
O4 0.00000 -0.00118 0.00640
O5 0.00259 -0.00098 0.00597
O6 -0.00196 0.00036 0.00434
O7 0.01040 0.00165 0.00862
O8 0.00479 0.00141 0.00652
O9 -0.00451 -0.01200 -0.02220
O10 -0.00609 0.01409 -0.01862
O11 -0.00563 -0.00993 -0.02310
O12 -0.00150 -0.00379 -0.03380
O13 -0.00504 -0.00328 0.00274
O14 0.00511 0.00224 -0.00852
O15 -0.01179 -0.00308 -0.02775
O16 0.01313 -0.00474 -0.01946
O17 0.00471 -0.00453 -0.00908
O18 0.00149 -0.00208 0.00596
O19 -0.00863 0.00145 0.00266
O20 0.00134 -0.00714 0.00848
O21 0.00041 -0.00002 0.00378
O22 0.00221 0.00016 0.00612
O23 0.00115 -0.00004 0.00493
O24 -0.00087 0.00207 0.00567
O25 -0.00022 -0.00009 0.00836
O26 0.00219 0.00119 0.00688
O27 0.00223 0.00286 -0.01207
O28 0.00139 -0.00347 -0.00954
O29 -0.00526 -0.00295 -0.02382
O30 -0.00537 0.00331 -0.00694
O31 0.00288 0.00409 -0.01003
O32 -0.00395 0.00518 -0.03234
O33 0.00226 0.00166 -0.01353
O34 -0.00288 0.00138 -0.01183
O35 0.00242 0.00397 0.00729
O36 0.00186 0.00029 0.00339
Zn1 -0.01054 -0.00674 0.00133
Zn2 0.00246 0.00116 -0.00333
Zn3 -0.01533 0.00265 -0.00473
Zn4 -0.00083 -0.00203 -0.00612
Zn5 0.00016 -0.00045 -0.00596
Zn6 -0.00014 0.00402 -0.00717
Zn7 0.01086 0.00701 -0.01036
Zn8 -0.00211 -0.00430 -0.00927
Ce1 0.00172 -0.01605 0.06500
Ce2 0.03675 0.02829 0.23039
Ce3 0.02076 -0.01913 -0.01763
Ce4 0.01046 0.00426 -0.01072
Ce5 -0.00907 0.02420 -0.01457
Ce6 0.01840 0.01743 -0.01222
Ce7 -0.01870 0.00282 0.06581
Ce8 -0.00206 -0.00209 0.02599
Ce9 -0.01846 0.02200 -0.01940
Ce10 -0.02156 -0.02374 -0.02107
Ce11 0.02313 -0.00791 -0.02066
Ce12 -0.02265 -0.02123 -0.02666
Tl1 -0.00251 -0.00338 -0.00771
Tl2 -0.00041 0.00038 -0.00214
Tl3 0.00171 -0.00213 -0.00658
Tl4 -0.00365 -0.00206 -0.00084
Tl5 0.00089 0.00652 -0.00417
Tl6 0.00097 -0.00287 -0.00480
Tl7 -0.00057 0.00186 0.00060
Tl8 0.00078 0.00108 -0.00624

Ce3 moved by 0.01500 0.00000 0.00004
O1 -0.00036 0.00286 -0.00093
O2 0.00325 0.00085 -0.00054
O3 -0.00091 -0.00009 0.00105
O4 -0.00138 -0.00031 -0.00079
O5 -0.00142 -0.00172 0.00619
O6 0.01605 0.00005 -0.00494
O7 -0.01014 0.00407 -0.00709
O8 0.00356 0.00175 0.00047
O9 -0.00150 -0.00013 0.00018
O10 0.00987 0.00149 -0.00600
O11 -0.00166 0.00066 0.01077
O12 0.00596 -0.00082 0.00187
O13 -0.00349 -0.00165 -0.00311
O14 0.00589 0.00013 0.00283
O15 0.02556 0.00372 0.00265
O16 -0.01188 -0.00331 -0.00204
O17 0.00223 -0.00038 -0.00723
O18 0.00164 -0.00279 0.00182
O19 -0.00812 0.00238 -0.00272
O20 0.00247 -0.00580 0.00347
O21 0.00175 -0.00226 -0.00200
O22 0.04037 0.00095 -0.02252
O23 0.02121 -0.00340 0.00095
O24 -0.01032 0.00550 0.00191
O25 0.00058 -0.00002 -0.00003
O26 0.00215 0.00030 0.00380
O27 0.02417 -0.00058 -0.00396
O28 0.00280 -0.00026 0.00419
O29 -0.00440 -0.00010 0.00432
O30 -0.00409 0.00073 0.00127
O31 0.00081 -0.00008 -0.00125
O32 -0.00053 -0.00026 0.00213
O33 -0.01233 0.00258 -0.00251
O34 0.02612 -0.00450 0.00472
O35 0.00330 0.00161 0.00034
O36 0.00069 0.00050 -0.00196
Zn1 -0.01031 -0.01234 0.01613
Zn2 -0.00229 0.02329 -0.01541
Zn3 -0.01537 0.00265 0.00156
Zn4 -0.00064 -0.00210 -0.00092
Zn5 0.00475 -0.00006 0.00187
Zn6 0.00698 0.00692 0.00310
Zn7 0.01039 0.00723 -0.00641
Zn8 -0.00161 -0.00379 -0.00516
Ce1 0.00402 0.02370 -0.02304
Ce2 0.00505 -0.02552 -0.02405
Ce3 -0.23801 -0.01096 0.03636
Ce4 0.00083 -0.00927 0.00190
Ce5 0.00040 -0.00011 0.00438
Ce6 -0.01078 0.00566 -0.00120
Ce7 -0.00161 0.02751 0.01625
Ce8 -0.00170 -0.02471 0.01423
Ce9 0.00848 -0.00504 0.00028
Ce10 -0.00388 -0.00160 -0.00228
Ce11 0.00371 0.00592 -0.00406
Ce12 0.11827 0.00528 0.01275
Tl1 -0.00303 -0.00226 -0.00326
Tl2 0.00001 0.00021 0.00124
Tl3 0.00186 -0.00154 -0.00213
Tl4 -0.00574 -0.00241 0.00398
Tl5 0.00120 0.00635 -0.00063
Tl6 0.00050 -0.01732 -0.01104
Tl7 0.00051 0.00119 0.00372
Tl8 0.00000 0.00127 -0.00335

Ce3 moved by -0.01500 0.00000 -0.00004
O1 -0.00026 0.00289 -0.00182
O2 0.00342 0.00116 -0.00212
O3 0.00030 -0.00155 0.00398
O4 0.00242 0.00025 0.00042
O5 0.00537 0.00196 -0.00589
O6 -0.01716 0.00116 0.00251
O7 0.03196 -0.00061 0.00367
O8 0.00330 0.00164 -0.00067
O9 0.00165 -0.00045 0.00364
O10 -0.01440 0.00045 0.00884
O11 -0.00219 0.00026 -0.00742
O12 -0.00584 -0.00070 -0.00042
O13 -0.00303 -0.00180 -0.00528
O14 -0.00578 -0.00001 0.00088
O15 -0.02596 -0.00358 -0.00241
O16 0.01189 0.00084 0.00272
O17 0.00132 -0.00017 0.00625
O18 0.00188 -0.00313 0.00041
O19 -0.00773 0.00244 -0.00423
O20 0.00271 -0.00562 0.00226
O21 -0.00352 0.00349 0.00146
O22 -0.03378 -0.00180 0.02396
O23 -0.01771 0.00152 0.00055
O24 0.00738 -0.00255 0.00120
O25 0.00113 -0.00029 0.00372
O26 0.00215 0.00012 0.00303
O27 -0.01929 0.00081 0.00705
O28 -0.00271 0.00003 0.00081
O29 0.00589 -0.00014 0.00348
O30 0.00301 0.00069 0.00088
O31 0.00008 0.00003 0.00232
O32 -0.00066 0.00017 -0.00429
O33 0.01254 -0.00032 0.00187
O34 -0.02631 0.00476 -0.00364
O35 0.00348 0.00143 -0.00131
O36 0.00054 0.00037 -0.00359
Zn1 -0.01109 -0.00161 0.00190
Zn2 0.00361 -0.02006 0.01830
Zn3 -0.01528 0.00293 0.00289
Zn4 -0.00052 -0.00218 0.00015
Zn5 -0.00400 0.00003 -0.00205
Zn6 -0.00718 -0.00227 -0.00710
Zn7 0.01047 0.00721 -0.00537
Zn8 -0.00177 -0.00351 -0.00484
Ce1 -0.00457 -0.02616 0.02063
Ce2 -0.00483 0.02809 0.02182
Ce3 0.22494 0.00770 -0.04268
Ce4 -0.00752 -0.00941 0.00448
Ce5 0.00937 -0.00032 0.00793
Ce6 0.01246 -0.00240 -0.00001
Ce7 0.00151 -0.02645 -0.02071
Ce8 0.00216 0.02380 -0.01907
Ce9 -0.00846 -0.00268 -0.00458
Ce10 -0.00087 -0.00142 0.00038
Ce11 0.00065 0.00580 -0.00196
Ce12 -0.11363 0.00413 -0.02539
Tl1 -0.00323 -0.00232 -0.00199
Tl2 0.00003 0.00034 0.00150
Tl3 0.00186 -0.00135 -0.00088
Tl4 -0.00223 -0.00191 0.00181
Tl5 0.00086 0.00591 -0.00083
Tl6 0.00246 0.01162 0.01018
Tl7 -0.00238 0.00116 0.00340
Tl8 0.00102 0.00142 -0.00061

Ce3 moved by 0.00002 0.01500 0.00000
O1 -0.00041 0.00297 -0.00145
O2 0.00339 0.00110 -0.00083
O3 0.00150 -0.00046 0.00740
O4 0.00019 -0.01414 -0.00041
O5 -0.00063 0.00070 0.00263
O6 -0.00302 0.01196 -0.00450
O7 0.01667 0.00658 -0.00062
O8 0.00338 0.00172 -0.00070
O9 -0.00083 -0.01256 0.00294
O10 -0.00013 0.02607 0.00019
O11 -0.00199 0.00569 0.00174
O12 0.00042 -0.00078 -0.00739
O13 -0.00326 -0.00163 -0.00431
O14 -0.00023 -0.00031 0.00966
O15 0.00029 0.00981 -0.00335
O16 -0.00037 -0.00185 0.00147
O17 0.00174 0.00363 -0.00078
O18 0.00206 -0.00274 0.00132
O19 -0.00792 0.00248 -0.00356
O20 0.00258 -0.00568 0.00264
O21 -0.00387 -0.00927 -0.00317
O22 0.00255 0.01967 0.00050
O23 0.00559 0.01977 0.01420
O24 -0.00536 0.00204 0.00359
O25 -0.00085 0.00268 -0.00327
O26 0.00217 0.00016 0.00342
O27 -0.00040 0.02955 -0.00117
O28 0.00099 -0.01287 0.00317
O29 0.00078 -0.00029 0.00107
O30 -0.00042 0.00057 0.00335
O31 0.00049 -0.00596 0.00022
O32 -0.00070 -0.00632 -0.00095
O33 0.00023 0.00192 -0.00295
O34 -0.00124 0.01214 0.00713
O35 0.00335 0.00136 -0.00054
O36 0.00081 0.00028 -0.00217
Zn1 -0.02820 -0.00042 -0.00141
Zn2 0.02281 0.00519 -0.00928
Zn3 -0.01539 0.00277 0.00230
Zn4 -0.00050 -0.00216 -0.00028
Zn5 0.00050 -0.00344 -0.00193
Zn6 0.01912 0.00927 0.00794
Zn7 0.01034 0.00734 -0.00611
Zn8 -0.00161 -0.00399 -0.00598
Ce1 0.02471 0.00103 -0.02100
Ce2 -0.02582 0.00513 0.02043
Ce3 -0.01359 -0.21898 -0.01297
Ce4 -0.00323 -0.01078 0.00350
Ce5 0.00474 -0.00464 0.00656
Ce6 -0.00130 0.11344 -0.00390
Ce7 0.02508 0.00444 0.02059
Ce8 -0.02334 0.00087 -0.02190
Ce9 0.00134 0.00468 -0.00203
Ce10 -0.00252 0.00310 -0.00114
Ce11 0.00236 0.00749 -0.00276
Ce12 0.00322 -0.00922 -0.00368
Tl1 -0.00318 -0.00209 -0.00262
Tl2 0.00021 0.00101 0.00061
Tl3 0.00191 -0.00143 -0.00145
Tl4 -0.00461 -0.00563 0.00379
Tl5 0.00092 0.00613 0.00024
Tl6 -0.01067 -0.00220 0.00782
Tl7 -0.00109 0.00355 0.00304
Tl8 0.00017 0.00137 -0.00282

Ce3 moved by -0.00002 -0.01500 0.00000
O1 -0.00020 0.00278 -0.00125
O2 0.00327 0.00089 -0.00183
O3 -0.00204 -0.00117 -0.00234
O4 0.00116 0.01412 0.00005
O5 0.00454 -0.00037 -0.00251
O6 0.00161 -0.00870 0.00091
O7 0.00526 -0.00278 -0.00337
O8 0.00347 0.00168 0.00050
O9 0.00136 0.01199 0.00072
O10 -0.00154 -0.02411 0.00100
O11 -0.00184 -0.00477 0.00179
O12 -0.00028 -0.00072 0.00872
O13 -0.00324 -0.00182 -0.00406
O14 0.00036 0.00042 -0.00606
O15 -0.00066 -0.00697 0.00460
O16 0.00036 -0.00016 -0.00065
O17 0.00181 -0.00418 -0.00009
O18 0.00146 -0.00318 0.00092
O19 -0.00793 0.00234 -0.00335
O20 0.00260 -0.00574 0.00312
O21 0.00175 0.01052 0.00268
O22 0.00010 -0.02072 0.00333
O23 -0.00269 -0.02445 -0.01466
O24 0.00258 0.00042 -0.00065
O25 0.00265 -0.00307 0.00700
O26 0.00212 0.00026 0.00341
O27 0.00301 -0.02931 0.00318
O28 -0.00125 0.01267 0.00168
O29 0.00071 0.00007 0.00677
O30 -0.00067 0.00083 -0.00117
O31 0.00038 0.00591 0.00083
O32 -0.00048 0.00622 -0.00122
O33 -0.00005 -0.00003 0.00245
O34 0.00106 -0.01453 -0.00497
O35 0.00344 0.00168 -0.00043
O36 0.00042 0.00060 -0.00337
Zn1 0.00628 -0.01364 0.01930
Zn2 -0.02082 -0.00264 0.01235
Zn3 -0.01527 0.00280 0.00214
Zn4 -0.00065 -0.00211 -0.00049
Zn5 0.00019 0.00347 0.00197
Zn6 -0.01987 -0.00459 -0.01211
Zn7 0.01052 0.00711 -0.00568
Zn8 -0.00178 -0.00330 -0.00404
Ce1 -0.02597 -0.00273 0.01848
Ce2 0.02533 -0.00335 -0.02273
Ce3 0.00563 0.21690 0.00866
Ce4 -0.00345 -0.00791 0.00280
Ce5 0.00502 0.00421 0.00571
Ce6 0.00305 -0.11052 0.00266
Ce7 -0.02447 -0.00405 -0.02499
Ce8 0.02448 -0.00115 0.01709
Ce9 -0.00132 -0.01232 -0.00219
Ce10 -0.00223 -0.00612 -0.00073
Ce11 0.00200 0.00423 -0.00328
Ce12 0.00038 0.01888 -0.00902
Tl1 -0.00309 -0.00249 -0.00264
Tl2 -0.00017 -0.00047 0.00212
Tl3 0.00181 -0.00146 -0.00158
Tl4 -0.00338 0.00133 0.00194
Tl5 0.00113 0.00613 -0.00171
Tl6 0.01393 -0.00311 -0.00854
Tl7 -0.00081 -0.00123 0.00407
Tl8 0.00086 0.00133 -0.00111

Ce3 moved by 0.00243 0.00180 0.01469
O1 -0.00060 0.00315 -0.00938
O2 0.00447 0.00196 -0.00790
O3 -0.00041 -0.00018 -0.00101
O4 -0.00796 -0.00236 0.00673
O5 0.00309 0.00203 -0.00437
O6 0.00190 0.00339 0.02149
O7 -0.00162 0.00108 0.00648
O8 0.00295 0.00121 -0.00523
O9 0.00202 -0.00214 0.01287
O10 0.00025 0.00488 0.02735
O11 -0.00057 0.00066 -0.00425
O12 0.00152 -0.00237 -0.00663
O13 -0.00240 -0.00175 -0.01006
O14 0.00142 0.00191 -0.00380
O15 0.00442 -0.00363 0.02837
O16 -0.00173 -0.00478 0.01099
O17 0.00066 0.00008 -0.00870
O18 0.00210 -0.00390 -0.00286
O19 -0.00761 0.00295 -0.01086
O20 0.00309 -0.00540 -0.00243
O21 0.00518 0.00453 0.00810
O22 0.00163 -0.00016 0.03689
O23 0.00981 0.00343 0.03506
O24 -0.00343 -0.00054 0.01047
O25 -0.00065 0.00039 -0.00327
O26 0.00240 -0.00019 -0.00085
O27 0.00508 0.00339 0.02837
O28 -0.00247 -0.00140 0.01383
O29 -0.00020 -0.00083 -0.00040
O30 -0.00137 0.00118 -0.00253
O31 0.00017 -0.00087 -0.00339
O32 -0.00005 -0.00038 -0.00403
O33 -0.00214 0.00489 0.00863
O34 0.00467 0.00611 0.03160
O35 0.00376 0.00072 -0.00571
O36 -0.00042 0.00065 -0.00868
Zn1 -0.00100 -0.01402 0.01576
Zn2 -0.01123 -0.01173 0.00978
Zn3 -0.01529 0.00314 0.00716
Zn4 -0.00091 -0.00287 0.00540
Zn5 -0.00004 -0.00054 0.00222
Zn6 0.01692 0.01033 0.00508
Zn7 0.00983 0.00720 -0.00111
Zn8 -0.00116 -0.00365 -0.00154
Ce1 -0.01504 -0.01579 0.00945
Ce2 -0.02126 0.01769 0.01350
Ce3 -0.00473 -0.03952 -0.21745
Ce4 -0.00279 -0.00946 0.01483
Ce5 0.00268 -0.00129 0.01960
Ce6 -0.00389 0.02011 -0.06448
Ce7 0.02039 0.02866 0.02128
Ce8 0.01371 -0.02492 0.01597
Ce9 0.00132 -0.00093 -0.02759
Ce10 -0.00316 -0.00100 0.00919
Ce11 0.00250 0.00503 0.00550
Ce12 0.00061 0.00592 -0.06472
Tl1 -0.00412 -0.00162 0.00210
Tl2 0.00098 0.00032 0.00465
Tl3 0.00227 -0.00030 0.00369
Tl4 -0.00187 -0.00363 0.01217
Tl5 0.00137 0.00619 0.00244
Tl6 -0.01146 0.00651 0.01012
Tl7 -0.00143 0.00072 0.00444
Tl8 -0.00017 0.00156 0.00177

Ce3 moved by -0.00243 -0.00180 -0.01469
O1 0.00001 0.00260 0.00673
O2 0.00219 0.00004 0.00525
O3 -0.00014 -0.00147 0.00598
O4 0.00918 0.00239 -0.00718
O5 0.00085 -0.00175 0.00449
O6 -0.00321 -0.00127 -0.02440
O7 0.02353 0.00256 -0.01044
O8 0.00391 0.00218 0.00505
O9 -0.00172 0.00154 -0.00905
O10 -0.00256 -0.00293 -0.02589
O11 -0.00322 0.00027 0.00776
O12 -0.00134 0.00082 0.00800
O13 -0.00411 -0.00171 0.00170
O14 -0.00125 -0.00177 0.00747
O15 -0.00469 0.00519 -0.02736
O16 0.00166 0.00259 -0.01012
O17 0.00287 -0.00062 0.00771
O18 0.00142 -0.00202 0.00509
O19 -0.00824 0.00187 0.00395
O20 0.00208 -0.00603 0.00820
O21 -0.00709 -0.00327 -0.00869
O22 0.00167 -0.00092 -0.03301
O23 -0.00673 -0.00737 -0.03487
O24 0.00061 0.00316 -0.00756
O25 0.00246 -0.00075 0.00696
O26 0.00188 0.00061 0.00770
O27 -0.00068 -0.00313 -0.02500
O28 0.00243 0.00113 -0.00878
O29 0.00166 0.00059 0.00826
O30 0.00026 0.00024 0.00473
O31 0.00071 0.00082 0.00448
O32 -0.00112 0.00027 0.00192
O33 0.00225 -0.00286 -0.00912
O34 -0.00474 -0.00663 -0.03018
O35 0.00303 0.00232 0.00477
O36 0.00165 0.00023 0.00313
Zn1 -0.02068 0.00004 0.00232
Zn2 0.01288 0.01461 -0.00655
Zn3 -0.01537 0.00244 -0.00272
Zn4 -0.00024 -0.00140 -0.00620
Zn5 0.00074 0.00058 -0.00222
Zn6 -0.01759 -0.00576 -0.00913
Zn7 0.01103 0.00724 -0.01068
Zn8 -0.00224 -0.00364 -0.00845
Ce1 0.01403 0.01371 -0.01228
Ce2 0.02086 -0.01547 -0.01603
Ce3 -0.00593 0.03711 0.21067
Ce4 -0.00387 -0.00923 -0.00852
Ce5 0.00703 0.00083 -0.00723
Ce6 0.00565 -0.01704 0.06341
Ce7 -0.01975 -0.02737 -0.02554
Ce8 -0.01272 0.02388 -0.02080
Ce9 -0.00132 -0.00675 0.02332
Ce10 -0.00160 -0.00201 -0.01110
Ce11 0.00187 0.00670 -0.01157
Ce12 0.00329 0.00366 0.05191
Tl1 -0.00214 -0.00297 -0.00735
Tl2 -0.00095 0.00022 -0.00191
Tl3 0.00145 -0.00260 -0.00671
Tl4 -0.00617 -0.00064 -0.00652
Tl5 0.00067 0.00607 -0.00391
Tl6 0.01476 -0.01207 -0.01084
Tl7 -0.00046 0.00160 0.00270
Tl8 0.00122 0.00113 -0.00569

Ce4 moved by 0.01500 0.00000 0.00004
O1 -0.00086 0.00233 -0.00001
O2 -0.00561 0.00572 -0.00424
O3 -0.00071 -0.00091 0.00281
O4 0.00059 0.00000 -0.00016
O5 0.00226 0.00005 0.00023
O6 -0.00068 0.00061 -0.00104
O7 0.01110 0.00171 -0.00178
O8 -0.00893 -0.00124 0.00122
O9 0.00014 -0.00024 0.00406
O10 -0.00100 0.00096 0.00748
O11 0.01079 0.00298 0.00568
O12 -0.01165 -0.00267 0.00244
O13 0.01694 -0.00246 0.00348
O14 -0.01205 0.00193 0.00283
O15 -0.00459 0.00014 0.00009
O16 0.00386 -0.00111 0.00019
O17 0.01467 0.00008 0.00827
O18 0.00113 -0.00431 -0.00255
O19 0.02215 0.01750 -0.01930
O20 0.02011 -0.00604 -0.00150
O21 -0.00091 0.00057 -0.00040
O22 0.00125 -0.00048 0.00162
O23 0.00151 -0.00076 0.00087
O24 -0.00123 0.00136 0.00147
O25 0.00070 -0.00051 0.00085
O26 -0.00146 -0.00338 0.00187
O27 0.00084 -0.00031 -0.00676
O28 -0.00011 0.00004 0.00002
O29 0.02448 -0.00372 0.00389
O30 0.02153 0.00250 0.00076
O31 -0.00072 0.00046 0.00147
O32 0.00101 0.00022 -0.00335
O33 0.00582 0.00106 -0.00037
O34 -0.00458 0.00009 0.00072
O35 0.00580 -0.00061 0.00045
O36 -0.00238 -0.00115 -0.00077
Zn1 -0.01072 -0.00706 0.00886
Zn2 0.00082 0.00133 0.00164
Zn3 -0.00889 0.02141 0.01112
Zn4 0.00462 -0.00638 -0.00504
Zn5 0.00025 0.00021 0.00007
Zn6 -0.00018 0.00223 -0.00188
Zn7 0.02299 0.01692 -0.01015
Zn8 -0.00020 -0.00285 -0.00515
Ce1 0.00059 -0.02518 -0.01834
Ce2 0.00084 0.02251 -0.01829
Ce3 -0.00016 -0.00138 -0.00245
Ce4 -0.22791 -0.02217 0.01490
Ce5 0.12174 -0.00341 -0.01126
Ce6 0.00228 0.00146 -0.00063
Ce7 0.00415 -0.02086 0.01678
Ce8 0.00459 0.02172 0.01597
Ce9 -0.00137 -0.00391 -0.00201
Ce10 0.00624 -0.00093 -0.00138
Ce11 -0.01193 0.00447 0.00193
Ce12 -0.00213 0.00486 -0.00618
Tl1 -0.00179 -0.01047 0.00402
Tl2 -0.00012 0.00038 0.00050
Tl3 -0.01097 -0.00632 -0.00751
Tl4 -0.00358 -0.00204 0.00247
Tl5 0.00206 0.00598 0.00034
Tl6 0.00146 -0.00267 -0.00050
Tl7 -0.00090 0.00103 0.00358
Tl8 -0.00100 0.00062 -0.00182

Ce4 moved by -0.01500 0.00000 -0.00004
O1 0.00020 0.00343 -0.00266
O2 0.01220 -0.00349 0.00141
O3 0.00013 -0.00071 0.00223
O4 0.00065 -0.00001 -0.00022
O5 0.00168 0.00021 -0.00002
O6 -0.00061 0.00055 -0.00124
O7 0.01066 0.00190 -0.00197
O8 0.01573 0.00438 -0.00152
O9 0.00021 -0.00033 -0.00028
O10 -0.00055 0.00096 -0.00642
O11 -0.01268 -0.00204 -0.00334
O12 0.01176 0.00096 -0.00089
O13 -0.02089 -0.00073 -0.01012
O14 0.01217 -0.00162 0.00092
O15 0.00425 0.00009 -0.00001
O16 -0.00386 -0.00111 0.00058
O17 -0.01440 -0.00071 -0.01118
O18 0.00242 -0.00162 0.00473
O19 -0.03820 -0.01328 0.01381
O20 -0.01478 -0.00524 0.00742
O21 -0.00105 0.00070 -0.00011
O22 0.00125 -0.00067 0.00240
O23 0.00194 -0.00087 0.00077
O24 -0.00165 0.00134 0.00156
O25 0.00105 0.00015 0.00285
O26 0.00553 0.00384 0.00494
O27 0.00163 0.00051 0.00850
O28 0.00003 -0.00026 0.00496
O29 -0.02295 0.00338 0.00373
O30 -0.02261 -0.00108 0.00128
O31 0.00145 -0.00051 -0.00046
O32 -0.00204 -0.00031 0.00114
O33 -0.00562 0.00100 -0.00019
O34 0.00448 0.00012 0.00017
O35 0.00122 0.00362 -0.00139
O36 0.00358 0.00202 -0.00477
Zn1 -0.01093 -0.00698 0.00915
Zn2 0.00080 0.00152 0.00145
Zn3 -0.02183 -0.01549 -0.00649
Zn4 -0.00551 0.00211 0.00427
Zn5 0.00049 -0.00019 -0.00013
Zn6 -0.00027 0.00248 -0.00214
Zn7 -0.00200 -0.00249 -0.00158
Zn8 -0.00317 -0.00445 -0.00486
Ce1 -0.00163 0.02278 0.01539
Ce2 -0.00109 -0.02007 0.01551
Ce3 -0.00851 -0.00160 -0.00221
Ce4 0.21922 0.00396 -0.00772
Ce5 -0.11106 0.00288 0.02367
Ce6 -0.00054 0.00168 -0.00050
Ce7 -0.00379 0.02191 -0.02176
Ce8 -0.00362 -0.02268 -0.02131
Ce9 0.00136 -0.00376 -0.00226
Ce10 -0.01096 -0.00206 -0.00048
Ce11 0.01623 0.00712 -0.00791
Ce12 0.00596 0.00470 -0.00660
Tl1 -0.00454 0.00577 -0.00914
Tl2 0.00016 0.00016 0.00221
Tl3 0.01457 0.00342 0.00426
Tl4 -0.00441 -0.00226 0.00323
Tl5 0.00000 0.00628 -0.00179
Tl6 0.00165 -0.00282 -0.00023
Tl7 -0.00098 0.00129 0.00354
Tl8 0.00201 0.00206 -0.00213

Ce4 moved by 0.00002 0.01500 0.00000
O1 0.00226 0.00368 -0.00730
O2 -0.00048 -0.00045 -0.00283
O3 -0.00038 -0.00099 0.00263
O4 0.00066 -0.00006 -0.00007
O5 0.00173 0.00011 -0.00035
O6 -0.00065 0.00064 -0.00095
O7 0.01080 0.00202 -0.00173
O8 0.00827 0.00259 0.00057
O9 0.00016 -0.00441 0.00227
O10 -0.00081 0.00487 0.00031
O11 -0.00121 0.02434 0.00237
O12 -0.00064 0.00058 -0.00023
O13 -0.00049 0.01751 0.00025
O14 -0.00002 -0.00102 0.00389
O15 -0.00034 0.00021 0.00237
O16 0.00044 -0.00117 0.00735
O17 -0.00140 0.02214 -0.00271
O18 0.00232 -0.00277 -0.00084
O19 0.00372 0.03315 -0.01510
O20 -0.00045 0.02867 0.01655
O21 -0.00093 0.00052 -0.00016
O22 0.00127 -0.00041 0.00205
O23 0.00169 -0.00082 0.00073
O24 -0.00138 0.00130 0.00109
O25 0.00087 -0.00006 0.00186
O26 0.00574 -0.01347 0.00356
O27 0.00119 0.00536 0.00050
O28 -0.00009 -0.00449 0.00264
O29 -0.00062 0.01789 0.00484
O30 -0.00131 0.00543 0.00639
O31 0.00176 -0.01155 0.00221
O32 -0.00154 -0.01246 0.00023
O33 0.00012 0.00067 -0.00765
O34 0.00001 0.00006 -0.00198
O35 -0.00103 -0.00721 0.00027
O36 -0.00057 -0.00214 -0.00031
Zn1 -0.01081 -0.00703 0.00887
Zn2 0.00076 0.00141 0.00151
Zn3 -0.00552 0.00451 0.00883
Zn4 -0.01785 0.00523 0.01073
Zn5 0.00043 -0.00011 -0.00005
Zn6 -0.00028 0.00241 -0.00199
Zn7 0.02196 0.01968 -0.00952
Zn8 -0.00208 -0.00151 -0.00483
Ce1 -0.02068 0.00365 0.01635
Ce2 0.02270 0.00113 -0.01912
Ce3 -0.00425 -0.00292 -0.00225
Ce4 -0.01602 -0.24400 0.00502
Ce5 0.00803 -0.01464 0.00301
Ce6 0.00096 0.00298 -0.00080
Ce7 -0.02220 0.00050 -0.01949
Ce8 0.02302 0.00433 0.01664
Ce9 -0.00007 0.00017 -0.00232
Ce10 -0.00225 0.00740 -0.00312
Ce11 0.00440 0.12421 -0.02242
Ce12 0.00185 0.00079 -0.00619
Tl1 -0.00619 -0.00057 -0.00512
Tl2 -0.00051 0.00009 -0.00002
Tl3 -0.00249 -0.01799 -0.00135
Tl4 -0.00341 -0.00224 0.00363
Tl5 0.00059 0.00472 -0.00059
Tl6 0.00159 -0.00272 -0.00047
Tl7 -0.00083 0.00134 0.00332
Tl8 0.00051 0.00078 -0.00095

Ce4 moved by -0.00002 -0.01500 0.00000
O1 -0.00287 0.00211 0.00452
O2 0.00716 0.00225 0.00018
O3 -0.00020 -0.00064 0.00240
O4 0.00058 0.00006 -0.00030
O5 0.00219 0.00016 0.00055
O6 -0.00064 0.00052 -0.00135
O7 0.01095 0.00160 -0.00202
O8 -0.00124 0.00102 -0.00074
O9 0.00017 0.00384 0.00153
O10 -0.00073 -0.00295 0.00065
O11 -0.00268 -0.02348 0.00084
O12 0.00074 -0.00195 0.00161
O13 -0.00584 -0.02084 -0.00847
O14 0.00015 0.00097 -0.00026
O15 -0.00001 0.00003 -0.00231
O16 -0.00042 -0.00105 -0.00647
O17 0.00502 -0.02275 0.00169
O18 0.00124 -0.00311 0.00308
O19 -0.02021 -0.02853 0.00956
O20 0.00511 -0.03711 -0.00859
O21 -0.00102 0.00075 -0.00034
O22 0.00125 -0.00073 0.00196
O23 0.00176 -0.00081 0.00091
O24 -0.00151 0.00137 0.00196
O25 0.00089 -0.00030 0.00186
O26 -0.00124 0.01380 0.00314
O27 0.00128 -0.00518 0.00109
O28 0.00003 0.00427 0.00235
O29 0.00203 -0.01585 0.00161
O30 0.00020 -0.00704 -0.00587
O31 -0.00068 0.01153 -0.00104
O32 0.00015 0.01238 -0.00228
O33 0.00008 0.00138 0.00724
O34 -0.00010 0.00013 0.00286
O35 0.00759 0.01024 -0.00136
O36 0.00180 0.00300 -0.00525
Zn1 -0.01084 -0.00702 0.00914
Zn2 0.00085 0.00143 0.00159
Zn3 -0.02505 0.00081 -0.00433
Zn4 0.01638 -0.00948 -0.01127
Zn5 0.00030 0.00012 -0.00001
Zn6 -0.00016 0.00230 -0.00203
Zn7 -0.00115 -0.00510 -0.00219
Zn8 -0.00132 -0.00578 -0.00517
Ce1 0.02029 -0.00542 -0.01937
Ce2 -0.02236 0.00075 0.01632
Ce3 -0.00441 -0.00006 -0.00234
Ce4 0.01073 0.22253 0.00148
Ce5 0.00159 0.01424 0.00936
Ce6 0.00078 0.00016 -0.00034
Ce7 0.02201 -0.00009 0.01460
Ce8 -0.02274 -0.00465 -0.02201
Ce9 0.00006 -0.00784 -0.00201
Ce10 -0.00250 -0.01041 0.00125
Ce11 0.00000 -0.11160 0.01648
Ce12 0.00198 0.00878 -0.00659
Tl1 -0.00007 -0.00387 -0.00012
Tl2 0.00055 0.00045 0.00275
Tl3 0.00622 0.01494 -0.00179
Tl4 -0.00457 -0.00207 0.00210
Tl5 0.00144 0.00753 -0.00090
Tl6 0.00152 -0.00277 -0.00025
Tl7 -0.00105 0.00098 0.00381
Tl8 0.00052 0.00190 -0.00299

Ce4 moved by 0.00243 0.00180 0.01469
O1 0.00268 0.00025 -0.00631
O2 0.00497 0.00279 0.01125
O3 0.00132 -0.00026 -0.00338
O4 0.00102 -0.00027 -0.00595
O5 0.00169 0.00123 -0.00583
O6 -0.00091 0.00051 -0.00629
O7 0.01264 0.00338 -0.01003
O8 0.00277 -0.00009 0.00988
O9 0.00088 -0.00024 -0.00237
O10 0.00045 0.00085 -0.00575
O11 0.00935 0.00231 0.02564
O12 -0.00138 0.00328 0.00972
O13 0.00330 0.00499 0.03799
O14 -0.00185 -0.00485 0.01115
O15 -0.00070 0.00081 -0.00425
O16 0.00024 0.00019 -0.00631
O17 -0.00343 0.00149 0.02877
O18 0.00025 -0.00518 -0.00078
O19 -0.03363 -0.02522 0.04835
O20 -0.00322 0.00685 0.04815
O21 -0.00155 0.00053 -0.00600
O22 0.00138 -0.00081 -0.00429
O23 0.00151 -0.00116 -0.00525
O24 -0.00152 0.00126 -0.00463
O25 0.00204 0.00021 -0.00445
O26 0.00505 0.00029 0.01559
O27 -0.00065 0.00006 -0.00788
O28 -0.00069 -0.00036 -0.00226
O29 0.00403 0.00885 0.03004
O30 0.00219 -0.00811 0.02863
O31 -0.00402 -0.00058 0.01006
O32 0.00379 -0.00132 0.00716
O33 0.00069 -0.00100 -0.00829
O34 -0.00056 -0.00052 -0.00414
O35 0.00218 -0.00368 0.00990
O36 -0.00001 0.00214 -0.00663
Zn1 -0.01064 -0.00689 0.01499
Zn2 -0.00043 0.00169 0.00684
Zn3 -0.00191 0.01727 0.00670
Zn4 -0.01369 0.00754 0.00323
Zn5 0.00014 0.00006 0.00511
Zn6 -0.00022 0.00112 0.00353
Zn7 -0.00425 -0.00717 -0.00532
Zn8 -0.00135 -0.00320 -0.00200
Ce1 -0.01729 0.01519 0.01445
Ce2 -0.01604 -0.01300 0.01302
Ce3 -0.00496 -0.00130 0.00954
Ce4 -0.02855 -0.03771 -0.26341
Ce5 0.03895 -0.00348 -0.05986
Ce6 0.00117 0.00163 0.00944
Ce7 0.01714 -0.02003 0.01621
Ce8 0.02047 0.02185 0.01823
Ce9 -0.00034 -0.00465 0.00959
Ce10 -0.00201 -0.00031 -0.02781
Ce11 0.00579 0.03691 -0.06710
Ce12 0.00104 0.00462 0.00888
Tl1 0.00331 -0.00982 -0.00137
Tl2 -0.00013 -0.00040 0.00474
Tl3 0.00527 0.00639 0.03817
Tl4 -0.00477 -0.00228 0.00667
Tl5 0.00145 0.00630 0.00263
Tl6 0.00224 -0.00261 0.00505
Tl7 -0.00155 0.00070 0.00647
Tl8 0.00083 0.00279 0.00224

Ce4 moved by -0.00243 -0.00180 -0.01469
O1 -0.00328 0.00547 0.00358
O2 0.00166 -0.00084 -0.01381
O3 -0.00189 -0.00137 0.00839
O4 0.00022 0.00027 0.00554
O5 0.00225 -0.00096 0.00600
O6 -0.00038 0.00065 0.00396
O7 0.00913 0.00024 0.00623
O8 0.00410 0.00352 -0.00999
O9 -0.00055 -0.00032 0.00609
O10 -0.00202 0.00107 0.00672
O11 -0.01250 -0.00144 -0.02286
O12 0.00155 -0.00478 -0.00833
O13 -0.00739 -0.00816 -0.04480
O14 0.00204 0.00495 -0.00752
O15 0.00037 -0.00059 0.00427
O16 -0.00025 -0.00244 0.00711
O17 0.00524 -0.00210 -0.03078
O18 0.00326 -0.00076 0.00300
O19 0.01577 0.02809 -0.05252
O20 0.00793 -0.01602 -0.04103
O21 -0.00040 0.00074 0.00545
O22 0.00113 -0.00034 0.00828
O23 0.00194 -0.00047 0.00685
O24 -0.00137 0.00144 0.00764
O25 -0.00027 -0.00057 0.00813
O26 -0.00082 0.00014 -0.00870
O27 0.00316 0.00013 0.00956
O28 0.00063 0.00014 0.00719
O29 -0.00261 -0.00824 -0.02304
O30 -0.00336 0.00818 -0.02730
O31 0.00487 0.00056 -0.00905
O32 -0.00495 0.00126 -0.00935
O33 -0.00051 0.00312 0.00780
O34 0.00049 0.00074 0.00497
O35 0.00465 0.00667 -0.01073
O36 0.00120 -0.00127 0.00111
Zn1 -0.01100 -0.00716 0.00305
Zn2 0.00204 0.00116 -0.00372
Zn3 -0.02856 -0.01149 -0.00223
Zn4 0.01240 -0.01170 -0.00400
Zn5 0.00059 -0.00005 -0.00514
Zn6 -0.00022 0.00358 -0.00752
Zn7 0.02503 0.02154 -0.00647
Zn8 -0.00203 -0.00409 -0.00800
Ce1 0.01674 -0.01737 -0.01722
Ce2 0.01619 0.01523 -0.01555
Ce3 -0.00374 -0.00168 -0.01411
Ce4 0.02342 0.01898 0.26726
Ce5 -0.02926 0.00305 0.07209
Ce6 0.00057 0.00151 -0.01051
Ce7 -0.01724 0.02106 -0.02106
Ce8 -0.02009 -0.02285 -0.02356
Ce9 0.00033 -0.00304 -0.01383
Ce10 -0.00273 -0.00271 0.02588
Ce11 -0.00142 -0.02522 0.06093
Ce12 0.00280 0.00495 -0.02166
Tl1 -0.00951 0.00514 -0.00392
Tl2 0.00016 0.00093 -0.00203
Tl3 -0.00161 -0.00921 -0.04043
Tl4 -0.00322 -0.00203 -0.00094
Tl5 0.00061 0.00596 -0.00408
Tl6 0.00088 -0.00288 -0.00574
Tl7 -0.00034 0.00163 0.00065
Tl8 0.00020 -0.00010 -0.00616

Ce5 moved by 0.01500 0.00000 0.00004
O1 -0.00065 0.00387 -0.00353
O2 0.01866 0.00171 -0.00383
O3 -0.00031 -0.00092 0.00287
O4 0.00066 0.00003 0.00035
O5 0.00177 0.00007 0.00062
O6 -0.00057 0.00057 -0.00060
O7 0.01052 0.00174 -0.00126
O8 0.02172 0.00188 0.00155
O9 0.00050 -0.00039 0.00007
O10 -0.00040 0.00106 -0.00680
O11 0.02930 -0.00172 0.00675
O12 0.02664 -0.00297 0.00479
O13 0.01585 0.00061 -0.01203
O14 0.02682 0.00223 0.00399
O15 0.00463 0.00016 0.00117
O16 -0.00439 -0.00113 0.00083
O17 0.01553 -0.00047 -0.01040
O18 0.00385 -0.00145 0.00337
O19 -0.02401 0.00345 -0.00953
O20 -0.00665 -0.00349 0.00134
O21 -0.00109 0.00069 0.00051
O22 0.00108 -0.00059 0.00315
O23 0.00190 -0.00083 0.00147
O24 -0.00155 0.00130 0.00208
O25 0.00075 -0.00007 0.00288
O26 0.00010 0.00016 0.00309
O27 0.00112 0.00056 0.00992
O28 0.00001 -0.00032 0.00585
O29 -0.01186 0.00143 0.00208
O30 -0.01273 -0.00116 -0.00038
O31 -0.00073 -0.00010 -0.00090
O32 0.00160 -0.00086 0.00123
O33 -0.00644 0.00105 -0.00010
O34 0.00501 0.00001 0.00131
O35 0.00687 0.00334 -0.00172
O36 0.00205 0.00072 -0.00410
Zn1 -0.01096 -0.00702 0.00848
Zn2 0.00096 0.00148 0.00091
Zn3 -0.02448 -0.01812 -0.00693
Zn4 0.00477 0.00179 0.00516
Zn5 0.00047 -0.00006 -0.00058
Zn6 -0.00028 0.00253 -0.00257
Zn7 0.01041 0.00192 0.00079
Zn8 -0.00307 -0.00375 -0.00462
Ce1 -0.00201 0.02744 0.01850
Ce2 -0.00207 -0.02358 0.01640
Ce3 -0.00882 -0.00162 -0.00375
Ce4 0.11259 -0.00623 0.01832
Ce5 -0.21723 -0.00187 0.01864
Ce6 -0.00066 0.00169 -0.00193
Ce7 0.00398 0.02445 -0.02448
Ce8 0.00563 -0.02577 -0.02518
Ce9 0.00155 -0.00361 -0.00325
Ce10 -0.01364 0.00143 -0.00266
Ce11 0.01028 0.00447 -0.00251
Ce12 0.00649 0.00467 -0.00764
Tl1 -0.00613 0.00653 -0.00734
Tl2 0.00032 0.00044 0.00158
Tl3 0.00822 -0.00086 -0.00270
Tl4 -0.00396 -0.00226 0.00294
Tl5 -0.00022 0.00582 -0.00134
Tl6 0.00156 -0.00283 -0.00090
Tl7 -0.00089 0.00126 0.00324
Tl8 0.00145 0.00138 -0.00258

Ce5 moved by -0.01500 0.00000 -0.00004
O1 0.00006 0.00187 0.00084
O2 -0.01211 0.00015 0.00121
O3 -0.00026 -0.00070 0.00216
O4 0.00058 -0.00004 -0.00073
O5 0.00217 0.00020 -0.00042
O6 -0.00072 0.00058 -0.00170
O7 0.01123 0.00187 -0.00249
O8 -0.01510 0.00171 -0.00165
O9 -0.00017 -0.00017 0.00370
O10 -0.00113 0.00086 0.00786
O11 -0.03618 0.00265 -0.00547
O12 -0.02645 0.00135 -0.00360
O13 -0.02506 -0.00374 0.00558
O14 -0.02661 -0.00203 -0.00053
O15 -0.00495 0.00006 -0.00115
O16 0.00439 -0.00110 -0.00001
O17 -0.00870 -0.00011 0.00756
O18 -0.00037 -0.00449 -0.00113
O19 0.00809 0.00152 0.00224
O20 0.01189 -0.00816 0.00428
O21 -0.00085 0.00059 -0.00103
O22 0.00143 -0.00056 0.00087
O23 0.00155 -0.00079 0.00016
O24 -0.00134 0.00140 0.00096
O25 0.00101 -0.00029 0.00083
O26 0.00444 0.00025 0.00371
O27 0.00134 -0.00036 -0.00816
O28 -0.00008 0.00010 -0.00087
O29 0.01335 -0.00191 0.00586
O30 0.01166 0.00287 0.00263
O31 0.00177 0.00005 0.00191
O32 -0.00292 0.00080 -0.00343
O33 0.00663 0.00102 -0.00038
O34 -0.00510 0.00021 -0.00047
O35 -0.00031 -0.00036 0.00077
O36 -0.00079 0.00016 -0.00137
Zn1 -0.01068 -0.00702 0.00954
Zn2 0.00066 0.00136 0.00219
Zn3 -0.00585 0.02401 0.01147
Zn4 -0.00614 -0.00604 -0.00595
Zn5 0.00026 0.00007 0.00053
Zn6 -0.00016 0.00218 -0.00145
Zn7 0.01017 0.01247 -0.01265
Zn8 -0.00030 -0.00354 -0.00541
Ce1 0.00140 -0.02988 -0.02152
Ce2 0.00233 0.02603 -0.01918
Ce3 0.00014 -0.00135 -0.00087
Ce4 -0.12007 -0.01239 -0.01178
Ce5 0.23005 0.00097 -0.00301
Ce6 0.00239 0.00145 0.00082
Ce7 -0.00406 -0.02332 0.01946
Ce8 -0.00509 0.02473 0.01975
Ce9 -0.00155 -0.00406 -0.00105
Ce10 0.00891 -0.00444 0.00099
Ce11 -0.00594 0.00730 -0.00341
Ce12 -0.00265 0.00489 -0.00517
Tl1 0.00010 -0.01119 0.00202
Tl2 -0.00030 0.00008 0.00113
Tl3 -0.00449 -0.00200 -0.00019
Tl4 -0.00403 -0.00205 0.00277
Tl5 0.00228 0.00644 -0.00015
Tl6 0.00155 -0.00266 0.00018
Tl7 -0.00099 0.00106 0.00387
Tl8 -0.00042 0.00133 -0.00136

Ce5 moved by 0.00002 0.01500 0.00000
O1 -0.00228 0.00307 -0.00953
O2 -0.00186 0.03099 -0.01705
O3 -0.00047 -0.00171 0.00284
O4 0.00074 -0.00004 0.00035
O5 0.00219 0.00013 0.00023
O6 -0.00063 0.00052 -0.00044
O7 0.01083 0.00177 -0.00144
O8 0.01196 0.02594 0.01819
O9 0.00020 -0.00498 0.00241
O10 -0.00077 0.00544 0.00078
O11 -0.00270 0.02907 0.00263
O12 0.00032 0.00916 0.01087
O13 -0.00007 0.02235 -0.00087
O14 0.00316 0.00336 -0.00795
O15 -0.00066 0.00011 0.00786
O16 0.00008 -0.00112 0.00309
O17 0.00201 0.02373 0.00002
O18 0.00461 -0.00492 -0.00495
O19 -0.00022 0.00787 -0.00478
O20 -0.00211 -0.00612 0.00281
O21 -0.00104 0.00059 0.00013
O22 0.00120 -0.00041 0.00232
O23 0.00163 -0.00065 0.00062
O24 -0.00140 0.00136 0.00168
O25 0.00042 -0.00031 0.00162
O26 0.00352 -0.01456 0.00357
O27 0.00116 0.00616 0.00110
O28 -0.00013 -0.00509 0.00274
O29 0.00149 0.00001 0.00216
O30 -0.00105 0.00055 0.00240
O31 0.00053 -0.01154 0.00077
O32 -0.00075 -0.01235 -0.00101
O33 0.00015 0.00103 -0.00243
O34 0.00023 0.00036 -0.00678
O35 0.00530 -0.01156 0.00009
O36 0.00180 -0.00234 0.00437
Zn1 -0.01102 -0.00688 0.00856
Zn2 0.00106 0.00152 0.00121
Zn3 -0.03804 0.01158 0.01990
Zn4 0.01743 0.00742 0.01161
Zn5 0.00041 0.00007 -0.00005
Zn6 -0.00019 0.00230 -0.00219
Zn7 -0.00738 0.01507 -0.01872
Zn8 -0.00121 0.00018 -0.00359
Ce1 0.02361 0.00333 0.01959
Ce2 -0.02529 0.00335 -0.02272
Ce3 -0.00423 -0.00591 -0.00284
Ce4 -0.00626 -0.02378 0.00203
Ce5 0.00266 -0.24018 0.00430
Ce6 0.00096 0.00582 -0.00139
Ce7 0.02419 0.00272 -0.02127
Ce8 -0.02506 0.00262 0.01674
Ce9 -0.00006 -0.00220 -0.00288
Ce10 -0.00529 0.11010 -0.00233
Ce11 0.00197 0.01434 -0.00380
Ce12 0.00191 0.00322 -0.00696
Tl1 0.01397 0.00148 -0.01868
Tl2 -0.00055 -0.00011 -0.00001
Tl3 0.00226 -0.00394 -0.00032
Tl4 -0.00334 -0.00228 0.00403
Tl5 0.00036 0.00299 0.00142
Tl6 0.00155 -0.00287 -0.00068
Tl7 -0.00103 0.00145 0.00296
Tl8 -0.00086 0.00261 -0.00224

Ce5 moved by -0.00002 -0.01500 0.00000
O1 0.00164 0.00270 0.00672
O2 0.00871 -0.03273 0.01677
O3 -0.00011 0.00008 0.00216
O4 0.00051 0.00004 -0.00075
O5 0.00174 0.00014 -0.00006
O6 -0.00066 0.00065 -0.00187
O7 0.01095 0.00186 -0.00236
O8 -0.00440 -0.01931 -0.01629
O9 0.00015 0.00441 0.00137
O10 -0.00076 -0.00352 0.00014
O11 -0.00133 -0.02820 0.00050
O12 -0.00006 -0.00851 -0.01046
O13 -0.00656 -0.02569 -0.00717
O14 -0.00296 -0.00534 0.01085
O15 0.00032 0.00012 -0.00775
O16 -0.00008 -0.00108 -0.00231
O17 0.00176 -0.02429 -0.00110
O18 -0.00106 -0.00100 0.00714
O19 -0.01580 -0.00323 -0.00196
O20 0.00714 -0.00509 0.00302
O21 -0.00092 0.00068 -0.00066
O22 0.00131 -0.00074 0.00166
O23 0.00182 -0.00099 0.00100
O24 -0.00148 0.00131 0.00133
O25 0.00134 -0.00005 0.00206
O26 0.00062 0.01503 0.00325
O27 0.00129 -0.00597 0.00046
O28 0.00005 0.00487 0.00223
O29 0.00002 -0.00006 0.00566
O30 -0.00003 0.00065 -0.00023
O31 0.00022 0.01150 0.00040
O32 -0.00029 0.01226 -0.00104
O33 0.00005 0.00102 0.00189
O34 -0.00033 -0.00015 0.00772
O35 0.00166 0.01461 -0.00108
O36 -0.00057 0.00324 -0.01001
Zn1 -0.01063 -0.00717 0.00948
Zn2 0.00056 0.00132 0.00191
Zn3 0.00696 -0.00617 -0.01522
Zn4 -0.01830 -0.01162 -0.01220
Zn5 0.00032 -0.00005 0.00002
Zn6 -0.00026 0.00241 -0.00180
Zn7 0.02859 -0.00064 0.00717
Zn8 -0.00218 -0.00748 -0.00638
Ce1 -0.02487 -0.00503 -0.02260
Ce2 0.02487 -0.00155 0.01994
Ce3 -0.00444 0.00294 -0.00171
Ce4 -0.00026 0.00508 0.00408
Ce5 0.00618 0.24038 0.00562
Ce6 0.00078 -0.00268 0.00028
Ce7 -0.02368 -0.00235 0.01642
Ce8 0.02623 -0.00291 -0.02205
Ce9 0.00006 -0.00546 -0.00137
Ce10 0.00060 -0.11322 0.00038
Ce11 0.00236 -0.00265 -0.00235
Ce12 0.00191 0.00634 -0.00572
Tl1 -0.02051 -0.00601 0.01368
Tl2 0.00060 0.00065 0.00277
Tl3 0.00152 0.00102 -0.00277
Tl4 -0.00464 -0.00203 0.00172
Tl5 0.00169 0.00926 -0.00288
Tl6 0.00157 -0.00261 -0.00002
Tl7 -0.00085 0.00088 0.00417
Tl8 0.00189 0.00009 -0.00169

Ce5 moved by 0.00243 0.00180 0.01469
O1 -0.00152 0.00221 -0.00767
O2 0.00805 -0.00841 0.03109
O3 0.00031 -0.00057 -0.00282
O4 0.00042 -0.00023 -0.00538
O5 0.00204 0.00114 -0.00513
O6 -0.00087 0.00060 -0.00611
O7 0.01225 0.00310 -0.00925
O8 0.01371 0.01392 0.03657
O9 -0.00015 -0.00046 -0.00260
O10 -0.00200 0.00110 -0.00829
O11 0.00977 0.00315 0.03771
O12 0.00600 0.00884 0.02572
O13 0.00273 0.00409 0.02963
O14 0.00665 -0.01080 0.02466
O15 0.00123 0.00157 -0.00561
O16 -0.00110 -0.00047 -0.00315
O17 0.00513 0.00313 0.02689
O18 0.00340 -0.00535 -0.00387
O19 -0.01939 0.00136 0.00395
O20 0.00082 -0.00745 0.01175
O21 -0.00079 0.00049 -0.00531
O22 0.00204 -0.00068 -0.00350
O23 0.00119 -0.00116 -0.00522
O24 -0.00135 0.00115 -0.00378
O25 0.00113 -0.00041 -0.00620
O26 -0.00725 -0.00151 0.01190
O27 0.00318 0.00043 -0.00466
O28 0.00055 -0.00058 -0.00067
O29 -0.00228 0.00531 0.01387
O30 -0.00287 -0.00437 0.01161
O31 0.00182 -0.00076 0.01144
O32 -0.00263 -0.00155 0.01041
O33 -0.00160 0.00029 -0.00429
O34 0.00147 -0.00127 -0.00673
O35 0.01170 -0.00254 0.00826
O36 -0.00165 0.00086 -0.00760
Zn1 -0.01040 -0.00691 0.01430
Zn2 -0.00052 0.00160 0.00641
Zn3 -0.03237 0.02004 0.01501
Zn4 0.01448 0.00669 0.00688
Zn5 0.00003 0.00056 0.00477
Zn6 0.00014 0.00091 0.00348
Zn7 0.02040 -0.00094 0.00132
Zn8 -0.00085 -0.00239 -0.00086
Ce1 0.01926 0.02854 0.02355
Ce2 0.01552 -0.02426 0.01928
Ce3 -0.00680 -0.00161 0.01103
Ce4 -0.00191 -0.01366 -0.05732
Ce5 -0.01889 -0.03026 -0.21941
Ce6 0.00058 0.00191 0.00971
Ce7 -0.01563 -0.01323 0.00740
Ce8 -0.02058 0.01433 0.01046
Ce9 0.00009 -0.00463 0.00690
Ce10 -0.00561 0.01210 -0.06491
Ce11 0.00377 0.00934 -0.02970
Ce12 0.00229 0.00475 0.00507
Tl1 -0.01212 -0.01103 0.00830
Tl2 0.00052 0.00033 0.00446
Tl3 0.00037 0.00007 0.00167
Tl4 -0.00374 -0.00223 0.00634
Tl5 0.00182 0.00638 0.00636
Tl6 0.00186 -0.00257 0.00431
Tl7 -0.00141 0.00039 0.00622
Tl8 -0.00046 0.00143 0.00143

Ce5 moved by -0.00243 -0.00180 -0.01469
O1 0.00088 0.00353 0.00493
O2 -0.00145 0.00898 -0.03314
O3 -0.00089 -0.00106 0.00783
O4 0.00083 0.00023 0.00498
O5 0.00190 -0.00087 0.00532
O6 -0.00042 0.00056 0.00380
O7 0.00953 0.00051 0.00546
O8 -0.00646 -0.00823 -0.03547
O9 0.00050 -0.00010 0.00636
O10 0.00050 0.00081 0.00937
O11 -0.01609 -0.00229 -0.03614
O12 -0.00593 -0.00972 -0.02489
O13 -0.01012 -0.00738 -0.03750
O14 -0.00658 0.00985 -0.02188
O15 -0.00160 -0.00137 0.00565
O16 0.00113 -0.00176 0.00391
O17 -0.00086 -0.00368 -0.02822
O18 0.00014 -0.00059 0.00611
O19 0.00340 0.00345 -0.01073
O20 0.00428 -0.00393 -0.00591
O21 -0.00117 0.00078 0.00477
O22 0.00046 -0.00047 0.00749
O23 0.00226 -0.00046 0.00684
O24 -0.00153 0.00155 0.00678
O25 0.00061 0.00004 0.00983
O26 0.01159 0.00190 -0.00500
O27 -0.00078 -0.00026 0.00627
O28 -0.00064 0.00037 0.00559
O29 0.00387 -0.00554 -0.00609
O30 0.00186 0.00577 -0.00951
O31 -0.00089 0.00074 -0.01042
O32 0.00143 0.00152 -0.01265
O33 0.00184 0.00178 0.00374
O34 -0.00160 0.00151 0.00763
O35 -0.00496 0.00551 -0.00913
O36 0.00289 0.00002 0.00210
Zn1 -0.01124 -0.00714 0.00372
Zn2 0.00213 0.00125 -0.00330
Zn3 0.00146 -0.01427 -0.01053
Zn4 -0.01546 -0.01082 -0.00762
Zn5 0.00070 -0.00053 -0.00481
Zn6 -0.00058 0.00378 -0.00747
Zn7 0.00050 0.01531 -0.01315
Zn8 -0.00253 -0.00489 -0.00915
Ce1 -0.02059 -0.03121 -0.02677
Ce2 -0.01581 0.02687 -0.02209
Ce3 -0.00183 -0.00135 -0.01568
Ce4 -0.00493 -0.00503 0.06364
Ce5 0.03154 0.02917 0.23373
Ce6 0.00117 0.00121 -0.01080
Ce7 0.01596 0.01397 -0.01198
Ce8 0.02169 -0.01502 -0.01556
Ce9 -0.00011 -0.00305 -0.01113
Ce10 0.00086 -0.01503 0.06302
Ce11 0.00058 0.00239 0.02368
Ce12 0.00151 0.00481 -0.01779
Tl1 0.00584 0.00636 -0.01359
Tl2 -0.00048 0.00020 -0.00173
Tl3 0.00336 -0.00296 -0.00472
Tl4 -0.00423 -0.00207 -0.00062
Tl5 0.00026 0.00591 -0.00778
Tl6 0.00125 -0.00292 -0.00502
Tl7 -0.00047 0.00192 0.00090
Tl8 0.00148 0.00127 -0.00537

Ce6 moved by 0.01500 0.00000 0.00004
O1 -0.00018 0.00268 -0.00159
O2 0.00340 0.00099 -0.00142
O3 -0.00055 -0.00236 -0.00112
O4 -0.01226 0.00094 -0.01330
O5 -0.00026 0.00186 0.00525
O6 0.01745 0.00125 -0.00175
O7 0.00759 -0.00148 -0.00138
O8 0.00352 0.00172 -0.00009
O9 0.01156 -0.00023 0.00269
O10 -0.00091 0.00080 -0.00055
O11 -0.00165 0.00062 0.00434
O12 0.00588 -0.00071 0.00095
O13 -0.00328 -0.00170 -0.00414
O14 0.00593 -0.00005 0.00180
O15 0.02699 0.00103 0.00014
O16 -0.01222 0.00066 -0.00120
O17 0.00207 -0.00034 -0.00282
O18 0.00172 -0.00308 0.00128
O19 -0.00802 0.00241 -0.00354
O20 0.00252 -0.00568 0.00285
O21 -0.00574 0.00210 0.00106
O22 0.00419 0.00158 0.00095
O23 0.01974 0.00151 0.00333
O24 -0.01092 -0.00009 0.00400
O25 -0.00012 0.00224 0.00005
O26 0.00214 0.00020 0.00290
O27 0.00244 0.00037 0.00337
O28 0.00999 -0.00030 -0.00677
O29 -0.00438 -0.00011 0.00388
O30 -0.00421 0.00075 0.00079
O31 0.00080 0.00019 -0.00730
O32 -0.00049 -0.00019 0.00696
O33 -0.01305 0.00024 -0.00087
O34 0.02682 0.00050 0.00175
O35 0.00340 0.00143 -0.00004
O36 0.00042 0.00063 -0.00288
Zn1 -0.01105 0.00891 0.02065
Zn2 -0.00286 -0.01740 -0.01016
Zn3 -0.01540 0.00286 0.00216
Zn4 -0.00063 -0.00228 -0.00023
Zn5 0.00316 -0.00008 0.00063
Zn6 0.00598 -0.01419 0.00626
Zn7 0.01035 0.00735 -0.00574
Zn8 -0.00161 -0.00361 -0.00427
Ce1 0.00082 -0.02430 -0.02101
Ce2 0.00203 0.02635 -0.02236
Ce3 -0.01602 -0.00373 -0.00519
Ce4 -0.00193 -0.00926 0.00326
Ce5 0.00335 -0.00012 0.00610
Ce6 -0.17951 0.00074 0.01194
Ce7 -0.00022 -0.02435 0.01672
Ce8 -0.00025 0.02210 0.01448
Ce9 0.11456 -0.00025 0.00630
Ce10 -0.00693 -0.00157 -0.00073
Ce11 0.00651 0.00576 -0.00291
Ce12 0.01002 0.00441 -0.00698
Tl1 -0.00333 -0.00236 -0.00267
Tl2 -0.00027 0.00012 0.00238
Tl3 0.00191 -0.00150 -0.00150
Tl4 -0.00526 -0.00230 0.00323
Tl5 0.00121 0.00631 -0.00024
Tl6 0.00109 0.00840 -0.00770
Tl7 0.00370 0.00210 0.00329
Tl8 0.00010 0.00140 -0.00318

Ce6 moved by -0.01500 0.00000 -0.00004
O1 -0.00045 0.00308 -0.00115
O2 0.00326 0.00100 -0.00123
O3 -0.00004 0.00075 0.00618
O4 0.01225 -0.00100 0.01265
O5 0.00419 -0.00156 -0.00501
O6 -0.01867 -0.00024 -0.00076
O7 0.01414 0.00516 -0.00239
O8 0.00334 0.00168 -0.00010
O9 -0.01408 -0.00035 0.00272
O10 -0.00083 0.00113 0.00157
O11 -0.00220 0.00030 -0.00087
O12 -0.00576 -0.00079 0.00052
O13 -0.00325 -0.00175 -0.00423
O14 -0.00581 0.00013 0.00192
O15 -0.02734 -0.00078 0.00016
O16 0.01222 -0.00264 0.00187
O17 0.00150 -0.00021 0.00191
O18 0.00180 -0.00284 0.00096
O19 -0.00782 0.00241 -0.00339
O20 0.00265 -0.00573 0.00289
O21 0.00587 -0.00105 -0.00240
O22 -0.00143 -0.00271 0.00301
O23 -0.01644 -0.00283 -0.00190
O24 0.00802 0.00257 -0.00093
O25 0.00185 -0.00261 0.00366
O26 0.00216 0.00022 0.00393
O27 0.00018 -0.00017 -0.00170
O28 -0.00786 0.00004 0.01291
O29 0.00586 -0.00011 0.00392
O30 0.00312 0.00065 0.00137
O31 0.00007 -0.00022 0.00829
O32 -0.00069 0.00010 -0.00922
O33 0.01324 0.00163 0.00021
O34 -0.02692 -0.00023 -0.00058
O35 0.00338 0.00161 -0.00093
O36 0.00082 0.00025 -0.00266
Zn1 -0.01034 -0.02321 -0.00268
Zn2 0.00420 0.01992 0.01316
Zn3 -0.01525 0.00271 0.00228
Zn4 -0.00053 -0.00200 -0.00054
Zn5 -0.00242 0.00008 -0.00069
Zn6 -0.00621 0.01920 -0.01033
Zn7 0.01051 0.00710 -0.00605
Zn8 -0.00177 -0.00369 -0.00575
Ce1 -0.00136 0.02274 0.01855
Ce2 -0.00178 -0.02474 0.02009
Ce3 0.00721 0.00065 0.00051
Ce4 -0.00475 -0.00943 0.00308
Ce5 0.00642 -0.00031 0.00617
Ce6 0.18071 0.00268 -0.01540
Ce7 0.00009 0.02460 -0.02120
Ce8 0.00072 -0.02227 -0.01933
Ce9 -0.11425 -0.00729 -0.01051
Ce10 0.00218 -0.00145 -0.00116
Ce11 -0.00215 0.00596 -0.00309
Ce12 -0.00623 0.00519 -0.00573
Tl1 -0.00294 -0.00222 -0.00258
Tl2 0.00031 0.00042 0.00034
Tl3 0.00181 -0.00139 -0.00152
Tl4 -0.00270 -0.00203 0.00254
Tl5 0.00085 0.00596 -0.00123
Tl6 0.00185 -0.01372 0.00694
Tl7 -0.00558 0.00023 0.00381
Tl8 0.00093 0.00130 -0.00077

Ce6 moved by 0.00002 0.01500 0.00000
O1 -0.00019 0.00286 -0.00131
O2 0.00330 0.00095 -0.00190
O3 -0.00202 -0.00121 -0.00193
O4 0.00075 0.01852 -0.00105
O5 0.00464 -0.00093 -0.00183
O6 0.00122 0.00056 -0.00471
O7 0.00652 -0.00267 -0.00119
O8 0.00347 0.00164 0.00045
O9 0.00167 0.02635 0.00160
O10 0.00121 -0.01083 -0.00089
O11 -0.00192 -0.00465 0.00144
O12 -0.00028 -0.00056 0.00855
O13 -0.00324 -0.00182 -0.00416
O14 0.00035 0.00066 -0.00585
O15 0.00042 0.00660 0.00732
O16 0.00001 -0.00125 -0.00046
O17 0.00184 -0.00417 -0.00038
O18 0.00145 -0.00314 0.00090
O19 -0.00792 0.00236 -0.00347
O20 0.00261 -0.00575 0.00304
O21 0.00284 0.01935 0.00227
O22 0.00030 -0.01156 0.00491
O23 0.00230 -0.00055 -0.00071
O24 0.00124 0.00387 0.00033
O25 0.00240 -0.00244 0.00673
O26 0.00214 0.00025 0.00339
O27 0.00022 -0.01272 0.00027
O28 0.00005 0.02731 0.00361
O29 0.00075 0.00017 0.00661
O30 -0.00073 0.00104 -0.00120
O31 0.00037 0.00559 0.00089
O32 -0.00044 0.00594 -0.00109
O33 0.00028 0.00209 0.00250
O34 -0.00013 0.00577 -0.01125
O35 0.00343 0.00164 -0.00047
O36 0.00050 0.00059 -0.00338
Zn1 0.00851 -0.00699 0.02251
Zn2 -0.01957 0.00824 0.01072
Zn3 -0.01527 0.00281 0.00218
Zn4 -0.00066 -0.00212 -0.00043
Zn5 0.00033 0.00301 0.00083
Zn6 -0.02015 -0.00118 -0.01413
Zn7 0.01051 0.00711 -0.00564
Zn8 -0.00177 -0.00332 -0.00409
Ce1 -0.02457 -0.00095 0.01766
Ce2 0.02459 0.00280 -0.02159
Ce3 -0.00027 0.11062 0.00236
Ce4 -0.00345 -0.00793 0.00307
Ce5 0.00500 0.00403 0.00598
Ce6 -0.00024 -0.18327 0.00485
Ce7 -0.02332 0.00143 -0.02242
Ce8 0.02235 -0.00064 0.01418
Ce9 -0.00237 -0.01622 -0.00550
Ce10 -0.00226 -0.00600 -0.00072
Ce11 0.00203 0.00429 -0.00322
Ce12 0.00149 0.01351 -0.00758
Tl1 -0.00314 -0.00247 -0.00258
Tl2 -0.00014 -0.00037 0.00223
Tl3 0.00184 -0.00145 -0.00151
Tl4 -0.00346 0.00073 0.00210
Tl5 0.00112 0.00608 -0.00165
Tl6 0.01351 -0.00223 -0.00831
Tl7 -0.00097 -0.00077 0.00438
Tl8 0.00085 0.00131 -0.00115

Ce6 moved by -0.00002 -0.01500 0.00000
O1 -0.00042 0.00289 -0.00140
O2 0.00337 0.00105 -0.00077
O3 0.00147 -0.00044 0.00699
O4 0.00039 -0.01850 0.00035
O5 -0.00073 0.00115 0.00203
O6 -0.00259 -0.00145 0.00152
O7 0.01534 0.00628 -0.00259
O8 0.00338 0.00174 -0.00064
O9 -0.00140 -0.02694 0.00241
O10 -0.00254 0.01275 0.00173
O11 -0.00191 0.00557 0.00201
O12 0.00041 -0.00094 -0.00721
O13 -0.00327 -0.00164 -0.00421
O14 -0.00023 -0.00057 0.00945
O15 -0.00077 -0.00882 -0.00602
O16 -0.00001 -0.00117 0.00129
O17 0.00171 0.00361 -0.00055
O18 0.00207 -0.00278 0.00135
O19 -0.00792 0.00247 -0.00345
O20 0.00257 -0.00567 0.00272
O21 -0.00451 -0.01828 -0.00305
O22 0.00201 0.01042 -0.00088
O23 0.00085 0.00130 0.00131
O24 -0.00408 -0.00095 0.00264
O25 -0.00061 0.00208 -0.00299
O26 0.00215 0.00017 0.00345
O27 0.00207 0.01291 0.00123
O28 0.00002 -0.02754 0.00168
O29 0.00074 -0.00041 0.00124
O30 -0.00036 0.00038 0.00338
O31 0.00050 -0.00564 0.00024
O32 -0.00073 -0.00603 -0.00101
O33 -0.00008 0.00013 -0.00300
O34 0.00000 -0.00351 0.01307
O35 0.00336 0.00140 -0.00048
O36 0.00074 0.00029 -0.00216
Zn1 -0.03047 -0.00685 -0.00462
Zn2 0.02156 -0.00521 -0.00771
Zn3 -0.01539 0.00276 0.00225
Zn4 -0.00049 -0.00216 -0.00035
Zn5 0.00039 -0.00300 -0.00089
Zn6 0.01937 0.00568 0.01000
Zn7 0.01036 0.00734 -0.00616
Zn8 -0.00161 -0.00398 -0.00593
Ce1 0.02334 -0.00133 -0.02020
Ce2 -0.02505 -0.00043 0.01928
Ce3 -0.00832 -0.11332 -0.00682
Ce4 -0.00324 -0.01076 0.00326
Ce5 0.00476 -0.00446 0.00634
Ce6 0.00220 0.18657 -0.00672
Ce7 0.02389 -0.00050 0.01797
Ce8 -0.02126 -0.00018 -0.01905
Ce9 0.00226 0.00842 0.00126
Ce10 -0.00249 0.00298 -0.00119
Ce11 0.00234 0.00744 -0.00286
Ce12 0.00237 -0.00399 -0.00509
Tl1 -0.00313 -0.00211 -0.00268
Tl2 0.00018 0.00091 0.00050
Tl3 0.00188 -0.00144 -0.00152
Tl4 -0.00451 -0.00503 0.00360
Tl5 0.00094 0.00618 0.00016
Tl6 -0.01023 -0.00341 0.00755
Tl7 -0.00092 0.00312 0.00281
Tl8 0.00018 0.00139 -0.00280

Ce6 moved by 0.00243 0.00180 0.01469
O1 0.00020 0.00277 -0.00742
O2 0.00446 0.00137 -0.00814
O3 -0.00099 -0.00186 -0.00349
O4 -0.02131 0.00324 0.01018
O5 0.00324 -0.00066 -0.00268
O6 0.00366 -0.01191 0.01749
O7 0.00309 -0.00534 0.00676
O8 0.00316 0.00185 -0.00481
O9 0.00193 0.00242 0.03372
O10 0.00160 0.00019 0.01108
O11 -0.00158 -0.00053 -0.00195
O12 0.00118 0.00084 -0.00487
O13 -0.00239 -0.00157 -0.00972
O14 0.00129 -0.00086 -0.00552
O15 0.00385 0.00561 0.02874
O16 -0.00154 0.00217 0.01059
O17 0.00124 -0.00069 -0.00481
O18 0.00208 -0.00390 -0.00298
O19 -0.00761 0.00285 -0.01040
O20 0.00302 -0.00465 -0.00234
O21 0.01678 0.00548 0.02411
O22 0.00560 -0.00500 0.01171
O23 0.00679 0.01478 0.02538
O24 -0.00545 0.00481 0.01133
O25 0.00011 0.00152 -0.00181
O26 0.00255 -0.00034 -0.00144
O27 -0.00144 -0.00130 0.01102
O28 -0.00253 0.00221 0.02923
O29 -0.00001 0.00042 0.00015
O30 -0.00135 0.00001 -0.00314
O31 -0.00050 0.00056 -0.00714
O32 0.00086 0.00096 -0.00641
O33 -0.00225 -0.00224 0.00919
O34 0.00371 -0.00680 0.02547
O35 0.00368 0.00071 -0.00622
O36 -0.00142 0.00010 -0.00999
Zn1 0.00533 0.00775 0.02362
Zn2 -0.01413 0.01296 0.00787
Zn3 -0.01531 0.00295 0.00721
Zn4 -0.00082 -0.00291 0.00507
Zn5 0.00027 0.00039 -0.00027
Zn6 0.01216 -0.01082 0.00495
Zn7 0.00970 0.00733 -0.00061
Zn8 -0.00141 -0.00281 -0.00112
Ce1 -0.02029 0.01285 0.01475
Ce2 -0.01553 -0.01371 0.00990
Ce3 -0.00618 0.00836 -0.06568
Ce4 -0.00321 -0.00938 0.01317
Ce5 0.00327 -0.00050 0.01670
Ce6 -0.01486 -0.01498 -0.18563
Ce7 0.01454 -0.02184 0.01575
Ce8 0.01766 0.01914 0.01860
Ce9 0.01161 -0.00530 -0.06546
Ce10 -0.00370 -0.00177 0.01174
Ce11 0.00284 0.00434 0.00710
Ce12 0.00329 0.00552 -0.03297
Tl1 -0.00405 -0.00162 0.00223
Tl2 0.00174 0.00105 0.00654
Tl3 0.00237 -0.00057 0.00354
Tl4 -0.00367 -0.00191 0.00695
Tl5 0.00113 0.00579 0.00201
Tl6 -0.00611 -0.00997 0.00457
Tl7 -0.00054 0.00086 0.00718
Tl8 0.00012 0.00152 0.00156

Ce6 moved by -0.00243 -0.00180 -0.01469
O1 -0.00082 0.00299 0.00469
O2 0.00221 0.00062 0.00549
O3 0.00044 0.00025 0.00856
O4 0.02200 -0.00339 -0.01129
O5 0.00069 0.00093 0.00284
O6 -0.00509 0.01202 -0.02067
O7 0.01876 0.00905 -0.01063
O8 0.00370 0.00155 0.00462
O9 -0.00250 -0.00296 -0.02932
O10 -0.00320 0.00169 -0.01006
O11 -0.00225 0.00143 0.00546
O12 -0.00102 -0.00231 0.00630
O13 -0.00412 -0.00188 0.00136
O14 -0.00113 0.00092 0.00914
O15 -0.00412 -0.00623 -0.02797
O16 0.00148 -0.00443 -0.00975
O17 0.00232 0.00012 0.00391
O18 0.00144 -0.00201 0.00522
O19 -0.00824 0.00196 0.00349
O20 0.00215 -0.00676 0.00810
O21 -0.01823 -0.00435 -0.02499
O22 -0.00304 0.00391 -0.00780
O23 -0.00350 -0.01573 -0.02422
O24 0.00262 -0.00207 -0.00839
O25 0.00166 -0.00188 0.00548
O26 0.00174 0.00076 0.00828
O27 0.00393 0.00144 -0.00935
O28 0.00417 -0.00239 -0.02268
O29 0.00147 -0.00064 0.00773
O30 0.00024 0.00140 0.00532
O31 0.00135 -0.00057 0.00814
O32 -0.00201 -0.00103 0.00427
O33 0.00237 0.00432 -0.00968
O34 -0.00372 0.00836 -0.02329
O35 0.00311 0.00234 0.00527
O36 0.00269 0.00079 0.00448
Zn1 -0.02723 -0.02206 -0.00574
Zn2 0.01593 -0.01014 -0.00471
Zn3 -0.01534 0.00262 -0.00278
Zn4 -0.00034 -0.00137 -0.00585
Zn5 0.00044 -0.00039 0.00024
Zn6 -0.01265 0.01572 -0.00893
Zn7 0.01117 0.00712 -0.01120
Zn8 -0.00197 -0.00450 -0.00889
Ce1 0.01908 -0.01468 -0.01735
Ce2 0.01535 0.01565 -0.01254
Ce3 -0.00254 -0.01136 0.06105
Ce4 -0.00346 -0.00930 -0.00687
Ce5 0.00647 0.00009 -0.00440
Ce6 0.01603 0.01837 0.18219
Ce7 -0.01419 0.02203 -0.02024
Ce8 -0.01654 -0.01925 -0.02328
Ce9 -0.01158 -0.00242 0.06116
Ce10 -0.00108 -0.00127 -0.01359
Ce11 0.00155 0.00738 -0.01314
Ce12 0.00052 0.00403 0.02028
Tl1 -0.00222 -0.00296 -0.00749
Tl2 -0.00174 -0.00054 -0.00384
Tl3 0.00135 -0.00232 -0.00657
Tl4 -0.00431 -0.00241 -0.00121
Tl5 0.00092 0.00648 -0.00347
Tl6 0.00924 0.00451 -0.00520
Tl7 -0.00137 0.00147 -0.00004
Tl8 0.00092 0.00118 -0.00548

Ce7 moved by 0.01500 0.00000 0.00004
O1 0.00016 0.00286 -0.00140
O2 0.00363 0.00011 0.00094
O3 -0.00055 -0.00096 0.00258
O4 -0.00347 -0.00010 0.00071
O5 0.00244 0.00001 0.00010
O6 -0.00053 0.00060 -0.00748
O7 0.00837 0.00183 0.00227
O8 0.00441 0.00248 0.00631
O9 -0.01115 0.00067 0.00151
O10 -0.01177 0.00007 0.00013
O11 -0.01356 -0.00028 0.00209
O12 0.00961 -0.00137 0.00141
O13 -0.00933 -0.00173 -0.00391
O14 0.00097 0.00005 0.00056
O15 0.01124 0.00127 -0.00518
O16 0.00244 -0.00274 0.01224
O17 0.02931 0.00055 -0.00151
O18 0.00149 -0.00290 0.00145
O19 -0.00645 0.00355 -0.00596
O20 0.00364 -0.00525 -0.00345
O21 0.00554 0.00056 0.00104
O22 0.00864 -0.00043 0.00219
O23 0.00114 -0.00134 -0.00128
O24 -0.00159 0.00159 0.00343
O25 0.00049 0.00016 0.00231
O26 0.00776 0.00018 0.00267
O27 0.02601 0.00129 0.00263
O28 0.02663 -0.00113 0.00416
O29 0.00555 -0.00254 -0.00337
O30 -0.00043 0.00003 0.00331
O31 0.02699 -0.00223 -0.00090
O32 -0.01238 0.00066 -0.00027
O33 0.00002 0.00082 -0.00193
O34 0.00101 0.00005 0.00233
O35 -0.00340 0.00156 -0.00081
O36 0.00081 0.00042 -0.00283
Zn1 -0.00825 -0.00678 0.00911
Zn2 -0.00154 0.00120 0.00177
Zn3 -0.01305 0.00257 0.00158
Zn4 -0.00379 -0.00236 -0.00041
Zn5 0.00005 -0.00008 -0.00113
Zn6 0.00113 0.00233 -0.00201
Zn7 0.00927 0.00717 -0.00601
Zn8 -0.00177 -0.00373 -0.00512
Ce1 0.00722 -0.00087 -0.00154
Ce2 0.10827 0.00071 -0.00019
Ce3 -0.00573 0.02314 0.01539
Ce4 0.00051 -0.03169 0.02296
Ce5 0.00901 0.02345 -0.01339
Ce6 0.00086 -0.02189 0.01698
Ce7 -0.21288 0.00038 -0.00611
Ce8 -0.00990 0.00030 -0.00307
Ce9 0.00191 0.02020 -0.02125
Ce10 -0.00172 -0.02544 -0.02004
Ce11 0.00591 0.03216 0.02049
Ce12 0.00326 -0.01966 -0.02540
Tl1 -0.00256 -0.00214 -0.00288
Tl2 0.00006 0.00024 0.00147
Tl3 0.00227 -0.00170 -0.00056
Tl4 -0.00372 -0.00215 0.00313
Tl5 0.00101 0.00621 -0.00098
Tl6 0.00077 -0.00254 -0.00036
Tl7 -0.00097 0.00119 0.00345
Tl8 0.00063 0.00139 -0.00184

Ce7 moved by -0.01500 0.00000 -0.00004
O1 -0.00078 0.00289 -0.00133
O2 0.00303 0.00189 -0.00359
O3 -0.00002 -0.00066 0.00245
O4 0.00471 0.00008 -0.00109
O5 0.00149 0.00026 0.00008
O6 -0.00075 0.00056 0.00523
O7 0.01340 0.00180 -0.00603
O8 0.00243 0.00091 -0.00660
O9 0.01150 -0.00142 0.00236
O10 0.01023 0.00203 0.00095
O11 0.00971 0.00140 0.00128
O12 -0.01234 -0.00011 0.00149
O13 0.00281 -0.00172 -0.00449
O14 -0.00104 0.00006 0.00315
O15 -0.01400 -0.00101 0.00395
O16 -0.00053 0.00054 -0.01229
O17 -0.02576 -0.00122 0.00091
O18 0.00203 -0.00302 0.00078
O19 -0.00937 0.00129 -0.00096
O20 0.00155 -0.00617 0.00912
O21 -0.00747 0.00069 -0.00160
O22 -0.00611 -0.00070 0.00176
O23 0.00230 -0.00029 0.00289
O24 -0.00129 0.00110 -0.00042
O25 0.00128 -0.00051 0.00137
O26 -0.00344 0.00022 0.00422
O27 -0.02357 -0.00120 -0.00119
O28 -0.02671 0.00103 0.00052
O29 -0.00167 0.00227 0.01230
O30 -0.00051 0.00139 -0.00107
O31 -0.02611 0.00223 0.00214
O32 0.01119 -0.00097 -0.00198
O33 0.00038 0.00122 0.00136
O34 -0.00129 0.00015 -0.00150
O35 0.01017 0.00148 -0.00017
O36 0.00043 0.00046 -0.00271
Zn1 -0.01340 -0.00726 0.00890
Zn2 0.00316 0.00165 0.00134
Zn3 -0.01760 0.00301 0.00287
Zn4 0.00264 -0.00190 -0.00036
Zn5 0.00067 0.00009 0.00108
Zn6 -0.00157 0.00238 -0.00199
Zn7 0.01159 0.00727 -0.00579
Zn8 -0.00161 -0.00357 -0.00488
Ce1 -0.00800 -0.00110 -0.00122
Ce2 -0.10863 0.00136 -0.00249
Ce3 -0.00262 -0.02653 -0.02014
Ce4 -0.00743 0.01262 -0.01636
Ce5 0.00098 -0.02431 0.02599
Ce6 0.00115 0.02542 -0.01829
Ce7 0.21425 0.00045 0.00099
Ce8 0.01063 -0.00086 -0.00206
Ce9 -0.00218 -0.02750 0.01677
Ce10 -0.00271 0.02285 0.01837
Ce11 -0.00182 -0.01995 -0.02621
Ce12 0.00027 0.02885 0.01249
Tl1 -0.00369 -0.00243 -0.00237
Tl2 -0.00003 0.00029 0.00126
Tl3 0.00144 -0.00120 -0.00245
Tl4 -0.00427 -0.00216 0.00259
Tl5 0.00105 0.00606 -0.00047
Tl6 0.00235 -0.00294 -0.00033
Tl7 -0.00092 0.00113 0.00368
Tl8 0.00040 0.00130 -0.00209

Ce7 moved by 0.00002 0.01500 0.00000
O1 -0.00035 0.00324 -0.00185
O2 0.00320 -0.00553 -0.00067
O3 -0.00015 -0.00066 0.00212
O4 -0.00006 0.00000 0.00182
O5 0.00180 0.00092 -0.00052
O6 -0.00037 0.00557 -0.00174
O7 0.01257 0.00357 -0.00514
O8 0.00346 0.00812 0.00050
O9 0.00015 0.00068 0.00031
O10 -0.00080 0.00102 0.00280
O11 -0.00238 0.00041 0.00028
O12 0.00010 0.02546 0.00196
O13 -0.00318 -0.00086 -0.00227
O14 0.00111 -0.01078 0.00235
O15 -0.00246 0.02817 -0.00174
O16 0.00183 0.02712 -0.00130
O17 0.00036 -0.00298 0.01956
O18 0.00183 -0.00280 0.00088
O19 -0.00817 0.00036 0.00038
O20 0.00257 0.00088 0.00313
O21 -0.00074 0.00216 0.00612
O22 0.00120 0.00006 -0.00569
O23 0.00157 -0.00708 0.00010
O24 -0.00159 -0.00649 0.00123
O25 0.00096 -0.00046 0.00161
O26 0.00230 -0.00020 -0.00391
O27 0.00087 0.01143 0.00324
O28 0.00048 0.00716 0.01178
O29 0.00052 0.02473 0.00548
O30 -0.00155 -0.01074 0.00099
O31 0.00266 0.02106 0.00608
O32 -0.00041 0.00085 0.00085
O33 0.00006 -0.01091 0.00025
O34 -0.00041 -0.01312 0.00073
O35 0.00317 0.00201 -0.00273
O36 0.00073 0.00009 -0.00335
Zn1 -0.01104 -0.00816 0.00927
Zn2 0.00064 -0.00219 0.00207
Zn3 -0.01530 0.00152 0.00246
Zn4 -0.00071 -0.00445 0.00041
Zn5 0.00040 0.00020 0.00096
Zn6 -0.00007 0.00312 -0.00203
Zn7 0.01055 0.00991 -0.00533
Zn8 -0.00181 -0.00366 -0.00468
Ce1 -0.00064 0.00723 -0.00270
Ce2 0.00035 -0.00973 -0.00248
Ce3 0.02234 0.00288 0.02120
Ce4 -0.02452 -0.00891 -0.01422
Ce5 0.02862 0.00245 -0.01192
Ce6 -0.02376 0.00240 -0.01913
Ce7 -0.00021 -0.22116 -0.03969
Ce8 0.00055 0.10584 -0.01215
Ce9 0.02479 0.00069 -0.02076
Ce10 -0.02987 0.00157 0.02074
Ce11 0.02739 0.00411 0.01607
Ce12 -0.02559 0.01154 0.01751
Tl1 -0.00308 -0.00155 -0.00247
Tl2 0.00007 0.00025 0.00146
Tl3 0.00181 -0.00204 -0.00204
Tl4 -0.00394 -0.00219 0.00313
Tl5 0.00097 0.00609 -0.00067
Tl6 0.00136 -0.00064 -0.00006
Tl7 -0.00082 0.00102 0.00327
Tl8 0.00055 0.00125 -0.00175

Ce7 moved by -0.00002 -0.01500 0.00000
O1 -0.00026 0.00252 -0.00087
O2 0.00347 0.00753 -0.00200
O3 -0.00042 -0.00096 0.00290
O4 0.00130 0.00001 -0.00221
O5 0.00213 -0.00065 0.00071
O6 -0.00090 -0.00443 -0.00061
O7 0.00918 0.00001 0.00137
O8 0.00342 -0.00474 -0.00066
O9 0.00019 -0.00108 0.00341
O10 -0.00074 0.00075 -0.00188
O11 -0.00146 0.00032 0.00322
O12 -0.00013 -0.02696 -0.00032
O13 -0.00334 -0.00260 -0.00609
O14 -0.00079 0.01087 0.00123
O15 0.00205 -0.02796 0.00154
O16 -0.00170 -0.02933 0.00180
O17 0.00321 0.00091 -0.01995
O18 0.00169 -0.00312 0.00136
O19 -0.00769 0.00445 -0.00732
O20 0.00259 -0.01231 0.00265
O21 -0.00122 -0.00087 -0.00656
O22 0.00131 -0.00122 0.00980
O23 0.00190 0.00546 0.00154
O24 -0.00130 0.00919 0.00182
O25 0.00081 0.00011 0.00209
O26 0.00199 0.00060 0.01066
O27 0.00155 -0.01448 -0.00327
O28 -0.00056 -0.00501 -0.00793
O29 0.00110 -0.02491 0.00262
O30 0.00031 0.01215 0.00107
O31 -0.00175 -0.01812 -0.00328
O32 -0.00078 -0.00073 -0.00299
O33 -0.00008 0.01298 -0.00069
O34 0.00050 0.01334 0.00024
O35 0.00362 0.00105 0.00177
O36 0.00051 0.00079 -0.00220
Zn1 -0.01061 -0.00589 0.00877
Zn2 0.00096 0.00504 0.00104
Zn3 -0.01535 0.00405 0.00196
Zn4 -0.00045 0.00016 -0.00118
Zn5 0.00033 -0.00018 -0.00101
Zn6 -0.00037 0.00159 -0.00198
Zn7 0.01031 0.00454 -0.00644
Zn8 -0.00157 -0.00364 -0.00533
Ce1 -0.00017 -0.00923 0.00004
Ce2 -0.00033 0.01179 0.00002
Ce3 -0.03150 -0.00561 -0.02612
Ce4 0.01815 -0.00951 0.02070
Ce5 -0.01921 -0.00260 0.02441
Ce6 0.02510 0.00046 0.01778
Ce7 0.00030 0.22117 0.03549
Ce8 0.00016 -0.10623 0.00726
Ce9 -0.02438 -0.00859 0.01625
Ce10 0.02469 -0.00484 -0.02237
Ce11 -0.02260 0.00730 -0.02190
Ce12 0.02990 -0.00175 -0.03059
Tl1 -0.00319 -0.00303 -0.00279
Tl2 -0.00003 0.00028 0.00126
Tl3 0.00191 -0.00084 -0.00098
Tl4 -0.00406 -0.00211 0.00259
Tl5 0.00109 0.00619 -0.00079
Tl6 0.00175 -0.00486 -0.00066
Tl7 -0.00105 0.00129 0.00385
Tl8 0.00048 0.00145 -0.00219

Ce7 moved by 0.00243 0.00180 0.01469
O1 0.00043 0.00305 -0.00828
O2 0.00483 0.00091 -0.00592
O3 0.00060 -0.00037 -0.00321
O4 0.00016 0.00009 -0.00442
O5 0.00199 0.00112 -0.00625
O6 -0.00162 0.00065 -0.00816
O7 0.01277 0.00258 -0.00875
O8 0.00567 0.00235 -0.00556
O9 -0.00260 0.00320 0.01257
O10 -0.00361 -0.00222 0.01158
O11 -0.00299 0.00525 0.01290
O12 0.00921 0.00331 0.03237
O13 -0.00382 -0.00082 -0.00851
O14 0.00304 -0.00286 0.01316
O15 -0.00720 0.00405 0.02516
O16 0.01303 0.00237 0.02295
O17 0.00631 0.01477 0.01677
O18 0.00219 -0.00388 -0.00326
O19 -0.00778 0.00351 -0.01096
O20 0.00160 -0.00414 -0.00572
O21 -0.00002 0.00236 -0.00642
O22 0.00260 -0.00253 -0.00592
O23 0.00084 -0.00167 -0.00392
O24 -0.00093 0.00081 -0.00224
O25 0.00181 -0.00010 -0.00406
O26 0.00359 -0.00129 -0.00345
O27 0.00583 -0.00210 0.03131
O28 0.00449 0.01017 0.02890
O29 -0.00670 0.00228 0.02813
O30 -0.00361 -0.00240 0.01121
O31 0.00601 0.00039 0.03266
O32 -0.00234 -0.00496 0.01084
O33 0.00474 -0.00027 0.01124
O34 -0.00515 -0.00161 0.01173
O35 0.00212 0.00010 -0.00490
O36 -0.00024 0.00044 -0.00936
Zn1 -0.00960 -0.00726 0.01469
Zn2 -0.00093 0.00155 0.00876
Zn3 -0.01564 0.00303 0.00745
Zn4 -0.00143 -0.00292 0.00751
Zn5 -0.00009 0.00025 0.00472
Zn6 0.00001 0.00121 0.00254
Zn7 0.00901 0.00808 -0.00064
Zn8 -0.00154 -0.00307 -0.00077
Ce1 -0.00009 0.00030 -0.03068
Ce2 0.01784 -0.00037 -0.06942
Ce3 0.01646 0.02504 0.02091
Ce4 0.01369 -0.02979 0.02189
Ce5 -0.01323 -0.01453 0.01625
Ce6 0.01632 -0.02171 0.01734
Ce7 -0.03726 -0.06323 -0.23595
Ce8 -0.00013 0.02263 -0.06971
Ce9 -0.01526 -0.02005 0.00873
Ce10 -0.02806 0.01535 0.01557
Ce11 0.02822 0.02872 0.02211
Ce12 -0.02062 0.02302 0.01086
Tl1 -0.00394 -0.00149 0.00181
Tl2 0.00056 0.00022 0.00492
Tl3 0.00265 -0.00091 0.00420
Tl4 -0.00396 -0.00229 0.00667
Tl5 0.00101 0.00568 0.00258
Tl6 0.00195 -0.00235 0.00474
Tl7 -0.00171 0.00056 0.00643
Tl8 0.00047 0.00166 0.00239

Ce7 moved by -0.00243 -0.00180 -0.01469
O1 -0.00104 0.00271 0.00555
O2 0.00183 0.00106 0.00331
O3 -0.00117 -0.00126 0.00822
O4 0.00110 -0.00010 0.00400
O5 0.00194 -0.00085 0.00644
O6 0.00035 0.00049 0.00590
O7 0.00900 0.00104 0.00495
O8 0.00126 0.00107 0.00536
O9 0.00301 -0.00375 -0.00884
O10 0.00214 0.00413 -0.01067
O11 -0.00091 -0.00436 -0.00939
O12 -0.00981 -0.00478 -0.03044
O13 -0.00273 -0.00261 0.00018
O14 -0.00294 0.00291 -0.00944
O15 0.00517 -0.00386 -0.02656
O16 -0.01238 -0.00460 -0.02280
O17 -0.00267 -0.01591 -0.01695
O18 0.00134 -0.00204 0.00550
O19 -0.00807 0.00132 0.00405
O20 0.00352 -0.00726 0.01139
O21 -0.00197 -0.00115 0.00590
O22 -0.00012 0.00144 0.00997
O23 0.00262 0.00006 0.00553
O24 -0.00196 0.00190 0.00522
O25 -0.00004 -0.00025 0.00774
O26 0.00073 0.00169 0.01023
O27 -0.00345 0.00064 -0.03070
O28 -0.00464 -0.00963 -0.02463
O29 0.00962 -0.00245 -0.01915
O30 0.00253 0.00375 -0.00897
O31 -0.00507 0.00142 -0.03028
O32 0.00109 0.00491 -0.01292
O33 -0.00450 0.00236 -0.01182
O34 0.00503 0.00186 -0.01094
O35 0.00463 0.00293 0.00396
O36 0.00148 0.00044 0.00382
Zn1 -0.01207 -0.00677 0.00334
Zn2 0.00255 0.00130 -0.00570
Zn3 -0.01502 0.00255 -0.00301
Zn4 0.00026 -0.00136 -0.00823
Zn5 0.00083 -0.00024 -0.00476
Zn6 -0.00046 0.00349 -0.00653
Zn7 0.01184 0.00638 -0.01116
Zn8 -0.00184 -0.00423 -0.00923
Ce1 -0.00073 -0.00229 0.02796
Ce2 -0.01787 0.00243 0.06694
Ce3 -0.02560 -0.02861 -0.02589
Ce4 -0.02012 0.01072 -0.01540
Ce5 0.02282 0.01397 -0.00401
Ce6 -0.01481 0.02531 -0.01865
Ce7 0.03772 0.06342 0.23137
Ce8 0.00088 -0.02316 0.06458
Ce9 0.01542 0.01250 -0.01292
Ce10 0.02289 -0.01814 -0.01734
Ce11 -0.02329 -0.01649 -0.02769
Ce12 0.02482 -0.01369 -0.02367
Tl1 -0.00232 -0.00309 -0.00707
Tl2 -0.00053 0.00031 -0.00220
Tl3 0.00107 -0.00199 -0.00722
Tl4 -0.00403 -0.00202 -0.00095
Tl5 0.00104 0.00658 -0.00404
Tl6 0.00117 -0.00315 -0.00545
Tl7 -0.00017 0.00176 0.00069
Tl8 0.00056 0.00104 -0.00632

Ce8 moved by 0.01500 0.00000 0.00004
O1 -0.00018 0.00284 -0.00138
O2 0.00332 0.00097 0.00698
O3 -0.00038 -0.00099 0.00292
O4 -0.00371 -0.00016 0.00080
O5 0.00223 0.00010 0.00030
O6 -0.00046 0.00097 -0.00308
O7 0.00877 0.00025 0.00130
O8 0.00388 0.00223 0.00214
O9 -0.01194 0.00010 0.00196
O10 -0.01291 0.00061 0.00062
O11 -0.01348 0.00152 0.00163
O12 0.00057 -0.00095 -0.00117
O13 -0.00917 -0.00170 -0.00397
O14 0.02108 -0.00253 -0.00511
O15 0.00055 0.00022 0.00160
O16 0.00018 -0.00114 -0.00178
O17 0.02862 -0.00015 -0.00093
O18 0.00165 -0.00298 0.00131
O19 -0.00558 0.00247 -0.00769
O20 0.00294 -0.00592 0.00076
O21 0.00473 0.00092 0.00080
O22 0.00860 -0.00037 0.00226
O23 0.00030 -0.00109 -0.00546
O24 -0.00202 0.00136 0.00918
O25 0.00027 -0.00004 0.00247
O26 0.00869 0.00040 0.00273
O27 0.02670 -0.00313 0.00286
O28 0.02633 0.00286 0.00456
O29 0.00085 0.00027 0.00570
O30 -0.00318 0.00321 -0.01959
O31 0.02727 -0.00002 -0.00104
O32 -0.01246 -0.00131 -0.00107
O33 0.01536 0.00192 -0.00715
O34 0.00983 -0.00037 -0.00845
O35 -0.00404 0.00154 -0.00067
O36 0.00101 0.00035 -0.00217
Zn1 -0.00970 -0.00689 0.00883
Zn2 0.00008 0.00118 0.00156
Zn3 -0.01446 0.00273 0.00195
Zn4 -0.00185 -0.00221 -0.00042
Zn5 0.00014 0.00001 -0.00091
Zn6 0.00318 0.00254 -0.00248
Zn7 0.00767 0.00708 -0.00660
Zn8 -0.00173 -0.00362 -0.00520
Ce1 0.11073 -0.00061 0.01175
Ce2 0.00807 0.00092 -0.00018
Ce3 -0.00612 -0.02525 0.01441
Ce4 0.00064 0.01376 0.02052
Ce5 0.01036 -0.02559 -0.01302
Ce6 0.00052 0.02324 0.01427
Ce7 -0.01019 0.00049 -0.00136
Ce8 -0.22885 -0.00218 0.03891
Ce9 0.00102 -0.02855 -0.02412
Ce10 0.00091 0.02888 -0.02624
Ce11 0.00506 -0.02087 0.01604
Ce12 0.00284 0.03164 -0.02978
Tl1 -0.00139 -0.00203 -0.00345
Tl2 0.00002 0.00023 0.00126
Tl3 0.00247 -0.00121 -0.00066
Tl4 -0.00377 -0.00229 0.00310
Tl5 0.00097 0.00610 -0.00096
Tl6 -0.00052 -0.00248 -0.00057
Tl7 -0.00097 0.00117 0.00330
Tl8 0.00055 0.00149 -0.00207

Ce8 moved by -0.01500 0.00000 -0.00004
O1 -0.00044 0.00292 -0.00134
O2 0.00336 0.00102 -0.00975
O3 -0.00019 -0.00064 0.00210
O4 0.00495 0.00016 -0.00119
O5 0.00171 0.00017 -0.00012
O6 -0.00084 0.00019 0.00077
O7 0.01300 0.00336 -0.00506
O8 0.00295 0.00116 -0.00232
O9 0.01226 -0.00050 0.00191
O10 0.01135 0.00115 0.00046
O11 0.00965 -0.00081 0.00172
O12 -0.00064 -0.00056 0.00262
O13 0.00266 -0.00176 -0.00443
O14 -0.02445 0.00266 0.01068
O15 -0.00107 0.00002 -0.00158
O16 -0.00001 -0.00108 0.00253
O17 -0.02511 -0.00023 0.00035
O18 0.00187 -0.00294 0.00093
O19 -0.01025 0.00233 0.00076
O20 0.00225 -0.00551 0.00500
O21 -0.00665 0.00036 -0.00138
O22 -0.00607 -0.00079 0.00169
O23 0.00317 -0.00054 0.00713
O24 -0.00089 0.00133 -0.00607
O25 0.00149 -0.00032 0.00124
O26 -0.00439 0.00003 0.00414
O27 -0.02422 0.00341 -0.00144
O28 -0.02637 -0.00314 0.00012
O29 0.00081 -0.00050 0.00218
O30 0.00363 -0.00179 0.02231
O31 -0.02642 -0.00014 0.00231
O32 0.01129 0.00144 -0.00118
O33 -0.01205 0.00006 0.00486
O34 -0.01222 0.00053 0.00820
O35 0.01082 0.00151 -0.00032
O36 0.00022 0.00053 -0.00337
Zn1 -0.01193 -0.00716 0.00920
Zn2 0.00153 0.00167 0.00157
Zn3 -0.01618 0.00284 0.00249
Zn4 0.00069 -0.00207 -0.00036
Zn5 0.00059 0.00001 0.00086
Zn6 -0.00362 0.00217 -0.00154
Zn7 0.01320 0.00736 -0.00519
Zn8 -0.00165 -0.00368 -0.00480
Ce1 -0.11177 -0.00138 -0.01453
Ce2 -0.00806 0.00114 -0.00238
Ce3 -0.00226 0.02267 -0.01918
Ce4 -0.00757 -0.03210 -0.01400
Ce5 -0.00035 0.02562 0.02560
Ce6 0.00148 -0.02045 -0.01555
Ce7 0.01035 0.00016 -0.00334
Ce8 0.23089 0.00188 -0.04364
Ce9 -0.00130 0.02045 0.01957
Ce10 -0.00536 -0.03243 0.02468
Ce11 -0.00098 0.03221 -0.02187
Ce12 0.00069 -0.02163 0.01678
Tl1 -0.00488 -0.00255 -0.00180
Tl2 0.00001 0.00029 0.00146
Tl3 0.00124 -0.00168 -0.00237
Tl4 -0.00422 -0.00201 0.00262
Tl5 0.00109 0.00618 -0.00050
Tl6 0.00363 -0.00300 -0.00014
Tl7 -0.00091 0.00114 0.00382
Tl8 0.00048 0.00120 -0.00186

Ce8 moved by 0.00002 0.01500 0.00000
O1 -0.00026 0.00253 -0.00100
O2 0.00360 0.00759 -0.00220
O3 -0.00041 -0.00093 0.00280
O4 0.00130 0.00018 -0.00220
O5 0.00214 -0.00057 0.00056
O6 -0.00087 -0.00431 -0.00081
O7 0.00924 0.00003 0.00119
O8 0.00349 -0.00451 -0.00070
O9 0.00011 0.00028 0.00351
O10 -0.00073 0.00116 -0.00171
O11 -0.00167 0.00090 0.00336
O12 -0.00107 -0.01156 0.00083
O13 -0.00323 -0.00239 -0.00618
O14 -0.00003 0.02608 -0.00001
O15 0.00018 -0.01162 0.00007
O16 -0.00033 -0.01288 0.00044
O17 0.00308 -0.00224 -0.01882
O18 0.00169 -0.00313 0.00129
O19 -0.00758 0.00450 -0.00751
O20 0.00255 -0.01204 0.00262
O21 -0.00109 -0.00069 -0.00650
O22 0.00122 -0.00112 0.00934
O23 0.00189 0.00488 0.00151
O24 -0.00127 0.00874 0.00184
O25 0.00083 0.00008 0.00199
O26 0.00176 0.00063 0.01047
O27 0.00256 0.01364 -0.00271
O28 -0.00165 0.00884 -0.00677
O29 0.00172 -0.01082 0.00377
O30 -0.00016 0.02805 0.00066
O31 -0.00063 0.01237 -0.00093
O32 -0.00061 0.00057 -0.00273
O33 -0.00245 0.02583 0.00115
O34 0.00237 0.02646 0.00171
O35 0.00366 0.00124 0.00173
O36 0.00050 0.00080 -0.00231
Zn1 -0.01058 -0.00594 0.00890
Zn2 0.00090 0.00476 0.00120
Zn3 -0.01537 0.00406 0.00202
Zn4 -0.00046 0.00011 -0.00104
Zn5 0.00032 -0.00016 -0.00087
Zn6 -0.00037 0.00161 -0.00195
Zn7 0.01032 0.00451 -0.00641
Zn8 -0.00158 -0.00364 -0.00526
Ce1 -0.00025 -0.01174 -0.00012
Ce2 -0.00014 0.00890 -0.00036
Ce3 -0.02876 -0.00061 -0.02345
Ce4 0.01900 -0.00496 0.02190
Ce5 -0.02059 0.00241 0.02505
Ce6 0.02283 0.00147 0.01533
Ce7 0.00062 0.10627 0.00793
Ce8 -0.00196 -0.21360 0.02980
Ce9 -0.02323 -0.00550 0.01477
Ce10 0.02587 0.00044 -0.02410
Ce11 -0.02167 0.01124 -0.02259
Ce12 0.02844 0.00532 -0.02928
Tl1 -0.00323 -0.00302 -0.00271
Tl2 -0.00003 0.00028 0.00132
Tl3 0.00193 -0.00083 -0.00090
Tl4 -0.00406 -0.00211 0.00265
Tl5 0.00109 0.00618 -0.00073
Tl6 0.00177 -0.00476 -0.00055
Tl7 -0.00107 0.00127 0.00389
Tl8 0.00049 0.00145 -0.00211

Ce8 moved by -0.00002 -0.01500 0.00000
O1 -0.00036 0.00323 -0.00174
O2 0.00308 -0.00558 -0.00040
O3 -0.00017 -0.00069 0.00222
O4 -0.00006 -0.00020 0.00180
O5 0.00179 0.00085 -0.00036
O6 -0.00041 0.00547 -0.00149
O7 0.01252 0.00359 -0.00495
O8 0.00338 0.00790 0.00049
O9 0.00024 -0.00102 0.00021
O10 -0.00080 0.00093 0.00263
O11 -0.00218 0.00021 0.00016
O12 0.00140 0.01007 0.00051
O13 -0.00329 -0.00105 -0.00219
O14 0.00009 -0.02603 0.00384
O15 -0.00035 0.01184 0.00008
O16 0.00017 0.01065 0.00047
O17 0.00047 0.00331 0.01845
O18 0.00183 -0.00279 0.00095
O19 -0.00828 0.00034 0.00057
O20 0.00262 0.00062 0.00310
O21 -0.00086 0.00198 0.00602
O22 0.00130 -0.00004 -0.00525
O23 0.00157 -0.00649 0.00007
O24 -0.00162 -0.00603 0.00114
O25 0.00094 -0.00043 0.00169
O26 0.00253 -0.00022 -0.00374
O27 -0.00017 -0.01054 0.00277
O28 0.00153 -0.01129 0.01065
O29 -0.00043 0.01059 0.00395
O30 -0.00074 -0.02669 0.00186
O31 0.00151 -0.01539 0.00350
O32 -0.00059 -0.00087 0.00060
O33 0.00270 -0.02376 -0.00184
O34 -0.00248 -0.02621 -0.00110
O35 0.00312 0.00180 -0.00269
O36 0.00074 0.00008 -0.00324
Zn1 -0.01108 -0.00810 0.00912
Zn2 0.00072 -0.00192 0.00189
Zn3 -0.01530 0.00152 0.00242
Zn4 -0.00070 -0.00439 0.00029
Zn5 0.00042 0.00017 0.00082
Zn6 -0.00007 0.00310 -0.00205
Zn7 0.01053 0.00995 -0.00538
Zn8 -0.00181 -0.00366 -0.00474
Ce1 -0.00056 0.00977 -0.00260
Ce2 0.00011 -0.00681 -0.00219
Ce3 0.01965 -0.00264 0.01860
Ce4 -0.02532 -0.01395 -0.01535
Ce5 0.02996 -0.00313 -0.01253
Ce6 -0.02146 0.00193 -0.01663
Ce7 -0.00049 -0.10581 -0.01267
Ce8 0.00288 0.21393 -0.03433
Ce9 0.02362 -0.00187 -0.01921
Ce10 -0.03110 -0.00312 0.02245
Ce11 0.02650 0.00074 0.01684
Ce12 -0.02416 0.00394 0.01629
Tl1 -0.00303 -0.00156 -0.00256
Tl2 0.00006 0.00025 0.00141
Tl3 0.00179 -0.00206 -0.00212
Tl4 -0.00394 -0.00220 0.00307
Tl5 0.00097 0.00609 -0.00073
Tl6 0.00135 -0.00073 -0.00016
Tl7 -0.00081 0.00105 0.00324
Tl8 0.00055 0.00124 -0.00182

Ce8 moved by 0.00243 0.00180 0.01469
O1 0.00039 0.00298 -0.00747
O2 0.00626 0.00222 -0.00851
O3 0.00062 -0.00033 -0.00272
O4 0.00035 -0.00086 -0.00481
O5 0.00187 0.00098 -0.00574
O6 -0.00144 -0.00015 -0.00511
O7 0.01248 0.00335 -0.00755
O8 0.00407 0.00109 -0.00306
O9 -0.00221 -0.00462 0.01162
O10 -0.00343 0.00523 0.00982
O11 -0.00234 -0.00232 0.01445
O12 0.00329 -0.00142 0.01272
O13 -0.00415 -0.00209 -0.00900
O14 0.00640 0.00299 0.03238
O15 -0.00438 -0.00137 0.01013
O16 0.00415 -0.00295 0.00970
O17 0.00706 -0.01643 0.01386
O18 0.00198 -0.00378 -0.00269
O19 -0.00798 0.00205 -0.01380
O20 0.00255 -0.00598 -0.00165
O21 0.00006 -0.00074 -0.00731
O22 0.00309 0.00056 -0.00395
O23 0.00017 0.00013 -0.00678
O24 -0.00011 0.00275 -0.00414
O25 0.00172 0.00031 -0.00444
O26 0.00385 0.00186 -0.00232
O27 0.00511 0.00445 0.03154
O28 0.00310 -0.00660 0.02636
O29 -0.00247 0.00008 0.01658
O30 -0.01657 0.00534 0.01208
O31 0.00472 0.00942 0.02968
O32 -0.00178 0.00290 0.01150
O33 0.00308 0.00392 0.03194
O34 -0.00582 0.00277 0.02486
O35 0.00215 0.00122 -0.00449
O36 -0.00022 0.00072 -0.00955
Zn1 -0.01027 -0.00658 0.01386
Zn2 -0.00004 0.00202 0.00681
Zn3 -0.01511 0.00313 0.00650
Zn4 -0.00124 -0.00367 0.00517
Zn5 -0.00007 -0.00012 0.00418
Zn6 0.00037 0.00152 0.00353
Zn7 0.00890 0.00694 0.00109
Zn8 -0.00154 -0.00339 -0.00102
Ce1 0.00585 -0.00188 -0.06632
Ce2 0.00160 0.00180 -0.02954
Ce3 0.00860 -0.02410 0.01584
Ce4 0.01843 0.01406 0.02392
Ce5 -0.01950 0.01508 0.01964
Ce6 0.01976 0.02110 0.01981
Ce7 -0.00184 0.00353 -0.06683
Ce8 0.00417 0.00532 -0.22185
Ce9 -0.02168 0.00825 0.01471
Ce10 -0.02237 -0.02017 0.01151
Ce11 0.01890 -0.02115 0.01199
Ce12 -0.01520 -0.01113 0.00814
Tl1 -0.00441 -0.00178 0.00249
Tl2 0.00062 0.00030 0.00495
Tl3 0.00281 0.00009 0.00417
Tl4 -0.00409 -0.00247 0.00652
Tl5 0.00107 0.00593 0.00249
Tl6 0.00181 -0.00281 0.00565
Tl7 -0.00168 0.00078 0.00642
Tl8 0.00051 0.00165 0.00215

Ce8 moved by -0.00243 -0.00180 -0.01469
O1 -0.00101 0.00278 0.00475
O2 0.00045 -0.00020 0.00586
O3 -0.00119 -0.00129 0.00773
O4 0.00091 0.00086 0.00441
O5 0.00206 -0.00070 0.00593
O6 0.00016 0.00132 0.00278
O7 0.00930 0.00028 0.00373
O8 0.00281 0.00229 0.00291
O9 0.00263 0.00403 -0.00793
O10 0.00197 -0.00329 -0.00890
O11 -0.00156 0.00327 -0.01089
O12 -0.00319 -0.00013 -0.01125
O13 -0.00240 -0.00137 0.00065
O14 -0.00699 -0.00287 -0.02835
O15 0.00401 0.00166 -0.01016
O16 -0.00412 0.00079 -0.00895
O17 -0.00340 0.01672 -0.01382
O18 0.00154 -0.00214 0.00494
O19 -0.00788 0.00275 0.00681
O20 0.00261 -0.00547 0.00742
O21 -0.00204 0.00204 0.00682
O22 -0.00061 -0.00174 0.00793
O23 0.00331 -0.00178 0.00845
O24 -0.00281 -0.00009 0.00714
O25 0.00004 -0.00067 0.00813
O26 0.00048 -0.00137 0.00913
O27 -0.00275 -0.00336 -0.03052
O28 -0.00331 0.00495 -0.02278
O29 0.00398 -0.00035 -0.00867
O30 0.01641 -0.00384 -0.00884
O31 -0.00378 -0.01017 -0.02815
O32 0.00053 -0.00304 -0.01360
O33 -0.00206 -0.00193 -0.03296
O34 0.00413 -0.00266 -0.02552
O35 0.00460 0.00183 0.00356
O36 0.00146 0.00017 0.00400
Zn1 -0.01138 -0.00747 0.00418
Zn2 0.00165 0.00081 -0.00370
Zn3 -0.01554 0.00245 -0.00208
Zn4 0.00008 -0.00062 -0.00595
Zn5 0.00081 0.00013 -0.00421
Zn6 -0.00083 0.00318 -0.00754
Zn7 0.01194 0.00750 -0.01284
Zn8 -0.00184 -0.00392 -0.00898
Ce1 -0.00677 -0.00010 0.06364
Ce2 -0.00162 0.00027 0.02701
Ce3 -0.01748 0.02162 -0.02062
Ce4 -0.02466 -0.03224 -0.01728
Ce5 0.02888 -0.01534 -0.00726
Ce6 -0.01842 -0.01841 -0.02128
Ce7 0.00201 -0.00291 0.06217
Ce8 -0.00285 -0.00538 0.21795
Ce9 0.02210 -0.01607 -0.01909
Ce10 0.01742 0.01699 -0.01350
Ce11 -0.01430 0.03242 -0.01789
Ce12 0.01920 0.02084 -0.02079
Tl1 -0.00185 -0.00281 -0.00775
Tl2 -0.00059 0.00023 -0.00221
Tl3 0.00091 -0.00297 -0.00718
Tl4 -0.00390 -0.00183 -0.00080
Tl5 0.00099 0.00634 -0.00395
Tl6 0.00131 -0.00267 -0.00638
Tl7 -0.00020 0.00154 0.00070
Tl8 0.00053 0.00105 -0.00609

Ce9 moved by 0.01500 0.00000 0.00004
O1 -0.00064 0.00317 -0.00133
O2 0.00326 0.00101 -0.00115
O3 -0.00004 0.00133 0.00772
O4 0.01829 -0.00238 -0.00288
O5 0.00505 -0.00202 -0.00612
O6 -0.01552 -0.00044 -0.00138
O7 0.01502 0.00739 -0.00134
O8 0.00331 0.00167 -0.00006
O9 0.01165 0.00060 0.00385
O10 -0.00168 0.00064 0.00149
O11 -0.00209 0.00034 -0.00080
O12 -0.00575 -0.00077 0.00068
O13 -0.00326 -0.00176 -0.00417
O14 -0.00585 0.00008 0.00208
O15 -0.01253 -0.00067 0.00101
O16 0.02475 -0.00063 0.00042
O17 0.00171 -0.00030 0.00188
O18 0.00187 -0.00284 0.00100
O19 -0.00784 0.00237 -0.00337
O20 0.00265 -0.00574 0.00292
O21 0.02754 0.00563 0.01735
O22 0.00168 -0.00454 0.00426
O23 -0.00841 -0.00308 -0.00209
O24 0.01885 0.00258 -0.00057
O25 0.00162 -0.00325 0.00468
O26 0.00218 0.00023 0.00396
O27 0.00207 0.00022 -0.00154
O28 0.01075 -0.00123 0.00931
O29 0.00569 -0.00016 0.00383
O30 0.00296 0.00070 0.00124
O31 0.00029 -0.00019 0.00822
O32 -0.00066 0.00016 -0.00886
O33 0.02879 -0.00047 -0.00222
O34 -0.01248 0.00105 0.00116
O35 0.00335 0.00164 -0.00082
O36 0.00091 0.00023 -0.00248
Zn1 -0.00289 -0.02407 0.00001
Zn2 0.00857 0.02147 0.01186
Zn3 -0.01524 0.00272 0.00221
Zn4 -0.00054 -0.00200 -0.00056
Zn5 -0.00341 0.00019 -0.00162
Zn6 0.00413 0.02447 -0.01232
Zn7 0.01053 0.00710 -0.00615
Zn8 -0.00177 -0.00377 -0.00610
Ce1 0.00370 0.02275 0.02045
Ce2 0.00356 -0.02419 0.02007
Ce3 0.00415 -0.00016 -0.00255
Ce4 -0.00471 -0.00940 0.00307
Ce5 0.00643 -0.00028 0.00603
Ce6 0.11521 -0.00089 -0.00758
Ce7 0.00225 0.02466 -0.02121
Ce8 0.00165 -0.02346 -0.02204
Ce9 -0.23246 -0.01372 -0.01950
Ce10 0.00208 -0.00146 -0.00136
Ce11 -0.00209 0.00593 -0.00311
Ce12 -0.01180 0.00641 -0.00361
Tl1 -0.00293 -0.00223 -0.00264
Tl2 0.00051 0.00049 0.00013
Tl3 0.00182 -0.00136 -0.00153
Tl4 -0.00185 -0.00219 0.00274
Tl5 0.00082 0.00597 -0.00141
Tl6 0.00301 -0.01502 0.00777
Tl7 -0.00721 0.00003 0.00363
Tl8 0.00097 0.00131 -0.00048

Ce9 moved by -0.01500 0.00000 -0.00004
O1 0.00002 0.00259 -0.00139
O2 0.00340 0.00098 -0.00151
O3 -0.00054 -0.00293 -0.00268
O4 -0.01506 0.00220 0.00101
O5 -0.00115 0.00233 0.00635
O6 0.01424 0.00173 -0.00089
O7 0.00692 -0.00361 -0.00263
O8 0.00354 0.00173 -0.00013
O9 -0.00850 -0.00123 0.00133
O10 0.00033 0.00127 -0.00049
O11 -0.00174 0.00058 0.00427
O12 0.00587 -0.00072 0.00072
O13 -0.00324 -0.00170 -0.00420
O14 0.00597 0.00001 0.00157
O15 0.01219 0.00108 -0.00106
O16 -0.02472 -0.00169 0.00060
O17 0.00184 -0.00026 -0.00278
O18 0.00166 -0.00308 0.00124
O19 -0.00801 0.00244 -0.00354
O20 0.00252 -0.00568 0.00284
O21 -0.03275 -0.00501 -0.02032
O22 0.00062 0.00349 -0.00034
O23 0.01185 0.00128 0.00375
O24 -0.02165 0.00025 0.00344
O25 0.00019 0.00288 -0.00105
O26 0.00211 0.00018 0.00287
O27 0.00023 -0.00004 0.00319
O28 -0.01334 0.00089 -0.00310
O29 -0.00419 -0.00006 0.00406
O30 -0.00404 0.00070 0.00098
O31 0.00060 0.00016 -0.00722
O32 -0.00052 -0.00024 0.00661
O33 -0.02856 0.00268 0.00208
O34 0.01241 -0.00103 -0.00041
O35 0.00344 0.00141 -0.00014
O36 0.00033 0.00065 -0.00306
Zn1 -0.01876 0.00979 0.01790
Zn2 -0.00700 -0.01894 -0.00892
Zn3 -0.01541 0.00285 0.00223
Zn4 -0.00061 -0.00228 -0.00022
Zn5 0.00416 -0.00022 0.00165
Zn6 -0.00485 -0.01942 0.00827
Zn7 0.01033 0.00735 -0.00564
Zn8 -0.00161 -0.00353 -0.00391
Ce1 -0.00476 -0.02429 -0.02286
Ce2 -0.00386 0.02580 -0.02235
Ce3 -0.01280 -0.00279 -0.00198
Ce4 -0.00198 -0.00928 0.00323
Ce5 0.00333 -0.00015 0.00627
Ce6 -0.11367 0.00403 0.00631
Ce7 -0.00184 -0.02441 0.01673
Ce8 -0.00066 0.02331 0.01723
Ce9 0.23353 0.00703 0.01585
Ce10 -0.00683 -0.00157 -0.00050
Ce11 0.00645 0.00578 -0.00294
Ce12 0.01572 0.00290 -0.00913
Tl1 -0.00333 -0.00235 -0.00261
Tl2 -0.00047 0.00005 0.00259
Tl3 0.00189 -0.00153 -0.00149
Tl4 -0.00615 -0.00213 0.00297
Tl5 0.00123 0.00631 -0.00005
Tl6 0.00027 0.00967 -0.00850
Tl7 0.00534 0.00231 0.00348
Tl8 0.00006 0.00139 -0.00347

Ce9 moved by 0.00002 0.01500 0.00000
O1 -0.00040 0.00274 -0.00038
O2 0.00324 0.00101 -0.00087
O3 0.00027 -0.00145 0.00132
O4 0.00070 0.01714 -0.00388
O5 0.00232 -0.00061 -0.00183
O6 -0.00127 -0.00205 -0.00173
O7 0.01230 -0.01752 -0.00503
O8 0.00346 0.00160 0.00059
O9 0.00385 0.02365 0.00409
O10 -0.00344 -0.01044 -0.00212
O11 -0.00191 -0.00458 0.00177
O12 0.00008 -0.00073 0.00390
O13 -0.00327 -0.00181 -0.00363
O14 0.00014 0.00046 0.00011
O15 -0.00008 -0.00174 -0.00162
O16 0.00044 0.00736 -0.00395
O17 0.00179 -0.00403 -0.00010
O18 0.00174 -0.00298 0.00142
O19 -0.00793 0.00222 -0.00281
O20 0.00246 -0.00596 0.00393
O21 -0.00222 0.02021 0.00072
O22 0.00602 -0.00930 0.00282
O23 -0.00141 0.00241 -0.00060
O24 -0.00027 0.04025 -0.02391
O25 -0.00084 -0.00338 0.00802
O26 0.00205 0.00032 0.00395
O27 0.00326 -0.01188 -0.00165
O28 -0.00403 0.02523 0.00692
O29 0.00090 0.00009 0.01252
O30 -0.00084 0.00132 -0.00524
O31 0.00052 0.00548 0.00177
O32 -0.00067 0.00600 -0.00019
O33 -0.00008 0.02299 -0.00692
O34 -0.00009 0.00308 0.00230
O35 0.00343 0.00171 0.00016
O36 0.00072 0.00054 -0.00226
Zn1 -0.01521 -0.00574 0.01570
Zn2 0.00520 0.00930 0.00646
Zn3 -0.01537 0.00283 0.00167
Zn4 -0.00046 -0.00205 -0.00108
Zn5 0.00010 0.00417 0.00104
Zn6 0.02118 -0.00097 -0.01950
Zn7 0.01050 0.00709 -0.00629
Zn8 -0.00184 -0.00350 -0.00517
Ce1 0.02599 -0.00254 0.01716
Ce2 -0.02540 0.00655 -0.02367
Ce3 -0.00553 0.00703 -0.00019
Ce4 -0.00341 -0.00534 0.00190
Ce5 0.00512 0.00141 0.00512
Ce6 0.00459 -0.01079 -0.00114
Ce7 0.02375 0.00509 -0.02336
Ce8 -0.02434 -0.00222 0.01422
Ce9 -0.01085 -0.23132 0.03290
Ce10 -0.00218 -0.00313 -0.00220
Ce11 0.00205 0.00151 -0.00465
Ce12 0.00196 0.11756 0.01425
Tl1 -0.00304 -0.00249 -0.00310
Tl2 -0.00004 0.00014 0.00124
Tl3 0.00184 -0.00147 -0.00212
Tl4 -0.00365 -0.00129 0.00250
Tl5 0.00092 0.00603 -0.00192
Tl6 -0.01236 -0.00351 -0.01079
Tl7 -0.00136 -0.00125 0.00525
Tl8 0.00091 0.00134 -0.00178

Ce9 moved by -0.00002 -0.01500 0.00000
O1 -0.00021 0.00302 -0.00235
O2 0.00343 0.00100 -0.00180
O3 -0.00085 -0.00023 0.00370
O4 0.00059 -0.01696 0.00336
O5 0.00165 0.00082 0.00202
O6 -0.00008 0.00298 -0.00056
O7 0.00930 0.02119 0.00159
O8 0.00340 0.00179 -0.00079
O9 -0.00364 -0.02429 -0.00017
O10 0.00165 0.01236 0.00299
O11 -0.00195 0.00550 0.00166
O12 0.00004 -0.00079 -0.00249
O13 -0.00325 -0.00165 -0.00476
O14 -0.00001 -0.00036 0.00357
O15 -0.00026 0.00179 0.00173
O16 -0.00045 -0.01237 0.00646
O17 0.00178 0.00348 -0.00084
O18 0.00178 -0.00294 0.00081
O19 -0.00791 0.00261 -0.00414
O20 0.00272 -0.00547 0.00181
O21 0.00005 -0.01886 -0.00134
O22 -0.00326 0.00809 0.00127
O23 0.00482 -0.00384 0.00221
O24 -0.00232 -0.03345 0.02439
O25 0.00257 0.00304 -0.00421
O26 0.00225 0.00010 0.00287
O27 -0.00059 0.01208 0.00317
O28 0.00403 -0.02555 -0.00175
O29 0.00059 -0.00033 -0.00480
O30 -0.00025 0.00009 0.00736
O31 0.00037 -0.00554 -0.00067
O32 -0.00053 -0.00610 -0.00193
O33 0.00031 -0.01868 0.00771
O34 0.00000 -0.00270 -0.00141
O35 0.00335 0.00133 -0.00114
O36 0.00051 0.00034 -0.00330
Zn1 -0.00635 -0.00804 0.00232
Zn2 -0.00363 -0.00620 -0.00335
Zn3 -0.01528 0.00275 0.00278
Zn4 -0.00070 -0.00223 0.00032
Zn5 0.00058 -0.00413 -0.00123
Zn6 -0.02124 0.00537 0.01524
Zn7 0.01036 0.00735 -0.00548
Zn8 -0.00154 -0.00380 -0.00483
Ce1 -0.02643 0.00031 -0.01967
Ce2 0.02587 -0.00425 0.02143
Ce3 -0.00318 -0.00998 -0.00444
Ce4 -0.00327 -0.01335 0.00449
Ce5 0.00465 -0.00184 0.00720
Ce6 -0.00273 0.01387 -0.00005
Ce7 -0.02406 -0.00419 0.01895
Ce8 0.02472 0.00142 -0.01910
Ce9 0.01069 0.21918 -0.03866
Ce10 -0.00257 0.00011 0.00030
Ce11 0.00231 0.01023 -0.00136
Ce12 0.00171 -0.10711 -0.02686
Tl1 -0.00323 -0.00209 -0.00215
Tl2 0.00009 0.00040 0.00152
Tl3 0.00188 -0.00141 -0.00089
Tl4 -0.00431 -0.00300 0.00322
Tl5 0.00113 0.00623 0.00043
Tl6 0.01526 -0.00213 0.00994
Tl7 -0.00053 0.00358 0.00196
Tl8 0.00012 0.00136 -0.00215

Ce9 moved by 0.00243 0.00180 0.01469
O1 0.00073 0.00291 -0.00669
O2 0.00463 0.00124 -0.00763
O3 0.00092 -0.00150 -0.00128
O4 -0.00084 0.00284 0.02485
O5 0.00189 -0.00224 -0.00522
O6 -0.00399 -0.00758 0.00735
O7 0.00985 -0.00795 0.00689
O8 0.00328 0.00198 -0.00435
O9 -0.00272 0.00315 0.03269
O10 -0.00432 0.00002 0.01118
O11 -0.00288 -0.00083 -0.00283
O12 -0.00085 0.00000 -0.00249
O13 -0.00312 -0.00152 -0.00978
O14 -0.00068 -0.00025 -0.00216
O15 -0.00239 0.00283 0.01043
O16 0.00486 0.00295 0.02498
O17 0.00233 -0.00086 -0.00403
O18 0.00199 -0.00363 -0.00304
O19 -0.00733 0.00294 -0.01069
O20 0.00311 -0.00473 -0.00267
O21 0.01225 0.01001 0.04117
O22 -0.00138 -0.00263 0.01116
O23 0.00549 0.00491 0.00941
O24 -0.00049 -0.00067 0.03854
O25 0.00246 0.00170 -0.00336
O26 0.00311 -0.00033 -0.00129
O27 0.00497 -0.00138 0.00996
O28 0.00831 0.00375 0.03336
O29 0.00143 0.00133 -0.00235
O30 -0.00035 -0.00035 -0.00651
O31 0.00227 0.00084 -0.00463
O32 -0.00260 0.00136 -0.00897
O33 0.00450 0.00143 0.02351
O34 -0.00186 -0.00311 0.01125
O35 0.00301 0.00064 -0.00654
O36 -0.00012 0.00046 -0.00910
Zn1 -0.01754 0.00365 0.01465
Zn2 0.00999 0.02033 0.00861
Zn3 -0.01513 0.00291 0.00720
Zn4 -0.00095 -0.00288 0.00493
Zn5 -0.00086 0.00010 0.00153
Zn6 -0.01371 -0.01090 0.00637
Zn7 0.00956 0.00732 -0.00093
Zn8 -0.00160 -0.00302 -0.00127
Ce1 0.02686 0.02010 0.02224
Ce2 0.01778 -0.02132 0.01564
Ce3 -0.00066 -0.00018 -0.02793
Ce4 -0.00348 -0.00902 0.01470
Ce5 0.00406 -0.00076 0.01528
Ce6 0.02820 -0.00361 -0.06598
Ce7 -0.01544 -0.01332 0.00812
Ce8 -0.02405 0.01250 0.01478
Ce9 -0.05535 0.00174 -0.22840
Ce10 -0.00228 -0.00134 0.00930
Ce11 0.00156 0.00385 0.00983
Ce12 0.00310 -0.00274 -0.06365
Tl1 -0.00411 -0.00143 0.00231
Tl2 0.00035 0.00051 0.00489
Tl3 0.00242 -0.00062 0.00353
Tl4 -0.00453 -0.00196 0.00484
Tl5 0.00089 0.00547 0.00207
Tl6 0.01145 -0.01690 0.01041
Tl7 -0.00278 0.00192 0.01367
Tl8 0.00072 0.00174 0.00225

Ce9 moved by -0.00243 -0.00180 -0.01469
O1 -0.00135 0.00284 0.00396
O2 0.00203 0.00074 0.00500
O3 -0.00151 -0.00011 0.00625
O4 0.00323 -0.00290 -0.02604
O5 0.00203 0.00256 0.00544
O6 0.00277 0.00870 -0.00973
O7 0.01194 0.01169 -0.01084
O8 0.00358 0.00142 0.00417
O9 0.00460 -0.00370 -0.02790
O10 0.00281 0.00185 -0.01013
O11 -0.00097 0.00173 0.00632
O12 0.00095 -0.00149 0.00396
O13 -0.00340 -0.00194 0.00143
O14 0.00078 0.00034 0.00585
O15 0.00199 -0.00263 -0.01034
O16 -0.00482 -0.00595 -0.02362
O17 0.00124 0.00028 0.00315
O18 0.00153 -0.00230 0.00528
O19 -0.00852 0.00187 0.00378
O20 0.00207 -0.00669 0.00843
O21 -0.01720 -0.00925 -0.04357
O22 0.00384 0.00154 -0.00728
O23 -0.00204 -0.00649 -0.00786
O24 -0.00230 0.00431 -0.03572
O25 -0.00069 -0.00205 0.00700
O26 0.00119 0.00075 0.00813
O27 -0.00254 0.00151 -0.00830
O28 -0.00898 -0.00399 -0.02793
O29 0.00007 -0.00151 0.01020
O30 -0.00072 0.00174 0.00862
O31 -0.00135 -0.00085 0.00571
O32 0.00136 -0.00141 0.00673
O33 -0.00422 0.00225 -0.02252
O34 0.00170 0.00333 -0.01030
O35 0.00377 0.00241 0.00558
O36 0.00134 0.00042 0.00356
Zn1 -0.00406 -0.01773 0.00342
Zn2 -0.00854 -0.01776 -0.00557
Zn3 -0.01552 0.00266 -0.00276
Zn4 -0.00020 -0.00139 -0.00571
Zn5 0.00163 -0.00011 -0.00153
Zn6 0.01330 0.01564 -0.01027
Zn7 0.01131 0.00713 -0.01086
Zn8 -0.00178 -0.00428 -0.00873
Ce1 -0.02712 -0.02156 -0.02453
Ce2 -0.01761 0.02295 -0.01809
Ce3 -0.00802 -0.00280 0.02336
Ce4 -0.00320 -0.00965 -0.00839
Ce5 0.00571 0.00035 -0.00301
Ce6 -0.02649 0.00678 0.06493
Ce7 0.01549 0.01381 -0.01292
Ce8 0.02434 -0.01282 -0.01966
Ce9 0.05607 -0.01090 0.22293
Ce10 -0.00244 -0.00169 -0.01120
Ce11 0.00278 0.00784 -0.01582
Ce12 0.00075 0.01235 0.05089
Tl1 -0.00214 -0.00315 -0.00757
Tl2 -0.00031 0.00002 -0.00215
Tl3 0.00130 -0.00227 -0.00656
Tl4 -0.00346 -0.00235 0.00089
Tl5 0.00117 0.00680 -0.00351
Tl6 -0.00844 0.01162 -0.01116
Tl7 0.00096 0.00039 -0.00666
Tl8 0.00030 0.00096 -0.00619

Ce10 moved by 0.01500 0.00000 0.00004
O1 0.00096 0.00638 -0.00580
O2 0.02230 0.00351 -0.00132
O3 0.00001 -0.00070 0.00234
O4 0.00064 -0.00002 -0.00015
O5 0.00183 0.00020 0.00057
O6 -0.00060 0.00058 -0.00099
O7 0.01073 0.00179 -0.00150
O8 0.02339 0.00229 0.00183
O9 0.00064 -0.00029 -0.00513
O10 -0.00050 0.00096 -0.00163
O11 -0.00144 0.00126 0.00414
O12 0.02748 -0.00071 0.00118
O13 -0.00242 -0.00378 -0.00526
O14 0.02909 -0.00024 0.00139
O15 0.00507 0.00014 0.00041
O16 -0.00478 -0.00105 0.00081
O17 0.00244 -0.00027 -0.00163
O18 0.00395 -0.00425 0.00689
O19 -0.01135 -0.00317 -0.00411
O20 -0.00883 -0.00332 0.00315
O21 -0.00109 0.00075 0.00054
O22 0.00120 -0.00059 0.00241
O23 0.00187 -0.00080 0.00112
O24 -0.00160 0.00130 0.00184
O25 0.00090 0.00001 0.00264
O26 0.00336 0.00251 0.00542
O27 0.00146 0.00044 0.00360
O28 0.00021 -0.00092 0.01106
O29 -0.01137 -0.00057 0.00359
O30 -0.01253 0.00116 0.00080
O31 0.01702 0.00189 0.00504
O32 0.00393 0.00039 -0.01651
O33 -0.00643 0.00110 -0.00016
O34 0.00502 0.00015 0.00053
O35 0.01453 0.00269 -0.01118
O36 0.00417 -0.00124 -0.00741
Zn1 -0.01098 -0.00689 0.00888
Zn2 0.00092 0.00132 0.00117
Zn3 -0.02069 0.02443 -0.01228
Zn4 0.00354 -0.02245 0.01431
Zn5 0.00034 -0.00012 -0.00051
Zn6 -0.00030 0.00232 -0.00238
Zn7 0.00639 0.02535 0.00787
Zn8 -0.00471 -0.00466 -0.00381
Ce1 0.00127 -0.02774 0.01958
Ce2 0.00073 0.02363 0.01563
Ce3 -0.00584 -0.00164 -0.00278
Ce4 0.00528 -0.00924 0.00202
Ce5 -0.00633 -0.00318 0.00493
Ce6 -0.00368 0.00169 -0.00111
Ce7 0.00045 -0.02713 -0.02520
Ce8 0.00333 0.02838 -0.02693
Ce9 0.00446 -0.00364 -0.00280
Ce10 -0.21502 -0.00342 0.02217
Ce11 0.12005 0.00341 0.00001
Ce12 0.00350 0.00466 -0.00701
Tl1 -0.00581 -0.01594 -0.01452
Tl2 0.00061 0.00058 0.00226
Tl3 0.00415 -0.00154 0.00010
Tl4 -0.00391 -0.00225 0.00335
Tl5 -0.00002 0.00620 -0.00049
Tl6 0.00160 -0.00272 -0.00057
Tl7 -0.00107 0.00140 0.00309
Tl8 0.00248 0.00150 -0.00343

Ce10 moved by -0.01500 0.00000 -0.00004
O1 -0.00155 -0.00060 0.00306
O2 -0.01564 -0.00136 -0.00115
O3 -0.00058 -0.00092 0.00266
O4 0.00060 0.00002 -0.00024
O5 0.00210 0.00008 -0.00039
O6 -0.00069 0.00059 -0.00133
O7 0.01104 0.00183 -0.00228
O8 -0.01655 0.00101 -0.00180
O9 -0.00030 -0.00028 0.00896
O10 -0.00104 0.00096 0.00258
O11 -0.00258 -0.00036 -0.00070
O12 -0.02738 -0.00092 -0.00008
O13 -0.00432 0.00038 -0.00305
O14 -0.02896 0.00044 0.00198
O15 -0.00540 0.00012 -0.00040
O16 0.00478 -0.00115 0.00001
O17 0.00132 -0.00027 0.00069
O18 -0.00046 -0.00165 -0.00472
O19 -0.00449 0.00792 -0.00283
O20 0.01400 -0.00791 0.00257
O21 -0.00085 0.00052 -0.00106
O22 0.00132 -0.00056 0.00157
O23 0.00158 -0.00084 0.00050
O24 -0.00129 0.00138 0.00118
O25 0.00087 -0.00036 0.00105
O26 0.00326 -0.00191 0.00244
O27 0.00101 -0.00024 -0.00199
O28 -0.00028 0.00069 -0.00601
O29 0.01285 0.00053 0.00437
O30 0.01146 0.00002 0.00150
O31 -0.01349 -0.00200 -0.00536
O32 -0.00710 -0.00059 0.01351
O33 0.00663 0.00094 -0.00035
O34 -0.00511 0.00003 0.00027
O35 -0.01098 0.00017 0.01193
O36 -0.00290 0.00209 0.00183
Zn1 -0.01067 -0.00716 0.00916
Zn2 0.00069 0.00152 0.00195
Zn3 -0.00967 -0.01922 0.01688
Zn4 -0.00491 0.01781 -0.01495
Zn5 0.00039 0.00013 0.00047
Zn6 -0.00014 0.00240 -0.00162
Zn7 0.01422 -0.01061 -0.01957
Zn8 0.00133 -0.00264 -0.00619
Ce1 -0.00177 0.02620 -0.02253
Ce2 -0.00046 -0.02192 -0.01836
Ce3 -0.00283 -0.00134 -0.00177
Ce4 -0.01192 -0.00945 0.00428
Ce5 0.01623 0.00272 0.00744
Ce6 0.00542 0.00145 0.00002
Ce7 -0.00056 0.02734 0.02023
Ce8 -0.00294 -0.02847 0.02161
Ce9 -0.00446 -0.00402 -0.00149
Ce10 0.21059 0.00074 -0.02409
Ce11 -0.11572 0.00818 -0.00611
Ce12 0.00033 0.00491 -0.00572
Tl1 -0.00027 0.01157 0.00931
Tl2 -0.00057 -0.00005 0.00048
Tl3 -0.00041 -0.00136 -0.00309
Tl4 -0.00408 -0.00206 0.00238
Tl5 0.00207 0.00606 -0.00099
Tl6 0.00152 -0.00276 -0.00013
Tl7 -0.00081 0.00093 0.00404
Tl8 -0.00147 0.00120 -0.00049

Ce10 moved by 0.00002 0.01500 0.00000
O1 0.00160 0.00284 0.00530
O2 0.00664 0.00210 -0.00074
O3 -0.00014 -0.00010 0.00245
O4 0.00055 0.00005 -0.00046
O5 0.00184 0.00012 0.00023
O6 -0.00065 0.00062 -0.00164
O7 0.01089 0.00178 -0.00201
O8 0.00119 0.00347 -0.00453
O9 0.00021 0.00460 0.00152
O10 -0.00070 -0.00386 0.00037
O11 -0.00122 -0.01161 0.00203
O12 -0.00249 0.00252 -0.01355
O13 -0.00648 -0.01322 -0.00559
O14 -0.00125 0.02040 0.00465
O15 0.00038 0.00033 -0.00750
O16 -0.00018 -0.00095 -0.00226
O17 0.00139 -0.01203 -0.00094
O18 -0.00068 -0.00133 0.00608
O19 -0.01257 -0.00143 -0.00252
O20 0.00622 -0.00508 0.00330
O21 -0.00096 0.00069 -0.00041
O22 0.00123 -0.00073 0.00196
O23 0.00186 -0.00094 0.00134
O24 -0.00148 0.00133 0.00158
O25 0.00125 -0.00006 0.00229
O26 0.00160 0.01851 0.00472
O27 0.00127 -0.00626 0.00087
O28 -0.00004 0.00505 0.00221
O29 0.00057 -0.00019 0.00547
O30 -0.00081 0.00215 -0.00073
O31 0.00038 0.02784 0.00004
O32 -0.00003 0.02835 -0.00303
O33 0.00014 0.00127 0.00214
O34 -0.00037 0.00019 0.00883
O35 0.00004 0.02137 -0.00188
O36 -0.00020 0.00249 -0.00814
Zn1 -0.01067 -0.00715 0.00921
Zn2 0.00064 0.00135 0.00166
Zn3 0.00575 0.00781 -0.01430
Zn4 -0.01930 -0.00782 -0.01497
Zn5 0.00033 -0.00005 -0.00017
Zn6 -0.00029 0.00243 -0.00207
Zn7 0.02679 0.00641 0.00854
Zn8 -0.00218 -0.00685 -0.00640
Ce1 -0.02788 -0.00053 -0.02323
Ce2 0.02341 0.00223 0.01755
Ce3 -0.00442 0.00312 -0.00234
Ce4 -0.00278 -0.00041 0.00320
Ce5 0.00776 0.11148 0.00581
Ce6 0.00081 -0.00292 -0.00024
Ce7 -0.02392 0.00369 0.01824
Ce8 0.03135 0.00135 -0.02698
Ce9 0.00005 -0.00545 -0.00175
Ce10 -0.00485 -0.20282 0.02270
Ce11 0.00506 -0.00523 -0.00194
Ce12 0.00200 0.00642 -0.00624
Tl1 -0.01765 -0.00382 0.01082
Tl2 0.00045 0.00055 0.00238
Tl3 0.00121 0.00062 -0.00199
Tl4 -0.00455 -0.00204 0.00178
Tl5 0.00158 0.00861 -0.00232
Tl6 0.00157 -0.00265 -0.00026
Tl7 -0.00086 0.00095 0.00390
Tl8 0.00162 0.00036 -0.00193

Ce10 moved by -0.00002 -0.01500 0.00000
O1 -0.00222 0.00290 -0.00810
O2 0.00006 0.00232 -0.00095
O3 -0.00043 -0.00152 0.00256
O4 0.00070 -0.00005 0.00006
O5 0.00210 0.00015 -0.00004
O6 -0.00064 0.00054 -0.00067
O7 0.01088 0.00184 -0.00177
O8 0.00594 -0.00262 0.00549
O9 0.00015 -0.00517 0.00220
O10 -0.00082 0.00578 0.00063
O11 -0.00243 0.01252 0.00156
O12 0.00262 -0.00601 0.01409
O13 0.00015 0.00977 -0.00283
O14 0.00131 -0.01757 -0.00244
O15 -0.00073 -0.00009 0.00761
O16 0.00019 -0.00128 0.00304
O17 0.00194 0.01147 0.00014
O18 0.00424 -0.00463 -0.00385
O19 -0.00334 0.00628 -0.00442
O20 -0.00111 -0.00658 0.00249
O21 -0.00100 0.00058 -0.00013
O22 0.00127 -0.00042 0.00204
O23 0.00159 -0.00068 0.00029
O24 -0.00140 0.00136 0.00143
O25 0.00052 -0.00029 0.00140
O26 0.00280 -0.01809 0.00231
O27 0.00118 0.00645 0.00078
O28 -0.00004 -0.00527 0.00269
O29 0.00094 -0.00023 0.00231
O30 -0.00027 -0.00053 0.00287
O31 0.00055 -0.02792 0.00075
O32 -0.00127 -0.02845 0.00053
O33 0.00006 0.00080 -0.00268
O34 0.00028 0.00000 -0.00788
O35 0.00662 -0.01839 0.00104
O36 0.00141 -0.00157 0.00254
Zn1 -0.01098 -0.00689 0.00882
Zn2 0.00097 0.00150 0.00145
Zn3 -0.03681 -0.00198 0.01891
Zn4 0.01844 0.00384 0.01430
Zn5 0.00040 0.00006 0.00013
Zn6 -0.00016 0.00227 -0.00193
Zn7 -0.00562 0.00780 -0.02019
Zn8 -0.00121 -0.00044 -0.00360
Ce1 0.02660 -0.00176 0.02024
Ce2 -0.02383 0.00010 -0.02031
Ce3 -0.00425 -0.00610 -0.00226
Ce4 -0.00393 -0.01822 0.00312
Ce5 0.00190 -0.11184 0.00640
Ce6 0.00093 0.00606 -0.00084
Ce7 0.02448 -0.00272 -0.02312
Ce8 -0.03009 -0.00220 0.02159
Ce9 -0.00006 -0.00221 -0.00247
Ce10 0.00004 0.19927 -0.02385
Ce11 -0.00063 0.01707 -0.00398
Ce12 0.00183 0.00314 -0.00649
Tl1 0.01114 -0.00096 -0.01593
Tl2 -0.00042 -0.00001 0.00036
Tl3 0.00251 -0.00349 -0.00103
Tl4 -0.00344 -0.00227 0.00395
Tl5 0.00047 0.00364 0.00087
Tl6 0.00155 -0.00284 -0.00044
Tl7 -0.00102 0.00137 0.00324
Tl8 -0.00060 0.00235 -0.00202

Ce10 moved by 0.00243 0.00180 0.01469
O1 -0.00070 0.00474 -0.00754
O2 0.00832 -0.00832 0.02323
O3 0.00025 -0.00028 -0.00334
O4 0.00049 -0.00027 -0.00584
O5 0.00176 0.00101 -0.00538
O6 -0.00092 0.00009 -0.00616
O7 0.01207 0.00293 -0.00849
O8 0.00893 0.00994 0.02582
O9 -0.00071 0.00026 -0.00571
O10 -0.00142 0.00042 -0.00332
O11 -0.00353 0.00034 0.01472
O12 0.00241 -0.01112 0.02004
O13 0.00141 0.00051 0.00275
O14 0.00423 0.00422 0.02828
O15 0.00082 -0.00091 -0.00691
O16 -0.00074 -0.00174 -0.00332
O17 0.00369 -0.00072 0.01230
O18 0.00347 -0.00243 -0.00328
O19 -0.01529 -0.00481 0.00300
O20 -0.00202 0.00082 0.01111
O21 -0.00086 0.00033 -0.00566
O22 0.00214 -0.00074 -0.00301
O23 0.00135 -0.00053 -0.00484
O24 -0.00146 0.00204 -0.00342
O25 0.00169 0.00011 -0.00397
O26 -0.00683 0.00494 0.02954
O27 0.00193 -0.00039 -0.00220
O28 0.00133 0.00038 -0.00316
O29 -0.00121 -0.00188 0.01696
O30 -0.00190 0.00208 0.01406
O31 0.00716 0.00170 0.02824
O32 -0.01048 0.00180 0.01684
O33 -0.00100 0.00170 -0.00358
O34 0.00091 0.00150 -0.00576
O35 0.00700 0.00078 0.02924
O36 -0.00112 -0.00119 -0.01223
Zn1 -0.01039 -0.00677 0.01436
Zn2 -0.00053 0.00182 0.00638
Zn3 -0.02690 -0.01129 0.01092
Zn4 0.01266 -0.01713 0.01232
Zn5 0.00020 -0.00001 0.00448
Zn6 0.00005 0.00116 0.00301
Zn7 0.02300 0.02304 0.01051
Zn8 -0.00135 -0.00426 0.00164
Ce1 0.01816 -0.02607 0.01816
Ce2 0.02021 0.02177 0.01884
Ce3 -0.00592 -0.00116 0.00800
Ce4 -0.00224 -0.01038 -0.02354
Ce5 0.00179 0.01142 -0.05757
Ce6 0.00032 0.00129 0.01197
Ce7 -0.02139 0.01734 0.01337
Ce8 -0.02031 -0.01814 0.01006
Ce9 0.00027 -0.00522 0.00828
Ce10 -0.01391 -0.00336 -0.21369
Ce11 0.01736 0.00503 -0.06813
Ce12 0.00168 0.00471 0.00267
Tl1 -0.01482 0.00680 0.01232
Tl2 0.00122 0.00068 0.00558
Tl3 0.00214 -0.00105 -0.00068
Tl4 -0.00391 -0.00248 0.00646
Tl5 0.00103 0.00569 0.00261
Tl6 0.00193 -0.00270 0.00421
Tl7 -0.00154 0.00069 0.00647
Tl8 -0.00001 0.00112 0.00211

Ce10 moved by -0.00243 -0.00180 -0.01469
O1 0.00008 0.00105 0.00482
O2 -0.00156 0.01151 -0.02501
O3 -0.00082 -0.00134 0.00833
O4 0.00075 0.00026 0.00544
O5 0.00218 -0.00074 0.00557
O6 -0.00037 0.00108 0.00385
O7 0.00971 0.00070 0.00469
O8 -0.00194 -0.00727 -0.02554
O9 0.00109 -0.00084 0.00954
O10 -0.00011 0.00152 0.00429
O11 -0.00034 0.00061 -0.01130
O12 -0.00241 0.00845 -0.01974
O13 -0.00798 -0.00399 -0.01106
O14 -0.00416 -0.00321 -0.02529
O15 -0.00119 0.00119 0.00701
O16 0.00077 -0.00047 0.00410
O17 -0.00010 0.00020 -0.01325
O18 0.00008 -0.00347 0.00555
O19 -0.00064 0.00953 -0.00984
O20 0.00709 -0.01227 -0.00528
O21 -0.00110 0.00094 0.00513
O22 0.00036 -0.00041 0.00699
O23 0.00211 -0.00110 0.00646
O24 -0.00142 0.00064 0.00643
O25 0.00007 -0.00046 0.00766
O26 0.01247 -0.00434 -0.02164
O27 0.00052 0.00061 0.00379
O28 -0.00144 -0.00062 0.00811
O29 0.00276 0.00162 -0.00918
O30 0.00086 -0.00062 -0.01194
O31 -0.00554 -0.00183 -0.02774
O32 0.00799 -0.00201 -0.02024
O33 0.00123 0.00035 0.00301
O34 -0.00103 -0.00134 0.00662
O35 -0.00102 0.00219 -0.02986
O36 0.00235 0.00204 0.00660
Zn1 -0.01125 -0.00728 0.00367
Zn2 0.00215 0.00103 -0.00327
Zn3 -0.00385 0.01680 -0.00661
Zn4 -0.01369 0.01258 -0.01306
Zn5 0.00053 0.00002 -0.00452
Zn6 -0.00050 0.00355 -0.00702
Zn7 -0.00191 -0.00829 -0.02214
Zn8 -0.00204 -0.00308 -0.01159
Ce1 -0.01927 0.02460 -0.02114
Ce2 -0.02066 -0.02017 -0.02176
Ce3 -0.00275 -0.00184 -0.01259
Ce4 -0.00442 -0.00828 0.02984
Ce5 0.00802 -0.01175 0.06991
Ce6 0.00144 0.00187 -0.01312
Ce7 0.02195 -0.01688 -0.01819
Ce8 0.02126 0.01777 -0.01508
Ce9 -0.00029 -0.00244 -0.01254
Ce10 0.00910 0.00006 0.21330
Ce11 -0.01285 0.00671 0.06208
Ce12 0.00214 0.00485 -0.01539
Tl1 0.00836 -0.01132 -0.01749
Tl2 -0.00117 -0.00015 -0.00282
Tl3 0.00158 -0.00184 -0.00236
Tl4 -0.00408 -0.00183 -0.00073
Tl5 0.00102 0.00658 -0.00408
Tl6 0.00119 -0.00279 -0.00492
Tl7 -0.00035 0.00163 0.00065
Tl8 0.00104 0.00158 -0.00605

Ce11 moved by 0.01500 0.00000 0.00004
O1 -0.00220 -0.00126 0.00411
O2 -0.00874 0.00081 -0.00274
O3 -0.00077 -0.00107 0.00300
O4 0.00058 0.00004 0.00002
O5 0.00215 -0.00002 -0.00013
O6 -0.00068 0.00063 -0.00108
O7 0.01098 0.00176 -0.00200
O8 -0.01144 -0.00004 -0.00055
O9 0.00001 -0.00022 0.00908
O10 -0.00085 0.00085 0.00263
O11 -0.00110 0.00020 -0.00130
O12 -0.01226 0.00020 0.00115
O13 -0.00104 0.00055 -0.00297
O14 -0.01179 -0.00066 0.00180
O15 -0.00519 0.00016 -0.00018
O16 0.00442 -0.00111 0.00020
O17 0.00087 -0.00098 -0.00003
O18 -0.00007 -0.00148 -0.00560
O19 -0.00385 0.00881 -0.00203
O20 0.02317 -0.00726 0.00034
O21 -0.00084 0.00053 -0.00078
O22 0.00129 -0.00054 0.00183
O23 0.00156 -0.00087 0.00076
O24 -0.00126 0.00134 0.00139
O25 0.00077 -0.00045 0.00107
O26 0.02590 -0.00564 -0.01189
O27 0.00120 -0.00011 -0.00175
O28 -0.00005 0.00060 -0.00518
O29 0.02899 0.00188 0.00324
O30 0.02392 -0.00108 0.00205
O31 0.00795 0.00006 -0.00682
O32 0.00444 -0.00346 0.01339
O33 0.00639 0.00088 -0.00022
O34 -0.00501 0.00003 0.00060
O35 0.02214 -0.00025 0.01621
O36 -0.00377 0.00230 0.00329
Zn1 -0.01067 -0.00717 0.00887
Zn2 0.00073 0.00149 0.00173
Zn3 -0.00680 -0.01616 0.01413
Zn4 0.00751 0.02148 -0.01728
Zn5 0.00040 0.00022 0.00030
Zn6 -0.00014 0.00240 -0.00180
Zn7 0.01980 -0.01054 -0.01792
Zn8 0.00184 -0.00239 -0.00628
Ce1 0.00173 0.02465 -0.01897
Ce2 0.00265 -0.02286 -0.02050
Ce3 -0.00281 -0.00131 -0.00221
Ce4 -0.01746 -0.00714 0.00863
Ce5 0.01298 -0.00044 0.00633
Ce6 0.00520 0.00141 -0.00056
Ce7 0.00407 0.02515 0.02017
Ce8 0.00353 -0.02422 0.01683
Ce9 -0.00427 -0.00396 -0.00198
Ce10 0.11561 0.00126 -0.00557
Ce11 -0.22848 0.00437 -0.00609
Ce12 0.00042 0.00492 -0.00614
Tl1 0.00276 0.01101 0.00766
Tl2 -0.00065 -0.00001 0.00022
Tl3 -0.00089 -0.00073 -0.00452
Tl4 -0.00404 -0.00201 0.00209
Tl5 0.00227 0.00593 -0.00095
Tl6 0.00147 -0.00276 -0.00039
Tl7 -0.00074 0.00093 0.00391
Tl8 -0.00187 0.00123 -0.00053

Ce11 moved by -0.01500 0.00000 -0.00004
O1 0.00154 0.00705 -0.00685
O2 0.01541 0.00104 0.00006
O3 0.00019 -0.00056 0.00200
O4 0.00067 -0.00005 -0.00042
O5 0.00179 0.00030 0.00030
O6 -0.00061 0.00054 -0.00124
O7 0.01079 0.00187 -0.00181
O8 0.01829 0.00362 0.00035
O9 0.00032 -0.00035 -0.00527
O10 -0.00068 0.00107 -0.00168
O11 -0.00255 0.00072 0.00476
O12 0.01238 -0.00155 0.00039
O13 -0.00526 -0.00394 -0.00533
O14 0.01191 0.00062 0.00197
O15 0.00485 0.00009 0.00024
O16 -0.00442 -0.00110 0.00053
O17 0.00247 0.00044 -0.00090
O18 0.00359 -0.00443 0.00776
O19 -0.01219 -0.00418 -0.00470
O20 -0.01811 -0.00427 0.00582
O21 -0.00112 0.00074 0.00024
O22 0.00121 -0.00061 0.00215
O23 0.00189 -0.00077 0.00085
O24 -0.00162 0.00134 0.00160
O25 0.00099 0.00010 0.00259
O26 -0.02493 0.00661 0.02087
O27 0.00125 0.00031 0.00336
O28 -0.00001 -0.00083 0.01021
O29 -0.02747 -0.00230 0.00427
O30 -0.02500 0.00275 -0.00006
O31 -0.00942 0.00003 0.00679
O32 -0.00378 0.00341 -0.01624
O33 -0.00619 0.00116 -0.00038
O34 0.00491 0.00017 0.00026
O35 -0.01196 0.00329 -0.01514
O36 0.00500 -0.00143 -0.00888
Zn1 -0.01098 -0.00688 0.00917
Zn2 0.00088 0.00135 0.00140
Zn3 -0.02385 0.02139 -0.00950
Zn4 -0.00847 -0.02619 0.01672
Zn5 0.00033 -0.00020 -0.00033
Zn6 -0.00031 0.00231 -0.00219
Zn7 0.00104 0.02530 0.00630
Zn8 -0.00521 -0.00492 -0.00369
Ce1 -0.00280 -0.02624 0.01609
Ce2 -0.00297 0.02455 0.01776
Ce3 -0.00586 -0.00167 -0.00235
Ce4 0.01071 -0.01143 -0.00251
Ce5 -0.00323 -0.00002 0.00584
Ce6 -0.00346 0.00173 -0.00054
Ce7 -0.00365 -0.02492 -0.02513
Ce8 -0.00250 0.02406 -0.02207
Ce9 0.00427 -0.00371 -0.00225
Ce10 -0.12016 -0.00417 0.00358
Ce11 0.23325 0.00683 -0.00192
Ce12 0.00341 0.00464 -0.00654
Tl1 -0.00902 -0.01542 -0.01277
Tl2 0.00070 0.00056 0.00254
Tl3 0.00458 -0.00211 0.00138
Tl4 -0.00394 -0.00230 0.00364
Tl5 -0.00021 0.00632 -0.00050
Tl6 0.00165 -0.00272 -0.00031
Tl7 -0.00114 0.00139 0.00323
Tl8 0.00287 0.00146 -0.00339

Ce11 moved by 0.00002 0.01500 0.00000
O1 -0.00317 0.00341 0.00328
O2 0.00479 -0.00107 -0.00238
O3 -0.00062 -0.00075 0.00304
O4 0.00053 0.00009 0.00040
O5 0.00216 0.00001 0.00093
O6 -0.00060 0.00068 -0.00076
O7 0.01079 0.00146 -0.00128
O8 -0.00041 0.00558 -0.00065
O9 0.00024 0.00431 0.00281
O10 -0.00076 -0.00355 0.00071
O11 -0.00123 -0.01295 0.00030
O12 0.00056 0.00147 0.00208
O13 0.00186 -0.00940 -0.00561
O14 0.00049 -0.00095 -0.00031
O15 -0.00002 0.00038 -0.00197
O16 -0.00046 -0.00089 -0.00681
O17 0.00060 -0.01245 -0.00244
O18 0.00170 -0.00233 0.00164
O19 -0.00564 -0.01482 -0.00976
O20 0.00157 0.00842 -0.00204
O21 -0.00096 0.00076 0.00038
O22 0.00120 -0.00064 0.00257
O23 0.00175 -0.00094 0.00163
O24 -0.00146 0.00119 0.00269
O25 0.00071 -0.00041 0.00235
O26 0.00194 0.01553 0.00295
O27 0.00129 -0.00600 0.00116
O28 -0.00003 0.00479 0.00360
O29 0.00243 0.03059 0.00835
O30 0.00093 0.01445 -0.00860
O31 0.00388 0.02718 0.00401
O32 -0.00396 0.02696 0.00170
O33 0.00008 0.00081 0.00892
O34 -0.00016 0.00006 0.00387
O35 0.00218 0.01791 -0.00497
O36 0.00075 0.00082 -0.00480
Zn1 -0.01085 -0.00712 0.00846
Zn2 0.00094 0.00133 0.00107
Zn3 -0.02516 0.00187 -0.00258
Zn4 0.01846 -0.01159 -0.01183
Zn5 0.00037 0.00013 -0.00049
Zn6 -0.00014 0.00246 -0.00262
Zn7 0.00489 0.00990 0.00040
Zn8 -0.00142 -0.00527 -0.00487
Ce1 0.02312 0.00351 -0.02241
Ce2 -0.02588 -0.00125 0.01731
Ce3 -0.00427 0.00014 -0.00337
Ce4 -0.00464 0.10811 0.02076
Ce5 0.00349 0.00828 0.00895
Ce6 0.00077 0.00000 -0.00190
Ce7 0.02588 -0.00113 0.01654
Ce8 -0.02637 0.00487 -0.02630
Ce9 0.00007 -0.00820 -0.00366
Ce10 -0.00466 -0.01268 0.00009
Ce11 0.00077 -0.21332 0.00924
Ce12 0.00200 0.00936 -0.00763
Tl1 -0.00081 -0.00029 0.00146
Tl2 0.00064 0.00068 0.00206
Tl3 0.00199 0.00614 -0.00595
Tl4 -0.00410 -0.00208 0.00189
Tl5 0.00132 0.00701 -0.00115
Tl6 0.00141 -0.00272 -0.00095
Tl7 -0.00097 0.00104 0.00347
Tl8 0.00014 0.00103 -0.00294

Ce11 moved by -0.00002 -0.01500 0.00000
O1 0.00259 0.00231 -0.00604
O2 0.00185 0.00331 -0.00029
O3 0.00005 -0.00088 0.00200
O4 0.00071 -0.00010 -0.00079
O5 0.00177 0.00026 -0.00073
O6 -0.00069 0.00048 -0.00154
O7 0.01097 0.00216 -0.00248
O8 0.00734 -0.00243 0.00045
O9 0.00009 -0.00487 0.00093
O10 -0.00079 0.00548 0.00030
O11 -0.00287 0.01385 0.00327
O12 -0.00045 -0.00312 -0.00071
O13 -0.00859 0.00597 -0.00288
O14 -0.00035 0.00121 0.00392
O15 -0.00032 -0.00016 0.00202
O16 0.00047 -0.00132 0.00768
O17 0.00324 0.01189 0.00162
O18 0.00183 -0.00362 0.00066
O19 -0.01005 0.01957 0.00246
O20 0.00325 -0.02241 0.00953
O21 -0.00099 0.00050 -0.00090
O22 0.00132 -0.00051 0.00144
O23 0.00170 -0.00068 0.00001
O24 -0.00143 0.00150 0.00035
O25 0.00105 0.00005 0.00136
O26 0.00223 -0.01533 0.00396
O27 0.00118 0.00619 0.00050
O28 -0.00003 -0.00500 0.00132
O29 -0.00097 -0.03382 -0.00268
O30 -0.00196 -0.00953 0.00876
O31 -0.00286 -0.02715 -0.00314
O32 0.00266 -0.02692 -0.00411
O33 0.00011 0.00124 -0.00932
O34 0.00007 0.00016 -0.00300
O35 0.00483 -0.01493 0.00400
O36 0.00048 0.00009 -0.00069
Zn1 -0.01080 -0.00693 0.00956
Zn2 0.00067 0.00151 0.00203
Zn3 -0.00540 0.00399 0.00699
Zn4 -0.01991 0.00768 0.01116
Zn5 0.00036 -0.00011 0.00043
Zn6 -0.00031 0.00225 -0.00140
Zn7 0.01590 0.00429 -0.01224
Zn8 -0.00197 -0.00202 -0.00515
Ce1 -0.02345 -0.00572 0.01937
Ce2 0.02626 0.00355 -0.02013
Ce3 -0.00440 -0.00312 -0.00124
Ce4 -0.00191 -0.12771 -0.01426
Ce5 0.00631 -0.00872 0.00346
Ce6 0.00096 0.00314 0.00080
Ce7 -0.02613 0.00206 -0.02147
Ce8 0.02657 -0.00563 0.02087
Ce9 -0.00008 0.00053 -0.00063
Ce10 -0.00016 0.00961 -0.00173
Ce11 0.00398 0.22805 -0.01179
Ce12 0.00182 0.00021 -0.00517
Tl1 -0.00545 -0.00447 -0.00680
Tl2 -0.00061 -0.00016 0.00066
Tl3 0.00178 -0.00902 0.00309
Tl4 -0.00389 -0.00223 0.00384
Tl5 0.00073 0.00525 -0.00032
Tl6 0.00171 -0.00277 0.00024
Tl7 -0.00091 0.00129 0.00365
Tl8 0.00090 0.00168 -0.00102

Ce11 moved by 0.00243 0.00180 0.01469
O1 0.00078 0.00364 -0.00709
O2 0.00357 -0.00784 0.00673
O3 0.00031 -0.00042 -0.00264
O4 0.00100 -0.00021 -0.00564
O5 0.00096 0.00105 -0.00669
O6 -0.00089 0.00005 -0.00557
O7 0.01226 0.00299 -0.00899
O8 0.00455 0.01036 0.00853
O9 0.00153 0.00094 -0.00332
O10 -0.00020 -0.00016 -0.00275
O11 0.00356 -0.00137 0.01122
O12 -0.00133 -0.00282 0.01254
O13 -0.00504 0.00371 0.00414
O14 -0.00172 0.00088 0.01275
O15 -0.00085 -0.00024 -0.00411
O16 0.00030 -0.00241 -0.00782
O17 -0.00281 -0.00204 0.01017
O18 0.00105 -0.00203 -0.00375
O19 -0.00930 -0.00602 0.00365
O20 0.00214 0.00320 0.03432
O21 -0.00152 0.00027 -0.00580
O22 0.00127 -0.00067 -0.00308
O23 0.00148 -0.00048 -0.00427
O24 -0.00140 0.00194 -0.00377
O25 0.00193 0.00010 -0.00381
O26 -0.00197 0.00551 0.03458
O27 0.00058 -0.00124 -0.00299
O28 -0.00144 0.00126 -0.00501
O29 0.00584 0.01105 0.04083
O30 0.00403 0.00169 0.02963
O31 -0.00707 0.00497 0.02624
O32 0.01056 0.00517 0.02268
O33 0.00083 0.00299 -0.00584
O34 -0.00068 0.00072 -0.00258
O35 0.01110 -0.00033 0.03555
O36 -0.00069 -0.00049 -0.00763
Zn1 -0.01057 -0.00681 0.01415
Zn2 -0.00055 0.00194 0.00656
Zn3 -0.00417 -0.01303 0.01046
Zn4 -0.01554 -0.01289 0.00960
Zn5 0.00055 -0.00006 0.00452
Zn6 -0.00020 0.00118 0.00296
Zn7 0.00357 0.01667 -0.00014
Zn8 -0.00136 -0.00304 -0.00104
Ce1 -0.01339 -0.01541 0.00792
Ce2 -0.02481 0.01413 0.01705
Ce3 -0.00514 -0.00101 0.00628
Ce4 -0.00081 -0.01396 -0.05630
Ce5 0.00652 0.00006 -0.02012
Ce6 0.00162 0.00118 0.00942
Ce7 0.02633 0.02248 0.02221
Ce8 0.01610 -0.02266 0.01200
Ce9 -0.00080 -0.00598 0.01072
Ce10 0.01965 -0.00141 -0.06732
Ce11 -0.03679 -0.00922 -0.21875
Ce12 0.00150 0.00535 0.00457
Tl1 0.00378 0.00990 0.00529
Tl2 0.00034 0.00026 0.00447
Tl3 0.00301 -0.00344 0.00289
Tl4 -0.00414 -0.00235 0.00627
Tl5 0.00079 0.00542 0.00125
Tl6 0.00209 -0.00279 0.00412
Tl7 -0.00134 0.00088 0.00633
Tl8 0.00103 0.00075 0.00438

Ce11 moved by -0.00243 -0.00180 -0.01469
O1 -0.00142 0.00210 0.00441
O2 0.00304 0.00987 -0.00930
O3 -0.00089 -0.00121 0.00766
O4 0.00023 0.00020 0.00524
O5 0.00295 -0.00078 0.00684
O6 -0.00040 0.00111 0.00325
O7 0.00950 0.00063 0.00520
O8 0.00228 -0.00701 -0.00866
O9 -0.00121 -0.00154 0.00707
O10 -0.00135 0.00211 0.00369
O11 -0.00737 0.00236 -0.00779
O12 0.00151 0.00130 -0.01118
O13 -0.00141 -0.00714 -0.01241
O14 0.00190 -0.00075 -0.00911
O15 0.00053 0.00049 0.00415
O16 -0.00030 0.00024 0.00871
O17 0.00634 0.00157 -0.01117
O18 0.00246 -0.00387 0.00599
O19 -0.00658 0.01073 -0.01043
O20 0.00292 -0.01532 -0.02812
O21 -0.00042 0.00100 0.00527
O22 0.00125 -0.00048 0.00706
O23 0.00197 -0.00115 0.00588
O24 -0.00149 0.00074 0.00678
O25 -0.00016 -0.00045 0.00749
O26 0.00516 -0.00503 -0.02723
O27 0.00189 0.00147 0.00459
O28 0.00140 -0.00152 0.01002
O29 -0.00436 -0.01354 -0.03477
O30 -0.00514 0.00054 -0.02793
O31 0.00652 -0.00504 -0.02631
O32 -0.01124 -0.00530 -0.02536
O33 -0.00065 -0.00100 0.00530
O34 0.00061 -0.00053 0.00339
O35 -0.00210 0.00323 -0.03529
O36 0.00190 0.00138 0.00213
Zn1 -0.01107 -0.00724 0.00388
Zn2 0.00215 0.00090 -0.00344
Zn3 -0.02637 0.01841 -0.00600
Zn4 0.01428 0.00860 -0.01047
Zn5 0.00020 0.00007 -0.00456
Zn6 -0.00024 0.00352 -0.00696
Zn7 0.01729 -0.00222 -0.01173
Zn8 -0.00201 -0.00426 -0.00897
Ce1 0.01267 0.01357 -0.01051
Ce2 0.02525 -0.01229 -0.01979
Ce3 -0.00355 -0.00198 -0.01083
Ce4 -0.00588 -0.00486 0.06265
Ce5 0.00323 -0.00050 0.03247
Ce6 0.00010 0.00197 -0.01051
Ce7 -0.02680 -0.02237 -0.02738
Ce8 -0.01554 0.02254 -0.01712
Ce9 0.00081 -0.00166 -0.01503
Ce10 -0.02426 -0.00159 0.06539
Ce11 0.04120 0.02362 0.21510
Ce12 0.00232 0.00419 -0.01729
Tl1 -0.00993 -0.01434 -0.01053
Tl2 -0.00031 0.00027 -0.00175
Tl3 0.00069 0.00054 -0.00596
Tl4 -0.00386 -0.00195 -0.00056
Tl5 0.00127 0.00685 -0.00272
Tl6 0.00102 -0.00270 -0.00482
Tl7 -0.00053 0.00144 0.00080
Tl8 0.00001 0.00192 -0.00828

Ce12 moved by 0.01500 0.00000 0.00004
O1 -0.00065 0.00307 -0.00136
O2 0.00327 0.00104 -0.00105
O3 -0.00159 -0.00328 0.00828
O4 -0.00196 -0.00491 -0.00095
O5 0.00864 0.00023 -0.00274
O6 -0.01411 0.00559 -0.00257
O7 0.04689 0.01896 -0.03164
O8 0.00329 0.00169 0.00010
O9 -0.00147 -0.00004 0.00297
O10 0.01667 0.00181 0.01042
O11 -0.00258 0.00025 -0.00608
O12 -0.00568 -0.00076 0.00100
O13 -0.00318 -0.00178 -0.00436
O14 -0.00575 0.00001 0.00235
O15 -0.01207 0.00262 0.00186
O16 0.02367 -0.00014 -0.00152
O17 0.00163 -0.00013 0.00695
O18 0.00193 -0.00303 0.00122
O19 -0.00781 0.00232 -0.00322
O20 0.00266 -0.00566 0.00299
O21 0.00172 0.00390 0.00112
O22 0.03123 -0.00324 0.02310
O23 -0.00859 -0.00325 -0.00120
O24 0.01700 0.00244 -0.00250
O25 -0.00128 0.00315 0.00610
O26 0.00219 0.00020 0.00368
O27 0.01980 0.00103 0.00590
O28 0.00162 -0.00050 0.00041
O29 0.00563 -0.00009 0.00372
O30 0.00290 0.00063 0.00116
O31 0.00043 0.00006 0.00292
O32 -0.00071 0.00012 -0.00350
O33 0.02609 -0.00116 -0.00082
O34 -0.01200 -0.00210 0.00243
O35 0.00334 0.00154 -0.00041
O36 0.00033 -0.00011 -0.00272
Zn1 0.00198 0.00413 0.00104
Zn2 0.00350 -0.01605 0.01544
Zn3 -0.01527 0.00286 0.00203
Zn4 -0.00055 -0.00211 -0.00063
Zn5 -0.00771 -0.00232 -0.01471
Zn6 0.00440 -0.00468 -0.00660
Zn7 0.01053 0.00719 -0.00611
Zn8 -0.00175 -0.00361 -0.00621
Ce1 0.00581 -0.02502 0.02023
Ce2 0.00605 0.02602 0.01969
Ce3 0.11128 -0.00019 -0.02324
Ce4 -0.00739 -0.00940 0.00300
Ce5 0.00945 -0.00022 0.00586
Ce6 0.00898 0.00109 -0.00052
Ce7 0.00170 -0.02714 -0.02223
Ce8 0.00156 0.02574 -0.02330
Ce9 -0.01373 -0.00354 0.00111
Ce10 -0.00079 -0.00143 -0.00141
Ce11 0.00069 0.00595 -0.00317
Ce12 -0.25848 -0.01266 0.00842
Tl1 -0.00305 -0.00242 -0.00275
Tl2 0.00069 0.00096 0.00127
Tl3 0.00182 -0.00144 -0.00158
Tl4 -0.00070 -0.00258 0.00263
Tl5 0.00084 0.00596 -0.00161
Tl6 0.00055 0.01036 0.01029
Tl7 -0.00262 0.00260 0.00275
Tl8 0.00076 0.00136 -0.00157

Ce12 moved by -0.01500 0.00000 -0.00004
O1 0.00004 0.00268 -0.00138
O2 0.00340 0.00097 -0.00163
O3 0.00104 0.00169 -0.00330
O4 0.00341 0.00486 0.00052
O5 -0.00480 0.00003 0.00296
O6 0.01294 -0.00458 0.00037
O7 -0.02478 -0.01443 0.02607
O8 0.00357 0.00170 -0.00031
O9 0.00200 -0.00052 0.00085
O10 -0.01490 0.00022 -0.00757
O11 -0.00126 0.00067 0.00944
O12 0.00580 -0.00075 0.00039
O13 -0.00332 -0.00167 -0.00404
O14 0.00588 0.00010 0.00128
O15 0.01173 -0.00260 -0.00190
O16 -0.02368 -0.00213 0.00245
O17 0.00193 -0.00043 -0.00795
O18 0.00159 -0.00289 0.00101
O19 -0.00804 0.00250 -0.00373
O20 0.00252 -0.00577 0.00275
O21 -0.00389 -0.00274 -0.00172
O22 -0.03211 0.00238 -0.02148
O23 0.01205 0.00184 0.00295
O24 -0.02002 0.00010 0.00552
O25 0.00309 -0.00352 -0.00251
O26 0.00210 0.00022 0.00314
O27 -0.01966 -0.00074 -0.00309
O28 -0.00187 0.00029 0.00460
O29 -0.00414 -0.00015 0.00414
O30 -0.00398 0.00079 0.00103
O31 0.00045 -0.00010 -0.00186
O32 -0.00046 -0.00020 0.00133
O33 -0.02591 0.00322 0.00059
O34 0.01193 0.00254 -0.00167
O35 0.00345 0.00150 -0.00057
O36 0.00090 0.00100 -0.00284
Zn1 -0.02374 -0.01814 0.01696
Zn2 -0.00186 0.01923 -0.01257
Zn3 -0.01538 0.00272 0.00243
Zn4 -0.00060 -0.00217 -0.00013
Zn5 0.00848 0.00232 0.01479
Zn6 -0.00510 0.00935 0.00264
Zn7 0.01033 0.00726 -0.00566
Zn8 -0.00163 -0.00369 -0.00378
Ce1 -0.00684 0.02259 -0.02262
Ce2 -0.00630 -0.02348 -0.02193
Ce3 -0.12083 -0.00278 0.01850
Ce4 0.00070 -0.00928 0.00337
Ce5 0.00031 -0.00021 0.00651
Ce6 -0.00726 0.00200 -0.00063
Ce7 -0.00130 0.02824 0.01779
Ce8 -0.00059 -0.02673 0.01853
Ce9 0.01379 -0.00389 -0.00549
Ce10 -0.00396 -0.00159 -0.00044
Ce11 0.00367 0.00577 -0.00286
Ce12 0.26543 0.02071 -0.02082
Tl1 -0.00322 -0.00216 -0.00248
Tl2 -0.00066 -0.00043 0.00146
Tl3 0.00189 -0.00144 -0.00143
Tl4 -0.00732 -0.00172 0.00308
Tl5 0.00122 0.00630 0.00017
Tl6 0.00275 -0.01606 -0.01110
Tl7 0.00076 -0.00027 0.00440
Tl8 0.00026 0.00134 -0.00237

Ce12 moved by 0.00002 0.01500 0.00000
O1 -0.00028 0.00316 -0.00156
O2 0.00336 0.00110 -0.00113
O3 -0.00250 -0.00212 0.00787
O4 0.00589 -0.01381 -0.00203
O5 0.00501 -0.00207 0.00383
O6 -0.00515 -0.00286 -0.00196
O7 0.02782 0.03398 -0.02839
O8 0.00342 0.00167 -0.00023
O9 0.00297 -0.01171 0.00422
O10 -0.00080 0.02423 -0.00153
O11 -0.00187 0.00554 0.00163
O12 0.00007 -0.00088 -0.00192
O13 -0.00326 -0.00163 -0.00417
O14 -0.00005 0.00000 0.00413
O15 0.00011 -0.00149 0.00136
O16 0.00085 0.01536 0.00815
O17 0.00173 0.00348 -0.00082
O18 0.00185 -0.00282 0.00142
O19 -0.00797 0.00258 -0.00335
O20 0.00266 -0.00564 0.00245
O21 -0.00419 -0.01001 -0.00242
O22 0.00260 0.01768 -0.00090
O23 0.00515 0.00182 0.00211
O24 -0.00392 0.03634 0.02651
O25 0.00109 0.00629 -0.00128
O26 0.00217 0.00014 0.00350
O27 -0.00023 0.02590 -0.00015
O28 -0.00237 -0.01198 0.00466
O29 0.00052 -0.00081 -0.00408
O30 -0.00017 0.00043 0.00802
O31 0.00041 -0.00569 0.00062
O32 -0.00062 -0.00609 -0.00060
O33 0.00049 0.01936 0.00671
O34 -0.00046 0.00212 -0.00162
O35 0.00336 0.00136 -0.00035
O36 0.00030 -0.00016 -0.00273
Zn1 -0.00094 0.00555 0.00136
Zn2 -0.00543 0.00613 -0.00290
Zn3 -0.01530 0.00276 0.00211
Zn4 -0.00065 -0.00212 -0.00037
Zn5 -0.00218 -0.00741 -0.01375
Zn6 -0.01793 0.00465 0.01259
Zn7 0.01042 0.00727 -0.00603
Zn8 -0.00162 -0.00376 -0.00602
Ce1 -0.02739 0.00023 -0.02133
Ce2 0.02530 0.00760 0.02021
Ce3 -0.00353 -0.01550 0.00041
Ce4 -0.00327 -0.01334 0.00349
Ce5 0.00478 -0.00178 0.00632
Ce6 0.00047 0.01030 -0.00083
Ce7 -0.02446 0.00686 0.01973
Ce8 0.02684 0.00054 -0.02323
Ce9 0.00183 0.10805 -0.02395
Ce10 -0.00250 0.00013 -0.00119
Ce11 0.00232 0.01043 -0.00298
Ce12 -0.01579 -0.25126 -0.00003
Tl1 -0.00314 -0.00220 -0.00272
Tl2 0.00062 0.00112 0.00149
Tl3 0.00187 -0.00152 -0.00144
Tl4 -0.00299 -0.00320 0.00247
Tl5 0.00100 0.00607 -0.00038
Tl6 0.01482 -0.00449 0.01029
Tl7 -0.00122 0.00473 0.00353
Tl8 0.00012 0.00130 -0.00278

Ce12 moved by -0.00002 -0.01500 0.00000
O1 -0.00033 0.00260 -0.00119
O2 0.00330 0.00089 -0.00155
O3 0.00196 0.00052 -0.00289
O4 -0.00479 0.01394 0.00176
O5 -0.00110 0.00241 -0.00374
O6 0.00383 0.00424 -0.00036
O7 -0.00522 -0.03029 0.02314
O8 0.00343 0.00173 0.00003
O9 -0.00286 0.01114 -0.00053
O10 -0.00081 -0.02230 0.00261
O11 -0.00198 -0.00462 0.00187
O12 0.00006 -0.00061 0.00332
O13 -0.00325 -0.00183 -0.00421
O14 0.00018 0.00009 -0.00046
O15 -0.00044 0.00190 -0.00125
O16 -0.00076 -0.01435 -0.00558
O17 0.00184 -0.00403 -0.00008
O18 0.00167 -0.00311 0.00080
O19 -0.00788 0.00224 -0.00360
O20 0.00252 -0.00577 0.00328
O21 0.00246 0.01129 0.00203
O22 -0.00024 -0.01897 0.00489
O23 -0.00180 -0.00366 -0.00054
O24 0.00133 -0.03731 -0.02610
O25 0.00067 -0.00675 0.00500
O26 0.00213 0.00028 0.00331
O27 0.00272 -0.02570 0.00204
O28 0.00252 0.01178 0.00020
O29 0.00097 0.00057 0.01180
O30 -0.00091 0.00099 -0.00593
O31 0.00048 0.00565 0.00041
O32 -0.00057 0.00600 -0.00159
O33 -0.00020 -0.01955 -0.00613
O34 0.00039 -0.00209 0.00253
O35 0.00341 0.00168 -0.00063
O36 0.00094 0.00105 -0.00284
Zn1 -0.02070 -0.01973 0.01666
Zn2 0.00701 -0.00354 0.00604
Zn3 -0.01535 0.00281 0.00235
Zn4 -0.00051 -0.00216 -0.00038
Zn5 0.00291 0.00746 0.01387
Zn6 0.01784 0.00010 -0.01685
Zn7 0.01044 0.00718 -0.00575
Zn8 -0.00176 -0.00354 -0.00397
Ce1 0.02699 -0.00197 0.01884
Ce2 -0.02486 -0.00574 -0.02245
Ce3 -0.00494 0.01259 -0.00511
Ce4 -0.00341 -0.00535 0.00287
Ce5 0.00498 0.00135 0.00597
Ce6 0.00122 -0.00719 -0.00034
Ce7 0.02416 -0.00643 -0.02410
Ce8 -0.02653 -0.00084 0.01843
Ce9 -0.00182 -0.11660 0.01957
Ce10 -0.00225 -0.00315 -0.00067
Ce11 0.00204 0.00129 -0.00300
Ce12 0.01833 0.26438 -0.01242
Tl1 -0.00313 -0.00238 -0.00253
Tl2 -0.00059 -0.00059 0.00125
Tl3 0.00185 -0.00136 -0.00157
Tl4 -0.00499 -0.00110 0.00328
Tl5 0.00106 0.00619 -0.00108
Tl6 -0.01191 -0.00080 -0.01110
Tl7 -0.00066 -0.00243 0.00358
Tl8 0.00091 0.00139 -0.00113

Ce12 moved by 0.00243 0.00180 0.01469
O1 0.00053 0.00271 -0.00737
O2 0.00449 0.00203 -0.00791
O3 0.00316 0.00217 -0.00511
O4 0.00448 0.00110 0.00638
O5 -0.00191 0.00479 -0.00886
O6 0.00026 0.00602 0.00690
O7 -0.02181 -0.02881 0.06507
O8 0.00324 0.00124 -0.00481
O9 -0.00322 -0.00178 0.01346
O10 -0.00415 0.00232 0.03029
O11 -0.00441 0.00033 -0.00720
O12 -0.00061 -0.00136 -0.00331
O13 -0.00304 -0.00179 -0.01059
O14 -0.00038 0.00086 -0.00190
O15 -0.00180 -0.00348 0.01113
O16 0.00199 -0.00594 0.02800
O17 0.00306 -0.00016 -0.00681
O18 0.00200 -0.00383 -0.00346
O19 -0.00722 0.00316 -0.01157
O20 0.00316 -0.00538 -0.00318
O21 -0.00278 0.00285 0.00817
O22 0.01803 -0.00514 0.05234
O23 0.00397 -0.00284 0.00924
O24 -0.00570 0.02090 0.05294
O25 0.00508 -0.00349 -0.00781
O26 0.00310 -0.00029 -0.00113
O27 0.00989 0.00194 0.02516
O28 0.00350 -0.00143 0.01348
O29 0.00113 -0.00227 -0.00456
O30 -0.00048 0.00187 -0.00525
O31 0.00126 -0.00053 -0.00293
O32 -0.00142 -0.00010 -0.00513
O33 0.00297 0.00914 0.02268
O34 -0.00176 0.00368 0.01120
O35 0.00298 0.00065 -0.00629
O36 -0.00021 0.00103 -0.00938
Zn1 -0.02374 -0.01999 0.01620
Zn2 0.01122 -0.01367 0.00859
Zn3 -0.01512 0.00320 0.00762
Zn4 -0.00097 -0.00278 0.00534
Zn5 0.00012 -0.00027 0.02821
Zn6 -0.01505 0.01277 0.00538
Zn7 0.00958 0.00721 -0.00072
Zn8 -0.00149 -0.00325 -0.00028
Ce1 0.02092 -0.02342 0.01731
Ce2 0.02372 0.02563 0.01932
Ce3 0.03335 -0.00038 -0.06699
Ce4 -0.00383 -0.00964 0.01841
Ce5 0.00438 -0.00101 0.01782
Ce6 0.00159 0.00133 -0.02693
Ce7 -0.02136 0.02033 0.01453
Ce8 -0.01922 -0.01832 0.01255
Ce9 0.00086 0.02979 -0.06434
Ce10 -0.00278 -0.00118 0.00804
Ce11 0.00212 0.00523 0.00800
Ce12 -0.02789 -0.02305 -0.30347
Tl1 -0.00407 -0.00159 0.00249
Tl2 -0.00006 -0.00035 0.00446
Tl3 0.00236 -0.00045 0.00401
Tl4 -0.00572 -0.00240 0.00634
Tl5 0.00117 0.00593 0.00335
Tl6 0.01349 0.00897 0.01429
Tl7 -0.00160 -0.00064 0.00584
Tl8 0.00063 0.00165 0.00286

Ce12 moved by -0.00243 -0.00180 -0.01469
O1 -0.00115 0.00305 0.00465
O2 0.00217 -0.00003 0.00528
O3 -0.00377 -0.00384 0.01012
O4 -0.00319 -0.00108 -0.00684
O5 0.00586 -0.00456 0.00907
O6 -0.00150 -0.00483 -0.00926
O7 0.04611 0.03466 -0.07167
O8 0.00362 0.00215 0.00463
O9 0.00359 0.00118 -0.00964
O10 0.00418 -0.00032 -0.02842
O11 0.00051 0.00060 0.01060
O12 0.00072 -0.00016 0.00475
O13 -0.00348 -0.00167 0.00222
O14 0.00049 -0.00075 0.00560
O15 0.00141 0.00374 -0.01102
O16 -0.00190 0.00510 -0.02641
O17 0.00054 -0.00040 0.00590
O18 0.00152 -0.00209 0.00571
O19 -0.00862 0.00166 0.00465
O20 0.00201 -0.00605 0.00894
O21 0.00077 -0.00161 -0.00880
O22 -0.01847 0.00435 -0.04994
O23 -0.00053 0.00117 -0.00772
O24 0.00320 -0.02104 -0.05131
O25 -0.00335 0.00316 0.01151
O26 0.00120 0.00071 0.00798
O27 -0.00814 -0.00165 -0.02292
O28 -0.00361 0.00118 -0.00848
O29 0.00037 0.00197 0.01234
O30 -0.00059 -0.00042 0.00742
O31 -0.00037 0.00048 0.00403
O32 0.00022 0.00000 0.00300
O33 -0.00267 -0.00785 -0.02251
O34 0.00162 -0.00350 -0.01030
O35 0.00379 0.00239 0.00535
O36 0.00145 -0.00015 0.00384
Zn1 0.00218 0.00603 0.00186
Zn2 -0.00975 0.01673 -0.00550
Zn3 -0.01553 0.00238 -0.00319
Zn4 -0.00018 -0.00149 -0.00612
Zn5 0.00069 0.00035 -0.02860
Zn6 0.01479 -0.00818 -0.00938
Zn7 0.01128 0.00724 -0.01108
Zn8 -0.00189 -0.00405 -0.00973
Ce1 -0.02145 0.02101 -0.01986
Ce2 -0.02331 -0.02307 -0.02159
Ce3 -0.04203 -0.00260 0.06253
Ce4 -0.00287 -0.00905 -0.01203
Ce5 0.00539 0.00057 -0.00552
Ce6 0.00015 0.00181 0.02585
Ce7 0.02117 -0.01945 -0.01915
Ce8 0.01973 0.01758 -0.01762
Ce9 -0.00085 -0.03747 0.06021
Ce10 -0.00196 -0.00184 -0.00998
Ce11 0.00224 0.00651 -0.01405
Ce12 0.03074 0.03205 0.29337
Tl1 -0.00219 -0.00299 -0.00775
Tl2 0.00010 0.00089 -0.00174
Tl3 0.00135 -0.00243 -0.00704
Tl4 -0.00226 -0.00190 -0.00062
Tl5 0.00089 0.00633 -0.00483
Tl6 -0.01057 -0.01467 -0.01518
Tl7 -0.00027 0.00298 0.00129
Tl8 0.00040 0.00104 -0.00681

Tl1 moved by 0.01500 0.00000 0.00004
O1 -0.00097 0.00552 -0.00249
O2 0.03056 0.00144 -0.01932
O3 0.00009 -0.00076 0.00064
O4 0.00107 -0.00016 0.00067
O5 0.00255 0.00024 0.00153
O6 -0.00068 0.00074 -0.00096
O7 0.01097 0.00180 -0.00132
O8 0.00462 0.00067 -0.00149
O9 0.00019 -0.00023 0.00238
O10 -0.00073 0.00092 0.00095
O11 0.00028 0.00011 0.00237
O12 0.00026 -0.00110 0.00181
O13 0.00355 -0.00018 -0.00786
O14 0.00023 0.00064 0.00617
O15 -0.00012 0.00007 0.00049
O16 -0.00005 -0.00114 0.00076
O17 -0.00104 -0.00060 0.00026
O18 0.00477 -0.00557 0.00121
O19 -0.01412 0.00433 -0.00451
O20 0.00198 -0.00528 0.00174
O21 -0.00114 0.00067 0.00021
O22 0.00117 -0.00071 0.00249
O23 0.00174 -0.00083 0.00137
O24 -0.00158 0.00142 0.00194
O25 -0.00022 0.00005 0.00163
O26 -0.00339 0.00222 0.00443
O27 0.00120 0.00002 0.00138
O28 -0.00006 -0.00005 0.00307
O29 0.00057 -0.00030 0.00304
O30 -0.00110 0.00071 -0.00055
O31 -0.00100 0.00028 0.00117
O32 0.00066 0.00041 -0.00155
O33 0.00000 0.00106 0.00009
O34 0.00000 0.00012 0.00121
O35 0.01115 -0.00122 -0.00562
O36 0.00041 -0.00009 -0.01011
Zn1 -0.01114 -0.00694 0.00898
Zn2 0.00124 0.00121 0.00095
Zn3 -0.01776 0.00377 0.00185
Zn4 0.00104 -0.00327 0.00057
Zn5 0.00002 -0.00007 -0.00034
Zn6 -0.00047 0.00215 -0.00264
Zn7 0.03407 0.00763 -0.00861
Zn8 -0.00154 -0.01134 -0.00092
Ce1 -0.00198 -0.00137 -0.00252
Ce2 -0.00060 0.00135 -0.00182
Ce3 -0.00423 -0.00153 -0.00330
Ce4 -0.00191 -0.01236 0.00981
Ce5 0.00175 0.01703 -0.00461
Ce6 0.00067 0.00157 -0.00144
Ce7 0.00064 0.00038 -0.00326
Ce8 0.00211 -0.00038 -0.00411
Ce9 0.00020 -0.00375 -0.00317
Ce10 -0.00521 -0.01590 -0.01055
Ce11 0.00815 0.00816 0.00272
Ce12 0.00200 0.00478 -0.00733
Tl1 -0.07359 -0.00765 0.04017
Tl2 0.00287 0.00159 0.00515
Tl3 0.00862 -0.01151 -0.00474
Tl4 -0.00334 -0.00237 0.00309
Tl5 0.00375 0.01477 0.00536
Tl6 0.00155 -0.00265 -0.00065
Tl7 -0.00215 0.00174 0.00308
Tl8 0.00338 0.00958 -0.00882

Tl1 moved by -0.01500 0.00000 -0.00004
O1 0.00036 0.00027 -0.00025
O2 -0.02233 0.00086 0.01481
O3 -0.00064 -0.00086 0.00434
O4 0.00018 0.00015 -0.00105
O5 0.00137 0.00003 -0.00136
O6 -0.00061 0.00042 -0.00135
O7 0.01079 0.00182 -0.00246
O8 0.00227 0.00272 0.00131
O9 0.00015 -0.00034 0.00139
O10 -0.00081 0.00100 0.00002
O11 -0.00413 0.00080 0.00109
O12 -0.00013 -0.00041 -0.00040
O13 -0.01009 -0.00324 -0.00055
O14 -0.00011 -0.00054 -0.00248
O15 -0.00021 0.00016 -0.00044
O16 0.00005 -0.00108 0.00004
O17 0.00462 0.00004 -0.00116
O18 -0.00124 -0.00043 0.00107
O19 -0.00176 0.00038 -0.00234
O20 0.00316 -0.00617 0.00403
O21 -0.00082 0.00060 -0.00074
O22 0.00134 -0.00043 0.00150
O23 0.00172 -0.00080 0.00025
O24 -0.00131 0.00127 0.00107
O25 0.00198 -0.00040 0.00206
O26 0.00767 -0.00175 0.00248
O27 0.00126 0.00018 0.00025
O28 -0.00001 -0.00018 0.00189
O29 0.00091 0.00006 0.00479
O30 0.00000 0.00072 0.00274
O31 0.00189 -0.00032 -0.00010
O32 -0.00184 -0.00050 -0.00063
O33 0.00019 0.00099 -0.00062
O34 -0.00009 0.00009 -0.00036
O35 -0.00441 0.00428 0.00464
O36 0.00132 0.00091 0.00462
Zn1 -0.01051 -0.00710 0.00906
Zn2 0.00038 0.00163 0.00217
Zn3 -0.01290 0.00185 0.00258
Zn4 -0.00220 -0.00103 -0.00135
Zn5 0.00071 0.00007 0.00029
Zn6 0.00002 0.00255 -0.00136
Zn7 -0.01276 0.00679 -0.00332
Zn8 -0.00190 0.00392 -0.00902
Ce1 0.00118 -0.00061 -0.00018
Ce2 0.00058 0.00073 -0.00070
Ce3 -0.00444 -0.00145 -0.00128
Ce4 -0.00466 -0.00623 -0.00359
Ce5 0.00794 -0.01738 0.01685
Ce6 0.00106 0.00157 0.00034
Ce7 -0.00050 0.00028 -0.00143
Ce8 -0.00139 -0.00017 -0.00096
Ce9 -0.00020 -0.00392 -0.00110
Ce10 0.00034 0.01281 0.00860
Ce11 -0.00366 0.00352 -0.00879
Ce12 0.00182 0.00478 -0.00541
Tl1 0.06496 0.00264 -0.04365
Tl2 -0.00281 -0.00104 -0.00235
Tl3 -0.00496 0.00889 0.00182
Tl4 -0.00465 -0.00194 0.00263
Tl5 -0.00174 -0.00239 -0.00675
Tl6 0.00157 -0.00283 -0.00005
Tl7 0.00026 0.00059 0.00400
Tl8 -0.00227 -0.00697 0.00496

Tl1 moved by 0.00002 0.01500 0.00000
O1 -0.00121 0.00025 -0.00012
O2 0.00727 0.01082 -0.00352
O3 -0.00015 -0.00086 0.00337
O4 0.00043 0.00007 -0.00049
O5 0.00242 0.00015 0.00129
O6 -0.00064 0.00045 -0.00127
O7 0.01105 0.00163 -0.00232
O8 0.00386 -0.00381 -0.00018
O9 0.00020 -0.00024 0.00124
O10 -0.00078 0.00093 0.00032
O11 -0.00167 0.00079 0.00410
O12 0.00012 -0.00272 0.00051
O13 -0.00172 -0.00637 0.00156
O14 0.00027 0.00221 0.00212
O15 -0.00012 0.00011 -0.00033
O16 -0.00004 -0.00113 -0.00002
O17 0.00159 -0.00036 0.00053
O18 0.00103 -0.00864 0.00495
O19 -0.00695 0.00366 -0.00418
O20 0.00229 -0.01073 0.00297
O21 -0.00086 0.00077 -0.00067
O22 0.00126 -0.00068 0.00186
O23 0.00148 -0.00065 0.00021
O24 -0.00123 0.00144 0.00089
O25 0.00069 -0.00053 -0.00147
O26 0.00091 0.00060 0.00435
O27 0.00123 0.00007 0.00059
O28 -0.00005 -0.00008 0.00202
O29 0.00064 -0.00284 0.00316
O30 -0.00073 0.00422 0.00040
O31 0.00015 0.00002 -0.00083
O32 -0.00029 0.00044 -0.00500
O33 0.00004 0.00106 -0.00069
O34 0.00000 0.00012 0.00007
O35 0.00249 0.00616 -0.00236
O36 0.00223 0.00393 -0.00067
Zn1 -0.01064 -0.00691 0.00903
Zn2 0.00083 0.00142 0.00155
Zn3 -0.01601 0.02018 0.00312
Zn4 -0.00058 -0.00091 -0.00161
Zn5 -0.00018 0.00104 -0.00003
Zn6 -0.00006 0.00161 -0.00114
Zn7 0.01068 0.00312 -0.00478
Zn8 -0.00692 0.00037 -0.00919
Ce1 -0.00064 -0.00297 -0.00049
Ce2 -0.00017 0.00275 -0.00035
Ce3 -0.00431 -0.00129 -0.00164
Ce4 -0.01151 -0.00771 -0.00336
Ce5 0.01385 0.00344 -0.00470
Ce6 0.00079 0.00139 0.00015
Ce7 0.00022 0.00106 -0.00166
Ce8 0.00062 -0.00100 -0.00196
Ce9 0.00006 -0.00403 -0.00125
Ce10 -0.01607 -0.00286 0.01069
Ce11 0.01531 0.00795 0.00689
Ce12 0.00178 0.00487 -0.00565
Tl1 -0.00825 -0.04865 -0.01068
Tl2 -0.00037 0.00013 0.00028
Tl3 -0.00694 0.00628 0.00242
Tl4 -0.00396 -0.00171 0.00264
Tl5 0.00813 0.01847 0.00673
Tl6 0.00143 -0.00271 -0.00004
Tl7 -0.00094 -0.00045 0.00307
Tl8 0.00862 0.00674 -0.01030

Tl1 moved by -0.00002 -0.01500 0.00000
O1 0.00053 0.00551 -0.00263
O2 -0.00072 -0.00884 0.00086
O3 -0.00044 -0.00078 0.00165
O4 0.00082 -0.00008 0.00011
O5 0.00153 0.00012 -0.00111
O6 -0.00065 0.00071 -0.00103
O7 0.01071 0.00198 -0.00145
O8 0.00295 0.00721 0.00003
O9 0.00014 -0.00033 0.00254
O10 -0.00076 0.00100 0.00067
O11 -0.00219 0.00014 -0.00061
O12 0.00000 0.00121 0.00093
O13 -0.00479 0.00322 -0.01000
O14 -0.00015 -0.00212 0.00153
O15 -0.00022 0.00012 0.00039
O16 0.00005 -0.00108 0.00083
O17 0.00199 -0.00019 -0.00144
O18 0.00254 0.00264 -0.00282
O19 -0.00887 0.00121 -0.00278
O20 0.00293 -0.00068 0.00277
O21 -0.00110 0.00050 0.00015
O22 0.00125 -0.00047 0.00215
O23 0.00197 -0.00098 0.00142
O24 -0.00165 0.00125 0.00214
O25 0.00104 0.00016 0.00512
O26 0.00342 -0.00022 0.00246
O27 0.00123 0.00013 0.00104
O28 -0.00003 -0.00015 0.00295
O29 0.00085 0.00260 0.00470
O30 -0.00036 -0.00281 0.00178
O31 0.00074 -0.00006 0.00191
O32 -0.00091 -0.00054 0.00288
O33 0.00016 0.00099 0.00017
O34 -0.00009 0.00009 0.00079
O35 0.00423 -0.00391 0.00075
O36 -0.00081 -0.00307 -0.00479
Zn1 -0.01100 -0.00713 0.00899
Zn2 0.00078 0.00142 0.00156
Zn3 -0.01461 -0.01474 0.00128
Zn4 -0.00057 -0.00336 0.00087
Zn5 0.00092 -0.00103 -0.00001
Zn6 -0.00039 0.00309 -0.00286
Zn7 0.01003 0.01133 -0.00697
Zn8 0.00365 -0.00761 -0.00076
Ce1 -0.00015 0.00100 -0.00224
Ce2 0.00015 -0.00068 -0.00222
Ce3 -0.00436 -0.00169 -0.00297
Ce4 0.00469 -0.01102 0.00962
Ce5 -0.00392 -0.00406 0.01693
Ce6 0.00094 0.00175 -0.00128
Ce7 -0.00007 -0.00041 -0.00306
Ce8 0.00010 0.00046 -0.00310
Ce9 -0.00006 -0.00363 -0.00304
Ce10 0.01149 0.00000 -0.01268
Ce11 -0.01109 0.00380 -0.01301
Ce12 0.00204 0.00469 -0.00711
Tl1 0.00218 0.04454 0.00599
Tl2 0.00038 0.00038 0.00240
Tl3 0.01041 -0.00902 -0.00531
Tl4 -0.00400 -0.00259 0.00308
Tl5 -0.00583 -0.00603 -0.00794
Tl6 0.00168 -0.00277 -0.00068
Tl7 -0.00094 0.00278 0.00400
Tl8 -0.00783 -0.00412 0.00658

Tl1 moved by 0.00243 0.00180 0.01469
O1 -0.00242 0.00041 0.00235
O2 -0.01433 0.00253 0.02279
O3 -0.00044 -0.00031 0.00042
O4 0.00063 -0.00012 -0.00261
O5 0.00218 0.00152 -0.00219
O6 -0.00073 0.00059 -0.00326
O7 0.01148 0.00233 -0.00517
O8 0.00599 0.00064 0.00315
O9 0.00024 -0.00027 -0.00078
O10 -0.00078 0.00096 -0.00197
O11 -0.00315 0.00109 -0.00065
O12 0.00035 -0.00120 -0.00167
O13 -0.00560 -0.00111 0.00399
O14 0.00081 0.00060 -0.00191
O15 -0.00004 0.00016 -0.00235
O16 -0.00012 -0.00112 -0.00195
O17 0.00334 -0.00005 -0.00205
O18 0.00400 -0.00246 0.00647
O19 -0.00703 0.00254 0.00509
O20 0.00018 -0.00815 0.00684
O21 -0.00096 0.00050 -0.00286
O22 0.00155 -0.00073 -0.00053
O23 0.00155 -0.00090 -0.00176
O24 -0.00139 0.00152 -0.00100
O25 0.00064 -0.00045 -0.00228
O26 0.00319 -0.00060 0.00736
O27 0.00123 0.00021 -0.00161
O28 -0.00003 -0.00020 -0.00001
O29 0.00039 -0.00127 0.00210
O30 -0.00198 0.00215 -0.00176
O31 0.00113 -0.00035 -0.00155
O32 -0.00107 -0.00034 -0.00509
O33 0.00000 0.00102 -0.00289
O34 0.00006 0.00013 -0.00226
O35 0.00120 0.00858 0.01081
O36 -0.00518 0.00032 -0.00055
Zn1 -0.01062 -0.00701 0.01135
Zn2 0.00005 0.00145 0.00388
Zn3 -0.01744 0.00665 -0.00734
Zn4 -0.00069 -0.00141 -0.00686
Zn5 0.00042 0.00028 0.00190
Zn6 -0.00008 0.00157 0.00047
Zn7 0.00801 0.00849 -0.01832
Zn8 0.00022 -0.00885 -0.00357
Ce1 0.00010 -0.00150 0.00492
Ce2 0.00013 0.00150 0.00379
Ce3 -0.00495 -0.00146 0.00247
Ce4 0.00234 -0.01208 0.00401
Ce5 0.00085 -0.01278 0.01676
Ce6 0.00078 0.00159 0.00427
Ce7 -0.00008 0.00058 0.00207
Ce8 -0.00015 -0.00045 0.00257
Ce9 0.00001 -0.00431 0.00282
Ce10 -0.01607 0.00904 0.01406
Ce11 0.01467 0.01049 0.00486
Ce12 0.00176 0.00470 -0.00126
Tl1 0.02560 -0.01663 -0.07629
Tl2 0.00123 0.00067 0.00416
Tl3 -0.00205 0.00116 -0.00905
Tl4 -0.00353 -0.00212 0.00360
Tl5 0.00706 0.01901 0.00259
Tl6 0.00157 -0.00259 0.00175
Tl7 -0.00110 -0.00029 0.00929
Tl8 -0.00290 -0.00397 0.00054

Tl1 moved by -0.00243 -0.00180 -0.01469
O1 0.00174 0.00531 -0.00504
O2 0.02217 -0.00035 -0.02622
O3 -0.00015 -0.00130 0.00458
O4 0.00062 0.00011 0.00221
O5 0.00177 -0.00122 0.00238
O6 -0.00056 0.00057 0.00094
O7 0.01029 0.00129 0.00137
O8 0.00088 0.00278 -0.00331
O9 0.00010 -0.00030 0.00452
O10 -0.00075 0.00097 0.00293
O11 -0.00070 -0.00019 0.00409
O12 -0.00022 -0.00029 0.00306
O13 -0.00091 -0.00210 -0.01256
O14 -0.00070 -0.00051 0.00556
O15 -0.00030 0.00008 0.00238
O16 0.00013 -0.00110 0.00272
O17 0.00023 -0.00050 0.00111
O18 -0.00045 -0.00350 -0.00419
O19 -0.00893 0.00237 -0.01203
O20 0.00500 -0.00325 -0.00106
O21 -0.00099 0.00077 0.00231
O22 0.00096 -0.00043 0.00451
O23 0.00191 -0.00073 0.00336
O24 -0.00150 0.00116 0.00400
O25 0.00111 0.00009 0.00593
O26 0.00109 0.00102 -0.00050
O27 0.00122 -0.00001 0.00321
O28 -0.00004 -0.00002 0.00495
O29 0.00110 0.00105 0.00572
O30 0.00092 -0.00075 0.00393
O31 -0.00024 0.00031 0.00261
O32 -0.00012 0.00027 0.00293
O33 0.00020 0.00104 0.00235
O34 -0.00015 0.00007 0.00309
O35 0.00557 -0.00654 -0.01258
O36 0.00643 0.00056 -0.00492
Zn1 -0.01102 -0.00703 0.00669
Zn2 0.00156 0.00139 -0.00076
Zn3 -0.01321 -0.00111 0.01175
Zn4 -0.00046 -0.00286 0.00604
Zn5 0.00031 -0.00026 -0.00193
Zn6 -0.00037 0.00313 -0.00445
Zn7 0.01282 0.00597 0.00647
Zn8 -0.00359 0.00149 -0.00644
Ce1 -0.00089 -0.00047 -0.00761
Ce2 -0.00014 0.00056 -0.00628
Ce3 -0.00372 -0.00152 -0.00702
Ce4 -0.00903 -0.00659 0.00238
Ce5 0.00896 0.01242 -0.00446
Ce6 0.00096 0.00155 -0.00534
Ce7 0.00023 0.00007 -0.00672
Ce8 0.00087 -0.00009 -0.00759
Ce9 -0.00001 -0.00336 -0.00705
Ce10 0.01152 -0.01218 -0.01609
Ce11 -0.01040 0.00118 -0.01093
Ce12 0.00206 0.00486 -0.01144
Tl1 -0.03319 0.01264 0.07287
Tl2 -0.00117 -0.00013 -0.00141
Tl3 0.00584 -0.00417 0.00590
Tl4 -0.00444 -0.00219 0.00213
Tl5 -0.00488 -0.00646 -0.00403
Tl6 0.00154 -0.00289 -0.00244
Tl7 -0.00076 0.00256 -0.00197
Tl8 0.00389 0.00663 -0.00454

Tl2 moved by 0.01500 0.00000 0.00004
O1 0.00220 0.00074 -0.00153
O2 0.00155 0.00159 -0.00289
O3 0.00833 0.00517 0.00566
O4 0.00222 0.00117 -0.00015
O5 -0.00128 -0.00182 -0.00077
O6 0.00037 0.00130 -0.00171
O7 0.00981 0.00080 0.00024
O8 0.00317 0.00154 -0.00008
O9 0.00025 -0.00028 0.00161
O10 -0.00047 0.00093 0.00034
O11 -0.00203 0.00048 0.00158
O12 0.00005 -0.00084 0.00041
O13 -0.00381 -0.00152 -0.00348
O14 0.00012 0.00015 0.00142
O15 -0.00018 0.00012 -0.00040
O16 -0.00003 -0.00089 0.00029
O17 0.00188 -0.00025 -0.00065
O18 -0.00568 -0.00100 0.00158
O19 -0.00636 0.00397 -0.00362
O20 0.00302 -0.00619 0.00420
O21 -0.00206 0.00063 -0.00083
O22 0.00078 -0.00053 0.00163
O23 0.00166 -0.00153 -0.00031
O24 -0.00197 0.00112 0.00107
O25 0.00356 -0.00265 0.00218
O26 0.00329 -0.00098 0.00108
O27 0.00104 0.00010 0.00058
O28 -0.00009 -0.00011 0.00208
O29 0.00074 -0.00024 0.00380
O30 -0.00055 0.00084 0.00088
O31 0.00051 -0.00005 0.00006
O32 -0.00066 -0.00005 -0.00134
O33 0.00011 0.00090 -0.00047
O34 -0.00005 0.00013 -0.00005
O35 0.00328 0.00112 -0.00034
O36 0.02526 0.01279 0.02598
Zn1 -0.01262 -0.00660 0.00136
Zn2 0.00197 0.00045 0.00217
Zn3 -0.01489 0.00281 0.00158
Zn4 -0.00142 -0.00125 -0.00005
Zn5 0.00340 0.00289 -0.00134
Zn6 -0.00185 0.00256 -0.00218
Zn7 0.00761 0.00561 0.00101
Zn8 0.00559 0.01268 0.00258
Ce1 -0.00042 -0.00098 -0.00080
Ce2 -0.00006 0.00102 -0.00081
Ce3 -0.00436 -0.00130 -0.00132
Ce4 -0.00348 -0.00988 0.00312
Ce5 0.00519 -0.00079 0.00669
Ce6 0.00055 0.00141 0.00130
Ce7 0.00012 0.00038 -0.00179
Ce8 0.00037 -0.00032 -0.00190
Ce9 0.00051 -0.00390 -0.00186
Ce10 -0.00178 -0.00107 0.00014
Ce11 0.00150 0.00649 -0.00264
Ce12 0.00260 0.00538 -0.00663
Tl1 -0.00027 -0.00268 -0.00182
Tl2 -0.05960 -0.02528 -0.02791
Tl3 0.00137 -0.00038 -0.00544
Tl4 -0.00899 0.00150 0.00199
Tl5 0.00292 0.00005 0.00048
Tl6 0.00380 -0.00108 0.00166
Tl7 0.01462 0.00063 -0.00112
Tl8 0.00962 -0.00511 -0.00441

Tl2 moved by -0.01500 0.00000 -0.00004
O1 -0.00281 0.00501 -0.00120
O2 0.00510 0.00041 0.00023
O3 -0.00938 -0.00753 -0.00050
O4 -0.00104 -0.00119 -0.00014
O5 0.00519 0.00214 0.00096
O6 -0.00164 -0.00015 -0.00059
O7 0.01193 0.00282 -0.00400
O8 0.00369 0.00186 -0.00012
O9 0.00009 -0.00029 0.00217
O10 -0.00107 0.00100 0.00064
O11 -0.00181 0.00043 0.00189
O12 0.00008 -0.00067 0.00101
O13 -0.00271 -0.00194 -0.00488
O14 0.00001 -0.00005 0.00225
O15 -0.00015 0.00012 0.00046
O16 0.00004 -0.00132 0.00051
O17 0.00168 -0.00030 -0.00027
O18 0.00915 -0.00490 0.00067
O19 -0.00948 0.00086 -0.00330
O20 0.00216 -0.00524 0.00157
O21 0.00010 0.00063 0.00026
O22 0.00173 -0.00063 0.00232
O23 0.00183 -0.00009 0.00195
O24 -0.00095 0.00158 0.00194
O25 -0.00187 0.00239 0.00152
O26 0.00101 0.00140 0.00574
O27 0.00142 0.00010 0.00105
O28 0.00001 -0.00011 0.00288
O29 0.00075 0.00001 0.00403
O30 -0.00054 0.00057 0.00129
O31 0.00037 0.00001 0.00101
O32 -0.00052 -0.00004 -0.00081
O33 0.00009 0.00116 -0.00006
O34 -0.00005 0.00008 0.00091
O35 0.00350 0.00192 -0.00062
O36 -0.02470 -0.01242 -0.03314
Zn1 -0.00898 -0.00740 0.01666
Zn2 -0.00038 0.00238 0.00097
Zn3 -0.01576 0.00276 0.00286
Zn4 0.00025 -0.00302 -0.00072
Zn5 -0.00261 -0.00289 0.00128
Zn6 0.00146 0.00212 -0.00188
Zn7 0.01325 0.00883 -0.01275
Zn8 -0.00897 -0.02012 -0.01270
Ce1 -0.00038 -0.00100 -0.00191
Ce2 0.00004 0.00105 -0.00173
Ce3 -0.00433 -0.00168 -0.00327
Ce4 -0.00320 -0.00881 0.00321
Ce5 0.00457 0.00036 0.00561
Ce6 0.00114 0.00173 -0.00242
Ce7 0.00003 0.00028 -0.00290
Ce8 0.00036 -0.00023 -0.00316
Ce9 -0.00046 -0.00377 -0.00241
Ce10 -0.00297 -0.00195 -0.00202
Ce11 0.00286 0.00524 -0.00340
Ce12 0.00125 0.00418 -0.00611
Tl1 -0.00596 -0.00191 -0.00344
Tl2 0.06106 0.02730 0.03213
Tl3 0.00230 -0.00251 0.00240
Tl4 0.00095 -0.00583 0.00373
Tl5 -0.00087 0.01226 -0.00195
Tl6 -0.00068 -0.00437 -0.00230
Tl7 -0.01679 0.00168 0.00835
Tl8 -0.00843 0.00760 0.00036

Tl2 moved by 0.00002 0.01500 0.00000
O1 0.00083 -0.00044 -0.00271
O2 0.00312 0.00141 -0.00257
O3 0.00541 0.00808 0.00437
O4 0.00143 0.00160 -0.00014
O5 -0.00011 0.00131 0.00115
O6 0.00053 0.00140 -0.00052
O7 0.00956 0.00009 0.00087
O8 0.00333 0.00149 -0.00024
O9 0.00016 -0.00028 0.00180
O10 -0.00054 0.00091 0.00063
O11 -0.00206 0.00047 0.00182
O12 0.00006 -0.00078 0.00065
O13 -0.00364 -0.00147 -0.00368
O14 0.00007 0.00008 0.00168
O15 -0.00018 0.00016 0.00004
O16 -0.00003 -0.00085 0.00053
O17 0.00197 -0.00027 -0.00038
O18 0.00165 -0.00663 -0.00043
O19 -0.00742 0.00325 -0.00288
O20 0.00291 -0.00632 0.00395
O21 -0.00153 0.00084 -0.00071
O22 0.00098 -0.00110 0.00179
O23 0.00164 -0.00149 0.00011
O24 -0.00141 0.00094 0.00101
O25 0.00104 -0.00365 0.00222
O26 0.00249 0.00001 0.00254
O27 0.00110 0.00009 0.00088
O28 -0.00002 -0.00010 0.00235
O29 0.00072 -0.00020 0.00411
O30 -0.00055 0.00081 0.00119
O31 0.00053 -0.00004 0.00042
O32 -0.00068 -0.00006 -0.00108
O33 0.00010 0.00086 -0.00023
O34 -0.00005 0.00007 0.00027
O35 0.00320 0.00163 -0.00022
O36 0.01033 0.00828 0.00659
Zn1 -0.01039 -0.00756 -0.00114
Zn2 0.00114 0.00040 0.00132
Zn3 -0.01497 0.00314 0.00236
Zn4 -0.00108 -0.00150 0.00037
Zn5 0.00400 0.00474 -0.00163
Zn6 -0.00151 0.00312 -0.00017
Zn7 0.00938 0.00553 -0.00345
Zn8 0.00867 0.00828 0.00650
Ce1 -0.00038 -0.00094 -0.00134
Ce2 0.00002 0.00098 -0.00137
Ce3 -0.00440 -0.00074 -0.00231
Ce4 -0.00323 -0.00953 0.00251
Ce5 0.00506 -0.00060 0.00625
Ce6 0.00072 0.00092 0.00038
Ce7 0.00005 0.00031 -0.00238
Ce8 0.00033 -0.00026 -0.00248
Ce9 0.00022 -0.00396 -0.00190
Ce10 -0.00206 -0.00123 -0.00059
Ce11 0.00189 0.00629 -0.00301
Ce12 0.00261 0.00564 -0.00721
Tl1 -0.00180 -0.00243 -0.00240
Tl2 -0.02589 -0.04152 -0.01225
Tl3 0.00245 0.00000 -0.00524
Tl4 -0.00589 0.00797 0.00159
Tl5 -0.00132 0.01083 -0.00280
Tl6 0.00306 -0.00113 0.00112
Tl7 0.00390 -0.00490 0.00282
Tl8 -0.00557 0.00790 0.00142

Tl2 moved by -0.00002 -0.01500 0.00000
O1 -0.00144 0.00618 0.00002
O2 0.00352 0.00061 -0.00012
O3 -0.00685 -0.01064 0.00095
O4 -0.00018 -0.00160 -0.00026
O5 0.00408 -0.00106 -0.00094
O6 -0.00183 -0.00026 -0.00175
O7 0.01221 0.00353 -0.00466
O8 0.00354 0.00190 0.00005
O9 0.00018 -0.00028 0.00196
O10 -0.00100 0.00101 0.00033
O11 -0.00178 0.00045 0.00164
O12 0.00007 -0.00072 0.00076
O13 -0.00288 -0.00198 -0.00469
O14 0.00006 0.00002 0.00198
O15 -0.00016 0.00008 0.00001
O16 0.00004 -0.00137 0.00026
O17 0.00159 -0.00028 -0.00055
O18 0.00200 0.00063 0.00265
O19 -0.00841 0.00160 -0.00407
O20 0.00226 -0.00511 0.00182
O21 -0.00042 0.00045 0.00019
O22 0.00153 -0.00007 0.00219
O23 0.00181 -0.00015 0.00148
O24 -0.00149 0.00175 0.00198
O25 0.00075 0.00325 0.00149
O26 0.00181 0.00039 0.00426
O27 0.00136 0.00011 0.00073
O28 -0.00005 -0.00013 0.00260
O29 0.00077 -0.00003 0.00372
O30 -0.00054 0.00060 0.00097
O31 0.00035 0.00000 0.00064
O32 -0.00051 -0.00003 -0.00109
O33 0.00010 0.00119 -0.00031
O34 -0.00004 0.00013 0.00057
O35 0.00359 0.00141 -0.00076
O36 -0.00916 -0.00722 -0.01213
Zn1 -0.01125 -0.00646 0.01926
Zn2 0.00046 0.00246 0.00176
Zn3 -0.01568 0.00245 0.00210
Zn4 -0.00007 -0.00276 -0.00116
Zn5 -0.00330 -0.00469 0.00158
Zn6 0.00104 0.00157 -0.00378
Zn7 0.01147 0.00889 -0.00821
Zn8 -0.01225 -0.01562 -0.01672
Ce1 -0.00042 -0.00104 -0.00134
Ce2 -0.00004 0.00110 -0.00115
Ce3 -0.00427 -0.00222 -0.00225
Ce4 -0.00346 -0.00917 0.00386
Ce5 0.00470 0.00016 0.00608
Ce6 0.00103 0.00219 -0.00146
Ce7 0.00010 0.00034 -0.00229
Ce8 0.00039 -0.00028 -0.00256
Ce9 -0.00023 -0.00372 -0.00235
Ce10 -0.00269 -0.00178 -0.00126
Ce11 0.00246 0.00545 -0.00299
Ce12 0.00121 0.00393 -0.00551
Tl1 -0.00444 -0.00217 -0.00283
Tl2 0.02677 0.04310 0.01485
Tl3 0.00129 -0.00291 0.00215
Tl4 -0.00208 -0.01231 0.00417
Tl5 0.00330 0.00147 0.00127
Tl6 0.00008 -0.00435 -0.00177
Tl7 -0.00574 0.00723 0.00427
Tl8 0.00670 -0.00536 -0.00549

Tl2 moved by 0.00243 0.00180 0.01469
O1 0.00148 -0.00071 0.00071
O2 0.00085 0.00225 -0.00563
O3 0.00137 -0.00123 0.01216
O4 0.00259 -0.00017 -0.00280
O5 0.00198 -0.00022 0.00267
O6 -0.00091 0.00193 -0.00365
O7 0.01172 0.00251 -0.00223
O8 0.00326 0.00134 -0.00067
O9 0.00025 -0.00028 -0.00023
O10 -0.00052 0.00094 -0.00116
O11 -0.00203 0.00043 -0.00007
O12 0.00000 -0.00080 -0.00106
O13 -0.00343 -0.00100 -0.00417
O14 0.00016 0.00021 -0.00018
O15 -0.00020 0.00022 -0.00202
O16 0.00000 -0.00083 -0.00126
O17 0.00176 -0.00020 -0.00225
O18 -0.00282 -0.00347 0.00107
O19 -0.00485 0.00620 -0.00661
O20 0.00316 -0.00605 0.00384
O21 -0.00205 0.00063 -0.00129
O22 0.00095 -0.00079 0.00086
O23 0.00152 -0.00198 -0.00051
O24 -0.00146 0.00084 0.00012
O25 0.00222 -0.00171 0.00423
O26 0.00356 -0.00194 -0.00108
O27 0.00107 0.00012 -0.00093
O28 -0.00006 -0.00012 0.00053
O29 0.00079 -0.00020 0.00218
O30 -0.00058 0.00070 -0.00068
O31 0.00057 -0.00013 -0.00150
O32 -0.00068 -0.00003 -0.00283
O33 0.00013 0.00082 -0.00206
O34 -0.00004 0.00008 -0.00151
O35 0.00321 0.00092 -0.00124
O36 0.03042 0.01519 0.04535
Zn1 -0.01509 -0.01244 0.01390
Zn2 0.00272 0.00000 0.00209
Zn3 -0.01468 0.00314 0.00246
Zn4 -0.00130 -0.00044 0.00052
Zn5 0.00000 0.00021 -0.00026
Zn6 -0.00212 0.00476 -0.00049
Zn7 0.00880 0.00460 0.01131
Zn8 0.00823 0.01581 -0.00854
Ce1 -0.00032 -0.00087 0.00232
Ce2 -0.00011 0.00091 0.00234
Ce3 -0.00448 -0.00212 0.00126
Ce4 -0.00419 -0.01080 0.00678
Ce5 0.00516 -0.00171 0.00949
Ce6 0.00180 0.00232 0.00482
Ce7 0.00018 0.00043 0.00128
Ce8 0.00026 -0.00032 0.00119
Ce9 -0.00112 -0.00399 0.00168
Ce10 -0.00139 -0.00043 0.00321
Ce11 0.00090 0.00670 0.00027
Ce12 0.00201 0.00510 -0.00341
Tl1 0.00113 -0.00341 -0.00016
Tl2 -0.04055 -0.02166 -0.06867
Tl3 -0.00079 -0.00478 -0.00369
Tl4 -0.00454 -0.00075 0.00005
Tl5 0.00255 0.00113 -0.00309
Tl6 0.00363 -0.00066 0.00159
Tl7 0.00076 0.00103 -0.00036
Tl8 -0.00090 0.00460 -0.00388

Tl2 moved by -0.00243 -0.00180 -0.01469
O1 -0.00212 0.00653 -0.00344
O2 0.00585 -0.00025 0.00297
O3 -0.00198 -0.00040 -0.00718
O4 -0.00131 0.00017 0.00239
O5 0.00193 0.00050 -0.00244
O6 -0.00038 -0.00074 0.00133
O7 0.01006 0.00112 -0.00152
O8 0.00361 0.00206 0.00046
O9 0.00009 -0.00029 0.00397
O10 -0.00101 0.00099 0.00212
O11 -0.00181 0.00048 0.00352
O12 0.00012 -0.00071 0.00246
O13 -0.00307 -0.00246 -0.00424
O14 -0.00003 -0.00011 0.00384
O15 -0.00014 0.00002 0.00206
O16 0.00000 -0.00138 0.00205
O17 0.00180 -0.00036 0.00132
O18 0.00647 -0.00245 0.00115
O19 -0.01106 -0.00144 -0.00032
O20 0.00200 -0.00536 0.00185
O21 0.00008 0.00063 0.00077
O22 0.00155 -0.00036 0.00314
O23 0.00193 0.00032 0.00213
O24 -0.00141 0.00183 0.00290
O25 -0.00046 0.00132 -0.00051
O26 0.00072 0.00239 0.00796
O27 0.00139 0.00007 0.00254
O28 -0.00002 -0.00011 0.00441
O29 0.00070 -0.00003 0.00564
O30 -0.00051 0.00071 0.00284
O31 0.00031 0.00009 0.00257
O32 -0.00050 -0.00006 0.00065
O33 0.00007 0.00122 0.00153
O34 -0.00005 0.00012 0.00235
O35 0.00358 0.00213 0.00024
O36 -0.03217 -0.01544 -0.05454
Zn1 -0.00664 -0.00172 0.00411
Zn2 -0.00108 0.00281 0.00099
Zn3 -0.01598 0.00244 0.00202
Zn4 0.00016 -0.00387 -0.00129
Zn5 0.00076 -0.00016 0.00017
Zn6 0.00163 0.00001 -0.00352
Zn7 0.01204 0.00990 -0.02346
Zn8 -0.01180 -0.02339 -0.00139
Ce1 -0.00048 -0.00110 -0.00500
Ce2 0.00008 0.00116 -0.00485
Ce3 -0.00418 -0.00087 -0.00583
Ce4 -0.00248 -0.00786 -0.00042
Ce5 0.00459 0.00130 0.00284
Ce6 -0.00004 0.00083 -0.00585
Ce7 -0.00002 0.00022 -0.00595
Ce8 0.00047 -0.00022 -0.00623
Ce9 0.00110 -0.00367 -0.00592
Ce10 -0.00338 -0.00261 -0.00508
Ce11 0.00348 0.00501 -0.00628
Ce12 0.00182 0.00447 -0.00933
Tl1 -0.00744 -0.00117 -0.00508
Tl2 0.04380 0.02350 0.07527
Tl3 0.00455 0.00192 0.00078
Tl4 -0.00345 -0.00352 0.00563
Tl5 -0.00051 0.01117 0.00165
Tl6 -0.00048 -0.00479 -0.00230
Tl7 -0.00259 0.00127 0.00745
Tl8 0.00186 -0.00193 -0.00003

Tl3 moved by 0.01500 0.00000 0.00004
O1 0.00101 0.00179 0.00389
O2 -0.00019 0.00140 -0.00014
O3 0.00027 0.00026 0.00417
O4 0.00061 0.00007 -0.00053
O5 0.00195 0.00009 -0.00006
O6 -0.00060 0.00065 -0.00132
O7 0.01087 0.00180 -0.00212
O8 -0.00039 0.00092 -0.00152
O9 0.00020 -0.00028 0.00165
O10 -0.00074 0.00096 0.00036
O11 -0.00078 0.00066 0.00254
O12 -0.00018 -0.00124 0.00100
O13 -0.00362 -0.00110 0.00373
O14 -0.00013 0.00055 0.00228
O15 -0.00025 0.00014 -0.00019
O16 0.00006 -0.00109 0.00010
O17 -0.00001 -0.00019 -0.00128
O18 0.00001 -0.00218 -0.00050
O19 0.00769 0.01320 0.00600
O20 0.00704 -0.00436 0.00172
O21 -0.00098 0.00061 -0.00060
O22 0.00127 -0.00063 0.00170
O23 0.00179 -0.00091 0.00051
O24 -0.00142 0.00133 0.00129
O25 0.00119 -0.00023 0.00184
O26 0.00124 -0.00011 0.00134
O27 0.00121 0.00010 0.00044
O28 -0.00006 -0.00012 0.00212
O29 0.00101 -0.00004 0.00293
O30 -0.00011 0.00022 -0.00052
O31 -0.00010 -0.00007 -0.00002
O32 -0.00011 -0.00009 -0.00119
O33 0.00020 0.00102 -0.00063
O34 -0.00013 0.00009 0.00020
O35 0.00455 0.00216 0.00219
O36 -0.00223 0.00116 -0.00151
Zn1 -0.01087 -0.00714 0.00914
Zn2 0.00072 0.00138 0.00186
Zn3 -0.00868 0.00991 -0.00163
Zn4 0.00563 -0.01266 0.00950
Zn5 0.00058 -0.00001 0.00026
Zn6 -0.00026 0.00239 -0.00179
Zn7 0.01672 0.01350 -0.00459
Zn8 0.00333 -0.00650 -0.00648
Ce1 -0.00095 -0.00128 -0.00105
Ce2 -0.00044 0.00128 -0.00107
Ce3 -0.00434 -0.00144 -0.00186
Ce4 -0.01623 -0.01370 0.00956
Ce5 0.01128 0.00014 0.00349
Ce6 0.00092 0.00155 -0.00002
Ce7 0.00050 0.00027 -0.00158
Ce8 0.00098 -0.00020 -0.00164
Ce9 -0.00004 -0.00386 -0.00154
Ce10 -0.00008 -0.00216 -0.00097
Ce11 -0.00059 0.00594 -0.00137
Ce12 0.00188 0.00479 -0.00583
Tl1 0.00370 -0.01108 -0.00678
Tl2 -0.00043 0.00085 -0.00133
Tl3 -0.03811 -0.00601 -0.02233
Tl4 -0.00528 -0.00309 -0.00374
Tl5 0.01089 0.00816 -0.00098
Tl6 0.00167 -0.00268 0.00026
Tl7 -0.00064 0.00085 0.00369
Tl8 -0.00202 0.00419 -0.00096

Tl3 moved by -0.01500 0.00000 -0.00004
O1 -0.00211 0.00432 -0.00658
O2 0.00681 0.00061 -0.00250
O3 -0.00090 -0.00192 0.00082
O4 0.00062 -0.00007 0.00013
O5 0.00199 0.00019 0.00024
O6 -0.00069 0.00051 -0.00098
O7 0.01089 0.00181 -0.00166
O8 0.00723 0.00246 0.00138
O9 0.00015 -0.00028 0.00211
O10 -0.00079 0.00097 0.00061
O11 -0.00303 0.00026 0.00093
O12 0.00030 -0.00027 0.00044
O13 -0.00275 -0.00233 -0.01208
O14 0.00026 -0.00045 0.00140
O15 -0.00009 0.00010 0.00024
O16 -0.00005 -0.00112 0.00069
O17 0.00352 -0.00036 0.00034
O18 0.00353 -0.00375 0.00273
O19 -0.02358 -0.00867 -0.01362
O20 -0.00187 -0.00697 0.00394
O21 -0.00097 0.00066 0.00006
O22 0.00124 -0.00052 0.00229
O23 0.00166 -0.00072 0.00110
O24 -0.00146 0.00136 0.00172
O25 0.00055 -0.00014 0.00180
O26 0.00300 0.00050 0.00551
O27 0.00125 0.00010 0.00118
O28 -0.00001 -0.00011 0.00283
O29 0.00049 -0.00019 0.00488
O30 -0.00097 0.00117 0.00266
O31 0.00097 0.00003 0.00108
O32 -0.00105 0.00000 -0.00097
O33 0.00000 0.00103 0.00009
O34 0.00004 0.00011 0.00065
O35 0.00227 0.00089 -0.00310
O36 0.00342 -0.00029 -0.00405
Zn1 -0.01077 -0.00691 0.00888
Zn2 0.00089 0.00147 0.00126
Zn3 -0.02190 -0.00417 0.00593
Zn4 -0.00675 0.00855 -0.01048
Zn5 0.00016 0.00004 -0.00030
Zn6 -0.00018 0.00231 -0.00221
Zn7 0.00420 0.00093 -0.00726
Zn8 -0.00671 -0.00075 -0.00348
Ce1 0.00014 -0.00069 -0.00165
Ce2 0.00041 0.00080 -0.00146
Ce3 -0.00433 -0.00153 -0.00272
Ce4 0.00937 -0.00503 -0.00297
Ce5 -0.00144 -0.00059 0.00873
Ce6 0.00082 0.00159 -0.00108
Ce7 -0.00034 0.00038 -0.00309
Ce8 -0.00024 -0.00034 -0.00340
Ce9 0.00004 -0.00381 -0.00272
Ce10 -0.00465 -0.00085 -0.00095
Ce11 0.00491 0.00575 -0.00464
Ce12 0.00195 0.00478 -0.00690
Tl1 -0.00988 0.00627 0.00144
Tl2 0.00052 -0.00029 0.00411
Tl3 0.04211 0.00300 0.02010
Tl4 -0.00265 -0.00121 0.00953
Tl5 -0.00875 0.00410 -0.00038
Tl6 0.00144 -0.00281 -0.00097
Tl7 -0.00123 0.00145 0.00344
Tl8 0.00298 -0.00150 -0.00297

Tl3 moved by 0.00002 0.01500 0.00000
O1 -0.00003 0.00400 -0.00392
O2 0.00221 0.00008 -0.00344
O3 -0.00006 -0.00200 0.00178
O4 0.00080 -0.00002 -0.00043
O5 0.00158 -0.00002 -0.00114
O6 -0.00064 0.00036 -0.00172
O7 0.01100 0.00194 -0.00244
O8 0.00478 0.00310 0.00213
O9 0.00022 -0.00036 0.00149
O10 -0.00074 0.00103 -0.00004
O11 -0.00163 0.00062 0.00058
O12 0.00006 -0.00028 0.00043
O13 0.00007 0.00201 -0.00608
O14 0.00003 -0.00045 0.00120
O15 -0.00019 0.00013 -0.00043
O16 0.00002 -0.00110 0.00006
O17 0.00091 0.00042 -0.00232
O18 0.00504 -0.00232 0.00115
O19 0.00426 0.02154 0.00848
O20 0.00157 -0.00123 0.01007
O21 -0.00112 0.00072 -0.00075
O22 0.00121 -0.00054 0.00143
O23 0.00186 -0.00067 0.00009
O24 -0.00154 0.00137 0.00105
O25 0.00133 0.00041 0.00206
O26 0.00260 -0.00371 0.00340
O27 0.00121 0.00018 0.00017
O28 -0.00007 -0.00020 0.00203
O29 0.00053 0.00115 0.00464
O30 -0.00036 -0.00142 -0.00043
O31 0.00089 -0.00030 0.00075
O32 -0.00097 -0.00029 -0.00094
O33 0.00011 0.00101 -0.00089
O34 -0.00006 0.00009 -0.00018
O35 0.00232 -0.00078 -0.00073
O36 0.00068 -0.00236 0.00014
Zn1 -0.01094 -0.00685 0.00946
Zn2 0.00071 0.00162 0.00205
Zn3 -0.00975 0.00328 -0.00148
Zn4 -0.01171 0.00556 -0.00982
Zn5 0.00057 -0.00001 0.00042
Zn6 -0.00035 0.00214 -0.00166
Zn7 0.01828 0.01526 -0.00512
Zn8 -0.00394 0.00059 -0.00468
Ce1 -0.00062 -0.00052 -0.00015
Ce2 0.00024 0.00064 -0.00057
Ce3 -0.00444 -0.00148 -0.00110
Ce4 -0.00824 -0.02581 0.01403
Ce5 0.00544 -0.00269 0.00791
Ce6 0.00081 0.00157 0.00035
Ce7 -0.00018 -0.00027 -0.00168
Ce8 0.00060 0.00034 -0.00108
Ce9 0.00008 -0.00386 -0.00131
Ce10 -0.00246 0.00054 -0.00079
Ce11 0.00288 0.01346 -0.00612
Ce12 0.00191 0.00470 -0.00535
Tl1 -0.01320 0.00530 0.00079
Tl2 0.00109 0.00173 -0.00237
Tl3 -0.00237 -0.04830 -0.02308
Tl4 -0.00563 -0.00149 0.00858
Tl5 -0.00061 0.00248 -0.00051
Tl6 0.00190 -0.00286 0.00024
Tl7 -0.00082 0.00158 0.00331
Tl8 0.00286 0.01110 0.00262

Tl3 moved by -0.00002 -0.01500 0.00000
O1 -0.00077 0.00191 0.00122
O2 0.00445 0.00189 0.00081
O3 -0.00054 0.00033 0.00324
O4 0.00044 0.00001 0.00005
O5 0.00233 0.00028 0.00129
O6 -0.00064 0.00080 -0.00059
O7 0.01077 0.00168 -0.00134
O8 0.00209 0.00032 -0.00230
O9 0.00013 -0.00021 0.00228
O10 -0.00080 0.00089 0.00101
O11 -0.00221 0.00029 0.00287
O12 0.00006 -0.00122 0.00099
O13 -0.00653 -0.00548 -0.00237
O14 0.00010 0.00054 0.00248
O15 -0.00015 0.00010 0.00048
O16 -0.00001 -0.00111 0.00074
O17 0.00265 -0.00097 0.00140
O18 -0.00147 -0.00355 0.00110
O19 -0.02056 -0.01707 -0.01641
O20 0.00355 -0.00999 -0.00452
O21 -0.00083 0.00054 0.00022
O22 0.00130 -0.00060 0.00257
O23 0.00159 -0.00095 0.00153
O24 -0.00134 0.00132 0.00198
O25 0.00045 -0.00076 0.00164
O26 0.00170 0.00412 0.00346
O27 0.00125 0.00002 0.00145
O28 0.00000 -0.00003 0.00293
O29 0.00096 -0.00138 0.00320
O30 -0.00072 0.00282 0.00260
O31 0.00000 0.00026 0.00032
O32 -0.00021 0.00020 -0.00121
O33 0.00009 0.00104 0.00037
O34 -0.00004 0.00011 0.00104
O35 0.00446 0.00382 -0.00021
O36 0.00055 0.00324 -0.00573
Zn1 -0.01070 -0.00719 0.00855
Zn2 0.00090 0.00122 0.00107
Zn3 -0.02083 0.00224 0.00587
Zn4 0.01033 -0.00978 0.00889
Zn5 0.00018 0.00003 -0.00046
Zn6 -0.00009 0.00256 -0.00234
Zn7 0.00249 -0.00085 -0.00672
Zn8 0.00055 -0.00788 -0.00530
Ce1 -0.00019 -0.00144 -0.00255
Ce2 -0.00026 0.00143 -0.00197
Ce3 -0.00424 -0.00150 -0.00348
Ce4 0.00159 0.00712 -0.00757
Ce5 0.00429 0.00227 0.00440
Ce6 0.00092 0.00157 -0.00146
Ce7 0.00033 0.00092 -0.00301
Ce8 0.00013 -0.00088 -0.00398
Ce9 -0.00009 -0.00380 -0.00297
Ce10 -0.00229 -0.00357 -0.00112
Ce11 0.00149 -0.00170 0.00002
Ce12 0.00192 0.00486 -0.00739
Tl1 0.00719 -0.01001 -0.00614
Tl2 -0.00106 -0.00118 0.00520
Tl3 0.00664 0.04524 0.02127
Tl4 -0.00239 -0.00284 -0.00281
Tl5 0.00265 0.00976 -0.00097
Tl6 0.00121 -0.00263 -0.00095
Tl7 -0.00105 0.00075 0.00381
Tl8 -0.00173 -0.00804 -0.00634

Tl3 moved by 0.00243 0.00180 0.01469
O1 0.00452 -0.00289 0.00318
O2 -0.00127 -0.00192 0.00258
O3 0.00235 -0.00022 0.00134
O4 0.00095 -0.00011 -0.00267
O5 0.00182 0.00038 -0.00216
O6 -0.00069 0.00032 -0.00370
O7 0.01153 0.00243 -0.00527
O8 0.00248 0.00336 0.00206
O9 0.00029 -0.00020 -0.00076
O10 -0.00072 0.00088 -0.00222
O11 0.00000 0.00024 -0.00173
O12 -0.00005 -0.00004 -0.00073
O13 0.00495 -0.00108 -0.00038
O14 0.00007 -0.00053 0.00071
O15 -0.00020 0.00018 -0.00263
O16 0.00000 -0.00109 -0.00241
O17 -0.00156 -0.00019 -0.00500
O18 -0.00053 -0.00499 0.00420
O19 0.01296 0.02733 0.03302
O20 0.00413 0.00162 0.00507
O21 -0.00130 0.00083 -0.00300
O22 0.00142 -0.00089 -0.00095
O23 0.00191 -0.00083 -0.00212
O24 -0.00186 0.00147 -0.00134
O25 0.00219 0.00069 0.00093
O26 -0.00130 -0.00118 0.00402
O27 0.00118 0.00004 -0.00220
O28 -0.00008 -0.00009 -0.00031
O29 0.00108 0.00129 -0.00055
O30 -0.00028 -0.00186 -0.00365
O31 -0.00080 0.00005 -0.00136
O32 0.00061 -0.00002 -0.00262
O33 0.00014 0.00099 -0.00325
O34 -0.00007 0.00011 -0.00227
O35 0.00596 0.00390 0.00401
O36 -0.00063 -0.00183 0.00368
Zn1 -0.01090 -0.00685 0.01191
Zn2 0.00041 0.00168 0.00385
Zn3 -0.01935 -0.00172 -0.00651
Zn4 0.00856 -0.00963 -0.00827
Zn5 0.00025 -0.00024 0.00221
Zn6 -0.00034 0.00186 0.00022
Zn7 0.02104 0.01669 -0.01178
Zn8 -0.00149 -0.00125 -0.00584
Ce1 -0.00128 -0.00037 0.00400
Ce2 -0.00097 0.00049 0.00413
Ce3 -0.00497 -0.00142 0.00321
Ce4 -0.01180 -0.01180 0.04525
Ce5 0.00473 0.00075 0.00918
Ce6 0.00087 0.00157 0.00469
Ce7 0.00102 -0.00027 0.00348
Ce8 0.00131 0.00040 0.00325
Ce9 -0.00003 -0.00445 0.00318
Ce10 -0.00046 -0.00185 -0.00028
Ce11 -0.00107 0.00237 0.00232
Ce12 0.00182 0.00484 -0.00063
Tl1 -0.00647 0.00103 -0.01023
Tl2 -0.00377 -0.00308 -0.00071
Tl3 -0.02490 -0.02858 -0.08175
Tl4 -0.00866 0.00007 0.00905
Tl5 0.00301 0.00545 -0.00171
Tl6 0.00215 -0.00277 0.00303
Tl7 -0.00088 0.00123 0.00411
Tl8 0.00297 0.00948 -0.00079

Tl3 moved by -0.00243 -0.00180 -0.01469
O1 -0.00522 0.00872 -0.00583
O2 0.00797 0.00393 -0.00525
O3 -0.00290 -0.00142 0.00371
O4 0.00029 0.00010 0.00229
O5 0.00212 -0.00013 0.00237
O6 -0.00060 0.00083 0.00140
O7 0.01023 0.00118 0.00150
O8 0.00439 0.00001 -0.00227
O9 0.00005 -0.00037 0.00452
O10 -0.00082 0.00104 0.00319
O11 -0.00387 0.00068 0.00520
O12 0.00018 -0.00147 0.00215
O13 -0.01143 -0.00242 -0.00823
O14 0.00006 0.00063 0.00295
O15 -0.00014 0.00006 0.00268
O16 0.00001 -0.00113 0.00321
O17 0.00515 -0.00036 0.00410
O18 0.00407 -0.00090 -0.00193
O19 -0.03033 -0.02464 -0.04274
O20 0.00096 -0.01286 0.00015
O21 -0.00066 0.00044 0.00247
O22 0.00109 -0.00027 0.00494
O23 0.00155 -0.00080 0.00374
O24 -0.00103 0.00121 0.00435
O25 -0.00041 -0.00103 0.00278
O26 0.00561 0.00161 0.00281
O27 0.00128 0.00016 0.00383
O28 0.00001 -0.00014 0.00527
O29 0.00041 -0.00155 0.00840
O30 -0.00081 0.00330 0.00583
O31 0.00168 -0.00009 0.00243
O32 -0.00180 -0.00007 0.00045
O33 0.00006 0.00106 0.00272
O34 -0.00003 0.00009 0.00313
O35 0.00081 -0.00087 -0.00501
O36 0.00189 0.00274 -0.00923
Zn1 -0.01075 -0.00719 0.00611
Zn2 0.00121 0.00116 -0.00075
Zn3 -0.01136 0.00729 0.01108
Zn4 -0.00977 0.00540 0.00766
Zn5 0.00048 0.00026 -0.00226
Zn6 -0.00011 0.00284 -0.00423
Zn7 -0.00029 -0.00235 0.00003
Zn8 -0.00188 -0.00610 -0.00419
Ce1 0.00049 -0.00162 -0.00670
Ce2 0.00096 0.00158 -0.00666
Ce3 -0.00370 -0.00156 -0.00780
Ce4 0.00525 -0.00689 -0.03983
Ce5 0.00501 -0.00117 0.00311
Ce6 0.00087 0.00157 -0.00580
Ce7 -0.00088 0.00093 -0.00817
Ce8 -0.00059 -0.00096 -0.00831
Ce9 0.00003 -0.00322 -0.00745
Ce10 -0.00431 -0.00119 -0.00160
Ce11 0.00546 0.00937 -0.00837
Ce12 0.00201 0.00473 -0.01211
Tl1 0.00016 -0.00558 0.00508
Tl2 0.00380 0.00362 0.00339
Tl3 0.03034 0.02751 0.08283
Tl4 0.00055 -0.00432 -0.00329
Tl5 -0.00093 0.00684 0.00020
Tl6 0.00097 -0.00272 -0.00371
Tl7 -0.00100 0.00109 0.00300
Tl8 -0.00192 -0.00675 -0.00324

Tl4 moved by 0.01500 0.00000 0.00004
O1 0.00592 0.00129 0.00411
O2 0.00252 0.00079 -0.00060
O3 0.01096 -0.00026 0.00393
O4 0.00096 0.00006 0.00278
O5 -0.00341 -0.00127 0.00080
O6 0.00158 -0.00183 -0.00328
O7 0.00826 0.00233 0.00401
O8 0.00303 0.00185 -0.00102
O9 0.00068 -0.00025 0.00217
O10 -0.00008 0.00090 0.00086
O11 -0.00196 0.00047 0.00195
O12 0.00010 -0.00082 0.00063
O13 -0.00405 -0.00214 -0.00405
O14 0.00015 0.00012 0.00192
O15 -0.00011 0.00010 -0.00049
O16 -0.00021 -0.00088 0.00095
O17 0.00185 -0.00034 -0.00031
O18 -0.00319 -0.00077 0.00047
O19 -0.00679 0.00318 -0.00140
O20 0.00339 -0.00613 0.00274
O21 -0.00213 0.00084 -0.00161
O22 -0.00062 -0.00064 -0.00069
O23 0.00503 0.00108 -0.00006
O24 -0.00558 0.00053 0.00276
O25 0.03245 0.00992 -0.00246
O26 0.00243 0.00063 0.00293
O27 0.00078 0.00013 0.00068
O28 -0.00045 -0.00015 0.00237
O29 0.00069 -0.00021 0.00406
O30 -0.00059 0.00087 0.00126
O31 0.00045 0.00000 0.00048
O32 -0.00060 -0.00003 -0.00104
O33 0.00010 0.00093 0.00018
O34 -0.00006 0.00011 0.00010
O35 0.00328 0.00157 -0.00065
O36 0.00141 0.00200 -0.00373
Zn1 -0.01355 -0.01156 0.00082
Zn2 0.00345 0.00508 0.00504
Zn3 -0.01465 0.00256 0.00253
Zn4 -0.00122 -0.00268 0.00205
Zn5 0.02321 -0.00872 -0.00735
Zn6 -0.00158 0.00946 -0.01472
Zn7 0.00979 0.00698 -0.00505
Zn8 0.00437 -0.01026 0.00661
Ce1 -0.00065 -0.00099 -0.00162
Ce2 -0.00030 0.00103 -0.00155
Ce3 -0.00611 -0.00210 0.00028
Ce4 -0.00292 -0.00876 0.00226
Ce5 0.00491 0.00044 0.00633
Ce6 -0.00042 0.00209 -0.00007
Ce7 0.00035 0.00039 -0.00234
Ce8 0.00059 -0.00034 -0.00263
Ce9 0.00215 -0.00351 -0.00305
Ce10 -0.00229 -0.00207 -0.00079
Ce11 0.00213 0.00575 -0.00312
Ce12 0.00523 0.00578 -0.00876
Tl1 -0.00248 -0.00227 -0.00227
Tl2 -0.00494 -0.00165 0.00187
Tl3 0.00050 -0.00304 -0.00577
Tl4 -0.10047 -0.00444 -0.00098
Tl5 0.00930 0.01251 0.01211
Tl6 0.01355 -0.01272 0.00932
Tl7 0.00297 0.00134 0.00305
Tl8 0.01287 0.00759 -0.01283

Tl4 moved by -0.01500 0.00000 -0.00004
O1 -0.00655 0.00447 -0.00716
O2 0.00415 0.00120 -0.00206
O3 -0.01229 -0.00065 0.00109
O4 0.00026 -0.00005 -0.00317
O5 0.00732 0.00147 -0.00058
O6 -0.00283 0.00301 0.00102
O7 0.01348 0.00127 -0.00784
O8 0.00380 0.00154 0.00079
O9 -0.00035 -0.00032 0.00159
O10 -0.00147 0.00103 0.00010
O11 -0.00189 0.00045 0.00151
O12 0.00003 -0.00068 0.00077
O13 -0.00247 -0.00132 -0.00432
O14 -0.00002 -0.00003 0.00174
O15 -0.00023 0.00013 0.00054
O16 0.00022 -0.00134 -0.00017
O17 0.00172 -0.00021 -0.00062
O18 0.00670 -0.00516 0.00178
O19 -0.00905 0.00165 -0.00550
O20 0.00180 -0.00529 0.00300
O21 0.00019 0.00045 0.00104
O22 0.00316 -0.00052 0.00464
O23 -0.00156 -0.00274 0.00171
O24 0.00267 0.00217 0.00021
O25 -0.03341 -0.01165 0.00669
O26 0.00187 -0.00020 0.00388
O27 0.00169 0.00007 0.00093
O28 0.00038 -0.00008 0.00258
O29 0.00080 -0.00003 0.00376
O30 -0.00049 0.00055 0.00090
O31 0.00043 -0.00004 0.00058
O32 -0.00058 -0.00006 -0.00113
O33 0.00009 0.00113 -0.00072
O34 -0.00003 0.00010 0.00076
O35 0.00350 0.00147 -0.00031
O36 -0.00019 -0.00110 -0.00182
Zn1 -0.00800 -0.00247 0.01721
Zn2 -0.00189 -0.00218 -0.00186
Zn3 -0.01599 0.00302 0.00190
Zn4 0.00004 -0.00161 -0.00274
Zn5 -0.02290 0.00886 0.00750
Zn6 0.00119 -0.00482 0.01082
Zn7 0.01107 0.00746 -0.00674
Zn8 -0.00769 0.00301 -0.01674
Ce1 -0.00014 -0.00099 -0.00107
Ce2 0.00029 0.00104 -0.00097
Ce3 -0.00260 -0.00088 -0.00489
Ce4 -0.00375 -0.00991 0.00409
Ce5 0.00485 -0.00085 0.00599
Ce6 0.00214 0.00104 -0.00104
Ce7 -0.00021 0.00027 -0.00233
Ce8 0.00013 -0.00021 -0.00241
Ce9 -0.00214 -0.00417 -0.00118
Ce10 -0.00246 -0.00096 -0.00108
Ce11 0.00223 0.00597 -0.00289
Ce12 -0.00140 0.00379 -0.00392
Tl1 -0.00379 -0.00231 -0.00298
Tl2 0.00501 0.00216 0.00088
Tl3 0.00315 0.00016 0.00276
Tl4 0.09616 0.00080 0.00646
Tl5 -0.00729 -0.00034 -0.01379
Tl6 -0.01029 0.00698 -0.00980
Tl7 -0.00482 0.00101 0.00405
Tl8 -0.01177 -0.00468 0.00862

Tl4 moved by 0.00002 0.01500 0.00000
O1 -0.00056 0.00574 -0.00033
O2 0.00353 0.00081 -0.00125
O3 -0.00734 0.00616 0.00081
O4 0.00064 -0.00284 -0.00124
O5 0.00472 0.00198 0.00015
O6 -0.00196 0.00215 -0.00242
O7 0.01207 0.00450 -0.00311
O8 0.00367 0.00191 0.00027
O9 0.00003 -0.00038 0.00193
O10 -0.00098 0.00110 0.00061
O11 -0.00192 0.00050 0.00181
O12 0.00007 -0.00075 0.00079
O13 -0.00341 -0.00158 -0.00439
O14 0.00006 0.00003 0.00198
O15 -0.00015 0.00010 -0.00014
O16 0.00000 -0.00110 0.00035
O17 0.00178 -0.00024 -0.00036
O18 0.00204 -0.00117 0.00241
O19 -0.00813 0.00214 -0.00337
O20 0.00236 -0.00560 0.00308
O21 -0.00091 0.00016 -0.00099
O22 0.00185 0.00040 0.00241
O23 0.00319 -0.00106 0.00366
O24 -0.00310 0.00092 0.00287
O25 0.01292 0.00998 -0.00265
O26 0.00206 0.00025 0.00372
O27 0.00136 0.00019 0.00097
O28 0.00009 -0.00021 0.00254
O29 0.00074 -0.00010 0.00399
O30 -0.00054 0.00068 0.00119
O31 0.00044 -0.00006 0.00067
O32 -0.00060 -0.00009 -0.00098
O33 0.00013 0.00101 -0.00017
O34 -0.00001 0.00002 0.00105
O35 0.00345 0.00135 -0.00047
O36 -0.00023 -0.00132 -0.00159
Zn1 -0.01406 -0.00178 0.02085
Zn2 0.00221 0.00160 0.00294
Zn3 -0.01535 0.00247 0.00174
Zn4 -0.00040 -0.00182 -0.00133
Zn5 -0.00313 -0.00961 0.00119
Zn6 0.00412 0.00865 -0.01097
Zn7 0.01051 0.00749 -0.00668
Zn8 -0.00848 -0.00196 -0.01594
Ce1 -0.00027 -0.00096 -0.00167
Ce2 -0.00002 0.00102 -0.00135
Ce3 -0.00458 -0.00497 -0.00333
Ce4 -0.00323 -0.00943 0.00305
Ce5 0.00478 -0.00034 0.00611
Ce6 0.00074 0.00445 -0.00062
Ce7 0.00008 0.00029 -0.00247
Ce8 0.00023 -0.00023 -0.00283
Ce9 -0.00004 -0.00297 -0.00203
Ce10 -0.00247 -0.00140 -0.00127
Ce11 0.00232 0.00593 -0.00325
Ce12 0.00148 0.00373 -0.00643
Tl1 -0.00336 -0.00184 -0.00261
Tl2 0.00367 0.01045 0.00088
Tl3 0.00091 -0.00075 0.00080
Tl4 -0.00615 -0.05280 0.01436
Tl5 0.00558 0.00699 0.00683
Tl6 -0.00698 0.00213 -0.00490
Tl7 -0.00382 0.00518 0.00391
Tl8 0.00834 0.00475 -0.00862

Tl4 moved by -0.00002 -0.01500 0.00000
O1 -0.00004 0.00006 -0.00240
O2 0.00314 0.00118 -0.00140
O3 0.00599 -0.00702 0.00419
O4 0.00062 0.00282 0.00082
O5 -0.00075 -0.00171 0.00004
O6 0.00065 -0.00095 0.00013
O7 0.00971 -0.00085 -0.00070
O8 0.00316 0.00148 -0.00049
O9 0.00032 -0.00019 0.00183
O10 -0.00056 0.00082 0.00036
O11 -0.00192 0.00042 0.00165
O12 0.00006 -0.00076 0.00062
O13 -0.00310 -0.00187 -0.00399
O14 0.00007 0.00007 0.00169
O15 -0.00019 0.00013 0.00018
O16 0.00000 -0.00111 0.00045
O17 0.00178 -0.00031 -0.00056
O18 0.00145 -0.00474 -0.00015
O19 -0.00773 0.00267 -0.00357
O20 0.00283 -0.00582 0.00265
O21 -0.00104 0.00108 0.00048
O22 0.00065 -0.00154 0.00158
O23 0.00025 -0.00057 -0.00204
O24 0.00025 0.00176 0.00019
O25 -0.01174 -0.01042 0.00649
O26 0.00224 0.00018 0.00310
O27 0.00110 0.00000 0.00064
O28 -0.00017 -0.00001 0.00241
O29 0.00075 -0.00014 0.00383
O30 -0.00054 0.00073 0.00098
O31 0.00044 0.00001 0.00040
O32 -0.00059 0.00000 -0.00119
O33 0.00007 0.00105 -0.00036
O34 -0.00009 0.00019 -0.00020
O35 0.00333 0.00170 -0.00049
O36 0.00151 0.00220 -0.00389
Zn1 -0.00768 -0.01219 -0.00260
Zn2 -0.00056 0.00125 0.00020
Zn3 -0.01530 0.00310 0.00268
Zn4 -0.00077 -0.00247 0.00062
Zn5 0.00390 0.00952 -0.00124
Zn6 -0.00466 -0.00394 0.00703
Zn7 0.01037 0.00696 -0.00514
Zn8 0.00506 -0.00543 0.00580
Ce1 -0.00053 -0.00101 -0.00102
Ce2 -0.00001 0.00105 -0.00117
Ce3 -0.00409 0.00199 -0.00122
Ce4 -0.00345 -0.00926 0.00331
Ce5 0.00499 -0.00008 0.00621
Ce6 0.00101 -0.00131 -0.00046
Ce7 0.00007 0.00037 -0.00220
Ce8 0.00050 -0.00031 -0.00221
Ce9 0.00001 -0.00469 -0.00223
Ce10 -0.00228 -0.00163 -0.00061
Ce11 0.00204 0.00579 -0.00277
Ce12 0.00234 0.00582 -0.00630
Tl1 -0.00292 -0.00273 -0.00265
Tl2 -0.00365 -0.00982 0.00176
Tl3 0.00281 -0.00210 -0.00382
Tl4 -0.00064 0.04764 -0.00889
Tl5 -0.00351 0.00535 -0.00830
Tl6 0.01028 -0.00765 0.00428
Tl7 0.00191 -0.00281 0.00321
Tl8 -0.00716 -0.00205 0.00455

Tl4 moved by 0.00243 0.00180 0.01469
O1 0.00725 0.00028 0.01337
O2 0.00296 0.00118 -0.00184
O3 -0.00139 0.00140 0.00918
O4 0.00162 -0.00002 0.00051
O5 0.00181 -0.00168 0.00300
O6 -0.00115 -0.00148 -0.00295
O7 0.01286 0.00156 -0.00172
O8 0.00130 0.00132 -0.00405
O9 0.00080 -0.00020 0.00034
O10 -0.00012 0.00087 -0.00149
O11 -0.00196 0.00032 -0.00009
O12 0.00003 -0.00077 -0.00128
O13 -0.00310 -0.00235 -0.00520
O14 0.00013 0.00022 0.00014
O15 -0.00016 -0.00005 -0.00236
O16 -0.00002 -0.00131 -0.00104
O17 0.00169 -0.00035 -0.00223
O18 -0.00148 -0.00189 0.00061
O19 -0.00727 0.00237 -0.00489
O20 0.00465 -0.00590 -0.00044
O21 -0.00227 0.00038 -0.00047
O22 -0.00037 -0.00069 0.00130
O23 0.00110 0.00178 -0.00204
O24 -0.00212 0.00174 0.00129
O25 0.00485 -0.00016 0.00814
O26 0.00247 0.00147 0.00081
O27 0.00074 0.00005 -0.00121
O28 -0.00052 -0.00007 0.00084
O29 0.00079 -0.00023 0.00190
O30 -0.00058 0.00081 -0.00061
O31 0.00043 -0.00005 -0.00139
O32 -0.00055 0.00008 -0.00286
O33 0.00009 0.00118 -0.00169
O34 -0.00007 0.00033 -0.00206
O35 0.00328 0.00154 -0.00180
O36 0.00142 0.00310 -0.00137
Zn1 -0.01583 -0.00049 0.00956
Zn2 0.00465 0.00413 0.00138
Zn3 -0.01450 0.00282 0.00344
Zn4 -0.00180 -0.00397 0.00918
Zn5 -0.00068 0.00042 -0.00378
Zn6 -0.00583 -0.00225 -0.00140
Zn7 0.01050 0.00693 -0.00516
Zn8 0.01019 -0.01557 -0.00215
Ce1 -0.00067 -0.00113 0.00225
Ce2 -0.00032 0.00118 0.00239
Ce3 -0.00360 -0.00111 0.00713
Ce4 -0.00364 -0.00852 0.00678
Ce5 0.00495 0.00100 0.00950
Ce6 0.00097 0.00127 0.00364
Ce7 0.00038 0.00060 0.00137
Ce8 0.00061 -0.00049 0.00106
Ce9 0.00023 -0.00402 -0.00025
Ce10 -0.00191 -0.00264 0.00268
Ce11 0.00143 0.00491 0.00059
Ce12 0.00217 0.00442 -0.00321
Tl1 -0.00283 -0.00245 -0.00184
Tl2 -0.00119 -0.00010 -0.00107
Tl3 -0.00489 0.00389 0.00458
Tl4 -0.02347 0.00270 -0.04579
Tl5 0.01262 0.01496 0.00173
Tl6 0.01090 -0.00991 0.00206
Tl7 0.00007 0.00170 0.00260
Tl8 -0.00566 -0.00318 -0.00353

Tl4 moved by -0.00243 -0.00180 -0.01469
O1 -0.00845 0.00568 -0.01797
O2 0.00371 0.00081 -0.00084
O3 0.00077 -0.00295 -0.00424
O4 -0.00037 0.00000 -0.00088
O5 0.00208 0.00195 -0.00283
O6 -0.00014 0.00265 0.00070
O7 0.00891 0.00206 -0.00200
O8 0.00557 0.00208 0.00388
O9 -0.00045 -0.00037 0.00343
O10 -0.00141 0.00106 0.00246
O11 -0.00188 0.00060 0.00356
O12 0.00010 -0.00073 0.00271
O13 -0.00341 -0.00110 -0.00319
O14 0.00000 -0.00012 0.00353
O15 -0.00017 0.00028 0.00240
O16 0.00003 -0.00091 0.00184
O17 0.00187 -0.00020 0.00131
O18 0.00505 -0.00404 0.00162
O19 -0.00860 0.00245 -0.00206
O20 0.00049 -0.00551 0.00622
O21 0.00031 0.00088 -0.00005
O22 0.00286 -0.00045 0.00271
O23 0.00236 -0.00340 0.00371
O24 -0.00078 0.00095 0.00176
O25 -0.00305 -0.00016 -0.00449
O26 0.00182 -0.00107 0.00604
O27 0.00171 0.00015 0.00283
O28 0.00044 -0.00016 0.00412
O29 0.00070 0.00000 0.00594
O30 -0.00051 0.00060 0.00278
O31 0.00045 0.00001 0.00246
O32 -0.00064 -0.00017 0.00070
O33 0.00010 0.00088 0.00117
O34 -0.00003 -0.00012 0.00291
O35 0.00351 0.00150 0.00083
O36 -0.00019 -0.00226 -0.00422
Zn1 -0.00589 -0.01350 0.00839
Zn2 -0.00296 -0.00124 0.00172
Zn3 -0.01617 0.00275 0.00100
Zn4 0.00065 -0.00028 -0.01010
Zn5 0.00157 -0.00048 0.00364
Zn6 0.00533 0.00698 -0.00274
Zn7 0.01036 0.00753 -0.00663
Zn8 -0.01380 0.00851 -0.00781
Ce1 -0.00013 -0.00084 -0.00495
Ce2 0.00030 0.00089 -0.00493
Ce3 -0.00505 -0.00188 -0.01158
Ce4 -0.00304 -0.01018 -0.00044
Ce5 0.00481 -0.00144 0.00280
Ce6 0.00076 0.00187 -0.00473
Ce7 -0.00022 0.00006 -0.00606
Ce8 0.00012 -0.00006 -0.00612
Ce9 -0.00022 -0.00364 -0.00404
Ce10 -0.00285 -0.00037 -0.00458
Ce11 0.00294 0.00683 -0.00663
Ce12 0.00167 0.00514 -0.00955
Tl1 -0.00344 -0.00213 -0.00341
Tl2 0.00123 0.00061 0.00386
Tl3 0.00880 -0.00692 -0.00772
Tl4 0.01605 -0.00718 0.05367
Tl5 -0.01079 -0.00287 -0.00316
Tl6 -0.00766 0.00432 -0.00283
Tl7 -0.00192 0.00061 0.00451
Tl8 0.00677 0.00593 -0.00034

Tl5 moved by 0.01500 0.00000 0.00004
O1 0.01674 0.01861 -0.00429
O2 0.00388 0.00026 -0.00205
O3 0.00167 -0.00213 0.00161
O4 0.00089 -0.00002 -0.00020
O5 0.00093 -0.00015 0.00033
O6 -0.00084 0.00022 -0.00158
O7 0.01120 0.00168 -0.00221
O8 0.00603 0.00210 0.00096
O9 0.00020 -0.00029 0.00184
O10 -0.00078 0.00097 0.00040
O11 -0.00197 0.00045 0.00144
O12 0.00009 -0.00067 0.00068
O13 -0.00374 -0.00206 -0.00558
O14 0.00011 -0.00005 0.00164
O15 -0.00016 0.00012 -0.00005
O16 0.00001 -0.00113 0.00037
O17 0.00183 -0.00024 -0.00051
O18 0.00641 -0.00946 0.00179
O19 -0.00880 0.00202 -0.00428
O20 0.00080 -0.00527 0.00434
O21 -0.00109 0.00063 0.00013
O22 0.00111 -0.00036 0.00229
O23 0.00134 -0.00042 0.00058
O24 -0.00105 0.00146 0.00113
O25 0.00365 0.00108 0.00691
O26 0.00209 -0.00068 0.00502
O27 0.00123 0.00011 0.00079
O28 -0.00006 -0.00012 0.00252
O29 0.00070 0.00000 0.00399
O30 -0.00061 0.00052 0.00111
O31 0.00053 -0.00001 0.00071
O32 -0.00066 -0.00010 -0.00115
O33 0.00008 0.00104 -0.00031
O34 -0.00003 0.00010 0.00036
O35 0.00281 0.00287 -0.00156
O36 0.00264 -0.00574 -0.00385
Zn1 -0.01103 -0.00669 0.00937
Zn2 0.00137 0.00163 0.00113
Zn3 -0.01434 -0.00023 0.01063
Zn4 0.00112 0.00057 -0.00898
Zn5 -0.00155 -0.00030 -0.00208
Zn6 -0.00020 0.00186 -0.00123
Zn7 0.01026 0.00701 -0.00664
Zn8 -0.01103 0.00351 -0.00467
Ce1 -0.00035 -0.00092 -0.00118
Ce2 0.00001 0.00098 -0.00113
Ce3 -0.00417 -0.00159 -0.00196
Ce4 -0.00231 -0.00977 0.00347
Ce5 0.00364 -0.00088 0.00724
Ce6 0.00105 0.00166 -0.00049
Ce7 0.00005 0.00026 -0.00236
Ce8 0.00030 -0.00021 -0.00249
Ce9 -0.00021 -0.00394 -0.00224
Ce10 -0.00342 -0.00096 -0.00083
Ce11 0.00342 0.00616 -0.00350
Ce12 0.00172 0.00475 -0.00620
Tl1 -0.00036 0.00464 0.00213
Tl2 0.00191 -0.00207 0.00290
Tl3 0.01164 -0.00310 -0.00097
Tl4 0.00432 0.00243 0.01298
Tl5 -0.04610 -0.01094 -0.01472
Tl6 0.00214 -0.00303 -0.00070
Tl7 -0.00126 0.00472 0.00165
Tl8 0.00619 -0.00107 -0.00234

Tl5 moved by -0.01500 0.00000 -0.00004
O1 -0.01632 -0.01165 0.00123
O2 0.00278 0.00175 -0.00061
O3 -0.00222 0.00051 0.00339
O4 0.00036 0.00001 -0.00018
O5 0.00298 0.00039 -0.00015
O6 -0.00045 0.00094 -0.00072
O7 0.01056 0.00195 -0.00154
O8 0.00083 0.00130 -0.00114
O9 0.00015 -0.00028 0.00194
O10 -0.00076 0.00095 0.00059
O11 -0.00187 0.00047 0.00205
O12 0.00003 -0.00084 0.00075
O13 -0.00277 -0.00138 -0.00275
O14 0.00002 0.00015 0.00204
O15 -0.00018 0.00012 0.00011
O16 0.00000 -0.00108 0.00044
O17 0.00173 -0.00031 -0.00039
O18 -0.00288 0.00377 0.00036
O19 -0.00702 0.00282 -0.00263
O20 0.00438 -0.00617 0.00143
O21 -0.00087 0.00064 -0.00065
O22 0.00139 -0.00079 0.00171
O23 0.00214 -0.00121 0.00106
O24 -0.00185 0.00122 0.00192
O25 -0.00190 -0.00142 -0.00317
O26 0.00221 0.00109 0.00181
O27 0.00123 0.00009 0.00084
O28 -0.00002 -0.00011 0.00246
O29 0.00079 -0.00024 0.00386
O30 -0.00048 0.00089 0.00107
O31 0.00035 -0.00003 0.00037
O32 -0.00052 0.00001 -0.00100
O33 0.00012 0.00101 -0.00020
O34 -0.00006 0.00010 0.00051
O35 0.00398 0.00016 0.00061
O36 -0.00141 0.00648 -0.00174
Zn1 -0.01062 -0.00735 0.00866
Zn2 0.00025 0.00121 0.00197
Zn3 -0.01628 0.00587 -0.00626
Zn4 -0.00225 -0.00479 0.00815
Zn5 0.00232 0.00024 0.00200
Zn6 -0.00027 0.00288 -0.00284
Zn7 0.01058 0.00743 -0.00512
Zn8 0.00760 -0.01082 -0.00531
Ce1 -0.00046 -0.00106 -0.00155
Ce2 -0.00003 0.00109 -0.00143
Ce3 -0.00450 -0.00139 -0.00265
Ce4 -0.00438 -0.00892 0.00283
Ce5 0.00615 0.00044 0.00504
Ce6 0.00069 0.00149 -0.00064
Ce7 0.00010 0.00039 -0.00236
Ce8 0.00043 -0.00033 -0.00259
Ce9 0.00021 -0.00372 -0.00206
Ce10 -0.00133 -0.00206 -0.00107
Ce11 0.00094 0.00558 -0.00254
Ce12 0.00211 0.00481 -0.00658
Tl1 -0.00586 -0.00934 -0.00745
Tl2 -0.00188 0.00257 -0.00016
Tl3 -0.00800 0.00018 -0.00214
Tl4 -0.01228 -0.00667 -0.00708
Tl5 0.04711 0.02187 0.01371
Tl6 0.00099 -0.00246 0.00001
Tl7 -0.00058 -0.00235 0.00547
Tl8 -0.00518 0.00380 -0.00158

Tl5 moved by 0.00002 0.01500 0.00000
O1 0.00807 0.01907 -0.00392
O2 0.00285 0.00053 -0.00368
O3 -0.00081 -0.00508 -0.00001
O4 0.00113 0.00004 0.00012
O5 0.00110 -0.00402 -0.00158
O6 -0.00084 0.00018 -0.00141
O7 0.01079 0.00193 -0.00210
O8 0.00390 0.00310 0.00364
O9 0.00019 -0.00033 0.00209
O10 -0.00077 0.00101 0.00059
O11 -0.00187 0.00052 0.00174
O12 0.00012 -0.00072 0.00121
O13 -0.00394 0.00035 -0.00498
O14 0.00006 -0.00006 0.00168
O15 -0.00019 0.00009 0.00019
O16 0.00003 -0.00115 0.00059
O17 0.00165 -0.00011 -0.00039
O18 0.00122 0.01441 -0.00008
O19 -0.00672 0.00319 -0.00474
O20 0.00140 -0.00484 0.00464
O21 -0.00128 0.00054 0.00041
O22 0.00115 -0.00019 0.00244
O23 0.00130 -0.00036 0.00047
O24 -0.00107 0.00153 0.00140
O25 0.00177 0.00732 0.00890
O26 0.00230 -0.00182 0.00340
O27 0.00122 0.00013 0.00096
O28 -0.00006 -0.00014 0.00273
O29 0.00074 0.00007 0.00416
O30 -0.00052 0.00040 0.00112
O31 0.00047 -0.00009 0.00079
O32 -0.00063 -0.00008 -0.00078
O33 0.00010 0.00106 -0.00014
O34 -0.00005 0.00013 0.00050
O35 0.00402 -0.00201 0.00073
O36 0.00025 -0.00563 -0.00207
Zn1 -0.01103 -0.00653 0.00943
Zn2 0.00114 0.00183 0.00153
Zn3 -0.01985 0.00220 -0.01088
Zn4 0.00249 0.00033 -0.00817
Zn5 -0.00119 0.00209 0.00595
Zn6 -0.00046 0.00173 -0.00134
Zn7 0.00756 0.00958 -0.00128
Zn8 0.00648 0.02854 -0.00210
Ce1 -0.00036 -0.00091 -0.00157
Ce2 -0.00009 0.00098 -0.00166
Ce3 -0.00412 -0.00150 -0.00228
Ce4 -0.00349 -0.01074 0.00354
Ce5 0.00457 -0.00334 0.00682
Ce6 0.00105 0.00153 -0.00094
Ce7 0.00015 0.00028 -0.00282
Ce8 0.00033 -0.00023 -0.00275
Ce9 -0.00017 -0.00393 -0.00278
Ce10 -0.00229 0.00096 -0.00174
Ce11 0.00198 0.00674 -0.00384
Ce12 0.00175 0.00472 -0.00655
Tl1 0.00530 0.00986 0.00733
Tl2 -0.00599 0.00495 -0.00326
Tl3 0.00390 -0.00508 -0.00208
Tl4 0.00240 -0.00139 0.01084
Tl5 -0.01555 -0.08376 -0.00581
Tl6 0.00203 -0.00344 -0.00090
Tl7 0.00220 0.01149 -0.00189
Tl8 -0.00579 0.00391 0.00070

Tl5 moved by -0.00002 -0.01500 0.00000
O1 -0.00765 -0.01239 0.00090
O2 0.00381 0.00144 0.00107
O3 0.00020 0.00349 0.00494
O4 0.00011 -0.00007 -0.00053
O5 0.00287 0.00435 0.00175
O6 -0.00045 0.00098 -0.00090
O7 0.01096 0.00172 -0.00166
O8 0.00295 0.00034 -0.00384
O9 0.00016 -0.00024 0.00168
O10 -0.00076 0.00092 0.00040
O11 -0.00197 0.00040 0.00173
O12 0.00001 -0.00079 0.00022
O13 -0.00257 -0.00382 -0.00341
O14 0.00007 0.00015 0.00201
O15 -0.00015 0.00015 -0.00014
O16 -0.00002 -0.00106 0.00022
O17 0.00191 -0.00045 -0.00052
O18 0.00150 -0.01855 0.00195
O19 -0.00913 0.00158 -0.00220
O20 0.00378 -0.00657 0.00110
O21 -0.00067 0.00071 -0.00095
O22 0.00136 -0.00095 0.00155
O23 0.00219 -0.00128 0.00119
O24 -0.00185 0.00114 0.00167
O25 0.00009 -0.00769 -0.00491
O26 0.00198 0.00226 0.00345
O27 0.00124 0.00007 0.00067
O28 -0.00002 -0.00009 0.00224
O29 0.00075 -0.00030 0.00368
O30 -0.00056 0.00100 0.00106
O31 0.00041 0.00005 0.00029
O32 -0.00055 -0.00001 -0.00136
O33 0.00010 0.00099 -0.00037
O34 -0.00004 0.00007 0.00037
O35 0.00277 0.00507 -0.00163
O36 0.00096 0.00646 -0.00352
Zn1 -0.01062 -0.00753 0.00863
Zn2 0.00046 0.00101 0.00160
Zn3 -0.01085 0.00330 0.01517
Zn4 -0.00360 -0.00461 0.00739
Zn5 0.00195 -0.00221 -0.00596
Zn6 0.00000 0.00306 -0.00276
Zn7 0.01338 0.00488 -0.01063
Zn8 -0.00965 -0.03525 -0.00781
Ce1 -0.00044 -0.00106 -0.00116
Ce2 0.00007 0.00109 -0.00090
Ce3 -0.00456 -0.00150 -0.00233
Ce4 -0.00319 -0.00794 0.00279
Ce5 0.00519 0.00294 0.00547
Ce6 0.00069 0.00163 -0.00018
Ce7 0.00000 0.00037 -0.00189
Ce8 0.00040 -0.00031 -0.00233
Ce9 0.00017 -0.00372 -0.00150
Ce10 -0.00244 -0.00401 -0.00019
Ce11 0.00236 0.00498 -0.00222
Ce12 0.00209 0.00484 -0.00622
Tl1 -0.01181 -0.01463 -0.01286
Tl2 0.00619 -0.00441 0.00612
Tl3 -0.00018 0.00221 -0.00088
Tl4 -0.01043 -0.00303 -0.00508
Tl5 0.01736 0.09315 0.00489
Tl6 0.00110 -0.00204 0.00019
Tl7 -0.00417 -0.00928 0.00917
Tl8 0.00673 -0.00116 -0.00461

Tl5 moved by 0.00243 0.00180 0.01469
O1 0.00326 0.00749 0.00550
O2 0.00293 -0.00034 -0.00182
O3 -0.00107 -0.00425 0.00427
O4 0.00091 0.00131 -0.00162
O5 0.00263 -0.00336 0.00051
O6 -0.00088 0.00034 -0.00178
O7 0.01154 0.00044 -0.00566
O8 0.00375 0.00378 -0.00352
O9 0.00009 -0.00021 0.00026
O10 -0.00094 0.00088 -0.00130
O11 -0.00230 0.00027 -0.00039
O12 -0.00003 -0.00052 -0.00140
O13 -0.00467 -0.00256 -0.00632
O14 0.00016 -0.00002 0.00005
O15 -0.00017 0.00009 -0.00147
O16 0.00005 -0.00125 -0.00132
O17 0.00206 -0.00037 -0.00223
O18 0.00073 -0.00221 0.00621
O19 -0.00660 0.00213 -0.00421
O20 0.00244 -0.00512 0.00288
O21 -0.00126 0.00103 -0.00050
O22 0.00168 -0.00081 0.00137
O23 0.00000 -0.00063 -0.00232
O24 0.00062 0.00213 -0.00196
O25 0.00018 0.00652 0.02582
O26 0.00285 0.00018 0.00288
O27 0.00135 0.00001 -0.00087
O28 0.00005 -0.00003 0.00100
O29 0.00075 0.00007 0.00243
O30 -0.00062 0.00041 -0.00030
O31 0.00076 0.00000 -0.00090
O32 -0.00081 0.00003 -0.00250
O33 0.00005 0.00111 -0.00213
O34 -0.00001 0.00020 -0.00129
O35 0.00222 0.00293 -0.00051
O36 0.00149 -0.00048 -0.00117
Zn1 -0.01029 -0.00617 0.00924
Zn2 0.00081 0.00191 0.00187
Zn3 -0.00935 -0.00479 0.00949
Zn4 -0.00409 -0.00500 0.00008
Zn5 -0.00454 0.01128 0.00676
Zn6 0.00151 -0.00205 0.00693
Zn7 0.00882 0.00922 -0.00501
Zn8 -0.00245 -0.00127 -0.01141
Ce1 -0.00017 -0.00084 0.00202
Ce2 0.00025 0.00091 0.00213
Ce3 -0.00419 -0.00054 0.00081
Ce4 -0.00217 -0.00943 0.00644
Ce5 0.00405 0.00140 0.01329
Ce6 0.00140 0.00069 0.00219
Ce7 -0.00018 0.00037 0.00095
Ce8 0.00011 -0.00026 0.00072
Ce9 -0.00074 -0.00502 0.00082
Ce10 -0.00230 -0.00268 0.00249
Ce11 0.00214 0.00561 -0.00110
Ce12 0.00098 0.00512 -0.00215
Tl1 0.00419 0.00736 0.00081
Tl2 0.00079 -0.00155 -0.00130
Tl3 0.00336 -0.00191 -0.00239
Tl4 0.01095 0.00616 0.00487
Tl5 -0.02236 -0.01257 -0.05582
Tl6 0.00072 -0.00338 0.00034
Tl7 -0.00305 -0.00261 0.00580
Tl8 0.00257 0.00071 -0.00448

Tl5 moved by -0.00243 -0.00180 -0.01469
O1 -0.00387 -0.00174 -0.00821
O2 0.00373 0.00235 -0.00087
O3 0.00047 0.00258 0.00080
O4 0.00033 -0.00129 0.00121
O5 0.00132 0.00358 -0.00030
O6 -0.00041 0.00082 -0.00052
O7 0.01023 0.00316 0.00184
O8 0.00310 -0.00042 0.00331
O9 0.00025 -0.00036 0.00350
O10 -0.00060 0.00105 0.00227
O11 -0.00154 0.00065 0.00386
O12 0.00015 -0.00099 0.00282
O13 -0.00183 -0.00089 -0.00208
O14 -0.00003 0.00012 0.00362
O15 -0.00017 0.00015 0.00151
O16 -0.00004 -0.00096 0.00210
O17 0.00149 -0.00018 0.00131
O18 0.00271 -0.00365 -0.00390
O19 -0.00924 0.00270 -0.00276
O20 0.00275 -0.00631 0.00283
O21 -0.00070 0.00025 -0.00002
O22 0.00084 -0.00034 0.00262
O23 0.00344 -0.00101 0.00393
O24 -0.00349 0.00056 0.00494
O25 0.00186 -0.00643 -0.01980
O26 0.00144 0.00025 0.00393
O27 0.00111 0.00019 0.00249
O28 -0.00013 -0.00019 0.00396
O29 0.00074 -0.00031 0.00539
O30 -0.00046 0.00101 0.00246
O31 0.00012 -0.00005 0.00196
O32 -0.00037 -0.00012 0.00033
O33 0.00015 0.00095 0.00159
O34 -0.00008 0.00001 0.00214
O35 0.00458 0.00009 -0.00049
O36 -0.00026 0.00138 -0.00434
Zn1 -0.01135 -0.00787 0.00877
Zn2 0.00081 0.00094 0.00124
Zn3 -0.02139 0.01053 -0.00506
Zn4 0.00296 0.00072 -0.00074
Zn5 0.00517 -0.01102 -0.00666
Zn6 -0.00191 0.00671 -0.01078
Zn7 0.01206 0.00522 -0.00675
Zn8 -0.00096 -0.00620 0.00131
Ce1 -0.00063 -0.00114 -0.00471
Ce2 -0.00027 0.00116 -0.00465
Ce3 -0.00448 -0.00243 -0.00539
Ce4 -0.00454 -0.00926 -0.00008
Ce5 0.00573 -0.00185 -0.00105
Ce6 0.00035 0.00245 -0.00329
Ce7 0.00033 0.00029 -0.00563
Ce8 0.00062 -0.00029 -0.00576
Ce9 0.00072 -0.00266 -0.00508
Ce10 -0.00245 -0.00033 -0.00436
Ce11 0.00223 0.00612 -0.00489
Ce12 0.00284 0.00445 -0.01056
Tl1 -0.01060 -0.01219 -0.00606
Tl2 -0.00075 0.00207 0.00397
Tl3 0.00029 -0.00095 -0.00058
Tl4 -0.01864 -0.01029 0.00083
Tl5 0.02426 0.02442 0.05186
Tl6 0.00237 -0.00212 -0.00104
Tl7 0.00113 0.00484 0.00132
Tl8 -0.00149 0.00198 0.00049

Tl6 moved by 0.01500 0.00000 0.00004
O1 -0.00133 0.00278 -0.00318
O2 0.00328 0.00107 -0.00154
O3 -0.00241 -0.00102 0.00349
O4 -0.00512 0.00016 0.00040
O5 0.00339 0.00163 0.00057
O6 -0.00028 0.00160 -0.00139
O7 0.00903 -0.00027 -0.00122
O8 0.00324 0.00163 -0.00039
O9 -0.00295 -0.00027 0.00161
O10 -0.00421 0.00101 0.00060
O11 -0.00196 0.00044 0.00149
O12 0.00007 -0.00074 0.00055
O13 -0.00308 -0.00176 -0.00438
O14 0.00006 0.00004 0.00186
O15 -0.00009 0.00046 0.00109
O16 0.00002 -0.00091 -0.00119
O17 0.00179 -0.00027 -0.00071
O18 0.00214 -0.00338 0.00115
O19 -0.00805 0.00228 -0.00407
O20 0.00262 -0.00557 0.00240
O21 0.00680 0.00295 -0.00123
O22 0.01029 0.00038 0.00351
O23 0.00040 0.00032 0.00569
O24 0.00331 0.00113 0.00011
O25 -0.00454 -0.00122 0.00403
O26 0.00220 0.00022 0.00315
O27 0.00367 0.00002 0.00092
O28 0.00259 -0.00013 0.00186
O29 0.00074 -0.00011 0.00351
O30 -0.00057 0.00069 0.00059
O31 0.00047 -0.00003 0.00024
O32 -0.00062 -0.00003 -0.00132
O33 0.00029 0.00089 -0.00408
O34 0.00033 -0.00034 0.00365
O35 0.00337 0.00154 -0.00060
O36 -0.00001 0.00041 -0.00343
Zn1 -0.00903 -0.00703 0.00825
Zn2 -0.00105 -0.00010 0.00145
Zn3 -0.01538 0.00283 0.00234
Zn4 -0.00064 -0.00225 0.00008
Zn5 0.00371 0.00607 -0.00343
Zn6 0.01793 0.00245 -0.00141
Zn7 0.01045 0.00717 -0.00562
Zn8 -0.00138 -0.00358 -0.00522
Ce1 0.00170 -0.00086 -0.00086
Ce2 0.00081 0.00090 -0.00077
Ce3 -0.00524 -0.01367 -0.01394
Ce4 -0.00344 -0.00931 0.00390
Ce5 0.00489 -0.00023 0.00648
Ce6 0.00055 0.01334 -0.00972
Ce7 -0.00071 0.00013 -0.00177
Ce8 -0.00171 -0.00006 -0.00193
Ce9 0.00130 -0.01777 0.00957
Ce10 -0.00234 -0.00150 -0.00055
Ce11 0.00209 0.00571 -0.00242
Ce12 0.00075 0.01826 0.00453
Tl1 -0.00314 -0.00241 -0.00258
Tl2 0.00224 0.00174 0.00290
Tl3 0.00198 -0.00110 -0.00095
Tl4 0.00786 -0.01067 0.01131
Tl5 0.00160 0.00659 -0.00174
Tl6 -0.04247 0.00650 -0.00699
Tl7 0.00391 -0.00800 -0.00213
Tl8 -0.00017 0.00110 -0.00242

Tl6 moved by -0.01500 0.00000 -0.00004
O1 0.00072 0.00297 0.00045
O2 0.00338 0.00093 -0.00113
O3 0.00184 -0.00063 0.00156
O4 0.00636 -0.00010 -0.00080
O5 0.00054 -0.00130 -0.00040
O6 -0.00105 -0.00043 -0.00091
O7 0.01275 0.00385 -0.00254
O8 0.00361 0.00176 0.00019
O9 0.00330 -0.00029 0.00214
O10 0.00267 0.00091 0.00036
O11 -0.00188 0.00048 0.00197
O12 0.00006 -0.00077 0.00086
O13 -0.00343 -0.00170 -0.00400
O14 0.00006 0.00006 0.00180
O15 -0.00026 -0.00022 -0.00105
O16 0.00000 -0.00130 0.00198
O17 0.00177 -0.00028 -0.00021
O18 0.00138 -0.00254 0.00108
O19 -0.00780 0.00253 -0.00288
O20 0.00255 -0.00584 0.00334
O21 -0.00869 -0.00169 0.00078
O22 -0.00781 -0.00159 0.00054
O23 0.00241 -0.00194 -0.00376
O24 -0.00539 0.00156 0.00353
O25 0.00635 0.00080 -0.00024
O26 0.00209 0.00020 0.00367
O27 -0.00122 0.00017 0.00071
O28 -0.00267 -0.00009 0.00310
O29 0.00075 -0.00012 0.00431
O30 -0.00052 0.00072 0.00157
O31 0.00041 -0.00001 0.00082
O32 -0.00056 -0.00006 -0.00085
O33 -0.00009 0.00116 0.00352
O34 -0.00044 0.00054 -0.00283
O35 0.00341 0.00150 -0.00037
O36 0.00125 0.00046 -0.00215
Zn1 -0.01260 -0.00703 0.00974
Zn2 0.00270 0.00292 0.00166
Zn3 -0.01527 0.00275 0.00211
Zn4 -0.00051 -0.00203 -0.00084
Zn5 -0.00302 -0.00591 0.00333
Zn6 -0.01830 0.00222 -0.00259
Zn7 0.01042 0.00727 -0.00616
Zn8 -0.00201 -0.00371 -0.00477
Ce1 -0.00250 -0.00111 -0.00181
Ce2 -0.00084 0.00117 -0.00175
Ce3 -0.00328 0.01088 0.00945
Ce4 -0.00325 -0.00938 0.00247
Ce5 0.00488 -0.00020 0.00584
Ce6 0.00130 -0.01036 0.00871
Ce7 0.00087 0.00052 -0.00291
Ce8 0.00244 -0.00048 -0.00311
Ce9 -0.00142 0.00991 -0.01374
Ce10 -0.00241 -0.00152 -0.00132
Ce11 0.00227 0.00601 -0.00359
Ce12 0.00295 -0.00853 -0.01719
Tl1 -0.00312 -0.00217 -0.00266
Tl2 -0.00224 -0.00124 -0.00020
Tl3 0.00174 -0.00179 -0.00205
Tl4 -0.01599 0.00665 -0.00583
Tl5 0.00044 0.00567 0.00025
Tl6 0.04546 -0.01208 0.00530
Tl7 -0.00579 0.01017 0.00913
Tl8 0.00121 0.00159 -0.00149

Tl6 moved by 0.00002 0.01500 0.00000
O1 0.00033 0.00271 0.00005
O2 0.00333 0.00110 -0.00154
O3 -0.00056 -0.00257 0.00307
O4 0.00215 0.00014 -0.00046
O5 0.00076 -0.00540 0.00166
O6 -0.00060 -0.00533 -0.00084
O7 0.00884 0.00045 -0.00154
O8 0.00354 0.00170 0.00004
O9 0.00066 -0.00028 0.00319
O10 -0.00053 0.00105 -0.00082
O11 -0.00192 0.00046 0.00159
O12 0.00008 -0.00079 0.00066
O13 -0.00327 -0.00166 -0.00427
O14 0.00007 0.00008 0.00174
O15 -0.00011 -0.00263 -0.00022
O16 0.00003 -0.00449 0.00078
O17 0.00178 -0.00028 -0.00076
O18 0.00154 -0.00278 0.00128
O19 -0.00780 0.00253 -0.00340
O20 0.00257 -0.00569 0.00283
O21 0.00141 -0.00089 0.00407
O22 0.00118 0.00614 0.00151
O23 0.00285 0.00792 0.00067
O24 0.00051 0.01028 0.00438
O25 0.00325 0.00113 0.00171
O26 0.00220 0.00010 0.00339
O27 0.00101 0.00031 -0.00286
O28 -0.00067 0.00016 0.00577
O29 0.00073 -0.00016 0.00389
O30 -0.00054 0.00076 0.00108
O31 0.00044 -0.00005 0.00074
O32 -0.00059 -0.00004 -0.00102
O33 0.00000 0.00336 0.00020
O34 -0.00001 0.00264 -0.00001
O35 0.00339 0.00142 -0.00051
O36 0.00002 -0.00009 -0.00367
Zn1 -0.01077 -0.00518 0.00866
Zn2 0.00090 0.01937 0.00238
Zn3 -0.01532 0.00277 0.00221
Zn4 -0.00049 -0.00207 -0.00063
Zn5 0.00602 0.00281 -0.00308
Zn6 -0.00157 0.00055 -0.00152
Zn7 0.01024 0.00714 -0.00554
Zn8 -0.00168 -0.00305 -0.00507
Ce1 -0.00065 -0.00176 -0.00129
Ce2 -0.00022 0.00186 -0.00119
Ce3 -0.01893 -0.00109 0.00957
Ce4 -0.00326 -0.00932 0.00331
Ce5 0.00479 -0.00035 0.00637
Ce6 0.01187 0.00221 -0.00980
Ce7 0.00028 0.00244 -0.00221
Ce8 0.00062 -0.00229 -0.00238
Ce9 -0.01222 -0.00445 -0.01450
Ce10 -0.00236 -0.00142 -0.00090
Ce11 0.00216 0.00588 -0.00305
Ce12 0.01518 0.00287 0.00379
Tl1 -0.00304 -0.00226 -0.00249
Tl2 0.00165 0.00188 0.00299
Tl3 0.00192 -0.00155 -0.00152
Tl4 -0.01390 0.00275 -0.00341
Tl5 0.00075 0.00543 -0.00123
Tl6 0.01078 -0.04763 -0.00934
Tl7 -0.00933 0.01108 0.01049
Tl8 0.00049 0.00192 -0.00289

Tl6 moved by -0.00002 -0.01500 0.00000
O1 -0.00094 0.00305 -0.00280
O2 0.00333 0.00090 -0.00113
O3 -0.00004 0.00095 0.00198
O4 -0.00091 -0.00018 0.00009
O5 0.00310 0.00571 -0.00139
O6 -0.00063 0.00650 -0.00149
O7 0.01289 0.00318 -0.00223
O8 0.00331 0.00169 -0.00024
O9 -0.00032 -0.00030 0.00057
O10 -0.00100 0.00088 0.00179
O11 -0.00192 0.00046 0.00187
O12 0.00005 -0.00072 0.00075
O13 -0.00324 -0.00179 -0.00412
O14 0.00006 0.00001 0.00192
O15 -0.00022 0.00288 0.00024
O16 -0.00003 0.00228 -0.00001
O17 0.00178 -0.00027 -0.00018
O18 0.00198 -0.00314 0.00095
O19 -0.00805 0.00228 -0.00355
O20 0.00261 -0.00572 0.00290
O21 -0.00337 0.00157 -0.00433
O22 0.00133 -0.00638 0.00321
O23 0.00063 -0.00952 0.00100
O24 -0.00346 -0.00764 -0.00130
O25 -0.00141 -0.00150 0.00196
O26 0.00210 0.00031 0.00343
O27 0.00145 -0.00011 0.00445
O28 0.00059 -0.00039 -0.00085
O29 0.00075 -0.00007 0.00392
O30 -0.00054 0.00065 0.00108
O31 0.00044 0.00001 0.00031
O32 -0.00059 -0.00005 -0.00115
O33 0.00019 -0.00132 -0.00072
O34 -0.00007 -0.00244 0.00087
O35 0.00340 0.00162 -0.00046
O36 0.00121 0.00097 -0.00189
Zn1 -0.01090 -0.00886 0.00932
Zn2 0.00068 -0.01645 0.00073
Zn3 -0.01533 0.00280 0.00224
Zn4 -0.00066 -0.00221 -0.00012
Zn5 -0.00515 -0.00285 0.00298
Zn6 0.00110 0.00420 -0.00249
Zn7 0.01063 0.00731 -0.00624
Zn8 -0.00170 -0.00425 -0.00493
Ce1 -0.00015 -0.00021 -0.00140
Ce2 0.00019 0.00021 -0.00132
Ce3 0.01008 -0.00200 -0.01404
Ce4 -0.00342 -0.00937 0.00306
Ce5 0.00497 -0.00008 0.00595
Ce6 -0.01030 0.00103 0.00881
Ce7 -0.00013 -0.00178 -0.00244
Ce8 0.00011 0.00175 -0.00265
Ce9 0.01242 -0.00307 0.01035
Ce10 -0.00240 -0.00161 -0.00096
Ce11 0.00220 0.00584 -0.00296
Ce12 -0.01120 0.00657 -0.01646
Tl1 -0.00322 -0.00232 -0.00275
Tl2 -0.00164 -0.00135 -0.00028
Tl3 0.00179 -0.00133 -0.00147
Tl4 0.00574 -0.00704 0.00904
Tl5 0.00130 0.00683 -0.00021
Tl6 -0.00773 0.04181 0.00754
Tl7 0.00771 -0.00885 -0.00359
Tl8 0.00053 0.00077 -0.00107

Tl6 moved by 0.00243 0.00180 0.01469
O1 -0.00037 0.00336 -0.00440
O2 0.00379 0.00133 -0.00434
O3 -0.00193 -0.00104 0.00628
O4 -0.00067 0.00259 0.00383
O5 0.00091 0.00114 0.00548
O6 0.00186 -0.00035 0.00220
O7 0.00822 -0.00082 0.00448
O8 0.00322 0.00165 -0.00215
O9 -0.00048 0.00003 0.00022
O10 -0.00145 0.00057 -0.00189
O11 -0.00203 0.00022 -0.00093
O12 0.00014 -0.00067 -0.00167
O13 -0.00279 -0.00167 -0.00682
O14 0.00017 0.00015 -0.00072
O15 0.00014 -0.00050 -0.00161
O16 -0.00039 -0.00174 -0.00198
O17 0.00171 -0.00027 -0.00310
O18 0.00224 -0.00317 -0.00023
O19 -0.00792 0.00234 -0.00734
O20 0.00279 -0.00516 0.00017
O21 0.00118 -0.00234 0.01107
O22 0.00305 0.00769 0.01515
O23 -0.00148 0.00127 0.01254
O24 0.00587 0.00277 0.01352
O25 0.00125 -0.00163 0.00686
O26 0.00243 -0.00007 0.00133
O27 0.00174 -0.00047 -0.00292
O28 0.00061 0.00082 0.00000
O29 0.00071 -0.00014 0.00127
O30 -0.00064 0.00061 -0.00144
O31 0.00052 -0.00007 -0.00193
O32 -0.00060 0.00016 -0.00344
O33 -0.00043 0.00150 -0.00405
O34 0.00095 0.00075 -0.00202
O35 0.00338 0.00117 -0.00286
O36 -0.00042 0.00008 -0.00615
Zn1 -0.01076 -0.00726 0.00286
Zn2 0.00029 0.00407 -0.00784
Zn3 -0.01537 0.00284 0.00430
Zn4 -0.00066 -0.00256 0.00210
Zn5 -0.00065 -0.00102 -0.00672
Zn6 0.00307 0.00203 -0.01151
Zn7 0.01013 0.00727 -0.00363
Zn8 -0.00122 -0.00335 -0.00438
Ce1 0.00014 -0.00114 0.00381
Ce2 0.00010 0.00117 0.00324
Ce3 -0.01674 0.00462 0.00848
Ce4 -0.00349 -0.00944 0.00871
Ce5 0.00433 -0.00055 0.01100
Ce6 -0.00506 -0.00419 0.00383
Ce7 -0.00006 0.00085 0.00280
Ce8 -0.00017 -0.00068 0.00365
Ce9 0.00670 -0.01641 0.00902
Ce10 -0.00259 -0.00141 0.00369
Ce11 0.00211 0.00526 0.00160
Ce12 0.01385 0.01729 0.00845
Tl1 -0.00342 -0.00199 -0.00050
Tl2 0.00250 0.00210 0.00325
Tl3 0.00247 -0.00082 0.00175
Tl4 0.00606 -0.00744 0.00497
Tl5 0.00074 0.00559 -0.00014
Tl6 -0.01061 -0.01522 -0.07641
Tl7 -0.00662 0.00915 0.00248
Tl8 -0.00039 0.00102 -0.00115

Tl6 moved by -0.00243 -0.00180 -0.01469
O1 -0.00025 0.00239 0.00168
O2 0.00287 0.00066 0.00171
O3 0.00140 -0.00059 -0.00129
O4 0.00190 -0.00259 -0.00426
O5 0.00302 -0.00086 -0.00533
O6 -0.00315 0.00149 -0.00455
O7 0.01354 0.00443 -0.00828
O8 0.00364 0.00175 0.00198
O9 0.00081 -0.00061 0.00357
O10 -0.00011 0.00136 0.00289
O11 -0.00181 0.00070 0.00442
O12 -0.00002 -0.00083 0.00312
O13 -0.00373 -0.00178 -0.00153
O14 -0.00004 -0.00005 0.00441
O15 -0.00048 0.00073 0.00169
O16 0.00040 -0.00049 0.00280
O17 0.00186 -0.00028 0.00220
O18 0.00127 -0.00275 0.00247
O19 -0.00793 0.00248 0.00046
O20 0.00238 -0.00627 0.00561
O21 -0.00306 0.00329 -0.01136
O22 -0.00052 -0.00794 -0.01047
O23 0.00461 -0.00284 -0.01070
O24 -0.00787 -0.00007 -0.00980
O25 0.00055 0.00130 -0.00320
O26 0.00186 0.00049 0.00552
O27 0.00074 0.00065 0.00455
O28 -0.00068 -0.00103 0.00497
O29 0.00077 -0.00010 0.00658
O30 -0.00044 0.00080 0.00363
O31 0.00037 0.00003 0.00302
O32 -0.00058 -0.00025 0.00130
O33 0.00061 0.00057 0.00352
O34 -0.00102 -0.00054 0.00289
O35 0.00341 0.00187 0.00191
O36 0.00167 0.00080 0.00063
Zn1 -0.01088 -0.00678 0.01521
Zn2 0.00132 -0.00117 0.01098
Zn3 -0.01528 0.00274 0.00012
Zn4 -0.00049 -0.00171 -0.00289
Zn5 0.00132 0.00097 0.00673
Zn6 -0.00345 0.00267 0.00753
Zn7 0.01074 0.00718 -0.00818
Zn8 -0.00217 -0.00395 -0.00562
Ce1 -0.00093 -0.00084 -0.00656
Ce2 -0.00011 0.00090 -0.00582
Ce3 0.00790 -0.00756 -0.01300
Ce4 -0.00319 -0.00924 -0.00242
Ce5 0.00544 0.00013 0.00126
Ce6 0.00679 0.00733 -0.00500
Ce7 0.00020 -0.00019 -0.00753
Ce8 0.00090 0.00013 -0.00873
Ce9 -0.00666 0.00854 -0.01320
Ce10 -0.00216 -0.00162 -0.00562
Ce11 0.00225 0.00647 -0.00767
Ce12 -0.00984 -0.00752 -0.02095
Tl1 -0.00284 -0.00259 -0.00476
Tl2 -0.00250 -0.00160 -0.00055
Tl3 0.00123 -0.00207 -0.00482
Tl4 -0.01416 0.00319 0.00079
Tl5 0.00132 0.00668 -0.00132
Tl6 0.01307 0.00903 0.07341
Tl7 0.00475 -0.00686 0.00472
Tl8 0.00144 0.00169 -0.00278

Tl7 moved by 0.01500 0.00000 0.00004
O1 -0.00182 0.00397 -0.00072
O2 0.00409 0.00100 -0.00120
O3 0.00716 -0.00814 0.00154
O4 0.00168 -0.00143 -0.00425
O5 0.01126 0.01114 -0.00669
O6 -0.00370 0.00078 -0.00205
O7 0.01364 0.00320 -0.00324
O8 0.00354 0.00173 0.00017
O9 0.00002 -0.00030 0.00146
O10 -0.00089 0.00099 0.00066
O11 -0.00193 0.00047 0.00198
O12 0.00001 -0.00076 0.00099
O13 -0.00333 -0.00161 -0.00396
O14 -0.00004 0.00003 0.00208
O15 -0.00032 0.00010 0.00030
O16 0.00025 -0.00120 0.00066
O17 0.00182 -0.00027 -0.00014
O18 0.00378 -0.00287 0.00144
O19 -0.00833 0.00201 -0.00289
O20 0.00244 -0.00585 0.00302
O21 -0.00187 0.00231 0.00559
O22 0.00090 -0.00138 0.00475
O23 -0.00001 -0.00101 0.00069
O24 0.00017 0.00146 0.00174
O25 0.00191 0.00088 0.00211
O26 0.00187 0.00044 0.00412
O27 0.00128 0.00010 0.00124
O28 -0.00009 -0.00004 0.00346
O29 0.00079 -0.00012 0.00421
O30 -0.00050 0.00072 0.00138
O31 0.00045 -0.00002 0.00092
O32 -0.00060 -0.00005 -0.00091
O33 0.00025 0.00107 -0.00002
O34 -0.00017 0.00011 0.00075
O35 0.00343 0.00150 -0.00041
O36 -0.00123 -0.00163 -0.00128
Zn1 -0.00494 -0.01249 0.02066
Zn2 0.00749 0.00618 -0.00687
Zn3 -0.01543 0.00285 0.00187
Zn4 -0.00028 -0.00214 -0.00085
Zn5 -0.00958 -0.00224 0.00095
Zn6 0.00083 0.00595 0.00052
Zn7 0.01077 0.00743 -0.00783
Zn8 -0.00131 -0.00944 -0.01267
Ce1 -0.00035 -0.00088 -0.00176
Ce2 0.00003 0.00091 -0.00163
Ce3 -0.00289 -0.00164 -0.00301
Ce4 -0.00329 -0.00923 0.00254
Ce5 0.00493 -0.00031 0.00569
Ce6 0.00551 0.00155 -0.00088
Ce7 0.00005 0.00044 -0.00314
Ce8 0.00033 -0.00040 -0.00326
Ce9 -0.00628 -0.00423 -0.00294
Ce10 -0.00251 -0.00143 -0.00153
Ce11 0.00239 0.00584 -0.00345
Ce12 0.00022 0.00450 -0.00673
Tl1 -0.00436 -0.00228 -0.00258
Tl2 0.01590 0.00509 -0.00018
Tl3 0.00215 -0.00133 -0.00152
Tl4 -0.00010 -0.00503 0.00358
Tl5 0.00067 0.00929 -0.00319
Tl6 0.00640 -0.01118 -0.00588
Tl7 -0.04795 -0.00033 0.00842
Tl8 0.00569 0.00709 0.00825

Tl7 moved by -0.01500 0.00000 -0.00004
O1 0.00121 0.00183 -0.00201
O2 0.00259 0.00099 -0.00146
O3 -0.00706 0.00574 0.00344
O4 -0.00035 0.00141 0.00390
O5 -0.00744 -0.01142 0.00702
O6 0.00240 0.00039 -0.00028
O7 0.00816 0.00043 -0.00056
O8 0.00332 0.00166 -0.00036
O9 0.00032 -0.00027 0.00230
O10 -0.00065 0.00094 0.00031
O11 -0.00191 0.00045 0.00148
O12 0.00012 -0.00075 0.00043
O13 -0.00318 -0.00184 -0.00442
O14 0.00016 0.00007 0.00159
O15 -0.00001 0.00014 -0.00026
O16 -0.00024 -0.00101 0.00014
O17 0.00174 -0.00028 -0.00078
O18 -0.00027 -0.00304 0.00080
O19 -0.00753 0.00281 -0.00402
O20 0.00273 -0.00557 0.00273
O21 -0.00012 -0.00106 -0.00613
O22 0.00161 0.00025 -0.00074
O23 0.00344 -0.00062 0.00095
O24 -0.00305 0.00123 0.00129
O25 -0.00012 -0.00118 0.00159
O26 0.00243 -0.00002 0.00272
O27 0.00117 0.00010 0.00039
O28 0.00002 -0.00019 0.00149
O29 0.00070 -0.00012 0.00362
O30 -0.00059 0.00070 0.00080
O31 0.00044 -0.00002 0.00015
O32 -0.00058 -0.00004 -0.00125
O33 -0.00005 0.00099 -0.00051
O34 0.00008 0.00009 0.00010
O35 0.00336 0.00152 -0.00056
O36 0.00251 0.00249 -0.00424
Zn1 -0.01664 -0.00167 -0.00244
Zn2 -0.00589 -0.00343 0.01005
Zn3 -0.01522 0.00272 0.00257
Zn4 -0.00087 -0.00214 0.00008
Zn5 0.01026 0.00230 -0.00100
Zn6 -0.00129 -0.00120 -0.00450
Zn7 0.01010 0.00703 -0.00399
Zn8 -0.00209 0.00206 0.00259
Ce1 -0.00045 -0.00110 -0.00094
Ce2 -0.00005 0.00116 -0.00091
Ce3 -0.00578 -0.00136 -0.00158
Ce4 -0.00338 -0.00945 0.00380
Ce5 0.00483 -0.00012 0.00663
Ce6 -0.00378 0.00161 -0.00021
Ce7 0.00010 0.00021 -0.00155
Ce8 0.00040 -0.00014 -0.00180
Ce9 0.00628 -0.00342 -0.00135
Ce10 -0.00225 -0.00159 -0.00035
Ce11 0.00199 0.00589 -0.00258
Ce12 0.00360 0.00505 -0.00601
Tl1 -0.00194 -0.00229 -0.00266
Tl2 -0.01549 -0.00451 0.00279
Tl3 0.00156 -0.00156 -0.00151
Tl4 -0.00788 0.00071 0.00214
Tl5 0.00134 0.00296 0.00173
Tl6 -0.00331 0.00584 0.00526
Tl7 0.04511 0.00399 -0.00154
Tl8 -0.00464 -0.00448 -0.01226

Tl7 moved by 0.00002 0.01500 0.00000
O1 -0.00207 -0.00147 -0.00217
O2 0.00280 0.00106 -0.00079
O3 0.00181 0.00748 0.00197
O4 -0.00111 0.00338 -0.00207
O5 0.00846 0.02534 -0.00743
O6 -0.00041 0.00103 0.00207
O7 0.01130 -0.00179 0.00398
O8 0.00355 0.00142 -0.00008
O9 0.00005 -0.00021 0.00165
O10 -0.00054 0.00071 0.00109
O11 -0.00187 0.00044 0.00204
O12 0.00004 -0.00074 0.00102
O13 -0.00300 -0.00221 -0.00379
O14 0.00006 0.00003 0.00211
O15 -0.00016 0.00034 0.00056
O16 -0.00004 -0.00062 0.00092
O17 0.00174 -0.00033 -0.00021
O18 0.00228 -0.00714 -0.00215
O19 -0.00789 0.00239 -0.00337
O20 0.00251 -0.00592 0.00275
O21 -0.00039 0.00467 0.00067
O22 0.00029 -0.00551 0.00255
O23 0.00252 -0.00158 -0.00113
O24 -0.00150 -0.00034 -0.00169
O25 -0.00152 -0.00749 0.00250
O26 0.00196 0.00035 0.00349
O27 0.00115 0.00009 0.00122
O28 0.00003 -0.00008 0.00257
O29 0.00077 -0.00011 0.00418
O30 -0.00053 0.00071 0.00127
O31 0.00039 0.00005 0.00075
O32 -0.00055 -0.00002 -0.00084
O33 0.00015 0.00074 -0.00029
O34 -0.00012 -0.00010 0.00047
O35 0.00338 0.00266 0.00006
O36 -0.00050 0.00328 -0.00324
Zn1 -0.01668 -0.00870 -0.00074
Zn2 0.00846 0.00143 -0.01117
Zn3 -0.01558 0.00330 0.00328
Zn4 -0.00039 -0.00190 -0.00053
Zn5 -0.00766 0.02443 -0.00668
Zn6 0.00432 0.00497 0.00290
Zn7 0.01063 0.00703 -0.00563
Zn8 -0.00583 0.00054 0.00503
Ce1 -0.00042 -0.00076 -0.00170
Ce2 -0.00004 0.00078 -0.00193
Ce3 -0.00432 0.00091 -0.00302
Ce4 -0.00347 -0.00917 0.00270
Ce5 0.00498 0.00006 0.00533
Ce6 0.00181 -0.00038 -0.00079
Ce7 0.00011 0.00020 -0.00294
Ce8 0.00038 -0.00017 -0.00292
Ce9 -0.00115 -0.00626 -0.00090
Ce10 -0.00214 -0.00171 -0.00143
Ce11 0.00195 0.00574 -0.00324
Ce12 0.00335 0.00835 -0.00885
Tl1 -0.00257 -0.00391 -0.00395
Tl2 -0.00056 -0.00579 0.00207
Tl3 0.00156 -0.00104 -0.00144
Tl4 -0.00380 0.00186 0.00289
Tl5 0.00461 0.01656 -0.00649
Tl6 -0.00765 0.00727 0.00819
Tl7 -0.00284 -0.06858 0.00940
Tl8 0.00986 0.00433 0.01203

Tl7 moved by -0.00002 -0.01500 0.00000
O1 0.00141 0.00718 -0.00054
O2 0.00388 0.00095 -0.00190
O3 -0.00170 -0.00991 0.00307
O4 0.00242 -0.00337 0.00178
O5 -0.00574 -0.02743 0.00817
O6 -0.00087 0.00011 -0.00439
O7 0.01045 0.00541 -0.00785
O8 0.00331 0.00198 -0.00009
O9 0.00029 -0.00036 0.00213
O10 -0.00100 0.00121 -0.00014
O11 -0.00198 0.00048 0.00141
O12 0.00008 -0.00076 0.00039
O13 -0.00350 -0.00123 -0.00459
O14 0.00006 0.00007 0.00155
O15 -0.00018 -0.00011 -0.00052
O16 0.00005 -0.00161 -0.00013
O17 0.00182 -0.00022 -0.00072
O18 0.00128 0.00119 0.00442
O19 -0.00796 0.00245 -0.00356
O20 0.00266 -0.00550 0.00301
O21 -0.00162 -0.00340 -0.00115
O22 0.00224 0.00435 0.00140
O23 0.00095 -0.00003 0.00272
O24 -0.00139 0.00307 0.00466
O25 0.00320 0.00710 0.00121
O26 0.00234 0.00006 0.00333
O27 0.00131 0.00011 0.00038
O28 -0.00011 -0.00014 0.00240
O29 0.00072 -0.00013 0.00364
O30 -0.00056 0.00070 0.00090
O31 0.00049 -0.00010 0.00031
O32 -0.00063 -0.00007 -0.00132
O33 0.00005 0.00132 -0.00025
O34 0.00002 0.00032 0.00038
O35 0.00341 0.00035 -0.00103
O36 0.00183 -0.00241 -0.00240
Zn1 -0.00492 -0.00523 0.01881
Zn2 -0.00692 0.00147 0.01438
Zn3 -0.01508 0.00228 0.00114
Zn4 -0.00076 -0.00237 -0.00026
Zn5 0.00848 -0.02484 0.00683
Zn6 -0.00470 -0.00035 -0.00680
Zn7 0.01022 0.00741 -0.00613
Zn8 0.00250 -0.00778 -0.01513
Ce1 -0.00038 -0.00122 -0.00098
Ce2 0.00002 0.00130 -0.00059
Ce3 -0.00436 -0.00387 -0.00153
Ce4 -0.00321 -0.00953 0.00366
Ce5 0.00478 -0.00051 0.00699
Ce6 -0.00008 0.00351 -0.00033
Ce7 0.00004 0.00046 -0.00174
Ce8 0.00035 -0.00038 -0.00212
Ce9 0.00115 -0.00144 -0.00343
Ce10 -0.00261 -0.00129 -0.00044
Ce11 0.00241 0.00599 -0.00277
Ce12 0.00047 0.00120 -0.00382
Tl1 -0.00372 -0.00068 -0.00125
Tl2 0.00045 0.00633 0.00066
Tl3 0.00216 -0.00187 -0.00159
Tl4 -0.00414 -0.00613 0.00281
Tl5 -0.00248 -0.00420 0.00485
Tl6 0.01055 -0.01266 -0.00872
Tl7 0.00167 0.07424 -0.00297
Tl8 -0.00897 -0.00161 -0.01613

Tl7 moved by 0.00243 0.00180 0.01469
O1 -0.00051 0.00187 -0.00134
O2 0.00398 0.00152 -0.00336
O3 0.00279 -0.00416 0.00680
O4 -0.00215 -0.00131 -0.00222
O5 0.00180 0.00166 0.00316
O6 -0.00106 0.00191 -0.00080
O7 0.01075 0.00381 -0.00143
O8 0.00365 0.00153 -0.00079
O9 -0.00013 -0.00028 -0.00038
O10 -0.00101 0.00098 -0.00042
O11 -0.00202 0.00040 0.00035
O12 0.00005 -0.00074 -0.00063
O13 -0.00303 -0.00144 -0.00534
O14 0.00011 0.00014 0.00040
O15 -0.00017 0.00078 -0.00106
O16 0.00000 -0.00028 -0.00121
O17 0.00180 -0.00025 -0.00174
O18 0.00139 -0.00433 -0.00005
O19 -0.00771 0.00302 -0.00521
O20 0.00257 -0.00561 0.00196
O21 0.00225 -0.00030 -0.00226
O22 0.00172 -0.00005 0.00340
O23 0.00024 -0.00232 0.00169
O24 -0.00100 -0.00105 0.00115
O25 0.00111 0.00149 0.00442
O26 0.00244 -0.00021 0.00224
O27 0.00142 0.00009 0.00001
O28 0.00021 -0.00016 0.00040
O29 0.00077 -0.00018 0.00246
O30 -0.00061 0.00072 -0.00023
O31 0.00050 -0.00006 -0.00086
O32 -0.00063 0.00002 -0.00259
O33 0.00010 0.00041 -0.00190
O34 -0.00001 -0.00047 -0.00064
O35 0.00344 0.00063 -0.00248
O36 0.00284 0.00119 -0.00312
Zn1 -0.00388 -0.01347 0.00936
Zn2 -0.00285 -0.00319 0.00146
Zn3 -0.01545 0.00322 0.00331
Zn4 -0.00063 -0.00203 0.00029
Zn5 0.00090 -0.00175 -0.00345
Zn6 0.00270 0.00782 -0.00278
Zn7 0.01015 0.00704 -0.00392
Zn8 -0.00532 0.00157 -0.00286
Ce1 -0.00016 -0.00066 0.00143
Ce2 0.00012 0.00067 0.00157
Ce3 -0.00394 -0.00173 -0.00160
Ce4 -0.00334 -0.00955 0.00595
Ce5 0.00458 -0.00079 0.00877
Ce6 0.00147 0.00210 0.00293
Ce7 -0.00005 0.00004 0.00038
Ce8 0.00010 0.00004 0.00017
Ce9 -0.00112 -0.00256 0.00793
Ce10 -0.00284 -0.00120 0.00185
Ce11 0.00251 0.00576 -0.00039
Ce12 0.00100 0.00515 -0.00432
Tl1 -0.00373 -0.00293 0.00288
Tl2 -0.00216 -0.00041 -0.00182
Tl3 0.00199 -0.00162 -0.00093
Tl4 -0.00384 -0.00178 0.00206
Tl5 -0.00047 0.00253 0.00140
Tl6 -0.00428 0.00401 -0.00133
Tl7 -0.00383 -0.00175 -0.01746
Tl8 0.00645 0.00633 0.00086

Tl7 moved by -0.00243 -0.00180 -0.01469
O1 -0.00012 0.00386 -0.00141
O2 0.00269 0.00047 0.00069
O3 -0.00329 0.00254 -0.00184
O4 0.00346 0.00129 0.00197
O5 0.00215 -0.00134 -0.00299
O6 -0.00024 -0.00074 -0.00148
O7 0.01102 -0.00019 -0.00229
O8 0.00321 0.00186 0.00060
O9 0.00046 -0.00029 0.00413
O10 -0.00053 0.00095 0.00140
O11 -0.00182 0.00052 0.00312
O12 0.00007 -0.00076 0.00204
O13 -0.00348 -0.00201 -0.00304
O14 0.00002 -0.00004 0.00327
O15 -0.00016 -0.00053 0.00111
O16 0.00001 -0.00192 0.00200
O17 0.00176 -0.00031 0.00082
O18 0.00215 -0.00160 0.00227
O19 -0.00814 0.00179 -0.00172
O20 0.00260 -0.00581 0.00379
O21 -0.00419 0.00158 0.00180
O22 0.00078 -0.00113 0.00062
O23 0.00320 0.00067 -0.00007
O24 -0.00189 0.00371 0.00189
O25 0.00064 -0.00190 -0.00075
O26 0.00185 0.00063 0.00459
O27 0.00105 0.00011 0.00162
O28 -0.00028 -0.00006 0.00456
O29 0.00072 -0.00006 0.00536
O30 -0.00048 0.00069 0.00240
O31 0.00038 0.00002 0.00193
O32 -0.00056 -0.00011 0.00043
O33 0.00010 0.00164 0.00136
O34 -0.00009 0.00067 0.00150
O35 0.00335 0.00242 0.00152
O36 -0.00160 -0.00031 -0.00247
Zn1 -0.01768 -0.00069 0.00860
Zn2 0.00449 0.00599 0.00152
Zn3 -0.01521 0.00235 0.00113
Zn4 -0.00052 -0.00225 -0.00105
Zn5 -0.00024 0.00192 0.00331
Zn6 -0.00309 -0.00301 -0.00122
Zn7 0.01071 0.00741 -0.00789
Zn8 0.00199 -0.00893 -0.00708
Ce1 -0.00064 -0.00131 -0.00413
Ce2 -0.00014 0.00139 -0.00410
Ce3 -0.00472 -0.00124 -0.00300
Ce4 -0.00334 -0.00914 0.00039
Ce5 0.00518 0.00037 0.00354
Ce6 0.00028 0.00103 -0.00402
Ce7 0.00019 0.00061 -0.00507
Ce8 0.00063 -0.00058 -0.00522
Ce9 0.00109 -0.00509 -0.01203
Ce10 -0.00191 -0.00183 -0.00374
Ce11 0.00185 0.00596 -0.00563
Ce12 0.00283 0.00443 -0.00843
Tl1 -0.00255 -0.00163 -0.00834
Tl2 0.00214 0.00091 0.00460
Tl3 0.00172 -0.00126 -0.00208
Tl4 -0.00416 -0.00249 0.00366
Tl5 0.00256 0.00984 -0.00287
Tl6 0.00734 -0.00943 0.00056
Tl7 0.00189 0.00400 0.02470
Tl8 -0.00551 -0.00374 -0.00474

Tl8 moved by 0.01500 0.00000 0.00004
O1 -0.00656 0.00159 -0.00122
O2 0.00337 0.00132 -0.00291
O3 -0.00519 -0.00179 0.00103
O4 0.00002 -0.00018 -0.00008
O5 0.01478 -0.00611 0.01198
O6 -0.00025 0.00093 -0.00082
O7 0.01025 0.00195 -0.00232
O8 0.00047 0.00225 0.00201
O9 0.00013 -0.00033 0.00202
O10 -0.00082 0.00101 0.00056
O11 -0.00173 0.00048 0.00193
O12 0.00007 -0.00076 0.00106
O13 -0.00219 -0.00007 -0.00207
O14 -0.00003 0.00003 0.00191
O15 -0.00019 0.00009 0.00015
O16 0.00001 -0.00115 0.00039
O17 0.00152 -0.00018 -0.00050
O18 0.04795 -0.01986 -0.00945
O19 -0.00814 0.00248 -0.00487
O20 0.00341 -0.00627 0.00107
O21 -0.00056 -0.00064 -0.00127
O22 0.00179 0.00051 0.00090
O23 0.00200 -0.00128 0.00181
O24 -0.00130 0.00135 0.00234
O25 -0.00556 -0.00117 0.00137
O26 0.00130 0.00013 0.00164
O27 0.00127 0.00010 0.00078
O28 0.00000 -0.00012 0.00245
O29 0.00085 -0.00007 0.00375
O30 -0.00042 0.00058 0.00101
O31 0.00030 -0.00010 0.00038
O32 -0.00049 -0.00006 -0.00072
O33 0.00009 0.00105 -0.00019
O34 -0.00004 0.00012 0.00060
O35 0.00497 -0.00061 0.00279
O36 -0.00354 -0.00098 -0.00373
Zn1 -0.01012 -0.00708 0.00853
Zn2 -0.00182 0.00165 0.00387
Zn3 -0.01560 -0.00146 -0.01136
Zn4 0.00299 -0.00098 0.00371
Zn5 0.00606 -0.00331 0.00501
Zn6 0.00027 0.00295 -0.00287
Zn7 0.01169 0.00642 -0.00532
Zn8 0.01747 -0.00145 -0.00259
Ce1 -0.00041 -0.00095 -0.00159
Ce2 -0.00013 0.00101 -0.00151
Ce3 -0.00484 -0.00183 -0.00286
Ce4 -0.00484 -0.00934 0.00375
Ce5 0.00582 -0.00161 0.00518
Ce6 0.00045 0.00190 -0.00092
Ce7 0.00019 0.00036 -0.00241
Ce8 0.00040 -0.00030 -0.00254
Ce9 0.00045 -0.00345 -0.00204
Ce10 -0.00041 -0.00039 -0.00194
Ce11 -0.00018 0.00549 -0.00205
Ce12 0.00216 0.00439 -0.00624
Tl1 -0.00035 0.00599 -0.00759
Tl2 0.00902 -0.00576 -0.00072
Tl3 -0.00061 0.00085 0.00112
Tl4 0.00824 0.00546 -0.00632
Tl5 0.00671 -0.00018 0.00117
Tl6 0.00087 -0.00276 -0.00116
Tl7 0.00421 0.01064 0.00770
Tl8 -0.09527 0.01937 0.00828

Tl8 moved by -0.01500 0.00000 -0.00004
O1 0.00602 0.00427 -0.00152
O2 0.00338 0.00068 0.00017
O3 0.00464 0.00012 0.00391
O4 0.00123 0.00017 -0.00031
O5 -0.01065 0.00628 -0.01122
O6 -0.00105 0.00022 -0.00149
O7 0.01155 0.00166 -0.00144
O8 0.00641 0.00115 -0.00216
O9 0.00021 -0.00024 0.00175
O10 -0.00071 0.00091 0.00042
O11 -0.00211 0.00044 0.00154
O12 0.00006 -0.00075 0.00036
O13 -0.00433 -0.00333 -0.00630
O14 0.00015 0.00006 0.00175
O15 -0.00015 0.00015 -0.00010
O16 0.00000 -0.00107 0.00041
O17 0.00205 -0.00037 -0.00042
O18 -0.04104 0.01213 0.01037
O19 -0.00772 0.00234 -0.00205
O20 0.00174 -0.00515 0.00470
O21 -0.00140 0.00194 0.00076
O22 0.00071 -0.00168 0.00312
O23 0.00145 -0.00034 -0.00020
O24 -0.00159 0.00134 0.00066
O25 0.00739 0.00085 0.00231
O26 0.00300 0.00028 0.00523
O27 0.00119 0.00009 0.00085
O28 -0.00007 -0.00011 0.00251
O29 0.00064 -0.00016 0.00409
O30 -0.00067 0.00083 0.00116
O31 0.00059 0.00006 0.00070
O32 -0.00070 -0.00003 -0.00143
O33 0.00010 0.00100 -0.00034
O34 -0.00005 0.00008 0.00026
O35 0.00184 0.00362 -0.00374
O36 0.00476 0.00177 -0.00183
Zn1 -0.01154 -0.00696 0.00953
Zn2 0.00348 0.00119 -0.00084
Zn3 -0.01507 0.00699 0.01565
Zn4 -0.00417 -0.00331 -0.00461
Zn5 -0.00540 0.00334 -0.00497
Zn6 -0.00072 0.00174 -0.00112
Zn7 0.00916 0.00805 -0.00651
Zn8 -0.02071 -0.00582 -0.00741
Ce1 -0.00038 -0.00102 -0.00111
Ce2 0.00011 0.00106 -0.00103
Ce3 -0.00382 -0.00114 -0.00172
Ce4 -0.00183 -0.00935 0.00258
Ce5 0.00394 0.00114 0.00712
Ce6 0.00129 0.00124 -0.00019
Ce7 -0.00004 0.00029 -0.00229
Ce8 0.00033 -0.00024 -0.00253
Ce9 -0.00046 -0.00423 -0.00224
Ce10 -0.00436 -0.00260 0.00004
Ce11 0.00456 0.00625 -0.00400
Ce12 0.00166 0.00518 -0.00652
Tl1 -0.00599 -0.01041 0.00227
Tl2 -0.00904 0.00652 0.00359
Tl3 0.00440 -0.00376 -0.00413
Tl4 -0.01639 -0.00999 0.01234
Tl5 -0.00465 0.01234 -0.00262
Tl6 0.00225 -0.00272 0.00046
Tl7 -0.00615 -0.00825 -0.00049
Tl8 0.09264 -0.01488 -0.01162

Tl8 moved by 0.00002 0.01500 0.00000
O1 0.00560 0.00637 0.00023
O2 0.00156 0.00034 0.00054
O3 -0.00133 0.00099 0.00320
O4 0.00003 -0.00011 -0.00043
O5 -0.00093 0.00371 -0.00141
O6 -0.00065 0.00069 -0.00101
O7 0.01067 0.00196 -0.00213
O8 0.00403 0.00154 -0.00128
O9 0.00018 -0.00026 0.00173
O10 -0.00079 0.00095 0.00035
O11 -0.00172 0.00045 0.00148
O12 0.00003 -0.00064 0.00059
O13 -0.00286 -0.00334 -0.00477
O14 0.00010 -0.00005 0.00203
O15 -0.00017 0.00014 -0.00008
O16 0.00000 -0.00111 0.00025
O17 0.00147 -0.00029 -0.00079
O18 -0.02282 0.01110 0.00824
O19 -0.00853 0.00021 -0.00718
O20 0.00272 -0.00466 0.00263
O21 -0.00083 0.00066 -0.00038
O22 0.00135 -0.00036 0.00166
O23 0.00171 -0.00058 0.00078
O24 -0.00150 0.00129 0.00145
O25 0.00162 -0.00065 0.00248
O26 0.00221 0.00045 0.00376
O27 0.00124 0.00008 0.00066
O28 -0.00005 -0.00011 0.00234
O29 0.00076 0.00009 0.00363
O30 -0.00048 0.00041 0.00077
O31 0.00033 0.00002 0.00056
O32 -0.00048 -0.00006 -0.00105
O33 0.00010 0.00102 -0.00040
O34 -0.00005 0.00008 0.00034
O35 0.00247 0.00357 -0.00030
O36 0.00102 0.00121 -0.00283
Zn1 -0.01055 -0.00709 0.00882
Zn2 0.00063 0.00106 0.00192
Zn3 -0.01690 0.00374 0.00866
Zn4 -0.00064 -0.00289 -0.00039
Zn5 -0.00073 -0.00030 -0.00249
Zn6 -0.00003 0.00237 -0.00232
Zn7 0.01086 0.00812 -0.00617
Zn8 -0.00559 -0.00592 -0.00645
Ce1 -0.00053 -0.00089 -0.00113
Ce2 -0.00006 0.00094 -0.00099
Ce3 -0.00441 -0.00147 -0.00208
Ce4 -0.00406 -0.00989 0.00481
Ce5 0.00491 0.00106 0.00606
Ce6 0.00092 0.00154 -0.00040
Ce7 0.00012 0.00023 -0.00204
Ce8 0.00051 -0.00017 -0.00227
Ce9 -0.00005 -0.00384 -0.00174
Ce10 -0.00222 -0.00252 -0.00110
Ce11 0.00207 0.00553 -0.00357
Ce12 0.00192 0.00474 -0.00607
Tl1 0.00528 0.00319 -0.01019
Tl2 -0.00645 0.00697 0.00501
Tl3 0.00463 0.00796 0.00508
Tl4 0.00215 0.00124 -0.00316
Tl5 -0.00138 0.00870 -0.00128
Tl6 0.00131 -0.00216 -0.00072
Tl7 0.00488 0.00411 0.00743
Tl8 0.01735 -0.04958 -0.00876

Tl8 moved by -0.00002 -0.01500 0.00000
O1 -0.00631 -0.00070 -0.00302
O2 0.00508 0.00165 -0.00315
O3 0.00079 -0.00258 0.00181
O4 0.00121 0.00010 0.00003
O5 0.00479 -0.00332 0.00147
O6 -0.00065 0.00048 -0.00128
O7 0.01111 0.00165 -0.00162
O8 0.00283 0.00185 0.00106
O9 0.00016 -0.00030 0.00205
O10 -0.00075 0.00098 0.00064
O11 -0.00213 0.00047 0.00201
O12 0.00009 -0.00087 0.00084
O13 -0.00366 -0.00013 -0.00358
O14 0.00003 0.00015 0.00166
O15 -0.00017 0.00010 0.00015
O16 0.00001 -0.00111 0.00056
O17 0.00209 -0.00027 -0.00011
O18 0.02709 -0.01698 -0.00630
O19 -0.00732 0.00462 0.00028
O20 0.00245 -0.00678 0.00312
O21 -0.00112 0.00063 -0.00012
O22 0.00115 -0.00081 0.00235
O23 0.00175 -0.00106 0.00087
O24 -0.00138 0.00139 0.00158
O25 0.00004 0.00025 0.00119
O26 0.00209 -0.00002 0.00309
O27 0.00122 0.00012 0.00099
O28 -0.00002 -0.00012 0.00263
O29 0.00073 -0.00032 0.00421
O30 -0.00061 0.00101 0.00142
O31 0.00055 -0.00006 0.00052
O32 -0.00071 -0.00003 -0.00110
O33 0.00009 0.00103 -0.00011
O34 -0.00005 0.00012 0.00053
O35 0.00430 -0.00050 -0.00066
O36 0.00025 -0.00032 -0.00273
Zn1 -0.01109 -0.00697 0.00921
Zn2 0.00102 0.00176 0.00112
Zn3 -0.01371 0.00188 -0.00418
Zn4 -0.00054 -0.00140 -0.00036
Zn5 0.00142 0.00033 0.00242
Zn6 -0.00041 0.00236 -0.00170
Zn7 0.00998 0.00633 -0.00563
Zn8 0.00212 -0.00144 -0.00355
Ce1 -0.00027 -0.00109 -0.00161
Ce2 0.00004 0.00113 -0.00157
Ce3 -0.00426 -0.00151 -0.00254
Ce4 -0.00261 -0.00878 0.00148
Ce5 0.00486 -0.00146 0.00622
Ce6 0.00082 0.00160 -0.00073
Ce7 0.00003 0.00043 -0.00268
Ce8 0.00022 -0.00038 -0.00281
Ce9 0.00003 -0.00382 -0.00255
Ce10 -0.00253 -0.00053 -0.00081
Ce11 0.00230 0.00618 -0.00249
Ce12 0.00191 0.00483 -0.00670
Tl1 -0.01132 -0.00768 0.00472
Tl2 0.00624 -0.00629 -0.00213
Tl3 -0.00102 -0.01117 -0.00823
Tl4 -0.01019 -0.00557 0.00903
Tl5 0.00346 0.00363 -0.00017
Tl6 0.00180 -0.00331 0.00002
Tl7 -0.00668 -0.00184 -0.00022
Tl8 -0.01665 0.05232 0.00527

Tl8 moved by 0.00243 0.00180 0.01469
O1 -0.00026 0.00222 0.00243
O2 0.00463 0.00163 -0.00337
O3 -0.00375 -0.00265 0.00568
O4 0.00003 -0.00031 -0.00050
O5 0.01437 -0.00970 0.02957
O6 0.00090 0.00031 -0.00343
O7 0.00926 0.00287 -0.00561
O8 0.00363 0.00122 -0.00086
O9 0.00025 -0.00027 -0.00004
O10 -0.00084 0.00099 -0.00166
O11 -0.00187 0.00036 -0.00034
O12 0.00010 -0.00087 -0.00127
O13 -0.00272 -0.00195 -0.00557
O14 0.00016 0.00032 -0.00020
O15 -0.00011 0.00006 -0.00212
O16 -0.00011 -0.00124 -0.00179
O17 0.00157 -0.00029 -0.00246
O18 -0.00796 0.00262 0.01305
O19 -0.00827 0.00264 -0.00545
O20 0.00210 -0.00706 0.00012
O21 -0.00089 -0.00188 -0.00451
O22 0.00223 0.00204 -0.00218
O23 0.00238 -0.00079 0.00026
O24 -0.00179 0.00163 0.00074
O25 0.00005 0.00170 0.00359
O26 0.00129 0.00041 0.00220
O27 0.00127 0.00004 -0.00150
O28 -0.00002 -0.00009 0.00022
O29 0.00078 -0.00035 0.00144
O30 -0.00067 0.00087 -0.00099
O31 0.00043 -0.00008 -0.00164
O32 -0.00052 0.00004 -0.00343
O33 -0.00001 0.00111 -0.00236
O34 0.00007 0.00021 -0.00156
O35 0.00479 0.00222 -0.00375
O36 0.00241 0.00057 0.00016
Zn1 -0.01014 -0.00605 0.00886
Zn2 -0.00416 0.00309 0.01333
Zn3 -0.02077 0.00733 0.00805
Zn4 0.00242 -0.00143 0.00123
Zn5 0.01166 -0.00539 0.00388
Zn6 0.00051 0.00205 -0.00193
Zn7 0.01123 0.00700 -0.00632
Zn8 -0.00231 -0.00538 -0.00984
Ce1 -0.00033 -0.00119 0.00280
Ce2 -0.00015 0.00122 0.00301
Ce3 -0.00579 -0.00238 0.00172
Ce4 -0.00353 -0.00843 0.00754
Ce5 0.00443 -0.00056 0.00955
Ce6 -0.00039 0.00243 0.00304
Ce7 0.00021 0.00054 0.00202
Ce8 0.00027 -0.00041 0.00168
Ce9 0.00154 -0.00359 0.00190
Ce10 -0.00348 -0.00140 0.00321
Ce11 0.00316 0.00483 0.00328
Ce12 0.00234 0.00390 -0.00142
Tl1 -0.00843 -0.00854 0.00038
Tl2 -0.00162 0.00346 -0.00054
Tl3 0.00278 0.00442 0.00028
Tl4 -0.01181 -0.00696 0.00150
Tl5 0.00128 0.00806 -0.00325
Tl6 0.00096 -0.00357 0.00047
Tl7 0.01077 0.01698 0.00414
Tl8 -0.00355 -0.00874 -0.06132

Tl8 moved by -0.00243 -0.00180 -0.01469
O1 -0.00040 0.00345 -0.00512
O2 0.00207 0.00036 0.00065
O3 0.00311 0.00099 -0.00060
O4 0.00121 0.00030 0.00012
O5 -0.00926 0.00966 -0.02675
O6 -0.00215 0.00084 0.00108
O7 0.01249 0.00076 0.00180
O8 0.00324 0.00218 0.00064
O9 0.00010 -0.00030 0.00379
O10 -0.00070 0.00093 0.00261
O11 -0.00198 0.00056 0.00378
O12 0.00003 -0.00064 0.00266
O13 -0.00380 -0.00149 -0.00285
O14 -0.00003 -0.00022 0.00384
O15 -0.00023 0.00018 0.00215
O16 0.00011 -0.00098 0.00257
O17 0.00199 -0.00026 0.00151
O18 0.01165 -0.00859 -0.01064
O19 -0.00758 0.00219 -0.00154
O20 0.00308 -0.00433 0.00564
O21 -0.00106 0.00311 0.00393
O22 0.00029 -0.00315 0.00612
O23 0.00108 -0.00084 0.00136
O24 -0.00110 0.00106 0.00227
O25 0.00170 -0.00202 0.00014
O26 0.00302 0.00000 0.00461
O27 0.00119 0.00015 0.00310
O28 -0.00005 -0.00013 0.00472
O29 0.00071 0.00013 0.00638
O30 -0.00042 0.00053 0.00314
O31 0.00046 0.00003 0.00269
O32 -0.00067 -0.00013 0.00126
O33 0.00021 0.00094 0.00181
O34 -0.00016 -0.00001 0.00240
O35 0.00196 0.00080 0.00277
O36 -0.00116 0.00032 -0.00568
Zn1 -0.01150 -0.00798 0.00916
Zn2 0.00572 -0.00022 -0.00996
Zn3 -0.00978 -0.00181 -0.00358
Zn4 -0.00363 -0.00285 -0.00198
Zn5 -0.01071 0.00530 -0.00385
Zn6 -0.00095 0.00265 -0.00208
Zn7 0.00963 0.00745 -0.00544
Zn8 -0.00115 -0.00195 -0.00024
Ce1 -0.00047 -0.00079 -0.00547
Ce2 0.00013 0.00085 -0.00551
Ce3 -0.00290 -0.00061 -0.00626
Ce4 -0.00315 -0.01029 -0.00115
Ce5 0.00533 0.00012 0.00281
Ce6 0.00211 0.00072 -0.00411
Ce7 -0.00007 0.00012 -0.00666
Ce8 0.00045 -0.00014 -0.00669
Ce9 -0.00151 -0.00407 -0.00614
Ce10 -0.00126 -0.00161 -0.00506
Ce11 0.00119 0.00691 -0.00933
Ce12 0.00150 0.00565 -0.01127
Tl1 0.00218 0.00401 -0.00556
Tl2 0.00164 -0.00291 0.00320
Tl3 0.00094 -0.00739 -0.00322
Tl4 0.00373 0.00260 0.00412
Tl5 0.00075 0.00427 0.00175
Tl6 0.00215 -0.00193 -0.00117
Tl7 -0.01239 -0.01434 0.00298
Tl8 0.00305 0.01169 0.05445
```

### The modes' shifts

Each relaxed mode's eigenvector was applied to the two cells' dynamical matrices, which gives its frequency in each to first order and keeps the modes paired. The bulk modulus from the two cells is 1.9429/0.02400 = 81.0 GPa. For the highest mode the slope is (670.34 − 657.94)/1.9429 = 6.38 cm⁻¹ per GPa, and its Grüneisen parameter, the modulus times the slope over the frequency, is 81.0 × 6.38/665.0 = 0.78. An error bar is half the difference between the slopes from squeezing and from stretching, so it holds both the noise and the curvature.

| cm⁻¹ | Symmetry | Squeezed | Stretched | Slope (cm⁻¹ per GPa) | Grüneisen parameter | Kinetic energy and motion |
| --- | --- | --- | --- | --- | --- | --- |
| 25.97 | A | 26.00 | 26.95 | -0.49 ± 0.53 | -1.52 | Tl 76% |
| 29.63 | A | 31.18 | 28.48 | 1.39 ± 0.19 | 3.80 | Tl 85% |
| 31.81 | A | 32.31 | 31.97 | 0.18 ± 0.34 | 0.45 | Tl 76%, Ce 15% |
| 34.53 | A | 35.50 | 33.96 | 0.79 ± 0.20 | 1.85 | Tl 77%, Ce 15% |
| 35.85 | A | 36.99 | 35.22 | 0.91 ± 0.25 | 2.05 | Tl 86% |
| 38.33 | A | 38.53 | 39.27 | -0.38 ± 0.60 | -0.80 | Tl 74% |
| 40.85 | A | 41.85 | 40.10 | 0.90 ± 0.12 | 1.78 | Tl 81% |
| 42.02 | A | 42.71 | 41.65 | 0.54 ± 0.16 | 1.05 | Tl 73% |
| 44.70 | A | 45.54 | 43.96 | 0.81 ± 0.04 | 1.47 | Tl 79% |
| 45.19 | A | 45.62 | 45.16 | 0.24 ± 0.20 | 0.43 | Tl 88% |
| 48.69 | A | 48.87 | 49.24 | -0.19 ± 0.38 | -0.31 | Tl 84% |
| 50.52 | A | 50.04 | 51.78 | -0.89 ± 0.42 | -1.43 | Tl 79% |
| 52.62 | A | 53.05 | 52.64 | 0.21 ± 0.23 | 0.32 | Tl 74% |
| 56.23 | A | 57.61 | 55.51 | 1.08 ± 0.33 | 1.55 | Tl 83% |
| 57.94 | A | 58.72 | 57.38 | 0.69 ± 0.11 | 0.96 | Tl 71% |
| 60.22 | A | 61.61 | 59.00 | 1.34 ± 0.08 | 1.80 | Tl 87% |
| 61.28 | A | 62.41 | 60.52 | 0.97 ± 0.18 | 1.28 | Tl 83% |
| 62.94 | A | 64.04 | 62.31 | 0.89 ± 0.23 | 1.14 | Tl 75% |
| 66.54 | A | 67.16 | 66.92 | 0.12 ± 0.52 | 0.15 | Tl 71% |
| 66.95 | A | 67.57 | 67.92 | -0.18 ± 0.82 | -0.22 | Tl 32%, Ce 31%, O 26% |
| 71.26 | A | 72.31 | 71.66 | 0.34 ± 0.74 | 0.38 | Tl 64%, O 22% |
| 73.06 | A | 73.93 | 72.94 | 0.51 ± 0.38 | 0.56 | Tl 60%, Ce 19% |
| 74.79 | A | 75.79 | 74.76 | 0.53 ± 0.50 | 0.58 | Tl 61% |
| 76.61 | A | 77.25 | 77.36 | -0.06 ± 0.72 | -0.06 | Tl 54%, O 21% |
| 77.98 | A | 79.63 | 76.52 | 1.60 ± 0.08 | 1.66 | Tl 86% |
| 79.65 | A | 80.94 | 79.43 | 0.78 ± 0.55 | 0.79 | Tl 66% |
| 84.19 | A | 85.38 | 83.99 | 0.71 ± 0.51 | 0.68 | Tl 47%, Zn 23%, Ce 16% |
| 84.90 | A | 84.86 | 85.83 | -0.50 ± 0.47 | -0.48 | Tl 47%, Zn 33% |
| 88.44 | A | 89.42 | 88.75 | 0.34 ± 0.66 | 0.31 | Tl 40%, Zn 27%, O 17% |
| 92.30 | A | 93.09 | 91.83 | 0.65 ± 0.16 | 0.57 | Ce 46%, Zn 28% |
| 93.98 | A | 95.10 | 93.13 | 1.01 ± 0.13 | 0.87 | Zn 35%, Ce 29%, Tl 25% |
| 97.84 | A | 100.14 | 95.67 | 2.31 ± 0.04 | 1.91 | Ce 79% |
| 99.61 | A | 100.40 | 99.08 | 0.68 ± 0.13 | 0.55 | Zn 49%, Ce 34% |
| 100.46 | A | 101.59 | 99.41 | 1.12 ± 0.03 | 0.91 | Ce 73%, Zn 20% |
| 101.08 | A | 102.25 | 100.02 | 1.15 ± 0.04 | 0.92 | Ce 77% |
| 102.71 | A | 103.90 | 101.69 | 1.14 ± 0.08 | 0.90 | Ce 58%, Zn 27% |
| 103.30 | A | 104.11 | 102.70 | 0.72 ± 0.10 | 0.57 | Ce 71% |
| 104.08 | A | 104.96 | 103.30 | 0.86 ± 0.05 | 0.67 | Ce 73%, Zn 17% |
| 106.98 | A | 107.50 | 106.70 | 0.41 ± 0.12 | 0.31 | Ce 59%, Zn 27% |
| 107.55 | A | 109.28 | 105.87 | 1.75 ± 0.01 | 1.32 | Ce 68%, Zn 21% |
| 108.66 | A | 109.74 | 107.82 | 0.98 ± 0.11 | 0.73 | Ce 59%, Zn 26% |
| 108.71 | A | 110.46 | 107.15 | 1.71 ± 0.07 | 1.27 | Ce 73%, Zn 16% |
| 111.16 | A | 111.36 | 111.26 | 0.05 ± 0.16 | 0.04 | Ce 44%, Zn 43% |
| 111.84 | A | 113.00 | 110.77 | 1.15 ± 0.03 | 0.83 | Zn 46%, Ce 41% |
| 117.10 | A | 118.19 | 116.12 | 1.06 ± 0.05 | 0.74 | Ce 47%, Zn 38% |
| 117.26 | A | 118.57 | 116.17 | 1.24 ± 0.10 | 0.85 | Zn 45%, Ce 40% |
| 121.46 | A | 122.65 | 120.46 | 1.13 ± 0.09 | 0.75 | Ce 58%, Zn 24%, O 16% |
| 122.06 | A | 124.10 | 120.18 | 2.02 ± 0.06 | 1.34 | Ce 67%, Zn 22% |
| 123.18 | A | 124.64 | 122.16 | 1.28 ± 0.21 | 0.84 | Ce 60%, Zn 26% |
| 124.58 | A | 126.18 | 123.11 | 1.58 ± 0.05 | 1.03 | Ce 56%, Zn 31% |
| 126.27 | A | 127.46 | 125.18 | 1.17 ± 0.04 | 0.75 | Ce 50%, Zn 35% |
| 127.71 | A | 129.26 | 126.33 | 1.51 ± 0.07 | 0.96 | Ce 59%, Zn 31% |
| 129.21 | A | 129.78 | 128.90 | 0.45 ± 0.14 | 0.28 | Zn 54%, Ce 29% |
| 131.14 | A | 132.07 | 130.37 | 0.88 ± 0.08 | 0.54 | Ce 59%, Zn 29% |
| 132.20 | A | 133.95 | 130.55 | 1.75 ± 0.03 | 1.07 | Ce 53%, Zn 34% |
| 134.20 | A | 136.16 | 132.36 | 1.96 ± 0.04 | 1.18 | Ce 77% |
| 135.33 | A | 137.08 | 133.81 | 1.68 ± 0.10 | 1.01 | Zn 48%, Ce 37% |
| 139.15 | A | 140.18 | 138.24 | 1.00 ± 0.05 | 0.58 | Ce 55%, Zn 29% |
| 142.05 | A | 143.35 | 141.01 | 1.20 ± 0.12 | 0.68 | Ce 43%, Zn 40% |
| 143.23 | A | 145.13 | 141.60 | 1.81 ± 0.11 | 1.03 | Zn 41%, Ce 25%, O 25% |
| 149.26 | A | 151.13 | 147.87 | 1.68 ± 0.23 | 0.91 | Ce 39%, O 32%, Zn 27% |
| 151.10 | A | 152.03 | 150.40 | 0.84 ± 0.11 | 0.45 | Zn 43%, Ce 29%, O 25% |
| 157.10 | A | 159.08 | 155.43 | 1.87 ± 0.14 | 0.97 | Ce 37%, Zn 33%, O 26% |
| 160.73 | A | 163.06 | 158.83 | 2.18 ± 0.19 | 1.10 | Zn 36%, Ce 33%, O 29% |
| 161.15 | A | 163.20 | 159.42 | 1.95 ± 0.13 | 0.98 | O 41%, Zn 37%, Ce 15% |
| 166.43 | A | 168.94 | 164.19 | 2.45 ± 0.11 | 1.19 | Zn 43%, O 28%, Ce 25% |
| 167.69 | A | 169.81 | 165.65 | 2.14 ± 0.02 | 1.03 | Zn 45%, O 30%, Ce 21% |
| 170.04 | A | 174.49 | 165.69 | 4.53 ± 0.02 | 2.16 | O 81% |
| 171.51 | A | 174.58 | 168.74 | 3.01 ± 0.12 | 1.42 | O 42%, Ce 30%, Zn 25% |
| 180.01 | A | 182.74 | 177.58 | 2.66 ± 0.12 | 1.19 | Zn 33%, O 33%, Ce 33% |
| 180.42 | A | 183.49 | 177.63 | 3.01 ± 0.11 | 1.35 | Zn 47%, O 28%, Ce 21% |
| 184.26 | A | 188.56 | 180.01 | 4.40 ± 0.04 | 1.93 | O 61%, Ce 24% |
| 185.89 | A | 189.15 | 182.88 | 3.23 ± 0.09 | 1.41 | Ce 55%, O 30% |
| 189.03 | A | 192.28 | 185.86 | 3.30 ± 0.01 | 1.42 | Ce 48%, O 28%, Zn 21% |
| 191.35 | A | 193.73 | 189.18 | 2.35 ± 0.08 | 0.99 | Ce 41%, O 38%, Zn 19% |
| 193.37 | A | 194.75 | 192.08 | 1.37 ± 0.03 | 0.58 | Ce 55%, O 29% |
| 195.85 | A | 199.99 | 191.89 | 4.17 ± 0.04 | 1.72 | O 73%, Ce 21% |
| 197.02 | A | 200.48 | 193.93 | 3.37 ± 0.15 | 1.38 | O 52%, Ce 35% |
| 200.10 | A | 202.99 | 197.15 | 3.01 ± 0.08 | 1.22 | Ce 47%, O 29%, Zn 22% |
| 201.28 | A | 205.39 | 197.31 | 4.16 ± 0.02 | 1.67 | O 77% |
| 205.20 | A | 207.17 | 203.13 | 2.08 ± 0.09 | 0.82 | O 65%, Ce 25% |
| 208.91 | A | 210.60 | 207.24 | 1.73 ± 0.03 | 0.67 | Ce 58%, O 26% |
| 211.57 | A | 214.26 | 209.01 | 2.71 ± 0.04 | 1.04 | Ce 40%, O 36%, Zn 23% |
| 213.31 | A | 216.22 | 210.40 | 3.00 ± 0.05 | 1.14 | Ce 45%, O 40% |
| 218.44 | A | 222.09 | 214.73 | 3.79 ± 0.09 | 1.40 | O 59%, Ce 23%, Zn 17% |
| 221.87 | A | 224.31 | 219.36 | 2.55 ± 0.07 | 0.93 | O 64%, Ce 21% |
| 222.71 | A | 225.78 | 219.63 | 3.17 ± 0.05 | 1.15 | O 51%, Ce 27%, Zn 20% |
| 224.47 | A | 227.52 | 221.51 | 3.09 ± 0.01 | 1.12 | O 52%, Ce 36% |
| 226.24 | A | 229.49 | 222.85 | 3.42 ± 0.13 | 1.22 | O 79% |
| 227.77 | A | 230.34 | 225.24 | 2.63 ± 0.02 | 0.93 | O 63%, Ce 27% |
| 232.23 | A | 235.43 | 229.09 | 3.27 ± 0.02 | 1.14 | O 69%, Ce 21% |
| 234.35 | A | 237.29 | 231.44 | 3.01 ± 0.03 | 1.04 | O 63%, Ce 29% |
| 236.19 | A | 239.26 | 233.10 | 3.17 ± 0.06 | 1.09 | O 72%, Ce 21% |
| 239.17 | A | 242.02 | 236.27 | 2.96 ± 0.07 | 1.00 | O 53%, Ce 24%, Zn 22% |
| 239.90 | A | 241.79 | 238.07 | 1.92 ± 0.01 | 0.65 | O 60%, Ce 21%, Zn 18% |
| 240.86 | A | 244.88 | 236.81 | 4.15 ± 0.08 | 1.39 | O 75%, Ce 17% |
| 242.31 | A | 246.00 | 238.60 | 3.81 ± 0.07 | 1.27 | O 71%, Ce 18% |
| 246.35 | A | 250.41 | 242.29 | 4.18 ± 0.06 | 1.37 | O 67%, Ce 20% |
| 251.13 | A | 254.92 | 247.41 | 3.86 ± 0.02 | 1.25 | O 71%, Ce 18% |
| 251.82 | A | 255.47 | 248.25 | 3.72 ± 0.02 | 1.19 | O 70%, Ce 20% |
| 253.67 | A | 257.15 | 250.13 | 3.61 ± 0.08 | 1.15 | O 66%, Ce 26% |
| 256.99 | A | 260.77 | 253.26 | 3.87 ± 0.03 | 1.22 | O 69%, Ce 16% |
| 259.68 | A | 263.74 | 255.58 | 4.20 ± 0.09 | 1.31 | O 75% |
| 261.00 | A | 264.99 | 257.08 | 4.07 ± 0.02 | 1.26 | O 76% |
| 264.52 | A | 267.55 | 261.29 | 3.22 ± 0.16 | 0.99 | O 77%, Zn 15% |
| 268.37 | A | 271.54 | 265.17 | 3.28 ± 0.07 | 0.99 | O 76% |
| 269.08 | A | 272.33 | 265.84 | 3.34 ± 0.05 | 1.01 | O 78% |
| 271.06 | A | 274.45 | 267.58 | 3.53 ± 0.10 | 1.06 | O 68%, Ce 19% |
| 276.72 | A | 279.74 | 273.80 | 3.06 ± 0.01 | 0.89 | O 52%, Ce 30%, Zn 18% |
| 279.48 | A | 282.47 | 276.36 | 3.14 ± 0.11 | 0.91 | O 76% |
| 281.31 | A | 284.47 | 278.24 | 3.21 ± 0.01 | 0.92 | O 82% |
| 287.85 | A | 290.77 | 284.54 | 3.21 ± 0.25 | 0.90 | O 86% |
| 289.02 | A | 291.38 | 286.64 | 2.44 ± 0.05 | 0.68 | O 84% |
| 293.24 | A | 298.03 | 288.49 | 4.91 ± 0.06 | 1.36 | O 89% |
| 297.21 | A | 299.90 | 294.35 | 2.86 ± 0.13 | 0.78 | O 86% |
| 301.78 | A | 304.67 | 298.90 | 2.97 ± 0.05 | 0.80 | O 90% |
| 306.83 | A | 310.53 | 303.25 | 3.74 ± 0.02 | 0.99 | O 93% |
| 310.28 | A | 311.58 | 308.88 | 1.39 ± 0.07 | 0.36 | O 88% |
| 315.65 | A | 319.03 | 312.15 | 3.54 ± 0.12 | 0.91 | O 92% |
| 328.90 | A | 332.70 | 325.07 | 3.92 ± 0.07 | 0.97 | O 91% |
| 329.99 | A | 333.13 | 326.78 | 3.27 ± 0.08 | 0.80 | O 91% |
| 333.60 | A | 337.30 | 329.94 | 3.79 ± 0.04 | 0.92 | O 93% |
| 337.06 | A | 341.04 | 333.06 | 4.11 ± 0.07 | 0.99 | O 93% |
| 338.33 | A | 342.74 | 333.92 | 4.54 ± 0.06 | 1.09 | O 95% |
| 341.57 | A | 346.32 | 336.79 | 4.91 ± 0.08 | 1.16 | O 96% |
| 345.19 | A | 349.90 | 340.48 | 4.85 ± 0.07 | 1.14 | O 97% |
| 347.21 | A | 351.34 | 343.07 | 4.26 ± 0.07 | 0.99 | O 97% |
| 348.23 | A | 352.02 | 344.30 | 3.97 ± 0.13 | 0.92 | O 96% |
| 349.03 | A | 351.11 | 346.73 | 2.25 ± 0.16 | 0.52 | O 92% |
| 351.86 | A | 356.78 | 346.96 | 5.05 ± 0.06 | 1.16 | O 96% |
| 352.83 | A | 356.37 | 349.17 | 3.71 ± 0.11 | 0.85 | O 94% |
| 357.86 | A | 361.47 | 354.10 | 3.79 ± 0.14 | 0.86 | O 96% |
| 359.41 | A | 361.06 | 357.41 | 1.88 ± 0.22 | 0.42 | O 94% |
| 365.12 | A | 369.44 | 360.73 | 4.48 ± 0.10 | 0.99 | O 95% |
| 365.92 | A | 369.23 | 362.38 | 3.52 ± 0.17 | 0.78 | O 93% |
| 368.57 | A | 373.28 | 363.80 | 4.88 ± 0.10 | 1.07 | O 97% |
| 371.58 | A | 374.24 | 368.76 | 2.82 ± 0.14 | 0.61 | O 89% |
| 371.73 | A | 375.40 | 367.85 | 3.88 ± 0.16 | 0.85 | O 94% |
| 374.15 | A | 375.73 | 372.40 | 1.72 ± 0.11 | 0.37 | O 94% |
| 384.61 | A | 388.94 | 380.30 | 4.45 ± 0.05 | 0.94 | O 96% |
| 385.87 | A | 391.74 | 379.99 | 6.05 ± 0.09 | 1.27 | O 93% |
| 392.31 | A | 395.67 | 388.81 | 3.53 ± 0.12 | 0.73 | O 92% |
| 395.56 | A | 398.79 | 392.06 | 3.46 ± 0.20 | 0.71 | O 93% |
| 403.84 | A | 407.43 | 399.92 | 3.86 ± 0.22 | 0.77 | O 93% |
| 404.45 | A | 406.77 | 401.84 | 2.54 ± 0.19 | 0.51 | O 96% |
| 408.49 | A | 411.39 | 405.35 | 3.11 ± 0.18 | 0.62 | O 91% |
| 410.23 | A | 412.77 | 407.32 | 2.80 ± 0.24 | 0.55 | O 95% |
| 417.74 | A | 421.50 | 413.80 | 3.96 ± 0.15 | 0.77 | O 94% |
| 422.91 | A | 426.69 | 418.77 | 4.08 ± 0.25 | 0.78 | O 93%; stretches Zn–O |
| 426.04 | A | 430.08 | 421.97 | 4.17 ± 0.08 | 0.79 | O 98% |
| 427.30 | A | 431.91 | 422.63 | 4.78 ± 0.10 | 0.91 | O 98% |
| 431.09 | A | 435.63 | 426.49 | 4.70 ± 0.10 | 0.88 | O 98% |
| 432.35 | A | 436.45 | 428.13 | 4.28 ± 0.12 | 0.80 | O 95% |
| 434.75 | A | 439.26 | 430.24 | 4.64 ± 0.07 | 0.86 | O 98% |
| 437.91 | A | 442.33 | 433.41 | 4.59 ± 0.11 | 0.85 | O 97% |
| 440.60 | A | 443.99 | 437.20 | 3.49 ± 0.06 | 0.64 | O 97% |
| 441.61 | A | 445.79 | 437.41 | 4.31 ± 0.08 | 0.79 | O 98% |
| 445.06 | A | 449.90 | 440.00 | 5.10 ± 0.19 | 0.93 | O 96% |
| 446.34 | A | 450.82 | 441.77 | 4.66 ± 0.12 | 0.85 | O 98% |
| 447.44 | A | 452.00 | 442.59 | 4.84 ± 0.22 | 0.88 | O 97% |
| 450.63 | A | 455.80 | 445.44 | 5.33 ± 0.09 | 0.96 | O 96% |
| 458.55 | A | 463.12 | 453.89 | 4.75 ± 0.12 | 0.84 | O 95% |
| 459.75 | A | 464.87 | 454.54 | 5.31 ± 0.13 | 0.94 | O 95%; stretches Zn–O |
| 471.92 | A | 475.95 | 467.60 | 4.29 ± 0.21 | 0.74 | O 90%; stretches Zn–O |
| 476.81 | A | 481.75 | 471.69 | 5.18 ± 0.17 | 0.88 | O 88%; stretches Zn–O |
| 480.25 | A | 484.28 | 475.74 | 4.40 ± 0.31 | 0.74 | O 94%; stretches Zn–O |
| 486.47 | A | 490.73 | 481.57 | 4.71 ± 0.41 | 0.78 | O 95%; stretches Zn–O |
| 499.45 | A | 505.11 | 493.34 | 6.06 ± 0.32 | 0.98 | O 96%; stretches Zn–O |
| 504.62 | A | 508.72 | 500.32 | 4.32 ± 0.17 | 0.69 | O 93% |
| 511.32 | A | 514.68 | 506.79 | 4.06 ± 0.66 | 0.64 | O 93%; stretches Zn–O |
| 516.77 | A | 520.20 | 512.95 | 3.73 ± 0.25 | 0.58 | O 97%; stretches Zn–O |
| 522.57 | A | 527.86 | 517.00 | 5.59 ± 0.23 | 0.87 | O 90%; stretches Zn–O |
| 525.67 | A | 529.06 | 522.07 | 3.60 ± 0.16 | 0.55 | O 97% |
| 528.84 | A | 533.08 | 524.38 | 4.48 ± 0.18 | 0.69 | O 88%; stretches Zn–O |
| 529.89 | A | 535.74 | 523.96 | 6.06 ± 0.13 | 0.93 | O 94% |
| 533.51 | A | 537.01 | 529.93 | 3.65 ± 0.10 | 0.55 | O 96% |
| 541.10 | A | 546.48 | 535.62 | 5.59 ± 0.14 | 0.84 | O 95% |
| 544.94 | A | 548.22 | 541.31 | 3.56 ± 0.23 | 0.53 | O 96% |
| 556.44 | A | 565.46 | 547.28 | 9.36 ± 0.21 | 1.36 | O 88%; stretches Zn–O |
| 564.07 | A | 568.19 | 559.78 | 4.33 ± 0.15 | 0.62 | O 96% |
| 569.00 | A | 572.93 | 564.97 | 4.10 ± 0.11 | 0.58 | O 98% |
| 571.36 | A | 576.12 | 566.60 | 4.90 ± 0.07 | 0.69 | O 100% |
| 583.35 | A | 585.45 | 580.68 | 2.45 ± 0.33 | 0.34 | O 98%; stretches Zn–O |
| 595.04 | A | 599.90 | 589.71 | 5.24 ± 0.32 | 0.71 | O 94%; stretches Zn–O |
| 609.86 | A | 615.13 | 604.34 | 5.55 ± 0.21 | 0.74 | O 95%; stretches Zn–O |
| 613.04 | A | 618.17 | 607.23 | 5.63 ± 0.43 | 0.74 | O 95%; stretches Zn–O |
| 633.67 | A | 636.76 | 626.82 | 5.11 ± 2.01 | 0.65 | O 96%; stretches Zn–O |
| 643.91 | A | 649.59 | 636.69 | 6.64 ± 0.89 | 0.83 | O 95%; stretches Zn–O |
| 664.96 | A | 670.34 | 657.94 | 6.38 ± 0.94 | 0.78 | O 97%; stretches Zn–O |

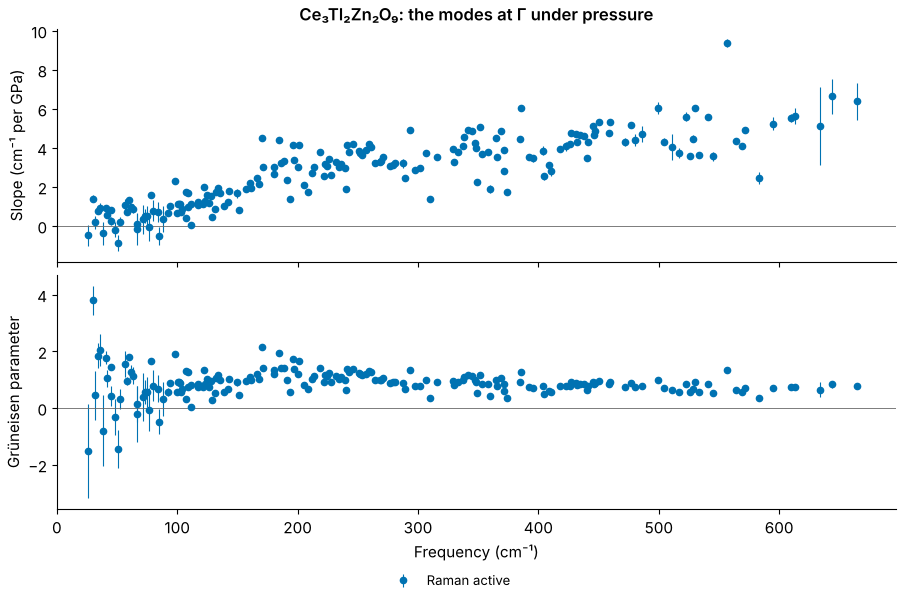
The slope with pressure (top) and the Grüneisen parameter (bottom) of each mode at Γ of polymorph S1 of Ce3Tl2Zn2O9. An error bar is half the difference between the slopes from squeezing and from stretching.

The error bars are numerical, and rounded up. They leave out the functional's own error, which is usually the larger, and all effects of temperature.

```
Our DFT code, r²SCAN+rVV10, the forces in the squeezed cell: 64 atoms (P1 at rest), 4×4×2 k-points, 500 eV, 11 s (median of 385 runs) on one NVIDIA GB200 GPU
Our DFT code, r²SCAN+rVV10, the forces in the stretched cell: 64 atoms (P1 at rest), 4×4×2 k-points, 500 eV, 12 s (median of 385 runs) on one NVIDIA GB200 GPU
```
